# Simulated properties of K3TaNbRuO9, polymorph F1 (part 2 of 4)

The nominal charges in K3TaNbRuO9 are K +1, Ta +5, Nb +5, Ru +5 and O -2. A structure search gave the polymorphs and their orderings their names. Our DFT code, like VASP, is a plane-wave DFT code. These logs supplement a report on the compound, whose other calculations supply the inputs that aren't derived here.

S67, an ordering of polymorph F1, as relaxed in r²SCAN+rVV10 with no U, in fractional coordinates:
P1; a 8.832, b 8.852, c 11.170, α 108.4, β 108.5, γ 101.5
K 0.166 0.996 0.914
K 0.500 0.998 0.750
K 0.998 0.498 0.251
K 0.334 0.497 0.083
K 0.336 0.500 0.585
K 0.169 0.999 0.419
K 0.666 0.497 0.913
K 0.996 0.500 0.747
K 0.502 0.001 0.251
K 0.831 0.999 0.081
K 0.833 0.997 0.584
K 0.670 0.500 0.421
Ta 0.252 0.246 0.249
Ta 0.083 0.746 0.082
Ta 0.913 0.245 0.915
Ta 0.750 0.744 0.250
Nb 0.417 0.746 0.914
Nb 0.252 0.242 0.751
Nb 0.417 0.746 0.419
Nb 0.917 0.246 0.418
Ru 0.082 0.746 0.583
Ru 0.750 0.747 0.750
Ru 0.584 0.247 0.084
Ru 0.582 0.246 0.582
O 0.999 0.499 0.999
O 0.582 0.752 0.335
O 0.084 0.251 0.083
O 0.167 0.000 0.665
O 0.748 0.250 0.000
O 0.418 0.251 0.918
O 0.665 0.499 0.166
O 0.586 0.752 0.832
O 0.584 0.752 0.585
O 0.832 0.998 0.832
O 0.247 0.751 0.502
O 0.249 0.751 0.250
O 0.001 0.505 0.501
O 0.916 0.751 0.166
O 0.248 0.752 0.747
O 0.334 0.503 0.335
O 0.918 0.754 0.667
O 0.918 0.751 0.418
O 0.502 0.007 0.001
O 0.083 0.252 0.333
O 0.584 0.752 0.084
O 0.669 0.506 0.667
O 0.251 0.752 0.999
O 0.915 0.750 0.915
O 0.167 0.000 0.167
O 0.083 0.250 0.832
O 0.083 0.252 0.583
O 0.334 0.503 0.833
O 0.747 0.251 0.501
O 0.747 0.251 0.247
O 0.501 0.007 0.503
O 0.418 0.251 0.166
O 0.747 0.251 0.748
O 0.833 0.001 0.334
O 0.419 0.252 0.666
O 0.419 0.252 0.419
K has 12 O at 2.74–2.85 Å; Ta has 6 O at 1.94–2.04 Å; Nb has 6 O at 1.92–2.07 Å; Ru has 6 O at 1.89–2.06 Å.
By those neighbours, the K polyhedra share corners and faces with one another and form a three-dimensional network; the Ta polyhedra share corners with one another and form chains; the Nb polyhedra share corners with one another and form isolated groups; the Ru polyhedra share corners with one another and form isolated groups. All the bonds between cations and anions together form a three-dimensional network.

F1-11, an ordering of polymorph F1, as relaxed in r²SCAN+rVV10 with no U, in fractional coordinates:
P1; a 8.826, b 8.857, c 8.857, α 66.4, β 66.3, γ 66.5
K 0.999 0.001 0.003
K 0.109 0.784 0.445
K 0.217 0.558 0.895
K 0.326 0.334 0.336
K 0.440 0.114 0.781
K 0.551 0.893 0.226
K 0.664 0.672 0.667
K 0.779 0.447 0.115
K 0.892 0.225 0.553
Ta 0.052 0.394 0.721
Ta 0.383 0.730 0.055
Ta 0.605 0.283 0.946
Nb 0.716 0.066 0.390
Nb 0.832 0.839 0.833
Nb 0.495 0.513 0.501
Ru 0.940 0.618 0.279
Ru 0.162 0.173 0.166
Ru 0.274 0.951 0.612
O 0.945 0.110 0.281
O 0.835 0.826 0.337
O 0.666 0.165 0.170
O 0.057 0.889 0.726
O 0.946 0.608 0.783
O 0.779 0.941 0.617
O 0.163 0.666 0.172
O 0.057 0.381 0.228
O 0.890 0.718 0.065
O 0.279 0.443 0.615
O 0.168 0.164 0.670
O 0.999 0.500 0.504
O 0.385 0.222 0.061
O 0.275 0.947 0.115
O 0.111 0.275 0.951
O 0.498 0.999 0.504
O 0.387 0.724 0.560
O 0.223 0.051 0.397
O 0.610 0.777 0.949
O 0.498 0.502 0.003
O 0.331 0.836 0.834
O 0.724 0.556 0.391
O 0.612 0.276 0.447
O 0.443 0.612 0.280
O 0.832 0.332 0.839
O 0.722 0.054 0.894
O 0.556 0.387 0.725
K has 12 O at 2.72–2.86 Å; Ta has 6 O at 1.93–2.06 Å; Nb has 6 O at 1.89–2.11 Å; Ru has 6 O at 1.87–2.08 Å.
By those neighbours, the K polyhedra share corners and faces with one another and form a three-dimensional network; the Ta polyhedra share corners with one another and form isolated groups; the Nb polyhedra share corners with one another and form isolated groups; the Ru polyhedra share corners with one another and form isolated groups. All the bonds between cations and anions together form a three-dimensional network.

A calculation below may use another cell or other axes, or relax the structure again.

## Piezoelectricity, polarisation and second harmonics: polymorph F1 of K3TaNbRuO9

Polymorph F1 of K3TaNbRuO9 has several orderings, and each that is calculated stands for those nearest to it. At 300 K, ordering S67 (P1) stands for 50% and ordering F1-11 (P1) stands for 50% of the polymorph.

### Ordering S67 (P1)

#### Strained cells

The point group 1 has no inversion centre, so a strain can polarise the crystal. The relaxed cell was strained in each of the six ways, in both senses, with the atoms held at their fractional places. Each cell gave its polarisation as a Berry phase, its stress and its forces, in r²SCAN+rVV10 with a Hubbard U of 3.45 eV on Ru in our DFT code, on a mesh of 4×4×4 k-points. Shears are engineering strains, and a positive stress is a tension. The phases are along the cell's three vectors, in cycles, and only their changes mean anything. For each cell our DFT code printed the axis, the mesh, and the electronic, ionic and total phases, and returned the stress in GPa, as xx, yy, zz, yz, xz and xy, and the forces in eV/Å:

```
strain xx +1%
b1 4×4×4 -0.00939740 254.97516237 254.96576497
b2 4×4×4 0.03781753 257.90611110 257.94392864
b3 4×4×4 0.03072541 245.94418677 245.97491218
stress 3.7862 0.8793 1.1766 -0.1676 -0.2864 0.1285
O1 -0.00327 -0.00501 -0.00159
O2 0.00530 -0.00165 -0.00429
O3 0.00082 -0.00119 0.00295
O4 0.00066 0.02122 0.01137
O5 0.03628 0.00448 -0.01296
O6 -0.01155 0.00771 -0.01718
O7 -0.00041 0.01864 0.00836
O8 0.00372 0.00096 -0.00404
O9 -0.00761 0.00590 -0.01195
O10 0.00272 0.01782 0.00744
O11 -0.01329 -0.00428 0.00508
O12 0.00018 -0.00417 0.00737
O13 -0.00598 -0.02136 -0.00785
O14 0.00140 0.00179 -0.00292
O15 0.00647 -0.00421 0.01107
O16 -0.00136 0.00618 0.00099
O17 0.00840 0.00267 -0.00265
O18 -0.01774 0.00923 -0.01802
O19 0.00415 -0.02203 -0.01053
O20 0.03905 0.00701 -0.01513
O21 0.00331 0.00042 -0.00156
O22 0.00372 0.00462 0.00084
O23 -0.01713 -0.00200 0.00228
O24 0.02719 -0.01287 0.02845
O25 0.00176 0.00611 0.00195
O26 -0.02627 -0.00618 0.01209
O27 0.00038 0.00130 -0.00022
O28 0.00665 -0.00130 0.00056
O29 0.02091 0.00265 -0.00648
O30 0.01209 -0.00975 0.01705
O31 -0.00313 -0.01712 -0.00714
O32 -0.03304 -0.00640 0.01099
O33 0.01411 -0.01073 0.02324
O34 -0.00394 0.00446 0.00154
O35 -0.01535 -0.00433 0.00389
O36 -0.02094 0.01358 -0.03095
K1 0.00117 -0.00175 -0.00473
K2 -0.00052 0.01112 0.00440
K3 -0.00293 0.00457 0.00519
K4 0.00098 0.00374 0.00036
K5 0.00049 -0.00155 -0.00232
K6 -0.00031 -0.00716 -0.00230
K7 0.00087 -0.00143 -0.00227
K8 -0.00148 0.00480 -0.00140
K9 -0.00018 0.00635 0.00281
K10 0.00009 -0.00660 -0.00341
K11 -0.00155 -0.00497 0.00040
K12 0.00052 -0.00684 -0.00032
Nb1 -0.05372 -0.00283 0.03080
Nb2 -0.02167 -0.01063 0.00322
Nb3 0.06128 0.01956 -0.02524
Nb4 0.01565 0.00847 -0.00462
Ru1 0.04758 0.00679 -0.01881
Ru2 -0.05611 -0.01489 0.01379
Ru3 -0.00220 0.00205 0.00062
Ru4 -0.00360 0.00219 0.00340
Ta1 -0.03616 -0.01231 0.01887
Ta2 -0.01629 0.00075 0.00013
Ta3 0.03263 0.00455 -0.01587
Ta4 0.01723 -0.00623 -0.00475

strain xx -1%
b1 4×4×4 -0.00901569 254.97516237 254.96614668
b2 4×4×4 0.03852715 257.90611110 257.94463825
b3 4×4×4 0.03091716 245.94418677 245.97510392
stress -4.0923 -0.9387 -1.2849 0.1908 0.3719 -0.1651
O1 0.00173 0.00361 -0.00100
O2 -0.00912 0.00283 0.00351
O3 0.00109 -0.00050 0.00134
O4 0.00199 -0.02005 -0.00867
O5 -0.03413 -0.00403 0.01202
O6 0.00875 -0.00628 0.01621
O7 -0.00036 -0.01848 -0.00735
O8 -0.00579 -0.00119 0.00287
O9 0.00788 -0.00495 0.01324
O10 -0.00115 -0.01473 -0.00573
O11 0.01404 0.00409 -0.00586
O12 0.00303 0.00108 -0.00199
O13 0.00986 0.02024 0.00734
O14 -0.00159 0.00044 0.00058
O15 -0.00555 0.00500 -0.00945
O16 0.00123 -0.00279 -0.00161
O17 -0.01148 -0.00304 0.00364
O18 0.01917 -0.00811 0.01894
O19 -0.00390 0.01896 0.00934
O20 -0.04374 -0.00838 0.01506
O21 -0.00182 -0.00259 0.00452
O22 -0.00580 -0.00637 -0.00041
O23 0.01960 0.00270 -0.00585
O24 -0.02447 0.01121 -0.02493
O25 -0.00549 -0.00303 -0.00237
O26 0.03277 0.00752 -0.01049
O27 -0.00245 0.00238 -0.00323
O28 -0.00730 -0.00473 -0.00033
O29 -0.02033 -0.00514 0.00510
O30 -0.00943 0.00658 -0.01806
O31 0.00581 0.01726 0.00808
O32 0.03471 0.00753 -0.01190
O33 -0.01681 0.01247 -0.02661
O34 0.00343 -0.00130 -0.00171
O35 0.01639 0.00246 -0.00214
O36 0.01927 -0.01433 0.03048
K1 -0.00122 0.00160 0.00370
K2 -0.00119 -0.01316 -0.00609
K3 0.00227 -0.00405 -0.00618
K4 -0.00176 -0.00360 -0.00093
K5 -0.00130 0.00319 0.00045
K6 0.00023 0.00711 -0.00025
K7 -0.00100 0.00187 0.00460
K8 0.00018 -0.00209 -0.00102
K9 0.00029 -0.00676 -0.00302
K10 0.00012 0.00472 0.00564
K11 0.00107 0.00457 -0.00203
K12 0.00002 0.00693 0.00180
Nb1 0.05591 0.00418 -0.02843
Nb2 0.02416 0.00885 -0.00087
Nb3 -0.06624 -0.01988 0.02337
Nb4 -0.01722 -0.00703 -0.00039
Ru1 -0.05023 -0.00550 0.01800
Ru2 0.05964 0.01438 -0.01824
Ru3 -0.00109 0.00034 -0.00068
Ru4 0.00135 -0.00100 -0.00792
Ta1 0.04049 0.00917 -0.01455
Ta2 0.01234 -0.00178 0.00304
Ta3 -0.03516 -0.00378 0.01727
Ta4 -0.01172 0.00537 0.01017

strain yy +1%
b1 4×4×4 -0.00920340 254.97516237 254.96595897
b2 4×4×4 0.03800055 257.90611110 257.94411165
b3 4×4×4 0.03080999 245.94418677 245.97499676
stress 0.8839 3.8262 1.1262 0.3548 0.0542 -0.0237
O1 -0.00410 0.00029 -0.00337
O2 -0.00559 0.00047 0.00043
O3 -0.00208 -0.00123 -0.00371
O4 0.00245 0.01917 0.00546
O5 0.02486 0.00262 -0.01187
O6 -0.01067 0.00924 -0.01917
O7 0.00076 0.04307 0.01579
O8 -0.01393 -0.00411 0.00448
O9 -0.00653 0.00700 -0.01335
O10 -0.00085 0.03497 0.01301
O11 0.01557 0.00682 -0.00722
O12 0.00429 -0.00031 0.00756
O13 0.00008 -0.01715 -0.00271
O14 -0.00250 -0.00264 -0.00040
O15 0.01179 -0.00843 0.02131
O16 0.00218 0.00330 -0.00088
O17 -0.00547 -0.00616 0.00068
O18 -0.01637 0.01618 -0.02996
O19 0.00039 -0.00278 0.00171
O20 -0.00229 0.00407 0.00027
O21 0.00228 -0.00276 0.00425
O22 -0.00164 0.00312 0.00222
O23 0.00414 0.00413 -0.00247
O24 0.01513 -0.02160 0.02524
O25 -0.00427 0.00538 0.00039
O26 0.00131 -0.00785 0.00086
O27 -0.00080 0.00078 -0.00112
O28 0.00020 0.00909 0.00479
O29 0.01994 0.01301 -0.00783
O30 0.01249 -0.01164 0.02002
O31 0.00249 0.02422 0.00914
O32 -0.01872 -0.00560 0.00779
O33 0.00737 -0.00866 0.01544
O34 -0.00146 -0.03434 -0.01140
O35 -0.01779 -0.00528 0.00907
O36 -0.00945 0.01389 -0.01523
K1 0.00132 -0.00068 -0.00414
K2 -0.00838 -0.00675 0.00716
K3 -0.00524 -0.00253 0.00404
K4 -0.00166 -0.00349 0.00074
K5 0.00261 0.00319 -0.00033
K6 0.00449 0.00361 -0.00438
K7 0.00133 -0.00066 -0.00369
K8 -0.00368 0.00087 -0.00047
K9 -0.00275 0.00025 0.00669
K10 0.00310 0.00177 -0.00442
K11 0.00148 0.00053 -0.00328
K12 0.00479 0.00261 -0.00211
Nb1 -0.00159 -0.04291 -0.01816
Nb2 0.00791 0.01575 0.00716
Nb3 -0.00570 -0.07462 -0.02775
Nb4 -0.00732 -0.02068 -0.01136
Ru1 -0.00061 0.00397 0.00196
Ru2 0.00461 0.04335 0.01071
Ru3 -0.00299 -0.00595 -0.00301
Ru4 -0.00168 -0.06157 -0.02645
Ta1 0.01033 -0.02256 -0.00754
Ta2 -0.00532 0.00744 -0.00057
Ta3 -0.00851 0.04904 0.02255
Ta4 0.01023 0.02976 0.01744

strain yy -1%
b1 4×4×4 -0.00921859 254.97516237 254.96594378
b2 4×4×4 0.03831033 257.90611110 257.94442143
b3 4×4×4 0.03082831 245.94418677 245.97501508
stress -0.9340 -4.1573 -1.2308 -0.4532 -0.0543 0.0254
O1 0.00314 -0.00258 0.00099
O2 0.00379 0.00045 -0.00184
O3 0.00395 -0.00038 0.00799
O4 0.00000 -0.01912 -0.00290
O5 -0.02039 -0.00168 0.00987
O6 0.00799 -0.00762 0.01812
O7 -0.00175 -0.04600 -0.01622
O8 0.01146 0.00401 -0.00602
O9 0.00706 -0.00565 0.01456
O10 0.00285 -0.03549 -0.01262
O11 -0.01511 -0.00747 0.00718
O12 -0.00125 -0.00288 -0.00217
O13 0.00376 0.01732 0.00229
O14 0.00212 0.00491 -0.00221
O15 -0.01139 0.00905 -0.01985
O16 -0.00274 0.00147 0.00059
O17 0.00308 0.00626 -0.00002
O18 0.01787 -0.01478 0.03083
O19 -0.00001 -0.00034 -0.00333
O20 0.00079 -0.00480 -0.00190
O21 -0.00065 0.00061 -0.00126
O22 -0.00020 -0.00502 -0.00197
O23 -0.00441 -0.00377 -0.00042
O24 -0.01246 0.01986 -0.02151
O25 0.00098 -0.00265 -0.00063
O26 0.00271 0.00858 0.00176
O27 -0.00127 0.00294 -0.00231
O28 -0.00070 -0.01598 -0.00489
O29 -0.01839 -0.01540 0.00628
O30 -0.01006 0.00829 -0.02103
O31 -0.00016 -0.02513 -0.00941
O32 0.01832 0.00608 -0.00784
O33 -0.01000 0.01000 -0.01848
O34 0.00096 0.04095 0.01260
O35 0.01796 0.00294 -0.00727
O36 0.00783 -0.01454 0.01435
K1 -0.00141 0.00039 0.00308
K2 0.00690 0.00539 -0.00895
K3 0.00473 0.00344 -0.00504
K4 0.00093 0.00386 -0.00132
K5 -0.00344 -0.00167 -0.00154
K6 -0.00463 -0.00393 0.00192
K7 -0.00159 0.00098 0.00601
K8 0.00234 0.00186 -0.00199
K9 0.00292 -0.00037 -0.00696
K10 -0.00304 -0.00406 0.00663
K11 -0.00200 -0.00107 0.00173
K12 -0.00432 -0.00275 0.00366
Nb1 0.00277 0.04532 0.02234
Nb2 -0.00533 -0.01696 -0.00445
Nb3 0.00251 0.07715 0.02641
Nb4 0.00547 0.02191 0.00645
Ru1 0.00008 -0.00275 -0.00408
Ru2 -0.00359 -0.04616 -0.01471
Ru3 -0.00046 0.00853 0.00329
Ru4 -0.00084 0.06595 0.02393
Ta1 -0.00732 0.01982 0.01355
Ta2 0.00193 -0.00729 0.00376
Ta3 0.00657 -0.04860 -0.02240
Ta4 -0.00489 -0.03142 -0.01258

strain zz +1%
b1 4×4×4 -0.00933461 254.97516237 254.96582776
b2 4×4×4 0.03794351 257.90611110 257.94405461
b3 4×4×4 0.03062676 245.94418677 245.97481353
stress 1.1831 1.1347 3.5611 -0.2070 0.2537 -0.1118
O1 -0.00258 0.00030 -0.00680
O2 -0.00016 -0.00079 0.00555
O3 -0.00040 -0.00109 0.00011
O4 0.00121 0.02351 0.01793
O5 0.02757 0.00530 -0.01851
O6 -0.00466 0.00287 -0.01034
O7 -0.00009 0.02743 0.01945
O8 -0.01555 -0.00303 0.00219
O9 -0.00331 0.00265 -0.01381
O10 0.00064 0.02481 0.00932
O11 0.01523 0.00225 -0.00248
O12 -0.00147 -0.00025 -0.00438
O13 0.00103 -0.02221 -0.01458
O14 0.00051 0.00114 -0.00277
O15 0.00106 -0.00183 0.01047
O16 0.00090 0.00235 0.00634
O17 0.00049 -0.00003 -0.00190
O18 -0.01903 0.01760 -0.04897
O19 0.00013 -0.02049 -0.01349
O20 0.00851 0.00147 -0.00779
O21 0.00645 -0.00662 0.01475
O22 -0.00073 0.00024 -0.00043
O23 -0.00291 0.00128 -0.00493
O24 0.03005 -0.02504 0.06709
O25 -0.00205 0.00352 -0.00041
O26 -0.00486 -0.00112 0.00610
O27 0.00098 -0.00065 0.00113
O28 -0.00028 0.00228 0.00290
O29 0.02278 0.00409 -0.01559
O30 0.00569 -0.00574 0.01366
O31 0.00165 -0.01214 -0.00014
O32 -0.02524 -0.00529 0.01757
O33 0.01210 -0.00991 0.03196
O34 -0.00026 -0.00506 -0.00519
O35 -0.02003 -0.00509 0.01619
O36 -0.01942 0.01285 -0.04451
K1 -0.00125 0.00104 0.00037
K2 0.00650 -0.00699 -0.01360
K3 0.00108 -0.00295 -0.00698
K4 0.00460 -0.00372 -0.00294
K5 0.00003 0.00237 0.00314
K6 -0.00181 0.00126 0.00887
K7 -0.00186 0.00140 0.00221
K8 -0.00381 0.00397 -0.00759
K9 0.00360 -0.00097 -0.00646
K10 -0.00662 0.00420 0.00514
K11 -0.00176 -0.00103 0.00358
K12 -0.00135 0.00142 0.01052
Nb1 0.00696 -0.00663 0.02680
Nb2 -0.00249 0.00030 -0.02261
Nb3 -0.00619 0.00233 -0.04238
Nb4 -0.00216 0.00101 0.01822
Ru1 0.00706 -0.00269 0.00011
Ru2 -0.01161 0.00698 0.00039
Ru3 -0.00178 0.00079 -0.00339
Ru4 0.00004 -0.00635 -0.00575
Ta1 0.00037 -0.00313 -0.01053
Ta2 -0.01073 0.00518 0.00157
Ta3 0.00374 -0.00501 0.02151
Ta4 0.00549 -0.00235 -0.00590

strain zz -1%
b1 4×4×4 -0.00908491 254.97516237 254.96607746
b2 4×4×4 0.03838127 257.90611110 257.94449237
b3 4×4×4 0.03100455 245.94418677 245.97519132
stress -1.2777 -1.2213 -3.7934 0.2522 -0.3089 0.1383
O1 0.00101 -0.00169 0.00433
O2 -0.00186 0.00180 -0.00708
O3 0.00236 -0.00049 0.00430
O4 0.00131 -0.02298 -0.01514
O5 -0.02352 -0.00474 0.01659
O6 0.00189 -0.00130 0.00954
O7 -0.00074 -0.02784 -0.01854
O8 0.01338 0.00303 -0.00355
O9 0.00405 -0.00175 0.01600
O10 0.00105 -0.02222 -0.00752
O11 -0.01512 -0.00289 0.00201
O12 0.00507 -0.00315 0.01097
O13 0.00253 0.02163 0.01393
O14 -0.00087 0.00101 0.00031
O15 -0.00030 0.00266 -0.00918
O16 -0.00115 0.00124 -0.00699
O17 -0.00313 -0.00015 0.00272
O18 0.02163 -0.01754 0.05213
O19 0.00027 0.01794 0.01235
O20 -0.01022 -0.00212 0.00627
O21 -0.00541 0.00501 -0.01286
O22 -0.00112 -0.00178 0.00103
O23 0.00263 -0.00086 0.00204
O24 -0.02913 0.02492 -0.06631
O25 -0.00148 -0.00046 0.00024
O26 0.00911 0.00162 -0.00340
O27 -0.00317 0.00452 -0.00469
O28 -0.00006 -0.00859 -0.00244
O29 -0.02157 -0.00638 0.01386
O30 -0.00310 0.00256 -0.01488
O31 0.00074 0.01271 0.00070
O32 0.02520 0.00597 -0.01769
O33 -0.01564 0.01225 -0.03676
O34 -0.00037 0.00840 0.00509
O35 0.02073 0.00313 -0.01442
O36 0.01905 -0.01429 0.04597
K1 0.00125 -0.00135 -0.00154
K2 -0.00843 0.00553 0.01268
K3 -0.00184 0.00393 0.00649
K4 -0.00531 0.00395 0.00256
K5 -0.00073 -0.00093 -0.00519
K6 0.00206 -0.00160 -0.01196
K7 0.00173 -0.00104 -0.00009
K8 0.00218 -0.00110 0.00548
K9 -0.00376 0.00078 0.00674
K10 0.00681 -0.00632 -0.00338
K11 0.00142 0.00058 -0.00542
K12 0.00222 -0.00166 -0.00963
Nb1 -0.00640 0.00718 -0.02384
Nb2 0.00424 -0.00139 0.02467
Nb3 0.00400 -0.00302 0.03975
Nb4 0.00131 -0.00040 -0.02261
Ru1 -0.00731 0.00457 -0.00220
Ru2 0.01251 -0.00785 -0.00354
Ru3 -0.00144 0.00136 0.00347
Ru4 -0.00258 0.00695 0.00141
Ta1 0.00158 -0.00006 0.01490
Ta2 0.00859 -0.00688 0.00269
Ta3 -0.00519 0.00678 -0.02066
Ta4 -0.00098 0.00280 0.01027

strain yz +2%
b1 4×4×4 -0.00941554 254.97516237 254.96574683
b2 4×4×4 0.03826016 257.90611110 257.94437127
b3 4×4×4 0.03050311 245.94418677 245.97468988
stress -0.3937 0.6974 -0.5416 2.7729 -0.2698 0.1204
O1 -0.00413 -0.00070 -0.00618
O2 -0.00229 0.00479 -0.00332
O3 -0.00066 -0.00086 -0.00186
O4 0.00177 -0.00628 0.00079
O5 -0.00011 -0.00705 0.00049
O6 -0.01311 0.00181 -0.01577
O7 -0.00002 0.01317 0.01144
O8 0.00356 -0.00336 -0.00100
O9 -0.00853 0.00045 -0.00802
O10 -0.00070 0.00685 0.00480
O11 0.00642 0.00426 -0.00262
O12 0.00425 -0.00296 0.01288
O13 0.00248 0.01175 0.00141
O14 -0.00683 -0.00148 -0.00011
O15 0.00973 0.00152 0.01719
O16 0.00248 -0.00129 -0.00043
O17 -0.00929 -0.00410 0.00208
O18 0.00694 -0.01732 0.01564
O19 0.00034 0.02059 0.00976
O20 -0.01442 -0.00382 0.00933
O21 -0.00574 0.00658 -0.01043
O22 -0.00310 0.00025 0.00198
O23 0.01026 -0.00072 0.00101
O24 -0.01454 0.02254 -0.04046
O25 -0.00356 0.00339 -0.00056
O26 0.00542 0.00118 -0.00629
O27 -0.00146 0.00373 -0.00570
O28 -0.00042 0.00482 0.00721
O29 -0.00239 -0.00366 0.00863
O30 0.01054 -0.00015 0.01266
O31 0.00334 0.03738 0.02032
O32 0.00862 0.00650 -0.00617
O33 -0.00533 0.01334 -0.01117
O34 -0.00081 -0.02608 -0.01604
O35 0.00366 0.00509 -0.00201
O36 0.01140 -0.01416 0.02766
K1 -0.00192 -0.00346 0.00387
K2 0.01256 0.01531 -0.01279
K3 0.00787 0.00668 -0.00656
K4 0.00229 0.00207 -0.00515
K5 -0.00385 -0.00039 -0.00025
K6 -0.00952 -0.01029 0.00264
K7 -0.00191 -0.00426 0.00440
K8 0.00393 0.00700 -0.00020
K9 0.00586 0.01233 -0.00681
K10 -0.00473 -0.00850 0.01062
K11 -0.00331 -0.00711 0.00104
K12 -0.00932 -0.01078 0.00499
Nb1 -0.00901 -0.01776 -0.05585
Nb2 0.01953 0.00410 0.04092
Nb3 -0.00188 -0.08845 -0.00947
Nb4 -0.01227 -0.01008 -0.04116
Ru1 -0.01071 -0.00189 -0.00326
Ru2 0.01749 0.04385 0.03710
Ru3 0.00021 -0.00589 -0.00176
Ru4 -0.00699 -0.05229 -0.04936
Ta1 0.00895 -0.02624 -0.00226
Ta2 0.00580 0.00922 0.00850
Ta3 -0.00897 0.05326 0.01521
Ta4 0.00616 0.01758 0.03844

strain yz -2%
b1 4×4×4 -0.00902658 254.97516237 254.96613579
b2 4×4×4 0.03804773 257.90611110 257.94415883
b3 4×4×4 0.03111206 245.94418677 245.97529882
stress 0.3217 -0.9162 0.3764 -2.8065 0.2343 -0.1035
O1 0.00295 -0.00015 0.00430
O2 0.00056 -0.00391 0.00164
O3 0.00246 -0.00071 0.00618
O4 0.00088 0.00814 0.00103
O5 0.00472 0.00782 -0.00213
O6 0.00963 -0.00077 0.01402
O7 -0.00068 -0.01421 -0.01198
O8 -0.00636 0.00322 -0.00034
O9 0.00842 0.00040 0.00873
O10 0.00258 -0.00460 -0.00434
O11 -0.00566 -0.00496 0.00233
O12 -0.00076 -0.00025 -0.00692
O13 0.00112 -0.01382 -0.00123
O14 0.00643 0.00384 -0.00245
O15 -0.00849 -0.00006 -0.01524
O16 -0.00285 0.00547 0.00001
O17 0.00680 0.00420 -0.00137
O18 -0.00526 0.01771 -0.01357
O19 -0.00018 -0.02539 -0.01010
O20 0.01276 0.00349 -0.01098
O21 0.00680 -0.00836 0.01249
O22 0.00141 -0.00183 -0.00153
O23 -0.01063 0.00106 -0.00368
O24 0.01658 -0.02387 0.04279
O25 0.00021 -0.00025 0.00060
O26 -0.00130 -0.00080 0.00900
O27 -0.00074 0.00012 0.00215
O28 -0.00012 -0.01155 -0.00685
O29 0.00418 0.00170 -0.01018
O30 -0.00738 -0.00253 -0.01320
O31 -0.00084 -0.03976 -0.01897
O32 -0.00916 -0.00616 0.00593
O33 0.00261 -0.01128 0.00736
O34 0.00026 0.03169 0.01613
O35 -0.00349 -0.00747 0.00360
O36 -0.01291 0.01379 -0.02790
K1 0.00172 0.00325 -0.00457
K2 -0.01437 -0.01652 0.01100
K3 -0.00856 -0.00607 0.00542
K4 -0.00313 -0.00168 0.00484
K5 0.00315 0.00195 -0.00165
K6 0.00960 0.00963 -0.00517
K7 0.00156 0.00462 -0.00174
K8 -0.00529 -0.00395 -0.00236
K9 -0.00564 -0.01221 0.00634
K10 0.00482 0.00633 -0.00841
K11 0.00277 0.00627 -0.00253
K12 0.01004 0.01034 -0.00357
Nb1 0.00949 0.01948 0.05702
Nb2 -0.01610 -0.00620 -0.03706
Nb3 -0.00122 0.09304 0.00721
Nb4 0.00981 0.01150 0.03503
Ru1 0.01004 0.00418 0.00179
Ru2 -0.01562 -0.04855 -0.04096
Ru3 -0.00358 0.00847 0.00172
Ru4 0.00368 0.05686 0.04543
Ta1 -0.00576 0.02448 0.00828
Ta2 -0.00879 -0.01246 -0.00616
Ta3 0.00732 -0.05439 -0.01351
Ta4 -0.00049 -0.01833 -0.03171

strain xz +2%
b1 4×4×4 -0.00927912 254.97516237 254.96588325
b2 4×4×4 0.03816814 257.90611110 257.94427924
b3 4×4×4 0.03089173 245.94418677 245.97507850
stress -0.7703 0.0702 0.4618 -0.2227 2.8978 -0.3612
O1 -0.00413 0.00692 -0.00414
O2 -0.01158 0.00232 0.00395
O3 -0.00092 -0.00125 -0.00061
O4 0.00777 0.00660 0.00437
O5 -0.00460 0.00193 0.00701
O6 0.00403 -0.01039 0.01652
O7 0.00470 0.00937 0.00583
O8 -0.03118 -0.00590 0.01398
O9 0.00310 -0.00833 0.01051
O10 -0.00119 0.01027 0.00378
O11 0.03341 0.00825 -0.01617
O12 -0.00168 0.00052 -0.01152
O13 -0.00034 -0.00716 -0.00973
O14 0.00031 0.00175 0.00151
O15 -0.00338 0.00645 -0.01475
O16 0.00416 0.00165 0.00231
O17 -0.00963 -0.00347 0.00452
O18 -0.01987 0.01426 -0.03442
O19 -0.00549 -0.00565 -0.00063
O20 -0.03183 -0.00647 0.01737
O21 0.01088 -0.00985 0.02112
O22 -0.00240 -0.00835 -0.00054
O23 0.01410 0.00160 -0.00551
O24 0.02966 -0.01638 0.05115
O25 -0.00240 -0.00640 -0.00130
O26 0.02722 0.00653 -0.01299
O27 -0.00005 0.00150 0.00104
O28 -0.00062 -0.00397 0.00527
O29 0.00989 0.00235 -0.00038
O30 -0.00155 0.00611 -0.01487
O31 0.00496 0.00107 0.00015
O32 0.00259 0.00060 -0.00571
O33 0.01130 -0.00141 0.00428
O34 -0.00054 -0.00526 -0.00563
O35 -0.01000 -0.00312 0.00335
O36 -0.01902 0.00290 -0.01646
K1 -0.00286 -0.00121 -0.00466
K2 0.00931 0.01261 0.01422
K3 0.00884 0.00739 0.00750
K4 0.00098 0.00280 0.00565
K5 -0.00555 -0.00305 -0.00269
K6 -0.00567 -0.00971 -0.00581
K7 -0.00360 -0.00205 -0.00360
K8 0.00305 0.00580 -0.00333
K9 0.00385 0.00668 0.00691
K10 -0.00562 -0.00583 -0.01044
K11 0.00010 -0.00284 -0.00249
K12 -0.00608 -0.00959 -0.00505
Nb1 0.07112 0.00641 -0.00348
Nb2 0.00290 0.01510 -0.04750
Nb3 -0.08761 -0.00135 0.00502
Nb4 -0.00333 -0.00971 0.04012
Ru1 -0.04334 -0.01469 0.04828
Ru2 0.05544 0.01716 -0.05750
Ru3 -0.00090 0.00400 -0.00238
Ru4 -0.00269 0.00150 0.00228
Ta1 0.02373 0.01359 -0.03971
Ta2 0.01279 0.00568 -0.01082
Ta3 -0.01105 -0.02211 0.04625
Ta4 -0.01948 -0.00622 0.00056

strain xz -2%
b1 4×4×4 -0.00914334 254.97516237 254.96601903
b2 4×4×4 0.03816543 257.90611110 257.94427653
b3 4×4×4 0.03074942 245.94418677 245.97493619
stress 0.5454 -0.1470 -0.6638 0.2828 -2.8940 0.3605
O1 0.00259 -0.00814 0.00177
O2 0.00860 -0.00122 -0.00511
O3 0.00288 -0.00029 0.00523
O4 -0.00480 -0.00563 -0.00179
O5 0.00818 -0.00087 -0.00744
O6 -0.00644 0.01277 -0.01864
O7 -0.00508 -0.00914 -0.00499
O8 0.02686 0.00533 -0.01609
O9 -0.00239 0.01001 -0.01003
O10 0.00312 -0.00695 -0.00208
O11 -0.03089 -0.00830 0.01665
O12 0.00525 -0.00403 0.01777
O13 0.00352 0.00600 0.00924
O14 -0.00089 0.00045 -0.00369
O15 0.00420 -0.00648 0.01752
O16 -0.00425 0.00174 -0.00303
O17 0.00639 0.00306 -0.00369
O18 0.02161 -0.01368 0.03665
O19 0.00568 0.00282 -0.00027
O20 0.02780 0.00532 -0.01848
O21 -0.00971 0.00840 -0.01937
O22 0.00035 0.00671 0.00101
O23 -0.01329 -0.00112 0.00273
O24 -0.02795 0.01594 -0.04969
O25 -0.00135 0.00938 0.00095
O26 -0.02120 -0.00532 0.01538
O27 -0.00216 0.00240 -0.00462
O28 0.00035 -0.00202 -0.00483
O29 -0.00751 -0.00425 -0.00043
O30 0.00395 -0.01007 0.01488
O31 -0.00243 -0.00098 0.00060
O32 -0.00253 -0.00014 0.00438
O33 -0.01490 0.00323 -0.00835
O34 -0.00026 0.00831 0.00535
O35 0.00940 0.00072 -0.00233
O36 0.01876 -0.00396 0.01747
K1 0.00271 0.00114 0.00382
K2 -0.01159 -0.01433 -0.01586
K3 -0.00976 -0.00687 -0.00861
K4 -0.00195 -0.00238 -0.00595
K5 0.00513 0.00471 0.00098
K6 0.00610 0.00958 0.00331
K7 0.00330 0.00255 0.00604
K8 -0.00467 -0.00331 0.00059
K9 -0.00368 -0.00697 -0.00713
K10 0.00577 0.00366 0.01239
K11 -0.00065 0.00238 0.00085
K12 0.00703 0.00959 0.00649
Nb1 -0.06747 -0.00482 0.00642
Nb2 0.00102 -0.01815 0.05169
Nb3 0.08068 0.00026 -0.00696
Nb4 0.00086 0.01225 -0.04690
Ru1 0.03946 0.01681 -0.05044
Ru2 -0.04956 -0.01848 0.05418
Ru3 -0.00236 -0.00181 0.00237
Ru4 -0.00064 -0.00035 -0.00660
Ta1 -0.01959 -0.01777 0.04634
Ta2 -0.01331 -0.00626 0.01309
Ta3 0.00847 0.02380 -0.04818
Ta4 0.02323 0.00477 0.00544

strain xy +2%
b1 4×4×4 -0.00958457 254.97516237 254.96557779
b2 4×4×4 0.03779146 257.90611110 257.94390256
b3 4×4×4 0.03060358 245.94418677 245.97479035
stress 0.2510 -0.0781 -0.2838 0.1153 -0.3568 2.2477
O1 -0.00605 -0.00697 -0.00265
O2 -0.00022 -0.00355 -0.00089
O3 0.00124 -0.00118 0.00426
O4 0.00877 -0.00204 -0.00082
O5 0.00670 0.00987 -0.00263
O6 -0.00416 0.00327 -0.01073
O7 0.00865 -0.00155 -0.00151
O8 0.00634 0.00498 -0.00423
O9 -0.00178 0.00269 -0.01105
O10 0.00305 0.00027 0.00059
O11 -0.01542 -0.00738 0.00794
O12 0.00586 -0.00600 0.00831
O13 -0.00911 -0.00355 0.00274
O14 -0.00092 0.00152 -0.00147
O15 0.00482 0.00128 0.00977
O16 0.00267 0.00548 0.00104
O17 -0.00126 -0.00091 -0.00031
O18 0.00766 -0.01205 0.01178
O19 -0.00427 -0.00218 -0.00176
O20 0.01261 0.00703 -0.00395
O21 -0.00310 0.00565 -0.00637
O22 0.00382 0.00530 0.00069
O23 -0.00483 0.00055 -0.00025
O24 -0.01391 0.01652 -0.01697
O25 -0.00043 0.00272 0.00020
O26 -0.00808 -0.00634 0.00262
O27 -0.00195 0.00339 -0.00330
O28 0.00336 -0.00495 -0.00355
O29 0.00219 0.00699 0.00343
O30 0.00397 -0.00248 0.00846
O31 0.00356 0.00338 0.00296
O32 -0.00306 -0.00842 -0.00057
O33 -0.00600 0.00261 -0.00044
O34 -0.00576 0.00400 0.00294
O35 0.00486 -0.00734 -0.00336
O36 0.00839 -0.00360 0.00341
K1 -0.00174 0.00024 -0.00244
K2 0.02342 -0.01526 0.01279
K3 0.00915 -0.00484 0.00685
K4 0.00859 -0.00539 0.00279
K5 -0.00664 0.00297 -0.00522
K6 -0.01260 0.00757 -0.01114
K7 -0.00233 0.00221 -0.00080
K8 0.00044 0.00114 0.00415
K9 0.00869 -0.00629 0.00609
K10 -0.01203 0.00677 -0.00413
K11 -0.00544 0.00380 -0.00419
K12 -0.01220 0.00750 -0.00749
Nb1 -0.03829 -0.00196 0.00390
Nb2 0.00324 -0.01449 0.02607
Nb3 0.02346 0.00824 -0.00180
Nb4 -0.00661 0.01385 -0.02355
Ru1 0.02130 0.01912 -0.01938
Ru2 -0.00392 -0.02247 0.01738
Ru3 -0.00476 0.00354 0.00588
Ru4 -0.01721 -0.00499 -0.00834
Ta1 -0.00999 -0.02227 0.01286
Ta2 -0.00522 -0.00161 0.00755
Ta3 0.01083 0.01813 -0.01286
Ta4 0.02167 -0.00256 0.00071

strain xy -2%
b1 4×4×4 -0.00885086 254.97516237 254.96631151
b2 4×4×4 0.03848553 257.90611110 257.94459663
b3 4×4×4 0.03101301 245.94418677 245.97519978
stress -0.3339 0.0183 0.2156 -0.1090 0.3633 -2.2486
O1 0.00446 0.00535 -0.00018
O2 -0.00220 0.00469 -0.00044
O3 0.00063 -0.00026 -0.00006
O4 -0.00672 0.00324 0.00373
O5 -0.00180 -0.00963 0.00056
O6 0.00092 -0.00156 0.00852
O7 -0.00984 0.00175 0.00261
O8 -0.00872 -0.00458 0.00262
O9 0.00164 -0.00141 0.01110
O10 -0.00123 0.00248 0.00083
O11 0.01614 0.00613 -0.00824
O12 -0.00257 0.00284 -0.00252
O13 0.01276 0.00281 -0.00317
O14 0.00051 0.00055 -0.00100
O15 -0.00376 -0.00078 -0.00710
O16 -0.00313 -0.00118 -0.00125
O17 -0.00125 0.00073 0.00100
O18 -0.00681 0.01368 -0.01169
O19 0.00484 -0.00086 0.00061
O20 -0.01478 -0.00759 0.00264
O21 0.00453 -0.00790 0.00911
O22 -0.00535 -0.00690 -0.00027
O23 0.00528 -0.00006 -0.00277
O24 0.01732 -0.01859 0.02108
O25 -0.00288 0.00049 -0.00042
O26 0.01287 0.00696 -0.00024
O27 -0.00012 0.00027 -0.00020
O28 -0.00366 -0.00114 0.00396
O29 -0.00061 -0.00989 -0.00481
O30 -0.00095 -0.00093 -0.00828
O31 -0.00120 -0.00234 -0.00172
O32 0.00276 0.00982 0.00042
O33 0.00382 -0.00093 -0.00190
O34 0.00522 -0.00068 -0.00315
O35 -0.00470 0.00636 0.00520
O36 -0.01060 0.00296 -0.00489
K1 0.00167 -0.00044 0.00147
K2 -0.02474 0.01300 -0.01452
K3 -0.00971 0.00564 -0.00804
K4 -0.00870 0.00526 -0.00315
K5 0.00596 -0.00156 0.00344
K6 0.01303 -0.00768 0.00883
K7 0.00183 -0.00162 0.00310
K8 -0.00267 0.00191 -0.00679
K9 -0.00860 0.00570 -0.00637
K10 0.01130 -0.00827 0.00622
K11 0.00515 -0.00394 0.00254
K12 0.01318 -0.00741 0.00917
Nb1 0.03889 0.00096 -0.00164
Nb2 -0.00209 0.01307 -0.02205
Nb3 -0.02515 -0.00963 -0.00295
Nb4 0.00633 -0.01335 0.01712
Ru1 -0.02100 -0.01732 0.01704
Ru2 0.00359 0.02276 -0.01863
Ru3 0.00168 -0.00147 -0.00608
Ru4 0.01492 0.00411 0.00264
Ta1 0.01154 0.01767 -0.00718
Ta2 0.00231 0.00056 -0.00402
Ta3 -0.01234 -0.01521 0.01448
Ta4 -0.01715 0.00330 0.00566
```

A change of one cycle is a polarisation of one electron's charge times that vector over the volume. For the strain xx the phases change by -0.00038, -0.00071, -0.00019 over 2%. Multiplying by the unstrained vectors, dividing by 738.19 Å³ and by the strain, and taking 1 e/Å² as 16.022 C/m² gives -0.002, -0.006, -0.002 C/m² along x, y and z. Here and below a 3×6 matrix has the polarisation along x, y and z as rows and the strains xx, yy, zz, yz, xz and xy as columns. With the atoms held, and averaged over the symmetry, the piezoelectric tensor e in C/m² is:

```
-0.002   0.001   0.000  -0.001  -0.001  -0.002
-0.006  -0.003  -0.002   0.002   0.000  -0.002
-0.002   0.000  -0.004  -0.003   0.001  -0.002
```

Real atoms don't stay put. The strain's forces on them, Λ, shift them by Φ⁻¹Λ, where Φ is the force constants, and the Born charges turn those shifts into a polarisation. The shifts, in Å for a strain of 1, are the following for one atom of each site, along x, y and z:

| Site | xx | yy | zz | yz | xz | xy |
| --- | --- | --- | --- | --- | --- | --- |
| O1 | -0.03 -0.01 0.14 | 0.06 0.17 0.12 | 0.06 0.03 0.11 | -0.03 0.14 -0.06 | 0.07 -0.02 0.01 | -0.04 0.03 -0.03 |
| O2 | 0.06 0.07 -0.11 | -0.10 0.04 0.02 | 0.01 0.05 0.04 | -0.05 0.00 0.01 | -0.09 -0.01 0.02 | 0.03 -0.03 -0.02 |
| O3 | 0.01 -0.01 0.00 | 0.00 0.11 0.06 | -0.01 -0.03 0.03 | 0.01 0.10 0.03 | -0.02 -0.05 0.01 | 0.02 0.02 0.00 |
| O4 | -0.03 0.14 0.07 | -0.01 0.17 -0.01 | -0.01 0.09 0.13 | -0.03 0.01 0.02 | 0.06 -0.04 0.00 | 0.08 0.00 -0.03 |
| O5 | 0.10 0.01 0.01 | 0.08 0.22 0.06 | 0.05 0.06 -0.07 | 0.01 0.08 0.04 | 0.04 0.02 0.06 | 0.00 0.07 0.01 |
| O6 | -0.11 0.01 -0.03 | -0.04 0.17 -0.05 | 0.04 -0.01 0.03 | -0.07 0.08 -0.05 | 0.08 -0.07 0.07 | -0.01 0.00 -0.05 |
| O7 | 0.02 0.12 -0.01 | -0.04 0.27 0.07 | -0.03 0.11 0.09 | -0.02 0.04 0.09 | -0.01 0.01 0.00 | 0.09 0.01 -0.01 |
| O8 | 0.03 0.00 -0.01 | -0.05 0.16 0.11 | -0.07 0.03 0.04 | 0.01 0.08 0.05 | -0.02 -0.02 0.05 | 0.00 0.02 -0.02 |
| O9 | -0.03 0.05 -0.06 | -0.04 0.15 -0.03 | 0.08 -0.06 0.00 | -0.09 0.04 -0.06 | 0.01 -0.10 0.11 | 0.01 0.01 -0.08 |
| O10 | -0.01 0.05 0.06 | 0.03 0.37 0.14 | 0.00 0.12 0.06 | 0.00 0.15 0.05 | 0.03 0.01 -0.01 | 0.00 0.02 0.00 |
| O11 | -0.12 -0.05 0.05 | 0.07 0.04 -0.03 | 0.05 0.01 0.02 | 0.02 0.00 -0.03 | 0.05 0.04 -0.05 | -0.03 -0.05 0.02 |
| O12 | -0.02 0.00 0.09 | 0.00 0.07 0.10 | 0.05 -0.03 0.09 | -0.03 0.02 -0.03 | 0.02 -0.03 0.04 | 0.00 -0.01 -0.03 |
| O13 | 0.04 -0.15 -0.09 | 0.07 -0.01 0.10 | 0.07 -0.08 -0.09 | 0.02 0.07 0.02 | -0.08 0.01 0.02 | -0.08 -0.01 0.02 |
| O14 | 0.00 0.04 -0.01 | 0.04 0.07 0.05 | 0.05 0.00 0.05 | -0.01 0.03 -0.01 | 0.03 -0.02 0.05 | -0.01 0.04 -0.01 |
| O15 | 0.01 -0.04 0.08 | 0.02 0.05 0.09 | -0.10 -0.01 0.01 | 0.07 0.10 0.06 | 0.01 0.03 -0.11 | 0.01 0.02 0.05 |
| O16 | 0.08 0.11 -0.04 | -0.02 0.06 -0.01 | 0.00 0.02 0.03 | 0.00 -0.05 0.03 | -0.05 -0.04 0.02 | 0.07 0.01 -0.01 |
| O17 | 0.04 0.00 -0.03 | 0.02 0.08 0.02 | 0.01 0.02 0.00 | 0.00 0.04 0.02 | -0.02 -0.01 0.02 | 0.00 0.01 0.00 |
| O18 | -0.11 0.05 -0.14 | -0.05 0.08 -0.06 | 0.01 0.06 -0.23 | -0.03 -0.11 0.05 | -0.13 -0.01 0.01 | 0.05 -0.04 -0.01 |
| O19 | -0.05 -0.10 -0.01 | -0.03 0.25 0.15 | -0.03 0.00 -0.07 | 0.02 0.20 0.04 | 0.03 -0.01 -0.01 | -0.06 -0.01 0.01 |
| O20 | 0.28 0.01 -0.04 | 0.02 0.04 -0.01 | 0.04 -0.02 -0.05 | 0.00 -0.04 0.01 | -0.13 -0.01 0.06 | 0.05 0.06 0.00 |
| O21 | 0.01 0.04 -0.02 | 0.00 0.13 0.04 | 0.02 0.05 0.06 | -0.02 0.06 0.00 | 0.06 0.01 0.01 | -0.02 0.00 -0.01 |
| O22 | 0.01 -0.04 -0.01 | -0.06 0.27 0.09 | -0.01 0.03 0.04 | -0.04 0.13 0.04 | 0.01 0.01 0.02 | -0.01 0.00 0.00 |
| O23 | -0.09 -0.08 0.11 | 0.00 0.16 0.15 | 0.01 0.00 0.10 | 0.00 0.11 0.03 | 0.13 0.00 0.03 | -0.06 -0.02 -0.02 |
| O24 | 0.15 -0.09 0.16 | 0.08 -0.04 0.17 | 0.06 -0.05 0.41 | 0.01 0.20 -0.05 | 0.16 0.00 0.07 | -0.08 0.08 0.00 |
| O25 | 0.08 -0.03 0.01 | -0.09 0.04 0.00 | 0.04 -0.04 0.06 | -0.05 0.03 -0.03 | 0.00 -0.02 0.04 | 0.00 -0.01 -0.01 |
| O26 | -0.16 0.06 0.04 | 0.04 0.14 0.08 | 0.01 0.06 0.11 | -0.01 0.13 -0.02 | 0.11 -0.03 0.00 | -0.02 -0.03 -0.04 |
| O27 | 0.06 0.00 0.02 | 0.03 0.02 0.05 | 0.07 -0.03 0.10 | -0.02 0.04 -0.05 | 0.02 -0.03 0.08 | -0.01 0.01 -0.03 |
| O28 | -0.04 0.01 0.07 | -0.05 0.28 0.10 | -0.02 0.08 0.10 | -0.02 0.14 0.02 | 0.09 -0.02 0.02 | 0.01 -0.02 -0.03 |
| O29 | 0.17 -0.07 0.00 | 0.14 0.11 -0.03 | 0.12 -0.03 -0.07 | 0.02 -0.02 -0.01 | 0.00 0.04 0.05 | -0.01 0.08 0.03 |
| O30 | 0.15 -0.03 0.05 | 0.07 -0.07 0.12 | 0.00 -0.01 0.09 | 0.04 0.04 0.03 | -0.03 0.03 0.00 | 0.01 0.03 0.02 |
| O31 | 0.01 -0.06 -0.04 | 0.00 0.38 0.16 | 0.02 0.01 0.09 | 0.00 0.16 0.08 | -0.01 0.01 0.05 | 0.04 -0.01 -0.01 |
| O32 | -0.06 0.00 -0.02 | -0.13 0.00 0.05 | -0.09 0.02 0.07 | -0.01 0.03 0.03 | -0.06 0.00 -0.05 | 0.03 -0.08 -0.01 |
| O33 | 0.06 -0.02 0.07 | 0.04 0.07 0.13 | 0.07 0.06 0.18 | 0.00 0.12 0.03 | 0.11 0.03 0.03 | -0.04 0.02 0.01 |
| O34 | 0.08 0.02 -0.05 | 0.04 -0.13 0.06 | 0.06 0.00 -0.01 | 0.00 -0.07 -0.01 | -0.08 0.01 0.03 | -0.04 0.00 0.00 |
| O35 | -0.07 0.01 -0.03 | -0.14 0.03 0.08 | -0.03 0.02 0.14 | -0.07 0.06 0.01 | 0.01 -0.03 0.01 | 0.01 -0.07 -0.05 |
| O36 | -0.05 0.06 -0.07 | -0.06 0.14 -0.12 | -0.03 -0.03 -0.19 | -0.02 -0.09 -0.03 | -0.12 -0.04 -0.02 | 0.04 -0.04 -0.01 |
| K1 | -0.10 -0.05 -0.13 | 0.08 -0.01 -0.15 | 0.03 0.04 -0.04 | -0.02 -0.01 0.03 | 0.12 0.01 -0.05 | -0.07 -0.01 -0.02 |
| K2 | 0.00 0.20 0.08 | -0.09 -0.18 0.13 | 0.18 -0.19 -0.35 | 0.19 0.19 -0.14 | 0.12 0.18 0.16 | 0.29 -0.18 0.15 |
| K3 | 0.06 0.07 0.16 | -0.26 -0.19 0.10 | -0.01 -0.13 -0.18 | 0.02 0.00 -0.05 | 0.00 0.09 0.07 | 0.15 -0.05 0.09 |
| K4 | 0.04 -0.05 0.01 | 0.09 -0.18 -0.04 | 0.16 -0.16 -0.16 | 0.07 0.03 -0.06 | 0.05 0.08 0.02 | 0.10 -0.09 0.06 |
| K5 | 0.03 0.07 0.05 | 0.15 -0.14 0.01 | 0.04 0.11 0.08 | 0.00 -0.18 0.01 | -0.06 -0.02 -0.07 | -0.08 0.01 -0.03 |
| K6 | 0.11 -0.21 0.07 | 0.23 -0.10 -0.03 | -0.01 0.03 0.19 | -0.06 -0.25 0.09 | -0.17 -0.06 -0.15 | -0.12 0.06 -0.07 |
| K7 | -0.09 -0.08 -0.17 | 0.03 0.04 -0.21 | -0.07 -0.05 -0.03 | 0.00 0.05 0.01 | 0.03 -0.06 -0.01 | -0.04 0.05 -0.04 |
| K8 | -0.16 0.16 -0.09 | -0.20 0.03 -0.14 | -0.11 0.10 -0.15 | 0.00 0.07 -0.06 | 0.13 0.02 0.02 | -0.02 0.01 0.04 |
| K9 | -0.03 0.31 0.11 | -0.02 -0.18 0.14 | 0.09 0.02 -0.14 | 0.10 -0.01 -0.09 | 0.02 0.03 0.06 | 0.09 -0.06 0.07 |
| K10 | -0.12 -0.06 -0.21 | -0.07 0.10 -0.25 | -0.22 0.16 0.11 | -0.11 -0.06 0.04 | 0.02 -0.09 -0.05 | -0.18 0.11 -0.08 |
| K11 | 0.07 -0.20 0.06 | -0.13 -0.03 -0.04 | -0.13 -0.07 0.08 | -0.06 -0.08 0.03 | -0.13 -0.01 -0.05 | -0.01 0.05 -0.03 |
| K12 | 0.08 -0.19 0.01 | 0.19 -0.10 -0.02 | -0.08 0.03 0.25 | -0.05 -0.23 0.09 | -0.19 -0.08 -0.12 | -0.12 0.08 -0.08 |
| Nb1 | -0.55 -0.13 0.28 | 0.01 -0.54 -0.14 | 0.07 -0.27 0.40 | -0.03 -0.05 -0.34 | 0.44 -0.02 0.15 | -0.20 0.01 -0.06 |
| Nb2 | -0.21 -0.04 -0.08 | 0.00 -0.21 -0.18 | -0.19 0.05 -0.36 | 0.15 -0.18 0.16 | -0.10 0.16 -0.28 | 0.06 -0.09 0.10 |
| Nb3 | 0.64 0.18 -0.35 | 0.02 -1.07 -0.49 | -0.12 0.01 -0.81 | 0.08 -0.64 0.07 | -0.53 0.06 -0.19 | 0.20 -0.02 0.09 |
| Nb4 | -0.05 0.02 -0.01 | -0.04 -0.24 -0.12 | -0.16 0.08 -0.19 | 0.07 -0.19 0.07 | -0.09 0.07 -0.17 | -0.06 0.04 0.10 |
| Ru1 | 0.34 0.01 -0.11 | 0.02 -0.12 -0.02 | 0.20 -0.11 0.15 | -0.10 -0.03 -0.12 | -0.07 -0.08 0.24 | 0.03 0.07 -0.09 |
| Ru2 | -0.35 -0.02 0.07 | -0.03 0.18 0.03 | -0.26 0.18 -0.23 | 0.11 0.03 0.20 | 0.06 0.11 -0.30 | 0.02 -0.07 0.11 |
| Ru3 | -0.07 0.01 -0.04 | -0.01 -0.11 -0.10 | -0.12 0.07 -0.21 | 0.08 -0.09 0.08 | -0.05 0.09 -0.15 | 0.02 -0.02 0.07 |
| Ru4 | -0.05 -0.01 0.06 | 0.00 -0.51 -0.20 | 0.04 -0.17 0.07 | -0.03 -0.20 -0.20 | 0.04 -0.05 0.06 | -0.07 0.00 -0.02 |
| Ta1 | -0.29 -0.08 0.11 | 0.04 -0.63 -0.29 | 0.03 -0.23 0.01 | -0.01 -0.28 -0.19 | 0.10 -0.03 -0.04 | -0.09 -0.05 0.00 |
| Ta2 | -0.22 0.00 -0.01 | -0.03 -0.15 -0.12 | -0.30 0.16 -0.41 | 0.14 -0.11 0.16 | -0.02 0.13 -0.29 | 0.02 -0.05 0.13 |
| Ta3 | 0.13 0.00 0.02 | -0.01 0.25 0.09 | 0.10 -0.03 0.22 | -0.04 0.20 -0.07 | 0.07 -0.05 0.17 | 0.01 0.05 -0.06 |
| Ta4 | 0.29 0.02 -0.09 | 0.07 0.01 0.00 | 0.25 -0.11 0.21 | -0.10 0.00 -0.09 | -0.06 -0.11 0.22 | 0.05 0.06 -0.10 |

They add this to e, in C/m²:

```
-0.128   0.000  -0.153   0.103  -0.072  -0.003
-0.005  -1.096  -0.129  -0.542   0.092  -0.024
-0.043  -0.533  -0.389  -0.093  -0.190   0.090
```

So the whole tensor is:

```
-0.130   0.001  -0.153   0.102  -0.073  -0.005
-0.011  -1.099  -0.131  -0.540   0.092  -0.026
-0.045  -0.533  -0.393  -0.096  -0.189   0.088
```

Its largest entry has a size of 1.10 ± 0.09 C/m². Worked out again, it changes by 0.087 with every frequency raised by 4.09%, as the tests moved the first frozen mode, with its noise added in quadrature; by 0.001 with the field's response from the other k-mesh. In quadrature those give 0.087.

The same shifts lower the elastic constants by ΛᵀΦ⁻¹Λ/V, from a mean of 386.9 GPa for C₁₁, C₂₂ and C₃₃ with the atoms held to 381.6. At zero field, in GPa, they are:

```
388.5   90.2  121.1  -17.2  -31.4   14.0
 90.2  392.6  115.8   38.2    5.2   -2.4
121.1  115.8  363.8  -22.6   27.5  -12.2
-17.2   38.2  -22.6  137.4  -12.4    5.5
-31.4    5.2   27.5  -12.4  142.8  -17.4
 14.0   -2.4  -12.2    5.5  -17.4  111.6
```

The response to a stress is d = e C⁻¹, in pC/N:

```
-0.27   0.10  -0.29   0.60  -0.49  -0.14
 0.47  -2.64   0.09  -3.07   0.55  -0.10
 0.24  -1.12  -0.74  -0.59  -1.07   0.51
```

Over all directions, the largest longitudinal coefficient, the charge on two faces for a force across them, is 3.6 ± 0.3 pC/N, along (0.03, -0.92, -0.39). Worked out again, it changes by 0.29 with every frequency raised by 4.09%, as the tests moved the first frozen mode, with its noise added in quadrature. The strained cells' mesh, cutoff and step weren't tested, and aren't in these error bars. In Kelvin's form, which doubles the shear constants, the lowest eigenvalue of the elastic constants is 207.5 GPa.

The log of the vibrations tells of the spins and the U.

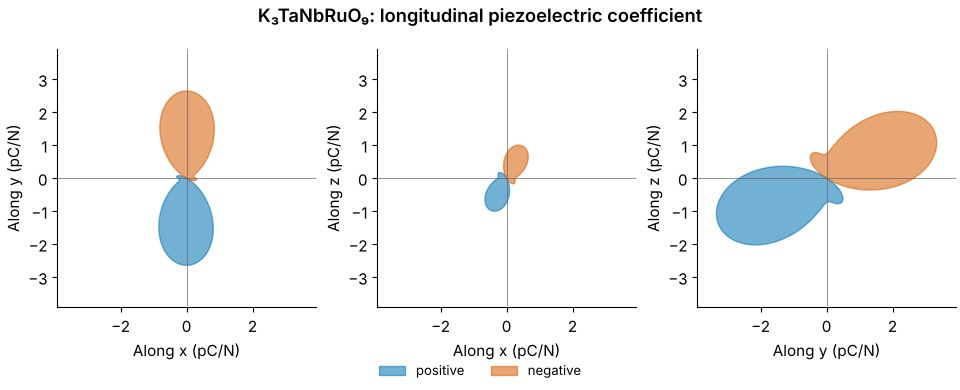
The longitudinal piezoelectric coefficient of ordering S67 (P1) in the three Cartesian planes. The distance from the centre is its size along that direction, and the colour its sign. A plane that looks empty has almost none.

#### Polarisation

The point group 1 is polar. A polarisation has a meaning only against a non-polar reference, and the nearest centrosymmetric arrangement that was found in this cell needs an atom to move by 1.78 Å, so none is given.

#### Second harmonics

The second-harmonic coefficients weren't calculated, since third-order perturbation theory was used only without spin.

### Ordering F1-11 (P1)

#### Strained cells

The point group 1 has no inversion centre, so a strain can polarise the crystal. The relaxed cell was strained in each of the six ways, in both senses, with the atoms held at their fractional places. Each cell gave its polarisation as a Berry phase, its stress and its forces, in r²SCAN+rVV10 with a Hubbard U of 3.45 eV on Ru in our DFT code, on a mesh of 5×5×5 k-points. Shears are engineering strains, and a positive stress is a tension. The phases are along the cell's three vectors, in cycles, and only their changes mean anything. For each cell our DFT code printed the axis, the mesh, and the electronic, ionic and total phases, and returned the stress in GPa, as xx, yy, zz, yz, xz and xy, and the forces in eV/Å:

```
strain xx +1%
b1 5×5×5 -0.63440489 191.04393528 190.40953038
b2 5×5×5 0.46691101 184.17675584 184.64366685
b3 5×5×5 -0.32109217 176.83639432 176.51530214
stress 3.7936 0.8270 1.2349 -0.0960 -0.3155 0.0702
O1 -0.02775 0.00252 0.01062
O2 0.00075 0.02041 0.00573
O3 -0.00529 0.00219 -0.00209
O4 -0.01733 0.00096 0.00409
O5 0.00444 0.00257 0.00096
O6 0.00330 0.00166 -0.00121
O7 0.04643 0.00357 -0.01725
O8 0.00011 -0.00132 0.00083
O9 -0.00917 0.00452 -0.02109
O10 -0.00964 0.00455 0.00500
O11 0.00068 0.01844 0.00330
O12 0.02501 -0.00658 0.02888
O13 0.06543 0.00439 -0.02496
O14 -0.00434 -0.02440 -0.00430
O15 -0.00987 0.00381 -0.01392
O16 0.02205 0.00492 -0.00674
O17 0.00255 -0.03327 -0.00943
O18 0.00253 -0.00230 0.00566
O19 -0.02670 -0.00206 0.01283
O20 -0.00755 -0.00117 -0.00043
O21 0.00818 -0.00403 0.01995
O22 -0.01978 0.00307 0.00588
O23 0.00309 -0.01456 -0.00303
O24 -0.00948 0.00317 -0.00904
O25 -0.00450 0.00249 -0.00229
O26 0.00050 0.00031 -0.00059
O27 0.00136 -0.00077 0.00512
K1 0.00216 -0.01001 -0.00268
K2 0.00136 0.00425 -0.00133
K3 -0.00288 0.00301 0.00280
K4 -0.00499 -0.00275 0.00275
K5 -0.00402 0.00711 0.00463
K6 -0.00214 0.00252 0.00279
K7 0.00076 -0.00582 -0.00356
K8 0.00422 0.00046 -0.00092
K9 0.00481 0.00298 -0.00433
Nb1 0.00211 -0.00848 -0.00840
Nb2 -0.02775 -0.00585 0.00763
Nb3 -0.03104 0.00967 0.01951
Ru1 -0.00706 -0.00714 -0.00535
Ru2 -0.00792 0.01230 -0.00742
Ru3 0.00038 0.00424 0.01161
Ta1 -0.01316 -0.00932 -0.00872
Ta2 0.03180 0.00977 0.00235
Ta3 0.01836 -0.00002 -0.00387

strain xx -1%
b1 5×5×5 -0.63299355 191.04393528 190.41094173
b2 5×5×5 0.46499480 184.17675584 184.64175064
b3 5×5×5 -0.32125516 176.83639432 176.51513915
stress -4.0969 -0.8712 -1.3461 0.1123 0.4022 -0.0884
O1 0.02807 -0.00286 -0.01050
O2 -0.00139 -0.01862 -0.00394
O3 0.00580 -0.00273 0.00380
O4 0.01731 -0.00104 -0.00463
O5 -0.00493 -0.00351 -0.00147
O6 -0.00354 -0.00118 -0.00021
O7 -0.04720 -0.00433 0.01813
O8 -0.00058 0.00102 -0.00060
O9 0.00860 -0.00496 0.02044
O10 0.00903 -0.00587 -0.00449
O11 -0.00050 -0.01675 -0.00395
O12 -0.02405 0.00722 -0.02900
O13 -0.06882 -0.00416 0.02716
O14 0.00442 0.02166 0.00418
O15 0.00914 -0.00293 0.01355
O16 -0.02149 -0.00538 0.00640
O17 -0.00310 0.03427 0.00933
O18 -0.00307 0.00179 -0.00647
O19 0.02747 0.00125 -0.01313
O20 0.00694 0.00328 0.00057
O21 -0.00700 0.00399 -0.01808
O22 0.02087 -0.00514 -0.00641
O23 -0.00337 0.01303 0.00254
O24 0.00893 -0.00215 0.00733
O25 0.00623 -0.00332 0.00259
O26 -0.00017 0.00070 -0.00067
O27 -0.00082 -0.00031 -0.00502
K1 -0.00246 0.01053 0.00268
K2 -0.00166 -0.00401 0.00134
K3 0.00242 -0.00243 -0.00256
K4 0.00541 0.00340 -0.00246
K5 0.00508 -0.00749 -0.00527
K6 0.00205 -0.00246 -0.00251
K7 -0.00070 0.00655 0.00333
K8 -0.00384 0.00023 0.00059
K9 -0.00530 -0.00339 0.00429
Nb1 -0.00206 0.00918 0.00803
Nb2 0.02930 0.00558 -0.00713
Nb3 0.03158 -0.00785 -0.02013
Ru1 0.00860 0.00477 0.00522
Ru2 0.00918 -0.01221 0.00768
Ru3 -0.00124 -0.00392 -0.01097
Ta1 0.01321 0.00933 0.00885
Ta2 -0.03259 -0.00863 -0.00150
Ta3 -0.01974 -0.00018 0.00306

strain yy +1%
b1 5×5×5 -0.63356172 191.04393528 190.41037356
b2 5×5×5 0.46584498 184.17675584 184.64260082
b3 5×5×5 -0.32151824 176.83639432 176.51487608
stress 0.8262 4.0632 0.9070 0.2594 0.0143 -0.0040
O1 -0.01984 -0.00135 0.01174
O2 -0.00038 -0.06671 -0.01428
O3 0.00037 -0.00358 0.00202
O4 -0.01922 -0.00304 0.00934
O5 -0.00290 -0.06084 -0.01518
O6 -0.00178 -0.00513 -0.00375
O7 0.01878 0.00240 -0.01029
O8 -0.00106 -0.01625 -0.00420
O9 -0.00614 -0.00314 -0.01201
O10 0.00277 -0.00159 -0.00044
O11 -0.00160 0.02427 0.00237
O12 0.01115 -0.01704 0.02032
O13 0.01575 0.00882 -0.00636
O14 -0.00142 -0.03786 -0.00671
O15 -0.00795 0.00586 -0.01377
O16 0.02730 -0.00036 -0.01273
O17 0.00093 -0.05260 -0.00743
O18 -0.00262 0.00702 -0.00341
O19 -0.00593 0.00308 0.00305
O20 -0.00227 0.00320 0.00298
O21 0.01126 0.00028 0.02065
O22 -0.01712 -0.00453 0.00825
O23 0.00087 -0.06849 -0.01238
O24 -0.00188 0.01159 -0.00429
O25 0.00430 -0.00269 -0.00089
O26 -0.00062 0.01717 0.00531
O27 -0.00205 0.00440 -0.00394
K1 0.00330 -0.00022 -0.00460
K2 -0.00170 0.00227 0.00201
K3 -0.00182 0.00224 0.00367
K4 -0.00086 -0.00059 -0.00166
K5 -0.00265 -0.00038 0.00302
K6 -0.00044 0.00284 0.00209
K7 0.00211 0.00209 -0.00357
K8 0.00256 0.00080 0.00097
K9 -0.00034 -0.00207 -0.00104
Nb1 -0.00412 0.12853 0.02529
Nb2 0.00877 0.02914 0.00449
Nb3 0.00647 0.02842 0.00800
Ru1 -0.00198 0.09503 0.01868
Ru2 0.00835 -0.05103 -0.00679
Ru3 -0.00366 0.02290 0.00108
Ta1 -0.00093 0.06858 0.01140
Ta2 -0.00826 -0.06234 -0.01443
Ta3 -0.00348 -0.00908 -0.00256

strain yy -1%
b1 5×5×5 -0.63388116 191.04393528 190.41005412
b2 5×5×5 0.46616249 184.17675584 184.64291833
b3 5×5×5 -0.32080782 176.83639432 176.51558650
stress -0.8722 -4.4873 -0.9716 -0.3300 -0.0162 0.0055
O1 0.01891 0.00134 -0.01121
O2 -0.00024 0.07367 0.01817
O3 0.00013 0.00320 -0.00060
O4 0.01831 0.00325 -0.00979
O5 0.00310 0.06516 0.01662
O6 0.00161 0.00575 0.00230
O7 -0.01644 -0.00272 0.01006
O8 0.00068 0.01738 0.00499
O9 0.00581 0.00309 0.01112
O10 -0.00515 0.00115 0.00153
O11 0.00224 -0.02533 -0.00316
O12 -0.00986 0.01784 -0.02006
O13 -0.01446 -0.00832 0.00626
O14 0.00160 0.03899 0.00724
O15 0.00705 -0.00493 0.01286
O16 -0.02626 0.00069 0.01220
O17 -0.00164 0.05713 0.00802
O18 0.00211 -0.00783 0.00289
O19 0.00449 -0.00411 -0.00176
O20 0.00175 -0.00094 -0.00348
O21 -0.01039 -0.00053 -0.01855
O22 0.01706 0.00328 -0.00842
O23 -0.00120 0.07199 0.01336
O24 0.00105 -0.01075 0.00279
O25 -0.00327 0.00217 0.00095
O26 0.00104 -0.01824 -0.00765
O27 0.00252 -0.00544 0.00416
K1 -0.00358 0.00048 0.00463
K2 0.00154 -0.00201 -0.00189
K3 0.00139 -0.00152 -0.00357
K4 0.00117 0.00117 0.00179
K5 0.00367 0.00023 -0.00371
K6 0.00030 -0.00272 -0.00188
K7 -0.00227 -0.00176 0.00352
K8 -0.00206 -0.00008 -0.00125
K9 -0.00015 0.00159 0.00115
Nb1 0.00441 -0.13625 -0.02830
Nb2 -0.00771 -0.03168 -0.00419
Nb3 -0.00564 -0.03191 -0.00966
Ru1 0.00305 -0.10469 -0.02128
Ru2 -0.00782 0.05454 0.00843
Ru3 0.00336 -0.02478 -0.00102
Ta1 0.00040 -0.07190 -0.01191
Ta2 0.00819 0.06595 0.01527
Ta3 0.00118 0.00841 0.00304

strain zz +1%
b1 5×5×5 -0.63424610 191.04393528 190.40968918
b2 5×5×5 0.46687010 184.17675584 184.64362594
b3 5×5×5 -0.32078354 176.83639432 176.51561078
stress 1.2371 0.9126 3.6999 -0.1729 0.2927 -0.0655
O1 -0.01463 -0.00198 0.01714
O2 -0.00052 0.00579 0.00273
O3 -0.01202 0.01148 -0.02508
O4 -0.01549 -0.00116 0.00846
O5 0.00015 -0.01026 -0.00094
O6 0.00409 0.00591 0.01450
O7 0.02565 0.00277 -0.02225
O8 0.00052 -0.00972 0.00236
O9 -0.00227 0.00165 -0.01344
O10 -0.01028 0.00077 0.00380
O11 -0.00162 0.02268 0.00140
O12 0.02558 -0.01071 0.07108
O13 0.02622 0.00319 -0.01243
O14 0.00064 -0.01971 -0.00397
O15 -0.00880 0.00456 -0.01827
O16 0.01179 0.00239 -0.01589
O17 -0.00073 -0.02168 -0.01569
O18 0.00717 -0.00439 0.01412
O19 -0.00564 -0.00102 0.00419
O20 -0.00100 0.00820 -0.00018
O21 0.00949 -0.00399 0.01986
O22 -0.01935 -0.00333 0.01348
O23 -0.00059 -0.01220 -0.00638
O24 -0.01504 0.01265 -0.03872
O25 0.00923 0.00067 -0.00290
O26 0.00106 -0.00525 0.00324
O27 0.00812 0.00273 0.02530
K1 -0.00095 0.00814 0.00892
K2 0.00038 -0.00098 -0.00440
K3 0.00099 -0.00231 -0.00026
K4 -0.00481 0.00167 0.00071
K5 0.00154 -0.00675 -0.00572
K6 0.00071 -0.00194 0.00069
K7 -0.00488 0.00698 0.00022
K8 0.00461 -0.00060 0.00311
K9 0.00181 -0.00274 -0.00333
Nb1 -0.00286 0.00014 -0.01022
Nb2 -0.01451 0.01049 -0.03516
Nb3 0.01328 -0.00054 0.02338
Ru1 -0.01136 0.01013 -0.02402
Ru2 -0.01816 0.01759 -0.04955
Ru3 0.01286 -0.00569 0.04816
Ta1 -0.01980 0.00214 -0.03606
Ta2 0.02114 -0.01089 0.05902
Ta3 -0.00174 -0.00489 -0.00100

strain zz -1%
b1 5×5×5 -0.63316309 191.04393528 190.41077219
b2 5×5×5 0.46505354 184.17675584 184.64180937
b3 5×5×5 -0.32157782 176.83639432 176.51481650
stress -1.3437 -0.9654 -3.9766 0.2124 -0.3728 0.0847
O1 0.01406 0.00230 -0.01670
O2 0.00016 -0.00405 -0.00101
O3 0.01378 -0.01329 0.02836
O4 0.01440 0.00134 -0.00855
O5 0.00000 0.00934 0.00039
O6 -0.00476 -0.00616 -0.01698
O7 -0.02374 -0.00336 0.02201
O8 -0.00092 0.00952 -0.00244
O9 0.00184 -0.00228 0.01335
O10 0.00823 -0.00143 -0.00261
O11 0.00186 -0.02086 -0.00156
O12 -0.02620 0.01211 -0.07507
O13 -0.02508 -0.00260 0.01208
O14 -0.00094 0.01687 0.00354
O15 0.00845 -0.00387 0.01891
O16 -0.01060 -0.00244 0.01572
O17 0.00017 0.02264 0.01589
O18 -0.00855 0.00420 -0.01575
O19 0.00423 0.00017 -0.00322
O20 -0.00019 -0.00612 0.00015
O21 -0.00918 0.00415 -0.01960
O22 0.01975 0.00210 -0.01371
O23 0.00047 0.01041 0.00607
O24 0.01546 -0.01297 0.03902
O25 -0.00842 -0.00132 0.00307
O26 -0.00065 0.00620 -0.00482
O27 -0.00879 -0.00415 -0.02809
K1 0.00093 -0.00821 -0.00934
K2 -0.00078 0.00132 0.00474
K3 -0.00155 0.00311 0.00048
K4 0.00507 -0.00098 -0.00085
K5 -0.00077 0.00695 0.00532
K6 -0.00080 0.00218 -0.00047
K7 0.00471 -0.00669 -0.00060
K8 -0.00387 0.00121 -0.00320
K9 -0.00235 0.00232 0.00368
Nb1 0.00324 0.00117 0.01023
Nb2 0.01519 -0.01040 0.03674
Nb3 -0.01357 0.00224 -0.02433
Ru1 0.01276 -0.01243 0.02518
Ru2 0.02033 -0.01859 0.05315
Ru3 -0.01353 0.00601 -0.05004
Ta1 0.02120 -0.00278 0.03848
Ta2 -0.02149 0.01239 -0.05948
Ta3 0.00044 0.00478 0.00190

strain yz +2%
b1 5×5×5 -0.63360257 191.04393528 190.41033271
b2 5×5×5 0.46472686 184.17675584 184.64148270
b3 5×5×5 -0.32012349 176.83639432 176.51627082
stress -0.2282 0.5333 -0.4229 2.3076 -0.1566 0.0362
O1 -0.00865 0.00752 -0.00081
O2 0.00169 -0.03736 -0.01820
O3 0.01127 -0.01170 0.01625
O4 -0.00522 0.00471 0.00062
O5 0.00028 -0.02786 -0.01891
O6 0.00169 -0.00062 -0.00325
O7 -0.00002 -0.00920 0.00305
O8 -0.00193 -0.00307 -0.00867
O9 0.00075 -0.00937 -0.00339
O10 0.00172 0.00132 -0.00203
O11 -0.00203 -0.00152 0.00608
O12 -0.00333 0.01618 -0.01994
O13 -0.00148 -0.00158 0.00220
O14 0.00004 -0.00621 0.00016
O15 0.00223 0.00034 0.00366
O16 0.00240 -0.00586 -0.00239
O17 0.00035 -0.01090 -0.01326
O18 -0.00450 0.00229 -0.00558
O19 0.00045 0.00042 0.00024
O20 -0.00080 0.00090 0.00780
O21 0.00036 0.00258 0.00129
O22 -0.00225 0.00179 -0.00340
O23 -0.00101 -0.02391 -0.01325
O24 0.00559 -0.01315 0.01686
O25 -0.00420 0.00211 -0.00040
O26 -0.00009 0.01170 0.00601
O27 -0.00365 0.00251 -0.00916
K1 -0.01495 -0.00911 0.01817
K2 0.00436 0.00537 -0.00573
K3 0.00268 0.00403 -0.00606
K4 -0.00249 -0.00317 0.00631
K5 0.01183 0.00511 -0.01383
K6 0.00329 0.00123 -0.00659
K7 -0.00758 -0.00360 0.01338
K8 -0.00074 0.00010 -0.00169
K9 0.00338 0.00349 -0.00291
Nb1 -0.00032 0.05874 0.02632
Nb2 0.00819 0.00874 0.01669
Nb3 0.00144 0.01642 -0.01064
Ru1 -0.00110 0.04160 0.03529
Ru2 0.01260 -0.04530 0.00609
Ru3 -0.00421 0.02026 -0.01306
Ta1 0.00605 0.02580 0.03107
Ta2 -0.01125 -0.01585 -0.03573
Ta3 -0.00082 -0.00591 0.00135

strain yz -2%
b1 5×5×5 -0.63386318 191.04393528 190.41007210
b2 5×5×5 0.46729381 184.17675584 184.64404964
b3 5×5×5 -0.32215862 176.83639432 176.51423570
stress 0.1865 -0.6381 0.3437 -2.3129 0.1401 -0.0318
O1 0.00698 -0.00766 0.00181
O2 -0.00230 0.03938 0.01888
O3 -0.01025 0.01073 -0.01360
O4 0.00347 -0.00464 -0.00058
O5 -0.00040 0.02788 0.01843
O6 -0.00188 0.00024 0.00222
O7 0.00318 0.00903 -0.00380
O8 0.00158 0.00299 0.00935
O9 -0.00108 0.00839 0.00251
O10 -0.00414 -0.00186 0.00311
O11 0.00262 0.00319 -0.00753
O12 0.00461 -0.01631 0.02077
O13 0.00355 0.00237 -0.00293
O14 -0.00022 0.00372 0.00035
O15 -0.00308 0.00025 -0.00428
O16 -0.00052 0.00631 0.00150
O17 -0.00113 0.01162 0.01345
O18 0.00385 -0.00318 0.00481
O19 -0.00195 -0.00150 0.00086
O20 -0.00009 0.00099 -0.00807
O21 0.00079 -0.00211 0.00075
O22 0.00151 -0.00339 0.00372
O23 0.00073 0.02193 0.01234
O24 -0.00592 0.01441 -0.01797
O25 0.00535 -0.00265 0.00041
O26 0.00048 -0.01226 -0.00751
O27 0.00407 -0.00407 0.00904
K1 0.01463 0.00875 -0.01814
K2 -0.00425 -0.00471 0.00548
K3 -0.00317 -0.00340 0.00615
K4 0.00268 0.00310 -0.00574
K5 -0.01093 -0.00518 0.01327
K6 -0.00346 -0.00130 0.00685
K7 0.00774 0.00386 -0.01397
K8 0.00135 0.00076 0.00126
K9 -0.00371 -0.00324 0.00256
Nb1 0.00033 -0.05636 -0.02580
Nb2 -0.00795 -0.00768 -0.01623
Nb3 -0.00118 -0.01627 0.00992
Ru1 0.00196 -0.04287 -0.03528
Ru2 -0.01218 0.04606 -0.00663
Ru3 0.00410 -0.02152 0.01464
Ta1 -0.00622 -0.02505 -0.03005
Ta2 0.01145 0.01451 0.03546
Ta3 -0.00101 0.00674 -0.00178

strain xz +2%
b1 5×5×5 -0.63348342 191.04393528 190.41045186
b2 5×5×5 0.46621264 184.17675584 184.64296847
b3 5×5×5 -0.32136617 176.83639432 176.51502814
stress -0.8423 0.0045 0.5462 -0.1281 3.0075 -0.2069
O1 0.01488 -0.00409 -0.01232
O2 -0.00080 -0.01349 -0.00260
O3 -0.01707 0.01352 -0.02596
O4 -0.00996 -0.00385 -0.00219
O5 0.00035 -0.01371 -0.00028
O6 0.00849 0.00662 0.01356
O7 -0.01790 -0.00082 0.01439
O8 0.00135 -0.00842 0.00055
O9 0.00209 -0.00146 0.01593
O10 0.00177 -0.00993 0.00189
O11 0.00032 0.00428 -0.00217
O12 0.03364 -0.00435 0.03849
O13 -0.04062 -0.00398 0.03207
O14 0.00089 0.00789 0.00066
O15 -0.00347 0.00149 -0.00387
O16 -0.01168 -0.00592 0.00935
O17 -0.00999 0.01507 0.00471
O18 0.00631 -0.00490 0.01296
O19 0.02918 0.00174 -0.01994
O20 0.00075 0.01007 -0.00478
O21 0.00070 0.00061 0.00055
O22 -0.00270 -0.00712 -0.00815
O23 -0.00327 0.00558 0.00353
O24 -0.02612 0.01333 -0.03155
O25 0.01128 -0.00093 -0.00323
O26 0.00442 -0.00549 -0.00009
O27 0.00928 0.00293 0.02467
K1 -0.00674 -0.01441 -0.00309
K2 -0.00003 0.00518 -0.00115
K3 0.00330 0.00336 0.00288
K4 0.00547 -0.00278 -0.00463
K5 0.00944 0.01104 0.00336
K6 0.00205 0.00355 0.00351
K7 -0.00329 -0.00726 -0.00739
K8 -0.00401 -0.00126 0.00461
K9 -0.00501 0.00288 0.00036
Nb1 -0.00693 0.00432 -0.00728
Nb2 -0.00532 0.01557 -0.05549
Nb3 0.04921 -0.00863 -0.01240
Ru1 -0.01013 0.01026 -0.02258
Ru2 -0.03697 0.01104 -0.04384
Ru3 0.04834 -0.00917 0.02940
Ta1 -0.01189 0.01397 -0.03944
Ta2 0.00882 -0.02571 0.08133
Ta3 -0.01843 -0.00667 0.01568

strain xz -2%
b1 5×5×5 -0.63390793 191.04393528 190.41002735
b2 5×5×5 0.46569310 184.17675584 184.64244894
b3 5×5×5 -0.32097910 176.83639432 176.51541522
stress 0.5931 -0.0564 -0.7854 0.1703 -3.0080 0.2076
O1 -0.01521 0.00372 0.01211
O2 0.00001 0.01566 0.00435
O3 0.01832 -0.01532 0.02951
O4 0.00808 0.00352 0.00130
O5 -0.00075 0.01308 -0.00002
O6 -0.00876 -0.00647 -0.01623
O7 0.01851 0.00025 -0.01333
O8 -0.00191 0.00837 -0.00052
O9 -0.00207 0.00159 -0.01820
O10 -0.00294 0.00863 -0.00121
O11 0.00011 -0.00234 0.00168
O12 -0.03408 0.00575 -0.04166
O13 0.03935 0.00444 -0.03071
O14 -0.00095 -0.01109 -0.00098
O15 0.00373 -0.00056 0.00383
O16 0.01283 0.00581 -0.00928
O17 0.00942 -0.01440 -0.00453
O18 -0.00717 0.00455 -0.01459
O19 -0.02765 -0.00257 0.01985
O20 -0.00157 -0.00858 0.00457
O21 -0.00074 -0.00106 0.00129
O22 0.00262 0.00502 0.00679
O23 0.00306 -0.00692 -0.00375
O24 0.02611 -0.01412 0.03281
O25 -0.01032 0.00012 0.00418
O26 -0.00412 0.00679 -0.00128
O27 -0.00896 -0.00461 -0.02644
K1 0.00683 0.01480 0.00317
K2 -0.00019 -0.00500 0.00128
K3 -0.00377 -0.00288 -0.00274
K4 -0.00522 0.00319 0.00457
K5 -0.00878 -0.01146 -0.00414
K6 -0.00204 -0.00356 -0.00337
K7 0.00333 0.00775 0.00699
K8 0.00480 0.00208 -0.00467
K9 0.00448 -0.00306 -0.00024
Nb1 0.00708 -0.00331 0.00818
Nb2 0.00648 -0.01666 0.06084
Nb3 -0.04678 0.01191 0.01178
Ru1 0.01145 -0.01359 0.02497
Ru2 0.03797 -0.01169 0.04817
Ru3 -0.04780 0.01037 -0.03286
Ta1 0.01330 -0.01472 0.04116
Ta2 -0.01063 0.02921 -0.08546
Ta3 0.01453 0.00739 -0.01719

strain xy +2%
b1 5×5×5 -0.63256474 191.04393528 190.41137054
b2 5×5×5 0.46563446 184.17675584 184.64239030
b3 5×5×5 -0.32109831 176.83639432 176.51529601
stress 0.1306 -0.0331 -0.1699 0.0340 -0.2058 2.1290
O1 0.00287 -0.00702 -0.00251
O2 -0.00891 0.00411 0.00346
O3 0.00159 -0.00839 0.00785
O4 0.00382 -0.00706 -0.00334
O5 -0.01142 -0.00051 0.00090
O6 -0.00484 0.00215 0.00334
O7 0.00133 0.00775 0.00118
O8 -0.00449 0.00263 -0.00077
O9 -0.00499 -0.00072 -0.00357
O10 0.00193 0.00269 -0.00444
O11 0.00889 -0.00494 -0.00318
O12 -0.01250 0.00935 -0.00516
O13 0.01101 0.01136 -0.00623
O14 -0.00237 -0.00314 0.00091
O15 0.00070 -0.00079 0.00331
O16 0.00776 0.01323 -0.00556
O17 -0.01434 -0.00245 -0.00118
O18 -0.00074 -0.00071 -0.00245
O19 -0.00726 -0.00374 0.00475
O20 0.00486 -0.00169 0.00115
O21 0.00248 0.00124 -0.00025
O22 0.00282 -0.00509 -0.00195
O23 -0.00921 -0.00283 -0.00251
O24 0.00888 -0.00624 0.00449
O25 -0.00239 -0.00351 0.00112
O26 0.00297 0.00228 -0.00021
O27 0.00069 -0.00103 -0.00176
K1 -0.01733 0.00508 -0.01474
K2 0.00555 -0.00506 0.00458
K3 0.00339 -0.00154 0.00313
K4 -0.00438 0.00572 -0.00192
K5 0.01477 -0.00356 0.01086
K6 0.00376 -0.00006 0.00355
K7 -0.01338 0.00685 -0.00797
K8 0.00145 -0.00156 -0.00175
K9 0.00788 -0.00469 0.00335
Nb1 0.01078 0.00408 0.00200
Nb2 0.00229 -0.01825 0.00722
Nb3 -0.01634 -0.00200 0.00514
Ru1 0.02175 -0.00399 0.00029
Ru2 -0.00162 -0.00845 0.00893
Ru3 -0.00750 0.01038 -0.00101
Ta1 0.01612 0.00275 0.00687
Ta2 -0.00777 0.00824 -0.01469
Ta3 0.00145 0.00912 -0.00120

strain xy -2%
b1 5×5×5 -0.63492509 191.04393528 190.40901019
b2 5×5×5 0.46638301 184.17675584 184.64313884
b3 5×5×5 -0.32118660 176.83639432 176.51520771
stress -0.1853 -0.0152 0.1300 -0.0331 0.2075 -2.1280
O1 -0.00491 0.00720 0.00327
O2 0.00873 -0.00382 -0.00192
O3 -0.00069 0.00801 -0.00597
O4 -0.00503 0.00752 0.00281
O5 0.01184 -0.00083 -0.00141
O6 0.00483 -0.00149 -0.00481
O7 0.00124 -0.00890 -0.00155
O8 0.00417 -0.00317 0.00108
O9 0.00416 0.00043 0.00200
O10 -0.00376 -0.00334 0.00552
O11 -0.00876 0.00599 0.00232
O12 0.01481 -0.00888 0.00627
O13 -0.00925 -0.01067 0.00623
O14 0.00206 0.00076 -0.00091
O15 -0.00186 0.00185 -0.00480
O16 -0.00566 -0.01369 0.00489
O17 0.01381 0.00238 0.00066
O18 0.00010 -0.00002 0.00165
O19 0.00531 0.00270 -0.00335
O20 -0.00630 0.00401 -0.00109
O21 -0.00122 -0.00161 0.00330
O22 -0.00398 0.00345 0.00191
O23 0.00913 -0.00075 0.00164
O24 -0.01006 0.00708 -0.00608
O25 0.00361 0.00258 -0.00120
O26 -0.00242 -0.00179 -0.00115
O27 -0.00032 -0.00010 0.00189
K1 0.01747 -0.00449 0.01492
K2 -0.00597 0.00496 -0.00451
K3 -0.00391 0.00214 -0.00318
K4 0.00401 -0.00468 0.00160
K5 -0.01399 0.00313 -0.01191
K6 -0.00380 -0.00007 -0.00332
K7 0.01233 -0.00586 0.00759
K8 -0.00007 0.00177 0.00197
K9 -0.00829 0.00373 -0.00306
Nb1 -0.01092 0.00041 -0.00189
Nb2 -0.00345 0.01872 -0.00582
Nb3 0.01686 0.00318 -0.00564
Ru1 -0.02133 0.00518 0.00027
Ru2 0.00262 0.00644 -0.00915
Ru3 0.00783 -0.00978 0.00214
Ta1 -0.01688 -0.00074 -0.00549
Ta2 0.01000 -0.00955 0.01385
Ta3 -0.00212 -0.00941 0.00040
```

A change of one cycle is a polarisation of one electron's charge times that vector over the volume. For the strain zz the phases change by -0.00108, 0.00182, 0.00079 over 2%. Multiplying by the unstrained vectors, dividing by 554.03 Å³ and by the strain, and taking 1 e/Å² as 16.022 C/m² gives 0.000, 0.024, 0.009 C/m² along x, y and z. Here and below a 3×6 matrix has the polarisation along x, y and z as rows and the strains xx, yy, zz, yz, xz and xy as columns. With the atoms held, and averaged over the symmetry, the piezoelectric tensor e in C/m² is:

```
-0.007  -0.001   0.000   0.000   0.003   0.013
 0.023  -0.006   0.024  -0.012   0.002  -0.004
 0.002  -0.008   0.009   0.011  -0.002   0.000
```

Real atoms don't stay put. The strain's forces on them, Λ, shift them by Φ⁻¹Λ, where Φ is the force constants, and the Born charges turn those shifts into a polarisation. The shifts, in Å for a strain of 1, are the following for one atom of each site, along x, y and z:

| Site | xx | yy | zz | yz | xz | xy |
| --- | --- | --- | --- | --- | --- | --- |
| O1 | -0.04 0.09 -0.04 | -0.23 -0.69 -0.04 | -0.08 -0.07 0.11 | -0.05 -0.09 -0.04 | -0.12 -0.05 -0.08 | 0.04 -0.08 0.00 |
| O2 | 0.06 0.06 -0.02 | -0.33 -2.42 -0.40 | -0.05 0.05 -0.01 | -0.05 -0.58 -0.15 | -0.05 0.07 0.00 | -0.09 -0.01 0.02 |
| O3 | 0.09 -0.01 -0.07 | -0.14 -1.33 -0.49 | 0.01 0.16 -0.09 | -0.02 -0.38 -0.09 | -0.13 0.15 0.06 | 0.02 -0.06 -0.01 |
| O4 | -0.03 0.01 -0.03 | -0.06 0.06 0.04 | 0.01 -0.05 0.19 | -0.02 0.09 -0.04 | -0.03 -0.03 0.07 | 0.00 -0.08 -0.03 |
| O5 | 0.04 0.02 0.09 | 0.26 -0.74 -0.32 | 0.08 0.00 0.10 | 0.08 -0.15 -0.19 | 0.05 0.00 0.03 | -0.13 -0.02 0.02 |
| O6 | 0.05 -0.04 0.04 | -0.14 -1.27 -0.38 | 0.05 0.12 0.23 | -0.03 -0.25 -0.13 | 0.10 0.13 0.06 | -0.05 0.00 0.02 |
| O7 | 0.22 -0.02 -0.02 | 0.20 -0.61 -0.25 | 0.05 -0.01 -0.06 | 0.05 -0.22 -0.04 | -0.06 0.02 0.08 | 0.00 0.10 0.01 |
| O8 | 0.08 0.00 -0.05 | -0.25 -1.36 -0.44 | 0.02 0.00 0.02 | -0.05 -0.33 -0.13 | -0.06 0.05 0.04 | -0.01 0.00 0.00 |
| O9 | -0.02 0.04 -0.04 | -0.28 -0.27 -0.51 | 0.09 0.00 0.14 | -0.06 -0.17 -0.19 | 0.00 0.01 0.15 | -0.03 -0.04 -0.03 |
| O10 | 0.00 0.07 0.10 | 0.15 -0.83 -0.22 | 0.05 -0.06 0.01 | 0.01 -0.16 -0.08 | 0.09 -0.10 0.05 | -0.03 0.04 -0.03 |
| O11 | 0.06 0.05 0.08 | 0.10 -0.42 0.01 | 0.05 0.02 0.13 | -0.01 -0.10 0.04 | 0.05 -0.01 0.04 | 0.07 0.00 -0.03 |
| O12 | 0.23 0.00 0.09 | 0.06 -0.75 0.08 | 0.00 0.07 0.44 | 0.01 -0.05 -0.05 | 0.14 0.05 0.09 | -0.07 0.05 0.01 |
| O13 | 0.39 -0.03 -0.11 | 0.23 -0.19 -0.19 | 0.14 0.00 -0.14 | 0.02 -0.11 -0.02 | -0.11 0.02 0.12 | 0.03 0.10 -0.01 |
| O14 | 0.02 -0.06 -0.02 | 0.40 -1.10 0.06 | 0.06 -0.08 -0.05 | 0.07 -0.24 0.03 | -0.04 0.02 -0.01 | 0.02 0.01 0.00 |
| O15 | 0.02 0.01 0.00 | 0.02 -0.50 -0.11 | 0.07 -0.01 0.05 | 0.00 -0.12 -0.05 | -0.01 0.01 0.06 | 0.01 -0.01 -0.01 |
| O16 | 0.15 0.01 0.04 | -0.24 -0.44 0.02 | 0.11 -0.04 -0.13 | -0.10 -0.11 0.01 | 0.07 -0.07 0.10 | -0.02 0.11 -0.03 |
| O17 | 0.00 -0.20 0.01 | -0.38 -0.77 0.08 | 0.01 -0.25 -0.04 | -0.12 -0.07 -0.14 | 0.00 -0.04 0.07 | -0.09 0.01 -0.04 |
| O18 | 0.08 -0.01 0.03 | 0.13 -0.16 0.29 | 0.10 -0.07 0.19 | -0.01 0.00 0.03 | 0.01 -0.03 0.12 | 0.00 0.02 -0.03 |
| O19 | -0.07 0.03 0.07 | 0.17 -0.48 -0.18 | 0.09 -0.04 0.09 | 0.02 -0.12 -0.08 | 0.06 -0.02 -0.04 | -0.02 0.00 0.02 |
| O20 | 0.07 -0.04 -0.10 | 0.25 -0.56 -0.45 | 0.07 -0.04 -0.01 | 0.03 -0.14 -0.05 | -0.03 0.02 0.05 | 0.05 0.01 -0.01 |
| O21 | 0.04 -0.06 0.07 | 0.07 -0.12 0.08 | 0.13 -0.11 0.11 | -0.04 -0.01 -0.01 | 0.04 -0.03 0.06 | 0.01 0.02 -0.03 |
| O22 | -0.04 0.07 -0.06 | -0.67 -0.64 0.13 | -0.10 -0.08 0.13 | -0.13 -0.10 -0.01 | -0.07 -0.06 0.00 | 0.01 -0.06 -0.01 |
| O23 | -0.01 -0.12 0.02 | -0.21 -1.85 -0.26 | -0.02 -0.14 -0.03 | -0.06 -0.37 -0.13 | 0.02 0.01 0.03 | -0.06 0.00 -0.03 |
| O24 | -0.05 -0.10 0.03 | 0.10 -0.97 0.01 | 0.01 -0.04 -0.08 | 0.02 -0.31 -0.01 | -0.10 0.07 0.01 | 0.03 -0.04 -0.02 |
| O25 | 0.04 0.04 -0.09 | 0.08 -0.56 -0.15 | 0.08 -0.02 0.08 | -0.01 -0.07 -0.05 | 0.00 -0.02 0.06 | 0.01 -0.06 -0.02 |
| O26 | 0.11 -0.03 -0.05 | -0.31 -0.30 -0.71 | 0.12 -0.03 0.15 | -0.07 -0.07 -0.15 | 0.02 0.02 0.12 | 0.01 -0.02 -0.01 |
| O27 | 0.07 -0.09 -0.05 | -0.11 -0.77 -0.44 | 0.08 -0.04 0.12 | -0.05 -0.12 -0.12 | 0.03 0.05 0.12 | 0.00 0.00 -0.02 |
| K1 | 0.04 -0.30 -0.09 | 0.18 0.29 0.49 | 0.08 0.09 0.06 | -0.15 -0.03 0.39 | -0.05 -0.18 -0.17 | -0.19 0.03 -0.15 |
| K2 | -0.01 0.19 -0.05 | -0.78 0.59 -0.24 | 0.06 0.13 -0.16 | -0.14 0.15 -0.10 | 0.10 0.09 -0.05 | 0.04 -0.06 0.06 |
| K3 | -0.09 0.12 0.13 | -0.24 0.25 0.82 | -0.07 0.03 0.06 | 0.03 0.06 0.08 | 0.00 0.05 0.02 | 0.06 -0.02 0.04 |
| K4 | -0.15 -0.12 0.03 | -0.41 0.49 -0.04 | -0.28 -0.07 0.03 | -0.08 0.10 0.06 | -0.03 -0.09 0.00 | -0.02 0.07 -0.04 |
| K5 | -0.15 0.16 0.15 | -0.23 0.49 0.48 | -0.17 -0.18 -0.07 | 0.13 0.17 -0.06 | 0.02 0.10 0.08 | 0.20 -0.02 0.12 |
| K6 | -0.06 0.06 0.13 | 0.42 0.63 0.00 | -0.06 -0.02 0.02 | 0.16 0.12 -0.08 | -0.05 0.04 0.01 | 0.06 0.00 0.04 |
| K7 | -0.10 -0.12 -0.16 | 0.60 0.73 -0.26 | -0.18 0.27 0.03 | 0.06 0.10 0.10 | -0.01 -0.06 -0.03 | -0.16 0.06 -0.09 |
| K8 | 0.12 0.03 0.08 | 0.38 0.48 0.10 | 0.22 0.05 -0.05 | 0.03 0.08 0.04 | -0.01 0.00 -0.12 | 0.00 -0.04 0.01 |
| K9 | 0.03 0.05 -0.19 | 0.32 0.65 -0.16 | 0.13 -0.14 -0.27 | 0.09 0.24 0.00 | 0.06 -0.01 -0.08 | 0.08 -0.05 0.07 |
| Nb1 | -0.11 0.06 -0.12 | 0.31 4.31 1.01 | -0.24 0.19 -0.41 | 0.13 0.95 0.40 | -0.08 -0.03 -0.25 | 0.06 0.00 0.05 |
| Nb2 | -0.40 0.04 -0.12 | 0.07 1.25 0.51 | -0.39 0.15 -0.66 | 0.13 0.21 0.31 | -0.07 0.05 -0.46 | 0.02 -0.08 0.10 |
| Nb3 | -0.34 0.03 0.29 | 0.20 3.86 0.82 | 0.10 0.05 0.40 | 0.02 0.90 0.08 | 0.24 -0.07 0.05 | -0.03 -0.02 -0.02 |
| Ru1 | -0.17 0.06 -0.12 | 0.00 1.45 0.35 | -0.29 0.16 -0.47 | 0.08 0.28 0.25 | -0.07 0.02 -0.30 | 0.04 0.00 0.07 |
| Ru2 | -0.01 0.03 -0.11 | 0.07 0.17 -0.05 | -0.10 0.03 -0.39 | 0.04 0.01 0.06 | -0.14 0.00 -0.17 | 0.03 -0.01 0.04 |
| Ru3 | -0.05 0.01 0.19 | 0.02 1.89 0.37 | 0.09 0.01 0.37 | -0.03 0.47 0.02 | 0.18 -0.05 0.11 | 0.00 0.03 -0.03 |
| Ta1 | -0.27 0.04 -0.10 | 0.13 1.77 0.27 | -0.37 0.17 -0.59 | 0.12 0.35 0.26 | -0.07 0.04 -0.35 | 0.07 -0.01 0.07 |
| Ta2 | 0.08 -0.06 0.18 | -0.06 0.12 0.10 | 0.24 -0.18 0.57 | -0.08 0.07 -0.10 | 0.17 -0.09 0.26 | -0.02 0.05 -0.05 |
| Ta3 | 0.08 0.01 -0.03 | 0.16 0.59 0.16 | 0.03 -0.01 -0.06 | 0.03 0.11 0.10 | -0.05 -0.04 0.00 | 0.05 0.03 0.01 |

They add this to e, in C/m²:

```
-0.534   0.376  -0.441   0.197   0.040   0.075
 0.134   7.077   0.301   1.539  -0.075  -0.001
 0.025   1.562  -0.604   0.593  -0.519   0.109
```

So the whole tensor is:

```
-0.541   0.375  -0.442   0.197   0.043   0.089
 0.157   7.071   0.325   1.527  -0.073  -0.005
 0.027   1.554  -0.595   0.605  -0.522   0.110
```

Its largest entry has a size of 7.07 ± 1.25 C/m². Worked out again, it changes by 1.240 with every frequency raised by 9.76%, as the tests moved the first frozen mode, with its noise added in quadrature; by 0.012 with the field's response from the other k-mesh. In quadrature those give 1.240.

The same shifts lower the elastic constants by ΛᵀΦ⁻¹Λ/V, from a mean of 402.0 GPa for C₁₁, C₂₂ and C₃₃ with the atoms held to 383.1. At zero field, in GPa, they are:

```
390.9   83.6  126.3  -10.0  -36.1    8.1
 83.6  382.3   91.6   19.6    2.1   -0.4
126.3   91.6  376.1  -18.0   30.5   -6.9
-10.0   19.6  -18.0  112.4   -6.6    1.6
-36.1    2.1   30.5   -6.6  148.1  -10.0
  8.1   -0.4   -6.9    1.6  -10.0  105.9
```

The response to a stress is d = e C⁻¹, in pC/N:

```
-1.32   1.45  -1.03   1.22   0.27   0.89
-2.72  19.18  -2.39   9.58  -0.52  -0.11
-0.40   4.46  -2.08   4.04  -3.04   0.60
```

Over all directions, the largest longitudinal coefficient, the charge on two faces for a force across them, is 20.8 ± 4.1 pC/N, along (0.02, 0.97, 0.22). Worked out again, it changes by 4.06 with every frequency raised by 9.76%, as the tests moved the first frozen mode, with its noise added in quadrature; by 0.04 with the field's response from the other k-mesh. In quadrature those give 4.06. The strained cells' mesh, cutoff and step weren't tested, and aren't in these error bars. In Kelvin's form, which doubles the shear constants, the lowest eigenvalue of the elastic constants is 207.1 GPa.

The log of the vibrations tells of the spins and the U.

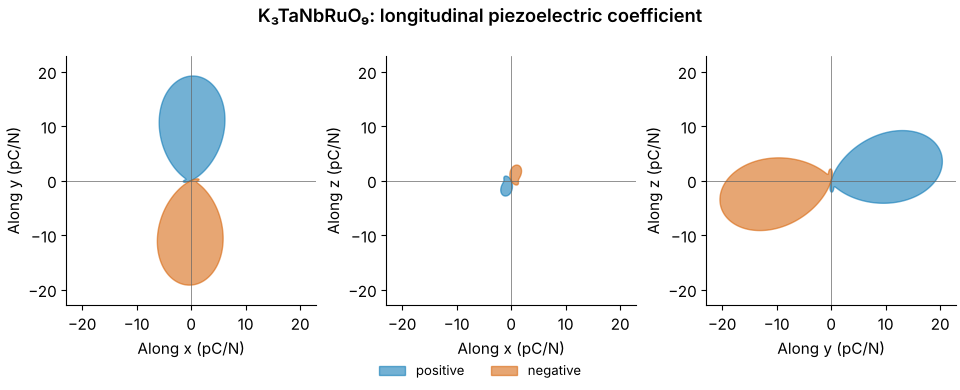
The longitudinal piezoelectric coefficient of ordering F1-11 (P1) in the three Cartesian planes. The distance from the centre is its size along that direction, and the colour its sign. A plane that looks empty has almost none.

#### Polarisation

The point group 1 is polar. A polarisation has a meaning only against a non-polar reference, and the nearest centrosymmetric arrangement that was found in this cell needs an atom to move by 1.98 Å, so none is given.

#### Second harmonics

The second-harmonic coefficients weren't calculated, since third-order perturbation theory was used only without spin.

These values belong to single orderings and aren't averaged. A disordered crystal that holds each ordering and its inverse equally has no net piezoelectricity, polarisation or second harmonic.

The error bars are numerical, and rounded up. They leave out the functional's own error, which is usually the larger, and all effects of temperature.

```
Our DFT code, r²SCAN+rVV10+U with spin, the stress and forces of a strained cell: 60 atoms (P1 at rest), 4×4×4 k-points, 500 eV, 60 s (median of 12 runs) on one NVIDIA GB200 GPU
Our DFT code, r²SCAN+rVV10+U with spin, the stress and forces of a strained cell: 45 atoms (P1 at rest), 5×5×5 k-points, 500 eV, 79 s (median of 12 runs) on one NVIDIA H100 GPU
```

### Limits

All values are at 0 K, for a single domain.

## Infrared spectrum and reflectivity: polymorph F1 of K3TaNbRuO9

Polymorph F1 of K3TaNbRuO9 has several orderings, and each that is calculated stands for those nearest to it. At 300 K, ordering S67 (P1) stands for 50% and ordering F1-11 (P1) stands for 50% of the polymorph.

### Ordering S67 (P1)

#### The lines

A vibration absorbs infrared light if it moves charge. Its dipole p is the sum over the atoms of the Born charge times the mass-weighted eigenvector over the root of the mass. The modes are from r²SCAN+rVV10 with a Hubbard U of 3.45 eV on Ru and the Born charges from HSE06, both in our DFT code. A line's strength, averaged over directions, is 974.88 |p|² in km/mol of cells, with p in e/√amu. For the strongest, at 115 cm⁻¹ (A), that is 974.88 × 18.48034 = 18016.1 km/mol, or 4504.0 for each of the cell's 4 formula units.

The log of the vibrations tells of the spins and the U.

| cm⁻¹ | µm | Symmetry | Strength (km/mol per formula unit) | Share of all (%) | Share along x, y, z (%) | Kinetic energy and motion |
| --- | --- | --- | --- | --- | --- | --- |
| 62.8 | 159.3 | A | 457 | 1.2 | 20 12 68 | Nb 62%, Ru 20%, Ta 15% |
| 77.3 | 129.4 | A | 132 | 0.3 | 3 84 13 | Ta 53%, Nb 32% |
| 77.6 | 128.8 | A | 74.2 | 0.2 | 31 6 64 | Ta 60%, Nb 26% |
| 78.8 | 126.9 | A | 28.6 | 0.1 | 39 31 30 | Ta 51%, Nb 31%, Ru 17% |
| 81.9 | 122.1 | A | 38.6 | 0.1 | 23 31 46 | Ta 71% |
| 115.3 | 86.7 | A | 4504 | 11.6 | 19 45 36 | O 36%, Ta 35% |
| 118.2 | 84.6 | A | 4242 | 10.9 | 52 47 1 | Ta 38%, O 35% |
| 125.3 | 79.8 | A | 339 | 0.9 | 51 9 40 | Ta 54%, K 20%, Nb 19% |
| 127.9 | 78.2 | A | 319 | 0.8 | 4 34 62 | Ta 33%, Nb 30%, K 27% |
| 132.4 | 75.6 | A | 4301 | 11.1 | 18 12 70 | O 35%, Ta 34%, K 21% |
| 135.0 | 74.1 | A | 445 | 1.1 | 26 43 31 | Ta 45%, Nb 24%, K 21% |
| 141.0 | 70.9 | A | 180 | 0.5 | 88 12 0 | K 31%, Ta 30%, Nb 27% |
| 147.4 | 67.8 | A | 1181 | 3.0 | 68 31 0 | K 47%, O 19%, Ru 15% |
| 151.1 | 66.2 | A | 743 | 1.9 | 47 52 1 | K 42%, O 19%, Ru 19% |
| 152.5 | 65.6 | A | 38.9 | 0.1 | 45 32 23 | K 56%, Ta 16% |
| 154.6 | 64.7 | A | 355 | 0.9 | 55 45 0 | K 56%, O 20% |
| 156.1 | 64.1 | A | 59.3 | 0.2 | 22 65 13 | K 62%, O 15%, Nb 15% |
| 157.5 | 63.5 | A | 392 | 1.0 | 0 3 97 | K 56%, O 23% |
| 163.2 | 61.3 | A | 4.94 | 0.0 | 47 14 39 | K 61%, Ta 16% |
| 163.9 | 61.0 | A | 52.0 | 0.1 | 43 3 54 | K 52%, O 35% |
| 164.3 | 60.8 | A | 17.0 | 0.0 | 31 3 66 | O 65%, K 28% |
| 164.8 | 60.7 | A | 77.4 | 0.2 | 49 51 0 | K 60%, Ta 16% |
| 166.6 | 60.0 | A | 88.9 | 0.2 | 78 19 3 | K 77% |
| 167.6 | 59.7 | A | 33.4 | 0.1 | 9 73 18 | K 78% |
| 168.2 | 59.5 | A | 61.1 | 0.2 | 1 11 88 | K 81% |
| 168.5 | 59.4 | A | 76.3 | 0.2 | 32 66 1 | K 67%, Ru 15% |
| 169.8 | 58.9 | A | 28.4 | 0.1 | 18 81 1 | K 80% |
| 170.5 | 58.6 | A | 148 | 0.4 | 33 65 1 | K 74% |
| 170.9 | 58.5 | A | 118 | 0.3 | 46 0 54 | K 82% |
| 172.0 | 58.2 | A | 284 | 0.7 | 5 2 93 | K 78% |
| 173.3 | 57.7 | A | 80.2 | 0.2 | 11 0 89 | K 84% |
| 173.9 | 57.5 | A | 57.5 | 0.1 | 23 64 13 | K 76% |
| 174.3 | 57.4 | A | 158 | 0.4 | 33 63 4 | K 73%, O 15% |
| 175.2 | 57.1 | A | 15.9 | 0.0 | 0 79 21 | K 71%, O 17% |
| 175.7 | 56.9 | A | 2.35 | 0.0 | 19 25 56 | K 84% |
| 176.0 | 56.8 | A | 120 | 0.3 | 71 4 25 | K 88% |
| 176.8 | 56.6 | A | 202 | 0.5 | 5 91 4 | K 78% |
| 177.8 | 56.2 | A | 29.2 | 0.1 | 75 2 23 | K 88% |
| 179.4 | 55.7 | A | 234 | 0.6 | 36 7 57 | K 80% |
| 182.2 | 54.9 | A | 359 | 0.9 | 57 41 3 | K 88% |
| 187.5 | 53.3 | A | 63.6 | 0.2 | 48 46 6 | K 78% |
| 189.6 | 52.7 | A | 14.5 | 0.0 | 90 10 0 | K 77% |
| 195.5 | 51.2 | A | 43.7 | 0.1 | 26 74 0 | K 69% |
| 197.1 | 50.7 | A | 6.79 | 0.0 | 75 25 0 | K 67%, Ru 15% |
| 199.2 | 50.2 | A | 79.2 | 0.2 | 60 15 25 | K 61%, Ru 17% |
| 199.6 | 50.1 | A | 66.5 | 0.2 | 77 2 20 | K 65%, O 16% |
| 201.3 | 49.7 | A | 113 | 0.3 | 49 48 3 | K 52%, O 29% |
| 202.0 | 49.5 | A | 55.9 | 0.1 | 29 70 0 | K 88% |
| 203.2 | 49.2 | A | 106 | 0.3 | 7 0 93 | K 74%, O 21% |
| 204.6 | 48.9 | A | 511 | 1.3 | 12 73 15 | K 57%, O 34% |
| 205.3 | 48.7 | A | 102 | 0.3 | 55 21 23 | O 73%, K 23% |
| 205.5 | 48.7 | A | 459 | 1.2 | 16 12 72 | K 55%, O 34% |
| 206.1 | 48.5 | A | 1209 | 3.1 | 45 45 10 | K 59%, O 33% |
| 206.8 | 48.3 | A | 198 | 0.5 | 57 30 13 | O 66%, K 29% |
| 207.6 | 48.2 | A | 525 | 1.3 | 12 5 83 | O 54%, K 36% |
| 208.2 | 48.0 | A | 290 | 0.7 | 71 25 5 | O 50%, K 38% |
| 209.2 | 47.8 | A | 255 | 0.7 | 37 40 23 | O 85% |
| 210.6 | 47.5 | A | 176 | 0.5 | 72 5 23 | O 61%, K 28% |
| 211.6 | 47.3 | A | 137 | 0.4 | 74 3 22 | O 62%, K 27% |
| 212.0 | 47.2 | A | 166 | 0.4 | 0 23 77 | O 77%, K 17% |
| 214.3 | 46.7 | A | 120 | 0.3 | 0 0 99 | O 81%, K 16% |
| 215.3 | 46.5 | A | 38.4 | 0.1 | 79 17 4 | O 71%, K 26% |
| 216.3 | 46.2 | A | 7.80 | 0.0 | 1 99 0 | O 48%, K 33% |
| 220.5 | 45.4 | A | 108 | 0.3 | 34 5 60 | O 46%, K 32% |
| 224.9 | 44.5 | A | 36.6 | 0.1 | 3 92 5 | O 72% |
| 225.5 | 44.3 | A | 60.6 | 0.2 | 58 36 6 | O 64%, K 19% |
| 226.8 | 44.1 | A | 15.7 | 0.0 | 29 1 70 | O 49%, K 24% |
| 229.4 | 43.6 | A | 5.23 | 0.0 | 20 9 71 | O 45%, K 26%, Ta 16% |
| 231.5 | 43.2 | A | 17.8 | 0.0 | 28 52 20 | O 53%, K 22% |
| 231.6 | 43.2 | A | 23.7 | 0.1 | 0 28 72 | O 60%, K 16% |
| 233.6 | 42.8 | A | 53.5 | 0.1 | 88 2 10 | O 68% |
| 236.9 | 42.2 | A | 2.20 | 0.0 | 15 49 37 | O 71% |
| 239.2 | 41.8 | A | 104 | 0.3 | 62 6 32 | O 47%, Ta 19% |
| 240.4 | 41.6 | A | 69.6 | 0.2 | 30 10 60 | O 55% |
| 242.2 | 41.3 | A | 22.2 | 0.1 | 14 84 2 | O 57% |
| 246.4 | 40.6 | A | 58.3 | 0.1 | 72 28 0 | O 62%, Nb 16% |
| 248.4 | 40.3 | A | 143 | 0.4 | 4 90 7 | O 63% |
| 252.2 | 39.6 | A | 46.7 | 0.1 | 23 31 47 | O 62% |
| 252.6 | 39.6 | A | 88.2 | 0.2 | 24 44 32 | O 75% |
| 253.8 | 39.4 | A | 66.8 | 0.2 | 85 11 4 | O 71% |
| 260.0 | 38.5 | A | 14.8 | 0.0 | 50 50 1 | O 92% |
| 262.0 | 38.2 | A | 177 | 0.5 | 50 47 3 | O 68%, Nb 15% |
| 267.8 | 37.3 | A | 23.5 | 0.1 | 47 46 8 | O 62%, Ta 25% |
| 271.8 | 36.8 | A | 18.0 | 0.0 | 54 44 2 | O 92% |
| 273.1 | 36.6 | A | 76.8 | 0.2 | 0 64 35 | O 29%, Ta 24%, Ru 21% |
| 277.8 | 36.0 | A | 13.3 | 0.0 | 46 35 19 | O 47%, Ru 17%, Ta 17% |
| 282.3 | 35.4 | A | 38.9 | 0.1 | 49 15 36 | O 43%, Nb 21% |
| 284.5 | 35.2 | A | 45.0 | 0.1 | 79 8 13 | Nb 37%, O 37% |
| 288.0 | 34.7 | A | 82.3 | 0.2 | 14 68 18 | Nb 38%, O 32% |
| 293.9 | 34.0 | A | 73.6 | 0.2 | 57 16 27 | O 44%, Ru 24%, Nb 18% |
| 294.2 | 34.0 | A | 28.3 | 0.1 | 21 25 53 | O 49%, Ru 22% |
| 297.9 | 33.6 | A | 11.2 | 0.0 | 25 72 3 | O 39%, Nb 36% |
| 302.6 | 33.0 | A | 95.4 | 0.2 | 0 74 26 | O 46%, Nb 36% |
| 308.1 | 32.5 | A | 90.4 | 0.2 | 68 22 10 | O 67%, Nb 18% |
| 309.1 | 32.4 | A | 51.9 | 0.1 | 50 50 0 | O 69% |
| 310.0 | 32.3 | A | 47.5 | 0.1 | 3 28 70 | O 88% |
| 312.0 | 32.1 | A | 26.6 | 0.1 | 34 0 66 | O 71% |
| 314.7 | 31.8 | A | 73.8 | 0.2 | 2 98 0 | O 53%, Ru 22%, Nb 21% |
| 317.5 | 31.5 | A | 246 | 0.6 | 55 44 1 | O 65%, Ru 21% |
| 320.6 | 31.2 | A | 204 | 0.5 | 41 58 0 | O 54%, Ru 33% |
| 322.2 | 31.0 | A | 64.9 | 0.2 | 30 70 0 | O 66%, Ru 24% |
| 324.3 | 30.8 | A | 84.6 | 0.2 | 79 17 4 | O 81% |
| 326.3 | 30.6 | A | 60.1 | 0.2 | 59 41 0 | O 91% |
| 330.8 | 30.2 | A | 128 | 0.3 | 61 35 3 | O 76%, Ru 18% |
| 332.4 | 30.1 | A | 51.7 | 0.1 | 26 64 10 | O 84% |
| 332.6 | 30.1 | A | 1.26 | 0.0 | 99 1 0 | O 98% |
| 334.4 | 29.9 | A | 3.79 | 0.0 | 26 3 72 | O 98% |
| 334.6 | 29.9 | A | 26.2 | 0.1 | 43 20 37 | O 93% |
| 335.0 | 29.8 | A | 7.34 | 0.0 | 80 0 20 | O 98% |
| 335.5 | 29.8 | A | 41.0 | 0.1 | 53 21 26 | O 89% |
| 336.4 | 29.7 | A | 142 | 0.4 | 8 50 41 | O 77%, Ru 18% |
| 338.1 | 29.6 | A | 281 | 0.7 | 10 1 90 | O 56%, Ru 34% |
| 348.9 | 28.7 | A | 28.0 | 0.1 | 46 34 20 | O 94% |
| 361.6 | 27.7 | A | 77.8 | 0.2 | 56 36 8 | O 91% |
| 368.9 | 27.1 | A | 1.45 | 0.0 | 37 63 0 | O 99% |
| 377.7 | 26.5 | A | 8.32 | 0.0 | 30 69 1 | O 97% |
| 380.2 | 26.3 | A | 1.60 | 0.0 | 29 25 46 | O 96% |
| 381.5 | 26.2 | A | 8.53 | 0.0 | 36 24 41 | O 92% |
| 388.1 | 25.8 | A | 3.87 | 0.0 | 21 79 0 | O 93% |
| 388.9 | 25.7 | A | 0.173 | 0.0 | 18 0 82 | O 90% |
| 390.8 | 25.6 | A | 34.1 | 0.1 | 3 0 97 | O 84% |
| 392.3 | 25.5 | A | 10.2 | 0.0 | 78 17 5 | O 89% |
| 393.5 | 25.4 | A | 11.7 | 0.0 | 3 87 10 | O 91% |
| 398.6 | 25.1 | A | 1.16 | 0.0 | 23 10 66 | O 88% |
| 403.5 | 24.8 | A | 9.17 | 0.0 | 39 44 17 | O 74%, Ru 17% |
| 403.7 | 24.8 | A | 2.87 | 0.0 | 1 32 67 | O 95% |
| 405.5 | 24.7 | A | 11.5 | 0.0 | 9 4 87 | O 69%, Ru 18% |
| 405.6 | 24.7 | A | 6.75 | 0.0 | 26 56 18 | O 93% |
| 414.1 | 24.1 | A | 2.66 | 0.0 | 12 11 77 | O 94% |
| 416.4 | 24.0 | A | 1.48 | 0.0 | 11 86 3 | O 89% |
| 430.0 | 23.3 | A | 2.96 | 0.0 | 10 14 76 | O 92% |
| 432.1 | 23.1 | A | 9.23 | 0.0 | 21 17 61 | O 93% |
| 438.4 | 22.8 | A | 2.65 | 0.0 | 100 0 0 | O 86% |
| 438.7 | 22.8 | A | 5.64 | 0.0 | 74 26 0 | O 89% |
| 441.6 | 22.6 | A | 3.64 | 0.0 | 73 27 0 | O 90% |
| 444.2 | 22.5 | A | 1.02 | 0.0 | 98 1 1 | O 83% |
| 444.7 | 22.5 | A | 1.22 | 0.0 | 77 11 12 | O 93% |
| 445.3 | 22.5 | A | 1.08 | 0.0 | 44 56 0 | O 87% |
| 448.5 | 22.3 | A | 0.447 | 0.0 | 6 14 80 | O 90% |
| 455.9 | 21.9 | A | 4.57 | 0.0 | 12 68 20 | O 73% |
| 459.5 | 21.8 | A | 1.89 | 0.0 | 63 37 0 | O 68%, Ru 16% |
| 464.7 | 21.5 | A | 10.7 | 0.0 | 1 2 97 | O 84% |
| 479.9 | 20.8 | A | 216 | 0.6 | 64 34 2 | O 95%; stretches Ru–O |
| 486.2 | 20.6 | A | 51.8 | 0.1 | 75 18 7 | O 96%; stretches Ru–O |
| 490.1 | 20.4 | A | 54.8 | 0.1 | 8 2 90 | O 98% |
| 503.9 | 19.8 | A | 240 | 0.6 | 12 70 19 | O 98% |
| 505.1 | 19.8 | A | 922 | 2.4 | 0 83 16 | O 97% |
| 508.2 | 19.7 | A | 1131 | 2.9 | 65 35 1 | O 98%; stretches Ru–O |
| 511.0 | 19.6 | A | 626 | 1.6 | 26 30 44 | O 98%; stretches Ru–O and Ta–O |
| 518.0 | 19.3 | A | 1383 | 3.6 | 67 14 19 | O 98%; stretches Ru–O |
| 518.9 | 19.3 | A | 37.3 | 0.1 | 0 93 7 | O 98% |
| 521.4 | 19.2 | A | 234 | 0.6 | 4 79 18 | O 98%; stretches Ta–O and Ru–O |
| 525.1 | 19.0 | A | 76.5 | 0.2 | 34 65 1 | O 98%; stretches Ru–O and Ta–O |
| 529.5 | 18.9 | A | 3118 | 8.0 | 12 14 74 | O 99%; stretches Ta–O and Ru–O |
| 533.2 | 18.8 | A | 276 | 0.7 | 54 10 36 | O 99% |
| 539.1 | 18.6 | A | 887 | 2.3 | 63 37 0 | O 100%; stretches Ta–O |
| 545.0 | 18.3 | A | 278 | 0.7 | 21 74 4 | O 99%; stretches Ta–O and Ru–O |
| 545.9 | 18.3 | A | 89.3 | 0.2 | 9 86 5 | O 99%; stretches Ru–O |
| 548.3 | 18.2 | A | 254 | 0.7 | 57 37 6 | O 100%; stretches Ru–O and Ta–O |
| 550.1 | 18.2 | A | 164 | 0.4 | 11 39 49 | O 100%; stretches Ta–O and Ru–O |
| 557.9 | 17.9 | A | 84.5 | 0.2 | 50 10 40 | O 99%; stretches Ta–O and Ru–O |
| 560.8 | 17.8 | A | 138 | 0.4 | 15 77 8 | O 100%; stretches Ta–O |
| 572.5 | 17.5 | A | 60.5 | 0.2 | 0 31 68 | O 100%; stretches Ru–O and Ta–O |
| 579.3 | 17.3 | A | 65.8 | 0.2 | 1 21 78 | O 100%; stretches Ta–O and Ru–O |
| 581.4 | 17.2 | A | 53.5 | 0.1 | 17 15 68 | O 100%; stretches Ta–O |
| 589.3 | 17.0 | A | 44.1 | 0.1 | 46 48 6 | O 100%; stretches Ta–O |
| 785.0 | 12.7 | A | 35.8 | 0.1 | 31 16 53 | O 98%; stretches Ru–O |
| 792.9 | 12.6 | A | 16.0 | 0.0 | 29 70 0 | O 99%; stretches Ru–O |
| 805.6 | 12.4 | A | 1.29 | 0.0 | 19 24 57 | O 97%; stretches Ru–O and Ta–O |
| 836.2 | 12.0 | A | 5.76 | 0.0 | 18 29 53 | O 97%; stretches Ru–O and Ta–O |
| 844.1 | 11.8 | A | 4.57 | 0.0 | 63 1 36 | O 97%; stretches Ru–O |
| 849.5 | 11.8 | A | 3.97 | 0.0 | 53 39 8 | O 98%; stretches Ru–O and Ta–O |
| 860.5 | 11.6 | A | 3.83 | 0.0 | 1 90 10 | O 97%; stretches Ta–O and Ru–O |
| 868.5 | 11.5 | A | 2.38 | 0.0 | 3 1 96 | O 98% |
| 888.6 | 11.3 | A | 3.46 | 0.0 | 10 89 1 | O 97%; stretches Ta–O |
| 900.1 | 11.1 | A | 2.81 | 0.0 | 97 1 3 | O 98%; stretches Ta–O |
| 910.0 | 11.0 | A | 1.81 | 0.0 | 37 32 31 | O 99%; stretches Ta–O |

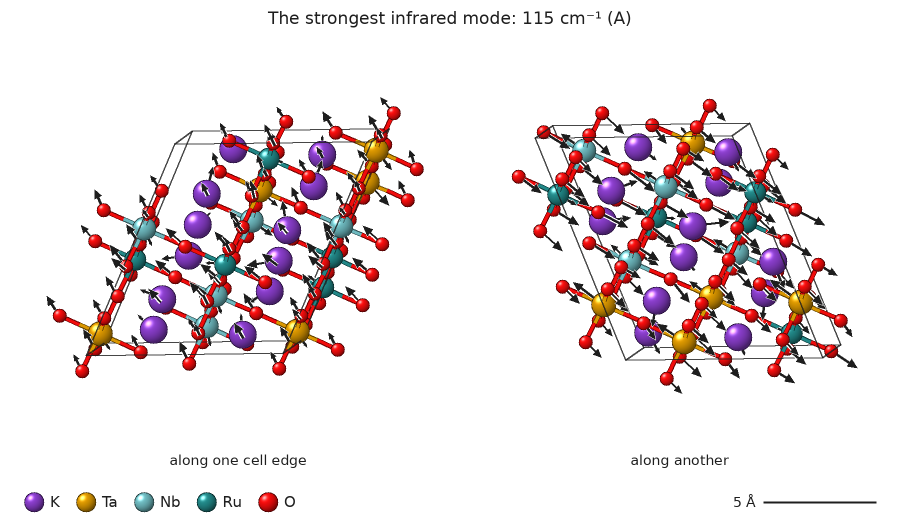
The strongest infrared mode of ordering S67 (P1), at 115 cm⁻¹ (A). Its kinetic energy and motion: O 36%, Ta 35%. The arrows give the atoms' displacements, much enlarged and seen along two edges of the cell. Those under 15% of the largest are left out.

#### The spectrum

A line's oscillator tensor is S(αβ) = 4π(e²/4πε₀) p(α) p(β)/V, with e²/4πε₀ = 14.400 eV Å and V = 738.19 Å³, times 521.47² to put it in cm⁻². With ε∞, from the permittivity's run, in the last row:

| cm⁻¹ | S xx | yy | zz | yz | xz | xy |
| --- | --- | --- | --- | --- | --- | --- |
| 62.8 | 25117 | 15033 | 84795 | -35703 | 46149 | -19432 |
| 77.3 | 946 | 30224 | 4809 | 12057 | 2133 | 5347 |
| 77.6 | 6208 | 1122 | 12964 | 3815 | -8971 | -2640 |
| 78.8 | 3063 | 2401 | 2354 | -2377 | 2685 | -2712 |
| 81.9 | 2418 | 3292 | 4856 | -3998 | 3427 | -2821 |
| 115.3 | 234287 | 555155 | 442426 | 495596 | -321955 | -360646 |
| 118.2 | 598215 | 546771 | 15317 | -91515 | -95724 | 571915 |
| 125.3 | 47199 | 8187 | 37205 | -17453 | -41905 | 19657 |
| 127.9 | 3677 | 29571 | 53954 | 39943 | 14085 | 10427 |
| 132.4 | 212960 | 135334 | 828160 | -334781 | 419958 | -169767 |
| 135.0 | 31815 | 52772 | 37129 | -44265 | 34370 | -40975 |
| 141.0 | 43190 | 6142 | 2 | 120 | -319 | -16287 |
| 147.4 | 221143 | 100480 | 1252 | 11217 | -16640 | -149065 |
| 151.1 | 96312 | 105649 | 1161 | -11077 | -10577 | 100873 |
| 152.5 | 4799 | 3448 | 2395 | 2874 | 3390 | 4068 |
| 154.6 | 53263 | 43692 | 3 | 342 | 377 | 48241 |
| 156.1 | 3572 | 10512 | 2130 | 4732 | -2758 | -6128 |
| 157.5 | 354 | 3050 | 103745 | -17790 | 6063 | -1040 |
| 163.2 | 637 | 191 | 521 | -316 | -576 | 349 |
| 163.9 | 6072 | 394 | 7744 | -1746 | -6857 | 1546 |
| 164.3 | 1434 | 125 | 3092 | -621 | -2106 | 423 |
| 164.8 | 10405 | 10718 | 46 | 705 | 695 | 10560 |
| 166.6 | 19078 | 4532 | 697 | 1777 | -3646 | -9299 |
| 167.6 | 826 | 6634 | 1680 | 3338 | 1178 | 2341 |
| 168.2 | 133 | 1792 | 14799 | -5149 | 1402 | -488 |
| 168.5 | 6751 | 13879 | 249 | -1860 | -1297 | 9680 |
| 169.8 | 1409 | 6301 | 68 | -654 | -309 | 2979 |
| 170.5 | 13537 | 26403 | 586 | -3934 | -2817 | 18906 |
| 170.9 | 14819 | 28 | 17326 | 695 | 16023 | 643 |
| 172.0 | 3930 | 1370 | 72324 | 9954 | -16860 | -2320 |
| 173.3 | 2358 | 9 | 19580 | -413 | 6795 | -143 |
| 173.9 | 3570 | 10140 | 2020 | -4526 | -2685 | 6016 |
| 174.3 | 14321 | 27066 | 1908 | -7187 | -5227 | 19688 |
| 175.2 | 3 | 3439 | 905 | -1764 | 49 | -96 |
| 175.7 | 122 | 161 | 361 | -241 | -209 | 140 |
| 176.0 | 23233 | 1279 | 8273 | 3253 | -13864 | -5451 |
| 176.8 | 2614 | 50597 | 2144 | 10416 | 2367 | 11500 |
| 177.8 | 5986 | 166 | 1833 | -551 | 3313 | -996 |
| 179.4 | 22986 | 4421 | 36714 | 12740 | -29050 | -10081 |
| 182.2 | 55741 | 39786 | 2567 | -10105 | 11961 | -47093 |
| 187.5 | 8319 | 7997 | 1083 | -2943 | -3002 | 8156 |
| 189.6 | 3559 | 383 | 19 | -84 | -257 | 1167 |
| 195.5 | 3073 | 8827 | 59 | -719 | -424 | 5208 |
| 197.1 | 1395 | 461 | 0 | 2 | 3 | 802 |
| 199.2 | 12912 | 3279 | 5471 | -4235 | -8405 | 6507 |
| 199.6 | 14058 | 444 | 3695 | -1281 | 7207 | -2500 |
| 201.3 | 15223 | 14818 | 919 | -3690 | -3740 | 15019 |
| 202.0 | 4507 | 10775 | 7 | 266 | 172 | 6969 |
| 203.2 | 2086 | 28 | 26890 | -867 | 7490 | -241 |
| 204.6 | 16435 | 101984 | 21243 | 46545 | 18685 | 40940 |
| 205.3 | 15501 | 5926 | 6540 | -6226 | 10069 | -9584 |
| 205.5 | 20585 | 14806 | 90268 | -36559 | -43107 | 17458 |
| 206.1 | 148867 | 149250 | 32567 | -69718 | 69628 | -149058 |
| 206.8 | 31036 | 16031 | 7087 | -10659 | -14831 | 22306 |
| 207.6 | 16913 | 7755 | 118884 | 30364 | -44840 | -11453 |
| 208.2 | 56182 | 19420 | 3619 | -8383 | -14258 | 33031 |
| 209.2 | 26041 | 27880 | 15722 | 20936 | 20234 | 26945 |
| 210.6 | 34795 | 2188 | 11044 | 4915 | 19603 | 8725 |
| 211.6 | 27829 | 1176 | 8415 | 3146 | -15303 | -5721 |
| 212.0 | 143 | 10480 | 34910 | 19128 | 2236 | 1225 |
| 214.3 | 87 | 100 | 32549 | -1806 | -1681 | 93 |
| 215.3 | 8272 | 1782 | 452 | -898 | -1934 | 3840 |
| 216.3 | 18 | 2113 | 2 | -66 | 6 | -197 |
| 220.5 | 10100 | 1585 | 17720 | 5299 | -13378 | -4001 |
| 224.9 | 307 | 9217 | 491 | -2128 | -388 | 1682 |
| 225.5 | 9635 | 5885 | 1043 | 2478 | -3171 | -7530 |
| 226.8 | 1249 | 42 | 3008 | 355 | -1938 | -229 |
| 229.4 | 291 | 129 | 1011 | 362 | 542 | 194 |
| 231.5 | 1361 | 2555 | 963 | -1569 | -1145 | 1865 |
| 231.6 | 9 | 1788 | 4691 | 2896 | 207 | 128 |
| 233.6 | 12879 | 360 | 1393 | -708 | 4235 | -2153 |
| 236.9 | 88 | 293 | 221 | 254 | 139 | 160 |
| 239.2 | 17549 | 1700 | 9074 | 3928 | -12619 | -5462 |
| 240.4 | 5780 | 1857 | 11389 | 4599 | -8114 | -3276 |
| 242.2 | 855 | 5077 | 140 | 843 | 346 | 2084 |
| 246.4 | 11446 | 4502 | 0 | 45 | 71 | 7178 |
| 248.4 | 1370 | 35161 | 2606 | 9572 | 1890 | 6940 |
| 252.2 | 2917 | 3906 | 5952 | 4821 | -4166 | -3375 |
| 252.6 | 5742 | 10589 | 7795 | 9085 | -6690 | -7797 |
| 253.8 | 15575 | 1924 | 783 | -1227 | -3491 | 5474 |
| 260.0 | 2025 | 2012 | 22 | -210 | -210 | 2018 |
| 262.0 | 24362 | 22691 | 1251 | -5329 | -5522 | 23512 |
| 267.8 | 2990 | 2924 | 511 | 1222 | -1236 | -2957 |
| 271.8 | 2648 | 2182 | 98 | 462 | 509 | 2404 |
| 273.1 | 69 | 13519 | 7414 | 10012 | -714 | -965 |
| 277.8 | 1682 | 1262 | 704 | 942 | 1088 | 1457 |
| 282.3 | 5222 | 1603 | 3813 | -2472 | -4462 | 2893 |
| 284.5 | 9689 | 988 | 1624 | -1267 | 3967 | -3094 |
| 288.0 | 3236 | 15297 | 3989 | -7811 | 3593 | -7036 |
| 293.9 | 11515 | 3178 | 5449 | 4161 | 7921 | 6050 |
| 294.2 | 1648 | 1974 | 4128 | 2854 | 2609 | 1804 |
| 297.9 | 771 | 2217 | 84 | -432 | -255 | 1307 |
| 302.6 | 2 | 19335 | 6746 | 11421 | 120 | 202 |
| 308.1 | 16881 | 5487 | 2349 | 3590 | 6297 | 9625 |
| 309.1 | 7104 | 7093 | 2 | -123 | 123 | -7098 |
| 310.0 | 359 | 3579 | 9063 | 5695 | 1804 | 1134 |
| 312.0 | 2452 | 17 | 4815 | 285 | -3436 | -204 |
| 314.7 | 342 | 19831 | 0 | -62 | 8 | -2604 |
| 317.5 | 37111 | 29457 | 794 | -4837 | -5429 | 33063 |
| 320.6 | 23145 | 32608 | 69 | -1497 | 1262 | -27472 |
| 322.2 | 5274 | 12477 | 7 | -297 | -193 | 8112 |
| 324.3 | 18393 | 3893 | 864 | 1834 | -3987 | -8462 |
| 326.3 | 9682 | 6714 | 37 | -501 | -602 | 8063 |
| 330.8 | 21436 | 12381 | 1172 | -3810 | 5013 | -16291 |
| 332.4 | 3710 | 9007 | 1420 | -3576 | -2295 | 5781 |
| 332.6 | 342 | 2 | 1 | 2 | 21 | 28 |
| 334.4 | 266 | 29 | 741 | 148 | -444 | -88 |
| 334.6 | 3083 | 1407 | 2688 | 1945 | -2879 | -2083 |
| 335.0 | 1611 | 1 | 394 | 21 | -797 | -43 |
| 335.5 | 5939 | 2308 | 2960 | 2614 | -4193 | -3702 |
| 336.4 | 3243 | 19469 | 16039 | -17671 | -7212 | 7946 |
| 338.1 | 7428 | 505 | 68975 | 5903 | 22635 | 1937 |
| 348.9 | 3499 | 2612 | 1534 | 2002 | -2317 | -3023 |
| 361.6 | 11872 | 7719 | 1695 | 3617 | -4486 | -9573 |
| 368.9 | 146 | 251 | 1 | 12 | 10 | 192 |
| 377.7 | 691 | 1560 | 24 | -193 | -128 | 1038 |
| 380.2 | 128 | 109 | 201 | 148 | 160 | 118 |
| 381.5 | 834 | 553 | 946 | 723 | -888 | -679 |
| 388.1 | 218 | 839 | 0 | -15 | -8 | 427 |
| 388.9 | 9 | 0 | 39 | -1 | 18 | 0 |
| 390.8 | 240 | 1 | 9082 | 112 | 1476 | 18 |
| 392.3 | 2167 | 480 | 132 | -252 | -535 | 1019 |
| 393.5 | 88 | 2788 | 331 | -960 | -170 | 494 |
| 398.6 | 74 | 33 | 211 | 83 | 125 | 50 |
| 403.5 | 976 | 1111 | 422 | -684 | -642 | 1041 |
| 403.7 | 8 | 249 | 527 | 362 | 64 | 44 |
| 405.5 | 295 | 122 | 2736 | 577 | -899 | -190 |
| 405.6 | 487 | 1029 | 331 | 583 | 401 | 708 |
| 414.1 | 87 | 82 | 560 | -214 | 220 | -84 |
| 416.4 | 45 | 348 | 13 | -67 | -24 | 125 |
| 430.0 | 82 | 114 | 614 | 265 | -225 | -97 |
| 432.1 | 539 | 435 | 1550 | -821 | 914 | -484 |
| 438.4 | 725 | 0 | 0 | 0 | 16 | -14 |
| 438.7 | 1141 | 395 | 5 | -46 | -79 | 672 |
| 441.6 | 722 | 269 | 5 | 35 | -58 | -440 |
| 444.2 | 273 | 3 | 2 | 2 | -23 | -27 |
| 444.7 | 258 | 37 | 38 | 38 | -99 | -98 |
| 445.3 | 128 | 166 | 0 | 6 | -5 | -146 |
| 448.5 | 7 | 18 | 98 | -42 | 26 | -11 |
| 455.9 | 146 | 852 | 253 | 464 | -192 | -353 |
| 459.5 | 325 | 190 | 1 | 14 | 18 | 248 |
| 464.7 | 39 | 45 | 2855 | -358 | 334 | -42 |
| 479.9 | 37788 | 19903 | 1418 | -5313 | -7320 | 27424 |
| 486.2 | 10619 | 2512 | 1037 | 1614 | -3319 | -5165 |
| 490.1 | 1248 | 280 | 13473 | -1943 | 4100 | -591 |
| 503.9 | 7559 | 45675 | 12394 | -23792 | 9679 | -18581 |
| 505.1 | 1045 | 210188 | 41032 | 92867 | 6550 | 14824 |
| 508.2 | 199842 | 107809 | 1754 | -13753 | -18724 | 146782 |
| 511.0 | 45198 | 50696 | 75369 | 61814 | -58366 | -47869 |
| 518.0 | 252666 | 54807 | 70856 | 62317 | -133802 | -117677 |
| 518.9 | 2 | 9484 | 709 | -2593 | -37 | 137 |
| 521.4 | 2297 | 50416 | 11372 | 23945 | 5111 | 10761 |
| 525.1 | 7010 | 13601 | 304 | -2032 | -1459 | 9765 |
| 529.5 | 101728 | 120769 | 630202 | -275878 | 253198 | -110840 |
| 533.2 | 40385 | 7881 | 27200 | 14641 | -33143 | -17840 |
| 539.1 | 152178 | 89323 | 1102 | 9923 | 12953 | 116589 |
| 545.0 | 16098 | 56578 | 3350 | 13768 | 7344 | 30179 |
| 545.9 | 2136 | 20991 | 1287 | 5197 | -1658 | -6696 |
| 548.3 | 39435 | 25596 | 4365 | 10569 | -13119 | -31770 |
| 550.1 | 5143 | 17547 | 22074 | 19681 | -10654 | -9499 |
| 557.9 | 11516 | 2245 | 9344 | -4580 | -10373 | 5085 |
| 560.8 | 5714 | 28803 | 3117 | 9475 | 4220 | 12828 |
| 572.5 | 10 | 5205 | 11330 | 7679 | -334 | -227 |
| 579.3 | 90 | 3824 | 14081 | -7338 | -1127 | 587 |
| 581.4 | 2473 | 2240 | 9924 | 4715 | -4954 | -2353 |
| 589.3 | 5502 | 5790 | 777 | -2121 | -2067 | 5644 |
| 785.0 | 3037 | 1525 | 5219 | 2821 | -3981 | -2152 |
| 792.9 | 1282 | 3073 | 11 | 186 | 120 | 1984 |
| 805.6 | 68 | 83 | 203 | 130 | -117 | -75 |
| 836.2 | 288 | 454 | 835 | 616 | -490 | -361 |
| 844.1 | 782 | 15 | 453 | -82 | -595 | 108 |
| 849.5 | 581 | 424 | 82 | -187 | -219 | 496 |
| 860.5 | 6 | 942 | 100 | 308 | -25 | -77 |
| 868.5 | 21 | 3 | 627 | 47 | 114 | 9 |
| 888.6 | 98 | 839 | 9 | 87 | 30 | 287 |
| 900.1 | 745 | 4 | 19 | -9 | 120 | -56 |
| 910.0 | 184 | 158 | 152 | -155 | 168 | -171 |
| ε∞ | 6.462 | 6.492 | 6.328 | 0.081 | -0.072 | 0.096 |

Each line is a damped oscillator, which adds S/(ω₀² − ω² − iγω) to ε∞. A harmonic calculation gives no γ, so for drawing and tabulating the curves it is set to 3 cm⁻¹ plus 2% of ω₀, which is a setting and not a result. The peaks' heights rest on that, and their areas don't. With the complex index N = √ε, the reflectivity at normal incidence is |(N − 1)/(N + 1)|² and the absorption coefficient is 4πω Im N, with ω in cm⁻¹. Where a line is strong enough for its longitudinal frequency to lie well above it compared with the damping, the real part of the permittivity along its polarisation is negative over much of the range between the two, so light of that polarisation is strongly reflected there (a reststrahlen band), with a peak reflectivity that depends on the assumed damping. The permittivity has off-diagonal entries, which mix the polarisations, so these curves from its diagonal are approximate.

| cm⁻¹ | ε xx (real, imaginary) | ε yy (real, imaginary) | ε zz (real, imaginary) | Reflectivity along x, y, z (%) | Mean absorption (cm⁻¹) |
| --- | --- | --- | --- | --- | --- |
| 10 | 138.23, 0.47 | 147.77, 0.53 | 149.65, 0.64 | 71.1 71.9 72.1 | 2.85 |
| 20 | 140.99, 1.01 | 150.83, 1.11 | 153.71, 1.40 | 71.3 72.2 72.4 | 12.1 |
| 30 | 146.05, 1.69 | 156.37, 1.85 | 161.50, 2.51 | 71.8 72.6 73.0 | 30.5 |
| 40 | 154.45, 2.77 | 165.40, 2.95 | 175.69, 4.61 | 72.4 73.2 73.9 | 67.0 |
| 50 | 169.59, 5.42 | 180.67, 5.25 | 206.13, 11.44 | 73.5 74.2 75.7 | 168 |
| 60 | 212.69, 39.49 | 216.77, 27.17 | 321.39, 123.22 | 76.2 76.3 80.9 | 1419 |
| 70 | 163.03, 15.58 | 209.53, 19.88 | 106.46, 35.51 | 73.1 75.9 68.8 | 878 |
| 80 | 183.25, 30.26 | 177.61, 58.00 | 137.36, 48.63 | 74.6 74.9 72.1 | 1778 |
| 90 | 233.86, 17.97 | 256.48, 23.85 | 197.69, 19.02 | 77.0 77.9 75.3 | 757 |
| 100 | 325.08, 37.41 | 377.31, 49.87 | 286.38, 34.17 | 80.2 81.5 79.0 | 1393 |
| 110 | 584.40, 178.98 | 739.49, 273.29 | 517.24, 171.17 | 85.2 86.9 84.4 | 5676 |
| 120 | -382.76, 784.36 | -621.06, 839.83 | 39.01, 270.36 | 93.1 94.6 83.3 | 32539 |
| 130 | 2.82, 274.21 | -138.20, 233.47 | 445.30, 758.99 | 84.2 88.7 89.0 | 22163 |
| 140 | -59.03, 160.19 | -141.29, 99.66 | -399.71, 164.50 | 84.0 91.3 96.3 | 25596 |
| 150 | -157.20, 286.98 | -96.44, 211.83 | -137.46, 59.79 | 89.4 86.8 93.6 | 25371 |
| 160 | -134.72, 69.06 | -120.97, 61.51 | -127.01, 98.28 | 92.7 92.4 90.3 | 23646 |
| 170 | -64.74, 83.92 | -53.98, 92.11 | -48.23, 111.44 | 84.4 82.6 82.0 | 19522 |
| 180 | -60.98, 89.17 | -82.10, 77.25 | -100.92, 66.12 | 83.7 87.1 90.2 | 22309 |
| 190 | -40.04, 40.96 | -42.15, 35.73 | -40.20, 25.88 | 81.7 83.3 85.2 | 16385 |
| 200 | 37.26, 98.65 | 38.81, 93.91 | 38.86, 76.91 | 72.6 71.9 69.3 | 13661 |
| 210 | -149.68, 173.96 | -160.41, 126.19 | -129.47, 157.33 | 89.6 91.3 88.8 | 35342 |
| 220 | -112.64, 37.32 | -98.96, 26.37 | -116.00, 41.72 | 94.4 95.0 94.0 | 29237 |
| 230 | -74.08, 21.19 | -69.71, 16.22 | -79.30, 18.08 | 93.9 94.8 95.2 | 25106 |
| 240 | -59.97, 24.05 | -45.57, 15.28 | -62.70, 18.55 | 91.1 91.3 93.3 | 22858 |
| 250 | -48.05, 18.62 | -46.31, 28.58 | -50.82, 12.07 | 90.4 86.5 93.9 | 22338 |
| 260 | -43.09, 18.32 | -39.47, 17.73 | -44.45, 6.09 | 89.2 88.3 96.1 | 21584 |
| 270 | -39.89, 9.28 | -35.01, 12.42 | -33.98, 5.90 | 93.3 89.7 94.5 | 20601 |
| 280 | -28.12, 8.95 | -28.71, 8.39 | -28.73, 5.79 | 89.6 90.5 93.1 | 18964 |
| 290 | -24.46, 9.59 | -23.02, 11.21 | -24.03, 6.62 | 86.9 84.3 90.2 | 18117 |
| 300 | -18.57, 8.24 | -14.63, 12.78 | -20.58, 6.40 | 83.9 73.7 88.4 | 16495 |
| 310 | -13.04, 16.78 | -11.94, 18.40 | -18.31, 8.51 | 69.2 67.4 83.2 | 16419 |
| 320 | -18.67, 27.92 | -22.62, 30.51 | -14.22, 4.96 | 72.7 75.1 85.1 | 19360 |
| 330 | -26.94, 19.77 | -26.84, 17.39 | -4.89, 10.72 | 81.1 82.3 55.0 | 19081 |
| 340 | -28.86, 9.55 | -29.36, 9.49 | -25.38, 23.64 | 89.4 89.7 78.4 | 23371 |
| 350 | -21.51, 4.57 | -21.81, 4.15 | -21.68, 5.25 | 91.8 92.7 90.8 | 20591 |
| 360 | -16.82, 5.01 | -16.92, 3.97 | -15.66, 2.69 | 87.8 90.1 92.3 | 18485 |
| 370 | -15.24, 2.47 | -14.52, 2.27 | -11.93, 1.76 | 92.6 92.7 92.5 | 17360 |
| 380 | -11.71, 1.92 | -11.33, 2.02 | -8.63, 1.92 | 91.7 90.9 87.6 | 15550 |
| 390 | -9.03, 1.87 | -8.70, 2.05 | -6.85, 3.40 | 88.6 87.0 74.5 | 14185 |
| 400 | -6.92, 1.58 | -6.83, 1.79 | -5.83, 2.11 | 86.3 84.4 78.7 | 12961 |
| 410 | -4.83, 1.37 | -4.87, 1.49 | -4.25, 1.71 | 81.5 80.2 74.5 | 11252 |
| 420 | -2.43, 1.26 | -2.51, 1.30 | -2.00, 1.29 | 65.4 65.5 58.9 | 8306 |
| 430 | 0.00, 1.52 | -0.10, 1.42 | 0.14, 1.54 | 18.2 19.7 16.2 | 4655 |
| 440 | 2.14, 2.03 | 2.29, 1.64 | 2.08, 1.41 | 10.6 8.9 7.4 | 2978 |
| 450 | 4.70, 2.03 | 5.07, 1.95 | 4.57, 1.59 | 16.0 16.8 14.8 | 2356 |
| 460 | 8.24, 2.68 | 8.40, 2.62 | 7.37, 2.19 | 24.9 25.1 22.6 | 2518 |
| 470 | 13.08, 4.69 | 13.08, 4.13 | 10.34, 2.85 | 33.9 33.6 28.7 | 3233 |
| 480 | 15.39, 11.24 | 17.53, 8.66 | 14.93, 4.37 | 41.5 40.9 35.9 | 5869 |
| 490 | 18.70, 10.86 | 25.49, 12.30 | 20.07, 8.28 | 43.2 47.7 42.6 | 6777 |
| 500 | 32.17, 21.99 | 38.01, 37.69 | 28.34, 15.38 | 54.0 60.2 50.2 | 12621 |
| 510 | 17.25, 54.28 | -6.71, 55.59 | 28.56, 31.20 | 65.3 70.3 56.9 | 27079 |
| 520 | -13.25, 53.18 | -12.02, 37.98 | 30.01, 47.36 | 71.9 69.1 62.6 | 31659 |
| 530 | -16.77, 40.41 | -16.57, 35.68 | -16.65, 95.92 | 71.8 71.3 77.1 | 40712 |
| 540 | -29.22, 36.32 | -21.36, 30.89 | -48.65, 31.81 | 78.0 74.3 86.3 | 42733 |
| 550 | -33.19, 18.74 | -30.00, 21.40 | -33.86, 15.14 | 85.1 82.2 87.5 | 40797 |
| 560 | -27.41, 8.84 | -25.85, 11.22 | -26.37, 8.50 | 89.4 86.2 89.2 | 36826 |
| 570 | -21.74, 4.28 | -21.72, 5.80 | -20.26, 6.15 | 92.4 90.0 88.5 | 33279 |
| 580 | -17.42, 2.95 | -17.92, 3.88 | -18.34, 5.87 | 92.7 91.0 87.5 | 31054 |
| 590 | -15.02, 2.40 | -15.47, 2.72 | -16.58, 2.97 | 92.7 92.1 92.2 | 29470 |
| 600 | -13.02, 1.46 | -13.29, 1.58 | -13.81, 1.70 | 94.4 94.1 94.1 | 27620 |
| 610 | -11.19, 1.03 | -11.36, 1.09 | -11.72, 1.19 | 95.1 94.9 94.7 | 25939 |
| 620 | -9.74, 0.81 | -9.85, 0.84 | -10.11, 0.91 | 95.3 95.2 95.0 | 24540 |
| 630 | -8.55, 0.66 | -8.63, 0.68 | -8.82, 0.73 | 95.4 95.3 95.2 | 23325 |
| 640 | -7.55, 0.55 | -7.61, 0.56 | -7.74, 0.60 | 95.4 95.4 95.2 | 22234 |
| 650 | -6.68, 0.47 | -6.73, 0.48 | -6.83, 0.51 | 95.4 95.4 95.2 | 21230 |
| 660 | -5.93, 0.41 | -5.96, 0.41 | -6.03, 0.44 | 95.3 95.3 95.1 | 20287 |
| 670 | -5.26, 0.36 | -5.29, 0.36 | -5.34, 0.38 | 95.2 95.1 95.0 | 19387 |
| 680 | -4.67, 0.32 | -4.68, 0.32 | -4.72, 0.33 | 95.0 94.9 94.8 | 18515 |
| 690 | -4.13, 0.28 | -4.14, 0.29 | -4.16, 0.30 | 94.7 94.7 94.5 | 17659 |
| 700 | -3.64, 0.26 | -3.65, 0.26 | -3.66, 0.27 | 94.4 94.4 94.2 | 16809 |
| 710 | -3.19, 0.23 | -3.19, 0.23 | -3.20, 0.24 | 94.0 93.9 93.7 | 15956 |
| 720 | -2.77, 0.21 | -2.78, 0.22 | -2.78, 0.22 | 93.4 93.4 93.1 | 15088 |
| 730 | -2.39, 0.20 | -2.39, 0.20 | -2.38, 0.21 | 92.7 92.7 92.4 | 14193 |
| 740 | -2.03, 0.19 | -2.03, 0.19 | -2.02, 0.20 | 91.7 91.7 91.3 | 13258 |
| 750 | -1.69, 0.18 | -1.69, 0.18 | -1.67, 0.19 | 90.2 90.3 89.6 | 12260 |
| 760 | -1.37, 0.18 | -1.37, 0.18 | -1.34, 0.20 | 87.7 87.9 86.4 | 11162 |
| 770 | -1.05, 0.21 | -1.05, 0.20 | -1.01, 0.25 | 82.0 82.8 78.8 | 9917 |
| 780 | -0.78, 0.32 | -0.76, 0.29 | -0.75, 0.41 | 67.4 69.9 60.3 | 8788 |
| 790 | -0.72, 0.36 | -0.64, 0.39 | -0.80, 0.41 | 62.4 57.3 62.1 | 8688 |
| 800 | -0.55, 0.23 | -0.56, 0.28 | -0.57, 0.23 | 67.6 63.1 68.7 | 7699 |
| 810 | -0.30, 0.16 | -0.31, 0.18 | -0.31, 0.17 | 64.4 62.7 63.9 | 5837 |
| 820 | -0.05, 0.14 | -0.06, 0.15 | -0.07, 0.15 | 44.8 44.9 45.0 | 3400 |
| 830 | 0.17, 0.15 | 0.17, 0.14 | 0.16, 0.16 | 15.9 16.3 16.8 | 1783 |
| 840 | 0.35, 0.17 | 0.36, 0.15 | 0.32, 0.18 | 6.5 6.5 7.8 | 1466 |
| 850 | 0.48, 0.17 | 0.53, 0.16 | 0.48, 0.15 | 3.4 2.6 3.5 | 1173 |
| 860 | 0.65, 0.12 | 0.68, 0.16 | 0.66, 0.13 | 1.3 1.1 1.3 | 909 |
| 870 | 0.83, 0.10 | 0.83, 0.13 | 0.80, 0.13 | 0.3 0.3 0.4 | 715 |
| 880 | 1.00, 0.10 | 1.00, 0.12 | 0.95, 0.10 | 0.1 0.1 0.1 | 581 |
| 890 | 1.16, 0.10 | 1.13, 0.13 | 1.11, 0.08 | 0.2 0.2 0.1 | 549 |
| 900 | 1.28, 0.12 | 1.27, 0.10 | 1.26, 0.08 | 0.4 0.4 0.4 | 491 |
| 910 | 1.40, 0.10 | 1.41, 0.08 | 1.39, 0.08 | 0.7 0.8 0.7 | 416 |
| 920 | 1.53, 0.08 | 1.54, 0.07 | 1.52, 0.07 | 1.1 1.2 1.1 | 338 |
| 930 | 1.66, 0.07 | 1.67, 0.06 | 1.65, 0.06 | 1.6 1.7 1.6 | 291 |
| 940 | 1.78, 0.06 | 1.80, 0.06 | 1.77, 0.06 | 2.1 2.1 2.0 | 262 |
| 950 | 1.90, 0.06 | 1.92, 0.06 | 1.89, 0.05 | 2.6 2.6 2.5 | 241 |
| 960 | 2.02, 0.05 | 2.03, 0.05 | 2.00, 0.05 | 3.0 3.1 2.9 | 224 |
| 970 | 2.12, 0.05 | 2.14, 0.05 | 2.10, 0.05 | 3.5 3.5 3.4 | 209 |
| 980 | 2.23, 0.05 | 2.24, 0.05 | 2.20, 0.05 | 3.9 4.0 3.8 | 197 |
| 990 | 2.33, 0.05 | 2.34, 0.05 | 2.30, 0.05 | 4.3 4.4 4.2 | 186 |
| 1000 | 2.42, 0.04 | 2.44, 0.04 | 2.39, 0.04 | 4.7 4.8 4.6 | 176 |
| 1010 | 2.51, 0.04 | 2.53, 0.04 | 2.48, 0.04 | 5.1 5.2 5.0 | 168 |
| 1020 | 2.60, 0.04 | 2.62, 0.04 | 2.57, 0.04 | 5.5 5.6 5.4 | 160 |
| 1030 | 2.69, 0.04 | 2.70, 0.04 | 2.65, 0.04 | 5.9 5.9 5.7 | 152 |
| 1040 | 2.77, 0.04 | 2.79, 0.04 | 2.73, 0.04 | 6.2 6.3 6.1 | 146 |
| 1050 | 2.85, 0.04 | 2.87, 0.04 | 2.81, 0.04 | 6.6 6.6 6.4 | 140 |

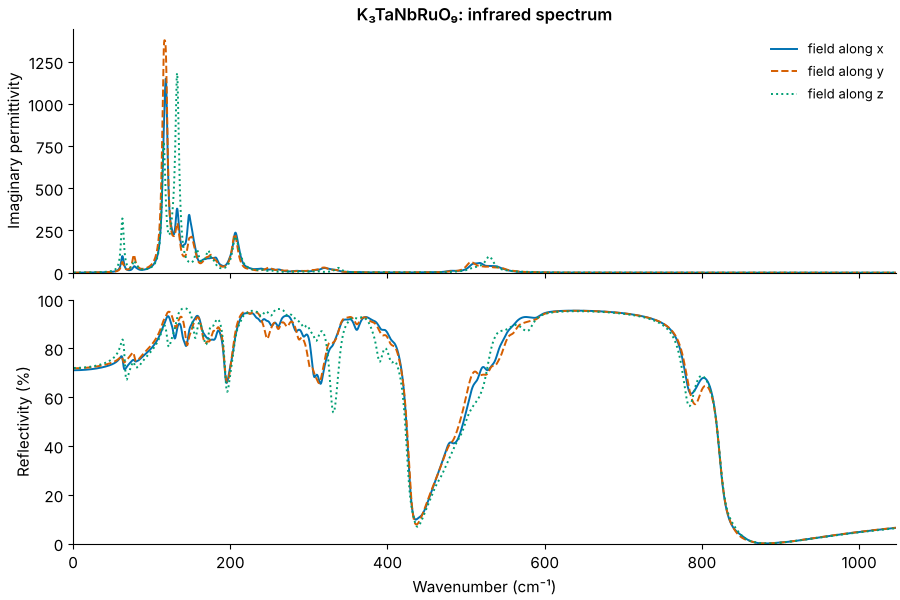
The imaginary permittivity (top) and the reflectivity at normal incidence (bottom) of ordering S67 (P1), for light polarised along each Cartesian axis. Each line has an assumed width of 3 cm⁻¹ plus 2% of its frequency.

Without damping, the widest bands of negative permittivity are 590–782 cm⁻¹ along x; 590–783 cm⁻¹ along y; 590–781 cm⁻¹ along z.

#### Error bars

The whole strength is 38904 ± 103 km/mol per formula unit. Worked out again, it changes by 102.3 with the field's response from the other k-mesh.

The error bars are numerical, and rounded up. They leave out the functional's own error, which is usually the larger, and all effects of temperature.

### Ordering F1-11 (P1)

#### The lines

A vibration absorbs infrared light if it moves charge. Its dipole p is the sum over the atoms of the Born charge times the mass-weighted eigenvector over the root of the mass. The modes are from r²SCAN+rVV10 with a Hubbard U of 3.45 eV on Ru and the Born charges from HSE06, both in our DFT code. A line's strength, averaged over directions, is 974.88 |p|² in km/mol of cells, with p in e/√amu. For the strongest, at 118 cm⁻¹ (A), that is 974.88 × 13.17098 = 12840.1 km/mol, or 4280.0 for each of the cell's 3 formula units.

The log of the vibrations tells of the spins and the U.

| cm⁻¹ | µm | Symmetry | Strength (km/mol per formula unit) | Share of all (%) | Share along x, y, z (%) | Kinetic energy and motion |
| --- | --- | --- | --- | --- | --- | --- |
| 94.4 | 105.9 | A | 3478 | 8.9 | 5 80 14 | Nb 60%, O 21% |
| 100.0 | 100.0 | A | 2215 | 5.7 | 25 22 53 | Ta 46%, Nb 26%, O 17% |
| 105.3 | 95.0 | A | 605 | 1.5 | 2 16 82 | Ta 61%, Nb 21% |
| 110.0 | 90.9 | A | 2597 | 6.6 | 0 78 21 | Ta 49%, O 25% |
| 114.4 | 87.4 | A | 1403 | 3.6 | 27 20 53 | Ta 48%, Nb 21% |
| 118.5 | 84.4 | A | 4280 | 10.9 | 73 2 24 | Ta 37%, O 35% |
| 127.9 | 78.2 | A | 203 | 0.5 | 38 58 3 | Ta 67% |
| 130.1 | 76.9 | A | 1829 | 4.7 | 55 3 41 | Ta 47%, K 20%, O 15% |
| 136.4 | 73.3 | A | 1602 | 4.1 | 47 2 51 | Nb 37%, Ru 21%, Ta 18% |
| 148.4 | 67.4 | A | 255 | 0.7 | 86 12 2 | K 41%, Ta 32% |
| 150.0 | 66.6 | A | 194 | 0.5 | 7 16 77 | K 40%, Ta 31%, Nb 16% |
| 156.7 | 63.8 | A | 213 | 0.5 | 28 53 19 | K 51%, Ta 24% |
| 159.2 | 62.8 | A | 259 | 0.7 | 71 22 7 | K 63%, Nb 16% |
| 160.9 | 62.2 | A | 130 | 0.3 | 1 47 52 | K 72% |
| 162.0 | 61.7 | A | 51.6 | 0.1 | 90 9 0 | K 79% |
| 164.5 | 60.8 | A | 127 | 0.3 | 12 10 78 | K 72% |
| 165.7 | 60.3 | A | 240 | 0.6 | 1 33 66 | K 73% |
| 167.0 | 59.9 | A | 85.5 | 0.2 | 69 15 16 | K 73% |
| 167.9 | 59.6 | A | 29.8 | 0.1 | 38 61 0 | K 72% |
| 168.4 | 59.4 | A | 192 | 0.5 | 4 39 57 | K 60% |
| 169.8 | 58.9 | A | 305 | 0.8 | 17 79 5 | K 60%, Ru 17% |
| 170.9 | 58.5 | A | 25.4 | 0.1 | 6 82 12 | K 80% |
| 171.9 | 58.2 | A | 196 | 0.5 | 7 85 8 | K 79% |
| 174.2 | 57.4 | A | 44.5 | 0.1 | 3 13 84 | K 71%, O 18% |
| 175.0 | 57.1 | A | 288 | 0.7 | 73 18 10 | K 75% |
| 175.2 | 57.1 | A | 19.5 | 0.0 | 22 6 73 | K 76% |
| 177.3 | 56.4 | A | 65.3 | 0.2 | 97 0 3 | K 75% |
| 177.8 | 56.3 | A | 89.0 | 0.2 | 37 4 58 | K 81% |
| 180.7 | 55.3 | A | 193 | 0.5 | 96 0 4 | K 84% |
| 181.4 | 55.1 | A | 110 | 0.3 | 2 97 2 | K 83% |
| 182.5 | 54.8 | A | 102 | 0.3 | 21 1 78 | K 77% |
| 184.3 | 54.3 | A | 28.5 | 0.1 | 11 42 46 | K 88% |
| 186.0 | 53.8 | A | 160 | 0.4 | 23 74 2 | K 79% |
| 201.8 | 49.5 | A | 461 | 1.2 | 2 98 0 | K 58%, O 35% |
| 202.7 | 49.3 | A | 364 | 0.9 | 9 77 15 | O 68%, K 29% |
| 203.7 | 49.1 | A | 104 | 0.3 | 16 63 21 | O 53%, K 41% |
| 204.1 | 49.0 | A | 895 | 2.3 | 17 7 76 | K 64%, O 28% |
| 205.1 | 48.8 | A | 1125 | 2.9 | 63 4 33 | K 68%, O 26% |
| 205.8 | 48.6 | A | 407 | 1.0 | 78 8 14 | O 52%, K 42% |
| 206.6 | 48.4 | A | 41.9 | 0.1 | 2 52 46 | O 64%, K 32% |
| 207.7 | 48.2 | A | 23.2 | 0.1 | 98 0 1 | O 60%, K 35% |
| 209.6 | 47.7 | A | 1.46 | 0.0 | 42 0 58 | O 93% |
| 218.4 | 45.8 | A | 29.6 | 0.1 | 4 96 0 | K 49%, O 25% |
| 219.8 | 45.5 | A | 20.1 | 0.1 | 62 0 38 | K 48%, O 27%, Ta 17% |
| 221.3 | 45.2 | A | 17.9 | 0.0 | 23 35 42 | K 45%, O 34% |
| 223.6 | 44.7 | A | 105 | 0.3 | 1 96 3 | O 48%, K 33% |
| 226.8 | 44.1 | A | 14.9 | 0.0 | 45 24 31 | O 65%, K 23% |
| 229.5 | 43.6 | A | 69.7 | 0.2 | 0 3 96 | O 51%, K 28% |
| 230.7 | 43.3 | A | 39.5 | 0.1 | 1 89 10 | O 62%, K 24% |
| 231.8 | 43.1 | A | 3.26 | 0.0 | 12 74 14 | O 65%, K 18% |
| 232.7 | 43.0 | A | 34.7 | 0.1 | 7 35 58 | O 67%, K 19% |
| 233.1 | 42.9 | A | 57.8 | 0.1 | 73 17 9 | O 61%, K 22% |
| 235.1 | 42.5 | A | 51.6 | 0.1 | 51 1 47 | O 53%, K 20%, Ru 18% |
| 237.8 | 42.0 | A | 74.2 | 0.2 | 19 68 13 | O 50%, K 23%, Ru 22% |
| 243.5 | 41.1 | A | 82.1 | 0.2 | 7 90 3 | O 62%, Ta 19% |
| 246.9 | 40.5 | A | 39.5 | 0.1 | 10 33 57 | O 70% |
| 248.1 | 40.3 | A | 52.7 | 0.1 | 0 19 81 | O 64%, Ta 17% |
| 255.8 | 39.1 | A | 123 | 0.3 | 75 22 3 | O 65% |
| 258.0 | 38.8 | A | 8.31 | 0.0 | 22 59 18 | O 65%, Nb 16% |
| 260.0 | 38.5 | A | 30.3 | 0.1 | 1 51 48 | O 76% |
| 261.3 | 38.3 | A | 49.9 | 0.1 | 31 0 69 | O 73% |
| 262.2 | 38.1 | A | 45.5 | 0.1 | 43 29 28 | O 72% |
| 267.3 | 37.4 | A | 45.1 | 0.1 | 49 13 38 | O 78% |
| 271.1 | 36.9 | A | 37.3 | 0.1 | 6 11 83 | O 77% |
| 277.9 | 36.0 | A | 70.6 | 0.2 | 49 3 47 | O 69%, Nb 17% |
| 279.8 | 35.7 | A | 91.6 | 0.2 | 47 25 28 | O 71% |
| 280.9 | 35.6 | A | 129 | 0.3 | 37 0 62 | O 51%, Nb 19%, Ta 16% |
| 286.8 | 34.9 | A | 255 | 0.7 | 3 97 0 | O 51%, Nb 24% |
| 299.1 | 33.4 | A | 366 | 0.9 | 19 8 72 | O 41%, Ru 31%, Nb 15% |
| 300.9 | 33.2 | A | 86.0 | 0.2 | 10 10 79 | O 43%, Nb 32%, Ru 15% |
| 304.1 | 32.9 | A | 110 | 0.3 | 23 17 60 | O 84% |
| 306.6 | 32.6 | A | 6.98 | 0.0 | 42 34 23 | O 40%, Nb 27%, Ru 22% |
| 308.9 | 32.4 | A | 1.31 | 0.0 | 9 29 62 | O 50%, Ru 25%, Nb 19% |
| 312.5 | 32.0 | A | 116 | 0.3 | 8 91 1 | O 84% |
| 314.1 | 31.8 | A | 206 | 0.5 | 19 16 65 | O 73% |
| 325.7 | 30.7 | A | 64.6 | 0.2 | 16 67 17 | O 71%, Ru 16% |
| 328.7 | 30.4 | A | 39.9 | 0.1 | 0 98 2 | O 71% |
| 332.0 | 30.1 | A | 38.8 | 0.1 | 3 69 28 | O 69% |
| 333.0 | 30.0 | A | 93.7 | 0.2 | 25 4 71 | O 69%, Nb 15% |
| 336.0 | 29.8 | A | 26.8 | 0.1 | 4 12 84 | O 76% |
| 337.5 | 29.6 | A | 85.9 | 0.2 | 94 5 1 | O 72%, Ru 16% |
| 348.8 | 28.7 | A | 26.0 | 0.1 | 46 36 17 | O 87% |
| 351.8 | 28.4 | A | 132 | 0.3 | 43 0 57 | O 82% |
| 356.0 | 28.1 | A | 103 | 0.3 | 0 100 0 | O 86% |
| 361.6 | 27.7 | A | 198 | 0.5 | 0 100 0 | O 82% |
| 366.8 | 27.3 | A | 42.8 | 0.1 | 32 62 5 | O 87% |
| 370.4 | 27.0 | A | 42.0 | 0.1 | 8 6 85 | O 83% |
| 376.3 | 26.6 | A | 18.4 | 0.0 | 10 49 40 | O 94% |
| 377.9 | 26.5 | A | 20.7 | 0.1 | 81 6 13 | O 94% |
| 381.0 | 26.3 | A | 24.0 | 0.1 | 28 33 39 | O 93% |
| 385.1 | 26.0 | A | 4.12 | 0.0 | 15 12 73 | O 94% |
| 386.6 | 25.9 | A | 3.80 | 0.0 | 1 37 62 | O 93% |
| 387.7 | 25.8 | A | 7.97 | 0.0 | 54 24 22 | O 93% |
| 401.4 | 24.9 | A | 1.43 | 0.0 | 25 59 16 | O 98% |
| 404.0 | 24.8 | A | 11.1 | 0.0 | 6 79 15 | O 98% |
| 411.6 | 24.3 | A | 0.0316 | 0.0 | 21 62 16 | O 97% |
| 412.6 | 24.2 | A | 0.0649 | 0.0 | 25 66 9 | O 97% |
| 429.2 | 23.3 | A | 0.577 | 0.0 | 2 98 0 | O 92% |
| 438.6 | 22.8 | A | 7.14 | 0.0 | 53 40 7 | O 89% |
| 443.5 | 22.5 | A | 6.22 | 0.0 | 5 79 16 | O 79% |
| 445.7 | 22.4 | A | 14.6 | 0.0 | 81 19 0 | O 78% |
| 447.4 | 22.4 | A | 10.2 | 0.0 | 8 72 20 | O 80% |
| 448.3 | 22.3 | A | 14.5 | 0.0 | 63 10 27 | O 80% |
| 449.5 | 22.2 | A | 5.29 | 0.0 | 43 2 56 | O 81% |
| 452.1 | 22.1 | A | 15.2 | 0.0 | 85 2 13 | O 76% |
| 481.6 | 20.8 | A | 635 | 1.6 | 8 76 16 | O 96%; stretches Ru–O |
| 486.1 | 20.6 | A | 576 | 1.5 | 9 42 50 | O 97%; stretches Ru–O |
| 490.6 | 20.4 | A | 174 | 0.4 | 79 11 10 | O 94%; stretches Ru–O and Nb–O |
| 500.1 | 20.0 | A | 247 | 0.6 | 4 74 22 | O 97%; stretches Nb–O |
| 502.5 | 19.9 | A | 433 | 1.1 | 66 4 30 | O 98%; stretches Ru–O and Nb–O |
| 506.0 | 19.8 | A | 388 | 1.0 | 0 1 99 | O 97%; stretches Ru–O and Nb–O |
| 522.5 | 19.1 | A | 2570 | 6.6 | 64 1 36 | O 99% |
| 524.9 | 19.1 | A | 1622 | 4.1 | 25 20 55 | O 99%; stretches Nb–O |
| 530.2 | 18.9 | A | 1995 | 5.1 | 7 85 7 | O 100%; stretches Nb–O and Ru–O |
| 531.7 | 18.8 | A | 338 | 0.9 | 51 0 49 | O 99%; stretches Nb–O and Ru–O |
| 537.0 | 18.6 | A | 129 | 0.3 | 45 52 3 | O 98%; stretches Ru–O and Nb–O |
| 541.0 | 18.5 | A | 387 | 1.0 | 13 67 20 | O 99%; stretches Nb–O |
| 549.5 | 18.2 | A | 392 | 1.0 | 22 51 27 | O 99%; stretches Ru–O and Nb–O |
| 553.1 | 18.1 | A | 13.3 | 0.0 | 32 53 15 | O 99% |
| 554.2 | 18.0 | A | 82.2 | 0.2 | 23 23 54 | O 99%; stretches Nb–O |
| 557.1 | 17.9 | A | 347 | 0.9 | 70 2 29 | O 100%; stretches Ru–O |
| 560.5 | 17.8 | A | 23.2 | 0.1 | 7 1 92 | O 99%; stretches Ru–O |
| 572.1 | 17.5 | A | 4.92 | 0.0 | 19 7 74 | O 99% |
| 580.0 | 17.2 | A | 98.7 | 0.3 | 16 59 25 | O 100% |
| 783.3 | 12.8 | A | 43.1 | 0.1 | 1 35 65 | O 98%; stretches Ru–O |
| 802.2 | 12.5 | A | 33.2 | 0.1 | 12 53 35 | O 98%; stretches Ru–O |
| 831.7 | 12.0 | A | 2.51 | 0.0 | 26 40 34 | O 98%; stretches Ru–O and Nb–O |
| 853.2 | 11.7 | A | 5.84 | 0.0 | 3 97 0 | O 98%; stretches Nb–O |
| 862.7 | 11.6 | A | 4.53 | 0.0 | 25 14 61 | O 98%; stretches Nb–O |
| 871.3 | 11.5 | A | 6.61 | 0.0 | 25 61 13 | O 98% |
| 896.2 | 11.2 | A | 3.37 | 0.0 | 95 2 3 | O 98%; stretches Nb–O |
| 908.1 | 11.0 | A | 1.01 | 0.0 | 64 12 25 | O 98% |

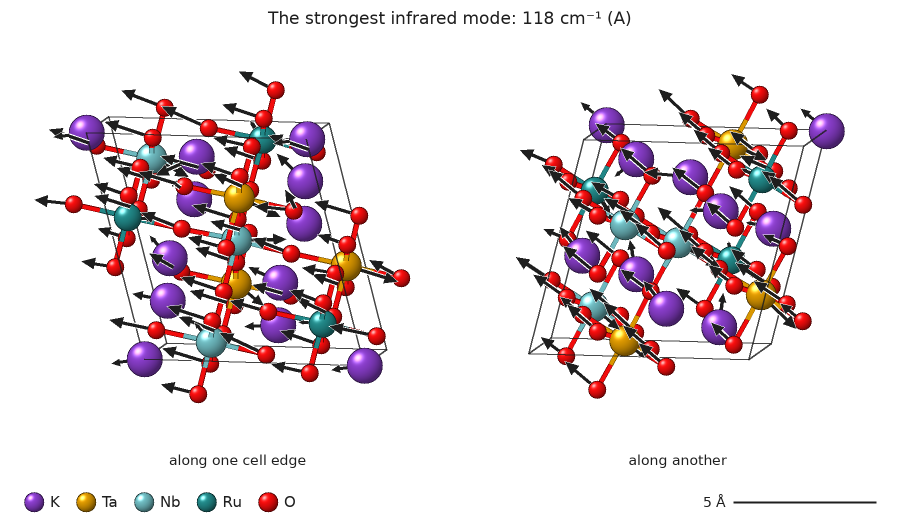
The strongest infrared mode of ordering F1-11 (P1), at 118 cm⁻¹ (A). Its kinetic energy and motion: Ta 37%, O 35%. The arrows give the atoms' displacements, much enlarged and seen along two edges of the cell. Those under 15% of the largest are left out.

#### The spectrum

A line's oscillator tensor is S(αβ) = 4π(e²/4πε₀) p(α) p(β)/V, with e²/4πε₀ = 14.400 eV Å and V = 554.03 Å³, times 521.47² to put it in cm⁻². With ε∞, from the permittivity's run, in the last row:

| cm⁻¹ | S xx | yy | zz | yz | xz | xy |
| --- | --- | --- | --- | --- | --- | --- |
| 94.4 | 50350 | 764345 | 135858 | 322245 | 82707 | 196176 |
| 100.0 | 150033 | 132487 | 322971 | -206856 | 220128 | -140988 |
| 105.3 | 3803 | 25836 | 135595 | -59188 | -22708 | 9912 |
| 110.0 | 3394 | 554287 | 152231 | 290481 | -22729 | -43371 |
| 114.4 | 103052 | 76342 | 204146 | -124839 | 145044 | -88697 |
| 118.5 | 855243 | 29106 | 285432 | -91147 | -494079 | 157773 |
| 127.9 | 21310 | 32153 | 1922 | -7860 | 6399 | -26176 |
| 130.1 | 275439 | 17396 | 207157 | -60031 | 238870 | -69221 |
| 136.4 | 206850 | 7161 | 223876 | -40040 | -215194 | 38487 |
| 148.4 | 60221 | 8196 | 1331 | 3303 | 8952 | 22216 |
| 150.0 | 3473 | 8606 | 40863 | -18752 | -11913 | 5467 |
| 156.7 | 16233 | 31028 | 10970 | -18449 | 13344 | -22443 |
| 159.2 | 50367 | 15882 | 4657 | 8601 | -15316 | -28283 |
| 160.9 | 268 | 16730 | 18452 | -17570 | 2223 | -2117 |
| 162.0 | 12713 | 1320 | 68 | 300 | 932 | 4096 |
| 164.5 | 4141 | 3567 | 26989 | -9812 | 10572 | -3843 |
| 165.7 | 776 | 21596 | 43174 | -30535 | 5789 | -4094 |
| 167.0 | 16033 | 3538 | 3806 | -3670 | -7812 | 7532 |
| 167.9 | 3126 | 5003 | 9 | 209 | 165 | 3955 |
| 168.4 | 2056 | 20602 | 29955 | 24842 | 7847 | 6508 |
| 169.8 | 13756 | 65747 | 3862 | -15934 | 7289 | -30074 |
| 170.9 | 412 | 5686 | 855 | 2205 | -594 | -1531 |
| 171.9 | 3763 | 45672 | 4146 | 13761 | 3950 | 13110 |
| 174.2 | 344 | 1608 | 10207 | -4051 | -1874 | 744 |
| 175.0 | 57033 | 13938 | 7617 | 10303 | -20843 | -28194 |
| 175.2 | 1152 | 296 | 3878 | 1071 | -2114 | -584 |
| 177.3 | 17319 | 1 | 527 | 19 | 3021 | 111 |
| 177.8 | 9074 | 1045 | 14197 | 3852 | 11350 | 3080 |
| 180.7 | 50587 | 84 | 2205 | 431 | 10560 | 2063 |
| 181.4 | 481 | 29024 | 559 | -4027 | -519 | 3738 |
| 182.5 | 5766 | 384 | 21812 | 2895 | 11215 | 1489 |
| 184.3 | 870 | 3302 | 3618 | 3456 | 1775 | 1695 |
| 186.0 | 10181 | 32352 | 1067 | 5874 | 3295 | 18149 |
| 201.8 | 2034 | 123399 | 618 | -8731 | 1121 | -15842 |
| 202.7 | 8483 | 76568 | 14504 | -33324 | 11092 | -25486 |
| 203.7 | 4689 | 17940 | 5863 | 10256 | -5243 | -9172 |
| 204.1 | 41152 | 17622 | 185752 | 57214 | 87431 | 26930 |
| 205.1 | 193030 | 13328 | 101104 | -36708 | -139700 | 50722 |
| 205.8 | 86391 | 9427 | 15373 | -12038 | 36443 | -28538 |
| 206.6 | 258 | 5901 | 5291 | 5588 | 1168 | 1234 |
| 207.7 | 6253 | 7 | 90 | 25 | 748 | 205 |
| 209.6 | 168 | 0 | 231 | 10 | 197 | 9 |
| 218.4 | 299 | 7781 | 1 | 100 | -20 | -1525 |
| 219.8 | 3393 | 2 | 2093 | 67 | 2665 | 86 |
| 221.3 | 1127 | 1687 | 2070 | -1868 | 1528 | -1379 |
| 223.6 | 413 | 27582 | 770 | 4609 | 564 | 3374 |
| 226.8 | 1842 | 977 | 1241 | -1101 | 1512 | -1341 |
| 229.5 | 38 | 662 | 18339 | 3485 | -836 | -159 |
| 230.7 | 94 | 9608 | 1089 | -3235 | -320 | 950 |
| 231.8 | 108 | 659 | 123 | 285 | -115 | -266 |
| 232.7 | 646 | 3347 | 5504 | -4292 | 1886 | -1470 |
| 233.1 | 11601 | 2731 | 1464 | 2000 | 4121 | 5629 |
| 235.1 | 7243 | 171 | 6700 | -1071 | -6967 | 1114 |
| 237.8 | 3896 | 13792 | 2587 | -5973 | 3175 | -7330 |
| 243.5 | 1623 | 20248 | 578 | 3422 | -969 | -5732 |
| 246.9 | 1046 | 3564 | 6184 | 4695 | -2543 | -1931 |
| 248.1 | 41 | 2676 | 11695 | -5594 | 691 | -331 |
| 255.8 | 25196 | 7445 | 937 | -2641 | 4858 | -13696 |
| 258.0 | 511 | 1345 | 415 | -748 | 461 | -829 |
| 260.0 | 51 | 4222 | 3995 | 4107 | 453 | 465 |
| 261.3 | 4218 | 26 | 9381 | 490 | -6291 | -329 |
| 262.2 | 5356 | 3563 | 3526 | 3544 | 4346 | 4368 |
| 267.3 | 6023 | 1659 | 4642 | -2775 | 5288 | -3161 |
| 271.1 | 626 | 1082 | 8485 | -3030 | -2305 | 823 |
| 277.9 | 9549 | 668 | 9086 | 2464 | -9315 | -2526 |
| 279.8 | 11714 | 6350 | 6958 | -6647 | 9028 | -8625 |
| 280.9 | 13156 | 99 | 22020 | 1475 | -17020 | -1140 |
| 286.8 | 2031 | 67534 | 1 | -254 | 44 | -11710 |
| 299.1 | 19510 | 8196 | 72437 | 24366 | 37593 | 12645 |
| 300.9 | 2380 | 2452 | 18677 | 6767 | 6667 | 2416 |
| 304.1 | 6983 | 4992 | 18171 | -9525 | 11264 | -5904 |
| 306.6 | 805 | 655 | 447 | -541 | -600 | 726 |
| 308.9 | 32 | 104 | 222 | 152 | 84 | 58 |
| 312.5 | 2400 | 28869 | 312 | 3000 | 865 | 8324 |
| 314.1 | 10587 | 9183 | 36527 | 18315 | 19665 | 9860 |
| 325.7 | 2821 | 11893 | 2941 | 5914 | 2880 | 5793 |
| 328.7 | 31 | 10645 | 220 | 1532 | 83 | 579 |
| 332.0 | 367 | 7295 | 2954 | -4642 | -1042 | 1637 |
| 333.0 | 6317 | 1004 | 18296 | 4285 | 10751 | 2518 |
| 336.0 | 303 | 878 | 6136 | -2320 | -1364 | 516 |
| 337.5 | 22056 | 1214 | 196 | -488 | -2079 | 5175 |
| 348.8 | 3289 | 2574 | 1236 | -1784 | 2016 | -2910 |
| 351.8 | 15465 | 45 | 20574 | -968 | -17838 | 839 |
| 356.0 | 18 | 28126 | 65 | -1357 | 34 | -705 |
| 361.6 | 102 | 53924 | 14 | 876 | -38 | -2347 |
| 366.8 | 3779 | 7297 | 620 | 2127 | -1531 | -5251 |
| 370.4 | 975 | 703 | 9807 | -2625 | 3093 | -828 |
| 376.3 | 527 | 2490 | 2020 | -2243 | 1032 | -1146 |
| 377.9 | 4590 | 344 | 728 | -501 | 1828 | -1257 |
| 381.0 | 1835 | 2169 | 2568 | -2360 | -2170 | 1995 |
| 385.1 | 168 | 132 | 827 | -330 | -372 | 149 |
| 386.6 | 9 | 383 | 646 | -497 | -76 | 59 |
| 387.7 | 1178 | 519 | 482 | 500 | 754 | 782 |
| 401.4 | 97 | 229 | 64 | 121 | -79 | -149 |
| 404.0 | 192 | 2406 | 445 | -1034 | 292 | -680 |
| 411.6 | 2 | 5 | 1 | 3 | -2 | -3 |
| 412.6 | 4 | 12 | 2 | -4 | -3 | 7 |
| 429.2 | 4 | 154 | 0 | -4 | 1 | -24 |
| 438.6 | 1030 | 779 | 143 | 334 | 384 | 896 |
| 443.5 | 82 | 1346 | 273 | -606 | 150 | -333 |
| 445.7 | 3244 | 742 | 4 | -54 | 113 | -1552 |
| 447.4 | 230 | 2001 | 549 | 1048 | 355 | 678 |
| 448.3 | 2520 | 383 | 1070 | 640 | -1642 | -982 |
| 449.5 | 616 | 27 | 804 | 148 | -703 | -129 |
| 452.1 | 3546 | 82 | 524 | 207 | 1363 | 540 |
| 481.6 | 13275 | 132135 | 28030 | -60858 | 19290 | -41882 |
| 486.1 | 13711 | 65568 | 78185 | 71599 | 32741 | 29983 |
| 490.6 | 37390 | 5359 | 4759 | -5050 | -13339 | 14155 |
| 500.1 | 2904 | 50022 | 14497 | -26929 | -6489 | 12053 |
| 502.5 | 78536 | 4539 | 35315 | -12661 | 52664 | -18881 |
| 506.0 | 18 | 626 | 105521 | 8128 | -1365 | -105 |
| 522.5 | 446236 | 4258 | 252001 | 32758 | -335339 | -43591 |
| 524.9 | 111765 | 86909 | 244707 | -145833 | 165377 | -98556 |
| 530.2 | 39012 | 465519 | 40709 | 137662 | 39851 | 134761 |
| 531.7 | 47139 | 407 | 44781 | -4271 | 45945 | -4382 |
| 537.0 | 15831 | 18431 | 887 | 4043 | 3747 | 17081 |
| 541.0 | 13980 | 70885 | 20921 | 38509 | 17102 | 31479 |
| 549.5 | 23383 | 54467 | 29201 | -39881 | 26131 | -35687 |
| 553.1 | 1149 | 1939 | 546 | 1029 | 792 | 1492 |
| 554.2 | 5210 | 5124 | 12136 | -7886 | 7952 | -5167 |
| 557.1 | 65861 | 1599 | 27282 | -6606 | -42389 | 10264 |
| 560.5 | 448 | 43 | 5841 | -503 | -1618 | 139 |
| 572.1 | 256 | 99 | 990 | 313 | -503 | -159 |
| 580.0 | 4220 | 15992 | 6764 | 10400 | -5343 | -8215 |
| 783.3 | 76 | 4076 | 7625 | 5574 | 762 | 557 |
| 802.2 | 1055 | 4799 | 3214 | -3927 | 1841 | -2250 |
| 831.7 | 175 | 275 | 235 | -254 | 203 | -219 |
| 853.2 | 42 | 1553 | 0 | 21 | -4 | -256 |
| 862.7 | 304 | 179 | 755 | -368 | 479 | -234 |
| 871.3 | 456 | 1109 | 243 | -520 | 333 | -711 |
| 896.2 | 874 | 21 | 26 | -23 | -150 | 135 |
| 908.1 | 176 | 32 | 69 | 47 | -110 | -75 |
| ε∞ | 6.225 | 6.582 | 6.456 | -0.004 | 0.145 | -0.001 |

Each line is a damped oscillator, which adds S/(ω₀² − ω² − iγω) to ε∞. A harmonic calculation gives no γ, so for drawing and tabulating the curves it is set to 3 cm⁻¹ plus 2% of ω₀, which is a setting and not a result. The peaks' heights rest on that, and their areas don't. With the complex index N = √ε, the reflectivity at normal incidence is |(N − 1)/(N + 1)|² and the absorption coefficient is 4πω Im N, with ω in cm⁻¹. Where a line is strong enough for its longitudinal frequency to lie well above it compared with the damping, the real part of the permittivity along its polarisation is negative over much of the range between the two, so light of that polarisation is strongly reflected there (a reststrahlen band), with a peak reflectivity that depends on the assumed damping. The permittivity has off-diagonal entries, which mix the polarisations, so these curves from its diagonal are approximate.

| cm⁻¹ | ε xx (real, imaginary) | ε yy (real, imaginary) | ε zz (real, imaginary) | Reflectivity along x, y, z (%) | Mean absorption (cm⁻¹) |
| --- | --- | --- | --- | --- | --- |
| 10 | 152.60, 0.52 | 193.19, 0.85 | 165.30, 0.63 | 72.3 75.0 73.2 | 3.18 |
| 20 | 155.55, 1.09 | 198.35, 1.80 | 168.96, 1.32 | 72.5 75.2 73.5 | 13.3 |
| 30 | 160.76, 1.76 | 207.70, 3.00 | 175.51, 2.16 | 72.9 75.7 73.9 | 32.1 |
| 40 | 168.81, 2.63 | 222.63, 4.69 | 185.76, 3.29 | 73.5 76.5 74.5 | 63.5 |
| 50 | 180.69, 3.86 | 245.96, 7.36 | 201.28, 4.97 | 74.2 77.5 75.4 | 116 |
| 60 | 198.31, 5.79 | 283.57, 12.23 | 225.15, 7.78 | 75.2 78.8 76.6 | 208 |
| 70 | 225.63, 9.26 | 350.13, 23.18 | 264.33, 13.38 | 76.6 80.8 78.2 | 393 |
| 80 | 272.90, 17.44 | 494.78, 59.63 | 338.93, 28.61 | 78.5 83.6 80.5 | 885 |
| 90 | 382.54, 61.47 | 1006.85, 432.16 | 544.00, 130.80 | 81.6 88.8 84.5 | 4153 |
| 100 | 312.93, 358.33 | -237.41, 603.51 | 288.88, 782.83 | 84.6 91.5 89.3 | 19513 |
| 110 | 535.55, 207.87 | -167.29, 1074.61 | 124.84, 507.33 | 84.9 92.4 87.1 | 20071 |
| 120 | -460.32, 1090.87 | -392.87, 147.81 | -335.30, 467.05 | 93.8 96.6 92.7 | 35268 |
| 130 | -172.78, 521.50 | -219.95, 88.41 | -88.52, 382.15 | 90.5 95.2 88.2 | 27022 |
| 140 | -331.57, 166.71 | -126.32, 29.16 | -302.60, 155.16 | 95.3 96.1 95.0 | 28139 |
| 150 | -176.31, 99.95 | -57.88, 41.75 | -136.15, 82.76 | 93.1 86.6 91.9 | 21337 |
| 160 | -115.35, 95.44 | -34.35, 76.17 | -68.59, 69.57 | 89.6 79.0 85.6 | 18973 |
| 170 | -71.14, 69.92 | -56.04, 143.59 | -105.41, 75.57 | 86.0 83.4 89.9 | 21603 |
| 180 | -90.56, 91.26 | -65.36, 56.76 | -72.34, 45.90 | 87.4 86.2 88.8 | 21165 |
| 190 | -59.59, 31.59 | -48.85, 36.36 | -35.78, 25.47 | 89.1 85.3 83.5 | 17263 |
| 200 | 31.34, 87.69 | 18.87, 127.14 | 46.91, 97.07 | 71.3 76.6 72.2 | 15483 |
| 210 | -169.05, 87.14 | -115.36, 44.49 | -148.19, 71.39 | 93.4 93.7 93.3 | 32404 |
| 220 | -97.74, 20.26 | -64.53, 25.82 | -81.22, 19.32 | 96.0 91.4 95.1 | 25066 |
| 230 | -66.59, 15.03 | -56.39, 21.42 | -58.69, 23.41 | 94.8 91.3 91.1 | 22791 |
| 240 | -59.19, 11.06 | -47.44, 19.14 | -50.48, 11.70 | 95.4 90.1 94.0 | 22016 |
| 250 | -42.10, 9.59 | -44.22, 11.37 | -41.73, 12.64 | 93.6 93.0 91.7 | 20698 |
| 260 | -42.25, 14.05 | -34.91, 10.16 | -29.64, 13.20 | 91.0 91.3 86.8 | 19743 |
| 270 | -35.08, 8.85 | -25.59, 6.72 | -24.55, 12.25 | 92.3 90.8 84.4 | 18286 |
| 280 | -32.13, 16.74 | -13.55, 13.60 | -21.89, 19.93 | 85.7 71.5 77.3 | 17555 |
| 290 | -29.19, 6.54 | -32.32, 21.12 | -14.27, 11.86 | 92.5 83.6 74.0 | 18758 |
| 300 | -25.43, 12.07 | -22.18, 10.87 | -21.54, 39.80 | 85.2 83.9 74.1 | 19850 |
| 310 | -23.64, 6.97 | -15.74, 14.00 | -28.31, 17.01 | 89.5 74.2 83.4 | 19141 |
| 320 | -21.16, 4.63 | -19.47, 8.88 | -28.99, 9.54 | 91.5 83.9 89.5 | 19573 |
| 330 | -15.27, 5.99 | -17.85, 10.52 | -19.86, 9.54 | 84.1 80.1 83.4 | 17899 |
| 340 | -18.53, 8.22 | -13.85, 5.22 | -21.21, 6.18 | 83.9 84.0 89.1 | 18291 |
| 350 | -15.36, 7.02 | -5.71, 8.25 | -15.91, 7.83 | 82.2 57.9 81.5 | 16014 |
| 360 | -14.87, 3.18 | -11.03, 20.40 | -15.91, 3.74 | 90.4 66.1 89.8 | 18140 |
| 370 | -11.91, 2.86 | -18.94, 7.83 | -12.49, 4.66 | 88.3 84.8 83.4 | 17838 |
| 380 | -10.30, 2.88 | -13.52, 3.76 | -11.32, 3.12 | 85.9 87.4 86.6 | 16468 |
| 390 | -8.38, 1.59 | -9.81, 2.14 | -9.06, 1.82 | 89.1 88.4 88.9 | 14837 |
| 400 | -5.93, 1.15 | -6.46, 1.85 | -6.29, 1.31 | 87.5 82.9 86.9 | 12627 |
| 410 | -3.76, 1.06 | -4.23, 1.57 | -3.94, 1.19 | 80.2 76.0 79.3 | 10400 |
| 420 | -1.59, 1.11 | -1.50, 1.41 | -1.58, 1.19 | 55.7 48.5 54.0 | 7026 |
| 430 | 0.71, 1.35 | 1.25, 1.63 | 0.84, 1.34 | 8.9 8.6 8.0 | 3388 |
| 440 | 3.10, 2.14 | 4.12, 2.32 | 3.46, 1.74 | 12.5 15.3 12.0 | 2918 |
| 450 | 4.47, 3.20 | 6.75, 2.97 | 6.05, 2.48 | 18.5 22.4 20.1 | 3336 |
| 460 | 7.06, 2.66 | 11.43, 3.89 | 9.71, 2.98 | 22.5 31.2 27.8 | 2952 |
| 470 | 11.56, 3.72 | 18.77, 8.39 | 15.31, 5.29 | 31.2 41.7 36.8 | 4238 |
| 480 | 16.85, 8.34 | 20.03, 29.01 | 21.18, 14.98 | 40.2 55.0 47.0 | 10637 |
| 490 | 17.62, 14.96 | -0.79, 21.60 | 12.78, 19.11 | 45.5 55.6 47.9 | 14907 |
| 500 | 21.08, 20.83 | 5.02, 17.48 | 21.36, 24.95 | 50.5 47.6 52.9 | 14724 |
| 510 | 25.66, 24.89 | 13.19, 14.37 | 14.45, 31.23 | 53.7 43.4 56.4 | 15344 |
| 520 | 27.49, 72.65 | 29.95, 32.45 | 20.98, 62.88 | 68.9 57.5 67.2 | 27084 |
| 530 | -39.93, 53.34 | -5.98, 78.58 | -40.20, 52.86 | 80.5 73.7 80.6 | 46868 |
| 540 | -34.70, 21.87 | -38.06, 37.82 | -35.03, 20.89 | 84.4 81.5 85.0 | 43162 |
| 550 | -24.88, 15.49 | -34.66, 20.20 | -26.70, 14.54 | 82.1 85.1 84.1 | 38388 |
| 560 | -26.74, 12.56 | -28.74, 8.48 | -25.76, 9.79 | 85.6 90.4 87.5 | 37264 |
| 570 | -22.22, 5.01 | -21.58, 4.68 | -21.06, 4.52 | 91.5 91.7 91.7 | 33499 |
| 580 | -17.91, 3.11 | -18.06, 4.35 | -17.37, 3.20 | 92.6 90.1 92.1 | 30886 |
| 590 | -15.06, 1.89 | -15.89, 2.34 | -14.84, 1.88 | 94.2 93.4 94.1 | 29029 |
| 600 | -12.75, 1.30 | -13.35, 1.47 | -12.58, 1.28 | 94.9 94.6 94.9 | 27110 |
| 610 | -10.99, 0.98 | -11.43, 1.08 | -10.85, 0.96 | 95.2 95.0 95.2 | 25549 |
| 620 | -9.58, 0.78 | -9.92, 0.84 | -9.46, 0.77 | 95.4 95.2 95.4 | 24225 |
| 630 | -8.42, 0.64 | -8.68, 0.68 | -8.31, 0.63 | 95.5 95.3 95.4 | 23058 |
| 640 | -7.45, 0.53 | -7.64, 0.57 | -7.34, 0.53 | 95.5 95.3 95.4 | 22001 |
| 650 | -6.61, 0.45 | -6.75, 0.49 | -6.49, 0.45 | 95.5 95.3 95.4 | 21022 |
| 660 | -5.87, 0.39 | -5.97, 0.42 | -5.75, 0.40 | 95.4 95.2 95.2 | 20098 |
| 670 | -5.22, 0.34 | -5.28, 0.37 | -5.10, 0.35 | 95.3 95.0 95.1 | 19213 |
| 680 | -4.64, 0.31 | -4.67, 0.33 | -4.51, 0.31 | 95.1 94.8 94.8 | 18352 |
| 690 | -4.12, 0.27 | -4.11, 0.29 | -3.98, 0.28 | 94.9 94.5 94.5 | 17505 |
| 700 | -3.65, 0.25 | -3.61, 0.26 | -3.49, 0.25 | 94.6 94.2 94.1 | 16661 |
| 710 | -3.21, 0.22 | -3.15, 0.24 | -3.05, 0.23 | 94.3 93.7 93.6 | 15810 |
| 720 | -2.81, 0.20 | -2.72, 0.22 | -2.63, 0.22 | 93.9 93.0 92.9 | 14942 |
| 730 | -2.45, 0.19 | -2.33, 0.21 | -2.25, 0.21 | 93.4 92.2 91.9 | 14044 |
| 740 | -2.11, 0.17 | -1.96, 0.20 | -1.88, 0.20 | 92.7 90.9 90.4 | 13098 |
| 750 | -1.79, 0.16 | -1.60, 0.20 | -1.53, 0.20 | 91.8 88.8 87.9 | 12078 |
| 760 | -1.49, 0.15 | -1.26, 0.21 | -1.17, 0.23 | 90.7 85.0 82.5 | 10941 |
| 770 | -1.21, 0.14 | -0.92, 0.26 | -0.82, 0.33 | 89.0 75.7 68.3 | 9645 |
| 780 | -0.95, 0.14 | -0.66, 0.43 | -0.62, 0.63 | 86.2 55.9 44.5 | 8802 |
| 790 | -0.70, 0.15 | -0.59, 0.43 | -0.76, 0.54 | 81.3 53.0 53.2 | 8502 |
| 800 | -0.49, 0.18 | -0.42, 0.49 | -0.56, 0.44 | 71.5 42.0 51.2 | 7472 |
| 810 | -0.32, 0.15 | -0.37, 0.33 | -0.42, 0.29 | 68.1 49.7 56.2 | 6524 |
| 820 | -0.10, 0.12 | -0.11, 0.20 | -0.16, 0.18 | 55.7 42.6 50.2 | 4202 |
| 830 | 0.10, 0.11 | 0.14, 0.17 | 0.08, 0.15 | 24.3 17.5 24.2 | 2006 |
| 840 | 0.28, 0.10 | 0.37, 0.17 | 0.29, 0.13 | 9.3 6.0 8.7 | 1222 |
| 850 | 0.46, 0.10 | 0.56, 0.20 | 0.50, 0.12 | 3.7 2.4 3.1 | 1051 |
| 860 | 0.63, 0.11 | 0.69, 0.19 | 0.68, 0.14 | 1.4 1.2 1.1 | 978 |
| 870 | 0.77, 0.12 | 0.83, 0.18 | 0.81, 0.13 | 0.5 0.4 0.4 | 856 |
| 880 | 0.92, 0.10 | 0.97, 0.13 | 0.97, 0.10 | 0.1 0.1 0.1 | 628 |
| 890 | 1.07, 0.11 | 1.14, 0.10 | 1.13, 0.08 | 0.1 0.2 0.1 | 519 |
| 900 | 1.17, 0.11 | 1.30, 0.08 | 1.28, 0.08 | 0.2 0.5 0.4 | 466 |
| 910 | 1.29, 0.09 | 1.45, 0.08 | 1.42, 0.07 | 0.5 0.9 0.8 | 383 |
| 920 | 1.42, 0.07 | 1.59, 0.07 | 1.55, 0.07 | 0.8 1.3 1.2 | 320 |
| 930 | 1.55, 0.06 | 1.72, 0.06 | 1.68, 0.06 | 1.2 1.8 1.7 | 283 |
| 940 | 1.67, 0.06 | 1.84, 0.06 | 1.80, 0.06 | 1.6 2.3 2.1 | 257 |
| 950 | 1.79, 0.05 | 1.96, 0.06 | 1.92, 0.05 | 2.1 2.8 2.6 | 237 |
| 960 | 1.90, 0.05 | 2.08, 0.05 | 2.03, 0.05 | 2.5 3.3 3.1 | 220 |
| 970 | 2.00, 0.05 | 2.19, 0.05 | 2.14, 0.05 | 2.9 3.7 3.5 | 206 |
| 980 | 2.10, 0.05 | 2.29, 0.05 | 2.24, 0.05 | 3.4 4.2 4.0 | 194 |
| 990 | 2.20, 0.04 | 2.39, 0.05 | 2.34, 0.04 | 3.8 4.6 4.4 | 184 |
| 1000 | 2.29, 0.04 | 2.49, 0.04 | 2.43, 0.04 | 4.2 5.0 4.8 | 174 |
| 1010 | 2.38, 0.04 | 2.58, 0.04 | 2.52, 0.04 | 4.5 5.4 5.2 | 165 |
| 1020 | 2.46, 0.04 | 2.67, 0.04 | 2.61, 0.04 | 4.9 5.8 5.6 | 157 |
| 1030 | 2.55, 0.04 | 2.76, 0.04 | 2.70, 0.04 | 5.3 6.2 5.9 | 150 |
| 1040 | 2.63, 0.04 | 2.84, 0.04 | 2.78, 0.04 | 5.6 6.5 6.3 | 144 |
| 1050 | 2.70, 0.03 | 2.93, 0.04 | 2.86, 0.04 | 5.9 6.9 6.6 | 138 |

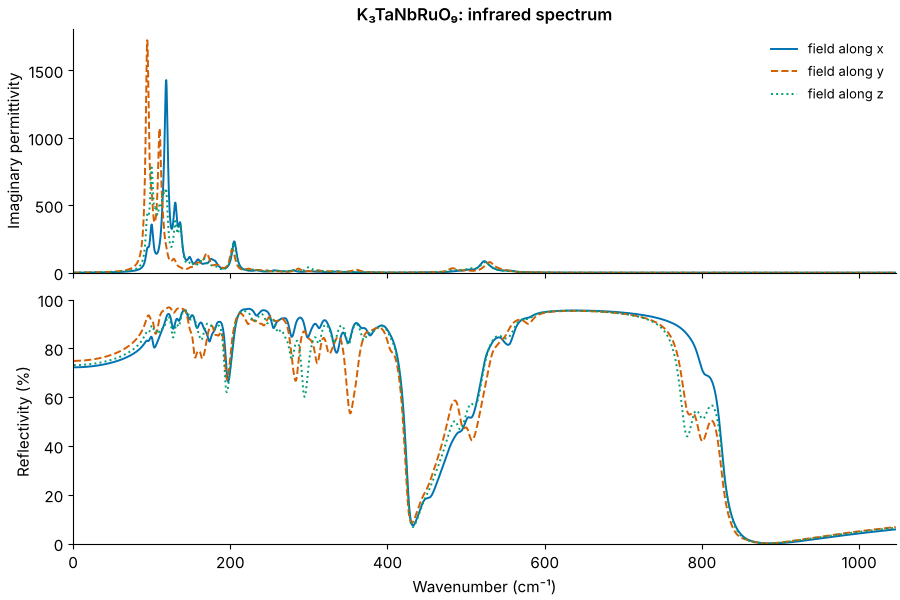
The imaginary permittivity (top) and the reflectivity at normal incidence (bottom) of ordering F1-11 (P1), for light polarised along each Cartesian axis. Each line has an assumed width of 3 cm⁻¹ plus 2% of its frequency.

Without damping, the widest bands of negative permittivity are 557–783 cm⁻¹ along x; 580–780 cm⁻¹ along y; 580–777 cm⁻¹ along z.

#### Error bars

The whole strength is 39123 ± 135 km/mol per formula unit. Worked out again, it changes by 134.8 with the field's response from the other k-mesh.

The error bars are numerical, and rounded up. They leave out the functional's own error, which is usually the larger, and all effects of temperature.

### The polymorph's average

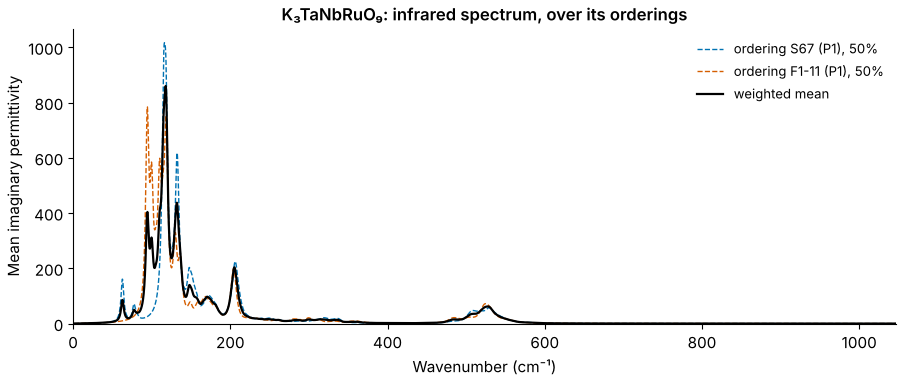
The infrared spectrum of each ordering that was calculated, with the share of the polymorph that it stands for at 300 K, and their mean, weighted by those shares alone. Real disorder would also widen the lines.

### Limits

Widths are assumed. Overtones, combinations, free carriers and the shifts that a powder's grains cause are left out.

## The vibrations under pressure: polymorph F1 of K3TaNbRuO9

### Ordering S67 (P1)

It stands for 50% of the polymorph at 300 K. Its modes are its own, so what follows isn't averaged with other orderings.

The modes are from r²SCAN+rVV10 with a Hubbard U of 3.45 eV on Ru, in our DFT code. The log of the vibrations tells of the spins and the U.

Pressure shortens bonds and usually raises their frequencies, and a mode that falls instead may point to a coming distortion. The elastic constants and the atoms' shifts under strain, from strained cells, gave the cell and the atoms for a small pressure of each sign. Each of those cells then had its force constants calculated as the relaxed one had, by displacements of 0.015 Å in r²SCAN+rVV10 with a Hubbard U of 3.45 eV on Ru, in our DFT code.

### The squeezed cell

Its vectors, as rows in Å, are:

```
 8.7926   0.0000   0.0011
-1.7583   8.6147  -0.0096
-3.5192  -4.2965   9.6334
```

It returned this stress in GPa, positive in tension:

```
-2.4718   0.0000   0.0019
 0.0000  -2.4749  -0.0021
 0.0019  -0.0021  -2.4750
```

So its pressure is +2.4702 GPa from the relaxed cell's 0.0037, at a volume -1.20% from it. The largest force left on an atom is 8.9 meV/Å. Its displaced cells returned these forces in eV/Å, with the shifts in Å:

```
at rest
O1 -0.00099 0.00028 -0.00116
O2 -0.00402 -0.00057 0.00036
O3 0.00062 -0.00077 0.00160
O4 0.00138 0.00381 0.00266
O5 0.00335 0.00051 -0.00139
O6 -0.00082 0.00013 0.00052
O7 -0.00026 0.00292 0.00172
O8 0.00089 0.00021 -0.00174
O9 0.00114 -0.00034 0.00189
O10 0.00079 0.00280 0.00140
O11 -0.00277 -0.00114 0.00098
O12 0.00385 -0.00369 0.00622
O13 0.00172 -0.00074 -0.00045
O14 -0.00025 0.00093 -0.00143
O15 -0.00029 0.00069 -0.00027
O16 -0.00009 0.00695 0.00163
O17 -0.00068 0.00008 0.00014
O18 -0.00099 0.00218 -0.00323
O19 0.00011 0.00082 0.00074
O20 0.00128 -0.00011 -0.00203
O21 -0.00036 -0.00052 -0.00051
O22 -0.00090 0.00200 0.00152
O23 0.00122 0.00022 -0.00239
O24 0.00414 -0.00329 0.00722
O25 -0.00203 0.00354 0.00062
O26 0.00163 -0.00002 0.00141
O27 0.00017 0.00056 0.00056
O28 -0.00032 0.00075 0.00201
O29 0.00308 -0.00076 -0.00203
O30 0.00283 -0.00302 0.00246
O31 0.00134 0.00681 0.00307
O32 -0.00086 -0.00010 0.00008
O33 -0.00107 0.00045 -0.00113
O34 -0.00036 0.00189 -0.00007
O35 -0.00072 -0.00147 0.00100
O36 -0.00225 0.00037 -0.00299
K1 -0.00003 -0.00011 -0.00069
K2 -0.00086 -0.00086 -0.00068
K3 -0.00052 0.00026 -0.00047
K4 -0.00019 -0.00013 -0.00041
K5 -0.00026 0.00075 -0.00086
K6 0.00007 -0.00020 -0.00123
K7 -0.00012 0.00009 0.00095
K8 -0.00099 0.00152 -0.00146
K9 0.00007 0.00002 -0.00008
K10 -0.00012 -0.00093 0.00089
K11 -0.00022 -0.00041 -0.00073
K12 0.00048 -0.00016 0.00091
Nb1 -0.00071 -0.00368 0.00272
Nb2 0.00036 -0.00274 -0.00159
Nb3 0.00029 -0.00403 -0.00757
Nb4 -0.00312 0.00074 -0.00366
Ru1 0.00172 -0.00107 -0.00019
Ru2 -0.00263 -0.00077 -0.00469
Ru3 -0.00270 -0.00023 -0.00250
Ru4 -0.00168 -0.00344 -0.00259
Ta1 0.00075 -0.00552 0.00230
Ta2 -0.00362 -0.00035 -0.00124
Ta3 -0.00037 0.00016 0.00050
Ta4 0.00487 -0.00126 0.00340

O1 moved by 0.01500 0.00000 0.00000
O1 -0.09803 0.00197 -0.00137
O2 -0.00109 -0.00009 0.00007
O3 0.00054 -0.01365 0.00678
O4 0.00268 0.00109 0.00069
O5 0.01885 0.02037 -0.00312
O6 0.00249 -0.00062 0.00233
O7 0.00249 0.00356 0.00123
O8 0.00324 0.00038 -0.00203
O9 0.00202 -0.00095 0.00370
O10 0.00186 0.00231 0.00167
O11 -0.00300 -0.00142 0.00097
O12 0.00397 0.00041 0.01921
O13 0.00180 -0.00112 -0.00165
O14 0.01305 -0.01150 -0.01678
O15 -0.00025 0.00155 -0.00173
O16 -0.00009 0.00638 0.00289
O17 -0.00170 -0.00020 0.00037
O18 -0.00129 0.00289 -0.00538
O19 0.00267 0.00698 0.00242
O20 0.00041 -0.00042 -0.00176
O21 0.00312 -0.00110 0.00119
O22 -0.00128 0.00172 0.00248
O23 0.01642 0.02074 -0.00408
O24 0.00398 -0.01488 0.01208
O25 0.00102 0.00147 0.00032
O26 0.01693 -0.01355 -0.01558
O27 -0.00006 0.00120 -0.00160
O28 0.00270 0.00135 0.00132
O29 0.00288 -0.00105 -0.00220
O30 0.00300 -0.00243 0.00144
O31 0.00202 0.00929 0.00542
O32 0.00234 -0.00002 -0.00052
O33 -0.00050 0.00453 0.01149
O34 0.00094 -0.00047 -0.00194
O35 0.00226 -0.00092 0.00053
O36 -0.00131 -0.00035 -0.00108
K1 0.00008 0.00028 -0.00055
K2 -0.00128 -0.00132 -0.00119
K3 0.00218 0.00023 -0.00055
K4 0.00279 -0.00026 -0.00021
K5 -0.00051 0.00077 -0.00088
K6 0.00055 -0.00013 -0.00076
K7 0.00277 -0.00007 0.00109
K8 0.00156 0.00154 -0.00141
K9 -0.00044 -0.00055 -0.00069
K10 0.00009 -0.00041 0.00094
K11 0.00030 -0.00027 -0.00024
K12 0.00028 -0.00011 0.00092
Nb1 -0.01433 -0.00956 0.00593
Nb2 -0.01331 -0.00334 0.00388
Nb3 -0.00296 -0.00369 -0.01463
Nb4 -0.00164 0.00178 -0.00054
Ru1 0.00327 0.00003 0.00260
Ru2 -0.00294 0.00206 -0.00915
Ru3 -0.01481 -0.00438 0.00027
Ru4 -0.00451 -0.00293 -0.00812
Ta1 -0.00189 -0.00179 -0.00312
Ta2 0.02126 -0.00204 -0.00255
Ta3 0.02592 0.00311 0.00239
Ta4 -0.00753 -0.00239 0.00876

O1 moved by -0.01500 0.00000 0.00000
O1 0.09598 -0.00144 -0.00098
O2 -0.00700 -0.00103 0.00068
O3 0.00059 0.01211 -0.00362
O4 0.00010 0.00647 0.00460
O5 -0.01229 -0.01974 0.00035
O6 -0.00413 0.00086 -0.00130
O7 -0.00298 0.00229 0.00224
O8 -0.00139 0.00007 -0.00148
O9 0.00027 0.00027 0.00010
O10 -0.00028 0.00388 0.00140
O11 -0.00251 -0.00086 0.00098
O12 0.00361 -0.00774 -0.00684
O13 0.00165 -0.00036 0.00075
O14 -0.01363 0.01364 0.01418
O15 -0.00035 -0.00016 0.00116
O16 -0.00010 0.00746 0.00036
O17 0.00030 0.00037 -0.00006
O18 -0.00069 0.00146 -0.00106
O19 -0.00246 -0.00536 -0.00095
O20 0.00221 0.00021 -0.00233
O21 -0.00385 0.00008 -0.00220
O22 -0.00051 0.00235 0.00059
O23 -0.01389 -0.01995 -0.00068
O24 0.00442 0.00828 0.00242
O25 -0.00510 0.00508 0.00068
O26 -0.01354 0.01322 0.01810
O27 0.00040 -0.00008 0.00270
O28 -0.00337 0.00016 0.00268
O29 0.00327 -0.00047 -0.00185
O30 0.00268 -0.00362 0.00350
O31 0.00066 0.00433 0.00072
O32 -0.00416 -0.00023 0.00072
O33 -0.00153 -0.00365 -0.01369
O34 -0.00166 0.00429 0.00183
O35 -0.00367 -0.00202 0.00142
O36 -0.00320 0.00108 -0.00493
K1 -0.00012 -0.00050 -0.00084
K2 -0.00047 -0.00039 -0.00018
K3 -0.00324 0.00025 -0.00033
K4 -0.00249 -0.00010 -0.00041
K5 -0.00001 0.00073 -0.00084
K6 -0.00042 -0.00028 -0.00168
K7 -0.00371 0.00035 0.00059
K8 -0.00353 0.00152 -0.00157
K9 0.00059 0.00059 0.00052
K10 -0.00036 -0.00146 0.00085
K11 -0.00073 -0.00055 -0.00122
K12 0.00070 -0.00021 0.00089
Nb1 0.01284 0.00213 -0.00043
Nb2 0.01397 -0.00211 -0.00694
Nb3 0.00359 -0.00438 -0.00050
Nb4 -0.00463 -0.00032 -0.00678
Ru1 0.00019 -0.00213 -0.00298
Ru2 -0.00236 -0.00379 -0.00036
Ru3 0.00951 0.00397 -0.00535
Ru4 0.00111 -0.00397 0.00293
Ta1 0.00346 -0.00904 0.00785
Ta2 -0.02844 0.00006 -0.00046
Ta3 -0.02658 -0.00148 -0.00085
Ta4 0.01731 -0.00017 -0.00206

O1 moved by -0.00300 0.01470 -0.00002
O1 0.02017 -0.35417 -0.11554
O2 -0.00528 -0.00183 0.00253
O3 -0.02485 0.04592 -0.03384
O4 -0.00089 0.01021 0.00709
O5 0.04760 0.02330 -0.01348
O6 -0.00148 0.00012 -0.00025
O7 -0.00062 -0.00787 -0.00280
O8 0.00364 0.00270 -0.00441
O9 0.00138 0.00040 0.00303
O10 -0.00119 0.07755 0.03118
O11 -0.00512 -0.00194 0.00346
O12 0.02089 -0.01065 0.04124
O13 0.00159 -0.00098 -0.00103
O14 -0.04211 0.00626 0.02678
O15 -0.00068 0.00272 -0.00352
O16 -0.00038 0.00510 0.00031
O17 -0.00110 0.00187 -0.00059
O18 -0.00035 0.00001 0.00087
O19 0.00435 0.01326 0.00307
O20 -0.00010 0.00271 -0.00226
O21 -0.00098 -0.00063 -0.00135
O22 -0.00137 0.00324 0.00129
O23 0.04661 0.02416 -0.01517
O24 -0.02372 0.04355 -0.03441
O25 -0.00326 0.08258 0.03185
O26 -0.03874 0.00668 0.02903
O27 0.00073 -0.00135 0.00446
O28 -0.00012 -0.01011 -0.00288
O29 0.00038 -0.00142 0.00035
O30 0.00220 -0.00107 -0.00060
O31 0.00302 0.01459 0.01078
O32 0.00347 0.00343 -0.00309
O33 0.01626 -0.00655 0.03327
O34 -0.00307 0.00846 0.00473
O35 -0.00200 -0.00267 0.00272
O36 -0.00050 0.00068 0.00079
K1 0.00092 -0.00517 0.00047
K2 -0.00212 -0.00231 -0.00194
K3 -0.00087 0.00655 0.00099
K4 -0.00090 0.00643 0.00144
K5 -0.00034 0.00130 -0.00073
K6 0.00041 -0.00106 -0.00459
K7 -0.00083 0.00634 0.00293
K8 -0.00136 0.00762 0.00024
K9 -0.00179 -0.00172 -0.00173
K10 0.00136 -0.00588 0.00189
K11 0.00001 -0.00135 -0.00340
K12 0.00039 0.00045 0.00113
Nb1 -0.02453 -0.01159 0.01677
Nb2 0.02155 0.00571 -0.01249
Nb3 -0.00765 0.00267 -0.02792
Nb4 -0.00074 -0.00322 -0.00651
Ru1 0.00264 -0.00422 -0.00249
Ru2 0.00938 -0.03211 0.01126
Ru3 -0.02332 -0.00526 0.01013
Ru4 -0.00843 0.00289 -0.01995
Ta1 0.01200 -0.04031 0.01678
Ta2 -0.00831 0.04669 0.01574
Ta3 -0.00918 0.03980 0.00671
Ta4 0.02735 0.00950 -0.00832

O1 moved by 0.00300 -0.01470 0.00002
O1 -0.02195 0.35471 0.11339
O2 -0.00277 0.00069 -0.00185
O3 0.02657 -0.04817 0.03780
O4 0.00367 -0.00260 -0.00177
O5 -0.04141 -0.02219 0.01094
O6 -0.00017 0.00019 0.00129
O7 0.00009 0.01376 0.00623
O8 -0.00194 -0.00234 0.00098
O9 0.00085 -0.00104 0.00064
O10 0.00282 -0.07304 -0.02881
O11 -0.00040 -0.00035 -0.00154
O12 -0.01318 0.00284 -0.02896
O13 0.00187 -0.00051 0.00013
O14 0.04119 -0.00469 -0.02943
O15 0.00008 -0.00137 0.00298
O16 0.00018 0.00898 0.00299
O17 -0.00016 -0.00172 0.00083
O18 -0.00163 0.00434 -0.00737
O19 -0.00414 -0.01163 -0.00160
O20 0.00257 -0.00289 -0.00174
O21 0.00026 -0.00046 0.00033
O22 -0.00043 0.00049 0.00166
O23 -0.04372 -0.02383 0.01019
O24 0.03148 -0.04943 0.04801
O25 -0.00084 -0.07424 -0.03015
O26 0.04246 -0.00643 -0.02645
O27 -0.00040 0.00247 -0.00331
O28 -0.00052 0.01159 0.00692
O29 0.00582 -0.00008 -0.00439
O30 0.00348 -0.00494 0.00552
O31 -0.00034 -0.00100 -0.00466
O32 -0.00513 -0.00357 0.00324
O33 -0.01843 0.00788 -0.03540
O34 0.00234 -0.00469 -0.00487
O35 0.00055 -0.00026 -0.00069
O36 -0.00394 0.00003 -0.00667
K1 -0.00101 0.00494 -0.00182
K2 0.00040 0.00058 0.00057
K3 -0.00026 -0.00617 -0.00169
K4 0.00079 -0.00676 -0.00219
K5 -0.00015 0.00021 -0.00101
K6 -0.00027 0.00068 0.00212
K7 0.00032 -0.00610 -0.00112
K8 -0.00054 -0.00446 -0.00340
K9 0.00191 0.00178 0.00157
K10 -0.00157 0.00403 -0.00012
K11 -0.00046 0.00051 0.00196
K12 0.00057 -0.00077 0.00069
Nb1 0.02316 0.00436 -0.01137
Nb2 -0.02086 -0.01128 0.00927
Nb3 0.00834 -0.01083 0.01300
Nb4 -0.00546 0.00466 -0.00086
Ru1 0.00073 0.00213 0.00217
Ru2 -0.01450 0.03081 -0.02023
Ru3 0.01793 0.00469 -0.01515
Ru4 0.00495 -0.00963 0.01461
Ta1 -0.01061 0.02904 -0.01255
Ta2 0.00153 -0.03483 -0.01174
Ta3 0.00786 -0.05211 -0.01229
Ta4 -0.01757 -0.01196 0.01517

O1 moved by -0.00475 -0.00580 0.01300
O1 0.02890 0.03807 -0.08508
O2 -0.00460 -0.00042 0.00148
O3 0.00984 -0.01910 0.00454
O4 0.00035 0.00614 0.00448
O5 -0.01091 -0.01402 -0.00439
O6 -0.00316 0.00132 -0.00254
O7 -0.00187 0.00247 0.00149
O8 0.00104 -0.00036 -0.00194
O9 0.00305 -0.00154 0.00548
O10 0.00092 -0.00045 0.00152
O11 -0.00459 -0.00127 0.00350
O12 0.01323 0.00465 0.02260
O13 0.00081 -0.00089 0.00258
O14 -0.01323 0.01289 0.00669
O15 -0.00048 -0.00056 0.00101
O16 0.00117 0.00696 0.00347
O17 -0.00174 -0.00080 0.00149
O18 -0.00080 0.00163 -0.00017
O19 -0.00164 -0.00508 -0.00132
O20 0.00013 -0.00123 -0.00018
O21 -0.00273 0.00053 -0.00336
O22 0.00015 0.00207 0.00250
O23 -0.01184 -0.01384 -0.00564
O24 0.01258 -0.02000 0.01037
O25 -0.00245 -0.00140 0.00218
O26 -0.01189 0.01230 0.00973
O27 0.00012 0.00021 0.00326
O28 -0.00201 0.00043 0.00170
O29 0.00157 -0.00085 0.00031
O30 0.00247 -0.00417 0.00372
O31 0.00223 0.01140 0.00738
O32 -0.00083 -0.00065 0.00024
O33 0.00816 0.00850 0.01477
O34 -0.00153 0.00423 0.00199
O35 -0.00115 -0.00135 0.00167
O36 -0.00012 -0.00110 0.00098
K1 -0.00003 0.00051 0.00014
K2 -0.00106 -0.00098 -0.00019
K3 -0.00147 -0.00087 0.00200
K4 -0.00090 -0.00128 0.00208
K5 -0.00027 0.00096 -0.00158
K6 0.00009 -0.00068 -0.00234
K7 -0.00060 -0.00094 0.00348
K8 -0.00186 0.00041 0.00088
K9 -0.00004 -0.00014 0.00021
K10 -0.00006 -0.00036 0.00173
K11 -0.00012 -0.00088 -0.00167
K12 0.00049 0.00009 0.00013
Nb1 0.00790 0.00146 0.00327
Nb2 0.00937 -0.00390 -0.00413
Nb3 -0.00425 -0.00396 -0.02038
Nb4 -0.00093 0.00096 -0.01022
Ru1 0.00344 -0.00085 -0.00576
Ru2 -0.00721 0.00324 -0.01008
Ru3 0.00556 0.00369 -0.00244
Ru4 -0.00578 -0.00279 -0.01263
Ta1 -0.00474 0.00004 -0.00592
Ta2 -0.01211 -0.00981 0.02092
Ta3 -0.00837 -0.00690 0.02640
Ta4 0.01382 -0.00178 -0.00042

O1 moved by 0.00475 0.00580 -0.01300
O1 -0.03088 -0.03754 0.08273
O2 -0.00346 -0.00071 -0.00076
O3 -0.00848 0.01737 -0.00140
O4 0.00242 0.00146 0.00083
O5 0.01753 0.01490 0.00150
O6 0.00151 -0.00105 0.00358
O7 0.00134 0.00338 0.00195
O8 0.00077 0.00079 -0.00154
O9 -0.00075 0.00086 -0.00168
O10 0.00066 0.00666 0.00155
O11 -0.00093 -0.00100 -0.00154
O12 -0.00546 -0.01185 -0.01012
O13 0.00265 -0.00059 -0.00348
O14 0.01269 -0.01082 -0.00955
O15 -0.00010 0.00195 -0.00154
O16 -0.00134 0.00689 -0.00024
O17 0.00034 0.00098 -0.00118
O18 -0.00119 0.00275 -0.00628
O19 0.00185 0.00670 0.00279
O20 0.00249 0.00099 -0.00391
O21 0.00200 -0.00158 0.00233
O22 -0.00197 0.00200 0.00059
O23 0.01432 0.01441 0.00099
O24 -0.00440 0.01357 0.00414
O25 -0.00162 0.00792 -0.00119
O26 0.01523 -0.01256 -0.00692
O27 0.00023 0.00089 -0.00214
O28 0.00137 0.00108 0.00233
O29 0.00457 -0.00067 -0.00438
O30 0.00319 -0.00188 0.00118
O31 0.00045 0.00222 -0.00125
O32 -0.00095 0.00042 -0.00006
O33 -0.01041 -0.00775 -0.01709
O34 0.00082 -0.00046 -0.00213
O35 -0.00028 -0.00158 0.00032
O36 -0.00439 0.00183 -0.00701
K1 -0.00001 -0.00073 -0.00152
K2 -0.00068 -0.00073 -0.00118
K3 0.00018 0.00109 -0.00229
K4 0.00052 0.00101 -0.00291
K5 -0.00025 0.00054 -0.00015
K6 0.00004 0.00027 -0.00011
K7 0.00036 0.00112 -0.00158
K8 0.00012 0.00293 -0.00447
K9 0.00019 0.00018 -0.00037
K10 -0.00020 -0.00150 0.00006
K11 -0.00031 0.00006 0.00020
K12 0.00049 -0.00041 0.00169
Nb1 -0.00935 -0.00884 0.00215
Nb2 -0.00867 -0.00156 0.00095
Nb3 0.00481 -0.00409 0.00523
Nb4 -0.00533 0.00056 0.00294
Ru1 0.00002 -0.00131 0.00535
Ru2 0.00197 -0.00500 0.00059
Ru3 -0.01089 -0.00414 -0.00257
Ru4 0.00244 -0.00414 0.00746
Ta1 0.00623 -0.01083 0.01062
Ta2 0.00489 0.00785 -0.02388
Ta3 0.00767 0.00849 -0.02485
Ta4 -0.00406 -0.00078 0.00723

O2 moved by 0.01500 0.00000 0.00000
O1 0.00199 -0.00044 -0.00107
O2 -0.32906 -0.04780 0.10256
O3 0.00245 -0.00042 0.00458
O4 0.00353 0.00354 0.00311
O5 0.01014 -0.00028 -0.00597
O6 -0.00301 0.00086 -0.00384
O7 0.01295 -0.03828 -0.02589
O8 0.00939 0.00341 -0.01039
O9 -0.00997 0.01513 -0.03311
O10 0.00065 -0.00108 -0.00171
O11 0.06607 0.01161 -0.02677
O12 0.05418 -0.01996 0.04304
O13 0.00351 0.00276 0.00253
O14 0.07723 0.01493 -0.03209
O15 0.00034 0.00109 -0.00173
O16 0.01388 0.05513 0.01316
O17 0.00004 -0.00032 0.00046
O18 0.05082 -0.01647 0.03807
O19 -0.00072 -0.00239 -0.00214
O20 0.01263 0.00753 -0.00368
O21 -0.00991 0.01496 -0.03594
O22 -0.00193 -0.00127 -0.00072
O23 -0.00086 -0.00073 -0.00091
O24 0.00378 -0.00152 0.00285
O25 0.00067 0.00685 0.00350
O26 0.00107 -0.00041 0.00189
O27 0.00226 0.00083 0.00397
O28 -0.00039 -0.00194 -0.00104
O29 -0.00817 -0.00276 0.00337
O30 0.00281 -0.00318 0.00340
O31 0.01301 -0.03284 -0.02322
O32 -0.01210 -0.00219 0.00530
O33 -0.00302 0.00091 -0.00500
O34 0.01462 0.05190 0.01222
O35 0.00577 -0.00221 -0.00338
O36 -0.00251 0.00037 -0.00213
K1 0.00082 0.00006 -0.00062
K2 -0.00196 -0.00068 0.00205
K3 -0.00575 0.00052 -0.00158
K4 0.00645 0.00099 -0.00161
K5 -0.00173 -0.00097 0.00063
K6 -0.00506 -0.00011 -0.00233
K7 -0.00106 0.00023 0.00422
K8 -0.00025 0.00150 -0.00153
K9 0.00689 0.00010 -0.00186
K10 -0.00154 -0.00300 0.00272
K11 0.00586 0.00063 -0.00255
K12 0.00662 0.00094 -0.00137
Nb1 0.00680 -0.00908 0.02436
Nb2 -0.00387 -0.00252 0.00238
Nb3 0.03258 -0.00119 -0.00748
Nb4 -0.00313 -0.02459 -0.01929
Ru1 -0.03150 0.00441 -0.01612
Ru2 0.00522 -0.00509 0.01413
Ru3 0.00202 0.02172 0.00805
Ru4 0.00355 0.01810 0.00686
Ta1 0.00133 -0.02961 -0.01256
Ta2 -0.03958 0.00515 -0.01659
Ta3 -0.00476 0.00159 0.00503
Ta4 0.03991 0.00559 -0.00824

O2 moved by -0.01500 0.00000 0.00000
O1 -0.00392 0.00091 -0.00131
O2 0.32044 0.04668 -0.10162
O3 -0.00118 -0.00110 -0.00138
O4 -0.00079 0.00418 0.00226
O5 -0.00342 0.00128 0.00318
O6 0.00135 -0.00058 0.00491
O7 -0.01364 0.04361 0.02911
O8 -0.00764 -0.00300 0.00692
O9 0.01268 -0.01575 0.03676
O10 0.00094 0.00672 0.00448
O11 -0.07254 -0.01407 0.02909
O12 -0.04728 0.01295 -0.03142
O13 -0.00010 -0.00433 -0.00346
O14 -0.07648 -0.01286 0.02879
O15 -0.00087 0.00025 0.00129
O16 -0.01382 -0.04178 -0.01016
O17 -0.00167 0.00044 -0.00008
O18 -0.05198 0.02046 -0.04367
O19 0.00094 0.00399 0.00363
O20 -0.01005 -0.00774 -0.00039
O21 0.00874 -0.01605 0.03503
O22 0.00012 0.00528 0.00374
O23 0.00346 0.00119 -0.00391
O24 0.00447 -0.00502 0.01148
O25 -0.00468 0.00031 -0.00223
O26 0.00219 0.00036 0.00092
O27 -0.00195 0.00026 -0.00285
O28 -0.00026 0.00343 0.00509
O29 0.01429 0.00124 -0.00744
O30 0.00281 -0.00287 0.00153
O31 -0.01012 0.04692 0.02953
O32 0.01037 0.00198 -0.00510
O33 0.00089 -0.00002 0.00272
O34 -0.01552 -0.04761 -0.01214
O35 -0.00721 -0.00071 0.00537
O36 -0.00195 0.00038 -0.00386
K1 -0.00087 -0.00031 -0.00077
K2 0.00021 -0.00104 -0.00343
K3 0.00471 0.00003 0.00065
K4 -0.00692 -0.00137 0.00052
K5 0.00120 0.00248 -0.00236
K6 0.00519 -0.00032 -0.00015
K7 0.00083 -0.00004 -0.00232
K8 -0.00173 0.00156 -0.00138
K9 -0.00686 0.00021 0.00161
K10 0.00131 0.00112 -0.00094
K11 -0.00619 -0.00134 0.00135
K12 -0.00554 -0.00152 0.00327
Nb1 -0.00832 0.00184 -0.01914
Nb2 0.00467 -0.00305 -0.00563
Nb3 -0.04339 -0.00943 -0.00144
Nb4 -0.00301 0.02613 0.01197
Ru1 0.03513 -0.00637 0.01534
Ru2 -0.01031 0.00345 -0.02335
Ru3 -0.00734 -0.02211 -0.01310
Ru4 -0.00696 -0.02501 -0.01197
Ta1 0.00007 0.01855 0.01719
Ta2 0.03214 -0.00602 0.01449
Ta3 0.00394 -0.00125 -0.00399
Ta4 -0.01855 -0.00551 0.00874

O2 moved by -0.00300 0.01470 -0.00002
O1 -0.00112 -0.00072 -0.00135
O2 0.01459 -0.09467 0.00091
O3 0.00124 -0.00035 0.00274
O4 0.00128 0.00264 0.00245
O5 0.00087 0.00112 0.00040
O6 -0.00023 -0.00006 0.00238
O7 -0.01420 0.01482 0.01678
O8 0.00271 0.00129 -0.00383
O9 0.00481 0.00119 -0.01065
O10 0.00055 0.00290 0.00167
O11 -0.00449 -0.00076 0.00118
O12 -0.00826 -0.00660 0.00162
O13 0.00140 0.00207 0.00005
O14 -0.00377 0.00339 -0.00068
O15 -0.00103 0.00145 -0.00205
O16 0.01713 0.02456 0.00222
O17 -0.00062 -0.00022 -0.00090
O18 -0.01277 0.00019 -0.00835
O19 0.00013 0.00422 0.00123
O20 0.00633 0.00380 -0.00346
O21 0.00347 0.00055 -0.01290
O22 -0.00084 0.00539 0.00213
O23 0.00090 0.00015 -0.00367
O24 0.00340 -0.00262 0.00555
O25 -0.00245 0.00625 0.00094
O26 0.00144 0.00000 0.00262
O27 0.00090 0.00086 0.00191
O28 -0.00060 0.00063 0.00213
O29 0.00318 0.00201 -0.00152
O30 0.00151 0.00004 0.00056
O31 -0.01283 0.01941 0.01870
O32 -0.00066 0.00273 0.00044
O33 -0.00057 0.00033 0.00065
O34 0.01670 0.02062 0.00126
O35 -0.00333 -0.00089 0.00286
O36 -0.00347 0.00333 -0.00459
K1 -0.00005 -0.00034 -0.00067
K2 -0.00080 -0.00035 -0.00112
K3 -0.00025 0.00057 -0.00061
K4 -0.00061 0.00255 -0.00027
K5 -0.00058 0.00012 -0.00029
K6 0.00034 0.00014 -0.00144
K7 -0.00014 0.00056 0.00051
K8 -0.00098 0.00127 -0.00145
K9 -0.00087 0.00340 -0.00048
K10 -0.00045 -0.00156 0.00152
K11 -0.00049 0.00224 -0.00024
K12 0.00002 0.00210 0.00091
Nb1 0.00035 -0.00750 0.00913
Nb2 0.00109 -0.00077 -0.00479
Nb3 -0.00251 0.02277 -0.00907
Nb4 -0.00505 -0.01368 -0.00649
Ru1 0.00457 -0.00111 0.00432
Ru2 -0.00163 -0.00423 0.00061
Ru3 -0.00176 -0.01166 -0.00679
Ru4 -0.00069 -0.01546 -0.00730
Ta1 -0.00132 -0.01918 -0.00012
Ta2 0.00023 -0.00126 0.00389
Ta3 0.00048 0.00160 -0.00269
Ta4 -0.00020 0.02072 0.00350

O2 moved by 0.00300 -0.01470 0.00002
O1 -0.00086 0.00134 -0.00093
O2 -0.02255 0.09348 -0.00018
O3 -0.00001 -0.00119 0.00045
O4 0.00149 0.00493 0.00284
O5 0.00589 -0.00010 -0.00320
O6 -0.00142 0.00034 -0.00136
O7 0.01395 -0.00905 -0.01360
O8 -0.00093 -0.00088 0.00035
O9 -0.00258 -0.00176 0.01437
O10 0.00105 0.00268 0.00111
O11 -0.00052 -0.00140 0.00054
O12 0.01597 -0.00087 0.01087
O13 0.00208 -0.00348 -0.00091
O14 0.00275 -0.00165 -0.00192
O15 0.00044 -0.00005 0.00147
O16 -0.01768 -0.01082 0.00108
O17 -0.00067 0.00041 0.00116
O18 0.01077 0.00428 0.00183
O19 0.00009 -0.00264 0.00021
O20 -0.00376 -0.00402 -0.00060
O21 -0.00412 -0.00171 0.01196
O22 -0.00097 -0.00134 0.00095
O23 0.00146 0.00026 -0.00109
O24 0.00489 -0.00398 0.00893
O25 -0.00165 0.00074 0.00027
O26 0.00182 -0.00005 0.00019
O27 -0.00055 0.00024 -0.00077
O28 -0.00005 0.00090 0.00191
O29 0.00301 -0.00354 -0.00252
O30 0.00417 -0.00607 0.00434
O31 0.01526 -0.00570 -0.01230
O32 -0.00110 -0.00291 -0.00029
O33 -0.00156 0.00057 -0.00288
O34 -0.01706 -0.01668 -0.00142
O35 0.00183 -0.00204 -0.00083
O36 -0.00104 -0.00260 -0.00138
K1 0.00000 0.00013 -0.00070
K2 -0.00093 -0.00135 -0.00024
K3 -0.00079 -0.00009 -0.00034
K4 0.00022 -0.00284 -0.00062
K5 0.00008 0.00136 -0.00145
K6 -0.00020 -0.00051 -0.00101
K7 -0.00011 -0.00040 0.00137
K8 -0.00101 0.00176 -0.00147
K9 0.00078 -0.00269 0.00010
K10 0.00019 -0.00028 0.00027
K11 0.00007 -0.00306 -0.00115
K12 0.00117 -0.00304 0.00110
Nb1 -0.00178 0.00018 -0.00371
Nb2 -0.00033 -0.00470 0.00162
Nb3 0.00434 -0.03064 -0.00665
Nb4 -0.00125 0.01507 -0.00089
Ru1 -0.00132 -0.00111 -0.00458
Ru2 -0.00364 0.00265 -0.00997
Ru3 -0.00365 0.01125 0.00187
Ru4 -0.00267 0.00851 0.00204
Ta1 0.00289 0.00823 0.00478
Ta2 -0.00727 0.00066 -0.00651
Ta3 -0.00126 -0.00130 0.00369
Ta4 0.00867 -0.02341 0.00385

O2 moved by -0.00475 -0.00580 0.01300
O1 -0.00235 0.00283 0.00074
O2 0.20529 0.07358 -0.16436
O3 -0.00014 -0.00069 -0.00026
O4 0.00048 0.00594 0.00388
O5 -0.00247 0.00119 0.00277
O6 0.00078 -0.00024 0.00517
O7 -0.01279 0.03690 0.01983
O8 -0.01195 -0.00496 0.01123
O9 0.00069 -0.02426 0.05520
O10 0.00084 0.00731 0.00594
O11 -0.05317 -0.01117 0.02272
O12 -0.00760 0.00661 -0.01706
O13 0.00106 -0.00561 -0.00337
O14 -0.05463 -0.01074 0.02417
O15 0.00142 -0.00185 0.00598
O16 -0.01292 -0.02976 -0.01247
O17 -0.00106 -0.00037 0.00157
O18 -0.01500 0.01349 -0.02856
O19 0.00061 0.00132 0.00368
O20 -0.00671 -0.00629 -0.00147
O21 -0.00223 -0.02422 0.05313
O22 -0.00021 0.00259 0.00356
O23 0.00336 -0.00025 -0.00072
O24 0.00686 -0.00702 0.01601
O25 -0.00316 -0.00126 -0.00191
O26 0.00245 0.00132 0.00320
O27 -0.00095 0.00067 -0.00198
O28 -0.00035 0.00441 0.00693
O29 0.01192 0.00017 -0.00711
O30 0.00228 -0.00331 0.00025
O31 -0.00946 0.03898 0.01954
O32 0.00775 0.00095 -0.00456
O33 0.00026 0.00029 0.00291
O34 -0.01448 -0.03673 -0.01443
O35 -0.00621 -0.00087 0.00484
O36 -0.00259 -0.00001 -0.00534
K1 -0.00097 -0.00015 -0.00157
K2 0.00043 -0.00142 -0.00341
K3 0.00273 -0.00037 0.00129
K4 -0.00412 -0.00204 0.00272
K5 0.00127 0.00272 -0.00201
K6 0.00325 -0.00053 0.00063
K7 0.00112 -0.00033 -0.00237
K8 -0.00185 0.00171 -0.00214
K9 -0.00388 -0.00123 0.00394
K10 0.00144 0.00133 -0.00076
K11 -0.00318 -0.00138 0.00470
K12 -0.00288 -0.00268 0.00537
Nb1 -0.00820 0.00826 -0.03214
Nb2 0.00326 -0.00621 -0.00857
Nb3 -0.02435 -0.01887 0.02333
Nb4 -0.00369 0.02291 0.01199
Ru1 0.02079 -0.00171 0.00386
Ru2 -0.01078 0.00906 -0.03361
Ru3 -0.00516 -0.01645 -0.01044
Ru4 -0.00478 -0.01850 -0.00871
Ta1 -0.00036 0.01481 0.01686
Ta2 0.01547 0.00029 -0.00126
Ta3 0.00269 -0.00422 -0.00718
Ta4 -0.00383 -0.01395 0.02985

O2 moved by 0.00475 0.00580 -0.01300
O1 0.00041 -0.00228 -0.00305
O2 -0.21348 -0.07463 0.16499
O3 0.00140 -0.00084 0.00348
O4 0.00227 0.00170 0.00144
O5 0.00919 -0.00017 -0.00554
O6 -0.00243 0.00052 -0.00412
O7 0.01220 -0.03136 -0.01636
O8 0.01372 0.00537 -0.01470
O9 0.00159 0.02304 -0.05024
O10 0.00077 -0.00165 -0.00313
O11 0.04725 0.00876 -0.02051
O12 0.01573 -0.01400 0.02954
O13 0.00237 0.00410 0.00245
O14 0.05468 0.01279 -0.02742
O15 -0.00205 0.00326 -0.00659
O16 0.01285 0.04349 0.01546
O17 -0.00022 0.00057 -0.00134
O18 0.01263 -0.00911 0.02208
O19 -0.00041 0.00036 -0.00218
O20 0.00929 0.00608 -0.00259
O21 0.00161 0.02369 -0.05530
O22 -0.00159 0.00134 -0.00055
O23 -0.00103 0.00066 -0.00399
O24 0.00148 0.00041 -0.00152
O25 -0.00088 0.00834 0.00318
O26 0.00081 -0.00136 -0.00039
O27 0.00127 0.00043 0.00308
O28 -0.00032 -0.00297 -0.00293
O29 -0.00576 -0.00169 0.00304
O30 0.00337 -0.00273 0.00469
O31 0.01225 -0.02515 -0.01348
O32 -0.00949 -0.00115 0.00476
O33 -0.00240 0.00061 -0.00518
O34 0.01370 0.04069 0.01455
O35 0.00477 -0.00207 -0.00285
O36 -0.00190 0.00075 -0.00067
K1 0.00091 -0.00008 0.00019
K2 -0.00215 -0.00031 0.00204
K3 -0.00379 0.00088 -0.00223
K4 0.00367 0.00164 -0.00385
K5 -0.00178 -0.00121 0.00030
K6 -0.00313 0.00013 -0.00308
K7 -0.00137 0.00053 0.00427
K8 -0.00014 0.00134 -0.00077
K9 0.00393 0.00158 -0.00420
K10 -0.00169 -0.00321 0.00253
K11 0.00285 0.00070 -0.00585
K12 0.00395 0.00205 -0.00346
Nb1 0.00704 -0.01573 0.03781
Nb2 -0.00250 0.00074 0.00540
Nb3 0.01747 0.00995 -0.03621
Nb4 -0.00251 -0.02140 -0.01930
Ru1 -0.01721 -0.00052 -0.00402
Ru2 0.00524 -0.01051 0.02407
Ru3 -0.00019 0.01596 0.00536
Ru4 0.00138 0.01170 0.00362
Ta1 0.00183 -0.02589 -0.01227
Ta2 -0.02289 -0.00091 -0.00144
Ta3 -0.00347 0.00450 0.00816
Ta4 0.02091 0.01225 -0.02519

O3 moved by 0.01500 0.00000 0.00000
O1 -0.00094 -0.02600 -0.00227
O2 -0.00222 0.00045 0.00059
O3 -0.15698 0.04769 -0.10660
O4 0.00128 0.00410 0.00253
O5 0.05516 -0.00026 0.00004
O6 0.00300 0.00075 -0.00093
O7 0.00247 0.00324 0.00092
O8 0.00243 0.00099 -0.00160
O9 0.00371 -0.00013 0.00772
O10 0.00106 0.02036 0.01857
O11 -0.00493 -0.00114 0.00198
O12 0.00221 -0.00455 0.00447
O13 0.00159 -0.00029 -0.00044
O14 -0.00039 -0.00036 -0.00245
O15 0.00015 0.00045 -0.00078
O16 0.00005 0.02389 0.01971
O17 -0.00240 0.00007 0.00083
O18 -0.00042 0.00185 -0.00348
O19 0.00286 0.00089 -0.00020
O20 -0.00772 0.00243 -0.00764
O21 0.00098 0.00068 -0.00100
O22 -0.00044 0.00434 0.00389
O23 0.00128 -0.00101 -0.00351
O24 0.00250 -0.00419 0.00527
O25 -0.00201 -0.02351 -0.00098
O26 -0.00702 0.00265 -0.00443
O27 -0.00011 0.00066 0.00043
O28 -0.00004 0.00075 0.00157
O29 0.00307 -0.00117 -0.00077
O30 0.00684 -0.00255 0.00137
O31 0.00184 0.00878 0.00551
O32 0.05235 -0.00067 0.00173
O33 0.01875 -0.01571 0.03409
O34 -0.00012 0.00189 -0.00045
O35 -0.00035 -0.00179 0.00203
O36 0.01818 -0.01552 0.03337
K1 0.00340 -0.00114 0.00040
K2 -0.00195 -0.00138 -0.00164
K3 0.00275 -0.00052 0.00086
K4 0.00334 0.00004 0.00124
K5 0.00018 0.00073 -0.00174
K6 0.00071 0.00041 -0.00179
K7 -0.00133 0.00091 0.00076
K8 -0.00033 0.00208 -0.00194
K9 -0.00117 0.00086 -0.00033
K10 0.00349 -0.00064 0.00250
K11 0.00022 -0.00044 -0.00149
K12 -0.00067 -0.00067 -0.00016
Nb1 -0.00369 -0.00419 0.00381
Nb2 0.00080 -0.00290 -0.00137
Nb3 0.00049 -0.01494 -0.01635
Nb4 -0.00219 0.00066 -0.00408
Ru1 0.00346 -0.00069 0.00002
Ru2 -0.00230 -0.01073 -0.01126
Ru3 -0.04356 -0.00874 0.01763
Ru4 -0.01017 0.00477 -0.02649
Ta1 0.02512 -0.00846 0.00878
Ta2 0.00029 0.02264 0.01204
Ta3 0.02553 -0.00380 0.00731
Ta4 0.00193 -0.00187 0.00419

O3 moved by -0.01500 0.00000 0.00000
O1 -0.00089 0.02650 0.00001
O2 -0.00586 -0.00158 0.00014
O3 0.15824 -0.04924 0.10988
O4 0.00148 0.00351 0.00278
O5 -0.04947 0.00137 -0.00302
O6 -0.00481 -0.00038 0.00174
O7 -0.00299 0.00269 0.00256
O8 -0.00062 -0.00057 -0.00189
O9 -0.00143 -0.00055 -0.00394
O10 0.00065 -0.01475 -0.01569
O11 -0.00058 -0.00114 -0.00004
O12 0.00548 -0.00282 0.00796
O13 0.00187 -0.00119 -0.00045
O14 -0.00006 0.00225 -0.00043
O15 -0.00075 0.00093 0.00022
O16 -0.00036 -0.01001 -0.01653
O17 0.00102 0.00009 -0.00053
O18 -0.00155 0.00251 -0.00296
O19 -0.00264 0.00065 0.00163
O20 0.01046 -0.00257 0.00342
O21 -0.00171 -0.00172 -0.00002
O22 -0.00137 -0.00033 -0.00083
O23 0.00112 0.00144 -0.00126
O24 0.00579 -0.00241 0.00918
O25 -0.00219 0.03063 0.00217
O26 0.01011 -0.00276 0.00741
O27 0.00045 0.00045 0.00069
O28 -0.00062 0.00074 0.00244
O29 0.00308 -0.00036 -0.00325
O30 -0.00100 -0.00358 0.00377
O31 0.00084 0.00483 0.00062
O32 -0.05306 0.00038 -0.00136
O33 -0.02093 0.01655 -0.03620
O34 -0.00058 0.00190 0.00032
O35 -0.00108 -0.00113 -0.00007
O36 -0.02264 0.01632 -0.03949
K1 -0.00322 0.00072 -0.00197
K2 0.00020 -0.00032 0.00028
K3 -0.00403 0.00123 -0.00160
K4 -0.00346 -0.00002 -0.00205
K5 -0.00069 0.00077 0.00002
K6 -0.00058 -0.00082 -0.00066
K7 0.00107 -0.00074 0.00114
K8 -0.00165 0.00097 -0.00098
K9 0.00132 -0.00081 0.00016
K10 -0.00399 -0.00152 -0.00074
K11 -0.00065 -0.00038 0.00002
K12 0.00165 0.00035 0.00195
Nb1 0.00228 -0.00309 0.00167
Nb2 0.00011 -0.00263 -0.00169
Nb3 0.00011 0.00696 0.00124
Nb4 -0.00423 0.00087 -0.00335
Ru1 -0.00002 -0.00145 -0.00040
Ru2 -0.00296 0.00913 0.00185
Ru3 0.03816 0.00828 -0.02264
Ru4 0.00680 -0.01166 0.02131
Ta1 -0.02328 -0.00365 -0.00167
Ta2 -0.00753 -0.02333 -0.01453
Ta3 -0.02662 0.00523 -0.00890
Ta4 0.00780 -0.00073 0.00256

O3 moved by -0.00300 0.01470 -0.00002
O1 -0.01378 0.05054 -0.00648
O2 -0.00406 -0.00029 0.00074
O3 0.07973 -0.14689 0.11207
O4 0.00193 0.00180 0.00174
O5 -0.02365 -0.00521 0.00172
O6 -0.00060 -0.00181 0.00275
O7 -0.00112 0.00254 0.00249
O8 0.00079 0.00047 -0.00128
O9 0.00120 -0.00041 0.00195
O10 0.00470 -0.00509 0.00673
O11 -0.00230 -0.00112 0.00098
O12 0.00336 0.00124 0.00739
O13 0.00231 -0.00284 -0.00145
O14 -0.00060 0.00447 -0.00015
O15 -0.00067 0.00115 0.00010
O16 0.00384 -0.00131 0.00693
O17 -0.00028 0.00011 0.00021
O18 -0.00139 0.00268 -0.00294
O19 -0.00077 0.00051 0.00156
O20 0.01806 0.00304 -0.02043
O21 0.00055 0.00103 0.00001
O22 -0.00140 0.00157 0.00004
O23 0.00073 0.00364 -0.00107
O24 0.00373 0.00146 0.00850
O25 -0.01437 0.05278 -0.00347
O26 0.01825 0.00314 -0.01683
O27 0.00004 0.00325 -0.00567
O28 0.00032 0.00285 0.00192
O29 0.00473 0.00002 -0.00442
O30 0.00309 -0.00500 0.00471
O31 0.00085 0.00677 0.00176
O32 -0.02784 -0.00596 0.00313
O33 -0.02002 0.01683 -0.03547
O34 0.00034 0.00392 -0.00024
O35 0.00081 -0.00068 -0.00132
O36 -0.02176 0.01642 -0.03872
K1 -0.00137 0.00311 -0.00209
K2 -0.00045 -0.00019 -0.00033
K3 -0.00203 0.00354 -0.00176
K4 -0.00090 0.00331 -0.00213
K5 -0.00035 0.00122 0.00006
K6 -0.00032 -0.00161 0.00012
K7 0.00121 -0.00077 0.00119
K8 -0.00139 0.00016 -0.00017
K9 0.00145 -0.00085 0.00018
K10 -0.00083 0.00255 -0.00084
K11 -0.00032 0.00003 0.00016
K12 0.00092 0.00051 0.00128
Nb1 -0.00060 -0.00661 0.00165
Nb2 -0.01073 -0.00447 0.00610
Nb3 0.00019 -0.00361 -0.00721
Nb4 -0.01456 -0.00078 0.00427
Ru1 0.00158 0.00055 -0.00027
Ru2 -0.00262 -0.00019 -0.00435
Ru3 0.01680 0.00734 -0.01556
Ru4 0.00842 -0.00998 0.02135
Ta1 -0.00383 0.02381 -0.00217
Ta2 -0.00295 -0.04736 -0.02154
Ta3 -0.00692 0.02896 -0.00793
Ta4 0.00486 -0.00431 0.00252

O3 moved by 0.00300 -0.01470 0.00002
O1 0.01146 -0.04897 0.00385
O2 -0.00399 -0.00085 -0.00001
O3 -0.07849 0.14539 -0.10886
O4 0.00084 0.00583 0.00359
O5 0.03042 0.00611 -0.00444
O6 -0.00105 0.00208 -0.00171
O7 0.00059 0.00327 0.00094
O8 0.00100 -0.00005 -0.00220
O9 0.00108 -0.00026 0.00183
O10 -0.00309 0.01083 -0.00383
O11 -0.00323 -0.00117 0.00098
O12 0.00442 -0.00873 0.00521
O13 0.00114 0.00134 0.00055
O14 0.00003 -0.00262 -0.00267
O15 0.00008 0.00024 -0.00065
O16 -0.00404 0.01508 -0.00378
O17 -0.00108 0.00006 0.00008
O18 -0.00059 0.00168 -0.00350
O19 0.00099 0.00115 -0.00008
O20 -0.01552 -0.00313 0.01631
O21 -0.00127 -0.00208 -0.00103
O22 -0.00041 0.00241 0.00298
O23 0.00180 -0.00318 -0.00376
O24 0.00445 -0.00793 0.00577
O25 0.01065 -0.04673 0.00500
O26 -0.01496 -0.00331 0.01971
O27 0.00030 -0.00214 0.00679
O28 -0.00096 -0.00137 0.00209
O29 0.00145 -0.00153 0.00035
O30 0.00258 -0.00103 0.00020
O31 0.00184 0.00687 0.00440
O32 0.02605 0.00587 -0.00302
O33 0.01794 -0.01591 0.03337
O34 -0.00105 -0.00012 0.00011
O35 -0.00227 -0.00226 0.00332
O36 0.01721 -0.01571 0.03260
K1 0.00155 -0.00352 0.00053
K2 -0.00129 -0.00152 -0.00104
K3 0.00076 -0.00286 0.00100
K4 0.00076 -0.00330 0.00128
K5 -0.00016 0.00029 -0.00178
K6 0.00047 0.00120 -0.00260
K7 -0.00144 0.00096 0.00072
K8 -0.00060 0.00288 -0.00273
K9 -0.00133 0.00087 -0.00035
K10 0.00035 -0.00470 0.00265
K11 -0.00012 -0.00086 -0.00162
K12 0.00005 -0.00083 0.00054
Nb1 -0.00087 -0.00077 0.00382
Nb2 0.01152 -0.00099 -0.00929
Nb3 0.00035 -0.00432 -0.00801
Nb4 0.00826 0.00224 -0.01156
Ru1 0.00186 -0.00269 -0.00012
Ru2 -0.00258 -0.00146 -0.00496
Ru3 -0.02219 -0.00780 0.01055
Ru4 -0.01179 0.00309 -0.02653
Ta1 0.00639 -0.03491 0.00901
Ta2 -0.00427 0.04667 0.01910
Ta3 0.00513 -0.02860 0.00668
Ta4 0.00493 0.00181 0.00424

O3 moved by -0.00475 -0.00580 0.01300
O1 0.00848 -0.03963 -0.00763
O2 -0.00214 0.00046 -0.00014
O3 -0.06200 0.11595 -0.25629
O4 -0.00026 0.00779 0.00627
O5 0.02639 0.00586 -0.01383
O6 -0.00445 0.00250 -0.00481
O7 -0.00015 0.00239 -0.00022
O8 0.00232 0.00089 -0.00232
O9 0.00539 -0.00001 0.01138
O10 0.00872 0.03250 0.02508
O11 -0.00620 -0.00062 0.00410
O12 0.00315 -0.00462 0.00241
O13 -0.00006 0.00364 0.00343
O14 0.00047 -0.00125 -0.00386
O15 -0.00054 0.00075 0.00112
O16 0.00882 0.03632 0.02659
O17 -0.00319 0.00061 0.00261
O18 -0.00104 0.00206 -0.00143
O19 0.00028 0.00003 -0.00135
O20 -0.03240 -0.01963 0.04300
O21 -0.00175 -0.00124 -0.00269
O22 -0.00006 0.00600 0.00547
O23 0.00217 -0.00187 -0.00489
O24 0.00334 -0.00431 0.00317
O25 0.00759 -0.03758 -0.00698
O26 -0.03058 -0.01891 0.04481
O27 0.00075 -0.00611 0.01580
O28 -0.00167 -0.00294 0.00173
O29 -0.00131 -0.00260 0.00288
O30 -0.00091 -0.00060 -0.00286
O31 0.00234 0.01009 0.00707
O32 0.02243 0.00549 -0.01260
O33 0.02883 -0.02490 0.05420
O34 -0.00185 -0.00176 -0.00021
O35 -0.00446 -0.00324 0.00555
O36 0.02877 -0.02501 0.05512
K1 0.00024 -0.00200 0.00411
K2 -0.00190 -0.00149 -0.00137
K3 -0.00011 -0.00167 0.00430
K4 -0.00003 -0.00228 0.00466
K5 -0.00019 0.00029 -0.00378
K6 0.00027 0.00185 -0.00294
K7 -0.00134 0.00084 0.00131
K8 -0.00072 0.00343 -0.00303
K9 -0.00120 0.00080 0.00020
K10 -0.00021 -0.00343 0.00592
K11 -0.00015 -0.00085 -0.00344
K12 -0.00071 -0.00079 0.00003
Nb1 -0.00094 -0.00084 0.00587
Nb2 0.02605 0.00364 -0.01882
Nb3 -0.00138 -0.02222 -0.02106
Nb4 0.02414 0.00676 -0.02193
Ru1 0.00528 -0.00502 -0.00730
Ru2 -0.00365 -0.01729 -0.01480
Ru3 -0.01701 -0.00658 0.01530
Ru4 -0.01902 0.00890 -0.03959
Ta1 -0.00550 -0.02032 0.03562
Ta2 -0.00358 0.03543 0.02328
Ta3 -0.00830 -0.01527 0.03171
Ta4 0.00471 0.00163 0.00608

O3 moved by 0.00475 0.00580 -0.01300
O1 -0.01049 0.04034 0.00559
O2 -0.00589 -0.00160 0.00082
O3 0.06333 -0.11751 0.25961
O4 0.00303 -0.00024 -0.00096
O5 -0.01937 -0.00494 0.01127
O6 0.00289 -0.00230 0.00601
O7 -0.00037 0.00343 0.00364
O8 -0.00057 -0.00047 -0.00112
O9 -0.00311 -0.00067 -0.00761
O10 -0.00715 -0.02713 -0.02221
O11 0.00068 -0.00168 -0.00216
O12 0.00453 -0.00276 0.01000
O13 0.00350 -0.00506 -0.00432
O14 -0.00095 0.00312 0.00099
O15 -0.00005 0.00064 -0.00164
O16 -0.00896 -0.02216 -0.02340
O17 0.00183 -0.00043 -0.00231
O18 -0.00093 0.00229 -0.00506
O19 -0.00006 0.00163 0.00284
O20 0.03426 0.01897 -0.04606
O21 0.00103 0.00019 0.00167
O22 -0.00175 -0.00193 -0.00239
O23 0.00026 0.00232 0.00011
O24 0.00496 -0.00227 0.01130
O25 -0.01161 0.04448 0.00795
O26 0.03454 0.01930 -0.04298
O27 -0.00040 0.00722 -0.01467
O28 0.00103 0.00451 0.00234
O29 0.00748 0.00109 -0.00695
O30 0.00649 -0.00536 0.00761
O31 0.00034 0.00345 -0.00097
O32 -0.02445 -0.00560 0.01254
O33 -0.03107 0.02599 -0.05686
O34 0.00113 0.00547 0.00001
O35 0.00301 0.00030 -0.00354
O36 -0.03316 0.02556 -0.06067
K1 -0.00011 0.00161 -0.00569
K2 0.00017 -0.00021 -0.00001
K3 -0.00112 0.00235 -0.00504
K4 -0.00015 0.00227 -0.00549
K5 -0.00032 0.00119 0.00204
K6 -0.00014 -0.00223 0.00050
K7 0.00109 -0.00066 0.00056
K8 -0.00127 -0.00041 0.00010
K9 0.00133 -0.00076 -0.00034
K10 -0.00022 0.00130 -0.00413
K11 -0.00029 0.00005 0.00199
K12 0.00168 0.00046 0.00180
Nb1 -0.00046 -0.00658 -0.00053
Nb2 -0.02566 -0.00912 0.01560
Nb3 0.00198 0.01424 0.00601
Nb4 -0.03002 -0.00529 0.01465
Ru1 -0.00185 0.00288 0.00692
Ru2 -0.00161 0.01568 0.00534
Ru3 0.01161 0.00612 -0.02030
Ru4 0.01564 -0.01578 0.03441
Ta1 0.01156 0.00671 -0.02501
Ta2 -0.00366 -0.03612 -0.02576
Ta3 0.00287 0.01820 -0.03687
Ta4 0.00502 -0.00410 0.00080

O4 moved by 0.01500 0.00000 0.00000
O1 0.00031 -0.00179 -0.00281
O2 -0.00184 -0.00023 0.00025
O3 0.00052 -0.00024 -0.00009
O4 -0.10116 0.00307 0.00319
O5 0.00594 0.00101 -0.00170
O6 -0.00029 0.00400 0.01191
O7 0.00035 0.00501 0.00384
O8 0.00306 0.00014 -0.00211
O9 0.00380 -0.00077 0.00310
O10 0.00298 0.00407 0.00144
O11 0.00750 -0.01391 -0.01226
O12 0.00371 -0.00328 0.00469
O13 -0.00431 -0.00170 -0.00046
O14 -0.00042 0.00070 -0.00149
O15 -0.00080 -0.00957 0.00221
O16 0.00099 0.00507 0.00011
O17 0.00894 0.01642 0.00057
O18 -0.00100 0.00680 0.00637
O19 -0.00010 0.00037 0.00159
O20 0.00022 -0.00031 -0.00164
O21 0.00011 -0.00086 0.00060
O22 0.00086 0.00621 0.00265
O23 0.00028 -0.00002 -0.00218
O24 0.00448 -0.00282 0.00657
O25 -0.00195 0.00337 -0.00045
O26 0.01490 -0.01205 -0.01336
O27 0.00029 -0.01065 0.00498
O28 0.00044 -0.00038 0.00208
O29 0.00584 -0.00079 -0.00261
O30 0.00371 -0.00369 0.00422
O31 0.00368 0.00724 0.00255
O32 -0.00109 -0.00037 -0.00002
O33 0.00179 -0.00005 0.00029
O34 -0.00068 0.00158 0.00106
O35 0.01277 0.01650 -0.00037
O36 -0.00207 0.00088 -0.00382
K1 0.00258 0.00026 -0.00188
K2 0.00429 -0.00098 0.00042
K3 -0.00012 0.00032 -0.00013
K4 0.00030 -0.00003 0.00007
K5 -0.00002 0.00109 -0.00077
K6 0.00271 0.00039 -0.00223
K7 -0.00054 -0.00037 0.00045
K8 -0.00100 0.00198 -0.00141
K9 -0.00014 0.00007 -0.00010
K10 -0.00035 -0.00089 0.00083
K11 0.00372 -0.00105 -0.00028
K12 0.00006 -0.00065 0.00046
Nb1 -0.00174 -0.00073 -0.00078
Nb2 0.02656 -0.00143 -0.00096
Nb3 -0.00952 -0.00444 -0.00367
Nb4 -0.00513 0.00382 -0.00855
Ru1 0.04474 0.00087 0.00185
Ru2 -0.01044 -0.00404 -0.00355
Ru3 -0.00514 0.00031 -0.00761
Ru4 -0.01235 -0.00680 0.00016
Ta1 0.00221 -0.00468 0.00476
Ta2 -0.00264 0.00061 0.00112
Ta3 -0.01240 -0.00118 0.00484
Ta4 0.00261 -0.00140 -0.00195

O4 moved by -0.01500 0.00000 0.00000
O1 -0.00228 0.00234 0.00048
O2 -0.00617 -0.00090 0.00043
O3 0.00072 -0.00130 0.00330
O4 0.10388 0.00431 0.00201
O5 0.00075 0.00001 -0.00105
O6 -0.00149 -0.00369 -0.01104
O7 -0.00087 0.00081 -0.00042
O8 -0.00136 0.00023 -0.00132
O9 -0.00152 0.00008 0.00066
O10 -0.00136 0.00160 0.00140
O11 -0.01281 0.01135 0.01388
O12 0.00398 -0.00408 0.00773
O13 0.00777 0.00024 -0.00041
O14 -0.00009 0.00117 -0.00137
O15 0.00017 0.01087 -0.00270
O16 -0.00116 0.00877 0.00311
O17 -0.01054 -0.01665 -0.00024
O18 -0.00092 -0.00244 -0.01290
O19 0.00030 0.00126 -0.00011
O20 0.00230 0.00009 -0.00239
O21 -0.00084 -0.00019 -0.00164
O22 -0.00267 -0.00226 0.00038
O23 0.00219 0.00045 -0.00262
O24 0.00382 -0.00379 0.00791
O25 -0.00211 0.00371 0.00170
O26 -0.01151 0.01222 0.01625
O27 0.00018 0.01168 -0.00373
O28 -0.00109 0.00161 0.00182
O29 0.00038 -0.00069 -0.00146
O30 0.00197 -0.00235 0.00072
O31 -0.00103 0.00644 0.00359
O32 -0.00061 0.00017 0.00017
O33 -0.00395 0.00098 -0.00253
O34 -0.00002 0.00227 -0.00117
O35 -0.01434 -0.01927 0.00246
O36 -0.00243 -0.00015 -0.00216
K1 -0.00263 -0.00052 0.00054
K2 -0.00530 -0.00086 -0.00157
K3 -0.00091 0.00020 -0.00081
K4 -0.00068 -0.00024 -0.00088
K5 -0.00047 0.00044 -0.00097
K6 -0.00258 -0.00080 -0.00029
K7 0.00031 0.00056 0.00145
K8 -0.00101 0.00107 -0.00150
K9 0.00027 -0.00004 -0.00006
K10 0.00011 -0.00098 0.00095
K11 -0.00487 0.00030 -0.00141
K12 0.00090 0.00034 0.00136
Nb1 0.00035 -0.00644 0.00624
Nb2 -0.02580 -0.00450 -0.00241
Nb3 0.01003 -0.00363 -0.01136
Nb4 -0.00120 -0.00246 0.00109
Ru1 -0.04122 -0.00161 -0.00166
Ru2 0.00528 0.00253 -0.00592
Ru3 -0.00020 -0.00080 0.00268
Ru4 0.00901 -0.00012 -0.00534
Ta1 -0.00068 -0.00632 -0.00015
Ta2 -0.00462 -0.00129 -0.00360
Ta3 0.01157 0.00143 -0.00387
Ta4 0.00712 -0.00115 0.00880

O4 moved by -0.00300 0.01470 -0.00002
O1 -0.00388 0.00656 0.00347
O2 -0.00474 -0.00183 0.00213
O3 0.00093 -0.00284 0.00570
O4 0.02129 -0.30432 -0.08969
O5 0.00186 -0.00100 0.00072
O6 0.01834 -0.00821 0.03821
O7 0.00160 0.01008 0.00963
O8 0.00673 0.00344 -0.00555
O9 0.00117 -0.00070 0.00169
O10 0.00034 -0.00854 -0.00331
O11 -0.03302 0.00275 0.02109
O12 0.00448 -0.00560 0.00988
O13 0.00156 0.06089 0.02642
O14 -0.00253 0.00043 0.00112
O15 -0.02113 0.03752 -0.02918
O16 -0.00263 0.01297 0.00611
O17 0.03212 0.01681 -0.00919
O18 0.01147 -0.00405 0.02150
O19 0.00000 -0.00148 -0.00093
O20 -0.00055 0.00261 -0.00228
O21 0.00127 -0.00001 0.00307
O22 0.00248 0.01348 0.00395
O23 -0.00022 0.00281 -0.00258
O24 0.00336 -0.00094 0.00358
O25 -0.00238 0.00311 0.00012
O26 -0.04008 0.00516 0.02869
O27 -0.02801 0.04851 -0.04042
O28 -0.00172 0.07605 0.03065
O29 0.00783 0.00307 -0.00557
O30 0.00521 -0.00344 0.00732
O31 0.00121 -0.00381 -0.00152
O32 -0.00349 -0.00086 0.00284
O33 -0.00205 0.00063 -0.00245
O34 -0.00086 0.00141 -0.00084
O35 0.04597 0.02195 -0.01255
O36 -0.00257 0.00238 -0.00584
K1 0.00068 0.00668 -0.00133
K2 -0.00357 0.00517 0.00046
K3 0.00000 -0.00044 -0.00376
K4 0.00011 -0.00108 -0.00372
K5 0.00103 -0.00424 0.00038
K6 -0.00022 0.00558 0.00067
K7 -0.00179 -0.00163 -0.00051
K8 0.00039 -0.00363 -0.00010
K9 -0.00013 0.00060 0.00006
K10 -0.00016 -0.00031 0.00110
K11 -0.00025 0.00571 0.00147
K12 -0.00144 -0.00179 -0.00056
Nb1 0.00937 -0.03769 0.01765
Nb2 -0.00951 0.02499 0.00367
Nb3 0.01932 0.00616 -0.01729
Nb4 0.01033 -0.03936 0.01210
Ru1 -0.00822 0.05514 0.00923
Ru2 -0.02135 -0.00550 0.00669
Ru3 -0.01120 0.00873 -0.02242
Ru4 -0.02479 -0.01029 0.01094
Ta1 0.00316 -0.00935 -0.00096
Ta2 -0.00131 -0.00452 -0.00344
Ta3 0.02302 0.01138 -0.00991
Ta4 -0.00285 0.00470 -0.01635

O4 moved by 0.00300 -0.01470 0.00002
O1 0.00190 -0.00600 -0.00579
O2 -0.00325 0.00071 -0.00140
O3 0.00032 0.00128 -0.00252
O4 -0.01847 0.31256 0.09533
O5 0.00484 0.00200 -0.00353
O6 -0.02001 0.00801 -0.03744
O7 -0.00213 -0.00421 -0.00620
O8 -0.00491 -0.00297 0.00208
O9 0.00110 0.00008 0.00208
O10 0.00126 0.01422 0.00610
O11 0.02793 -0.00476 -0.01935
O12 0.00319 -0.00174 0.00258
O13 0.00185 -0.06343 -0.02783
O14 0.00205 0.00145 -0.00395
O15 0.02096 -0.03677 0.02925
O16 0.00247 0.00092 -0.00286
O17 -0.03399 -0.01656 0.00971
O18 -0.01348 0.00887 -0.02780
O19 0.00019 0.00327 0.00242
O20 0.00325 -0.00286 -0.00185
O21 -0.00195 -0.00106 -0.00399
O22 -0.00429 -0.00950 -0.00091
O23 0.00255 -0.00234 -0.00215
O24 0.00496 -0.00563 0.01089
O25 -0.00168 0.00395 0.00112
O26 0.04293 -0.00555 -0.02570
O27 0.02789 -0.04679 0.04083
O28 0.00101 -0.07331 -0.02623
O29 -0.00177 -0.00465 0.00155
O30 0.00038 -0.00255 -0.00256
O31 0.00146 0.01739 0.00768
O32 0.00174 0.00064 -0.00270
O33 -0.00010 0.00023 0.00019
O34 0.00016 0.00216 0.00066
O35 -0.04693 -0.02504 0.01432
O36 -0.00194 -0.00167 -0.00014
K1 -0.00086 -0.00706 0.00027
K2 0.00218 -0.00694 -0.00173
K3 -0.00105 0.00093 0.00283
K4 -0.00049 0.00083 0.00289
K5 -0.00158 0.00575 -0.00210
K6 0.00047 -0.00585 -0.00341
K7 0.00154 0.00183 0.00241
K8 -0.00235 0.00668 -0.00284
K9 0.00028 -0.00056 -0.00023
K10 -0.00010 -0.00156 0.00068
K11 -0.00051 -0.00649 -0.00302
K12 0.00242 0.00145 0.00238
Nb1 -0.01085 0.03010 -0.01257
Nb2 0.01068 -0.01875 -0.00093
Nb3 -0.01881 -0.01433 0.00218
Nb4 -0.01644 0.04121 -0.01895
Ru1 0.01128 -0.06958 -0.01566
Ru2 0.01611 0.00380 -0.01615
Ru3 0.00598 -0.00932 0.01771
Ru4 0.02144 0.00353 -0.01611
Ta1 -0.00170 -0.00162 0.00566
Ta2 -0.00588 0.00379 0.00087
Ta3 -0.02377 -0.01100 0.01094
Ta4 0.01249 -0.00717 0.02300

O4 moved by -0.00475 -0.00580 0.01300
O1 -0.00205 0.00217 0.00045
O2 -0.00421 -0.00029 0.00101
O3 0.00042 -0.00100 0.00385
O4 0.03458 0.04384 -0.08772
O5 0.00290 0.00056 -0.00080
O6 0.00719 0.00768 0.01463
O7 0.00053 0.00665 0.00541
O8 0.00141 -0.00009 -0.00202
O9 -0.00058 0.00046 -0.00027
O10 -0.00035 0.00163 0.00059
O11 -0.01239 0.01028 0.00801
O12 0.00370 -0.00387 0.00844
O13 0.00403 -0.00117 -0.00656
O14 -0.00122 0.00100 0.00066
O15 0.00599 -0.01401 0.00007
O16 -0.00109 0.00881 0.00327
O17 -0.00908 -0.01164 -0.00361
O18 0.00528 0.01084 0.00811
O19 0.00115 0.00071 0.00170
O20 0.00056 -0.00117 -0.00060
O21 0.00089 -0.00122 0.00181
O22 -0.00210 -0.00211 0.00008
O23 0.00060 -0.00071 -0.00121
O24 0.00359 -0.00424 0.00786
O25 -0.00296 0.00302 0.00347
O26 -0.01030 0.01125 0.00888
O27 0.00820 -0.01565 0.00346
O28 -0.00001 -0.00232 0.00198
O29 0.00326 -0.00112 -0.00193
O30 0.00466 -0.00431 0.00581
O31 -0.00008 0.00644 0.00278
O32 -0.00201 -0.00013 0.00209
O33 -0.00300 0.00136 -0.00359
O34 0.00088 0.00197 0.00111
O35 -0.01282 -0.01415 -0.00166
O36 -0.00266 -0.00061 -0.00205
K1 -0.00234 -0.00253 0.00564
K2 -0.00142 -0.00177 0.00139
K3 -0.00051 -0.00019 -0.00135
K4 -0.00011 -0.00058 -0.00132
K5 -0.00023 0.00134 -0.00022
K6 -0.00167 -0.00267 0.00325
K7 -0.00024 -0.00006 0.00137
K8 -0.00097 0.00200 -0.00067
K9 0.00008 0.00026 -0.00076
K10 -0.00013 -0.00071 0.00028
K11 -0.00080 -0.00131 0.00137
K12 0.00039 -0.00030 0.00110
Nb1 -0.00507 0.00045 -0.00174
Nb2 -0.00807 -0.01170 0.02253
Nb3 0.00726 -0.00499 -0.00968
Nb4 -0.00835 0.00607 -0.01038
Ru1 -0.01110 -0.01725 0.03942
Ru2 0.00189 0.00234 -0.00333
Ru3 -0.00644 0.00035 -0.01121
Ru4 0.00540 -0.00028 -0.00266
Ta1 0.00258 -0.00514 -0.00324
Ta2 -0.00198 -0.00002 -0.00632
Ta3 0.00767 -0.00013 -0.00144
Ta4 0.00120 -0.00206 -0.00553

O4 moved by 0.00475 0.00580 -0.01300
O1 0.00008 -0.00165 -0.00280
O2 -0.00382 -0.00084 -0.00030
O3 0.00080 -0.00052 -0.00065
O4 -0.03184 -0.03642 0.09291
O5 0.00380 0.00046 -0.00198
O6 -0.00887 -0.00726 -0.01373
O7 -0.00106 -0.00084 -0.00201
O8 0.00032 0.00048 -0.00144
O9 0.00286 -0.00113 0.00405
O10 0.00193 0.00402 0.00221
O11 0.00705 -0.01277 -0.00612
O12 0.00401 -0.00351 0.00400
O13 -0.00057 -0.00029 0.00570
O14 0.00071 0.00085 -0.00353
O15 -0.00639 0.01513 -0.00058
O16 0.00092 0.00507 -0.00002
O17 0.00752 0.01164 0.00382
O18 -0.00741 -0.00661 -0.01474
O19 -0.00092 0.00093 -0.00023
O20 0.00195 0.00097 -0.00342
O21 -0.00163 0.00017 -0.00285
O22 0.00028 0.00607 0.00296
O23 0.00188 0.00112 -0.00359
O24 0.00468 -0.00237 0.00658
O25 -0.00109 0.00406 -0.00222
O26 0.01369 -0.01115 -0.00615
O27 -0.00785 0.01679 -0.00217
O28 -0.00064 0.00351 0.00192
O29 0.00293 -0.00038 -0.00213
O30 0.00102 -0.00173 -0.00087
O31 0.00277 0.00722 0.00339
O32 0.00031 -0.00006 -0.00193
O33 0.00085 -0.00045 0.00133
O34 -0.00161 0.00189 -0.00120
O35 0.01124 0.01124 0.00378
O36 -0.00182 0.00135 -0.00390
K1 0.00198 0.00192 -0.00622
K2 -0.00036 0.00004 -0.00278
K3 -0.00053 0.00071 0.00040
K4 -0.00027 0.00031 0.00051
K5 -0.00027 0.00018 -0.00151
K6 0.00209 0.00259 -0.00649
K7 0.00001 0.00025 0.00053
K8 -0.00104 0.00106 -0.00224
K9 0.00004 -0.00022 0.00060
K10 -0.00010 -0.00116 0.00150
K11 0.00040 0.00045 -0.00282
K12 0.00057 -0.00002 0.00071
Nb1 0.00359 -0.00760 0.00718
Nb2 0.00885 0.00575 -0.02589
Nb3 -0.00675 -0.00308 -0.00545
Nb4 0.00208 -0.00472 0.00290
Ru1 0.01458 0.01651 -0.03924
Ru2 -0.00706 -0.00388 -0.00607
Ru3 0.00106 -0.00084 0.00631
Ru4 -0.00875 -0.00661 -0.00257
Ta1 -0.00106 -0.00593 0.00781
Ta2 -0.00527 -0.00060 0.00388
Ta3 -0.00848 0.00039 0.00248
Ta4 0.00860 -0.00050 0.01241

O5 moved by 0.01500 0.00000 0.00000
O1 0.01446 0.04912 0.00990
O2 0.00276 -0.00174 -0.00442
O3 0.05328 -0.01780 0.03993
O4 0.00400 0.00277 0.00262
O5 -0.32155 -0.04523 0.10026
O6 0.03932 -0.01289 0.03055
O7 0.00888 -0.02655 -0.01838
O8 -0.00999 -0.00157 0.00329
O9 -0.00075 -0.00010 -0.00198
O10 0.01377 -0.03872 -0.02638
O11 -0.00231 -0.00125 0.00111
O12 0.00596 -0.00332 0.00957
O13 0.00149 -0.00366 -0.00324
O14 -0.01100 -0.00122 0.00363
O15 0.00158 0.00071 0.00283
O16 0.00318 0.00480 0.00115
O17 0.00547 -0.00068 -0.00395
O18 -0.00309 0.00256 -0.00717
O19 0.01002 0.03984 0.01178
O20 0.00190 -0.00041 -0.00172
O21 -0.00055 -0.00101 0.00059
O22 -0.00186 -0.00136 -0.00109
O23 0.01260 0.00793 -0.00406
O24 0.00392 -0.00298 0.00739
O25 0.00132 0.00852 0.00418
O26 0.08035 0.01464 -0.02977
O27 0.00005 0.00232 -0.00363
O28 0.00200 0.00447 0.00476
O29 0.01038 0.00250 -0.01038
O30 -0.00706 0.00839 -0.02360
O31 0.00111 0.00372 0.00012
O32 0.05816 0.01181 -0.02628
O33 -0.01254 0.01737 -0.03900
O34 -0.00134 0.00074 -0.00197
O35 -0.00267 -0.00222 0.00242
O36 -0.00286 0.00250 -0.00803
K1 -0.00528 0.00012 -0.00224
K2 0.00546 0.00103 0.00006
K3 0.00513 0.00090 -0.00318
K4 -0.00574 0.00040 -0.00193
K5 0.00031 0.00094 -0.00077
K6 0.00068 -0.00038 -0.00125
K7 0.00653 -0.00147 -0.00016
K8 -0.00225 -0.00048 0.00028
K9 -0.00103 -0.00246 0.00158
K10 0.00576 0.00043 -0.00144
K11 -0.00107 -0.00025 0.00230
K12 -0.00027 0.00034 0.00444
Nb1 -0.00077 -0.02772 -0.01229
Nb2 -0.03512 0.00205 -0.01617
Nb3 -0.00419 -0.00209 -0.00329
Nb4 0.00427 -0.00578 0.01796
Ru1 -0.00194 -0.00029 0.00269
Ru2 0.00158 0.02171 0.00628
Ru3 0.06014 0.00218 -0.01468
Ru4 0.00808 -0.00879 0.01773
Ta1 -0.04131 -0.00073 -0.01154
Ta2 -0.00535 -0.02678 -0.01586
Ta3 0.03820 0.00487 -0.00358
Ta4 0.00981 0.02027 0.01406

O5 moved by -0.01500 0.00000 0.00000
O1 -0.01666 -0.04809 -0.01200
O2 -0.01081 0.00062 0.00514
O3 -0.05133 0.01596 -0.03605
O4 -0.00119 0.00476 0.00265
O5 0.32794 0.04623 -0.10291
O6 -0.04163 0.01341 -0.03009
O7 -0.00921 0.03281 0.02198
O8 0.01178 0.00198 -0.00674
O9 0.00302 -0.00057 0.00580
O10 -0.01238 0.04387 0.02899
O11 -0.00322 -0.00103 0.00086
O12 0.00170 -0.00406 0.00287
O13 0.00196 0.00217 0.00231
O14 0.01047 0.00308 -0.00651
O15 -0.00214 0.00069 -0.00337
O16 -0.00342 0.00923 0.00219
O17 -0.00681 0.00084 0.00423
O18 0.00113 0.00180 0.00068
O19 -0.00959 -0.03860 -0.01050
O20 0.00048 0.00018 -0.00229
O21 -0.00013 -0.00002 -0.00162
O22 0.00005 0.00534 0.00417
O23 -0.01015 -0.00748 -0.00073
O24 0.00432 -0.00362 0.00707
O25 -0.00544 -0.00158 -0.00297
O26 -0.07577 -0.01447 0.03213
O27 0.00026 -0.00117 0.00466
O28 -0.00260 -0.00290 -0.00072
O29 -0.00418 -0.00402 0.00633
O30 0.01317 -0.01434 0.02833
O31 0.00157 0.00988 0.00605
O32 -0.06100 -0.01225 0.02701
O33 0.00997 -0.01658 0.03701
O34 0.00063 0.00307 0.00180
O35 0.00135 -0.00071 -0.00044
O36 -0.00158 -0.00184 0.00220
K1 0.00522 -0.00031 0.00089
K2 -0.00730 -0.00287 -0.00172
K3 -0.00606 -0.00028 0.00250
K4 0.00537 -0.00071 0.00109
K5 -0.00082 0.00055 -0.00097
K6 -0.00054 -0.00001 -0.00120
K7 -0.00688 0.00195 0.00196
K8 0.00028 0.00351 -0.00320
K9 0.00114 0.00252 -0.00175
K10 -0.00589 -0.00255 0.00331
K11 0.00065 -0.00057 -0.00374
K12 0.00122 -0.00067 -0.00265
Nb1 -0.00077 0.02033 0.01772
Nb2 0.03561 -0.00765 0.01329
Nb3 0.00483 -0.00603 -0.01192
Nb4 -0.01043 0.00719 -0.02510
Ru1 0.00533 -0.00181 -0.00302
Ru2 -0.00679 -0.02318 -0.01569
Ru3 -0.07767 -0.00534 0.01595
Ru4 -0.01157 0.00205 -0.02319
Ta1 0.04318 -0.01010 0.01568
Ta2 -0.00175 0.02615 0.01338
Ta3 -0.02673 -0.00186 -0.00189
Ta4 -0.00016 -0.02291 -0.00722

O5 moved by -0.00300 0.01470 -0.00002
O1 0.01565 0.01730 -0.00063
O2 -0.00617 0.00013 0.00202
O3 -0.01069 -0.00317 -0.00282
O4 0.00134 0.00262 0.00228
O5 0.02333 -0.09795 0.00020
O6 -0.01127 -0.00241 -0.00255
O7 -0.01381 0.00988 0.01428
O8 0.00101 0.00275 -0.00128
O9 0.00155 -0.00036 0.00337
O10 -0.01205 0.01442 0.01558
O11 -0.00313 -0.00113 0.00204
O12 0.00452 -0.00340 0.00755
O13 0.00158 -0.00095 -0.00036
O14 -0.00039 0.00372 -0.00076
O15 0.00021 0.00097 0.00058
O16 -0.00008 0.00607 0.00138
O17 -0.00268 0.00070 0.00154
O18 -0.00039 0.00200 -0.00139
O19 0.01531 0.01420 0.00023
O20 0.00105 -0.00054 -0.00313
O21 -0.00129 0.00213 -0.00165
O22 -0.00077 0.00491 0.00191
O23 0.00566 0.00372 -0.00359
O24 0.00302 -0.00051 0.00577
O25 -0.00251 0.00600 0.00099
O26 -0.00054 0.00089 0.00174
O27 -0.00029 0.00097 -0.00064
O28 -0.00065 0.00273 0.00207
O29 0.00474 0.00019 -0.00392
O30 0.00750 -0.00262 -0.00665
O31 0.00113 0.00676 0.00325
O32 -0.00167 -0.00601 0.00076
O33 0.00230 0.00185 -0.01288
O34 -0.00037 0.00398 -0.00001
O35 -0.00086 -0.00168 -0.00007
O36 -0.00301 0.00095 -0.00448
K1 0.00036 0.00010 -0.00081
K2 -0.00112 0.00171 0.00025
K3 -0.00073 0.00278 -0.00003
K4 0.00010 0.00013 -0.00057
K5 -0.00022 0.00052 -0.00081
K6 0.00013 -0.00037 -0.00123
K7 -0.00106 0.00449 0.00007
K8 -0.00132 0.00097 -0.00089
K9 -0.00027 -0.00042 0.00037
K10 -0.00187 0.00366 0.00018
K11 -0.00023 0.00001 -0.00108
K12 0.00050 0.00022 0.00047
Nb1 -0.00298 -0.01455 0.00060
Nb2 0.00353 -0.00296 0.00278
Nb3 0.00091 -0.00265 -0.01045
Nb4 -0.00290 -0.00115 0.00124
Ru1 0.00223 0.00025 -0.00229
Ru2 -0.00184 -0.01161 -0.00866
Ru3 -0.00956 0.04265 -0.00418
Ru4 -0.00068 -0.00632 0.00233
Ta1 0.00466 -0.00639 0.00684
Ta2 -0.00556 -0.01329 -0.00393
Ta3 -0.00550 0.02420 0.00031
Ta4 0.00614 -0.01108 -0.00125

O5 moved by 0.00300 -0.01470 0.00002
O1 -0.01742 -0.01681 -0.00179
O2 -0.00193 -0.00125 -0.00127
O3 0.01182 0.00173 0.00590
O4 0.00141 0.00503 0.00306
O5 -0.01676 0.09903 -0.00294
O6 0.00955 0.00262 0.00353
O7 0.01299 -0.00389 -0.01052
O8 0.00080 -0.00230 -0.00223
O9 0.00074 -0.00031 0.00041
O10 0.01380 -0.00872 -0.01287
O11 -0.00240 -0.00115 -0.00009
O12 0.00317 -0.00398 0.00490
O13 0.00188 -0.00055 -0.00053
O14 -0.00004 -0.00187 -0.00211
O15 -0.00081 0.00042 -0.00115
O16 -0.00010 0.00779 0.00186
O17 0.00133 -0.00054 -0.00126
O18 -0.00158 0.00235 -0.00504
O19 -0.01547 -0.01287 0.00122
O20 0.00159 0.00035 -0.00096
O21 0.00054 -0.00318 0.00063
O22 -0.00103 -0.00092 0.00112
O23 -0.00327 -0.00331 -0.00119
O24 0.00528 -0.00607 0.00865
O25 -0.00152 0.00112 0.00027
O26 0.00348 -0.00100 0.00122
O27 0.00062 0.00013 0.00178
O28 -0.00003 -0.00129 0.00192
O29 0.00141 -0.00171 -0.00012
O30 -0.00185 -0.00336 0.01163
O31 0.00156 0.00688 0.00290
O32 -0.00007 0.00582 -0.00061
O33 -0.00438 -0.00107 0.01081
O34 -0.00035 -0.00017 -0.00009
O35 -0.00060 -0.00126 0.00207
O36 -0.00149 -0.00020 -0.00152
K1 -0.00040 -0.00035 -0.00057
K2 -0.00065 -0.00342 -0.00166
K3 -0.00032 -0.00227 -0.00086
K4 -0.00045 -0.00037 -0.00025
K5 -0.00029 0.00098 -0.00091
K6 0.00000 -0.00004 -0.00124
K7 0.00056 -0.00366 0.00161
K8 -0.00067 0.00208 -0.00203
K9 0.00041 0.00045 -0.00054
K10 0.00186 -0.00625 0.00186
K11 -0.00021 -0.00085 -0.00040
K12 0.00048 -0.00053 0.00134
Nb1 0.00162 0.00731 0.00493
Nb2 -0.00261 -0.00248 -0.00600
Nb3 -0.00030 -0.00539 -0.00471
Nb4 -0.00336 0.00261 -0.00860
Ru1 0.00120 -0.00240 0.00190
Ru2 -0.00346 0.01005 -0.00067
Ru3 0.00554 -0.04286 -0.00143
Ru4 -0.00273 -0.00052 -0.00759
Ta1 -0.00324 -0.00473 -0.00209
Ta2 -0.00173 0.01264 0.00147
Ta3 0.00425 -0.02397 0.00088
Ta4 0.00362 0.00846 0.00793

O5 moved by -0.00475 -0.00580 0.01300
O1 -0.01521 -0.03671 -0.01404
O2 -0.00983 0.00042 0.00465
O3 -0.01464 0.00988 -0.02250
O4 0.00010 0.00649 0.00412
O5 0.21160 0.07653 -0.17059
O6 -0.00907 0.00951 -0.02112
O7 -0.00904 0.02782 0.01459
O8 0.00949 0.00101 -0.00641
O9 0.00246 -0.00033 0.00593
O10 -0.01133 0.03612 0.01953
O11 -0.00278 -0.00022 0.00276
O12 0.00282 -0.00370 0.00408
O13 0.00176 0.00308 0.00381
O14 0.00812 0.00203 -0.00608
O15 -0.00117 0.00094 -0.00246
O16 -0.00182 0.01067 0.00397
O17 -0.00599 0.00061 0.00373
O18 0.00061 0.00193 0.00107
O19 -0.00922 -0.02978 -0.01191
O20 0.00093 -0.00074 -0.00001
O21 -0.00064 -0.00067 -0.00269
O22 -0.00026 0.00293 0.00393
O23 -0.00695 -0.00600 -0.00170
O24 0.00375 -0.00391 0.00558
O25 -0.00376 -0.00248 -0.00243
O26 -0.05584 -0.01163 0.02610
O27 0.00157 -0.00224 0.00719
O28 -0.00134 -0.00402 -0.00057
O29 -0.00774 -0.00567 0.00995
O30 -0.00014 -0.02081 0.04325
O31 0.00149 0.01052 0.00732
O32 -0.04775 -0.00700 0.01536
O33 -0.00053 -0.02364 0.05239
O34 0.00019 0.00137 0.00213
O35 0.00142 -0.00162 0.00163
O36 0.00058 -0.00336 0.00574
K1 0.00332 -0.00048 0.00140
K2 -0.00436 -0.00235 0.00273
K3 -0.00301 -0.00038 0.00510
K4 0.00336 -0.00098 0.00153
K5 -0.00097 0.00071 -0.00160
K6 -0.00071 0.00005 -0.00193
K7 -0.00401 -0.00105 0.00461
K8 0.00038 0.00363 -0.00284
K9 0.00132 0.00252 -0.00154
K10 -0.00239 -0.00538 0.00566
K11 0.00092 -0.00087 -0.00364
K12 0.00148 -0.00084 -0.00250
Nb1 -0.00142 0.01698 0.01723
Nb2 0.02100 -0.00356 0.00210
Nb3 0.00342 -0.00860 -0.01485
Nb4 -0.00908 0.01100 -0.03448
Ru1 0.00418 -0.00406 -0.00556
Ru2 -0.00486 -0.01690 -0.01240
Ru3 -0.04139 -0.02117 0.05144
Ru4 -0.01174 0.00652 -0.03139
Ta1 0.02552 -0.00491 0.00218
Ta2 -0.00285 0.02190 0.01295
Ta3 -0.01215 -0.01189 0.02409
Ta4 0.00216 -0.01722 -0.00457

O5 moved by 0.00475 0.00580 -0.01300
O1 0.01313 0.03738 0.01197
O2 0.00179 -0.00155 -0.00394
O3 0.01518 -0.01135 0.02556
O4 0.00269 0.00111 0.00121
O5 -0.20511 -0.07559 0.16807
O6 0.00785 -0.00926 0.02219
O7 0.00860 -0.02170 -0.01118
O8 -0.00772 -0.00059 0.00297
O9 -0.00018 -0.00034 -0.00212
O10 0.01283 -0.03072 -0.01664
O11 -0.00275 -0.00206 -0.00080
O12 0.00484 -0.00368 0.00833
O13 0.00170 -0.00451 -0.00469
O14 -0.00861 -0.00017 0.00319
O15 0.00061 0.00045 0.00194
O16 0.00160 0.00326 -0.00071
O17 0.00463 -0.00044 -0.00344
O18 -0.00258 0.00243 -0.00754
O19 0.00953 0.03126 0.01315
O20 0.00170 0.00055 -0.00412
O21 -0.00006 -0.00037 0.00165
O22 -0.00155 0.00113 -0.00084
O23 0.00938 0.00644 -0.00308
O24 0.00452 -0.00269 0.00889
O25 -0.00034 0.00952 0.00364
O26 0.05975 0.01179 -0.02372
O27 -0.00121 0.00334 -0.00604
O28 0.00071 0.00552 0.00461
O29 0.01395 0.00416 -0.01402
O30 0.00568 0.01433 -0.03730
O31 0.00118 0.00303 -0.00119
O32 0.04515 0.00667 -0.01489
O33 -0.00157 0.02502 -0.05567
O34 -0.00088 0.00237 -0.00230
O35 -0.00299 -0.00135 0.00045
O36 -0.00514 0.00412 -0.01179
K1 -0.00337 0.00025 -0.00277
K2 0.00253 0.00050 -0.00440
K3 0.00205 0.00105 -0.00571
K4 -0.00372 0.00071 -0.00234
K5 0.00046 0.00078 -0.00013
K6 0.00085 -0.00044 -0.00052
K7 0.00367 0.00154 -0.00281
K8 -0.00237 -0.00060 -0.00010
K9 -0.00118 -0.00245 0.00140
K10 0.00225 0.00316 -0.00377
K11 -0.00136 0.00006 0.00218
K12 -0.00051 0.00049 0.00430
Nb1 -0.00004 -0.02436 -0.01181
Nb2 -0.02041 -0.00184 -0.00547
Nb3 -0.00280 0.00058 -0.00028
Nb4 0.00259 -0.00945 0.02699
Ru1 -0.00077 0.00189 0.00516
Ru2 -0.00037 0.01529 0.00294
Ru3 0.02836 0.01957 -0.05375
Ru4 0.00860 -0.01348 0.02634
Ta1 -0.02360 -0.00622 0.00269
Ta2 -0.00433 -0.02253 -0.01540
Ta3 0.01965 0.01331 -0.02592
Ta4 0.00753 0.01468 0.01143

O6 moved by 0.01500 0.00000 0.00000
O1 0.00233 0.00031 -0.00263
O2 -0.00620 -0.00040 0.00149
O3 0.00459 0.00023 -0.00070
O4 0.00205 0.02353 0.02099
O5 0.04439 -0.00192 0.00271
O6 -0.15418 0.04109 -0.09105
O7 -0.00068 0.01610 0.01510
O8 0.00119 -0.00094 -0.00296
O9 0.00171 -0.00067 0.00187
O10 0.00370 0.00309 0.00026
O11 -0.00472 -0.00097 0.00203
O12 0.00439 -0.00401 0.00593
O13 0.00250 0.00198 0.00321
O14 0.00184 0.00197 -0.00152
O15 -0.00190 -0.00009 -0.00231
O16 -0.00040 0.00808 0.00208
O17 0.00096 0.00098 0.00034
O18 0.00159 0.00249 0.00287
O19 -0.00036 -0.02161 -0.00240
O20 0.00147 -0.00084 0.00013
O21 -0.00238 -0.00109 -0.00319
O22 -0.00084 0.00208 0.00143
O23 0.00127 -0.00116 -0.00364
O24 0.00529 -0.00221 0.00645
O25 -0.00188 0.00286 -0.00006
O26 0.04972 -0.00092 0.00459
O27 0.01897 -0.01477 0.03437
O28 -0.00052 -0.02703 -0.00084
O29 0.00211 -0.00172 0.00072
O30 0.01284 -0.01677 0.03383
O31 0.00106 0.00744 0.00338
O32 -0.01097 0.00247 -0.00584
O33 0.00319 0.00093 -0.00230
O34 0.00052 0.00255 0.00288
O35 -0.01290 -0.00037 -0.00162
O36 -0.00229 0.00001 -0.00204
K1 0.00347 -0.00004 0.00135
K2 0.00382 -0.00303 -0.00101
K3 -0.00203 -0.00075 -0.00171
K4 0.00381 -0.00166 0.00067
K5 0.00043 0.00147 -0.00154
K6 0.00053 -0.00023 -0.00235
K7 0.00439 0.00190 0.00258
K8 -0.00240 0.00273 -0.00168
K9 0.00091 0.00105 -0.00059
K10 -0.00157 0.00035 0.00103
K11 -0.00156 -0.00118 -0.00211
K12 0.00113 -0.00043 -0.00040
Nb1 0.00286 0.02121 0.01773
Nb2 0.02670 -0.00194 -0.00520
Nb3 0.00234 -0.00429 -0.00836
Nb4 -0.01521 0.01077 -0.03202
Ru1 0.00185 -0.01300 -0.00792
Ru2 -0.00515 -0.00149 -0.00402
Ru3 0.04791 -0.00391 0.00937
Ru4 0.00186 -0.00289 -0.00472
Ta1 0.00391 -0.00517 0.00084
Ta2 -0.00680 -0.00036 0.00047
Ta3 -0.04366 -0.00819 0.02068
Ta4 0.00501 -0.01161 -0.00469

O6 moved by -0.01500 0.00000 0.00000
O1 -0.00430 0.00031 0.00033
O2 -0.00184 -0.00073 -0.00077
O3 -0.00322 -0.00182 0.00401
O4 0.00085 -0.01591 -0.01558
O5 -0.03658 0.00280 -0.00521
O6 0.15252 -0.04072 0.09188
O7 0.00004 -0.01017 -0.01168
O8 0.00057 0.00133 -0.00051
O9 0.00057 -0.00001 0.00191
O10 -0.00211 0.00244 0.00249
O11 -0.00081 -0.00132 -0.00006
O12 0.00330 -0.00336 0.00653
O13 0.00095 -0.00346 -0.00409
O14 -0.00235 -0.00009 -0.00133
O15 0.00132 0.00147 0.00178
O16 0.00023 0.00582 0.00120
O17 -0.00231 -0.00081 -0.00007
O18 -0.00357 0.00188 -0.00931
O19 0.00046 0.02319 0.00379
O20 0.00109 0.00062 -0.00416
O21 0.00165 0.00005 0.00216
O22 -0.00098 0.00190 0.00160
O23 0.00119 0.00160 -0.00116
O24 0.00299 -0.00437 0.00798
O25 -0.00217 0.00422 0.00131
O26 -0.04726 0.00099 -0.00205
O27 -0.01882 0.01591 -0.03330
O28 0.00001 0.02845 0.00491
O29 0.00405 0.00021 -0.00477
O30 -0.00708 0.01061 -0.02864
O31 0.00161 0.00619 0.00276
O32 0.00926 -0.00265 0.00596
O33 -0.00548 0.00004 -0.00011
O34 -0.00123 0.00122 -0.00302
O35 0.01106 -0.00275 0.00400
O36 -0.00221 0.00070 -0.00387
K1 -0.00374 -0.00047 -0.00274
K2 -0.00530 0.00109 -0.00057
K3 0.00099 0.00125 0.00075
K4 -0.00440 0.00160 -0.00128
K5 -0.00094 0.00005 -0.00020
K6 -0.00039 -0.00018 -0.00012
K7 -0.00439 -0.00141 -0.00065
K8 0.00041 0.00030 -0.00123
K9 -0.00078 -0.00102 0.00043
K10 0.00133 -0.00219 0.00075
K11 0.00111 0.00036 0.00066
K12 -0.00016 0.00011 0.00221
Nb1 -0.00428 -0.02850 -0.01226
Nb2 -0.02652 -0.00248 -0.00043
Nb3 -0.00175 -0.00377 -0.00679
Nb4 0.00897 -0.00926 0.02463
Ru1 0.00158 0.01080 0.00748
Ru2 -0.00010 0.00001 -0.00532
Ru3 -0.05278 0.00251 -0.01221
Ru4 -0.00489 -0.00395 -0.00055
Ta1 -0.00249 -0.00582 0.00366
Ta2 -0.00044 -0.00038 -0.00298
Ta3 0.04280 0.00849 -0.01957
Ta4 0.00474 0.00909 0.01149

O6 moved by -0.00300 0.01470 -0.00002
O1 -0.00238 0.00009 0.00012
O2 -0.00287 -0.00066 -0.00006
O3 0.00039 -0.00280 0.00418
O4 0.00507 -0.00731 0.00570
O5 -0.01765 -0.00410 0.00141
O6 0.06995 -0.14140 0.09178
O7 0.00429 -0.00626 0.00765
O8 0.00063 0.00303 -0.00068
O9 0.00070 0.00014 0.00191
O10 -0.00040 0.00285 0.00263
O11 -0.00210 -0.00129 0.00067
O12 0.00342 -0.00323 0.00653
O13 0.00099 -0.00190 -0.00317
O14 -0.00094 0.00094 -0.00074
O15 -0.00078 0.00502 0.00066
O16 0.00049 0.00484 0.00050
O17 -0.00061 0.00016 0.00023
O18 -0.00128 0.00207 -0.00407
O19 -0.01014 0.04074 -0.00271
O20 0.00177 0.00089 -0.00499
O21 -0.00010 0.00337 0.00184
O22 -0.00037 0.00378 0.00132
O23 0.00054 0.00336 -0.00096
O24 0.00496 -0.00196 0.00796
O25 -0.00145 0.00582 0.00072
O26 -0.02438 -0.00558 0.00393
O27 -0.01849 0.01615 -0.03311
O28 -0.01102 0.04998 -0.00086
O29 0.00561 0.00055 -0.00568
O30 -0.01247 0.00397 -0.02856
O31 0.00188 0.00494 0.00204
O32 0.01202 0.00229 -0.01332
O33 -0.00159 -0.00123 0.00083
O34 -0.00108 0.00197 -0.00215
O35 0.01834 0.00308 -0.01717
O36 -0.00252 0.00297 -0.00911
K1 0.00062 0.00437 -0.00230
K2 -0.00368 0.00309 -0.00053
K3 0.00033 0.00131 0.00006
K4 -0.00276 0.00361 -0.00124
K5 -0.00072 -0.00066 0.00046
K6 -0.00004 0.00024 -0.00013
K7 -0.00042 0.00383 -0.00108
K8 0.00042 0.00037 -0.00124
K9 -0.00059 -0.00163 0.00110
K10 0.00136 -0.00212 0.00074
K11 0.00034 0.00041 -0.00003
K12 0.00010 0.00042 0.00220
Nb1 -0.00015 -0.04885 -0.01766
Nb2 -0.00611 0.02184 -0.00063
Nb3 -0.00034 -0.00204 -0.00681
Nb4 0.00899 -0.00905 0.02448
Ru1 0.00157 0.00216 0.00184
Ru2 -0.00285 -0.00338 -0.00532
Ru3 -0.01591 0.04722 -0.01245
Ru4 -0.01318 -0.00572 0.00512
Ta1 -0.00929 -0.00752 0.01046
Ta2 -0.00295 -0.00348 -0.00298
Ta3 0.02234 0.00838 -0.01404
Ta4 0.00451 0.00192 0.00475

O6 moved by 0.00300 -0.01470 0.00002
O1 0.00040 0.00045 -0.00246
O2 -0.00517 -0.00048 0.00079
O3 0.00084 0.00126 -0.00098
O4 -0.00220 0.01534 0.00000
O5 0.02438 0.00524 -0.00427
O6 -0.07172 0.14167 -0.09097
O7 -0.00483 0.01207 -0.00427
O8 0.00123 -0.00261 -0.00284
O9 0.00159 -0.00081 0.00187
O10 0.00200 0.00276 0.00016
O11 -0.00344 -0.00098 0.00129
O12 0.00427 -0.00415 0.00592
O13 0.00246 0.00042 0.00228
O14 0.00044 0.00092 -0.00211
O15 0.00009 -0.00352 -0.00138
O16 -0.00067 0.00906 0.00277
O17 -0.00073 0.00001 0.00005
O18 -0.00067 0.00230 -0.00231
O19 0.01071 -0.04018 0.00445
O20 0.00081 -0.00111 0.00094
O21 -0.00055 -0.00453 -0.00275
O22 -0.00144 0.00021 0.00172
O23 0.00183 -0.00295 -0.00380
O24 0.00332 -0.00463 0.00647
O25 -0.00261 0.00127 0.00054
O26 0.02775 0.00542 -0.00106
O27 0.01877 -0.01485 0.03419
O28 0.01010 -0.04771 0.00462
O29 0.00056 -0.00207 0.00164
O30 0.01827 -0.01008 0.03375
O31 0.00080 0.00869 0.00411
O32 -0.01385 -0.00240 0.01347
O33 -0.00055 0.00213 -0.00307
O34 0.00038 0.00181 0.00204
O35 -0.01978 -0.00614 0.01926
O36 -0.00198 -0.00224 0.00314
K1 -0.00093 -0.00490 0.00095
K2 0.00222 -0.00499 -0.00104
K3 -0.00136 -0.00079 -0.00100
K4 0.00214 -0.00371 0.00063
K5 0.00020 0.00217 -0.00218
K6 0.00018 -0.00064 -0.00234
K7 0.00042 -0.00338 0.00296
K8 -0.00240 0.00268 -0.00167
K9 0.00073 0.00167 -0.00128
K10 -0.00162 0.00025 0.00103
K11 -0.00080 -0.00124 -0.00143
K12 0.00087 -0.00074 -0.00039
Nb1 -0.00126 0.04161 0.02320
Nb2 0.00569 -0.02704 -0.00500
Nb3 0.00094 -0.00602 -0.00835
Nb4 -0.01526 0.01052 -0.03187
Ru1 0.00189 -0.00464 -0.00232
Ru2 -0.00245 0.00183 -0.00402
Ru3 0.01155 -0.04797 0.00963
Ru4 0.00988 -0.00114 -0.01035
Ta1 0.01079 -0.00353 -0.00585
Ta2 -0.00424 0.00280 0.00047
Ta3 -0.02316 -0.00807 0.01507
Ta4 0.00517 -0.00436 0.00194

O6 moved by -0.00475 -0.00580 0.01300
O1 -0.00017 -0.00004 -0.00374
O2 -0.00740 0.00029 0.00372
O3 -0.00203 0.00139 -0.00363
O4 0.00964 0.03585 0.02800
O5 0.02178 0.00601 -0.01508
O6 -0.04763 0.10425 -0.23484
O7 0.00641 0.02575 0.02009
O8 0.00223 -0.00158 -0.00426
O9 0.00098 -0.00028 0.00367
O10 0.00153 0.00174 -0.00121
O11 -0.00525 -0.00029 0.00378
O12 0.00371 -0.00366 0.00788
O13 0.00306 0.00348 0.00534
O14 0.00204 0.00209 -0.00231
O15 -0.00135 -0.00018 -0.00455
O16 -0.00180 0.01093 0.00559
O17 0.00063 0.00096 -0.00016
O18 0.00328 0.00261 0.00667
O19 0.00703 -0.03365 -0.00793
O20 -0.00038 -0.00214 0.00357
O21 -0.00170 -0.00099 -0.00562
O22 -0.00196 -0.00094 0.00146
O23 0.00217 -0.00189 -0.00508
O24 0.00268 -0.00368 0.00456
O25 -0.00327 -0.00026 0.00021
O26 0.02584 0.00556 -0.01089
O27 0.02964 -0.02371 0.05408
O28 0.00738 -0.04152 -0.00617
O29 -0.00201 -0.00321 0.00453
O30 0.03223 -0.02262 0.04738
O31 -0.00018 0.01007 0.00646
O32 -0.02447 -0.01533 0.03435
O33 -0.00325 0.00252 -0.00587
O34 0.00116 0.00329 0.00480
O35 -0.03595 -0.02051 0.04257
O36 -0.00149 -0.00574 0.01117
K1 -0.00135 -0.00394 0.00401
K2 -0.00057 -0.00240 0.00414
K3 -0.00223 -0.00102 -0.00159
K4 -0.00143 -0.00044 0.00578
K5 0.00016 0.00267 -0.00251
K6 0.00023 -0.00060 -0.00420
K7 0.00021 -0.00200 0.00595
K8 -0.00234 0.00264 -0.00111
K9 0.00080 0.00245 -0.00172
K10 -0.00177 0.00040 0.00173
K11 -0.00144 -0.00128 -0.00191
K12 0.00104 -0.00084 -0.00249
Nb1 -0.00066 0.03467 0.02955
Nb2 -0.00820 -0.01135 0.01578
Nb3 0.00431 -0.00852 -0.01613
Nb4 -0.02264 0.01662 -0.04925
Ru1 0.00033 -0.01978 -0.01146
Ru2 -0.00276 0.00145 -0.00196
Ru3 -0.00832 -0.02397 0.05692
Ru4 0.02255 0.00313 -0.01852
Ta1 0.02288 0.00137 -0.01574
Ta2 -0.00405 0.00205 0.00278
Ta3 -0.02075 -0.00729 0.02242
Ta4 0.00285 -0.01860 -0.00903

O6 moved by 0.00475 0.00580 -0.01300
O1 -0.00179 0.00055 0.00140
O2 -0.00064 -0.00143 -0.00303
O3 0.00319 -0.00286 0.00667
O4 -0.00689 -0.02849 -0.02257
O5 -0.01529 -0.00487 0.01203
O6 0.04548 -0.10379 0.23551
O7 -0.00690 -0.01964 -0.01672
O8 -0.00047 0.00199 0.00080
O9 0.00130 -0.00039 0.00014
O10 0.00007 0.00393 0.00404
O11 -0.00028 -0.00198 -0.00181
O12 0.00398 -0.00372 0.00452
O13 0.00039 -0.00488 -0.00618
O14 -0.00252 -0.00023 -0.00059
O15 0.00079 0.00156 0.00406
O16 0.00161 0.00302 -0.00233
O17 -0.00201 -0.00079 0.00048
O18 -0.00526 0.00176 -0.01313
O19 -0.00678 0.03512 0.00913
O20 0.00298 0.00193 -0.00765
O21 0.00096 -0.00008 0.00457
O22 0.00015 0.00501 0.00165
O23 0.00027 0.00232 0.00029
O24 0.00561 -0.00291 0.00989
O25 -0.00080 0.00727 0.00098
O26 -0.02200 -0.00573 0.01399
O27 -0.02944 0.02511 -0.05358
O28 -0.00805 0.04312 0.01047
O29 0.00819 0.00169 -0.00855
O30 -0.02618 0.01632 -0.04186
O31 0.00286 0.00349 -0.00032
O32 0.02214 0.01472 -0.03326
O33 0.00123 -0.00171 0.00384
O34 -0.00187 0.00039 -0.00497
O35 0.03517 0.01796 -0.04139
O36 -0.00302 0.00647 -0.01716
K1 0.00108 0.00341 -0.00538
K2 -0.00095 0.00050 -0.00572
K3 0.00119 0.00152 0.00067
K4 0.00083 0.00038 -0.00636
K5 -0.00067 -0.00118 0.00077
K6 -0.00009 0.00022 0.00174
K7 -0.00025 0.00247 -0.00406
K8 0.00034 0.00041 -0.00184
K9 -0.00067 -0.00238 0.00158
K10 0.00152 -0.00227 0.00008
K11 0.00099 0.00046 0.00042
K12 -0.00007 0.00049 0.00429
Nb1 -0.00075 -0.04197 -0.02413
Nb2 0.00468 0.00851 -0.02514
Nb3 -0.00371 0.00048 0.00099
Nb4 0.01628 -0.01511 0.04183
Ru1 0.00309 0.01755 0.01095
Ru2 -0.00247 -0.00307 -0.00751
Ru3 0.00721 0.02069 -0.05549
Ru4 -0.02621 -0.01000 0.01324
Ta1 -0.02106 -0.01241 0.02039
Ta2 -0.00320 -0.00267 -0.00519
Ta3 0.01981 0.00757 -0.02139
Ta4 0.00689 0.01614 0.01593

O7 moved by 0.01500 0.00000 0.00000
O1 0.00173 0.00050 -0.00193
O2 0.00933 -0.01213 -0.01437
O3 0.00335 -0.00110 0.00259
O4 0.00199 0.00583 0.00469
O5 0.01251 -0.01147 -0.01371
O6 -0.00116 0.00472 0.01009
O7 -0.10179 0.00120 -0.00105
O8 -0.00011 0.00010 -0.00135
O9 0.00085 0.00030 0.00001
O10 0.00178 0.00079 -0.00016
O11 -0.00025 -0.00069 0.00068
O12 0.00710 -0.00428 0.00777
O13 0.00145 -0.00107 0.00056
O14 0.01321 0.02056 -0.00241
O15 0.00056 0.00002 0.00144
O16 0.00264 0.00775 0.00113
O17 -0.00086 -0.00019 0.00006
O18 -0.00066 0.00586 0.00849
O19 -0.00558 -0.00056 0.00032
O20 0.00320 -0.00017 -0.00214
O21 -0.00056 -0.01207 0.00419
O22 -0.00081 0.00158 0.00052
O23 0.00382 0.00022 -0.00273
O24 0.00417 -0.00250 0.00574
O25 0.00064 0.00852 0.00175
O26 0.00361 0.00038 0.00141
O27 0.00068 0.00017 0.00184
O28 -0.00069 0.00041 0.00312
O29 0.00199 -0.00105 -0.00172
O30 0.00213 -0.01342 0.00511
O31 0.00244 0.00436 0.00134
O32 0.00885 0.01756 0.00074
O33 -0.00128 0.00091 -0.00273
O34 0.00083 0.00059 -0.00007
O35 -0.00094 -0.00173 0.00096
O36 -0.00210 0.00100 -0.00399
K1 -0.00043 -0.00057 -0.00118
K2 -0.00050 -0.00079 -0.00035
K3 0.00481 0.00012 0.00068
K4 0.00462 -0.00086 0.00033
K5 -0.00048 0.00075 -0.00092
K6 -0.00040 -0.00065 -0.00182
K7 0.00233 0.00039 0.00070
K8 -0.00118 0.00156 -0.00148
K9 0.00017 0.00044 0.00005
K10 0.00013 -0.00066 0.00110
K11 0.00023 -0.00032 -0.00033
K12 0.00292 -0.00007 0.00042
Nb1 -0.00240 -0.00030 -0.00215
Nb2 -0.00165 -0.00287 -0.00698
Nb3 -0.01173 -0.00475 -0.00227
Nb4 -0.00367 0.00372 -0.00768
Ru1 -0.00071 -0.00051 -0.00536
Ru2 -0.00133 0.00005 -0.00212
Ru3 0.04169 0.00115 -0.00166
Ru4 -0.00057 -0.00229 -0.00035
Ta1 -0.00949 -0.00987 0.00475
Ta2 -0.01599 -0.00479 0.00213
Ta3 -0.00984 -0.00020 0.00502
Ta4 0.03140 0.00041 0.00331

O7 moved by -0.01500 0.00000 0.00000
O1 -0.00374 0.00011 -0.00039
O2 -0.01727 0.01119 0.01516
O3 -0.00212 -0.00047 0.00061
O4 0.00077 0.00176 0.00060
O5 -0.00559 0.01222 0.01061
O6 -0.00044 -0.00446 -0.00912
O7 0.10130 0.00453 0.00444
O8 0.00185 0.00030 -0.00210
O9 0.00144 -0.00097 0.00377
O10 -0.00018 0.00475 0.00292
O11 -0.00530 -0.00159 0.00130
O12 0.00059 -0.00307 0.00469
O13 0.00199 -0.00043 -0.00146
O14 -0.01381 -0.01849 -0.00036
O15 -0.00113 0.00136 -0.00197
O16 -0.00279 0.00620 0.00218
O17 -0.00048 0.00036 0.00022
O18 -0.00146 -0.00146 -0.01513
O19 0.00580 0.00218 0.00116
O20 -0.00068 -0.00009 -0.00189
O21 -0.00004 0.01094 -0.00508
O22 -0.00100 0.00242 0.00253
O23 -0.00133 0.00026 -0.00208
O24 0.00411 -0.00409 0.00869
O25 -0.00472 -0.00150 -0.00051
O26 -0.00032 -0.00043 0.00136
O27 -0.00035 0.00093 -0.00074
O28 0.00005 0.00117 0.00093
O29 0.00422 -0.00047 -0.00236
O30 0.00350 0.00730 -0.00013
O31 0.00025 0.00926 0.00479
O32 -0.01080 -0.01820 -0.00055
O33 -0.00087 0.00000 0.00045
O34 -0.00154 0.00283 -0.00022
O35 -0.00052 -0.00120 0.00103
O36 -0.00239 -0.00028 -0.00196
K1 0.00036 0.00035 -0.00018
K2 -0.00122 -0.00091 -0.00102
K3 -0.00512 0.00026 -0.00139
K4 -0.00574 0.00067 -0.00142
K5 -0.00003 0.00075 -0.00082
K6 0.00055 0.00026 -0.00064
K7 -0.00258 -0.00021 0.00115
K8 -0.00081 0.00147 -0.00143
K9 -0.00006 -0.00039 -0.00021
K10 -0.00036 -0.00118 0.00068
K11 -0.00069 -0.00051 -0.00110
K12 -0.00195 -0.00029 0.00142
Nb1 0.00092 -0.00717 0.00745
Nb2 0.00237 -0.00264 0.00385
Nb3 0.01225 -0.00336 -0.01292
Nb4 -0.00257 -0.00203 0.00041
Ru1 0.00421 -0.00165 0.00505
Ru2 -0.00391 -0.00156 -0.00725
Ru3 -0.04709 -0.00022 -0.00275
Ru4 -0.00282 -0.00459 -0.00481
Ta1 0.01112 -0.00108 -0.00024
Ta2 0.00882 0.00405 -0.00462
Ta3 0.00900 0.00053 -0.00390
Ta4 -0.02166 -0.00347 0.00327

O7 moved by -0.00300 0.01470 -0.00002
O1 -0.00091 -0.01047 -0.00605
O2 -0.04695 0.00538 0.02901
O3 0.00035 -0.00100 0.00079
O4 0.00331 0.01098 0.01060
O5 -0.02734 0.00397 0.01876
O6 0.01210 -0.00709 0.02612
O7 0.01837 -0.32719 -0.10129
O8 -0.00203 0.00263 -0.00123
O9 0.00180 -0.00231 0.00616
O10 -0.00139 0.00922 0.00586
O11 -0.00460 -0.00250 0.00338
O12 0.00375 -0.00368 0.00570
O13 0.00152 -0.00213 -0.00155
O14 0.04498 0.02579 -0.01388
O15 0.00196 0.00046 0.00456
O16 0.00013 -0.00440 -0.00328
O17 -0.00291 -0.00058 0.00266
O18 0.01817 -0.00621 0.03596
O19 -0.00059 0.06291 0.02816
O20 0.00466 0.00312 -0.00474
O21 -0.02851 0.04882 -0.04165
O22 -0.00113 0.00218 0.00127
O23 0.00585 0.00438 -0.00595
O24 0.00400 -0.00115 0.00367
O25 0.00338 0.01614 0.00230
O26 0.00102 -0.00110 0.00316
O27 0.00194 0.00081 0.00476
O28 -0.00062 0.00072 0.00141
O29 0.00124 0.00157 -0.00182
O30 -0.01795 0.03368 -0.02716
O31 -0.00089 0.01381 0.00789
O32 0.03302 0.01707 -0.00981
O33 -0.00055 -0.00129 0.00225
O34 -0.00271 0.08328 0.03135
O35 -0.00335 -0.00224 0.00364
O36 -0.00238 0.00201 -0.00572
K1 -0.00224 -0.00165 -0.00227
K2 -0.00019 -0.00149 -0.00401
K3 -0.00372 0.00662 0.00047
K4 -0.00009 0.00587 0.00198
K5 -0.00020 0.00128 -0.00093
K6 -0.00178 -0.00183 -0.00310
K7 -0.00064 0.00547 0.00396
K8 -0.00126 0.00199 -0.00137
K9 0.00140 -0.00519 0.00152
K10 0.00150 -0.00615 0.00238
K11 0.00009 -0.00126 -0.00393
K12 0.00095 0.00640 0.00028
Nb1 0.01326 -0.04520 0.01740
Nb2 -0.00781 0.00354 -0.02230
Nb3 0.02360 0.00476 -0.02099
Nb4 0.00899 -0.03411 0.00993
Ru1 -0.00684 0.00749 -0.02057
Ru2 -0.00048 -0.00433 -0.00787
Ru3 -0.01040 0.06290 0.00878
Ru4 0.00001 -0.00682 -0.00536
Ta1 -0.02203 -0.01101 0.01603
Ta2 -0.02957 -0.00770 0.01444
Ta3 0.01939 0.00799 -0.01024
Ta4 0.00135 0.03680 0.01048

O7 moved by 0.00300 -0.01470 0.00002
O1 -0.00107 0.01099 0.00375
O2 0.03853 -0.00681 -0.02811
O3 0.00089 -0.00050 0.00243
O4 -0.00055 -0.00334 -0.00529
O5 0.03441 -0.00268 -0.02169
O6 -0.01375 0.00779 -0.02489
O7 -0.01896 0.33275 0.10459
O8 0.00395 -0.00224 -0.00232
O9 0.00050 0.00162 -0.00242
O10 0.00299 -0.00361 -0.00308
O11 -0.00092 0.00021 -0.00145
O12 0.00394 -0.00374 0.00673
O13 0.00191 0.00077 0.00066
O14 -0.04498 -0.02405 0.01080
O15 -0.00263 0.00097 -0.00526
O16 -0.00031 0.01831 0.00651
O17 0.00153 0.00073 -0.00240
O18 -0.02017 0.01010 -0.04266
O19 0.00080 -0.06241 -0.02725
O20 -0.00203 -0.00328 0.00066
O21 0.02737 -0.04924 0.03997
O22 -0.00068 0.00181 0.00177
O23 -0.00354 -0.00403 0.00120
O24 0.00427 -0.00547 0.01077
O25 -0.00744 -0.00906 -0.00105
O26 0.00227 0.00106 -0.00032
O27 -0.00156 0.00028 -0.00354
O28 0.00000 0.00058 0.00255
O29 0.00483 -0.00305 -0.00219
O30 0.02400 -0.04031 0.03265
O31 0.00357 -0.00019 -0.00174
O32 -0.03517 -0.01715 0.01018
O33 -0.00160 0.00221 -0.00447
O34 0.00192 -0.07816 -0.03103
O35 0.00191 -0.00069 -0.00162
O36 -0.00211 -0.00124 -0.00026
K1 0.00220 0.00140 0.00090
K2 -0.00154 -0.00025 0.00265
K3 0.00299 -0.00615 -0.00131
K4 -0.00055 -0.00609 -0.00290
K5 -0.00032 0.00021 -0.00079
K6 0.00189 0.00145 0.00064
K7 0.00048 -0.00516 -0.00232
K8 -0.00071 0.00105 -0.00155
K9 -0.00124 0.00524 -0.00170
K10 -0.00178 0.00427 -0.00059
K11 -0.00053 0.00045 0.00246
K12 -0.00008 -0.00686 0.00182
Nb1 -0.01455 0.03825 -0.01153
Nb2 0.00846 -0.00896 0.01894
Nb3 -0.02300 -0.01272 0.00596
Nb4 -0.01531 0.03534 -0.01753
Ru1 0.01042 -0.00973 0.02048
Ru2 -0.00483 0.00282 -0.00147
Ru3 0.00473 -0.07589 -0.02007
Ru4 -0.00332 -0.00010 0.00014
Ta1 0.02356 -0.00015 -0.01141
Ta2 0.02237 0.00715 -0.01695
Ta3 -0.02022 -0.00777 0.01117
Ta4 0.00876 -0.02676 0.00280

O7 moved by -0.00475 -0.00580 0.01300
O1 -0.00253 0.00037 -0.00112
O2 -0.01618 0.01028 0.00811
O3 -0.00107 -0.00001 -0.00041
O4 0.00222 0.00755 0.00637
O5 -0.00544 0.01118 0.00520
O6 0.00574 0.00885 0.01263
O7 0.03016 0.04211 -0.08443
O8 -0.00050 -0.00093 -0.00012
O9 0.00122 -0.00069 0.00428
O10 -0.00008 0.00491 0.00312
O11 -0.00339 -0.00109 0.00173
O12 0.00163 -0.00265 0.00352
O13 0.00273 -0.00079 0.00059
O14 -0.01256 -0.01291 -0.00493
O15 0.00151 -0.00060 0.00307
O16 -0.00157 0.00651 0.00133
O17 -0.00205 0.00002 0.00209
O18 0.00754 0.00988 0.01172
O19 0.00207 0.00075 -0.00492
O20 0.00165 -0.00052 -0.00230
O21 0.00800 -0.01718 0.00285
O22 -0.00165 0.00177 0.00398
O23 0.00128 -0.00030 -0.00227
O24 0.00413 -0.00464 0.00894
O25 -0.00384 -0.00117 -0.00087
O26 0.00146 0.00019 0.00209
O27 0.00142 -0.00015 0.00291
O28 0.00078 0.00102 0.00334
O29 0.00221 -0.00163 -0.00079
O30 0.00912 -0.01780 0.00269
O31 0.00046 0.00912 0.00479
O32 -0.00960 -0.01280 -0.00425
O33 -0.00100 0.00015 0.00125
O34 -0.00026 -0.00077 0.00053
O35 -0.00203 -0.00147 0.00303
O36 -0.00246 -0.00079 -0.00188
K1 -0.00016 -0.00023 -0.00043
K2 -0.00079 -0.00127 -0.00153
K3 -0.00097 -0.00071 0.00172
K4 -0.00069 -0.00110 0.00178
K5 -0.00024 0.00099 -0.00147
K6 -0.00003 -0.00032 -0.00076
K7 -0.00119 -0.00153 0.00345
K8 -0.00100 0.00173 -0.00214
K9 0.00004 0.00050 0.00064
K10 -0.00009 -0.00028 0.00145
K11 -0.00016 -0.00085 -0.00156
K12 -0.00102 -0.00161 0.00516
Nb1 -0.00508 0.00151 -0.00486
Nb2 -0.00314 -0.00344 -0.01088
Nb3 0.00855 -0.00499 -0.01076
Nb4 -0.00695 0.00475 -0.00852
Ru1 -0.00182 -0.00019 -0.00912
Ru2 -0.00089 -0.00049 -0.01000
Ru3 -0.01675 -0.01572 0.03768
Ru4 -0.00030 -0.00335 -0.00740
Ta1 0.00711 -0.00166 0.00288
Ta2 0.00461 0.00363 -0.00164
Ta3 0.00626 -0.00105 -0.00267
Ta4 -0.00443 -0.01010 0.02709

O7 moved by 0.00475 0.00580 -0.01300
O1 0.00056 0.00023 -0.00117
O2 0.00825 -0.01128 -0.00746
O3 0.00230 -0.00153 0.00362
O4 0.00054 0.00004 -0.00108
O5 0.01232 -0.01037 -0.00805
O6 -0.00754 -0.00872 -0.01176
O7 -0.03068 -0.03635 0.08777
O8 0.00223 0.00135 -0.00333
O9 0.00106 0.00003 -0.00050
O10 0.00168 0.00067 -0.00034
O11 -0.00213 -0.00119 0.00022
O12 0.00606 -0.00472 0.00892
O13 0.00074 -0.00071 -0.00150
O14 0.01195 0.01482 0.00222
O15 -0.00209 0.00198 -0.00359
O16 0.00139 0.00743 0.00194
O17 0.00071 0.00016 -0.00180
O18 -0.00955 -0.00537 -0.01830
O19 -0.00186 0.00088 0.00641
O20 0.00089 0.00028 -0.00175
O21 -0.00872 0.01617 -0.00370
O22 -0.00015 0.00223 -0.00093
O23 0.00119 0.00075 -0.00251
O24 0.00417 -0.00194 0.00552
O25 -0.00023 0.00820 0.00211
O26 0.00182 -0.00023 0.00071
O27 -0.00109 0.00125 -0.00181
O28 -0.00143 0.00056 0.00072
O29 0.00400 0.00009 -0.00329
O30 -0.00328 0.01151 0.00226
O31 0.00223 0.00447 0.00133
O32 0.00768 0.01241 0.00432
O33 -0.00114 0.00075 -0.00352
O34 -0.00045 0.00417 -0.00083
O35 0.00056 -0.00148 -0.00106
O36 -0.00205 0.00151 -0.00410
K1 0.00010 0.00001 -0.00095
K2 -0.00093 -0.00043 0.00016
K3 -0.00012 0.00120 -0.00269
K4 0.00037 0.00080 -0.00260
K5 -0.00026 0.00051 -0.00026
K6 0.00018 -0.00008 -0.00169
K7 0.00118 0.00197 -0.00221
K8 -0.00099 0.00131 -0.00078
K9 0.00008 -0.00045 -0.00079
K10 -0.00014 -0.00157 0.00033
K11 -0.00029 0.00002 0.00012
K12 0.00174 0.00097 -0.00267
Nb1 0.00365 -0.00898 0.01014
Nb2 0.00393 -0.00208 0.00778
Nb3 -0.00802 -0.00311 -0.00433
Nb4 0.00063 -0.00305 0.00123
Ru1 0.00528 -0.00196 0.00884
Ru2 -0.00435 -0.00107 0.00060
Ru3 0.01135 0.01663 -0.04209
Ru4 -0.00309 -0.00348 0.00226
Ta1 -0.00550 -0.00934 0.00170
Ta2 -0.01181 -0.00433 -0.00090
Ta3 -0.00710 0.00138 0.00369
Ta4 0.01419 0.00707 -0.02051

O8 moved by 0.01500 0.00000 0.00000
O1 0.00130 0.00358 0.00132
O2 0.00449 0.00302 -0.00975
O3 0.00213 -0.00058 0.00391
O4 0.00362 0.01031 0.00699
O5 -0.00753 -0.00160 0.00361
O6 -0.00049 -0.00010 0.00209
O7 -0.00124 -0.00032 -0.00168
O8 -0.28733 -0.03780 0.08543
O9 -0.00737 0.01005 -0.02147
O10 0.01135 0.03659 0.00958
O11 0.00076 -0.00091 -0.00042
O12 0.00347 -0.00168 0.00092
O13 0.00415 -0.00375 -0.00134
O14 -0.00233 0.00056 -0.00126
O15 0.05029 -0.01789 0.04127
O16 0.00009 0.00289 -0.00202
O17 0.06077 0.01253 -0.02793
O18 -0.00207 0.00406 -0.00810
O19 0.01359 -0.03978 -0.02586
O20 0.00152 -0.00053 -0.00225
O21 -0.00933 0.01523 -0.03646
O22 0.00853 -0.02513 -0.01718
O23 0.06957 0.01305 -0.02919
O24 0.04344 -0.01508 0.03362
O25 0.00079 0.00257 -0.00002
O26 0.01126 0.00725 0.00070
O27 0.00234 0.00089 0.00418
O28 0.01455 0.05003 0.01514
O29 0.00881 -0.00125 -0.00590
O30 0.00037 -0.00222 -0.00281
O31 0.00018 0.00348 0.00086
O32 0.00624 -0.00088 -0.00485
O33 -0.00057 -0.00051 0.00128
O34 -0.00063 -0.00105 -0.00379
O35 -0.01237 -0.00299 0.00709
O36 -0.00465 0.00131 -0.00780
K1 -0.00460 0.00027 -0.00214
K2 0.00416 0.00076 -0.00357
K3 0.00021 0.00054 0.00011
K4 -0.00169 -0.00223 0.00141
K5 0.00489 0.00160 -0.00340
K6 0.00082 -0.00056 -0.00099
K7 0.00657 -0.00200 -0.00042
K8 -0.00566 0.00170 -0.00296
K9 -0.00100 0.00014 0.00349
K10 0.00640 0.00127 0.00227
K11 -0.00140 -0.00218 0.00039
K12 -0.00027 0.00022 0.00377
Nb1 -0.00342 -0.00340 0.00456
Nb2 0.00079 -0.03074 -0.01967
Nb3 0.00490 -0.00804 0.01352
Nb4 -0.00748 0.00335 0.00227
Ru1 -0.03966 0.00198 -0.01090
Ru2 0.06700 0.00634 -0.01987
Ru3 0.00159 0.02255 0.00895
Ru4 0.00478 0.01350 0.00348
Ta1 -0.00377 -0.00433 0.00864
Ta2 -0.03593 0.00341 -0.01253
Ta3 0.00058 -0.01910 -0.01371
Ta4 0.01453 -0.00839 0.02940

O8 moved by -0.01500 0.00000 0.00000
O1 -0.00333 -0.00307 -0.00365
O2 -0.01253 -0.00415 0.01045
O3 -0.00092 -0.00099 -0.00072
O4 -0.00080 -0.00249 -0.00159
O5 0.01424 0.00261 -0.00642
O6 -0.00110 0.00038 -0.00103
O7 0.00071 0.00619 0.00509
O8 0.28738 0.03777 -0.08768
O9 0.00925 -0.01085 0.02552
O10 -0.00995 -0.03060 -0.00660
O11 -0.00593 -0.00130 0.00223
O12 0.00425 -0.00572 0.01158
O13 -0.00066 0.00206 0.00034
O14 0.00172 0.00132 -0.00162
O15 -0.05151 0.01957 -0.04248
O16 -0.00026 0.01098 0.00530
O17 -0.06140 -0.01216 0.02776
O18 -0.00002 0.00041 0.00139
O19 -0.01314 0.04187 0.02752
O20 0.00109 0.00031 -0.00184
O21 0.00912 -0.01618 0.03523
O22 -0.01053 0.02875 0.02009
O23 -0.06838 -0.01283 0.02484
O24 -0.03455 0.00828 -0.01868
O25 -0.00490 0.00456 0.00129
O26 -0.00803 -0.00729 0.00214
O27 -0.00198 0.00025 -0.00305
O28 -0.01496 -0.04895 -0.01132
O29 -0.00266 -0.00028 0.00185
O30 0.00530 -0.00382 0.00767
O31 0.00250 0.01009 0.00530
O32 -0.00798 0.00068 0.00502
O33 -0.00161 0.00139 -0.00348
O34 -0.00008 0.00482 0.00359
O35 0.01096 0.00009 -0.00506
O36 0.00013 -0.00055 0.00182
K1 0.00455 -0.00052 0.00074
K2 -0.00603 -0.00218 0.00209
K3 -0.00126 -0.00002 -0.00102
K4 0.00130 0.00197 -0.00223
K5 -0.00554 -0.00023 0.00137
K6 -0.00069 0.00013 -0.00146
K7 -0.00670 0.00185 0.00241
K8 0.00369 0.00137 0.00004
K9 0.00111 -0.00011 -0.00365
K10 -0.00654 -0.00298 -0.00017
K11 0.00099 0.00135 -0.00186
K12 0.00128 -0.00053 -0.00195
Nb1 -0.00841 -0.00614 0.00601
Nb2 -0.00018 0.02508 0.01641
Nb3 -0.00457 0.00009 -0.02880
Nb4 0.00117 -0.00171 -0.00944
Ru1 0.04278 -0.00434 0.01100
Ru2 -0.05981 -0.00524 0.00417
Ru3 -0.00705 -0.02307 -0.01391
Ru4 -0.00802 -0.02038 -0.00878
Ta1 0.00534 -0.00673 -0.00404
Ta2 0.02896 -0.00402 0.00984
Ta3 -0.00120 0.01949 0.01466
Ta4 -0.00462 0.00570 -0.02223

O8 moved by -0.00300 0.01470 -0.00002
O1 -0.00128 0.00220 -0.00110
O2 -0.00256 0.00045 -0.00157
O3 0.00108 -0.00040 0.00238
O4 0.00089 0.00571 0.00289
O5 0.00377 0.00308 -0.00113
O6 -0.00200 0.00276 -0.00104
O7 -0.00017 0.00599 0.00215
O8 0.02141 -0.10168 -0.00207
O9 0.00614 0.00046 -0.00818
O10 0.01742 0.01693 0.00038
O11 -0.00302 -0.00207 0.00013
O12 0.00336 -0.00324 0.00502
O13 0.00159 -0.00186 -0.00065
O14 -0.00040 0.00077 -0.00257
O15 -0.01042 -0.00112 -0.00421
O16 -0.00034 0.00674 0.00176
O17 -0.00119 -0.00696 0.00063
O18 -0.00156 0.00274 -0.00447
O19 -0.01244 0.01084 0.01401
O20 0.00125 -0.00007 -0.00102
O21 0.00347 0.00047 -0.01114
O22 -0.01466 0.00889 0.01398
O23 -0.00057 0.00054 -0.00218
O24 -0.00602 -0.00575 0.00464
O25 -0.00204 0.00244 0.00031
O26 0.00587 0.00339 0.00026
O27 0.00079 0.00081 0.00173
O28 0.01482 0.01708 0.00291
O29 0.00138 -0.00049 -0.00080
O30 0.00332 -0.00317 0.00402
O31 0.00135 0.00937 0.00336
O32 -0.00303 0.00043 0.00162
O33 -0.00204 0.00300 -0.00235
O34 -0.00055 0.00157 -0.00007
O35 -0.00123 0.00062 0.00154
O36 -0.00181 0.00028 -0.00144
K1 0.00027 0.00014 -0.00078
K2 -0.00258 0.00387 -0.00146
K3 -0.00054 0.00002 -0.00044
K4 -0.00047 -0.00075 0.00014
K5 -0.00013 0.00338 0.00014
K6 0.00009 -0.00039 -0.00119
K7 -0.00108 0.00437 0.00007
K8 -0.00075 0.00178 -0.00169
K9 0.00007 0.00048 -0.00042
K10 -0.00022 0.00175 0.00202
K11 -0.00053 -0.00091 -0.00028
K12 0.00053 0.00023 0.00052
Nb1 -0.00564 0.02147 0.00206
Nb2 -0.00115 -0.01491 -0.00394
Nb3 0.00117 -0.00658 -0.00285
Nb4 -0.00281 0.00242 -0.00626
Ru1 0.00493 0.00006 0.00325
Ru2 -0.01297 0.04366 -0.00518
Ru3 -0.00213 -0.01025 -0.00617
Ru4 -0.00061 -0.01070 -0.00548
Ta1 0.00152 -0.00416 -0.00022
Ta2 -0.00085 -0.00067 0.00285
Ta3 -0.00244 -0.01072 -0.00114
Ta4 0.00577 -0.00428 0.00871

O8 moved by 0.00300 -0.01470 0.00002
O1 -0.00066 -0.00159 -0.00120
O2 -0.00546 -0.00157 0.00225
O3 0.00016 -0.00115 0.00084
O4 0.00185 0.00186 0.00242
O5 0.00290 -0.00210 -0.00160
O6 0.00034 -0.00251 0.00211
O7 -0.00036 -0.00014 0.00130
O8 -0.01933 0.10212 -0.00154
O9 -0.00384 -0.00119 0.01188
O10 -0.01543 -0.01103 0.00243
O11 -0.00254 -0.00023 0.00184
O12 0.00433 -0.00411 0.00740
O13 0.00186 0.00041 -0.00022
O14 -0.00010 0.00111 -0.00029
O15 0.00995 0.00241 0.00381
O16 0.00016 0.00717 0.00150
O17 -0.00022 0.00711 -0.00030
O18 -0.00042 0.00161 -0.00197
O19 0.01253 -0.00936 -0.01250
O20 0.00132 -0.00015 -0.00304
O21 -0.00425 -0.00139 0.00995
O22 0.01314 -0.00509 -0.01126
O23 0.00322 -0.00006 -0.00270
O24 0.01436 -0.00077 0.00986
O25 -0.00200 0.00460 0.00091
O26 -0.00254 -0.00340 0.00254
O27 -0.00045 0.00031 -0.00060
O28 -0.01565 -0.01545 0.00122
O29 0.00485 -0.00102 -0.00330
O30 0.00234 -0.00287 0.00088
O31 0.00133 0.00421 0.00274
O32 0.00129 -0.00063 -0.00145
O33 -0.00008 -0.00209 0.00010
O34 -0.00017 0.00218 -0.00009
O35 -0.00032 -0.00354 0.00048
O36 -0.00270 0.00047 -0.00458
K1 -0.00034 -0.00035 -0.00059
K2 0.00063 -0.00490 -0.00015
K3 -0.00051 0.00049 -0.00051
K4 0.00010 0.00046 -0.00097
K5 -0.00038 -0.00187 -0.00193
K6 0.00005 0.00000 -0.00126
K7 0.00109 -0.00488 0.00204
K8 -0.00125 0.00124 -0.00124
K9 0.00005 -0.00043 0.00028
K10 0.00002 -0.00361 -0.00020
K11 0.00008 0.00009 -0.00117
K12 0.00043 -0.00056 0.00129
Nb1 0.00448 -0.02875 0.00325
Nb2 0.00194 0.00936 0.00072
Nb3 -0.00056 -0.00146 -0.01224
Nb4 -0.00346 -0.00097 -0.00103
Ru1 -0.00140 -0.00212 -0.00379
Ru2 0.00642 -0.04536 -0.00358
Ru3 -0.00321 0.00986 0.00113
Ru4 -0.00272 0.00390 0.00037
Ta1 0.00000 -0.00686 0.00486
Ta2 -0.00655 -0.00008 -0.00530
Ta3 0.00164 0.01093 0.00204
Ta4 0.00403 0.00170 -0.00183

O8 moved by -0.00475 -0.00580 0.01300
O1 -0.00203 -0.00421 -0.00354
O2 -0.01546 -0.00575 0.01382
O3 -0.00005 -0.00057 0.00002
O4 0.00037 -0.00289 -0.00106
O5 0.01183 0.00161 -0.00600
O6 -0.00153 -0.00007 -0.00207
O7 0.00042 0.00353 0.00484
O8 0.18064 0.07013 -0.16202
O9 -0.00396 -0.01763 0.04043
O10 -0.00916 -0.02300 -0.00878
O11 -0.00501 -0.00177 0.00310
O12 0.00563 -0.00677 0.01392
O13 0.00058 0.00306 0.00161
O14 0.00211 0.00036 0.00042
O15 -0.01688 0.01294 -0.02782
O16 -0.00030 0.01137 0.00653
O17 -0.04853 -0.00663 0.01533
O18 0.00164 -0.00097 0.00447
O19 -0.01206 0.03468 0.01847
O20 0.00150 0.00116 0.00014
O21 -0.00252 -0.02292 0.05005
O22 -0.00996 0.02431 0.01306
O23 -0.04974 -0.01006 0.01905
O24 -0.00339 0.00490 -0.01151
O25 -0.00347 0.00599 0.00268
O26 -0.00527 -0.00594 0.00135
O27 -0.00100 0.00063 -0.00207
O28 -0.01371 -0.03783 -0.01278
O29 -0.00181 -0.00031 0.00141
O30 0.00464 -0.00346 0.00759
O31 0.00213 0.00765 0.00521
O32 -0.00683 0.00055 0.00440
O33 -0.00187 0.00073 -0.00428
O34 -0.00019 0.00566 0.00509
O35 0.00841 -0.00084 -0.00439
O36 -0.00052 -0.00016 0.00183
K1 0.00288 -0.00069 0.00125
K2 -0.00297 -0.00465 0.00414
K3 -0.00135 0.00016 -0.00162
K4 0.00143 0.00216 -0.00197
K5 -0.00227 0.00042 0.00533
K6 -0.00078 0.00017 -0.00212
K7 -0.00381 -0.00142 0.00503
K8 0.00199 0.00109 0.00051
K9 0.00138 -0.00044 -0.00356
K10 -0.00358 -0.00237 0.00455
K11 0.00109 0.00152 -0.00169
K12 0.00153 -0.00078 -0.00192
Nb1 0.00493 -0.01581 0.02943
Nb2 -0.00051 0.02099 0.01541
Nb3 -0.00478 0.00474 -0.03675
Nb4 -0.00012 -0.00412 -0.01179
Ru1 0.02770 -0.00075 0.00170
Ru2 -0.02920 -0.02341 0.04653
Ru3 -0.00510 -0.01712 -0.01087
Ru4 -0.00578 -0.01560 -0.00681
Ta1 0.00394 -0.00908 -0.00623
Ta2 0.01489 0.00007 -0.00025
Ta3 -0.00158 0.01692 0.01443
Ta4 -0.00460 0.01054 -0.03125

O8 moved by 0.00475 0.00580 -0.01300
O1 0.00003 0.00478 0.00121
O2 0.00741 0.00462 -0.01311
O3 0.00126 -0.00098 0.00317
O4 0.00242 0.01058 0.00643
O5 -0.00511 -0.00061 0.00320
O6 -0.00009 0.00034 0.00310
O7 -0.00092 0.00226 -0.00144
O8 -0.18024 -0.06986 0.15898
O9 0.00642 0.01745 -0.03774
O10 0.01068 0.02877 0.01181
O11 -0.00048 -0.00053 -0.00111
O12 0.00203 -0.00058 -0.00152
O13 0.00290 -0.00462 -0.00252
O14 -0.00253 0.00154 -0.00337
O15 0.01695 -0.01167 0.02752
O16 0.00011 0.00246 -0.00329
O17 0.04787 0.00687 -0.01519
O18 -0.00358 0.00533 -0.01092
O19 0.01238 -0.03277 -0.01705
O20 0.00109 -0.00137 -0.00422
O21 0.00172 0.02142 -0.05005
O22 0.00808 -0.02056 -0.00997
O23 0.05151 0.01029 -0.02340
O24 0.01121 -0.01145 0.02587
O25 -0.00062 0.00108 -0.00145
O26 0.00851 0.00589 0.00147
O27 0.00136 0.00049 0.00321
O28 0.01316 0.03920 0.01655
O29 0.00797 -0.00120 -0.00546
O30 0.00103 -0.00258 -0.00271
O31 0.00053 0.00600 0.00095
O32 0.00511 -0.00075 -0.00425
O33 -0.00028 0.00016 0.00207
O34 -0.00051 -0.00184 -0.00522
O35 -0.00986 -0.00208 0.00640
O36 -0.00399 0.00091 -0.00781
K1 -0.00293 0.00048 -0.00263
K2 0.00113 0.00328 -0.00562
K3 0.00030 0.00036 0.00069
K4 -0.00179 -0.00241 0.00115
K5 0.00164 0.00092 -0.00739
K6 0.00091 -0.00059 -0.00034
K7 0.00365 0.00128 -0.00304
K8 -0.00397 0.00194 -0.00344
K9 -0.00124 0.00046 0.00340
K10 0.00343 0.00066 -0.00245
K11 -0.00154 -0.00236 0.00022
K12 -0.00057 0.00048 0.00373
Nb1 -0.01300 0.00752 -0.02173
Nb2 0.00119 -0.02657 -0.01863
Nb3 0.00557 -0.01287 0.02180
Nb4 -0.00616 0.00562 0.00451
Ru1 -0.02470 -0.00126 -0.00240
Ru2 0.03173 0.02302 -0.05876
Ru3 -0.00033 0.01669 0.00593
Ru4 0.00250 0.00866 0.00154
Ta1 -0.00240 -0.00192 0.01088
Ta2 -0.02190 -0.00086 -0.00203
Ta3 0.00089 -0.01656 -0.01346
Ta4 0.01410 -0.01300 0.03792

O9 moved by 0.01500 0.00000 0.00000
O1 -0.00011 0.00073 0.00156
O2 -0.01553 0.00079 -0.00343
O3 0.00319 -0.00018 0.00773
O4 0.00405 0.00443 0.00192
O5 0.00146 0.00054 -0.00054
O6 -0.00025 -0.00021 0.00040
O7 -0.00056 0.00354 0.00198
O8 -0.00741 0.00361 -0.00928
O9 -0.15200 0.03827 -0.08725
O10 0.00054 0.01450 0.01440
O11 0.04792 -0.00093 0.00003
O12 0.02219 -0.01854 0.03999
O13 0.00436 -0.00119 -0.00172
O14 -0.00027 0.00002 0.00093
O15 0.00218 0.00156 -0.00224
O16 0.00067 0.02489 0.02005
O17 0.03817 -0.00145 0.00310
O18 0.00173 0.00287 -0.00485
O19 0.00000 0.00153 0.00087
O20 0.00353 0.00112 -0.00211
O21 -0.00046 -0.00091 0.00040
O22 -0.00122 -0.01859 -0.00141
O23 0.00187 -0.00044 -0.00053
O24 0.01276 -0.01582 0.03505
O25 -0.00113 0.00518 0.00390
O26 0.00320 0.00082 0.00160
O27 0.00136 0.00162 -0.00005
O28 -0.00012 0.00074 0.00166
O29 0.00352 -0.00166 -0.00315
O30 0.00325 -0.00321 0.00208
O31 0.00178 -0.02217 -0.00161
O32 -0.00297 0.00018 0.00115
O33 -0.00296 0.00045 -0.00329
O34 -0.00030 0.00133 -0.00057
O35 -0.00108 -0.00252 0.00029
O36 -0.00450 0.00085 -0.00598
K1 -0.00132 -0.00091 -0.00168
K2 0.00290 -0.00230 -0.00019
K3 -0.00195 -0.00042 -0.00149
K4 0.00034 -0.00020 -0.00168
K5 0.00320 0.00132 0.00097
K6 -0.00108 0.00075 -0.00119
K7 0.00066 0.00086 0.00054
K8 -0.00224 0.00250 -0.00139
K9 0.00068 0.00083 -0.00048
K10 0.00050 -0.00113 -0.00013
K11 0.00454 0.00200 0.00069
K12 0.00503 -0.00230 0.00066
Nb1 0.00085 -0.00379 0.00216
Nb2 -0.00202 -0.00339 -0.00104
Nb3 0.02073 0.00065 -0.00694
Nb4 -0.00638 0.00075 -0.00197
Ru1 -0.03364 -0.00894 0.01800
Ru2 0.04649 -0.00522 0.01263
Ru3 -0.00108 -0.00034 -0.00275
Ru4 0.00182 0.01643 0.01063
Ta1 0.00149 -0.01830 -0.00535
Ta2 -0.01505 0.00901 -0.02679
Ta3 0.00023 -0.00887 -0.00640
Ta4 0.00843 -0.00071 0.00213

O9 moved by -0.01500 0.00000 0.00000
O1 -0.00186 -0.00017 -0.00387
O2 0.00713 -0.00211 0.00457
O3 -0.00195 -0.00136 -0.00450
O4 -0.00127 0.00327 0.00343
O5 0.00524 0.00048 -0.00223
O6 -0.00139 0.00047 0.00066
O7 0.00002 0.00233 0.00147
O8 0.00921 -0.00316 0.00574
O9 0.15439 -0.03881 0.09077
O10 0.00093 -0.00879 -0.01162
O11 -0.05416 -0.00126 0.00172
O12 -0.01471 0.01120 -0.02763
O13 -0.00091 -0.00038 0.00078
O14 -0.00024 0.00185 -0.00379
O15 -0.00265 -0.00024 0.00183
O16 -0.00069 -0.01096 -0.01669
O17 -0.03846 0.00154 -0.00263
O18 -0.00386 0.00158 -0.00181
O19 0.00022 0.00011 0.00061
O20 -0.00093 -0.00133 -0.00197
O21 -0.00026 -0.00017 -0.00134
O22 -0.00069 0.02251 0.00436
O23 0.00055 0.00086 -0.00421
O24 -0.00435 0.00912 -0.02034
O25 -0.00292 0.00190 -0.00264
O26 0.00004 -0.00086 0.00123
O27 -0.00102 -0.00051 0.00116
O28 -0.00052 0.00078 0.00238
O29 0.00263 0.00013 -0.00091
O30 0.00241 -0.00282 0.00282
O31 0.00103 0.03565 0.00777
O32 0.00123 -0.00038 -0.00097
O33 0.00081 0.00045 0.00103
O34 -0.00043 0.00241 0.00041
O35 -0.00034 -0.00041 0.00169
O36 0.00000 -0.00012 -0.00001
K1 0.00127 0.00068 0.00029
K2 -0.00486 0.00081 -0.00095
K3 0.00089 0.00093 0.00056
K4 -0.00071 -0.00007 0.00083
K5 -0.00394 -0.00013 -0.00271
K6 0.00120 -0.00116 -0.00126
K7 -0.00090 -0.00068 0.00136
K8 0.00026 0.00055 -0.00153
K9 -0.00055 -0.00077 0.00031
K10 -0.00075 -0.00073 0.00192
K11 -0.00471 -0.00249 -0.00210
K12 -0.00380 0.00174 0.00094
Nb1 -0.00237 -0.00352 0.00314
Nb2 0.00273 -0.00217 -0.00217
Nb3 -0.02095 -0.00743 -0.01088
Nb4 0.00014 0.00082 -0.00528
Ru1 0.03702 0.00677 -0.01829
Ru2 -0.05122 0.00254 -0.01958
Ru3 -0.00430 -0.00014 -0.00228
Ru4 -0.00519 -0.02322 -0.01574
Ta1 0.00000 0.00717 0.00991
Ta2 0.00781 -0.00967 0.02421
Ta3 -0.00096 0.00920 0.00737
Ta4 0.00165 -0.00182 0.00467

O9 moved by -0.00300 0.01470 -0.00002
O1 -0.00175 0.00079 -0.00299
O2 0.01342 0.00363 -0.01802
O3 0.00032 -0.00092 0.00084
O4 0.00043 0.00320 0.00334
O5 0.00396 0.00052 -0.00145
O6 -0.00126 0.00061 0.00068
O7 0.00042 0.00096 0.00067
O8 0.01275 0.00249 -0.01507
O9 0.06956 -0.14275 0.09085
O10 0.00577 -0.00447 0.00895
O11 -0.03108 -0.00659 0.00570
O12 -0.01445 0.01151 -0.02760
O13 0.00078 -0.00045 0.00068
O14 0.00112 0.00213 -0.00468
O15 0.00015 -0.00117 0.00197
O16 0.00368 -0.00364 0.00588
O17 -0.02049 -0.00419 0.00295
O18 -0.00005 0.00009 -0.00028
O19 0.00050 -0.00116 -0.00015
O20 0.00075 -0.00015 -0.00155
O21 -0.00042 0.00219 -0.00680
O22 -0.00992 0.03880 -0.00138
O23 0.00149 0.00115 -0.00508
O24 -0.00968 0.00251 -0.02028
O25 -0.00292 0.00329 -0.00176
O26 0.00165 0.00020 0.00175
O27 0.00098 0.00193 0.00116
O28 0.00017 0.00255 0.00188
O29 0.00226 0.00177 -0.00084
O30 0.00255 -0.00264 0.00280
O31 -0.00879 0.05710 0.00378
O32 -0.00020 -0.00026 -0.00018
O33 -0.00065 0.00302 0.00097
O34 0.00039 0.00426 -0.00006
O35 -0.00079 0.00124 0.00179
O36 -0.00226 0.00334 -0.00164
K1 0.00055 0.00081 -0.00029
K2 -0.00326 0.00271 -0.00095
K3 0.00013 0.00101 -0.00008
K4 -0.00037 0.00034 0.00082
K5 0.00085 0.00552 -0.00225
K6 0.00123 -0.00111 -0.00125
K7 -0.00063 -0.00134 0.00191
K8 0.00021 0.00048 -0.00154
K9 -0.00032 -0.00147 0.00097
K10 -0.00043 -0.00034 0.00189
K11 -0.00007 0.00339 -0.00255
K12 -0.00223 0.00366 0.00095
Nb1 -0.00988 -0.00497 0.00975
Nb2 0.00026 -0.00520 -0.00220
Nb3 -0.00070 0.01731 -0.01081
Nb4 -0.00257 -0.00247 -0.00523
Ru1 0.02019 0.00627 -0.01333
Ru2 -0.01598 0.04627 -0.01950
Ru3 -0.00306 0.00139 -0.00228
Ru4 -0.00231 -0.03971 -0.02061
Ta1 0.00062 -0.00224 0.00358
Ta2 0.00775 -0.00963 0.02416
Ta3 -0.00082 0.00154 0.00082
Ta4 -0.00758 -0.00313 0.01120

O9 moved by 0.00300 -0.01470 0.00002
O1 -0.00021 -0.00022 0.00072
O2 -0.02145 -0.00492 0.01884
O3 0.00095 -0.00061 0.00244
O4 0.00233 0.00439 0.00196
O5 0.00274 0.00049 -0.00131
O6 -0.00038 -0.00035 0.00038
O7 -0.00094 0.00489 0.00278
O8 -0.01111 -0.00199 0.01159
O9 -0.06740 0.14197 -0.08735
O10 -0.00421 0.01004 -0.00623
O11 0.02571 0.00421 -0.00371
O12 0.02206 -0.01867 0.03996
O13 0.00268 -0.00102 -0.00157
O14 -0.00162 -0.00027 0.00184
O15 -0.00074 0.00256 -0.00252
O16 -0.00375 0.01793 -0.00218
O17 0.01918 0.00448 -0.00276
O18 -0.00193 0.00428 -0.00619
O19 -0.00029 0.00280 0.00163
O20 0.00185 -0.00004 -0.00253
O21 -0.00031 -0.00324 0.00580
O22 0.00840 -0.03583 0.00461
O23 0.00094 -0.00071 0.00030
O24 0.01810 -0.00920 0.03499
O25 -0.00115 0.00379 0.00301
O26 0.00161 -0.00025 0.00108
O27 -0.00064 -0.00082 -0.00004
O28 -0.00082 -0.00102 0.00215
O29 0.00400 -0.00327 -0.00327
O30 0.00312 -0.00339 0.00210
O31 0.01124 -0.04281 0.00214
O32 -0.00156 0.00007 0.00036
O33 -0.00142 -0.00221 -0.00309
O34 -0.00110 -0.00052 -0.00010
O35 -0.00074 -0.00420 0.00023
O36 -0.00235 -0.00248 -0.00455
K1 -0.00061 -0.00104 -0.00108
K2 0.00127 -0.00424 -0.00018
K3 -0.00120 -0.00050 -0.00087
K4 0.00000 -0.00061 -0.00167
K5 -0.00164 -0.00435 0.00056
K6 -0.00110 0.00073 -0.00119
K7 0.00040 0.00152 -0.00004
K8 -0.00221 0.00255 -0.00139
K9 0.00045 0.00153 -0.00112
K10 0.00018 -0.00152 -0.00011
K11 -0.00011 -0.00393 0.00109
K12 0.00349 -0.00419 0.00066
Nb1 0.00846 -0.00241 -0.00434
Nb2 0.00053 -0.00026 -0.00101
Nb3 -0.00012 -0.02484 -0.00700
Nb4 -0.00376 0.00393 -0.00201
Ru1 -0.01684 -0.00843 0.01301
Ru2 0.01196 -0.04810 0.01256
Ru3 -0.00231 -0.00186 -0.00275
Ru4 -0.00103 0.03289 0.01554
Ta1 0.00095 -0.00913 0.00102
Ta2 -0.01502 0.00894 -0.02674
Ta3 0.00001 -0.00113 0.00004
Ta4 0.01741 0.00064 -0.00445

O9 moved by -0.00475 -0.00580 0.01300
O1 0.00053 0.00125 0.00325
O2 -0.03635 -0.01982 0.04272
O3 0.00477 0.00015 0.01133
O4 0.00176 0.00384 0.00093
O5 0.00049 0.00111 0.00137
O6 -0.00089 0.00009 0.00227
O7 -0.00204 0.00689 0.00538
O8 -0.02122 -0.01524 0.03284
O9 -0.04263 0.10345 -0.23282
O10 0.00750 0.02273 0.01841
O11 0.02472 0.00464 -0.01306
O12 0.03185 -0.02660 0.05834
O13 0.00216 -0.00200 -0.00285
O14 -0.00343 -0.00136 0.00443
O15 -0.00328 0.00272 -0.00485
O16 0.00894 0.03698 0.02664
O17 0.01592 0.00541 -0.01219
O18 -0.00540 0.00507 -0.00980
O19 -0.00127 0.00475 0.00418
O20 0.00378 0.00132 -0.00289
O21 -0.00012 -0.00678 0.01385
O22 0.00470 -0.02920 -0.00628
O23 -0.00027 -0.00170 0.00270
O24 0.03031 -0.02033 0.04510
O25 -0.00047 0.00619 0.00581
O26 0.00303 0.00077 0.00092
O27 -0.00105 -0.00007 -0.00160
O28 -0.00139 -0.00238 0.00183
O29 0.00472 -0.00223 -0.00450
O30 0.00262 -0.00295 0.00379
O31 0.00867 -0.03754 -0.00781
O32 -0.00410 0.00077 0.00313
O33 -0.00235 0.00078 -0.00536
O34 -0.00186 -0.00223 -0.00051
O35 -0.00036 -0.00318 -0.00081
O36 -0.00430 0.00147 -0.00849
K1 -0.00138 -0.00119 -0.00157
K2 -0.00275 -0.00059 0.00513
K3 -0.00215 -0.00057 -0.00131
K4 0.00016 -0.00063 -0.00382
K5 -0.00209 -0.00348 0.00356
K6 -0.00108 0.00072 -0.00058
K7 0.00042 0.00218 -0.00037
K8 -0.00223 0.00257 -0.00079
K9 0.00040 0.00230 -0.00145
K10 0.00030 -0.00158 -0.00201
K11 -0.00012 -0.00243 0.00403
K12 0.00131 -0.00209 0.00545
Nb1 0.02026 0.00162 -0.01300
Nb2 0.00053 -0.00073 0.00055
Nb3 -0.01715 -0.00655 0.01607
Nb4 -0.00453 0.00397 0.00025
Ru1 -0.01492 -0.00828 0.01911
Ru2 -0.00795 -0.02363 0.05814
Ru3 0.00073 -0.00412 -0.00952
Ru4 -0.00022 0.02749 0.02054
Ta1 0.00003 -0.02614 -0.00902
Ta2 -0.02150 0.01430 -0.04179
Ta3 -0.00151 -0.01472 -0.00963
Ta4 0.03173 0.00478 -0.01336

O9 moved by 0.00475 0.00580 -0.01300
O1 -0.00250 -0.00076 -0.00560
O2 0.02897 0.01910 -0.04293
O3 -0.00353 -0.00169 -0.00811
O4 0.00101 0.00375 0.00437
O5 0.00621 -0.00010 -0.00416
O6 -0.00075 0.00017 -0.00125
O7 0.00152 -0.00110 -0.00194
O8 0.02234 0.01519 -0.03528
O9 0.04449 -0.10396 0.23643
O10 -0.00587 -0.01682 -0.01564
O11 -0.02961 -0.00699 0.01518
O12 -0.02430 0.01951 -0.04654
O13 0.00129 0.00054 0.00196
O14 0.00293 0.00321 -0.00726
O15 0.00263 -0.00127 0.00416
O16 -0.00915 -0.02339 -0.02329
O17 -0.01750 -0.00514 0.01224
O18 0.00352 -0.00077 0.00347
O19 0.00147 -0.00305 -0.00269
O20 -0.00122 -0.00152 -0.00114
O21 -0.00061 0.00573 -0.01486
O22 -0.00650 0.03300 0.00907
O23 0.00272 0.00215 -0.00750
O24 -0.02171 0.01351 -0.03016
O25 -0.00358 0.00096 -0.00452
O26 0.00024 -0.00082 0.00186
O27 0.00138 0.00118 0.00272
O28 0.00073 0.00382 0.00214
O29 0.00146 0.00072 0.00043
O30 0.00304 -0.00308 0.00115
O31 -0.00600 0.05123 0.01419
O32 0.00238 -0.00096 -0.00295
O33 0.00021 0.00010 0.00310
O34 0.00115 0.00605 0.00042
O35 -0.00111 0.00024 0.00280
O36 -0.00020 -0.00072 0.00252
K1 0.00132 0.00095 0.00021
K2 0.00080 -0.00091 -0.00626
K3 0.00111 0.00109 0.00034
K4 -0.00054 0.00038 0.00300
K5 0.00136 0.00467 -0.00528
K6 0.00121 -0.00111 -0.00190
K7 -0.00067 -0.00197 0.00228
K8 0.00025 0.00046 -0.00211
K9 -0.00026 -0.00228 0.00128
K10 -0.00055 -0.00031 0.00378
K11 -0.00011 0.00188 -0.00548
K12 -0.00014 0.00159 -0.00384
Nb1 -0.02132 -0.00899 0.01844
Nb2 0.00021 -0.00469 -0.00366
Nb3 0.01345 0.00120 -0.03700
Nb4 -0.00172 -0.00254 -0.00762
Ru1 0.01809 0.00608 -0.01935
Ru2 0.00705 0.01933 -0.06163
Ru3 -0.00612 0.00365 0.00450
Ru4 -0.00314 -0.03433 -0.02568
Ta1 0.00147 0.01503 0.01354
Ta2 0.01421 -0.01498 0.03926
Ta3 0.00077 0.01507 0.01068
Ta4 -0.02230 -0.00727 0.02009

O10 moved by 0.01500 0.00000 0.00000
O1 0.00009 -0.00168 -0.00149
O2 -0.00417 -0.00085 0.00022
O3 0.00075 0.00327 0.01255
O4 0.00354 0.00382 0.00213
O5 0.01649 -0.00995 -0.01523
O6 0.00209 -0.00048 0.00215
O7 0.00072 0.00089 0.00016
O8 0.01144 0.01893 -0.00084
O9 0.00098 0.00472 0.01176
O10 -0.10218 0.00243 0.00173
O11 -0.00019 -0.00059 0.00065
O12 0.00437 -0.00407 0.00740
O13 0.00233 -0.00243 -0.00171
O14 -0.00128 0.00070 -0.00114
O15 0.00243 0.00019 0.00104
O16 0.00063 0.00857 0.00354
O17 0.00905 -0.01206 -0.01250
O18 -0.00118 0.00260 -0.00482
O19 0.00258 0.00184 0.00054
O20 0.00102 -0.00036 -0.00203
O21 -0.00010 -0.00001 -0.00126
O22 -0.00754 0.00011 0.00108
O23 0.00325 0.00031 -0.00248
O24 0.00373 -0.01374 0.00983
O25 -0.00214 0.00331 0.00177
O26 0.01518 0.01882 0.00035
O27 0.00029 0.00125 -0.00065
O28 0.00213 0.00571 0.00323
O29 0.00197 -0.00111 -0.00179
O30 0.00259 -0.00254 0.00084
O31 0.00052 0.00642 0.00396
O32 0.00222 0.00061 -0.00037
O33 -0.00062 -0.01029 0.00329
O34 -0.00031 0.00187 -0.00110
O35 0.00135 -0.00152 0.00074
O36 -0.00153 -0.00010 -0.00165
K1 0.00478 -0.00025 0.00030
K2 0.00321 -0.00149 -0.00023
K3 -0.00007 0.00036 -0.00011
K4 -0.00072 -0.00055 -0.00097
K5 -0.00068 0.00037 -0.00130
K6 -0.00013 -0.00023 -0.00126
K7 0.00005 0.00047 0.00104
K8 -0.00077 0.00182 -0.00124
K9 -0.00016 -0.00004 -0.00011
K10 0.00255 -0.00059 -0.00013
K11 0.00236 0.00020 -0.00173
K12 0.00086 -0.00003 0.00129
Nb1 -0.01103 -0.00803 0.00420
Nb2 -0.01156 -0.00687 0.00082
Nb3 -0.00239 -0.00376 -0.01224
Nb4 -0.00146 0.00140 -0.00099
Ru1 -0.00579 -0.00152 0.00274
Ru2 0.04178 -0.00078 -0.00341
Ru3 -0.01306 -0.00182 0.00127
Ru4 -0.00151 -0.00016 -0.00637
Ta1 -0.00249 -0.00520 -0.00312
Ta2 -0.00462 0.00246 -0.00528
Ta3 0.02437 -0.00007 0.00095
Ta4 0.00602 -0.00023 0.00598

O10 moved by -0.01500 0.00000 0.00000
O1 -0.00206 0.00197 -0.00095
O2 -0.00388 -0.00028 0.00050
O3 0.00035 -0.00478 -0.00952
O4 -0.00080 0.00387 0.00320
O5 -0.00966 0.01113 0.01250
O6 -0.00372 0.00077 -0.00109
O7 -0.00124 0.00496 0.00329
O8 -0.00987 -0.01895 -0.00261
O9 0.00137 -0.00540 -0.00805
O10 0.10379 0.00303 0.00100
O11 -0.00530 -0.00168 0.00127
O12 0.00331 -0.00330 0.00502
O13 0.00113 0.00088 0.00079
O14 0.00083 0.00116 -0.00175
O15 -0.00301 0.00117 -0.00159
O16 -0.00081 0.00531 -0.00030
O17 -0.01018 0.01199 0.01247
O18 -0.00081 0.00178 -0.00167
O19 -0.00233 -0.00017 0.00097
O20 0.00157 0.00016 -0.00205
O21 -0.00062 -0.00104 0.00026
O22 0.00574 0.00391 0.00199
O23 -0.00085 0.00008 -0.00228
O24 0.00450 0.00708 0.00466
O25 -0.00193 0.00376 -0.00052
O26 -0.01206 -0.01871 0.00256
O27 0.00004 -0.00013 0.00177
O28 -0.00279 -0.00427 0.00077
O29 0.00416 -0.00040 -0.00225
O30 0.00308 -0.00349 0.00406
O31 0.00217 0.00723 0.00219
O32 -0.00396 -0.00080 0.00055
O33 -0.00140 0.01110 -0.00540
O34 -0.00040 0.00192 0.00096
O35 -0.00276 -0.00138 0.00125
O36 -0.00296 0.00084 -0.00432
K1 -0.00411 -0.00009 -0.00146
K2 -0.00564 -0.00013 -0.00138
K3 -0.00098 0.00016 -0.00081
K4 0.00037 0.00029 0.00014
K5 0.00016 0.00114 -0.00042
K6 0.00026 -0.00018 -0.00119
K7 -0.00031 -0.00028 0.00086
K8 -0.00120 0.00125 -0.00169
K9 0.00030 0.00008 -0.00005
K10 -0.00279 -0.00132 0.00197
K11 -0.00281 -0.00103 0.00022
K12 0.00012 -0.00029 0.00052
Nb1 0.00971 0.00074 0.00115
Nb2 0.01235 0.00134 -0.00402
Nb3 0.00297 -0.00432 -0.00286
Nb4 -0.00477 0.00011 -0.00630
Ru1 0.00916 -0.00065 -0.00306
Ru2 -0.04711 0.00049 -0.00539
Ru3 0.00762 0.00129 -0.00631
Ru4 -0.00192 -0.00683 0.00105
Ta1 0.00406 -0.00587 0.00780
Ta2 -0.00260 -0.00298 0.00284
Ta3 -0.02513 0.00006 -0.00011
Ta4 0.00370 -0.00230 0.00085

O10 moved by -0.00300 0.01470 -0.00002
O1 -0.00199 0.07644 0.02834
O2 -0.00779 -0.00117 0.00376
O3 0.01775 -0.00625 0.03726
O4 0.00215 -0.00735 -0.00309
O5 -0.03988 0.00579 0.02596
O6 -0.00108 0.00034 -0.00087
O7 -0.00240 0.00935 0.00641
O8 0.03146 0.01715 -0.00984
O9 0.01258 -0.00606 0.02435
O10 0.02112 -0.31074 -0.09573
O11 -0.00563 -0.00286 0.00308
O12 0.00588 -0.00365 0.01142
O13 0.00020 0.00449 0.00320
O14 -0.00190 0.00342 -0.00075
O15 -0.00131 0.00099 -0.00254
O16 0.00165 0.01557 0.01121
O17 -0.02743 0.00404 0.01792
O18 0.00033 0.00014 0.00127
O19 0.00021 -0.01028 -0.00425
O20 -0.00138 -0.00092 0.00147
O21 -0.00056 0.00100 -0.00286
O22 -0.00093 0.06218 0.02825
O23 0.00410 0.00311 -0.00482
O24 -0.01428 0.03135 -0.01780
O25 -0.00198 0.00193 0.00052
O26 0.04733 0.02504 -0.01147
O27 0.00008 0.00268 -0.00288
O28 0.00466 0.01166 0.00292
O29 -0.00006 0.00100 -0.00128
O30 0.00399 -0.00516 0.00737
O31 0.00085 0.00997 0.00424
O32 -0.00364 -0.00165 0.00326
O33 -0.02993 0.04764 -0.04314
O34 -0.00078 0.00204 0.00007
O35 0.00472 0.00189 -0.00305
O36 -0.00038 -0.00016 0.00145
K1 -0.00334 0.00587 0.00056
K2 -0.00013 0.00427 0.00209
K3 -0.00018 -0.00068 -0.00395
K4 -0.00196 -0.00195 -0.00216
K5 -0.00167 -0.00067 -0.00193
K6 -0.00040 0.00042 -0.00145
K7 0.00121 -0.00414 0.00234
K8 0.00003 -0.00286 0.00001
K9 0.00018 0.00074 -0.00058
K10 0.00071 0.00575 -0.00052
K11 -0.00048 0.00466 0.00182
K12 0.00100 -0.00079 -0.00181
Nb1 -0.01954 -0.00668 0.01659
Nb2 -0.02623 -0.00806 0.01557
Nb3 -0.00445 -0.00032 -0.02764
Nb4 0.00001 -0.00285 -0.00912
Ru1 0.01615 0.00811 -0.00594
Ru2 -0.01031 0.05928 0.00606
Ru3 0.01839 0.00875 -0.01349
Ru4 0.00961 -0.04197 0.00870
Ta1 -0.00779 0.00208 -0.02231
Ta2 0.00595 -0.03138 0.00914
Ta3 0.00056 0.02478 0.01109
Ta4 0.00697 -0.00531 -0.00240

O10 moved by 0.00300 -0.01470 0.00002
O1 -0.00002 -0.07457 -0.03019
O2 -0.00021 0.00004 -0.00303
O3 -0.01652 0.00420 -0.03431
O4 0.00060 0.01491 0.00844
O5 0.04621 -0.00508 -0.02855
O6 -0.00056 -0.00013 0.00193
O7 0.00187 -0.00350 -0.00296
O8 -0.03009 -0.01665 0.00655
O9 -0.01026 0.00579 -0.02030
O10 -0.01947 0.31623 0.09875
O11 0.00014 0.00060 -0.00110
O12 0.00184 -0.00374 0.00108
O13 0.00326 -0.00595 -0.00410
O14 0.00133 -0.00152 -0.00208
O15 0.00074 0.00042 0.00204
O16 -0.00184 -0.00166 -0.00797
O17 0.02638 -0.00363 -0.01776
O18 -0.00233 0.00424 -0.00772
O19 0.00001 0.01192 0.00570
O20 0.00396 0.00071 -0.00559
O21 -0.00015 -0.00201 0.00183
O22 -0.00093 -0.05900 -0.02567
O23 -0.00162 -0.00261 0.00002
O24 0.02289 -0.03848 0.03273
O25 -0.00211 0.00526 0.00071
O26 -0.04364 -0.02524 0.01411
O27 0.00024 -0.00159 0.00401
O28 -0.00532 -0.01013 0.00113
O29 0.00644 -0.00251 -0.00288
O30 0.00169 -0.00087 -0.00252
O31 0.00184 0.00328 0.00176
O32 0.00188 0.00144 -0.00313
O33 0.02739 -0.04617 0.04027
O34 0.00008 0.00171 -0.00024
O35 -0.00637 -0.00492 0.00513
O36 -0.00425 0.00098 -0.00768
K1 0.00362 -0.00614 -0.00185
K2 -0.00189 -0.00590 -0.00356
K3 -0.00086 0.00122 0.00300
K4 0.00158 0.00170 0.00133
K5 0.00118 0.00214 0.00020
K6 0.00056 -0.00082 -0.00100
K7 -0.00143 0.00432 -0.00047
K8 -0.00204 0.00588 -0.00292
K9 -0.00006 -0.00070 0.00044
K10 -0.00107 -0.00775 0.00261
K11 0.00013 -0.00533 -0.00355
K12 -0.00003 0.00044 0.00362
Nb1 0.01809 -0.00082 -0.01120
Nb2 0.02712 0.00273 -0.01883
Nb3 0.00489 -0.00750 0.01236
Nb4 -0.00642 0.00435 0.00195
Ru1 -0.01269 -0.01036 0.00544
Ru2 0.00494 -0.07328 -0.02164
Ru3 -0.02375 -0.00915 0.00854
Ru4 -0.01283 0.03547 -0.01340
Ta1 0.00950 -0.01324 0.02730
Ta2 -0.01322 0.03043 -0.01182
Ta3 -0.00120 -0.01218 -0.00410
Ta4 0.00280 0.00273 0.00919

O10 moved by -0.00475 -0.00580 0.01300
O1 -0.00091 -0.00238 -0.00079
O2 -0.00516 -0.00051 0.00249
O3 0.00860 0.00749 0.01557
O4 0.00024 0.00407 0.00251
O5 -0.00875 0.01027 0.00606
O6 -0.00283 0.00118 -0.00214
O7 -0.00114 0.00486 0.00337
O8 -0.00855 -0.01352 -0.00641
O9 0.00790 0.00896 0.01425
O10 0.03386 0.04050 -0.09044
O11 -0.00304 -0.00108 0.00161
O12 0.00522 -0.00455 0.00882
O13 0.00111 0.00088 0.00091
O14 -0.00087 -0.00004 -0.00012
O15 -0.00208 0.00157 -0.00264
O16 0.00073 0.01078 0.00564
O17 -0.00958 0.01072 0.00679
O18 -0.00108 0.00198 -0.00097
O19 -0.00132 0.00024 0.00026
O20 0.00004 -0.00016 0.00029
O21 -0.00085 -0.00155 0.00033
O22 0.00150 0.00267 -0.00474
O23 0.00169 -0.00026 -0.00278
O24 0.01017 -0.01783 0.00704
O25 -0.00088 0.00311 0.00178
O26 -0.01027 -0.01318 -0.00200
O27 -0.00014 -0.00059 0.00176
O28 -0.00197 -0.00397 0.00038
O29 0.00250 -0.00154 -0.00074
O30 0.00280 -0.00328 0.00474
O31 0.00256 0.00689 0.00353
O32 -0.00131 -0.00017 0.00090
O33 0.00621 -0.01421 0.00162
O34 -0.00125 0.00135 0.00279
O35 -0.00048 -0.00178 0.00084
O36 -0.00064 -0.00075 0.00015
K1 -0.00069 -0.00095 0.00150
K2 -0.00139 -0.00170 0.00150
K3 -0.00043 -0.00023 -0.00141
K4 -0.00028 -0.00037 -0.00009
K5 -0.00039 0.00059 -0.00058
K6 0.00006 0.00004 -0.00191
K7 -0.00015 0.00056 0.00169
K8 -0.00101 0.00207 -0.00085
K9 0.00009 0.00028 -0.00077
K10 -0.00210 -0.00294 0.00641
K11 -0.00206 -0.00291 0.00403
K12 0.00060 -0.00062 0.00003
Nb1 0.00591 0.00004 0.00432
Nb2 0.00804 0.00065 -0.00073
Nb3 -0.00336 -0.00410 -0.01646
Nb4 -0.00158 0.00122 -0.00938
Ru1 0.00656 -0.00192 -0.00179
Ru2 -0.01586 -0.01484 0.03754
Ru3 0.00452 -0.00024 -0.00481
Ru4 -0.00613 -0.00029 -0.00693
Ta1 -0.00342 -0.00510 -0.00808
Ta2 -0.00774 0.00401 -0.00598
Ta3 -0.00773 -0.00831 0.02427
Ta4 0.00647 -0.00112 -0.00217

O10 moved by 0.00475 0.00580 -0.01300
O1 -0.00106 0.00264 -0.00166
O2 -0.00291 -0.00063 -0.00179
O3 -0.00739 -0.00890 -0.01248
O4 0.00253 0.00359 0.00285
O5 0.01559 -0.00916 -0.00891
O6 0.00119 -0.00091 0.00319
O7 0.00062 0.00095 0.00005
O8 0.01014 0.01375 0.00283
O9 -0.00577 -0.00978 -0.01064
O10 -0.03224 -0.03504 0.09318
O11 -0.00248 -0.00119 0.00035
O12 0.00246 -0.00283 0.00360
O13 0.00234 -0.00239 -0.00181
O14 0.00042 0.00188 -0.00276
O15 0.00150 -0.00019 0.00210
O16 -0.00092 0.00309 -0.00241
O17 0.00841 -0.01072 -0.00658
O18 -0.00089 0.00237 -0.00550
O19 0.00152 0.00143 0.00122
O20 0.00256 -0.00004 -0.00436
O21 0.00011 0.00049 -0.00135
O22 -0.00330 0.00135 0.00781
O23 0.00072 0.00068 -0.00200
O24 -0.00173 0.01101 0.00741
O25 -0.00317 0.00397 -0.00054
O26 0.01340 0.01315 0.00497
O27 0.00049 0.00171 -0.00062
O28 0.00131 0.00542 0.00364
O29 0.00362 0.00004 -0.00330
O30 0.00285 -0.00273 0.00015
O31 0.00011 0.00676 0.00263
O32 -0.00041 -0.00003 -0.00074
O33 -0.00832 0.01512 -0.00368
O34 0.00054 0.00243 -0.00293
O35 -0.00095 -0.00114 0.00116
O36 -0.00385 0.00149 -0.00613
K1 0.00059 0.00071 -0.00289
K2 -0.00030 -0.00004 -0.00287
K3 -0.00062 0.00074 0.00049
K4 -0.00007 0.00011 -0.00073
K5 -0.00013 0.00091 -0.00115
K6 0.00006 -0.00044 -0.00055
K7 -0.00012 -0.00037 0.00021
K8 -0.00097 0.00098 -0.00208
K9 0.00006 -0.00025 0.00061
K10 0.00157 0.00072 -0.00387
K11 0.00190 0.00242 -0.00628
K12 0.00037 0.00031 0.00178
Nb1 -0.00724 -0.00738 0.00109
Nb2 -0.00726 -0.00613 -0.00252
Nb3 0.00401 -0.00398 0.00138
Nb4 -0.00465 0.00022 0.00205
Ru1 -0.00318 -0.00025 0.00140
Ru2 0.01055 0.01454 -0.04630
Ru3 -0.00995 -0.00027 -0.00016
Ru4 0.00274 -0.00667 0.00159
Ta1 0.00493 -0.00598 0.01277
Ta2 0.00045 -0.00452 0.00352
Ta3 0.00697 0.00830 -0.02345
Ta4 0.00326 -0.00135 0.00901

O11 moved by 0.01500 0.00000 0.00000
O1 -0.00123 -0.00218 -0.00443
O2 0.06592 0.01162 -0.02712
O3 -0.00156 -0.00074 -0.00312
O4 0.01164 -0.02507 -0.01774
O5 0.00379 0.00023 -0.00136
O6 -0.00277 0.00041 -0.00296
O7 0.00229 0.00152 0.00129
O8 0.00404 0.00061 -0.00286
O9 0.05249 -0.01901 0.04397
O10 0.00332 0.00048 0.00098
O11 -0.28880 -0.03741 0.08739
O12 -0.00574 0.01239 -0.02957
O13 0.01274 0.03452 0.00841
O14 -0.00217 0.00066 -0.00109
O15 -0.00903 0.01148 -0.02478
O16 0.01488 -0.03257 -0.02526
O17 0.06357 0.01383 -0.02865
O18 0.03799 -0.00905 0.02304
O19 0.00009 -0.00242 -0.00215
O20 -0.00938 -0.00255 0.00250
O21 -0.00045 0.00144 -0.00507
O22 0.00128 0.01062 0.00635
O23 0.00884 0.00412 -0.01186
O24 0.00334 -0.00131 0.00278
O25 -0.00311 0.00199 -0.00222
O26 0.00742 -0.00162 -0.00283
O27 0.00010 0.00003 0.00184
O28 -0.00129 0.00058 0.00075
O29 0.01328 0.00603 -0.00365
O30 0.00436 -0.00287 0.00476
O31 0.01459 0.05622 0.01722
O32 0.00653 -0.00128 -0.00493
O33 0.00093 0.00057 0.00193
O34 0.00224 0.00539 0.00221
O35 -0.01119 -0.00367 0.00590
O36 -0.00146 -0.00064 -0.00128
K1 -0.00072 0.00022 0.00215
K2 0.00418 0.00010 -0.00277
K3 0.00604 0.00217 0.00032
K4 -0.00127 0.00005 0.00318
K5 0.00498 0.00220 -0.00363
K6 0.00662 -0.00229 -0.00237
K7 0.00040 -0.00028 0.00094
K8 -0.00204 -0.00035 -0.00033
K9 -0.00122 -0.00211 0.00145
K10 0.00043 -0.00073 0.00125
K11 -0.00474 -0.00015 -0.00217
K12 -0.00438 0.00026 -0.00051
Nb1 0.00488 -0.01020 0.02286
Nb2 0.00716 0.01789 0.00694
Nb3 0.00600 -0.00812 -0.01303
Nb4 -0.00461 -0.02080 -0.01618
Ru1 0.05816 0.00118 -0.00879
Ru2 -0.04526 0.00039 -0.01591
Ru3 -0.00658 0.00113 0.00114
Ru4 -0.00317 -0.02925 -0.01751
Ta1 0.00383 0.01919 0.01458
Ta2 0.00652 -0.00860 0.02363
Ta3 -0.00474 0.00263 0.00451
Ta4 -0.02795 0.00311 -0.00811

O11 moved by -0.01500 0.00000 0.00000
O1 -0.00075 0.00274 0.00217
O2 -0.07269 -0.01256 0.02737
O3 0.00279 -0.00080 0.00638
O4 -0.00867 0.03303 0.02319
O5 0.00289 0.00079 -0.00140
O6 0.00114 -0.00015 0.00396
O7 -0.00276 0.00425 0.00212
O8 -0.00264 -0.00027 -0.00046
O9 -0.04957 0.01803 -0.03952
O10 -0.00178 0.00533 0.00192
O11 0.28540 0.03576 -0.08675
O12 0.01290 -0.01984 0.04219
O13 -0.00908 -0.03631 -0.00947
O14 0.00180 0.00121 -0.00175
O15 0.00885 -0.00997 0.02396
O16 -0.01529 0.04591 0.02828
O17 -0.06576 -0.01390 0.02942
O18 -0.04058 0.01363 -0.02999
O19 0.00012 0.00407 0.00360
O20 0.01195 0.00234 -0.00653
O21 -0.00031 -0.00246 0.00399
O22 -0.00313 -0.00684 -0.00338
O23 -0.00639 -0.00368 0.00708
O24 0.00506 -0.00539 0.01192
O25 -0.00095 0.00506 0.00351
O26 -0.00412 0.00160 0.00564
O27 0.00029 0.00109 -0.00074
O28 0.00064 0.00093 0.00323
O29 -0.00705 -0.00753 -0.00044
O30 0.00134 -0.00315 0.00017
O31 -0.01212 -0.04222 -0.01090
O32 -0.00824 0.00107 0.00508
O33 -0.00310 0.00031 -0.00418
O34 -0.00290 -0.00155 -0.00232
O35 0.00965 0.00071 -0.00391
O36 -0.00311 0.00137 -0.00473
K1 0.00062 -0.00046 -0.00353
K2 -0.00576 -0.00168 0.00169
K3 -0.00719 -0.00180 -0.00158
K4 0.00092 -0.00032 -0.00400
K5 -0.00534 -0.00099 0.00200
K6 -0.00658 0.00221 -0.00019
K7 -0.00064 0.00049 0.00095
K8 0.00001 0.00340 -0.00258
K9 0.00138 0.00214 -0.00161
K10 -0.00067 -0.00115 0.00051
K11 0.00429 -0.00071 0.00072
K12 0.00533 -0.00056 0.00234
Nb1 -0.00604 0.00276 -0.01726
Nb2 -0.00649 -0.02338 -0.01002
Nb3 0.00479 0.00246 -0.00705
Nb4 -0.00180 0.02220 0.00887
Ru1 -0.06738 -0.00621 0.01473
Ru2 0.04037 -0.00166 0.00603
Ru3 0.00115 -0.00157 -0.00611
Ru4 -0.00010 0.02250 0.01240
Ta1 -0.00221 -0.03012 -0.01000
Ta2 -0.01393 0.00804 -0.02647
Ta3 0.00404 -0.00245 -0.00365
Ta4 0.03741 -0.00573 0.01512

O11 moved by -0.00300 0.01470 -0.00002
O1 -0.00122 -0.00007 -0.00113
O2 -0.00537 -0.00011 0.00045
O3 0.00106 -0.00075 0.00316
O4 -0.01317 0.01093 0.01598
O5 0.00315 0.00055 -0.00040
O6 -0.00025 -0.00004 0.00219
O7 -0.00033 0.00194 0.00146
O8 0.00042 -0.00075 -0.00253
O9 -0.00897 -0.00195 -0.00227
O10 0.00082 0.00165 0.00101
O11 0.01858 -0.10111 0.00185
O12 0.00796 -0.00302 -0.00420
O13 0.01714 0.01324 -0.00087
O14 -0.00072 0.00056 -0.00244
O15 0.00474 0.00162 -0.01069
O16 -0.01412 0.01600 0.01530
O17 0.00002 -0.00671 0.00004
O18 -0.01085 -0.00062 -0.00557
O19 -0.00011 0.00052 0.00078
O20 0.00133 0.00256 -0.00162
O21 -0.00087 -0.00010 -0.00170
O22 -0.00163 0.00433 0.00212
O23 0.00298 0.00126 -0.00449
O24 0.00355 -0.00272 0.00590
O25 -0.00211 0.00600 0.00081
O26 -0.00053 0.00055 0.00297
O27 -0.00081 0.00310 -0.00056
O28 -0.00053 0.00288 0.00218
O29 0.00733 0.00235 -0.00325
O30 0.00339 -0.00275 0.00335
O31 0.01472 0.02322 0.00482
O32 -0.00312 0.00057 0.00163
O33 -0.00059 0.00070 -0.00026
O34 -0.00080 0.00360 -0.00001
O35 -0.00084 0.00091 0.00163
O36 -0.00329 0.00296 -0.00435
K1 -0.00004 0.00031 -0.00099
K2 -0.00078 0.00171 0.00027
K3 -0.00079 0.00275 0.00027
K4 -0.00021 0.00030 -0.00082
K5 -0.00163 0.00435 -0.00129
K6 -0.00139 0.00564 -0.00267
K7 -0.00004 -0.00008 0.00094
K8 -0.00138 0.00103 -0.00105
K9 -0.00028 -0.00045 0.00038
K10 -0.00007 -0.00114 0.00096
K11 0.00012 -0.00014 -0.00084
K12 0.00086 -0.00005 0.00087
Nb1 0.00028 -0.00587 0.00776
Nb2 0.00177 -0.01202 -0.00609
Nb3 -0.00419 0.02056 -0.00865
Nb4 -0.00538 -0.01012 -0.00577
Ru1 -0.00685 0.04377 -0.00137
Ru2 0.00003 -0.00027 -0.00092
Ru3 -0.00213 0.00093 -0.00464
Ru4 -0.00280 -0.01442 -0.00529
Ta1 0.00254 -0.01623 -0.00181
Ta2 -0.00282 -0.00253 0.00425
Ta3 0.00020 0.00186 -0.00184
Ta4 0.00800 -0.00115 0.00705

O11 moved by 0.00300 -0.01470 0.00002
O1 -0.00076 0.00065 -0.00117
O2 -0.00288 -0.00106 0.00036
O3 0.00018 -0.00079 0.00005
O4 0.01562 -0.00315 -0.01032
O5 0.00355 0.00046 -0.00237
O6 -0.00138 0.00030 -0.00112
O7 -0.00020 0.00393 0.00200
O8 0.00137 0.00118 -0.00095
O9 0.01112 0.00138 0.00590
O10 0.00078 0.00393 0.00176
O11 -0.02441 0.09865 0.00028
O12 -0.00021 -0.00447 0.01681
O13 -0.01408 -0.01504 -0.00005
O14 0.00023 0.00130 -0.00043
O15 -0.00534 -0.00018 0.01023
O16 0.01409 -0.00192 -0.01209
O17 -0.00133 0.00689 0.00021
O18 0.00881 0.00493 -0.00094
O19 0.00032 0.00111 0.00071
O20 0.00128 -0.00272 -0.00248
O21 0.00014 -0.00095 0.00071
O22 -0.00016 -0.00031 0.00093
O23 -0.00056 -0.00083 -0.00027
O24 0.00473 -0.00387 0.00853
O25 -0.00194 0.00106 0.00042
O26 0.00373 -0.00059 -0.00012
O27 0.00113 -0.00200 0.00169
O28 -0.00012 -0.00135 0.00188
O29 -0.00120 -0.00388 -0.00079
O30 0.00227 -0.00327 0.00154
O31 -0.01189 -0.00969 0.00122
O32 0.00138 -0.00076 -0.00145
O33 -0.00156 0.00021 -0.00200
O34 0.00005 0.00011 -0.00016
O35 -0.00055 -0.00386 0.00036
O36 -0.00118 -0.00222 -0.00164
K1 -0.00001 -0.00052 -0.00039
K2 -0.00095 -0.00343 -0.00158
K3 -0.00029 -0.00225 -0.00125
K4 -0.00016 -0.00057 -0.00003
K5 0.00134 -0.00350 -0.00021
K6 0.00124 -0.00530 -0.00003
K7 -0.00021 0.00026 0.00095
K8 -0.00060 0.00201 -0.00187
K9 0.00042 0.00051 -0.00055
K10 -0.00018 -0.00071 0.00083
K11 -0.00054 -0.00067 -0.00060
K12 0.00012 -0.00029 0.00094
Nb1 -0.00171 -0.00151 -0.00239
Nb2 -0.00104 0.00644 0.00280
Nb3 0.00450 -0.02866 -0.00633
Nb4 -0.00080 0.01173 -0.00144
Ru1 0.01163 -0.04560 0.00038
Ru2 -0.00536 -0.00136 -0.00832
Ru3 -0.00325 -0.00141 -0.00038
Ru4 -0.00060 0.00756 0.00012
Ta1 -0.00108 0.00509 0.00643
Ta2 -0.00447 0.00188 -0.00682
Ta3 -0.00092 -0.00152 0.00282
Ta4 0.00190 -0.00133 -0.00029

O11 moved by -0.00475 -0.00580 0.01300
O1 -0.00081 0.00358 0.00364
O2 -0.05477 -0.01008 0.02159
O3 0.00218 -0.00060 0.00641
O4 -0.00823 0.02821 0.01540
O5 0.00336 0.00157 0.00047
O6 0.00064 0.00000 0.00431
O7 -0.00149 0.00593 0.00358
O8 -0.00142 -0.00057 0.00027
O9 -0.01613 0.01169 -0.02572
O10 -0.00051 0.00604 0.00307
O11 0.17836 0.06871 -0.15968
O12 0.00162 -0.02581 0.05564
O13 -0.00833 -0.02818 -0.01129
O14 0.00221 0.00036 0.00030
O15 -0.00526 -0.01724 0.04026
O16 -0.01400 0.03941 0.01904
O17 -0.05207 -0.00798 0.01648
O18 -0.00808 0.01042 -0.02211
O19 0.00005 0.00498 0.00504
O20 0.00982 0.00124 -0.00633
O21 0.00111 -0.00348 0.00642
O22 -0.00195 -0.00665 -0.00263
O23 -0.00953 -0.00523 0.01057
O24 0.00662 -0.00662 0.01478
O25 -0.00135 0.00295 0.00347
O26 -0.00326 0.00129 0.00517
O27 -0.00009 0.00046 -0.00181
O28 0.00032 -0.00073 0.00347
O29 -0.00404 -0.00620 -0.00141
O30 0.00229 -0.00291 0.00103
O31 -0.01079 -0.03186 -0.01172
O32 -0.00713 0.00078 0.00442
O33 -0.00216 0.00068 -0.00332
O34 -0.00151 -0.00270 -0.00223
O35 0.00744 -0.00028 -0.00354
O36 -0.00344 0.00082 -0.00582
K1 0.00091 -0.00071 -0.00351
K2 -0.00263 -0.00115 0.00545
K3 -0.00447 -0.00156 0.00242
K4 0.00119 -0.00062 -0.00389
K5 -0.00235 -0.00318 0.00396
K6 -0.00346 -0.00179 0.00274
K7 -0.00079 0.00049 0.00029
K8 0.00021 0.00354 -0.00241
K9 0.00154 0.00233 -0.00135
K10 -0.00082 -0.00098 -0.00009
K11 0.00260 -0.00090 0.00118
K12 0.00362 -0.00077 0.00276
Nb1 -0.00647 0.00636 -0.02595
Nb2 -0.00400 -0.01782 -0.00739
Nb3 0.01407 -0.00951 0.01883
Nb4 -0.00311 0.01926 0.00878
Ru1 -0.03201 -0.02321 0.05353
Ru2 0.02504 0.00158 -0.00237
Ru3 -0.00005 -0.00378 -0.00857
Ru4 -0.00106 0.01863 0.01156
Ta1 -0.00025 -0.02385 -0.00639
Ta2 -0.01343 0.01199 -0.03520
Ta3 0.00260 -0.00457 -0.00618
Ta4 0.02345 -0.00179 0.00461

O11 moved by 0.00475 0.00580 -0.01300
O1 -0.00118 -0.00308 -0.00596
O2 0.04742 0.00914 -0.02132
O3 -0.00095 -0.00093 -0.00318
O4 0.01108 -0.02036 -0.01015
O5 0.00334 -0.00055 -0.00324
O6 -0.00228 0.00026 -0.00329
O7 0.00100 -0.00009 -0.00013
O8 0.00315 0.00099 -0.00378
O9 0.01776 -0.01225 0.02926
O10 0.00207 -0.00036 -0.00026
O11 -0.18232 -0.07078 0.16118
O12 0.00614 0.01890 -0.04424
O13 0.01187 0.02658 0.01019
O14 -0.00277 0.00147 -0.00308
O15 0.00450 0.01814 -0.03972
O16 0.01372 -0.02585 -0.01574
O17 0.04995 0.00806 -0.01603
O18 0.00657 -0.00608 0.01572
O19 0.00018 -0.00328 -0.00354
O20 -0.00727 -0.00145 0.00230
O21 -0.00180 0.00242 -0.00740
O22 0.00012 0.01056 0.00563
O23 0.01199 0.00567 -0.01536
O24 0.00163 0.00003 -0.00034
O25 -0.00273 0.00418 -0.00219
O26 0.00654 -0.00133 -0.00237
O27 0.00045 0.00065 0.00291
O28 -0.00096 0.00218 0.00051
O29 0.01024 0.00469 -0.00266
O30 0.00340 -0.00312 0.00391
O31 0.01337 0.04561 0.01808
O32 0.00540 -0.00098 -0.00426
O33 0.00000 0.00021 0.00105
O34 0.00082 0.00647 0.00211
O35 -0.00892 -0.00267 0.00553
O36 -0.00108 -0.00009 -0.00016
K1 -0.00097 0.00047 0.00214
K2 0.00102 -0.00041 -0.00649
K3 0.00334 0.00194 -0.00366
K4 -0.00157 0.00037 0.00307
K5 0.00195 0.00435 -0.00558
K6 0.00350 0.00172 -0.00529
K7 0.00055 -0.00030 0.00161
K8 -0.00219 -0.00049 -0.00049
K9 -0.00142 -0.00230 0.00117
K10 0.00058 -0.00089 0.00186
K11 -0.00305 0.00008 -0.00262
K12 -0.00266 0.00044 -0.00095
Nb1 0.00486 -0.01364 0.03120
Nb2 0.00469 0.01239 0.00431
Nb3 -0.00695 0.00253 -0.03614
Nb4 -0.00320 -0.01782 -0.01611
Ru1 0.02755 0.01977 -0.05109
Ru2 -0.02982 -0.00323 -0.00670
Ru3 -0.00537 0.00327 0.00354
Ru4 -0.00228 -0.02546 -0.01669
Ta1 0.00182 0.01280 0.01093
Ta2 0.00644 -0.01276 0.03287
Ta3 -0.00333 0.00488 0.00715
Ta4 -0.01393 -0.00066 0.00200

O12 moved by 0.01500 0.00000 0.00000
O1 -0.00075 0.01772 0.01750
O2 0.04724 -0.00264 0.00467
O3 -0.00102 -0.00165 -0.00018
O4 0.00125 0.00444 0.00271
O5 0.00549 0.00163 -0.00128
O6 -0.00028 -0.00019 0.00041
O7 0.00299 0.00344 0.00059
O8 0.00050 -0.00036 -0.00007
O9 0.01960 -0.01514 0.03436
O10 0.00133 0.00497 0.00415
O11 -0.01201 0.00114 -0.00408
O12 -0.14805 0.04169 -0.09372
O13 0.00206 -0.00091 -0.00100
O14 0.05193 -0.00060 0.00247
O15 -0.00038 0.00058 0.00010
O16 -0.00053 -0.01997 -0.00057
O17 -0.00095 -0.00050 0.00173
O18 0.00364 0.00287 -0.00485
O19 0.00024 0.00073 0.00047
O20 0.00138 -0.00151 -0.00333
O21 0.00450 -0.00001 -0.00172
O22 -0.00041 0.00462 0.00417
O23 -0.00899 0.00204 -0.00662
O24 0.02522 -0.02013 0.04519
O25 -0.00243 -0.02479 -0.00123
O26 -0.00041 0.00030 0.00259
O27 0.00074 0.00021 0.00017
O28 -0.00059 0.00141 0.00227
O29 0.00500 0.00011 -0.00209
O30 0.00409 -0.00191 0.00189
O31 0.00117 0.02479 0.01971
O32 -0.00083 -0.00136 -0.00105
O33 0.00156 0.00073 0.00497
O34 0.00325 0.00194 -0.00158
O35 -0.00277 -0.00144 0.00190
O36 -0.00402 -0.00051 -0.00529
K1 0.00062 0.00059 -0.00135
K2 -0.00038 -0.00089 -0.00152
K3 0.00247 -0.00061 0.00141
K4 0.00351 -0.00115 0.00101
K5 0.00047 0.00139 -0.00138
K6 0.00356 -0.00106 0.00031
K7 -0.00148 -0.00064 -0.00055
K8 -0.00056 0.00150 -0.00256
K9 0.00384 0.00015 0.00172
K10 -0.00151 0.00032 0.00055
K11 -0.00144 -0.00113 -0.00197
K12 -0.00087 0.00099 0.00073
Nb1 0.00100 -0.00343 0.00130
Nb2 0.00240 -0.00269 -0.00194
Nb3 0.02822 -0.00670 -0.00334
Nb4 -0.00647 0.00046 -0.00220
Ru1 0.00275 -0.00101 -0.00069
Ru2 -0.01130 0.00785 -0.02998
Ru3 -0.00541 -0.00083 -0.00175
Ru4 -0.00148 -0.01400 -0.00935
Ta1 0.00450 0.01878 0.01672
Ta2 0.02158 0.00218 -0.00445
Ta3 -0.00091 -0.01169 -0.00866
Ta4 -0.04190 -0.01008 0.02461

O12 moved by -0.01500 0.00000 0.00000
O1 -0.00110 -0.01718 -0.01977
O2 -0.05424 0.00138 -0.00366
O3 0.00226 0.00011 0.00340
O4 0.00152 0.00318 0.00261
O5 0.00124 -0.00062 -0.00151
O6 -0.00137 0.00046 0.00062
O7 -0.00352 0.00230 0.00281
O8 0.00129 0.00078 -0.00343
O9 -0.01730 0.01453 -0.03071
O10 0.00026 0.00063 -0.00136
O11 0.00664 -0.00337 0.00592
O12 0.15576 -0.04910 0.10622
O13 0.00140 -0.00057 0.00011
O14 -0.05354 0.00259 -0.00563
O15 -0.00021 0.00080 -0.00065
O16 0.00021 0.03391 0.00377
O17 -0.00043 0.00066 -0.00141
O18 -0.00547 0.00142 -0.00144
O19 -0.00004 0.00090 0.00100
O20 0.00122 0.00131 -0.00074
O21 -0.00536 -0.00097 0.00055
O22 -0.00139 -0.00064 -0.00112
O23 0.01132 -0.00164 0.00192
O24 -0.01696 0.01347 -0.03059
O25 -0.00149 0.03184 0.00253
O26 0.00366 -0.00035 0.00023
O27 -0.00040 0.00090 0.00097
O28 -0.00007 0.00009 0.00174
O29 0.00115 -0.00162 -0.00196
O30 0.00157 -0.00413 0.00302
O31 0.00140 -0.01117 -0.01365
O32 -0.00092 0.00115 0.00122
O33 -0.00370 0.00018 -0.00723
O34 -0.00397 0.00192 0.00148
O35 0.00134 -0.00149 0.00008
O36 -0.00048 0.00126 -0.00071
K1 -0.00067 -0.00081 -0.00003
K2 -0.00135 -0.00082 0.00016
K3 -0.00374 0.00086 -0.00237
K4 -0.00366 0.00069 -0.00202
K5 -0.00098 0.00011 -0.00034
K6 -0.00365 0.00087 -0.00257
K7 0.00123 0.00083 0.00246
K8 -0.00142 0.00154 -0.00037
K9 -0.00348 0.00016 -0.00187
K10 0.00126 -0.00219 0.00125
K11 0.00101 0.00030 0.00050
K12 0.00185 -0.00130 0.00108
Nb1 -0.00231 -0.00396 0.00422
Nb2 -0.00167 -0.00280 -0.00123
Nb3 -0.02742 -0.00223 -0.00976
Nb4 0.00023 0.00097 -0.00514
Ru1 0.00055 -0.00110 0.00024
Ru2 0.00605 -0.00939 0.02060
Ru3 0.00003 0.00041 -0.00323
Ru4 -0.00189 0.00717 0.00421
Ta1 -0.00299 -0.02983 -0.01212
Ta2 -0.02905 -0.00199 -0.00009
Ta3 0.00016 0.01196 0.00963
Ta4 0.05166 0.00758 -0.01784

O12 moved by -0.00300 0.01470 -0.00002
O1 0.00297 -0.00911 0.00327
O2 -0.03036 -0.00625 0.00252
O3 0.00006 0.00428 0.00268
O4 0.00181 0.00182 0.00176
O5 0.00329 0.00065 -0.00114
O6 -0.00125 0.00060 0.00063
O7 -0.00150 0.00273 0.00286
O8 0.00295 0.00116 -0.00448
O9 -0.01718 0.01473 -0.03075
O10 0.00031 0.00232 -0.00030
O11 0.01492 0.00241 -0.01585
O12 0.07882 -0.14325 0.10594
O13 0.00218 0.00129 -0.00040
O14 -0.02771 -0.00517 0.00047
O15 -0.00066 0.00338 -0.00652
O16 -0.01205 0.05577 -0.00244
O17 0.00177 0.00108 -0.00249
O18 -0.00154 0.00030 -0.00099
O19 0.00075 0.00314 0.00065
O20 0.00055 0.00342 -0.00049
O21 -0.00086 -0.00233 0.00136
O22 -0.00141 0.00165 -0.00003
O23 0.01892 0.00398 -0.02126
O24 -0.01626 0.01397 -0.03033
O25 -0.01425 0.05541 -0.00372
O26 0.00224 -0.00017 0.00118
O27 -0.00029 0.00104 0.00096
O28 0.00035 -0.00130 0.00082
O29 0.00284 -0.00047 -0.00147
O30 0.00366 -0.00156 0.00302
O31 0.00539 -0.00186 0.00803
O32 -0.00093 0.00320 0.00117
O33 -0.00115 0.00035 -0.00149
O34 -0.00176 0.00167 0.00121
O35 -0.00006 -0.00148 0.00094
O36 -0.00240 0.00491 -0.00123
K1 -0.00048 -0.00154 0.00080
K2 -0.00100 -0.00039 0.00016
K3 -0.00139 0.00368 -0.00226
K4 -0.00166 0.00307 -0.00201
K5 -0.00072 -0.00059 0.00038
K6 -0.00173 0.00322 -0.00256
K7 0.00042 0.00086 0.00161
K8 -0.00110 0.00193 -0.00041
K9 -0.00113 0.00309 -0.00194
K10 0.00138 -0.00203 0.00125
K11 0.00027 0.00043 -0.00021
K12 0.00188 -0.00126 0.00108
Nb1 -0.01240 -0.00661 0.01207
Nb2 0.00006 -0.00067 -0.00124
Nb3 -0.00696 0.02277 -0.00974
Nb4 -0.00267 -0.00256 -0.00511
Ru1 -0.00866 -0.00303 0.00674
Ru2 0.00748 -0.00751 0.02050
Ru3 -0.00279 -0.00304 -0.00323
Ru4 -0.00190 -0.00236 -0.00216
Ta1 0.00144 -0.05318 -0.01887
Ta2 -0.00792 0.02450 0.00018
Ta3 -0.00042 0.00170 0.00192
Ta4 0.02786 0.00724 -0.01101

O12 moved by 0.00300 -0.01470 0.00002
O1 -0.00493 0.00977 -0.00550
O2 0.02225 0.00525 -0.00188
O3 0.00109 -0.00570 0.00038
O4 0.00096 0.00578 0.00356
O5 0.00342 0.00037 -0.00165
O6 -0.00040 -0.00033 0.00040
O7 0.00099 0.00314 0.00059
O8 -0.00118 -0.00075 0.00101
O9 0.01941 -0.01543 0.03440
O10 0.00127 0.00326 0.00307
O11 -0.02048 -0.00459 0.01773
O12 -0.07109 0.13588 -0.09347
O13 0.00127 -0.00275 -0.00047
O14 0.02727 0.00691 -0.00328
O15 0.00008 -0.00200 0.00597
O16 0.01221 -0.04286 0.00600
O17 -0.00312 -0.00091 0.00277
O18 -0.00045 0.00407 -0.00547
O19 -0.00054 -0.00153 0.00081
O20 0.00194 -0.00365 -0.00352
O21 0.00014 0.00129 -0.00237
O22 -0.00039 0.00236 0.00310
O23 -0.01645 -0.00367 0.01653
O24 0.02461 -0.02053 0.04492
O25 0.00985 -0.04727 0.00466
O26 0.00102 0.00013 0.00163
O27 0.00063 0.00006 0.00018
O28 -0.00099 0.00281 0.00321
O29 0.00332 -0.00105 -0.00258
O30 0.00200 -0.00447 0.00189
O31 -0.00273 0.01531 -0.00201
O32 -0.00071 -0.00338 -0.00105
O33 -0.00099 0.00056 -0.00077
O34 0.00104 0.00207 -0.00136
O35 -0.00139 -0.00146 0.00106
O36 -0.00199 -0.00430 -0.00459
K1 0.00042 0.00132 -0.00216
K2 -0.00073 -0.00131 -0.00152
K3 0.00013 -0.00345 0.00133
K4 0.00152 -0.00352 0.00100
K5 0.00022 0.00208 -0.00213
K6 0.00162 -0.00344 0.00030
K7 -0.00067 -0.00068 0.00028
K8 -0.00089 0.00110 -0.00252
K9 0.00148 -0.00277 0.00176
K10 -0.00161 0.00018 0.00055
K11 -0.00070 -0.00125 -0.00124
K12 -0.00092 0.00093 0.00072
Nb1 0.01103 -0.00072 -0.00666
Nb2 0.00067 -0.00482 -0.00193
Nb3 0.00845 -0.03086 -0.00337
Nb4 -0.00352 0.00405 -0.00224
Ru1 0.01205 0.00088 -0.00710
Ru2 -0.01274 0.00597 -0.02988
Ru3 -0.00265 0.00256 -0.00174
Ru4 -0.00152 -0.00440 -0.00308
Ta1 0.00003 0.04212 0.02343
Ta2 -0.00023 -0.02516 -0.00470
Ta3 -0.00027 -0.00147 -0.00084
Ta4 -0.01811 -0.00976 0.01781

O12 moved by -0.00475 -0.00580 0.01300
O1 0.00864 0.03032 0.02512
O2 0.01836 0.00504 -0.01271
O3 -0.00004 -0.00173 -0.00218
O4 -0.00005 0.00733 0.00605
O5 0.00543 0.00177 -0.00180
O6 -0.00113 0.00030 0.00222
O7 0.00028 0.00261 -0.00057
O8 -0.00439 -0.00194 0.00383
O9 0.03038 -0.02433 0.05455
O10 0.00180 0.00695 0.00611
O11 -0.03749 -0.01920 0.04160
O12 -0.05222 0.10360 -0.23215
O13 0.00079 -0.00403 -0.00090
O14 0.02514 0.00624 -0.01375
O15 0.00075 -0.00586 0.01471
O16 0.00888 -0.03400 -0.00637
O17 -0.00602 -0.00189 0.00507
O18 -0.00339 0.00438 -0.00848
O19 -0.00130 -0.00335 0.00054
O20 0.00253 -0.00233 -0.00489
O21 -0.00307 0.00138 -0.00493
O22 -0.00003 0.00586 0.00562
O23 -0.03338 -0.01992 0.04229
O24 0.03733 -0.03090 0.06955
O25 0.00751 -0.04055 -0.00685
O26 -0.00137 0.00118 0.00484
O27 -0.00010 0.00069 0.00197
O28 -0.00235 0.00474 0.00622
O29 0.00487 -0.00007 -0.00293
O30 0.00140 -0.00353 0.00007
O31 0.00881 0.03668 0.02581
O32 -0.00035 -0.00215 -0.00220
O33 0.00332 0.00084 0.00894
O34 0.00034 0.00117 -0.00279
O35 -0.00344 -0.00078 0.00375
O36 -0.00335 -0.00065 -0.00778
K1 0.00028 0.00191 -0.00264
K2 -0.00069 -0.00125 -0.00321
K3 -0.00085 -0.00274 0.00475
K4 0.00103 -0.00268 0.00401
K5 0.00020 0.00251 -0.00235
K6 -0.00053 -0.00123 0.00473
K7 -0.00148 -0.00067 -0.00040
K8 -0.00093 0.00122 -0.00466
K9 0.00104 -0.00135 0.00512
K10 -0.00156 0.00017 0.00101
K11 -0.00129 -0.00128 -0.00159
K12 -0.00082 0.00086 0.00143
Nb1 0.02672 0.00533 -0.01848
Nb2 0.00447 -0.00757 -0.00993
Nb3 -0.00080 -0.01885 0.02372
Nb4 -0.00368 0.00353 0.00048
Ru1 0.02516 0.00511 -0.01539
Ru2 -0.01993 0.01222 -0.04380
Ru3 -0.00273 0.00205 0.00018
Ru4 -0.00294 -0.02005 -0.01246
Ta1 0.00085 0.03227 0.02858
Ta2 -0.01810 -0.00488 0.01290
Ta3 -0.00313 -0.01986 -0.01397
Ta4 -0.01337 -0.00866 0.02441

O12 moved by 0.00475 0.00580 -0.01300
O1 -0.01066 -0.03006 -0.02739
O2 -0.02675 -0.00605 0.01314
O3 0.00128 0.00021 0.00542
O4 0.00281 0.00035 -0.00073
O5 0.00126 -0.00075 -0.00094
O6 -0.00052 -0.00003 -0.00114
O7 -0.00080 0.00327 0.00403
O8 0.00616 0.00234 -0.00729
O9 -0.02800 0.02349 -0.05039
O10 -0.00022 -0.00127 -0.00328
O11 0.03126 0.01654 -0.03882
O12 0.06002 -0.11104 0.24475
O13 0.00266 0.00248 -0.00006
O14 -0.02537 -0.00449 0.01117
O15 -0.00135 0.00725 -0.01527
O16 -0.00903 0.04776 0.00933
O17 0.00462 0.00206 -0.00480
O18 0.00130 0.00007 0.00184
O19 0.00152 0.00507 0.00100
O20 0.00005 0.00211 0.00083
O21 0.00242 -0.00249 0.00408
O22 -0.00178 -0.00196 -0.00261
O23 0.03652 0.02079 -0.04804
O24 -0.02918 0.02452 -0.05558
O25 -0.01162 0.04783 0.00838
O26 0.00463 -0.00122 -0.00201
O27 0.00045 0.00041 -0.00088
O28 0.00172 -0.00330 -0.00221
O29 0.00131 -0.00146 -0.00116
O30 0.00427 -0.00251 0.00485
O31 -0.00613 -0.02286 -0.01979
O32 -0.00139 0.00195 0.00237
O33 -0.00547 0.00007 -0.01120
O34 -0.00106 0.00256 0.00262
O35 0.00200 -0.00217 -0.00178
O36 -0.00117 0.00138 0.00177
K1 -0.00033 -0.00216 0.00125
K2 -0.00104 -0.00048 0.00184
K3 -0.00040 0.00298 -0.00569
K4 -0.00122 0.00225 -0.00505
K5 -0.00071 -0.00099 0.00064
K6 0.00046 0.00102 -0.00696
K7 0.00124 0.00086 0.00227
K8 -0.00105 0.00184 0.00175
K9 -0.00072 0.00166 -0.00530
K10 0.00131 -0.00203 0.00075
K11 0.00085 0.00045 0.00016
K12 0.00180 -0.00118 0.00041
Nb1 -0.02849 -0.01271 0.02389
Nb2 -0.00374 0.00208 0.00675
Nb3 0.00573 0.00825 -0.03278
Nb4 -0.00259 -0.00197 -0.00770
Ru1 -0.02140 -0.00726 0.01508
Ru2 0.01473 -0.01377 0.03445
Ru3 -0.00265 -0.00258 -0.00527
Ru4 -0.00041 0.01328 0.00739
Ta1 0.00067 -0.04334 -0.02399
Ta2 0.00663 0.00672 -0.02135
Ta3 0.00239 0.02012 0.01488
Ta4 0.02316 0.00612 -0.01761

O13 moved by 0.01500 0.00000 0.00000
O1 -0.00091 0.00015 -0.00225
O2 -0.00219 -0.00052 0.00025
O3 0.00048 -0.00021 -0.00024
O4 -0.00466 0.00241 0.00248
O5 0.00311 0.00030 -0.00152
O6 -0.00005 -0.00046 0.00207
O7 -0.00053 0.00267 0.00266
O8 0.00327 0.00055 -0.00201
O9 0.00377 -0.00076 0.00316
O10 0.00139 0.00140 0.00029
O11 0.00825 0.01724 0.00139
O12 0.00417 -0.00314 0.00549
O13 -0.10037 0.00003 0.00045
O14 -0.00116 0.00073 -0.00126
O15 -0.00021 0.00537 0.00968
O16 0.00259 0.00777 0.00126
O17 0.00799 -0.01151 -0.01139
O18 -0.00156 -0.00775 -0.00087
O19 0.00070 0.00280 0.00276
O20 0.01435 -0.01212 -0.01669
O21 0.00009 -0.00084 0.00060
O22 0.00118 0.00154 0.00076
O23 0.00109 -0.00005 -0.00248
O24 0.00397 -0.00291 0.00572
O25 -0.00070 0.00138 -0.00113
O26 0.00071 -0.00035 0.00168
O27 0.00051 -0.01118 0.00540
O28 -0.00062 0.00026 0.00306
O29 0.01688 0.01748 -0.00340
O30 0.00328 0.00079 0.01353
O31 0.00354 0.01201 0.00448
O32 0.00177 0.00037 -0.00032
O33 -0.00096 0.00100 -0.00207
O34 0.00040 0.00063 -0.00006
O35 0.00208 -0.00152 0.00044
O36 0.00076 -0.00026 -0.00134
K1 0.00032 -0.00007 -0.00037
K2 -0.00130 -0.00133 -0.00112
K3 0.00205 0.00053 -0.00146
K4 -0.00042 -0.00013 -0.00044
K5 0.00362 0.00009 -0.00043
K6 0.00007 0.00026 -0.00120
K7 -0.00032 0.00013 0.00095
K8 0.00169 0.00227 -0.00273
K9 -0.00034 -0.00039 -0.00058
K10 0.00036 -0.00078 0.00141
K11 0.00005 -0.00007 -0.00058
K12 0.00560 -0.00029 0.00196
Nb1 -0.00342 -0.00371 -0.00254
Nb2 -0.00187 0.00093 -0.00638
Nb3 -0.01044 -0.00887 -0.00595
Nb4 0.02336 0.00309 -0.00276
Ru1 0.04462 -0.00416 -0.00043
Ru2 -0.00975 -0.00042 -0.00163
Ru3 -0.00500 0.00018 -0.00734
Ru4 -0.01239 -0.00682 0.00003
Ta1 -0.01157 -0.00653 0.00676
Ta2 -0.00264 0.00064 0.00134
Ta3 0.00102 0.00067 0.00311
Ta4 0.00426 0.00148 -0.00018

O13 moved by -0.01500 0.00000 0.00000
O1 -0.00107 0.00041 -0.00007
O2 -0.00580 -0.00056 0.00043
O3 0.00076 -0.00134 0.00346
O4 0.00742 0.00517 0.00281
O5 0.00357 0.00070 -0.00124
O6 -0.00160 0.00073 -0.00105
O7 0.00002 0.00318 0.00078
O8 -0.00155 -0.00015 -0.00141
O9 -0.00149 0.00011 0.00062
O10 0.00019 0.00427 0.00255
O11 -0.01358 -0.01909 0.00054
O12 0.00351 -0.00421 0.00693
O13 0.10393 -0.00129 -0.00121
O14 0.00063 0.00115 -0.00158
O15 -0.00043 -0.00398 -0.01015
O16 -0.00281 0.00608 0.00196
O17 -0.00956 0.01192 0.01199
O18 -0.00038 0.01220 -0.00565
O19 -0.00048 -0.00114 -0.00126
O20 -0.01192 0.01171 0.01257
O21 -0.00081 -0.00020 -0.00159
O22 -0.00296 0.00237 0.00227
O23 0.00135 0.00049 -0.00230
O24 0.00432 -0.00370 0.00876
O25 -0.00337 0.00571 0.00239
O26 0.00261 0.00031 0.00110
O27 -0.00030 0.01237 -0.00441
O28 -0.00004 0.00116 0.00093
O29 -0.01058 -0.01917 -0.00076
O30 0.00253 -0.00687 -0.00843
O31 -0.00085 0.00164 0.00166
O32 -0.00348 -0.00058 0.00046
O33 -0.00118 -0.00009 -0.00018
O34 -0.00111 0.00341 0.00003
O35 -0.00358 -0.00145 0.00157
O36 -0.00526 0.00097 -0.00466
K1 -0.00039 -0.00016 -0.00100
K2 -0.00041 -0.00039 -0.00025
K3 -0.00310 0.00003 0.00049
K4 0.00004 -0.00014 -0.00038
K5 -0.00347 0.00134 -0.00107
K6 0.00009 -0.00067 -0.00126
K7 0.00008 0.00006 0.00094
K8 -0.00367 0.00077 -0.00012
K9 0.00046 0.00042 0.00042
K10 -0.00059 -0.00108 0.00035
K11 -0.00052 -0.00078 -0.00087
K12 -0.00539 0.00011 -0.00038
Nb1 0.00203 -0.00363 0.00792
Nb2 0.00268 -0.00629 0.00337
Nb3 0.01093 0.00074 -0.00909
Nb4 -0.02966 -0.00119 -0.00436
Ru1 -0.04112 0.00067 -0.00056
Ru2 0.00456 -0.00108 -0.00783
Ru3 -0.00045 -0.00062 0.00224
Ru4 0.00901 0.00000 -0.00519
Ta1 0.01317 -0.00443 -0.00213
Ta2 -0.00459 -0.00135 -0.00385
Ta3 -0.00177 -0.00039 -0.00214
Ta4 0.00546 -0.00420 0.00694

O13 moved by -0.00300 0.01470 -0.00002
O1 -0.00138 0.00000 -0.00139
O2 -0.00094 0.00288 -0.00229
O3 0.00108 -0.00288 0.00618
O4 0.00165 0.06657 0.02975
O5 0.00055 -0.00023 0.00156
O6 0.00173 -0.00038 0.00571
O7 -0.00051 0.00139 0.00069
O8 -0.00247 -0.00159 0.00085
O9 0.00021 -0.00007 0.00014
O10 -0.00095 0.00799 0.00506
O11 0.03000 0.01641 -0.00803
O12 0.00360 -0.00182 0.00350
O13 0.02287 -0.30621 -0.09262
O14 -0.00200 0.00346 -0.00104
O15 0.01288 -0.00615 0.02521
O16 -0.00004 -0.00451 -0.00347
O17 -0.03168 0.00329 0.01999
O18 -0.02135 0.03906 -0.03175
O19 0.00179 0.00898 0.00934
O20 -0.03950 0.00507 0.02462
O21 0.00136 -0.00027 0.00393
O22 -0.00082 -0.00993 -0.00390
O23 -0.00173 -0.00056 0.00069
O24 0.00526 -0.00555 0.01170
O25 -0.00486 0.01013 0.00571
O26 -0.00038 0.00287 0.00132
O27 -0.02788 0.04803 -0.04036
O28 -0.00089 -0.00022 0.00108
O29 0.05092 0.02309 -0.01617
O30 0.02216 -0.01132 0.04067
O31 0.00559 0.01806 0.00474
O32 -0.00272 -0.00159 0.00249
O33 -0.00143 0.00239 -0.00410
O34 -0.00227 0.07325 0.02743
O35 0.00420 0.00231 -0.00271
O36 -0.00345 0.00056 -0.00478
K1 0.00051 -0.00081 -0.00400
K2 -0.00277 -0.00260 -0.00211
K3 0.00012 0.00714 -0.00149
K4 -0.00022 0.00049 -0.00047
K5 0.00033 0.00672 0.00175
K6 0.00147 -0.00543 0.00026
K7 -0.00033 0.00086 0.00097
K8 -0.00139 0.00738 0.00051
K9 -0.00167 -0.00157 -0.00169
K10 0.00017 -0.00192 -0.00269
K11 0.00113 -0.00543 0.00073
K12 -0.00253 0.00587 0.00226
Nb1 -0.00706 0.00263 -0.01883
Nb2 0.01312 -0.04306 0.01439
Nb3 -0.02057 -0.01072 0.00574
Nb4 -0.01362 0.01881 -0.00326
Ru1 -0.00583 0.06626 0.01278
Ru2 0.01500 0.00997 -0.01195
Ru3 -0.01107 0.00798 -0.02379
Ru4 -0.02501 -0.00790 0.01259
Ta1 0.02476 0.00435 -0.00902
Ta2 -0.00171 -0.00373 -0.00614
Ta3 0.00238 -0.00374 -0.00343
Ta4 0.01618 -0.03409 0.01712

O13 moved by 0.00300 -0.01470 0.00002
O1 -0.00060 0.00057 -0.00092
O2 -0.00716 -0.00407 0.00302
O3 0.00015 0.00134 -0.00293
O4 0.00114 -0.05790 -0.02391
O5 0.00617 0.00125 -0.00430
O6 -0.00329 0.00060 -0.00451
O7 0.00001 0.00432 0.00274
O8 0.00418 0.00197 -0.00434
O9 0.00206 -0.00064 0.00361
O10 0.00253 -0.00237 -0.00226
O11 -0.03502 -0.01874 0.00978
O12 0.00407 -0.00557 0.00893
O13 -0.01926 0.30433 0.09138
O14 0.00160 -0.00162 -0.00187
O15 -0.01345 0.00709 -0.02590
O16 -0.00014 0.01835 0.00673
O17 0.02987 -0.00339 -0.01951
O18 0.01896 -0.03408 0.02468
O19 -0.00157 -0.00735 -0.00784
O20 0.04247 -0.00493 -0.02885
O21 -0.00213 -0.00075 -0.00503
O22 -0.00099 0.01391 0.00691
O23 0.00413 0.00099 -0.00550
O24 0.00305 -0.00108 0.00274
O25 0.00081 -0.00305 -0.00446
O26 0.00351 -0.00289 0.00157
O27 0.02868 -0.04753 0.04219
O28 0.00023 0.00191 0.00298
O29 -0.04523 -0.02445 0.01234
O30 -0.01647 0.00575 -0.03548
O31 -0.00290 -0.00441 0.00141
O32 0.00099 0.00139 -0.00228
O33 -0.00070 -0.00145 0.00184
O34 0.00162 -0.07069 -0.02798
O35 -0.00553 -0.00517 0.00466
O36 -0.00105 0.00023 -0.00121
K1 -0.00057 0.00060 0.00261
K2 0.00103 0.00091 0.00073
K3 -0.00105 -0.00649 0.00024
K4 -0.00014 -0.00075 -0.00037
K5 -0.00054 -0.00526 -0.00338
K6 -0.00137 0.00501 -0.00270
K7 0.00007 -0.00068 0.00093
K8 -0.00070 -0.00446 -0.00315
K9 0.00182 0.00159 0.00153
K10 -0.00041 0.00004 0.00448
K11 -0.00154 0.00460 -0.00219
K12 0.00317 -0.00614 -0.00054
Nb1 0.00577 -0.01004 0.02436
Nb2 -0.01253 0.03721 -0.01801
Nb3 0.02113 0.00277 -0.02079
Nb4 0.00698 -0.02901 -0.00998
Ru1 0.00948 -0.05637 -0.00712
Ru2 -0.02020 -0.01134 0.00264
Ru3 0.00552 -0.00835 0.01845
Ru4 0.02159 0.00089 -0.01774
Ta1 -0.02324 -0.01546 0.01357
Ta2 -0.00559 0.00309 0.00368
Ta3 -0.00307 0.00399 0.00432
Ta4 -0.00636 0.03181 -0.00998

O13 moved by -0.00475 -0.00580 0.01300
O1 -0.00191 -0.00028 0.00169
O2 -0.00335 -0.00098 -0.00010
O3 0.00050 -0.00106 0.00403
O4 0.00365 0.00376 -0.00332
O5 0.00213 0.00046 0.00070
O6 0.00104 -0.00119 0.00400
O7 0.00082 0.00280 0.00277
O8 0.00051 0.00042 -0.00099
O9 -0.00062 0.00049 -0.00039
O10 0.00016 0.00435 0.00271
O11 -0.01207 -0.01395 -0.00300
O12 0.00333 -0.00470 0.00695
O13 0.03455 0.03823 -0.09150
O14 -0.00100 -0.00003 -0.00004
O15 0.00620 0.00942 0.01140
O16 -0.00164 0.00625 0.00105
O17 -0.00912 0.01073 0.00651
O18 0.00504 -0.01215 -0.00312
O19 0.00086 0.00490 0.00460
O20 -0.01069 0.01084 0.00549
O21 0.00093 -0.00122 0.00192
O22 -0.00210 0.00239 0.00158
O23 0.00028 0.00036 -0.00037
O24 0.00404 -0.00349 0.00947
O25 -0.00313 0.00560 0.00241
O26 0.00092 -0.00097 0.00285
O27 0.00795 -0.01528 0.00287
O28 0.00088 0.00105 0.00315
O29 -0.00896 -0.01377 -0.00499
O30 0.01118 0.00436 0.01727
O31 -0.00016 0.00194 0.00136
O32 -0.00138 0.00000 0.00077
O33 -0.00143 -0.00056 -0.00012
O34 -0.00007 -0.00044 0.00023
O35 -0.00068 -0.00181 0.00112
O36 -0.00432 0.00144 -0.00571
K1 0.00000 -0.00056 -0.00153
K2 -0.00092 -0.00097 -0.00050
K3 -0.00233 -0.00153 0.00463
K4 -0.00021 0.00013 -0.00106
K5 -0.00073 -0.00014 0.00132
K6 0.00015 0.00026 -0.00043
K7 -0.00009 0.00035 0.00025
K8 -0.00326 -0.00155 0.00440
K9 -0.00008 -0.00017 0.00032
K10 -0.00005 -0.00141 -0.00007
K11 -0.00026 0.00017 -0.00008
K12 -0.00017 -0.00104 0.00294
Nb1 -0.00428 -0.00476 -0.00628
Nb2 -0.00453 0.00207 -0.00816
Nb3 0.00704 0.00023 -0.00589
Nb4 -0.01190 -0.00843 0.02067
Ru1 -0.01105 -0.01539 0.04016
Ru2 0.00221 -0.00215 -0.00654
Ru3 -0.00655 0.00029 -0.01177
Ru4 0.00539 -0.00040 -0.00246
Ta1 0.00922 -0.00614 0.00012
Ta2 -0.00200 -0.00015 -0.00673
Ta3 0.00142 0.00076 -0.00515
Ta4 0.00063 0.00262 -0.00140

O13 moved by 0.00475 0.00580 -0.01300
O1 -0.00007 0.00083 -0.00401
O2 -0.00466 -0.00013 0.00081
O3 0.00075 -0.00051 -0.00081
O4 -0.00088 0.00382 0.00860
O5 0.00454 0.00054 -0.00347
O6 -0.00270 0.00146 -0.00299
O7 -0.00135 0.00304 0.00068
O8 0.00124 -0.00003 -0.00247
O9 0.00290 -0.00117 0.00415
O10 0.00143 0.00128 0.00009
O11 0.00672 0.01186 0.00506
O12 0.00438 -0.00266 0.00550
O13 -0.03107 -0.03950 0.09070
O14 0.00046 0.00193 -0.00280
O15 -0.00663 -0.00790 -0.01178
O16 0.00146 0.00761 0.00221
O17 0.00758 -0.01038 -0.00615
O18 -0.00719 0.01677 -0.00337
O19 -0.00064 -0.00324 -0.00309
O20 0.01313 -0.01119 -0.00947
O21 -0.00164 0.00019 -0.00291
O22 0.00028 0.00155 0.00143
O23 0.00218 0.00009 -0.00441
O24 0.00423 -0.00309 0.00499
O25 -0.00094 0.00150 -0.00114
O26 0.00240 0.00092 -0.00007
O27 -0.00763 0.01636 -0.00192
O28 -0.00152 0.00036 0.00082
O29 0.01526 0.01223 0.00079
O30 -0.00548 -0.01054 -0.01222
O31 0.00285 0.01171 0.00479
O32 -0.00035 -0.00020 -0.00059
O33 -0.00074 0.00147 -0.00216
O34 -0.00064 0.00452 -0.00025
O35 -0.00080 -0.00114 0.00087
O36 -0.00018 -0.00070 -0.00028
K1 -0.00006 0.00032 0.00016
K2 -0.00080 -0.00075 -0.00086
K3 0.00157 0.00241 -0.00634
K4 -0.00018 -0.00039 0.00024
K5 0.00019 0.00167 -0.00305
K6 0.00001 -0.00067 -0.00204
K7 -0.00015 -0.00016 0.00164
K8 0.00097 0.00426 -0.00650
K9 0.00020 0.00020 -0.00049
K10 -0.00019 -0.00045 0.00183
K11 -0.00019 -0.00101 -0.00137
K12 0.00118 0.00074 -0.00111
Nb1 0.00282 -0.00257 0.01163
Nb2 0.00528 -0.00743 0.00516
Nb3 -0.00654 -0.00831 -0.00923
Nb4 0.00560 0.01034 -0.02778
Ru1 0.01451 0.01192 -0.04115
Ru2 -0.00740 0.00064 -0.00284
Ru3 0.00114 -0.00073 0.00665
Ru4 -0.00877 -0.00646 -0.00266
Ta1 -0.00763 -0.00484 0.00443
Ta2 -0.00523 -0.00061 0.00420
Ta3 -0.00217 -0.00040 0.00617
Ta4 0.00917 -0.00537 0.00819

O14 moved by 0.01500 0.00000 0.00000
O1 0.01225 -0.03977 -0.02910
O2 0.07223 0.01168 -0.02895
O3 0.00043 -0.00113 0.00221
O4 0.00122 0.00145 0.00042
O5 -0.00736 -0.00186 0.00330
O6 0.00128 -0.00013 0.00379
O7 0.01334 0.05136 0.01411
O8 -0.00106 -0.00036 -0.00007
O9 0.00115 0.00103 -0.00112
O10 -0.00026 0.00094 -0.00054
O11 -0.00482 -0.00203 0.00275
O12 0.05696 -0.02110 0.04732
O13 0.00083 -0.00277 -0.00254
O14 -0.35817 -0.05310 0.12086
O15 -0.00039 0.00228 -0.00362
O16 0.00267 0.01012 0.00428
O17 0.00593 0.00303 -0.00681
O18 -0.01198 0.01810 -0.03861
O19 0.00252 0.00602 0.00411
O20 -0.00918 -0.00210 0.00266
O21 0.05117 -0.01771 0.03815
O22 -0.00118 -0.00037 -0.00073
O23 0.08114 0.01435 -0.03246
O24 -0.00817 0.01322 -0.03023
O25 0.01287 0.05235 0.01277
O26 0.00836 -0.00139 -0.00326
O27 -0.00187 0.00074 -0.00342
O28 0.00255 0.00003 0.00234
O29 0.01003 -0.00176 -0.00666
O30 0.00292 -0.00365 0.00312
O31 0.00375 0.00613 0.00350
O32 0.01044 0.00663 -0.00221
O33 -0.00315 0.00060 -0.00485
O34 0.01368 -0.03697 -0.02737
O35 -0.00107 -0.00174 0.00161
O36 -0.00027 0.00064 0.00013
K1 -0.00141 -0.00225 0.00095
K2 -0.00030 -0.00085 -0.00101
K3 0.00593 0.00070 -0.00235
K4 -0.00544 0.00026 -0.00151
K5 0.00029 0.00083 -0.00100
K6 0.00629 0.00063 -0.00301
K7 0.00609 0.00109 -0.00045
K8 -0.00193 0.00171 0.00174
K9 -0.00529 0.00007 -0.00123
K10 0.00644 -0.00026 -0.00104
K11 -0.00113 -0.00028 0.00224
K12 -0.00063 -0.00195 0.00237
Nb1 -0.03800 0.00082 -0.01368
Nb2 -0.00365 -0.00152 0.00080
Nb3 -0.03616 0.00287 -0.02566
Nb4 0.00042 0.02404 0.00810
Ru1 0.01007 -0.00645 0.01740
Ru2 0.00612 -0.00693 0.01354
Ru3 -0.00342 -0.02193 -0.01546
Ru4 -0.00504 -0.00282 -0.00012
Ta1 -0.00213 -0.03027 -0.01136
Ta2 0.04938 0.00539 -0.01761
Ta3 0.00598 0.02421 0.01170
Ta4 0.04869 0.00010 -0.00819

O14 moved by -0.01500 0.00000 0.00000
O1 -0.01442 0.03985 0.02658
O2 -0.08148 -0.01298 0.03008
O3 0.00076 -0.00042 0.00101
O4 0.00155 0.00619 0.00488
O5 0.01411 0.00287 -0.00606
O6 -0.00291 0.00042 -0.00276
O7 -0.01367 -0.04600 -0.01090
O8 0.00299 0.00078 -0.00344
O9 0.00118 -0.00175 0.00499
O10 0.00185 0.00467 0.00337
O11 -0.00085 -0.00026 -0.00076
O12 -0.04850 0.01341 -0.03413
O13 0.00262 0.00128 0.00161
O14 0.35772 0.05498 -0.12369
O15 -0.00024 -0.00086 0.00298
O16 -0.00290 0.00369 -0.00105
O17 -0.00729 -0.00286 0.00709
O18 0.01044 -0.01371 0.03208
O19 -0.00227 -0.00431 -0.00261
O20 0.01173 0.00188 -0.00674
O21 -0.05267 0.01700 -0.03990
O22 -0.00064 0.00434 0.00380
O23 -0.07749 -0.01373 0.02727
O24 0.01599 -0.01983 0.04472
O25 -0.01713 -0.04480 -0.01131
O26 -0.00510 0.00133 0.00607
O27 0.00223 0.00036 0.00451
O28 -0.00315 0.00137 0.00162
O29 -0.00387 0.00025 0.00260
O30 0.00280 -0.00238 0.00180
O31 -0.00111 0.00758 0.00269
O32 -0.01218 -0.00684 0.00237
O33 0.00099 0.00032 0.00263
O34 -0.01420 0.04125 0.02745
O35 -0.00038 -0.00119 0.00039
O36 -0.00426 0.00008 -0.00612
K1 0.00137 0.00201 -0.00232
K2 -0.00143 -0.00088 -0.00037
K3 -0.00688 -0.00043 0.00149
K4 0.00507 -0.00049 0.00070
K5 -0.00080 0.00068 -0.00072
K6 -0.00606 -0.00092 0.00080
K7 -0.00643 -0.00102 0.00210
K8 -0.00004 0.00134 -0.00465
K9 0.00543 -0.00007 0.00105
K10 -0.00679 -0.00135 0.00274
K11 0.00067 -0.00056 -0.00371
K12 0.00158 0.00165 -0.00056
Nb1 0.03637 -0.00834 0.01947
Nb2 0.00433 -0.00394 -0.00391
Nb3 0.03696 -0.01077 0.01015
Nb4 -0.00674 -0.02261 -0.01538
Ru1 -0.00654 0.00426 -0.01765
Ru2 -0.01146 0.00545 -0.02303
Ru3 -0.00207 0.02144 0.01046
Ru4 0.00173 -0.00410 -0.00510
Ta1 0.00375 0.01927 0.01598
Ta2 -0.04442 -0.00307 0.00832
Ta3 -0.00668 -0.02384 -0.01076
Ta4 -0.05119 -0.00569 0.02179

O14 moved by -0.00300 0.01470 -0.00002
O1 -0.01581 0.01116 0.01449
O2 -0.00546 0.00232 0.00014
O3 -0.00062 0.00258 0.00000
O4 0.00119 0.00371 0.00285
O5 0.00339 0.00336 -0.00081
O6 -0.00024 0.00041 0.00163
O7 0.01600 0.02193 0.00340
O8 0.00089 0.00006 -0.00298
O9 0.00024 0.00041 0.00002
O10 0.00078 0.00557 0.00168
O11 -0.00260 -0.00138 -0.00030
O12 -0.00828 -0.00654 0.00073
O13 0.00169 0.00218 -0.00008
O14 0.01827 -0.09186 -0.00012
O15 -0.00115 0.00142 -0.00207
O16 -0.00046 0.00970 0.00194
O17 0.00137 0.00113 -0.00197
O18 0.00283 0.00333 -0.01547
O19 -0.00043 0.00407 0.00140
O20 0.00126 0.00305 -0.00135
O21 -0.01296 -0.00289 -0.00618
O22 -0.00113 0.00196 0.00167
O23 -0.00071 0.00305 -0.00243
O24 0.00804 -0.00230 -0.00556
O25 0.01576 0.02238 0.00187
O26 -0.00098 0.00081 0.00334
O27 0.00084 0.00045 0.00271
O28 -0.00036 -0.00028 0.00171
O29 0.00023 0.00003 -0.00007
O30 0.00144 0.00012 0.00057
O31 0.00126 0.00561 0.00274
O32 0.00454 0.00373 -0.00152
O33 -0.00029 0.00026 0.00107
O34 -0.01612 0.01407 0.01646
O35 -0.00106 -0.00145 0.00218
O36 -0.00142 0.00068 -0.00154
K1 -0.00048 -0.00076 -0.00007
K2 -0.00078 -0.00106 -0.00071
K3 -0.00134 0.00319 -0.00064
K4 0.00029 0.00018 -0.00054
K5 -0.00021 0.00052 -0.00084
K6 -0.00049 0.00238 -0.00137
K7 -0.00069 0.00268 0.00105
K8 -0.00099 0.00203 -0.00195
K9 0.00041 0.00021 -0.00022
K10 -0.00071 0.00166 0.00081
K11 -0.00020 0.00010 -0.00122
K12 0.00014 -0.00069 0.00147
Nb1 0.00303 -0.00557 0.00825
Nb2 0.00100 -0.00110 -0.00476
Nb3 0.00392 -0.00483 -0.00191
Nb4 -0.00087 -0.01281 -0.00903
Ru1 0.00250 -0.00372 0.00534
Ru2 -0.00168 -0.00345 0.00105
Ru3 -0.00429 -0.01304 -0.00542
Ru4 -0.00100 -0.00189 -0.00545
Ta1 -0.00228 -0.02013 -0.00095
Ta2 -0.00864 0.02439 -0.00019
Ta3 0.00089 -0.01252 -0.00503
Ta4 0.00249 0.02138 0.00220

O14 moved by 0.00300 -0.01470 0.00002
O1 0.01413 -0.01066 -0.01709
O2 -0.00202 -0.00335 0.00031
O3 0.00187 -0.00412 0.00319
O4 0.00158 0.00388 0.00246
O5 0.00332 -0.00232 -0.00199
O6 -0.00142 -0.00013 -0.00061
O7 -0.01686 -0.01630 0.00004
O8 0.00082 0.00033 -0.00047
O9 0.00204 -0.00107 0.00373
O10 0.00082 -0.00002 0.00108
O11 -0.00286 -0.00088 0.00224
O12 0.01595 -0.00072 0.01167
O13 0.00175 -0.00362 -0.00077
O14 -0.01880 0.09376 -0.00276
O15 0.00057 -0.00005 0.00155
O16 0.00031 0.00430 0.00136
O17 -0.00273 -0.00096 0.00226
O18 -0.00487 0.00114 0.00896
O19 0.00061 -0.00254 0.00003
O20 0.00132 -0.00330 -0.00268
O21 0.01224 0.00173 0.00521
O22 -0.00068 0.00205 0.00139
O23 0.00259 -0.00273 -0.00210
O24 0.00030 -0.00440 0.02006
O25 -0.01945 -0.01513 -0.00064
O26 0.00428 -0.00086 -0.00056
O27 -0.00049 0.00066 -0.00157
O28 -0.00030 0.00183 0.00234
O29 0.00588 -0.00154 -0.00395
O30 0.00421 -0.00616 0.00435
O31 0.00143 0.00795 0.00337
O32 -0.00628 -0.00393 0.00169
O33 -0.00187 0.00065 -0.00335
O34 0.01511 -0.01024 -0.01632
O35 -0.00039 -0.00148 -0.00019
O36 -0.00306 0.00005 -0.00442
K1 0.00042 0.00055 -0.00130
K2 -0.00095 -0.00065 -0.00065
K3 0.00053 -0.00335 -0.00008
K4 -0.00067 -0.00048 -0.00030
K5 -0.00031 0.00098 -0.00089
K6 0.00065 -0.00276 -0.00103
K7 0.00042 -0.00252 0.00079
K8 -0.00100 0.00099 -0.00098
K9 -0.00027 -0.00014 0.00006
K10 0.00025 -0.00290 0.00077
K11 -0.00024 -0.00092 -0.00022
K12 0.00084 0.00035 0.00033
Nb1 -0.00425 -0.00168 -0.00294
Nb2 -0.00029 -0.00441 0.00160
Nb3 -0.00354 -0.00332 -0.01310
Nb4 -0.00532 0.01422 0.00160
Ru1 0.00095 0.00156 -0.00571
Ru2 -0.00357 0.00194 -0.01044
Ru3 -0.00107 0.01268 0.00048
Ru4 -0.00235 -0.00497 0.00027
Ta1 0.00373 0.00899 0.00548
Ta2 0.00004 -0.02537 -0.00166
Ta3 -0.00167 0.01290 0.00613
Ta4 0.00864 -0.02355 0.00398

O14 moved by -0.00475 -0.00580 0.01300
O1 -0.01381 0.03370 0.01674
O2 -0.06037 -0.01146 0.02626
O3 0.00029 -0.00102 -0.00032
O4 0.00148 0.00705 0.00655
O5 0.01198 0.00182 -0.00582
O6 -0.00195 0.00073 -0.00183
O7 -0.01292 -0.03503 -0.01285
O8 0.00176 -0.00051 -0.00035
O9 0.00352 -0.00362 0.00929
O10 0.00147 0.00311 0.00378
O11 -0.00167 -0.00150 0.00217
O12 -0.00894 0.00666 -0.01788
O13 0.00223 -0.00073 0.00182
O14 0.23973 0.08148 -0.18188
O15 0.00227 -0.00284 0.00753
O16 -0.00135 0.00205 -0.00081
O17 -0.01141 -0.00471 0.01122
O18 -0.00110 -0.02227 0.05121
O19 -0.00093 -0.00596 -0.00241
O20 0.00953 0.00079 -0.00652
O21 -0.01218 0.00946 -0.02357
O22 -0.00077 0.00521 0.00530
O23 -0.05694 -0.01199 0.02361
O24 0.00454 -0.02760 0.06241
O25 -0.01610 -0.03401 -0.01373
O26 -0.00403 0.00113 0.00557
O27 0.00163 0.00061 0.00484
O28 -0.00170 0.00340 0.00372
O29 -0.00293 0.00000 0.00211
O30 0.00221 -0.00292 0.00041
O31 0.00022 0.01003 0.00478
O32 -0.00894 -0.00559 0.00125
O33 0.00042 0.00049 0.00293
O34 -0.01367 0.03489 0.01731
O35 -0.00004 -0.00031 0.00251
O36 -0.00316 0.00031 -0.00507
K1 0.00148 0.00221 -0.00210
K2 -0.00160 -0.00078 -0.00112
K3 -0.00393 -0.00208 0.00384
K4 0.00306 -0.00081 0.00142
K5 -0.00095 0.00084 -0.00148
K6 -0.00356 -0.00178 0.00259
K7 -0.00379 -0.00171 0.00429
K8 0.00019 0.00102 -0.00468
K9 0.00344 -0.00040 0.00173
K10 -0.00402 -0.00224 0.00485
K11 0.00097 -0.00091 -0.00372
K12 0.00175 0.00192 -0.00029
Nb1 0.02020 -0.00141 0.00330
Nb2 0.00296 -0.00701 -0.00721
Nb3 0.02060 -0.00479 -0.00607
Nb4 -0.00449 -0.01644 -0.01196
Ru1 -0.00690 0.00926 -0.02884
Ru2 -0.01127 0.00986 -0.03378
Ru3 -0.00287 0.01870 0.01037
Ru4 0.00065 -0.00692 -0.00796
Ta1 0.00212 0.01606 0.01591
Ta2 -0.02805 -0.01248 0.02999
Ta3 -0.00432 -0.01789 -0.00774
Ta4 -0.03003 -0.01306 0.03835

O14 moved by 0.00475 0.00580 -0.01300
O1 0.01174 -0.03341 -0.01899
O2 0.05177 0.01016 -0.02515
O3 0.00093 -0.00052 0.00355
O4 0.00130 0.00064 -0.00121
O5 -0.00526 -0.00080 0.00307
O6 0.00033 -0.00045 0.00289
O7 0.01249 0.04073 0.01605
O8 -0.00012 0.00088 -0.00304
O9 -0.00129 0.00298 -0.00558
O10 0.00010 0.00256 -0.00094
O11 -0.00372 -0.00074 -0.00030
O12 0.01617 -0.01400 0.03024
O13 0.00123 -0.00083 -0.00276
O14 -0.24027 -0.07960 0.17906
O15 -0.00281 0.00418 -0.00800
O16 0.00115 0.01183 0.00404
O17 0.01005 0.00488 -0.01094
O18 -0.00091 0.02611 -0.05650
O19 0.00117 0.00760 0.00392
O20 -0.00695 -0.00101 0.00243
O21 0.01191 -0.01054 0.02261
O22 -0.00105 -0.00129 -0.00227
O23 0.05995 0.01262 -0.02880
O24 0.00376 0.02154 -0.04918
O25 0.01195 0.04122 0.01521
O26 0.00729 -0.00117 -0.00275
O27 -0.00129 0.00050 -0.00374
O28 0.00108 -0.00191 0.00032
O29 0.00910 -0.00152 -0.00618
O30 0.00347 -0.00311 0.00449
O31 0.00244 0.00359 0.00134
O32 0.00721 0.00538 -0.00109
O33 -0.00256 0.00042 -0.00515
O34 0.01305 -0.03085 -0.01751
O35 -0.00142 -0.00262 -0.00051
O36 -0.00136 0.00043 -0.00095
K1 -0.00154 -0.00245 0.00071
K2 -0.00013 -0.00095 -0.00026
K3 0.00298 0.00228 -0.00468
K4 -0.00343 0.00053 -0.00226
K5 0.00043 0.00068 -0.00024
K6 0.00378 0.00151 -0.00475
K7 0.00346 0.00176 -0.00270
K8 -0.00218 0.00204 0.00176
K9 -0.00330 0.00044 -0.00189
K10 0.00368 0.00068 -0.00317
K11 -0.00141 0.00007 0.00226
K12 -0.00077 -0.00222 0.00212
Nb1 -0.02177 -0.00584 0.00187
Nb2 -0.00226 0.00146 0.00401
Nb3 -0.01985 -0.00336 -0.00881
Nb4 -0.00181 0.01800 0.00475
Ru1 0.01007 -0.01129 0.02824
Ru2 0.00630 -0.01150 0.02464
Ru3 -0.00256 -0.01920 -0.01541
Ru4 -0.00399 0.00009 0.00281
Ta1 -0.00055 -0.02705 -0.01127
Ta2 0.02917 0.01287 -0.03494
Ta3 0.00361 0.01813 0.00863
Ta4 0.03146 0.00944 -0.02911

O15 moved by 0.01500 0.00000 0.00000
O1 -0.00093 -0.00008 -0.00152
O2 -0.00341 -0.00118 0.00227
O3 0.00107 -0.00107 0.00136
O4 0.00096 -0.01776 0.00005
O5 0.00520 0.00141 -0.00132
O6 -0.00243 -0.00064 -0.00165
O7 0.00058 0.00543 0.00522
O8 0.05216 0.00015 -0.00257
O9 0.00350 0.00063 -0.00028
O10 0.00351 0.00235 0.00012
O11 -0.01172 0.00215 -0.00640
O12 0.00376 -0.00406 0.00719
O13 0.00189 0.01270 0.01303
O14 -0.00032 0.00004 0.00107
O15 -0.15414 0.04117 -0.08956
O16 -0.00035 0.00783 0.00191
O17 0.03785 -0.00097 0.00290
O18 0.00827 -0.01053 0.02598
O19 0.00077 0.02027 0.01892
O20 -0.00072 -0.00002 -0.00108
O21 0.01807 -0.01559 0.03304
O22 0.00160 0.00275 0.00086
O23 -0.00994 0.00205 -0.00645
O24 0.00700 -0.00265 0.00575
O25 -0.00243 0.00415 0.00094
O26 0.00142 -0.00137 0.00040
O27 -0.00182 0.00000 -0.00208
O28 0.00021 -0.02707 -0.00108
O29 0.00511 0.00020 -0.00210
O30 0.00554 -0.00281 0.00866
O31 0.00146 0.00649 0.00262
O32 -0.00278 0.00002 0.00111
O33 0.00008 0.00148 -0.00173
O34 0.00059 0.00243 0.00281
O35 -0.00033 -0.00254 -0.00020
O36 -0.00170 0.00005 -0.00315
K1 0.00481 -0.00232 -0.00120
K2 0.00294 0.00020 0.00113
K3 0.00011 0.00004 -0.00161
K4 0.00053 0.00067 -0.00105
K5 0.00357 -0.00089 -0.00016
K6 0.00091 0.00067 -0.00170
K7 -0.00147 0.00100 0.00091
K8 0.00306 0.00277 0.00007
K9 0.00052 -0.00005 -0.00119
K10 -0.00139 -0.00161 -0.00015
K11 -0.00159 0.00064 -0.00063
K12 -0.00091 -0.00103 -0.00015
Nb1 0.02075 -0.00507 0.00432
Nb2 0.00421 0.02135 0.01292
Nb3 0.00252 -0.00398 -0.00823
Nb4 -0.00356 -0.00940 -0.01157
Ru1 0.05028 -0.00658 0.01336
Ru2 -0.03834 -0.00877 0.01369
Ru3 -0.00257 -0.01177 -0.01001
Ru4 -0.00436 -0.00403 -0.00164
Ta1 0.00286 -0.00565 0.00176
Ta2 -0.00034 0.00012 -0.00270
Ta3 -0.00327 0.00026 0.00177
Ta4 -0.00688 0.00799 -0.02297

O15 moved by -0.01500 0.00000 0.00000
O1 -0.00103 0.00067 -0.00078
O2 -0.00462 0.00007 -0.00161
O3 0.00017 -0.00048 0.00186
O4 0.00193 0.02541 0.00536
O5 0.00148 -0.00040 -0.00144
O6 0.00078 0.00092 0.00268
O7 -0.00111 0.00040 -0.00180
O8 -0.04967 0.00016 -0.00070
O9 -0.00133 -0.00125 0.00394
O10 -0.00193 0.00333 0.00271
O11 0.00617 -0.00447 0.00843
O12 0.00393 -0.00327 0.00517
O13 0.00167 -0.01426 -0.01389
O14 -0.00016 0.00183 -0.00394
O15 0.15349 -0.03998 0.08933
O16 0.00016 0.00607 0.00134
O17 -0.04030 0.00121 -0.00279
O18 -0.01039 0.01501 -0.03272
O19 -0.00070 -0.01868 -0.01755
O20 0.00329 -0.00019 -0.00299
O21 -0.01859 0.01451 -0.03398
O22 -0.00341 0.00117 0.00216
O23 0.01273 -0.00142 0.00124
O24 0.00142 -0.00402 0.00889
O25 -0.00161 0.00289 0.00030
O26 0.00186 0.00134 0.00240
O27 0.00216 0.00111 0.00322
O28 -0.00101 0.02867 0.00505
O29 0.00108 -0.00171 -0.00198
O30 0.00012 -0.00323 -0.00377
O31 0.00121 0.00711 0.00351
O32 0.00107 -0.00023 -0.00095
O33 -0.00223 -0.00058 -0.00051
O34 -0.00130 0.00135 -0.00297
O35 -0.00115 -0.00040 0.00221
O36 -0.00281 0.00069 -0.00286
K1 -0.00514 0.00235 0.00005
K2 -0.00445 -0.00160 -0.00249
K3 -0.00116 0.00047 0.00067
K4 -0.00090 -0.00096 0.00024
K5 -0.00385 0.00218 -0.00180
K6 -0.00078 -0.00107 -0.00076
K7 0.00124 -0.00081 0.00098
K8 -0.00530 -0.00004 -0.00302
K9 -0.00039 0.00010 0.00106
K10 0.00116 -0.00025 0.00193
K11 0.00115 -0.00148 -0.00082
K12 0.00187 0.00072 0.00198
Nb1 -0.02138 -0.00346 0.00380
Nb2 -0.00347 -0.02693 -0.01615
Nb3 -0.00184 -0.00412 -0.00678
Nb4 -0.00271 0.01086 0.00426
Ru1 -0.04737 0.00555 -0.01626
Ru2 0.03316 0.00729 -0.02317
Ru3 -0.00281 0.01140 0.00507
Ru4 0.00100 -0.00280 -0.00350
Ta1 -0.00136 -0.00536 0.00288
Ta2 -0.00723 -0.00082 0.00023
Ta3 0.00252 -0.00001 -0.00084
Ta4 0.01662 -0.01055 0.02988

O15 moved by -0.00300 0.01470 -0.00002
O1 -0.00016 0.00258 -0.00121
O2 -0.00373 0.00039 -0.00241
O3 0.00029 -0.00031 0.00181
O4 -0.00870 0.04379 -0.00141
O5 0.00298 0.00059 -0.00098
O6 -0.00121 0.00434 0.00161
O7 -0.00109 0.00202 -0.00087
O8 -0.02775 -0.00525 0.00321
O9 0.00154 -0.00221 0.00415
O10 -0.00024 0.00308 0.00256
O11 0.00963 0.00119 -0.01238
O12 0.00375 -0.00093 -0.00027
O13 0.00628 -0.00912 0.00579
O14 0.00131 0.00217 -0.00489
O15 0.07036 -0.14160 0.09137
O16 0.00045 0.00501 0.00068
O17 -0.02090 -0.00470 0.00342
O18 -0.01540 0.00821 -0.03208
O19 0.00341 -0.01077 0.00340
O20 0.00221 -0.00015 -0.00226
O21 -0.01819 0.01436 -0.03342
O22 -0.00188 0.00132 0.00218
O23 0.01883 0.00429 -0.02090
O24 0.00514 -0.00546 0.01029
O25 -0.00121 0.00150 -0.00058
O26 0.00158 0.00312 0.00249
O27 0.00036 0.00448 0.00278
O28 -0.01198 0.04925 -0.00033
O29 0.00267 -0.00075 -0.00154
O30 0.00249 -0.00314 0.00162
O31 0.00184 0.00900 0.00316
O32 -0.00019 -0.00022 -0.00024
O33 -0.00028 0.00180 -0.00050
O34 -0.00112 0.00207 -0.00213
O35 -0.00164 0.00129 0.00236
O36 -0.00273 0.00081 -0.00286
K1 -0.00360 0.00429 -0.00004
K2 0.00058 0.00423 -0.00217
K3 -0.00087 0.00081 0.00068
K4 -0.00066 -0.00177 0.00098
K5 -0.00220 0.00417 -0.00190
K6 -0.00056 -0.00172 -0.00012
K7 0.00134 -0.00087 0.00101
K8 -0.00181 0.00464 -0.00346
K9 -0.00005 0.00055 0.00117
K10 0.00049 -0.00013 0.00133
K11 0.00116 -0.00147 -0.00081
K12 0.00118 0.00078 0.00134
Nb1 -0.00040 0.02198 0.00361
Nb2 0.00061 -0.04726 -0.02154
Nb3 -0.00926 -0.00607 -0.00049
Nb4 -0.00333 0.00321 -0.00256
Ru1 -0.01188 0.04782 -0.01474
Ru2 0.01661 0.00692 -0.01825
Ru3 -0.00262 0.00334 -0.00055
Ru4 -0.00105 -0.00566 -0.00357
Ta1 0.00010 -0.00372 0.00288
Ta2 -0.01653 -0.00242 0.00679
Ta3 -0.00039 -0.00324 -0.00081
Ta4 0.01641 -0.01044 0.02961

O15 moved by 0.00300 -0.01470 0.00002
O1 -0.00182 -0.00200 -0.00110
O2 -0.00431 -0.00152 0.00312
O3 0.00095 -0.00124 0.00141
O4 0.01113 -0.03512 0.00647
O5 0.00371 0.00040 -0.00178
O6 -0.00033 -0.00420 -0.00041
O7 0.00057 0.00382 0.00430
O8 0.02940 0.00576 -0.00672
O9 0.00074 0.00153 -0.00036
O10 0.00182 0.00251 0.00023
O11 -0.01503 -0.00357 0.01434
O12 0.00394 -0.00643 0.01269
O13 -0.00281 0.00768 -0.00662
O14 -0.00180 -0.00029 0.00201
O15 -0.07084 0.14302 -0.09172
O16 -0.00062 0.00889 0.00259
O17 0.01949 0.00475 -0.00304
O18 0.01328 -0.00378 0.02535
O19 -0.00329 0.01198 -0.00232
O20 0.00036 -0.00006 -0.00181
O21 0.01753 -0.01559 0.03246
O22 0.00008 0.00269 0.00087
O23 -0.01642 -0.00371 0.01603
O24 0.00314 -0.00113 0.00416
O25 -0.00285 0.00556 0.00181
O26 0.00162 -0.00318 0.00036
O27 -0.00010 -0.00325 -0.00177
O28 0.01161 -0.04853 0.00462
O29 0.00351 -0.00075 -0.00253
O30 0.00314 -0.00290 0.00321
O31 0.00084 0.00461 0.00297
O32 -0.00152 0.00000 0.00040
O33 -0.00187 -0.00089 -0.00175
O34 0.00040 0.00170 0.00195
O35 0.00026 -0.00420 -0.00039
O36 -0.00177 -0.00007 -0.00314
K1 0.00325 -0.00431 -0.00112
K2 -0.00205 -0.00562 0.00077
K3 -0.00017 -0.00030 -0.00162
K4 0.00029 0.00149 -0.00181
K5 0.00194 -0.00284 -0.00004
K6 0.00069 0.00132 -0.00232
K7 -0.00159 0.00104 0.00088
K8 -0.00041 -0.00186 0.00055
K9 0.00018 -0.00051 -0.00132
K10 -0.00072 -0.00173 0.00046
K11 -0.00158 0.00065 -0.00064
K12 -0.00022 -0.00110 0.00047
Nb1 0.00023 -0.02965 0.00427
Nb2 0.00009 0.04165 0.01827
Nb3 0.00985 -0.00197 -0.01463
Nb4 -0.00285 -0.00181 -0.00464
Ru1 0.01421 -0.04968 0.01219
Ru2 -0.02179 -0.00844 0.00881
Ru3 -0.00279 -0.00346 -0.00436
Ru4 -0.00236 -0.00125 -0.00158
Ta1 0.00140 -0.00731 0.00175
Ta2 0.00922 0.00170 -0.00924
Ta3 -0.00030 0.00357 0.00176
Ta4 -0.00665 0.00792 -0.02273

O15 moved by -0.00475 -0.00580 0.01300
O1 -0.00258 -0.00363 -0.00159
O2 -0.00568 -0.00251 0.00568
O3 0.00014 -0.00060 0.00294
O4 0.00760 -0.02855 -0.00484
O5 0.00546 0.00142 -0.00222
O6 -0.00179 -0.00071 -0.00376
O7 0.00121 0.00689 0.00727
O8 0.02798 0.00626 -0.01610
O9 -0.00171 0.00162 -0.00252
O10 0.00126 0.00107 -0.00131
O11 -0.02488 -0.01668 0.03489
O12 0.00424 -0.01005 0.02105
O13 0.00846 0.02149 0.01741
O14 -0.00369 -0.00137 0.00467
O15 -0.04457 0.10555 -0.23582
O16 -0.00176 0.01053 0.00521
O17 0.01714 0.00571 -0.01248
O18 0.02599 -0.01510 0.03664
O19 0.00844 0.03328 0.02587
O20 -0.00156 0.00069 0.00091
O21 0.02762 -0.02395 0.05174
O22 -0.00042 0.00238 -0.00003
O23 -0.03158 -0.01903 0.04064
O24 -0.00057 -0.00020 0.00007
O25 -0.00414 0.00712 0.00446
O26 0.00210 -0.00215 -0.00102
O27 -0.00127 0.00010 -0.00454
O28 0.00860 -0.04171 -0.00702
O29 0.00508 0.00027 -0.00269
O30 0.00726 -0.00276 0.01245
O31 0.00033 0.00316 0.00260
O32 -0.00343 0.00068 0.00296
O33 -0.00235 -0.00010 -0.00338
O34 0.00122 0.00314 0.00470
O35 0.00071 -0.00321 -0.00159
O36 -0.00247 0.00054 -0.00142
K1 0.00015 -0.00145 0.00458
K2 -0.00261 -0.00467 0.00373
K3 -0.00010 -0.00039 -0.00357
K4 0.00028 0.00216 -0.00221
K5 -0.00175 0.00047 0.00487
K6 0.00073 0.00201 -0.00270
K7 -0.00161 0.00092 0.00154
K8 -0.00050 -0.00054 0.00349
K9 0.00023 -0.00052 -0.00332
K10 -0.00146 -0.00177 0.00010
K11 -0.00164 0.00078 -0.00007
K12 -0.00092 -0.00133 -0.00012
Nb1 -0.01393 -0.01665 0.02953
Nb2 0.00102 0.03435 0.02428
Nb3 0.02146 0.00283 -0.02339
Nb4 -0.00570 -0.01570 -0.01551
Ru1 -0.00853 -0.02445 0.05498
Ru2 -0.01985 -0.00818 0.01509
Ru3 -0.00434 -0.01891 -0.01374
Ru4 -0.00237 -0.00194 0.00006
Ta1 0.00496 -0.00986 -0.00577
Ta2 0.02391 0.00645 -0.01778
Ta3 -0.00059 0.00364 0.00471
Ta4 -0.01323 0.01316 -0.03863

O15 moved by 0.00475 0.00580 -0.01300
O1 0.00060 0.00414 -0.00077
O2 -0.00237 0.00138 -0.00495
O3 0.00110 -0.00095 0.00024
O4 -0.00486 0.03630 0.01041
O5 0.00127 -0.00042 -0.00059
O6 0.00012 0.00097 0.00475
O7 -0.00173 -0.00112 -0.00387
O8 -0.02682 -0.00578 0.01246
O9 0.00404 -0.00236 0.00644
O10 0.00032 0.00451 0.00410
O11 0.02001 0.01487 -0.03397
O12 0.00345 0.00268 -0.00862
O13 -0.00503 -0.02322 -0.01823
O14 0.00320 0.00325 -0.00756
O15 0.04447 -0.10437 0.23560
O16 0.00160 0.00332 -0.00195
O17 -0.01829 -0.00564 0.01301
O18 -0.02830 0.01970 -0.04363
O19 -0.00820 -0.03137 -0.02448
O20 0.00413 -0.00090 -0.00495
O21 -0.02821 0.02262 -0.05212
O22 -0.00139 0.00164 0.00310
O23 0.03336 0.01906 -0.04452
O24 0.00875 -0.00633 0.01424
O25 0.00008 0.00001 -0.00322
O26 0.00116 0.00210 0.00383
O27 0.00161 0.00104 0.00568
O28 -0.00922 0.04306 0.01075
O29 0.00108 -0.00177 -0.00134
O30 -0.00158 -0.00328 -0.00753
O31 0.00236 0.01053 0.00359
O32 0.00169 -0.00090 -0.00281
O33 0.00020 0.00100 0.00112
O34 -0.00194 0.00071 -0.00481
O35 -0.00217 0.00029 0.00358
O36 -0.00203 0.00020 -0.00453
K1 -0.00041 0.00142 -0.00575
K2 0.00110 0.00327 -0.00510
K3 -0.00094 0.00093 0.00264
K4 -0.00066 -0.00240 0.00139
K5 0.00146 0.00083 -0.00683
K6 -0.00059 -0.00244 0.00023
K7 0.00137 -0.00075 0.00038
K8 -0.00168 0.00332 -0.00641
K9 -0.00010 0.00054 0.00315
K10 0.00122 -0.00010 0.00170
K11 0.00119 -0.00161 -0.00141
K12 0.00189 0.00101 0.00191
Nb1 0.01678 0.00678 -0.01830
Nb2 -0.00027 -0.03986 -0.02745
Nb3 -0.02122 -0.01090 0.00822
Nb4 -0.00055 0.01711 0.00811
Ru1 0.00755 0.02497 -0.06142
Ru2 0.01487 0.00669 -0.02461
Ru3 -0.00103 0.01851 0.00884
Ru4 -0.00099 -0.00500 -0.00530
Ta1 -0.00345 -0.00117 0.01037
Ta2 -0.03084 -0.00717 0.01537
Ta3 -0.00018 -0.00327 -0.00365
Ta4 0.02303 -0.01571 0.04549

O16 moved by 0.01500 0.00000 0.00000
O1 -0.00097 0.00003 0.00018
O2 0.00988 0.02023 -0.00026
O3 0.00088 0.00329 0.01380
O4 0.00245 0.00145 0.00084
O5 0.00668 0.00119 -0.00187
O6 -0.00114 0.00066 -0.00134
O7 0.00244 0.00371 0.00134
O8 0.00107 -0.00002 -0.00202
O9 0.00176 0.00362 0.01431
O10 0.00151 0.00473 0.00347
O11 0.01226 -0.01236 -0.01443
O12 0.00353 -0.01613 0.01089
O13 0.00444 -0.00015 -0.00097
O14 0.00258 0.00113 -0.00179
O15 -0.00054 0.00118 -0.00208
O16 -0.09610 0.00616 0.00094
O17 0.00258 0.00081 -0.00044
O18 0.00215 0.00162 -0.00167
O19 0.00121 -0.00167 -0.00112
O20 0.01617 0.01998 -0.00347
O21 -0.00011 0.00020 -0.00171
O22 -0.00122 0.00189 0.00253
O23 0.00015 -0.00013 -0.00213
O24 0.00499 -0.00390 0.00898
O25 0.00109 0.00134 0.00022
O26 0.00155 -0.00033 0.00133
O27 0.00033 0.00133 -0.00079
O28 -0.00026 0.00055 0.00081
O29 0.00584 -0.00056 -0.00252
O30 0.00609 -0.00372 0.00433
O31 0.00202 0.00452 0.00256
O32 0.01366 -0.01160 -0.01522
O33 -0.00021 -0.00011 0.00059
O34 0.00247 0.00761 0.00133
O35 -0.00180 -0.00180 0.00117
O36 -0.00198 -0.01151 0.00203
K1 0.00046 -0.00003 -0.00030
K2 -0.00039 -0.00069 -0.00024
K3 0.00220 0.00012 -0.00030
K4 0.00254 0.00002 -0.00060
K5 0.00237 0.00097 -0.00124
K6 0.00031 0.00012 -0.00099
K7 -0.00035 0.00001 0.00093
K8 -0.00123 0.00149 -0.00148
K9 0.00036 0.00035 0.00006
K10 -0.00071 -0.00138 0.00026
K11 -0.00075 -0.00086 -0.00131
K12 0.00353 -0.00026 0.00114
Nb1 0.00061 -0.00246 0.00593
Nb2 0.00214 -0.00166 0.00160
Nb3 0.02739 -0.00272 -0.00665
Nb4 -0.01680 -0.00393 -0.00081
Ru1 -0.01013 -0.00250 0.00452
Ru2 -0.00620 -0.00041 -0.00994
Ru3 -0.01406 -0.00150 0.00187
Ru4 -0.00223 -0.00043 -0.00688
Ta1 0.02329 -0.00479 0.00308
Ta2 -0.00534 0.00299 -0.00662
Ta3 -0.00427 0.00045 -0.00582
Ta4 -0.00815 -0.00613 0.00598

O16 moved by -0.01500 0.00000 0.00000
O1 -0.00099 0.00060 -0.00247
O2 -0.01783 -0.02096 0.00100
O3 0.00048 -0.00487 -0.01052
O4 0.00030 0.00622 0.00451
O5 0.00008 -0.00017 -0.00095
O6 -0.00051 -0.00039 0.00236
O7 -0.00299 0.00216 0.00208
O8 0.00073 0.00043 -0.00147
O9 0.00040 -0.00427 -0.01059
O10 0.00008 0.00087 -0.00068
O11 -0.01793 0.01031 0.01665
O12 0.00427 0.00877 0.00160
O13 -0.00097 -0.00135 0.00009
O14 -0.00300 0.00079 -0.00110
O15 -0.00004 0.00019 0.00155
O16 0.09599 0.00769 0.00233
O17 -0.00400 -0.00065 0.00076
O18 -0.00412 0.00276 -0.00477
O19 -0.00098 0.00324 0.00256
O20 -0.01370 -0.02057 -0.00061
O21 -0.00062 -0.00124 0.00067
O22 -0.00060 0.00203 0.00049
O23 0.00223 0.00057 -0.00262
O24 0.00331 -0.00269 0.00550
O25 -0.00513 0.00627 0.00128
O26 0.00168 0.00028 0.00150
O27 0.00002 -0.00022 0.00193
O28 -0.00038 0.00096 0.00321
O29 0.00026 -0.00099 -0.00151
O30 -0.00042 -0.00233 0.00058
O31 0.00065 0.00857 0.00334
O32 -0.01526 0.01115 0.01512
O33 -0.00195 0.00102 -0.00287
O34 -0.00318 -0.00383 -0.00147
O35 0.00039 -0.00113 0.00080
O36 -0.00262 0.01224 -0.00807
K1 -0.00050 -0.00018 -0.00109
K2 -0.00135 -0.00102 -0.00111
K3 -0.00394 0.00048 -0.00086
K4 -0.00289 -0.00026 -0.00029
K5 -0.00289 0.00050 -0.00043
K6 -0.00020 -0.00053 -0.00145
K7 0.00010 0.00016 0.00098
K8 -0.00075 0.00156 -0.00145
K9 -0.00020 -0.00030 -0.00023
K10 0.00044 -0.00048 0.00153
K11 0.00033 0.00004 -0.00015
K12 -0.00191 -0.00015 0.00088
Nb1 -0.00200 -0.00486 -0.00050
Nb2 -0.00143 -0.00387 -0.00478
Nb3 -0.02674 -0.00659 -0.00907
Nb4 0.01064 0.00548 -0.00656
Ru1 0.01365 0.00036 -0.00499
Ru2 0.00099 -0.00111 0.00058
Ru3 0.00861 0.00105 -0.00679
Ru4 -0.00109 -0.00625 0.00184
Ta1 -0.02188 -0.00497 0.00209
Ta2 -0.00195 -0.00390 0.00399
Ta3 0.00347 -0.00012 0.00680
Ta4 0.01782 0.00353 0.00088

O16 moved by -0.00300 0.01470 -0.00002
O1 -0.00151 -0.00179 -0.00251
O2 0.04097 0.02262 -0.01151
O3 0.01713 -0.00614 0.03618
O4 -0.00065 0.00993 0.00699
O5 0.00054 -0.00093 0.00153
O6 0.00033 -0.00184 0.00494
O7 -0.00004 -0.00843 -0.00343
O8 -0.00313 -0.00077 0.00144
O9 0.01856 -0.00851 0.03664
O10 0.00224 0.01137 0.00989
O11 -0.04440 0.00211 0.02752
O12 -0.02272 0.04304 -0.03141
O13 0.00201 -0.01210 -0.00583
O14 0.00230 0.00420 -0.00424
O15 0.00062 -0.00117 0.00368
O16 0.01831 -0.31991 -0.10012
O17 -0.00368 -0.00158 0.00235
O18 -0.00092 0.00187 -0.00408
O19 -0.00200 0.00768 0.00547
O20 0.04685 0.02475 -0.01435
O21 -0.00045 0.00133 -0.00356
O22 -0.00146 0.00273 0.00125
O23 0.00003 0.00298 -0.00252
O24 0.00590 -0.00323 0.01151
O25 -0.00398 0.08130 0.03065
O26 -0.00080 -0.00062 0.00448
O27 0.00003 0.00271 -0.00294
O28 -0.00059 0.00006 0.00150
O29 0.00628 0.00175 -0.00509
O30 0.00272 -0.00302 0.00157
O31 0.00010 0.07771 0.03103
O32 -0.04355 0.00489 0.02743
O33 -0.00077 0.00112 0.00042
O34 0.00487 0.01452 0.00153
O35 -0.00152 0.00058 0.00058
O36 -0.03055 0.04665 -0.04379
K1 0.00033 -0.00105 -0.00399
K2 -0.00046 -0.00187 -0.00342
K3 -0.00214 0.00707 0.00124
K4 -0.00030 0.00674 0.00051
K5 -0.00054 0.00674 0.00128
K6 0.00123 -0.00520 -0.00013
K7 -0.00008 0.00095 0.00086
K8 -0.00120 0.00222 -0.00136
K9 0.00132 -0.00502 0.00103
K10 -0.00190 -0.00280 -0.00097
K11 -0.00164 -0.00219 -0.00219
K12 0.00061 0.00600 0.00328
Nb1 0.00165 -0.00777 -0.00194
Nb2 0.00145 -0.00686 -0.00553
Nb3 -0.00332 0.04075 -0.00107
Nb4 -0.02813 -0.00448 0.01209
Ru1 0.02173 0.00844 -0.00965
Ru2 -0.00818 0.00616 -0.02323
Ru3 0.01779 0.00844 -0.01330
Ru4 0.01029 -0.03509 0.01325
Ta1 0.00132 0.01647 0.00833
Ta2 0.00916 -0.03453 0.01429
Ta3 -0.00729 0.00645 -0.02090
Ta4 -0.01877 -0.00543 0.01832

O16 moved by 0.00300 -0.01470 0.00002
O1 -0.00044 0.00219 0.00016
O2 -0.04844 -0.02387 0.01196
O3 -0.01595 0.00506 -0.03289
O4 0.00341 -0.00232 -0.00167
O5 0.00620 0.00195 -0.00428
O6 -0.00200 0.00213 -0.00387
O7 -0.00047 0.01427 0.00690
O8 0.00487 0.00117 -0.00493
O9 -0.01625 0.00741 -0.03300
O10 -0.00066 -0.00574 -0.00710
O11 0.03848 -0.00468 -0.02539
O12 0.02991 -0.04972 0.04304
O13 0.00144 0.01066 0.00493
O14 -0.00287 -0.00240 0.00141
O15 -0.00120 0.00254 -0.00425
O16 -0.01859 0.33419 0.10354
O17 0.00231 0.00175 -0.00209
O18 -0.00106 0.00245 -0.00240
O19 0.00223 -0.00606 -0.00401
O20 -0.04483 -0.02489 0.01051
O21 -0.00029 -0.00241 0.00254
O22 -0.00036 0.00154 0.00189
O23 0.00251 -0.00257 -0.00233
O24 0.00232 -0.00332 0.00282
O25 -0.00002 -0.07549 -0.02984
O26 0.00408 0.00058 -0.00164
O27 0.00033 -0.00158 0.00406
O28 -0.00005 0.00144 0.00252
O29 -0.00004 -0.00321 0.00100
O30 0.00295 -0.00297 0.00336
O31 0.00257 -0.06315 -0.02453
O32 0.04229 -0.00483 -0.02750
O33 -0.00131 -0.00025 -0.00256
O34 -0.00558 -0.01075 -0.00168
O35 -0.00003 -0.00351 0.00147
O36 0.02658 -0.04663 0.03865
K1 -0.00039 0.00081 0.00263
K2 -0.00126 0.00018 0.00204
K3 0.00082 -0.00652 -0.00228
K4 0.00002 -0.00689 -0.00159
K5 -0.00005 -0.00537 -0.00275
K6 -0.00106 0.00481 -0.00235
K7 -0.00015 -0.00077 0.00103
K8 -0.00081 0.00082 -0.00155
K9 -0.00123 0.00506 -0.00118
K10 0.00168 0.00092 0.00275
K11 0.00118 0.00138 0.00073
K12 0.00064 -0.00638 -0.00138
Nb1 -0.00311 0.00047 0.00743
Nb2 -0.00064 0.00133 0.00229
Nb3 0.00414 -0.03704 -0.00786
Nb4 0.02187 0.00583 -0.01942
Ru1 -0.01828 -0.01052 0.00932
Ru2 0.00305 -0.00784 0.01403
Ru3 -0.02324 -0.00899 0.00826
Ru4 -0.01379 0.02798 -0.01883
Ta1 -0.00006 -0.03930 -0.00997
Ta2 -0.01627 0.03407 -0.01638
Ta3 0.00642 -0.00604 0.02172
Ta4 0.02853 0.00302 -0.01150

O16 moved by -0.00475 -0.00580 0.01300
O1 0.00031 0.00025 0.00069
O2 -0.01700 -0.01525 -0.00382
O3 0.00966 0.00771 0.01742
O4 0.00046 0.00604 0.00450
O5 0.00272 0.00051 -0.00031
O6 -0.00077 -0.00022 0.00320
O7 -0.00187 0.00267 0.00147
O8 -0.00076 0.00015 0.00063
O9 0.00996 0.00817 0.01708
O10 0.00160 0.00749 0.00580
O11 -0.01561 0.00947 0.00890
O12 0.01244 -0.02108 0.00873
O13 0.00024 -0.00107 -0.00085
O14 -0.00004 0.00030 -0.00144
O15 -0.00032 0.00045 0.00219
O16 0.03002 0.04601 -0.08225
O17 -0.00135 0.00001 0.00089
O18 -0.00320 0.00326 -0.00611
O19 -0.00091 0.00324 0.00275
O20 -0.01147 -0.01415 -0.00597
O21 -0.00072 -0.00183 0.00099
O22 0.00014 0.00191 0.00236
O23 0.00005 -0.00086 -0.00050
O24 0.00628 -0.00474 0.01130
O25 -0.00254 0.00030 0.00301
O26 0.00019 -0.00003 0.00402
O27 -0.00019 -0.00065 0.00176
O28 -0.00130 0.00037 0.00513
O29 0.00309 -0.00126 -0.00222
O30 0.00057 -0.00185 -0.00050
O31 0.00151 0.00348 0.00270
O32 -0.01460 0.01037 0.00848
O33 0.00080 -0.00078 0.00249
O34 -0.00224 -0.00353 -0.00191
O35 -0.00155 -0.00239 0.00240
O36 0.00608 -0.01582 -0.00008
K1 0.00003 -0.00061 -0.00178
K2 -0.00074 -0.00132 -0.00159
K3 -0.00130 -0.00078 0.00202
K4 -0.00097 -0.00120 0.00174
K5 -0.00183 -0.00121 0.00347
K6 -0.00007 0.00043 -0.00039
K7 -0.00011 0.00039 0.00013
K8 -0.00102 0.00177 -0.00219
K9 0.00012 0.00070 0.00068
K10 -0.00025 -0.00117 0.00118
K11 -0.00031 -0.00054 -0.00022
K12 0.00005 -0.00120 0.00341
Nb1 0.00150 -0.00366 -0.00406
Nb2 0.00204 -0.00247 -0.00792
Nb3 -0.00816 -0.01278 0.01889
Nb4 0.00542 0.00462 -0.00254
Ru1 0.00941 -0.00135 -0.00268
Ru2 -0.00641 -0.00028 -0.01452
Ru3 0.00550 -0.00062 -0.00556
Ru4 -0.00624 0.00078 -0.00743
Ta1 -0.00604 -0.01385 0.02369
Ta2 -0.00896 0.00477 -0.00948
Ta3 -0.00500 0.00006 -0.01188
Ta4 0.01367 0.00290 0.00414

O16 moved by 0.00475 0.00580 -0.01300
O1 -0.00230 0.00038 -0.00297
O2 0.00902 0.01426 0.00469
O3 -0.00851 -0.00942 -0.01427
O4 0.00231 0.00158 0.00083
O5 0.00400 0.00051 -0.00246
O6 -0.00086 0.00047 -0.00216
O7 0.00136 0.00318 0.00199
O8 0.00256 0.00027 -0.00409
O9 -0.00758 -0.00868 -0.01324
O10 -0.00001 -0.00189 -0.00300
O11 0.01001 -0.01158 -0.00694
O12 -0.00486 0.01390 0.00379
O13 0.00321 -0.00042 -0.00006
O14 -0.00041 0.00159 -0.00143
O15 -0.00029 0.00095 -0.00274
O16 -0.03019 -0.03214 0.08545
O17 -0.00002 0.00015 -0.00060
O18 0.00122 0.00110 -0.00035
O19 0.00113 -0.00162 -0.00128
O20 0.01399 0.01380 0.00176
O21 0.00001 0.00080 -0.00200
O22 -0.00194 0.00201 0.00065
O23 0.00233 0.00132 -0.00425
O24 0.00202 -0.00185 0.00318
O25 -0.00151 0.00734 -0.00151
O26 0.00305 -0.00003 -0.00121
O27 0.00051 0.00175 -0.00065
O28 0.00066 0.00114 -0.00111
O29 0.00305 -0.00027 -0.00183
O30 0.00510 -0.00418 0.00542
O31 0.00117 0.00958 0.00319
O32 0.01294 -0.01075 -0.00833
O33 -0.00296 0.00169 -0.00477
O34 0.00152 0.00730 0.00177
O35 0.00014 -0.00056 -0.00043
O36 -0.01048 0.01640 -0.00597
K1 -0.00008 0.00040 0.00039
K2 -0.00100 -0.00040 0.00023
K3 0.00027 0.00129 -0.00296
K4 0.00086 0.00122 -0.00324
K5 0.00105 0.00238 -0.00445
K6 0.00019 -0.00083 -0.00205
K7 -0.00015 -0.00021 0.00176
K8 -0.00096 0.00127 -0.00073
K9 0.00003 -0.00066 -0.00085
K10 -0.00001 -0.00069 0.00060
K11 -0.00012 -0.00029 -0.00123
K12 0.00091 0.00089 -0.00161
Nb1 -0.00289 -0.00374 0.00946
Nb2 -0.00133 -0.00299 0.00478
Nb3 0.00879 0.00350 -0.03462
Nb4 -0.01162 -0.00312 -0.00475
Ru1 -0.00595 -0.00079 0.00230
Ru2 0.00113 -0.00121 0.00513
Ru3 -0.01092 0.00017 0.00054
Ru4 0.00285 -0.00744 0.00237
Ta1 0.00749 0.00409 -0.01856
Ta2 0.00174 -0.00570 0.00688
Ta3 0.00428 0.00025 0.01289
Ta4 -0.00397 -0.00545 0.00265

O17 moved by 0.01500 0.00000 0.00000
O1 -0.00198 -0.00038 -0.00304
O2 -0.00303 -0.00035 0.00024
O3 -0.00108 -0.00072 -0.00191
O4 0.01098 0.03969 0.01267
O5 0.00950 -0.00029 -0.00563
O6 0.00080 0.00053 0.00282
O7 -0.00045 0.00062 -0.00095
O8 0.06123 0.01201 -0.02939
O9 0.03921 -0.01263 0.02941
O10 0.01052 -0.02251 -0.01677
O11 0.06267 0.01288 -0.02844
O12 0.00356 -0.00121 0.00098
O13 0.01036 -0.03056 -0.02015
O14 0.00637 0.00436 -0.00986
O15 0.03900 -0.01202 0.02905
O16 0.00323 0.00449 0.00096
O17 -0.29625 -0.04153 0.08869
O18 -0.01025 0.01249 -0.02673
O19 0.00283 -0.00191 -0.00008
O20 0.00710 -0.00145 -0.00604
O21 -0.00085 0.00170 -0.00575
O22 0.00873 0.03488 0.00992
O23 0.00213 0.00017 -0.00255
O24 -0.00406 0.00685 -0.01542
O25 -0.00202 0.00123 -0.00198
O26 -0.00817 -0.00161 0.00586
O27 0.00031 0.00012 0.00172
O28 0.00257 0.00526 0.00484
O29 -0.00850 -0.00392 0.00293
O30 0.00089 -0.00291 -0.00096
O31 0.00377 0.01562 0.00775
O32 -0.00064 -0.00052 0.00028
O33 -0.00154 0.00065 -0.00137
O34 -0.00148 0.00138 -0.00169
O35 0.00980 0.00457 -0.00120
O36 0.00028 -0.00020 0.00108
K1 0.00511 0.00134 -0.00071
K2 -0.00570 -0.00062 -0.00231
K3 -0.00106 0.00072 0.00286
K4 0.00023 -0.00023 -0.00020
K5 -0.00508 0.00150 -0.00263
K6 -0.00103 -0.00266 0.00012
K7 -0.00096 -0.00206 0.00243
K8 0.00436 0.00056 -0.00272
K9 0.00059 -0.00006 -0.00018
K10 -0.00073 -0.00043 0.00405
K11 0.00516 -0.00110 -0.00208
K12 0.00559 0.00147 0.00078
Nb1 -0.04056 0.00097 -0.00829
Nb2 -0.00279 -0.02685 -0.01431
Nb3 -0.04191 -0.00420 -0.01810
Nb4 0.00368 0.02251 0.00539
Ru1 0.06612 0.00511 -0.01544
Ru2 0.04561 0.00062 -0.01254
Ru3 -0.00619 0.00132 0.00095
Ru4 -0.00190 -0.02277 -0.01447
Ta1 -0.00402 -0.00277 0.00441
Ta2 0.00373 -0.00711 0.01894
Ta3 0.00351 0.01826 0.01072
Ta4 0.01272 -0.00829 0.02408

O17 moved by -0.01500 0.00000 0.00000
O1 0.00001 0.00099 0.00070
O2 -0.00474 -0.00075 0.00041
O3 0.00234 -0.00083 0.00508
O4 -0.00849 -0.03177 -0.00716
O5 -0.00278 0.00131 0.00286
O6 -0.00247 -0.00027 -0.00178
O7 -0.00007 0.00524 0.00444
O8 -0.06093 -0.01188 0.02659
O9 -0.03739 0.01215 -0.02609
O10 -0.00870 0.02852 0.01973
O11 -0.06665 -0.01483 0.02971
O12 0.00408 -0.00608 0.01127
O13 -0.00718 0.02871 0.01915
O14 -0.00686 -0.00249 0.00700
O15 -0.03912 0.01319 -0.02913
O16 -0.00334 0.00926 0.00221
O17 0.29441 0.04169 -0.08811
O18 0.00778 -0.00830 0.02065
O19 -0.00267 0.00367 0.00164
O20 -0.00455 0.00122 0.00198
O21 0.00017 -0.00282 0.00490
O22 -0.01031 -0.03123 -0.00704
O23 0.00004 0.00024 -0.00218
O24 0.01281 -0.01327 0.02949
O25 -0.00204 0.00583 0.00317
O26 0.01139 0.00154 -0.00306
O27 -0.00002 0.00098 -0.00059
O28 -0.00328 -0.00388 -0.00085
O29 0.01473 0.00244 -0.00698
O30 0.00476 -0.00312 0.00591
O31 -0.00103 -0.00189 -0.00158
O32 -0.00109 0.00031 -0.00011
O33 -0.00054 0.00026 -0.00086
O34 0.00077 0.00235 0.00157
O35 -0.01127 -0.00751 0.00320
O36 -0.00476 0.00097 -0.00708
K1 -0.00504 -0.00141 -0.00036
K2 0.00397 -0.00113 0.00092
K3 0.00005 -0.00020 -0.00378
K4 -0.00060 -0.00002 -0.00062
K5 0.00456 0.00005 0.00092
K6 0.00120 0.00225 -0.00257
K7 0.00069 0.00226 -0.00054
K8 -0.00622 0.00216 -0.00010
K9 -0.00046 0.00009 0.00002
K10 0.00045 -0.00143 -0.00229
K11 -0.00573 0.00060 0.00053
K12 -0.00474 -0.00194 0.00072
Nb1 0.03972 -0.00816 0.01330
Nb2 0.00370 0.02146 0.01114
Nb3 0.04188 -0.00403 0.00341
Nb4 -0.00985 -0.02098 -0.01276
Ru1 -0.04987 -0.00444 0.00884
Ru2 -0.06314 -0.00495 0.00903
Ru3 0.00085 -0.00186 -0.00603
Ru4 -0.00160 0.01577 0.00928
Ta1 0.00550 -0.00816 0.00030
Ta2 -0.01076 0.00627 -0.02111
Ta3 -0.00437 -0.01801 -0.00971
Ta4 -0.00319 0.00589 -0.01757

O17 moved by -0.00300 0.01470 -0.00002
O1 -0.00107 0.00214 -0.00112
O2 -0.00456 -0.00100 -0.00048
O3 0.00095 -0.00076 0.00290
O4 0.01570 0.01661 0.00232
O5 0.00140 0.00113 -0.00002
O6 -0.00027 0.00031 0.00148
O7 -0.00049 0.00267 0.00175
O8 0.00053 -0.00679 -0.00128
O9 -0.00795 -0.00252 -0.00027
O10 -0.01295 0.00928 0.01353
O11 -0.00185 -0.00788 0.00078
O12 0.00333 -0.00329 0.00520
O13 -0.01144 0.00625 0.01165
O14 0.00132 0.00188 -0.00339
O15 -0.00921 -0.00170 -0.00227
O16 -0.00004 0.00591 0.00126
O17 0.01758 -0.09910 0.00116
O18 0.00349 0.00303 -0.01253
O19 0.00024 -0.00012 0.00039
O20 -0.00065 0.00049 -0.00062
O21 -0.00086 -0.00014 -0.00150
O22 0.01221 0.01421 0.00133
O23 0.00070 -0.00030 -0.00318
O24 0.00851 -0.00252 -0.00172
O25 -0.00226 0.00322 0.00069
O26 0.00148 0.00229 0.00194
O27 -0.00071 0.00294 -0.00056
O28 -0.00074 0.00223 0.00208
O29 0.00320 0.00140 -0.00167
O30 0.00337 -0.00316 0.00392
O31 0.00060 0.00892 0.00360
O32 -0.00108 -0.00004 0.00100
O33 -0.00203 0.00280 -0.00229
O34 -0.00054 0.00394 0.00009
O35 0.00266 0.00102 0.00003
O36 -0.00180 0.00062 -0.00217
K1 0.00012 0.00225 0.00056
K2 -0.00057 -0.00075 -0.00079
K3 -0.00055 0.00064 -0.00077
K4 -0.00012 -0.00032 -0.00036
K5 0.00007 0.00093 -0.00094
K6 -0.00032 -0.00071 -0.00078
K7 -0.00050 -0.00034 0.00137
K8 -0.00271 0.00732 -0.00278
K9 0.00016 -0.00015 -0.00007
K10 -0.00014 -0.00057 0.00055
K11 -0.00203 0.00525 -0.00211
K12 0.00073 0.00236 0.00241
Nb1 0.00229 -0.00383 0.00585
Nb2 -0.00156 -0.01263 -0.00373
Nb3 0.00322 -0.00484 -0.00427
Nb4 -0.00177 -0.00823 -0.00779
Ru1 -0.00596 0.03854 -0.00132
Ru2 -0.00810 0.03937 -0.00701
Ru3 -0.00214 0.00088 -0.00453
Ru4 -0.00225 -0.01111 -0.00424
Ta1 0.00143 -0.00419 0.00014
Ta2 -0.00291 -0.00202 0.00341
Ta3 0.00123 -0.00861 -0.00291
Ta4 0.00561 -0.00322 0.00812

O17 moved by 0.00300 -0.01470 0.00002
O1 -0.00091 -0.00160 -0.00119
O2 -0.00347 -0.00014 0.00118
O3 0.00029 -0.00079 0.00032
O4 -0.01280 -0.00910 0.00293
O5 0.00533 -0.00012 -0.00277
O6 -0.00137 -0.00004 -0.00045
O7 -0.00002 0.00317 0.00168
O8 0.00071 0.00712 -0.00195
O9 0.01030 0.00179 0.00407
O10 0.01443 -0.00377 -0.01067
O11 -0.00321 0.00572 0.00097
O12 0.00436 -0.00407 0.00724
O13 0.01500 -0.00758 -0.01258
O14 -0.00182 -0.00002 0.00054
O15 0.00855 0.00314 0.00169
O16 -0.00015 0.00799 0.00200
O17 -0.01887 0.09940 -0.00094
O18 -0.00548 0.00127 0.00611
O19 -0.00002 0.00177 0.00109
O20 0.00319 -0.00069 -0.00342
O21 0.00014 -0.00090 0.00050
O22 -0.01414 -0.01020 0.00176
O23 0.00172 0.00074 -0.00159
O24 -0.00022 -0.00401 0.01612
O25 -0.00181 0.00386 0.00056
O26 0.00181 -0.00238 0.00088
O27 0.00108 -0.00183 0.00167
O28 0.00012 -0.00075 0.00193
O29 0.00296 -0.00288 -0.00241
O30 0.00230 -0.00287 0.00100
O31 0.00206 0.00474 0.00256
O32 -0.00065 -0.00016 -0.00083
O33 -0.00016 -0.00188 0.00003
O34 -0.00016 -0.00015 -0.00024
O35 -0.00412 -0.00397 0.00196
O36 -0.00270 0.00012 -0.00380
K1 -0.00016 -0.00250 -0.00191
K2 -0.00114 -0.00096 -0.00058
K3 -0.00049 -0.00013 -0.00019
K4 -0.00026 0.00005 -0.00047
K5 -0.00059 0.00057 -0.00079
K6 0.00046 0.00031 -0.00168
K7 0.00026 0.00053 0.00054
K8 0.00099 -0.00501 0.00012
K9 -0.00002 0.00019 -0.00009
K10 -0.00011 -0.00129 0.00124
K11 0.00133 -0.00541 0.00042
K12 0.00022 -0.00266 -0.00063
Nb1 -0.00365 -0.00355 -0.00040
Nb2 0.00220 0.00728 0.00062
Nb3 -0.00264 -0.00321 -0.01091
Nb4 -0.00450 0.00955 0.00047
Ru1 0.00897 -0.04087 0.00116
Ru2 0.00321 -0.04088 -0.00257
Ru3 -0.00328 -0.00136 -0.00047
Ru4 -0.00103 0.00419 -0.00095
Ta1 0.00010 -0.00683 0.00444
Ta2 -0.00427 0.00130 -0.00590
Ta3 -0.00194 0.00903 0.00390
Ta4 0.00408 0.00072 -0.00134

O17 moved by -0.00475 -0.00580 0.01300
O1 -0.00037 -0.00079 0.00069
O2 -0.00391 -0.00135 0.00190
O3 0.00176 -0.00062 0.00522
O4 -0.00779 -0.02363 -0.00831
O5 -0.00184 0.00109 0.00227
O6 -0.00152 0.00002 -0.00098
O7 -0.00017 0.00614 0.00567
O8 -0.04793 -0.00638 0.01388
O9 -0.00754 0.00837 -0.01806
O10 -0.00837 0.02403 0.01260
O11 -0.05311 -0.00901 0.01700
O12 0.00553 -0.00684 0.01317
O13 -0.00671 0.02353 0.01208
O14 -0.00950 -0.00389 0.01017
O15 -0.01015 0.01002 -0.02146
O16 -0.00191 0.01014 0.00340
O17 0.18518 0.07205 -0.15796
O18 -0.00460 -0.01402 0.03354
O19 -0.00137 0.00471 0.00277
O20 -0.00362 0.00097 0.00151
O21 0.00141 -0.00348 0.00646
O22 -0.00972 -0.02356 -0.00839
O23 0.00134 -0.00029 -0.00089
O24 0.00027 -0.01960 0.04346
O25 -0.00206 0.00658 0.00454
O26 0.00936 0.00067 -0.00278
O27 -0.00031 0.00041 -0.00152
O28 -0.00187 -0.00441 -0.00055
O29 0.01232 0.00127 -0.00649
O30 0.00425 -0.00302 0.00615
O31 0.00019 -0.00187 -0.00094
O32 -0.00066 0.00098 0.00160
O33 -0.00102 -0.00012 -0.00206
O34 0.00040 0.00075 0.00168
O35 -0.00832 -0.00629 0.00222
O36 -0.00372 0.00117 -0.00597
K1 -0.00199 -0.00043 0.00439
K2 0.00223 -0.00128 0.00119
K3 0.00033 -0.00038 -0.00362
K4 -0.00076 0.00004 -0.00118
K5 0.00278 -0.00006 0.00119
K6 0.00136 0.00222 -0.00238
K7 0.00094 0.00230 -0.00025
K8 -0.00308 -0.00221 0.00248
K9 -0.00060 0.00016 -0.00060
K10 0.00081 -0.00162 -0.00212
K11 -0.00259 -0.00325 0.00302
K12 -0.00154 -0.00067 0.00573
Nb1 0.02394 -0.00476 0.00448
Nb2 0.00217 0.01759 0.01061
Nb3 0.02580 -0.00057 -0.00601
Nb4 -0.00753 -0.01519 -0.01005
Ru1 -0.02125 -0.02051 0.04579
Ru2 -0.03074 -0.01996 0.04311
Ru3 -0.00033 -0.00369 -0.00811
Ru4 -0.00227 0.01302 0.00857
Ta1 0.00403 -0.01002 -0.00240
Ta2 -0.01075 0.00971 -0.02852
Ta3 -0.00234 -0.01290 -0.00650
Ta4 -0.00252 0.00871 -0.02445

O17 moved by 0.00475 0.00580 -0.01300
O1 -0.00159 0.00133 -0.00304
O2 -0.00412 0.00019 -0.00113
O3 -0.00051 -0.00093 -0.00203
O4 0.01044 0.03134 0.01386
O5 0.00855 -0.00008 -0.00505
O6 -0.00014 0.00024 0.00201
O7 -0.00036 -0.00034 -0.00224
O8 0.04852 0.00659 -0.01686
O9 0.01059 -0.00917 0.02209
O10 0.01006 -0.01814 -0.00986
O11 0.04882 0.00698 -0.01554
O12 0.00219 -0.00052 -0.00075
O13 0.01004 -0.02525 -0.01289
O14 0.00901 0.00576 -0.01304
O15 0.00879 -0.00854 0.02067
O16 0.00178 0.00371 -0.00015
O17 -0.18685 -0.07184 0.15843
O18 0.00270 0.01875 -0.04084
O19 0.00155 -0.00303 -0.00129
O20 0.00619 -0.00117 -0.00556
O21 -0.00216 0.00242 -0.00745
O22 0.00801 0.02744 0.01121
O23 0.00109 0.00075 -0.00395
O24 0.00793 0.01264 -0.02820
O25 -0.00198 0.00053 -0.00329
O26 -0.00612 -0.00074 0.00558
O27 0.00063 0.00070 0.00266
O28 0.00118 0.00590 0.00455
O29 -0.00614 -0.00276 0.00245
O30 0.00141 -0.00300 -0.00122
O31 0.00254 0.01551 0.00710
O32 -0.00107 -0.00119 -0.00143
O33 -0.00110 0.00103 -0.00020
O34 -0.00113 0.00304 -0.00179
O35 0.00687 0.00335 -0.00022
O36 -0.00076 -0.00042 0.00000
K1 0.00203 0.00037 -0.00545
K2 -0.00395 -0.00042 -0.00256
K3 -0.00137 0.00091 0.00269
K4 0.00039 -0.00031 0.00037
K5 -0.00329 0.00155 -0.00292
K6 -0.00122 -0.00264 -0.00009
K7 -0.00118 -0.00209 0.00216
K8 0.00119 0.00490 -0.00531
K9 0.00073 -0.00012 0.00043
K10 -0.00105 -0.00026 0.00389
K11 0.00204 0.00276 -0.00457
K12 0.00240 0.00018 -0.00424
Nb1 -0.02479 -0.00270 0.00116
Nb2 -0.00135 -0.02304 -0.01378
Nb3 -0.02581 -0.00738 -0.00933
Nb4 0.00132 0.01666 0.00268
Ru1 0.03288 0.01966 -0.04907
Ru2 0.01765 0.01706 -0.04977
Ru3 -0.00503 0.00322 0.00309
Ru4 -0.00116 -0.01995 -0.01376
Ta1 -0.00254 -0.00101 0.00703
Ta2 0.00335 -0.01037 0.02595
Ta3 0.00153 0.01323 0.00752
Ta4 0.01241 -0.01128 0.03135

O18 moved by 0.01500 0.00000 0.00000
O1 -0.00130 0.00089 -0.00077
O2 0.04700 -0.00201 0.00236
O3 0.00118 -0.00106 0.00161
O4 0.00129 0.01659 0.01564
O5 0.00124 0.00068 -0.00023
O6 0.00176 0.00035 0.00650
O7 0.00021 0.02263 0.02056
O8 -0.00016 -0.00059 0.00057
O9 0.00399 0.00117 -0.00152
O10 0.00061 0.00413 0.00182
O11 0.03709 -0.00321 0.00612
O12 0.00833 -0.00327 0.00527
O13 0.00108 -0.02146 -0.00288
O14 -0.01162 0.00248 -0.00468
O15 0.00909 -0.01207 0.02894
O16 0.00305 0.00763 0.00053
O17 -0.00969 0.00282 -0.00617
O18 -0.15922 0.04806 -0.10541
O19 0.00079 0.00343 0.00425
O20 0.00111 -0.00137 -0.00302
O21 0.01979 -0.01705 0.03629
O22 -0.00075 0.00092 0.00070
O23 0.00107 -0.00065 0.00005
O24 0.00448 -0.00399 0.00889
O25 -0.00189 0.00344 0.00047
O26 -0.00021 0.00012 0.00225
O27 -0.00182 0.00005 -0.00205
O28 0.00052 0.00128 0.00474
O29 0.00351 -0.00189 -0.00335
O30 0.00130 -0.00378 0.00057
O31 0.00407 0.00622 0.00158
O32 0.00075 0.00084 0.00033
O33 -0.00054 0.00012 -0.00141
O34 -0.00010 -0.02616 -0.00266
O35 0.00130 -0.00058 0.00087
O36 -0.00113 0.00147 -0.00376
K1 0.00052 -0.00036 -0.00179
K2 -0.00213 -0.00186 -0.00181
K3 0.00432 -0.00199 -0.00110
K4 -0.00150 -0.00091 -0.00179
K5 -0.00151 0.00196 -0.00069
K6 0.00432 0.00130 0.00028
K7 0.00035 0.00011 -0.00017
K8 -0.00025 0.00238 -0.00184
K9 -0.00133 0.00123 -0.00027
K10 0.00059 -0.00018 0.00014
K11 0.00334 -0.00169 0.00061
K12 0.00405 0.00022 0.00284
Nb1 -0.01165 0.00600 -0.02473
Nb2 -0.00008 -0.01249 -0.00901
Nb3 -0.04237 -0.01254 0.01308
Nb4 0.00042 0.02424 0.01050
Ru1 0.04996 -0.00553 0.01199
Ru2 0.00106 -0.00055 -0.00513
Ru3 -0.00226 -0.01188 -0.01031
Ru4 -0.00429 -0.00285 -0.00092
Ta1 -0.00211 -0.00627 0.00309
Ta2 -0.00116 0.00052 -0.00406
Ta3 0.00162 -0.00041 -0.00030
Ta4 0.03389 -0.00459 0.00843

O18 moved by -0.01500 0.00000 0.00000
O1 -0.00070 -0.00030 -0.00153
O2 -0.05581 0.00102 -0.00193
O3 0.00005 -0.00048 0.00159
O4 0.00137 -0.00890 -0.01034
O5 0.00546 0.00033 -0.00253
O6 -0.00340 -0.00008 -0.00544
O7 -0.00059 -0.01672 -0.01701
O8 0.00190 0.00099 -0.00400
O9 -0.00160 -0.00188 0.00538
O10 0.00098 0.00149 0.00099
O11 -0.04151 0.00081 -0.00388
O12 -0.00078 -0.00402 0.00701
O13 0.00226 0.01993 0.00190
O14 0.01080 -0.00080 0.00225
O15 -0.00957 0.01333 -0.02922
O16 -0.00322 0.00621 0.00270
O17 0.00835 -0.00263 0.00640
O18 0.15749 -0.04382 0.09929
O19 -0.00057 -0.00178 -0.00275
O20 0.00143 0.00114 -0.00103
O21 -0.02068 0.01601 -0.03732
O22 -0.00105 0.00307 0.00235
O23 0.00135 0.00108 -0.00482
O24 0.00383 -0.00265 0.00566
O25 -0.00219 0.00359 0.00076
O26 0.00347 -0.00016 0.00057
O27 0.00216 0.00106 0.00315
O28 -0.00117 0.00022 -0.00071
O29 0.00268 0.00038 -0.00073
O30 0.00437 -0.00226 0.00436
O31 -0.00138 0.00747 0.00458
O32 -0.00246 -0.00104 -0.00018
O33 -0.00161 0.00079 -0.00083
O34 -0.00046 0.02981 0.00255
O35 -0.00277 -0.00236 0.00114
O36 -0.00336 -0.00073 -0.00224
K1 -0.00058 0.00014 0.00042
K2 0.00041 0.00014 0.00042
K3 -0.00511 0.00226 -0.00005
K4 0.00112 0.00065 0.00097
K5 0.00100 -0.00044 -0.00104
K6 -0.00394 -0.00141 -0.00270
K7 -0.00060 0.00007 0.00205
K8 -0.00174 0.00066 -0.00107
K9 0.00145 -0.00120 0.00011
K10 -0.00084 -0.00166 0.00163
K11 -0.00400 0.00107 -0.00185
K12 -0.00330 -0.00084 -0.00103
Nb1 0.01025 -0.01332 0.03005
Nb2 0.00082 0.00702 0.00583
Nb3 0.04283 0.00444 -0.02812
Nb4 -0.00667 -0.02267 -0.01775
Ru1 -0.04614 0.00252 -0.01032
Ru2 -0.00633 -0.00095 -0.00435
Ru3 -0.00315 0.01132 0.00523
Ru4 0.00091 -0.00407 -0.00427
Ta1 0.00362 -0.00470 0.00157
Ta2 -0.00577 -0.00118 0.00151
Ta3 -0.00235 0.00071 0.00126
Ta4 -0.02495 0.00336 -0.00461

O18 moved by -0.00300 0.01470 -0.00002
O1 -0.00023 -0.00186 -0.00251
O2 -0.03236 -0.00606 0.00357
O3 0.00019 -0.00028 0.00154
O4 0.00589 -0.00432 0.00905
O5 0.00415 0.00038 -0.00181
O6 -0.00103 0.00004 -0.00008
O7 0.00328 -0.00827 0.00475
O8 0.00288 0.00129 -0.00469
O9 0.00121 -0.00261 0.00523
O10 0.00124 0.00057 0.00036
O11 -0.02173 -0.00572 0.00297
O12 0.00365 -0.00550 0.00833
O13 -0.00777 0.03750 -0.00433
O14 0.01762 0.00481 -0.02048
O15 -0.01462 0.00664 -0.02872
O16 -0.00127 0.00642 0.00269
O17 0.01128 0.00253 -0.01213
O18 0.07588 -0.14437 0.10114
O19 -0.00060 -0.00014 -0.00184
O20 0.00137 0.00310 -0.00104
O21 -0.02033 0.01688 -0.03760
O22 -0.00045 0.00465 0.00187
O23 0.00307 0.00151 -0.00598
O24 0.00342 -0.00056 0.00080
O25 -0.00120 0.00571 0.00036
O26 0.00240 -0.00014 0.00129
O27 0.00048 0.00434 0.00304
O28 -0.00098 0.00102 0.00013
O29 0.00185 0.00205 -0.00047
O30 0.00216 0.00144 0.00305
O31 0.00031 0.00744 0.00451
O32 -0.00097 0.00002 0.00030
O33 -0.00157 0.00093 -0.00090
O34 -0.01254 0.05286 -0.00321
O35 -0.00104 -0.00134 0.00155
O36 -0.00130 0.00170 -0.00214
K1 -0.00035 0.00041 0.00037
K2 -0.00025 0.00015 -0.00026
K3 -0.00354 0.00447 -0.00004
K4 0.00041 0.00073 0.00027
K5 0.00097 -0.00037 -0.00105
K6 -0.00081 0.00295 -0.00325
K7 -0.00023 0.00055 0.00221
K8 -0.00155 0.00008 -0.00044
K9 0.00158 -0.00114 0.00012
K10 -0.00058 -0.00253 0.00244
K11 -0.00225 0.00305 -0.00191
K12 0.00158 0.00463 -0.00070
Nb1 0.01027 -0.01337 0.03004
Nb2 -0.00001 -0.00051 -0.00115
Nb3 0.02192 0.00424 -0.02241
Nb4 -0.00225 -0.04385 -0.02355
Ru1 -0.01288 0.04572 -0.01169
Ru2 -0.01106 -0.00241 0.00051
Ru3 -0.00277 0.00274 -0.00031
Ru4 -0.00111 -0.00684 -0.00430
Ta1 0.00041 -0.00848 0.00145
Ta2 -0.01594 -0.00306 0.00877
Ta3 -0.00086 0.00248 0.00137
Ta4 -0.00303 0.02771 -0.00506

O18 moved by 0.00300 -0.01470 0.00002
O1 -0.00175 0.00243 0.00021
O2 0.02447 0.00482 -0.00282
O3 0.00105 -0.00126 0.00166
O4 -0.00315 0.01188 -0.00380
O5 0.00254 0.00064 -0.00096
O6 -0.00058 0.00024 0.00120
O7 -0.00371 0.01451 -0.00092
O8 -0.00111 -0.00088 0.00123
O9 0.00107 0.00194 -0.00148
O10 0.00035 0.00504 0.00244
O11 0.01626 0.00356 -0.00110
O12 0.00405 -0.00187 0.00412
O13 0.01155 -0.04000 0.00370
O14 -0.01812 -0.00309 0.01774
O15 0.01419 -0.00533 0.02846
O16 0.00111 0.00751 0.00058
O17 -0.01276 -0.00229 0.01241
O18 -0.07768 0.14867 -0.10728
O19 0.00082 0.00178 0.00332
O20 0.00127 -0.00331 -0.00306
O21 0.01957 -0.01776 0.03658
O22 -0.00136 -0.00065 0.00119
O23 -0.00065 -0.00108 0.00121
O24 0.00487 -0.00604 0.01367
O25 -0.00285 0.00134 0.00087
O26 0.00086 0.00009 0.00153
O27 -0.00006 -0.00335 -0.00180
O28 0.00034 0.00049 0.00392
O29 0.00425 -0.00358 -0.00356
O30 0.00341 -0.00735 0.00170
O31 0.00238 0.00616 0.00162
O32 -0.00074 -0.00021 -0.00015
O33 -0.00058 -0.00002 -0.00135
O34 0.01154 -0.04830 0.00278
O35 -0.00042 -0.00160 0.00045
O36 -0.00320 -0.00097 -0.00385
K1 0.00029 -0.00064 -0.00174
K2 -0.00147 -0.00186 -0.00111
K3 0.00278 -0.00417 -0.00111
K4 -0.00079 -0.00100 -0.00110
K5 -0.00150 0.00187 -0.00068
K6 0.00117 -0.00310 0.00079
K7 -0.00001 -0.00037 -0.00034
K8 -0.00043 0.00295 -0.00250
K9 -0.00144 0.00119 -0.00028
K10 0.00033 0.00068 -0.00065
K11 0.00157 -0.00370 0.00067
K12 -0.00087 -0.00526 0.00255
Nb1 -0.01171 0.00600 -0.02471
Nb2 0.00068 -0.00488 -0.00214
Nb3 -0.02142 -0.01232 0.00734
Nb4 -0.00397 0.04544 0.01633
Ru1 0.01730 -0.04810 0.01339
Ru2 0.00581 0.00086 -0.00987
Ru3 -0.00260 -0.00352 -0.00479
Ru4 -0.00222 -0.00002 -0.00090
Ta1 0.00104 -0.00256 0.00320
Ta2 0.00879 0.00240 -0.01132
Ta3 0.00013 -0.00216 -0.00039
Ta4 0.01135 -0.02987 0.00892

O18 moved by -0.00475 -0.00580 0.01300
O1 -0.00304 0.00413 0.00305
O2 0.02257 0.00483 -0.01281
O3 0.00034 -0.00064 0.00346
O4 0.00797 0.02561 0.01990
O5 0.00047 0.00142 0.00181
O6 0.00352 0.00040 0.01038
O7 0.00842 0.03640 0.02842
O8 -0.00361 -0.00184 0.00384
O9 -0.00135 0.00234 -0.00424
O10 -0.00067 0.00689 0.00506
O11 0.01206 0.00418 -0.01129
O12 0.00069 -0.00148 0.00086
O13 0.00785 -0.03243 -0.00810
O14 -0.03320 -0.01809 0.04212
O15 0.02729 -0.01693 0.04021
O16 0.00049 0.00644 -0.00095
O17 -0.02273 -0.01455 0.03206
O18 -0.05713 0.11540 -0.25780
O19 0.00136 0.00528 0.00650
O20 0.00182 -0.00215 -0.00443
O21 0.03101 -0.02718 0.05892
O22 -0.00186 -0.00238 0.00066
O23 -0.00293 -0.00231 0.00419
O24 0.00573 -0.00951 0.02151
O25 -0.00367 -0.00026 0.00056
O26 -0.00094 0.00085 0.00422
O27 -0.00129 0.00015 -0.00473
O28 0.00111 0.00178 0.00651
O29 0.00496 -0.00254 -0.00487
O30 0.00208 -0.00385 -0.00140
O31 0.00181 0.00545 0.00041
O32 0.00086 0.00088 -0.00045
O33 -0.00126 0.00054 0.00038
O34 0.00898 -0.04193 -0.00845
O35 0.00104 -0.00065 0.00028
O36 -0.00383 -0.00006 -0.00576
K1 0.00037 -0.00069 -0.00365
K2 -0.00212 -0.00211 -0.00165
K3 0.00021 -0.00185 0.00407
K4 -0.00151 -0.00101 -0.00156
K5 -0.00150 0.00198 0.00000
K6 0.00106 -0.00150 0.00387
K7 0.00001 -0.00031 -0.00240
K8 -0.00040 0.00355 -0.00282
K9 -0.00143 0.00111 0.00034
K10 0.00028 0.00133 -0.00115
K11 -0.00200 -0.00053 0.00553
K12 -0.00154 -0.00445 0.00555
Nb1 -0.01818 0.01162 -0.04172
Nb2 -0.00216 -0.01852 -0.01270
Nb3 -0.01767 -0.01142 0.01456
Nb4 -0.00335 0.03753 0.02231
Ru1 0.00136 -0.02646 0.06089
Ru2 0.01497 0.00450 -0.01636
Ru3 -0.00393 -0.01958 -0.01455
Ru4 -0.00219 -0.00022 0.00121
Ta1 0.00092 -0.00300 0.00593
Ta2 0.02338 0.00779 -0.02187
Ta3 0.00364 -0.00509 -0.00832
Ta4 -0.00310 -0.01683 0.03445

O18 moved by 0.00475 0.00580 -0.01300
O1 0.00107 -0.00362 -0.00536
O2 -0.02997 -0.00608 0.01376
O3 0.00090 -0.00089 -0.00022
O4 -0.00518 -0.01775 -0.01466
O5 0.00624 -0.00039 -0.00457
O6 -0.00516 -0.00013 -0.00934
O7 -0.00896 -0.03078 -0.02486
O8 0.00537 0.00226 -0.00734
O9 0.00354 -0.00292 0.00781
O10 0.00225 -0.00122 -0.00226
O11 -0.01778 -0.00634 0.01296
O12 0.00709 -0.00596 0.01174
O13 -0.00438 0.03081 0.00696
O14 0.03327 0.02033 -0.04582
O15 -0.02751 0.01805 -0.04017
O16 -0.00066 0.00751 0.00422
O17 0.02069 0.01431 -0.03087
O18 0.05558 -0.11139 0.25222
O19 -0.00114 -0.00355 -0.00497
O20 0.00074 0.00194 0.00037
O21 -0.03188 0.02643 -0.06057
O22 0.00005 0.00629 0.00233
O23 0.00534 0.00273 -0.00893
O24 0.00256 0.00293 -0.00708
O25 -0.00039 0.00738 0.00074
O26 0.00421 -0.00091 -0.00142
O27 0.00162 0.00094 0.00581
O28 -0.00175 -0.00038 -0.00253
O29 0.00123 0.00102 0.00080
O30 0.00362 -0.00218 0.00637
O31 0.00088 0.00810 0.00568
O32 -0.00261 -0.00107 0.00065
O33 -0.00088 0.00036 -0.00266
O34 -0.00971 0.04579 0.00859
O35 -0.00249 -0.00230 0.00168
O36 -0.00067 0.00080 -0.00024
K1 -0.00042 0.00045 0.00227
K2 0.00040 0.00038 0.00029
K3 -0.00106 0.00218 -0.00521
K4 0.00114 0.00074 0.00071
K5 0.00099 -0.00048 -0.00170
K6 -0.00074 0.00135 -0.00632
K7 -0.00025 0.00051 0.00430
K8 -0.00159 -0.00048 -0.00008
K9 0.00156 -0.00105 -0.00052
K10 -0.00053 -0.00320 0.00292
K11 0.00134 -0.00009 -0.00674
K12 0.00228 0.00380 -0.00373
Nb1 0.01670 -0.01894 0.04703
Nb2 0.00291 0.01311 0.00961
Nb3 0.01807 0.00331 -0.02951
Nb4 -0.00291 -0.03600 -0.02961
Ru1 0.00643 0.02165 -0.05511
Ru2 -0.01997 -0.00608 0.00714
Ru3 -0.00148 0.01901 0.00941
Ru4 -0.00119 -0.00657 -0.00629
Ta1 0.00061 -0.00810 -0.00139
Ta2 -0.03087 -0.00847 0.01930
Ta3 -0.00439 0.00539 0.00930
Ta4 0.00788 0.01745 -0.03489

O19 moved by 0.01500 0.00000 0.00000
O1 0.00159 0.00517 -0.00007
O2 -0.00483 -0.00071 0.00056
O3 0.00337 -0.00109 0.00266
O4 0.00119 0.00367 0.00372
O5 0.01328 0.01843 -0.00075
O6 -0.00121 -0.01054 0.00352
O7 -0.00595 0.00105 0.00107
O8 0.01422 -0.00991 -0.01546
O9 0.00103 0.00004 0.00044
O10 0.00323 0.00338 0.00090
O11 -0.00279 -0.00137 0.00081
O12 0.00399 -0.00300 0.00495
O13 0.00232 0.00111 0.00147
O14 0.00213 0.00088 -0.00178
O15 0.00051 0.00426 0.01129
O16 0.00099 0.00504 0.00001
O17 0.00207 0.00077 -0.00024
O18 -0.00032 0.00160 -0.00181
O19 -0.10123 0.00058 -0.00090
O20 0.00329 0.00030 -0.00206
O21 -0.00065 -0.01160 0.00346
O22 0.00008 0.00014 0.00014
O23 0.01398 0.01915 -0.00285
O24 0.00701 -0.00385 0.00861
O25 0.00071 0.00392 -0.00005
O26 0.00355 0.00006 0.00136
O27 0.00067 0.00020 0.00179
O28 0.00064 -0.00084 0.00181
O29 0.00293 -0.00094 -0.00210
O30 0.00227 0.00161 0.01172
O31 0.00142 0.00644 0.00202
O32 0.00846 -0.01178 -0.01219
O33 -0.00089 0.00102 -0.00199
O34 -0.00075 0.00149 0.00098
O35 -0.00192 -0.00175 0.00139
O36 -0.00254 0.00090 -0.00480
K1 0.00410 -0.00008 0.00008
K2 0.00167 -0.00050 -0.00171
K3 -0.00089 -0.00018 -0.00094
K4 0.00000 0.00018 -0.00024
K5 0.00017 0.00083 -0.00054
K6 -0.00010 -0.00017 -0.00124
K7 0.00003 0.00047 0.00106
K8 -0.00148 0.00110 -0.00203
K9 0.00254 0.00035 -0.00052
K10 0.00566 -0.00182 0.00193
K11 -0.00046 -0.00043 -0.00077
K12 0.00084 -0.00009 0.00134
Nb1 0.02463 -0.00331 0.00323
Nb2 -0.00030 0.00011 -0.00598
Nb3 0.00147 -0.00314 -0.00475
Nb4 -0.00504 0.00063 -0.00862
Ru1 -0.00123 -0.00074 -0.00514
Ru2 -0.01308 -0.00205 -0.00076
Ru3 0.04161 0.00027 -0.00168
Ru4 -0.00047 -0.00266 -0.00052
Ta1 -0.00891 -0.00630 0.00686
Ta2 -0.01557 -0.00455 0.00142
Ta3 -0.01045 -0.00408 0.00274
Ta4 0.00343 0.00232 -0.00081

O19 moved by -0.01500 0.00000 0.00000
O1 -0.00354 -0.00455 -0.00224
O2 -0.00317 -0.00041 0.00013
O3 -0.00213 -0.00043 0.00055
O4 0.00159 0.00395 0.00160
O5 -0.00634 -0.01698 -0.00205
O6 -0.00039 0.01090 -0.00255
O7 0.00542 0.00479 0.00235
O8 -0.01252 0.01014 0.01192
O9 0.00126 -0.00072 0.00335
O10 -0.00167 0.00218 0.00185
O11 -0.00276 -0.00092 0.00116
O12 0.00371 -0.00437 0.00749
O13 0.00114 -0.00257 -0.00234
O14 -0.00267 0.00096 -0.00107
O15 -0.00096 -0.00291 -0.01166
O16 -0.00119 0.00892 0.00330
O17 -0.00343 -0.00062 0.00051
O18 -0.00167 0.00277 -0.00467
O19 0.10135 0.00130 0.00249
O20 -0.00075 -0.00051 -0.00196
O21 -0.00020 0.01063 -0.00460
O22 -0.00188 0.00384 0.00290
O23 -0.01140 -0.01890 -0.00203
O24 0.00127 -0.00276 0.00581
O25 -0.00473 0.00309 0.00129
O26 -0.00024 -0.00006 0.00142
O27 -0.00032 0.00092 -0.00064
O28 -0.00129 0.00262 0.00233
O29 0.00326 -0.00057 -0.00196
O30 0.00334 -0.00764 -0.00674
O31 0.00126 0.00717 0.00412
O32 -0.01041 0.01184 0.01269
O33 -0.00127 -0.00010 -0.00028
O34 0.00003 0.00220 -0.00115
O35 0.00043 -0.00117 0.00062
O36 -0.00195 -0.00018 -0.00116
K1 -0.00486 -0.00002 -0.00167
K2 -0.00341 -0.00117 0.00031
K3 -0.00014 0.00068 -0.00001
K4 -0.00039 -0.00048 -0.00058
K5 -0.00067 0.00067 -0.00121
K6 0.00024 -0.00022 -0.00123
K7 -0.00025 -0.00030 0.00083
K8 -0.00052 0.00194 -0.00089
K9 -0.00241 -0.00030 0.00041
K10 -0.00514 -0.00012 0.00011
K11 0.00001 -0.00040 -0.00067
K12 0.00012 -0.00024 0.00048
Nb1 -0.02604 -0.00359 0.00238
Nb2 0.00102 -0.00579 0.00278
Nb3 -0.00089 -0.00494 -0.01041
Nb4 -0.00119 0.00087 0.00126
Ru1 0.00462 -0.00136 0.00467
Ru2 0.00784 0.00057 -0.00857
Ru3 -0.04697 -0.00217 -0.00395
Ru4 -0.00288 -0.00422 -0.00466
Ta1 0.01053 -0.00472 -0.00237
Ta2 0.00826 0.00389 -0.00387
Ta3 0.00958 0.00433 -0.00164
Ta4 0.00638 -0.00474 0.00775

O19 moved by -0.00300 0.01470 -0.00002
O1 0.00454 0.01298 0.00027
O2 -0.00705 0.00227 0.00100
O3 0.00018 -0.00103 0.00039
O4 0.00100 0.00131 0.00106
O5 0.04004 0.01826 -0.01257
O6 -0.02288 0.03853 -0.03126
O7 -0.00046 0.06623 0.02938
O8 -0.04156 0.00431 0.02529
O9 0.00185 -0.00224 0.00604
O10 0.00129 -0.00823 -0.00367
O11 -0.00593 -0.00203 0.00412
O12 0.00374 -0.00149 0.00272
O13 0.00354 0.00743 0.00829
O14 0.00439 0.00532 -0.00526
O15 0.01862 -0.00725 0.03772
O16 -0.00272 0.01372 0.00668
O17 -0.00396 -0.00155 0.00295
O18 0.00146 0.00185 0.00229
O19 0.01997 -0.30300 -0.08937
O20 0.00031 -0.00135 0.00001
O21 -0.02725 0.04604 -0.03874
O22 -0.00292 0.00823 0.00583
O23 0.04561 0.02440 -0.01387
O24 0.00450 -0.00342 0.00692
O25 -0.00194 -0.00803 -0.00472
O26 0.00470 0.00305 -0.00142
O27 0.00192 0.00083 0.00481
O28 -0.00174 0.07465 0.03069
O29 0.00006 -0.00162 0.00100
O30 0.01659 -0.01096 0.02974
O31 0.00113 0.00727 0.00300
O32 -0.03340 0.00283 0.02122
O33 -0.00134 0.00234 -0.00425
O34 -0.00079 0.00245 -0.00038
O35 -0.00209 0.00102 0.00092
O36 -0.00138 -0.00172 0.00125
K1 -0.00284 0.00626 0.00055
K2 -0.00029 0.00581 -0.00124
K3 -0.00287 -0.00144 -0.00224
K4 0.00160 -0.00567 0.00115
K5 0.00006 -0.00011 -0.00395
K6 -0.00025 0.00040 -0.00121
K7 0.00111 -0.00523 0.00260
K8 -0.00270 -0.00018 -0.00328
K9 -0.00034 0.00592 0.00250
K10 -0.00027 0.00532 0.00322
K11 -0.00013 0.00022 -0.00087
K12 0.00116 -0.00085 -0.00284
Nb1 -0.00391 0.00977 -0.00556
Nb2 0.01289 -0.03679 0.01426
Nb3 0.00331 -0.00820 -0.01225
Nb4 -0.01135 0.00693 -0.02649
Ru1 -0.00572 0.00772 -0.02145
Ru2 0.01890 0.00763 -0.01613
Ru3 -0.01188 0.06872 0.01276
Ru4 -0.00025 -0.00708 -0.00580
Ta1 0.02192 0.00413 -0.00898
Ta2 -0.02997 -0.00714 0.01426
Ta3 -0.02426 -0.00468 0.01593
Ta4 0.01805 -0.04287 0.01697

O19 moved by 0.00300 -0.01470 0.00002
O1 -0.00652 -0.01243 -0.00259
O2 -0.00112 -0.00337 -0.00020
O3 0.00105 -0.00057 0.00280
O4 0.00179 0.00617 0.00425
O5 -0.03287 -0.01738 0.00957
O6 0.02084 -0.03765 0.03170
O7 -0.00004 -0.05928 -0.02540
O8 0.04374 -0.00360 -0.02895
O9 0.00042 0.00157 -0.00222
O10 0.00030 0.01382 0.00649
O11 0.00042 -0.00024 -0.00213
O12 0.00396 -0.00585 0.00972
O13 -0.00008 -0.00894 -0.00918
O14 -0.00477 -0.00336 0.00237
O15 -0.01919 0.00908 -0.03801
O16 0.00252 0.00018 -0.00341
O17 0.00261 0.00172 -0.00263
O18 -0.00336 0.00248 -0.00860
O19 -0.01982 0.30346 0.09016
O20 0.00223 0.00113 -0.00410
O21 0.02699 -0.04771 0.03846
O22 0.00112 -0.00425 -0.00279
O23 -0.04373 -0.02383 0.00933
O24 0.00378 -0.00312 0.00753
O25 -0.00212 0.01513 0.00594
O26 -0.00149 -0.00316 0.00425
O27 -0.00162 0.00030 -0.00378
O28 0.00115 -0.07443 -0.02710
O29 0.00611 0.00010 -0.00509
O30 -0.01090 0.00447 -0.02500
O31 0.00154 0.00635 0.00314
O32 0.03126 -0.00331 -0.02087
O33 -0.00082 -0.00146 0.00201
O34 0.00005 0.00151 0.00029
O35 0.00073 -0.00398 0.00102
O36 -0.00311 0.00244 -0.00727
K1 0.00246 -0.00643 -0.00203
K2 -0.00133 -0.00739 -0.00044
K3 0.00181 0.00198 0.00129
K4 -0.00192 0.00541 -0.00199
K5 -0.00058 0.00160 0.00222
K6 0.00037 -0.00080 -0.00124
K7 -0.00139 0.00540 -0.00068
K8 0.00073 0.00321 0.00036
K9 0.00037 -0.00601 -0.00239
K10 0.00032 -0.00724 -0.00134
K11 -0.00030 -0.00105 -0.00060
K12 -0.00018 0.00055 0.00463
Nb1 0.00235 -0.02826 0.00528
Nb2 -0.01209 0.03157 -0.01712
Nb3 -0.00266 0.00010 -0.00297
Nb4 0.00520 -0.00552 0.01934
Ru1 0.00900 -0.00976 0.02077
Ru2 -0.02420 -0.00922 0.00671
Ru3 0.00669 -0.05673 -0.01151
Ru4 -0.00316 0.00024 0.00068
Ta1 -0.02030 -0.01505 0.01362
Ta2 0.02272 0.00630 -0.01675
Ta3 0.02350 0.00514 -0.01492
Ta4 -0.00844 0.03996 -0.01065

O19 moved by -0.00475 -0.00580 0.01300
O1 -0.00271 -0.00426 -0.00261
O2 -0.00500 -0.00168 0.00201
O3 -0.00109 0.00001 -0.00048
O4 0.00235 0.00349 0.00351
O5 -0.00516 -0.01190 -0.00555
O6 0.00519 -0.01424 0.00055
O7 0.00170 0.00332 -0.00374
O8 -0.01074 0.00957 0.00545
O9 0.00103 -0.00051 0.00398
O10 -0.00055 0.00246 0.00106
O11 -0.00401 -0.00118 0.00298
O12 0.00360 -0.00493 0.00773
O13 0.00252 0.00328 0.00341
O14 -0.00011 0.00043 -0.00136
O15 0.00776 0.00821 0.01383
O16 -0.00108 0.00893 0.00346
O17 -0.00122 -0.00001 0.00075
O18 0.00081 0.00089 0.00015
O19 0.03085 0.04091 -0.08749
O20 0.00101 0.00008 -0.00127
O21 0.00736 -0.01630 0.00168
O22 -0.00169 0.00392 0.00297
O23 -0.01042 -0.01336 -0.00635
O24 0.00212 -0.00227 0.00462
O25 -0.00363 0.00342 0.00051
O26 0.00201 -0.00050 0.00106
O27 0.00140 -0.00014 0.00290
O28 -0.00029 -0.00161 0.00230
O29 0.00175 -0.00075 0.00007
O30 0.00963 0.00576 0.01505
O31 0.00055 0.00660 0.00575
O32 -0.01003 0.01072 0.00690
O33 -0.00134 -0.00060 -0.00020
O34 0.00082 0.00211 0.00126
O35 -0.00151 -0.00235 0.00213
O36 -0.00208 0.00000 -0.00035
K1 -0.00038 -0.00100 0.00155
K2 -0.00263 -0.00260 0.00417
K3 -0.00065 0.00011 -0.00026
K4 -0.00013 0.00049 0.00018
K5 -0.00017 0.00031 -0.00165
K6 0.00006 0.00005 -0.00194
K7 -0.00019 0.00059 0.00168
K8 -0.00106 0.00138 -0.00101
K9 -0.00147 -0.00221 0.00389
K10 -0.00074 -0.00186 0.00302
K11 -0.00022 -0.00017 -0.00134
K12 0.00053 -0.00057 -0.00002
Nb1 -0.00856 -0.01150 0.02767
Nb2 -0.00334 0.00137 -0.00593
Nb3 0.00213 -0.00372 -0.01359
Nb4 -0.00662 -0.00008 -0.01340
Ru1 -0.00187 -0.00043 -0.00878
Ru2 0.00427 -0.00110 -0.00679
Ru3 -0.01643 -0.01767 0.03722
Ru4 -0.00041 -0.00322 -0.00732
Ta1 0.00762 -0.00630 -0.00098
Ta2 0.00442 0.00337 -0.00075
Ta3 0.00579 0.00380 0.00135
Ta4 0.00029 0.00347 -0.00365

O19 moved by 0.00475 0.00580 -0.01300
O1 0.00075 0.00487 0.00030
O2 -0.00299 0.00054 -0.00132
O3 0.00233 -0.00156 0.00367
O4 0.00041 0.00412 0.00182
O5 0.01206 0.01311 0.00287
O6 -0.00702 0.01477 0.00046
O7 -0.00223 0.00251 0.00716
O8 0.01241 -0.00927 -0.00886
O9 0.00128 -0.00019 -0.00019
O10 0.00215 0.00311 0.00173
O11 -0.00154 -0.00111 -0.00102
O12 0.00408 -0.00244 0.00469
O13 0.00094 -0.00473 -0.00426
O14 -0.00042 0.00143 -0.00151
O15 -0.00832 -0.00697 -0.01425
O16 0.00090 0.00500 -0.00018
O17 -0.00015 0.00017 -0.00045
O18 -0.00281 0.00348 -0.00663
O19 -0.03065 -0.03909 0.08916
O20 0.00155 -0.00030 -0.00278
O21 -0.00810 0.01523 -0.00287
O22 -0.00011 0.00010 0.00008
O23 0.01298 0.01376 0.00142
O24 0.00616 -0.00432 0.00982
O25 -0.00044 0.00362 0.00070
O26 0.00128 0.00047 0.00175
O27 -0.00105 0.00126 -0.00175
O28 -0.00036 0.00342 0.00185
O29 0.00444 -0.00075 -0.00411
O30 -0.00380 -0.01166 -0.00995
O31 0.00213 0.00702 0.00039
O32 0.00811 -0.01072 -0.00666
O33 -0.00079 0.00152 -0.00205
O34 -0.00152 0.00157 -0.00145
O35 0.00001 -0.00056 -0.00012
O36 -0.00243 0.00075 -0.00562
K1 0.00037 0.00080 -0.00290
K2 0.00118 0.00125 -0.00629
K3 -0.00039 0.00040 -0.00068
K4 -0.00025 -0.00078 -0.00100
K5 -0.00033 0.00119 -0.00009
K6 0.00009 -0.00045 -0.00052
K7 -0.00003 -0.00043 0.00021
K8 -0.00094 0.00165 -0.00192
K9 0.00135 0.00197 -0.00335
K10 0.00045 0.00003 -0.00124
K11 -0.00024 -0.00065 -0.00012
K12 0.00043 0.00024 0.00184
Nb1 0.00715 0.00458 -0.02206
Nb2 0.00414 -0.00708 0.00274
Nb3 -0.00155 -0.00431 -0.00154
Nb4 0.00031 0.00160 0.00601
Ru1 0.00529 -0.00168 0.00829
Ru2 -0.00950 -0.00039 -0.00262
Ru3 0.01105 0.01580 -0.04285
Ru4 -0.00294 -0.00372 0.00210
Ta1 -0.00602 -0.00472 0.00556
Ta2 -0.01170 -0.00407 -0.00166
Ta3 -0.00664 -0.00351 -0.00034
Ta4 0.00948 -0.00588 0.01062

O20 moved by 0.01500 0.00000 0.00000
O1 -0.00189 -0.00127 -0.00352
O2 0.00731 0.00689 -0.00141
O3 -0.00870 0.01443 -0.03330
O4 0.00035 0.00167 0.00050
O5 0.00420 0.00039 -0.00168
O6 -0.00067 0.00069 -0.00118
O7 0.00170 0.00678 0.00460
O8 0.00110 0.00021 -0.00142
O9 0.00336 -0.00045 0.00553
O10 0.00052 0.00001 -0.00138
O11 -0.01343 -0.00328 0.00597
O12 0.00390 -0.00438 0.00738
O13 0.01496 -0.03966 -0.02675
O14 -0.01068 -0.00122 0.00331
O15 -0.00229 0.00122 -0.00407
O16 0.01473 0.05700 0.01472
O17 0.00514 -0.00068 -0.00372
O18 -0.00113 0.00221 -0.00266
O19 0.00215 0.00019 0.00088
O20 -0.31493 -0.04418 0.09925
O21 0.00151 -0.00022 0.00250
O22 0.00111 0.00227 0.00223
O23 0.00855 -0.00093 -0.00748
O24 0.00177 -0.00282 0.00238
O25 0.01295 -0.03594 -0.02780
O26 0.00963 0.00357 -0.00768
O27 -0.00935 0.01550 -0.03330
O28 -0.00057 -0.00228 -0.00094
O29 0.07339 0.01201 -0.03059
O30 0.05112 -0.02004 0.04018
O31 0.00313 0.01006 0.00584
O32 0.07932 0.01482 -0.03282
O33 -0.00065 0.00084 -0.00238
O34 0.01377 0.04638 0.01053
O35 -0.00119 -0.00187 0.00157
O36 0.05019 -0.01729 0.03838
K1 -0.00116 -0.00003 0.00253
K2 -0.00021 -0.00075 -0.00070
K3 0.00603 0.00011 -0.00237
K4 -0.00164 -0.00198 0.00119
K5 0.00568 0.00161 -0.00281
K6 0.00642 0.00064 -0.00356
K7 0.00052 0.00007 0.00093
K8 -0.00201 0.00164 0.00129
K9 -0.00494 0.00028 -0.00110
K10 0.00626 0.00037 -0.00024
K11 -0.00168 -0.00212 0.00068
K12 -0.00416 -0.00011 -0.00018
Nb1 -0.00496 -0.00278 0.00666
Nb2 0.00923 -0.00847 0.01818
Nb3 -0.00023 -0.02830 -0.02339
Nb4 0.01040 0.00457 -0.00362
Ru1 0.00635 0.01925 0.00950
Ru2 -0.00624 -0.00069 -0.00199
Ru3 -0.03700 0.00412 -0.01506
Ru4 -0.03444 0.00172 -0.01807
Ta1 0.03516 -0.00233 -0.01168
Ta2 0.00115 0.02322 0.01136
Ta3 0.00751 -0.00566 0.02083
Ta4 0.00360 -0.02501 -0.01003

O20 moved by -0.01500 0.00000 0.00000
O1 -0.00008 0.00183 0.00124
O2 -0.01536 -0.00803 0.00213
O3 0.00948 -0.01604 0.03666
O4 0.00242 0.00597 0.00479
O5 0.00279 0.00066 -0.00119
O6 -0.00105 -0.00036 0.00210
O7 -0.00218 -0.00084 -0.00111
O8 0.00067 0.00019 -0.00205
O9 -0.00110 -0.00024 -0.00177
O10 0.00107 0.00558 0.00421
O11 0.00790 0.00100 -0.00405
O12 0.00374 -0.00300 0.00507
O13 -0.01131 0.03870 0.02608
O14 0.01023 0.00310 -0.00615
O15 0.00172 0.00015 0.00349
O16 -0.01513 -0.04269 -0.01127
O17 -0.00652 0.00086 0.00401
O18 -0.00081 0.00217 -0.00381
O19 -0.00189 0.00132 0.00053
O20 0.31563 0.04348 -0.10234
O21 -0.00221 -0.00080 -0.00351
O22 -0.00296 0.00183 0.00086
O23 -0.00612 0.00135 0.00269
O24 0.00651 -0.00377 0.01211
O25 -0.01722 0.04253 0.02884
O26 -0.00636 -0.00361 0.01050
O27 0.01015 -0.01433 0.03428
O28 -0.00008 0.00380 0.00493
O29 -0.06822 -0.01369 0.02691
O30 -0.04618 0.01435 -0.03605
O31 -0.00049 0.00345 0.00025
O32 -0.07996 -0.01484 0.03257
O33 -0.00143 0.00001 0.00024
O34 -0.01428 -0.04309 -0.01089
O35 -0.00053 -0.00111 0.00051
O36 -0.05393 0.01768 -0.04357
K1 0.00113 -0.00018 -0.00389
K2 -0.00152 -0.00094 -0.00065
K3 -0.00720 0.00068 0.00134
K4 0.00129 0.00170 -0.00202
K5 -0.00607 0.00001 0.00135
K6 -0.00617 -0.00131 0.00120
K7 -0.00077 0.00009 0.00096
K8 0.00001 0.00140 -0.00421
K9 0.00507 -0.00021 0.00095
K10 -0.00663 -0.00235 0.00175
K11 0.00121 0.00130 -0.00213
K12 0.00513 -0.00024 0.00198
Nb1 0.00350 -0.00451 -0.00117
Nb2 -0.00829 0.00288 -0.02115
Nb3 0.00094 0.02035 0.00831
Nb4 -0.02725 -0.00551 0.00188
Ru1 -0.00297 -0.02146 -0.00984
Ru2 0.00104 -0.00091 -0.00745
Ru3 0.03143 -0.00474 0.01041
Ru4 0.03125 -0.00846 0.01254
Ta1 -0.02125 -0.00578 0.00976
Ta2 -0.00831 -0.02386 -0.01391
Ta3 -0.00846 0.00606 -0.02005
Ta4 0.00601 0.02240 0.01683

O20 moved by -0.00300 0.01470 -0.00002
O1 -0.00111 0.00330 -0.00085
O2 0.00120 0.00338 -0.00113
O3 0.00492 -0.00029 -0.01076
O4 0.00139 0.00696 0.00303
O5 0.00289 0.00001 -0.00239
O6 -0.00157 0.00088 -0.00132
O7 -0.00070 0.00531 0.00209
O8 0.00044 0.00016 -0.00054
O9 0.00190 -0.00013 0.00330
O10 0.00059 0.00250 0.00141
O11 -0.00302 0.00143 0.00160
O12 0.00246 -0.00030 0.00442
O13 -0.01270 0.00973 0.01431
O14 -0.00012 0.00416 -0.00084
O15 0.00019 0.00055 0.00141
O16 0.01696 0.02598 0.00337
O17 -0.00318 0.00056 0.00181
O18 -0.00220 0.00512 -0.00478
O19 0.00010 -0.00021 0.00055
O20 0.02139 -0.09555 -0.00155
O21 0.00036 -0.00017 0.00081
O22 -0.00109 0.00078 0.00124
O23 -0.00155 0.00095 -0.00040
O24 0.00495 -0.00351 0.00957
O25 -0.01750 0.01447 0.01662
O26 0.00350 0.00121 -0.00089
O27 0.00396 0.00177 -0.01208
O28 -0.00064 0.00043 0.00204
O29 0.00137 -0.00035 -0.00191
O30 -0.00809 -0.00535 -0.00182
O31 0.00093 0.00941 0.00347
O32 -0.00338 0.00055 0.00060
O33 -0.00182 0.00125 -0.00302
O34 0.01596 0.01942 0.00092
O35 -0.00120 -0.00190 -0.00007
O36 -0.01426 -0.00188 -0.00836
K1 0.00000 0.00043 -0.00121
K2 -0.00085 -0.00111 -0.00065
K3 -0.00155 0.00427 -0.00108
K4 -0.00058 -0.00071 0.00018
K5 -0.00056 0.00340 -0.00066
K6 -0.00042 0.00215 -0.00122
K7 -0.00009 -0.00012 0.00097
K8 -0.00102 0.00204 -0.00178
K9 0.00040 0.00026 -0.00021
K10 -0.00065 0.00164 0.00075
K11 -0.00060 -0.00108 -0.00014
K12 0.00070 0.00022 0.00075
Nb1 0.00012 -0.00187 -0.00034
Nb2 0.00194 -0.00621 0.00501
Nb3 -0.00167 -0.01834 -0.01100
Nb4 -0.00769 0.02671 -0.00375
Ru1 0.00320 -0.01141 -0.00452
Ru2 -0.00203 0.00108 -0.00741
Ru3 0.00034 0.00022 0.00158
Ru4 0.00135 -0.00325 0.00217
Ta1 -0.00320 0.02215 0.00221
Ta2 -0.00216 -0.01317 -0.00695
Ta3 0.00096 -0.00262 0.00678
Ta4 0.00272 -0.01534 0.00065

O20 moved by 0.00300 -0.01470 0.00002
O1 -0.00085 -0.00279 -0.00151
O2 -0.00924 -0.00451 0.00184
O3 -0.00363 -0.00136 0.01402
O4 0.00137 0.00070 0.00232
O5 0.00375 0.00097 -0.00036
O6 -0.00007 -0.00062 0.00239
O7 0.00015 0.00045 0.00131
O8 0.00134 0.00025 -0.00293
O9 0.00039 -0.00056 0.00050
O10 0.00099 0.00313 0.00140
O11 -0.00249 -0.00373 0.00038
O12 0.00526 -0.00707 0.00802
O13 0.01588 -0.01114 -0.01495
O14 -0.00039 -0.00226 -0.00204
O15 -0.00077 0.00082 -0.00193
O16 -0.01679 -0.01187 -0.00011
O17 0.00176 -0.00040 -0.00149
O18 0.00020 -0.00077 -0.00166
O19 0.00011 0.00189 0.00095
O20 -0.01865 0.09535 -0.00256
O21 -0.00109 -0.00087 -0.00185
O22 -0.00071 0.00318 0.00179
O23 0.00404 -0.00052 -0.00442
O24 0.00332 -0.00308 0.00484
O25 0.01373 -0.00745 -0.01566
O26 -0.00023 -0.00126 0.00370
O27 -0.00367 -0.00055 0.01315
O28 -0.00001 0.00105 0.00197
O29 0.00529 -0.00105 -0.00238
O30 0.01378 -0.00077 0.00677
O31 0.00178 0.00428 0.00270
O32 0.00109 -0.00088 -0.00017
O33 -0.00033 -0.00033 0.00074
O34 -0.01701 -0.01581 -0.00104
O35 -0.00020 -0.00101 0.00204
O36 0.00973 0.00271 0.00233
K1 -0.00006 -0.00066 -0.00018
K2 -0.00088 -0.00061 -0.00073
K3 0.00026 -0.00307 -0.00009
K4 0.00020 0.00046 -0.00101
K5 0.00007 -0.00188 -0.00101
K6 0.00078 -0.00318 -0.00102
K7 -0.00015 0.00031 0.00093
K8 -0.00096 0.00101 -0.00112
K9 -0.00027 -0.00024 0.00004
K10 0.00039 -0.00352 0.00098
K11 0.00016 0.00024 -0.00132
K12 0.00027 -0.00051 0.00107
Nb1 -0.00156 -0.00552 0.00576
Nb2 -0.00120 0.00068 -0.00818
Nb3 0.00221 0.01019 -0.00422
Nb4 0.00259 -0.02508 -0.00406
Ru1 0.00027 0.00923 0.00406
Ru2 -0.00320 -0.00260 -0.00197
Ru3 -0.00555 -0.00060 -0.00671
Ru4 -0.00489 -0.00371 -0.00724
Ta1 0.00346 -0.03344 0.00293
Ta2 -0.00512 0.01253 0.00457
Ta3 -0.00171 0.00298 -0.00580
Ta4 0.00708 0.01290 0.00621

O20 moved by -0.00475 -0.00580 0.01300
O1 -0.00034 -0.00046 0.00155
O2 -0.01199 -0.00662 0.00099
O3 -0.00222 -0.02393 0.05483
O4 0.00212 0.00327 0.00482
O5 0.00347 -0.00017 0.00087
O6 0.00128 -0.00262 0.00722
O7 -0.00096 -0.00194 -0.00094
O8 0.00080 0.00108 0.00016
O9 -0.00011 0.00003 -0.00083
O10 0.00098 0.00712 0.00621
O11 0.00547 -0.00014 -0.00361
O12 0.00324 -0.00364 0.00371
O13 -0.01046 0.03185 0.01646
O14 0.00791 0.00194 -0.00588
O15 0.00114 0.00050 0.00377
O16 -0.01392 -0.03140 -0.01341
O17 -0.00549 0.00073 0.00353
O18 -0.00131 0.00173 -0.00525
O19 -0.00072 0.00325 0.00229
O20 0.20463 0.07285 -0.16638
O21 -0.00119 -0.00042 -0.00251
O22 -0.00180 0.00383 0.00250
O23 -0.00495 0.00116 0.00214
O24 0.00603 -0.00366 0.01246
O25 -0.01613 0.03625 0.01855
O26 -0.01005 -0.00559 0.01489
O27 -0.00163 -0.02280 0.05284
O28 -0.00010 0.00482 0.00680
O29 -0.04831 -0.01086 0.02051
O30 -0.00928 0.00756 -0.02123
O31 0.00070 0.00240 0.00051
O32 -0.05871 -0.01179 0.02578
O33 0.00074 -0.00215 0.00510
O34 -0.01324 -0.03257 -0.01333
O35 0.00027 -0.00196 0.00248
O36 -0.01587 0.01112 -0.02811
K1 0.00134 -0.00062 -0.00397
K2 -0.00157 -0.00079 -0.00145
K3 -0.00422 -0.00138 0.00383
K4 0.00143 0.00205 -0.00175
K5 -0.00352 -0.00061 0.00359
K6 -0.00349 -0.00254 0.00338
K7 -0.00088 0.00025 0.00014
K8 0.00030 0.00099 -0.00430
K9 0.00327 -0.00051 0.00164
K10 -0.00408 -0.00302 0.00400
K11 0.00133 0.00161 -0.00185
K12 0.00341 -0.00054 0.00267
Nb1 0.00234 -0.00774 -0.00452
Nb2 -0.00967 0.00914 -0.03386
Nb3 0.00017 0.01711 0.00789
Nb4 -0.01182 -0.01407 0.02440
Ru1 -0.00092 -0.01581 -0.00693
Ru2 -0.00012 -0.00393 -0.01030
Ru3 0.01730 -0.00018 -0.00138
Ru4 0.01734 -0.00401 0.00055
Ta1 -0.00733 -0.01701 0.03508
Ta2 -0.00610 -0.01754 -0.01064
Ta3 -0.00949 0.01109 -0.03281
Ta4 0.00499 0.01931 0.01709

O20 moved by 0.00475 0.00580 -0.01300
O1 -0.00165 0.00107 -0.00383
O2 0.00394 0.00549 -0.00028
O3 0.00356 0.02290 -0.05281
O4 0.00066 0.00429 0.00046
O5 0.00320 0.00116 -0.00360
O6 -0.00289 0.00286 -0.00612
O7 0.00046 0.00780 0.00440
O8 0.00098 -0.00067 -0.00364
O9 0.00237 -0.00072 0.00459
O10 0.00059 -0.00158 -0.00344
O11 -0.01099 -0.00215 0.00555
O12 0.00444 -0.00373 0.00875
O13 0.01399 -0.03302 -0.01737
O14 -0.00839 -0.00007 0.00304
O15 -0.00172 0.00088 -0.00433
O16 0.01366 0.04543 0.01691
O17 0.00412 -0.00057 -0.00324
O18 -0.00066 0.00264 -0.00123
O19 0.00096 -0.00164 -0.00082
O20 -0.20325 -0.07323 0.16265
O21 0.00049 -0.00061 0.00150
O22 -0.00003 0.00019 0.00054
O23 0.00738 -0.00071 -0.00692
O24 0.00225 -0.00292 0.00200
O25 0.01199 -0.02947 -0.01725
O26 0.01331 0.00554 -0.01208
O27 0.00190 0.02337 -0.05053
O28 -0.00053 -0.00324 -0.00276
O29 0.05401 0.00921 -0.02427
O30 0.01534 -0.01363 0.02621
O31 0.00196 0.01119 0.00560
O32 0.05746 0.01174 -0.02594
O33 -0.00292 0.00308 -0.00740
O34 0.01261 0.03616 0.01294
O35 -0.00166 -0.00095 -0.00054
O36 0.01097 -0.01037 0.02208
K1 -0.00140 0.00042 0.00260
K2 -0.00016 -0.00091 0.00009
K3 0.00309 0.00219 -0.00487
K4 -0.00181 -0.00233 0.00090
K5 0.00309 0.00224 -0.00503
K6 0.00372 0.00184 -0.00573
K7 0.00063 -0.00008 0.00175
K8 -0.00228 0.00203 0.00138
K9 -0.00314 0.00055 -0.00181
K10 0.00375 0.00103 -0.00250
K11 -0.00176 -0.00242 0.00041
K12 -0.00244 0.00023 -0.00086
Nb1 -0.00378 0.00035 0.00994
Nb2 0.01012 -0.01452 0.03044
Nb3 0.00046 -0.02510 -0.02299
Nb4 -0.00102 0.01472 -0.02977
Ru1 0.00433 0.01369 0.00660
Ru2 -0.00510 0.00242 0.00092
Ru3 -0.02285 -0.00020 -0.00383
Ru4 -0.02055 -0.00295 -0.00554
Ta1 0.01660 0.00701 -0.03276
Ta2 -0.00109 0.01681 0.00808
Ta3 0.00901 -0.01085 0.03402
Ta4 0.00470 -0.02187 -0.01029

O21 moved by 0.01500 0.00000 0.00000
O1 0.00250 0.00031 -0.00260
O2 -0.01329 0.00142 -0.00443
O3 0.00196 0.00043 0.00103
O4 0.00186 0.00555 0.00507
O5 0.00313 -0.00048 -0.00223
O6 -0.00284 -0.00005 -0.00183
O7 -0.00058 -0.02565 -0.00150
O8 -0.00842 0.00223 -0.00658
O9 0.00104 -0.00041 0.00211
O10 0.00105 0.00264 0.00087
O11 -0.00285 -0.00167 0.00241
O12 0.00885 -0.00322 0.00515
O13 0.00217 0.00113 0.00204
O14 0.05223 -0.00139 0.00277
O15 0.01803 -0.01379 0.03227
O16 0.00017 0.00693 0.00130
O17 -0.00119 -0.00053 0.00173
O18 0.01925 -0.01398 0.03317
O19 -0.00006 -0.02693 -0.00276
O20 0.00314 0.00101 -0.00182
O21 -0.15264 0.04288 -0.10060
O22 -0.00099 0.00253 0.00152
O23 0.05104 -0.00176 0.00184
O24 0.00867 -0.00259 0.00558
O25 0.00153 0.00404 -0.00062
O26 0.00354 0.00102 0.00149
O27 0.00295 0.00100 0.00705
O28 -0.00050 0.01812 0.01994
O29 0.00085 -0.00057 -0.00094
O30 0.00078 -0.00313 0.00009
O31 0.00124 0.00736 0.00317
O32 -0.00097 -0.00104 -0.00076
O33 -0.00055 0.00017 -0.00154
O34 -0.00057 0.01948 0.01878
O35 -0.00292 -0.00134 0.00198
O36 -0.00168 0.00008 -0.00319
K1 -0.00117 0.00101 -0.00090
K2 -0.00029 -0.00028 -0.00106
K3 -0.00165 0.00147 -0.00076
K4 0.00340 -0.00009 0.00137
K5 0.00020 0.00074 -0.00181
K6 -0.00125 -0.00088 -0.00264
K7 0.00347 -0.00074 0.00231
K8 -0.00228 0.00086 -0.00274
K9 0.00363 -0.00085 0.00123
K10 0.00364 -0.00071 0.00273
K11 0.00025 -0.00042 -0.00171
K12 0.00105 0.00043 0.00049
Nb1 0.02592 -0.00119 0.00434
Nb2 0.00096 -0.01434 -0.00951
Nb3 0.00112 -0.00387 -0.00851
Nb4 -0.00234 -0.01119 -0.01193
Ru1 -0.00656 0.00760 -0.02457
Ru2 -0.00132 -0.00062 -0.00515
Ru3 0.00093 0.02117 0.01103
Ru4 0.00002 -0.00337 -0.00266
Ta1 -0.00230 -0.00620 0.00313
Ta2 -0.05005 -0.00925 0.01961
Ta3 -0.00323 -0.00014 0.00175
Ta4 0.03192 0.00106 0.00604

O21 moved by -0.01500 0.00000 0.00000
O1 -0.00447 0.00016 0.00024
O2 0.00536 -0.00251 0.00505
O3 -0.00072 -0.00197 0.00218
O4 0.00091 0.00206 0.00026
O5 0.00355 0.00148 -0.00053
O6 0.00119 0.00031 0.00287
O7 -0.00006 0.03152 0.00488
O8 0.01004 -0.00187 0.00322
O9 0.00124 -0.00026 0.00168
O10 0.00053 0.00295 0.00192
O11 -0.00270 -0.00062 -0.00043
O12 -0.00102 -0.00421 0.00745
O13 0.00128 -0.00262 -0.00293
O14 -0.05162 0.00313 -0.00534
O15 -0.01863 0.01512 -0.03269
O16 -0.00034 0.00698 0.00197
O17 -0.00016 0.00070 -0.00147
O18 -0.02122 0.01841 -0.03978
O19 0.00039 0.02853 0.00430
O20 -0.00059 -0.00123 -0.00223
O21 0.15188 -0.04385 0.09941
O22 -0.00083 0.00147 0.00152
O23 -0.04965 0.00233 -0.00692
O24 -0.00053 -0.00392 0.00869
O25 -0.00558 0.00312 0.00191
O26 -0.00026 -0.00107 0.00131
O27 -0.00260 0.00011 -0.00593
O28 -0.00002 -0.01663 -0.01585
O29 0.00533 -0.00094 -0.00313
O30 0.00489 -0.00290 0.00483
O31 0.00145 0.00626 0.00297
O32 -0.00073 0.00085 0.00091
O33 -0.00160 0.00074 -0.00072
O34 -0.00027 -0.01569 -0.01899
O35 0.00145 -0.00159 0.00002
O36 -0.00281 0.00065 -0.00278
K1 0.00110 -0.00125 -0.00047
K2 -0.00144 -0.00142 -0.00031
K3 0.00062 -0.00094 -0.00019
K4 -0.00401 -0.00046 -0.00222
K5 -0.00071 0.00076 0.00007
K6 0.00139 0.00047 0.00016
K7 -0.00349 0.00073 -0.00060
K8 0.00028 0.00219 -0.00016
K9 -0.00372 0.00108 -0.00120
K10 -0.00365 -0.00086 -0.00092
K11 -0.00069 -0.00041 0.00026
K12 -0.00009 -0.00076 0.00133
Nb1 -0.02756 -0.00528 -0.00086
Nb2 -0.00024 0.00879 0.00631
Nb3 -0.00064 -0.00415 -0.00672
Nb4 -0.00390 0.01272 0.00464
Ru1 0.01000 -0.00974 0.02419
Ru2 -0.00380 -0.00094 -0.00416
Ru3 -0.00632 -0.02163 -0.01604
Ru4 -0.00339 -0.00351 -0.00251
Ta1 0.00380 -0.00489 0.00144
Ta2 0.04280 0.00853 -0.02205
Ta3 0.00250 0.00052 -0.00072
Ta4 -0.02193 -0.00455 0.00289

O21 moved by -0.00300 0.01470 -0.00002
O1 -0.00226 0.00008 0.00003
O2 0.01307 0.00334 -0.01843
O3 0.00152 0.00078 0.00214
O4 0.00095 0.00390 0.00145
O5 0.00295 0.00327 -0.00045
O6 -0.00104 0.00408 0.00187
O7 -0.01134 0.05490 0.00034
O8 0.01817 0.00381 -0.01839
O9 0.00080 0.00232 -0.00420
O10 0.00125 0.00443 0.00124
O11 -0.00083 -0.00022 -0.00159
O12 0.00333 -0.00550 0.00804
O13 0.00133 -0.00093 -0.00176
O14 -0.02770 -0.00433 0.00027
O15 -0.01872 0.01556 -0.03317
O16 0.00057 0.00899 0.00138
O17 0.00163 0.00104 -0.00234
O18 -0.02130 0.01941 -0.04067
O19 -0.01089 0.05153 -0.00054
O20 0.00119 0.00007 -0.00168
O21 0.07263 -0.13910 0.09693
O22 -0.00056 0.00021 0.00079
O23 -0.02465 -0.00528 -0.00053
O24 0.00355 -0.00517 0.00935
O25 -0.00335 0.00309 0.00168
O26 0.00143 0.00021 0.00190
O27 0.00019 0.00024 0.00035
O28 0.00402 -0.00801 0.00744
O29 0.00364 -0.00084 -0.00214
O30 0.00270 0.00075 0.00388
O31 0.00182 0.00458 0.00195
O32 -0.00121 0.00264 0.00097
O33 -0.00141 0.00085 -0.00061
O34 0.00371 -0.00710 0.00473
O35 -0.00025 -0.00152 0.00103
O36 -0.00268 0.00085 -0.00280
K1 0.00104 -0.00114 -0.00051
K2 -0.00117 -0.00201 0.00029
K3 0.00056 -0.00083 -0.00021
K4 -0.00107 0.00295 -0.00215
K5 -0.00038 0.00116 -0.00007
K6 0.00058 0.00057 -0.00061
K7 -0.00153 0.00298 -0.00050
K8 -0.00054 0.00229 -0.00096
K9 -0.00190 0.00348 -0.00104
K10 0.00003 0.00344 -0.00083
K11 -0.00033 0.00001 0.00023
K12 0.00022 -0.00144 0.00200
Nb1 -0.00807 0.01873 -0.00143
Nb2 0.00021 -0.00177 -0.00132
Nb3 -0.01096 -0.00618 0.00172
Nb4 -0.00345 0.00238 -0.00291
Ru1 0.01153 -0.00757 0.02412
Ru2 -0.01258 -0.00240 0.00210
Ru3 -0.00286 -0.04238 -0.02282
Ru4 -0.00179 -0.00157 -0.00264
Ta1 0.00087 -0.00852 0.00147
Ta2 0.01895 0.00836 -0.01521
Ta3 -0.00027 -0.00289 -0.00069
Ta4 0.00064 0.01939 0.00348

O21 moved by 0.00300 -0.01470 0.00002
O1 0.00029 0.00052 -0.00233
O2 -0.02113 -0.00434 0.01907
O3 -0.00029 -0.00233 0.00106
O4 0.00180 0.00369 0.00383
O5 0.00385 -0.00224 -0.00237
O6 -0.00074 -0.00366 -0.00106
O7 0.01111 -0.05008 0.00331
O8 -0.01638 -0.00351 0.01501
O9 0.00149 -0.00300 0.00798
O10 0.00034 0.00114 0.00153
O11 -0.00469 -0.00206 0.00355
O12 0.00436 -0.00187 0.00438
O13 0.00213 -0.00053 0.00090
O14 0.02714 0.00633 -0.00318
O15 0.01818 -0.01414 0.03275
O16 -0.00075 0.00495 0.00191
O17 -0.00301 -0.00087 0.00263
O18 0.01926 -0.01509 0.03405
O19 0.01081 -0.04895 0.00182
O20 0.00137 -0.00029 -0.00237
O21 -0.07344 0.13802 -0.09811
O22 -0.00125 0.00380 0.00227
O23 0.02716 0.00559 -0.00419
O24 0.00474 -0.00142 0.00510
O25 -0.00072 0.00393 -0.00045
O26 0.00183 -0.00024 0.00090
O27 0.00016 0.00087 0.00078
O28 -0.00463 0.00972 -0.00325
O29 0.00252 -0.00068 -0.00192
O30 0.00311 -0.00694 0.00127
O31 0.00087 0.00902 0.00417
O32 -0.00060 -0.00286 -0.00076
O33 -0.00074 0.00006 -0.00166
O34 -0.00445 0.01071 -0.00501
O35 -0.00120 -0.00140 0.00096
O36 -0.00182 -0.00012 -0.00317
K1 -0.00108 0.00093 -0.00086
K2 -0.00056 0.00032 -0.00164
K3 -0.00162 0.00132 -0.00074
K4 0.00046 -0.00352 0.00134
K5 -0.00013 0.00034 -0.00167
K6 -0.00044 -0.00096 -0.00184
K7 0.00153 -0.00299 0.00219
K8 -0.00145 0.00074 -0.00197
K9 0.00179 -0.00325 0.00108
K10 -0.00001 -0.00498 0.00259
K11 -0.00011 -0.00083 -0.00168
K12 0.00076 0.00110 -0.00020
Nb1 0.00565 -0.02599 0.00460
Nb2 0.00061 -0.00391 -0.00174
Nb3 0.01149 -0.00190 -0.01683
Nb4 -0.00288 -0.00074 -0.00454
Ru1 -0.00808 0.00543 -0.02449
Ru2 0.00739 0.00088 -0.01151
Ru3 -0.00253 0.04194 0.01783
Ru4 -0.00158 -0.00532 -0.00254
Ta1 0.00071 -0.00249 0.00309
Ta2 -0.02620 -0.00906 0.01273
Ta3 -0.00056 0.00320 0.00174
Ta4 0.01017 -0.02200 0.00572

O21 moved by -0.00475 -0.00580 0.01300
O1 -0.00039 -0.00009 -0.00356
O2 -0.03816 -0.02028 0.04538
O3 -0.00069 -0.00149 -0.00055
O4 0.00233 0.00645 0.00637
O5 0.00457 -0.00100 -0.00361
O6 -0.00228 0.00025 -0.00437
O7 0.00830 -0.04182 -0.00756
O8 -0.03297 -0.01749 0.03809
O9 0.00207 -0.00676 0.01642
O10 -0.00015 0.00004 0.00130
O11 -0.00742 -0.00315 0.00607
O12 0.00108 -0.00168 0.00165
O13 0.00265 0.00271 0.00369
O14 0.02369 0.00584 -0.01376
O15 0.02870 -0.02250 0.05188
O16 -0.00148 0.00323 0.00166
O17 -0.00599 -0.00187 0.00496
O18 0.03093 -0.02453 0.05698
O19 0.00796 -0.04138 -0.00862
O20 0.00319 0.00108 -0.00256
O21 -0.05577 0.10536 -0.23864
O22 -0.00213 0.00550 0.00465
O23 0.02346 0.00533 -0.01470
O24 0.00196 -0.00127 0.00256
O25 -0.00142 0.00320 -0.00175
O26 0.00356 0.00101 0.00068
O27 0.00475 0.00125 0.01118
O28 0.00808 0.02982 0.02637
O29 -0.00030 0.00007 0.00118
O30 0.00145 -0.00284 -0.00214
O31 -0.00020 0.01153 0.00712
O32 0.00012 -0.00161 -0.00198
O33 -0.00131 0.00059 0.00016
O34 0.00904 0.03257 0.02638
O35 -0.00374 -0.00072 0.00387
O36 -0.00225 0.00028 -0.00108
K1 -0.00099 0.00090 -0.00028
K2 -0.00065 0.00077 -0.00187
K3 -0.00154 0.00128 -0.00021
K4 0.00006 -0.00217 0.00475
K5 -0.00007 0.00046 -0.00351
K6 -0.00129 -0.00091 -0.00237
K7 -0.00008 -0.00133 0.00608
K8 -0.00220 0.00076 -0.00246
K9 0.00088 -0.00213 0.00445
K10 -0.00073 -0.00398 0.00592
K11 -0.00006 -0.00074 -0.00371
K12 0.00063 0.00173 -0.00058
Nb1 -0.00745 -0.00911 0.02673
Nb2 -0.00094 -0.02131 -0.01297
Nb3 0.02686 0.00304 -0.02840
Nb4 -0.00403 -0.01942 -0.01649
Ru1 -0.01519 0.01195 -0.03762
Ru2 0.02040 0.00478 -0.02015
Ru3 -0.00190 0.03303 0.02169
Ru4 0.00172 -0.00784 -0.00979
Ta1 0.00009 -0.00292 0.00493
Ta2 -0.02111 -0.00778 0.01889
Ta3 -0.00099 0.00254 0.00371
Ta4 -0.00267 -0.00724 0.02955

O21 moved by 0.00475 0.00580 -0.01300
O1 -0.00158 0.00069 0.00126
O2 0.02944 0.01874 -0.04372
O3 0.00193 -0.00006 0.00375
O4 0.00043 0.00126 -0.00100
O5 0.00213 0.00202 0.00084
O6 0.00064 0.00005 0.00541
O7 -0.00879 0.04748 0.01072
O8 0.03547 0.01826 -0.04240
O9 0.00022 0.00608 -0.01264
O10 0.00174 0.00563 0.00155
O11 0.00190 0.00088 -0.00413
O12 0.00653 -0.00561 0.01061
O13 0.00080 -0.00428 -0.00462
O14 -0.02446 -0.00385 0.01062
O15 -0.02938 0.02405 -0.05280
O16 0.00129 0.01061 0.00154
O17 0.00466 0.00203 -0.00465
O18 -0.03279 0.02869 -0.06299
O19 -0.00776 0.04313 0.01037
O20 -0.00061 -0.00131 -0.00153
O21 0.05473 -0.10622 0.23718
O22 0.00033 -0.00156 -0.00160
O23 -0.02069 -0.00501 0.01019
O24 0.00643 -0.00540 0.01207
O25 -0.00264 0.00383 0.00297
O26 -0.00030 -0.00105 0.00217
O27 -0.00441 -0.00014 -0.01005
O28 -0.00875 -0.02859 -0.02226
O29 0.00648 -0.00159 -0.00526
O30 0.00422 -0.00322 0.00705
O31 0.00288 0.00215 -0.00098
O32 -0.00185 0.00140 0.00214
O33 -0.00084 0.00032 -0.00238
O34 -0.00971 -0.02849 -0.02659
O35 0.00228 -0.00221 -0.00185
O36 -0.00225 0.00045 -0.00494
K1 0.00093 -0.00112 -0.00112
K2 -0.00108 -0.00250 0.00048
K3 0.00050 -0.00077 -0.00071
K4 -0.00063 0.00162 -0.00556
K5 -0.00044 0.00106 0.00178
K6 0.00142 0.00049 -0.00006
K7 0.00004 0.00132 -0.00441
K8 0.00021 0.00229 -0.00048
K9 -0.00094 0.00234 -0.00439
K10 0.00069 0.00241 -0.00414
K11 -0.00039 -0.00011 0.00225
K12 0.00034 -0.00203 0.00240
Nb1 0.00181 0.00441 -0.02714
Nb2 0.00167 0.01571 0.00969
Nb3 -0.02593 -0.01110 0.01329
Nb4 -0.00222 0.02099 0.00926
Ru1 0.01860 -0.01408 0.03722
Ru2 -0.02597 -0.00630 0.01070
Ru3 -0.00349 -0.03347 -0.02668
Ru4 -0.00508 0.00096 0.00462
Ta1 0.00141 -0.00804 -0.00023
Ta2 0.01383 0.00709 -0.02139
Ta3 0.00025 -0.00230 -0.00282
Ta4 0.01678 0.00195 -0.01663

O22 moved by 0.01500 0.00000 0.00000
O1 -0.00138 -0.00027 -0.00031
O2 -0.00504 -0.00070 0.00072
O3 0.00109 -0.00118 0.00258
O4 0.00315 0.00763 0.00363
O5 0.00239 0.00044 -0.00102
O6 -0.00075 0.00069 -0.00042
O7 -0.00017 0.00271 0.00080
O8 0.01045 -0.01199 -0.01410
O9 0.00091 -0.00976 0.00408
O10 -0.00586 0.00172 0.00126
O11 -0.00058 -0.00143 0.00046
O12 0.00433 -0.00410 0.00722
O13 0.00378 -0.00023 -0.00084
O14 -0.00052 0.00065 -0.00149
O15 0.00220 0.00022 0.00099
O16 -0.00040 0.00632 0.00244
O17 0.00882 0.01553 0.00027
O18 -0.00084 0.00267 -0.00405
O19 0.00109 -0.00105 -0.00065
O20 0.00331 0.00011 -0.00222
O21 -0.00044 -0.00019 -0.00181
O22 -0.10173 0.00005 0.00069
O23 0.00319 0.00054 -0.00248
O24 0.00404 0.00114 0.01621
O25 -0.00139 0.00527 0.00258
O26 0.00318 -0.00019 0.00133
O27 0.00268 0.00014 0.00166
O28 0.00198 0.00107 0.00151
O29 0.01234 -0.01235 -0.01409
O30 0.00258 -0.00253 0.00098
O31 -0.00547 0.00584 0.00305
O32 -0.00104 -0.00039 0.00002
O33 -0.00180 -0.00852 0.00067
O34 0.00059 0.00014 -0.00146
O35 0.00898 0.01489 0.00124
O36 -0.00228 0.00497 0.00623
K1 -0.00039 -0.00057 -0.00111
K2 -0.00081 -0.00056 -0.00058
K3 -0.00070 0.00031 -0.00048
K4 -0.00038 -0.00010 -0.00047
K5 0.00496 0.00023 0.00029
K6 -0.00035 -0.00068 -0.00168
K7 0.00221 0.00072 -0.00031
K8 0.00571 0.00089 0.00009
K9 0.00045 0.00007 0.00021
K10 0.00024 -0.00088 0.00123
K11 -0.00011 -0.00005 -0.00064
K12 0.00288 0.00060 -0.00064
Nb1 -0.00988 -0.00385 0.00619
Nb2 -0.00899 -0.00651 0.00058
Nb3 -0.00112 -0.00133 -0.01088
Nb4 -0.01198 0.00036 0.00049
Ru1 -0.00574 -0.00321 0.00145
Ru2 0.03756 0.00136 -0.00255
Ru3 -0.00172 0.00064 -0.00044
Ru4 0.03871 -0.00256 -0.00111
Ta1 -0.00134 -0.00517 -0.00233
Ta2 -0.00551 -0.00007 -0.00593
Ta3 -0.00113 0.00287 -0.00260
Ta4 0.00605 -0.00037 0.00556

O22 moved by -0.01500 0.00000 0.00000
O1 -0.00061 0.00084 -0.00198
O2 -0.00299 -0.00042 0.00000
O3 0.00016 -0.00037 0.00064
O4 -0.00037 -0.00001 0.00169
O5 0.00430 0.00057 -0.00175
O6 -0.00089 -0.00043 0.00146
O7 -0.00035 0.00313 0.00264
O8 -0.00861 0.01252 0.01069
O9 0.00144 0.00904 -0.00027
O10 0.00742 0.00442 0.00177
O11 -0.00499 -0.00083 0.00152
O12 0.00335 -0.00327 0.00521
O13 -0.00037 -0.00125 -0.00007
O14 0.00002 0.00122 -0.00136
O15 -0.00280 0.00120 -0.00153
O16 0.00022 0.00757 0.00081
O17 -0.01022 -0.01524 0.00006
O18 -0.00114 0.00169 -0.00239
O19 -0.00087 0.00267 0.00211
O20 -0.00076 -0.00034 -0.00186
O21 -0.00028 -0.00085 0.00079
O22 0.09981 0.00388 0.00232
O23 -0.00073 -0.00008 -0.00230
O24 0.00418 -0.00774 -0.00181
O25 -0.00266 0.00180 -0.00133
O26 0.00011 0.00012 0.00147
O27 -0.00234 0.00095 -0.00055
O28 -0.00258 0.00042 0.00251
O29 -0.00630 0.01070 0.01000
O30 0.00309 -0.00351 0.00393
O31 0.00813 0.00728 0.00288
O32 -0.00068 0.00018 0.00014
O33 -0.00042 0.00948 -0.00297
O34 -0.00132 0.00366 0.00134
O35 -0.01030 -0.01794 0.00068
O36 -0.00215 -0.00421 -0.01218
K1 0.00033 0.00034 -0.00026
K2 -0.00091 -0.00116 -0.00078
K3 -0.00034 0.00020 -0.00046
K4 0.00001 -0.00016 -0.00037
K5 -0.00618 0.00138 -0.00226
K6 0.00048 0.00028 -0.00078
K7 -0.00242 -0.00055 0.00223
K8 -0.00694 0.00204 -0.00275
K9 -0.00032 -0.00003 -0.00038
K10 -0.00048 -0.00098 0.00056
K11 -0.00033 -0.00077 -0.00081
K12 -0.00194 -0.00091 0.00242
Nb1 0.00837 -0.00356 -0.00075
Nb2 0.00957 0.00108 -0.00369
Nb3 0.00170 -0.00672 -0.00430
Nb4 0.00588 0.00117 -0.00781
Ru1 0.00922 0.00100 -0.00186
Ru2 -0.04277 -0.00327 -0.00704
Ru3 -0.00367 -0.00107 -0.00456
Ru4 -0.04198 -0.00389 -0.00386
Ta1 0.00281 -0.00582 0.00692
Ta2 -0.00170 -0.00068 0.00345
Ta3 0.00042 -0.00260 0.00361
Ta4 0.00369 -0.00218 0.00121

O22 moved by -0.00300 0.01470 -0.00002
O1 -0.00123 0.00183 -0.00079
O2 -0.00693 0.00216 0.00098
O3 0.00285 -0.00065 0.00682
O4 0.00518 0.01538 0.00486
O5 0.00019 0.00278 -0.00060
O6 -0.00074 0.00183 -0.00182
O7 -0.00069 0.00306 0.00154
O8 -0.02757 0.00411 0.01725
O9 -0.01907 0.03491 -0.02648
O10 0.00025 0.06401 0.02870
O11 0.00529 0.00293 -0.00369
O12 0.00627 -0.00341 0.01135
O13 0.00089 -0.01287 -0.00539
O14 -0.00249 0.00048 0.00116
O15 -0.00002 0.00023 -0.00005
O16 -0.00008 0.00751 0.00162
O17 0.02998 0.01572 -0.00857
O18 -0.00209 0.00450 -0.00727
O19 -0.00190 0.00706 0.00513
O20 0.00112 -0.00130 -0.00036
O21 0.00018 -0.00228 0.00317
O22 0.01732 -0.29554 -0.08656
O23 0.00073 -0.00088 -0.00055
O24 0.01571 -0.01005 0.02960
O25 0.00003 0.01084 0.00916
O26 0.00526 0.00378 -0.00140
O27 -0.00032 0.00066 -0.00066
O28 0.00005 -0.00978 -0.00275
O29 -0.02770 0.00215 0.01779
O30 0.00334 -0.00491 0.00602
O31 0.00201 0.07221 0.03178
O32 -0.00317 -0.00075 0.00288
O33 -0.02036 0.03531 -0.02865
O34 -0.00283 0.00742 0.00401
O35 0.03235 0.01534 -0.00890
O36 0.01002 -0.00614 0.02138
K1 -0.00202 -0.00136 -0.00217
K2 0.00038 -0.00562 0.00095
K3 -0.00069 0.00078 -0.00037
K4 -0.00037 0.00029 -0.00063
K5 -0.00246 0.00597 0.00040
K6 -0.00213 -0.00184 -0.00258
K7 0.00006 0.00528 0.00142
K8 -0.00249 0.00656 -0.00003
K9 0.00065 -0.00048 -0.00344
K10 0.00048 -0.00141 -0.00233
K11 0.00146 -0.00508 0.00106
K12 0.00122 0.00540 0.00060
Nb1 0.01689 0.00414 -0.00784
Nb2 -0.02266 -0.01048 0.01146
Nb3 0.00874 -0.04484 0.00358
Nb4 0.01694 0.01170 -0.01293
Ru1 -0.01697 -0.00493 0.01170
Ru2 -0.01004 0.06342 0.01052
Ru3 -0.00048 -0.00364 -0.00616
Ru4 -0.00912 0.04523 0.00416
Ta1 -0.00794 0.00101 -0.01895
Ta2 -0.01152 0.00526 -0.02132
Ta3 0.01191 -0.03772 0.01105
Ta4 0.00831 -0.00532 0.00119

O22 moved by 0.00300 -0.01470 0.00002
O1 -0.00078 -0.00102 -0.00149
O2 -0.00093 -0.00333 -0.00036
O3 -0.00153 -0.00092 -0.00346
O4 -0.00241 -0.00777 0.00047
O5 0.00637 -0.00174 -0.00209
O6 -0.00089 -0.00154 0.00287
O7 0.00017 0.00278 0.00190
O8 0.02900 -0.00401 -0.02057
O9 0.02107 -0.03519 0.02983
O10 0.00132 -0.05695 -0.02526
O11 -0.01092 -0.00530 0.00568
O12 0.00132 -0.00392 0.00089
O13 0.00253 0.01134 0.00452
O14 0.00201 0.00139 -0.00407
O15 -0.00057 0.00110 -0.00048
O16 -0.00007 0.00610 0.00158
O17 -0.03098 -0.01573 0.00868
O18 0.00008 -0.00016 0.00080
O19 0.00211 -0.00542 -0.00366
O20 0.00151 0.00110 -0.00368
O21 -0.00089 0.00122 -0.00422
O22 -0.01921 0.29951 0.08963
O23 0.00164 0.00131 -0.00425
O24 -0.00749 0.00296 -0.01554
O25 -0.00409 -0.00378 -0.00793
O26 -0.00192 -0.00374 0.00419
O27 0.00066 0.00050 0.00179
O28 -0.00068 0.01133 0.00675
O29 0.03418 -0.00334 -0.02197
O30 0.00231 -0.00111 -0.00108
O31 0.00066 -0.06018 -0.02632
O32 0.00143 0.00054 -0.00267
O33 0.01851 -0.03484 0.02688
O34 0.00212 -0.00365 -0.00415
O35 -0.03417 -0.01808 0.01108
O36 -0.01447 0.00740 -0.02701
K1 0.00193 0.00116 0.00079
K2 -0.00206 0.00392 -0.00235
K3 -0.00034 -0.00026 -0.00057
K4 -0.00002 -0.00056 -0.00018
K5 0.00161 -0.00441 -0.00223
K6 0.00229 0.00141 0.00013
K7 -0.00042 -0.00524 0.00078
K8 0.00084 -0.00357 -0.00279
K9 -0.00052 0.00049 0.00330
K10 -0.00072 -0.00043 0.00410
K11 -0.00195 0.00424 -0.00250
K12 -0.00013 -0.00557 0.00090
Nb1 -0.01824 -0.01135 0.01325
Nb2 0.02337 0.00481 -0.01465
Nb3 -0.00810 0.03745 -0.01822
Nb4 -0.02327 -0.01029 0.00559
Ru1 0.02050 0.00295 -0.01208
Ru2 0.00509 -0.05207 -0.01396
Ru3 -0.00482 0.00313 0.00106
Ru4 0.00556 -0.06491 -0.01536
Ta1 0.00931 -0.01187 0.02333
Ta2 0.00447 -0.00611 0.01915
Ta3 -0.01272 0.03746 -0.01052
Ta4 0.00132 0.00279 0.00574

O22 moved by -0.00475 -0.00580 0.01300
O1 0.00008 -0.00005 -0.00037
O2 -0.00437 -0.00145 0.00136
O3 0.00162 -0.00155 0.00348
O4 0.00018 0.00008 0.00137
O5 0.00268 -0.00048 -0.00032
O6 -0.00096 -0.00095 0.00160
O7 -0.00100 0.00255 0.00412
O8 -0.00785 0.01135 0.00480
O9 0.00667 -0.01361 0.00220
O10 0.00323 0.00349 -0.00484
O11 -0.00264 -0.00126 0.00107
O12 0.00497 -0.00453 0.00831
O13 0.00058 -0.00109 -0.00069
O14 -0.00121 0.00096 0.00051
O15 -0.00196 0.00152 -0.00243
O16 0.00091 0.00680 0.00243
O17 -0.00913 -0.01088 -0.00300
O18 -0.00133 0.00123 -0.00232
O19 -0.00068 0.00264 0.00213
O20 0.00115 0.00015 -0.00147
O21 -0.00055 -0.00060 0.00138
O22 0.03102 0.04195 -0.08614
O23 0.00129 0.00049 -0.00199
O24 0.01017 0.00521 0.01822
O25 -0.00126 0.00656 0.00400
O26 0.00207 -0.00038 0.00119
O27 -0.00141 0.00129 -0.00148
O28 -0.00161 0.00063 0.00177
O29 -0.00551 0.00954 0.00444
O30 0.00295 -0.00331 0.00457
O31 0.00384 0.00633 -0.00383
O32 -0.00212 -0.00011 0.00194
O33 0.00418 -0.01287 -0.00104
O34 -0.00119 0.00357 0.00141
O35 -0.00941 -0.01323 -0.00250
O36 0.00354 0.00893 0.00793
K1 -0.00014 -0.00025 -0.00039
K2 -0.00083 -0.00031 -0.00016
K3 -0.00052 0.00045 -0.00105
K4 -0.00016 0.00007 -0.00098
K5 -0.00062 -0.00002 0.00090
K6 0.00000 -0.00032 -0.00096
K7 -0.00234 -0.00267 0.00708
K8 -0.00160 0.00080 0.00025
K9 0.00013 -0.00036 -0.00084
K10 -0.00004 -0.00138 0.00013
K11 -0.00024 0.00013 -0.00015
K12 -0.00176 -0.00287 0.00679
Nb1 0.00545 -0.00503 0.00108
Nb2 0.00639 0.00080 -0.00117
Nb3 -0.00338 0.00042 -0.01190
Nb4 0.00286 -0.00009 -0.00611
Ru1 0.00630 0.00098 0.00027
Ru2 -0.01457 -0.01798 0.03133
Ru3 -0.00142 -0.00002 -0.00696
Ru4 -0.01367 -0.01878 0.03452
Ta1 -0.00203 -0.00559 -0.00527
Ta2 -0.00714 -0.00033 -0.00897
Ta3 -0.00373 0.00449 -0.00387
Ta4 0.00617 -0.00106 -0.00141

O22 moved by 0.00475 0.00580 -0.01300
O1 -0.00204 0.00064 -0.00194
O2 -0.00369 0.00034 -0.00064
O3 -0.00038 0.00000 -0.00026
O4 0.00260 0.00754 0.00394
O5 0.00403 0.00147 -0.00245
O6 -0.00070 0.00121 -0.00058
O7 0.00048 0.00328 -0.00068
O8 0.00965 -0.01087 -0.00833
O9 -0.00439 0.01294 0.00170
O10 -0.00166 0.00263 0.00787
O11 -0.00292 -0.00102 0.00090
O12 0.00272 -0.00283 0.00413
O13 0.00288 -0.00040 -0.00019
O14 0.00073 0.00093 -0.00336
O15 0.00136 -0.00013 0.00187
O16 -0.00110 0.00708 0.00083
O17 0.00775 0.01108 0.00334
O18 -0.00063 0.00314 -0.00410
O19 0.00091 -0.00104 -0.00068
O20 0.00142 -0.00037 -0.00259
O21 -0.00019 -0.00042 -0.00240
O22 -0.03287 -0.03802 0.08929
O23 0.00115 -0.00005 -0.00280
O24 -0.00187 -0.01171 -0.00385
O25 -0.00280 0.00051 -0.00275
O26 0.00121 0.00034 0.00160
O27 0.00175 -0.00019 0.00260
O28 0.00096 0.00087 0.00223
O29 0.01161 -0.01113 -0.00844
O30 0.00274 -0.00274 0.00035
O31 -0.00116 0.00678 0.00977
O32 0.00038 -0.00012 -0.00178
O33 -0.00632 0.01377 -0.00133
O34 0.00046 0.00024 -0.00152
O35 0.00801 0.01028 0.00440
O36 -0.00805 -0.00828 -0.01386
K1 0.00009 0.00003 -0.00098
K2 -0.00091 -0.00140 -0.00120
K3 -0.00053 0.00006 0.00010
K4 -0.00020 -0.00034 0.00015
K5 0.00019 0.00151 -0.00260
K6 0.00013 -0.00009 -0.00151
K7 0.00182 0.00251 -0.00443
K8 -0.00047 0.00225 -0.00319
K9 0.00001 0.00040 0.00068
K10 -0.00021 -0.00048 0.00165
K11 -0.00020 -0.00096 -0.00131
K12 0.00302 0.00290 -0.00578
Nb1 -0.00689 -0.00237 0.00441
Nb2 -0.00571 -0.00628 -0.00193
Nb3 0.00398 -0.00844 -0.00332
Nb4 -0.00905 0.00161 -0.00126
Ru1 -0.00285 -0.00315 -0.00070
Ru2 0.00936 0.01606 -0.04093
Ru3 -0.00396 -0.00036 0.00198
Ru4 0.01035 0.01234 -0.03957
Ta1 0.00354 -0.00536 0.00982
Ta2 -0.00010 -0.00045 0.00654
Ta3 0.00298 -0.00421 0.00493
Ta4 0.00356 -0.00154 0.00816

O23 moved by 0.01500 0.00000 0.00000
O1 0.01426 0.04924 0.01112
O2 -0.00626 -0.00130 0.00180
O3 0.00072 -0.00129 0.00249
O4 0.00042 0.00219 0.00087
O5 0.01473 0.00739 -0.00359
O6 -0.00081 -0.00052 0.00134
O7 0.00229 0.00820 0.00507
O8 0.07033 0.01239 -0.02976
O9 0.00177 0.00010 0.00053
O10 0.00286 0.00618 0.00422
O11 0.00487 0.00221 -0.00716
O12 -0.00608 0.01227 -0.03077
O13 0.00160 -0.00378 -0.00293
O14 0.07843 0.01530 -0.03323
O15 -0.01184 0.01629 -0.03484
O16 -0.00113 0.00548 -0.00075
O17 0.00050 -0.00020 0.00048
O18 -0.00111 0.00402 -0.00716
O19 0.01269 0.04925 0.01349
O20 0.00862 -0.00146 -0.00707
O21 0.05036 -0.01683 0.03656
O22 0.00107 0.00188 0.00226
O23 -0.32496 -0.04526 0.10153
O24 0.05627 -0.02164 0.04936
O25 0.01236 -0.03742 -0.02833
O26 -0.00901 -0.00197 0.00640
O27 -0.00194 0.00079 -0.00353
O28 0.01326 -0.03880 -0.02561
O29 0.00287 -0.00095 -0.00147
O30 0.00493 -0.00336 0.00574
O31 0.00103 0.00416 0.00031
O32 -0.01209 -0.00272 0.00486
O33 0.00110 0.00064 0.00221
O34 0.00269 0.00115 0.00018
O35 0.00636 -0.00247 -0.00368
O36 -0.00460 0.00058 -0.00743
K1 0.00612 0.00123 -0.00304
K2 -0.00208 -0.00239 0.00063
K3 -0.00202 -0.00204 0.00131
K4 0.00699 -0.00039 -0.00209
K5 -0.00126 0.00078 0.00190
K6 -0.00093 -0.00003 0.00228
K7 -0.00553 -0.00002 -0.00025
K8 0.00493 0.00210 -0.00409
K9 0.00679 0.00138 -0.00076
K10 -0.00546 -0.00045 -0.00013
K11 0.00037 -0.00041 -0.00085
K12 0.00115 -0.00011 0.00069
Nb1 0.04179 -0.00340 -0.00545
Nb2 0.00452 0.02045 0.00969
Nb3 0.00905 -0.01094 0.01442
Nb4 -0.00755 0.00240 -0.00072
Ru1 0.00953 -0.00640 0.01766
Ru2 -0.03633 0.00512 -0.02116
Ru3 -0.00302 -0.02203 -0.01578
Ru4 -0.00524 -0.00315 0.00008
Ta1 0.00704 0.01954 0.01466
Ta2 0.02035 0.00135 -0.00688
Ta3 -0.00371 -0.02525 -0.01387
Ta4 -0.03206 0.00290 -0.01178

O23 moved by -0.01500 0.00000 0.00000
O1 -0.01604 -0.04916 -0.01365
O2 -0.00195 0.00015 -0.00105
O3 0.00056 -0.00024 0.00071
O4 0.00234 0.00542 0.00448
O5 -0.00803 -0.00637 0.00082
O6 -0.00088 0.00078 -0.00030
O7 -0.00285 -0.00244 -0.00166
O8 -0.06761 -0.01183 0.02591
O9 0.00046 -0.00073 0.00314
O10 -0.00124 -0.00050 -0.00139
O11 -0.01037 -0.00449 0.00911
O12 0.01422 -0.01959 0.04309
O13 0.00185 0.00226 0.00206
O14 -0.08019 -0.01363 0.03083
O15 0.01083 -0.01497 0.03442
O16 0.00095 0.00844 0.00397
O17 -0.00159 0.00041 -0.00029
O18 -0.00083 0.00029 0.00081
O19 -0.01269 -0.04713 -0.01177
O20 -0.00605 0.00125 0.00302
O21 -0.05031 0.01543 -0.03679
O22 -0.00285 0.00202 0.00073
O23 0.32839 0.04581 -0.10666
O24 -0.04883 0.01544 -0.03581
O25 -0.01623 0.04500 0.02981
O26 0.01230 0.00192 -0.00356
O27 0.00226 0.00034 0.00468
O28 -0.01412 0.03977 0.02940
O29 0.00330 -0.00056 -0.00260
O30 0.00072 -0.00269 -0.00082
O31 0.00165 0.00946 0.00579
O32 0.01032 0.00251 -0.00471
O33 -0.00322 0.00028 -0.00445
O34 -0.00345 0.00272 -0.00026
O35 -0.00780 -0.00047 0.00567
O36 0.00011 0.00015 0.00140
K1 -0.00629 -0.00120 0.00158
K2 0.00037 0.00066 -0.00200
K3 0.00096 0.00257 -0.00226
K4 -0.00726 -0.00015 0.00135
K5 0.00076 0.00073 -0.00361
K6 0.00104 -0.00038 -0.00475
K7 0.00528 0.00024 0.00216
K8 -0.00703 0.00083 0.00092
K9 -0.00656 -0.00122 0.00086
K10 0.00521 -0.00145 0.00190
K11 -0.00082 -0.00043 -0.00062
K12 -0.00017 -0.00020 0.00113
Nb1 -0.03196 -0.00113 0.00487
Nb2 -0.00371 -0.02589 -0.01291
Nb3 -0.00834 0.00281 -0.02935
Nb4 0.00136 -0.00095 -0.00665
Ru1 -0.00625 0.00434 -0.01822
Ru2 0.03089 -0.00683 0.01221
Ru3 -0.00226 0.02159 0.01075
Ru4 0.00182 -0.00367 -0.00519
Ta1 -0.00559 -0.03064 -0.01000
Ta2 -0.03944 -0.00495 0.01072
Ta3 0.00284 0.02554 0.01485
Ta4 0.04201 -0.00526 0.01819

O23 moved by -0.00300 0.01470 -0.00002
O1 0.01574 0.01844 0.00021
O2 -0.00450 -0.00066 -0.00091
O3 -0.00061 0.00249 0.00003
O4 0.00135 0.00664 0.00301
O5 0.00864 0.00418 -0.00298
O6 -0.00217 0.00314 -0.00124
O7 -0.00078 0.00611 0.00234
O8 -0.00045 0.00062 -0.00165
O9 0.00037 0.00038 0.00010
O10 0.00048 0.00498 0.00162
O11 -0.00046 0.00001 -0.00136
O12 0.00765 -0.00263 -0.00697
O13 0.00148 -0.00097 -0.00026
O14 -0.00205 0.00380 -0.00152
O15 0.00371 0.00186 -0.01235
O16 -0.00023 0.00998 0.00198
O17 -0.00096 -0.00040 -0.00076
O18 -0.00181 0.00294 -0.00511
O19 0.01638 0.01922 0.00215
O20 -0.00132 0.00067 -0.00014
O21 -0.01244 -0.00308 -0.00535
O22 -0.00100 0.00099 0.00134
O23 0.02181 -0.09333 -0.00201
O24 -0.00703 -0.00596 0.00256
O25 -0.01707 0.01402 0.01615
O26 0.00160 0.00307 0.00206
O27 0.00079 0.00046 0.00262
O28 -0.01573 0.01226 0.01798
O29 0.00269 -0.00076 -0.00084
O30 0.00339 -0.00276 0.00348
O31 0.00111 0.00648 0.00304
O32 -0.00082 0.00262 0.00061
O33 -0.00026 0.00072 0.00029
O34 -0.00047 0.00091 -0.00036
O35 -0.00352 -0.00077 0.00289
O36 -0.00148 0.00021 -0.00083
K1 -0.00111 0.00369 -0.00116
K2 -0.00123 -0.00132 -0.00017
K3 -0.00098 -0.00041 0.00014
K4 -0.00067 0.00219 -0.00044
K5 -0.00023 0.00125 -0.00134
K6 0.00004 0.00030 -0.00166
K7 0.00018 0.00024 0.00078
K8 -0.00146 0.00400 -0.00158
K9 -0.00043 0.00268 0.00011
K10 0.00032 -0.00057 0.00085
K11 -0.00015 -0.00065 -0.00070
K12 0.00057 -0.00036 0.00089
Nb1 -0.00460 0.02252 0.00137
Nb2 0.00244 -0.01574 -0.00673
Nb3 0.00134 -0.00721 -0.00044
Nb4 -0.00236 0.00237 -0.00673
Ru1 0.00262 -0.00357 0.00526
Ru2 0.00034 -0.00016 -0.00047
Ru3 -0.00439 -0.01264 -0.00525
Ru4 -0.00098 -0.00173 -0.00534
Ta1 0.00215 -0.01774 -0.00317
Ta2 -0.00884 0.02387 -0.00023
Ta3 -0.00318 -0.01384 -0.00257
Ta4 0.00859 -0.00309 0.00877

O23 moved by 0.00300 -0.01470 0.00002
O1 -0.01807 -0.01806 -0.00251
O2 -0.00348 -0.00045 0.00160
O3 0.00183 -0.00404 0.00318
O4 0.00143 0.00093 0.00227
O5 -0.00192 -0.00317 0.00020
O6 0.00054 -0.00287 0.00227
O7 0.00029 -0.00017 0.00113
O8 0.00172 -0.00030 -0.00157
O9 0.00191 -0.00107 0.00370
O10 0.00108 0.00055 0.00114
O11 -0.00507 -0.00230 0.00332
O12 -0.00002 -0.00464 0.01935
O13 0.00197 -0.00050 -0.00062
O14 0.00209 -0.00181 -0.00160
O15 -0.00424 -0.00058 0.01185
O16 0.00004 0.00397 0.00133
O17 -0.00047 0.00054 0.00107
O18 -0.00017 0.00144 -0.00138
O19 -0.01583 -0.01738 -0.00068
O20 0.00384 -0.00088 -0.00390
O21 0.01170 0.00215 0.00428
O22 -0.00082 0.00304 0.00173
O23 -0.01945 0.09379 -0.00276
O24 0.01534 -0.00074 0.01194
O25 0.01272 -0.00691 -0.01463
O26 0.00166 -0.00309 0.00072
O27 -0.00046 0.00065 -0.00152
O28 0.01538 -0.01081 -0.01424
O29 0.00348 -0.00075 -0.00322
O30 0.00229 -0.00328 0.00145
O31 0.00157 0.00711 0.00308
O32 -0.00091 -0.00285 -0.00042
O33 -0.00190 0.00020 -0.00256
O34 -0.00023 0.00281 0.00018
O35 0.00212 -0.00217 -0.00093
O36 -0.00300 0.00052 -0.00513
K1 0.00081 -0.00324 -0.00044
K2 -0.00050 -0.00037 -0.00119
K3 -0.00006 0.00090 -0.00109
K4 0.00053 -0.00310 -0.00017
K5 -0.00028 0.00023 -0.00040
K6 0.00010 -0.00069 -0.00078
K7 -0.00043 -0.00008 0.00111
K8 -0.00055 -0.00098 -0.00140
K9 0.00059 -0.00262 -0.00022
K10 -0.00057 -0.00126 0.00094
K11 -0.00029 -0.00017 -0.00075
K12 0.00040 0.00003 0.00092
Nb1 0.00192 -0.03022 0.00461
Nb2 -0.00176 0.01031 0.00367
Nb3 -0.00073 -0.00088 -0.01469
Nb4 -0.00386 -0.00087 -0.00059
Ru1 0.00083 0.00147 -0.00566
Ru2 -0.00541 -0.00129 -0.00903
Ru3 -0.00104 0.01208 0.00017
Ru4 -0.00242 -0.00518 0.00017
Ta1 -0.00060 0.00666 0.00768
Ta2 0.00291 -0.02435 -0.00279
Ta3 0.00248 0.01425 0.00364
Ta4 0.00096 0.00046 -0.00184

O23 moved by -0.00475 -0.00580 0.01300
O1 -0.01508 -0.03797 -0.01570
O2 -0.00161 -0.00109 0.00198
O3 0.00010 -0.00086 -0.00055
O4 0.00196 0.00320 0.00444
O5 -0.00467 -0.00502 -0.00033
O6 -0.00138 0.00024 -0.00172
O7 -0.00136 -0.00364 -0.00128
O8 -0.04914 -0.00924 0.01980
O9 0.00280 -0.00285 0.00792
O10 0.00002 -0.00154 -0.00117
O11 -0.01488 -0.00645 0.01350
O12 0.00260 -0.02805 0.06260
O13 0.00179 0.00323 0.00366
O14 -0.05691 -0.01139 0.02575
O15 -0.00071 -0.02267 0.05138
O16 0.00060 0.00628 0.00435
O17 -0.00120 -0.00036 0.00153
O18 0.00147 -0.00158 0.00516
O19 -0.01166 -0.03571 -0.01332
O20 -0.00500 0.00100 0.00253
O21 -0.01193 0.00928 -0.02312
O22 -0.00171 0.00403 0.00240
O23 0.21243 0.07362 -0.16735
O24 -0.01018 0.00837 -0.01946
O25 -0.01565 0.03825 0.01951
O26 0.01001 0.00079 -0.00336
O27 0.00161 0.00058 0.00480
O28 -0.01324 0.03271 0.01896
O29 0.00353 0.00032 -0.00042
O30 0.00176 -0.00240 0.00030
O31 0.00155 0.01098 0.00773
O32 0.00807 0.00142 -0.00434
O33 -0.00222 0.00058 -0.00361
O34 -0.00187 0.00455 0.00173
O35 -0.00654 -0.00071 0.00498
O36 -0.00039 0.00024 0.00182
K1 -0.00333 -0.00297 0.00387
K2 0.00047 0.00093 -0.00164
K3 0.00115 0.00271 -0.00206
K4 -0.00431 -0.00140 0.00356
K5 0.00099 0.00033 -0.00358
K6 0.00133 -0.00066 -0.00475
K7 0.00328 -0.00006 0.00282
K8 -0.00433 0.00027 0.00319
K9 -0.00392 -0.00196 0.00286
K10 0.00322 -0.00174 0.00255
K11 -0.00095 -0.00027 -0.00136
K12 -0.00035 -0.00009 0.00033
Nb1 -0.01751 -0.01356 0.03276
Nb2 -0.00157 -0.01907 -0.00888
Nb3 -0.00851 0.00828 -0.04323
Nb4 0.00009 -0.00395 -0.01002
Ru1 -0.00624 0.00898 -0.02840
Ru2 0.01660 -0.00219 -0.00020
Ru3 -0.00319 0.01824 0.01026
Ru4 0.00061 -0.00672 -0.00800
Ta1 -0.00314 -0.02420 -0.00700
Ta2 -0.01961 -0.01206 0.02768
Ta3 0.00129 0.02212 0.01480
Ta4 0.02496 0.00095 0.00335

O23 moved by 0.00475 0.00580 -0.01300
O1 0.01318 0.03836 0.01314
O2 -0.00633 -0.00001 -0.00133
O3 0.00115 -0.00067 0.00374
O4 0.00079 0.00448 0.00092
O5 0.01137 0.00603 -0.00244
O6 -0.00028 0.00003 0.00278
O7 0.00082 0.00948 0.00470
O8 0.05133 0.00977 -0.02353
O9 -0.00047 0.00214 -0.00407
O10 0.00158 0.00717 0.00400
O11 0.00937 0.00417 -0.01155
O12 0.00500 0.02019 -0.04902
O13 0.00165 -0.00479 -0.00458
O14 0.05589 0.01308 -0.02822
O15 0.00013 0.02458 -0.05310
O16 -0.00076 0.00756 -0.00113
O17 -0.00025 0.00050 -0.00118
O18 -0.00350 0.00597 -0.01168
O19 0.01178 0.03750 0.01503
O20 0.00758 -0.00122 -0.00660
O21 0.01076 -0.01030 0.02206
O22 -0.00008 -0.00007 0.00065
O23 -0.20971 -0.07326 0.16265
O24 0.01885 -0.01496 0.03391
O25 0.01167 -0.03087 -0.01831
O26 -0.00674 -0.00083 0.00619
O27 -0.00128 0.00054 -0.00366
O28 0.01250 -0.03150 -0.01488
O29 0.00264 -0.00183 -0.00363
O30 0.00388 -0.00365 0.00459
O31 0.00115 0.00271 -0.00158
O32 -0.00980 -0.00163 0.00448
O33 0.00010 0.00034 0.00137
O34 0.00113 -0.00077 -0.00189
O35 0.00508 -0.00222 -0.00298
O36 -0.00410 0.00049 -0.00783
K1 0.00317 0.00306 -0.00534
K2 -0.00220 -0.00265 0.00026
K3 -0.00219 -0.00218 0.00114
K4 0.00402 0.00083 -0.00429
K5 -0.00150 0.00119 0.00185
K6 -0.00119 0.00024 0.00229
K7 -0.00352 0.00024 -0.00093
K8 0.00224 0.00264 -0.00640
K9 0.00413 0.00213 -0.00273
K10 -0.00346 -0.00011 -0.00077
K11 0.00051 -0.00057 -0.00010
K12 0.00132 -0.00022 0.00150
Nb1 0.02349 0.00726 -0.02951
Nb2 0.00234 0.01352 0.00562
Nb3 0.00884 -0.01623 0.02786
Nb4 -0.00631 0.00549 0.00272
Ru1 0.00997 -0.01119 0.02817
Ru2 -0.02198 0.00074 -0.00940
Ru3 -0.00215 -0.01867 -0.01525
Ru4 -0.00400 -0.00019 0.00282
Ta1 0.00461 0.01320 0.01169
Ta2 0.00493 0.01038 -0.02805
Ta3 -0.00208 -0.02184 -0.01383
Ta4 -0.01503 -0.00357 0.00367

O24 moved by 0.01500 0.00000 0.00000
O1 -0.00128 -0.02786 -0.00404
O2 -0.00436 -0.00139 0.00296
O3 -0.00103 -0.00147 -0.00025
O4 0.00171 0.00306 0.00181
O5 0.00316 -0.00068 -0.00243
O6 0.00033 0.00120 -0.00026
O7 -0.00022 0.00281 0.00166
O8 0.03934 -0.00217 0.00286
O9 0.00964 -0.01268 0.02938
O10 0.00046 -0.01620 -0.00033
O11 -0.00361 -0.00191 0.00317
O12 0.02502 -0.02020 0.04495
O13 0.00155 0.00034 -0.00015
O14 -0.01216 0.00251 -0.00495
O15 0.00244 0.00229 -0.00396
O16 0.00075 0.00895 0.00528
O17 -0.00913 0.00280 -0.00611
O18 -0.00067 0.00154 -0.00164
O19 0.00297 0.00181 -0.00010
O20 -0.00108 0.00024 -0.00057
O21 0.00430 -0.00022 -0.00118
O22 -0.00093 0.01379 0.01373
O23 0.05416 -0.00053 -0.00012
O24 -0.15499 0.04286 -0.09729
O25 -0.00169 0.02245 0.01975
O26 0.00222 -0.00125 -0.00016
O27 0.00068 0.00023 0.00012
O28 0.00288 -0.00004 0.00018
O29 0.00065 -0.00083 -0.00091
O30 0.00341 -0.00337 0.00267
O31 0.00203 0.00916 0.00609
O32 0.00126 0.00110 0.00028
O33 -0.00331 0.00005 -0.00450
O34 -0.00073 0.00276 0.00052
O35 0.00177 -0.00055 0.00061
O36 0.00060 0.00019 0.00347
K1 0.00349 0.00009 0.00141
K2 -0.00215 0.00018 -0.00042
K3 0.00019 0.00106 -0.00130
K4 -0.00168 0.00118 -0.00068
K5 -0.00149 -0.00015 -0.00188
K6 0.00051 -0.00020 -0.00258
K7 0.00404 0.00161 0.00253
K8 0.00316 -0.00022 -0.00057
K9 -0.00140 -0.00081 -0.00168
K10 0.00399 -0.00249 0.00104
K11 0.00065 0.00037 -0.00111
K12 0.00105 -0.00034 -0.00010
Nb1 -0.04376 -0.01244 0.02353
Nb2 -0.00351 -0.00229 0.00084
Nb3 -0.01074 0.00486 -0.03545
Nb4 -0.00056 0.00031 -0.00484
Ru1 0.00496 -0.00110 -0.00023
Ru2 0.04397 -0.00465 0.00408
Ru3 -0.00520 -0.00108 -0.00202
Ru4 -0.00132 -0.01180 -0.00780
Ta1 0.00020 -0.01823 -0.00791
Ta2 0.02832 -0.00480 0.00946
Ta3 0.00358 0.02256 0.01497
Ta4 0.00754 -0.00043 0.00019

O24 moved by -0.01500 0.00000 0.00000
O1 -0.00084 0.02858 0.00170
O2 -0.00366 0.00026 -0.00226
O3 0.00227 -0.00006 0.00345
O4 0.00105 0.00456 0.00350
O5 0.00356 0.00171 -0.00034
O6 -0.00197 -0.00094 0.00132
O7 -0.00028 0.00307 0.00180
O8 -0.03867 0.00271 -0.00660
O9 -0.00746 0.01213 -0.02586
O10 0.00123 0.02190 0.00321
O11 -0.00188 -0.00035 -0.00126
O12 -0.01717 0.01283 -0.03251
O13 0.00190 -0.00185 -0.00077
O14 0.01201 -0.00044 0.00164
O15 -0.00314 -0.00088 0.00334
O16 -0.00093 0.00494 -0.00204
O17 0.00774 -0.00266 0.00645
O18 -0.00133 0.00288 -0.00493
O19 -0.00276 -0.00010 0.00162
O20 0.00367 -0.00046 -0.00351
O21 -0.00490 -0.00089 0.00032
O22 -0.00078 -0.00990 -0.01067
O23 -0.05096 0.00085 -0.00437
O24 0.16296 -0.04916 0.11118
O25 -0.00253 -0.01545 -0.01864
O26 0.00101 0.00120 0.00299
O27 -0.00035 0.00088 0.00098
O28 -0.00353 0.00148 0.00382
O29 0.00552 -0.00069 -0.00315
O30 0.00226 -0.00266 0.00225
O31 0.00065 0.00445 0.00003
O32 -0.00302 -0.00131 -0.00011
O33 0.00117 0.00086 0.00227
O34 0.00004 0.00098 -0.00068
O35 -0.00321 -0.00239 0.00138
O36 -0.00511 0.00054 -0.00949
K1 -0.00333 -0.00002 -0.00279
K2 0.00042 -0.00191 -0.00095
K3 -0.00124 -0.00057 0.00038
K4 0.00132 -0.00145 -0.00015
K5 0.00097 0.00166 0.00017
K6 -0.00038 -0.00020 0.00016
K7 -0.00454 -0.00174 -0.00068
K8 -0.00492 0.00304 -0.00258
K9 0.00154 0.00085 0.00151
K10 -0.00449 0.00086 0.00093
K11 -0.00109 -0.00119 -0.00035
K12 -0.00007 0.00002 0.00190
Nb1 0.04249 0.00510 -0.01822
Nb2 0.00425 -0.00316 -0.00400
Nb3 0.01133 -0.01295 0.02044
Nb4 -0.00571 0.00120 -0.00243
Ru1 -0.00149 -0.00107 -0.00006
Ru2 -0.04955 0.00394 -0.01538
Ru3 -0.00019 0.00055 -0.00304
Ru4 -0.00205 0.00492 0.00262
Ta1 0.00133 0.00732 0.01261
Ta2 -0.03471 0.00269 -0.00880
Ta3 -0.00433 -0.02236 -0.01407
Ta4 0.00189 -0.00214 0.00670

O24 moved by -0.00300 0.01470 -0.00002
O1 -0.01216 0.04978 -0.00385
O2 -0.00223 0.00063 -0.00330
O3 0.00012 0.00383 0.00259
O4 0.00179 0.00640 0.00303
O5 0.00367 0.00359 -0.00046
O6 0.00001 0.00147 0.00133
O7 0.00052 0.00529 0.00153
O8 -0.01842 -0.00419 0.00029
O9 -0.01289 0.00554 -0.02592
O10 -0.00951 0.03999 -0.00377
O11 -0.00058 0.00000 -0.00207
O12 -0.01685 0.01343 -0.03276
O13 0.00215 -0.00313 -0.00156
O14 0.01842 0.00508 -0.02081
O15 -0.00018 -0.00166 0.00329
O16 -0.00086 0.00646 -0.00101
O17 0.01096 0.00226 -0.01203
O18 -0.00172 0.00493 -0.00971
O19 -0.00100 0.00036 0.00176
O20 0.00225 -0.00031 -0.00264
O21 -0.00063 -0.00233 0.00144
O22 0.00346 -0.00599 0.00773
O23 -0.02760 -0.00590 0.00093
O24 0.08094 -0.15004 0.11149
O25 0.00167 -0.00837 0.00363
O26 0.00032 0.00309 0.00326
O27 -0.00025 0.00101 0.00097
O28 -0.00161 0.00111 0.00357
O29 0.00424 -0.00070 -0.00237
O30 0.00238 -0.00251 0.00225
O31 0.00072 0.00572 0.00078
O32 -0.00101 -0.00010 0.00016
O33 -0.00016 0.00363 0.00239
O34 0.00049 -0.00041 -0.00156
O35 -0.00156 -0.00130 0.00185
O36 -0.00303 0.00057 -0.00474
K1 0.00090 0.00461 -0.00233
K2 0.00046 -0.00189 -0.00094
K3 -0.00106 -0.00141 0.00119
K4 0.00147 -0.00133 -0.00015
K5 0.00034 0.00174 -0.00049
K6 -0.00002 0.00025 0.00017
K7 -0.00100 0.00324 -0.00119
K8 -0.00324 0.00510 -0.00263
K9 0.00073 0.00088 0.00073
K10 -0.00275 0.00300 0.00089
K11 -0.00089 -0.00180 0.00035
K12 0.00019 0.00034 0.00191
Nb1 0.02136 0.00491 -0.01235
Nb2 0.00155 -0.00644 -0.00399
Nb3 0.01139 -0.01305 0.02061
Nb4 -0.00413 0.00315 -0.00240
Ru1 -0.00656 -0.00231 0.00493
Ru2 -0.01626 0.04511 -0.01514
Ru3 -0.00298 -0.00285 -0.00304
Ru4 -0.00228 -0.00013 -0.00230
Ta1 0.00102 -0.00244 0.00553
Ta2 -0.01188 0.03131 -0.00865
Ta3 -0.00043 -0.04290 -0.02006
Ta4 -0.00780 -0.00433 0.01368

O24 moved by 0.00300 -0.01470 0.00002
O1 0.01046 -0.04994 0.00184
O2 -0.00580 -0.00175 0.00399
O3 0.00121 -0.00549 0.00077
O4 0.00098 0.00121 0.00229
O5 0.00296 -0.00258 -0.00227
O6 -0.00165 -0.00121 -0.00028
O7 -0.00103 0.00058 0.00192
O8 0.02013 0.00448 -0.00367
O9 0.01503 -0.00614 0.02944
O10 0.01075 -0.03335 0.00629
O11 -0.00494 -0.00228 0.00402
O12 0.02458 -0.02096 0.04522
O13 0.00130 0.00163 0.00066
O14 -0.01888 -0.00304 0.01782
O15 -0.00041 0.00303 -0.00380
O16 0.00068 0.00742 0.00425
O17 -0.01219 -0.00217 0.01232
O18 -0.00027 -0.00055 0.00321
O19 0.00121 0.00125 -0.00029
O20 0.00036 0.00008 -0.00144
O21 -0.00010 0.00128 -0.00246
O22 -0.00525 0.01001 -0.00464
O23 0.02984 0.00646 -0.00573
O24 -0.07302 0.14373 -0.09764
O25 -0.00586 0.01507 -0.00282
O26 0.00301 -0.00312 -0.00046
O27 0.00059 0.00011 0.00014
O28 0.00096 0.00043 0.00048
O29 0.00195 -0.00081 -0.00170
O30 0.00328 -0.00352 0.00267
O31 0.00195 0.00785 0.00532
O32 -0.00076 -0.00012 0.00002
O33 -0.00203 -0.00263 -0.00472
O34 -0.00120 0.00416 0.00140
O35 0.00010 -0.00163 0.00014
O36 -0.00152 0.00018 -0.00135
K1 -0.00070 -0.00453 0.00090
K2 -0.00218 0.00019 -0.00042
K3 0.00002 0.00191 -0.00214
K4 -0.00184 0.00105 -0.00068
K5 -0.00086 -0.00024 -0.00123
K6 0.00015 -0.00065 -0.00260
K7 0.00052 -0.00333 0.00309
K8 0.00150 -0.00224 -0.00052
K9 -0.00057 -0.00083 -0.00088
K10 0.00223 -0.00466 0.00108
K11 0.00043 0.00098 -0.00178
K12 0.00078 -0.00066 -0.00010
Nb1 -0.02266 -0.01224 0.01769
Nb2 -0.00085 0.00094 0.00082
Nb3 -0.01077 0.00500 -0.03563
Nb4 -0.00215 -0.00166 -0.00487
Ru1 0.00999 0.00018 -0.00532
Ru2 0.01013 -0.04648 0.00386
Ru3 -0.00235 0.00240 -0.00201
Ru4 -0.00105 -0.00677 -0.00277
Ta1 0.00047 -0.00828 -0.00084
Ta2 0.00621 -0.03259 0.00932
Ta3 -0.00031 0.04309 0.02094
Ta4 0.01743 0.00176 -0.00680

O24 moved by -0.00475 -0.00580 0.01300
O1 0.00775 -0.04380 -0.01026
O2 -0.00831 -0.00295 0.00713
O3 -0.00021 -0.00148 -0.00234
O4 0.00052 -0.00022 0.00181
O5 0.00343 -0.00149 -0.00349
O6 -0.00226 -0.00030 -0.00215
O7 -0.00185 -0.00138 0.00153
O8 0.01580 0.00512 -0.01363
O9 0.02706 -0.01710 0.03929
O10 0.00716 -0.02589 -0.00491
O11 -0.00723 -0.00325 0.00654
O12 0.03654 -0.03056 0.06929
O13 0.00032 0.00342 0.00327
O14 -0.03556 -0.01934 0.04382
O15 -0.00276 0.00336 -0.00661
O16 0.00139 0.01045 0.00764
O17 -0.02103 -0.01349 0.03041
O18 0.00056 -0.00402 0.01106
O19 0.00062 0.00056 -0.00150
O20 -0.00235 0.00106 0.00184
O21 -0.00347 0.00169 -0.00559
O22 0.00519 0.02189 0.01777
O23 0.02830 0.00635 -0.01637
O24 -0.05410 0.11054 -0.25044
O25 0.00758 0.03617 0.02750
O26 0.00362 -0.00197 -0.00185
O27 -0.00011 0.00071 0.00196
O28 0.00038 -0.00058 -0.00099
O29 -0.00032 -0.00020 0.00110
O30 0.00261 -0.00295 0.00442
O31 0.00247 0.01063 0.00803
O32 0.00146 0.00131 -0.00032
O33 -0.00307 0.00017 -0.00743
O34 -0.00262 0.00632 0.00447
O35 0.00181 -0.00065 -0.00025
O36 0.00255 0.00004 0.00760
K1 -0.00162 -0.00391 0.00412
K2 -0.00217 0.00018 0.00034
K3 -0.00006 0.00268 -0.00266
K4 -0.00184 0.00106 -0.00013
K5 -0.00144 -0.00040 -0.00165
K6 0.00018 -0.00061 -0.00499
K7 0.00052 -0.00155 0.00619
K8 -0.00257 0.00145 0.00493
K9 -0.00152 -0.00091 -0.00156
K10 0.00092 -0.00317 0.00531
K11 0.00053 0.00143 -0.00205
K12 0.00085 -0.00064 -0.00184
Nb1 -0.01897 -0.01138 0.02486
Nb2 -0.00109 0.00059 0.00357
Nb3 -0.01708 0.01006 -0.05265
Nb4 0.00199 -0.00465 -0.01310
Ru1 0.01837 0.00342 -0.01170
Ru2 -0.00838 -0.02404 0.04784
Ru3 -0.00265 0.00211 0.00015
Ru4 -0.00266 -0.01682 -0.01032
Ta1 -0.00212 -0.02674 -0.01361
Ta2 -0.00459 -0.01884 0.04174
Ta3 0.00041 0.03514 0.02673
Ta4 0.03313 0.00739 -0.01785

O24 moved by 0.00475 0.00580 -0.01300
O1 -0.00971 0.04435 0.00769
O2 0.00030 0.00183 -0.00647
O3 0.00144 -0.00008 0.00552
O4 0.00226 0.00793 0.00357
O5 0.00328 0.00250 0.00072
O6 0.00062 0.00056 0.00321
O7 0.00133 0.00717 0.00186
O8 -0.01385 -0.00483 0.01044
O9 -0.02514 0.01668 -0.03607
O10 -0.00561 0.03173 0.00798
O11 0.00173 0.00096 -0.00457
O12 -0.02873 0.02292 -0.05624
O13 0.00314 -0.00499 -0.00418
O14 0.03452 0.02085 -0.04586
O15 0.00226 -0.00208 0.00629
O16 -0.00157 0.00335 -0.00445
O17 0.02034 0.01407 -0.03102
O18 -0.00255 0.00838 -0.01752
O19 -0.00041 0.00101 0.00296
O20 0.00495 -0.00129 -0.00594
O21 0.00265 -0.00267 0.00441
O22 -0.00702 -0.01820 -0.01469
O23 -0.02654 -0.00581 0.01134
O24 0.06153 -0.11644 0.26347
O25 -0.01163 -0.02889 -0.02644
O26 -0.00037 0.00194 0.00468
O27 0.00045 0.00041 -0.00081
O28 -0.00104 0.00214 0.00506
O29 0.00651 -0.00130 -0.00516
O30 0.00306 -0.00309 0.00045
O31 0.00021 0.00305 -0.00187
O32 -0.00318 -0.00153 0.00045
O33 0.00095 0.00075 0.00524
O34 0.00191 -0.00251 -0.00462
O35 -0.00329 -0.00227 0.00228
O36 -0.00706 0.00070 -0.01362
K1 0.00178 0.00401 -0.00552
K2 0.00044 -0.00189 -0.00173
K3 -0.00099 -0.00216 0.00174
K4 0.00147 -0.00134 -0.00067
K5 0.00093 0.00192 -0.00010
K6 -0.00005 0.00019 0.00254
K7 -0.00096 0.00147 -0.00431
K8 0.00081 0.00138 -0.00811
K9 0.00166 0.00094 0.00143
K10 -0.00136 0.00149 -0.00334
K11 -0.00098 -0.00228 0.00059
K12 0.00012 0.00034 0.00367
Nb1 0.01778 0.00411 -0.01964
Nb2 0.00185 -0.00618 -0.00686
Nb3 0.01774 -0.01815 0.03766
Nb4 -0.00826 0.00617 0.00583
Ru1 -0.01518 -0.00550 0.01116
Ru2 -0.00099 0.02504 -0.06306
Ru3 -0.00274 -0.00252 -0.00510
Ru4 -0.00075 0.00989 0.00505
Ta1 0.00364 0.01584 0.01838
Ta2 0.00260 0.01475 -0.03663
Ta3 -0.00117 -0.03493 -0.02584
Ta4 -0.02315 -0.00993 0.02477

O25 moved by 0.01500 0.00000 0.00000
O1 0.00207 -0.00005 -0.00066
O2 -0.00139 -0.00045 0.00010
O3 0.00077 -0.01350 0.00707
O4 0.00146 0.00346 0.00146
O5 0.00678 0.00071 -0.00206
O6 -0.00068 0.00076 -0.00059
O7 0.00242 0.00900 0.00333
O8 0.00376 0.00076 -0.00211
O9 0.00203 -0.00106 0.00368
O10 0.00069 0.00288 0.00271
O11 -0.00381 -0.00145 0.00123
O12 0.00332 -0.01607 0.01154
O13 0.00305 -0.00334 -0.00238
O14 0.01471 0.02177 -0.00277
O15 -0.00071 0.00145 -0.00253
O16 0.00302 0.00528 0.00142
O17 -0.00068 -0.00015 0.00001
O18 -0.00084 0.00305 -0.00467
O19 0.00281 0.00146 0.00016
O20 0.01631 -0.01284 -0.01835
O21 0.00319 -0.00115 0.00121
O22 -0.00027 0.00423 0.00364
O23 0.01558 -0.01221 -0.01857
O24 0.00462 0.00063 0.02026
O25 -0.09679 0.00308 -0.00076
O26 0.00062 -0.00030 0.00173
O27 -0.00007 0.00120 -0.00161
O28 0.00099 -0.00183 0.00001
O29 0.00592 -0.00020 -0.00237
O30 0.00619 -0.00374 0.00437
O31 0.00106 0.00677 0.00427
O32 0.01455 0.01997 -0.00163
O33 -0.00017 -0.00022 0.00070
O34 0.00280 0.00250 -0.00072
O35 -0.00073 -0.00168 0.00076
O36 -0.00204 0.00441 0.00910
K1 0.00265 -0.00008 -0.00091
K2 -0.00108 -0.00082 -0.00065
K3 -0.00046 0.00063 -0.00031
K4 0.00010 0.00039 -0.00032
K5 0.00023 0.00087 -0.00034
K6 0.00269 -0.00026 -0.00101
K7 -0.00071 -0.00048 0.00033
K8 -0.00047 0.00162 -0.00102
K9 0.00400 -0.00028 0.00040
K10 0.00163 -0.00090 0.00069
K11 -0.00045 -0.00041 -0.00075
K12 0.00007 -0.00061 0.00034
Nb1 -0.01371 -0.00491 0.00851
Nb2 0.00184 -0.00166 0.00167
Nb3 -0.00111 -0.00032 -0.01289
Nb4 -0.01682 0.00018 0.00164
Ru1 0.00308 -0.00011 0.00273
Ru2 -0.00565 -0.00040 -0.01048
Ru3 -0.01499 -0.00441 0.00045
Ru4 -0.00441 -0.00321 -0.00802
Ta1 0.02369 -0.00497 0.00310
Ta2 0.02111 0.00106 -0.00144
Ta3 -0.00296 0.00298 -0.00519
Ta4 -0.00880 -0.00704 0.00652

O25 moved by -0.01500 0.00000 0.00000
O1 -0.00404 0.00116 -0.00140
O2 -0.00674 -0.00073 0.00065
O3 0.00058 0.01198 -0.00381
O4 0.00130 0.00415 0.00386
O5 0.00002 0.00034 -0.00075
O6 -0.00097 -0.00048 0.00160
O7 -0.00294 -0.00315 0.00012
O8 -0.00193 -0.00035 -0.00140
O9 0.00024 0.00038 0.00007
O10 0.00091 0.00279 0.00010
O11 -0.00166 -0.00083 0.00069
O12 0.00426 0.00870 0.00086
O13 0.00038 0.00191 0.00152
O14 -0.01531 -0.02029 -0.00011
O15 0.00011 -0.00006 0.00196
O16 -0.00319 0.00805 0.00157
O17 -0.00070 0.00031 0.00029
O18 -0.00113 0.00130 -0.00176
O19 -0.00262 0.00017 0.00128
O20 -0.01386 0.01291 0.01457
O21 -0.00392 0.00008 -0.00224
O22 -0.00154 -0.00024 -0.00059
O23 -0.01302 0.01238 0.01350
O24 0.00378 -0.00726 -0.00576
O25 0.09267 0.00403 0.00199
O26 0.00259 0.00025 0.00111
O27 0.00042 -0.00009 0.00275
O28 -0.00162 0.00329 0.00398
O29 0.00020 -0.00131 -0.00165
O30 -0.00052 -0.00227 0.00056
O31 0.00161 0.00678 0.00184
O32 -0.01614 -0.01980 0.00179
O33 -0.00196 0.00113 -0.00293
O34 -0.00348 0.00127 0.00060
O35 -0.00070 -0.00125 0.00122
O36 -0.00257 -0.00363 -0.01515
K1 -0.00270 -0.00012 -0.00053
K2 -0.00065 -0.00089 -0.00071
K3 -0.00061 -0.00013 -0.00062
K4 -0.00044 -0.00065 -0.00052
K5 -0.00075 0.00063 -0.00138
K6 -0.00257 -0.00016 -0.00140
K7 0.00044 0.00066 0.00157
K8 -0.00150 0.00143 -0.00191
K9 -0.00315 0.00023 -0.00033
K10 -0.00251 -0.00088 0.00090
K11 0.00002 -0.00042 -0.00071
K12 0.00092 0.00028 0.00147
Nb1 0.01223 -0.00243 -0.00296
Nb2 -0.00109 -0.00381 -0.00483
Nb3 0.00175 -0.00752 -0.00212
Nb4 0.01066 0.00126 -0.00907
Ru1 0.00034 -0.00205 -0.00311
Ru2 0.00037 -0.00114 0.00110
Ru3 0.00951 0.00389 -0.00539
Ru4 0.00108 -0.00368 0.00286
Ta1 -0.02224 -0.00748 0.00090
Ta2 -0.02834 -0.00037 -0.00041
Ta3 0.00214 -0.00287 0.00606
Ta4 0.01862 0.00459 0.00020

O25 moved by -0.00300 0.01470 -0.00002
O1 -0.00334 0.07784 0.02745
O2 -0.00132 0.00284 -0.00234
O3 -0.02616 0.04642 -0.03618
O4 0.00120 0.00342 0.00205
O5 0.00759 0.00389 -0.00468
O6 -0.00153 0.00213 -0.00281
O7 0.00411 0.01531 0.00396
O8 -0.00066 -0.00118 0.00020
O9 0.00259 -0.00013 0.00515
O10 0.00060 0.00101 -0.00021
O11 -0.00410 0.00109 0.00067
O12 -0.02356 0.04408 -0.03423
O13 -0.00067 0.00595 0.00423
O14 0.04408 0.02523 -0.01350
O15 0.00040 -0.00135 0.00359
O16 -0.00316 0.08574 0.03173
O17 -0.00293 -0.00064 0.00243
O18 -0.00109 0.00419 -0.00632
O19 -0.00002 -0.01083 -0.00423
O20 -0.04038 0.00545 0.02587
O21 -0.00062 -0.00070 -0.00118
O22 0.00067 0.00921 0.00855
O23 -0.04178 0.00506 0.02603
O24 0.02256 -0.01175 0.04464
O25 0.01647 -0.35780 -0.12020
O26 0.00059 0.00284 0.00091
O27 0.00079 -0.00144 0.00463
O28 -0.00291 0.00747 0.00680
O29 0.00126 -0.00204 0.00006
O30 0.00217 -0.00310 0.00175
O31 0.00087 0.00474 0.00136
O32 0.04480 0.02275 -0.01267
O33 0.00034 0.00090 0.00196
O34 -0.00023 -0.00881 -0.00478
O35 -0.00310 -0.00209 0.00329
O36 0.01580 -0.00774 0.03260
K1 -0.00026 0.00631 0.00053
K2 -0.00095 -0.00027 -0.00039
K3 0.00071 -0.00511 0.00069
K4 0.00119 -0.00525 0.00074
K5 0.00006 -0.00010 -0.00390
K6 -0.00045 0.00597 0.00079
K7 -0.00200 -0.00171 -0.00070
K8 -0.00059 0.00067 -0.00467
K9 -0.00061 0.00635 0.00181
K10 -0.00089 0.00578 0.00278
K11 -0.00027 0.00014 -0.00059
K12 -0.00108 -0.00160 -0.00056
Nb1 0.02213 0.00755 -0.00884
Nb2 0.00224 -0.00666 -0.00403
Nb3 0.01426 -0.03881 0.00993
Nb4 0.01930 0.00898 -0.01558
Ru1 0.00304 -0.00425 -0.00284
Ru2 -0.01045 0.00657 -0.02313
Ru3 -0.02387 -0.00485 0.01076
Ru4 -0.00856 0.00351 -0.02026
Ta1 -0.00751 0.05171 0.01904
Ta2 -0.00728 0.04028 0.00753
Ta3 0.01142 -0.03403 0.01714
Ta4 -0.01890 -0.00911 0.01715

O25 moved by 0.00300 -0.01470 0.00002
O1 0.00143 -0.07850 -0.03018
O2 -0.00665 -0.00391 0.00302
O3 0.02691 -0.04727 0.03865
O4 0.00156 0.00419 0.00327
O5 -0.00095 -0.00293 0.00193
O6 -0.00014 -0.00189 0.00385
O7 -0.00463 -0.00946 -0.00052
O8 0.00243 0.00160 -0.00364
O9 -0.00025 -0.00058 -0.00127
O10 0.00101 0.00445 0.00297
O11 -0.00153 -0.00335 0.00134
O12 0.03172 -0.05214 0.04741
O13 0.00411 -0.00742 -0.00512
O14 -0.04509 -0.02326 0.01086
O15 -0.00100 0.00274 -0.00410
O16 0.00292 -0.07062 -0.02804
O17 0.00158 0.00082 -0.00212
O18 -0.00088 0.00020 -0.00014
O19 0.00024 0.01242 0.00572
O20 0.04249 -0.00596 -0.02971
O21 -0.00011 -0.00029 0.00017
O22 -0.00247 -0.00522 -0.00551
O23 0.04464 -0.00433 -0.03102
O24 -0.01435 0.00562 -0.03017
O25 -0.02046 0.36458 0.12137
O26 0.00278 -0.00291 0.00184
O27 -0.00044 0.00254 -0.00354
O28 0.00227 -0.00597 -0.00278
O29 0.00491 0.00052 -0.00415
O30 0.00350 -0.00298 0.00317
O31 0.00180 0.00903 0.00481
O32 -0.04603 -0.02304 0.01261
O33 -0.00254 0.00004 -0.00431
O34 -0.00049 0.01260 0.00462
O35 0.00162 -0.00086 -0.00132
O36 -0.02024 0.00804 -0.03867
K1 0.00029 -0.00642 -0.00215
K2 -0.00077 -0.00144 -0.00099
K3 -0.00171 0.00563 -0.00165
K4 -0.00160 0.00497 -0.00155
K5 -0.00056 0.00162 0.00216
K6 0.00050 -0.00649 -0.00301
K7 0.00178 0.00188 0.00260
K8 -0.00140 0.00235 0.00176
K9 0.00100 -0.00636 -0.00189
K10 0.00039 -0.00759 -0.00108
K11 -0.00019 -0.00097 -0.00086
K12 0.00203 0.00129 0.00237
Nb1 -0.02357 -0.01497 0.01421
Nb2 -0.00155 0.00122 0.00091
Nb3 -0.01378 0.03051 -0.02544
Nb4 -0.02550 -0.00741 0.00829
Ru1 0.00045 0.00207 0.00240
Ru2 0.00513 -0.00803 0.01364
Ru3 0.01849 0.00449 -0.01576
Ru4 0.00527 -0.01048 0.01522
Ta1 0.00956 -0.05003 -0.00764
Ta2 -0.00051 -0.05341 -0.01673
Ta3 -0.01206 0.03460 -0.01578
Ta4 0.02865 0.00646 -0.01036

O25 moved by -0.00475 -0.00580 0.01300
O1 -0.00141 -0.00263 0.00130
O2 -0.00367 -0.00116 0.00025
O3 0.00962 -0.01814 0.00448
O4 0.00049 0.00346 0.00559
O5 0.00346 0.00005 -0.00131
O6 -0.00119 -0.00094 0.00166
O7 -0.00206 -0.00268 -0.00018
O8 -0.00019 0.00015 -0.00067
O9 0.00305 -0.00167 0.00540
O10 0.00190 0.00362 0.00310
O11 -0.00429 -0.00224 0.00277
O12 0.01337 -0.02191 0.01016
O13 0.00061 0.00185 0.00156
O14 -0.01337 -0.01378 -0.00539
O15 -0.00012 0.00020 0.00259
O16 -0.00057 0.00302 0.00372
O17 -0.00203 0.00006 0.00223
O18 -0.00114 0.00079 -0.00169
O19 -0.00149 0.00031 0.00046
O20 -0.01290 0.01211 0.00659
O21 -0.00276 0.00052 -0.00336
O22 -0.00008 0.00618 0.00544
O23 -0.01253 0.01161 0.00617
O24 0.01326 0.00477 0.02312
O25 0.02696 0.03909 -0.08237
O26 0.00056 -0.00106 0.00318
O27 0.00013 0.00019 0.00340
O28 -0.00150 0.00313 0.00407
O29 0.00236 -0.00066 -0.00115
O30 0.00046 -0.00178 -0.00056
O31 0.00251 0.00741 0.00465
O32 -0.01419 -0.01393 -0.00301
O33 0.00090 -0.00093 0.00254
O34 -0.00218 0.00156 -0.00032
O35 -0.00206 -0.00151 0.00330
O36 0.00712 0.00840 0.01323
K1 -0.00085 -0.00114 0.00162
K2 -0.00083 -0.00061 -0.00140
K3 -0.00044 0.00091 0.00033
K4 -0.00018 0.00045 0.00045
K5 -0.00018 0.00026 -0.00189
K6 -0.00088 -0.00129 0.00112
K7 -0.00021 0.00000 0.00131
K8 -0.00097 0.00108 -0.00250
K9 -0.00061 -0.00102 0.00242
K10 -0.00067 -0.00208 0.00342
K11 -0.00023 -0.00018 -0.00143
K12 0.00028 -0.00032 0.00132
Nb1 0.00880 -0.00393 -0.00113
Nb2 0.00231 -0.00244 -0.00793
Nb3 -0.00491 0.00103 -0.01590
Nb4 0.00670 -0.00059 -0.00686
Ru1 0.00345 -0.00086 -0.00587
Ru2 -0.00633 -0.00047 -0.01483
Ru3 0.00521 0.00336 -0.00228
Ru4 -0.00579 -0.00298 -0.01283
Ta1 -0.00642 -0.01431 0.02375
Ta2 -0.01226 -0.00681 0.02170
Ta3 -0.00562 0.00457 -0.00729
Ta4 0.01363 0.00390 0.00372

O25 moved by 0.00475 0.00580 -0.01300
O1 -0.00056 0.00378 -0.00336
O2 -0.00442 0.00001 0.00048
O3 -0.00850 0.01679 -0.00121
O4 0.00227 0.00415 -0.00028
O5 0.00330 0.00099 -0.00148
O6 -0.00044 0.00122 -0.00060
O7 0.00155 0.00853 0.00362
O8 0.00198 0.00026 -0.00281
O9 -0.00078 0.00099 -0.00167
O10 -0.00032 0.00206 -0.00027
O11 -0.00119 -0.00006 -0.00084
O12 -0.00555 0.01433 0.00221
O13 0.00283 -0.00333 -0.00245
O14 0.01281 0.01551 0.00238
O15 -0.00045 0.00117 -0.00314
O16 0.00041 0.01028 -0.00072
O17 0.00066 0.00009 -0.00195
O18 -0.00086 0.00356 -0.00478
O19 0.00171 0.00131 0.00102
O20 0.01540 -0.01212 -0.01065
O21 0.00204 -0.00156 0.00234
O22 -0.00173 -0.00218 -0.00239
O23 0.01504 -0.01137 -0.01097
O24 -0.00508 -0.01152 -0.00875
O25 -0.03102 -0.03199 0.08364
O26 0.00265 0.00103 -0.00034
O27 0.00020 0.00094 -0.00227
O28 0.00085 -0.00163 -0.00005
O29 0.00380 -0.00085 -0.00291
O30 0.00521 -0.00425 0.00547
O31 0.00019 0.00613 0.00145
O32 0.01253 0.01387 0.00330
O33 -0.00303 0.00183 -0.00475
O34 0.00146 0.00221 0.00017
O35 0.00063 -0.00141 -0.00130
O36 -0.01152 -0.00751 -0.01915
K1 0.00104 0.00121 -0.00367
K2 -0.00090 -0.00110 0.00003
K3 -0.00062 -0.00040 -0.00127
K4 -0.00017 -0.00072 -0.00128
K5 -0.00034 0.00123 0.00018
K6 0.00078 0.00060 -0.00294
K7 -0.00005 0.00018 0.00058
K8 -0.00101 0.00197 -0.00043
K9 0.00073 0.00106 -0.00259
K10 0.00044 0.00022 -0.00163
K11 -0.00021 -0.00064 -0.00002
K12 0.00071 0.00000 0.00050
Nb1 -0.01024 -0.00341 0.00656
Nb2 -0.00156 -0.00308 0.00472
Nb3 0.00547 -0.00883 0.00087
Nb4 -0.01291 0.00204 -0.00045
Ru1 -0.00003 -0.00124 0.00552
Ru2 0.00111 -0.00110 0.00548
Ru3 -0.01065 -0.00384 -0.00273
Ru4 0.00239 -0.00388 0.00763
Ta1 0.00790 0.00190 -0.01976
Ta2 0.00502 0.00747 -0.02353
Ta3 0.00488 -0.00448 0.00817
Ta4 -0.00384 -0.00641 0.00309

O26 moved by 0.01500 0.00000 0.00000
O1 0.01435 -0.03783 -0.02824
O2 -0.00458 -0.00087 0.00096
O3 -0.00771 0.01442 -0.03240
O4 0.01449 -0.03615 -0.02417
O5 0.08087 0.01427 -0.03320
O6 0.04803 -0.01671 0.03881
O7 0.00169 0.00274 0.00215
O8 0.01053 0.00647 -0.00337
O9 0.00273 0.00002 0.00423
O10 0.01450 0.05180 0.01456
O11 0.00301 -0.00215 -0.00301
O12 0.00182 -0.00349 0.00208
O13 0.00077 -0.00293 -0.00260
O14 0.00648 -0.00037 -0.00609
O15 -0.00053 0.00062 0.00017
O16 -0.00016 0.00446 -0.00118
O17 -0.01044 -0.00207 0.00454
O18 -0.00284 0.00259 -0.00668
O19 0.00198 0.00431 0.00341
O20 0.00928 0.00342 -0.01101
O21 0.00152 -0.00034 0.00249
O22 0.00065 0.00603 0.00437
O23 -0.00945 -0.00198 0.00239
O24 0.00478 -0.00454 0.00919
O25 -0.00301 0.00222 -0.00156
O26 -0.31228 -0.04275 0.10210
O27 -0.00965 0.01549 -0.03292
O28 0.01353 0.04581 0.01301
O29 0.00256 -0.00131 -0.00156
O30 0.00312 -0.00257 0.00114
O31 0.00342 0.00714 0.00385
O32 -0.00048 -0.00029 0.00006
O33 0.04961 -0.01694 0.03766
O34 -0.00060 -0.00099 -0.00284
O35 0.07084 0.01219 -0.02782
O36 -0.00187 0.00079 -0.00417
K1 0.00643 -0.00064 -0.00247
K2 -0.00521 -0.00080 -0.00154
K3 -0.00169 0.00029 0.00261
K4 0.00632 0.00127 -0.00119
K5 -0.00166 -0.00090 0.00052
K6 -0.00101 -0.00005 0.00148
K7 -0.00489 0.00033 -0.00003
K8 0.00489 0.00292 -0.00386
K9 0.00075 0.00007 -0.00021
K10 -0.00154 -0.00267 0.00220
K11 0.00568 0.00049 -0.00235
K12 0.00118 -0.00011 0.00084
Nb1 -0.00204 -0.02689 -0.01025
Nb2 0.02671 0.00218 -0.00849
Nb3 -0.00376 -0.00386 -0.00432
Nb4 0.00546 -0.00481 0.01549
Ru1 0.00745 0.02017 0.00910
Ru2 -0.00207 -0.02214 -0.01815
Ru3 -0.03599 0.00388 -0.01581
Ru4 -0.03401 0.00110 -0.01701
Ta1 0.00861 -0.01149 0.02181
Ta2 0.00074 0.02300 0.00890
Ta3 0.02153 -0.00140 -0.00826
Ta4 0.00116 -0.00044 0.00662

O26 moved by -0.01500 0.00000 0.00000
O1 -0.01611 0.03889 0.02614
O2 -0.00346 -0.00026 -0.00025
O3 0.00942 -0.01590 0.03547
O4 -0.01192 0.04324 0.02927
O5 -0.07525 -0.01343 0.03084
O6 -0.04894 0.01663 -0.03698
O7 -0.00224 0.00322 0.00135
O8 -0.00875 -0.00605 -0.00010
O9 -0.00043 -0.00067 -0.00045
O10 -0.01272 -0.04663 -0.01197
O11 -0.00854 -0.00015 0.00497
O12 0.00589 -0.00389 0.01032
O13 0.00267 0.00143 0.00174
O14 -0.00698 0.00226 0.00323
O15 -0.00009 0.00075 -0.00070
O16 -0.00003 0.00947 0.00441
O17 0.00912 0.00224 -0.00424
O18 0.00084 0.00178 0.00025
O19 -0.00181 -0.00279 -0.00198
O20 -0.00671 -0.00363 0.00696
O21 -0.00227 -0.00072 -0.00352
O22 -0.00242 -0.00193 -0.00129
O23 0.01185 0.00242 -0.00720
O24 0.00356 -0.00205 0.00526
O25 -0.00105 0.00486 0.00276
O26 0.31702 0.04317 -0.10010
O27 0.00953 -0.01444 0.03417
O28 -0.01438 -0.04385 -0.00878
O29 0.00388 -0.00017 -0.00259
O30 0.00262 -0.00352 0.00390
O31 -0.00071 0.00637 0.00223
O32 -0.00153 0.00004 0.00020
O33 -0.05252 0.01821 -0.04069
O34 -0.00011 0.00474 0.00273
O35 -0.07128 -0.01494 0.02943
O36 -0.00270 0.00000 -0.00193
K1 -0.00638 0.00014 0.00118
K2 0.00348 -0.00088 0.00018
K3 0.00062 0.00021 -0.00357
K4 -0.00658 -0.00142 0.00064
K5 0.00117 0.00239 -0.00225
K6 0.00117 -0.00034 -0.00393
K7 0.00465 -0.00017 0.00192
K8 -0.00700 0.00038 0.00085
K9 -0.00061 -0.00001 0.00005
K10 0.00127 0.00083 -0.00041
K11 -0.00623 -0.00144 0.00063
K12 -0.00021 -0.00024 0.00096
Nb1 0.00075 0.01962 0.01569
Nb2 -0.01523 -0.00514 -0.00028
Nb3 0.00430 -0.00413 -0.01074
Nb4 -0.01190 0.00639 -0.02301
Ru1 -0.00392 -0.02226 -0.00955
Ru2 -0.00332 0.02051 0.00876
Ru3 0.03078 -0.00419 0.01043
Ru4 0.03046 -0.00815 0.01218
Ta1 -0.00690 0.00038 -0.01701
Ta2 -0.00805 -0.02374 -0.01134
Ta3 -0.03441 -0.00128 0.01562
Ta4 0.00864 -0.00217 0.00011

O26 moved by -0.00300 0.01470 -0.00002
O1 -0.01728 0.01184 0.01541
O2 -0.00428 -0.00056 0.00159
O3 0.00496 0.00002 -0.01065
O4 -0.01300 0.01463 0.01750
O5 0.00232 0.00165 -0.00146
O6 -0.01147 -0.00218 -0.00356
O7 -0.00025 0.00194 0.00156
O8 0.00608 0.00380 -0.00333
O9 0.00165 -0.00001 0.00279
O10 0.01630 0.02177 0.00346
O11 -0.00546 -0.00069 0.00278
O12 0.00457 -0.00381 0.00848
O13 0.00160 0.00249 0.00004
O14 -0.00295 0.00176 0.00058
O15 -0.00156 0.00358 -0.00196
O16 -0.00037 0.00677 0.00177
O17 -0.00028 0.00255 0.00039
O18 -0.00049 0.00202 -0.00154
O19 -0.00020 0.00327 0.00108
O20 0.00321 0.00114 -0.00438
O21 0.00028 -0.00013 0.00063
O22 -0.00137 0.00490 0.00215
O23 0.00145 0.00333 -0.00193
O24 0.00281 -0.00019 0.00546
O25 -0.00211 0.00664 0.00105
O26 0.02229 -0.09522 0.00052
O27 0.00408 0.00199 -0.01249
O28 0.01619 0.01901 0.00327
O29 0.00247 -0.00117 -0.00304
O30 0.00207 -0.00224 0.00061
O31 0.00113 0.00582 0.00288
O32 -0.00114 -0.00049 -0.00092
O33 -0.01325 -0.00138 -0.00662
O34 -0.00067 0.00161 -0.00003
O35 -0.00257 -0.00113 0.00112
O36 -0.00295 0.00113 -0.00481
K1 -0.00096 0.00340 -0.00120
K2 -0.00055 -0.00050 -0.00078
K3 -0.00049 0.00082 -0.00103
K4 -0.00066 0.00248 -0.00036
K5 -0.00064 0.00008 -0.00032
K6 0.00003 0.00033 -0.00157
K7 0.00025 0.00031 0.00088
K8 -0.00144 0.00358 -0.00138
K9 0.00010 -0.00021 -0.00006
K10 -0.00048 -0.00149 0.00140
K11 -0.00037 0.00237 -0.00001
K12 0.00051 -0.00040 0.00093
Nb1 -0.00331 -0.01798 0.00033
Nb2 -0.00645 0.02264 -0.00084
Nb3 0.00121 -0.00224 -0.01068
Nb4 -0.00132 -0.00297 0.00298
Ru1 0.00301 -0.01179 -0.00451
Ru2 -0.00434 -0.01349 -0.00733
Ru3 -0.00019 -0.00016 0.00150
Ru4 0.00151 -0.00404 0.00196
Ta1 0.00195 -0.00843 0.00842
Ta2 -0.00205 -0.01353 -0.00637
Ta3 -0.00271 0.02625 -0.00074
Ta4 0.00562 0.00049 0.00040

O26 moved by 0.00300 -0.01470 0.00002
O1 0.01501 -0.01124 -0.01745
O2 -0.00376 -0.00057 -0.00087
O3 -0.00378 -0.00145 0.01379
O4 0.01604 -0.00707 -0.01243
O5 0.00496 -0.00052 -0.00159
O6 0.00980 0.00254 0.00456
O7 -0.00026 0.00385 0.00185
O8 -0.00431 -0.00339 -0.00013
O9 0.00063 -0.00066 0.00097
O10 -0.01503 -0.01638 -0.00068
O11 -0.00001 -0.00159 -0.00085
O12 0.00313 -0.00356 0.00398
O13 0.00186 -0.00402 -0.00097
O14 0.00241 0.00011 -0.00341
O15 0.00100 -0.00220 0.00141
O16 0.00020 0.00711 0.00148
O17 -0.00109 -0.00235 -0.00012
O18 -0.00150 0.00235 -0.00494
O19 0.00044 -0.00156 0.00043
O20 -0.00064 -0.00135 0.00032
O21 -0.00100 -0.00092 -0.00163
O22 -0.00046 -0.00098 0.00087
O23 0.00101 -0.00292 -0.00284
O24 0.00545 -0.00640 0.00899
O25 -0.00196 0.00047 0.00024
O26 -0.01920 0.09521 0.00233
O27 -0.00368 -0.00099 0.01367
O28 -0.01651 -0.01736 0.00073
O29 0.00365 -0.00036 -0.00101
O30 0.00359 -0.00378 0.00427
O31 0.00155 0.00784 0.00328
O32 -0.00052 0.00031 0.00106
O33 0.01114 0.00218 0.00442
O34 -0.00004 0.00218 -0.00010
O35 0.00063 -0.00192 0.00111
O36 -0.00154 -0.00040 -0.00116
K1 0.00115 -0.00433 0.00005
K2 -0.00118 -0.00124 -0.00060
K3 -0.00055 -0.00029 0.00009
K4 0.00031 -0.00273 -0.00041
K5 0.00013 0.00144 -0.00140
K6 0.00011 -0.00075 -0.00089
K7 -0.00049 -0.00010 0.00102
K8 -0.00076 0.00005 -0.00173
K9 0.00003 0.00025 -0.00011
K10 0.00024 -0.00039 0.00038
K11 -0.00010 -0.00321 -0.00151
K12 0.00046 0.00009 0.00089
Nb1 0.00184 0.01053 0.00503
Nb2 0.00606 -0.02827 -0.00185
Nb3 -0.00065 -0.00584 -0.00445
Nb4 -0.00494 0.00450 -0.01030
Ru1 0.00041 0.00969 0.00420
Ru2 -0.00088 0.01204 -0.00198
Ru3 -0.00538 -0.00039 -0.00639
Ru4 -0.00470 -0.00276 -0.00724
Ta1 -0.00044 -0.00264 -0.00378
Ta2 -0.00514 0.01277 0.00379
Ta3 0.00316 -0.02561 0.00123
Ta4 0.00415 -0.00299 0.00641

O26 moved by -0.00475 -0.00580 0.01300
O1 -0.01518 0.03260 0.01570
O2 -0.00328 0.00071 0.00210
O3 -0.00290 -0.02448 0.05480
O4 -0.01097 0.03650 0.01973
O5 -0.05404 -0.01069 0.02419
O6 -0.01312 0.01045 -0.02303
O7 -0.00102 0.00495 0.00300
O8 -0.00560 -0.00482 -0.00125
O9 0.00049 -0.00027 0.00035
O10 -0.01168 -0.03577 -0.01375
O11 -0.00765 -0.00030 0.00455
O12 0.00539 -0.00371 0.01076
O13 0.00239 -0.00119 0.00175
O14 -0.00589 0.00203 0.00271
O15 -0.00057 0.00034 -0.00217
O16 -0.00002 0.01074 0.00648
O17 0.00689 0.00122 -0.00389
O18 0.00026 0.00214 0.00059
O19 -0.00055 -0.00407 -0.00195
O20 -0.01051 -0.00562 0.01144
O21 -0.00130 -0.00030 -0.00266
O22 -0.00138 -0.00320 -0.00117
O23 0.00966 0.00132 -0.00702
O24 0.00307 -0.00266 0.00397
O25 -0.00134 0.00246 0.00300
O26 0.20582 0.07149 -0.16457
O27 -0.00177 -0.02237 0.05154
O28 -0.01323 -0.03377 -0.01104
O29 0.00426 -0.00120 -0.00052
O30 0.00486 -0.00575 0.00891
O31 0.00052 0.00820 0.00394
O32 -0.00053 -0.00079 0.00209
O33 -0.01365 0.01085 -0.02476
O34 -0.00018 0.00565 0.00456
O35 -0.05177 -0.01199 0.02309
O36 -0.00036 -0.00226 0.00326
K1 -0.00345 -0.00204 0.00372
K2 0.00182 -0.00120 0.00092
K3 0.00089 -0.00024 -0.00365
K4 -0.00394 -0.00197 0.00326
K5 0.00127 0.00271 -0.00202
K6 0.00143 -0.00073 -0.00405
K7 0.00291 -0.00046 0.00263
K8 -0.00459 -0.00006 0.00278
K9 -0.00073 0.00015 -0.00080
K10 0.00146 0.00120 -0.00016
K11 -0.00333 -0.00160 0.00391
K12 -0.00028 -0.00009 0.00016
Nb1 -0.00061 0.01660 0.01628
Nb2 -0.00306 -0.01564 0.02553
Nb3 0.00292 -0.00740 -0.01408
Nb4 -0.01278 0.01260 -0.03542
Ru1 -0.00162 -0.01655 -0.00666
Ru2 -0.00379 0.01791 0.00853
Ru3 0.01683 0.00034 -0.00073
Ru4 0.01669 -0.00276 0.00006
Ta1 -0.00836 0.00599 -0.03013
Ta2 -0.00580 -0.01744 -0.00804
Ta3 -0.01646 -0.01051 0.03640
Ta4 0.00746 -0.00528 -0.00316

O26 moved by 0.00475 0.00580 -0.01300
O1 0.01329 -0.03174 -0.01807
O2 -0.00476 -0.00184 -0.00138
O3 0.00404 0.02241 -0.05038
O4 0.01366 -0.02920 -0.01438
O5 0.06025 0.01157 -0.02663
O6 0.01107 -0.01015 0.02401
O7 0.00048 0.00091 0.00043
O8 0.00738 0.00524 -0.00222
O9 0.00182 -0.00040 0.00344
O10 0.01335 0.04121 0.01631
O11 0.00211 -0.00198 -0.00258
O12 0.00231 -0.00367 0.00167
O13 0.00104 -0.00023 -0.00261
O14 0.00540 -0.00016 -0.00557
O15 -0.00003 0.00104 0.00165
O16 -0.00014 0.00324 -0.00319
O17 -0.00825 -0.00105 0.00419
O18 -0.00225 0.00223 -0.00703
O19 0.00074 0.00567 0.00340
O20 0.01308 0.00540 -0.01550
O21 0.00055 -0.00076 0.00163
O22 -0.00040 0.00722 0.00424
O23 -0.00722 -0.00089 0.00221
O24 0.00524 -0.00392 0.01045
O25 -0.00270 0.00455 -0.00179
O26 -0.20152 -0.07133 0.16707
O27 0.00217 0.02402 -0.05161
O28 0.01251 0.03545 0.01530
O29 0.00186 -0.00033 -0.00349
O30 0.00077 -0.00026 -0.00405
O31 0.00218 0.00539 0.00220
O32 -0.00115 0.00061 -0.00198
O33 0.01190 -0.00997 0.02256
O34 -0.00055 -0.00194 -0.00473
O35 0.05078 0.00920 -0.02140
O36 -0.00410 0.00297 -0.00919
K1 0.00348 0.00152 -0.00500
K2 -0.00355 -0.00051 -0.00229
K3 -0.00192 0.00073 0.00270
K4 0.00365 0.00183 -0.00381
K5 -0.00179 -0.00123 0.00027
K6 -0.00130 0.00035 0.00160
K7 -0.00315 0.00064 -0.00074
K8 0.00251 0.00339 -0.00580
K9 0.00086 -0.00010 0.00064
K10 -0.00170 -0.00304 0.00196
K11 0.00279 0.00063 -0.00566
K12 0.00125 -0.00024 0.00165
Nb1 -0.00075 -0.02392 -0.01084
Nb2 0.01047 0.01104 -0.03065
Nb3 -0.00236 -0.00068 -0.00107
Nb4 0.00682 -0.01123 0.02834
Ru1 0.00512 0.01438 0.00620
Ru2 -0.00152 -0.01949 -0.01792
Ru3 -0.02206 -0.00088 -0.00408
Ru4 -0.02022 -0.00405 -0.00543
Ta1 0.00959 -0.01693 0.03452
Ta2 -0.00148 0.01678 0.00563
Ta3 0.00805 0.00976 -0.03316
Ta4 0.00232 0.00278 0.00997

O27 moved by 0.01500 0.00000 0.00000
O1 -0.00121 0.00081 -0.00107
O2 -0.00190 0.00061 0.00035
O3 0.00034 -0.00096 0.00208
O4 0.00138 -0.02469 -0.00081
O5 0.00324 0.00002 -0.00002
O6 0.01809 -0.01496 0.03472
O7 0.00026 0.00482 0.00420
O8 0.00303 0.00128 -0.00181
O9 0.00233 0.00073 0.00139
O10 0.00092 0.00275 0.00106
O11 -0.00288 -0.00216 0.00019
O12 0.00442 -0.00404 0.00595
O13 0.00220 -0.02955 -0.00411
O14 -0.00230 0.00120 -0.00037
O15 -0.00229 0.00052 -0.00274
O16 0.00006 0.00683 0.00123
O17 -0.00049 -0.00080 -0.00074
O18 -0.00298 0.00205 -0.00569
O19 0.00060 0.00272 0.00318
O20 -0.00855 0.00176 -0.00671
O21 0.00241 0.00007 0.00606
O22 0.00160 0.00205 0.00065
O23 -0.00087 0.00043 -0.00140
O24 0.00466 -0.00362 0.00695
O25 -0.00228 0.00411 0.00074
O26 -0.00788 0.00201 -0.00355
O27 -0.14390 0.04033 -0.08749
O28 0.00034 0.01859 0.02017
O29 0.05510 -0.00186 -0.00107
O30 0.02181 -0.01837 0.03688
O31 0.00403 0.00683 0.00211
O32 -0.00094 -0.00059 0.00141
O33 0.00280 0.00102 -0.00248
O34 0.00013 0.01900 0.01805
O35 0.05209 -0.00193 0.00247
O36 0.00140 0.00107 -0.00462
K1 0.00052 0.00045 -0.00111
K2 -0.00193 0.00004 -0.00088
K3 0.00005 0.00085 -0.00089
K4 0.00026 -0.00011 -0.00136
K5 0.00313 0.00084 0.00090
K6 0.00425 -0.00174 -0.00057
K7 -0.00133 -0.00044 -0.00013
K8 0.00258 0.00047 -0.00028
K9 -0.00120 -0.00051 -0.00118
K10 0.00033 -0.00091 -0.00011
K11 0.00291 -0.00060 0.00103
K12 -0.00060 0.00072 0.00074
Nb1 -0.00071 -0.01579 -0.00506
Nb2 0.02009 0.00012 -0.00080
Nb3 -0.00268 -0.00434 -0.00653
Nb4 0.01624 0.00566 -0.00461
Ru1 0.00525 0.02065 0.01350
Ru2 -0.00539 -0.00120 -0.00378
Ru3 -0.01087 0.00847 -0.02697
Ru4 -0.04277 -0.01208 0.01757
Ta1 0.00259 -0.00539 0.00159
Ta2 -0.00168 -0.00027 -0.00142
Ta3 0.00110 0.00033 -0.00030
Ta4 0.00512 -0.01330 -0.00450

O27 moved by -0.01500 0.00000 0.00000
O1 -0.00075 -0.00025 -0.00124
O2 -0.00611 -0.00173 0.00034
O3 0.00090 -0.00059 0.00113
O4 0.00126 0.03235 0.00606
O5 0.00345 0.00098 -0.00272
O6 -0.01970 0.01528 -0.03382
O7 -0.00078 0.00103 -0.00076
O8 -0.00129 -0.00087 -0.00164
O9 -0.00004 -0.00140 0.00238
O10 0.00068 0.00287 0.00174
O11 -0.00269 -0.00014 0.00179
O12 0.00327 -0.00333 0.00648
O13 0.00138 0.02802 0.00329
O14 0.00179 0.00067 -0.00248
O15 0.00170 0.00086 0.00219
O16 -0.00025 0.00707 0.00203
O17 -0.00083 0.00097 0.00101
O18 0.00100 0.00231 -0.00077
O19 -0.00039 -0.00110 -0.00171
O20 0.01095 -0.00204 0.00279
O21 -0.00314 -0.00111 -0.00707
O22 -0.00341 0.00204 0.00245
O23 0.00333 0.00001 -0.00340
O24 0.00363 -0.00297 0.00751
O25 -0.00179 0.00296 0.00049
O26 0.01131 -0.00199 0.00622
O27 0.14424 -0.03922 0.08862
O28 -0.00113 -0.01708 -0.01622
O29 -0.04998 0.00044 -0.00319
O30 -0.01617 0.01228 -0.03183
O31 -0.00135 0.00670 0.00399
O32 -0.00076 0.00040 -0.00128
O33 -0.00477 -0.00022 0.00045
O34 -0.00071 -0.01523 -0.01811
O35 -0.05250 -0.00109 -0.00028
O36 -0.00608 -0.00023 -0.00159
K1 -0.00059 -0.00068 -0.00026
K2 0.00021 -0.00174 -0.00050
K3 -0.00109 -0.00033 -0.00006
K4 -0.00064 -0.00016 0.00055
K5 -0.00339 0.00096 -0.00260
K6 -0.00386 0.00112 -0.00210
K7 0.00110 0.00061 0.00201
K8 -0.00482 0.00279 -0.00243
K9 0.00132 0.00056 0.00104
K10 -0.00057 -0.00095 0.00188
K11 -0.00359 -0.00052 -0.00250
K12 0.00155 -0.00106 0.00108
Nb1 -0.00068 0.00850 0.01051
Nb2 -0.01908 -0.00658 -0.00025
Nb3 0.00328 -0.00363 -0.00857
Nb4 -0.02276 -0.00320 -0.00483
Ru1 -0.00181 -0.02278 -0.01388
Ru2 0.00013 -0.00041 -0.00565
Ru3 0.00548 -0.00893 0.02195
Ru4 0.03940 0.00518 -0.02275
Ta1 -0.00089 -0.00569 0.00314
Ta2 -0.00556 -0.00042 -0.00107
Ta3 -0.00203 0.00004 0.00116
Ta4 0.00460 0.01070 0.01128

O27 moved by -0.00300 0.01470 -0.00002
O1 -0.00031 -0.00162 -0.00214
O2 -0.00416 -0.00043 0.00076
O3 0.00078 0.00198 -0.00480
O4 -0.00943 0.05447 0.00137
O5 0.00509 0.00137 -0.00385
O6 -0.01969 0.01557 -0.03402
O7 -0.00074 0.00271 0.00036
O8 0.00076 0.00029 -0.00138
O9 0.00195 0.00104 0.00238
O10 0.00145 0.00511 0.00144
O11 -0.00323 0.00152 0.00192
O12 0.00339 -0.00319 0.00649
O13 -0.01005 0.05099 -0.00164
O14 0.00035 0.00082 -0.00155
O15 -0.00037 0.00440 0.00129
O16 0.00064 0.00926 0.00164
O17 -0.00119 0.00255 0.00105
O18 -0.00116 0.00602 -0.00181
O19 -0.00034 0.00063 -0.00057
O20 0.01790 0.00359 -0.02001
O21 -0.00049 -0.00086 -0.00099
O22 -0.00181 0.00198 0.00239
O23 0.00186 0.00012 -0.00251
O24 0.00372 -0.00285 0.00750
O25 -0.00135 0.00156 -0.00043
O26 0.01823 0.00413 -0.01658
O27 0.06803 -0.13262 0.08901
O28 0.00345 -0.00851 0.00670
O29 -0.02517 -0.00617 0.00174
O30 -0.01596 0.01250 -0.03180
O31 0.00037 0.00652 0.00387
O32 0.00092 0.00079 -0.00240
O33 -0.00088 -0.00149 0.00124
O34 0.00348 -0.00726 0.00475
O35 -0.02890 -0.00713 0.00450
O36 -0.00198 -0.00161 -0.00049
K1 -0.00030 -0.00145 0.00040
K2 0.00022 -0.00174 -0.00050
K3 -0.00078 -0.00108 0.00063
K4 -0.00026 0.00032 0.00058
K5 -0.00081 0.00408 -0.00264
K6 -0.00200 0.00339 -0.00212
K7 0.00034 0.00075 0.00138
K8 -0.00303 0.00504 -0.00243
K9 0.00053 0.00070 0.00034
K10 -0.00018 -0.00047 0.00189
K11 -0.00108 0.00260 -0.00251
K12 0.00157 -0.00103 0.00108
Nb1 -0.00093 -0.00192 0.00344
Nb2 0.00107 0.01746 -0.00049
Nb3 0.00051 -0.00705 -0.00859
Nb4 -0.00322 0.02079 -0.00495
Ru1 0.00145 -0.04306 -0.02031
Ru2 -0.00242 -0.00352 -0.00562
Ru3 0.00760 -0.00649 0.02204
Ru4 0.01897 0.00434 -0.01633
Ta1 -0.01112 -0.00757 0.01003
Ta2 -0.00399 0.00149 -0.00108
Ta3 -0.01204 -0.00222 0.00813
Ta4 0.00473 0.00045 0.00422

O27 moved by 0.00300 -0.01470 0.00002
O1 -0.00166 0.00216 -0.00019
O2 -0.00388 -0.00069 -0.00005
O3 0.00046 -0.00352 0.00800
O4 0.01249 -0.04787 0.00415
O5 0.00162 -0.00035 0.00108
O6 0.01799 -0.01535 0.03493
O7 0.00021 0.00311 0.00305
O8 0.00100 0.00010 -0.00208
O9 0.00033 -0.00172 0.00140
O10 0.00014 0.00053 0.00137
O11 -0.00222 -0.00378 0.00000
O12 0.00430 -0.00417 0.00594
O13 0.01320 -0.05147 0.00055
O14 -0.00084 0.00106 -0.00132
O15 -0.00008 -0.00318 -0.00160
O16 -0.00082 0.00461 0.00160
O17 -0.00027 -0.00240 -0.00072
O18 -0.00096 -0.00151 -0.00488
O19 0.00057 0.00103 0.00208
O20 -0.01530 -0.00394 0.01603
O21 -0.00023 -0.00018 -0.00003
O22 -0.00001 0.00198 0.00064
O23 0.00057 0.00031 -0.00227
O24 0.00457 -0.00375 0.00695
O25 -0.00271 0.00553 0.00168
O26 -0.01501 -0.00404 0.01932
O27 -0.06770 0.13373 -0.08789
O28 -0.00412 0.00983 -0.00283
O29 0.03142 0.00454 -0.00573
O30 0.02168 -0.01850 0.03686
O31 0.00232 0.00714 0.00228
O32 -0.00266 -0.00099 0.00257
O33 -0.00126 0.00240 -0.00349
O34 -0.00416 0.01121 -0.00474
O35 0.02738 0.00431 -0.00257
O36 -0.00252 0.00235 -0.00549
K1 0.00025 0.00121 -0.00179
K2 -0.00196 0.00001 -0.00088
K3 -0.00027 0.00161 -0.00155
K4 -0.00012 -0.00058 -0.00140
K5 0.00054 -0.00229 0.00090
K6 0.00241 -0.00400 -0.00056
K7 -0.00057 -0.00056 0.00052
K8 0.00078 -0.00180 -0.00028
K9 -0.00040 -0.00066 -0.00051
K10 -0.00006 -0.00139 -0.00012
K11 0.00040 -0.00372 0.00107
K12 -0.00059 0.00073 0.00074
Nb1 -0.00057 -0.00527 0.00186
Nb2 0.00067 -0.02302 -0.00056
Nb3 0.00001 -0.00103 -0.00651
Nb4 -0.00404 -0.01924 -0.00449
Ru1 0.00200 0.04093 0.01991
Ru2 -0.00276 0.00201 -0.00380
Ru3 -0.01299 0.00602 -0.02705
Ru4 -0.02234 -0.01123 0.01116
Ta1 0.01269 -0.00343 -0.00545
Ta2 -0.00325 -0.00218 -0.00141
Ta3 0.01123 0.00251 -0.00712
Ta4 0.00510 -0.00315 0.00270

O27 moved by -0.00475 -0.00580 0.01300
O1 -0.00303 0.00391 0.00257
O2 -0.00185 0.00071 -0.00044
O3 0.00056 -0.00730 0.01666
O4 0.00946 -0.04033 -0.00706
O5 -0.00088 -0.00144 0.00354
O6 0.02848 -0.02377 0.05470
O7 0.00084 0.00619 0.00579
O8 0.00322 0.00141 -0.00261
O9 -0.00017 -0.00088 -0.00027
O10 -0.00056 -0.00137 0.00084
O11 -0.00141 -0.00255 -0.00138
O12 0.00345 -0.00346 0.00766
O13 0.01039 -0.04509 -0.01035
O14 -0.00311 0.00208 0.00176
O15 -0.00174 0.00078 -0.00513
O16 -0.00161 0.00278 0.00110
O17 0.00043 -0.00133 -0.00193
O18 -0.00242 0.00244 -0.00820
O19 0.00114 0.00412 0.00478
O20 -0.03031 -0.01922 0.03981
O21 0.00421 0.00035 0.01018
O22 -0.00058 0.00108 -0.00056
O23 -0.00176 0.00127 0.00067
O24 0.00373 -0.00305 0.00859
O25 -0.00409 0.00729 0.00457
O26 -0.03057 -0.02011 0.04406
O27 -0.04593 0.09976 -0.22361
O28 0.00931 0.03110 0.02658
O29 0.02928 0.00470 -0.01578
O30 0.03219 -0.02703 0.05630
O31 0.00163 0.00604 0.00088
O32 -0.00523 -0.00212 0.00507
O33 -0.00458 0.00286 -0.00661
O34 0.00894 0.03085 0.02436
O35 0.02482 0.00447 -0.01256
O36 -0.00591 0.00274 -0.00867
K1 0.00014 0.00186 -0.00216
K2 -0.00192 -0.00003 -0.00037
K3 -0.00040 0.00225 -0.00194
K4 -0.00012 -0.00051 -0.00347
K5 -0.00006 -0.00123 0.00431
K6 0.00032 -0.00192 0.00412
K7 -0.00137 -0.00055 0.00005
K8 -0.00092 -0.00002 0.00384
K9 -0.00122 -0.00063 -0.00105
K10 -0.00009 -0.00131 -0.00221
K11 -0.00017 -0.00269 0.00450
K12 -0.00054 0.00068 0.00126
Nb1 -0.00280 -0.02361 -0.00903
Nb2 -0.01319 -0.00844 0.02312
Nb3 -0.00032 -0.00133 -0.00367
Nb4 -0.02138 -0.00084 0.01653
Ru1 0.00263 0.03301 0.02443
Ru2 -0.00318 0.00176 -0.00152
Ru3 -0.02074 0.01270 -0.04015
Ru4 -0.01869 -0.01040 0.01693
Ta1 0.02780 0.00167 -0.01477
Ta2 0.00063 -0.00499 -0.00935
Ta3 0.02630 0.00776 -0.01631
Ta4 0.00296 -0.02110 -0.00837

O27 moved by 0.00475 0.00580 -0.01300
O1 0.00105 -0.00329 -0.00489
O2 -0.00620 -0.00183 0.00119
O3 0.00068 0.00576 -0.01346
O4 -0.00668 0.04775 0.01209
O5 0.00759 0.00245 -0.00633
O6 -0.03004 0.02387 -0.05328
O7 -0.00136 -0.00027 -0.00232
O8 -0.00143 -0.00101 -0.00090
O9 0.00246 0.00020 0.00405
O10 0.00215 0.00691 0.00189
O11 -0.00411 0.00028 0.00333
O12 0.00424 -0.00390 0.00482
O13 -0.00696 0.04379 0.00974
O14 0.00262 -0.00020 -0.00461
O15 0.00116 0.00057 0.00459
O16 0.00144 0.01119 0.00222
O17 -0.00180 0.00149 0.00223
O18 0.00043 0.00196 0.00175
O19 -0.00093 -0.00256 -0.00334
O20 0.03362 0.01944 -0.04485
O21 -0.00494 -0.00139 -0.01120
O22 -0.00123 0.00288 0.00360
O23 0.00420 -0.00085 -0.00548
O24 0.00455 -0.00354 0.00582
O25 0.00004 -0.00028 -0.00333
O26 0.03308 0.01961 -0.04026
O27 0.04627 -0.09862 0.22472
O28 -0.00992 -0.02930 -0.02263
O29 -0.02283 -0.00631 0.01195
O30 -0.02661 0.02116 -0.05176
O31 0.00106 0.00760 0.00528
O32 0.00350 0.00191 -0.00489
O33 0.00236 -0.00189 0.00421
O34 -0.00969 -0.02739 -0.02443
O35 -0.02655 -0.00731 0.01432
O36 0.00149 -0.00207 0.00285
K1 -0.00020 -0.00206 0.00080
K2 0.00019 -0.00168 -0.00098
K3 -0.00064 -0.00176 0.00098
K4 -0.00026 0.00022 0.00263
K5 -0.00026 0.00300 -0.00604
K6 0.00002 0.00133 -0.00679
K7 0.00112 0.00072 0.00187
K8 -0.00126 0.00324 -0.00655
K9 0.00135 0.00068 0.00087
K10 -0.00015 -0.00053 0.00401
K11 -0.00046 0.00159 -0.00595
K12 0.00151 -0.00100 0.00053
Nb1 0.00138 0.01633 0.01453
Nb2 0.01795 0.00054 -0.02096
Nb3 0.00091 -0.00680 -0.01154
Nb4 0.01111 0.00474 -0.02918
Ru1 0.00081 -0.03515 -0.02482
Ru2 -0.00207 -0.00324 -0.00779
Ru3 0.01535 -0.01316 0.03514
Ru4 0.01532 0.00353 -0.02210
Ta1 -0.02666 -0.01270 0.01933
Ta2 -0.00787 0.00430 0.00688
Ta3 -0.02668 -0.00743 0.01735
Ta4 0.00678 0.01850 0.01510

O28 moved by 0.01500 0.00000 0.00000
O1 0.00206 0.00110 -0.00162
O2 -0.00408 -0.00086 0.00017
O3 0.00091 -0.00006 0.00048
O4 0.00216 0.00284 0.00288
O5 0.00561 0.00064 -0.00165
O6 -0.00114 -0.01069 0.00448
O7 -0.00064 0.00250 0.00267
O8 0.01571 0.01894 -0.00358
O9 0.00134 0.00021 0.00098
O10 0.00325 0.00841 0.00291
O11 -0.00375 -0.00155 0.00119
O12 0.00359 -0.00306 0.00407
O13 0.00144 -0.00135 0.00056
O14 0.00258 0.00148 -0.00173
O15 0.00037 -0.01122 0.00495
O16 -0.00003 0.00669 0.00041
O17 0.00228 0.00026 -0.00050
O18 -0.00014 0.00168 -0.00148
O19 0.00107 -0.00072 0.00044
O20 0.00103 -0.00048 -0.00203
O21 -0.00066 0.00388 0.01104
O22 0.00136 0.00284 0.00124
O23 0.01486 -0.01274 -0.01796
O24 0.00735 -0.00394 0.00892
O25 -0.00073 0.00118 -0.00130
O26 0.01555 0.01933 0.00035
O27 0.00096 0.00456 0.01375
O28 -0.09665 0.00198 0.00299
O29 0.00634 -0.00025 -0.00257
O30 0.00372 -0.00359 0.00426
O31 0.00232 0.00417 0.00123
O32 -0.00175 -0.00028 0.00019
O33 0.00198 -0.00018 0.00044
O34 0.00046 0.00401 0.00224
O35 0.01276 -0.01363 -0.01402
O36 -0.00253 0.00084 -0.00471
K1 0.00008 0.00023 -0.00060
K2 -0.00053 -0.00047 -0.00060
K3 -0.00074 0.00025 -0.00051
K4 0.00244 -0.00006 -0.00041
K5 0.00250 0.00123 -0.00173
K6 0.00062 -0.00013 -0.00091
K7 0.00461 -0.00027 0.00180
K8 0.00057 0.00161 -0.00170
K9 0.00057 0.00016 0.00048
K10 -0.00055 -0.00138 0.00038
K11 -0.00084 -0.00094 -0.00128
K12 0.00024 -0.00019 0.00089
Nb1 0.02534 -0.00206 0.00343
Nb2 0.02654 -0.00306 -0.00211
Nb3 0.00183 -0.00270 -0.00449
Nb4 -0.00720 0.00178 -0.01030
Ru1 0.00064 0.00161 -0.00470
Ru2 -0.01449 -0.00506 -0.00207
Ru3 -0.00280 0.00245 -0.00630
Ru4 -0.01234 -0.00425 0.00186
Ta1 0.00231 -0.00451 0.00530
Ta2 -0.01631 -0.00142 0.00359
Ta3 -0.01340 -0.00495 0.00277
Ta4 0.00199 -0.00077 -0.00248

O28 moved by -0.01500 0.00000 0.00000
O1 -0.00401 -0.00055 -0.00068
O2 -0.00394 -0.00027 0.00052
O3 0.00033 -0.00149 0.00274
O4 0.00062 0.00530 0.00268
O5 0.00102 0.00034 -0.00109
O6 -0.00060 0.01096 -0.00348
O7 0.00011 0.00328 0.00074
O8 -0.01381 -0.01818 0.00011
O9 0.00094 -0.00088 0.00279
O10 -0.00167 -0.00280 -0.00011
O11 -0.00182 -0.00074 0.00079
O12 0.00411 -0.00432 0.00839
O13 0.00202 -0.00008 -0.00144
O14 -0.00312 0.00039 -0.00109
O15 -0.00085 0.01259 -0.00545
O16 -0.00015 0.00721 0.00285
O17 -0.00357 -0.00006 0.00075
O18 -0.00183 0.00268 -0.00496
O19 -0.00086 0.00183 0.00079
O20 0.00152 0.00026 -0.00202
O21 -0.00018 -0.00488 -0.01212
O22 -0.00320 0.00116 0.00179
O23 -0.01251 0.01346 0.01344
O24 0.00094 -0.00263 0.00553
O25 -0.00334 0.00594 0.00257
O26 -0.01237 -0.01974 0.00244
O27 -0.00051 -0.00349 -0.01258
O28 0.09593 -0.00042 0.00102
O29 -0.00012 -0.00126 -0.00152
O30 0.00194 -0.00244 0.00062
O31 0.00037 0.00939 0.00487
O32 0.00007 0.00008 -0.00006
O33 -0.00413 0.00107 -0.00270
O34 -0.00118 -0.00024 -0.00238
O35 -0.01409 0.01044 0.01575
O36 -0.00197 -0.00009 -0.00130
K1 -0.00016 -0.00046 -0.00077
K2 -0.00118 -0.00123 -0.00078
K3 -0.00029 0.00027 -0.00044
K4 -0.00282 -0.00023 -0.00036
K5 -0.00300 0.00030 -0.00006
K6 -0.00047 -0.00026 -0.00155
K7 -0.00410 0.00035 0.00033
K8 -0.00317 0.00152 -0.00142
K9 -0.00045 -0.00012 -0.00063
K10 0.00033 -0.00048 0.00140
K11 0.00038 0.00011 -0.00017
K12 0.00073 -0.00013 0.00093
Nb1 -0.02682 -0.00652 0.00150
Nb2 -0.02590 -0.00125 -0.00057
Nb3 -0.00122 -0.00532 -0.01064
Nb4 0.00091 -0.00030 0.00299
Ru1 0.00276 -0.00395 0.00421
Ru2 0.00918 0.00348 -0.00725
Ru3 -0.00254 -0.00271 0.00141
Ru4 0.00892 -0.00262 -0.00695
Ta1 -0.00082 -0.00655 -0.00068
Ta2 0.00913 0.00069 -0.00617
Ta3 0.01274 0.00534 -0.00185
Ta4 0.00779 -0.00175 0.00930

O28 moved by -0.00300 0.01470 -0.00002
O1 -0.00101 -0.01060 -0.00601
O2 -0.00665 -0.00117 0.00328
O3 0.00057 0.00121 -0.00144
O4 0.00027 0.07802 0.03201
O5 0.00655 0.00324 -0.00421
O6 -0.02769 0.04521 -0.03835
O7 -0.00056 0.00313 0.00169
O8 0.04664 0.02257 -0.01564
O9 0.00107 0.00132 -0.00065
O10 0.00519 0.01357 0.00288
O11 -0.00268 0.00101 0.00013
O12 0.00455 -0.00574 0.01055
O13 0.00135 -0.00191 -0.00098
O14 -0.00148 -0.00036 0.00085
O15 -0.02797 0.04667 -0.04032
O16 -0.00030 0.00627 0.00104
O17 0.00317 0.00242 -0.00283
O18 -0.00067 0.00268 -0.00206
O19 -0.00181 0.07576 0.03058
O20 -0.00163 -0.00094 0.00104
O21 0.01670 -0.00700 0.03393
O22 -0.00104 -0.00867 -0.00310
O23 -0.04023 0.00636 0.02474
O24 0.00276 -0.00300 0.00516
O25 -0.00480 0.01022 0.00555
O26 0.04249 0.02325 -0.00925
O27 0.01745 -0.00559 0.03599
O28 0.02006 -0.29074 -0.08823
O29 0.00111 -0.00216 0.00032
O30 0.00331 -0.00273 0.00402
O31 -0.00088 0.01259 0.00727
O32 -0.00156 0.00190 -0.00031
O33 -0.00101 0.00027 -0.00158
O34 0.00163 0.01091 0.00947
O35 -0.04378 0.00386 0.02864
O36 -0.00146 -0.00141 0.00072
K1 0.00120 -0.00498 0.00035
K2 0.00009 -0.00525 0.00021
K3 -0.00064 0.00098 -0.00036
K4 -0.00037 0.00636 0.00125
K5 -0.00020 0.00728 -0.00006
K6 0.00044 -0.00133 -0.00407
K7 -0.00115 0.00635 0.00307
K8 -0.00173 0.00796 0.00077
K9 0.00035 -0.00116 -0.00329
K10 -0.00157 -0.00271 -0.00046
K11 -0.00164 -0.00229 -0.00222
K12 0.00043 0.00059 0.00096
Nb1 -0.00624 0.01737 0.01239
Nb2 0.00163 0.00354 -0.00469
Nb3 0.00126 -0.00805 -0.01086
Nb4 -0.01095 0.00858 -0.02438
Ru1 0.01277 -0.03257 0.01467
Ru2 -0.02421 -0.00409 0.00942
Ru3 0.00852 -0.03260 0.01126
Ru4 0.01887 0.00675 -0.01250
Ta1 0.00245 -0.00930 -0.00141
Ta2 0.01911 0.00886 -0.01180
Ta3 -0.02331 -0.00614 0.01378
Ta4 -0.00273 0.00547 -0.01689

O28 moved by 0.00300 -0.01470 0.00002
O1 -0.00097 0.01120 0.00368
O2 -0.00142 0.00004 -0.00260
O3 0.00068 -0.00272 0.00465
O4 0.00253 -0.07144 -0.02708
O5 0.00026 -0.00217 0.00139
O6 0.02655 -0.04562 0.04022
O7 0.00003 0.00299 0.00184
O8 -0.04442 -0.02229 0.01196
O9 0.00119 -0.00202 0.00442
O10 -0.00361 -0.00798 -0.00009
O11 -0.00273 -0.00331 0.00178
O12 0.00316 -0.00165 0.00185
O13 0.00212 0.00015 0.00000
O14 0.00098 0.00223 -0.00375
O15 0.02687 -0.04464 0.03897
O16 0.00012 0.00763 0.00222
O17 -0.00461 -0.00231 0.00316
O18 -0.00137 0.00173 -0.00451
O19 0.00198 -0.07314 -0.02874
O20 0.00422 0.00073 -0.00507
O21 -0.01738 0.00547 -0.03507
O22 -0.00077 0.01264 0.00617
O23 0.04218 -0.00626 -0.02930
O24 0.00553 -0.00364 0.00928
O25 0.00073 -0.00316 -0.00431
O26 -0.03975 -0.02320 0.01229
O27 -0.01716 0.00717 -0.03477
O28 -0.02078 0.29188 0.09204
O29 0.00507 0.00066 -0.00434
O30 0.00243 -0.00336 0.00103
O31 0.00357 0.00104 -0.00113
O32 -0.00029 -0.00209 0.00053
O33 -0.00113 0.00067 -0.00065
O34 -0.00234 -0.00714 -0.00961
O35 0.04284 -0.00648 -0.02688
O36 -0.00305 0.00216 -0.00667
K1 -0.00124 0.00477 -0.00173
K2 -0.00184 0.00354 -0.00156
K3 -0.00043 -0.00047 -0.00057
K4 -0.00010 -0.00678 -0.00180
K5 -0.00020 -0.00564 -0.00195
K6 -0.00031 0.00091 0.00162
K7 0.00121 -0.00623 -0.00109
K8 -0.00056 -0.00486 -0.00379
K9 -0.00021 0.00123 0.00312
K10 0.00131 0.00087 0.00224
K11 0.00122 0.00145 0.00077
K12 0.00057 -0.00090 0.00084
Nb1 0.00529 -0.01342 -0.00125
Nb2 -0.00125 -0.01982 -0.00394
Nb3 -0.00074 0.00004 -0.00420
Nb4 0.00457 -0.00693 0.01688
Ru1 -0.00921 0.03065 -0.01470
Ru2 0.01905 0.00272 -0.01881
Ru3 -0.01404 0.03194 -0.01665
Ru4 -0.02227 -0.01375 0.00725
Ta1 -0.00085 -0.00177 0.00595
Ta2 -0.02630 -0.00946 0.00937
Ta3 0.02253 0.00633 -0.01279
Ta4 0.01259 -0.00817 0.02389

O28 moved by -0.00475 -0.00580 0.01300
O1 -0.00277 -0.00020 -0.00159
O2 -0.00561 -0.00064 0.00303
O3 0.00014 -0.00199 0.00274
O4 0.00164 0.00027 0.00239
O5 0.00356 -0.00008 -0.00164
O6 0.00755 -0.01652 0.00389
O7 0.00096 0.00271 0.00287
O8 -0.01141 -0.01284 -0.00461
O9 0.00078 -0.00139 0.00290
O10 -0.00085 -0.00265 -0.00057
O11 -0.00349 -0.00191 0.00229
O12 0.00389 -0.00413 0.00921
O13 0.00291 -0.00071 0.00058
O14 -0.00058 0.00102 -0.00049
O15 0.00758 -0.01526 0.00226
O16 -0.00107 0.00667 0.00480
O17 -0.00089 -0.00034 0.00017
O18 0.00090 0.00100 0.00046
O19 0.00025 -0.00282 0.00050
O20 -0.00002 -0.00012 0.00039
O21 0.00855 0.00822 0.01483
O22 -0.00218 0.00158 0.00117
O23 -0.01179 0.01240 0.00555
O24 0.00184 -0.00212 0.00423
O25 -0.00318 0.00572 0.00261
O26 -0.01070 -0.01393 -0.00236
O27 0.00876 0.00886 0.01505
O28 0.03055 0.03558 -0.08365
O29 0.00266 -0.00065 -0.00116
O30 0.00486 -0.00426 0.00635
O31 0.00047 0.00917 0.00491
O32 -0.00174 -0.00111 0.00156
O33 -0.00316 0.00144 -0.00389
O34 0.00053 0.00604 0.00432
O35 -0.01309 0.00949 0.00871
O36 -0.00231 0.00013 -0.00058
K1 0.00006 0.00039 0.00014
K2 -0.00096 -0.00037 0.00015
K3 -0.00054 0.00047 -0.00126
K4 -0.00138 -0.00150 0.00283
K5 -0.00170 -0.00105 0.00318
K6 0.00015 -0.00065 -0.00216
K7 -0.00093 -0.00084 0.00333
K8 -0.00143 0.00051 0.00108
K9 0.00018 -0.00047 -0.00122
K10 -0.00037 -0.00116 0.00126
K11 -0.00030 -0.00054 -0.00035
K12 0.00051 0.00005 0.00014
Nb1 -0.00929 -0.01340 0.02734
Nb2 -0.00840 -0.00859 0.02368
Nb3 0.00205 -0.00394 -0.01390
Nb4 -0.00774 0.00131 -0.01483
Ru1 -0.00274 0.00255 -0.00490
Ru2 0.00483 0.00284 -0.00418
Ru3 -0.00754 0.00388 -0.00793
Ru4 0.00563 -0.00412 -0.00515
Ta1 0.00266 -0.00525 -0.00401
Ta2 0.00541 -0.00112 -0.00398
Ta3 0.00803 0.00486 0.00185
Ta4 0.00025 -0.00048 -0.00832

O28 moved by 0.00475 0.00580 -0.01300
O1 0.00079 0.00076 -0.00075
O2 -0.00241 -0.00048 -0.00231
O3 0.00108 0.00043 0.00046
O4 0.00113 0.00790 0.00318
O5 0.00311 0.00108 -0.00112
O6 -0.00908 0.01661 -0.00289
O7 -0.00146 0.00307 0.00053
O8 0.01326 0.01337 0.00125
O9 0.00152 0.00073 0.00090
O10 0.00244 0.00826 0.00337
O11 -0.00209 -0.00036 -0.00030
O12 0.00378 -0.00323 0.00323
O13 0.00053 -0.00073 -0.00144
O14 0.00008 0.00085 -0.00237
O15 -0.00826 0.01681 -0.00275
O16 0.00089 0.00724 -0.00153
O17 -0.00044 0.00052 0.00011
O18 -0.00287 0.00336 -0.00690
O19 -0.00003 0.00389 0.00072
O20 0.00256 -0.00010 -0.00446
O21 -0.00918 -0.00909 -0.01580
O22 0.00038 0.00241 0.00189
O23 0.01418 -0.01176 -0.01034
O24 0.00644 -0.00447 0.01021
O25 -0.00088 0.00135 -0.00136
O26 0.01390 0.01375 0.00504
O27 -0.00851 -0.00791 -0.01398
O28 -0.03121 -0.03407 0.08773
O29 0.00353 -0.00085 -0.00290
O30 0.00079 -0.00177 -0.00147
O31 0.00221 0.00444 0.00122
O32 0.00006 0.00089 -0.00142
O33 0.00101 -0.00053 0.00164
O34 -0.00124 -0.00226 -0.00446
O35 0.01170 -0.01260 -0.00672
O36 -0.00217 0.00059 -0.00540
K1 -0.00014 -0.00062 -0.00151
K2 -0.00075 -0.00134 -0.00153
K3 -0.00049 0.00004 0.00032
K4 0.00075 0.00093 -0.00297
K5 0.00147 0.00289 -0.00567
K6 -0.00001 0.00026 -0.00031
K7 0.00066 0.00103 -0.00144
K8 -0.00055 0.00252 -0.00399
K9 -0.00005 0.00050 0.00107
K10 0.00014 -0.00070 0.00052
K11 -0.00015 -0.00029 -0.00111
K12 0.00045 -0.00037 0.00168
Nb1 0.00786 0.00483 -0.02237
Nb2 0.00907 0.00426 -0.02636
Nb3 -0.00145 -0.00415 -0.00128
Nb4 0.00153 0.00015 0.00754
Ru1 0.00620 -0.00490 0.00443
Ru2 -0.01012 -0.00437 -0.00521
Ru3 0.00212 -0.00412 0.00301
Ru4 -0.00902 -0.00275 -0.00004
Ta1 -0.00118 -0.00574 0.00866
Ta2 -0.01262 0.00040 0.00151
Ta3 -0.00873 -0.00452 -0.00085
Ta4 0.00946 -0.00203 0.01512

O29 moved by 0.01500 0.00000 0.00000
O1 -0.00118 -0.00252 -0.00423
O2 -0.01521 -0.00276 0.00548
O3 0.00060 0.00092 -0.00276
O4 0.00409 0.00920 0.00626
O5 0.01064 0.00368 -0.00982
O6 -0.00176 0.00247 -0.00458
O7 -0.00138 0.00086 -0.00061
O8 0.00661 -0.00040 -0.00555
O9 0.00161 -0.00112 0.00357
O10 -0.00029 -0.00070 -0.00124
O11 0.00739 0.00528 -0.00067
O12 0.00577 -0.00352 0.00903
O13 0.01533 0.05136 0.01384
O14 0.00670 -0.00054 -0.00649
O15 0.00170 0.00067 0.00276
O16 0.00272 0.01077 0.00438
O17 -0.01229 -0.00216 0.00553
O18 -0.00060 0.00104 -0.00144
O19 -0.00006 -0.00231 -0.00225
O20 0.07269 0.01240 -0.02988
O21 -0.00260 -0.00041 -0.00516
O22 0.00850 -0.02746 -0.01809
O23 0.00099 -0.00023 -0.00215
O24 0.00173 -0.00264 0.00269
O25 0.00085 0.00221 0.00024
O26 0.00088 -0.00077 0.00224
O27 0.05304 -0.01772 0.04211
O28 0.00288 -0.00055 0.00212
O29 -0.29968 -0.04095 0.08991
O30 -0.00960 0.01405 -0.03533
O31 0.01220 0.04216 0.01193
O32 -0.00225 -0.00070 0.00120
O33 -0.00968 0.01167 -0.02604
O34 0.01258 -0.03762 -0.02689
O35 0.05993 0.01112 -0.02577
O36 0.03753 -0.01206 0.02524
K1 0.00075 -0.00012 -0.00069
K2 -0.00223 -0.00310 0.00078
K3 -0.00171 -0.00179 0.00110
K4 0.00041 -0.00009 -0.00039
K5 -0.00542 0.00105 -0.00230
K6 -0.00536 0.00016 -0.00271
K7 -0.00094 0.00050 0.00427
K8 0.00493 0.00243 -0.00316
K9 0.00654 0.00186 0.00054
K10 -0.00111 -0.00080 0.00448
K11 0.00567 0.00103 -0.00325
K12 0.00689 -0.00158 -0.00054
Nb1 -0.00514 -0.00165 0.00671
Nb2 -0.04176 0.00184 -0.01769
Nb3 -0.00220 -0.02606 -0.02087
Nb4 0.02821 -0.00316 -0.01015
Ru1 0.00197 -0.02471 -0.01530
Ru2 0.00410 0.01849 0.00272
Ru3 0.00716 -0.00645 0.01829
Ru4 0.05334 0.00034 -0.00973
Ta1 -0.03411 -0.00098 -0.01155
Ta2 -0.00737 0.00077 0.00356
Ta3 0.00705 -0.00485 0.02165
Ta4 0.00994 0.02414 0.01467

O29 moved by -0.01500 0.00000 0.00000
O1 -0.00079 0.00310 0.00188
O2 0.00723 0.00164 -0.00476
O3 0.00061 -0.00242 0.00589
O4 -0.00138 -0.00171 -0.00098
O5 -0.00392 -0.00267 0.00706
O6 0.00018 -0.00227 0.00578
O7 0.00085 0.00498 0.00410
O8 -0.00485 0.00081 0.00209
O9 0.00071 0.00047 0.00017
O10 0.00190 0.00638 0.00402
O11 -0.01294 -0.00757 0.00264
O12 0.00193 -0.00382 0.00339
O13 -0.01212 -0.05241 -0.01451
O14 -0.00720 0.00240 0.00363
O15 -0.00232 0.00069 -0.00331
O16 -0.00286 0.00319 -0.00110
O17 0.01095 0.00232 -0.00528
O18 -0.00143 0.00332 -0.00503
O19 0.00027 0.00393 0.00376
O20 -0.06893 -0.01244 0.02542
O21 0.00187 -0.00063 0.00419
O22 -0.01013 0.03194 0.02134
O23 0.00142 0.00066 -0.00263
O24 0.00659 -0.00398 0.01175
O25 -0.00487 0.00477 0.00095
O26 0.00220 0.00070 0.00061
O27 -0.05202 0.01851 -0.04028
O28 -0.00358 0.00217 0.00197
O29 0.30624 0.03937 -0.09428
O30 0.01482 -0.02021 0.04053
O31 -0.00937 -0.02903 -0.00600
O32 0.00066 0.00050 -0.00104
O33 0.00799 -0.01070 0.02366
O34 -0.01356 0.04094 0.02658
O35 -0.06242 -0.01429 0.02829
O36 -0.04272 0.01307 -0.03184
K1 -0.00081 -0.00009 -0.00068
K2 0.00048 0.00140 -0.00216
K3 0.00069 0.00229 -0.00204
K4 -0.00078 -0.00019 -0.00045
K5 0.00491 0.00041 0.00056
K6 0.00550 -0.00052 0.00028
K7 0.00067 -0.00033 -0.00239
K8 -0.00681 0.00074 0.00052
K9 -0.00653 -0.00196 -0.00101
K10 0.00089 -0.00106 -0.00269
K11 -0.00601 -0.00214 0.00189
K12 -0.00604 0.00157 0.00226
Nb1 0.00382 -0.00575 -0.00139
Nb2 0.04283 -0.00713 0.01407
Nb3 0.00268 0.01802 0.00584
Nb4 -0.02308 0.00737 -0.00312
Ru1 0.00158 0.02265 0.01495
Ru2 -0.00951 -0.02012 -0.01203
Ru3 -0.01269 0.00611 -0.02363
Ru4 -0.06842 -0.00980 0.01058
Ta1 0.03541 -0.01019 0.01650
Ta2 0.00008 -0.00141 -0.00602
Ta3 -0.00773 0.00506 -0.02056
Ta4 -0.00012 -0.02667 -0.00793

O29 moved by -0.00300 0.01470 -0.00002
O1 -0.00123 0.00011 -0.00108
O2 -0.00373 0.00227 0.00071
O3 0.00022 -0.00041 0.00056
O4 0.00080 0.00660 0.00323
O5 0.00509 0.00147 -0.00337
O6 -0.00158 0.00078 -0.00108
O7 -0.00031 0.00558 0.00211
O8 -0.00077 0.00049 -0.00055
O9 0.00017 0.00216 0.00061
O10 0.00066 0.00522 0.00167
O11 0.00184 0.00204 -0.00042
O12 0.00430 -0.00325 0.00695
O13 0.01703 0.01629 0.00078
O14 -0.00262 0.00181 0.00034
O15 0.00024 0.00089 0.00070
O16 -0.00046 0.00869 0.00171
O17 -0.00144 0.00203 0.00087
O18 -0.00217 0.00500 -0.00486
O19 -0.00005 0.00055 0.00088
O20 -0.00038 0.00030 -0.00190
O21 0.00027 -0.00058 0.00141
O22 -0.01419 0.00845 0.01338
O23 0.00107 0.00027 -0.00131
O24 0.00457 -0.00339 0.00875
O25 -0.00206 0.00264 0.00049
O26 0.00124 -0.00038 0.00030
O27 -0.01151 -0.00135 -0.00440
O28 -0.00047 -0.00032 0.00169
O29 0.02415 -0.10091 -0.00253
O30 0.00654 -0.00199 -0.00838
O31 0.01679 0.02099 0.00261
O32 -0.00108 -0.00043 -0.00084
O33 0.00355 0.00141 -0.01080
O34 -0.01458 0.01248 0.01455
O35 -0.00082 -0.00767 0.00115
O36 -0.01193 -0.00229 -0.00532
K1 0.00004 -0.00030 -0.00069
K2 -0.00123 -0.00140 -0.00024
K3 -0.00084 -0.00021 0.00002
K4 -0.00013 -0.00035 -0.00038
K5 0.00004 0.00111 -0.00101
K6 0.00053 -0.00013 -0.00127
K7 -0.00016 0.00046 0.00066
K8 -0.00079 0.00430 -0.00015
K9 -0.00024 0.00256 0.00081
K10 -0.00008 -0.00044 0.00035
K11 -0.00144 0.00264 -0.00095
K12 -0.00097 0.00558 -0.00040
Nb1 -0.00043 -0.00213 0.00004
Nb2 0.00435 -0.00427 0.00343
Nb3 -0.00222 -0.01541 -0.00910
Nb4 -0.00651 0.02725 -0.00445
Ru1 0.00046 -0.01220 -0.00281
Ru2 -0.00086 -0.00774 -0.00780
Ru3 -0.00182 -0.00234 0.00222
Ru4 -0.01213 0.03819 -0.00325
Ta1 0.00373 -0.00546 0.00574
Ta2 -0.00283 0.00079 -0.00386
Ta3 0.00015 -0.00245 0.00564
Ta4 0.00624 -0.01362 -0.00112

O29 moved by 0.00300 -0.01470 0.00002
O1 -0.00074 0.00044 -0.00124
O2 -0.00428 -0.00336 -0.00004
O3 0.00101 -0.00114 0.00268
O4 0.00199 0.00107 0.00211
O5 0.00159 -0.00046 0.00063
O6 -0.00007 -0.00051 0.00210
O7 -0.00019 0.00025 0.00131
O8 0.00247 -0.00009 -0.00288
O9 0.00209 -0.00284 0.00317
O10 0.00092 0.00043 0.00116
O11 -0.00740 -0.00433 0.00239
O12 0.00338 -0.00412 0.00547
O13 -0.01339 -0.01787 -0.00177
O14 0.00212 0.00006 -0.00319
O15 -0.00083 0.00049 -0.00125
O16 0.00024 0.00515 0.00152
O17 0.00016 -0.00188 -0.00060
O18 0.00022 -0.00063 -0.00161
O19 0.00026 0.00110 0.00062
O20 0.00269 -0.00058 -0.00204
O21 -0.00099 -0.00046 -0.00242
O22 0.01210 -0.00429 -0.01002
O23 0.00137 0.00017 -0.00347
O24 0.00373 -0.00320 0.00572
O25 -0.00201 0.00447 0.00078
O26 0.00210 0.00036 0.00248
O27 0.01175 0.00257 0.00539
O28 -0.00017 0.00177 0.00230
O29 -0.01817 0.09926 -0.00140
O30 -0.00080 -0.00417 0.01348
O31 -0.01449 -0.00766 0.00351
O32 -0.00066 0.00022 0.00100
O33 -0.00572 -0.00045 0.00862
O34 0.01403 -0.00854 -0.01476
O35 -0.00061 0.00474 0.00081
O36 0.00736 0.00296 -0.00072
K1 -0.00010 0.00007 -0.00069
K2 -0.00049 -0.00033 -0.00114
K3 -0.00020 0.00074 -0.00097
K4 -0.00024 0.00009 -0.00044
K5 -0.00053 0.00041 -0.00071
K6 -0.00038 -0.00029 -0.00120
K7 -0.00008 -0.00026 0.00124
K8 -0.00119 -0.00126 -0.00271
K9 0.00033 -0.00253 -0.00101
K10 -0.00017 -0.00143 0.00141
K11 0.00120 -0.00410 -0.00028
K12 0.00165 -0.00518 0.00198
Nb1 -0.00095 -0.00521 0.00536
Nb2 -0.00373 -0.00132 -0.00644
Nb3 0.00287 0.00747 -0.00594
Nb4 -0.00016 -0.02581 -0.00268
Ru1 0.00291 0.01007 0.00244
Ru2 -0.00441 0.00613 -0.00165
Ru3 -0.00361 0.00192 -0.00732
Ru4 0.01010 -0.04487 -0.00252
Ta1 -0.00204 -0.00551 -0.00117
Ta2 -0.00440 -0.00150 0.00135
Ta3 -0.00090 0.00274 -0.00470
Ta4 0.00345 0.01098 0.00794

O29 moved by -0.00475 -0.00580 0.01300
O1 -0.00095 0.00356 0.00324
O2 0.00500 0.00060 -0.00455
O3 0.00186 -0.00347 0.00821
O4 0.00002 -0.00270 -0.00054
O5 -0.00743 -0.00428 0.01067
O6 0.00220 -0.00379 0.00934
O7 0.00047 0.00294 0.00397
O8 -0.00410 0.00075 0.00171
O9 0.00038 -0.00013 -0.00072
O10 0.00149 0.00400 0.00401
O11 -0.01001 -0.00631 0.00169
O12 0.00286 -0.00343 0.00413
O13 -0.01090 -0.04079 -0.01547
O14 -0.00608 0.00207 0.00296
O15 -0.00136 0.00104 -0.00238
O16 -0.00148 0.00197 -0.00108
O17 0.00854 0.00139 -0.00467
O18 -0.00182 0.00265 -0.00604
O19 0.00017 0.00481 0.00513
O20 -0.05069 -0.00996 0.01978
O21 0.00122 -0.00044 0.00421
O22 -0.00979 0.02685 0.01423
O23 0.00185 0.00153 -0.00061
O24 0.00592 -0.00362 0.01185
O25 -0.00345 0.00619 0.00240
O26 0.00255 -0.00037 0.00276
O27 -0.01545 0.01201 -0.02586
O28 -0.00202 0.00368 0.00368
O29 0.19428 0.07008 -0.16512
O30 0.00398 -0.02683 0.05533
O31 -0.00876 -0.02103 -0.00789
O32 0.00074 -0.00041 0.00100
O33 -0.00516 -0.01724 0.03805
O34 -0.01264 0.03401 0.01705
O35 -0.04899 -0.00888 0.01640
O36 -0.01078 0.00932 -0.02372
K1 -0.00094 -0.00003 -0.00137
K2 0.00061 0.00145 -0.00202
K3 0.00083 0.00242 -0.00170
K4 -0.00095 -0.00003 -0.00111
K5 0.00303 0.00014 0.00103
K6 0.00357 -0.00069 0.00078
K7 0.00099 -0.00047 -0.00231
K8 -0.00337 0.00133 0.00450
K9 -0.00345 -0.00135 0.00374
K10 0.00111 -0.00141 -0.00248
K11 -0.00297 -0.00385 0.00382
K12 -0.00292 -0.00216 0.00494
Nb1 0.00247 -0.00842 -0.00415
Nb2 0.02511 -0.00141 0.00052
Nb3 0.00143 0.01502 0.00596
Nb4 -0.00957 -0.00493 0.02280
Ru1 0.00096 0.01899 0.01393
Ru2 -0.00712 -0.01503 -0.00995
Ru3 -0.01252 0.00994 -0.03200
Ru4 -0.03352 -0.02576 0.04787
Ta1 0.02121 -0.00582 0.00590
Ta2 -0.00120 -0.00375 -0.00845
Ta3 -0.00653 0.00981 -0.02916
Ta4 0.00205 -0.01975 -0.00426

O29 moved by 0.00475 0.00580 -0.01300
O1 -0.00100 -0.00294 -0.00554
O2 -0.01300 -0.00171 0.00527
O3 -0.00060 0.00191 -0.00497
O4 0.00271 0.01029 0.00583
O5 0.01417 0.00529 -0.01345
O6 -0.00392 0.00408 -0.00837
O7 -0.00101 0.00297 -0.00048
O8 0.00587 -0.00035 -0.00519
O9 0.00192 -0.00054 0.00447
O10 0.00013 0.00158 -0.00124
O11 0.00445 0.00402 0.00027
O12 0.00485 -0.00392 0.00832
O13 0.01423 0.03940 0.01482
O14 0.00556 -0.00019 -0.00580
O15 0.00075 0.00033 0.00180
O16 0.00132 0.01192 0.00436
O17 -0.00986 -0.00123 0.00492
O18 -0.00018 0.00171 -0.00041
O19 0.00004 -0.00324 -0.00367
O20 0.05387 0.00994 -0.02426
O21 -0.00195 -0.00060 -0.00519
O22 0.00807 -0.02252 -0.01118
O23 0.00058 -0.00109 -0.00417
O24 0.00239 -0.00298 0.00259
O25 -0.00059 0.00086 -0.00114
O26 0.00080 0.00036 -0.00003
O27 0.01507 -0.01081 0.02679
O28 0.00133 -0.00216 0.00033
O29 -0.18790 -0.07178 0.16117
O30 0.00169 0.02125 -0.05142
O31 0.01150 0.03442 0.01378
O32 -0.00258 0.00017 -0.00075
O33 0.00289 0.01766 -0.03924
O34 0.01179 -0.03047 -0.01707
O35 0.04669 0.00582 -0.01413
O36 0.00667 -0.00857 0.01773
K1 0.00088 -0.00018 0.00001
K2 -0.00234 -0.00314 0.00067
K3 -0.00187 -0.00192 0.00074
K4 0.00058 -0.00025 0.00028
K5 -0.00353 0.00137 -0.00275
K6 -0.00343 0.00029 -0.00324
K7 -0.00123 0.00063 0.00419
K8 0.00148 0.00187 -0.00708
K9 0.00347 0.00124 -0.00421
K10 -0.00135 -0.00044 0.00426
K11 0.00262 0.00267 -0.00516
K12 0.00378 0.00216 -0.00322
Nb1 -0.00383 0.00113 0.00956
Nb2 -0.02393 -0.00422 -0.00339
Nb3 -0.00089 -0.02305 -0.02103
Nb4 0.01100 0.00765 -0.03273
Ru1 0.00253 -0.02107 -0.01426
Ru2 0.00175 0.01349 0.00062
Ru3 0.00737 -0.01047 0.02710
Ru4 0.02285 0.01778 -0.05044
Ta1 -0.01982 -0.00513 -0.00146
Ta2 -0.00607 0.00303 0.00593
Ta3 0.00549 -0.00941 0.02993
Ta4 0.00773 0.01709 0.01096

O30 moved by 0.01500 0.00000 0.00000
O1 -0.00083 -0.00035 -0.00180
O2 -0.00401 -0.00191 -0.00088
O3 0.00448 0.00031 -0.00081
O4 0.00225 0.00645 0.00625
O5 -0.00677 0.00320 -0.00720
O6 0.00909 -0.01343 0.03166
O7 -0.00088 -0.01861 -0.00095
O8 -0.00158 0.00020 -0.00056
O9 0.00156 -0.00054 0.00172
O10 0.00054 0.00393 0.00177
O11 -0.00126 -0.00026 0.00129
O12 0.00511 -0.00258 0.00552
O13 0.00203 0.01907 0.01810
O14 -0.00020 -0.00047 -0.00276
O15 0.00241 0.00092 0.00592
O16 0.00316 0.00753 0.00047
O17 -0.00261 0.00023 0.00114
O18 -0.00253 0.00123 -0.00511
O19 -0.00037 0.01472 0.01452
O20 0.05034 -0.00139 0.00112
O21 -0.00242 -0.00115 -0.00314
O22 -0.00115 0.00247 0.00176
O23 0.00333 0.00121 -0.00242
O24 0.00471 -0.00363 0.00701
O25 0.00132 0.00350 -0.00090
O26 0.00188 -0.00074 0.00352
O27 0.01926 -0.01476 0.03465
O28 0.00057 0.00139 0.00497
O29 -0.00894 0.00058 -0.00480
O30 -0.15051 0.03672 -0.08914
O31 0.00148 0.00665 0.00283
O32 0.03911 -0.00198 0.00415
O33 -0.00114 0.00014 -0.00031
O34 -0.00048 -0.02527 -0.00274
O35 -0.00169 -0.00250 0.00370
O36 0.00224 0.00079 -0.00395
K1 -0.00152 -0.00109 -0.00188
K2 -0.00021 -0.00114 -0.00196
K3 0.00361 0.00106 0.00158
K4 -0.00168 0.00111 -0.00030
K5 -0.00159 -0.00003 -0.00226
K6 -0.00140 0.00105 -0.00149
K7 0.00073 0.00114 0.00041
K8 -0.00055 0.00148 -0.00257
K9 0.00471 0.00193 0.00159
K10 0.00363 -0.00228 0.00222
K11 0.00049 0.00034 -0.00142
K12 0.00474 -0.00197 0.00090
Nb1 -0.00029 -0.01423 -0.00580
Nb2 -0.01187 0.00730 -0.02990
Nb3 -0.00249 -0.00475 -0.00670
Nb4 0.02361 -0.00028 -0.00605
Ru1 0.00204 -0.01269 -0.00815
Ru2 -0.00072 -0.00087 -0.00518
Ru3 0.04782 -0.00425 0.00690
Ru4 0.00163 -0.00270 -0.00457
Ta1 -0.04294 -0.01407 0.02250
Ta2 -0.00688 -0.00029 0.00034
Ta3 0.00287 0.00033 -0.00086
Ta4 0.00874 0.02323 0.01806

O30 moved by -0.01500 0.00000 0.00000
O1 -0.00115 0.00090 -0.00053
O2 -0.00402 0.00080 0.00159
O3 -0.00337 -0.00181 0.00392
O4 0.00051 0.00116 -0.00095
O5 0.01346 -0.00221 0.00448
O6 -0.01083 0.01382 -0.03090
O7 0.00048 0.02450 0.00447
O8 0.00336 0.00020 -0.00292
O9 0.00072 -0.00013 0.00208
O10 0.00104 0.00167 0.00101
O11 -0.00429 -0.00202 0.00068
O12 0.00258 -0.00479 0.00693
O13 0.00129 -0.02057 -0.01909
O14 -0.00032 0.00233 -0.00009
O15 -0.00301 0.00046 -0.00647
O16 -0.00335 0.00645 0.00284
O17 0.00125 -0.00007 -0.00086
O18 0.00054 0.00314 -0.00136
O19 0.00070 -0.01317 -0.01303
O20 -0.04698 0.00106 -0.00491
O21 0.00170 0.00011 0.00213
O22 -0.00065 0.00151 0.00128
O23 -0.00088 -0.00077 -0.00239
O24 0.00357 -0.00295 0.00741
O25 -0.00539 0.00350 0.00212
O26 0.00139 0.00070 -0.00074
O27 -0.01873 0.01584 -0.03347
O28 -0.00121 0.00012 -0.00095
O29 0.01549 -0.00192 0.00035
O30 0.15620 -0.04287 0.09430
O31 0.00121 0.00699 0.00332
O32 -0.04193 0.00190 -0.00426
O33 -0.00101 0.00080 -0.00202
O34 -0.00037 0.02911 0.00254
O35 0.00025 -0.00043 -0.00171
O36 -0.00660 -0.00012 -0.00187
K1 0.00146 0.00088 0.00053
K2 -0.00152 -0.00058 0.00058
K3 -0.00443 -0.00024 -0.00251
K4 0.00131 -0.00140 -0.00052
K5 0.00108 0.00153 0.00052
K6 0.00155 -0.00144 -0.00098
K7 -0.00098 -0.00095 0.00149
K8 -0.00144 0.00157 -0.00033
K9 -0.00483 -0.00221 -0.00178
K10 -0.00367 0.00022 -0.00064
K11 -0.00093 -0.00118 -0.00003
K12 -0.00401 0.00187 0.00111
Nb1 -0.00114 0.00685 0.01123
Nb2 0.01259 -0.01281 0.02680
Nb3 0.00307 -0.00336 -0.00849
Nb4 -0.02930 0.00070 0.00118
Ru1 0.00141 0.01062 0.00782
Ru2 -0.00453 -0.00066 -0.00419
Ru3 -0.05374 0.00473 -0.01409
Ru4 -0.00533 -0.00423 -0.00051
Ta1 0.04456 0.00308 -0.01800
Ta2 -0.00034 -0.00036 -0.00279
Ta3 -0.00352 -0.00004 0.00197
Ta4 0.00101 -0.02583 -0.01129

O30 moved by -0.00300 0.01470 -0.00002
O1 -0.00043 0.00245 -0.00120
O2 -0.00421 0.00273 0.00159
O3 0.00034 -0.00287 0.00413
O4 0.00055 0.00268 -0.00003
O5 0.01660 0.00256 -0.01487
O6 -0.01633 0.00718 -0.03095
O7 -0.01045 0.04271 -0.00258
O8 0.00217 0.00022 -0.00219
O9 0.00087 0.00004 0.00209
O10 0.00131 0.00052 0.00026
O11 -0.00294 -0.00104 0.00123
O12 0.00468 -0.00223 0.00694
O13 0.00534 -0.01271 0.00193
O14 -0.00084 0.00424 0.00005
O15 -0.00066 0.00056 -0.00124
O16 -0.00143 0.00667 0.00287
O17 -0.00018 -0.00007 -0.00009
O18 -0.00138 0.00655 -0.00209
O19 0.00474 -0.00877 0.00646
O20 -0.02538 -0.00553 0.00063
O21 -0.00010 0.00349 0.00185
O22 -0.00037 0.00010 0.00052
O23 0.00047 0.00022 -0.00172
O24 0.00368 -0.00279 0.00739
O25 -0.00342 0.00334 0.00197
O26 0.00205 0.00098 -0.00158
O27 -0.01864 0.01596 -0.03349
O28 -0.00108 0.00082 -0.00013
O29 0.02234 0.00358 -0.02065
O30 0.07264 -0.14514 0.09451
O31 0.00191 0.00853 0.00280
O32 -0.02205 -0.00519 0.00290
O33 -0.00130 0.00307 -0.00717
O34 -0.01117 0.04899 -0.00301
O35 0.00176 -0.00008 -0.00264
O36 -0.00285 -0.00135 -0.00106
K1 0.00083 0.00093 -0.00015
K2 -0.00128 -0.00028 0.00061
K3 0.00070 0.00553 -0.00219
K4 0.00136 -0.00135 -0.00052
K5 0.00034 0.00161 -0.00016
K6 0.00158 -0.00141 -0.00098
K7 -0.00080 -0.00158 0.00218
K8 -0.00111 0.00197 -0.00033
K9 -0.00025 0.00392 -0.00214
K10 -0.00199 0.00233 -0.00064
K11 -0.00070 -0.00190 0.00065
K12 -0.00240 0.00384 0.00110
Nb1 -0.00116 -0.00032 0.00429
Nb2 0.01276 -0.01267 0.02687
Nb3 0.00018 -0.00692 -0.00853
Nb4 -0.00829 0.02652 0.00105
Ru1 0.00181 0.00265 0.00191
Ru2 -0.00317 0.00100 -0.00419
Ru3 -0.01730 0.04877 -0.01427
Ru4 -0.01327 -0.00540 0.00530
Ta1 0.02416 0.00317 -0.01244
Ta2 -0.00290 -0.00352 -0.00277
Ta3 -0.01052 -0.00145 0.00886
Ta4 0.00516 -0.04586 -0.01692

O30 moved by 0.00300 -0.01470 0.00002
O1 -0.00154 -0.00191 -0.00113
O2 -0.00390 -0.00387 -0.00083
O3 0.00089 0.00132 -0.00091
O4 0.00222 0.00492 0.00534
O5 -0.00979 -0.00164 0.01212
O6 0.01455 -0.00684 0.03171
O7 0.00959 -0.03582 0.00574
O8 -0.00039 0.00020 -0.00129
O9 0.00142 -0.00072 0.00171
O10 0.00028 0.00508 0.00253
O11 -0.00260 -0.00126 0.00075
O12 0.00301 -0.00514 0.00551
O13 -0.00198 0.01082 -0.00321
O14 0.00042 -0.00235 -0.00294
O15 0.00003 0.00081 0.00061
O16 0.00124 0.00722 0.00039
O17 -0.00117 0.00023 0.00037
O18 -0.00051 -0.00231 -0.00421
O19 -0.00451 0.01043 -0.00493
O20 0.02785 0.00544 -0.00474
O21 -0.00070 -0.00441 -0.00298
O22 -0.00144 0.00390 0.00252
O23 0.00198 0.00023 -0.00308
O24 0.00460 -0.00379 0.00703
O25 -0.00064 0.00375 -0.00072
O26 0.00121 -0.00103 0.00438
O27 0.01905 -0.01504 0.03467
O28 0.00042 0.00068 0.00412
O29 -0.01619 -0.00496 0.01650
O30 -0.06686 0.13913 -0.08937
O31 0.00077 0.00511 0.00335
O32 0.02029 0.00486 -0.00265
O33 -0.00085 -0.00216 0.00491
O34 0.01073 -0.04597 0.00314
O35 -0.00320 -0.00285 0.00462
O36 -0.00166 0.00209 -0.00494
K1 -0.00090 -0.00116 -0.00123
K2 -0.00045 -0.00143 -0.00198
K3 -0.00148 -0.00470 0.00122
K4 -0.00171 0.00109 -0.00030
K5 -0.00084 -0.00011 -0.00157
K6 -0.00145 0.00100 -0.00148
K7 0.00054 0.00176 -0.00027
K8 -0.00088 0.00107 -0.00258
K9 0.00013 -0.00416 0.00199
K10 0.00198 -0.00436 0.00223
K11 0.00026 0.00106 -0.00212
K12 0.00311 -0.00397 0.00091
Nb1 -0.00020 -0.00712 0.00126
Nb2 -0.01201 0.00720 -0.02996
Nb3 0.00046 -0.00112 -0.00666
Nb4 0.00320 -0.02537 -0.00591
Ru1 0.00161 -0.00445 -0.00219
Ru2 -0.00209 -0.00254 -0.00518
Ru3 0.01087 -0.04892 0.00708
Ru4 0.00984 -0.00151 -0.01042
Ta1 -0.02258 -0.01419 0.01702
Ta2 -0.00438 0.00280 0.00033
Ta3 0.00978 0.00179 -0.00786
Ta4 0.00457 0.04321 0.02362

O30 moved by -0.00475 -0.00580 0.01300
O1 -0.00215 -0.00319 -0.00121
O2 -0.00314 -0.00284 -0.00223
O3 -0.00183 0.00138 -0.00320
O4 0.00288 0.00784 0.00825
O5 -0.02005 -0.01383 0.03219
O6 0.02818 -0.01908 0.04489
O7 0.00622 -0.02994 -0.00598
O8 -0.00318 0.00067 0.00168
O9 0.00077 -0.00016 0.00318
O10 -0.00070 0.00732 0.00530
O11 -0.00130 -0.00033 0.00057
O12 0.00252 -0.00430 0.00382
O13 0.00965 0.03182 0.02523
O14 0.00055 -0.00136 -0.00401
O15 0.00415 0.00105 0.00978
O16 0.00077 0.00636 -0.00097
O17 -0.00309 0.00077 0.00273
O18 -0.00186 0.00107 -0.00730
O19 0.00647 0.02481 0.02003
O20 0.02526 0.00553 -0.01477
O21 -0.00171 -0.00109 -0.00542
O22 -0.00229 0.00547 0.00475
O23 0.00351 0.00131 -0.00309
O24 0.00428 -0.00350 0.00923
O25 -0.00116 0.00334 -0.00184
O26 0.00016 -0.00199 0.00696
O27 0.02991 -0.02386 0.05492
O28 0.00119 0.00217 0.00691
O29 -0.03288 -0.01945 0.04079
O30 -0.04324 0.10202 -0.23120
O31 0.00026 0.00389 0.00302
O32 0.01767 0.00565 -0.01315
O33 -0.00046 -0.00564 0.01273
O34 0.00773 -0.03918 -0.00829
O35 -0.00574 -0.00402 0.00739
O36 -0.00449 0.00251 -0.00792
K1 -0.00177 -0.00137 -0.00182
K2 -0.00025 -0.00152 -0.00399
K3 -0.00191 -0.00368 0.00426
K4 -0.00187 0.00121 0.00032
K5 -0.00148 -0.00015 -0.00197
K6 -0.00137 0.00095 -0.00087
K7 0.00063 0.00253 -0.00075
K8 -0.00084 0.00106 -0.00440
K9 0.00005 -0.00265 0.00491
K10 -0.00084 -0.00172 0.00648
K11 0.00020 0.00157 -0.00236
K12 0.00083 -0.00174 0.00577
Nb1 -0.00199 -0.02146 -0.01070
Nb2 -0.01940 0.01321 -0.04691
Nb3 0.00014 -0.00143 -0.00439
Nb4 -0.00797 -0.01175 0.01791
Ru1 0.00038 -0.01949 -0.01169
Ru2 0.00107 -0.00480 -0.01191
Ru3 -0.01180 -0.02339 0.04972
Ru4 0.02279 0.00233 -0.01852
Ta1 -0.01990 -0.01350 0.02399
Ta2 -0.00437 0.00220 0.00160
Ta3 0.02153 0.00597 -0.01798
Ta4 0.00530 0.03641 0.02951

O30 moved by 0.00475 0.00580 -0.01300
O1 0.00019 0.00381 -0.00105
O2 -0.00489 0.00170 0.00293
O3 0.00314 -0.00299 0.00657
O4 -0.00012 -0.00032 -0.00298
O5 0.02736 0.01524 -0.03587
O6 -0.03021 0.01961 -0.04445
O7 -0.00676 0.03593 0.00969
O8 0.00495 -0.00025 -0.00513
O9 0.00152 -0.00052 0.00056
O10 0.00230 -0.00177 -0.00251
O11 -0.00421 -0.00196 0.00135
O12 0.00516 -0.00307 0.00861
O13 -0.00618 -0.03306 -0.02624
O14 -0.00104 0.00324 0.00116
O15 -0.00474 0.00032 -0.01032
O16 -0.00096 0.00749 0.00421
O17 0.00173 -0.00061 -0.00246
O18 -0.00014 0.00329 0.00079
O19 -0.00628 -0.02344 -0.01848
O20 -0.02326 -0.00562 0.01043
O21 0.00100 0.00007 0.00444
O22 0.00048 -0.00141 -0.00170
O23 -0.00109 -0.00086 -0.00167
O24 0.00401 -0.00308 0.00525
O25 -0.00290 0.00377 0.00311
O26 0.00307 0.00194 -0.00413
O27 -0.02943 0.02469 -0.05318
O28 -0.00185 -0.00057 -0.00286
O29 0.03838 0.01757 -0.04403
O30 0.04946 -0.10828 0.23655
O31 0.00242 0.00966 0.00306
O32 -0.01918 -0.00598 0.01360
O33 -0.00168 0.00654 -0.01497
O34 -0.00843 0.04285 0.00786
O35 0.00427 0.00109 -0.00543
O36 -0.00014 -0.00168 0.00171
K1 0.00171 0.00115 0.00042
K2 -0.00148 -0.00016 0.00263
K3 0.00109 0.00451 -0.00520
K4 0.00151 -0.00147 -0.00117
K5 0.00098 0.00165 0.00027
K6 0.00151 -0.00137 -0.00156
K7 -0.00088 -0.00237 0.00263
K8 -0.00115 0.00196 0.00148
K9 -0.00012 0.00241 -0.00508
K10 0.00081 -0.00034 -0.00494
K11 -0.00065 -0.00239 0.00092
K12 -0.00006 0.00161 -0.00374
Nb1 0.00057 0.01403 0.01602
Nb2 0.02024 -0.01874 0.04384
Nb3 0.00043 -0.00653 -0.01064
Nb4 0.00593 0.01059 -0.01912
Ru1 0.00309 0.01745 0.01143
Ru2 -0.00631 0.00325 0.00252
Ru3 0.00210 0.02575 -0.06119
Ru4 -0.02586 -0.00925 0.01345
Ta1 0.02161 0.00250 -0.01942
Ta2 -0.00286 -0.00297 -0.00418
Ta3 -0.02259 -0.00564 0.01893
Ta4 0.00444 -0.03899 -0.02271

O31 moved by 0.01500 0.00000 0.00000
O1 -0.00030 0.00215 0.00096
O2 0.00747 -0.01264 -0.01332
O3 0.00112 -0.00117 0.00278
O4 0.00375 0.00413 0.00203
O5 0.00312 0.00024 -0.00140
O6 -0.00109 0.00062 -0.00110
O7 0.00083 0.00087 0.00018
O8 -0.00026 -0.00003 -0.00135
O9 0.00145 -0.01043 0.00590
O10 -0.00003 0.00212 0.00221
O11 0.01066 0.01510 -0.00087
O12 0.00379 0.00043 0.01673
O13 0.00393 0.00406 0.00076
O14 0.00219 0.00134 -0.00165
O15 -0.00017 0.00123 -0.00116
O16 0.00060 0.00594 0.00163
O17 0.00171 -0.00019 -0.00045
O18 0.00174 0.00167 -0.00192
O19 0.00018 0.00062 -0.00023
O20 0.00312 -0.00015 -0.00214
O21 -0.00047 -0.00006 -0.00212
O22 -0.00771 0.00127 0.00160
O23 0.00090 -0.00008 -0.00240
O24 0.00483 -0.00378 0.00856
O25 -0.00230 0.00301 0.00163
O26 0.00368 0.00018 0.00131
O27 0.00286 0.00012 0.00168
O28 0.00064 -0.00129 0.00046
O29 0.01399 0.01763 -0.00170
O30 0.00296 -0.00240 0.00151
O31 -0.10082 0.00809 0.00232
O32 -0.00185 -0.00036 0.00035
O33 -0.00134 0.00566 0.00917
O34 0.00220 0.00239 -0.00055
O35 0.00893 -0.01406 -0.01200
O36 -0.00302 -0.00977 -0.00075
K1 -0.00021 -0.00006 -0.00069
K2 0.00164 -0.00026 -0.00156
K3 -0.00094 -0.00019 -0.00093
K4 0.00026 -0.00007 -0.00004
K5 -0.00008 0.00111 -0.00073
K6 0.00536 -0.00034 -0.00001
K7 0.00028 0.00015 0.00123
K8 -0.00139 0.00103 -0.00188
K9 0.00255 0.00028 -0.00081
K10 -0.00035 -0.00092 0.00083
K11 0.00427 -0.00111 -0.00007
K12 0.00055 0.00022 0.00095
Nb1 0.00089 -0.00276 0.00505
Nb2 -0.00887 -0.00313 0.00279
Nb3 0.02523 -0.00321 -0.00635
Nb4 -0.01347 -0.00370 -0.00135
Ru1 -0.00876 -0.00434 0.00254
Ru2 -0.00259 0.00205 -0.00834
Ru3 -0.00165 0.00054 -0.00039
Ru4 0.04414 -0.00438 -0.00184
Ta1 0.00026 -0.00264 -0.00131
Ta2 -0.00597 0.00009 -0.00679
Ta3 -0.00264 0.00075 -0.00454
Ta4 -0.00582 -0.00160 0.00762

O31 moved by -0.01500 0.00000 0.00000
O1 -0.00167 -0.00157 -0.00325
O2 -0.01566 0.01133 0.01398
O3 0.00012 -0.00037 0.00045
O4 -0.00095 0.00343 0.00328
O5 0.00359 0.00077 -0.00136
O6 -0.00055 -0.00037 0.00217
O7 -0.00136 0.00498 0.00327
O8 0.00206 0.00043 -0.00214
O9 0.00070 0.00985 -0.00226
O10 0.00161 0.00346 0.00058
O11 -0.01606 -0.01750 0.00273
O12 0.00402 -0.00783 -0.00412
O13 -0.00047 -0.00550 -0.00164
O14 -0.00267 0.00052 -0.00123
O15 -0.00042 0.00016 0.00061
O16 -0.00078 0.00818 0.00173
O17 -0.00309 0.00033 0.00074
O18 -0.00372 0.00267 -0.00455
O19 0.00003 0.00101 0.00171
O20 -0.00050 -0.00002 -0.00195
O21 -0.00026 -0.00098 0.00110
O22 0.00590 0.00267 0.00142
O23 0.00152 0.00052 -0.00237
O24 0.00345 -0.00281 0.00588
O25 -0.00175 0.00407 -0.00038
O26 -0.00044 -0.00023 0.00154
O27 -0.00252 0.00101 -0.00055
O28 -0.00131 0.00285 0.00360
O29 -0.00759 -0.01870 -0.00239
O30 0.00269 -0.00362 0.00337
O31 0.10362 0.00588 0.00400
O32 0.00009 0.00016 -0.00017
O33 -0.00087 -0.00476 -0.01134
O34 -0.00295 0.00134 0.00037
O35 -0.01060 0.01140 0.01434
O36 -0.00143 0.01058 -0.00529
K1 0.00016 -0.00016 -0.00069
K2 -0.00336 -0.00145 0.00025
K3 -0.00013 0.00069 -0.00002
K4 -0.00062 -0.00020 -0.00081
K5 -0.00045 0.00036 -0.00098
K6 -0.00600 0.00007 -0.00269
K7 -0.00054 0.00003 0.00066
K8 -0.00058 0.00200 -0.00104
K9 -0.00241 -0.00020 0.00062
K10 0.00010 -0.00094 0.00096
K11 -0.00403 0.00020 -0.00116
K12 0.00044 -0.00055 0.00086
Nb1 -0.00231 -0.00464 0.00037
Nb2 0.00969 -0.00234 -0.00607
Nb3 -0.02465 -0.00457 -0.00864
Nb4 0.00711 0.00510 -0.00586
Ru1 0.01217 0.00223 -0.00291
Ru2 -0.00259 -0.00349 -0.00090
Ru3 -0.00372 -0.00102 -0.00464
Ru4 -0.04754 -0.00390 -0.00394
Ta1 0.00124 -0.00856 0.00588
Ta2 -0.00132 -0.00074 0.00423
Ta3 0.00191 -0.00041 0.00548
Ta4 0.01566 -0.00086 -0.00081

O31 moved by -0.00300 0.01470 -0.00002
O1 0.00130 0.00819 0.00819
O2 -0.04513 0.00659 0.02698
O3 0.00244 -0.00033 0.00595
O4 0.00131 -0.00673 -0.00220
O5 0.00038 -0.00011 0.00143
O6 -0.00015 -0.00171 0.00399
O7 -0.00287 0.00983 0.00668
O8 -0.00222 0.00217 -0.00116
O9 -0.02703 0.04553 -0.03944
O10 0.00055 0.00638 0.00269
O11 0.04256 0.02194 -0.01303
O12 0.02145 -0.00920 0.04207
O13 0.00636 0.01054 0.00111
O14 -0.00143 -0.00046 0.00143
O15 -0.00061 0.00273 -0.00341
O16 -0.00218 0.07655 0.02847
O17 0.00751 0.00400 -0.00476
O18 -0.00215 0.00282 -0.00499
O19 -0.00027 0.00125 0.00075
O20 0.00413 0.00309 -0.00434
O21 0.00020 -0.00271 0.00440
O22 -0.00022 0.06861 0.03070
O23 -0.00131 -0.00056 0.00099
O24 0.00638 -0.00383 0.01194
O25 -0.00197 0.00144 0.00020
O26 0.00159 -0.00099 0.00273
O27 -0.00030 0.00032 -0.00066
O28 -0.00308 0.00639 0.00640
O29 0.03596 0.01696 -0.01123
O30 0.00264 -0.00148 0.00008
O31 0.02276 -0.28274 -0.08416
O32 -0.00265 0.00210 0.00043
O33 0.01092 -0.00619 0.02248
O34 -0.00058 -0.00905 -0.00455
O35 -0.03164 0.00252 0.02165
O36 -0.02165 0.03708 -0.03023
K1 -0.00050 0.00029 -0.00070
K2 -0.00105 0.00410 0.00173
K3 -0.00236 -0.00146 -0.00196
K4 0.00025 -0.00115 -0.00398
K5 0.00094 -0.00362 0.00056
K6 -0.00367 0.00588 -0.00020
K7 0.00035 -0.00050 -0.00191
K8 -0.00264 0.00014 -0.00261
K9 0.00074 0.00696 -0.00119
K10 -0.00003 -0.00037 0.00052
K11 0.00048 0.00495 0.00214
K12 0.00184 -0.00484 0.00234
Nb1 0.00290 -0.00763 -0.00164
Nb2 0.01940 0.00792 -0.01033
Nb3 -0.00497 -0.01116 -0.00761
Nb4 -0.02401 -0.00487 0.00900
Ru1 -0.02331 -0.00782 0.01487
Ru2 0.00697 -0.04273 0.00595
Ru3 -0.00074 -0.00378 -0.00600
Ru4 -0.01024 0.06634 0.01319
Ta1 0.01194 -0.03666 0.01461
Ta2 -0.01380 0.00838 -0.02633
Ta3 -0.00764 0.00406 -0.01906
Ta4 0.02822 0.00664 -0.00896

O31 moved by 0.00300 -0.01470 0.00002
O1 -0.00328 -0.00765 -0.01051
O2 0.03761 -0.00738 -0.02653
O3 -0.00123 -0.00119 -0.00280
O4 0.00147 0.01443 0.00752
O5 0.00631 0.00112 -0.00423
O6 -0.00148 0.00197 -0.00299
O7 0.00236 -0.00401 -0.00325
O8 0.00378 -0.00176 -0.00221
O9 0.02975 -0.04677 0.04390
O10 0.00102 -0.00041 0.00025
O11 -0.04852 -0.02409 0.01518
O12 -0.01379 0.00238 -0.02946
O13 -0.00291 -0.01209 -0.00203
O14 0.00095 0.00233 -0.00424
O15 0.00004 -0.00132 0.00287
O16 0.00207 -0.06395 -0.02567
O17 -0.00868 -0.00376 0.00496
O18 0.00016 0.00160 -0.00149
O19 0.00047 0.00041 0.00075
O20 -0.00161 -0.00338 0.00031
O21 -0.00092 0.00167 -0.00536
O22 -0.00152 -0.06377 -0.02717
O23 0.00374 0.00100 -0.00572
O24 0.00204 -0.00285 0.00275
O25 -0.00206 0.00552 0.00107
O26 0.00166 0.00095 0.00005
O27 0.00065 0.00074 0.00176
O28 0.00242 -0.00494 -0.00239
O29 -0.02946 -0.01862 0.00701
O30 0.00301 -0.00459 0.00485
O31 -0.02027 0.29394 0.08890
O32 0.00100 -0.00234 -0.00030
O33 -0.01310 0.00666 -0.02500
O34 -0.00013 0.01282 0.00444
O35 0.02990 -0.00572 -0.01953
O36 0.01682 -0.03579 0.02374
K1 0.00042 -0.00053 -0.00068
K2 -0.00078 -0.00598 -0.00281
K3 0.00133 0.00195 0.00102
K4 -0.00062 0.00087 0.00316
K5 -0.00142 0.00513 -0.00229
K6 0.00346 -0.00624 -0.00236
K7 -0.00059 0.00072 0.00381
K8 0.00064 0.00293 -0.00030
K9 -0.00049 -0.00678 0.00071
K10 -0.00019 -0.00149 0.00123
K11 -0.00061 -0.00586 -0.00349
K12 -0.00089 0.00453 -0.00051
Nb1 -0.00414 0.00028 0.00691
Nb2 -0.01867 -0.01336 0.00724
Nb3 0.00526 -0.00723 -0.01235
Nb4 0.01781 0.00654 -0.01631
Ru1 0.02665 0.00557 -0.01518
Ru2 -0.01240 0.04080 -0.01586
Ru3 -0.00468 0.00335 0.00102
Ru4 0.00719 -0.06010 -0.01201
Ta1 -0.01038 0.02593 -0.00977
Ta2 0.00640 -0.00894 0.02348
Ta3 0.00701 -0.00398 0.02019
Ta4 -0.01856 -0.00930 0.01574

O31 moved by -0.00475 -0.00580 0.01300
O1 -0.00013 0.00368 0.00263
O2 -0.01519 0.01041 0.00744
O3 0.00182 -0.00151 0.00389
O4 0.00003 0.00367 0.00249
O5 0.00205 0.00049 0.00067
O6 -0.00071 -0.00019 0.00290
O7 -0.00116 0.00497 0.00333
O8 0.00063 -0.00060 -0.00073
O9 0.00811 -0.01464 0.00409
O10 0.00198 0.00297 0.00187
O11 -0.01377 -0.01260 -0.00144
O12 0.01140 0.00432 0.01944
O13 0.00025 -0.00536 -0.00204
O14 -0.00039 0.00112 -0.00071
O15 -0.00061 -0.00031 0.00068
O16 0.00014 0.00431 0.00159
O17 -0.00078 -0.00007 0.00033
O18 -0.00292 0.00315 -0.00572
O19 -0.00069 0.00048 0.00336
O20 0.00187 -0.00051 -0.00237
O21 -0.00045 -0.00081 0.00186
O22 0.00160 0.00184 -0.00525
O23 -0.00005 0.00014 -0.00014
O24 0.00563 -0.00438 0.01012
O25 -0.00089 0.00323 0.00180
O26 0.00153 0.00025 0.00204
O27 -0.00152 0.00135 -0.00166
O28 -0.00120 0.00274 0.00369
O29 -0.00622 -0.01368 -0.00599
O30 0.00265 -0.00415 0.00355
O31 0.03255 0.04355 -0.08783
O32 -0.00188 -0.00100 0.00140
O33 0.00561 0.01016 0.01109
O34 -0.00178 0.00146 -0.00045
O35 -0.01024 0.01003 0.00804
O36 0.00369 -0.01460 -0.00285
K1 -0.00002 0.00008 -0.00135
K2 -0.00283 -0.00355 0.00455
K3 -0.00075 0.00003 -0.00015
K4 -0.00006 -0.00060 -0.00137
K5 -0.00029 0.00123 -0.00020
K6 -0.00053 -0.00104 0.00090
K7 -0.00005 -0.00031 0.00012
K8 -0.00113 0.00139 -0.00121
K9 -0.00128 -0.00124 0.00383
K10 -0.00013 -0.00072 0.00026
K11 -0.00069 -0.00125 0.00140
K12 0.00059 0.00027 0.00159
Nb1 0.00066 -0.00338 -0.00263
Nb2 0.00682 -0.00369 -0.00430
Nb3 -0.00722 -0.01296 0.01677
Nb4 0.00317 0.00491 -0.00284
Ru1 0.00831 0.00182 -0.00005
Ru2 -0.00701 0.00276 -0.00824
Ru3 -0.00120 -0.00002 -0.00739
Ru4 -0.01539 -0.01993 0.03990
Ta1 -0.00303 -0.00164 -0.00257
Ta2 -0.00775 0.00016 -0.01111
Ta3 -0.00360 0.00021 -0.00806
Ta4 0.01247 -0.00246 0.00106

O31 moved by 0.00475 0.00580 -0.01300
O1 -0.00184 -0.00309 -0.00491
O2 0.00702 -0.01166 -0.00664
O3 -0.00057 -0.00003 -0.00066
O4 0.00273 0.00391 0.00280
O5 0.00466 0.00053 -0.00342
O6 -0.00094 0.00047 -0.00184
O7 0.00063 0.00090 0.00013
O8 0.00119 0.00100 -0.00276
O9 -0.00587 0.01397 -0.00049
O10 -0.00039 0.00261 0.00090
O11 0.00837 0.01031 0.00328
O12 -0.00368 -0.01182 -0.00686
O13 0.00321 0.00391 0.00116
O14 -0.00010 0.00075 -0.00214
O15 0.00000 0.00169 -0.00125
O16 -0.00032 0.00984 0.00178
O17 -0.00058 0.00023 -0.00005
O18 0.00094 0.00122 -0.00074
O19 0.00090 0.00115 -0.00189
O20 0.00073 0.00032 -0.00170
O21 -0.00026 -0.00026 -0.00287
O22 -0.00341 0.00211 0.00826
O23 0.00246 0.00028 -0.00464
O24 0.00264 -0.00221 0.00431
O25 -0.00318 0.00382 -0.00054
O26 0.00173 -0.00030 0.00078
O27 0.00186 -0.00024 0.00278
O28 0.00055 -0.00122 0.00035
O29 0.01259 0.01236 0.00202
O30 0.00303 -0.00187 0.00137
O31 -0.02988 -0.02955 0.09404
O32 0.00012 0.00082 -0.00122
O33 -0.00759 -0.00911 -0.01316
O34 0.00108 0.00227 0.00031
O35 0.00860 -0.01277 -0.00597
O36 -0.00836 0.01559 -0.00316
K1 -0.00003 -0.00031 -0.00002
K2 0.00083 0.00152 -0.00516
K3 -0.00031 0.00047 -0.00080
K4 -0.00030 0.00033 0.00052
K5 -0.00023 0.00026 -0.00152
K6 0.00071 0.00066 -0.00333
K7 -0.00020 0.00049 0.00178
K8 -0.00085 0.00164 -0.00171
K9 0.00168 0.00161 -0.00469
K10 -0.00012 -0.00114 0.00153
K11 0.00021 0.00046 -0.00286
K12 0.00040 -0.00060 0.00021
Nb1 -0.00208 -0.00396 0.00808
Nb2 -0.00601 -0.00179 0.00111
Nb3 0.00779 0.00516 -0.03176
Nb4 -0.00952 -0.00346 -0.00444
Ru1 -0.00489 -0.00396 -0.00028
Ru2 0.00179 -0.00422 -0.00098
Ru3 -0.00417 -0.00051 0.00234
Ru4 0.01202 0.01168 -0.04569
Ta1 0.00461 -0.00958 0.00717
Ta2 0.00049 -0.00081 0.00853
Ta3 0.00280 0.00014 0.00897
Ta4 -0.00266 -0.00002 0.00568

O32 moved by 0.01500 0.00000 0.00000
O1 0.00229 0.00539 0.00236
O2 -0.01526 -0.00263 0.00526
O3 0.05295 -0.01732 0.04012
O4 0.00114 0.00109 0.00004
O5 0.06349 0.01194 -0.02847
O6 -0.01115 0.01120 -0.02501
O7 0.00945 0.03992 0.01186
O8 0.00800 -0.00056 -0.00637
O9 -0.00095 -0.00008 -0.00252
O10 0.00391 0.00055 0.00099
O11 0.00462 -0.00193 -0.00391
O12 0.00392 -0.00378 0.00679
O13 0.00433 -0.00206 -0.00067
O14 0.01105 0.00876 -0.00313
O15 -0.00223 0.00097 -0.00379
O16 0.01447 -0.03371 -0.02711
O17 -0.00045 -0.00009 0.00039
O18 0.00060 0.00239 -0.00055
O19 0.00944 -0.03048 -0.02022
O20 0.08025 0.01373 -0.03353
O21 -0.00051 -0.00086 0.00044
O22 -0.00108 -0.00038 -0.00106
O23 -0.00996 -0.00201 0.00284
O24 0.00629 -0.00297 0.01082
O25 0.01342 0.05279 0.01277
O26 0.00225 -0.00022 0.00184
O27 0.00009 0.00234 -0.00366
O28 -0.00123 -0.00010 0.00028
O29 0.00156 -0.00127 -0.00087
O30 0.04368 -0.01645 0.03288
O31 0.00038 0.00474 0.00062
O32 -0.32765 -0.04748 0.10265
O33 -0.00155 0.00254 -0.00584
O34 0.00211 0.00580 0.00261
O35 0.00602 0.00188 -0.00706
O36 -0.01398 0.01759 -0.04269
K1 0.00529 0.00025 -0.00410
K2 -0.00159 -0.00030 0.00269
K3 -0.00603 0.00052 -0.00208
K4 0.00563 0.00161 -0.00296
K5 -0.00116 0.00089 0.00236
K6 -0.00119 -0.00233 0.00067
K7 -0.00117 -0.00244 0.00255
K8 -0.00044 0.00136 -0.00154
K9 0.00707 -0.00221 -0.00090
K10 -0.00565 -0.00039 -0.00062
K11 0.00031 -0.00024 -0.00066
K12 0.00698 0.00176 0.00189
Nb1 0.00318 0.01808 0.01368
Nb2 0.00807 -0.00939 0.01915
Nb3 0.00415 0.02072 0.00609
Nb4 -0.03965 0.00581 -0.01748
Ru1 -0.00182 -0.00016 0.00272
Ru2 -0.00679 0.00050 -0.00138
Ru3 0.07540 0.00894 -0.02090
Ru4 0.00854 -0.01016 0.01817
Ta1 0.02556 -0.00542 0.00469
Ta2 -0.00543 -0.02721 -0.01718
Ta3 -0.04313 0.00529 -0.01357
Ta4 0.00417 -0.02474 -0.01038

O32 moved by -0.01500 0.00000 0.00000
O1 -0.00421 -0.00471 -0.00465
O2 0.00721 0.00150 -0.00458
O3 -0.05243 0.01608 -0.03760
O4 0.00162 0.00653 0.00531
O5 -0.05567 -0.01069 0.02513
O6 0.00907 -0.01102 0.02624
O7 -0.01019 -0.03370 -0.00822
O8 -0.00622 0.00096 0.00289
O9 0.00324 -0.00060 0.00626
O10 -0.00227 0.00493 0.00173
O11 -0.01015 -0.00034 0.00587
O12 0.00382 -0.00358 0.00564
O13 -0.00092 0.00066 -0.00017
O14 -0.01156 -0.00689 0.00027
O15 0.00163 0.00041 0.00328
O16 -0.01445 0.04806 0.03057
O17 -0.00090 0.00025 -0.00010
O18 -0.00261 0.00196 -0.00591
O19 -0.00942 0.03171 0.02155
O20 -0.07902 -0.01415 0.02994
O21 -0.00027 -0.00019 -0.00145
O22 -0.00072 0.00439 0.00408
O23 0.01244 0.00246 -0.00761
O24 0.00201 -0.00360 0.00362
O25 -0.01726 -0.04620 -0.01175
O26 0.00120 0.00019 0.00093
O27 0.00028 -0.00127 0.00488
O28 0.00058 0.00157 0.00377
O29 0.00448 -0.00025 -0.00318
O30 -0.03735 0.01016 -0.02740
O31 0.00231 0.00887 0.00547
O32 0.32593 0.04733 -0.10245
O33 -0.00064 -0.00157 0.00344
O34 -0.00287 -0.00210 -0.00277
O35 -0.00751 -0.00482 0.00906
O36 0.00993 -0.01676 0.03648
K1 -0.00547 -0.00059 0.00248
K2 -0.00012 -0.00140 -0.00404
K3 0.00498 -0.00004 0.00111
K4 -0.00611 -0.00162 0.00205
K5 0.00063 0.00060 -0.00410
K6 0.00131 0.00194 -0.00313
K7 0.00095 0.00260 -0.00065
K8 -0.00155 0.00166 -0.00139
K9 -0.00683 0.00196 0.00084
K10 0.00541 -0.00143 0.00241
K11 -0.00075 -0.00057 -0.00079
K12 -0.00591 -0.00195 0.00022
Nb1 -0.00452 -0.02536 -0.00829
Nb2 -0.00742 0.00398 -0.02250
Nb3 -0.00364 -0.02883 -0.02117
Nb4 0.03366 -0.00422 0.00986
Ru1 0.00531 -0.00202 -0.00316
Ru2 0.00149 -0.00198 -0.00793
Ru3 -0.06845 -0.00659 0.00953
Ru4 -0.01178 0.00316 -0.02307
Ta1 -0.03612 -0.00845 0.00626
Ta2 -0.00193 0.02647 0.01469
Ta3 0.04203 -0.00515 0.01504
Ta4 0.00570 0.02224 0.01717

O32 moved by -0.00300 0.01470 -0.00002
O1 -0.00154 0.00277 -0.00087
O2 -0.00384 0.00223 0.00091
O3 -0.01038 -0.00351 -0.00269
O4 0.00117 0.00355 0.00269
O5 0.00326 -0.00527 -0.00102
O6 0.00372 0.00074 -0.00923
O7 0.01548 0.01641 0.00111
O8 -0.00126 0.00073 -0.00021
O9 0.00183 -0.00050 0.00380
O10 0.00087 0.00185 0.00103
O11 -0.00539 -0.00055 0.00272
O12 0.00259 -0.00063 0.00470
O13 0.00167 -0.00189 -0.00075
O14 0.00412 0.00456 -0.00257
O15 0.00021 0.00055 0.00132
O16 -0.01419 0.01763 0.01645
O17 -0.00113 0.00009 0.00116
O18 -0.00038 0.00244 -0.00218
O19 -0.01319 0.00765 0.01296
O20 0.00009 0.00082 -0.00213
O21 -0.00125 0.00211 -0.00160
O22 -0.00115 0.00176 0.00162
O23 0.00086 0.00289 -0.00166
O24 0.00489 -0.00310 0.00865
O25 0.01427 0.02057 0.00161
O26 0.00133 -0.00043 0.00029
O27 -0.00030 0.00099 -0.00071
O28 -0.00032 0.00287 0.00201
O29 0.00280 -0.00109 -0.00300
O30 -0.00714 -0.00574 -0.00006
O31 0.00128 0.00940 0.00341
O32 0.01802 -0.09997 0.00285
O33 -0.00190 0.00114 -0.00280
O34 -0.00077 0.00381 0.00007
O35 0.00116 -0.00044 -0.00106
O36 0.00120 0.00152 -0.01478
K1 -0.00020 0.00237 -0.00045
K2 -0.00089 -0.00050 -0.00100
K3 -0.00014 0.00045 -0.00061
K4 -0.00206 0.00499 -0.00138
K5 -0.00026 0.00122 -0.00125
K6 -0.00029 -0.00076 -0.00064
K7 -0.00049 -0.00040 0.00147
K8 -0.00091 0.00135 -0.00143
K9 -0.00086 0.00458 -0.00103
K10 0.00007 -0.00064 0.00068
K11 -0.00017 -0.00064 -0.00069
K12 0.00013 0.00225 0.00142
Nb1 0.00085 -0.01309 -0.00173
Nb2 0.00065 -0.00488 0.00390
Nb3 0.00204 -0.01591 -0.01296
Nb4 -0.00027 0.00078 0.00030
Ru1 0.00262 0.00028 -0.00245
Ru2 -0.00203 0.00063 -0.00729
Ru3 -0.01182 0.04307 -0.00288
Ru4 -0.00062 -0.00575 0.00257
Ta1 -0.00247 0.02106 0.00189
Ta2 -0.00544 -0.01328 -0.00452
Ta3 0.00321 -0.00077 0.00519
Ta4 0.00265 -0.01239 0.00087

O32 moved by 0.00300 -0.01470 0.00002
O1 -0.00046 -0.00226 -0.00147
O2 -0.00424 -0.00341 -0.00015
O3 0.01173 0.00186 0.00602
O4 0.00160 0.00408 0.00263
O5 0.00346 0.00628 -0.00174
O6 -0.00535 -0.00052 0.01020
O7 -0.01562 -0.01027 0.00236
O8 0.00310 -0.00032 -0.00330
O9 0.00045 -0.00018 -0.00001
O10 0.00072 0.00379 0.00179
O11 -0.00014 -0.00173 -0.00076
O12 0.00507 -0.00674 0.00776
O13 0.00179 0.00036 -0.00016
O14 -0.00457 -0.00266 -0.00030
O15 -0.00081 0.00083 -0.00189
O16 0.01385 -0.00387 -0.01311
O17 -0.00023 0.00007 -0.00087
O18 -0.00159 0.00191 -0.00425
O19 0.01370 -0.00618 -0.01181
O20 0.00282 -0.00097 -0.00208
O21 0.00055 -0.00314 0.00057
O22 -0.00066 0.00222 0.00142
O23 0.00152 -0.00242 -0.00313
O24 0.00339 -0.00348 0.00578
O25 -0.01855 -0.01342 -0.00027
O26 0.00186 0.00035 0.00255
O27 0.00064 0.00013 0.00181
O28 -0.00032 -0.00139 0.00197
O29 0.00339 -0.00041 -0.00106
O30 0.01288 -0.00024 0.00504
O31 0.00139 0.00424 0.00275
O32 -0.01961 0.09976 -0.00275
O33 -0.00024 -0.00024 0.00056
O34 0.00009 0.00003 -0.00018
O35 -0.00260 -0.00249 0.00303
O36 -0.00576 -0.00066 0.00862
K1 0.00015 -0.00259 -0.00097
K2 -0.00085 -0.00122 -0.00037
K3 -0.00091 0.00008 -0.00033
K4 0.00145 -0.00455 0.00030
K5 -0.00025 0.00029 -0.00046
K6 0.00042 0.00034 -0.00181
K7 0.00024 0.00059 0.00044
K8 -0.00107 0.00170 -0.00148
K9 0.00127 -0.00523 0.00110
K10 -0.00033 -0.00125 0.00109
K11 -0.00027 -0.00019 -0.00078
K12 0.00087 -0.00257 0.00041
Nb1 -0.00229 0.00583 0.00729
Nb2 0.00009 -0.00059 -0.00702
Nb3 -0.00140 0.00793 -0.00223
Nb4 -0.00617 0.00065 -0.00757
Ru1 0.00082 -0.00239 0.00208
Ru2 -0.00325 -0.00219 -0.00208
Ru3 0.00506 -0.04380 -0.00152
Ru4 -0.00271 -0.00119 -0.00767
Ta1 0.00448 -0.03199 0.00251
Ta2 -0.00174 0.01253 0.00202
Ta3 -0.00387 0.00118 -0.00434
Ta4 0.00703 0.00973 0.00583

O32 moved by -0.00475 -0.00580 0.01300
O1 -0.00257 -0.00560 -0.00399
O2 0.00485 0.00037 -0.00427
O3 -0.01417 0.00983 -0.02271
O4 0.00147 0.00739 0.00674
O5 -0.04280 -0.00573 0.01377
O6 -0.00366 -0.01714 0.04016
O7 -0.00976 -0.02555 -0.00985
O8 -0.00535 0.00079 0.00247
O9 0.00261 -0.00043 0.00621
O10 -0.00084 0.00678 0.00360
O11 -0.00898 -0.00058 0.00519
O12 0.00334 -0.00407 0.00428
O13 0.00036 0.00229 0.00123
O14 -0.00841 -0.00541 -0.00067
O15 0.00116 0.00054 0.00367
O16 -0.01337 0.04059 0.02040
O17 -0.00042 0.00099 0.00160
O18 -0.00166 0.00223 -0.00507
O19 -0.00914 0.02666 0.01430
O20 -0.05830 -0.01149 0.02384
O21 -0.00069 -0.00081 -0.00250
O22 -0.00078 0.00551 0.00544
O23 0.00991 0.00136 -0.00705
O24 0.00318 -0.00339 0.00497
O25 -0.01599 -0.03427 -0.01354
O26 0.00143 -0.00069 0.00332
O27 0.00154 -0.00228 0.00726
O28 0.00014 -0.00009 0.00408
O29 0.00481 -0.00101 -0.00119
O30 -0.00580 0.00652 -0.01909
O31 0.00198 0.00694 0.00543
O32 0.20966 0.07849 -0.16931
O33 0.00158 -0.00318 0.00712
O34 -0.00152 -0.00303 -0.00258
O35 -0.01113 -0.00649 0.01272
O36 -0.00130 -0.02407 0.05293
K1 -0.00267 -0.00098 0.00437
K2 0.00015 -0.00154 -0.00392
K3 0.00302 -0.00018 0.00161
K4 -0.00265 -0.00427 0.00436
K5 0.00089 0.00028 -0.00394
K6 0.00143 0.00205 -0.00272
K7 0.00110 0.00259 -0.00047
K8 -0.00171 0.00172 -0.00210
K9 -0.00367 -0.00173 0.00367
K10 0.00343 -0.00174 0.00280
K11 -0.00092 -0.00042 -0.00141
K12 -0.00325 -0.00183 0.00395
Nb1 -0.00236 -0.01977 -0.00567
Nb2 -0.00586 0.00775 -0.03161
Nb3 -0.00158 -0.02198 -0.01720
Nb4 0.01886 -0.00039 -0.00074
Ru1 0.00402 -0.00422 -0.00556
Ru2 0.00029 -0.00463 -0.01054
Ru3 -0.03578 -0.02328 0.04856
Ru4 -0.01220 0.00686 -0.03183
Ta1 -0.01807 -0.01752 0.02858
Ta2 -0.00303 0.02221 0.01353
Ta3 0.02437 0.00000 0.00051
Ta4 0.00479 0.01902 0.01687

O32 moved by 0.00475 0.00580 -0.01300
O1 0.00064 0.00619 0.00170
O2 -0.01289 -0.00151 0.00496
O3 0.01609 -0.01144 0.02607
O4 0.00128 0.00017 -0.00144
O5 0.05038 0.00687 -0.01685
O6 0.00214 0.01785 -0.04015
O7 0.00914 0.03154 0.01353
O8 0.00711 -0.00037 -0.00593
O9 -0.00033 -0.00025 -0.00246
O10 0.00247 -0.00120 -0.00079
O11 0.00346 -0.00171 -0.00325
O12 0.00436 -0.00329 0.00813
O13 0.00307 -0.00376 -0.00213
O14 0.00792 0.00728 -0.00218
O15 -0.00175 0.00084 -0.00420
O16 0.01328 -0.02647 -0.01723
O17 -0.00093 -0.00083 -0.00132
O18 -0.00035 0.00213 -0.00141
O19 0.00926 -0.02530 -0.01278
O20 0.06021 0.01108 -0.02746
O21 -0.00005 -0.00024 0.00150
O22 -0.00101 -0.00144 -0.00237
O23 -0.00748 -0.00091 0.00229
O24 0.00513 -0.00319 0.00950
O25 0.01204 0.04123 0.01453
O26 0.00177 0.00061 -0.00044
O27 -0.00122 0.00340 -0.00617
O28 -0.00080 0.00163 -0.00003
O29 0.00148 -0.00046 -0.00295
O30 0.01104 -0.01254 0.02397
O31 0.00071 0.00661 0.00066
O32 -0.21132 -0.07857 0.16926
O33 -0.00366 0.00406 -0.00932
O34 0.00079 0.00679 0.00242
O35 0.00963 0.00355 -0.01071
O36 -0.00323 0.02435 -0.05787
K1 0.00252 0.00061 -0.00607
K2 -0.00188 -0.00014 0.00256
K3 -0.00408 0.00069 -0.00256
K4 0.00218 0.00436 -0.00529
K5 -0.00140 0.00121 0.00222
K6 -0.00130 -0.00244 0.00028
K7 -0.00135 -0.00244 0.00235
K8 -0.00028 0.00131 -0.00083
K9 0.00391 0.00146 -0.00374
K10 -0.00368 -0.00012 -0.00102
K11 0.00048 -0.00040 -0.00004
K12 0.00431 0.00164 -0.00184
Nb1 0.00100 0.01240 0.01103
Nb2 0.00684 -0.01331 0.02861
Nb3 0.00213 0.01401 0.00218
Nb4 -0.02496 0.00179 -0.00638
Ru1 -0.00056 0.00211 0.00518
Ru2 -0.00557 0.00305 0.00115
Ru3 0.03817 0.02400 -0.05629
Ru4 0.00860 -0.01368 0.02651
Ta1 0.01137 0.00526 -0.02121
Ta2 -0.00427 -0.02297 -0.01605
Ta3 -0.02553 0.00042 0.00022
Ta4 0.00500 -0.02153 -0.01006

O33 moved by 0.01500 0.00000 0.00000
O1 -0.00055 0.01810 0.01766
O2 -0.00597 -0.00046 0.00123
O3 0.02055 -0.01607 0.03662
O4 0.00425 0.00335 0.00129
O5 -0.00772 0.00169 -0.00459
O6 0.00358 0.00045 -0.00025
O7 -0.00046 0.00341 0.00195
O8 0.00141 -0.00068 -0.00286
O9 -0.00074 -0.00033 -0.00027
O10 0.00112 -0.02632 -0.00311
O11 -0.00075 -0.00023 0.00087
O12 0.00647 -0.00322 0.01246
O13 0.00183 -0.00110 -0.00097
O14 -0.00231 0.00132 -0.00030
O15 0.00086 0.00174 -0.00085
O16 0.00078 0.00741 0.00432
O17 -0.00118 -0.00097 -0.00046
O18 -0.00046 0.00179 -0.00343
O19 0.00030 0.00060 0.00039
O20 0.00168 -0.00078 -0.00009
O21 0.00016 -0.00075 -0.00069
O22 -0.00154 -0.01796 -0.00154
O23 0.00336 0.00150 -0.00237
O24 0.00190 -0.00280 0.00431
O25 -0.00113 0.00519 0.00395
O26 0.05313 -0.00211 0.00455
O27 0.00389 0.00155 -0.00169
O28 0.00273 0.00147 0.00104
O29 -0.00577 0.00214 -0.00855
O30 0.00277 -0.00325 0.00300
O31 0.00117 0.01899 0.01606
O32 -0.00132 -0.00104 0.00252
O33 -0.15994 0.04622 -0.10360
O34 -0.00055 0.00272 0.00007
O35 0.03869 -0.00326 0.00487
O36 0.00616 -0.01207 0.02489
K1 -0.00125 0.00113 -0.00077
K2 0.00358 0.00124 0.00069
K3 0.00003 0.00025 -0.00166
K4 -0.00167 -0.00092 -0.00179
K5 -0.00154 0.00185 -0.00077
K6 -0.00128 -0.00110 -0.00228
K7 0.00468 -0.00225 0.00043
K8 0.00220 0.00134 0.00045
K9 0.00068 -0.00021 -0.00117
K10 0.00055 -0.00020 0.00047
K11 0.00350 -0.00161 0.00027
K12 0.00126 0.00069 0.00052
Nb1 -0.00406 -0.00457 0.00386
Nb2 -0.04285 -0.01116 0.01781
Nb3 0.00025 -0.01349 -0.01435
Nb4 -0.00096 0.00083 -0.00426
Ru1 -0.00056 -0.00086 0.00081
Ru2 0.00099 0.01885 0.00835
Ru3 -0.00008 0.00046 -0.00421
Ru4 0.04933 -0.00710 0.01217
Ta1 -0.01059 0.00379 -0.02336
Ta2 -0.00316 -0.01304 -0.00902
Ta3 0.02792 0.00124 0.00838
Ta4 0.00665 -0.00140 0.00302

O33 moved by -0.01500 0.00000 0.00000
O1 -0.00157 -0.01757 -0.02007
O2 -0.00207 -0.00068 -0.00052
O3 -0.01914 0.01451 -0.03339
O4 -0.00149 0.00418 0.00400
O5 0.01479 -0.00051 0.00143
O6 -0.00509 -0.00025 0.00144
O7 -0.00005 0.00242 0.00149
O8 0.00037 0.00110 -0.00061
O9 0.00302 -0.00035 0.00405
O10 0.00034 0.03204 0.00586
O11 -0.00477 -0.00205 0.00108
O12 0.00121 -0.00415 -0.00003
O13 0.00161 -0.00040 0.00006
O14 0.00183 0.00055 -0.00257
O15 -0.00145 -0.00036 0.00031
O16 -0.00096 0.00649 -0.00107
O17 -0.00019 0.00114 0.00076
O18 -0.00153 0.00257 -0.00304
O19 -0.00008 0.00105 0.00109
O20 0.00090 0.00058 -0.00400
O21 -0.00088 -0.00029 -0.00032
O22 -0.00017 0.02201 0.00468
O23 -0.00095 -0.00106 -0.00240
O24 0.00638 -0.00379 0.01014
O25 -0.00293 0.00187 -0.00272
O26 -0.04902 0.00193 -0.00146
O27 -0.00368 -0.00038 0.00270
O28 -0.00338 0.00010 0.00302
O29 0.01189 -0.00369 0.00457
O30 0.00290 -0.00276 0.00185
O31 0.00163 -0.00547 -0.00991
O32 -0.00040 0.00084 -0.00236
O33 0.15775 -0.04527 0.10123
O34 -0.00017 0.00105 -0.00022
O35 -0.04120 0.00044 -0.00314
O36 -0.01076 0.01294 -0.03117
K1 0.00120 -0.00135 -0.00061
K2 -0.00556 -0.00327 -0.00210
K3 -0.00107 0.00027 0.00073
K4 0.00131 0.00066 0.00095
K5 0.00103 -0.00036 -0.00095
K6 0.00141 0.00070 -0.00016
K7 -0.00518 0.00267 0.00168
K8 -0.00398 0.00198 -0.00336
K9 -0.00055 0.00025 0.00100
K10 -0.00079 -0.00167 0.00132
K11 -0.00373 0.00058 -0.00194
K12 -0.00029 -0.00100 0.00129
Nb1 0.00265 -0.00285 0.00153
Nb2 0.04367 0.00572 -0.02108
Nb3 0.00034 0.00543 -0.00078
Nb4 -0.00518 0.00061 -0.00294
Ru1 0.00401 -0.00123 -0.00117
Ru2 -0.00624 -0.02045 -0.01778
Ru3 -0.00562 -0.00097 -0.00071
Ru4 -0.05318 0.00125 -0.01952
Ta1 0.01210 -0.01485 0.02805
Ta2 -0.00406 0.01243 0.00658
Ta3 -0.02806 -0.00223 -0.00459
Ta4 0.00308 -0.00112 0.00380

O33 moved by -0.00300 0.01470 -0.00002
O1 0.00284 -0.00989 0.00262
O2 -0.00317 -0.00061 0.00015
O3 -0.01916 0.01534 -0.03414
O4 0.00030 0.00401 0.00383
O5 0.02229 0.00521 -0.02016
O6 -0.00126 -0.00153 0.00253
O7 0.00023 0.00115 0.00075
O8 -0.00019 0.00273 -0.00046
O9 0.00148 0.00232 0.00381
O10 -0.00965 0.05309 0.00197
O11 -0.00303 -0.00105 0.00143
O12 0.00357 -0.00383 0.00544
O13 0.00224 0.00135 -0.00040
O14 0.00032 0.00068 -0.00165
O15 0.00049 0.00203 0.00029
O16 -0.00082 0.00742 -0.00028
O17 -0.00035 0.00269 0.00073
O18 -0.00143 0.00267 -0.00304
O19 0.00062 0.00289 0.00072
O20 0.00161 0.00090 -0.00486
O21 -0.00075 -0.00014 -0.00027
O22 -0.00973 0.03981 -0.00138
O23 0.00095 0.00025 -0.00206
O24 0.00425 -0.00040 0.00879
O25 -0.00287 0.00349 -0.00173
O26 -0.02591 -0.00485 0.00393
O27 0.00002 -0.00146 0.00311
O28 -0.00156 0.00028 0.00295
O29 0.01589 0.00178 -0.01505
O30 0.00252 -0.00041 -0.00355
O31 0.00650 -0.00101 0.01085
O32 0.00125 0.00119 -0.00329
O33 0.07561 -0.14621 0.09982
O34 0.00009 0.00000 -0.00094
O35 -0.02108 -0.00628 0.00360
O36 -0.01636 0.00675 -0.03175
K1 0.00113 -0.00126 -0.00065
K2 -0.00117 0.00244 -0.00242
K3 -0.00069 0.00070 0.00062
K4 0.00045 0.00074 0.00020
K5 0.00102 -0.00035 -0.00097
K6 0.00072 0.00078 -0.00080
K7 -0.00354 0.00464 0.00177
K8 -0.00028 0.00612 -0.00294
K9 -0.00026 0.00060 0.00099
K10 -0.00054 -0.00232 0.00192
K11 -0.00206 0.00264 -0.00185
K12 -0.00008 -0.00165 0.00194
Nb1 -0.00003 -0.00650 0.00149
Nb2 0.02255 0.00559 -0.01560
Nb3 -0.00010 -0.00227 -0.00708
Nb4 -0.01254 -0.00153 0.00395
Ru1 0.00160 -0.00381 -0.00108
Ru2 -0.00339 -0.03697 -0.02290
Ru3 -0.01394 -0.00248 0.00486
Ru4 -0.01925 0.04374 -0.02118
Ta1 0.01215 -0.01512 0.02834
Ta2 -0.00388 0.00265 -0.00010
Ta3 -0.00809 0.02260 -0.00459
Ta4 0.00444 0.00068 0.00379

O33 moved by 0.00300 -0.01470 0.00002
O1 -0.00494 0.01009 -0.00536
O2 -0.00487 -0.00051 0.00055
O3 0.02046 -0.01706 0.03740
O4 0.00246 0.00364 0.00151
O5 -0.01557 -0.00405 0.01728
O6 -0.00040 0.00180 -0.00150
O7 -0.00075 0.00468 0.00268
O8 0.00189 -0.00233 -0.00297
O9 0.00073 -0.00291 -0.00016
O10 0.01149 -0.04820 0.00104
O11 -0.00248 -0.00123 0.00052
O12 0.00409 -0.00354 0.00693
O13 0.00121 -0.00286 -0.00051
O14 -0.00079 0.00118 -0.00122
O15 -0.00107 -0.00065 -0.00083
O16 0.00063 0.00647 0.00350
O17 -0.00094 -0.00250 -0.00047
O18 -0.00055 0.00170 -0.00343
O19 -0.00040 -0.00123 0.00078
O20 0.00095 -0.00111 0.00078
O21 0.00002 -0.00091 -0.00074
O22 0.00764 -0.03481 0.00425
O23 0.00146 0.00017 -0.00271
O24 0.00414 -0.00630 0.00584
O25 -0.00118 0.00357 0.00297
O26 0.02903 0.00493 -0.00115
O27 0.00032 0.00257 -0.00197
O28 0.00090 0.00120 0.00106
O29 -0.00963 -0.00339 0.01103
O30 0.00314 -0.00562 0.00845
O31 -0.00378 0.01468 -0.00462
O32 -0.00297 -0.00138 0.00344
O33 -0.07776 0.14725 -0.10212
O34 -0.00080 0.00377 0.00079
O35 0.01962 0.00322 -0.00152
O36 0.01171 -0.00590 0.02547
K1 -0.00119 0.00102 -0.00074
K2 -0.00081 -0.00443 0.00106
K3 -0.00036 -0.00019 -0.00154
K4 -0.00080 -0.00100 -0.00102
K5 -0.00152 0.00186 -0.00076
K6 -0.00059 -0.00118 -0.00166
K7 0.00299 -0.00424 0.00035
K8 -0.00145 -0.00276 -0.00002
K9 0.00040 -0.00056 -0.00116
K10 0.00029 0.00045 -0.00015
K11 0.00186 -0.00365 0.00017
K12 0.00104 0.00134 -0.00011
Nb1 -0.00132 -0.00084 0.00389
Nb2 -0.02174 -0.01107 0.01237
Nb3 0.00074 -0.00588 -0.00794
Nb4 0.00632 0.00304 -0.01126
Ru1 0.00179 0.00165 0.00072
Ru2 -0.00190 0.03539 0.01345
Ru3 0.00846 0.00198 -0.00981
Ru4 0.01469 -0.05034 0.01349
Ta1 -0.01061 0.00408 -0.02362
Ta2 -0.00341 -0.00304 -0.00238
Ta3 0.00882 -0.02283 0.00865
Ta4 0.00528 -0.00320 0.00304

O33 moved by -0.00475 -0.00580 0.01300
O1 0.00819 0.02991 0.02419
O2 -0.00691 0.00030 0.00331
O3 0.03109 -0.02541 0.05804
O4 0.00189 0.00300 0.00033
O5 -0.03291 -0.01910 0.04193
O6 -0.00337 0.00222 -0.00457
O7 -0.00175 0.00614 0.00510
O8 0.00315 -0.00111 -0.00450
O9 -0.00013 0.00004 -0.00231
O10 0.00858 -0.04175 -0.00921
O11 -0.00082 -0.00023 0.00022
O12 0.00818 -0.00304 0.01637
O13 0.00067 -0.00419 -0.00076
O14 -0.00288 0.00217 0.00163
O15 -0.00159 0.00019 -0.00251
O16 0.00135 0.00824 0.00622
O17 -0.00081 -0.00159 -0.00135
O18 -0.00128 0.00230 -0.00172
O19 -0.00091 -0.00285 0.00021
O20 -0.00015 -0.00212 0.00331
O21 -0.00077 -0.00019 0.00077
O22 0.00437 -0.02894 -0.00609
O23 0.00334 0.00154 -0.00316
O24 0.00208 -0.00213 0.00151
O25 -0.00048 0.00595 0.00580
O26 0.02590 0.00480 -0.01128
O27 -0.00249 0.00276 -0.00454
O28 0.00031 0.00050 -0.00031
O29 -0.01969 -0.01568 0.03026
O30 0.00373 -0.00912 0.01641
O31 0.00827 0.02775 0.02045
O32 -0.00554 -0.00253 0.00616
O33 -0.05727 0.11120 -0.25237
O34 -0.00185 0.00524 0.00333
O35 0.01588 0.00399 -0.01156
O36 0.02395 -0.01716 0.03633
K1 -0.00108 0.00107 -0.00007
K2 -0.00084 -0.00272 0.00393
K3 -0.00027 -0.00015 -0.00355
K4 -0.00161 -0.00111 -0.00155
K5 -0.00165 0.00187 -0.00018
K6 -0.00139 -0.00133 -0.00215
K7 0.00023 -0.00155 0.00578
K8 -0.00213 -0.00208 0.00305
K9 0.00057 -0.00051 -0.00308
K10 0.00024 0.00104 -0.00036
K11 -0.00173 -0.00036 0.00501
K12 0.00117 0.00191 -0.00056
Nb1 -0.00206 -0.00127 0.00691
Nb2 -0.01786 -0.01032 0.01906
Nb3 -0.00175 -0.01980 -0.01792
Nb4 0.01746 0.00809 -0.02051
Ru1 0.00203 0.00118 0.00240
Ru2 -0.00123 0.02947 0.01826
Ru3 0.02179 0.00623 -0.01784
Ru4 -0.00629 -0.02513 0.05689
Ta1 -0.01689 0.00931 -0.03930
Ta2 -0.00515 -0.02044 -0.01226
Ta3 0.00039 -0.00869 0.03687
Ta4 0.00879 -0.00583 -0.00444

O33 moved by 0.00475 0.00580 -0.01300
O1 -0.01013 -0.02910 -0.02664
O2 -0.00111 -0.00142 -0.00258
O3 -0.02970 0.02359 -0.05419
O4 0.00087 0.00466 0.00502
O5 0.03897 0.01974 -0.04387
O6 0.00160 -0.00186 0.00539
O7 0.00123 -0.00024 -0.00165
O8 -0.00138 0.00151 0.00103
O9 0.00242 -0.00070 0.00611
O10 -0.00698 0.04731 0.01176
O11 -0.00473 -0.00205 0.00177
O12 -0.00050 -0.00433 -0.00395
O13 0.00279 0.00277 -0.00008
O14 0.00240 -0.00031 -0.00451
O15 0.00100 0.00119 0.00196
O16 -0.00153 0.00574 -0.00293
O17 -0.00054 0.00177 0.00163
O18 -0.00070 0.00207 -0.00471
O19 0.00112 0.00442 0.00120
O20 0.00268 0.00191 -0.00735
O21 0.00005 -0.00086 -0.00182
O22 -0.00618 0.03313 0.00940
O23 -0.00091 -0.00111 -0.00166
O24 0.00621 -0.00448 0.01292
O25 -0.00358 0.00103 -0.00461
O26 -0.02323 -0.00472 0.01381
O27 0.00291 -0.00172 0.00584
O28 -0.00096 0.00095 0.00431
O29 0.02644 0.01457 -0.03519
O30 0.00195 0.00308 -0.01148
O31 -0.00562 -0.01444 -0.01427
O32 0.00379 0.00234 -0.00602
O33 0.05509 -0.11017 0.24971
O34 0.00115 -0.00152 -0.00347
O35 -0.01708 -0.00704 0.01382
O36 -0.02883 0.01816 -0.04290
K1 0.00103 -0.00130 -0.00128
K2 -0.00109 0.00074 -0.00531
K3 -0.00078 0.00065 0.00261
K4 0.00125 0.00083 0.00075
K5 0.00114 -0.00036 -0.00158
K6 0.00153 0.00094 -0.00032
K7 -0.00068 0.00192 -0.00368
K8 0.00036 0.00543 -0.00598
K9 -0.00044 0.00058 0.00293
K10 -0.00048 -0.00289 0.00216
K11 0.00151 -0.00068 -0.00671
K12 -0.00020 -0.00225 0.00235
Nb1 0.00066 -0.00598 -0.00143
Nb2 0.01879 0.00483 -0.02229
Nb3 0.00234 0.01171 0.00274
Nb4 -0.02402 -0.00660 0.01315
Ru1 0.00141 -0.00338 -0.00284
Ru2 -0.00404 -0.03107 -0.02771
Ru3 -0.02689 -0.00673 0.01292
Ru4 -0.00142 0.02121 -0.06838
Ta1 0.01852 -0.02038 0.04403
Ta2 -0.00208 0.01986 0.00988
Ta3 0.00368 0.00582 -0.02911
Ta4 0.00094 0.00327 0.01125

O34 moved by 0.01500 0.00000 0.00000
O1 0.00032 -0.00224 -0.00317
O2 0.01099 0.01955 -0.00135
O3 0.00084 -0.00001 0.00030
O4 0.00104 0.00319 0.00370
O5 0.00235 0.00030 -0.00121
O6 0.00006 -0.00044 0.00235
O7 0.00093 0.00109 0.00145
O8 0.00060 -0.00005 -0.00176
O9 0.00121 0.00043 0.00053
O10 0.00084 0.00237 0.00019
O11 -0.00023 -0.00107 0.00063
O12 0.00745 -0.00439 0.00803
O13 0.00247 -0.00282 -0.00077
O14 0.01375 -0.01231 -0.01774
O15 0.00064 0.00011 0.00163
O16 0.00274 0.01286 0.00313
O17 -0.00179 -0.00034 0.00042
O18 -0.00087 -0.01006 0.00214
O19 -0.00028 0.00034 0.00173
O20 0.01536 0.01976 -0.00304
O21 -0.00045 0.00361 0.01215
O22 0.00005 -0.00031 -0.00011
O23 0.00431 0.00072 -0.00280
O24 0.00375 -0.00251 0.00480
O25 0.00109 0.00431 0.00001
O26 0.00140 -0.00039 0.00136
O27 0.00053 0.00457 0.01322
O28 0.00050 0.00295 0.00431
O29 0.01610 -0.01258 -0.01655
O30 0.00283 -0.01420 0.00680
O31 0.00393 0.00710 0.00250
O32 0.00166 -0.00001 -0.00033
O33 -0.00126 0.00086 -0.00274
O34 -0.09767 0.00244 -0.00025
O35 0.00231 -0.00083 0.00066
O36 0.00090 -0.00022 -0.00137
K1 -0.00025 -0.00012 -0.00069
K2 -0.00111 -0.00089 -0.00073
K3 -0.00033 0.00064 -0.00037
K4 -0.00069 -0.00063 -0.00099
K5 -0.00081 0.00024 -0.00146
K6 0.00307 -0.00029 -0.00105
K7 0.00041 0.00025 0.00148
K8 -0.00050 0.00159 -0.00112
K9 0.00349 -0.00010 0.00028
K10 0.00253 -0.00091 0.00096
K11 0.00244 -0.00020 -0.00091
K12 0.00078 0.00013 0.00106
Nb1 -0.00384 -0.00298 -0.00368
Nb2 -0.00330 -0.00198 -0.00819
Nb3 -0.01317 -0.00876 -0.00431
Nb4 0.02327 0.00017 -0.00419
Ru1 0.00131 0.00215 -0.00491
Ru2 -0.00094 0.00014 -0.00197
Ru3 -0.00292 0.00265 -0.00666
Ru4 -0.01209 -0.00406 0.00160
Ta1 -0.01277 -0.01048 0.00508
Ta2 -0.01664 -0.00154 0.00464
Ta3 0.00120 0.00133 0.00352
Ta4 0.03244 0.00182 0.00375

O34 moved by -0.01500 0.00000 0.00000
O1 -0.00228 0.00275 0.00082
O2 -0.01916 -0.02106 0.00206
O3 0.00039 -0.00152 0.00289
O4 0.00171 0.00437 0.00160
O5 0.00431 0.00071 -0.00154
O6 -0.00169 0.00070 -0.00128
O7 -0.00144 0.00533 0.00225
O8 0.00115 0.00046 -0.00170
O9 0.00108 -0.00112 0.00327
O10 0.00075 0.00324 0.00260
O11 -0.00537 -0.00125 0.00136
O12 0.00024 -0.00301 0.00440
O13 0.00097 0.00083 -0.00035
O14 -0.01413 0.01390 0.01460
O15 -0.00124 0.00127 -0.00220
O16 -0.00291 0.00103 0.00013
O17 0.00046 0.00051 -0.00015
O18 -0.00122 0.01443 -0.00864
O19 0.00050 0.00136 -0.00023
O20 -0.01270 -0.01961 -0.00100
O21 -0.00015 -0.00469 -0.01311
O22 -0.00186 0.00436 0.00319
O23 -0.00183 -0.00028 -0.00203
O24 0.00452 -0.00407 0.00962
O25 -0.00518 0.00277 0.00122
O26 0.00189 0.00035 0.00144
O27 -0.00031 -0.00343 -0.01216
O28 -0.00114 -0.00144 -0.00029
O29 -0.01005 0.01132 0.01275
O30 0.00293 0.00816 -0.00184
O31 -0.00122 0.00651 0.00366
O32 -0.00332 -0.00015 0.00046
O33 -0.00088 0.00004 0.00050
O34 0.09699 0.00117 0.00006
O35 -0.00381 -0.00211 0.00137
O36 -0.00540 0.00098 -0.00459
K1 0.00019 -0.00010 -0.00067
K2 -0.00062 -0.00082 -0.00065
K3 -0.00069 -0.00012 -0.00058
K4 0.00030 0.00036 0.00017
K5 0.00031 0.00126 -0.00027
K6 -0.00227 -0.00020 -0.00120
K7 -0.00065 -0.00006 0.00041
K8 -0.00150 0.00144 -0.00179
K9 -0.00408 0.00024 -0.00067
K10 -0.00276 -0.00093 0.00077
K11 -0.00289 -0.00066 -0.00048
K12 0.00016 -0.00046 0.00076
Nb1 0.00239 -0.00439 0.00910
Nb2 0.00408 -0.00351 0.00503
Nb3 0.01384 0.00078 -0.01091
Nb4 -0.02943 0.00015 -0.00363
Ru1 0.00216 -0.00409 0.00463
Ru2 -0.00433 -0.00171 -0.00741
Ru3 -0.00251 -0.00332 0.00153
Ru4 0.00877 -0.00285 -0.00686
Ta1 0.01420 -0.00062 -0.00041
Ta2 0.00933 0.00087 -0.00701
Ta3 -0.00193 -0.00098 -0.00253
Ta4 -0.02270 -0.00308 0.00357

O34 moved by -0.00300 0.01470 -0.00002
O1 -0.00357 0.00689 0.00376
O2 0.04148 0.02402 -0.01242
O3 0.00056 0.00108 -0.00132
O4 0.00110 0.00361 0.00221
O5 0.00247 0.00238 -0.00161
O6 -0.00039 0.00049 0.00206
O7 -0.00158 0.08329 0.03430
O8 -0.00193 -0.00063 0.00108
O9 0.00061 0.00180 -0.00170
O10 0.00076 0.00305 0.00109
O11 0.00017 0.00131 -0.00182
O12 0.00313 -0.00372 0.00499
O13 0.00020 0.07183 0.02846
O14 -0.04111 0.00805 0.02680
O15 0.00008 0.00107 0.00110
O16 0.00495 0.01955 0.00340
O17 -0.00098 0.00212 -0.00049
O18 -0.02819 0.04923 -0.04347
O19 -0.00016 0.00117 0.00084
O20 0.04255 0.02244 -0.01293
O21 0.01686 -0.00649 0.03543
O22 -0.00282 0.00765 0.00542
O23 -0.00016 -0.00099 -0.00006
O24 0.00509 -0.00555 0.01210
O25 -0.00205 -0.00722 -0.00411
O26 -0.00114 -0.00081 0.00428
O27 0.01684 -0.00626 0.03439
O28 0.00159 0.00976 0.01121
O29 -0.03822 0.00415 0.02460
O30 -0.02403 0.04154 -0.03618
O31 0.00134 -0.00408 -0.00194
O32 0.00246 0.00253 -0.00276
O33 -0.00021 -0.00135 0.00254
O34 0.01978 -0.31559 -0.09996
O35 -0.00271 -0.00289 0.00317
O36 -0.00222 0.00021 -0.00358
K1 -0.00017 0.00053 -0.00068
K2 -0.00091 -0.00018 -0.00067
K3 0.00071 -0.00461 0.00057
K4 -0.00164 -0.00191 -0.00198
K5 -0.00164 -0.00099 -0.00229
K6 -0.00004 0.00613 0.00118
K7 0.00014 -0.00100 -0.00221
K8 -0.00069 0.00055 -0.00424
K9 -0.00166 0.00643 0.00169
K10 -0.00003 0.00571 0.00168
K11 -0.00067 0.00546 0.00149
K12 0.00149 -0.00470 0.00199
Nb1 -0.00823 0.00304 -0.01826
Nb2 -0.00699 0.00426 -0.02128
Nb3 -0.02332 -0.00948 0.00825
Nb4 -0.00185 0.02664 0.00231
Ru1 0.01313 -0.03221 0.01469
Ru2 -0.00168 -0.00433 -0.00754
Ru3 0.00852 -0.03260 0.01063
Ru4 0.01748 0.00512 -0.01227
Ta1 -0.02224 -0.01131 0.01574
Ta2 0.01840 0.00916 -0.01371
Ta3 0.00119 -0.00366 -0.00323
Ta4 0.00017 0.02027 0.00927

O34 moved by 0.00300 -0.01470 0.00002
O1 0.00161 -0.00632 -0.00608
O2 -0.04996 -0.02502 0.01332
O3 0.00066 -0.00266 0.00454
O4 0.00165 0.00427 0.00320
O5 0.00435 -0.00139 -0.00122
O6 -0.00133 -0.00017 -0.00114
O7 0.00110 -0.07856 -0.03128
O8 0.00371 0.00105 -0.00451
O9 0.00169 -0.00244 0.00547
O10 0.00083 0.00256 0.00171
O11 -0.00561 -0.00353 0.00374
O12 0.00455 -0.00359 0.00745
O13 0.00323 -0.07230 -0.02897
O14 0.04105 -0.00588 -0.02987
O15 -0.00060 0.00025 -0.00153
O16 -0.00512 -0.00565 -0.00014
O17 -0.00049 -0.00194 0.00082
O18 0.02671 -0.04555 0.03783
O19 0.00039 0.00017 0.00053
O20 -0.03948 -0.02277 0.00865
O21 -0.01760 0.00589 -0.03627
O22 0.00100 -0.00364 -0.00236
O23 0.00260 0.00142 -0.00468
O24 0.00319 -0.00104 0.00239
O25 -0.00200 0.01426 0.00538
O26 0.00438 0.00076 -0.00150
O27 -0.01648 0.00691 -0.03341
O28 -0.00224 -0.00826 -0.00719
O29 0.04391 -0.00596 -0.02843
O30 0.02921 -0.04693 0.04031
O31 0.00134 0.01771 0.00805
O32 -0.00428 -0.00279 0.00297
O33 -0.00192 0.00224 -0.00483
O34 -0.02039 0.32119 0.10069
O35 0.00124 -0.00005 -0.00121
O36 -0.00228 0.00049 -0.00243
K1 0.00013 -0.00075 -0.00071
K2 -0.00084 -0.00153 -0.00069
K3 -0.00178 0.00511 -0.00151
K4 0.00129 0.00162 0.00115
K5 0.00111 0.00251 0.00056
K6 0.00046 -0.00659 -0.00355
K7 -0.00039 0.00116 0.00411
K8 -0.00129 0.00251 0.00131
K9 0.00150 -0.00633 -0.00194
K10 -0.00012 -0.00744 -0.00018
K11 0.00013 -0.00642 -0.00268
K12 -0.00049 0.00438 -0.00019
Nb1 0.00671 -0.01019 0.02345
Nb2 0.00788 -0.00994 0.01830
Nb3 0.02382 0.00129 -0.02330
Nb4 -0.00414 -0.01418 -0.00401
Ru1 -0.00981 0.02988 -0.01543
Ru2 -0.00350 0.00274 -0.00193
Ru3 -0.01379 0.03234 -0.01528
Ru4 -0.02079 -0.01193 0.00715
Ta1 0.02382 0.00042 -0.01112
Ta2 -0.02567 -0.00994 0.01115
Ta3 -0.00203 0.00400 0.00427
Ta4 0.00917 -0.03548 -0.00893

O34 moved by -0.00475 -0.00580 0.01300
O1 -0.00211 0.00257 0.00090
O2 -0.01750 -0.01500 -0.00311
O3 0.00022 -0.00202 0.00294
O4 0.00260 0.00368 0.00373
O5 0.00245 -0.00044 0.00012
O6 0.00121 -0.00110 0.00441
O7 -0.00014 -0.00025 0.00210
O8 -0.00109 -0.00001 0.00087
O9 0.00090 -0.00155 0.00319
O10 -0.00010 0.00283 0.00451
O11 -0.00297 -0.00167 0.00098
O12 0.00137 -0.00252 0.00319
O13 0.00198 -0.00421 -0.00066
O14 -0.01327 0.01292 0.00682
O15 0.00170 -0.00053 0.00354
O16 -0.00198 0.00131 -0.00032
O17 -0.00153 -0.00070 0.00144
O18 0.00756 -0.01487 -0.00009
O19 0.00128 0.00074 0.00195
O20 -0.01113 -0.01399 -0.00582
O21 0.00920 0.00788 0.01620
O22 -0.00174 0.00406 0.00316
O23 0.00075 0.00030 -0.00137
O24 0.00444 -0.00392 0.01045
O25 -0.00383 0.00319 0.00038
O26 0.00041 -0.00002 0.00384
O27 0.00913 0.00908 0.01562
O28 0.00060 0.00518 0.00653
O29 -0.00907 0.01030 0.00558
O30 0.01102 -0.01916 0.00552
O31 -0.00008 0.00693 0.00292
O32 -0.00083 -0.00059 -0.00003
O33 -0.00122 0.00027 0.00118
O34 0.03007 0.03834 -0.08454
O35 -0.00105 -0.00143 0.00178
O36 -0.00441 0.00138 -0.00583
K1 -0.00007 0.00011 -0.00148
K2 -0.00082 -0.00066 -0.00144
K3 -0.00048 0.00077 0.00035
K4 -0.00039 -0.00031 0.00001
K5 -0.00036 0.00062 -0.00043
K6 -0.00043 -0.00122 0.00136
K7 -0.00001 -0.00037 -0.00018
K8 -0.00090 0.00104 -0.00239
K9 -0.00058 -0.00102 0.00240
K10 -0.00100 -0.00186 0.00308
K11 -0.00143 -0.00192 0.00251
K12 0.00041 0.00041 0.00168
Nb1 -0.00516 -0.00277 -0.00982
Nb2 -0.00462 -0.00217 -0.01298
Nb3 0.00920 0.00003 -0.00739
Nb4 -0.01185 -0.00712 0.02112
Ru1 -0.00289 0.00281 -0.00559
Ru2 -0.00101 -0.00047 -0.01029
Ru3 -0.00745 0.00350 -0.00804
Ru4 0.00551 -0.00432 -0.00503
Ta1 0.00946 -0.00123 0.00324
Ta2 0.00536 -0.00090 -0.00511
Ta3 0.00151 0.00020 -0.00593
Ta4 -0.00483 -0.01013 0.02826

O34 moved by 0.00475 0.00580 -0.01300
O1 0.00014 -0.00202 -0.00322
O2 0.00939 0.01373 0.00369
O3 0.00103 0.00049 0.00027
O4 0.00018 0.00388 0.00156
O5 0.00420 0.00147 -0.00287
O6 -0.00284 0.00137 -0.00334
O7 -0.00038 0.00671 0.00162
O8 0.00286 0.00041 -0.00435
O9 0.00137 0.00087 0.00058
O10 0.00169 0.00277 -0.00172
O11 -0.00259 -0.00063 0.00099
O12 0.00632 -0.00485 0.00926
O13 0.00146 0.00219 -0.00047
O14 0.01283 -0.01125 -0.00969
O15 -0.00230 0.00191 -0.00410
O16 0.00180 0.01259 0.00358
O17 0.00021 0.00085 -0.00117
O18 -0.00944 0.01906 -0.00642
O19 -0.00108 0.00095 -0.00044
O20 0.01376 0.01391 0.00189
O21 -0.01003 -0.00909 -0.01729
O22 -0.00007 -0.00005 -0.00011
O23 0.00170 0.00014 -0.00343
O24 0.00385 -0.00268 0.00398
O25 -0.00022 0.00388 0.00088
O26 0.00287 -0.00001 -0.00102
O27 -0.00870 -0.00780 -0.01444
O28 -0.00124 -0.00368 -0.00252
O29 0.01518 -0.01164 -0.00963
O30 -0.00545 0.01328 -0.00056
O31 0.00276 0.00669 0.00320
O32 -0.00086 0.00040 0.00018
O33 -0.00094 0.00065 -0.00343
O34 -0.03080 -0.03471 0.08435
O35 -0.00041 -0.00150 0.00022
O36 -0.00008 -0.00065 -0.00016
K1 0.00001 -0.00033 0.00011
K2 -0.00089 -0.00105 0.00007
K3 -0.00055 -0.00026 -0.00130
K4 0.00001 0.00004 -0.00084
K5 -0.00014 0.00088 -0.00130
K6 0.00055 0.00082 -0.00383
K7 -0.00023 0.00055 0.00207
K8 -0.00109 0.00199 -0.00052
K9 0.00073 0.00105 -0.00255
K10 0.00100 0.00029 -0.00196
K11 0.00074 0.00079 -0.00328
K12 0.00055 -0.00073 0.00014
Nb1 0.00378 -0.00462 0.01527
Nb2 0.00532 -0.00330 0.00979
Nb3 -0.00856 -0.00807 -0.00775
Nb4 0.00565 0.00747 -0.02892
Ru1 0.00630 -0.00474 0.00529
Ru2 -0.00426 -0.00104 0.00094
Ru3 0.00208 -0.00419 0.00293
Ru4 -0.00885 -0.00258 -0.00014
Ta1 -0.00800 -0.00982 0.00136
Ta2 -0.01263 0.00023 0.00263
Ta3 -0.00223 0.00009 0.00690
Ta4 0.01456 0.00885 -0.02097

O35 moved by 0.01500 0.00000 0.00000
O1 0.00195 -0.00037 -0.00086
O2 0.00247 -0.00189 -0.00421
O3 0.00100 0.00085 -0.00180
O4 0.01506 0.05378 0.01600
O5 0.00127 -0.00003 0.00019
O6 -0.01257 0.01716 -0.03745
O7 -0.00047 0.00020 -0.00109
O8 -0.01081 -0.00264 0.00328
O9 0.00075 -0.00043 0.00214
O10 0.00282 0.00886 0.00513
O11 -0.01317 -0.00341 0.00561
O12 0.00178 -0.00343 0.00245
O13 0.00458 0.00485 0.00314
O14 -0.00059 0.00053 -0.00095
O15 0.00014 -0.00019 0.00114
O16 -0.00119 0.00594 -0.00018
O17 0.00986 0.00569 -0.00227
O18 0.00106 0.00230 -0.00040
O19 -0.00107 -0.00087 -0.00134
O20 0.00105 -0.00068 -0.00132
O21 -0.00254 -0.00050 -0.00478
O22 0.00864 0.03816 0.01113
O23 0.00830 -0.00122 -0.00715
O24 0.00662 -0.00364 0.01094
O25 -0.00204 0.00112 -0.00200
O26 0.07209 0.01273 -0.02589
O27 0.05211 -0.01729 0.04092
O28 0.01322 -0.04051 -0.02580
O29 0.06477 0.01172 -0.02966
O30 0.00184 -0.00066 -0.00271
O31 0.01101 -0.02287 -0.01747
O32 0.00589 0.00319 -0.00796
O33 0.03921 -0.01228 0.02718
O34 0.00273 0.00044 0.00003
O35 -0.30589 -0.04350 0.09331
O36 -0.01153 0.01144 -0.02801
K1 -0.00139 -0.00215 0.00080
K2 0.00574 -0.00250 -0.00180
K3 0.00010 0.00017 -0.00060
K4 -0.00116 0.00000 0.00290
K5 0.00562 0.00217 -0.00314
K6 0.00572 0.00056 -0.00341
K7 0.00652 0.00226 0.00186
K8 -0.00633 0.00179 -0.00286
K9 -0.00072 0.00041 0.00329
K10 0.00052 -0.00082 0.00070
K11 -0.00550 -0.00009 -0.00201
K12 -0.00072 -0.00240 0.00237
Nb1 0.00574 0.02217 0.01341
Nb2 0.01871 -0.00778 -0.00060
Nb3 0.00656 0.01705 0.00229
Nb4 -0.04562 0.00562 -0.01875
Ru1 -0.00038 -0.02518 -0.01381
Ru2 -0.00309 -0.01992 -0.01631
Ru3 0.00788 -0.00688 0.01786
Ru4 0.06745 0.00010 -0.01707
Ta1 0.00814 -0.01184 0.02232
Ta2 -0.00836 0.00095 0.00103
Ta3 -0.03439 0.00342 -0.01474
Ta4 0.00060 0.00037 0.00695

O35 moved by -0.01500 0.00000 0.00000
O1 -0.00398 0.00102 -0.00140
O2 -0.01049 0.00074 0.00490
O3 0.00027 -0.00243 0.00509
O4 -0.01205 -0.04661 -0.01091
O5 0.00529 0.00104 -0.00295
O6 0.01138 -0.01677 0.03822
O7 -0.00004 0.00567 0.00450
O8 0.01251 0.00304 -0.00676
O9 0.00148 -0.00024 0.00163
O10 -0.00129 -0.00330 -0.00234
O11 0.00767 0.00114 -0.00363
O12 0.00588 -0.00393 0.01000
O13 -0.00108 -0.00623 -0.00400
O14 0.00010 0.00134 -0.00192
O15 -0.00068 0.00158 -0.00169
O16 0.00100 0.00790 0.00345
O17 -0.01121 -0.00552 0.00255
O18 -0.00302 0.00209 -0.00606
O19 0.00129 0.00251 0.00278
O20 0.00172 0.00048 -0.00279
O21 0.00184 -0.00056 0.00374
O22 -0.01063 -0.03370 -0.00786
O23 -0.00587 0.00166 0.00237
O24 0.00165 -0.00298 0.00353
O25 -0.00202 0.00594 0.00328
O26 -0.07003 -0.01296 0.02911
O27 -0.05246 0.01873 -0.04052
O28 -0.01362 0.04247 0.03000
O29 -0.05758 -0.01298 0.02508
O30 0.00377 -0.00531 0.00747
O31 -0.00851 0.03600 0.02339
O32 -0.00764 -0.00339 0.00811
O33 -0.04066 0.01290 -0.02882
O34 -0.00339 0.00321 -0.00024
O35 0.30377 0.04040 -0.09095
O36 0.00658 -0.01077 0.02218
K1 0.00131 0.00194 -0.00218
K2 -0.00734 0.00048 0.00053
K3 -0.00115 0.00033 -0.00035
K4 0.00077 -0.00028 -0.00374
K5 -0.00624 -0.00037 0.00132
K6 -0.00570 -0.00109 0.00068
K7 -0.00665 -0.00194 0.00035
K8 0.00434 0.00121 -0.00008
K9 0.00087 -0.00037 -0.00344
K10 -0.00076 -0.00103 0.00109
K11 0.00505 -0.00070 0.00057
K12 0.00171 0.00207 -0.00056
Nb1 -0.00720 -0.02953 -0.00796
Nb2 -0.02929 -0.00048 0.00330
Nb3 -0.00588 -0.02500 -0.01738
Nb4 0.03903 -0.00433 0.01190
Ru1 0.00372 0.02300 0.01343
Ru2 -0.00201 0.01841 0.00686
Ru3 -0.01312 0.00627 -0.02257
Ru4 -0.05883 -0.00417 0.00584
Ta1 -0.00670 0.00090 -0.01785
Ta2 0.00117 -0.00168 -0.00361
Ta3 0.03386 -0.00299 0.01538
Ta4 0.00907 -0.00286 -0.00006

O35 moved by -0.00300 0.01470 -0.00002
O1 -0.00103 -0.00070 -0.00138
O2 -0.00602 0.00012 0.00185
O3 0.00022 -0.00037 0.00048
O4 0.01611 0.02091 0.00415
O5 0.00301 0.00026 -0.00228
O6 0.00271 0.00165 -0.01121
O7 -0.00047 0.00263 0.00181
O8 0.00168 0.00252 -0.00177
O9 0.00019 0.00219 0.00064
O10 0.00033 0.00502 0.00180
O11 -0.00286 0.00127 0.00149
O12 0.00427 -0.00373 0.00775
O13 0.00111 0.00186 0.00011
O14 -0.00045 0.00097 -0.00034
O15 -0.00144 0.00340 -0.00178
O16 -0.00019 0.00911 0.00170
O17 0.00316 0.00267 -0.00101
O18 -0.00053 0.00247 -0.00240
O19 0.00005 0.00360 0.00113
O20 0.00094 -0.00053 -0.00310
O21 0.00020 -0.00056 0.00121
O22 0.01342 0.01497 0.00116
O23 -0.00117 0.00101 -0.00073
O24 0.00456 -0.00288 0.00790
O25 -0.00224 0.00337 0.00072
O26 0.00087 0.00055 0.00110
O27 -0.01064 -0.00170 -0.00358
O28 -0.01488 0.01171 0.01703
O29 0.00332 -0.00689 -0.00195
O30 0.00201 -0.00231 0.00074
O31 -0.01292 0.01418 0.01602
O32 0.00109 0.00094 -0.00205
O33 -0.01083 -0.00212 -0.00339
O34 -0.00034 0.00089 -0.00039
O35 0.01916 -0.10209 0.00053
O36 0.00233 0.00118 -0.01261
K1 -0.00039 -0.00065 -0.00018
K2 -0.00170 0.00332 -0.00151
K3 -0.00042 0.00008 -0.00045
K4 -0.00020 0.00037 -0.00085
K5 -0.00191 0.00530 -0.00162
K6 0.00012 0.00251 -0.00031
K7 -0.00019 0.00276 0.00224
K8 -0.00058 0.00166 -0.00150
K9 0.00004 0.00041 -0.00044
K10 -0.00004 -0.00115 0.00094
K11 0.00005 -0.00016 -0.00085
K12 0.00008 -0.00066 0.00136
Nb1 0.00056 -0.01583 -0.00176
Nb2 -0.00324 0.02278 -0.00256
Nb3 0.00183 -0.01367 -0.01135
Nb4 0.00039 -0.00043 0.00095
Ru1 0.00064 -0.01228 -0.00290
Ru2 -0.00428 -0.00917 -0.00589
Ru3 -0.00163 -0.00273 0.00272
Ru4 -0.00983 0.03891 -0.00432
Ta1 0.00109 -0.00773 0.00761
Ta2 -0.00282 0.00081 -0.00366
Ta3 0.00234 -0.00032 0.00407
Ta4 0.00537 0.00029 0.00091

O35 moved by 0.00300 -0.01470 0.00002
O1 -0.00093 0.00122 -0.00095
O2 -0.00196 -0.00125 -0.00117
O3 0.00102 -0.00117 0.00270
O4 -0.01352 -0.01321 0.00126
O5 0.00370 0.00077 -0.00049
O6 -0.00442 -0.00126 0.01208
O7 -0.00004 0.00319 0.00161
O8 0.00004 -0.00216 -0.00165
O9 0.00211 -0.00286 0.00313
O10 0.00128 0.00066 0.00103
O11 -0.00272 -0.00353 0.00047
O12 0.00341 -0.00363 0.00467
O13 0.00231 -0.00340 -0.00102
O14 -0.00005 0.00089 -0.00252
O15 0.00082 -0.00202 0.00124
O16 0.00002 0.00476 0.00152
O17 -0.00448 -0.00249 0.00129
O18 -0.00145 0.00189 -0.00405
O19 0.00015 -0.00195 0.00036
O20 0.00156 0.00029 -0.00093
O21 -0.00092 -0.00048 -0.00223
O22 -0.01489 -0.01067 0.00193
O23 0.00361 -0.00057 -0.00407
O24 0.00375 -0.00372 0.00658
O25 -0.00182 0.00372 0.00053
O26 0.00265 -0.00054 0.00160
O27 0.01109 0.00271 0.00483
O28 0.01405 -0.01038 -0.01294
O29 0.00283 0.00537 -0.00208
O30 0.00366 -0.00374 0.00419
O31 0.01591 -0.00072 -0.01022
O32 -0.00279 -0.00113 0.00219
O33 0.00877 0.00309 0.00119
O34 -0.00038 0.00293 0.00028
O35 -0.02040 0.09924 0.00135
O36 -0.00681 -0.00049 0.00655
K1 0.00033 0.00041 -0.00119
K2 0.00024 -0.00570 0.00037
K3 -0.00062 0.00044 -0.00049
K4 -0.00017 -0.00063 0.00004
K5 0.00118 -0.00312 -0.00034
K6 0.00001 -0.00291 -0.00221
K7 -0.00001 -0.00257 -0.00031
K8 -0.00142 0.00140 -0.00142
K9 0.00009 -0.00038 0.00027
K10 -0.00021 -0.00072 0.00083
K11 -0.00051 -0.00069 -0.00062
K12 0.00088 0.00035 0.00046
Nb1 -0.00191 0.00857 0.00716
Nb2 0.00441 -0.02822 -0.00081
Nb3 -0.00124 0.00570 -0.00368
Nb4 -0.00654 0.00202 -0.00842
Ru1 0.00284 0.01013 0.00251
Ru2 -0.00097 0.00754 -0.00359
Ru3 -0.00371 0.00222 -0.00766
Ru4 0.00512 -0.04615 -0.00028
Ta1 0.00044 -0.00329 -0.00295
Ta2 -0.00444 -0.00150 0.00118
Ta3 -0.00327 0.00058 -0.00305
Ta4 0.00434 -0.00284 0.00590

O35 moved by -0.00475 -0.00580 0.01300
O1 -0.00254 0.00238 -0.00001
O2 -0.00956 0.00055 0.00440
O3 0.00153 -0.00343 0.00743
O4 -0.01098 -0.03495 -0.01192
O5 0.00557 0.00014 -0.00096
O6 0.00006 -0.02394 0.05427
O7 -0.00012 0.00647 0.00586
O8 0.01042 0.00194 -0.00649
O9 0.00105 -0.00073 0.00051
O10 -0.00007 -0.00412 -0.00211
O11 0.00562 0.00024 -0.00338
O12 0.00526 -0.00365 0.01020
O13 0.00037 -0.00731 -0.00361
O14 0.00050 0.00224 0.00017
O15 -0.00105 0.00098 -0.00277
O16 0.00054 0.00613 0.00364
O17 -0.00825 -0.00439 0.00151
O18 -0.00209 0.00249 -0.00519
O19 0.00093 0.00038 0.00263
O20 0.00196 -0.00057 -0.00055
O21 0.00113 -0.00032 0.00375
O22 -0.01009 -0.02593 -0.00923
O23 -0.00469 0.00134 0.00171
O24 0.00266 -0.00265 0.00441
O25 -0.00215 0.00653 0.00474
O26 -0.05120 -0.01045 0.02352
O27 -0.01466 0.01186 -0.02529
O28 -0.01276 0.03483 0.01985
O29 -0.04418 -0.00777 0.01328
O30 0.00592 -0.00696 0.01123
O31 -0.00827 0.03123 0.01591
O32 -0.01130 -0.00503 0.01182
O33 -0.00972 0.00941 -0.02139
O34 -0.00186 0.00469 0.00152
O35 0.19150 0.07057 -0.16195
O36 -0.00595 -0.01675 0.03528
K1 0.00146 0.00206 -0.00184
K2 -0.00442 -0.00269 0.00310
K3 -0.00133 0.00040 -0.00106
K4 0.00104 -0.00063 -0.00357
K5 -0.00302 -0.00261 0.00342
K6 -0.00234 -0.00071 0.00431
K7 -0.00338 -0.00099 0.00551
K8 0.00240 0.00108 0.00046
K9 0.00115 -0.00052 -0.00334
K10 -0.00093 -0.00088 0.00039
K11 0.00314 -0.00101 0.00102
K12 0.00188 0.00211 -0.00042
Nb1 -0.00484 -0.02240 -0.00419
Nb2 -0.01235 -0.01088 0.02592
Nb3 -0.00349 -0.01963 -0.01439
Nb4 0.02100 0.00192 -0.00209
Ru1 0.00255 0.01919 0.01271
Ru2 -0.00299 0.01590 0.00670
Ru3 -0.01322 0.01044 -0.03139
Ru4 -0.02783 -0.02226 0.04639
Ta1 -0.00512 0.00494 -0.02652
Ta2 -0.00037 -0.00394 -0.00630
Ta3 0.01969 0.00133 0.00530
Ta4 0.00776 -0.00568 -0.00292

O35 moved by 0.00475 0.00580 -0.01300
O1 0.00054 -0.00179 -0.00232
O2 0.00154 -0.00167 -0.00369
O3 -0.00032 0.00190 -0.00426
O4 0.01386 0.04246 0.01700
O5 0.00124 0.00090 -0.00190
O6 -0.00172 0.02375 -0.05221
O7 -0.00039 -0.00056 -0.00240
O8 -0.00868 -0.00154 0.00301
O9 0.00121 0.00006 0.00328
O10 0.00163 0.00973 0.00489
O11 -0.01116 -0.00251 0.00537
O12 0.00241 -0.00371 0.00224
O13 0.00311 0.00584 0.00275
O14 -0.00099 -0.00037 -0.00303
O15 0.00048 0.00041 0.00220
O16 -0.00074 0.00780 -0.00035
O17 0.00691 0.00457 -0.00123
O18 0.00013 0.00188 -0.00124
O19 -0.00070 0.00118 -0.00121
O20 0.00053 0.00032 -0.00343
O21 -0.00185 -0.00074 -0.00479
O22 0.00821 0.03017 0.01253
O23 0.00713 -0.00091 -0.00651
O24 0.00561 -0.00395 0.01003
O25 -0.00193 0.00048 -0.00351
O26 0.05385 0.01022 -0.02029
O27 0.01572 -0.01083 0.02659
O28 0.01223 -0.03310 -0.01595
O29 0.05119 0.00639 -0.01761
O30 -0.00018 0.00090 -0.00625
O31 0.01088 -0.01794 -0.00975
O32 0.00954 0.00483 -0.01165
O33 0.00718 -0.00851 0.01914
O34 0.00119 -0.00094 -0.00165
O35 -0.19331 -0.07346 0.16381
O36 0.00158 0.01795 -0.04232
K1 -0.00152 -0.00227 0.00048
K2 0.00280 0.00066 -0.00438
K3 0.00028 0.00011 0.00011
K4 -0.00141 0.00035 0.00275
K5 0.00242 0.00447 -0.00525
K6 0.00237 0.00015 -0.00712
K7 0.00325 0.00133 -0.00330
K8 -0.00439 0.00197 -0.00338
K9 -0.00102 0.00058 0.00319
K10 0.00068 -0.00098 0.00139
K11 -0.00360 0.00017 -0.00248
K12 -0.00092 -0.00246 0.00222
Nb1 0.00340 0.01517 0.00970
Nb2 0.00547 0.00414 -0.02652
Nb3 0.00414 0.01158 -0.00076
Nb4 -0.02769 -0.00029 -0.00552
Ru1 0.00084 -0.02137 -0.01312
Ru2 -0.00217 -0.01745 -0.01611
Ru3 0.00759 -0.01085 0.02624
Ru4 0.03189 0.01657 -0.05415
Ta1 0.00692 -0.01605 0.03133
Ta2 -0.00685 0.00327 0.00381
Ta3 -0.02032 -0.00110 -0.00415
Ta4 0.00193 0.00309 0.00972

O36 moved by 0.01500 0.00000 0.00000
O1 -0.00004 0.00224 0.00253
O2 -0.00431 -0.00187 -0.00072
O3 0.02094 -0.01645 0.03780
O4 0.00157 0.00353 0.00212
O5 0.00271 -0.00040 0.00128
O6 -0.00086 -0.00016 0.00130
O7 -0.00012 0.00280 0.00148
O8 -0.00151 0.00017 -0.00062
O9 -0.00111 -0.00075 -0.00150
O10 0.00151 0.00493 0.00446
O11 -0.00193 -0.00205 -0.00050
O12 0.00208 -0.00426 0.00406
O13 0.00474 -0.00132 -0.00200
O14 0.00176 0.00219 -0.00119
O15 0.00026 0.00031 -0.00048
O16 0.00030 -0.02221 -0.00166
O17 0.00184 0.00105 -0.00021
O18 0.00013 0.00338 -0.00411
O19 -0.00020 0.00164 0.00120
O20 0.05294 -0.00166 0.00063
O21 0.00020 -0.00084 -0.00045
O22 -0.00102 0.01455 0.01376
O23 -0.00114 0.00052 -0.00097
O24 0.00701 -0.00347 0.01375
O25 -0.00169 0.02203 0.01977
O26 0.00204 -0.00066 0.00345
O27 0.00398 0.00157 -0.00182
O28 -0.00060 0.00151 0.00217
O29 0.04375 -0.00246 0.00195
O30 0.00719 -0.00268 0.00162
O31 0.00049 -0.01303 0.00086
O32 -0.01301 0.00091 -0.00248
O33 0.00744 -0.01219 0.02697
O34 0.00280 0.00253 -0.00114
O35 -0.00976 0.00136 -0.00544
O36 -0.16121 0.04565 -0.10622
K1 0.00048 -0.00016 -0.00202
K2 0.00002 -0.00003 -0.00114
K3 -0.00201 0.00153 -0.00063
K4 0.00058 0.00068 -0.00111
K5 0.00329 -0.00031 0.00057
K6 0.00314 -0.00071 0.00082
K7 0.00047 -0.00013 -0.00014
K8 -0.00231 0.00066 -0.00251
K9 0.00503 -0.00231 -0.00067
K10 -0.00165 -0.00175 -0.00066
K11 -0.00161 0.00061 -0.00053
K12 0.00528 0.00226 0.00256
Nb1 0.00182 -0.00375 0.00168
Nb2 0.00263 -0.00257 -0.00232
Nb3 0.00410 0.01922 0.00752
Nb4 -0.04728 -0.00742 0.01660
Ru1 -0.00172 -0.00123 0.00153
Ru2 -0.00251 -0.00941 -0.00995
Ru3 0.00056 0.00032 -0.00485
Ru4 0.04824 -0.00972 0.01161
Ta1 0.03001 -0.00580 0.00732
Ta2 -0.00380 -0.01304 -0.01137
Ta3 -0.01192 0.00876 -0.02632
Ta4 0.00201 -0.00211 0.00436

O36 moved by -0.01500 0.00000 0.00000
O1 -0.00193 -0.00167 -0.00483
O2 -0.00375 0.00072 0.00144
O3 -0.01988 0.01492 -0.03461
O4 0.00121 0.00410 0.00321
O5 0.00399 0.00141 -0.00405
O6 -0.00079 0.00040 -0.00019
O7 -0.00041 0.00302 0.00195
O8 0.00328 0.00024 -0.00285
O9 0.00339 0.00008 0.00525
O10 0.00008 0.00068 -0.00166
O11 -0.00358 -0.00023 0.00244
O12 0.00561 -0.00312 0.00838
O13 -0.00128 -0.00010 0.00113
O14 -0.00223 -0.00031 -0.00168
O15 -0.00085 0.00107 -0.00005
O16 -0.00034 0.03598 0.00495
O17 -0.00320 -0.00089 0.00050
O18 -0.00210 0.00099 -0.00235
O19 0.00040 0.00000 0.00028
O20 -0.05120 0.00157 -0.00498
O21 -0.00093 -0.00020 -0.00058
O22 -0.00089 -0.01046 -0.01072
O23 0.00357 -0.00008 -0.00380
O24 0.00129 -0.00312 0.00072
O25 -0.00222 -0.01492 -0.01841
O26 0.00121 0.00060 -0.00060
O27 -0.00350 -0.00051 0.00306
O28 -0.00004 0.00000 0.00186
O29 -0.03653 0.00083 -0.00574
O30 -0.00166 -0.00328 0.00314
O31 0.00208 0.02657 0.00519
O32 0.01091 -0.00129 0.00303
O33 -0.00948 0.01296 -0.02893
O34 -0.00350 0.00118 0.00096
O35 0.00836 -0.00426 0.00736
O36 0.15680 -0.04505 0.10050
K1 -0.00054 -0.00007 0.00063
K2 -0.00175 -0.00169 -0.00023
K3 0.00096 -0.00103 -0.00031
K4 -0.00095 -0.00094 0.00028
K5 -0.00402 0.00202 -0.00208
K6 -0.00321 0.00003 -0.00328
K7 -0.00071 0.00032 0.00204
K8 0.00033 0.00238 -0.00043
K9 -0.00464 0.00212 0.00030
K10 0.00140 -0.00012 0.00245
K11 0.00117 -0.00142 -0.00093
K12 -0.00406 -0.00225 -0.00071
Nb1 -0.00322 -0.00362 0.00374
Nb2 -0.00201 -0.00288 -0.00097
Nb3 -0.00351 -0.02718 -0.02259
Nb4 0.04095 0.00885 -0.02382
Ru1 0.00515 -0.00095 -0.00194
Ru2 -0.00274 0.00787 0.00058
Ru3 -0.00563 -0.00074 -0.00025
Ru4 -0.05116 0.00191 -0.01467
Ta1 -0.02914 -0.00394 -0.00562
Ta2 -0.00346 0.01225 0.00883
Ta3 0.01117 -0.00841 0.02722
Ta4 0.00773 -0.00036 0.00249

O36 moved by -0.00300 0.01470 -0.00002
O1 -0.00188 0.00007 -0.00373
O2 -0.00394 0.00267 0.00145
O3 -0.01912 0.01533 -0.03428
O4 0.00185 0.00601 0.00280
O5 0.00561 0.00169 -0.00492
O6 -0.00115 0.00272 -0.00554
O7 0.00034 0.00468 0.00147
O8 0.00228 0.00030 -0.00219
O9 0.00210 0.00271 0.00536
O10 0.00019 0.00172 -0.00093
O11 -0.00395 0.00142 0.00251
O12 0.00329 0.00091 0.00708
O13 0.00052 -0.00059 0.00087
O14 -0.00036 0.00107 -0.00129
O15 -0.00072 0.00114 0.00002
O16 -0.01194 0.05744 -0.00057
O17 -0.00176 0.00002 0.00097
O18 -0.00013 0.00350 -0.00245
O19 0.00070 -0.00131 -0.00046
O20 -0.02623 -0.00564 0.00075
O21 -0.00075 -0.00003 -0.00053
O22 0.00359 -0.00639 0.00779
O23 0.00189 0.00005 -0.00279
O24 0.00342 -0.00311 0.00559
O25 0.00190 -0.00710 0.00425
O26 0.00194 0.00095 -0.00144
O27 0.00006 -0.00150 0.00317
O28 0.00019 -0.00110 0.00113
O29 -0.01727 -0.00550 0.00051
O30 0.00240 -0.00471 0.00442
O31 -0.00831 0.04467 -0.00172
O32 0.01839 0.00413 -0.01857
O33 -0.01497 0.00675 -0.02938
O34 -0.00157 0.00150 0.00096
O35 0.01195 0.00107 -0.01206
O36 0.07415 -0.14558 0.09881
K1 -0.00014 0.00038 0.00045
K2 -0.00161 -0.00234 0.00045
K3 0.00098 -0.00089 -0.00032
K4 -0.00072 -0.00160 0.00097
K5 -0.00243 0.00412 -0.00202
K6 0.00045 0.00400 -0.00273
K7 -0.00049 0.00060 0.00209
K8 -0.00028 0.00246 -0.00106
K9 -0.00279 0.00410 0.00029
K10 0.00050 -0.00004 0.00164
K11 0.00124 -0.00144 -0.00093
K12 0.00042 0.00373 -0.00104
Nb1 -0.00172 -0.00174 0.00361
Nb2 -0.00922 -0.00516 0.00599
Nb3 0.00049 -0.04766 -0.02826
Nb4 0.01933 0.00895 -0.01799
Ru1 0.00283 -0.00349 -0.00190
Ru2 -0.00319 0.00289 -0.00426
Ru3 -0.01406 -0.00203 0.00527
Ru4 -0.01524 0.04343 -0.01359
Ta1 -0.00951 0.02252 -0.00513
Ta2 -0.00324 0.00199 0.00157
Ta3 0.01105 -0.00849 0.02721
Ta4 0.00467 -0.00425 0.00262

O36 moved by 0.00300 -0.01470 0.00002
O1 -0.00010 0.00050 0.00142
O2 -0.00403 -0.00379 -0.00077
O3 0.02031 -0.01671 0.03746
O4 0.00091 0.00162 0.00253
O5 0.00109 -0.00069 0.00217
O6 -0.00049 -0.00246 0.00659
O7 -0.00086 0.00114 0.00196
O8 -0.00052 0.00010 -0.00127
O9 0.00024 -0.00348 -0.00150
O10 0.00140 0.00392 0.00377
O11 -0.00165 -0.00372 -0.00053
O12 0.00431 -0.00817 0.00519
O13 0.00294 -0.00093 -0.00178
O14 -0.00010 0.00083 -0.00159
O15 0.00013 0.00024 -0.00055
O16 0.01147 -0.04281 0.00355
O17 0.00041 0.00014 -0.00068
O18 -0.00185 0.00087 -0.00402
O19 -0.00049 0.00296 0.00195
O20 0.02895 0.00530 -0.00478
O21 0.00003 -0.00101 -0.00049
O22 -0.00541 0.01035 -0.00479
O23 0.00052 0.00040 -0.00197
O24 0.00492 -0.00349 0.00896
O25 -0.00584 0.01453 -0.00258
O26 0.00133 -0.00100 0.00427
O27 0.00028 0.00262 -0.00207
O28 -0.00084 0.00260 0.00289
O29 0.02347 0.00411 -0.00465
O30 0.00328 -0.00133 0.00050
O31 0.01132 -0.03211 0.00814
O32 -0.02015 -0.00448 0.01885
O33 0.01297 -0.00592 0.02740
O34 0.00087 0.00229 -0.00110
O35 -0.01349 -0.00392 0.01403
O36 -0.07851 0.14613 -0.10454
K1 0.00008 -0.00060 -0.00185
K2 -0.00011 0.00063 -0.00184
K3 -0.00202 0.00141 -0.00062
K4 0.00034 0.00134 -0.00179
K5 0.00168 -0.00245 0.00051
K6 -0.00056 -0.00470 0.00032
K7 0.00024 -0.00042 -0.00019
K8 -0.00171 0.00059 -0.00186
K9 0.00321 -0.00426 -0.00066
K10 -0.00076 -0.00182 0.00013
K11 -0.00170 0.00060 -0.00053
K12 0.00080 -0.00378 0.00285
Nb1 0.00034 -0.00562 0.00178
Nb2 0.00994 -0.00035 -0.00917
Nb3 0.00012 0.03974 0.01321
Nb4 -0.02566 -0.00748 0.01074
Ru1 0.00064 0.00137 0.00150
Ru2 -0.00210 -0.00441 -0.00522
Ru3 0.00876 0.00160 -0.01034
Ru4 0.01284 -0.05052 0.01050
Ta1 0.00960 -0.03304 0.00681
Ta2 -0.00397 -0.00299 -0.00413
Ta3 -0.01182 0.00880 -0.02633
Ta4 0.00501 0.00171 0.00423

O36 moved by -0.00475 -0.00580 0.01300
O1 0.00066 0.00328 0.00466
O2 -0.00319 -0.00259 -0.00228
O3 0.03180 -0.02577 0.05936
O4 0.00040 0.00036 0.00227
O5 -0.00171 -0.00182 0.00513
O6 0.00010 -0.00602 0.01473
O7 -0.00143 -0.00030 0.00157
O8 -0.00289 0.00071 0.00154
O9 -0.00093 -0.00065 -0.00427
O10 0.00191 0.00664 0.00657
O11 -0.00114 -0.00270 -0.00173
O12 0.00277 -0.00417 0.00170
O13 0.00246 -0.00189 -0.00313
O14 0.00172 0.00223 -0.00182
O15 -0.00047 0.00076 0.00124
O16 0.00876 -0.03685 -0.00744
O17 0.00230 0.00116 -0.00111
O18 -0.00243 0.00181 -0.00591
O19 -0.00159 0.00475 0.00463
O20 0.02737 0.00513 -0.01509
O21 -0.00061 -0.00045 0.00141
O22 0.00532 0.02355 0.01826
O23 -0.00195 0.00130 0.00115
O24 0.00892 -0.00364 0.01783
O25 0.00682 0.03406 0.02684
O26 0.00039 -0.00196 0.00679
O27 -0.00262 0.00293 -0.00497
O28 -0.00190 0.00418 0.00549
O29 0.01984 0.00485 -0.01505
O30 0.00042 -0.00099 -0.00237
O31 0.00751 -0.02408 -0.00386
O32 -0.03771 -0.01936 0.04327
O33 0.02556 -0.01750 0.03873
O34 0.00028 0.00158 -0.00247
O35 -0.02420 -0.01664 0.03421
O36 -0.05889 0.11117 -0.25498
K1 0.00015 -0.00056 -0.00397
K2 0.00003 0.00122 -0.00223
K3 -0.00196 0.00147 0.00001
K4 0.00028 0.00194 -0.00211
K5 -0.00173 0.00085 0.00535
K6 -0.00135 -0.00412 0.00351
K7 0.00036 -0.00044 -0.00211
K8 -0.00242 0.00043 -0.00232
K9 0.00089 -0.00189 0.00442
K10 -0.00163 -0.00192 -0.00054
K11 -0.00181 0.00061 0.00016
K12 0.00078 -0.00201 0.00581
Nb1 0.00432 -0.00820 -0.00632
Nb2 0.02143 0.00464 -0.01847
Nb3 0.00086 0.03179 0.01931
Nb4 -0.02259 -0.00659 0.01807
Ru1 0.00031 0.00090 0.00355
Ru2 -0.00383 -0.01507 -0.01272
Ru3 0.02236 0.00567 -0.01900
Ru4 -0.00399 -0.03064 0.05895
Ta1 -0.00218 -0.01564 0.03220
Ta2 -0.00617 -0.02050 -0.01626
Ta3 -0.01850 0.01385 -0.04304
Ta4 0.00470 0.00117 0.00689

O36 moved by 0.00475 0.00580 -0.01300
O1 -0.00263 -0.00263 -0.00692
O2 -0.00485 0.00146 0.00299
O3 -0.03070 0.02450 -0.05678
O4 0.00236 0.00719 0.00299
O5 0.00843 0.00282 -0.00788
O6 -0.00176 0.00628 -0.01369
O7 0.00091 0.00620 0.00193
O8 0.00465 -0.00031 -0.00502
O9 0.00319 -0.00004 0.00800
O10 -0.00031 -0.00110 -0.00380
O11 -0.00438 0.00041 0.00368
O12 0.00493 -0.00318 0.01076
O13 0.00100 0.00035 0.00221
O14 -0.00222 -0.00034 -0.00100
O15 -0.00012 0.00062 -0.00182
O16 -0.00896 0.05075 0.01095
O17 -0.00363 -0.00100 0.00136
O18 0.00044 0.00256 -0.00055
O19 0.00180 -0.00317 -0.00315
O20 -0.02418 -0.00547 0.01132
O21 -0.00011 -0.00059 -0.00239
O22 -0.00711 -0.01925 -0.01525
O23 0.00436 -0.00085 -0.00591
O24 -0.00062 -0.00295 -0.00336
O25 -0.01090 -0.02721 -0.02544
O26 0.00290 0.00192 -0.00399
O27 0.00288 -0.00174 0.00592
O28 0.00124 -0.00262 -0.00147
O29 -0.01392 -0.00625 0.01072
O30 0.00537 -0.00514 0.00750
O31 -0.00479 0.03746 0.00973
O32 0.03661 0.01952 -0.04393
O33 -0.02732 0.01814 -0.04039
O34 -0.00098 0.00224 0.00235
O35 0.02216 0.01330 -0.03133
O36 0.05470 -0.11072 0.24969
K1 -0.00021 0.00035 0.00259
K2 -0.00176 -0.00290 0.00087
K3 0.00090 -0.00095 -0.00098
K4 -0.00065 -0.00222 0.00126
K5 0.00100 0.00086 -0.00683
K6 0.00127 0.00341 -0.00595
K7 -0.00061 0.00060 0.00399
K8 0.00043 0.00260 -0.00058
K9 -0.00055 0.00175 -0.00478
K10 0.00138 0.00007 0.00230
K11 0.00136 -0.00143 -0.00159
K12 0.00040 0.00196 -0.00399
Nb1 -0.00570 0.00087 0.01172
Nb2 -0.02037 -0.01013 0.01533
Nb3 -0.00026 -0.03973 -0.03432
Nb4 0.01613 0.00808 -0.02531
Ru1 0.00310 -0.00297 -0.00384
Ru2 -0.00139 0.01357 0.00342
Ru3 -0.02801 -0.00611 0.01387
Ru4 0.00480 0.02105 -0.05790
Ta1 -0.00129 0.00773 -0.03467
Ta2 -0.00108 0.01968 0.01362
Ta3 0.01762 -0.01350 0.04389
Ta4 0.00504 -0.00380 -0.00015

K1 moved by 0.01500 0.00000 0.00000
O1 -0.00089 0.00128 -0.00069
O2 -0.00318 -0.00042 -0.00035
O3 0.00382 -0.00150 0.00272
O4 0.00400 0.00513 0.00168
O5 -0.00189 -0.00018 0.00025
O6 0.00289 0.00178 0.00113
O7 -0.00066 0.00057 0.00038
O8 -0.00369 -0.00041 -0.00033
O9 -0.00015 -0.00001 0.00000
O10 0.00487 0.00021 0.00099
O11 -0.00343 -0.00129 0.00175
O12 0.00449 -0.00401 0.00667
O13 0.00208 -0.00012 0.00000
O14 -0.00164 0.00019 -0.00052
O15 0.00481 -0.00188 0.00069
O16 0.00039 0.00742 0.00208
O17 0.00437 0.00125 0.00019
O18 -0.00044 0.00196 -0.00267
O19 0.00496 -0.00103 0.00125
O20 0.00013 -0.00031 -0.00096
O21 -0.00149 0.00033 -0.00166
O22 -0.00127 -0.00009 0.00033
O23 0.00746 0.00049 -0.00375
O24 0.00744 -0.00190 0.00716
O25 0.00063 0.00379 0.00065
O26 0.00801 0.00023 -0.00015
O27 0.00072 0.00039 0.00088
O28 -0.00020 0.00203 0.00274
O29 0.00386 -0.00053 -0.00269
O30 0.00134 -0.00244 0.00016
O31 0.00116 0.00631 0.00279
O32 0.00455 0.00083 -0.00053
O33 -0.00230 0.00138 -0.00238
O34 -0.00058 0.00169 -0.00029
O35 -0.00207 -0.00211 0.00193
O36 -0.00174 0.00036 -0.00260
K1 -0.07787 0.00345 0.00311
K2 0.00285 -0.00018 -0.00243
K3 0.00002 0.00018 -0.00076
K4 -0.00119 -0.00040 -0.00032
K5 0.00016 0.00068 -0.00112
K6 0.00028 -0.00001 -0.00161
K7 0.00053 0.00070 0.00075
K8 -0.00189 0.00131 -0.00131
K9 0.00010 -0.00078 0.00171
K10 0.00358 -0.00028 -0.00068
K11 -0.00008 -0.00118 0.00112
K12 0.00021 -0.00008 0.00144
Nb1 0.01531 -0.02131 0.00143
Nb2 -0.00603 0.00453 -0.00701
Nb3 0.00115 -0.00447 -0.00686
Nb4 -0.00195 -0.00022 -0.00263
Ru1 -0.00514 -0.00294 -0.00831
Ru2 0.00897 0.01018 0.00720
Ru3 0.00931 0.01037 0.00896
Ru4 -0.00080 -0.00218 -0.00157
Ta1 -0.00625 -0.00776 -0.00703
Ta2 -0.00996 0.00755 -0.00623
Ta3 0.01644 -0.01684 0.00081
Ta4 0.00588 0.00030 0.00451

K1 moved by -0.01500 0.00000 0.00000
O1 -0.00109 -0.00073 -0.00164
O2 -0.00487 -0.00071 0.00107
O3 -0.00280 0.00013 0.00062
O4 -0.00122 0.00251 0.00359
O5 0.00861 0.00118 -0.00303
O6 -0.00432 -0.00127 -0.00006
O7 0.00014 0.00526 0.00306
O8 0.00547 0.00083 -0.00314
O9 0.00244 -0.00066 0.00379
O10 -0.00402 0.00551 0.00159
O11 -0.00209 -0.00099 0.00021
O12 0.00320 -0.00336 0.00578
O13 0.00137 -0.00138 -0.00089
O14 0.00114 0.00168 -0.00234
O15 -0.00515 0.00307 -0.00140
O16 -0.00057 0.00649 0.00119
O17 -0.00578 -0.00111 0.00007
O18 -0.00154 0.00240 -0.00379
O19 -0.00401 0.00255 0.00044
O20 0.00243 0.00009 -0.00310
O21 0.00077 -0.00137 0.00063
O22 -0.00054 0.00410 0.00272
O23 -0.00496 -0.00009 -0.00104
O24 0.00062 -0.00493 0.00724
O25 -0.00472 0.00326 0.00064
O26 -0.00481 -0.00024 0.00296
O27 -0.00039 0.00072 0.00023
O28 -0.00044 -0.00052 0.00129
O29 0.00230 -0.00099 -0.00137
O30 0.00433 -0.00359 0.00475
O31 0.00152 0.00732 0.00336
O32 -0.00621 -0.00101 0.00071
O33 0.00016 -0.00049 0.00012
O34 -0.00014 0.00209 0.00015
O35 0.00064 -0.00082 0.00006
O36 -0.00275 0.00038 -0.00337
K1 0.07780 -0.00364 -0.00444
K2 -0.00453 -0.00152 0.00102
K3 -0.00107 0.00033 -0.00018
K4 0.00082 0.00011 -0.00052
K5 -0.00067 0.00082 -0.00061
K6 -0.00015 -0.00039 -0.00085
K7 -0.00077 -0.00052 0.00115
K8 -0.00010 0.00175 -0.00160
K9 0.00002 0.00081 -0.00186
K10 -0.00388 -0.00160 0.00250
K11 -0.00035 0.00036 -0.00258
K12 0.00076 -0.00024 0.00037
Nb1 -0.01654 0.01359 0.00399
Nb2 0.00667 -0.01009 0.00385
Nb3 -0.00057 -0.00359 -0.00830
Nb4 -0.00428 0.00170 -0.00466
Ru1 0.00851 0.00084 0.00800
Ru2 -0.01434 -0.01190 -0.01677
Ru3 -0.01460 -0.01065 -0.01378
Ru4 -0.00258 -0.00470 -0.00362
Ta1 0.00783 -0.00331 0.01158
Ta2 0.00281 -0.00818 0.00374
Ta3 -0.01738 0.01752 0.00020
Ta4 0.00387 -0.00282 0.00229

K1 moved by -0.00300 0.01470 -0.00002
O1 -0.00062 -0.00490 -0.00264
O2 -0.00401 -0.00079 0.00044
O3 -0.00106 0.00261 0.00047
O4 0.00126 0.01052 0.00356
O5 0.00462 0.00091 -0.00194
O6 -0.00125 0.00464 -0.00162
O7 -0.00063 0.00178 0.00097
O8 0.00219 0.00065 -0.00239
O9 0.00062 0.00036 0.00111
O10 -0.00019 0.00935 0.00316
O11 -0.00230 -0.00063 0.00050
O12 0.00440 -0.00491 0.00811
O13 0.00170 -0.00157 -0.00133
O14 -0.00206 0.00000 -0.00023
O15 -0.00346 0.00492 -0.00132
O16 -0.00011 0.00595 0.00059
O17 -0.00036 0.00249 0.00133
O18 -0.00134 0.00270 -0.00386
O19 -0.00080 0.00750 0.00245
O20 0.00158 0.00049 -0.00255
O21 0.00097 -0.00150 0.00090
O22 -0.00128 0.00106 0.00084
O23 0.00128 0.00352 -0.00334
O24 0.00342 0.00085 0.00482
O25 -0.00255 0.00982 0.00215
O26 -0.00016 0.00408 0.00114
O27 0.00061 -0.00063 0.00239
O28 -0.00001 -0.00431 0.00042
O29 0.00291 -0.00099 -0.00190
O30 0.00217 -0.00229 0.00152
O31 0.00142 0.00734 0.00355
O32 -0.00151 0.00229 0.00061
O33 0.00039 -0.00063 0.00051
O34 -0.00032 0.00257 0.00051
O35 -0.00246 -0.00228 0.00211
O36 -0.00239 0.00085 -0.00338
K1 0.01899 -0.08289 0.00299
K2 -0.00086 -0.00173 -0.00085
K3 -0.00071 0.00068 -0.00011
K4 -0.00014 0.00375 0.00123
K5 -0.00041 0.00111 -0.00057
K6 0.00021 -0.00037 -0.00168
K7 0.00024 0.00083 0.00104
K8 -0.00100 0.00533 0.00026
K9 -0.00078 -0.00011 -0.00187
K10 -0.00010 -0.00192 0.00075
K11 -0.00109 -0.00047 -0.00261
K12 0.00059 0.00004 0.00130
Nb1 -0.02222 0.00631 0.00367
Nb2 0.01115 0.01490 -0.01567
Nb3 -0.00059 -0.00329 -0.00776
Nb4 -0.00369 0.00150 -0.00369
Ru1 0.00151 -0.00789 0.00806
Ru2 0.00464 -0.00598 0.00002
Ru3 0.00461 -0.00564 0.00188
Ru4 -0.00116 -0.00221 -0.00366
Ta1 0.00058 -0.01279 0.01162
Ta2 0.00601 0.01781 -0.01440
Ta3 -0.02200 0.01101 -0.00011
Ta4 0.00555 0.00019 0.00249

K1 moved by 0.00300 -0.01470 0.00002
O1 -0.00134 0.00546 0.00031
O2 -0.00403 -0.00034 0.00028
O3 0.00209 -0.00397 0.00287
O4 0.00153 -0.00285 0.00173
O5 0.00210 0.00011 -0.00084
O6 -0.00022 -0.00411 0.00262
O7 0.00011 0.00407 0.00247
O8 -0.00042 -0.00024 -0.00107
O9 0.00166 -0.00104 0.00266
O10 0.00174 -0.00371 -0.00037
O11 -0.00323 -0.00165 0.00146
O12 0.00329 -0.00246 0.00432
O13 0.00175 0.00007 0.00043
O14 0.00157 0.00187 -0.00264
O15 0.00311 -0.00373 0.00061
O16 -0.00007 0.00796 0.00267
O17 -0.00103 -0.00234 -0.00108
O18 -0.00064 0.00166 -0.00260
O19 0.00105 -0.00590 -0.00098
O20 0.00098 -0.00071 -0.00151
O21 -0.00171 0.00046 -0.00193
O22 -0.00053 0.00292 0.00221
O23 0.00139 -0.00378 -0.00123
O24 0.00468 -0.00771 0.00965
O25 -0.00152 -0.00281 -0.00089
O26 0.00317 -0.00341 0.00146
O27 -0.00028 0.00174 -0.00125
O28 -0.00065 0.00581 0.00361
O29 0.00326 -0.00052 -0.00216
O30 0.00350 -0.00375 0.00340
O31 0.00126 0.00629 0.00259
O32 -0.00019 -0.00247 -0.00041
O33 -0.00252 0.00153 -0.00276
O34 -0.00039 0.00121 -0.00065
O35 0.00100 -0.00066 -0.00011
O36 -0.00210 -0.00012 -0.00260
K1 -0.01907 0.08266 -0.00433
K2 -0.00088 0.00002 -0.00051
K3 -0.00034 -0.00017 -0.00083
K4 -0.00022 -0.00397 -0.00202
K5 -0.00010 0.00040 -0.00116
K6 -0.00007 -0.00003 -0.00078
K7 -0.00048 -0.00064 0.00086
K8 -0.00100 -0.00234 -0.00322
K9 0.00092 0.00016 0.00171
K10 -0.00012 0.00006 0.00102
K11 0.00065 -0.00037 0.00115
K12 0.00038 -0.00036 0.00051
Nb1 0.02119 -0.01378 0.00175
Nb2 -0.01021 -0.02015 0.01223
Nb3 0.00118 -0.00478 -0.00737
Nb4 -0.00255 -0.00001 -0.00364
Ru1 0.00188 0.00582 -0.00838
Ru2 -0.00984 0.00453 -0.00938
Ru3 -0.01006 0.00510 -0.00690
Ru4 -0.00221 -0.00467 -0.00153
Ta1 0.00097 0.00168 -0.00707
Ta2 -0.01346 -0.01874 0.01219
Ta3 0.02087 -0.01058 0.00112
Ta4 0.00420 -0.00273 0.00432

K1 moved by -0.00475 -0.00580 0.01300
O1 -0.00104 0.00297 0.00058
O2 -0.00429 -0.00050 -0.00023
O3 0.00091 -0.00266 0.00659
O4 -0.00049 -0.00007 0.00740
O5 0.00358 0.00024 -0.00040
O6 -0.00023 -0.00319 0.00597
O7 -0.00039 0.00281 0.00198
O8 0.00094 -0.00006 -0.00070
O9 0.00100 -0.00057 0.00182
O10 0.00020 0.00249 0.00384
O11 -0.00022 -0.00105 -0.00096
O12 0.00280 -0.00188 0.00368
O13 0.00187 -0.00353 -0.00230
O14 0.00244 0.00243 -0.00278
O15 -0.00146 0.00029 0.00476
O16 0.00007 0.00430 -0.00037
O17 -0.00299 -0.00031 0.00490
O18 -0.00203 0.00280 -0.00618
O19 -0.00056 0.00019 0.00297
O20 0.00440 -0.00016 -0.00447
O21 -0.00063 -0.00035 -0.00021
O22 -0.00098 0.00180 0.00181
O23 -0.00321 -0.00214 0.00215
O24 0.00481 -0.00671 0.01323
O25 -0.00318 0.00194 0.00347
O26 -0.00183 -0.00237 0.00544
O27 -0.00060 0.00197 -0.00150
O28 -0.00042 0.00318 0.00362
O29 0.00284 -0.00076 -0.00251
O30 0.00265 -0.00327 0.00236
O31 0.00138 0.00680 0.00232
O32 -0.00558 -0.00173 0.00423
O33 -0.00124 0.00054 -0.00070
O34 -0.00029 0.00171 -0.00100
O35 0.00178 -0.00018 -0.00019
O36 -0.00354 0.00096 -0.00635
K1 0.02651 0.03493 -0.07121
K2 -0.00368 -0.00124 -0.00006
K3 -0.00094 0.00038 0.00000
K4 0.00033 -0.00008 -0.00108
K5 -0.00062 0.00091 -0.00055
K6 -0.00041 -0.00074 0.00001
K7 -0.00060 -0.00028 0.00071
K8 -0.00050 0.00150 -0.00224
K9 0.00199 -0.00084 0.00216
K10 -0.00309 -0.00126 0.00149
K11 0.00161 -0.00131 0.00143
K12 0.00092 0.00013 0.00134
Nb1 0.00286 -0.00128 -0.00714
Nb2 -0.00599 -0.02540 0.00459
Nb3 -0.00051 -0.00379 -0.00353
Nb4 -0.00404 0.00164 0.00020
Ru1 -0.00197 0.00852 0.01819
Ru2 -0.00028 0.00280 -0.01289
Ru3 0.00024 0.00338 -0.01065
Ru4 -0.00203 -0.00450 -0.00011
Ta1 -0.00330 0.00568 0.02544
Ta2 -0.00944 -0.02495 0.00462
Ta3 0.00210 0.00241 -0.00944
Ta4 0.00437 -0.00254 0.00652

K1 moved by 0.00475 0.00580 -0.01300
O1 -0.00093 -0.00240 -0.00289
O2 -0.00375 -0.00062 0.00095
O3 0.00024 0.00118 -0.00323
O4 0.00356 0.00807 -0.00291
O5 0.00313 0.00077 -0.00237
O6 -0.00132 0.00360 -0.00497
O7 -0.00013 0.00304 0.00146
O8 0.00084 0.00047 -0.00277
O9 0.00127 -0.00011 0.00196
O10 0.00143 0.00309 -0.00104
O11 -0.00531 -0.00123 0.00292
O12 0.00489 -0.00548 0.00876
O13 0.00158 0.00205 0.00141
O14 -0.00292 -0.00055 -0.00008
O15 0.00097 0.00100 -0.00545
O16 -0.00025 0.00959 0.00364
O17 0.00160 0.00040 -0.00478
O18 0.00005 0.00157 -0.00027
O19 0.00074 0.00145 -0.00151
O20 -0.00183 -0.00006 0.00040
O21 -0.00009 -0.00069 -0.00080
O22 -0.00083 0.00218 0.00124
O23 0.00566 0.00241 -0.00685
O24 0.00337 -0.00004 0.00126
O25 -0.00113 0.00483 -0.00153
O26 0.00509 0.00250 -0.00271
O27 0.00094 -0.00087 0.00262
O28 -0.00023 -0.00168 0.00039
O29 0.00333 -0.00076 -0.00155
O30 0.00303 -0.00277 0.00257
O31 0.00130 0.00682 0.00382
O32 0.00386 0.00157 -0.00390
O33 -0.00092 0.00037 -0.00157
O34 -0.00042 0.00206 0.00086
O35 -0.00324 -0.00276 0.00218
O36 -0.00096 -0.00022 0.00035
K1 -0.02659 -0.03521 0.06991
K2 0.00199 -0.00047 -0.00131
K3 -0.00011 0.00013 -0.00094
K4 -0.00070 -0.00021 0.00024
K5 0.00011 0.00059 -0.00118
K6 0.00055 0.00034 -0.00247
K7 0.00035 0.00046 0.00119
K8 -0.00148 0.00156 -0.00067
K9 -0.00183 0.00087 -0.00230
K10 0.00281 -0.00060 0.00029
K11 -0.00208 0.00049 -0.00290
K12 0.00005 -0.00045 0.00047
Nb1 -0.00438 -0.00599 0.01258
Nb2 0.00681 0.02036 -0.00784
Nb3 0.00111 -0.00427 -0.01161
Nb4 -0.00222 -0.00015 -0.00751
Ru1 0.00547 -0.01085 -0.01886
Ru2 -0.00488 -0.00426 0.00358
Ru3 -0.00571 -0.00391 0.00557
Ru4 -0.00133 -0.00238 -0.00505
Ta1 0.00472 -0.01649 -0.02046
Ta2 0.00211 0.02379 -0.00702
Ta3 -0.00274 -0.00219 0.01043
Ta4 0.00536 0.00001 0.00027

K2 moved by 0.01500 0.00000 0.00000
O1 -0.00139 -0.00109 -0.00214
O2 -0.00510 -0.00072 0.00138
O3 -0.00046 -0.00056 0.00010
O4 0.00580 0.00191 0.00282
O5 0.00976 0.00158 -0.00254
O6 0.00363 -0.00185 0.00155
O7 0.00010 0.00368 0.00227
O8 0.00601 -0.00041 -0.00251
O9 0.00514 -0.00196 0.00050
O10 0.00558 0.00456 0.00330
O11 0.00218 -0.00006 0.00117
O12 0.00433 -0.00373 0.00658
O13 0.00128 -0.00278 -0.00158
O14 0.00032 0.00114 -0.00198
O15 0.00329 0.00266 -0.00015
O16 0.00039 0.00746 0.00219
O17 -0.00552 -0.00061 0.00164
O18 -0.00226 0.00254 -0.00498
O19 0.00264 0.00185 -0.00004
O20 0.00194 0.00004 -0.00254
O21 0.00021 -0.00072 -0.00014
O22 -0.00085 0.00326 0.00215
O23 -0.00001 -0.00040 -0.00157
O24 0.00285 -0.00221 0.00572
O25 -0.00225 0.00340 0.00052
O26 -0.00272 -0.00060 0.00266
O27 -0.00090 0.00145 -0.00065
O28 0.00000 0.00180 0.00247
O29 0.00174 -0.00141 -0.00111
O30 0.00349 -0.00331 0.00328
O31 0.00385 0.00719 0.00202
O32 -0.00160 -0.00027 0.00091
O33 0.00362 0.00133 0.00104
O34 -0.00060 0.00180 -0.00015
O35 0.00579 -0.00110 -0.00063
O36 -0.00136 -0.00021 -0.00189
K1 0.00364 0.00064 -0.00225
K2 -0.08040 -0.00211 -0.00044
K3 -0.00076 0.00032 -0.00004
K4 0.00019 -0.00024 -0.00069
K5 -0.00121 0.00060 -0.00077
K6 0.00018 -0.00106 0.00054
K7 -0.00098 -0.00016 0.00117
K8 -0.00032 0.00199 -0.00157
K9 0.00025 0.00019 -0.00050
K10 -0.00001 -0.00167 0.00275
K11 0.00350 0.00029 -0.00236
K12 0.00094 -0.00020 0.00056
Nb1 -0.00716 0.00371 -0.00209
Nb2 0.01460 -0.02057 -0.00167
Nb3 -0.00628 -0.00623 -0.01693
Nb4 -0.00184 0.00208 -0.00311
Ru1 0.01434 0.00943 0.01060
Ru2 0.00961 -0.01567 -0.00532
Ru3 -0.00918 -0.00207 -0.01037
Ru4 -0.00802 0.00246 -0.00715
Ta1 0.00141 -0.00582 0.00198
Ta2 -0.00236 0.00024 -0.00005
Ta3 0.01503 0.01237 0.01426
Ta4 0.00593 -0.00219 0.00380

K2 moved by -0.01500 0.00000 0.00000
O1 -0.00058 0.00164 -0.00018
O2 -0.00294 -0.00041 -0.00067
O3 0.00169 -0.00098 0.00309
O4 -0.00378 0.00582 0.00228
O5 -0.00300 -0.00055 -0.00020
O6 -0.00550 0.00230 -0.00036
O7 -0.00062 0.00216 0.00117
O8 -0.00418 0.00078 -0.00096
O9 -0.00263 0.00109 0.00311
O10 -0.00327 0.00096 -0.00028
O11 -0.00776 -0.00226 0.00076
O12 0.00336 -0.00364 0.00586
O13 0.00217 0.00130 0.00069
O14 -0.00081 0.00073 -0.00088
O15 -0.00410 -0.00153 -0.00043
O16 -0.00057 0.00644 0.00108
O17 0.00416 0.00078 -0.00135
O18 0.00028 0.00182 -0.00147
O19 -0.00244 -0.00024 0.00156
O20 0.00063 -0.00026 -0.00152
O21 -0.00094 -0.00033 -0.00088
O22 -0.00095 0.00075 0.00091
O23 0.00244 0.00085 -0.00321
O24 0.00543 -0.00437 0.00871
O25 -0.00181 0.00367 0.00072
O26 0.00598 0.00053 0.00015
O27 0.00124 -0.00035 0.00178
O28 -0.00065 -0.00030 0.00154
O29 0.00444 -0.00010 -0.00295
O30 0.00218 -0.00273 0.00164
O31 -0.00115 0.00645 0.00408
O32 -0.00013 0.00007 -0.00075
O33 -0.00553 -0.00018 -0.00326
O34 -0.00011 0.00197 0.00002
O35 -0.00729 -0.00180 0.00262
O36 -0.00314 0.00095 -0.00409
K1 -0.00375 -0.00088 0.00092
K2 0.07868 0.00021 -0.00101
K3 -0.00028 0.00019 -0.00091
K4 -0.00056 -0.00003 -0.00014
K5 0.00070 0.00092 -0.00095
K6 -0.00003 0.00066 -0.00300
K7 0.00074 0.00032 0.00072
K8 -0.00167 0.00105 -0.00135
K9 -0.00012 -0.00015 0.00034
K10 -0.00025 -0.00019 -0.00096
K11 -0.00389 -0.00110 0.00087
K12 0.00003 -0.00012 0.00125
Nb1 0.00583 -0.01101 0.00752
Nb2 -0.01406 0.01544 -0.00150
Nb3 0.00679 -0.00180 0.00184
Nb4 -0.00441 -0.00059 -0.00421
Ru1 -0.01101 -0.01174 -0.01117
Ru2 -0.01475 0.01388 -0.00407
Ru3 0.00387 0.00157 0.00529
Ru4 0.00458 -0.00942 0.00199
Ta1 0.00010 -0.00521 0.00264
Ta2 -0.00488 -0.00095 -0.00242
Ta3 -0.01557 -0.01179 -0.01300
Ta4 0.00380 -0.00033 0.00299

K2 moved by -0.00300 0.01470 -0.00002
O1 -0.00136 -0.00098 -0.00195
O2 -0.00363 0.00000 -0.00017
O3 0.00032 -0.00025 0.00124
O4 0.00035 0.01026 0.00425
O5 0.00399 0.00326 -0.00073
O6 -0.00387 0.00427 -0.00036
O7 -0.00027 0.00217 0.00089
O8 0.00143 0.00466 -0.00335
O9 -0.00104 0.00304 0.00310
O10 -0.00073 0.00737 0.00206
O11 -0.00290 0.00138 0.00203
O12 0.00372 -0.00322 0.00591
O13 0.00136 -0.00219 -0.00134
O14 -0.00035 0.00070 -0.00131
O15 -0.00025 0.00524 -0.00218
O16 -0.00002 0.00586 0.00062
O17 0.00053 0.00037 -0.00048
O18 -0.00171 0.00292 -0.00428
O19 -0.00008 0.00725 0.00183
O20 0.00124 -0.00037 -0.00193
O21 0.00008 -0.00153 0.00100
O22 -0.00063 -0.00297 0.00002
O23 -0.00003 -0.00044 -0.00142
O24 0.00542 -0.00434 0.00869
O25 -0.00195 0.00415 0.00120
O26 0.00255 0.00047 0.00095
O27 0.00126 -0.00032 0.00175
O28 -0.00001 -0.00378 0.00067
O29 0.00114 -0.00161 -0.00086
O30 0.00243 -0.00244 0.00166
O31 0.00144 0.01193 0.00291
O32 -0.00018 0.00040 -0.00047
O33 0.00032 0.00433 -0.00099
O34 -0.00034 0.00257 0.00045
O35 -0.00362 0.00303 0.00066
O36 -0.00161 -0.00083 -0.00116
K1 -0.00010 -0.00100 -0.00091
K2 0.01400 -0.07845 -0.00133
K3 -0.00039 0.00047 -0.00005
K4 -0.00036 0.00022 -0.00015
K5 -0.00032 0.00449 0.00072
K6 -0.00080 -0.00027 -0.00301
K7 -0.00013 0.00387 0.00255
K8 -0.00065 0.00228 -0.00133
K9 0.00018 -0.00021 -0.00053
K10 -0.00086 -0.00096 -0.00095
K11 -0.00018 -0.00139 -0.00081
K12 0.00035 0.00028 0.00125
Nb1 0.00784 0.01324 -0.01065
Nb2 -0.02035 0.00795 -0.00140
Nb3 -0.00056 -0.01085 0.00176
Nb4 -0.00204 0.00224 -0.00425
Ru1 0.00875 -0.00596 0.00426
Ru2 -0.01920 0.00838 -0.00401
Ru3 -0.00323 -0.00704 0.00535
Ru4 0.00611 0.01126 -0.01374
Ta1 -0.00040 -0.00464 0.00181
Ta2 -0.00323 0.00097 -0.00247
Ta3 0.00819 -0.00457 0.00535
Ta4 0.00441 -0.00064 0.00364

K2 moved by 0.00300 -0.01470 0.00002
O1 -0.00062 0.00154 -0.00037
O2 -0.00441 -0.00113 0.00088
O3 0.00092 -0.00129 0.00197
O4 0.00238 -0.00261 0.00107
O5 0.00273 -0.00223 -0.00200
O6 0.00200 -0.00382 0.00155
O7 -0.00025 0.00368 0.00255
O8 0.00058 -0.00495 0.00010
O9 0.00356 -0.00390 0.00051
O10 0.00237 -0.00182 0.00073
O11 -0.00265 -0.00368 -0.00012
O12 0.00397 -0.00414 0.00653
O13 0.00210 0.00069 0.00044
O14 -0.00015 0.00118 -0.00155
O15 -0.00053 -0.00414 0.00167
O16 -0.00016 0.00804 0.00265
O17 -0.00191 -0.00021 0.00078
O18 -0.00027 0.00145 -0.00218
O19 0.00028 -0.00567 -0.00033
O20 0.00133 0.00015 -0.00213
O21 -0.00081 0.00049 -0.00203
O22 -0.00119 0.00697 0.00303
O23 0.00247 0.00087 -0.00337
O24 0.00285 -0.00225 0.00575
O25 -0.00211 0.00292 0.00005
O26 0.00072 -0.00051 0.00186
O27 -0.00091 0.00143 -0.00062
O28 -0.00062 0.00529 0.00334
O29 0.00502 0.00010 -0.00320
O30 0.00324 -0.00359 0.00326
O31 0.00126 0.00176 0.00320
O32 -0.00155 -0.00061 0.00063
O33 -0.00227 -0.00316 -0.00130
O34 -0.00037 0.00120 -0.00059
O35 0.00191 -0.00526 0.00112
O36 -0.00288 0.00157 -0.00481
K1 0.00006 0.00078 -0.00048
K2 -0.01554 0.07678 -0.00011
K3 -0.00066 0.00004 -0.00089
K4 -0.00001 -0.00049 -0.00068
K5 -0.00020 -0.00304 -0.00249
K6 0.00094 -0.00014 0.00055
K7 -0.00011 -0.00364 -0.00061
K8 -0.00133 0.00076 -0.00158
K9 -0.00005 0.00025 0.00037
K10 0.00062 -0.00089 0.00274
K11 -0.00028 0.00056 -0.00064
K12 0.00062 -0.00060 0.00056
Nb1 -0.00946 -0.02084 0.01634
Nb2 0.02069 -0.01332 -0.00176
Nb3 0.00111 0.00287 -0.01686
Nb4 -0.00421 -0.00076 -0.00308
Ru1 -0.00525 0.00391 -0.00463
Ru2 0.01422 -0.00998 -0.00538
Ru3 -0.00211 0.00651 -0.01042
Ru4 -0.00932 -0.01800 0.00838
Ta1 0.00191 -0.00639 0.00279
Ta2 -0.00400 -0.00167 0.00000
Ta3 -0.00898 0.00481 -0.00437
Ta4 0.00533 -0.00189 0.00318

K2 moved by -0.00475 -0.00580 0.01300
O1 -0.00112 0.00012 -0.00066
O2 -0.00138 -0.00063 -0.00166
O3 0.00033 -0.00092 0.00142
O4 0.00077 0.00318 0.00484
O5 0.00136 0.00004 0.00321
O6 -0.00171 -0.00041 0.00554
O7 -0.00011 0.00003 -0.00020
O8 -0.00373 -0.00260 0.00280
O9 0.00090 -0.00142 0.00752
O10 0.00014 0.00288 0.00394
O11 -0.00663 -0.00218 0.00583
O12 0.00298 -0.00326 0.00368
O13 0.00167 -0.00071 -0.00020
O14 -0.00071 0.00087 -0.00183
O15 -0.00029 -0.00304 0.00501
O16 0.00007 0.00485 -0.00001
O17 -0.00065 -0.00013 0.00100
O18 -0.00117 0.00193 -0.00337
O19 -0.00185 -0.00286 0.00569
O20 0.00102 -0.00003 -0.00264
O21 -0.00109 0.00075 -0.00220
O22 -0.00095 0.00493 0.00307
O23 0.00334 0.00141 -0.00333
O24 0.00438 -0.00349 0.00827
O25 -0.00195 0.00362 -0.00014
O26 0.00224 -0.00023 0.00232
O27 0.00000 0.00068 0.00088
O28 -0.00049 0.00293 0.00358
O29 0.00566 0.00049 -0.00344
O30 0.00164 -0.00221 -0.00085
O31 -0.00033 0.00668 0.00854
O32 0.00207 0.00008 -0.00207
O33 -0.00213 -0.00252 0.00243
O34 -0.00030 0.00165 -0.00101
O35 -0.00324 -0.00418 0.00461
O36 -0.00324 0.00200 -0.00543
K1 -0.00297 -0.00052 -0.00010
K2 0.02502 0.02977 -0.07054
K3 -0.00004 0.00059 0.00001
K4 -0.00060 0.00003 -0.00012
K5 0.00027 0.00077 -0.00147
K6 0.00192 -0.00110 0.00098
K7 0.00038 0.00024 0.00009
K8 -0.00153 0.00113 -0.00170
K9 -0.00040 -0.00047 0.00107
K10 0.00176 -0.00196 0.00300
K11 -0.00306 -0.00070 0.00002
K12 0.00009 -0.00010 0.00140
Nb1 -0.00525 -0.02682 0.00818
Nb2 0.00322 -0.00021 -0.01127
Nb3 -0.00464 0.00589 0.01413
Nb4 -0.00371 -0.00068 -0.00026
Ru1 0.00419 0.00216 -0.00796
Ru2 -0.00008 0.00084 -0.01359
Ru3 -0.00692 0.00871 0.01545
Ru4 -0.00544 -0.02253 0.00192
Ta1 -0.00020 -0.00554 0.00649
Ta2 -0.00416 -0.00123 0.00055
Ta3 0.00243 0.00350 -0.00845
Ta4 0.00422 -0.00005 0.00700

K2 moved by 0.00475 0.00580 -0.01300
O1 -0.00086 0.00044 -0.00166
O2 -0.00666 -0.00049 0.00237
O3 0.00091 -0.00063 0.00179
O4 0.00203 0.00442 0.00049
O5 0.00536 0.00104 -0.00580
O6 -0.00003 0.00075 -0.00435
O7 -0.00041 0.00580 0.00364
O8 0.00553 0.00285 -0.00620
O9 0.00150 0.00065 -0.00388
O10 0.00142 0.00272 -0.00116
O11 0.00107 -0.00017 -0.00405
O12 0.00471 -0.00411 0.00877
O13 0.00178 -0.00079 -0.00070
O14 0.00021 0.00100 -0.00103
O15 -0.00040 0.00426 -0.00552
O16 -0.00025 0.00905 0.00327
O17 -0.00072 0.00030 -0.00071
O18 -0.00082 0.00244 -0.00310
O19 0.00178 0.00414 -0.00344
O20 0.00155 -0.00018 -0.00143
O21 0.00037 -0.00178 0.00118
O22 -0.00086 -0.00095 -0.00004
O23 -0.00090 -0.00096 -0.00146
O24 0.00391 -0.00310 0.00617
O25 -0.00211 0.00345 0.00139
O26 0.00101 0.00018 0.00050
O27 0.00033 0.00043 0.00024
O28 -0.00015 -0.00142 0.00045
O29 0.00051 -0.00201 -0.00062
O30 0.00403 -0.00382 0.00576
O31 0.00329 0.00729 -0.00318
O32 -0.00380 -0.00029 0.00223
O33 0.00008 0.00359 -0.00473
O34 -0.00042 0.00212 0.00087
O35 0.00178 0.00142 -0.00269
O36 -0.00125 -0.00126 -0.00056
K1 0.00287 0.00029 -0.00128
K2 -0.02676 -0.03123 0.06927
K3 -0.00101 -0.00007 -0.00095
K4 0.00023 -0.00030 -0.00071
K5 -0.00078 0.00075 -0.00025
K6 -0.00181 0.00071 -0.00346
K7 -0.00062 -0.00008 0.00180
K8 -0.00046 0.00191 -0.00122
K9 0.00053 0.00051 -0.00124
K10 -0.00198 0.00009 -0.00120
K11 0.00266 -0.00013 -0.00147
K12 0.00088 -0.00022 0.00041
Nb1 0.00376 0.01903 -0.00270
Nb2 -0.00238 -0.00539 0.00807
Nb3 0.00531 -0.01417 -0.02963
Nb4 -0.00255 0.00219 -0.00702
Ru1 -0.00066 -0.00422 0.00765
Ru2 -0.00525 -0.00229 0.00420
Ru3 0.00148 -0.00900 -0.02021
Ru4 0.00212 0.01597 -0.00712
Ta1 0.00171 -0.00548 -0.00187
Ta2 -0.00308 0.00053 -0.00306
Ta3 -0.00327 -0.00326 0.00935
Ta4 0.00553 -0.00250 -0.00018

K3 moved by 0.01500 0.00000 0.00000
O1 0.00173 0.00053 -0.00104
O2 -0.00925 -0.00136 0.00186
O3 0.00412 -0.00158 0.00303
O4 0.00178 0.00443 0.00309
O5 0.00892 0.00142 -0.00186
O6 -0.00233 0.00069 -0.00175
O7 0.00432 0.00057 0.00186
O8 0.00163 0.00034 -0.00236
O9 -0.00028 0.00005 -0.00034
O10 0.00125 0.00324 0.00187
O11 0.00388 -0.00004 -0.00061
O12 0.00706 -0.00372 0.00705
O13 0.00429 0.00037 -0.00123
O14 0.00613 0.00131 -0.00292
O15 0.00034 0.00046 0.00034
O16 0.00334 0.00602 0.00156
O17 -0.00124 -0.00006 0.00086
O18 0.00361 0.00002 -0.00171
O19 -0.00027 -0.00165 -0.00064
O20 0.00793 0.00030 -0.00364
O21 -0.00150 0.00036 -0.00170
O22 -0.00109 0.00178 0.00137
O23 -0.00026 -0.00055 -0.00136
O24 0.00486 -0.00370 0.00783
O25 -0.00195 0.00479 0.00131
O26 0.00048 -0.00022 0.00252
O27 0.00074 0.00041 0.00084
O28 -0.00055 0.00060 0.00183
O29 0.00188 -0.00132 -0.00116
O30 0.00674 -0.00121 0.00304
O31 0.00094 0.00484 0.00179
O32 -0.00637 -0.00082 0.00185
O33 -0.00053 0.00039 -0.00066
O34 -0.00018 0.00319 0.00061
O35 -0.00010 -0.00124 0.00040
O36 -0.00373 0.00160 -0.00464
K1 0.00052 -0.00019 -0.00100
K2 -0.00111 -0.00076 -0.00017
K3 -0.08144 0.00245 0.00007
K4 0.00357 0.00052 -0.00212
K5 -0.00014 -0.00003 0.00105
K6 -0.00085 -0.00041 -0.00103
K7 -0.00008 -0.00071 0.00268
K8 -0.00080 0.00170 -0.00185
K9 0.00075 0.00067 -0.00025
K10 -0.00114 -0.00119 0.00097
K11 0.00017 -0.00050 -0.00098
K12 0.00420 0.00051 -0.00077
Nb1 0.00032 -0.00204 0.00376
Nb2 0.00165 -0.00373 -0.00065
Nb3 0.01513 0.00916 0.00785
Nb4 -0.00987 0.00812 -0.00892
Ru1 -0.00514 -0.00286 -0.00812
Ru2 -0.00183 -0.00128 -0.00417
Ru3 0.00967 0.01080 0.00917
Ru4 -0.00065 -0.00262 -0.00149
Ta1 0.01767 -0.02386 0.00213
Ta2 -0.01034 0.00721 -0.00671
Ta3 -0.00761 -0.00201 -0.00914
Ta4 0.02100 -0.01915 0.00244

K3 moved by -0.01500 0.00000 0.00000
O1 -0.00368 0.00004 -0.00133
O2 0.00121 0.00022 -0.00115
O3 -0.00267 -0.00012 0.00004
O4 0.00099 0.00319 0.00223
O5 -0.00227 -0.00044 -0.00094
O6 0.00068 -0.00042 0.00280
O7 -0.00561 0.00539 0.00136
O8 0.00015 0.00007 -0.00111
O9 0.00256 -0.00073 0.00411
O10 0.00034 0.00236 0.00092
O11 -0.00936 -0.00222 0.00259
O12 0.00085 -0.00344 0.00543
O13 -0.00086 -0.00188 0.00038
O14 -0.00668 0.00059 0.00006
O15 -0.00093 0.00092 -0.00088
O16 -0.00280 0.00779 0.00192
O17 -0.00013 0.00023 -0.00057
O18 -0.00583 0.00454 -0.00460
O19 0.00048 0.00329 0.00213
O20 -0.00530 -0.00055 -0.00042
O21 0.00077 -0.00141 0.00069
O22 -0.00072 0.00221 0.00168
O23 0.00272 0.00099 -0.00343
O24 0.00342 -0.00289 0.00659
O25 -0.00210 0.00229 -0.00006
O26 0.00279 0.00018 0.00030
O27 -0.00040 0.00070 0.00029
O28 -0.00010 0.00091 0.00220
O29 0.00428 -0.00019 -0.00290
O30 -0.00131 -0.00508 0.00184
O31 0.00175 0.00877 0.00435
O32 0.00464 0.00063 -0.00168
O33 -0.00162 0.00052 -0.00160
O34 -0.00054 0.00057 -0.00076
O35 -0.00135 -0.00169 0.00160
O36 -0.00076 -0.00085 -0.00135
K1 -0.00057 -0.00004 -0.00037
K2 -0.00062 -0.00095 -0.00120
K3 0.08044 -0.00202 -0.00108
K4 -0.00390 -0.00077 0.00125
K5 -0.00038 0.00153 -0.00277
K6 0.00098 -0.00001 -0.00144
K7 -0.00015 0.00090 -0.00079
K8 -0.00119 0.00134 -0.00107
K9 -0.00062 -0.00063 0.00009
K10 0.00090 -0.00066 0.00083
K11 -0.00061 -0.00032 -0.00047
K12 -0.00328 -0.00085 0.00262
Nb1 -0.00174 -0.00532 0.00166
Nb2 -0.00093 -0.00176 -0.00254
Nb3 -0.01436 -0.01697 -0.02275
Nb4 0.00372 -0.00657 0.00160
Ru1 0.00866 0.00070 0.00767
Ru2 -0.00341 -0.00025 -0.00519
Ru3 -0.01518 -0.01145 -0.01437
Ru4 -0.00271 -0.00427 -0.00367
Ta1 -0.01598 0.01247 0.00247
Ta2 0.00301 -0.00797 0.00425
Ta3 0.00680 0.00238 0.01019
Ta4 -0.01145 0.01700 0.00438

K3 moved by -0.00300 0.01470 -0.00002
O1 -0.00154 0.00662 0.00052
O2 -0.00273 -0.00003 -0.00040
O3 -0.00083 0.00231 -0.00001
O4 0.00136 0.00301 0.00179
O5 0.00280 0.00295 -0.00074
O6 -0.00150 0.00087 -0.00044
O7 -0.00134 0.00980 0.00340
O8 0.00102 -0.00001 -0.00170
O9 0.00077 0.00020 0.00144
O10 0.00080 0.00178 0.00037
O11 -0.00214 0.00155 0.00134
O12 0.00258 -0.00011 0.00406
O13 0.00145 0.00587 0.00065
O14 -0.00110 0.00460 -0.00201
O15 -0.00063 0.00125 -0.00099
O16 -0.00086 0.01386 0.00344
O17 -0.00013 0.00059 -0.00035
O18 -0.00413 0.00662 -0.00475
O19 -0.00024 -0.00049 -0.00010
O20 -0.00019 0.00307 -0.00212
O21 0.00105 -0.00153 0.00095
O22 -0.00081 0.00257 0.00203
O23 -0.00075 -0.00073 -0.00115
O24 0.00480 -0.00471 0.00946
O25 -0.00168 -0.00201 -0.00100
O26 0.00190 0.00058 0.00090
O27 0.00064 -0.00064 0.00244
O28 -0.00028 0.00151 0.00262
O29 0.00133 -0.00153 -0.00087
O30 0.00257 0.00170 0.00029
O31 0.00099 0.00541 0.00212
O32 0.00051 0.00028 -0.00055
O33 -0.00119 0.00091 -0.00148
O34 -0.00001 -0.00316 -0.00163
O35 -0.00093 -0.00171 0.00116
O36 -0.00070 -0.00077 -0.00124
K1 -0.00021 0.00031 -0.00032
K2 -0.00075 -0.00064 -0.00029
K3 0.01791 -0.08209 0.00255
K4 -0.00015 -0.00117 -0.00054
K5 -0.00106 0.00067 -0.00273
K6 0.00002 0.00366 0.00051
K7 -0.00098 -0.00005 -0.00087
K8 -0.00086 0.00135 -0.00192
K9 0.00045 0.00080 0.00002
K10 -0.00010 0.00295 0.00256
K11 -0.00039 -0.00005 -0.00044
K12 0.00043 -0.00105 0.00072
Nb1 -0.00001 -0.00221 0.00188
Nb2 -0.00016 -0.00201 -0.00168
Nb3 0.00900 -0.00961 -0.00153
Nb4 0.00773 0.01816 -0.01783
Ru1 0.00125 -0.00802 0.00791
Ru2 -0.00367 0.00001 -0.00518
Ru3 0.00470 -0.00557 0.00210
Ru4 -0.00122 -0.00214 -0.00378
Ta1 -0.02041 0.00571 0.00216
Ta2 0.00614 0.01770 -0.01526
Ta3 -0.00063 -0.00693 0.01015
Ta4 -0.01789 0.00972 0.00435

K3 moved by 0.00300 -0.01470 0.00002
O1 -0.00043 -0.00600 -0.00286
O2 -0.00530 -0.00110 0.00111
O3 0.00226 -0.00403 0.00308
O4 0.00141 0.00461 0.00353
O5 0.00388 -0.00196 -0.00207
O6 -0.00015 -0.00061 0.00148
O7 0.00078 -0.00392 0.00003
O8 0.00076 0.00041 -0.00176
O9 0.00152 -0.00088 0.00235
O10 0.00079 0.00381 0.00242
O11 -0.00338 -0.00381 0.00067
O12 0.00527 -0.00700 0.00835
O13 0.00199 -0.00741 -0.00152
O14 0.00037 -0.00203 -0.00107
O15 0.00004 0.00014 0.00045
O16 0.00072 -0.00001 -0.00018
O17 -0.00124 -0.00042 0.00064
O18 0.00192 -0.00207 -0.00156
O19 0.00045 0.00211 0.00158
O20 0.00301 -0.00399 -0.00172
O21 -0.00176 0.00049 -0.00196
O22 -0.00100 0.00142 0.00102
O23 0.00317 0.00118 -0.00364
O24 0.00348 -0.00188 0.00499
O25 -0.00239 0.00908 0.00225
O26 0.00137 -0.00063 0.00191
O27 -0.00029 0.00175 -0.00133
O28 -0.00036 0.00000 0.00140
O29 0.00485 0.00001 -0.00319
O30 0.00290 -0.00802 0.00466
O31 0.00169 0.00822 0.00402
O32 -0.00225 -0.00049 0.00072
O33 -0.00096 0.00000 -0.00079
O34 -0.00069 0.00694 0.00148
O35 -0.00052 -0.00122 0.00083
O36 -0.00380 0.00151 -0.00475
K1 0.00015 -0.00054 -0.00105
K2 -0.00098 -0.00107 -0.00108
K3 -0.01884 0.08263 -0.00355
K4 -0.00024 0.00089 -0.00028
K5 0.00055 0.00084 0.00100
K6 0.00012 -0.00401 -0.00293
K7 0.00074 0.00022 0.00276
K8 -0.00113 0.00169 -0.00100
K9 -0.00032 -0.00076 -0.00018
K10 -0.00015 -0.00486 -0.00082
K11 -0.00005 -0.00078 -0.00101
K12 0.00056 0.00073 0.00108
Nb1 -0.00141 -0.00515 0.00354
Nb2 0.00089 -0.00349 -0.00148
Nb3 -0.00845 0.00145 -0.01363
Nb4 -0.01419 -0.01692 0.01078
Ru1 0.00224 0.00583 -0.00835
Ru2 -0.00158 -0.00154 -0.00422
Ru3 -0.01003 0.00519 -0.00709
Ru4 -0.00214 -0.00476 -0.00139
Ta1 0.02230 -0.01685 0.00243
Ta2 -0.01318 -0.01818 0.01252
Ta3 -0.00016 0.00733 -0.00910
Ta4 0.02721 -0.01212 0.00246

K3 moved by -0.00475 -0.00580 0.01300
O1 -0.00182 -0.00100 0.00041
O2 -0.00343 -0.00078 0.00133
O3 0.00099 -0.00277 0.00615
O4 0.00153 0.00102 0.00079
O5 -0.00111 -0.00099 0.00289
O6 -0.00103 -0.00013 0.00038
O7 -0.00089 0.00213 0.00392
O8 0.00104 0.00036 -0.00242
O9 0.00097 -0.00054 0.00188
O10 0.00092 0.00002 -0.00057
O11 -0.00480 -0.00175 0.00528
O12 0.00483 -0.00616 0.01198
O13 -0.00018 -0.00493 0.00460
O14 -0.00416 -0.00100 0.00269
O15 -0.00140 0.00137 -0.00334
O16 -0.00077 0.00618 0.00428
O17 0.00219 0.00027 -0.00190
O18 -0.00217 0.00178 0.00155
O19 -0.00001 0.00065 0.00095
O20 -0.00230 -0.00251 0.00215
O21 -0.00072 -0.00028 -0.00037
O22 -0.00088 0.00194 0.00084
O23 0.00412 0.00176 -0.00394
O24 0.00287 -0.00126 0.00422
O25 -0.00207 0.00629 0.00231
O26 0.00466 -0.00013 -0.00101
O27 -0.00060 0.00198 -0.00149
O28 -0.00028 0.00060 0.00108
O29 0.00561 0.00049 -0.00324
O30 0.00303 -0.00692 0.00797
O31 0.00125 0.00675 0.00351
O32 -0.00061 -0.00037 0.00104
O33 -0.00228 0.00104 -0.00430
O34 -0.00047 0.00430 0.00155
O35 -0.00100 -0.00147 0.00054
O36 -0.00240 0.00044 -0.00253
K1 -0.00042 0.00002 -0.00021
K2 -0.00044 -0.00053 -0.00023
K3 0.02477 0.03465 -0.06799
K4 -0.00307 -0.00043 0.00025
K5 0.00156 -0.00016 0.00123
K6 0.00059 -0.00024 -0.00208
K7 0.00174 -0.00079 0.00319
K8 -0.00146 0.00099 -0.00025
K9 -0.00044 -0.00041 -0.00030
K10 0.00040 -0.00087 0.00028
K11 -0.00060 -0.00026 -0.00045
K12 -0.00238 -0.00055 0.00156
Nb1 -0.00138 -0.00506 0.00613
Nb2 -0.00037 -0.00184 0.00219
Nb3 0.00227 -0.00013 -0.01685
Nb4 -0.00970 -0.02251 0.00284
Ru1 -0.00269 0.00795 0.01791
Ru2 -0.00353 -0.00063 -0.00097
Ru3 0.00025 0.00361 -0.01058
Ru4 -0.00211 -0.00457 -0.00025
Ta1 0.00338 -0.00311 -0.00751
Ta2 -0.00902 -0.02402 0.00599
Ta3 -0.00442 0.01152 0.02335
Ta4 0.00844 0.00098 -0.00642

K3 moved by 0.00475 0.00580 -0.01300
O1 0.00008 0.00184 -0.00339
O2 -0.00462 -0.00035 -0.00061
O3 0.00033 0.00116 -0.00310
O4 0.00124 0.00659 0.00453
O5 0.00781 0.00194 -0.00585
O6 -0.00062 0.00040 0.00064
O7 0.00041 0.00370 -0.00047
O8 0.00074 0.00005 -0.00106
O9 0.00133 -0.00014 0.00192
O10 0.00067 0.00559 0.00336
O11 -0.00072 -0.00047 -0.00314
O12 0.00295 -0.00106 0.00041
O13 0.00334 0.00307 -0.00470
O14 0.00366 0.00305 -0.00564
O15 0.00081 0.00001 0.00279
O16 0.00056 0.00774 -0.00102
O17 -0.00356 -0.00010 0.00219
O18 0.00009 0.00266 -0.00785
O19 0.00023 0.00097 0.00052
O20 0.00488 0.00213 -0.00613
O21 -0.00002 -0.00076 -0.00066
O22 -0.00093 0.00206 0.00221
O23 -0.00169 -0.00133 -0.00085
O24 0.00541 -0.00534 0.01022
O25 -0.00199 0.00077 -0.00107
O26 -0.00140 0.00009 0.00383
O27 0.00094 -0.00086 0.00261
O28 -0.00037 0.00090 0.00294
O29 0.00056 -0.00199 -0.00082
O30 0.00254 0.00072 -0.00302
O31 0.00144 0.00689 0.00263
O32 -0.00112 0.00017 -0.00088
O33 0.00014 -0.00013 0.00206
O34 -0.00025 -0.00053 -0.00169
O35 -0.00045 -0.00146 0.00146
O36 -0.00208 0.00029 -0.00344
K1 0.00037 -0.00024 -0.00116
K2 -0.00129 -0.00118 -0.00114
K3 -0.02576 -0.03399 0.06704
K4 0.00274 0.00016 -0.00107
K5 -0.00205 0.00165 -0.00294
K6 -0.00046 -0.00019 -0.00039
K7 -0.00202 0.00098 -0.00131
K8 -0.00052 0.00205 -0.00267
K9 0.00058 0.00045 0.00014
K10 -0.00064 -0.00097 0.00152
K11 0.00016 -0.00057 -0.00101
K12 0.00331 0.00023 0.00025
Nb1 -0.00003 -0.00229 -0.00068
Nb2 0.00112 -0.00366 -0.00536
Nb3 -0.00177 -0.00800 0.00162
Nb4 0.00337 0.02354 -0.01007
Ru1 0.00608 -0.00990 -0.01803
Ru2 -0.00172 -0.00090 -0.00841
Ru3 -0.00555 -0.00400 0.00564
Ru4 -0.00127 -0.00233 -0.00494
Ta1 -0.00197 -0.00782 0.01212
Ta2 0.00186 0.02376 -0.00854
Ta3 0.00376 -0.01143 -0.02272
Ta4 0.00140 -0.00361 0.01322

K4 moved by 0.01500 0.00000 0.00000
O1 0.00131 0.00000 -0.00126
O2 0.00269 0.00039 -0.00126
O3 0.00390 -0.00103 0.00283
O4 0.00187 0.00421 0.00311
O5 -0.00220 -0.00033 0.00030
O6 0.00340 -0.00162 -0.00011
O7 0.00531 0.00417 0.00370
O8 -0.00060 -0.00039 -0.00069
O9 0.00167 -0.00042 0.00246
O10 0.00025 0.00089 0.00022
O11 -0.00387 -0.00139 0.00206
O12 0.00732 -0.00449 0.00850
O13 0.00149 -0.00083 -0.00059
O14 -0.00550 0.00035 0.00013
O15 0.00042 0.00036 0.00038
O16 0.00261 0.00734 0.00177
O17 -0.00026 0.00024 -0.00030
O18 -0.00230 0.00252 -0.00509
O19 0.00031 0.00266 0.00170
O20 -0.00018 -0.00080 -0.00101
O21 0.00346 -0.00043 0.00125
O22 -0.00110 0.00178 0.00138
O23 0.00831 0.00108 -0.00422
O24 0.00264 -0.00192 0.00538
O25 -0.00176 0.00501 0.00137
O26 0.00805 0.00078 -0.00026
O27 0.00062 0.00058 0.00081
O28 0.00232 0.00116 0.00190
O29 0.00368 -0.00058 -0.00262
O30 0.00134 -0.00175 0.00052
O31 0.00178 0.00735 0.00361
O32 0.00504 -0.00071 -0.00083
O33 -0.00256 0.00079 -0.00317
O34 -0.00085 0.00029 -0.00120
O35 -0.00168 -0.00167 0.00196
O36 -0.00149 -0.00002 -0.00234
K1 -0.00103 -0.00026 -0.00053
K2 -0.00049 -0.00096 -0.00107
K3 0.00319 0.00105 -0.00208
K4 -0.08015 -0.00214 -0.00139
K5 -0.00007 0.00093 -0.00128
K6 0.00049 -0.00033 -0.00158
K7 0.00369 0.00084 -0.00072
K8 -0.00091 0.00071 0.00037
K9 -0.00094 -0.00032 0.00010
K10 0.00071 -0.00042 0.00080
K11 -0.00038 -0.00032 -0.00028
K12 0.00053 -0.00087 0.00270
Nb1 -0.00784 0.00303 -0.00298
Nb2 -0.00661 -0.00506 -0.01095
Nb3 -0.00662 -0.00614 -0.01778
Nb4 -0.00154 0.00131 -0.00206
Ru1 0.00262 -0.00147 0.00003
Ru2 -0.00129 -0.00001 -0.00368
Ru3 0.00990 -0.01626 -0.00307
Ru4 -0.00086 -0.00395 -0.00226
Ta1 -0.00658 0.00219 -0.00342
Ta2 0.01158 -0.01913 -0.00116
Ta3 0.01611 0.01325 0.01434
Ta4 0.02101 0.01084 0.01757

K4 moved by -0.01500 0.00000 0.00000
O1 -0.00398 0.00064 -0.00126
O2 -0.01068 -0.00150 0.00200
O3 -0.00290 -0.00073 0.00034
O4 0.00090 0.00340 0.00220
O5 0.00891 0.00136 -0.00307
O6 -0.00482 0.00170 0.00098
O7 -0.00505 0.00159 -0.00001
O8 0.00239 0.00080 -0.00279
O9 0.00062 -0.00026 0.00134
O10 0.00134 0.00472 0.00257
O11 -0.00168 -0.00089 -0.00010
O12 0.00015 -0.00272 0.00407
O13 0.00195 -0.00065 -0.00031
O14 0.00501 0.00151 -0.00300
O15 -0.00101 0.00103 -0.00093
O16 -0.00282 0.00655 0.00154
O17 -0.00110 -0.00007 0.00058
O18 0.00032 0.00184 -0.00138
O19 -0.00009 -0.00101 -0.00022
O20 0.00274 0.00059 -0.00305
O21 -0.00396 -0.00039 -0.00224
O22 -0.00071 0.00222 0.00168
O23 -0.00593 -0.00060 -0.00057
O24 0.00564 -0.00468 0.00907
O25 -0.00230 0.00205 -0.00013
O26 -0.00485 -0.00086 0.00305
O27 -0.00028 0.00054 0.00030
O28 -0.00294 0.00036 0.00207
O29 0.00249 -0.00093 -0.00144
O30 0.00433 -0.00427 0.00439
O31 0.00090 0.00628 0.00253
O32 -0.00671 0.00047 0.00098
O33 0.00042 0.00012 0.00093
O34 0.00014 0.00348 0.00105
O35 0.00024 -0.00126 0.00003
O36 -0.00301 0.00075 -0.00363
K1 0.00097 0.00006 -0.00084
K2 -0.00124 -0.00075 -0.00030
K3 -0.00428 -0.00056 0.00118
K4 0.07973 0.00183 0.00054
K5 -0.00045 0.00058 -0.00044
K6 -0.00036 -0.00007 -0.00088
K7 -0.00389 -0.00064 0.00258
K8 -0.00106 0.00234 -0.00330
K9 0.00107 0.00034 -0.00027
K10 -0.00095 -0.00145 0.00099
K11 -0.00007 -0.00050 -0.00118
K12 0.00043 0.00055 -0.00088
Nb1 0.00634 -0.01047 0.00843
Nb2 0.00726 -0.00039 0.00783
Nb3 0.00730 -0.00194 0.00257
Nb4 -0.00470 0.00016 -0.00524
Ru1 0.00083 -0.00066 -0.00040
Ru2 -0.00397 -0.00152 -0.00572
Ru3 -0.01517 0.01552 -0.00195
Ru4 -0.00252 -0.00294 -0.00293
Ta1 0.00816 -0.01315 0.00802
Ta2 -0.01899 0.01879 -0.00131
Ta3 -0.01704 -0.01316 -0.01359
Ta4 -0.01108 -0.01312 -0.01050

K4 moved by -0.00300 0.01470 -0.00002
O1 -0.00162 0.00695 0.00045
O2 -0.00420 0.00219 0.00035
O3 -0.00012 0.00244 0.00028
O4 0.00139 0.00278 0.00168
O5 0.00500 0.00104 -0.00231
O6 -0.00312 0.00371 0.00098
O7 -0.00202 0.00847 0.00260
O8 -0.00087 -0.00070 -0.00057
O9 0.00098 0.00014 0.00140
O10 0.00050 0.00127 0.00036
O11 -0.00237 -0.00062 0.00048
O12 0.00213 -0.00031 0.00411
O13 0.00178 -0.00010 0.00016
O14 0.00117 0.00146 -0.00220
O15 0.00036 -0.00071 0.00182
O16 -0.00050 0.01369 0.00336
O17 -0.00087 -0.00015 0.00031
O18 -0.00149 0.00282 -0.00380
O19 0.00038 -0.00504 -0.00106
O20 -0.00022 -0.00093 -0.00085
O21 -0.00084 0.00289 -0.00150
O22 -0.00083 0.00247 0.00198
O23 -0.00044 0.00301 -0.00227
O24 0.00574 -0.00450 0.00901
O25 -0.00156 -0.00177 -0.00092
O26 0.00165 0.00268 0.00133
O27 0.00011 0.00101 0.00031
O28 -0.00076 0.00730 0.00361
O29 0.00302 -0.00100 -0.00187
O30 0.00436 -0.00423 0.00438
O31 0.00131 0.00571 0.00201
O32 -0.00034 0.00474 -0.00165
O33 -0.00155 0.00110 -0.00178
O34 -0.00074 0.00035 -0.00106
O35 -0.00039 -0.00090 0.00054
O36 -0.00161 -0.00086 -0.00107
K1 -0.00009 0.00370 0.00094
K2 -0.00104 -0.00050 -0.00031
K3 -0.00062 -0.00081 -0.00066
K4 0.01387 -0.07836 0.00024
K5 -0.00014 0.00061 -0.00133
K6 -0.00014 0.00019 -0.00089
K7 -0.00011 -0.00093 0.00081
K8 -0.00179 0.00143 -0.00329
K9 0.00011 0.00387 0.00156
K10 0.00024 -0.00001 0.00100
K11 -0.00008 -0.00019 -0.00031
K12 -0.00023 -0.00024 -0.00089
Nb1 0.00910 0.01529 -0.01147
Nb2 -0.00071 -0.00997 0.00794
Nb3 -0.00030 -0.01132 0.00241
Nb4 -0.00281 0.00237 -0.00529
Ru1 0.00105 -0.00030 -0.00062
Ru2 -0.00212 0.00067 -0.00575
Ru3 -0.02067 0.00906 -0.00185
Ru4 -0.00227 -0.00266 -0.00287
Ta1 0.00892 0.01248 -0.01185
Ta2 -0.02500 0.01123 -0.00128
Ta3 0.00771 -0.00507 0.00623
Ta4 0.01372 -0.00692 0.00891

K4 moved by 0.00300 -0.01470 0.00002
O1 -0.00040 -0.00634 -0.00277
O2 -0.00383 -0.00329 0.00041
O3 0.00119 -0.00425 0.00296
O4 0.00138 0.00482 0.00364
O5 0.00169 -0.00003 -0.00045
O6 0.00171 -0.00363 -0.00010
O7 0.00155 -0.00267 0.00084
O8 0.00265 0.00112 -0.00290
O9 0.00131 -0.00082 0.00239
O10 0.00109 0.00432 0.00243
O11 -0.00316 -0.00166 0.00148
O12 0.00536 -0.00689 0.00846
O13 0.00167 -0.00138 -0.00105
O14 -0.00166 0.00042 -0.00067
O15 -0.00095 0.00209 -0.00235
O16 0.00031 0.00015 -0.00007
O17 -0.00049 0.00032 -0.00001
O18 -0.00049 0.00154 -0.00264
O19 -0.00018 0.00666 0.00254
O20 0.00280 0.00071 -0.00322
O21 0.00028 -0.00366 0.00044
O22 -0.00097 0.00153 0.00106
O23 0.00265 -0.00191 -0.00272
O24 0.00256 -0.00209 0.00544
O25 -0.00248 0.00884 0.00215
O26 0.00160 -0.00275 0.00144
O27 0.00023 0.00011 0.00080
O28 0.00013 -0.00572 0.00038
O29 0.00315 -0.00051 -0.00220
O30 0.00130 -0.00180 0.00053
O31 0.00137 0.00792 0.00413
O32 -0.00115 -0.00568 0.00206
O33 -0.00060 -0.00019 -0.00048
O34 0.00003 0.00343 0.00091
O35 -0.00105 -0.00203 0.00145
O36 -0.00289 0.00160 -0.00493
K1 0.00002 -0.00398 -0.00235
K2 -0.00069 -0.00121 -0.00106
K3 -0.00040 0.00132 -0.00030
K4 -0.01421 0.07815 -0.00108
K5 -0.00037 0.00089 -0.00040
K6 0.00028 -0.00060 -0.00157
K7 -0.00016 0.00111 0.00110
K8 -0.00019 0.00160 0.00036
K9 0.00003 -0.00378 -0.00168
K10 -0.00048 -0.00185 0.00078
K11 -0.00036 -0.00064 -0.00114
K12 0.00120 -0.00007 0.00271
Nb1 -0.01032 -0.02243 0.01665
Nb2 0.00138 0.00456 -0.01106
Nb3 0.00094 0.00319 -0.01762
Nb4 -0.00343 -0.00089 -0.00201
Ru1 0.00240 -0.00182 0.00022
Ru2 -0.00314 -0.00220 -0.00364
Ru3 0.01558 -0.00959 -0.00317
Ru4 -0.00109 -0.00424 -0.00229
Ta1 -0.00761 -0.02374 0.01672
Ta2 0.01738 -0.01183 -0.00120
Ta3 -0.00840 0.00550 -0.00521
Ta4 -0.00403 0.00430 -0.00212

K4 moved by -0.00475 -0.00580 0.01300
O1 -0.00169 -0.00059 0.00146
O2 -0.00752 -0.00202 0.00404
O3 0.00091 -0.00332 0.00672
O4 0.00160 0.00121 0.00084
O5 0.00359 0.00022 -0.00041
O6 -0.00060 -0.00135 0.00654
O7 -0.00087 0.00253 0.00413
O8 0.00375 0.00161 -0.00323
O9 -0.00009 0.00038 -0.00155
O10 0.00065 0.00252 0.00168
O11 0.00063 -0.00097 -0.00147
O12 0.00434 -0.00567 0.01082
O13 0.00177 -0.00101 -0.00131
O14 0.00032 0.00066 -0.00039
O15 -0.00139 0.00249 -0.00286
O16 -0.00127 0.00488 0.00410
O17 -0.00059 0.00020 -0.00042
O18 -0.00147 0.00215 -0.00367
O19 0.00006 0.00381 0.00234
O20 0.00385 0.00130 -0.00336
O21 -0.00001 -0.00295 0.00433
O22 -0.00090 0.00169 0.00073
O23 -0.00248 -0.00141 0.00139
O24 0.00388 -0.00317 0.00751
O25 -0.00223 0.00608 0.00229
O26 -0.00173 -0.00158 0.00518
O27 -0.00081 0.00108 -0.00248
O28 -0.00108 -0.00047 0.00455
O29 0.00290 -0.00070 -0.00253
O30 0.00292 -0.00311 0.00321
O31 0.00151 0.00395 0.00108
O32 -0.00551 -0.00319 0.00472
O33 -0.00149 0.00037 -0.00152
O34 -0.00052 0.00164 0.00034
O35 0.00240 -0.00141 -0.00122
O36 -0.00340 0.00211 -0.00542
K1 0.00047 -0.00010 -0.00137
K2 -0.00118 -0.00077 -0.00039
K3 -0.00343 -0.00006 0.00019
K4 0.02505 0.03189 -0.06943
K5 -0.00075 0.00024 0.00037
K6 -0.00031 -0.00007 -0.00086
K7 -0.00303 -0.00017 0.00170
K8 0.00084 0.00061 0.00063
K9 0.00057 0.00015 -0.00086
K10 -0.00069 -0.00143 0.00067
K11 0.00021 -0.00006 -0.00018
K12 0.00238 -0.00117 0.00304
Nb1 -0.00607 -0.02723 0.00968
Nb2 -0.00614 0.00852 0.02043
Nb3 -0.00547 0.00692 0.01567
Nb4 -0.00380 -0.00020 -0.00105
Ru1 0.00091 -0.00079 0.00359
Ru2 -0.00321 -0.00178 -0.00187
Ru3 0.00019 0.00178 -0.01202
Ru4 -0.00232 -0.00292 0.00106
Ta1 -0.00323 -0.02978 0.00932
Ta2 -0.00056 0.00192 -0.01111
Ta3 0.00227 0.00399 -0.00793
Ta4 0.00784 0.00257 -0.00539

K4 moved by 0.00475 0.00580 -0.01300
O1 -0.00026 0.00115 -0.00377
O2 -0.00053 0.00094 -0.00314
O3 0.00023 0.00162 -0.00347
O4 0.00117 0.00640 0.00448
O5 0.00312 0.00079 -0.00236
O6 -0.00095 0.00153 -0.00565
O7 0.00031 0.00331 -0.00071
O8 -0.00197 -0.00120 -0.00024
O9 0.00237 -0.00106 0.00533
O10 0.00094 0.00307 0.00110
O11 -0.00615 -0.00132 0.00342
O12 0.00328 -0.00165 0.00178
O13 0.00168 -0.00047 0.00042
O14 -0.00081 0.00121 -0.00247
O15 0.00081 -0.00112 0.00231
O16 0.00084 0.00873 -0.00015
O17 -0.00077 -0.00003 0.00070
O18 -0.00051 0.00220 -0.00277
O19 0.00015 -0.00219 -0.00088
O20 -0.00127 -0.00151 -0.00070
O21 -0.00063 0.00206 -0.00541
O22 -0.00091 0.00231 0.00232
O23 0.00492 0.00202 -0.00627
O24 0.00440 -0.00341 0.00692
O25 -0.00183 0.00100 -0.00104
O26 0.00498 0.00148 -0.00254
O27 0.00115 0.00004 0.00361
O28 0.00070 0.00229 -0.00123
O29 0.00327 -0.00081 -0.00153
O30 0.00275 -0.00293 0.00171
O31 0.00117 0.00967 0.00507
O32 0.00380 0.00280 -0.00447
O33 -0.00066 0.00054 -0.00075
O34 -0.00020 0.00214 -0.00048
O35 -0.00386 -0.00152 0.00322
O36 -0.00110 -0.00136 -0.00056
K1 -0.00053 -0.00011 0.00001
K2 -0.00055 -0.00094 -0.00098
K3 0.00235 0.00057 -0.00113
K4 -0.02545 -0.03207 0.06865
K5 0.00024 0.00126 -0.00209
K6 0.00044 -0.00033 -0.00160
K7 0.00283 0.00035 0.00020
K8 -0.00285 0.00244 -0.00357
K9 -0.00044 -0.00013 0.00069
K10 0.00045 -0.00043 0.00111
K11 -0.00065 -0.00076 -0.00127
K12 -0.00138 0.00084 -0.00121
Nb1 0.00473 0.02029 -0.00431
Nb2 0.00695 -0.01425 -0.02397
Nb3 0.00598 -0.01475 -0.03047
Nb4 -0.00245 0.00168 -0.00628
Ru1 0.00252 -0.00134 -0.00398
Ru2 -0.00203 0.00025 -0.00749
Ru3 -0.00568 -0.00214 0.00702
Ru4 -0.00104 -0.00398 -0.00623
Ta1 0.00465 0.01829 -0.00463
Ta2 -0.00658 -0.00273 0.00863
Ta3 -0.00292 -0.00358 0.00900
Ta4 0.00181 -0.00517 0.01211

K5 moved by 0.01500 0.00000 0.00000
O1 -0.00124 0.00013 -0.00133
O2 -0.00547 -0.00120 0.00130
O3 0.00105 -0.00078 0.00183
O4 0.00160 0.00518 0.00338
O5 0.00391 0.00065 -0.00194
O6 -0.00014 -0.00020 0.00111
O7 -0.00048 0.00293 0.00166
O8 0.00614 0.00141 -0.00155
O9 0.00482 0.00178 0.00212
O10 0.00038 0.00126 0.00040
O11 0.00236 -0.00158 0.00019
O12 0.00456 -0.00401 0.00685
O13 0.00493 0.00046 0.00073
O14 0.00029 0.00109 -0.00196
O15 0.00330 -0.00057 -0.00130
O16 0.00255 0.00724 0.00105
O17 -0.00550 -0.00057 0.00159
O18 -0.00225 0.00318 -0.00468
O19 0.00053 0.00124 0.00117
O20 0.00713 0.00076 -0.00332
O21 0.00010 -0.00056 -0.00013
O22 0.00504 0.00102 0.00279
O23 0.00020 0.00004 -0.00141
O24 0.00291 -0.00294 0.00556
O25 -0.00154 0.00395 0.00108
O26 0.00021 -0.00071 0.00235
O27 0.00332 0.00043 0.00184
O28 0.00242 0.00130 0.00146
O29 -0.00208 -0.00151 -0.00047
O30 0.00150 -0.00268 0.00070
O31 0.00153 0.00806 0.00367
O32 -0.00175 -0.00029 0.00100
O33 -0.00236 0.00149 -0.00275
O34 -0.00092 0.00036 -0.00108
O35 0.00524 -0.00185 -0.00014
O36 0.00152 -0.00107 -0.00391
K1 0.00039 -0.00018 -0.00098
K2 -0.00182 -0.00112 -0.00055
K3 -0.00040 -0.00054 0.00130
K4 0.00001 0.00003 -0.00085
K5 -0.07394 -0.00271 0.00240
K6 -0.00094 -0.00036 -0.00107
K7 0.00000 -0.00068 0.00272
K8 0.00265 0.00221 -0.00301
K9 0.00046 -0.00007 -0.00045
K10 -0.00030 -0.00084 0.00139
K11 0.00056 0.00006 -0.00084
K12 0.00422 0.00059 -0.00065
Nb1 -0.00717 -0.00619 -0.00667
Nb2 -0.00673 0.00442 -0.00684
Nb3 -0.00619 0.00286 -0.01240
Nb4 0.01314 0.01198 0.00900
Ru1 0.01395 -0.01549 -0.00062
Ru2 0.01078 0.00953 0.00635
Ru3 -0.00194 -0.00070 -0.00227
Ru4 0.01066 -0.01818 -0.00233
Ta1 -0.00579 -0.00771 -0.00693
Ta2 -0.00273 -0.00079 -0.00093
Ta3 0.00103 0.00096 0.00190
Ta4 0.00627 -0.00056 0.00446

K5 moved by -0.01500 0.00000 0.00000
O1 -0.00074 0.00043 -0.00099
O2 -0.00255 0.00007 -0.00059
O3 0.00018 -0.00076 0.00137
O4 0.00116 0.00242 0.00193
O5 0.00279 0.00036 -0.00084
O6 -0.00150 0.00046 -0.00006
O7 -0.00003 0.00290 0.00178
O8 -0.00430 -0.00097 -0.00190
O9 -0.00231 -0.00222 0.00170
O10 0.00122 0.00434 0.00239
O11 -0.00796 -0.00066 0.00178
O12 0.00312 -0.00335 0.00558
O13 -0.00216 -0.00187 -0.00184
O14 -0.00079 0.00077 -0.00090
O15 -0.00412 0.00214 0.00092
O16 -0.00271 0.00668 0.00218
O17 0.00414 0.00073 -0.00131
O18 0.00026 0.00117 -0.00178
O19 -0.00031 0.00041 0.00031
O20 -0.00462 -0.00100 -0.00076
O21 -0.00082 -0.00049 -0.00087
O22 -0.00610 0.00288 0.00050
O23 0.00223 0.00040 -0.00338
O24 0.00537 -0.00366 0.00887
O25 -0.00252 0.00312 0.00016
O26 0.00304 0.00066 0.00046
O27 -0.00320 0.00047 -0.00075
O28 -0.00308 0.00018 0.00260
O29 0.00825 0.00001 -0.00359
O30 0.00417 -0.00335 0.00422
O31 0.00116 0.00557 0.00248
O32 0.00004 0.00008 -0.00083
O33 0.00021 -0.00058 0.00049
O34 0.00020 0.00341 0.00094
O35 -0.00663 -0.00112 0.00213
O36 -0.00579 0.00163 -0.00223
K1 -0.00045 -0.00004 -0.00039
K2 0.00009 -0.00061 -0.00083
K3 -0.00064 0.00105 -0.00225
K4 -0.00038 -0.00029 0.00002
K5 0.07338 0.00425 -0.00412
K6 0.00107 -0.00002 -0.00137
K7 -0.00026 0.00086 -0.00082
K8 -0.00468 0.00081 0.00012
K9 -0.00032 0.00011 0.00029
K10 0.00006 -0.00103 0.00039
K11 -0.00100 -0.00089 -0.00061
K12 -0.00320 -0.00089 0.00242
Nb1 0.00584 -0.00120 0.01203
Nb2 0.00755 -0.00985 0.00364
Nb3 0.00670 -0.01098 -0.00271
Nb4 -0.01958 -0.01072 -0.01654
Ru1 -0.01062 0.01361 0.00026
Ru2 -0.01590 -0.01089 -0.01557
Ru3 -0.00346 0.00023 -0.00275
Ru4 -0.01390 0.01103 -0.00285
Ta1 0.00721 -0.00328 0.01161
Ta2 -0.00450 0.00010 -0.00155
Ta3 -0.00177 -0.00066 -0.00092
Ta4 0.00346 -0.00196 0.00235

K5 moved by -0.00300 0.01470 -0.00002
O1 -0.00092 0.00085 -0.00064
O2 -0.00542 -0.00140 0.00134
O3 0.00051 -0.00031 0.00124
O4 0.00167 -0.00140 0.00109
O5 0.00343 0.00028 -0.00133
O6 -0.00026 -0.00108 0.00226
O7 -0.00021 0.00345 0.00224
O8 0.00076 0.00279 -0.00046
O9 0.00124 0.00448 -0.00026
O10 0.00050 0.00163 0.00061
O11 -0.00234 0.00353 -0.00078
O12 0.00433 -0.00483 0.00777
O13 0.00039 0.00491 0.00066
O14 -0.00028 0.00069 -0.00131
O15 -0.00266 0.00425 0.00070
O16 -0.00037 0.01303 0.00251
O17 0.00100 0.00054 -0.00066
O18 0.00044 0.00110 -0.00151
O19 0.00010 -0.00010 -0.00019
O20 0.00089 0.00251 -0.00188
O21 -0.00046 -0.00011 -0.00074
O22 -0.00255 0.00725 0.00249
O23 0.00144 0.00077 -0.00284
O24 0.00350 -0.00256 0.00628
O25 -0.00201 0.00261 -0.00035
O26 0.00030 -0.00090 0.00241
O27 -0.00062 0.00361 -0.00069
O28 -0.00042 0.00716 0.00300
O29 0.00442 -0.00019 -0.00273
O30 0.00233 -0.00238 0.00182
O31 0.00166 0.00225 0.00172
O32 -0.00054 0.00043 -0.00035
O33 0.00026 -0.00063 0.00046
O34 -0.00074 0.00034 -0.00102
O35 -0.00055 0.00272 -0.00022
O36 -0.00401 0.00360 -0.00197
K1 -0.00018 0.00024 -0.00032
K2 -0.00082 0.00296 0.00092
K3 -0.00131 0.00016 -0.00224
K4 -0.00005 -0.00027 -0.00089
K5 0.01103 -0.07566 -0.00079
K6 0.00006 0.00358 0.00030
K7 -0.00098 0.00006 -0.00086
K8 -0.00093 0.00051 -0.00162
K9 -0.00010 0.00038 0.00026
K10 -0.00002 -0.00072 0.00133
K11 0.00004 0.00044 -0.00064
K12 0.00045 -0.00113 0.00074
Nb1 -0.00131 -0.01060 0.01214
Nb2 0.00844 0.01555 -0.01461
Nb3 0.00892 0.01446 -0.02007
Nb4 0.00530 -0.00478 0.00146
Ru1 -0.01562 0.00700 0.00012
Ru2 0.00424 -0.00630 -0.00015
Ru3 -0.00328 0.00039 -0.00268
Ru4 -0.01922 0.00471 -0.00283
Ta1 -0.00036 -0.01226 0.01157
Ta2 -0.00412 0.00027 -0.00122
Ta3 -0.00011 0.00174 -0.00062
Ta4 0.00517 0.00036 0.00199

K5 moved by 0.00300 -0.01470 0.00002
O1 -0.00106 -0.00030 -0.00168
O2 -0.00262 0.00027 -0.00062
O3 0.00072 -0.00123 0.00195
O4 0.00111 0.00902 0.00423
O5 0.00327 0.00073 -0.00145
O6 -0.00138 0.00134 -0.00123
O7 -0.00031 0.00238 0.00120
O8 0.00105 -0.00236 -0.00297
O9 0.00125 -0.00487 0.00400
O10 0.00109 0.00398 0.00218
O11 -0.00341 -0.00514 0.00252
O12 0.00336 -0.00254 0.00468
O13 0.00302 -0.00635 -0.00155
O14 -0.00021 0.00118 -0.00155
O15 0.00184 -0.00269 -0.00108
O16 0.00021 0.00094 0.00073
O17 -0.00235 -0.00037 0.00094
O18 -0.00241 0.00326 -0.00495
O19 0.00012 0.00174 0.00167
O20 0.00167 -0.00275 -0.00223
O21 -0.00026 -0.00093 -0.00027
O22 0.00079 -0.00328 0.00056
O23 0.00099 -0.00033 -0.00195
O24 0.00478 -0.00403 0.00816
O25 -0.00205 0.00445 0.00159
O26 0.00296 0.00084 0.00040
O27 0.00080 -0.00275 0.00185
O28 -0.00023 -0.00572 0.00105
O29 0.00173 -0.00133 -0.00132
O30 0.00332 -0.00365 0.00308
O31 0.00101 0.01136 0.00442
O32 -0.00117 -0.00064 0.00051
O33 -0.00242 0.00154 -0.00272
O34 0.00003 0.00343 0.00088
O35 -0.00067 -0.00636 0.00245
O36 -0.00026 -0.00305 -0.00417
K1 0.00012 -0.00047 -0.00106
K2 -0.00090 -0.00461 -0.00226
K3 0.00027 0.00034 0.00129
K4 -0.00032 0.00000 0.00006
K5 -0.01161 0.07716 -0.00095
K6 0.00007 -0.00403 -0.00280
K7 0.00074 0.00013 0.00276
K8 -0.00103 0.00253 -0.00131
K9 0.00024 -0.00034 -0.00042
K10 -0.00023 -0.00114 0.00045
K11 -0.00048 -0.00127 -0.00082
K12 0.00050 0.00081 0.00108
Nb1 -0.00006 0.00315 -0.00677
Nb2 -0.00790 -0.02127 0.01168
Nb3 -0.00813 -0.02228 0.00467
Nb4 -0.01149 0.00634 -0.00876
Ru1 0.01879 -0.00908 -0.00049
Ru2 -0.00956 0.00468 -0.00925
Ru3 -0.00211 -0.00086 -0.00232
Ru4 0.01614 -0.01167 -0.00236
Ta1 0.00181 0.00130 -0.00690
Ta2 -0.00312 -0.00096 -0.00127
Ta3 -0.00063 -0.00142 0.00163
Ta4 0.00456 -0.00288 0.00480

K5 moved by -0.00475 -0.00580 0.01300
O1 -0.00093 0.00023 -0.00196
O2 -0.00160 0.00079 -0.00073
O3 -0.00027 -0.00030 -0.00124
O4 0.00128 0.00644 0.00417
O5 0.00318 0.00059 -0.00187
O6 -0.00189 0.00179 -0.00178
O7 -0.00023 0.00263 0.00089
O8 -0.00317 -0.00075 0.00362
O9 0.00138 -0.00380 0.00722
O10 0.00070 0.00286 0.00179
O11 -0.00746 -0.00356 0.00535
O12 0.00292 -0.00209 0.00415
O13 0.00114 -0.00109 0.00194
O14 -0.00057 0.00096 -0.00194
O15 -0.00021 -0.00077 0.00570
O16 -0.00123 0.00633 0.00572
O17 -0.00098 -0.00022 0.00121
O18 -0.00091 0.00208 -0.00249
O19 0.00023 -0.00166 -0.00093
O20 -0.00269 -0.00172 0.00187
O21 -0.00131 -0.00013 -0.00326
O22 -0.00136 0.00168 0.00345
O23 0.00392 0.00014 -0.00443
O24 0.00400 -0.00358 0.00722
O25 -0.00178 0.00115 -0.00120
O26 0.00391 0.00131 0.00025
O27 0.00064 -0.00201 0.00575
O28 -0.00224 -0.00149 0.00671
O29 0.00336 -0.00106 -0.00110
O30 0.00234 -0.00302 0.00200
O31 0.00125 0.00939 0.00464
O32 0.00216 -0.00002 -0.00206
O33 -0.00101 0.00040 -0.00042
O34 -0.00050 0.00173 0.00034
O35 -0.00502 -0.00414 0.00522
O36 -0.00176 -0.00133 0.00295
K1 -0.00035 -0.00001 -0.00038
K2 -0.00043 -0.00082 -0.00131
K3 0.00138 -0.00070 0.00162
K4 -0.00068 -0.00063 0.00083
K5 0.02724 0.03280 -0.07645
K6 0.00053 -0.00009 -0.00196
K7 0.00181 -0.00090 0.00314
K8 -0.00389 0.00127 -0.00083
K9 -0.00027 0.00009 0.00023
K10 0.00029 -0.00062 0.00136
K11 -0.00071 -0.00085 -0.00095
K12 -0.00247 -0.00045 0.00158
Nb1 -0.00568 0.00830 0.02480
Nb2 -0.00358 -0.02617 0.00449
Nb3 -0.00401 -0.02787 -0.00287
Nb4 -0.00008 0.00442 -0.01225
Ru1 0.00465 0.00103 -0.00921
Ru2 0.00004 0.00260 -0.01298
Ru3 -0.00327 0.00008 0.00102
Ru4 0.00087 -0.00110 -0.01171
Ta1 -0.00567 0.00495 0.02414
Ta2 -0.00429 0.00004 0.00235
Ta3 -0.00094 -0.00096 0.00281
Ta4 0.00423 -0.00214 0.00581

K5 moved by 0.00475 0.00580 -0.01300
O1 -0.00104 0.00033 -0.00035
O2 -0.00645 -0.00193 0.00145
O3 0.00151 -0.00124 0.00446
O4 0.00149 0.00119 0.00116
O5 0.00352 0.00042 -0.00090
O6 0.00025 -0.00152 0.00282
O7 -0.00029 0.00321 0.00255
O8 0.00497 0.00122 -0.00690
O9 0.00101 0.00329 -0.00348
O10 0.00089 0.00275 0.00100
O11 0.00192 0.00144 -0.00346
O12 0.00477 -0.00529 0.00829
O13 0.00234 -0.00039 -0.00282
O14 0.00007 0.00090 -0.00092
O15 -0.00047 0.00223 -0.00610
O16 0.00133 0.00791 -0.00322
O17 -0.00039 0.00039 -0.00092
O18 -0.00108 0.00228 -0.00398
O19 -0.00002 0.00329 0.00241
O20 0.00526 0.00146 -0.00611
O21 0.00059 -0.00091 0.00223
O22 -0.00048 0.00232 -0.00041
O23 -0.00147 0.00030 -0.00037
O24 0.00429 -0.00301 0.00723
O25 -0.00228 0.00593 0.00244
O26 -0.00065 -0.00135 0.00256
O27 -0.00038 0.00297 -0.00457
O28 0.00131 0.00265 -0.00191
O29 0.00281 -0.00045 -0.00296
O30 0.00331 -0.00301 0.00290
O31 0.00144 0.00422 0.00149
O32 -0.00390 -0.00018 0.00224
O33 -0.00113 0.00051 -0.00183
O34 -0.00021 0.00204 -0.00048
O35 0.00358 0.00104 -0.00314
O36 -0.00264 0.00199 -0.00909
K1 0.00030 -0.00022 -0.00099
K2 -0.00130 -0.00091 -0.00007
K3 -0.00246 0.00122 -0.00258
K4 0.00031 0.00036 -0.00165
K5 -0.02776 -0.03135 0.07467
K6 -0.00040 -0.00029 -0.00049
K7 -0.00203 0.00107 -0.00122
K8 0.00187 0.00177 -0.00209
K9 0.00040 -0.00005 -0.00040
K10 -0.00053 -0.00125 0.00043
K11 0.00027 0.00003 -0.00050
K12 0.00348 0.00013 0.00023
Nb1 0.00418 -0.01542 -0.01899
Nb2 0.00423 0.02026 -0.00760
Nb3 0.00468 0.02026 -0.01235
Nb4 -0.00607 -0.00287 0.00501
Ru1 -0.00112 -0.00326 0.00882
Ru2 -0.00538 -0.00421 0.00353
Ru3 -0.00211 -0.00055 -0.00603
Ru4 -0.00433 -0.00569 0.00654
Ta1 0.00726 -0.01622 -0.01991
Ta2 -0.00296 -0.00073 -0.00484
Ta3 0.00019 0.00128 -0.00183
Ta4 0.00552 -0.00038 0.00101

K6 moved by 0.01500 0.00000 0.00000
O1 -0.00050 0.00073 -0.00076
O2 -0.00913 -0.00133 0.00183
O3 0.00126 -0.00104 0.00195
O4 0.00402 0.00398 0.00157
O5 0.00396 0.00069 -0.00198
O6 -0.00036 0.00011 0.00087
O7 -0.00074 0.00095 0.00055
O8 0.00164 0.00038 -0.00236
O9 0.00001 0.00062 0.00058
O10 0.00060 0.00227 0.00108
O11 0.00385 -0.00115 -0.00061
O12 0.00756 -0.00474 0.00645
O13 0.00171 0.00070 0.00027
O14 0.00590 0.00160 -0.00312
O15 0.00055 0.00023 0.00059
O16 0.00017 0.00817 0.00212
O17 -0.00181 -0.00054 0.00095
O18 0.00303 0.00191 -0.00077
O19 -0.00006 0.00047 0.00050
O20 0.00756 0.00059 -0.00359
O21 -0.00168 -0.00027 -0.00243
O22 -0.00132 -0.00034 0.00025
O23 0.00023 -0.00001 -0.00140
O24 0.00458 -0.00329 0.00750
O25 0.00061 0.00360 0.00063
O26 0.00053 -0.00029 0.00246
O27 0.00411 -0.00077 0.00166
O28 0.00022 0.00125 0.00252
O29 -0.00235 -0.00140 -0.00027
O30 0.00135 -0.00178 0.00081
O31 0.00743 0.00428 0.00345
O32 -0.00210 -0.00071 0.00093
O33 -0.00243 0.00084 -0.00314
O34 0.00197 0.00221 0.00036
O35 0.00502 -0.00023 0.00092
O36 0.00103 0.00164 -0.00281
K1 0.00019 0.00007 -0.00108
K2 -0.00077 -0.00172 0.00112
K3 -0.00143 0.00003 -0.00030
K4 0.00024 -0.00026 -0.00075
K5 -0.00126 0.00053 -0.00079
K6 -0.08027 0.00390 0.00015
K7 -0.00032 0.00020 0.00148
K8 -0.00051 0.00142 -0.00178
K9 0.00385 0.00078 -0.00167
K10 -0.00007 -0.00172 0.00273
K11 0.00349 0.00037 -0.00242
K12 0.00114 0.00037 0.00077
Nb1 -0.00001 -0.00408 0.00303
Nb2 -0.00700 -0.00468 -0.01164
Nb3 0.01593 -0.02262 -0.00638
Nb4 0.01285 -0.01760 -0.00431
Ru1 -0.00465 0.00526 -0.00502
Ru2 -0.00154 0.00066 -0.00359
Ru3 -0.00156 0.00059 -0.00132
Ru4 0.01063 0.00778 0.00898
Ta1 -0.00587 0.00198 -0.00252
Ta2 -0.01051 -0.00245 -0.01004
Ta3 0.00070 -0.00036 0.00133
Ta4 0.02032 0.01225 0.01645

K6 moved by -0.01500 0.00000 0.00000
O1 -0.00147 -0.00017 -0.00156
O2 0.00110 0.00021 -0.00111
O3 -0.00002 -0.00050 0.00125
O4 -0.00127 0.00360 0.00379
O5 0.00274 0.00032 -0.00079
O6 -0.00128 0.00015 0.00019
O7 0.00021 0.00489 0.00289
O8 0.00014 0.00004 -0.00111
O9 0.00228 -0.00129 0.00320
O10 0.00099 0.00333 0.00170
O11 -0.00935 -0.00117 0.00258
O12 0.00036 -0.00280 0.00584
O13 0.00173 -0.00220 -0.00117
O14 -0.00645 0.00024 0.00024
O15 -0.00114 0.00115 -0.00113
O16 -0.00034 0.00574 0.00115
O17 0.00043 0.00071 -0.00066
O18 -0.00523 0.00223 -0.00572
O19 0.00028 0.00117 0.00098
O20 -0.00504 -0.00077 -0.00047
O21 0.00096 -0.00077 0.00143
O22 -0.00048 0.00433 0.00279
O23 0.00221 0.00045 -0.00339
O24 0.00370 -0.00330 0.00692
O25 -0.00464 0.00349 0.00057
O26 0.00272 0.00024 0.00035
O27 -0.00400 0.00207 -0.00039
O28 -0.00087 0.00026 0.00150
O29 0.00852 -0.00012 -0.00380
O30 0.00431 -0.00426 0.00411
O31 -0.00394 0.00923 0.00294
O32 0.00039 0.00051 -0.00076
O33 0.00028 0.00006 0.00088
O34 -0.00337 0.00164 -0.00071
O35 -0.00641 -0.00267 0.00110
O36 -0.00532 -0.00068 -0.00314
K1 -0.00024 -0.00030 -0.00029
K2 -0.00097 0.00001 -0.00248
K3 0.00039 0.00050 -0.00064
K4 -0.00061 -0.00001 -0.00008
K5 0.00075 0.00095 -0.00095
K6 0.08036 -0.00419 -0.00259
K7 0.00007 -0.00002 0.00042
K8 -0.00148 0.00162 -0.00114
K9 -0.00367 -0.00072 0.00147
K10 -0.00016 -0.00014 -0.00095
K11 -0.00398 -0.00121 0.00100
K12 -0.00017 -0.00069 0.00104
Nb1 -0.00141 -0.00327 0.00237
Nb2 0.00782 -0.00085 0.00840
Nb3 -0.01516 0.01421 -0.00874
Nb4 -0.01929 0.01944 -0.00298
Ru1 0.00817 -0.00732 0.00463
Ru2 -0.00369 -0.00221 -0.00580
Ru3 -0.00383 -0.00106 -0.00370
Ru4 -0.01388 -0.01448 -0.01397
Ta1 0.00729 -0.01308 0.00715
Ta2 0.00319 0.00179 0.00761
Ta3 -0.00144 0.00068 -0.00034
Ta4 -0.01076 -0.01503 -0.00990

K6 moved by -0.00300 0.01470 -0.00002
O1 -0.00101 -0.00067 -0.00213
O2 -0.00289 -0.00007 -0.00012
O3 0.00109 -0.00200 0.00349
O4 0.00143 0.00957 0.00273
O5 0.00305 0.00026 -0.00115
O6 -0.00093 0.00057 0.00018
O7 -0.00061 0.00158 0.00088
O8 0.00040 -0.00009 -0.00143
O9 0.00230 -0.00126 0.00320
O10 0.00081 0.00352 0.00200
O11 -0.00615 0.00350 0.00086
O12 0.00229 -0.00044 0.00586
O13 0.00219 -0.00616 -0.00219
O14 -0.00073 0.00351 -0.00149
O15 0.00039 -0.00056 0.00177
O16 0.00017 0.00176 0.00016
O17 -0.00286 -0.00079 0.00141
O18 -0.00058 0.00539 -0.00337
O19 0.00017 0.00150 0.00135
O20 0.00087 0.00295 -0.00268
O21 -0.00076 0.00006 -0.00088
O22 -0.00129 0.00075 0.00071
O23 0.00159 0.00080 -0.00280
O24 0.00405 -0.00284 0.00691
O25 -0.00260 0.00978 0.00229
O26 0.00198 0.00060 0.00089
O27 -0.00216 0.00434 -0.00041
O28 -0.00037 -0.00045 0.00092
O29 0.00451 -0.00047 -0.00275
O30 0.00436 -0.00422 0.00412
O31 0.00003 0.01331 0.00467
O32 -0.00271 -0.00095 0.00125
O33 -0.00168 0.00118 -0.00197
O34 -0.00096 0.00821 0.00148
O35 -0.00104 0.00117 0.00212
O36 -0.00316 0.00454 -0.00554
K1 0.00012 -0.00028 -0.00121
K2 -0.00173 -0.00092 -0.00248
K3 -0.00054 0.00407 0.00107
K4 -0.00040 0.00026 -0.00009
K5 -0.00022 0.00459 0.00087
K6 0.02004 -0.07806 -0.00252
K7 0.00002 0.00034 0.00134
K8 -0.00119 0.00197 -0.00113
K9 0.00001 -0.00092 -0.00025
K10 -0.00091 -0.00106 -0.00095
K11 -0.00021 -0.00143 -0.00081
K12 0.00087 0.00059 0.00104
Nb1 -0.00143 -0.00271 0.00187
Nb2 0.00004 -0.01035 0.00843
Nb3 -0.02067 0.00747 -0.00874
Nb4 -0.02467 0.01280 -0.00299
Ru1 0.01002 0.01304 -0.01158
Ru2 -0.00143 0.00059 -0.00578
Ru3 -0.00212 0.00102 -0.00373
Ru4 0.00575 -0.00852 0.00226
Ta1 0.01119 0.01252 -0.01099
Ta2 -0.00437 -0.00749 0.00762
Ta3 -0.00092 0.00076 0.00016
Ta4 0.01360 -0.00613 0.00824

K6 moved by 0.00300 -0.01470 0.00002
O1 -0.00097 0.00121 -0.00019
O2 -0.00516 -0.00107 0.00084
O3 0.00015 0.00046 -0.00028
O4 0.00132 -0.00202 0.00262
O5 0.00365 0.00075 -0.00162
O6 -0.00071 -0.00031 0.00087
O7 0.00009 0.00425 0.00256
O8 0.00138 0.00050 -0.00205
O9 -0.00002 0.00058 0.00058
O10 0.00078 0.00208 0.00080
O11 0.00090 -0.00654 0.00134
O12 0.00562 -0.00712 0.00644
O13 0.00127 0.00467 0.00129
O14 0.00022 -0.00167 -0.00142
O15 -0.00097 0.00194 -0.00233
O16 -0.00036 0.01214 0.00311
O17 0.00151 0.00095 -0.00112
O18 -0.00158 -0.00128 -0.00305
O19 0.00005 0.00014 0.00013
O20 0.00147 -0.00251 -0.00159
O21 0.00003 -0.00110 -0.00015
O22 -0.00051 0.00326 0.00234
O23 0.00086 -0.00035 -0.00199
O24 0.00423 -0.00374 0.00752
O25 -0.00145 -0.00264 -0.00107
O26 0.00128 -0.00064 0.00192
O27 0.00227 -0.00304 0.00168
O28 -0.00028 0.00196 0.00310
O29 0.00167 -0.00103 -0.00131
O30 0.00132 -0.00181 0.00080
O31 0.00270 0.00028 0.00147
O32 0.00098 0.00075 -0.00108
O33 -0.00046 -0.00027 -0.00028
O34 0.00020 -0.00438 -0.00162
O35 -0.00039 -0.00409 -0.00008
O36 -0.00116 -0.00354 -0.00048
K1 -0.00017 0.00006 -0.00016
K2 0.00000 -0.00078 0.00112
K3 -0.00051 -0.00361 -0.00205
K4 0.00003 -0.00053 -0.00074
K5 -0.00028 -0.00303 -0.00256
K6 -0.02002 0.07768 0.00009
K7 -0.00026 -0.00016 0.00056
K8 -0.00080 0.00107 -0.00178
K9 0.00010 0.00096 0.00009
K10 0.00067 -0.00081 0.00273
K11 -0.00021 0.00061 -0.00066
K12 0.00010 -0.00091 0.00077
Nb1 0.00002 -0.00466 0.00358
Nb2 0.00074 0.00479 -0.01167
Nb3 0.02165 -0.01564 -0.00641
Nb4 0.01806 -0.01122 -0.00431
Ru1 -0.00673 -0.01533 0.01138
Ru2 -0.00381 -0.00214 -0.00359
Ru3 -0.00328 -0.00148 -0.00129
Ru4 -0.00917 0.00154 -0.00746
Ta1 -0.00948 -0.02334 0.01535
Ta2 -0.00291 0.00686 -0.01003
Ta3 0.00017 -0.00042 0.00082
Ta4 -0.00381 0.00371 -0.00143

K6 moved by -0.00475 -0.00580 0.01300
O1 -0.00077 -0.00241 -0.00319
O2 -0.00339 -0.00084 0.00131
O3 -0.00031 0.00091 -0.00068
O4 -0.00068 0.00291 0.00877
O5 0.00320 0.00052 -0.00196
O6 -0.00192 0.00074 -0.00246
O7 -0.00045 0.00246 0.00200
O8 0.00099 0.00033 -0.00239
O9 0.00117 -0.00037 0.00256
O10 0.00083 0.00252 0.00050
O11 -0.00492 -0.00457 0.00481
O12 0.00437 -0.00565 0.01199
O13 0.00157 0.00214 0.00136
O14 -0.00415 -0.00086 0.00201
O15 -0.00130 0.00226 -0.00264
O16 -0.00010 0.00953 0.00337
O17 0.00179 0.00131 -0.00111
O18 -0.00157 -0.00066 0.00076
O19 0.00015 0.00070 -0.00012
O20 -0.00315 -0.00186 0.00234
O21 -0.00090 -0.00055 -0.00107
O22 -0.00097 0.00214 0.00191
O23 0.00451 0.00032 -0.00492
O24 0.00282 -0.00249 0.00347
O25 -0.00256 0.00292 0.00247
O26 0.00427 0.00001 -0.00070
O27 0.00005 -0.00085 0.00609
O28 -0.00024 -0.00143 0.00032
O29 0.00338 -0.00090 -0.00103
O30 0.00259 -0.00285 0.00279
O31 0.00076 0.00642 0.00540
O32 0.00200 0.00133 -0.00123
O33 -0.00121 0.00020 -0.00116
O34 -0.00111 0.00140 0.00267
O35 -0.00462 -0.00247 0.00597
O36 -0.00129 -0.00259 0.00285
K1 -0.00050 -0.00059 0.00059
K2 0.00098 -0.00175 0.00154
K3 0.00002 0.00040 -0.00123
K4 -0.00058 0.00000 -0.00005
K5 0.00026 0.00072 -0.00164
K6 0.02513 0.02786 -0.07181
K7 0.00029 0.00037 0.00149
K8 -0.00137 0.00159 -0.00105
K9 -0.00288 -0.00039 0.00054
K10 0.00175 -0.00185 0.00305
K11 -0.00306 -0.00073 -0.00009
K12 -0.00005 -0.00056 0.00065
Nb1 -0.00151 -0.00365 0.00710
Nb2 -0.00420 0.00742 0.02166
Nb3 0.00252 -0.00133 -0.01820
Nb4 0.00032 0.00221 -0.01369
Ru1 -0.00258 -0.02024 0.00440
Ru2 -0.00337 -0.00201 -0.00200
Ru3 -0.00335 -0.00106 0.00012
Ru4 0.00048 -0.00024 -0.01102
Ta1 -0.00543 -0.02945 0.00786
Ta2 -0.00897 0.00999 0.02152
Ta3 -0.00097 0.00085 0.00438
Ta4 0.00820 0.00273 -0.00515

K6 moved by 0.00475 0.00580 -0.01300
O1 -0.00120 0.00298 0.00087
O2 -0.00466 -0.00029 -0.00059
O3 0.00155 -0.00247 0.00389
O4 0.00315 0.00437 -0.00265
O5 0.00350 0.00048 -0.00082
O6 0.00028 -0.00048 0.00349
O7 -0.00007 0.00337 0.00143
O8 0.00079 0.00008 -0.00108
O9 0.00112 -0.00031 0.00123
O10 0.00076 0.00308 0.00230
O11 -0.00059 0.00210 -0.00277
O12 0.00342 -0.00179 0.00030
O13 0.00188 -0.00362 -0.00224
O14 0.00366 0.00269 -0.00505
O15 0.00071 -0.00087 0.00209
O16 -0.00008 0.00436 -0.00012
O17 -0.00315 -0.00114 0.00140
O18 -0.00050 0.00487 -0.00718
O19 0.00007 0.00094 0.00159
O20 0.00571 0.00182 -0.00648
O21 0.00017 -0.00049 0.00004
O22 -0.00083 0.00187 0.00114
O23 -0.00208 0.00013 0.00014
O24 0.00547 -0.00409 0.01098
O25 -0.00126 0.00444 -0.00189
O26 -0.00100 -0.00006 0.00351
O27 0.00019 0.00204 -0.00482
O28 -0.00040 0.00293 0.00370
O29 0.00279 -0.00061 -0.00302
O30 0.00306 -0.00317 0.00211
O31 0.00188 0.00721 0.00073
O32 -0.00374 -0.00154 0.00139
O33 -0.00092 0.00070 -0.00108
O34 0.00042 0.00238 -0.00280
O35 0.00318 -0.00040 -0.00379
O36 -0.00311 0.00348 -0.00888
K1 0.00045 0.00036 -0.00196
K2 -0.00268 0.00003 -0.00289
K3 -0.00107 0.00013 0.00030
K4 0.00020 -0.00027 -0.00078
K5 -0.00077 0.00076 -0.00010
K6 -0.02499 -0.02838 0.06920
K7 -0.00054 -0.00019 0.00040
K8 -0.00062 0.00145 -0.00186
K9 0.00305 0.00043 -0.00070
K10 -0.00202 0.00000 -0.00128
K11 0.00258 -0.00009 -0.00137
K12 0.00102 0.00024 0.00116
Nb1 0.00010 -0.00373 -0.00167
Nb2 0.00484 -0.01267 -0.02445
Nb3 -0.00202 -0.00661 0.00306
Nb4 -0.00647 -0.00084 0.00637
Ru1 0.00597 0.01779 -0.00474
Ru2 -0.00188 0.00046 -0.00740
Ru3 -0.00203 0.00060 -0.00511
Ru4 -0.00393 -0.00673 0.00577
Ta1 0.00702 0.01887 -0.00333
Ta2 0.00180 -0.01091 -0.02436
Ta3 0.00021 -0.00051 -0.00339
Ta4 0.00164 -0.00517 0.01203

K7 moved by 0.01500 0.00000 0.00000
O1 0.00261 0.00030 -0.00039
O2 -0.00497 -0.00077 0.00136
O3 -0.00059 0.00034 0.00025
O4 0.00095 0.00202 0.00156
O5 0.01009 0.00104 -0.00312
O6 0.00346 0.00049 0.00258
O7 0.00219 0.00284 0.00124
O8 0.00751 0.00047 -0.00351
O9 0.00192 -0.00070 0.00264
O10 0.00098 0.00419 0.00207
O11 -0.00225 -0.00095 0.00048
O12 0.00249 -0.00340 0.00427
O13 0.00153 -0.00099 -0.00059
O14 0.00604 0.00166 -0.00301
O15 -0.00165 0.00190 -0.00194
O16 -0.00031 0.00694 0.00157
O17 -0.00150 -0.00047 0.00082
O18 -0.00051 0.00217 -0.00290
O19 0.00025 0.00211 0.00127
O20 0.00193 0.00005 -0.00259
O21 0.00300 -0.00129 0.00038
O22 0.00142 0.00273 0.00027
O23 -0.00419 -0.00058 -0.00080
O24 0.00854 -0.00308 0.00970
O25 -0.00260 0.00148 -0.00059
O26 -0.00314 -0.00061 0.00290
O27 -0.00104 0.00077 -0.00122
O28 0.00365 0.00048 0.00243
O29 0.00228 -0.00096 -0.00113
O30 0.00369 -0.00353 0.00342
O31 0.00175 0.00737 0.00356
O32 -0.00193 -0.00069 0.00085
O33 0.00397 -0.00197 0.00008
O34 0.00017 0.00227 0.00042
O35 0.00584 -0.00023 0.00012
O36 -0.00166 0.00011 -0.00233
K1 0.00062 0.00039 -0.00078
K2 -0.00172 -0.00103 -0.00050
K3 -0.00049 -0.00062 0.00133
K4 0.00358 0.00065 -0.00204
K5 -0.00012 -0.00010 0.00101
K6 -0.00013 -0.00010 -0.00077
K7 -0.08502 0.00216 -0.00267
K8 0.00277 0.00231 -0.00322
K9 0.00051 -0.00007 -0.00045
K10 -0.00110 -0.00110 0.00102
K11 0.00017 -0.00050 -0.00101
K12 0.00066 -0.00002 0.00051
Nb1 0.01398 -0.02239 0.00330
Nb2 0.01508 0.01067 0.01210
Nb3 0.00119 -0.00480 -0.00731
Nb4 -0.00227 0.00039 -0.00366
Ru1 0.00284 -0.00034 0.00095
Ru2 -0.00931 0.00540 -0.00938
Ru3 -0.00935 0.00576 -0.00691
Ru4 -0.00842 -0.00492 -0.01094
Ta1 0.00202 -0.00452 0.00313
Ta2 0.01272 0.01348 0.01228
Ta3 0.01397 -0.01921 -0.00040
Ta4 -0.00209 -0.00303 -0.00568

K7 moved by -0.01500 0.00000 0.00000
O1 -0.00388 0.00016 -0.00172
O2 -0.00308 -0.00036 -0.00065
O3 0.00182 -0.00187 0.00295
O4 0.00181 0.00560 0.00376
O5 -0.00333 -0.00006 0.00035
O6 -0.00533 -0.00045 -0.00158
O7 -0.00273 0.00298 0.00224
O8 -0.00577 -0.00003 0.00003
O9 0.00036 0.00003 0.00114
O10 0.00062 0.00142 0.00073
O11 -0.00328 -0.00134 0.00148
O12 0.00520 -0.00397 0.00816
O13 0.00192 -0.00050 -0.00030
O14 -0.00648 0.00024 0.00016
O15 0.00106 -0.00053 0.00140
O16 0.00013 0.00697 0.00169
O17 0.00015 0.00064 -0.00053
O18 -0.00147 0.00219 -0.00354
O19 -0.00004 -0.00049 0.00019
O20 0.00064 -0.00027 -0.00147
O21 -0.00395 0.00041 -0.00127
O22 -0.00321 0.00129 0.00273
O23 0.00662 0.00100 -0.00400
O24 -0.00003 -0.00328 0.00477
O25 -0.00145 0.00558 0.00183
O26 0.00640 0.00058 -0.00008
O27 0.00139 0.00034 0.00235
O28 -0.00506 0.00112 0.00136
O29 0.00390 -0.00055 -0.00293
O30 0.00198 -0.00251 0.00150
O31 0.00093 0.00624 0.00258
O32 0.00019 0.00048 -0.00068
O33 -0.00588 0.00268 -0.00249
O34 -0.00089 0.00151 -0.00056
O35 -0.00734 -0.00273 0.00184
O36 -0.00284 0.00062 -0.00366
K1 -0.00068 -0.00061 -0.00060
K2 -0.00001 -0.00066 -0.00086
K3 -0.00056 0.00113 -0.00226
K4 -0.00400 -0.00094 0.00125
K5 -0.00038 0.00160 -0.00275
K6 0.00026 -0.00030 -0.00168
K7 0.08480 -0.00194 0.00462
K8 -0.00470 0.00075 0.00026
K9 -0.00038 0.00011 0.00029
K10 0.00085 -0.00078 0.00076
K11 -0.00061 -0.00033 -0.00045
K12 0.00031 -0.00030 0.00130
Nb1 -0.01557 0.01538 0.00215
Nb2 -0.01454 -0.01640 -0.01554
Nb3 -0.00059 -0.00325 -0.00781
Nb4 -0.00399 0.00108 -0.00367
Ru1 0.00060 -0.00179 -0.00134
Ru2 0.00398 -0.00702 0.00002
Ru3 0.00403 -0.00614 0.00189
Ru4 0.00498 -0.00194 0.00583
Ta1 -0.00050 -0.00652 0.00149
Ta2 -0.01977 -0.01392 -0.01450
Ta3 -0.01453 0.01918 0.00139
Ta4 0.01191 0.00048 0.01243

K7 moved by -0.00300 0.01470 -0.00002
O1 -0.00181 0.00642 0.00022
O2 -0.00370 -0.00002 -0.00005
O3 0.00166 -0.00169 0.00270
O4 0.00101 0.00233 0.00173
O5 0.00047 0.00379 -0.00136
O6 -0.00017 0.00385 -0.00006
O7 -0.00046 0.00827 0.00235
O8 -0.00246 0.00475 -0.00183
O9 0.00174 -0.00154 0.00380
O10 0.00112 -0.00163 0.00007
O11 -0.00324 -0.00143 0.00128
O12 0.00340 -0.00312 0.00577
O13 0.00180 0.00009 0.00023
O14 -0.00046 0.00362 -0.00143
O15 0.00087 -0.00032 0.00099
O16 -0.00012 0.00780 0.00234
O17 -0.00264 -0.00067 0.00134
O18 -0.00106 0.00264 -0.00354
O19 0.00046 -0.00469 -0.00100
O20 0.00115 -0.00035 -0.00183
O21 -0.00188 0.00258 -0.00111
O22 -0.00073 0.00727 0.00145
O23 0.00218 0.00052 -0.00288
O24 0.00502 0.00044 0.00721
O25 -0.00247 0.00204 -0.00029
O26 0.00283 0.00034 0.00069
O27 -0.00010 0.00107 0.00026
O28 -0.00152 0.00707 0.00351
O29 0.00365 -0.00027 -0.00249
O30 0.00368 -0.00437 0.00476
O31 0.00132 0.00609 0.00227
O32 -0.00312 -0.00098 0.00143
O33 -0.00435 0.00477 -0.00255
O34 -0.00031 0.00077 -0.00110
O35 0.00001 0.00136 0.00195
O36 -0.00259 0.00088 -0.00359
K1 0.00044 0.00064 -0.00049
K2 -0.00093 0.00286 0.00101
K3 -0.00132 0.00014 -0.00225
K4 -0.00021 -0.00116 -0.00051
K5 -0.00104 0.00072 -0.00272
K6 0.00021 0.00005 -0.00085
K7 0.01885 -0.07540 -0.00272
K8 -0.00106 0.00059 -0.00161
K9 -0.00011 0.00053 0.00022
K10 -0.00024 0.00289 0.00251
K11 -0.00038 -0.00001 -0.00049
K12 0.00062 -0.00042 0.00037
Nb1 -0.02102 0.00944 0.00245
Nb2 0.00898 -0.00740 0.00385
Nb3 -0.00027 -0.00323 -0.00831
Nb4 -0.00433 0.00164 -0.00469
Ru1 0.00274 0.00008 -0.00128
Ru2 0.00575 0.01273 -0.01675
Ru3 0.00536 0.01376 -0.01385
Ru4 -0.00217 -0.01051 0.00576
Ta1 0.00213 -0.00426 0.00128
Ta2 0.00521 -0.00514 0.00376
Ta3 -0.02044 0.01232 0.00171
Ta4 0.00406 -0.00855 0.01238

K7 moved by 0.00300 -0.01470 0.00002
O1 -0.00012 -0.00591 -0.00255
O2 -0.00434 -0.00111 0.00077
O3 -0.00043 0.00015 0.00050
O4 0.00176 0.00526 0.00359
O5 0.00650 -0.00346 -0.00121
O6 -0.00166 -0.00385 0.00113
O7 -0.00007 -0.00250 0.00111
O8 0.00397 -0.00363 -0.00187
O9 0.00054 0.00086 -0.00001
O10 0.00046 0.00724 0.00273
O11 -0.00229 -0.00085 0.00068
O12 0.00430 -0.00425 0.00669
O13 0.00165 -0.00157 -0.00112
O14 -0.00002 -0.00172 -0.00139
O15 -0.00145 0.00171 -0.00153
O16 -0.00006 0.00610 0.00093
O17 0.00127 0.00084 -0.00105
O18 -0.00091 0.00171 -0.00291
O19 -0.00023 0.00632 0.00247
O20 0.00142 0.00014 -0.00224
O21 0.00095 -0.00344 0.00022
O22 -0.00106 -0.00322 0.00156
O23 0.00027 -0.00007 -0.00192
O24 0.00345 -0.00677 0.00720
O25 -0.00159 0.00504 0.00154
O26 0.00043 -0.00040 0.00212
O27 0.00044 0.00005 0.00086
O28 0.00083 -0.00551 0.00051
O29 0.00252 -0.00124 -0.00158
O30 0.00198 -0.00166 0.00015
O31 0.00136 0.00752 0.00386
O32 0.00140 0.00078 -0.00127
O33 0.00244 -0.00406 0.00014
O34 -0.00040 0.00301 0.00096
O35 -0.00148 -0.00431 0.00000
O36 -0.00191 -0.00014 -0.00240
K1 -0.00049 -0.00087 -0.00089
K2 -0.00080 -0.00463 -0.00242
K3 0.00028 0.00038 0.00131
K4 -0.00015 0.00090 -0.00033
K5 0.00053 0.00077 0.00099
K6 -0.00008 -0.00045 -0.00161
K7 -0.01913 0.07557 0.00467
K8 -0.00095 0.00244 -0.00130
K9 0.00024 -0.00049 -0.00038
K10 0.00000 -0.00470 -0.00069
K11 -0.00006 -0.00082 -0.00097
K12 0.00035 0.00010 0.00144
Nb1 0.01922 -0.01669 0.00299
Nb2 -0.00820 0.00202 -0.00701
Nb3 0.00086 -0.00482 -0.00685
Nb4 -0.00191 -0.00018 -0.00261
Ru1 0.00070 -0.00221 0.00089
Ru2 -0.01085 -0.01411 0.00718
Ru3 -0.01090 -0.01437 0.00903
Ru4 -0.00125 0.00369 -0.01087
Ta1 -0.00062 -0.00678 0.00334
Ta2 -0.01250 0.00433 -0.00625
Ta3 0.02009 -0.01212 -0.00073
Ta4 0.00573 0.00597 -0.00564

K7 moved by -0.00475 -0.00580 0.01300
O1 -0.00173 -0.00034 0.00145
O2 -0.00094 -0.00050 -0.00208
O3 0.00052 -0.00067 0.00210
O4 0.00127 0.00370 0.00311
O5 0.00098 -0.00209 0.00236
O6 -0.00150 -0.00315 0.00480
O7 -0.00147 0.00342 0.00599
O8 -0.00170 -0.00257 0.00200
O9 0.00024 0.00107 -0.00026
O10 0.00067 0.00526 0.00298
O11 -0.00278 -0.00111 0.00040
O12 0.00326 -0.00371 0.00551
O13 0.00178 -0.00096 -0.00134
O14 -0.00374 -0.00048 0.00234
O15 -0.00025 0.00067 0.00048
O16 -0.00001 0.00654 0.00052
O17 0.00170 0.00123 -0.00105
O18 -0.00211 0.00293 -0.00652
O19 0.00002 0.00395 0.00264
O20 0.00107 -0.00006 -0.00269
O21 0.00003 -0.00226 0.00479
O22 -0.00285 -0.00012 0.00702
O23 0.00194 0.00006 -0.00151
O24 0.00358 -0.00628 0.01126
O25 -0.00216 0.00337 0.00093
O26 0.00220 -0.00017 0.00237
O27 -0.00017 0.00046 0.00022
O28 -0.00092 0.00037 0.00471
O29 0.00606 -0.00054 -0.00425
O30 0.00170 -0.00129 -0.00025
O31 0.00144 0.00439 0.00134
O32 0.00184 0.00122 -0.00133
O33 -0.00218 0.00011 0.00358
O34 -0.00012 -0.00052 -0.00201
O35 -0.00298 -0.00185 0.00606
O36 -0.00329 0.00109 -0.00605
K1 -0.00064 -0.00057 -0.00102
K2 -0.00030 -0.00081 -0.00157
K3 0.00129 -0.00065 0.00175
K4 -0.00312 -0.00046 0.00031
K5 0.00152 -0.00019 0.00128
K6 0.00054 0.00010 -0.00065
K7 0.02281 0.02503 -0.06370
K8 -0.00378 0.00116 -0.00077
K9 -0.00034 0.00006 0.00044
K10 0.00046 -0.00085 0.00014
K11 -0.00064 -0.00033 -0.00038
K12 0.00004 -0.00056 0.00208
Nb1 0.00181 -0.00206 -0.00770
Nb2 0.00298 0.00084 -0.01072
Nb3 -0.00030 -0.00325 -0.00313
Nb4 -0.00394 0.00095 0.00098
Ru1 0.00098 -0.00198 0.00219
Ru2 -0.00691 -0.01912 0.00017
Ru3 -0.00686 -0.01986 0.00201
Ru4 -0.00610 0.00484 0.01598
Ta1 -0.00014 -0.00659 0.00565
Ta2 -0.00068 0.00343 -0.00986
Ta3 0.00271 0.00182 -0.00937
Ta4 -0.00076 0.00787 0.02626

K7 moved by 0.00475 0.00580 -0.01300
O1 -0.00028 0.00090 -0.00378
O2 -0.00709 -0.00063 0.00279
O3 0.00072 -0.00087 0.00112
O4 0.00150 0.00389 0.00221
O5 0.00574 0.00292 -0.00505
O6 -0.00024 0.00324 -0.00372
O7 0.00071 0.00215 -0.00187
O8 0.00347 0.00316 -0.00556
O9 0.00204 -0.00175 0.00405
O10 0.00092 0.00034 -0.00020
O11 -0.00275 -0.00118 0.00157
O12 0.00443 -0.00367 0.00694
O13 0.00167 -0.00053 0.00045
O14 0.00325 0.00240 -0.00502
O15 -0.00035 0.00073 -0.00104
O16 -0.00017 0.00735 0.00274
O17 -0.00306 -0.00106 0.00134
O18 0.00013 0.00143 0.00006
O19 0.00020 -0.00230 -0.00116
O20 0.00150 -0.00015 -0.00137
O21 -0.00085 0.00129 -0.00565
O22 0.00133 0.00447 -0.00476
O23 0.00050 0.00038 -0.00328
O24 0.00480 -0.00015 0.00313
O25 -0.00189 0.00371 0.00032
O26 0.00106 0.00012 0.00044
O27 0.00050 0.00066 0.00089
O28 0.00032 0.00113 -0.00068
O29 0.00010 -0.00097 0.00020
O30 0.00397 -0.00473 0.00516
O31 0.00125 0.00924 0.00480
O32 -0.00356 -0.00141 0.00149
O33 0.00012 0.00071 -0.00600
O34 -0.00060 0.00429 0.00188
O35 0.00152 -0.00116 -0.00426
O36 -0.00121 -0.00034 0.00007
K1 0.00058 0.00034 -0.00036
K2 -0.00142 -0.00088 0.00021
K3 -0.00231 0.00116 -0.00268
K4 0.00271 0.00019 -0.00114
K5 -0.00206 0.00170 -0.00303
K6 -0.00041 -0.00050 -0.00181
K7 -0.02308 -0.02492 0.06567
K8 0.00183 0.00188 -0.00215
K9 0.00048 -0.00002 -0.00060
K10 -0.00070 -0.00103 0.00164
K11 0.00020 -0.00049 -0.00108
K12 0.00093 0.00023 -0.00027
Nb1 -0.00313 -0.00540 0.01311
Nb2 -0.00214 -0.00626 0.00761
Nb3 0.00088 -0.00479 -0.01199
Nb4 -0.00231 0.00053 -0.00828
Ru1 0.00247 -0.00015 -0.00255
Ru2 0.00172 0.01789 -0.00962
Ru3 0.00141 0.01907 -0.00699
Ru4 0.00279 -0.01192 -0.02144
Ta1 0.00165 -0.00445 -0.00104
Ta2 -0.00666 -0.00421 0.00729
Ta3 -0.00356 -0.00140 0.01035
Ta4 0.01042 -0.01018 -0.01909

K8 moved by 0.01500 0.00000 0.00000
O1 0.00155 0.00037 -0.00130
O2 -0.00328 -0.00040 -0.00029
O3 0.00128 -0.00104 0.00205
O4 0.00139 0.00521 0.00333
O5 0.00208 -0.00008 -0.00052
O6 -0.00223 0.00129 -0.00103
O7 -0.00045 0.00260 0.00150
O8 -0.00379 -0.00050 -0.00031
O9 -0.00011 0.00063 0.00044
O10 0.00100 0.00390 0.00194
O11 -0.00379 -0.00175 0.00172
O12 0.00428 -0.00370 0.00645
O13 0.00441 -0.00053 -0.00184
O14 -0.00119 0.00075 -0.00049
O15 0.00400 0.00095 0.00202
O16 -0.00033 0.00670 0.00140
O17 0.00459 -0.00070 -0.00075
O18 -0.00024 0.00177 -0.00245
O19 -0.00037 -0.00103 -0.00033
O20 0.00028 -0.00034 -0.00101
O21 -0.00164 -0.00032 -0.00229
O22 0.00502 0.00164 0.00287
O23 0.00724 0.00099 -0.00365
O24 0.00807 -0.00479 0.00612
O25 -0.00152 0.00406 0.00106
O26 0.00761 0.00083 -0.00014
O27 0.00398 -0.00072 0.00151
O28 0.00186 0.00049 0.00218
O29 0.00893 0.00063 -0.00207
O30 0.00328 -0.00304 0.00278
O31 0.00093 0.00505 0.00197
O32 -0.00031 0.00009 -0.00046
O33 0.00191 0.00158 -0.00090
O34 0.00014 0.00229 0.00040
O35 -0.00606 -0.00212 0.00268
O36 -0.00357 0.00083 -0.00491
K1 -0.00092 -0.00030 -0.00054
K2 -0.00019 -0.00037 -0.00084
K3 -0.00033 0.00043 -0.00086
K4 -0.00012 -0.00094 0.00139
K5 0.00344 0.00156 -0.00251
K6 0.00055 -0.00030 -0.00153
K7 0.00359 0.00079 -0.00059
K8 -0.07707 0.00219 0.00126
K9 -0.00013 0.00013 0.00045
K10 0.00027 -0.00104 0.00056
K11 -0.00123 -0.00065 -0.00063
K12 0.00064 -0.00100 0.00270
Nb1 0.01458 0.00959 0.01508
Nb2 0.01606 -0.02050 -0.00199
Nb3 0.00156 -0.00287 -0.00618
Nb4 -0.01045 -0.00106 -0.01345
Ru1 -0.00490 0.00520 -0.00487
Ru2 0.00966 -0.01613 -0.00443
Ru3 -0.00154 0.00057 -0.00143
Ru4 0.01111 0.00644 0.00873
Ta1 0.00177 -0.00612 0.00301
Ta2 -0.01033 -0.00269 -0.01052
Ta3 -0.00659 0.00718 -0.00421
Ta4 0.00563 -0.00168 0.00372

K8 moved by -0.01500 0.00000 0.00000
O1 -0.00355 0.00017 -0.00098
O2 -0.00475 -0.00073 0.00100
O3 -0.00004 -0.00051 0.00117
O4 0.00138 0.00241 0.00199
O5 0.00461 0.00109 -0.00225
O6 0.00059 -0.00102 0.00206
O7 -0.00007 0.00324 0.00193
O8 0.00556 0.00090 -0.00316
O9 0.00240 -0.00132 0.00335
O10 0.00058 0.00170 0.00084
O11 -0.00174 -0.00054 0.00025
O12 0.00341 -0.00367 0.00600
O13 -0.00095 -0.00093 0.00090
O14 0.00069 0.00112 -0.00237
O15 -0.00437 0.00066 -0.00253
O16 0.00016 0.00719 0.00187
O17 -0.00599 0.00090 0.00103
O18 -0.00174 0.00260 -0.00401
O19 0.00059 0.00267 0.00180
O20 0.00230 0.00013 -0.00304
O21 0.00092 -0.00073 0.00126
O22 -0.00763 0.00247 -0.00007
O23 -0.00474 -0.00052 -0.00112
O24 -0.00002 -0.00160 0.00848
O25 -0.00254 0.00302 0.00018
O26 -0.00429 -0.00091 0.00294
O27 -0.00342 0.00166 -0.00053
O28 -0.00187 0.00093 0.00202
O29 -0.00282 -0.00217 -0.00201
O30 0.00238 -0.00299 0.00212
O31 0.00174 0.00858 0.00418
O32 -0.00141 -0.00029 0.00062
O33 -0.00427 -0.00088 -0.00139
O34 -0.00086 0.00147 -0.00054
O35 0.00461 -0.00080 -0.00068
O36 -0.00093 -0.00009 -0.00106
K1 0.00086 0.00006 -0.00085
K2 -0.00154 -0.00134 -0.00053
K3 -0.00072 0.00008 -0.00008
K4 -0.00027 0.00067 -0.00221
K5 -0.00390 -0.00004 0.00075
K6 -0.00042 -0.00010 -0.00093
K7 -0.00389 -0.00062 0.00252
K8 0.07517 0.00079 -0.00418
K9 0.00026 -0.00009 -0.00061
K10 -0.00052 -0.00082 0.00123
K11 0.00079 -0.00016 -0.00082
K12 0.00035 0.00068 -0.00090
Nb1 -0.01581 -0.01671 -0.00943
Nb2 -0.01516 0.01467 -0.00120
Nb3 -0.00098 -0.00517 -0.00894
Nb4 0.00412 0.00258 0.00620
Ru1 0.00827 -0.00741 0.00451
Ru2 -0.01504 0.01487 -0.00496
Ru3 -0.00384 -0.00105 -0.00357
Ru4 -0.01462 -0.01351 -0.01410
Ta1 -0.00026 -0.00491 0.00160
Ta2 0.00318 0.00195 0.00797
Ta3 0.00592 -0.00679 0.00518
Ta4 0.00412 -0.00085 0.00310

K8 moved by -0.00300 0.01470 -0.00002
O1 -0.00149 0.00627 0.00016
O2 -0.00420 -0.00085 0.00058
O3 0.00103 -0.00197 0.00333
O4 0.00182 -0.00154 0.00097
O5 0.00165 -0.00033 -0.00031
O6 0.00065 -0.00101 0.00212
O7 -0.00018 0.00346 0.00224
O8 0.00199 0.00066 -0.00231
O9 0.00235 -0.00137 0.00335
O10 0.00104 -0.00173 0.00008
O11 -0.00440 -0.00188 0.00206
O12 0.00374 -0.00327 0.00601
O13 0.00193 0.00532 -0.00050
O14 0.00012 0.00153 -0.00187
O15 0.00033 0.00432 -0.00086
O16 -0.00007 0.00770 0.00226
O17 -0.00266 0.00663 -0.00144
O18 -0.00030 0.00100 -0.00135
O19 -0.00021 -0.00059 -0.00015
O20 0.00160 0.00048 -0.00253
O21 -0.00075 0.00008 -0.00097
O22 -0.00275 0.00705 0.00241
O23 0.00066 0.00270 -0.00207
O24 0.00162 0.00047 0.00847
O25 -0.00204 0.00262 -0.00030
O26 0.00179 0.00152 0.00121
O27 -0.00160 0.00389 -0.00055
O28 -0.00063 0.00719 0.00373
O29 0.00273 0.00191 -0.00074
O30 0.00270 -0.00257 0.00206
O31 0.00095 0.00566 0.00231
O32 -0.00112 -0.00034 0.00028
O33 -0.00209 0.00445 -0.00358
O34 -0.00038 0.00084 -0.00110
O35 0.00062 -0.00115 0.00034
O36 -0.00283 0.00104 -0.00381
K1 -0.00006 0.00374 0.00088
K2 -0.00054 -0.00010 -0.00055
K3 -0.00038 0.00009 -0.00099
K4 -0.00100 -0.00022 -0.00222
K5 -0.00031 -0.00028 -0.00096
K6 -0.00012 0.00025 -0.00093
K7 -0.00010 -0.00082 0.00078
K8 0.01495 -0.07338 -0.00375
K9 0.00019 0.00024 0.00031
K10 -0.00030 -0.00057 0.00123
K11 -0.00016 0.00331 0.00089
K12 -0.00037 -0.00020 -0.00089
Nb1 0.00733 -0.00875 0.00739
Nb2 -0.02022 0.00866 -0.00122
Nb3 0.00112 -0.00252 -0.00896
Nb4 -0.00346 -0.00671 0.00632
Ru1 0.00920 0.01361 -0.01160
Ru2 -0.02035 0.00813 -0.00500
Ru3 -0.00219 0.00108 -0.00353
Ru4 0.00590 -0.00864 0.00220
Ta1 0.00021 -0.00492 0.00209
Ta2 -0.00435 -0.00747 0.00788
Ta3 0.00930 0.01766 -0.01166
Ta4 0.00410 -0.00038 0.00278

K8 moved by 0.00300 -0.01470 0.00002
O1 -0.00050 -0.00578 -0.00246
O2 -0.00384 -0.00028 0.00014
O3 0.00021 0.00042 -0.00013
O4 0.00093 0.00915 0.00436
O5 0.00506 0.00134 -0.00246
O6 -0.00230 0.00127 -0.00108
O7 -0.00034 0.00237 0.00120
O8 -0.00021 -0.00024 -0.00117
O9 -0.00006 0.00069 0.00043
O10 0.00056 0.00734 0.00271
O11 -0.00113 -0.00040 -0.00010
O12 0.00395 -0.00410 0.00645
O13 0.00154 -0.00674 -0.00042
O14 -0.00062 0.00034 -0.00099
O15 -0.00074 -0.00269 0.00028
O16 -0.00010 0.00621 0.00100
O17 0.00103 -0.00570 0.00148
O18 -0.00168 0.00336 -0.00510
O19 0.00042 0.00223 0.00163
O20 0.00097 -0.00069 -0.00153
O21 0.00003 -0.00112 -0.00004
O22 0.00090 -0.00302 0.00064
O23 0.00180 -0.00223 -0.00268
O24 0.00643 -0.00687 0.00613
O25 -0.00202 0.00446 0.00154
O26 0.00167 -0.00217 0.00179
O27 0.00215 -0.00297 0.00153
O28 0.00003 -0.00573 0.00029
O29 0.00341 -0.00344 -0.00337
O30 0.00296 -0.00346 0.00284
O31 0.00174 0.00795 0.00383
O32 -0.00061 0.00014 -0.00012
O33 -0.00022 -0.00381 0.00136
O34 -0.00033 0.00293 0.00096
O35 -0.00208 -0.00179 0.00165
O36 -0.00167 -0.00030 -0.00218
K1 0.00001 -0.00391 -0.00222
K2 -0.00119 -0.00161 -0.00082
K3 -0.00066 0.00042 0.00005
K4 0.00063 -0.00004 0.00139
K5 -0.00022 0.00178 -0.00076
K6 0.00026 -0.00066 -0.00153
K7 -0.00013 0.00100 0.00110
K8 -0.01686 0.07636 0.00084
K9 -0.00006 -0.00020 -0.00048
K10 0.00006 -0.00129 0.00055
K11 -0.00028 -0.00419 -0.00238
K12 0.00134 -0.00013 0.00269
Nb1 -0.00880 0.00129 -0.00196
Nb2 0.02131 -0.01424 -0.00197
Nb3 -0.00054 -0.00553 -0.00620
Nb4 -0.00283 0.00826 -0.01358
Ru1 -0.00560 -0.01557 0.01102
Ru2 0.01480 -0.00959 -0.00437
Ru3 -0.00320 -0.00155 -0.00147
Ru4 -0.00922 0.00184 -0.00736
Ta1 0.00129 -0.00612 0.00254
Ta2 -0.00283 0.00669 -0.01042
Ta3 -0.01024 -0.01756 0.01290
Ta4 0.00564 -0.00213 0.00401

K8 moved by -0.00475 -0.00580 0.01300
O1 -0.00186 -0.00067 0.00215
O2 -0.00431 -0.00052 -0.00019
O3 -0.00022 0.00086 -0.00051
O4 0.00124 0.00657 0.00440
O5 0.00604 0.00189 -0.00261
O6 -0.00104 0.00028 0.00087
O7 -0.00024 0.00290 0.00095
O8 0.00101 -0.00016 -0.00078
O9 0.00122 -0.00037 0.00254
O10 0.00081 0.00550 0.00299
O11 -0.00074 -0.00005 -0.00009
O12 0.00276 -0.00311 0.00299
O13 -0.00039 -0.00163 0.00535
O14 0.00276 0.00091 -0.00378
O15 -0.00077 -0.00216 0.00381
O16 -0.00001 0.00683 0.00077
O17 -0.00320 -0.00344 0.00385
O18 -0.00189 0.00365 -0.00539
O19 -0.00007 0.00040 0.00103
O20 0.00394 -0.00005 -0.00412
O21 -0.00081 -0.00062 -0.00092
O22 -0.00143 0.00165 0.00343
O23 -0.00309 -0.00154 0.00184
O24 0.00431 -0.00482 0.01380
O25 -0.00185 0.00092 -0.00132
O26 -0.00278 -0.00143 0.00560
O27 0.00042 -0.00112 0.00569
O28 -0.00106 0.00029 0.00468
O29 -0.00071 -0.00158 0.00293
O30 0.00174 -0.00239 -0.00045
O31 0.00129 0.00686 0.00343
O32 -0.00104 -0.00007 -0.00044
O33 -0.00032 -0.00269 0.00447
O34 -0.00025 -0.00026 -0.00175
O35 -0.00036 -0.00161 0.00194
O36 -0.00241 0.00009 -0.00304
K1 0.00047 0.00001 -0.00141
K2 -0.00136 -0.00125 -0.00091
K3 -0.00099 -0.00023 0.00076
K4 0.00171 -0.00107 0.00170
K5 -0.00302 0.00043 -0.00023
K6 -0.00033 -0.00011 -0.00082
K7 -0.00313 -0.00027 0.00157
K8 0.02520 0.02914 -0.07504
K9 0.00048 0.00031 0.00041
K10 -0.00048 -0.00080 0.00120
K11 0.00028 -0.00038 -0.00145
K12 0.00236 -0.00112 0.00314
Nb1 0.00262 0.00013 -0.00588
Nb2 0.00340 -0.00110 -0.01131
Nb3 -0.00031 -0.00523 -0.00490
Nb4 -0.00757 0.01045 0.01891
Ru1 -0.00178 -0.02028 0.00417
Ru2 -0.00015 0.00152 -0.01389
Ru3 -0.00325 -0.00112 -0.00004
Ru4 0.00054 -0.00002 -0.01086
Ta1 0.00011 -0.00499 0.00599
Ta2 -0.00954 0.01113 0.02178
Ta3 -0.00618 -0.02336 0.00557
Ta4 0.00424 -0.00110 0.00742

K8 moved by 0.00475 0.00580 -0.01300
O1 -0.00037 0.00092 -0.00379
O2 -0.00374 -0.00061 0.00090
O3 0.00146 -0.00239 0.00371
O4 0.00152 0.00103 0.00091
O5 0.00067 -0.00087 -0.00016
O6 -0.00060 -0.00002 0.00018
O7 -0.00028 0.00293 0.00249
O8 0.00078 0.00057 -0.00269
O9 0.00106 -0.00030 0.00123
O10 0.00078 0.00012 -0.00018
O11 -0.00479 -0.00224 0.00205
O12 0.00492 -0.00427 0.00944
O13 0.00415 0.00050 -0.00708
O14 -0.00324 0.00096 0.00091
O15 0.00028 0.00370 -0.00439
O16 -0.00017 0.00707 0.00249
O17 0.00180 0.00379 -0.00363
O18 -0.00009 0.00071 -0.00107
O19 0.00029 0.00124 0.00045
O20 -0.00137 -0.00016 0.00006
O21 0.00010 -0.00043 -0.00009
O22 -0.00033 0.00235 -0.00037
O23 0.00554 0.00204 -0.00645
O24 0.00387 -0.00169 0.00080
O25 -0.00221 0.00614 0.00256
O26 0.00604 0.00123 -0.00270
O27 0.00001 0.00216 -0.00472
O28 0.00040 0.00122 -0.00066
O29 0.00686 0.00001 -0.00718
O30 0.00393 -0.00364 0.00538
O31 0.00139 0.00675 0.00270
O32 -0.00068 -0.00013 0.00060
O33 -0.00192 0.00344 -0.00667
O34 -0.00046 0.00403 0.00160
O35 -0.00109 -0.00132 0.00005
O36 -0.00210 0.00065 -0.00295
K1 -0.00052 -0.00025 0.00002
K2 -0.00037 -0.00046 -0.00046
K3 -0.00005 0.00074 -0.00170
K4 -0.00205 0.00079 -0.00251
K5 0.00255 0.00108 -0.00150
K6 0.00046 -0.00029 -0.00163
K7 0.00285 0.00045 0.00033
K8 -0.02719 -0.02610 0.07223
K9 -0.00034 -0.00028 -0.00058
K10 0.00023 -0.00106 0.00059
K11 -0.00073 -0.00042 0.00000
K12 -0.00142 0.00081 -0.00135
Nb1 -0.00413 -0.00757 0.01124
Nb2 -0.00276 -0.00429 0.00814
Nb3 0.00090 -0.00281 -0.01022
Nb4 0.00142 -0.00921 -0.02661
Ru1 0.00528 0.01849 -0.00460
Ru2 -0.00500 -0.00316 0.00450
Ru3 -0.00215 0.00065 -0.00498
Ru4 -0.00382 -0.00680 0.00576
Ta1 0.00141 -0.00606 -0.00137
Ta2 0.00221 -0.01159 -0.02387
Ta3 0.00535 0.02326 -0.00451
Ta4 0.00549 -0.00141 -0.00062

K9 moved by 0.01500 0.00000 0.00000
O1 -0.00151 -0.00171 -0.00237
O2 0.00288 -0.00002 -0.00139
O3 -0.00063 0.00038 0.00021
O4 0.00118 0.00356 0.00250
O5 0.00227 -0.00006 -0.00060
O6 0.00002 -0.00036 0.00145
O7 -0.00014 0.00430 0.00236
O8 -0.00016 0.00000 -0.00070
O9 0.00176 -0.00061 0.00238
O10 0.00056 0.00287 0.00136
O11 -0.00407 -0.00176 0.00194
O12 0.00740 -0.00437 0.00829
O13 0.00133 -0.00261 -0.00159
O14 -0.00561 0.00020 0.00017
O15 0.00016 0.00067 0.00006
O16 0.00019 0.00830 0.00239
O17 -0.00016 0.00028 -0.00035
O18 -0.00238 0.00344 -0.00491
O19 0.00259 0.00097 0.00006
O20 -0.00372 -0.00079 -0.00046
O21 0.00342 -0.00173 0.00131
O22 -0.00052 0.00268 0.00204
O23 0.00787 0.00105 -0.00424
O24 0.00267 -0.00293 0.00501
O25 0.00118 0.00349 0.00100
O26 0.00231 0.00015 0.00082
O27 -0.00109 0.00077 -0.00129
O28 0.00018 0.00114 0.00250
O29 0.00965 0.00030 -0.00315
O30 0.00772 -0.00212 0.00466
O31 0.00381 0.00793 0.00280
O32 0.00606 0.00025 -0.00161
O33 -0.00046 0.00024 -0.00041
O34 0.00380 0.00099 0.00029
O35 -0.00152 -0.00166 0.00188
O36 0.00247 -0.00161 -0.00124
K1 0.00002 -0.00097 0.00115
K2 -0.00068 -0.00070 -0.00108
K3 0.00017 0.00079 -0.00057
K4 -0.00119 -0.00029 -0.00027
K5 0.00013 0.00066 -0.00115
K6 0.00380 0.00051 -0.00294
K7 0.00032 0.00000 0.00060
K8 -0.00119 0.00161 -0.00101
K9 -0.08429 0.00158 -0.00328
K10 0.00372 -0.00013 -0.00083
K11 -0.00015 -0.00121 0.00113
K12 -0.00037 -0.00041 0.00107
Nb1 -0.00788 -0.00535 -0.00685
Nb2 0.00125 -0.00312 -0.00150
Nb3 -0.00677 0.00342 -0.01365
Nb4 0.01192 0.01505 0.01068
Ru1 0.00290 -0.00035 0.00094
Ru2 -0.00165 -0.00163 -0.00427
Ru3 -0.00953 0.00579 -0.00705
Ru4 -0.00834 -0.00535 -0.01074
Ta1 0.01578 -0.02517 0.00130
Ta2 0.01157 0.01243 0.01259
Ta3 0.00087 0.00110 0.00130
Ta4 0.02007 -0.01990 0.00326

K9 moved by -0.01500 0.00000 0.00000
O1 -0.00047 0.00228 0.00006
O2 -0.01087 -0.00115 0.00210
O3 0.00186 -0.00194 0.00301
O4 0.00158 0.00405 0.00282
O5 0.00445 0.00107 -0.00218
O6 -0.00167 0.00063 -0.00042
O7 -0.00037 0.00156 0.00109
O8 0.00195 0.00041 -0.00277
O9 0.00053 -0.00007 0.00141
O10 0.00103 0.00273 0.00143
O11 -0.00147 -0.00052 0.00002
O12 0.00007 -0.00320 0.00411
O13 0.00213 0.00111 0.00069
O14 0.00512 0.00169 -0.00303
O15 -0.00075 0.00072 -0.00062
O16 -0.00037 0.00558 0.00087
O17 -0.00120 -0.00011 0.00064
O18 0.00040 0.00093 -0.00155
O19 -0.00236 0.00068 0.00137
O20 0.00629 0.00056 -0.00360
O21 -0.00393 0.00053 -0.00246
O22 -0.00128 0.00133 0.00102
O23 -0.00549 -0.00063 -0.00057
O24 0.00561 -0.00365 0.00944
O25 -0.00597 0.00368 0.00002
O26 0.00095 -0.00020 0.00199
O27 0.00143 0.00034 0.00240
O28 -0.00083 0.00036 0.00151
O29 -0.00343 -0.00179 -0.00088
O30 -0.00182 -0.00367 0.00029
O31 -0.00115 0.00567 0.00338
O32 -0.00784 -0.00042 0.00177
O33 -0.00169 0.00067 -0.00184
O34 -0.00376 0.00268 -0.00021
O35 0.00006 -0.00128 0.00012
O36 -0.00720 0.00253 -0.00459
K1 -0.00007 0.00074 -0.00253
K2 -0.00105 -0.00101 -0.00029
K3 -0.00121 -0.00028 -0.00037
K4 0.00082 0.00004 -0.00055
K5 -0.00065 0.00084 -0.00058
K6 -0.00372 -0.00093 0.00052
K7 -0.00056 0.00018 0.00130
K8 -0.00080 0.00143 -0.00190
K9 0.08443 -0.00165 0.00307
K10 -0.00392 -0.00171 0.00257
K11 -0.00030 0.00039 -0.00258
K12 0.00134 0.00007 0.00073
Nb1 0.00639 -0.00199 0.01235
Nb2 -0.00051 -0.00237 -0.00166
Nb3 0.00744 -0.01141 -0.00151
Nb4 -0.01798 -0.01331 -0.01773
Ru1 0.00055 -0.00179 -0.00131
Ru2 -0.00361 0.00009 -0.00512
Ru3 0.00407 -0.00633 0.00206
Ru4 0.00504 -0.00158 0.00550
Ta1 -0.01448 0.01452 0.00332
Ta2 -0.01898 -0.01336 -0.01532
Ta3 -0.00163 -0.00077 -0.00032
Ta4 -0.01015 0.01702 0.00354

K9 moved by -0.00300 0.01470 -0.00002
O1 -0.00144 -0.00119 -0.00213
O2 -0.00534 0.00202 0.00055
O3 0.00169 -0.00169 0.00276
O4 0.00148 0.00445 0.00325
O5 0.00112 -0.00031 -0.00004
O6 0.00002 -0.00121 0.00280
O7 0.00011 -0.00249 -0.00001
O8 0.00122 0.00073 -0.00220
O9 0.00180 -0.00162 0.00407
O10 0.00078 0.00350 0.00200
O11 -0.00459 -0.00192 0.00224
O12 0.00303 -0.00077 0.00542
O13 0.00141 -0.00203 -0.00131
O14 0.00089 0.00127 -0.00211
O15 -0.00046 0.00121 -0.00074
O16 0.00018 0.00170 0.00014
O17 -0.00086 -0.00014 0.00029
O18 0.00047 0.00101 -0.00165
O19 -0.00006 0.00685 0.00130
O20 0.00253 0.00033 -0.00273
O21 -0.00194 0.00278 -0.00242
O22 -0.00093 0.00140 0.00080
O23 0.00116 0.00295 -0.00260
O24 0.00362 -0.00268 0.00662
O25 -0.00301 0.00988 0.00207
O26 0.00153 -0.00028 0.00159
O27 -0.00010 0.00108 0.00025
O28 -0.00029 -0.00050 0.00089
O29 0.00366 0.00197 -0.00126
O30 0.00401 0.00142 0.00186
O31 0.00108 0.01348 0.00470
O32 -0.00444 0.00469 -0.00025
O33 -0.00142 0.00102 -0.00173
O34 -0.00125 0.00838 0.00148
O35 -0.00019 -0.00096 0.00055
O36 -0.00550 0.00461 -0.00444
K1 -0.00082 -0.00024 -0.00244
K2 -0.00073 -0.00108 -0.00118
K3 -0.00003 0.00106 -0.00030
K4 -0.00031 0.00363 0.00125
K5 -0.00042 0.00111 -0.00061
K6 0.00006 -0.00113 -0.00143
K7 -0.00030 0.00060 0.00125
K8 -0.00085 0.00175 -0.00107
K9 0.01856 -0.07882 -0.00040
K10 -0.00019 -0.00197 0.00082
K11 -0.00101 -0.00045 -0.00263
K12 0.00041 0.00366 0.00262
Nb1 -0.00142 -0.01133 0.01243
Nb2 -0.00087 -0.00165 -0.00249
Nb3 0.00994 0.01277 -0.02268
Nb4 0.00539 -0.00444 0.00160
Ru1 0.00234 0.00009 -0.00122
Ru2 -0.00329 -0.00007 -0.00517
Ru3 0.00576 0.01395 -0.01451
Ru4 -0.00201 -0.01056 0.00529
Ta1 -0.02028 0.00680 0.00333
Ta2 0.00504 -0.00540 0.00421
Ta3 0.00096 0.00144 -0.00054
Ta4 -0.01590 0.01132 0.00386

K9 moved by 0.00300 -0.01470 0.00002
O1 -0.00053 0.00174 -0.00019
O2 -0.00247 -0.00383 0.00038
O3 -0.00045 0.00015 0.00045
O4 0.00129 0.00316 0.00207
O5 0.00557 0.00132 -0.00273
O6 -0.00167 0.00147 -0.00175
O7 -0.00064 0.00833 0.00346
O8 0.00056 -0.00031 -0.00128
O9 0.00049 0.00095 -0.00030
O10 0.00081 0.00210 0.00079
O11 -0.00094 -0.00037 -0.00029
O12 0.00451 -0.00686 0.00706
O13 0.00204 0.00055 0.00042
O14 -0.00140 0.00059 -0.00074
O15 -0.00013 0.00017 0.00018
O16 -0.00035 0.01220 0.00312
O17 -0.00051 0.00030 -0.00001
O18 -0.00246 0.00335 -0.00481
O19 0.00029 -0.00515 0.00015
O20 0.00005 -0.00054 -0.00134
O21 0.00142 -0.00401 0.00127
O22 -0.00087 0.00261 0.00225
O23 0.00127 -0.00253 -0.00223
O24 0.00465 -0.00391 0.00780
O25 -0.00109 -0.00276 -0.00082
O26 0.00173 0.00023 0.00123
O27 0.00044 0.00003 0.00088
O28 -0.00036 0.00199 0.00313
O29 0.00253 -0.00346 -0.00276
O30 0.00186 -0.00718 0.00302
O31 0.00159 0.00009 0.00146
O32 0.00243 -0.00416 0.00019
O33 -0.00072 -0.00012 -0.00052
O34 0.00059 -0.00465 -0.00162
O35 -0.00127 -0.00198 0.00144
O36 0.00077 -0.00368 -0.00139
K1 0.00076 0.00000 0.00106
K2 -0.00100 -0.00063 -0.00019
K3 -0.00102 -0.00055 -0.00064
K4 -0.00006 -0.00395 -0.00212
K5 -0.00009 0.00039 -0.00112
K6 0.00009 0.00073 -0.00104
K7 0.00005 -0.00042 0.00065
K8 -0.00114 0.00129 -0.00185
K9 -0.01835 0.07883 0.00018
K10 -0.00007 0.00010 0.00098
K11 0.00057 -0.00037 0.00118
K12 0.00057 -0.00392 -0.00076
Nb1 -0.00005 0.00402 -0.00694
Nb2 0.00160 -0.00383 -0.00070
Nb3 -0.00955 -0.02105 0.00778
Nb4 -0.01168 0.00582 -0.00893
Ru1 0.00112 -0.00223 0.00085
Ru2 -0.00196 -0.00148 -0.00419
Ru3 -0.01099 -0.01426 0.00930
Ru4 -0.00131 0.00361 -0.01053
Ta1 0.02139 -0.01772 0.00129
Ta2 -0.01223 0.00480 -0.00668
Ta3 -0.00171 -0.00110 0.00153
Ta4 0.02603 -0.01396 0.00293

K9 moved by -0.00475 -0.00580 0.01300
O1 -0.00113 0.00008 -0.00090
O2 -0.00767 -0.00258 0.00432
O3 0.00047 -0.00068 0.00197
O4 0.00141 0.00377 0.00186
O5 0.00610 0.00175 -0.00287
O6 -0.00193 0.00181 -0.00214
O7 -0.00034 0.00595 0.00355
O8 0.00427 0.00041 -0.00417
O9 0.00030 0.00113 -0.00026
O10 0.00086 0.00204 0.00027
O11 -0.00021 0.00009 -0.00036
O12 0.00419 -0.00604 0.01094
O13 0.00157 -0.00101 -0.00008
O14 0.00044 0.00077 -0.00048
O15 -0.00138 0.00140 -0.00342
O16 -0.00018 0.00948 0.00318
O17 -0.00091 0.00009 -0.00027
O18 -0.00118 0.00229 -0.00275
O19 -0.00108 0.00063 0.00481
O20 0.00189 -0.00030 -0.00110
O21 -0.00006 -0.00217 0.00388
O22 -0.00079 -0.00096 -0.00036
O23 -0.00210 -0.00121 0.00085
O24 0.00354 -0.00325 0.00651
O25 -0.00273 0.00278 0.00324
O26 0.00129 0.00000 0.00081
O27 -0.00018 0.00043 0.00019
O28 -0.00006 -0.00165 0.00005
O29 0.00095 -0.00126 0.00286
O30 0.00203 -0.00645 0.00665
O31 -0.00029 0.00260 0.00652
O32 -0.00301 -0.00297 0.00374
O33 -0.00212 0.00106 -0.00419
O34 -0.00109 0.00134 0.00260
O35 0.00230 -0.00132 -0.00125
O36 -0.00339 -0.00006 0.00163
K1 0.00180 -0.00099 0.00149
K2 -0.00136 -0.00130 0.00048
K3 -0.00114 -0.00022 -0.00075
K4 0.00042 -0.00009 -0.00120
K5 -0.00067 0.00088 -0.00055
K6 -0.00280 -0.00055 -0.00054
K7 -0.00055 0.00012 0.00146
K8 -0.00051 0.00184 -0.00093
K9 0.02340 0.02962 -0.06415
K10 -0.00302 -0.00125 0.00167
K11 0.00161 -0.00135 0.00140
K12 0.00104 -0.00011 0.00008
Nb1 -0.00664 0.00529 0.02539
Nb2 -0.00039 -0.00267 0.00288
Nb3 -0.00532 -0.02631 0.00023
Nb4 -0.00050 0.00460 -0.01261
Ru1 0.00135 -0.00195 0.00218
Ru2 -0.00326 0.00022 -0.00094
Ru3 -0.00705 -0.01956 0.00235
Ru4 -0.00577 0.00633 0.01560
Ta1 0.00373 -0.00342 -0.00751
Ta2 -0.00071 0.00340 -0.00927
Ta3 -0.00120 -0.00075 0.00394
Ta4 0.00776 0.00020 -0.00651

K9 moved by 0.00475 0.00580 -0.01300
O1 -0.00085 0.00047 -0.00143
O2 -0.00036 0.00127 -0.00352
O3 0.00076 -0.00086 0.00122
O4 0.00136 0.00384 0.00346
O5 0.00060 -0.00074 0.00009
O6 0.00029 -0.00155 0.00317
O7 -0.00018 -0.00013 -0.00012
O8 -0.00249 0.00001 0.00070
O9 0.00199 -0.00180 0.00406
O10 0.00072 0.00356 0.00252
O11 -0.00532 -0.00237 0.00233
O12 0.00340 -0.00148 0.00156
O13 0.00188 -0.00047 -0.00080
O14 -0.00093 0.00110 -0.00238
O15 0.00080 -0.00001 0.00287
O16 0.00000 0.00442 0.00009
O17 -0.00046 0.00008 0.00056
O18 -0.00079 0.00207 -0.00370
O19 0.00155 0.00131 -0.00405
O20 0.00068 0.00009 -0.00295
O21 -0.00058 0.00106 -0.00505
O22 -0.00102 0.00495 0.00341
O23 0.00454 0.00160 -0.00582
O24 0.00473 -0.00334 0.00791
O25 -0.00129 0.00429 -0.00199
O26 0.00197 -0.00006 0.00200
O27 0.00053 0.00067 0.00094
O28 -0.00058 0.00315 0.00396
O29 0.00523 -0.00018 -0.00673
O30 0.00373 0.00060 -0.00177
O31 0.00271 0.01069 0.00034
O32 0.00127 0.00295 -0.00365
O33 -0.00003 -0.00016 0.00193
O34 0.00035 0.00244 -0.00275
O35 -0.00374 -0.00162 0.00324
O36 -0.00120 0.00088 -0.00745
K1 -0.00188 0.00077 -0.00289
K2 -0.00037 -0.00041 -0.00185
K3 0.00010 0.00073 -0.00019
K4 -0.00079 -0.00016 0.00038
K5 0.00016 0.00062 -0.00118
K6 0.00289 0.00015 -0.00192
K7 0.00031 0.00006 0.00044
K8 -0.00147 0.00120 -0.00199
K9 -0.02327 -0.02949 0.06403
K10 0.00281 -0.00061 0.00012
K11 -0.00203 0.00051 -0.00284
K12 -0.00007 -0.00023 0.00172
Nb1 0.00531 -0.01286 -0.02033
Nb2 0.00113 -0.00282 -0.00606
Nb3 0.00582 0.01784 -0.01528
Nb4 -0.00585 -0.00320 0.00523
Ru1 0.00209 -0.00019 -0.00257
Ru2 -0.00198 -0.00177 -0.00846
Ru3 0.00171 0.01942 -0.00740
Ru4 0.00234 -0.01303 -0.02051
Ta1 -0.00212 -0.00772 0.01212
Ta2 -0.00643 -0.00402 0.00687
Ta3 0.00046 0.00107 -0.00295
Ta4 0.00189 -0.00262 0.01333

K10 moved by 0.01500 0.00000 0.00000
O1 -0.00076 0.00183 -0.00030
O2 -0.00545 -0.00118 0.00137
O3 0.00448 -0.00049 0.00307
O4 0.00116 0.00373 0.00253
O5 0.00915 -0.00019 -0.00225
O6 -0.00228 0.00135 -0.00136
O7 -0.00002 0.00464 0.00260
O8 0.00734 0.00139 -0.00289
O9 0.00176 -0.00052 0.00252
O10 0.00347 0.00426 0.00088
O11 -0.00221 -0.00097 0.00045
O12 0.00246 -0.00244 0.00461
O13 0.00220 -0.00035 -0.00002
O14 0.00640 0.00178 -0.00308
O15 -0.00157 0.00105 -0.00212
O16 -0.00066 0.00500 0.00041
O17 -0.00127 -0.00005 0.00094
O18 -0.00028 0.00186 -0.00264
O19 0.00511 0.00167 0.00226
O20 0.00776 0.00069 -0.00383
O21 0.00317 0.00013 0.00033
O22 -0.00054 0.00268 0.00206
O23 -0.00412 -0.00041 -0.00077
O24 0.00849 -0.00505 0.00927
O25 0.00037 0.00326 0.00073
O26 0.00023 -0.00068 0.00243
O27 0.00062 0.00059 0.00078
O28 -0.00076 -0.00081 0.00086
O29 0.00208 -0.00091 -0.00105
O30 0.00637 -0.00421 0.00234
O31 0.00112 0.00685 0.00300
O32 -0.00640 -0.00103 0.00175
O33 -0.00040 0.00017 -0.00060
O34 0.00227 0.00246 0.00003
O35 -0.00008 -0.00125 0.00040
O36 -0.00378 0.00069 -0.00514
K1 0.00373 0.00066 -0.00240
K2 -0.00074 -0.00158 0.00119
K3 -0.00154 0.00007 -0.00033
K4 0.00065 0.00040 -0.00053
K5 -0.00043 0.00082 -0.00042
K6 0.00011 -0.00100 0.00062
K7 -0.00110 -0.00022 0.00113
K8 -0.00060 0.00141 -0.00177
K9 0.00386 0.00073 -0.00171
K10 -0.08061 -0.00499 -0.00137
K11 -0.00004 -0.00024 -0.00113
K12 0.00088 -0.00025 0.00052
Nb1 0.01509 0.00829 0.01758
Nb2 0.00185 -0.00217 0.00001
Nb3 0.00161 -0.00323 -0.00652
Nb4 -0.00994 -0.00168 -0.01271
Ru1 0.00248 -0.00150 0.00011
Ru2 -0.00921 -0.00273 -0.01292
Ru3 0.00952 -0.01540 -0.00302
Ru4 -0.00077 -0.00425 -0.00222
Ta1 0.01746 0.00768 0.01646
Ta2 0.01207 -0.01943 -0.00256
Ta3 -0.00774 0.00772 -0.00566
Ta4 -0.00204 0.00533 -0.00187

K10 moved by -0.01500 0.00000 0.00000
O1 -0.00121 -0.00126 -0.00201
O2 -0.00260 0.00005 -0.00065
O3 -0.00300 -0.00082 0.00017
O4 0.00161 0.00388 0.00280
O5 -0.00251 0.00124 -0.00052
O6 0.00063 -0.00109 0.00241
O7 -0.00050 0.00119 0.00083
O8 -0.00561 -0.00100 -0.00061
O9 0.00052 -0.00016 0.00125
O10 -0.00186 0.00136 0.00186
O11 -0.00332 -0.00131 0.00151
O12 0.00523 -0.00492 0.00783
O13 0.00125 -0.00113 -0.00087
O14 -0.00683 0.00006 0.00021
O15 0.00098 0.00034 0.00159
O16 0.00049 0.00889 0.00285
O17 -0.00008 0.00022 -0.00066
O18 -0.00170 0.00249 -0.00381
O19 -0.00569 0.00006 -0.00103
O20 -0.00513 -0.00088 -0.00020
O21 -0.00412 -0.00140 -0.00138
O22 -0.00126 0.00130 0.00099
O23 0.00656 0.00086 -0.00401
O24 0.00001 -0.00171 0.00504
O25 -0.00377 0.00373 0.00070
O26 0.00304 0.00063 0.00039
O27 -0.00028 0.00052 0.00036
O28 0.00011 0.00232 0.00317
O29 0.00408 -0.00060 -0.00301
O30 -0.00092 -0.00165 0.00272
O31 0.00156 0.00677 0.00314
O32 0.00467 0.00081 -0.00159
O33 -0.00174 0.00074 -0.00166
O34 -0.00301 0.00130 -0.00013
O35 -0.00137 -0.00168 0.00160
O36 -0.00072 0.00004 -0.00085
K1 -0.00373 -0.00087 0.00099
K2 -0.00098 -0.00012 -0.00256
K3 0.00049 0.00042 -0.00062
K4 -0.00102 -0.00067 -0.00030
K5 -0.00008 0.00068 -0.00131
K6 0.00002 0.00059 -0.00307
K7 0.00085 0.00042 0.00078
K8 -0.00139 0.00162 -0.00115
K9 -0.00378 -0.00070 0.00159
K10 0.08042 0.00321 0.00322
K11 -0.00041 -0.00058 -0.00033
K12 0.00009 -0.00007 0.00129
Nb1 -0.01670 -0.01591 -0.01242
Nb2 -0.00113 -0.00331 -0.00320
Nb3 -0.00101 -0.00484 -0.00861
Nb4 0.00378 0.00312 0.00535
Ru1 0.00095 -0.00063 -0.00051
Ru2 0.00388 0.00123 0.00360
Ru3 -0.01504 0.01520 -0.00198
Ru4 -0.00259 -0.00264 -0.00294
Ta1 -0.01577 -0.01848 -0.01160
Ta2 -0.01912 0.01837 0.00007
Ta3 0.00692 -0.00746 0.00667
Ta4 0.01186 -0.00778 0.00865

K10 moved by -0.00300 0.01470 -0.00002
O1 -0.00053 -0.00488 -0.00266
O2 -0.00575 -0.00149 0.00152
O3 0.00039 0.00304 0.00043
O4 0.00147 0.00446 0.00324
O5 0.00352 0.00628 -0.00330
O6 0.00071 -0.00104 0.00244
O7 -0.00005 -0.00258 0.00006
O8 0.00167 0.00306 -0.00111
O9 0.00082 0.00025 0.00122
O10 0.00063 0.00936 0.00259
O11 -0.00267 -0.00135 0.00103
O12 0.00535 -0.00479 0.00785
O13 0.00177 -0.00176 -0.00144
O14 -0.00093 0.00283 -0.00141
O15 -0.00070 0.00128 -0.00079
O16 -0.00042 0.00540 0.00058
O17 -0.00007 0.00057 -0.00040
O18 -0.00040 0.00079 -0.00117
O19 -0.00183 0.00679 0.00175
O20 0.00134 0.00260 -0.00218
O21 -0.00111 0.00341 -0.00237
O22 -0.00093 0.00138 0.00072
O23 0.00277 0.00079 -0.00326
O24 0.00176 0.00044 0.00504
O25 -0.00243 0.01024 0.00229
O26 0.00019 -0.00079 0.00258
O27 0.00010 0.00101 0.00030
O28 -0.00067 -0.00082 0.00098
O29 0.00340 -0.00020 -0.00250
O30 0.00077 0.00042 0.00272
O31 0.00140 0.00736 0.00358
O32 0.00077 0.00050 -0.00080
O33 -0.00049 -0.00073 0.00071
O34 -0.00089 0.00832 0.00165
O35 -0.00075 -0.00171 0.00112
O36 -0.00274 0.00103 -0.00365
K1 -0.00014 -0.00113 -0.00087
K2 -0.00162 -0.00089 -0.00257
K3 -0.00058 0.00417 0.00120
K4 0.00015 0.00078 -0.00032
K5 -0.00013 0.00096 -0.00046
K6 -0.00072 -0.00032 -0.00305
K7 -0.00009 0.00389 0.00262
K8 -0.00118 0.00188 -0.00114
K9 0.00009 -0.00100 -0.00023
K10 0.01193 -0.08122 0.00370
K11 -0.00012 -0.00057 -0.00116
K12 0.00032 0.00021 0.00130
Nb1 0.00816 -0.00957 0.00884
Nb2 0.00057 -0.00114 -0.00316
Nb3 0.00077 -0.00256 -0.00855
Nb4 -0.00410 -0.00646 0.00549
Ru1 0.00076 -0.00034 -0.00048
Ru2 -0.00318 -0.00749 0.00356
Ru3 -0.02057 0.00851 -0.00203
Ru4 -0.00224 -0.00280 -0.00281
Ta1 0.00869 -0.01112 0.00776
Ta2 -0.02507 0.01087 -0.00003
Ta3 0.00839 0.01851 -0.01471
Ta4 0.01443 0.01736 -0.01023

K10 moved by 0.00300 -0.01470 0.00002
O1 -0.00146 0.00544 0.00035
O2 -0.00228 0.00036 -0.00081
O3 0.00102 -0.00432 0.00274
O4 0.00129 0.00316 0.00208
O5 0.00294 -0.00451 0.00028
O6 -0.00235 0.00131 -0.00140
O7 -0.00046 0.00843 0.00338
O8 0.00009 -0.00267 -0.00241
O9 0.00146 -0.00092 0.00256
O10 0.00097 -0.00371 0.00017
O11 -0.00286 -0.00093 0.00092
O12 0.00233 -0.00259 0.00458
O13 0.00168 0.00029 0.00055
O14 0.00065 -0.00160 -0.00126
O15 0.00011 0.00010 0.00024
O16 0.00023 0.00852 0.00268
O17 -0.00128 -0.00040 0.00068
O18 -0.00157 0.00357 -0.00530
O19 0.00199 -0.00511 -0.00028
O20 0.00124 -0.00279 -0.00184
O21 0.00020 -0.00473 0.00139
O22 -0.00088 0.00261 0.00233
O23 -0.00034 -0.00036 -0.00152
O24 0.00674 -0.00721 0.00926
O25 -0.00159 -0.00322 -0.00105
O26 0.00306 0.00074 0.00024
O27 0.00024 0.00010 0.00083
O28 0.00003 0.00232 0.00304
O29 0.00276 -0.00131 -0.00156
O30 0.00468 -0.00628 0.00234
O31 0.00128 0.00625 0.00256
O32 -0.00248 -0.00069 0.00096
O33 -0.00166 0.00163 -0.00295
O34 0.00016 -0.00461 -0.00176
O35 -0.00070 -0.00123 0.00087
O36 -0.00175 -0.00029 -0.00232
K1 0.00006 0.00090 -0.00050
K2 -0.00011 -0.00083 0.00120
K3 -0.00046 -0.00360 -0.00210
K4 -0.00052 -0.00105 -0.00051
K5 -0.00038 0.00054 -0.00127
K6 0.00085 -0.00007 0.00060
K7 -0.00016 -0.00377 -0.00076
K8 -0.00080 0.00116 -0.00178
K9 0.00006 0.00104 0.00006
K10 -0.01225 0.07930 -0.00185
K11 -0.00032 -0.00026 -0.00030
K12 0.00065 -0.00053 0.00051
Nb1 -0.00952 0.00230 -0.00339
Nb2 0.00015 -0.00434 -0.00002
Nb3 -0.00017 -0.00551 -0.00658
Nb4 -0.00208 0.00786 -0.01285
Ru1 0.00268 -0.00180 0.00011
Ru2 -0.00212 0.00602 -0.01287
Ru3 0.01488 -0.00891 -0.00297
Ru4 -0.00113 -0.00408 -0.00238
Ta1 -0.00724 -0.00001 -0.00317
Ta2 0.01822 -0.01168 -0.00246
Ta3 -0.00892 -0.01794 0.01543
Ta4 -0.00489 -0.02011 0.01729

K10 moved by -0.00475 -0.00580 0.01300
O1 -0.00122 0.00260 0.00034
O2 -0.00119 0.00092 -0.00117
O3 0.00071 -0.00346 0.00644
O4 0.00139 0.00375 0.00193
O5 -0.00113 -0.00240 0.00307
O6 -0.00074 0.00001 0.00132
O7 -0.00025 0.00577 0.00326
O8 -0.00093 -0.00023 0.00278
O9 0.00014 0.00021 -0.00100
O10 -0.00096 -0.00174 0.00483
O11 -0.00270 -0.00101 0.00036
O12 0.00350 -0.00350 0.00635
O13 0.00198 -0.00357 -0.00238
O14 -0.00419 -0.00067 0.00256
O15 -0.00054 0.00052 -0.00038
O16 -0.00028 0.00658 0.00184
O17 0.00206 0.00020 -0.00184
O18 -0.00215 0.00409 -0.00599
O19 -0.00047 0.00033 0.00309
O20 -0.00214 -0.00173 0.00166
O21 -0.00002 -0.00369 0.00499
O22 -0.00075 -0.00082 -0.00027
O23 0.00184 0.00002 -0.00146
O24 0.00354 -0.00425 0.01145
O25 -0.00278 0.00267 0.00320
O26 0.00388 0.00122 0.00020
O27 -0.00085 0.00107 -0.00253
O28 -0.00045 0.00070 0.00251
O29 0.00646 -0.00075 -0.00440
O30 0.00335 -0.00481 0.00824
O31 0.00135 0.00625 0.00210
O32 -0.00063 -0.00042 0.00100
O33 -0.00194 0.00187 -0.00308
O34 -0.00124 -0.00021 0.00249
O35 -0.00113 -0.00145 0.00063
O36 -0.00279 0.00037 -0.00361
K1 -0.00282 -0.00042 -0.00002
K2 0.00098 -0.00185 0.00141
K3 -0.00004 0.00029 -0.00111
K4 -0.00073 -0.00063 -0.00062
K5 0.00020 0.00112 -0.00036
K6 0.00197 -0.00114 0.00094
K7 0.00036 0.00015 0.00015
K8 -0.00137 0.00166 -0.00115
K9 -0.00294 -0.00023 0.00070
K10 0.02497 0.03424 -0.06621
K11 -0.00072 -0.00095 0.00044
K12 0.00016 -0.00007 0.00127
Nb1 0.00165 0.00028 -0.00650
Nb2 0.00009 -0.00389 0.00068
Nb3 -0.00032 -0.00499 -0.00422
Nb4 -0.00982 0.01266 0.01865
Ru1 0.00093 -0.00078 0.00342
Ru2 -0.00701 0.00869 0.01283
Ru3 -0.00006 0.00198 -0.01182
Ru4 -0.00241 -0.00258 0.00097
Ta1 0.00382 -0.00165 -0.00577
Ta2 -0.00043 0.00206 -0.01087
Ta3 -0.00469 -0.02301 0.00812
Ta4 -0.00049 -0.02540 0.01056

K10 moved by 0.00475 0.00580 -0.01300
O1 -0.00076 -0.00205 -0.00267
O2 -0.00685 -0.00205 0.00189
O3 0.00062 0.00208 -0.00328
O4 0.00138 0.00386 0.00338
O5 0.00782 0.00360 -0.00592
O6 -0.00092 0.00026 -0.00029
O7 -0.00027 0.00009 0.00019
O8 0.00270 0.00057 -0.00645
O9 0.00215 -0.00088 0.00478
O10 0.00284 0.00770 -0.00282
O11 -0.00283 -0.00127 0.00160
O12 0.00420 -0.00388 0.00611
O13 0.00147 0.00209 0.00149
O14 0.00370 0.00238 -0.00534
O15 -0.00006 0.00087 -0.00018
O16 0.00011 0.00733 0.00144
O17 -0.00342 -0.00003 0.00213
O18 0.00017 0.00028 -0.00047
O19 0.00072 0.00130 -0.00160
O20 0.00471 0.00157 -0.00554
O21 -0.00081 0.00249 -0.00597
O22 -0.00106 0.00482 0.00331
O23 0.00060 0.00042 -0.00333
O24 0.00483 -0.00241 0.00285
O25 -0.00130 0.00441 -0.00196
O26 -0.00063 -0.00127 0.00262
O27 0.00118 0.00004 0.00365
O28 -0.00019 0.00079 0.00151
O29 -0.00028 -0.00076 0.00033
O30 0.00222 -0.00116 -0.00318
O31 0.00133 0.00737 0.00405
O32 -0.00110 0.00022 -0.00083
O33 -0.00021 -0.00097 0.00083
O34 0.00028 0.00367 -0.00195
O35 -0.00031 -0.00149 0.00136
O36 -0.00169 0.00036 -0.00236
K1 0.00280 0.00019 -0.00135
K2 -0.00273 0.00015 -0.00280
K3 -0.00101 0.00020 0.00015
K4 0.00036 0.00036 -0.00021
K5 -0.00071 0.00038 -0.00137
K6 -0.00181 0.00073 -0.00338
K7 -0.00061 0.00005 0.00176
K8 -0.00062 0.00138 -0.00176
K9 0.00303 0.00027 -0.00086
K10 -0.02522 -0.03625 0.06800
K11 0.00028 0.00012 -0.00190
K12 0.00081 -0.00025 0.00054
Nb1 -0.00297 -0.00757 0.01202
Nb2 0.00065 -0.00160 -0.00384
Nb3 0.00090 -0.00307 -0.01094
Nb4 0.00350 -0.01095 -0.02562
Ru1 0.00252 -0.00136 -0.00380
Ru2 0.00181 -0.01040 -0.02245
Ru3 -0.00524 -0.00254 0.00680
Ru4 -0.00097 -0.00430 -0.00615
Ta1 -0.00241 -0.00946 0.01029
Ta2 -0.00690 -0.00265 0.00840
Ta3 0.00404 0.02381 -0.00721
Ta4 0.01016 0.02244 -0.00369

K11 moved by 0.01500 0.00000 0.00000
O1 -0.00048 0.00062 -0.00071
O2 0.00197 0.00036 -0.00052
O3 0.00105 -0.00079 0.00184
O4 0.00605 0.00477 0.00410
O5 0.00249 0.00032 -0.00046
O6 -0.00216 0.00043 -0.00124
O7 0.00020 0.00333 0.00215
O8 -0.00031 -0.00035 -0.00090
O9 0.00565 0.00050 0.00399
O10 0.00337 0.00300 0.00018
O11 -0.00728 -0.00172 0.00233
O12 0.00262 -0.00344 0.00465
O13 0.00201 0.00069 0.00026
O14 -0.00114 0.00077 -0.00046
O15 -0.00166 0.00181 -0.00191
O16 -0.00063 0.00540 0.00063
O17 0.00478 -0.00054 -0.00081
O18 0.00279 0.00089 -0.00443
O19 -0.00013 0.00085 0.00068
O20 -0.00015 -0.00079 -0.00108
O21 0.00011 -0.00054 -0.00016
O22 -0.00079 0.00375 0.00232
O23 0.00181 0.00041 -0.00293
O24 0.00501 -0.00379 0.00819
O25 -0.00226 0.00345 0.00049
O26 0.00762 0.00107 0.00054
O27 0.00353 0.00057 0.00190
O28 -0.00093 -0.00083 0.00099
O29 0.00890 -0.00089 -0.00319
O30 0.00354 -0.00336 0.00305
O31 0.00514 0.00826 0.00458
O32 -0.00033 0.00006 -0.00046
O33 0.00243 -0.00072 -0.00215
O34 0.00232 0.00203 -0.00031
O35 -0.00601 -0.00227 0.00261
O36 -0.00363 0.00158 -0.00479
K1 0.00010 -0.00098 0.00111
K2 0.00280 -0.00006 -0.00226
K3 -0.00013 0.00016 -0.00081
K4 -0.00034 -0.00002 0.00008
K5 0.00053 0.00118 -0.00095
K6 0.00383 0.00057 -0.00280
K7 0.00026 0.00001 0.00057
K8 -0.00201 0.00136 -0.00131
K9 0.00015 -0.00077 0.00169
K10 0.00006 -0.00079 0.00045
K11 -0.07730 -0.00463 -0.00048
K12 -0.00046 -0.00037 0.00108
Nb1 0.00084 -0.00308 0.00387
Nb2 0.01723 0.00922 0.01153
Nb3 0.01651 0.00792 0.00469
Nb4 -0.01035 0.00784 -0.00874
Ru1 0.01339 -0.01689 0.00005
Ru2 -0.00931 0.00499 -0.00929
Ru3 -0.00197 -0.00069 -0.00227
Ru4 0.00972 -0.01872 -0.00271
Ta1 0.00230 -0.00491 0.00380
Ta2 -0.00295 -0.00071 -0.00126
Ta3 -0.00676 -0.00189 -0.00911
Ta4 -0.00164 -0.00367 -0.00586

K11 moved by -0.01500 0.00000 0.00000
O1 -0.00150 -0.00006 -0.00161
O2 -0.01008 -0.00153 0.00120
O3 0.00018 -0.00076 0.00137
O4 -0.00255 0.00276 0.00145
O5 0.00421 0.00069 -0.00231
O6 0.00052 -0.00017 0.00227
O7 -0.00072 0.00250 0.00129
O8 0.00208 0.00076 -0.00257
O9 -0.00360 -0.00144 -0.00024
O10 -0.00180 0.00257 0.00266
O11 0.00175 -0.00055 -0.00037
O12 0.00507 -0.00393 0.00780
O13 0.00144 -0.00216 -0.00114
O14 0.00066 0.00110 -0.00240
O15 0.00108 -0.00042 0.00136
O16 0.00045 0.00850 0.00264
O17 -0.00611 0.00066 0.00110
O18 -0.00455 0.00329 -0.00219
O19 0.00034 0.00078 0.00079
O20 0.00273 0.00058 -0.00298
O21 -0.00083 -0.00050 -0.00087
O22 -0.00102 0.00023 0.00072
O23 0.00063 0.00003 -0.00185
O24 0.00328 -0.00280 0.00625
O25 -0.00179 0.00362 0.00076
O26 -0.00429 -0.00109 0.00230
O27 -0.00297 0.00075 -0.00074
O28 0.00029 0.00234 0.00303
O29 -0.00278 -0.00058 -0.00086
O30 0.00212 -0.00267 0.00186
O31 -0.00316 0.00544 0.00134
O32 -0.00140 -0.00026 0.00062
O33 -0.00480 0.00181 0.00006
O34 -0.00301 0.00176 0.00013
O35 0.00455 -0.00068 -0.00062
O36 -0.00086 -0.00085 -0.00119
K1 -0.00017 0.00075 -0.00248
K2 -0.00458 -0.00167 0.00093
K3 -0.00091 0.00035 -0.00014
K4 -0.00003 -0.00025 -0.00091
K5 -0.00104 0.00032 -0.00077
K6 -0.00364 -0.00095 0.00030
K7 -0.00051 0.00017 0.00133
K8 0.00002 0.00166 -0.00161
K9 0.00000 0.00081 -0.00186
K10 -0.00031 -0.00107 0.00134
K11 0.07686 0.00388 -0.00097
K12 0.00143 0.00007 0.00074
Nb1 -0.00225 -0.00429 0.00157
Nb2 -0.01632 -0.01447 -0.01446
Nb3 -0.01611 -0.01622 -0.02009
Nb4 0.00403 -0.00644 0.00144
Ru1 -0.00982 0.01449 -0.00045
Ru2 0.00413 -0.00645 -0.00011
Ru3 -0.00342 0.00023 -0.00273
Ru4 -0.01320 0.01209 -0.00245
Ta1 -0.00081 -0.00611 0.00081
Ta2 -0.00429 0.00001 -0.00123
Ta3 0.00611 0.00219 0.01004
Ta4 0.01129 0.00118 0.01272

K11 moved by -0.00300 0.01470 -0.00002
O1 -0.00096 -0.00068 -0.00213
O2 -0.00427 0.00208 0.00095
O3 0.00050 -0.00033 0.00124
O4 -0.00011 0.00954 0.00381
O5 0.00368 0.00101 -0.00183
O6 -0.00130 0.00074 -0.00009
O7 -0.00026 0.00200 0.00080
O8 -0.00060 -0.00054 -0.00072
O9 0.00232 0.00345 0.00168
O10 0.00087 0.00784 0.00114
O11 -0.00159 -0.00071 0.00040
O12 0.00339 -0.00304 0.00561
O13 0.00201 -0.00598 -0.00200
O14 0.00007 0.00150 -0.00189
O15 0.00102 -0.00038 0.00141
O16 -0.00042 0.00538 0.00069
O17 -0.00248 0.00501 -0.00096
O18 -0.00296 0.00543 -0.00245
O19 0.00014 0.00144 0.00130
O20 -0.00010 -0.00097 -0.00100
O21 -0.00046 -0.00010 -0.00075
O22 -0.00057 -0.00295 0.00005
O23 0.00111 -0.00005 -0.00222
O24 0.00473 -0.00443 0.00885
O25 -0.00198 0.00411 0.00116
O26 0.00140 0.00275 0.00201
O27 -0.00044 0.00386 -0.00075
O28 -0.00072 -0.00090 0.00100
O29 0.00337 0.00329 -0.00339
O30 0.00343 -0.00427 0.00426
O31 -0.00015 0.01183 0.00390
O32 -0.00081 -0.00032 0.00016
O33 -0.00298 0.00373 0.00027
O34 -0.00066 0.00788 0.00118
O35 0.00064 -0.00098 0.00026
O36 -0.00097 -0.00069 -0.00148
K1 -0.00081 -0.00014 -0.00244
K2 -0.00091 -0.00185 -0.00082
K3 -0.00069 0.00062 -0.00010
K4 -0.00007 0.00009 0.00002
K5 0.00005 0.00161 -0.00075
K6 0.00009 -0.00122 -0.00138
K7 -0.00029 0.00049 0.00126
K8 -0.00102 0.00528 0.00012
K9 -0.00073 -0.00003 -0.00187
K10 0.00001 -0.00108 0.00038
K11 0.01100 -0.07333 -0.00412
K12 0.00047 0.00360 0.00241
Nb1 -0.00016 -0.00207 0.00127
Nb2 0.00889 -0.00828 0.00367
Nb3 0.00842 -0.00894 -0.00273
Nb4 0.00487 0.01923 -0.01666
Ru1 -0.01497 0.00798 -0.00045
Ru2 0.00460 0.01444 -0.01548
Ru3 -0.00329 0.00040 -0.00277
Ru4 -0.01867 0.00587 -0.00230
Ta1 0.00113 -0.00397 0.00117
Ta2 -0.00423 0.00040 -0.00158
Ta3 -0.00151 -0.00660 0.00989
Ta4 0.00398 -0.00805 0.01279

K11 moved by 0.00300 -0.01470 0.00002
O1 -0.00102 0.00125 -0.00019
O2 -0.00379 -0.00324 -0.00027
O3 0.00074 -0.00121 0.00197
O4 0.00293 -0.00198 0.00150
O5 0.00302 0.00001 -0.00095
O6 -0.00033 -0.00047 0.00114
O7 -0.00026 0.00383 0.00263
O8 0.00238 0.00095 -0.00275
O9 -0.00023 -0.00439 0.00214
O10 0.00070 -0.00231 0.00168
O11 -0.00394 -0.00158 0.00157
O12 0.00430 -0.00433 0.00683
O13 0.00143 0.00448 0.00111
O14 -0.00056 0.00036 -0.00098
O15 -0.00161 0.00176 -0.00195
O16 0.00024 0.00851 0.00257
O17 0.00137 -0.00556 0.00148
O18 0.00121 -0.00125 -0.00416
O19 0.00007 0.00019 0.00018
O20 0.00267 0.00076 -0.00306
O21 -0.00027 -0.00094 -0.00028
O22 -0.00122 0.00695 0.00299
O23 0.00133 0.00049 -0.00257
O24 0.00355 -0.00216 0.00558
O25 -0.00208 0.00296 0.00008
O26 0.00188 -0.00278 0.00085
O27 0.00094 -0.00249 0.00184
O28 0.00007 0.00242 0.00302
O29 0.00260 -0.00415 -0.00088
O30 0.00223 -0.00176 0.00066
O31 0.00278 0.00184 0.00224
O32 -0.00092 0.00012 0.00001
O33 0.00061 -0.00264 -0.00236
O34 -0.00004 -0.00404 -0.00134
O35 -0.00208 -0.00195 0.00173
O36 -0.00351 0.00143 -0.00450
K1 0.00076 -0.00007 0.00107
K2 -0.00080 0.00014 -0.00056
K3 -0.00036 -0.00011 -0.00084
K4 -0.00030 -0.00036 -0.00085
K5 -0.00057 -0.00011 -0.00098
K6 0.00003 0.00082 -0.00107
K7 0.00004 -0.00031 0.00064
K8 -0.00095 -0.00219 -0.00300
K9 0.00087 0.00006 0.00170
K10 -0.00025 -0.00078 0.00140
K11 -0.01149 0.07253 0.00269
K12 0.00049 -0.00398 -0.00064
Nb1 -0.00125 -0.00530 0.00417
Nb2 -0.00821 0.00271 -0.00686
Nb3 -0.00777 0.00098 -0.01241
Nb4 -0.01092 -0.01754 0.00911
Ru1 0.01870 -0.01018 0.00005
Ru2 -0.01000 -0.01614 0.00629
Ru3 -0.00211 -0.00086 -0.00225
Ru4 0.01503 -0.01270 -0.00287
Ta1 0.00036 -0.00706 0.00343
Ta2 -0.00301 -0.00111 -0.00089
Ta3 0.00082 0.00685 -0.00895
Ta4 0.00571 0.00560 -0.00593

K11 moved by -0.00475 -0.00580 0.01300
O1 -0.00078 -0.00176 -0.00275
O2 -0.00801 -0.00195 0.00505
O3 -0.00016 -0.00029 -0.00101
O4 0.00076 0.00322 0.00488
O5 0.00618 0.00061 -0.00344
O6 -0.00129 0.00014 0.00003
O7 -0.00011 0.00036 -0.00004
O8 0.00292 0.00131 -0.00280
O9 -0.00003 -0.00371 0.00575
O10 -0.00126 0.00275 0.00823
O11 -0.00269 -0.00144 0.00196
O12 0.00343 -0.00380 0.00592
O13 0.00163 0.00206 0.00116
O14 0.00256 0.00086 -0.00364
O15 -0.00018 0.00062 0.00039
O16 -0.00024 0.00678 0.00210
O17 -0.00319 -0.00319 0.00381
O18 -0.00051 0.00038 0.00292
O19 0.00014 0.00043 -0.00014
O20 0.00362 0.00127 -0.00315
O21 -0.00136 -0.00001 -0.00355
O22 -0.00100 0.00485 0.00311
O23 0.00093 0.00026 -0.00291
O24 0.00324 -0.00178 0.00514
O25 -0.00197 0.00346 -0.00020
O26 -0.00191 -0.00110 0.00611
O27 0.00073 -0.00185 0.00574
O28 -0.00041 0.00062 0.00239
O29 -0.00161 -0.00282 0.00223
O30 0.00171 -0.00129 0.00014
O31 0.00077 0.00687 0.00557
O32 -0.00104 -0.00003 -0.00038
O33 -0.00089 -0.00096 0.00477
O34 -0.00135 0.00144 0.00280
O35 -0.00029 -0.00167 0.00184
O36 -0.00203 0.00017 -0.00201
K1 0.00185 -0.00110 0.00146
K2 -0.00372 -0.00114 0.00007
K3 -0.00083 0.00035 -0.00019
K4 0.00022 0.00018 0.00010
K5 -0.00079 0.00030 -0.00111
K6 -0.00288 -0.00047 -0.00062
K7 -0.00045 0.00013 0.00131
K8 -0.00050 0.00155 -0.00218
K9 0.00195 -0.00100 0.00202
K10 -0.00059 -0.00137 0.00211
K11 0.02606 0.02697 -0.07450
K12 0.00094 0.00000 0.00024
Nb1 -0.00136 -0.00457 0.00537
Nb2 0.00276 0.00089 -0.01012
Nb3 0.00374 -0.00057 -0.01650
Nb4 -0.00662 -0.02287 0.00180
Ru1 0.00410 0.00113 -0.00929
Ru2 -0.00593 -0.02094 -0.00064
Ru3 -0.00314 0.00015 0.00105
Ru4 0.00104 -0.00188 -0.01179
Ta1 -0.00007 -0.00637 0.00434
Ta2 -0.00418 -0.00018 0.00259
Ta3 -0.00695 0.00984 0.02307
Ta4 -0.00092 0.01013 0.02541

K11 moved by 0.00475 0.00580 -0.01300
O1 -0.00120 0.00231 0.00043
O2 -0.00005 0.00076 -0.00452
O3 0.00140 -0.00125 0.00421
O4 0.00198 0.00439 0.00043
O5 0.00053 0.00040 0.00066
O6 -0.00034 0.00012 0.00103
O7 -0.00041 0.00548 0.00348
O8 -0.00115 -0.00090 -0.00067
O9 0.00221 0.00286 -0.00194
O10 0.00255 0.00251 -0.00462
O11 -0.00284 -0.00084 0.00000
O12 0.00425 -0.00357 0.00652
O13 0.00182 -0.00356 -0.00207
O14 -0.00306 0.00101 0.00079
O15 -0.00040 0.00076 -0.00093
O16 0.00006 0.00711 0.00116
O17 0.00186 0.00318 -0.00346
O18 -0.00137 0.00390 -0.00953
O19 0.00007 0.00121 0.00162
O20 -0.00105 -0.00149 -0.00091
O21 0.00064 -0.00102 0.00254
O22 -0.00080 -0.00084 -0.00005
O23 0.00151 0.00019 -0.00187
O24 0.00505 -0.00481 0.00930
O25 -0.00209 0.00362 0.00144
O26 0.00519 0.00112 -0.00311
O27 -0.00030 0.00311 -0.00467
O28 -0.00024 0.00090 0.00164
O29 0.00777 0.00147 -0.00636
O30 0.00396 -0.00475 0.00477
O31 0.00195 0.00675 0.00059
O32 -0.00069 -0.00018 0.00054
O33 -0.00136 0.00194 -0.00687
O34 0.00089 0.00264 -0.00364
O35 -0.00116 -0.00126 0.00015
O36 -0.00247 0.00057 -0.00398
K1 -0.00187 0.00086 -0.00281
K2 0.00195 -0.00057 -0.00144
K3 -0.00021 0.00016 -0.00075
K4 -0.00059 -0.00045 -0.00093
K5 0.00027 0.00120 -0.00062
K6 0.00306 0.00007 -0.00184
K7 0.00021 0.00005 0.00058
K8 -0.00149 0.00147 -0.00074
K9 -0.00184 0.00105 -0.00220
K10 0.00035 -0.00049 -0.00033
K11 -0.02647 -0.02782 0.07297
K12 0.00003 -0.00030 0.00158
Nb1 -0.00006 -0.00280 0.00005
Nb2 -0.00213 -0.00645 0.00686
Nb3 -0.00306 -0.00742 0.00142
Nb4 0.00046 0.02477 -0.00917
Ru1 -0.00075 -0.00316 0.00891
Ru2 0.00062 0.01906 -0.00870
Ru3 -0.00226 -0.00060 -0.00606
Ru4 -0.00433 -0.00511 0.00661
Ta1 0.00158 -0.00466 0.00029
Ta2 -0.00305 -0.00052 -0.00507
Ta3 0.00611 -0.00927 -0.02168
Ta4 0.01075 -0.01290 -0.01900

K12 moved by 0.01500 0.00000 0.00000
O1 -0.00120 0.00014 -0.00129
O2 0.00203 0.00011 -0.00107
O3 -0.00054 -0.00056 -0.00010
O4 0.00096 0.00175 0.00149
O5 0.00261 0.00036 -0.00058
O6 -0.00018 -0.00013 0.00128
O7 0.00218 0.00395 0.00145
O8 0.00011 0.00010 -0.00086
O9 0.00545 -0.00227 0.00352
O10 0.00117 0.00340 0.00193
O11 -0.00762 -0.00176 0.00256
O12 0.00249 -0.00254 0.00473
O13 0.00762 -0.00259 0.00010
O14 -0.00135 0.00035 -0.00064
O15 -0.00169 0.00112 -0.00222
O16 0.00230 0.00753 0.00227
O17 0.00451 0.00141 0.00036
O18 0.00280 0.00431 -0.00318
O19 0.00047 0.00157 0.00126
O20 -0.00336 -0.00082 -0.00067
O21 0.00021 -0.00068 -0.00021
O22 0.00150 0.00317 0.00020
O23 0.00188 0.00044 -0.00302
O24 0.00470 -0.00348 0.00776
O25 -0.00246 0.00187 -0.00052
O26 0.00233 0.00014 0.00085
O27 -0.00091 0.00145 -0.00063
O28 -0.00057 0.00063 0.00190
O29 0.00958 -0.00079 -0.00354
O30 0.00732 -0.00502 0.00365
O31 0.00139 0.00821 0.00382
O32 0.00556 0.00082 -0.00152
O33 -0.00030 0.00004 -0.00024
O34 -0.00004 0.00297 0.00044
O35 -0.00195 -0.00212 0.00188
O36 0.00230 0.00101 -0.00074
K1 -0.00031 -0.00006 -0.00026
K2 -0.00041 -0.00090 -0.00099
K3 0.00324 0.00096 -0.00210
K4 -0.00013 -0.00085 0.00145
K5 0.00342 0.00147 -0.00260
K6 0.00072 0.00033 -0.00137
K7 0.00005 0.00026 0.00057
K8 -0.00085 0.00068 0.00040
K9 -0.00079 -0.00023 0.00014
K10 0.00027 -0.00102 0.00062
K11 -0.00117 -0.00063 -0.00065
K12 -0.08118 0.00030 -0.00057
Nb1 0.00043 -0.00467 0.00332
Nb2 0.00156 -0.00136 -0.00091
Nb3 0.01537 -0.02165 -0.00928
Nb4 0.01167 -0.01741 -0.00407
Ru1 0.01407 0.00953 0.01182
Ru2 -0.00935 -0.00255 -0.01316
Ru3 -0.00940 -0.00207 -0.01007
Ru4 -0.00796 0.00265 -0.00757
Ta1 0.01522 0.00724 0.01598
Ta2 -0.00251 0.00036 -0.00010
Ta3 0.00042 -0.00039 0.00047
Ta4 -0.00171 0.00592 -0.00146

K12 moved by -0.01500 0.00000 0.00000
O1 -0.00078 0.00041 -0.00102
O2 -0.01014 -0.00121 0.00179
O3 0.00178 -0.00098 0.00332
O4 0.00181 0.00586 0.00383
O5 0.00411 0.00065 -0.00220
O6 -0.00146 0.00040 -0.00024
O7 -0.00268 0.00191 0.00195
O8 0.00166 0.00031 -0.00262
O9 -0.00339 0.00177 0.00041
O10 0.00042 0.00220 0.00086
O11 0.00209 -0.00054 -0.00061
O12 0.00520 -0.00484 0.00772
O13 -0.00338 0.00098 -0.00076
O14 0.00086 0.00151 -0.00222
O15 0.00110 0.00026 0.00166
O16 -0.00315 0.00646 0.00080
O17 -0.00583 -0.00122 -0.00004
O18 -0.00456 0.00031 -0.00325
O19 -0.00026 0.00006 0.00021
O20 0.00593 0.00062 -0.00339
O21 -0.00093 -0.00036 -0.00082
O22 -0.00332 0.00081 0.00290
O23 0.00056 0.00000 -0.00177
O24 0.00358 -0.00311 0.00669
O25 -0.00161 0.00521 0.00177
O26 0.00093 -0.00019 0.00196
O27 0.00125 -0.00032 0.00174
O28 -0.00008 0.00087 0.00212
O29 -0.00336 -0.00076 -0.00052
O30 -0.00144 -0.00119 0.00113
O31 0.00129 0.00540 0.00231
O32 -0.00733 -0.00105 0.00166
O33 -0.00185 0.00087 -0.00201
O34 -0.00066 0.00081 -0.00058
O35 0.00049 -0.00081 0.00012
O36 -0.00704 -0.00052 -0.00528
K1 0.00025 -0.00016 -0.00111
K2 -0.00132 -0.00081 -0.00037
K3 -0.00423 -0.00043 0.00112
K4 -0.00023 0.00058 -0.00229
K5 -0.00399 0.00001 0.00091
K6 -0.00059 -0.00073 -0.00109
K7 -0.00029 -0.00008 0.00132
K8 -0.00114 0.00236 -0.00331
K9 0.00092 0.00029 -0.00029
K10 -0.00052 -0.00084 0.00117
K11 0.00073 -0.00022 -0.00081
K12 0.08211 -0.00050 0.00241
Nb1 -0.00184 -0.00269 0.00213
Nb2 -0.00082 -0.00414 -0.00225
Nb3 -0.01496 0.01393 -0.00585
Nb4 -0.01772 0.01852 -0.00325
Ru1 -0.01050 -0.01148 -0.01200
Ru2 0.00417 0.00098 0.00371
Ru3 0.00393 0.00164 0.00513
Ru4 0.00466 -0.00946 0.00238
Ta1 -0.01390 -0.01852 -0.01163
Ta2 -0.00473 -0.00105 -0.00239
Ta3 -0.00118 0.00072 0.00051
Ta4 0.01137 -0.00851 0.00828

K12 moved by -0.00300 0.01470 -0.00002
O1 -0.00090 0.00093 -0.00055
O2 -0.00414 0.00244 -0.00044
O3 0.00035 -0.00024 0.00130
O4 0.00098 0.00250 0.00179
O5 0.00400 0.00101 -0.00191
O6 -0.00121 0.00071 -0.00024
O7 -0.00063 0.00940 0.00330
O8 0.00141 0.00069 -0.00228
O9 -0.00183 0.00368 0.00041
O10 0.00085 0.00209 0.00055
O11 -0.00139 -0.00081 0.00022
O12 0.00524 -0.00478 0.00769
O13 0.00045 0.00556 0.00105
O14 -0.00180 0.00017 -0.00028
O15 -0.00087 0.00137 -0.00117
O16 -0.00070 0.01305 0.00304
O17 -0.00004 0.00268 0.00152
O18 -0.00111 0.00697 -0.00549
O19 0.00011 -0.00002 -0.00010
O20 0.00228 0.00041 -0.00254
O21 0.00011 -0.00164 0.00127
O22 -0.00065 0.00738 0.00133
O23 0.00113 -0.00001 -0.00226
O24 0.00386 -0.00280 0.00670
O25 -0.00238 0.00233 -0.00017
O26 0.00155 -0.00029 0.00153
O27 0.00125 -0.00032 0.00176
O28 -0.00030 0.00151 0.00259
O29 0.00039 0.00394 -0.00237
O30 0.00019 0.00080 0.00112
O31 0.00171 0.00191 0.00148
O32 -0.00034 0.00248 0.00032
O33 -0.00040 -0.00079 0.00076
O34 -0.00014 -0.00282 -0.00142
O35 -0.00267 -0.00229 0.00218
O36 -0.00108 0.00429 -0.00301
K1 0.00011 0.00009 -0.00032
K2 -0.00100 -0.00041 -0.00038
K3 -0.00061 -0.00064 -0.00068
K4 -0.00090 -0.00022 -0.00229
K5 -0.00026 -0.00021 -0.00095
K6 0.00046 0.00055 -0.00109
K7 -0.00002 -0.00017 0.00053
K8 -0.00185 0.00149 -0.00331
K9 0.00000 0.00379 0.00151
K10 -0.00029 -0.00056 0.00117
K11 -0.00025 0.00340 0.00104
K12 0.01715 -0.08006 0.00252
Nb1 -0.00142 -0.00299 0.00272
Nb2 0.00151 -0.00134 -0.00229
Nb3 -0.02033 0.00736 -0.00583
Nb4 -0.02349 0.01148 -0.00323
Ru1 0.00890 -0.00605 0.00474
Ru2 -0.00297 -0.00782 0.00368
Ru3 -0.00318 -0.00704 0.00515
Ru4 0.00609 0.01054 -0.01444
Ta1 0.00912 -0.01043 0.00717
Ta2 -0.00316 0.00091 -0.00238
Ta3 -0.00154 0.00105 -0.00008
Ta4 0.01465 0.01579 -0.01064

K12 moved by 0.00300 -0.01470 0.00002
O1 -0.00108 -0.00037 -0.00177
O2 -0.00411 -0.00293 0.00096
O3 0.00089 -0.00130 0.00190
O4 0.00178 0.00512 0.00353
O5 0.00271 0.00000 -0.00087
O6 -0.00043 -0.00044 0.00128
O7 0.00013 -0.00351 0.00011
O8 0.00037 -0.00028 -0.00120
O9 0.00390 -0.00417 0.00352
O10 0.00074 0.00351 0.00224
O11 -0.00414 -0.00146 0.00174
O12 0.00245 -0.00258 0.00475
O13 0.00304 -0.00709 -0.00194
O14 0.00129 0.00170 -0.00258
O15 0.00028 0.00001 0.00063
O16 0.00048 0.00090 0.00023
O17 -0.00131 -0.00250 -0.00118
O18 -0.00068 -0.00233 -0.00101
O19 0.00010 0.00165 0.00157
O20 0.00029 -0.00063 -0.00151
O21 -0.00083 0.00059 -0.00227
O22 -0.00118 -0.00342 0.00175
O23 0.00130 0.00045 -0.00252
O24 0.00443 -0.00380 0.00774
O25 -0.00168 0.00473 0.00141
O26 0.00170 0.00024 0.00128
O27 -0.00092 0.00143 -0.00064
O28 -0.00034 -0.00001 0.00143
O29 0.00606 -0.00620 -0.00145
O30 0.00569 -0.00701 0.00366
O31 0.00098 0.01171 0.00465
O32 -0.00139 -0.00271 -0.00019
O33 -0.00175 0.00170 -0.00302
O34 -0.00059 0.00658 0.00128
O35 0.00124 -0.00065 -0.00019
O36 -0.00362 -0.00382 -0.00295
K1 -0.00016 -0.00031 -0.00106
K2 -0.00073 -0.00130 -0.00099
K3 -0.00045 0.00115 -0.00026
K4 0.00053 -0.00006 0.00145
K5 -0.00023 0.00172 -0.00079
K6 -0.00032 -0.00095 -0.00137
K7 -0.00023 0.00035 0.00137
K8 -0.00013 0.00156 0.00040
K9 0.00012 -0.00380 -0.00171
K10 0.00005 -0.00130 0.00061
K11 -0.00019 -0.00417 -0.00246
K12 -0.01630 0.07977 -0.00069
Nb1 0.00001 -0.00435 0.00267
Nb2 -0.00075 -0.00417 -0.00088
Nb3 0.02054 -0.01531 -0.00927
Nb4 0.01762 -0.01009 -0.00408
Ru1 -0.00551 0.00383 -0.00513
Ru2 -0.00223 0.00621 -0.01316
Ru3 -0.00226 0.00663 -0.01010
Ru4 -0.00962 -0.01759 0.00947
Ta1 -0.00756 -0.00051 -0.00253
Ta2 -0.00409 -0.00160 -0.00012
Ta3 0.00079 -0.00074 0.00108
Ta4 -0.00471 -0.01809 0.01719

K12 moved by -0.00475 -0.00580 0.01300
O1 -0.00093 0.00027 -0.00204
O2 -0.00843 -0.00229 0.00462
O3 0.00027 -0.00092 0.00124
O4 0.00132 0.00376 0.00290
O5 0.00646 0.00061 -0.00367
O6 -0.00205 0.00092 -0.00287
O7 -0.00138 -0.00063 0.00426
O8 0.00347 0.00022 -0.00372
O9 0.00037 -0.00095 0.00662
O10 0.00096 0.00051 -0.00027
O11 -0.00263 -0.00131 0.00194
O12 0.00367 -0.00357 0.00673
O13 0.00105 -0.00108 0.00183
O14 0.00206 0.00222 -0.00260
O15 -0.00043 0.00044 -0.00041
O16 -0.00080 0.00642 0.00427
O17 -0.00294 -0.00007 0.00522
O18 -0.00064 -0.00145 0.00238
O19 0.00033 -0.00237 -0.00137
O20 0.00179 -0.00036 -0.00109
O21 -0.00113 0.00087 -0.00254
O22 -0.00344 -0.00118 0.00818
O23 0.00080 0.00017 -0.00288
O24 0.00317 -0.00271 0.00445
O25 -0.00221 0.00327 0.00099
O26 0.00133 0.00002 0.00082
O27 0.00002 0.00067 0.00092
O28 -0.00025 0.00055 0.00107
O29 0.00043 -0.00413 0.00184
O30 0.00214 -0.00377 0.00714
O31 0.00121 0.00946 0.00467
O32 -0.00290 -0.00093 0.00394
O33 -0.00198 0.00194 -0.00343
O34 -0.00044 0.00430 0.00152
O35 0.00180 -0.00023 -0.00038
O36 -0.00322 -0.00303 0.00093
K1 0.00049 0.00023 -0.00020
K2 -0.00130 -0.00077 -0.00019
K3 -0.00342 -0.00012 0.00016
K4 0.00161 -0.00108 0.00170
K5 -0.00306 0.00043 -0.00013
K6 -0.00047 -0.00061 -0.00149
K7 -0.00057 -0.00042 0.00207
K8 0.00086 0.00060 0.00080
K9 0.00058 0.00016 -0.00088
K10 -0.00054 -0.00076 0.00126
K11 0.00031 -0.00046 -0.00146
K12 0.02490 0.03223 -0.06392
Nb1 -0.00162 -0.00241 0.00668
Nb2 -0.00014 -0.00419 0.00176
Nb3 0.00362 -0.00253 -0.01729
Nb4 -0.00045 0.00331 -0.01353
Ru1 0.00400 0.00218 -0.00834
Ru2 -0.00662 0.00834 0.01413
Ru3 -0.00694 0.00897 0.01535
Ru4 -0.00573 -0.02245 0.00267
Ta1 0.00371 -0.00160 -0.00624
Ta2 -0.00389 -0.00141 0.00139
Ta3 -0.00144 0.00050 0.00483
Ta4 -0.00077 -0.02380 0.00965

K12 moved by 0.00475 0.00580 -0.01300
O1 -0.00105 0.00029 -0.00028
O2 0.00039 0.00132 -0.00398
O3 0.00097 -0.00062 0.00196
O4 0.00145 0.00385 0.00242
O5 0.00023 0.00041 0.00090
O6 0.00041 -0.00066 0.00392
O7 0.00112 0.00680 -0.00151
O8 -0.00169 0.00019 0.00024
O9 0.00184 0.00034 -0.00267
O10 0.00063 0.00509 0.00306
O11 -0.00291 -0.00097 0.00004
O12 0.00400 -0.00378 0.00569
O13 0.00235 -0.00039 -0.00273
O14 -0.00256 -0.00036 -0.00026
O15 -0.00015 0.00094 -0.00014
O16 0.00066 0.00747 -0.00100
O17 0.00160 0.00031 -0.00475
O18 -0.00124 0.00598 -0.00888
O19 -0.00012 0.00403 0.00285
O20 0.00079 0.00015 -0.00297
O21 0.00042 -0.00193 0.00154
O22 0.00133 0.00482 -0.00430
O23 0.00163 0.00027 -0.00191
O24 0.00512 -0.00388 0.00998
O25 -0.00185 0.00380 0.00025
O26 0.00192 -0.00007 0.00200
O27 0.00032 0.00044 0.00021
O28 -0.00040 0.00096 0.00295
O29 0.00573 0.00244 -0.00582
O30 0.00362 -0.00234 -0.00238
O31 0.00147 0.00418 0.00149
O32 0.00117 0.00066 -0.00396
O33 -0.00017 -0.00103 0.00117
O34 -0.00028 -0.00054 -0.00167
O35 -0.00324 -0.00270 0.00237
O36 -0.00136 0.00361 -0.00687
K1 -0.00055 -0.00046 -0.00118
K2 -0.00043 -0.00094 -0.00118
K3 0.00241 0.00064 -0.00111
K4 -0.00201 0.00083 -0.00254
K5 0.00252 0.00108 -0.00160
K6 0.00060 0.00021 -0.00097
K7 0.00033 0.00060 -0.00017
K8 -0.00282 0.00243 -0.00369
K9 -0.00045 -0.00010 0.00073
K10 0.00030 -0.00110 0.00052
K11 -0.00076 -0.00039 -0.00001
K12 -0.02392 -0.03266 0.06557
Nb1 0.00022 -0.00492 -0.00130
Nb2 0.00089 -0.00133 -0.00496
Nb3 -0.00295 -0.00562 0.00218
Nb4 -0.00591 -0.00170 0.00625
Ru1 -0.00066 -0.00439 0.00791
Ru2 0.00131 -0.00971 -0.02325
Ru3 0.00160 -0.00963 -0.02063
Ru4 0.00229 0.01523 -0.00778
Ta1 -0.00210 -0.00935 0.01095
Ta2 -0.00334 0.00072 -0.00388
Ta3 0.00069 -0.00021 -0.00387
Ta4 0.01060 0.02171 -0.00292

Nb1 moved by 0.01500 0.00000 0.00000
O1 -0.01450 -0.02674 -0.00827
O2 0.00356 0.00207 -0.00454
O3 -0.00236 -0.00125 0.00002
O4 0.00035 0.01404 0.00186
O5 0.00339 -0.00180 -0.00324
O6 0.00275 0.00143 0.00245
O7 -0.00193 0.01674 0.00221
O8 0.00866 -0.00345 0.00505
O9 0.00264 -0.00931 0.02238
O10 -0.00962 -0.01844 -0.00422
O11 0.00279 0.00101 -0.00267
O12 0.00555 -0.01523 0.03340
O13 -0.00099 -0.00795 -0.00874
O14 -0.03742 -0.00291 0.00745
O15 0.02042 0.00496 -0.00928
O16 0.00121 0.00962 0.00582
O17 -0.04076 -0.00508 0.01134
O18 -0.01198 0.01117 -0.02345
O19 0.02547 0.00184 0.00135
O20 -0.00293 -0.00012 -0.00007
O21 0.02664 -0.00234 0.00378
O22 -0.01007 0.01795 0.01248
O23 0.03244 0.00317 -0.00808
O24 -0.03889 0.01028 -0.02354
O25 -0.01494 0.02419 0.01602
O26 0.00020 -0.00295 -0.00030
O27 0.00014 0.00037 -0.00196
O28 0.02583 0.00115 0.00175
O29 -0.00139 -0.00140 -0.00032
O30 0.00327 -0.00343 0.00096
O31 0.00294 0.01073 0.00698
O32 0.00294 0.00229 0.00064
O33 -0.00442 0.00043 -0.00390
O34 -0.00347 -0.00639 -0.01010
O35 0.00578 0.00110 -0.00026
O36 0.00025 -0.00016 0.00345
K1 0.01575 -0.01878 0.00085
K2 -0.00740 0.00671 -0.00493
K3 0.00051 0.00118 -0.00044
K4 -0.00723 0.00827 -0.00545
K5 -0.00681 -0.00126 -0.00988
K6 0.00076 -0.00081 -0.00216
K7 0.01480 -0.01767 0.00140
K8 0.01406 0.01274 0.01287
K9 -0.00703 -0.00212 -0.01051
K10 0.01591 0.01151 0.01503
K11 0.00133 0.00044 -0.00052
K12 0.00162 -0.00065 0.00005
Nb1 -0.35476 -0.00324 0.00088
Nb2 -0.01028 -0.00929 -0.00127
Nb3 -0.02699 0.00267 -0.03405
Nb4 0.00171 0.01479 0.00378
Ru1 0.04511 -0.02564 0.05716
Ru2 0.13544 0.01887 -0.05201
Ru3 -0.01153 -0.00953 -0.00632
Ru4 -0.00202 -0.01623 -0.01051
Ta1 0.00195 -0.02040 -0.01022
Ta2 0.15125 0.02389 -0.05131
Ta3 0.00749 0.03021 0.01679
Ta4 0.04479 -0.03127 0.06432

Nb1 moved by -0.01500 0.00000 0.00000
O1 0.01266 0.02749 0.00593
O2 -0.01156 -0.00318 0.00519
O3 0.00360 -0.00031 0.00318
O4 0.00243 -0.00618 0.00359
O5 0.00340 0.00290 0.00045
O6 -0.00439 -0.00115 -0.00141
O7 0.00140 -0.01095 0.00114
O8 0.00364 0.00582 -0.01319
O9 -0.00058 0.00870 -0.01875
O10 0.01111 0.02421 0.00721
O11 -0.00814 -0.00324 0.00452
O12 0.00224 0.00795 -0.02119
O13 0.00445 0.00629 0.00779
O14 0.03694 0.00481 -0.01038
O15 -0.02174 -0.00297 0.00732
O16 -0.00140 0.00422 -0.00260
O17 0.03953 0.00522 -0.01100
O18 0.00993 -0.00675 0.01683
O19 -0.02521 -0.00210 -0.00078
O20 0.00553 -0.00011 -0.00404
O21 -0.02686 0.00074 -0.00360
O22 0.00818 -0.01420 -0.00944
O23 -0.04135 -0.00524 0.00869
O24 0.04734 -0.01697 0.03822
O25 0.01099 -0.01719 -0.01493
O26 0.00300 0.00287 0.00315
O27 0.00017 0.00075 0.00305
O28 -0.02634 0.00229 0.00300
O29 0.00758 -0.00011 -0.00374
O30 0.00243 -0.00262 0.00398
O31 -0.00026 0.00288 -0.00086
O32 -0.00477 -0.00249 -0.00044
O33 0.00229 0.00049 0.00172
O34 0.00276 0.01015 0.00988
O35 -0.00717 -0.00407 0.00224
O36 -0.00478 0.00090 -0.00949
K1 -0.01610 0.01902 -0.00227
K2 0.00559 -0.00827 0.00351
K3 -0.00156 -0.00067 -0.00047
K4 0.00695 -0.00864 0.00464
K5 0.00621 0.00269 0.00801
K6 -0.00063 0.00039 -0.00027
K7 -0.01475 0.01737 0.00051
K8 -0.01633 -0.00996 -0.01615
K9 0.00725 0.00222 0.01043
K10 -0.01587 -0.01306 -0.01286
K11 -0.00177 -0.00129 -0.00093
K12 -0.00065 0.00034 0.00178
Nb1 0.35451 -0.00383 0.00422
Nb2 0.01102 0.00395 -0.00187
Nb3 0.02756 -0.01081 0.01918
Nb4 -0.00802 -0.01318 -0.01100
Ru1 -0.04170 0.02354 -0.05769
Ru2 -0.13997 -0.02009 0.04198
Ru3 0.00619 0.00891 0.00121
Ru4 -0.00137 0.00938 0.00532
Ta1 -0.00035 0.00954 0.01496
Ta2 -0.15996 -0.02497 0.04963
Ta3 -0.00827 -0.03009 -0.01595
Ta4 -0.03504 0.02863 -0.05716

Nb1 moved by -0.00300 0.01470 -0.00002
O1 -0.00401 -0.00348 -0.00010
O2 -0.01094 -0.00602 0.01075
O3 0.00069 -0.00370 0.00359
O4 0.00440 -0.03154 -0.00643
O5 -0.02007 -0.01477 0.00664
O6 0.02274 -0.04024 0.03433
O7 0.00342 -0.04077 -0.00951
O8 0.00082 0.02634 -0.00459
O9 0.00068 0.00018 0.00314
O10 -0.00140 0.00329 0.00347
O11 -0.01019 -0.00503 0.00916
O12 0.00378 -0.00427 0.00980
O13 0.00224 0.00701 0.00280
O14 0.01173 0.00070 0.00043
O15 -0.00561 0.02581 -0.00127
O16 0.00082 0.00254 -0.00046
O17 0.01175 0.00186 -0.00122
O18 0.01068 -0.00735 0.01813
O19 -0.00487 0.02519 0.00256
O20 0.00298 0.00189 -0.00579
O21 -0.00335 0.02245 0.00274
O22 0.00078 0.00648 0.00122
O23 -0.00639 0.02579 -0.00170
O24 0.00415 0.00080 0.00452
O25 -0.00069 0.01044 0.00172
O26 -0.02081 -0.01824 0.00794
O27 -0.01170 -0.00012 -0.02614
O28 -0.00340 0.01117 -0.00287
O29 0.00596 0.00130 -0.00615
O30 -0.00751 -0.00177 -0.02043
O31 0.00193 0.00224 0.00128
O32 0.01952 -0.00576 -0.01271
O33 -0.00125 -0.00255 0.00046
O34 0.00097 0.01034 0.00629
O35 0.02328 -0.00896 -0.01382
O36 -0.00281 0.00239 -0.00855
K1 -0.02057 0.01032 -0.00166
K2 0.00777 0.01634 -0.01506
K3 0.00086 0.00186 -0.00066
K4 0.00775 0.01821 -0.01467
K5 -0.00137 -0.00617 0.01008
K6 -0.00049 0.00081 -0.00075
K7 -0.02133 0.01278 0.00017
K8 0.00877 -0.00310 0.00363
K9 -0.00016 -0.00760 0.00814
K10 0.00861 -0.00693 0.00532
K11 0.00007 0.00114 -0.00078
K12 -0.00071 0.00043 0.00235
Nb1 0.07053 -0.35437 0.00784
Nb2 -0.01205 0.16191 0.04952
Nb3 0.01344 0.00406 -0.01573
Nb4 0.01101 -0.02736 0.02342
Ru1 -0.03084 0.02515 -0.05253
Ru2 -0.01339 -0.01299 0.00067
Ru3 -0.00766 0.13644 0.04399
Ru4 -0.01585 -0.00514 0.00736
Ta1 -0.01541 -0.00828 0.01366
Ta2 -0.00392 -0.00959 -0.00244
Ta3 0.03073 0.01454 -0.01612
Ta4 -0.03412 0.04386 -0.06494

Nb1 moved by 0.00300 -0.01470 0.00002
O1 0.00202 0.00399 -0.00223
O2 0.00286 0.00490 -0.01008
O3 0.00057 0.00217 -0.00043
O4 -0.00161 0.03919 0.01181
O5 0.02698 0.01574 -0.00960
O6 -0.02449 0.04067 -0.03344
O7 -0.00398 0.04691 0.01300
O8 -0.00085 -0.02629 0.00195
O9 0.00159 -0.00082 0.00059
O10 0.00305 0.00241 -0.00065
O11 0.00475 0.00277 -0.00721
O12 0.00392 -0.00312 0.00266
O13 0.00122 -0.00855 -0.00369
O14 -0.01214 0.00121 -0.00338
O15 0.00439 -0.02393 -0.00038
O16 -0.00100 0.01137 0.00371
O17 -0.01328 -0.00174 0.00161
O18 -0.01268 0.01175 -0.02462
O19 0.00498 -0.01217 0.00408
O20 -0.00040 -0.00211 0.00174
O21 0.00335 -0.02374 -0.00225
O22 -0.00257 -0.00254 0.00182
O23 0.01060 -0.02482 -0.00387
O24 0.00414 -0.00740 0.00994
O25 -0.00343 -0.00333 -0.00045
O26 0.02417 0.01838 -0.00505
O27 0.01206 0.00137 0.02737
O28 0.00264 -0.02076 0.00178
O29 0.00018 -0.00284 0.00211
O30 0.01329 -0.00447 0.02548
O31 0.00074 0.01133 0.00486
O32 -0.02148 0.00544 0.01290
O33 -0.00091 0.00344 -0.00268
O34 -0.00168 -0.00655 -0.00641
O35 -0.02479 0.00616 0.01594
O36 -0.00169 -0.00167 0.00258
K1 0.01998 -0.01035 0.00026
K2 -0.00926 -0.01769 0.01331
K3 -0.00193 -0.00136 -0.00028
K4 -0.00832 -0.01882 0.01421
K5 0.00091 0.00778 -0.01191
K6 0.00061 -0.00121 -0.00171
K7 0.02159 -0.01280 0.00176
K8 -0.01090 0.00620 -0.00658
K9 0.00025 0.00756 -0.00817
K10 -0.00871 0.00501 -0.00351
K11 -0.00050 -0.00197 -0.00068
K12 0.00169 -0.00075 -0.00055
Nb1 -0.07189 0.34643 -0.00259
Nb2 0.01275 -0.16897 -0.05352
Nb3 -0.01287 -0.01213 0.00063
Nb4 -0.01734 0.02892 -0.03088
Ru1 0.03421 -0.02730 0.05185
Ru2 0.00806 0.01152 -0.01003
Ru3 0.00237 -0.13618 -0.04846
Ru4 0.01259 -0.00165 -0.01261
Ta1 0.01699 -0.00277 -0.00904
Ta2 -0.00304 0.00896 -0.00017
Ta3 -0.03168 -0.01427 0.01719
Ta4 0.04393 -0.04654 0.07195

Nb1 moved by -0.00475 -0.00580 0.01300
O1 0.00838 0.02555 0.00861
O2 0.01456 0.01008 -0.02574
O3 0.00271 -0.00020 0.00464
O4 -0.00240 0.02660 0.00679
O5 -0.00033 0.00293 0.00386
O6 0.00143 0.00021 0.01110
O7 -0.00525 0.02668 0.00221
O8 0.00179 -0.00840 0.01973
O9 0.00019 0.00918 -0.01994
O10 0.00705 0.02368 0.01059
O11 0.01550 0.00758 -0.01949
O12 0.00200 0.00915 -0.02412
O13 -0.00190 -0.02111 -0.01801
O14 -0.00460 0.00460 -0.00938
O15 -0.00800 -0.00971 0.02432
O16 0.00181 0.00404 -0.00656
O17 0.00096 0.00227 -0.00513
O18 -0.02502 0.02175 -0.04821
O19 -0.00760 -0.01297 0.02308
O20 0.00571 -0.00291 -0.00822
O21 -0.00551 -0.01253 0.02673
O22 0.00502 -0.01492 -0.00716
O23 -0.01792 -0.01431 0.03023
O24 0.03928 -0.01987 0.04510
O25 0.00757 -0.01657 -0.01208
O26 -0.00021 0.00397 0.00706
O27 -0.00189 0.00023 -0.00248
O28 -0.00860 0.00182 0.03149
O29 0.00723 -0.00297 -0.00740
O30 -0.00059 -0.00358 -0.00399
O31 0.00250 0.00365 -0.00392
O32 -0.00102 -0.00088 -0.00083
O33 0.00133 0.00079 0.00355
O34 -0.00521 -0.01779 -0.02199
O35 -0.00349 -0.00158 0.00287
O36 -0.00392 0.00040 -0.01246
K1 0.00058 0.00393 -0.01091
K2 -0.00575 -0.02303 0.00470
K3 -0.00057 -0.00130 0.00310
K4 -0.00554 -0.02448 0.00654
K5 -0.00526 0.01089 0.02001
K6 0.00030 -0.00105 0.00315
K7 0.00298 0.00179 -0.00923
K8 -0.00027 0.00514 -0.01111
K9 -0.00540 0.01088 0.02398
K10 0.00315 0.00465 -0.00727
K11 0.00005 -0.00246 0.00176
K12 0.00103 -0.00007 0.00493
Nb1 0.11028 0.13849 -0.32454
Nb2 0.00461 -0.02324 -0.02386
Nb3 -0.01620 -0.02136 0.04641
Nb4 -0.00345 0.03088 0.02292
Ru1 0.04704 -0.04006 0.09300
Ru2 -0.09054 -0.00751 0.01207
Ru3 0.00127 -0.00548 -0.01433
Ru4 -0.00288 0.00914 0.00767
Ta1 -0.00305 0.00907 0.01918
Ta2 -0.11424 -0.01366 0.02296
Ta3 -0.00151 -0.02902 -0.02346
Ta4 0.06182 -0.05698 0.12748

Nb1 moved by 0.00475 0.00580 -0.01300
O1 -0.01025 -0.02486 -0.01091
O2 -0.02260 -0.01114 0.02630
O3 -0.00146 -0.00134 -0.00142
O4 0.00522 -0.01876 -0.00132
O5 0.00711 -0.00185 -0.00666
O6 -0.00308 0.00008 -0.01007
O7 0.00467 -0.02084 0.00113
O8 0.00559 0.00990 -0.02578
O9 0.00195 -0.00981 0.02360
O10 -0.00553 -0.01796 -0.00770
O11 -0.02082 -0.00984 0.02140
O12 0.00578 -0.01646 0.03642
O13 0.00540 0.01944 0.01709
O14 0.00412 -0.00269 0.00643
O15 0.00420 0.01352 -0.03040
O16 -0.00200 0.00985 0.00980
O17 -0.00221 -0.00208 0.00537
O18 0.02296 -0.01730 0.04154
O19 0.00782 0.01274 -0.02248
O20 -0.00309 0.00269 0.00414
O21 0.00841 0.00886 -0.02196
O22 -0.00688 0.01876 0.01017
O23 0.01339 0.01355 -0.03247
O24 -0.03094 0.01326 -0.03062
O25 -0.01154 0.02358 0.01326
O26 0.00341 -0.00405 -0.00419
O27 0.00221 0.00088 0.00353
O28 0.00797 0.00153 -0.02670
O29 -0.00107 0.00144 0.00332
O30 0.00628 -0.00247 0.00897
O31 0.00019 0.00994 0.01002
O32 -0.00083 0.00069 0.00106
O33 -0.00348 0.00011 -0.00577
O34 0.00443 0.02153 0.02172
O35 0.00211 -0.00138 -0.00092
O36 -0.00060 0.00035 0.00643
K1 -0.00061 -0.00409 0.00954
K2 0.00414 0.02187 -0.00623
K3 -0.00048 0.00180 -0.00402
K4 0.00507 0.02368 -0.00723
K5 0.00487 -0.00963 -0.02225
K6 -0.00018 0.00064 -0.00559
K7 -0.00326 -0.00167 0.01109
K8 -0.00170 -0.00215 0.00814
K9 0.00543 -0.01059 -0.02366
K10 -0.00343 -0.00646 0.00907
K11 -0.00048 0.00161 -0.00320
K12 -0.00005 -0.00024 -0.00309
Nb1 -0.11077 -0.14563 0.32979
Nb2 -0.00389 0.01796 0.02079
Nb3 0.01671 0.01323 -0.06128
Nb4 -0.00284 -0.02928 -0.03016
Ru1 -0.04410 0.03806 -0.09373
Ru2 0.08593 0.00604 -0.02153
Ru3 -0.00662 0.00484 0.00917
Ru4 -0.00050 -0.01596 -0.01279
Ta1 0.00462 -0.02001 -0.01453
Ta2 0.10613 0.01277 -0.02506
Ta3 0.00074 0.02920 0.02435
Ta4 -0.05160 0.05414 -0.11988

Nb2 moved by 0.01500 0.00000 0.00000
O1 -0.01455 0.01913 0.01261
O2 -0.00827 -0.00070 0.00205
O3 0.00102 -0.01199 0.02648
O4 0.02759 -0.00017 0.00067
O5 -0.03196 -0.00355 0.00773
O6 0.02613 -0.00070 0.00308
O7 -0.00226 -0.00576 -0.00699
O8 0.00136 -0.00125 -0.00318
O9 -0.00124 -0.00095 0.00094
O10 -0.01108 -0.02676 -0.00739
O11 0.00409 0.00167 -0.00029
O12 0.00586 -0.00357 0.01172
O13 -0.00055 0.01193 -0.00126
O14 -0.00422 0.00077 0.00004
O15 0.00355 0.00173 0.00236
O16 0.00169 0.00837 0.00485
O17 -0.00394 -0.00251 -0.00015
O18 -0.00146 0.00174 -0.00656
O19 -0.00055 0.01336 0.00176
O20 0.01007 0.00329 -0.00875
O21 0.00026 -0.00061 -0.00181
O22 -0.01021 -0.02328 -0.00612
O23 0.00529 0.00321 -0.00180
O24 0.00028 -0.00289 0.00432
O25 -0.00057 0.00575 0.00437
O26 0.01727 -0.00325 0.00276
O27 0.01960 0.00507 -0.00911
O28 0.02598 0.00666 0.00411
O29 -0.03906 -0.00524 0.00880
O30 -0.00938 0.00710 -0.02037
O31 -0.00797 0.02424 0.01491
O32 0.00685 0.00176 -0.00359
O33 -0.04419 0.01414 -0.03184
O34 -0.00403 -0.00649 -0.01087
O35 0.02912 0.00081 -0.00281
O36 -0.00004 -0.00887 0.01776
K1 -0.00633 0.00943 -0.00611
K2 0.01361 -0.01911 -0.00023
K3 0.00077 -0.00002 -0.00098
K4 -0.00707 -0.00260 -0.01156
K5 -0.00744 0.00769 -0.00493
K6 -0.00739 -0.00212 -0.01005
K7 0.01484 0.01205 0.01477
K8 0.01448 -0.01627 -0.00025
K9 0.00094 -0.00105 -0.00112
K10 0.00136 -0.00041 0.00135
K11 0.01641 0.01162 0.01347
K12 0.00167 0.00123 0.00137
Nb1 -0.01134 -0.01858 -0.00297
Nb2 -0.36130 -0.00455 0.00075
Nb3 -0.00036 -0.01920 -0.01726
Nb4 0.04944 -0.03329 0.06759
Ru1 -0.00693 -0.00281 0.00040
Ru2 0.00379 0.02871 0.01002
Ru3 0.02914 -0.02431 0.05179
Ru4 0.13194 0.02180 -0.04805
Ta1 -0.02894 0.00212 -0.02158
Ta2 -0.00063 -0.01491 -0.01070
Ta3 0.15975 0.02845 -0.04684
Ta4 0.00909 0.01396 0.01270

Nb2 moved by -0.01500 0.00000 0.00000
O1 0.01273 -0.01861 -0.01508
O2 0.00027 -0.00042 -0.00134
O3 0.00033 0.01052 -0.02341
O4 -0.02479 0.00978 0.00551
O5 0.03878 0.00460 -0.01060
O6 -0.02713 0.00048 -0.00089
O7 0.00175 0.01171 0.01044
O8 0.00039 0.00171 -0.00026
O9 0.00351 0.00030 0.00286
O10 0.01282 0.03257 0.01015
O11 -0.00956 -0.00399 0.00223
O12 0.00179 -0.00379 0.00066
O13 0.00401 -0.01331 0.00047
O14 0.00376 0.00108 -0.00293
O15 -0.00413 -0.00037 -0.00288
O16 -0.00187 0.00551 -0.00162
O17 0.00256 0.00266 0.00045
O18 -0.00055 0.00265 0.00004
O19 0.00077 -0.01188 -0.00038
O20 -0.00746 -0.00349 0.00467
O21 -0.00094 -0.00044 0.00083
O22 0.00835 0.02752 0.00936
O23 -0.00294 -0.00276 -0.00295
O24 0.00803 -0.00375 0.01016
O25 -0.00351 0.00127 -0.00316
O26 -0.02470 0.00094 0.00506
O27 -0.01959 -0.00331 0.00885
O28 -0.02647 -0.00697 -0.00096
O29 0.04555 0.00376 -0.01291
O30 0.01509 -0.01314 0.02530
O31 0.01058 -0.01088 -0.00880
O32 -0.00865 -0.00197 0.00375
O33 0.04230 -0.01334 0.02983
O34 0.00335 0.01021 0.01075
O35 -0.01893 -0.00120 -0.00053
O36 -0.00468 0.00968 -0.02392
K1 0.00637 -0.00976 0.00475
K2 -0.01504 0.01692 -0.00111
K3 -0.00182 0.00052 0.00004
K4 0.00680 0.00238 0.01083
K5 0.00686 -0.00605 0.00317
K6 0.00745 0.00165 0.00748
K7 -0.01478 -0.01157 -0.01251
K8 -0.01675 0.01974 -0.00271
K9 -0.00081 0.00111 0.00097
K10 -0.00161 -0.00144 0.00044
K11 -0.01714 -0.01272 -0.01528
K12 -0.00071 -0.00158 0.00044
Nb1 0.00995 0.01106 0.00826
Nb2 0.36087 -0.00129 -0.00355
Nb3 0.00091 0.01121 0.00222
Nb4 -0.05594 0.03483 -0.07511
Ru1 0.01045 0.00080 -0.00075
Ru2 -0.00901 -0.03043 -0.01956
Ru3 -0.03455 0.02375 -0.05655
Ru4 -0.13478 -0.02848 0.04235
Ta1 0.03060 -0.01320 0.02639
Ta2 -0.00656 0.01439 0.00828
Ta3 -0.16218 -0.02862 0.04862
Ta4 0.00061 -0.01656 -0.00585

Nb2 moved by -0.00300 0.01470 -0.00002
O1 0.00112 0.00493 -0.00171
O2 -0.00290 0.00148 -0.00292
O3 0.00042 -0.00030 0.00303
O4 -0.00241 0.02099 0.00103
O5 0.01528 0.00207 -0.00218
O6 -0.00558 0.02449 0.00047
O7 0.00003 0.01096 0.00546
O8 -0.02661 -0.01729 0.00753
O9 0.00101 -0.00280 0.00295
O10 -0.00087 0.00250 0.00274
O11 0.01620 -0.00675 -0.01075
O12 0.00348 -0.00162 0.00059
O13 0.00574 -0.04287 -0.01121
O14 0.00176 0.00288 -0.00525
O15 0.02264 -0.03920 0.03222
O16 0.00063 0.00277 -0.00005
O17 -0.02382 -0.01417 0.00803
O18 -0.01051 0.00259 -0.02392
O19 0.00313 -0.03535 -0.00866
O20 -0.00603 -0.00537 0.00866
O21 -0.01182 -0.00185 -0.02592
O22 -0.00276 -0.00133 0.00197
O23 0.02310 -0.00886 -0.01645
O24 0.00537 -0.00699 0.01020
O25 -0.00127 -0.00065 -0.00105
O26 0.00192 0.02668 -0.00096
O27 -0.00082 0.02074 0.00709
O28 -0.00639 0.01620 0.00144
O29 0.01591 -0.00045 -0.00121
O30 0.01517 -0.01299 0.02523
O31 0.00283 0.01384 0.00418
O32 -0.00904 -0.00397 0.00881
O33 -0.00070 0.00434 -0.00360
O34 0.00114 0.01082 0.00626
O35 -0.01009 0.02289 0.00285
O36 -0.00257 -0.00014 0.00017
K1 0.00829 0.01678 -0.01420
K2 -0.02110 0.00968 -0.00113
K3 -0.00176 0.00085 0.00056
K4 -0.00109 -0.00742 0.01045
K5 0.00829 0.01939 -0.01510
K6 -0.00028 -0.00773 0.00758
K7 0.01023 -0.00431 0.00620
K8 -0.02159 0.01315 -0.00267
K9 -0.00047 0.00125 0.00054
K10 0.00013 0.00069 0.00048
K11 0.00793 -0.00595 0.00338
K12 0.00162 0.00125 0.00044
Nb1 -0.00500 0.16429 0.05179
Nb2 0.07101 -0.34921 -0.00049
Nb3 -0.01436 -0.00760 0.00221
Nb4 -0.04673 0.04514 -0.07419
Ru1 -0.00072 0.13521 0.04397
Ru2 0.02559 0.01149 -0.01987
Ru3 -0.03269 0.02744 -0.05709
Ru4 -0.00265 -0.01252 -0.00284
Ta1 0.01477 0.00193 -0.00681
Ta2 -0.01912 -0.00054 0.00855
Ta3 -0.01144 -0.01243 0.00545
Ta4 0.01844 -0.02905 0.02777

Nb2 moved by 0.00300 -0.01470 0.00002
O1 -0.00312 -0.00429 -0.00058
O2 -0.00513 -0.00261 0.00361
O3 0.00083 -0.00127 0.00021
O4 0.00503 -0.02538 -0.00107
O5 -0.00841 -0.00103 -0.00070
O6 0.00454 -0.02476 0.00170
O7 -0.00056 -0.00505 -0.00202
O8 0.02824 0.01751 -0.01104
O9 0.00125 0.00213 0.00084
O10 0.00240 0.00311 0.00008
O11 -0.02149 0.00460 0.01268
O12 0.00420 -0.00573 0.01180
O13 -0.00225 0.04105 0.01026
O14 -0.00220 -0.00098 0.00236
O15 -0.02309 0.04036 -0.03256
O16 -0.00081 0.01109 0.00331
O17 0.02220 0.01434 -0.00754
O18 0.00841 0.00198 0.01729
O19 -0.00293 0.03692 0.01007
O20 0.00865 0.00514 -0.01270
O21 0.01106 0.00066 0.02479
O22 0.00097 0.00534 0.00110
O23 -0.02063 0.00913 0.01153
O24 0.00297 0.00038 0.00428
O25 -0.00278 0.00770 0.00226
O26 0.00315 -0.02653 0.00291
O27 0.00045 -0.01944 -0.00738
O28 0.00584 -0.00411 0.00739
O29 -0.00984 -0.00110 -0.00274
O30 -0.00948 0.00691 -0.02029
O31 -0.00010 -0.00028 0.00192
O32 0.00721 0.00375 -0.00864
O33 -0.00142 -0.00345 0.00137
O34 -0.00186 -0.00708 -0.00642
O35 0.00671 -0.02626 0.00001
O36 -0.00196 0.00090 -0.00622
K1 -0.00859 -0.01737 0.01320
K2 0.01991 -0.01159 -0.00021
K3 0.00069 -0.00034 -0.00148
K4 0.00069 0.00704 -0.01117
K5 -0.00858 -0.01754 0.01300
K6 0.00047 0.00741 -0.01015
K7 -0.01034 0.00442 -0.00428
K8 0.01912 -0.00991 -0.00029
K9 0.00061 -0.00121 -0.00069
K10 -0.00039 -0.00254 0.00131
K11 -0.00853 0.00516 -0.00487
K12 -0.00063 -0.00156 0.00137
Nb1 0.00372 -0.16986 -0.04556
Nb2 -0.07023 0.34534 -0.00203
Nb3 0.01488 -0.00044 -0.01728
Nb4 0.04039 -0.04344 0.06664
Ru1 0.00409 -0.13789 -0.04486
Ru2 -0.03067 -0.01301 0.01036
Ru3 0.02739 -0.02789 0.05232
Ru4 -0.00081 0.00553 -0.00232
Ta1 -0.01320 -0.01292 0.01145
Ta2 0.01173 -0.00024 -0.01096
Ta3 0.01087 0.01277 -0.00457
Ta4 -0.00864 0.02641 -0.02078

Nb2 moved by -0.00475 -0.00580 0.01300
O1 0.00831 -0.01768 -0.01113
O2 0.00070 -0.00345 -0.00570
O3 0.00074 0.01032 -0.02297
O4 -0.00684 -0.00022 0.02909
O5 0.00002 0.00281 -0.00510
O6 -0.00969 -0.00912 0.02333
O7 -0.00429 -0.01589 -0.01590
O8 -0.00412 0.00243 0.00415
O9 0.00260 0.00046 0.00394
O10 0.00832 0.03035 0.01298
O11 -0.00551 -0.00247 0.00182
O12 0.00286 -0.00430 -0.00212
O13 -0.00313 0.02430 0.00200
O14 0.00262 -0.00216 -0.00645
O15 0.00177 0.00095 0.00969
O16 0.00168 0.00511 -0.00563
O17 -0.00135 0.00255 0.00351
O18 -0.00352 0.00137 -0.00773
O19 -0.00464 0.02306 0.00405
O20 0.01776 0.00989 -0.02532
O21 -0.00293 -0.00122 -0.00432
O22 0.00532 0.02537 0.01084
O23 0.00071 -0.00001 -0.00191
O24 0.00731 -0.00371 0.01245
O25 -0.00010 0.00267 -0.00623
O26 -0.01294 -0.01045 0.03048
O27 -0.00912 -0.00783 0.02059
O28 -0.00886 -0.00734 0.02635
O29 0.00113 0.00247 -0.00904
O30 -0.02170 0.01693 -0.04281
O31 0.00824 -0.01000 -0.00651
O32 0.01720 0.00917 -0.02163
O33 0.03280 -0.01545 0.03499
O34 -0.00517 -0.01704 -0.02006
O35 -0.00516 -0.01192 0.02456
O36 -0.00372 0.01084 -0.02675
K1 -0.00561 -0.02421 0.00551
K2 0.00148 0.00216 -0.01033
K3 0.00026 0.00021 0.00344
K4 -0.00528 0.01059 0.02224
K5 -0.00523 -0.02152 0.00499
K6 -0.00547 0.01053 0.02153
K7 0.00193 0.00442 -0.00806
K8 0.00052 0.00437 -0.01120
K9 0.00001 -0.00080 0.00425
K10 0.00056 -0.00287 0.00315
K11 0.00117 0.00389 -0.00933
K12 0.00015 -0.00178 0.00425
Nb1 0.00550 -0.01819 -0.01621
Nb2 0.11645 0.13556 -0.32213
Nb3 -0.00217 0.01054 0.00596
Nb4 0.05498 -0.05386 0.11200
Ru1 0.00538 -0.01258 -0.01602
Ru2 -0.00302 -0.02793 -0.02517
Ru3 0.04806 -0.04393 0.09902
Ru4 -0.09449 -0.01782 0.01809
Ta1 -0.01592 -0.02380 0.05336
Ta2 -0.00811 0.01301 0.00948
Ta3 -0.10385 -0.01533 0.01573
Ta4 0.00539 0.02855 0.02795

Nb2 moved by 0.00475 0.00580 -0.01300
O1 -0.01017 0.01821 0.00875
O2 -0.00873 0.00231 0.00639
O3 0.00058 -0.01182 0.02609
O4 0.00968 0.00979 -0.02280
O5 0.00690 -0.00174 0.00218
O6 0.01142 0.00681 -0.01637
O7 0.00373 0.02192 0.01936
O8 0.00588 -0.00199 -0.00762
O9 -0.00034 -0.00113 -0.00016
O10 -0.00662 -0.02462 -0.01018
O11 0.00006 0.00016 0.00009
O12 0.00480 -0.00306 0.01451
O13 0.00665 -0.02573 -0.00276
O14 -0.00306 0.00404 0.00358
O15 -0.00233 0.00041 -0.01021
O16 -0.00186 0.00875 0.00886
O17 -0.00002 -0.00240 -0.00320
O18 0.00151 0.00302 0.00119
O19 0.00481 -0.02165 -0.00274
O20 -0.01516 -0.01014 0.02134
O21 0.00222 0.00017 0.00338
O22 -0.00718 -0.02118 -0.00768
O23 0.00163 0.00046 -0.00282
O24 0.00101 -0.00289 0.00203
O25 -0.00398 0.00438 0.00746
O26 0.01018 0.00933 -0.02531
O27 0.00627 0.01135 -0.02471
O28 0.00838 0.00697 -0.02313
O29 0.00532 -0.00394 0.00490
O30 0.02743 -0.02301 0.04783
O31 -0.00561 0.02344 0.01259
O32 -0.01915 -0.00937 0.02180
O33 -0.03478 0.01628 -0.03706
O34 0.00454 0.02078 0.02000
O35 0.01051 0.01039 -0.02547
O36 -0.00096 -0.01004 0.02061
K1 0.00543 0.02342 -0.00674
K2 -0.00322 -0.00396 0.00892
K3 -0.00132 0.00030 -0.00438
K4 0.00480 -0.01061 -0.02255
K5 0.00484 0.02357 -0.00687
K6 0.00573 -0.01120 -0.02451
K7 -0.00218 -0.00416 0.00999
K8 -0.00250 -0.00128 0.00829
K9 0.00013 0.00086 -0.00440
K10 -0.00083 0.00101 -0.00137
K11 -0.00158 -0.00477 0.00784
K12 0.00082 0.00145 -0.00243
Nb1 -0.00687 0.01071 0.02150
Nb2 -0.11676 -0.14112 0.31867
Nb3 0.00274 -0.01851 -0.02094
Nb4 -0.06196 0.05565 -0.12005
Ru1 -0.00191 0.01055 0.01571
Ru2 -0.00220 0.02625 0.01566
Ru3 -0.05307 0.04330 -0.10366
Ru4 0.09154 0.01092 -0.02327
Ta1 0.01763 0.01276 -0.04863
Ta2 0.00090 -0.01361 -0.01198
Ta3 0.10198 0.01540 -0.01440
Ta4 0.00433 -0.03120 -0.02113

Nb3 moved by 0.01500 0.00000 0.00000
O1 -0.00426 -0.00856 -0.01149
O2 0.03974 0.00488 -0.01082
O3 0.00080 -0.00082 -0.00029
O4 -0.00835 0.02139 0.01497
O5 -0.00115 0.00022 0.00044
O6 0.00123 -0.00010 0.00581
O7 -0.01231 0.02431 0.01650
O8 0.00554 0.00203 -0.00511
O9 0.02236 0.00329 -0.00574
O10 -0.00189 -0.00244 -0.00618
O11 -0.00730 -0.00650 0.01360
O12 0.03143 -0.00559 0.01097
O13 -0.00891 -0.02429 -0.00707
O14 -0.03681 -0.00272 0.00696
O15 0.00199 -0.00862 0.02108
O16 0.02692 0.00955 0.00295
O17 -0.04265 -0.00546 0.01212
O18 -0.04366 0.01562 -0.03357
O19 0.00129 0.00413 0.00478
O20 0.00067 -0.00225 -0.00334
O21 0.00046 -0.01182 0.02536
O22 -0.00232 0.01018 0.00040
O23 0.00990 0.00304 -0.00795
O24 -0.00686 0.00571 -0.01281
O25 -0.00346 0.01758 0.00040
O26 -0.00241 0.00010 0.00303
O27 -0.00281 0.00019 -0.00142
O28 0.00119 0.00208 0.00519
O29 0.00069 -0.00382 -0.00298
O30 0.00006 -0.00372 0.00096
O31 0.02627 0.00572 0.00306
O32 0.00305 0.00243 0.00050
O33 -0.00110 0.00001 -0.00367
O34 -0.01392 -0.02503 -0.00670
O35 0.00545 0.00138 0.00015
O36 0.00155 0.00134 -0.00054
K1 0.00083 -0.00085 -0.00164
K2 -0.00735 -0.00301 -0.00972
K3 0.01408 0.01204 0.01239
K4 -0.00719 -0.00223 -0.01052
K5 -0.00666 0.00805 -0.00492
K6 0.01547 -0.01838 -0.00116
K7 0.00077 -0.00029 0.00041
K8 0.00027 0.00264 -0.00120
K9 -0.00708 0.00856 -0.00532
K10 0.00119 -0.00018 0.00099
K11 0.01623 0.01133 0.01452
K12 0.01579 -0.01814 0.00234
Nb1 -0.02797 0.00419 -0.02287
Nb2 -0.00023 -0.01782 -0.01138
Nb3 -0.35618 -0.00186 -0.01101
Nb4 0.00523 0.03273 0.01185
Ru1 0.14009 0.02198 -0.04702
Ru2 0.04193 -0.02747 0.05105
Ru3 -0.00097 -0.01402 -0.01246
Ru4 -0.00950 -0.00772 -0.00359
Ta1 -0.00909 -0.01635 -0.00163
Ta2 0.03533 -0.02804 0.06166
Ta3 0.00464 0.01319 0.00824
Ta4 0.15994 0.01817 -0.04851

Nb3 moved by -0.01500 0.00000 0.00000
O1 0.00228 0.00912 0.00924
O2 -0.03627 -0.00364 0.00603
O3 0.00042 -0.00072 0.00349
O4 0.01120 -0.01355 -0.00965
O5 0.00787 0.00082 -0.00319
O6 -0.00286 0.00036 -0.00474
O7 0.01166 -0.01840 -0.01292
O8 -0.00395 -0.00166 0.00174
O9 -0.01935 -0.00461 0.01090
O10 0.00347 0.00821 0.00903
O11 -0.00855 0.00208 -0.00715
O12 -0.02424 -0.00123 0.00021
O13 0.01246 0.02263 0.00599
O14 0.03631 0.00457 -0.00976
O15 -0.00236 0.00994 -0.02149
O16 -0.02722 0.00614 0.00122
O17 0.04115 0.00564 -0.01188
O18 0.04151 -0.01115 0.02686
O19 -0.00107 -0.00245 -0.00327
O20 0.00185 0.00195 -0.00072
O21 -0.00129 0.01068 -0.02617
O22 0.00051 -0.00643 0.00252
O23 -0.00750 -0.00262 0.00321
O24 0.01521 -0.01236 0.02739
O25 -0.00060 -0.01045 0.00093
O26 0.00566 -0.00015 -0.00022
O27 0.00315 0.00090 0.00250
O28 -0.00185 -0.00059 -0.00115
O29 0.00557 0.00236 -0.00112
O30 0.00562 -0.00230 0.00396
O31 -0.02363 0.00601 0.00229
O32 -0.00474 -0.00266 -0.00034
O33 -0.00101 0.00089 0.00148
O34 0.01308 0.02862 0.00659
O35 -0.00699 -0.00429 0.00188
O36 -0.00607 -0.00060 -0.00548
K1 -0.00089 0.00061 0.00025
K2 0.00572 0.00137 0.00849
K3 -0.01541 -0.01182 -0.01370
K4 0.00673 0.00190 0.00960
K5 0.00623 -0.00670 0.00324
K6 -0.01563 0.01847 -0.00132
K7 -0.00101 0.00049 0.00147
K8 -0.00226 0.00042 -0.00172
K9 0.00713 -0.00841 0.00515
K10 -0.00143 -0.00168 0.00076
K11 -0.01638 -0.01188 -0.01560
K12 -0.01453 0.01738 -0.00048
Nb1 0.02658 -0.01147 0.02805
Nb2 0.00103 0.01230 0.00819
Nb3 0.35525 -0.00646 -0.00355
Nb4 -0.01152 -0.03105 -0.01904
Ru1 -0.13744 -0.02441 0.04735
Ru2 -0.04714 0.02593 -0.06027
Ru3 -0.00447 0.01342 0.00736
Ru4 0.00609 0.00079 -0.00153
Ta1 0.01063 0.00563 0.00639
Ta2 -0.04257 0.02743 -0.06446
Ta3 -0.00539 -0.01296 -0.00734
Ta4 -0.14872 -0.02037 0.05451

Nb3 moved by -0.00300 0.01470 -0.00002
O1 0.00001 0.00891 0.00420
O2 -0.00847 0.02599 -0.00012
O3 -0.01010 -0.00256 -0.02327
O4 0.00291 0.01053 0.00353
O5 0.00616 0.00232 -0.00542
O6 -0.00148 0.00210 -0.00483
O7 0.00147 0.00725 0.00131
O8 -0.00415 -0.00355 0.00599
O9 0.00131 0.02048 0.01106
O10 0.00161 0.00764 0.00465
O11 -0.00716 0.02349 0.00026
O12 -0.00424 0.02332 0.00012
O13 -0.00086 -0.00382 0.00051
O14 0.01374 0.00226 -0.00116
O15 -0.00065 0.00050 0.00239
O16 -0.00360 0.03998 0.00770
O17 0.00774 0.00038 0.00113
O18 -0.00082 0.00610 -0.00567
O19 0.00074 -0.00380 -0.00116
O20 -0.02234 -0.01872 0.00487
O21 -0.00040 -0.00038 0.00147
O22 0.00200 -0.04023 -0.01043
O23 -0.00730 -0.00489 0.00816
O24 0.01514 -0.01238 0.02728
O25 0.00180 -0.03323 -0.00757
O26 0.00257 0.00178 -0.00184
O27 0.00043 -0.00245 0.00252
O28 0.00065 -0.00329 0.00028
O29 -0.01792 -0.01600 0.00463
O30 0.00269 -0.00591 0.00404
O31 -0.00296 0.01023 -0.00563
O32 0.02258 -0.00753 -0.01452
O33 -0.01027 0.00033 -0.02178
O34 -0.00230 0.00092 0.00129
O35 0.01852 -0.00759 -0.01140
O36 0.01963 -0.03875 0.02770
K1 -0.00064 0.00069 -0.00011
K2 -0.00174 -0.00777 0.00847
K3 0.00925 -0.00501 0.00474
K4 -0.00082 -0.00735 0.00960
K5 0.00772 0.01885 -0.01580
K6 -0.02136 0.01145 -0.00134
K7 -0.00105 0.00082 0.00192
K8 -0.00013 0.00303 -0.00170
K9 0.00887 0.01689 -0.01333
K10 0.00040 0.00055 0.00078
K11 0.00841 -0.00531 0.00335
K12 -0.01973 0.01107 -0.00049
Nb1 0.01144 0.00422 -0.00526
Nb2 -0.01435 -0.00639 0.00838
Nb3 0.07365 -0.35025 -0.00283
Nb4 0.02660 0.01540 -0.01931
Ru1 -0.00075 -0.00953 0.00077
Ru2 -0.03752 0.03774 -0.06024
Ru3 -0.01641 -0.00116 0.00742
Ru4 -0.00692 0.13811 0.04412
Ta1 -0.01179 0.14938 0.05221
Ta2 -0.03828 0.03266 -0.06441
Ta3 0.01251 -0.02436 0.02544
Ta4 -0.00405 -0.01313 0.00734

Nb3 moved by 0.00300 -0.01470 0.00002
O1 -0.00198 -0.00832 -0.00648
O2 -0.00134 -0.02737 0.00174
O3 0.01140 0.00114 0.02666
O4 -0.00019 -0.00284 0.00182
O5 0.00050 -0.00133 0.00268
O6 -0.00016 -0.00185 0.00590
O7 -0.00195 -0.00145 0.00212
O8 0.00577 0.00394 -0.00941
O9 0.00175 -0.02175 -0.00589
O10 -0.00002 -0.00184 -0.00175
O11 0.00347 -0.02536 0.00091
O12 0.01128 -0.03031 0.01105
O13 0.00428 0.00224 -0.00144
O14 -0.01429 -0.00040 -0.00162
O15 0.00008 0.00086 -0.00288
O16 0.00341 -0.03794 -0.00997
O17 -0.00887 -0.00017 -0.00098
O18 -0.00117 -0.00172 -0.00083
O19 -0.00054 0.00544 0.00266
O20 0.02506 0.01867 -0.00890
O21 -0.00033 -0.00065 -0.00248
O22 -0.00385 0.04435 0.01343
O23 0.00972 0.00533 -0.01288
O24 -0.00678 0.00574 -0.01270
O25 -0.00584 0.04031 0.00887
O26 0.00069 -0.00182 0.00467
O27 -0.00007 0.00356 -0.00144
O28 -0.00130 0.00480 0.00373
O29 0.02427 0.01443 -0.00887
O30 0.00295 -0.00013 0.00089
O31 0.00567 0.01380 0.01618
O32 -0.02440 0.00744 0.01483
O33 0.00822 0.00038 0.01966
O34 0.00165 0.00291 -0.00143
O35 -0.02017 0.00452 0.01339
O36 -0.02427 0.03964 -0.03393
K1 0.00057 -0.00092 -0.00129
K2 -0.00004 0.00596 -0.00971
K3 -0.01041 0.00559 -0.00570
K4 0.00049 0.00718 -0.01052
K5 -0.00843 -0.01769 0.01444
K6 0.02095 -0.01166 -0.00114
K7 0.00082 -0.00063 -0.00004
K8 -0.00187 0.00001 -0.00122
K9 -0.00851 -0.01651 0.01280
K10 -0.00064 -0.00242 0.00098
K11 -0.00869 0.00443 -0.00476
K12 0.02119 -0.01158 0.00235
Nb1 -0.01275 -0.01154 0.01057
Nb2 0.01515 0.00084 -0.01157
Nb3 -0.07313 0.34395 -0.01158
Nb4 -0.03306 -0.01390 0.01213
Ru1 0.00423 0.00745 -0.00109
Ru2 0.03228 -0.03932 0.05099
Ru3 0.01114 0.00076 -0.01253
Ru4 0.00367 -0.14412 -0.04856
Ta1 0.01328 -0.16190 -0.04835
Ta2 0.03096 -0.03336 0.06160
Ta3 -0.01333 0.02464 -0.02471
Ta4 0.01349 0.01050 -0.00038

Nb3 moved by -0.00475 -0.00580 0.01300
O1 -0.00617 -0.01897 -0.02278
O2 -0.01671 -0.01376 0.03085
O3 -0.00283 -0.00124 -0.00467
O4 0.00800 -0.01359 -0.00696
O5 0.00775 -0.00187 -0.00721
O6 -0.00204 -0.00003 -0.00800
O7 0.00837 -0.01820 -0.01033
O8 0.01919 0.00882 -0.02245
O9 -0.00367 -0.01282 0.03117
O10 -0.00255 -0.01538 -0.01550
O11 -0.00619 -0.01117 0.02411
O12 -0.00314 -0.01432 0.03153
O13 0.00836 0.02168 0.00922
O14 -0.00683 0.00360 -0.00829
O15 -0.00156 0.01052 -0.02297
O16 -0.00837 -0.00499 0.02683
O17 0.00325 0.00319 -0.00627
O18 0.03359 -0.01412 0.03396
O19 0.00184 -0.00226 -0.00683
O20 -0.00288 0.00228 0.00362
O21 -0.00152 0.01186 -0.02895
O22 -0.00437 0.02432 0.00527
O23 0.02009 0.01123 -0.02834
O24 -0.01997 0.01652 -0.03773
O25 -0.00760 0.02718 0.00048
O26 0.00564 -0.00297 -0.00440
O27 0.00214 0.00115 0.00447
O28 0.00134 -0.00058 -0.00496
O29 0.00083 0.00273 0.00325
O30 0.00475 -0.00226 0.00553
O31 -0.00581 0.00902 0.03245
O32 0.00017 -0.00051 -0.00073
O33 -0.00326 -0.00020 -0.00475
O34 0.00857 0.02737 0.00972
O35 -0.00234 -0.00184 0.00181
O36 0.00061 -0.00020 0.00846
K1 0.00048 -0.00018 0.00368
K2 -0.00613 0.00944 0.02145
K3 0.00303 0.00565 -0.00850
K4 -0.00594 0.01050 0.02236
K5 -0.00516 -0.02144 0.00474
K6 0.00329 0.00171 -0.01184
K7 0.00011 -0.00063 0.00502
K8 -0.00063 -0.00047 0.00119
K9 -0.00575 -0.02419 0.00641
K10 0.00006 -0.00249 0.00426
K11 0.00068 0.00340 -0.01041
K12 0.00107 0.00358 -0.00882
Nb1 -0.01771 -0.02172 0.05587
Nb2 -0.00199 0.01151 0.01175
Nb3 0.10808 0.13471 -0.34020
Nb4 -0.00316 -0.02973 -0.02741
Ru1 -0.08851 -0.01160 0.01734
Ru2 0.04202 -0.04539 0.08776
Ru3 -0.00685 0.01294 0.01094
Ru4 0.00066 -0.02130 -0.02176
Ta1 0.00440 -0.01162 -0.01152
Ta2 0.05433 -0.05199 0.12342
Ta3 -0.00044 0.02875 0.02646
Ta4 -0.10259 -0.00962 0.02721

Nb3 moved by 0.00475 0.00580 -0.01300
O1 0.00426 0.01954 0.02058
O2 0.01569 0.01375 -0.03274
O3 0.00406 -0.00030 0.00784
O4 -0.00517 0.02134 0.01231
O5 -0.00106 0.00289 0.00444
O6 0.00041 0.00029 0.00907
O7 -0.00899 0.02409 0.01383
O8 -0.01763 -0.00842 0.01903
O9 0.00917 0.00961 -0.02188
O10 0.00409 0.02120 0.01834
O11 -0.00481 0.00771 -0.01966
O12 0.00710 0.00957 -0.02507
O13 -0.00483 -0.02326 -0.01020
O14 0.00632 -0.00177 0.00551
O15 0.00112 -0.00918 0.02254
O16 0.00817 0.02064 -0.02266
O17 -0.00470 -0.00304 0.00659
O18 -0.03562 0.01851 -0.04048
O19 -0.00162 0.00391 0.00832
O20 0.00541 -0.00256 -0.00767
O21 0.00070 -0.01296 0.02806
O22 0.00252 -0.02058 -0.00239
O23 -0.01765 -0.01085 0.02369
O24 0.02834 -0.02320 0.05237
O25 0.00360 -0.02010 0.00086
O26 -0.00236 0.00294 0.00724
O27 -0.00179 -0.00003 -0.00337
O28 -0.00200 0.00210 0.00901
O29 0.00543 -0.00421 -0.00737
O30 0.00090 -0.00378 -0.00064
O31 0.00854 0.00283 -0.02719
O32 -0.00184 0.00028 0.00086
O33 0.00116 0.00110 0.00260
O34 -0.00938 -0.02372 -0.00988
O35 0.00077 -0.00107 0.00025
O36 -0.00513 0.00092 -0.01449
K1 -0.00056 -0.00005 -0.00509
K2 0.00429 -0.01090 -0.02230
K3 -0.00405 -0.00520 0.00753
K4 0.00567 -0.01101 -0.02366
K5 0.00454 0.02239 -0.00630
K6 -0.00311 -0.00206 0.00941
K7 -0.00035 0.00082 -0.00314
K8 -0.00137 0.00353 -0.00413
K9 0.00599 0.02475 -0.00670
K10 -0.00030 0.00064 -0.00249
K11 -0.00114 -0.00418 0.00900
K12 -0.00011 -0.00397 0.01064
Nb1 0.01637 0.01445 -0.05069
Nb2 0.00278 -0.01705 -0.01501
Nb3 -0.10851 -0.14295 0.32548
Nb4 -0.00313 0.03134 0.02020
Ru1 0.09124 0.00941 -0.01759
Ru2 -0.04679 0.04375 -0.09681
Ru3 0.00144 -0.01346 -0.01597
Ru4 -0.00404 0.01434 0.01661
Ta1 -0.00290 0.00094 0.01635
Ta2 -0.06202 0.05157 -0.12664
Ta3 -0.00032 -0.02855 -0.02560
Ta4 0.11321 0.00727 -0.02077

Nb4 moved by 0.01500 0.00000 0.00000
O1 0.00052 0.00303 0.00315
O2 -0.00409 -0.00255 -0.00121
O3 0.00158 -0.01221 0.02821
O4 -0.00059 0.01701 0.00178
O5 0.01074 0.00224 -0.00467
O6 -0.01294 0.01002 -0.02196
O7 -0.00081 0.01530 0.00268
O8 -0.00346 -0.00035 -0.00007
O9 -0.00213 -0.00040 -0.00098
O10 0.00246 0.00643 0.00540
O11 -0.00414 -0.00375 -0.00067
O12 0.00049 -0.00392 0.00425
O13 0.02821 -0.00686 -0.00357
O14 0.00337 0.00394 -0.00034
O15 -0.00070 0.00034 -0.00352
O16 -0.01388 -0.02147 -0.00617
O17 0.00606 0.00288 -0.00125
O18 0.00254 0.00379 -0.00148
O19 -0.00182 -0.00809 -0.00791
O20 0.02541 -0.00041 -0.00457
O21 0.00040 -0.00066 -0.00135
O22 -0.00980 0.02084 0.01350
O23 -0.00325 0.00008 -0.00037
O24 0.00673 -0.00378 0.01390
O25 -0.01584 0.02363 0.01594
O26 0.01030 0.00358 -0.00511
O27 0.01984 0.00462 -0.00845
O28 -0.00439 -0.00799 -0.00875
O29 0.02291 0.00001 -0.00100
O30 0.02897 -0.00323 0.00329
O31 -0.00891 -0.01675 -0.00392
O32 -0.03758 -0.00458 0.01004
O33 0.00115 -0.00876 0.01959
O34 0.02592 0.00932 0.00280
O35 -0.04322 -0.00658 0.01139
O36 -0.04647 0.01433 -0.03537
K1 0.00114 -0.00045 -0.00147
K2 0.00042 0.00053 -0.00028
K3 -0.00737 0.01009 -0.00613
K4 0.00140 0.00050 -0.00034
K5 0.01625 0.01281 0.01407
K6 0.01629 -0.01894 0.00033
K7 0.00074 -0.00098 -0.00017
K8 -0.00825 -0.00026 -0.01006
K9 0.01486 0.01166 0.01355
K10 -0.00703 -0.00340 -0.01044
K11 -0.00738 0.00610 -0.00448
K12 0.01502 -0.01790 0.00139
Nb1 0.00418 0.01183 0.01102
Nb2 0.05318 -0.03640 0.07027
Nb3 0.00866 0.02826 0.00991
Nb4 -0.36390 0.00124 -0.00034
Ru1 -0.00827 -0.00469 0.00115
Ru2 -0.00323 -0.01530 -0.01324
Ru3 0.02967 -0.02377 0.05095
Ru4 0.13038 0.01530 -0.04828
Ta1 0.16577 0.02000 -0.04867
Ta2 -0.00127 -0.01524 -0.01424
Ta3 -0.03008 0.00686 -0.02518
Ta4 -0.00478 -0.01686 -0.00255

Nb4 moved by -0.01500 0.00000 0.00000
O1 -0.00247 -0.00241 -0.00544
O2 -0.00398 0.00135 0.00192
O3 -0.00045 0.01060 -0.02486
O4 0.00334 -0.00950 0.00344
O5 -0.00397 -0.00123 0.00190
O6 0.01125 -0.00975 0.02299
O7 0.00029 -0.00930 0.00086
O8 0.00519 0.00075 -0.00340
O9 0.00440 -0.00029 0.00470
O10 -0.00086 -0.00081 -0.00259
O11 -0.00133 0.00151 0.00260
O12 0.00718 -0.00341 0.00817
O13 -0.02482 0.00337 0.00183
O14 -0.00378 -0.00207 -0.00254
O15 0.00015 0.00102 0.00303
O16 0.01356 0.03516 0.00945
O17 -0.00748 -0.00267 0.00156
O18 -0.00455 0.00059 -0.00501
O19 0.00203 0.00963 0.00939
O20 -0.01226 0.00238 -0.00448
O21 -0.00115 -0.00039 0.00031
O22 0.00805 -0.01658 -0.01041
O23 0.00565 0.00037 -0.00438
O24 0.00159 -0.00283 0.00061
O25 0.01164 -0.01652 -0.01456
O26 -0.00707 -0.00364 0.00795
O27 -0.01918 -0.00415 0.01097
O28 0.00372 0.00953 0.01273
O29 -0.02844 -0.00401 0.00236
O30 -0.02397 -0.00231 0.00049
O31 0.01167 0.03017 0.00987
O32 0.03573 0.00433 -0.00978
O33 -0.00307 0.00959 -0.02167
O34 -0.02679 -0.00375 -0.00208
O35 0.04145 0.00362 -0.00935
O36 0.04174 -0.01350 0.02917
K1 -0.00120 0.00024 0.00008
K2 -0.00214 -0.00222 -0.00108
K3 0.00622 -0.00949 0.00518
K4 -0.00176 -0.00078 -0.00050
K5 -0.01648 -0.01104 -0.01545
K6 -0.01587 0.01810 -0.00274
K7 -0.00098 0.00114 0.00205
K8 0.00634 0.00338 0.00726
K9 -0.01503 -0.01191 -0.01408
K10 0.00669 0.00149 0.01213
K11 0.00700 -0.00706 0.00307
K12 -0.01436 0.01807 0.00040
Nb1 -0.00554 -0.01910 -0.00566
Nb2 -0.05221 0.03085 -0.07323
Nb3 -0.00809 -0.03611 -0.02484
Nb4 0.35906 0.00061 -0.00750
Ru1 0.01164 0.00245 -0.00154
Ru2 -0.00200 0.01370 0.00383
Ru3 -0.03504 0.02338 -0.05623
Ru4 -0.13428 -0.02237 0.04362
Ta1 -0.16265 -0.03059 0.05247
Ta2 -0.00603 0.01439 0.01162
Ta3 0.02919 -0.00651 0.02596
Ta4 0.01452 0.01453 0.00946

Nb4 moved by -0.00300 0.01470 -0.00002
O1 -0.00027 -0.00398 -0.00306
O2 -0.02877 -0.01951 0.00798
O3 0.00031 -0.00001 0.00240
O4 0.00483 -0.03836 -0.00761
O5 -0.00445 -0.00301 0.00712
O6 0.01142 -0.00961 0.02313
O7 0.00268 -0.03366 -0.00821
O8 0.00422 0.00250 -0.00567
O9 0.00176 -0.00352 0.00466
O10 0.00109 -0.00137 -0.00014
O11 -0.02343 -0.01584 0.00769
O12 0.00425 -0.00699 0.00812
O13 -0.00142 0.03060 0.00379
O14 0.02185 -0.00846 -0.01665
O15 -0.01006 0.00112 -0.02149
O16 -0.00193 0.00653 0.00316
O17 0.01914 -0.00508 -0.01180
O18 0.02119 -0.03793 0.02846
O19 0.00039 0.00879 0.00427
O20 0.00157 0.02698 -0.00413
O21 -0.01220 -0.00129 -0.02775
O22 0.00046 0.00920 0.00292
O23 0.00372 0.00218 -0.00663
O24 0.00320 -0.00091 0.00068
O25 0.00019 0.00758 -0.00050
O26 -0.00564 -0.00559 0.01203
O27 0.00095 0.02051 0.01094
O28 0.00152 0.01051 0.00878
O29 -0.00625 0.02456 0.00019
O30 -0.00325 0.02320 0.00032
O31 -0.00093 0.00487 0.00465
O32 0.01131 0.00184 -0.00081
O33 -0.00137 0.00001 0.00212
O34 -0.00562 0.01557 -0.00221
O35 0.01269 -0.00066 0.00180
O36 -0.00143 0.00419 -0.00485
K1 -0.00119 0.00052 0.00037
K2 0.00018 0.00063 -0.00112
K3 0.00816 0.01749 -0.01447
K4 0.00007 0.00148 -0.00052
K5 0.00764 -0.00494 0.00292
K6 -0.02106 0.01171 -0.00270
K7 -0.00064 0.00114 0.00166
K8 -0.00133 -0.00600 0.00728
K9 0.01090 -0.00459 0.00561
K10 -0.00107 -0.00803 0.01216
K11 0.00812 0.01792 -0.01535
K12 -0.02032 0.01074 0.00042
Nb1 0.01198 -0.03206 0.02863
Nb2 -0.04357 0.04136 -0.07339
Nb3 0.02976 0.01054 -0.02468
Nb4 0.06945 -0.35507 -0.00739
Ru1 -0.00570 0.13233 0.04653
Ru2 -0.01670 -0.00430 0.00380
Ru3 -0.03271 0.02624 -0.05632
Ru4 -0.00313 -0.01394 -0.00382
Ta1 -0.01282 -0.01814 0.00851
Ta2 -0.01854 -0.00097 0.01158
Ta3 0.01340 0.00763 -0.00779
Ta4 -0.00259 0.16334 0.05440

Nb4 moved by 0.00300 -0.01470 0.00002
O1 -0.00172 0.00456 0.00078
O2 0.02089 0.01857 -0.00724
O3 0.00092 -0.00151 0.00078
O4 -0.00211 0.04629 0.01298
O5 0.01125 0.00405 -0.00990
O6 -0.01308 0.00992 -0.02210
O7 -0.00318 0.03962 0.01175
O8 -0.00245 -0.00211 0.00222
O9 0.00053 0.00286 -0.00094
O10 0.00050 0.00702 0.00294
O11 0.01811 0.01352 -0.00592
O12 0.00341 -0.00038 0.00431
O13 0.00498 -0.02015 0.00071
O14 -0.02240 0.01046 0.01393
O15 0.00959 0.00006 0.02111
O16 0.00181 0.00743 0.00010
O17 -0.02075 0.00514 0.01213
O18 -0.02330 0.04250 -0.03511
O19 -0.00016 -0.00722 -0.00279
O20 -0.00078 -0.02740 0.00093
O21 0.01152 0.00037 0.02690
O22 -0.00231 -0.00516 0.00015
O23 -0.00134 -0.00178 0.00189
O24 0.00510 -0.00571 0.01382
O25 -0.00423 -0.00059 0.00172
O26 0.00885 0.00556 -0.00925
O27 0.00008 -0.01958 -0.00843
O28 -0.00216 -0.00898 -0.00474
O29 0.01437 -0.02561 -0.00510
O30 0.00830 -0.02869 0.00346
O31 0.00358 0.00867 0.00145
O32 -0.01321 -0.00207 0.00107
O33 -0.00074 0.00086 -0.00432
O34 0.00487 -0.02269 -0.00296
O35 -0.01404 -0.00224 0.00010
O36 -0.00310 -0.00343 -0.00117
K1 0.00116 -0.00075 -0.00176
K2 -0.00192 -0.00235 -0.00025
K3 -0.00897 -0.01661 0.01314
K4 -0.00043 -0.00176 -0.00032
K5 -0.00800 0.00641 -0.00460
K6 0.02168 -0.01231 0.00029
K7 0.00038 -0.00097 0.00022
K8 -0.00072 0.00896 -0.01008
K9 -0.01088 0.00471 -0.00578
K10 0.00086 0.00626 -0.01047
K11 -0.00877 -0.01907 0.01424
K12 0.02075 -0.01086 0.00137
Nb1 -0.01346 0.02482 -0.02340
Nb2 0.04441 -0.04705 0.07044
Nb3 -0.02936 -0.01862 0.00972
Nb4 -0.07576 0.35519 -0.00040
Ru1 0.00923 -0.13388 -0.04640
Ru2 0.01150 0.00275 -0.01319
Ru3 0.02724 -0.02675 0.05104
Ru4 -0.00015 0.00714 -0.00137
Ta1 0.01413 0.00705 -0.00379
Ta2 0.01145 0.00037 -0.01419
Ta3 -0.01421 -0.00737 0.00874
Ta4 0.01222 -0.16750 -0.04844

Nb4 moved by -0.00475 -0.00580 0.01300
O1 0.00085 -0.00105 -0.00856
O2 -0.00776 0.00246 0.00634
O3 -0.00002 0.01034 -0.02447
O4 -0.00342 0.02810 0.00456
O5 0.02229 0.00934 -0.02373
O6 -0.02543 0.01994 -0.04519
O7 -0.00468 0.02404 0.00433
O8 0.00635 -0.00177 -0.00770
O9 0.00363 -0.00018 0.00585
O10 0.00233 -0.00138 -0.00641
O11 -0.00484 0.00158 0.00557
O12 0.00626 -0.00328 0.01033
O13 -0.00685 -0.00659 0.02540
O14 -0.00018 0.00085 -0.00166
O15 -0.00309 0.00011 -0.00507
O16 0.00850 0.03269 0.01256
O17 -0.00339 -0.00103 0.00103
O18 0.00105 0.00232 0.00720
O19 -0.00349 -0.02008 -0.01793
O20 -0.00597 -0.01005 0.02387
O21 -0.00317 -0.00090 -0.00525
O22 0.00569 -0.01559 -0.00815
O23 0.00452 -0.00271 -0.00791
O24 0.00247 -0.00319 -0.00225
O25 0.00712 -0.01561 -0.01073
O26 0.01771 0.01002 -0.02189
O27 -0.00599 -0.01046 0.02603
O28 -0.00524 -0.01905 -0.01840
O29 -0.00944 -0.01348 0.02511
O30 -0.01011 -0.00935 0.01807
O31 0.00828 0.02836 0.01180
O32 -0.00316 0.00192 -0.00443
O33 -0.00226 0.01080 -0.02458
O34 -0.00903 -0.00456 0.02538
O35 -0.00266 0.00164 -0.00590
O36 0.03228 -0.01570 0.03443
K1 0.00086 -0.00007 0.00344
K2 -0.00131 -0.00240 0.00270
K3 -0.00571 -0.02363 0.00587
K4 0.00048 -0.00220 0.00219
K5 0.00123 0.00507 -0.00973
K6 0.00155 0.00282 -0.01128
K7 -0.00026 -0.00083 0.00532
K8 -0.00656 0.01241 0.02161
K9 0.00216 0.00433 -0.00904
K10 -0.00479 0.00927 0.02282
K11 -0.00518 -0.02287 0.00507
K12 0.00243 0.00303 -0.00897
Nb1 -0.00123 0.02684 0.02930
Nb2 0.05901 -0.05653 0.11525
Nb3 -0.00131 -0.03362 -0.03146
Nb4 0.11468 0.13791 -0.32385
Ru1 0.00618 -0.01176 -0.01595
Ru2 -0.00489 0.01283 0.00718
Ru3 0.04663 -0.04161 0.10049
Ru4 -0.09422 -0.01216 0.01884
Ta1 -0.10418 -0.01710 0.01978
Ta2 -0.00733 0.01278 0.01359
Ta3 -0.01682 -0.01654 0.05299
Ta4 0.00942 -0.01445 -0.01379

Nb4 moved by 0.00475 0.00580 -0.01300
O1 -0.00280 0.00164 0.00625
O2 -0.00031 -0.00364 -0.00561
O3 0.00117 -0.01192 0.02777
O4 0.00611 -0.02055 0.00063
O5 -0.01537 -0.00833 0.02095
O6 0.02372 -0.01963 0.04612
O7 0.00420 -0.01797 -0.00072
O8 -0.00458 0.00218 0.00425
O9 -0.00134 -0.00049 -0.00210
O10 -0.00073 0.00703 0.00923
O11 -0.00064 -0.00383 -0.00364
O12 0.00140 -0.00408 0.00208
O13 0.01021 0.00315 -0.02726
O14 -0.00023 0.00101 -0.00124
O15 0.00253 0.00125 0.00460
O16 -0.00879 -0.01893 -0.00932
O17 0.00197 0.00123 -0.00071
O18 -0.00305 0.00207 -0.01369
O19 0.00375 0.02153 0.01940
O20 0.01451 0.01087 -0.03030
O21 0.00244 -0.00014 0.00419
O22 -0.00745 0.01979 0.01127
O23 -0.00214 0.00313 0.00314
O24 0.00584 -0.00341 0.01674
O25 -0.01128 0.02271 0.01204
O26 -0.01448 -0.01002 0.02462
O27 0.00951 0.00917 -0.01965
O28 0.00451 0.02057 0.02233
O29 0.00874 0.01059 -0.02621
O30 0.01245 0.00588 -0.01901
O31 -0.00554 -0.01489 -0.00577
O32 0.00121 -0.00219 0.00474
O33 0.00030 -0.00996 0.02248
O34 0.00816 0.01018 -0.02472
O35 0.00093 -0.00462 0.00797
O36 -0.03693 0.01650 -0.04058
K1 -0.00090 -0.00016 -0.00482
K2 -0.00042 0.00070 -0.00407
K3 0.00478 0.02471 -0.00696
K4 -0.00083 0.00192 -0.00302
K5 -0.00177 -0.00352 0.00803
K6 -0.00143 -0.00326 0.00882
K7 0.00001 0.00100 -0.00344
K8 0.00444 -0.00910 -0.02401
K9 -0.00203 -0.00436 0.00884
K10 0.00466 -0.01137 -0.02154
K11 0.00461 0.02150 -0.00637
K12 -0.00145 -0.00327 0.01081
Nb1 -0.00014 -0.03407 -0.02390
Nb2 -0.05756 0.05075 -0.11768
Nb3 0.00188 0.02572 0.01650
Nb4 -0.11976 -0.13639 0.31667
Ru1 -0.00276 0.00952 0.01552
Ru2 -0.00036 -0.01446 -0.01665
Ru3 -0.05240 0.04130 -0.10590
Ru4 0.09042 0.00527 -0.02401
Ta1 0.10677 0.00629 -0.01554
Ta2 0.00006 -0.01354 -0.01613
Ta3 0.01588 0.01686 -0.05213
Ta4 0.00030 0.01208 0.02071

Ru1 moved by 0.01500 0.00000 0.00000
O1 0.00056 0.00156 0.00197
O2 -0.03708 -0.00431 0.00834
O3 0.00237 -0.00056 0.00648
O4 0.04425 0.00160 0.00262
O5 -0.00035 0.00029 0.00009
O6 -0.00070 -0.00001 -0.00112
O7 -0.00271 -0.00641 -0.00740
O8 -0.04083 -0.00503 0.01129
O9 -0.03434 0.01140 -0.02505
O10 -0.00668 0.01629 0.01029
O11 0.06668 0.00376 -0.01230
O12 0.00486 -0.01399 0.02886
O13 0.04450 0.00114 0.00137
O14 0.00797 0.00337 -0.00698
O15 0.04872 -0.00311 0.00778
O16 -0.01203 0.02486 0.01417
O17 0.05008 0.00276 -0.00473
O18 0.04682 -0.00306 0.00811
O19 -0.00284 -0.00724 -0.00808
O20 0.00587 0.00235 -0.00221
O21 -0.00864 0.00776 -0.01929
O22 -0.00838 -0.01898 -0.00530
O23 0.00915 0.00276 -0.00778
O24 0.00750 -0.01117 0.02453
O25 -0.00066 0.00518 0.00387
O26 0.00741 0.00248 0.00065
O27 0.00370 0.00099 0.00309
O28 -0.00142 0.01168 0.00132
O29 0.00342 -0.00194 -0.00347
O30 0.00316 -0.00285 0.00112
O31 -0.00917 -0.02083 -0.00543
O32 -0.00440 0.00010 0.00151
O33 -0.00335 -0.00012 -0.00185
O34 -0.00076 0.01353 -0.00030
O35 -0.00291 -0.00307 0.00059
O36 -0.00571 0.00080 -0.00571
K1 -0.00687 -0.00168 -0.00810
K2 0.01197 0.00898 0.01121
K3 -0.00742 -0.00168 -0.00897
K4 0.00069 -0.00063 -0.00124
K5 0.01219 -0.01445 0.00026
K6 -0.00634 0.00710 -0.00530
K7 0.00101 0.00139 0.00105
K8 -0.00760 0.00764 -0.00513
K9 0.00123 0.00087 0.00031
K10 0.00066 -0.00176 -0.00015
K11 0.01121 -0.01505 -0.00029
K12 0.01260 0.00959 0.01236
Nb1 0.04306 -0.02804 0.06059
Nb2 -0.00827 -0.00670 -0.00231
Nb3 0.13938 0.02176 -0.04912
Nb4 -0.01318 -0.00915 -0.00653
Ru1 -0.47663 0.00280 -0.01331
Ru2 0.10253 0.01808 -0.03837
Ru3 -0.00050 0.01173 0.00315
Ru4 0.00481 0.02438 0.01092
Ta1 0.00308 -0.01957 -0.00605
Ta2 -0.03040 0.00743 -0.02416
Ta3 0.00088 -0.01203 -0.00869
Ta4 0.03784 -0.02298 0.05687

Ru1 moved by -0.01500 0.00000 0.00000
O1 -0.00253 -0.00102 -0.00425
O2 0.02955 0.00326 -0.00781
O3 -0.00110 -0.00099 -0.00321
O4 -0.04173 0.00399 0.00192
O5 0.00692 0.00072 -0.00278
O6 -0.00096 0.00027 0.00210
O7 0.00221 0.01223 0.01090
O8 0.04160 0.00531 -0.01446
O9 0.03629 -0.01191 0.02845
O10 0.00827 -0.01011 -0.00726
O11 -0.05885 -0.00302 0.00774
O12 0.00267 0.00664 -0.01648
O13 -0.04124 -0.00074 -0.00130
O14 -0.00864 -0.00159 0.00434
O15 -0.04894 0.00357 -0.00628
O16 0.01175 -0.01116 -0.01093
O17 -0.06591 -0.00569 0.01180
O18 -0.04929 0.00810 -0.01609
O19 0.00300 0.00899 0.00956
O20 -0.00344 -0.00254 -0.00173
O21 0.00792 -0.00884 0.01837
O22 0.00657 0.02234 0.00804
O23 -0.00664 -0.00228 0.00293
O24 0.00105 0.00436 -0.00961
O25 -0.00340 0.00197 -0.00257
O26 -0.00396 -0.00249 0.00205
O27 -0.00336 0.00012 -0.00199
O28 0.00070 -0.01032 0.00259
O29 0.00303 0.00048 -0.00072
O30 0.00253 -0.00318 0.00387
O31 0.01175 0.03444 0.01163
O32 0.00272 -0.00028 -0.00135
O33 0.00122 0.00101 -0.00040
O34 0.00009 -0.00971 0.00025
O35 0.00120 0.00001 0.00148
O36 0.00116 -0.00003 -0.00035
K1 0.00679 0.00150 0.00689
K2 -0.01338 -0.01050 -0.01232
K3 0.00637 0.00216 0.00790
K4 -0.00109 0.00038 0.00042
K5 -0.01238 0.01565 -0.00195
K6 0.00648 -0.00738 0.00279
K7 -0.00123 -0.00115 0.00082
K8 0.00558 -0.00475 0.00230
K9 -0.00112 -0.00085 -0.00047
K10 -0.00087 -0.00012 0.00186
K11 -0.01200 0.01457 -0.00115
K12 -0.01197 -0.01016 -0.01080
Nb1 -0.04375 0.02052 -0.05470
Nb2 0.00911 0.00175 -0.00060
Nb3 -0.13816 -0.02971 0.03401
Nb4 0.00675 0.01015 -0.00097
Ru1 0.48106 -0.00458 0.01218
Ru2 -0.10677 -0.01942 0.02873
Ru3 -0.00483 -0.01224 -0.00823
Ru4 -0.00817 -0.03094 -0.01589
Ta1 -0.00150 0.00851 0.01062
Ta2 0.02307 -0.00803 0.02133
Ta3 -0.00167 0.01205 0.00951
Ta4 -0.02852 0.02067 -0.05073

Ru1 moved by -0.00300 0.01470 -0.00002
O1 -0.00024 -0.00292 -0.00245
O2 0.00795 0.00127 0.00050
O3 0.00064 0.00088 -0.00293
O4 -0.00580 0.07323 0.01499
O5 0.00486 0.00203 -0.00412
O6 -0.01249 0.00110 -0.02407
O7 0.00080 0.01361 0.00873
O8 0.01212 0.00295 -0.00209
O9 0.00049 0.00312 -0.00116
O10 0.00189 0.00934 0.00260
O11 -0.01229 0.04348 0.00045
O12 0.00366 -0.00356 0.00785
O13 -0.00928 0.05348 0.00695
O14 -0.00715 -0.00327 0.00780
O15 -0.01544 0.04872 -0.00954
O16 0.00087 0.01255 0.00242
O17 -0.00685 0.04010 -0.00149
O18 -0.01507 0.04958 -0.01485
O19 0.00099 0.01122 0.00723
O20 0.02030 -0.00680 -0.01412
O21 0.00982 -0.00696 0.01902
O22 -0.00144 0.00177 0.00248
O23 -0.00569 -0.00388 0.00658
O24 0.00350 -0.00299 0.00830
O25 -0.00137 0.00024 -0.00077
O26 0.02125 -0.00707 -0.01127
O27 0.02072 -0.03712 0.02955
O28 0.00260 -0.03240 -0.00648
O29 -0.02015 -0.01632 0.00538
O30 -0.00864 -0.00180 -0.02176
O31 0.00021 0.00494 0.00356
O32 0.00072 0.00137 -0.00274
O33 -0.00043 -0.00212 0.00045
O34 0.00281 -0.03101 -0.00823
O35 -0.02389 -0.01721 0.00820
O36 -0.00171 -0.00217 -0.00142
K1 -0.00053 -0.00706 0.00788
K2 0.00701 -0.00564 0.00313
K3 -0.00087 -0.00661 0.00736
K4 -0.00075 0.00064 0.00021
K5 -0.01678 0.00882 -0.00155
K6 0.00760 0.01393 -0.01292
K7 0.00036 0.00112 0.00072
K8 0.00642 0.01599 -0.01317
K9 0.00054 0.00115 -0.00033
K10 -0.00071 -0.00012 0.00154
K11 -0.01811 0.00857 -0.00135
K12 0.00825 -0.00496 0.00478
Nb1 -0.03343 0.02244 -0.05231
Nb2 0.00036 0.13465 0.04588
Nb3 -0.00465 -0.01301 -0.00456
Nb4 -0.00470 0.13468 0.04240
Ru1 0.10097 -0.49355 0.00250
Ru2 -0.00779 -0.01126 -0.00201
Ru3 0.00927 -0.02580 0.01662
Ru4 0.02388 0.00837 -0.01597
Ta1 -0.01269 -0.00729 0.01068
Ta2 0.00868 0.00504 -0.00870
Ta3 -0.01426 -0.00288 0.00845
Ta4 -0.02637 0.02544 -0.05286

Ru1 moved by 0.00300 -0.01470 0.00002
O1 -0.00173 0.00351 0.00013
O2 -0.01598 -0.00241 0.00025
O3 0.00059 -0.00242 0.00615
O4 0.00894 -0.05245 -0.00337
O5 0.00192 -0.00100 0.00132
O6 0.01086 -0.00094 0.02509
O7 -0.00131 -0.00763 -0.00519
O8 -0.01058 -0.00255 -0.00132
O9 0.00180 -0.00378 0.00492
O10 -0.00023 -0.00370 0.00014
O11 0.00557 -0.04602 0.00206
O12 0.00402 -0.00379 0.00460
O13 0.01259 -0.06782 -0.01413
O14 0.00671 0.00514 -0.01063
O15 0.01600 -0.04770 0.01121
O16 -0.00107 0.00134 0.00087
O17 0.00698 -0.03954 0.00112
O18 0.01206 -0.04487 0.00626
O19 -0.00080 -0.00969 -0.00583
O20 -0.01771 0.00670 0.01014
O21 -0.01052 0.00590 -0.02001
O22 -0.00031 0.00225 0.00055
O23 0.00804 0.00431 -0.01137
O24 0.00482 -0.00361 0.00614
O25 -0.00271 0.00682 0.00203
O26 -0.01804 0.00693 0.01403
O27 -0.02038 0.03824 -0.02845
O28 -0.00328 0.03415 0.01055
O29 0.02631 0.01491 -0.00935
O30 0.01431 -0.00413 0.02671
O31 0.00246 0.00863 0.00255
O32 -0.00253 -0.00159 0.00295
O33 -0.00170 0.00303 -0.00273
O34 -0.00349 0.03452 0.00804
O35 0.02248 0.01418 -0.00631
O36 -0.00281 0.00291 -0.00455
K1 0.00044 0.00677 -0.00917
K2 -0.00863 0.00390 -0.00445
K3 -0.00016 0.00718 -0.00840
K4 0.00040 -0.00092 -0.00105
K5 0.01664 -0.00746 -0.00015
K6 -0.00731 -0.01406 0.01020
K7 -0.00062 -0.00095 0.00118
K8 -0.00857 -0.01324 0.01054
K9 -0.00040 -0.00110 0.00015
K10 0.00045 -0.00173 0.00024
K11 0.01728 -0.00924 -0.00012
K12 -0.00739 0.00467 -0.00301
Nb1 0.03223 -0.02987 0.05797
Nb2 0.00043 -0.13943 -0.04853
Nb3 0.00530 0.00499 -0.01058
Nb4 -0.00166 -0.13396 -0.05022
Ru1 -0.09781 0.49113 -0.00301
Ru2 0.00223 0.00958 -0.00723
Ru3 -0.01466 0.02532 -0.02164
Ru4 -0.02722 -0.01525 0.01080
Ta1 0.01434 -0.00370 -0.00616
Ta2 -0.01592 -0.00573 0.00618
Ta3 0.01341 0.00316 -0.00741
Ta4 0.03594 -0.02787 0.05931

Ru1 moved by -0.00475 -0.00580 0.01300
O1 0.00053 -0.00053 -0.00724
O2 -0.00903 0.00137 -0.00344
O3 0.00012 -0.00154 -0.00555
O4 -0.01125 -0.01007 0.04345
O5 0.00666 -0.00135 -0.00591
O6 -0.00296 0.00025 -0.00262
O7 -0.00418 -0.01669 -0.01650
O8 0.00286 0.00228 -0.00742
O9 0.03098 -0.01466 0.03475
O10 0.00585 -0.00932 -0.00518
O11 -0.03001 -0.02217 0.05103
O12 0.00302 0.00637 -0.01607
O13 -0.01091 -0.01535 0.03989
O14 0.01436 0.00953 -0.02216
O15 0.00154 -0.02763 0.06291
O16 0.00830 -0.00998 -0.00800
O17 -0.03558 -0.02123 0.04779
O18 -0.00710 -0.02189 0.05040
O19 -0.00337 -0.01956 -0.01714
O20 0.00028 -0.00049 -0.00176
O21 -0.02218 0.01583 -0.03816
O22 0.00371 0.02087 0.00951
O23 0.01632 0.00883 -0.02288
O24 0.00318 0.00408 -0.00923
O25 -0.00031 0.00241 -0.00565
O26 -0.00023 -0.00044 0.00219
O27 0.00252 -0.00008 0.01022
O28 -0.00496 0.02163 0.00492
O29 -0.00084 0.00091 0.00266
O30 0.00036 -0.00316 -0.00129
O31 0.00823 0.03222 0.01337
O32 0.00244 -0.00225 -0.00446
O33 0.00045 0.00107 0.00119
O34 -0.00552 0.02271 0.00191
O35 -0.00265 0.00050 0.00478
O36 0.00037 0.00002 0.00113
K1 -0.00428 0.00918 0.01768
K2 0.00050 0.00304 -0.00855
K3 -0.00444 0.00945 0.01760
K4 -0.00013 -0.00057 0.00337
K5 0.00112 0.00365 -0.01008
K6 -0.00446 -0.01937 0.00299
K7 0.00024 -0.00156 0.00338
K8 -0.00548 -0.01774 0.00284
K9 0.00039 -0.00148 0.00226
K10 0.00007 -0.00113 0.00462
K11 0.00235 0.00177 -0.00974
K12 0.00282 0.00427 -0.00668
Nb1 0.04516 -0.04034 0.09736
Nb2 0.00436 -0.01556 -0.01787
Nb3 -0.09319 -0.01814 0.00685
Nb4 0.00251 -0.00728 -0.01777
Ru1 0.14078 0.19140 -0.43781
Ru2 -0.07180 -0.00933 0.00475
Ru3 -0.00291 0.02378 0.01498
Ru4 -0.00272 -0.02849 -0.02097
Ta1 -0.00378 0.00738 0.01294
Ta2 -0.01777 -0.01633 0.04240
Ta3 -0.00375 0.01104 0.01151
Ta4 0.05342 -0.04012 0.10251

Ru1 moved by 0.00475 0.00580 -0.01300
O1 -0.00250 0.00110 0.00496
O2 0.00132 -0.00248 0.00410
O3 0.00114 0.00000 0.00881
O4 0.01389 0.01586 -0.03890
O5 0.00000 0.00238 0.00319
O6 0.00126 0.00002 0.00358
O7 0.00372 0.02249 0.02002
O8 -0.00181 -0.00198 0.00424
O9 -0.02887 0.01409 -0.03122
O10 -0.00425 0.01530 0.00813
O11 0.03283 0.02134 -0.05216
O12 0.00455 -0.01374 0.02851
O13 0.01426 0.01559 -0.03994
O14 -0.01489 -0.00774 0.01950
O15 0.00203 0.02624 -0.05721
O16 -0.00857 0.02378 0.01124
O17 0.02573 0.01985 -0.04406
O18 0.00080 0.02909 -0.06328
O19 0.00351 0.02135 0.01863
O20 0.00220 0.00029 -0.00225
O21 0.02150 -0.01694 0.03729
O22 -0.00551 -0.01728 -0.00666
O23 -0.01393 -0.00837 0.01804
O24 0.00535 -0.01082 0.02401
O25 -0.00375 0.00470 0.00693
O26 0.00360 0.00041 0.00058
O27 -0.00219 0.00120 -0.00912
O28 0.00424 -0.02030 -0.00103
O29 0.00721 -0.00239 -0.00678
O30 0.00538 -0.00288 0.00631
O31 -0.00564 -0.01864 -0.00722
O32 -0.00419 0.00205 0.00463
O33 -0.00257 -0.00017 -0.00343
O34 0.00488 -0.01889 -0.00195
O35 0.00102 -0.00352 -0.00277
O36 -0.00492 0.00073 -0.00718
K1 0.00408 -0.00923 -0.01861
K2 -0.00216 -0.00472 0.00722
K3 0.00350 -0.00912 -0.01896
K4 -0.00024 0.00031 -0.00419
K5 -0.00157 -0.00219 0.00837
K6 0.00472 0.01939 -0.00559
K7 -0.00047 0.00178 -0.00151
K8 0.00334 0.02034 -0.00559
K9 -0.00026 0.00152 -0.00242
K10 -0.00031 -0.00074 -0.00289
K11 -0.00286 -0.00255 0.00832
K12 -0.00192 -0.00466 0.00848
Nb1 -0.04585 0.03284 -0.09152
Nb2 -0.00353 0.01048 0.01493
Nb3 0.09434 0.01017 -0.02198
Nb4 -0.00891 0.00841 0.01032
Ru1 -0.13700 -0.19347 0.43737
Ru2 0.06683 0.00793 -0.01442
Ru3 -0.00244 -0.02430 -0.02006
Ru4 -0.00064 0.02185 0.01595
Ta1 0.00538 -0.01842 -0.00835
Ta2 0.01050 0.01573 -0.04519
Ta3 0.00293 -0.01096 -0.01067
Ta4 -0.04426 0.03788 -0.09651

Ru2 moved by 0.01500 0.00000 0.00000
O1 -0.00129 0.01242 -0.00119
O2 0.00373 0.00203 -0.00486
O3 0.00094 -0.00073 0.00053
O4 -0.00647 -0.01663 -0.00414
O5 0.00761 0.00218 -0.00175
O6 -0.00334 -0.00059 -0.00088
O7 0.00103 0.00538 0.00527
O8 0.05772 0.00188 -0.00920
O9 0.04982 -0.00414 0.00814
O10 0.04534 0.00332 0.00257
O11 -0.04511 -0.00705 0.01421
O12 -0.00484 0.00487 -0.01321
O13 -0.00544 0.01548 0.00973
O14 0.00863 0.00374 -0.00723
O15 -0.03588 0.01288 -0.02771
O16 -0.00366 0.00043 -0.00692
O17 0.06064 0.00695 -0.00883
O18 0.00257 -0.00555 0.01457
O19 -0.01030 0.02075 0.01372
O20 -0.00230 -0.00025 -0.00059
O21 0.00095 -0.01044 0.02230
O22 0.03932 0.00348 0.00302
O23 -0.03264 -0.00373 0.00592
O24 0.05113 -0.00752 0.01897
O25 -0.00505 -0.00505 -0.00864
O26 0.00217 -0.00168 -0.00036
O27 -0.00259 0.00017 -0.00125
O28 -0.01210 -0.02376 -0.00465
O29 0.00979 0.00245 -0.00316
O30 0.00473 -0.00317 0.00731
O31 0.00135 0.01663 0.00240
O32 -0.00503 -0.00033 0.00185
O33 0.00255 0.00044 0.00182
O34 0.00132 0.00318 0.00299
O35 -0.00117 -0.00318 -0.00049
O36 -0.00212 -0.00015 -0.00456
K1 0.01179 0.00979 0.01072
K2 0.01117 -0.01527 0.00023
K3 0.00025 -0.00064 -0.00160
K4 0.00116 0.00067 -0.00025
K5 0.01292 0.01043 0.01136
K6 0.00113 0.00121 -0.00104
K7 -0.00676 0.00714 -0.00327
K8 0.01154 -0.01408 -0.00102
K9 0.00105 -0.00047 -0.00068
K10 -0.00666 -0.00280 -0.00736
K11 -0.00694 0.00574 -0.00430
K12 -0.00627 -0.00195 -0.00701
Nb1 0.13665 0.01340 -0.04115
Nb2 0.00674 0.02711 0.01358
Nb3 0.04448 -0.03039 0.04793
Nb4 -0.00368 -0.01362 -0.01292
Ru1 0.10597 0.01505 -0.03467
Ru2 -0.47775 0.00563 -0.01718
Ru3 -0.00115 -0.01344 -0.01186
Ru4 -0.01072 -0.00874 -0.00381
Ta1 0.00481 0.00767 0.00916
Ta2 0.02988 -0.02391 0.05249
Ta3 -0.00934 -0.00941 -0.00323
Ta4 -0.02226 0.00621 -0.01980

Ru2 moved by -0.01500 0.00000 0.00000
O1 -0.00071 -0.01184 -0.00120
O2 -0.01181 -0.00318 0.00563
O3 0.00029 -0.00082 0.00261
O4 0.00924 0.02482 0.00975
O5 -0.00077 -0.00118 -0.00113
O6 0.00171 0.00085 0.00195
O7 -0.00155 0.00041 -0.00189
O8 -0.06909 -0.00421 0.01225
O9 -0.04790 0.00442 -0.00636
O10 -0.04355 0.00075 -0.00058
O11 0.04052 0.00490 -0.01250
O12 0.01251 -0.01219 0.02554
O13 0.00887 -0.01754 -0.01085
O14 -0.00896 -0.00178 0.00417
O15 0.03559 -0.01165 0.02753
O16 0.00353 0.01338 0.01019
O17 -0.04810 -0.00372 0.00271
O18 -0.00482 0.01011 -0.02147
O19 0.01063 -0.01899 -0.01226
O20 0.00498 0.00004 -0.00354
O21 -0.00153 0.00938 -0.02327
O22 -0.04103 0.00254 0.00087
O23 0.03459 0.00410 -0.01055
O24 -0.04239 0.00032 -0.00310
O25 0.00097 0.01211 0.00980
O26 0.00092 0.00160 0.00326
O27 0.00293 0.00095 0.00240
O28 0.01156 0.02523 0.00860
O29 -0.00382 -0.00394 -0.00075
O30 0.00091 -0.00286 -0.00246
O31 0.00135 -0.00315 0.00374
O32 0.00325 0.00011 -0.00168
O33 -0.00469 0.00048 -0.00405
O34 -0.00206 0.00062 -0.00314
O35 -0.00009 0.00041 0.00246
O36 -0.00236 0.00091 -0.00136
K1 -0.01153 -0.00978 -0.01183
K2 -0.01320 0.01386 -0.00165
K3 -0.00132 0.00117 0.00072
K4 -0.00151 -0.00092 -0.00057
K5 -0.01376 -0.00913 -0.01336
K6 -0.00102 -0.00166 -0.00139
K7 0.00653 -0.00708 0.00521
K8 -0.01317 0.01675 -0.00190
K9 -0.00090 0.00049 0.00052
K10 0.00643 0.00098 0.00928
K11 0.00651 -0.00641 0.00276
K12 0.00725 0.00158 0.00864
Nb1 -0.13877 -0.02083 0.04665
Nb2 -0.00605 -0.03295 -0.01694
Nb3 -0.04458 0.02256 -0.06351
Nb4 -0.00245 0.01543 0.00571
Ru1 -0.10333 -0.01736 0.03442
Ru2 0.47191 -0.00783 0.00821
Ru3 -0.00426 0.01301 0.00692
Ru4 0.00745 0.00122 -0.00177
Ta1 -0.00335 -0.01865 -0.00448
Ta2 -0.03670 0.02295 -0.05429
Ta3 0.00860 0.01007 0.00443
Ta4 0.03207 -0.00886 0.02693

Ru2 moved by -0.00300 0.01470 -0.00002
O1 0.00193 -0.03284 -0.00917
O2 -0.00972 -0.00540 0.00905
O3 -0.00916 -0.00221 -0.02099
O4 -0.00032 0.00252 0.00401
O5 0.02448 -0.00624 -0.01434
O6 -0.00104 -0.00248 0.00188
O7 0.00028 -0.00096 0.00011
O8 -0.00534 0.04531 -0.00391
O9 -0.01296 0.04702 -0.00561
O10 -0.00868 0.07532 0.01693
O11 0.00688 0.00081 0.00174
O12 0.01402 -0.01041 0.02563
O13 0.00344 0.00679 0.00090
O14 -0.00809 -0.00354 0.00780
O15 -0.00104 0.00430 -0.00335
O16 0.00099 0.01536 0.00719
O17 -0.00980 0.03946 -0.00017
O18 -0.00154 0.00214 -0.00144
O19 0.00093 0.00496 0.00087
O20 0.00210 0.00179 -0.00505
O21 -0.00045 -0.00014 0.00053
O22 -0.00678 0.05284 0.00555
O23 0.01380 0.00277 -0.00281
O24 -0.00907 0.04225 -0.00356
O25 -0.00109 0.01256 0.00616
O26 -0.01938 -0.01676 0.00766
O27 0.00033 -0.00221 0.00236
O28 -0.00215 0.00147 0.00402
O29 0.02093 -0.00441 -0.01249
O30 0.00234 -0.00122 -0.00236
O31 0.00409 -0.03689 -0.01038
O32 0.00121 0.00161 -0.00346
O33 0.01756 -0.03189 0.02537
O34 0.00022 -0.00178 -0.00156
O35 -0.01969 -0.01335 0.00801
O36 -0.01086 0.00250 -0.02134
K1 0.00849 -0.00511 0.00366
K2 -0.01795 0.00840 -0.00163
K3 -0.00118 0.00110 0.00002
K4 0.00028 0.00128 -0.00062
K5 0.00700 -0.00468 0.00259
K6 0.00128 0.00119 -0.00140
K7 0.00721 0.01315 -0.01025
K8 -0.01844 0.01023 -0.00188
K9 -0.00098 0.00066 0.00113
K10 -0.00076 -0.00772 0.00950
K11 0.00679 0.01498 -0.01340
K12 0.00014 -0.00718 0.00865
Nb1 -0.00926 -0.01550 0.00717
Nb2 0.02824 0.00947 -0.01668
Nb3 -0.03500 0.03479 -0.06422
Nb4 -0.01736 -0.00288 0.00563
Ru1 -0.00048 -0.01097 0.00048
Ru2 0.09918 -0.46843 0.00693
Ru3 -0.01545 -0.00120 0.00667
Ru4 -0.00635 0.10202 0.03239
Ta1 0.01362 -0.03053 0.02554
Ta2 -0.03323 0.02617 -0.05395
Ta3 -0.01117 0.13656 0.04351
Ta4 0.01701 0.00518 -0.00362

Ru2 moved by 0.00300 -0.01470 0.00002
O1 -0.00393 0.03381 0.00697
O2 0.00180 0.00424 -0.00834
O3 0.01041 0.00055 0.02419
O4 0.00297 0.00487 0.00129
O5 -0.01782 0.00713 0.01152
O6 -0.00058 0.00273 -0.00081
O7 -0.00078 0.00685 0.00334
O8 0.00867 -0.04481 -0.00039
O9 0.01422 -0.04753 0.00737
O10 0.01033 -0.05647 -0.00772
O11 -0.01229 -0.00309 0.00024
O12 -0.00639 0.00305 -0.01332
O13 -0.00006 -0.00808 -0.00164
O14 0.00760 0.00543 -0.01074
O15 0.00043 -0.00293 0.00281
O16 -0.00115 -0.00143 -0.00388
O17 0.00649 -0.03980 0.00129
O18 -0.00046 0.00220 -0.00495
O19 -0.00068 -0.00345 0.00050
O20 0.00045 -0.00199 0.00097
O21 -0.00026 -0.00089 -0.00160
O22 0.00474 -0.06338 -0.00905
O23 -0.01140 -0.00232 -0.00204
O24 0.01807 -0.04920 0.01944
O25 -0.00302 -0.00567 -0.00513
O26 0.02263 0.01661 -0.00489
O27 0.00000 0.00332 -0.00120
O28 0.00150 0.00022 0.00009
O29 -0.01418 0.00303 0.00820
O30 0.00331 -0.00478 0.00721
O31 -0.00135 0.04955 0.01626
O32 -0.00287 -0.00179 0.00357
O33 -0.01946 0.03250 -0.02720
O34 -0.00091 0.00543 0.00135
O35 0.01765 0.01028 -0.00571
O36 0.00611 -0.00153 0.01489
K1 -0.00844 0.00490 -0.00500
K2 0.01587 -0.00988 0.00022
K3 0.00015 -0.00060 -0.00096
K4 -0.00066 -0.00157 -0.00020
K5 -0.00765 0.00613 -0.00440
K6 -0.00110 -0.00155 -0.00103
K7 -0.00763 -0.01333 0.01240
K8 0.01689 -0.00745 -0.00105
K9 0.00110 -0.00060 -0.00122
K10 0.00048 0.00583 -0.00759
K11 -0.00711 -0.01545 0.01168
K12 0.00088 0.00686 -0.00700
Nb1 0.00755 0.00808 -0.00157
Nb2 -0.02712 -0.01485 0.01328
Nb3 0.03523 -0.04219 0.04869
Nb4 0.01078 0.00419 -0.01282
Ru1 0.00456 0.00886 -0.00127
Ru2 -0.10394 0.46805 -0.01567
Ru3 0.01001 0.00074 -0.01161
Ru4 0.00300 -0.10799 -0.03740
Ta1 -0.01195 0.01944 -0.02055
Ta2 0.02633 -0.02718 0.05215
Ta3 0.01034 -0.13543 -0.04243
Ta4 -0.00733 -0.00768 0.01051

Ru2 moved by -0.00475 -0.00580 0.01300
O1 -0.00586 0.02179 0.00112
O2 0.01145 0.00826 -0.02032
O3 -0.00135 -0.00115 -0.00164
O4 0.00616 0.02296 0.01130
O5 0.00291 0.00088 -0.00109
O6 0.00085 0.00099 0.00334
O7 0.00124 0.00110 -0.00462
O8 -0.03591 -0.02217 0.05235
O9 -0.00088 -0.02713 0.05848
O10 -0.01211 -0.01192 0.04331
O11 0.00123 0.00185 -0.00545
O12 -0.01867 0.01338 -0.03307
O13 0.00654 -0.01629 -0.00859
O14 0.01523 0.00995 -0.02265
O15 0.03016 -0.01432 0.03379
O16 -0.00360 -0.01129 -0.01643
O17 -0.02418 -0.02065 0.04235
O18 -0.00270 0.00987 -0.02107
O19 0.00735 -0.01808 -0.00952
O20 0.00479 -0.00273 -0.00706
O21 -0.00118 0.00917 -0.02288
O22 -0.01255 -0.00897 0.04050
O23 -0.00507 0.00159 -0.00579
O24 0.00151 -0.02775 0.06600
O25 -0.00626 -0.01396 -0.01771
O26 -0.00205 0.00246 0.00651
O27 0.00200 0.00116 0.00373
O28 0.00736 0.02313 0.01095
O29 -0.00018 -0.00196 -0.00103
O30 0.00183 -0.00331 -0.00483
O31 -0.00292 0.02885 0.00780
O32 0.00280 -0.00242 -0.00481
O33 0.00152 -0.00056 0.00837
O34 0.00111 0.00079 -0.00638
O35 -0.00314 0.00090 0.00527
O36 -0.00350 -0.00071 -0.00518
K1 0.00243 0.00430 -0.00849
K2 0.00042 0.00181 -0.00958
K3 -0.00013 -0.00004 0.00356
K4 -0.00001 -0.00176 0.00241
K5 0.00106 0.00496 -0.00927
K6 0.00014 -0.00209 0.00150
K7 -0.00455 -0.01956 0.00546
K8 0.00133 0.00385 -0.01071
K9 0.00046 -0.00040 0.00344
K10 -0.00450 0.00840 0.01863
K11 -0.00422 -0.01903 0.00345
K12 -0.00393 0.00918 0.01935
Nb1 -0.09283 -0.00940 0.01869
Nb2 -0.00027 -0.03031 -0.02233
Nb3 0.04436 -0.04783 0.08481
Nb4 -0.00470 0.01401 0.00835
Ru1 -0.06780 -0.00727 0.01058
Ru2 0.13393 0.18828 -0.44065
Ru3 -0.00583 0.01179 0.00890
Ru4 0.00186 -0.01443 -0.01820
Ta1 -0.00015 0.02117 0.02337
Ta2 0.04560 -0.04235 0.09733
Ta3 0.00283 -0.01003 -0.01415
Ta4 -0.00943 -0.01695 0.04849

Ru2 moved by 0.00475 0.00580 -0.01300
O1 0.00383 -0.02119 -0.00352
O2 -0.01943 -0.00941 0.02107
O3 0.00255 -0.00040 0.00481
O4 -0.00340 -0.01496 -0.00579
O5 0.00388 0.00012 -0.00173
O6 -0.00246 -0.00072 -0.00227
O7 -0.00176 0.00473 0.00802
O8 0.02941 0.02127 -0.05268
O9 -0.00092 0.02932 -0.06075
O10 0.01382 0.01618 -0.04127
O11 -0.00606 -0.00400 0.00714
O12 0.02631 -0.02068 0.04534
O13 -0.00311 0.01442 0.00754
O14 -0.01568 -0.00799 0.01958
O15 -0.03059 0.01559 -0.03409
O16 0.00350 0.02505 0.01968
O17 0.03095 0.02241 -0.04535
O18 0.00047 -0.00536 0.01428
O19 -0.00705 0.01977 0.01099
O20 -0.00216 0.00250 0.00294
O21 0.00057 -0.01020 0.02184
O22 0.01078 0.01474 -0.03660
O23 0.00719 -0.00117 0.00105
O24 0.01086 0.01849 -0.04546
O25 0.00214 0.02104 0.01885
O26 0.00519 -0.00252 -0.00366
O27 -0.00167 -0.00006 -0.00260
O28 -0.00792 -0.02162 -0.00695
O29 0.00624 0.00047 -0.00297
O30 0.00381 -0.00272 0.00969
O31 0.00566 -0.01536 -0.00163
O32 -0.00454 0.00221 0.00498
O33 -0.00365 0.00149 -0.01056
O34 -0.00183 0.00298 0.00620
O35 0.00180 -0.00373 -0.00325
O36 -0.00097 0.00149 -0.00078
K1 -0.00243 -0.00445 0.00713
K2 -0.00220 -0.00347 0.00820
K3 -0.00092 0.00057 -0.00444
K4 -0.00035 0.00150 -0.00323
K5 -0.00162 -0.00349 0.00750
K6 -0.00001 0.00165 -0.00393
K7 0.00419 0.01932 -0.00343
K8 -0.00327 -0.00087 0.00775
K9 -0.00032 0.00043 -0.00360
K10 0.00415 -0.01008 -0.01645
K11 0.00390 0.01863 -0.00507
K12 0.00504 -0.00968 -0.01801
Nb1 0.09084 0.00200 -0.01322
Nb2 0.00099 0.02456 0.01900
Nb3 -0.04452 0.04000 -0.10037
Nb4 -0.00148 -0.01228 -0.01554
Ru1 0.07108 0.00498 -0.01074
Ru2 -0.13907 -0.19027 0.43130
Ru3 0.00041 -0.01225 -0.01388
Ru4 -0.00520 0.00701 0.01264
Ta1 0.00164 -0.03212 -0.01867
Ta2 -0.05221 0.04127 -0.09890
Ta3 -0.00356 0.01057 0.01526
Ta4 0.01920 0.01430 -0.04139

Ru3 moved by 0.01500 0.00000 0.00000
O1 -0.01318 -0.02324 -0.00656
O2 0.00067 0.00135 0.00003
O3 -0.04023 0.01076 -0.02469
O4 -0.00108 -0.00553 -0.00671
O5 0.07885 0.00830 -0.01703
O6 0.04922 -0.00310 0.00712
O7 0.04412 0.00353 0.00199
O8 0.00519 0.00163 -0.00225
O9 0.00275 -0.00039 0.00640
O10 -0.00957 0.02218 0.01465
O11 -0.00664 -0.00137 0.00253
O12 0.00112 -0.00432 0.00488
O13 -0.00055 -0.00964 -0.00971
O14 -0.00093 -0.00085 -0.00264
O15 -0.00017 0.00080 -0.00207
O16 -0.01140 0.02563 0.01526
O17 -0.00418 -0.00004 0.00150
O18 -0.00054 0.00219 -0.00449
O19 0.04439 0.00108 0.00118
O20 -0.03305 -0.00409 0.00690
O21 0.00326 0.00005 0.00200
O22 0.00008 0.00445 0.00444
O23 0.00084 -0.00157 -0.00393
O24 0.00165 -0.00412 0.00601
O25 -0.01424 -0.02061 -0.00551
O26 -0.03163 -0.00417 0.00978
O27 -0.00801 0.00937 -0.01933
O28 -0.00045 0.01228 0.00155
O29 0.01309 0.00219 -0.00862
O30 0.05392 -0.00753 0.01229
O31 0.00237 0.00899 0.00613
O32 0.06438 0.00449 -0.01033
O33 0.00165 -0.01039 0.02316
O34 -0.00057 0.01319 -0.00062
O35 0.00971 0.00171 -0.00570
O36 0.00089 -0.01061 0.02230
K1 0.01182 0.00974 0.01143
K2 -0.00741 -0.00278 -0.00881
K3 0.01201 0.01042 0.01203
K4 0.01223 -0.01591 0.00044
K5 0.00051 0.00030 -0.00146
K6 0.00121 0.00063 -0.00120
K7 -0.00683 0.00705 -0.00320
K8 0.00015 0.00226 -0.00135
K9 -0.00672 0.00714 -0.00441
K10 0.01228 -0.01667 0.00143
K11 0.00050 -0.00086 -0.00117
K12 -0.00616 -0.00199 -0.00723
Nb1 -0.00956 -0.01065 0.00090
Nb2 0.03217 -0.02680 0.05755
Nb3 0.00206 -0.01769 -0.01779
Nb4 0.02926 -0.02323 0.05479
Ru1 0.00389 0.01159 0.00597
Ru2 -0.00110 -0.01349 -0.01340
Ru3 -0.51720 -0.00055 0.00184
Ru4 -0.02908 0.00250 -0.02223
Ta1 0.13281 0.01698 -0.04772
Ta2 0.00359 0.02860 0.01275
Ta3 0.13183 0.01963 -0.05010
Ta4 -0.00397 -0.00882 0.00108

Ru3 moved by -0.01500 0.00000 0.00000
O1 0.01113 0.02384 0.00434
O2 -0.00870 -0.00248 0.00065
O3 0.04146 -0.01230 0.02790
O4 0.00385 0.01305 0.01204
O5 -0.05896 -0.00442 0.00761
O6 -0.05148 0.00436 -0.00833
O7 -0.04466 0.00087 0.00080
O8 -0.00345 -0.00123 -0.00118
O9 -0.00047 -0.00029 -0.00262
O10 0.01110 -0.01665 -0.01181
O11 0.00109 -0.00093 -0.00058
O12 0.00656 -0.00306 0.00753
O13 0.00400 0.00825 0.00881
O14 0.00042 0.00271 -0.00021
O15 -0.00041 0.00058 0.00156
O16 0.01128 -0.01164 -0.01203
O17 0.00287 0.00023 -0.00123
O18 -0.00143 0.00217 -0.00200
O19 -0.04420 0.00197 0.00093
O20 0.03537 0.00385 -0.01091
O21 -0.00398 -0.00109 -0.00301
O22 -0.00188 -0.00038 -0.00136
O23 0.00161 0.00201 -0.00086
O24 0.00665 -0.00245 0.00847
O25 0.01025 0.02763 0.00665
O26 0.03514 0.00415 -0.00701
O27 0.00835 -0.00826 0.02045
O28 -0.00019 -0.01070 0.00255
O29 -0.00678 -0.00367 0.00447
O30 -0.04764 0.00048 -0.00511
O31 0.00031 0.00455 -0.00003
O32 -0.07947 -0.00764 0.01723
O33 -0.00388 0.01128 -0.02538
O34 -0.00015 -0.00951 0.00040
O35 -0.01130 -0.00469 0.00779
O36 -0.00529 0.01136 -0.02830
K1 -0.01209 -0.01015 -0.01304
K2 0.00564 0.00105 0.00735
K3 -0.01283 -0.00972 -0.01272
K4 -0.01284 0.01596 -0.00128
K5 -0.00101 0.00118 -0.00027
K6 -0.00106 -0.00101 -0.00124
K7 0.00655 -0.00680 0.00505
K8 -0.00215 0.00076 -0.00158
K9 0.00689 -0.00716 0.00429
K10 -0.01228 0.01450 0.00037
K11 -0.00095 0.00005 -0.00028
K12 0.00717 0.00169 0.00912
Nb1 0.00817 0.00320 0.00444
Nb2 -0.03151 0.02140 -0.06099
Nb3 -0.00144 0.00973 0.00273
Nb4 -0.03545 0.02463 -0.06184
Ru1 -0.00045 -0.01373 -0.00636
Ru2 -0.00421 0.01188 0.00398
Ru3 0.51199 0.00020 -0.00692
Ru4 0.02571 -0.00937 0.01705
Ta1 -0.13172 -0.02817 0.05272
Ta2 -0.01083 -0.02928 -0.01524
Ta3 -0.13210 -0.01916 0.05068
Ta4 0.01371 0.00640 0.00580

Ru3 moved by -0.00300 0.01470 -0.00002
O1 -0.00265 -0.00085 0.00026
O2 0.01648 -0.00807 -0.01323
O3 0.00043 0.00279 -0.00078
O4 0.00243 0.01490 0.00955
O5 -0.00744 0.04261 -0.00099
O6 -0.01460 0.04802 -0.00766
O7 -0.00835 0.07895 0.01786
O8 0.02241 -0.00554 -0.01502
O9 0.00072 0.00128 -0.00272
O10 0.00133 0.00759 0.00209
O11 -0.00063 0.00035 -0.00221
O12 0.00379 -0.00647 0.00756
O13 0.00257 0.00925 0.00579
O14 -0.02132 -0.01592 0.00476
O15 -0.01167 0.00178 -0.02473
O16 0.00092 0.01169 0.00176
O17 0.00155 0.00154 -0.00281
O18 -0.01243 0.00292 -0.02859
O19 -0.00763 0.05715 0.00699
O20 0.01252 0.00199 -0.00168
O21 0.01988 -0.03847 0.02738
O22 -0.00027 -0.00172 0.00001
O23 -0.02012 -0.01610 0.00358
O24 0.00384 -0.00592 0.00857
O25 -0.00365 0.00286 0.00197
O26 0.01224 0.00172 0.00232
O27 0.01035 -0.00573 0.02031
O28 0.00225 -0.03348 -0.00664
O29 -0.00512 -0.00474 0.00708
O30 -0.01118 0.04553 -0.00621
O31 0.00190 0.00297 0.00149
O32 -0.00693 0.04382 -0.00147
O33 -0.00092 0.00053 0.00071
O34 0.00260 -0.03216 -0.00875
O35 -0.00925 -0.00589 0.01037
O36 -0.00234 0.00085 -0.00196
K1 0.00782 -0.00536 0.00327
K2 -0.00132 -0.00759 0.00704
K3 0.00792 -0.00492 0.00396
K4 -0.01844 0.00929 -0.00131
K5 -0.00087 0.00138 -0.00032
K6 0.00064 0.00104 -0.00124
K7 0.00712 0.01408 -0.01144
K8 -0.00043 0.00286 -0.00154
K9 0.00730 0.01378 -0.01212
K10 -0.01738 0.00775 0.00041
K11 -0.00081 0.00021 -0.00015
K12 0.00000 -0.00702 0.00920
Nb1 -0.00800 0.13195 0.05372
Nb2 -0.02965 0.02498 -0.06146
Nb3 -0.01353 -0.00501 0.00288
Nb4 -0.03270 0.02728 -0.06093
Ru1 0.01302 -0.02676 0.01970
Ru2 -0.01586 -0.00182 0.00426
Ru3 0.09981 -0.49956 -0.00426
Ru4 0.01021 0.00139 -0.00858
Ta1 -0.00570 -0.01579 0.00512
Ta2 0.02375 0.01256 -0.01563
Ta3 -0.00460 -0.00884 0.00159
Ta4 -0.00002 0.13408 0.05287

Ru3 moved by 0.00300 -0.01470 0.00002
O1 0.00067 0.00139 -0.00259
O2 -0.02459 0.00686 0.01390
O3 0.00081 -0.00434 0.00398
O4 0.00035 -0.00714 -0.00414
O5 0.01275 -0.04187 -0.00115
O6 0.01186 -0.04739 0.00646
O7 0.00804 -0.05958 -0.00778
O8 -0.02054 0.00604 0.01158
O9 0.00156 -0.00195 0.00649
O10 0.00026 -0.00196 0.00074
O11 -0.00481 -0.00261 0.00413
O12 0.00392 -0.00088 0.00485
O13 0.00087 -0.01088 -0.00677
O14 0.02088 0.01773 -0.00772
O15 0.01106 -0.00029 0.02418
O16 -0.00110 0.00220 0.00146
O17 -0.00297 -0.00139 0.00313
O18 0.01046 0.00135 0.02211
O19 0.00768 -0.06896 -0.01211
O20 -0.00986 -0.00219 -0.00247
O21 -0.02057 0.03740 -0.02833
O22 -0.00155 0.00566 0.00303
O23 0.02245 0.01660 -0.00823
O24 0.00443 -0.00068 0.00591
O25 -0.00041 0.00424 -0.00071
O26 -0.00906 -0.00179 0.00058
O27 -0.01002 0.00684 -0.01920
O28 -0.00287 0.03467 0.01059
O29 0.01120 0.00321 -0.01115
O30 0.01795 -0.05196 0.01338
O31 0.00079 0.01068 0.00464
O32 0.00661 -0.04373 0.00098
O33 -0.00123 0.00037 -0.00294
O34 -0.00334 0.03618 0.00866
O35 0.00789 0.00297 -0.00837
O36 -0.00215 -0.00012 -0.00405
K1 -0.00797 0.00515 -0.00469
K2 -0.00039 0.00592 -0.00850
K3 -0.00889 0.00541 -0.00486
K4 0.01771 -0.00938 0.00047
K5 0.00033 0.00013 -0.00140
K6 -0.00052 -0.00146 -0.00121
K7 -0.00723 -0.01365 0.01309
K8 -0.00154 0.00020 -0.00139
K9 -0.00732 -0.01400 0.01222
K10 0.01751 -0.00979 0.00139
K11 0.00039 -0.00104 -0.00131
K12 0.00095 0.00666 -0.00731
Nb1 0.00653 -0.13976 -0.04870
Nb2 0.03027 -0.03038 0.05802
Nb3 0.01403 -0.00310 -0.01794
Nb4 0.02655 -0.02584 0.05390
Ru1 -0.00958 0.02462 -0.02007
Ru2 0.01066 0.00034 -0.01369
Ru3 -0.10527 0.49900 -0.00078
Ru4 -0.01357 -0.00827 0.00341
Ta1 0.00710 0.00474 -0.00043
Ta2 -0.03097 -0.01325 0.01312
Ta3 0.00396 0.00917 -0.00070
Ta4 0.00981 -0.13610 -0.04568

Ru3 moved by -0.00475 -0.00580 0.01300
O1 0.00687 0.02172 0.00662
O2 -0.00480 -0.00035 0.00040
O3 0.03427 -0.01469 0.03355
O4 -0.00248 -0.01560 -0.01503
O5 -0.02902 -0.02186 0.04793
O6 -0.00839 -0.02348 0.05288
O7 -0.01411 -0.01280 0.04188
O8 0.00059 0.00071 -0.00159
O9 0.00047 -0.00079 -0.00509
O10 0.00792 -0.01585 -0.00926
O11 0.00109 -0.00289 -0.00385
O12 0.00559 -0.00286 0.00892
O13 -0.00188 -0.02063 -0.01869
O14 -0.00290 0.00338 0.00318
O15 -0.00236 0.00057 -0.00339
O16 0.00777 -0.01103 -0.00941
O17 0.00284 -0.00163 -0.00425
O18 -0.00340 0.00247 -0.00695
O19 -0.01341 -0.01219 0.04254
O20 -0.00067 0.00205 -0.00789
O21 0.00195 -0.00133 0.00904
O22 0.00025 -0.00031 -0.00409
O23 -0.00172 0.00264 0.00234
O24 0.00569 -0.00230 0.00982
O25 0.00601 0.02556 0.00908
O26 -0.00069 0.00209 -0.00420
O27 -0.02179 0.01688 -0.03700
O28 -0.00460 0.02136 0.00418
O29 0.02051 0.00757 -0.02246
O30 -0.00010 -0.02975 0.06177
O31 0.00255 0.00468 -0.00295
O32 -0.04392 -0.02364 0.05368
O33 -0.00378 0.01085 -0.02460
O34 -0.00501 0.02152 0.00151
O35 0.01603 0.00713 -0.01876
O36 -0.00538 0.01100 -0.02769
K1 0.00197 0.00390 -0.00899
K2 -0.00484 0.00810 0.01710
K3 0.00145 0.00447 -0.00874
K4 0.00150 0.00298 -0.00988
K5 -0.00011 0.00056 0.00271
K6 0.00042 -0.00188 0.00138
K7 -0.00407 -0.01882 0.00559
K8 -0.00074 -0.00002 0.00101
K9 -0.00412 -0.01980 0.00490
K10 0.00146 0.00207 -0.00845
K11 -0.00007 -0.00066 0.00276
K12 -0.00332 0.00875 0.01905
Nb1 0.00240 -0.01440 -0.01186
Nb2 0.04636 -0.04274 0.09954
Nb3 -0.00356 0.00887 0.00588
Nb4 0.04230 -0.03819 0.09933
Ru1 0.00133 0.02200 0.01684
Ru2 -0.00614 0.01109 0.00647
Ru3 0.16397 0.19564 -0.45273
Ru4 -0.01210 -0.01597 0.03481
Ta1 -0.08860 -0.01725 0.02711
Ta2 -0.00458 -0.02702 -0.02140
Ta3 -0.08962 -0.00859 0.02537
Ta4 0.00871 -0.01131 -0.00994

Ru3 moved by 0.00475 0.00580 -0.01300
O1 -0.00892 -0.02113 -0.00889
O2 -0.00322 -0.00079 0.00030
O3 -0.03304 0.01315 -0.03035
O4 0.00529 0.02308 0.02036
O5 0.04392 0.02416 -0.05373
O6 0.00222 0.02682 -0.05880
O7 0.01359 0.01713 -0.03912
O8 0.00115 -0.00031 -0.00187
O9 0.00181 0.00012 0.00886
O10 -0.00640 0.02141 0.01207
O11 -0.00660 0.00061 0.00581
O12 0.00211 -0.00451 0.00350
O13 0.00528 0.01929 0.01779
O14 0.00238 -0.00152 -0.00606
O15 0.00183 0.00080 0.00292
O16 -0.00789 0.02498 0.01267
O17 -0.00421 0.00179 0.00453
O18 0.00137 0.00191 0.00041
O19 0.01362 0.01530 -0.04036
O20 0.00317 -0.00226 0.00381
O21 -0.00267 0.00029 -0.01005
O22 -0.00205 0.00435 0.00716
O23 0.00417 -0.00220 -0.00710
O24 0.00259 -0.00430 0.00464
O25 -0.01001 -0.01854 -0.00789
O26 0.00403 -0.00214 0.00703
O27 0.02213 -0.01577 0.03813
O28 0.00399 -0.01973 -0.00004
O29 -0.01438 -0.00905 0.01832
O30 0.01031 0.02062 -0.04987
O31 0.00013 0.00887 0.00906
O32 0.03386 0.02211 -0.05047
O33 0.00156 -0.00997 0.02239
O34 0.00426 -0.01789 -0.00177
O35 -0.01744 -0.01011 0.02083
O36 0.00097 -0.01025 0.02168
K1 -0.00203 -0.00416 0.00760
K2 0.00320 -0.00996 -0.01884
K3 -0.00249 -0.00392 0.00782
K4 -0.00188 -0.00321 0.00906
K5 -0.00041 0.00093 -0.00444
K6 -0.00029 0.00149 -0.00383
K7 0.00392 0.01938 -0.00384
K8 -0.00124 0.00305 -0.00394
K9 0.00416 0.01946 -0.00491
K10 -0.00170 -0.00397 0.01023
K11 -0.00036 -0.00015 -0.00421
K12 0.00420 -0.00892 -0.01688
Nb1 -0.00381 0.00689 0.01715
Nb2 -0.04590 0.03737 -0.10308
Nb3 0.00412 -0.01688 -0.02097
Nb4 -0.04828 0.03956 -0.10629
Ru1 0.00211 -0.02414 -0.01722
Ru2 0.00090 -0.01265 -0.01588
Ru3 -0.16926 -0.19601 0.44768
Ru4 0.00873 0.00910 -0.03999
Ta1 0.08965 0.00615 -0.02232
Ta2 -0.00265 0.02633 0.01891
Ta3 0.08935 0.00898 -0.02458
Ta4 0.00106 0.00895 0.01687

Ru4 moved by 0.01500 0.00000 0.00000
O1 -0.00380 -0.00710 -0.01024
O2 0.00124 0.00153 -0.00034
O3 -0.00787 0.00779 -0.01768
O4 -0.00924 -0.02198 -0.00463
O5 0.01323 0.00357 -0.00821
O6 0.00260 -0.01091 0.02495
O7 0.00087 0.00489 0.00462
O8 0.00728 0.00254 -0.00314
O9 0.00464 -0.00028 0.00488
O10 0.00099 0.01441 0.00152
O11 -0.00428 -0.00257 0.00047
O12 0.00404 -0.00383 0.00477
O13 -0.00902 -0.02672 -0.00772
O14 -0.00363 0.00094 0.00002
O15 -0.00297 0.00080 -0.00201
O16 -0.00065 0.01912 0.00162
O17 -0.00084 -0.00060 -0.00085
O18 -0.00359 0.00223 -0.00473
O19 0.00131 0.00251 0.00339
O20 -0.03142 -0.00361 0.00625
O21 0.00135 -0.00028 0.00416
O22 0.03941 0.00198 0.00241
O23 -0.00233 0.00023 -0.00102
O24 0.00452 -0.00387 0.00600
O25 -0.00477 -0.00412 -0.00849
O26 -0.03073 -0.00343 0.00944
O27 -0.04091 0.01322 -0.02844
O28 -0.01091 0.01963 0.01495
O29 0.07024 0.00167 -0.01505
O30 0.00626 -0.01408 0.02689
O31 0.04720 0.00787 0.00448
O32 0.00924 0.00301 -0.00677
O33 0.05048 -0.00691 0.01281
O34 -0.01084 0.01927 0.01221
O35 0.05599 0.00231 -0.00497
O36 0.04718 -0.00333 0.00711
K1 0.00086 0.00061 -0.00044
K2 -0.00714 0.00568 -0.00439
K3 0.00051 0.00092 -0.00028
K4 0.00065 -0.00058 -0.00105
K5 0.01191 -0.01461 -0.00032
K6 0.01221 0.00983 0.01018
K7 -0.00679 -0.00173 -0.00740
K8 0.01200 0.01199 0.01052
K9 -0.00665 -0.00173 -0.00803
K10 0.00079 -0.00131 0.00022
K11 0.01134 -0.01544 -0.00005
K12 -0.00585 0.00661 -0.00305
Nb1 -0.00102 -0.01822 -0.00526
Nb2 0.13340 0.02339 -0.04828
Nb3 -0.00752 -0.01105 -0.01083
Nb4 0.12958 0.02631 -0.05079
Ru1 0.00821 0.02633 0.01320
Ru2 -0.01167 -0.00722 -0.00682
Ru3 -0.03009 0.00630 -0.02163
Ru4 -0.50472 -0.00325 -0.00699
Ta1 0.03283 -0.03029 0.05736
Ta2 -0.00059 0.01274 0.00608
Ta3 0.03176 -0.02621 0.05468
Ta4 0.00578 -0.01498 -0.00528

Ru4 moved by -0.01500 0.00000 0.00000
O1 0.00182 0.00773 0.00792
O2 -0.00927 -0.00264 0.00108
O3 0.00911 -0.00934 0.02090
O4 0.01211 0.02957 0.00984
O5 -0.00642 -0.00252 0.00537
O6 -0.00414 0.01119 -0.02393
O7 -0.00138 0.00103 -0.00114
O8 -0.00553 -0.00221 -0.00038
O9 -0.00237 -0.00041 -0.00112
O10 0.00057 -0.00857 0.00135
O11 -0.00120 0.00031 0.00146
O12 0.00363 -0.00353 0.00768
O13 0.01237 0.02522 0.00691
O14 0.00314 0.00095 -0.00286
O15 0.00238 0.00056 0.00143
O16 0.00048 -0.00523 0.00167
O17 -0.00053 0.00071 0.00112
O18 0.00161 0.00216 -0.00171
O19 -0.00110 -0.00095 -0.00195
O20 0.03426 0.00341 -0.01036
O21 -0.00207 -0.00077 -0.00516
O22 -0.04130 0.00050 -0.00001
O23 0.00474 0.00020 -0.00377
O24 0.00379 -0.00275 0.00844
O25 0.00072 0.01114 0.00976
O26 0.03374 0.00337 -0.00658
O27 0.04124 -0.01211 0.02954
O28 0.01035 -0.01806 -0.01099
O29 -0.05153 -0.00049 0.00471
O30 -0.00069 0.00803 -0.02194
O31 -0.04449 0.00697 0.00221
O32 -0.01110 -0.00326 0.00703
O33 -0.05204 0.00677 -0.01283
O34 0.01002 -0.01555 -0.01227
O35 -0.07028 -0.00822 0.01329
O36 -0.05224 0.00502 -0.01526
K1 -0.00092 -0.00082 -0.00093
K2 0.00547 -0.00749 0.00307
K3 -0.00156 -0.00043 -0.00067
K4 -0.00101 0.00029 0.00021
K5 -0.01265 0.01646 -0.00143
K6 -0.01230 -0.01043 -0.01290
K7 0.00660 0.00196 0.00939
K8 -0.01373 -0.00872 -0.01315
K9 0.00673 0.00173 0.00776
K10 -0.00104 -0.00054 0.00155
K11 -0.01157 0.01428 -0.00137
K12 0.00676 -0.00683 0.00482
Nb1 -0.00037 0.01096 0.01074
Nb2 -0.13333 -0.02907 0.04562
Nb3 0.00808 0.00294 -0.00432
Nb4 -0.13508 -0.02456 0.04296
Ru1 -0.00476 -0.02849 -0.01358
Ru2 0.00650 0.00603 -0.00242
Ru3 0.02471 -0.00675 0.01660
Ru4 0.50161 -0.00335 0.00168
Ta1 -0.03144 0.01940 -0.05308
Ta2 -0.00665 -0.01344 -0.00860
Ta3 -0.03239 0.02634 -0.05342
Ta4 0.00394 0.01229 0.01199

Ru4 moved by -0.00300 0.01470 -0.00002
O1 0.00008 0.00811 0.00444
O2 0.01613 -0.00859 -0.01230
O3 0.01040 -0.00737 0.02026
O4 0.00028 0.00151 0.00315
O5 -0.00400 -0.00407 0.00759
O6 -0.00097 0.00017 0.00226
O7 0.00063 -0.00062 0.00024
O8 0.01591 -0.00425 -0.01074
O9 0.01974 -0.03249 0.02873
O10 0.00399 -0.03708 -0.01065
O11 -0.02781 -0.01695 0.00957
O12 -0.00659 -0.00470 -0.01664
O13 0.00053 -0.00079 0.00089
O14 0.00102 0.00259 -0.00467
O15 -0.00035 -0.00166 0.00055
O16 0.00290 -0.02672 -0.00657
O17 -0.01922 -0.01122 0.00680
O18 0.00010 -0.00109 -0.00062
O19 0.00062 -0.00296 -0.00075
O20 0.01284 0.00182 -0.00187
O21 -0.00063 0.00130 -0.00550
O22 -0.00824 0.06431 0.01182
O23 0.00218 0.00199 -0.00546
O24 -0.00399 -0.00166 -0.00966
O25 -0.00122 0.01222 0.00631
O26 0.01268 0.00099 0.00227
O27 -0.00010 0.00408 -0.00195
O28 0.00100 0.00698 0.00280
O29 -0.00506 0.04148 -0.00350
O30 0.00289 -0.00261 0.00366
O31 -0.00820 0.06297 0.00975
O32 -0.00943 -0.00435 0.00914
O33 -0.01494 0.04794 -0.00980
O34 0.00111 0.00690 0.00009
O35 -0.01030 0.04076 0.00031
O36 -0.01829 0.04719 -0.01695
K1 0.00100 0.00121 -0.00084
K2 0.00616 0.01347 -0.01240
K3 0.00008 0.00161 -0.00083
K4 -0.00086 0.00065 0.00043
K5 -0.01723 0.00926 -0.00124
K6 0.00845 -0.00505 0.00284
K7 -0.00026 -0.00693 0.00833
K8 0.00627 -0.00376 0.00218
K9 -0.00042 -0.00709 0.00836
K10 -0.00108 -0.00039 0.00189
K11 -0.01742 0.00864 -0.00174
K12 0.00777 0.01397 -0.01076
Nb1 -0.01303 -0.00502 0.01190
Nb2 -0.00187 -0.01209 -0.00111
Nb3 -0.00231 0.13733 0.03400
Nb4 -0.01086 -0.01098 -0.00053
Ru1 0.02737 0.01076 -0.01358
Ru2 -0.00567 0.10410 0.02814
Ru3 0.00864 0.00445 -0.00813
Ru4 0.09893 -0.47152 0.01332
Ta1 -0.02714 0.02246 -0.05089
Ta2 0.00922 -0.02486 0.02152
Ta3 -0.03215 0.03744 -0.05587
Ta4 -0.00928 -0.00182 0.01201

Ru4 moved by 0.00300 -0.01470 0.00002
O1 -0.00207 -0.00763 -0.00683
O2 -0.02397 0.00760 0.01298
O3 -0.00914 0.00584 -0.01698
O4 0.00256 0.00638 0.00225
O5 0.01060 0.00511 -0.01037
O6 -0.00066 0.00011 -0.00128
O7 -0.00117 0.00641 0.00320
O8 -0.01472 0.00453 0.00750
O9 -0.01767 0.03209 -0.02531
O10 -0.00247 0.04366 0.01373
O11 0.02224 0.01477 -0.00754
O12 0.01421 -0.00252 0.02901
O13 0.00293 -0.00098 -0.00191
O14 -0.00159 -0.00074 0.00187
O15 -0.00022 0.00304 -0.00110
O16 -0.00305 0.04009 0.00965
O17 0.01846 0.01150 -0.00682
O18 -0.00213 0.00549 -0.00591
O19 -0.00043 0.00475 0.00231
O20 -0.01030 -0.00208 -0.00211
O21 -0.00008 -0.00238 0.00456
O22 0.00657 -0.04580 -0.00217
O23 0.00026 -0.00156 0.00070
O24 0.01253 -0.00515 0.02457
O25 -0.00279 -0.00497 -0.00485
O26 -0.00931 -0.00095 0.00044
O27 0.00043 -0.00297 0.00305
O28 -0.00165 -0.00568 0.00111
O29 0.00935 -0.04318 0.00039
O30 0.00277 -0.00345 0.00133
O31 0.01058 -0.06319 -0.01017
O32 0.00773 0.00413 -0.00891
O33 0.01378 -0.04722 0.00962
O34 -0.00187 -0.00299 -0.00012
O35 0.01078 -0.04306 0.00090
O36 0.01301 -0.04610 0.00939
K1 -0.00111 -0.00147 -0.00056
K2 -0.00801 -0.01553 0.01129
K3 -0.00112 -0.00107 -0.00011
K4 0.00047 -0.00090 -0.00125
K5 0.01631 -0.00749 -0.00048
K6 -0.00843 0.00462 -0.00536
K7 -0.00004 0.00713 -0.00627
K8 -0.00811 0.00686 -0.00501
K9 0.00058 0.00714 -0.00865
K10 0.00086 -0.00150 -0.00017
K11 0.01734 -0.00972 0.00033
K12 -0.00663 -0.01391 0.01231
Nb1 0.01193 -0.00222 -0.00668
Nb2 0.00213 0.00639 -0.00181
Nb3 0.00291 -0.14598 -0.04908
Nb4 0.00503 0.01275 -0.00697
Ru1 -0.02422 -0.01297 0.01340
Ru2 0.00046 -0.10658 -0.03778
Ru3 -0.01399 -0.00498 0.00304
Ru4 -0.10243 0.46394 -0.01900
Ta1 0.02837 -0.03313 0.05487
Ta2 -0.01656 0.02423 -0.02435
Ta3 0.03169 -0.03777 0.05731
Ta4 0.01906 -0.00077 -0.00524

Ru4 moved by -0.00475 -0.00580 0.01300
O1 -0.00510 -0.01612 -0.01884
O2 -0.00586 -0.00065 0.00133
O3 -0.02056 0.01534 -0.03511
O4 0.00848 0.02740 0.01169
O5 0.02005 0.00911 -0.02110
O6 -0.00385 0.01095 -0.02350
O7 0.00087 0.00152 -0.00386
O8 -0.00238 -0.00054 -0.00050
O9 0.00379 -0.00126 0.01122
O10 -0.00381 0.02340 0.00482
O11 -0.00522 0.00067 0.00495
O12 0.00200 -0.00399 0.00337
O13 0.00864 0.02335 0.00903
O14 0.00273 -0.00181 -0.00624
O15 0.00160 0.00086 0.00274
O16 -0.00479 0.02871 0.00457
O17 -0.00349 0.00125 0.00366
O18 0.00104 0.00226 0.00007
O19 0.00122 -0.00088 -0.00489
O20 -0.00348 0.00196 -0.00651
O21 -0.00099 -0.00141 -0.00761
O22 -0.01276 -0.01188 0.03939
O23 0.00452 -0.00246 -0.00717
O24 0.00274 -0.00451 0.00481
O25 -0.00593 -0.01353 -0.01732
O26 -0.00266 0.00242 -0.00333
O27 0.03396 -0.01440 0.03506
O28 0.00721 -0.01713 -0.00817
O29 -0.02299 -0.01930 0.04619
O30 -0.00036 0.00775 -0.02132
O31 -0.01217 -0.00628 0.04717
O32 0.01636 0.00845 -0.01970
O33 0.00035 -0.02968 0.06311
O34 0.00680 -0.01480 -0.00954
O35 -0.03537 -0.02450 0.05110
O36 -0.00649 -0.02317 0.05329
K1 0.00009 -0.00168 0.00173
K2 -0.00516 -0.01995 0.00389
K3 -0.00022 -0.00141 0.00189
K4 0.00004 -0.00046 0.00317
K5 0.00173 0.00344 -0.01004
K6 0.00183 0.00400 -0.00936
K7 -0.00474 0.00956 0.02027
K8 0.00097 0.00578 -0.00945
K9 -0.00409 0.00900 0.01746
K10 0.00022 -0.00111 0.00436
K11 0.00200 0.00203 -0.00972
K12 -0.00413 -0.01955 0.00549
Nb1 -0.00251 0.01011 0.01326
Nb2 -0.09100 -0.01773 0.01968
Nb3 0.00349 -0.01639 -0.02399
Nb4 -0.09179 -0.01377 0.01625
Ru1 0.00059 -0.02607 -0.01860
Ru2 0.00133 -0.00885 -0.01879
Ru3 -0.01333 -0.01340 0.03452
Ru4 0.15359 0.19422 -0.45154
Ta1 0.04446 -0.04706 0.09835
Ta2 -0.00334 0.02548 0.01861
Ta3 0.04384 -0.04492 0.09568
Ta4 0.00204 0.01159 0.01408

Ru4 moved by 0.00475 0.00580 -0.01300
O1 0.00308 0.01677 0.01651
O2 -0.00217 -0.00046 -0.00063
O3 0.02181 -0.01689 0.03834
O4 -0.00562 -0.01981 -0.00643
O5 -0.01337 -0.00806 0.01825
O6 0.00230 -0.01068 0.02452
O7 -0.00139 0.00437 0.00733
O8 0.00413 0.00089 -0.00298
O9 -0.00152 0.00056 -0.00748
O10 0.00533 -0.01758 -0.00199
O11 -0.00026 -0.00293 -0.00299
O12 0.00570 -0.00336 0.00906
O13 -0.00527 -0.02484 -0.00988
O14 -0.00323 0.00369 0.00338
O15 -0.00218 0.00053 -0.00329
O16 0.00466 -0.01483 -0.00126
O17 0.00210 -0.00112 -0.00340
O18 -0.00303 0.00211 -0.00653
O19 -0.00100 0.00246 0.00635
O20 0.00618 -0.00218 0.00244
O21 0.00027 0.00036 0.00661
O22 0.01093 0.01433 -0.03703
O23 -0.00208 0.00290 0.00240
O24 0.00554 -0.00213 0.00964
O25 0.00193 0.02053 0.01861
O26 0.00581 -0.00247 0.00615
O27 -0.03363 0.01551 -0.03396
O28 -0.00778 0.01867 0.01217
O29 0.03695 0.01902 -0.05314
O30 0.00594 -0.01381 0.02628
O31 0.01486 0.02111 -0.04043
O32 -0.01808 -0.00870 0.01996
O33 0.00203 0.02738 -0.05853
O34 -0.00759 0.01854 0.00943
O35 0.02597 0.02018 -0.04623
O36 -0.00238 0.02687 -0.06600
K1 -0.00015 0.00147 -0.00310
K2 0.00336 0.01786 -0.00512
K3 -0.00082 0.00191 -0.00284
K4 -0.00041 0.00018 -0.00400
K5 -0.00223 -0.00189 0.00833
K6 -0.00170 -0.00444 0.00687
K7 0.00440 -0.00921 -0.01797
K8 -0.00297 -0.00270 0.00657
K9 0.00430 -0.00912 -0.01799
K10 -0.00046 -0.00073 -0.00258
K11 -0.00243 -0.00292 0.00826
K12 0.00518 0.01964 -0.00382
Nb1 0.00111 -0.01740 -0.00783
Nb2 0.09117 0.01214 -0.02260
Nb3 -0.00295 0.00827 0.00885
Nb4 0.08616 0.01539 -0.02381
Ru1 0.00284 0.02392 0.01823
Ru2 -0.00651 0.00768 0.00958
Ru3 0.00795 0.01295 -0.03954
Ru4 -0.15698 -0.20078 0.44625
Ta1 -0.04330 0.03625 -0.09421
Ta2 -0.00390 -0.02619 -0.02113
Ta3 -0.04427 0.04500 -0.09432
Ta4 0.00771 -0.01421 -0.00730

Ta1 moved by 0.01500 0.00000 0.00000
O1 -0.00365 0.01135 -0.00351
O2 -0.00337 -0.00255 -0.00158
O3 0.02461 -0.00071 -0.00034
O4 0.00282 0.00657 0.00652
O5 -0.03871 -0.00406 0.00945
O6 0.00227 -0.00941 0.02271
O7 -0.01061 -0.02236 -0.00599
O8 -0.00366 0.00006 0.00019
O9 0.00189 -0.00035 0.00132
O10 -0.00246 -0.00673 -0.00884
O11 0.00025 0.00134 0.00198
O12 0.00759 -0.00221 0.00836
O13 -0.01058 0.02126 0.01451
O14 -0.00320 -0.00275 -0.00259
O15 0.00181 0.00046 0.00524
O16 0.02258 0.01112 0.00392
O17 -0.00545 -0.00021 0.00206
O18 -0.00386 0.00126 -0.00451
O19 -0.00964 0.02026 0.01377
O20 0.02334 0.00098 -0.00166
O21 -0.00341 -0.00105 -0.00260
O22 -0.00297 -0.00720 -0.00656
O23 0.00756 0.00288 -0.00337
O24 0.00357 -0.00314 0.00376
O25 0.02102 0.00066 -0.00055
O26 0.00940 0.00278 -0.00488
O27 0.00198 -0.01119 0.02733
O28 0.00124 0.00276 0.00568
O29 -0.03169 -0.00489 0.00709
O30 -0.04082 0.01184 -0.03077
O31 0.00085 0.01799 0.00345
O32 0.03622 0.00395 -0.00737
O33 -0.01239 0.00973 -0.02156
O34 -0.01377 -0.02433 -0.00667
O35 0.00667 0.00037 -0.00242
O36 0.02772 -0.00367 0.00635
K1 -0.00710 -0.00179 -0.00867
K2 -0.00021 -0.00189 -0.00200
K3 0.01615 -0.01788 0.00056
K4 -0.00759 0.00685 -0.00458
K5 -0.00671 -0.00167 -0.01174
K6 -0.00647 0.00894 -0.00670
K7 0.00114 0.00174 0.00112
K8 0.00002 0.00117 -0.00199
K9 0.01536 -0.01839 0.00073
K10 0.01635 0.01048 0.01553
K11 0.00133 0.00030 -0.00079
K12 0.01519 0.01149 0.01489
Nb1 0.00043 -0.01996 -0.00857
Nb2 -0.02936 0.00540 -0.02810
Nb3 -0.00956 -0.01893 -0.01358
Nb4 0.16041 0.02028 -0.05627
Ru1 0.00404 -0.01437 -0.01055
Ru2 0.00144 0.01312 0.00198
Ru3 0.12989 0.02029 -0.04820
Ru4 0.03044 -0.02516 0.05022
Ta1 -0.37980 -0.00397 -0.00095
Ta2 -0.01218 -0.00260 0.00132
Ta3 0.05057 -0.02667 0.06871
Ta4 0.01309 0.03240 0.01974

Ta1 moved by -0.01500 0.00000 0.00000
O1 0.00170 -0.01064 0.00130
O2 -0.00462 0.00150 0.00229
O3 -0.02382 -0.00015 0.00199
O4 -0.00007 0.00100 -0.00123
O5 0.04577 0.00510 -0.01230
O6 -0.00413 0.00973 -0.02180
O7 0.01000 0.02840 0.00963
O8 0.00545 0.00036 -0.00366
O9 0.00041 -0.00032 0.00246
O10 0.00408 0.01229 0.01167
O11 -0.00580 -0.00359 -0.00003
O12 0.00010 -0.00517 0.00407
O13 0.01416 -0.02270 -0.01550
O14 0.00268 0.00458 -0.00026
O15 -0.00241 0.00092 -0.00581
O16 -0.02260 0.00051 -0.00169
O17 0.00407 0.00037 -0.00179
O18 0.00187 0.00308 -0.00196
O19 0.00979 -0.01889 -0.01233
O20 -0.03311 -0.00377 0.00340
O21 0.00269 0.00003 0.00163
O22 0.00117 0.01128 0.00962
O23 -0.00507 -0.00249 -0.00144
O24 0.00470 -0.00346 0.01068
O25 -0.02493 0.00874 0.00281
O26 -0.00611 -0.00282 0.00769
O27 -0.00149 0.01234 -0.02630
O28 -0.00189 -0.00124 -0.00167
O29 0.03784 0.00339 -0.01119
O30 0.04665 -0.01793 0.03582
O31 0.00183 -0.00461 0.00255
O32 -0.02551 -0.00157 0.00176
O33 0.01029 -0.00884 0.01934
O34 0.01319 0.02818 0.00644
O35 -0.00819 -0.00332 0.00442
O36 -0.03146 0.00375 -0.01085
K1 0.00697 0.00150 0.00718
K2 -0.00152 0.00020 0.00065
K3 -0.01750 0.01883 -0.00154
K4 0.00715 -0.00700 0.00371
K5 0.00629 0.00322 0.01011
K6 0.00670 -0.00944 0.00427
K7 -0.00139 -0.00158 0.00077
K8 -0.00201 0.00186 -0.00093
K9 -0.01491 0.01795 -0.00086
K10 -0.01689 -0.01260 -0.01410
K11 -0.00178 -0.00112 -0.00065
K12 -0.01392 -0.01152 -0.01271
Nb1 -0.00187 0.01267 0.01400
Nb2 0.03019 -0.01093 0.02506
Nb3 0.01016 0.01069 -0.00159
Nb4 -0.16801 -0.01912 0.04968
Ru1 -0.00054 0.01231 0.01024
Ru2 -0.00672 -0.01468 -0.01134
Ru3 -0.13462 -0.02054 0.04268
Ru4 -0.03383 0.01826 -0.05521
Ta1 0.38078 -0.00713 0.00544
Ta2 0.00494 0.00220 -0.00370
Ta3 -0.05153 0.02702 -0.06792
Ta4 -0.00335 -0.03511 -0.01302

Ta1 moved by -0.00300 0.01470 -0.00002
O1 0.00312 -0.03588 -0.00834
O2 -0.02777 -0.01875 0.00683
O3 -0.00698 0.02834 -0.00221
O4 0.00190 -0.00045 0.00097
O5 0.01638 0.00152 -0.00106
O6 -0.00116 0.00014 0.00311
O7 -0.00248 0.00175 0.00325
O8 0.00295 0.00181 -0.00502
O9 -0.01149 0.00047 -0.02551
O10 0.00178 0.01248 0.00755
O11 0.02082 -0.00744 -0.01376
O12 0.02687 -0.04672 0.03811
O13 0.00315 0.00462 -0.00021
O14 -0.02386 -0.01776 0.00563
O15 -0.00086 0.00249 -0.00555
O16 -0.00452 0.03958 0.00616
O17 0.00293 0.00201 -0.00354
O18 -0.00118 -0.00074 -0.00179
O19 0.00129 0.00628 0.00114
O20 -0.00172 0.02775 -0.00241
O21 -0.00040 -0.00356 0.00120
O22 -0.00016 0.01043 0.00609
O23 0.02448 -0.00747 -0.01749
O24 -0.00823 -0.00294 -0.02050
O25 -0.00548 0.04907 0.01197
O26 -0.00575 -0.00466 0.01173
O27 -0.00002 0.00085 0.00252
O28 0.00035 -0.00319 0.00036
O29 0.01466 0.00103 -0.00222
O30 0.00317 0.00097 0.00008
O31 0.00433 -0.02626 -0.00522
O32 -0.00649 0.02599 0.00100
O33 0.01038 -0.00917 0.01974
O34 -0.00252 0.00020 0.00125
O35 -0.00854 -0.00535 0.00976
O36 -0.00862 0.02838 -0.00509
K1 -0.00078 -0.00741 0.00917
K2 -0.00129 0.00017 -0.00020
K3 -0.02193 0.01164 -0.00112
K4 0.00892 0.01827 -0.01544
K5 -0.00113 -0.00604 0.00929
K6 0.00867 0.01725 -0.01592
K7 0.00060 0.00122 0.00070
K8 -0.00180 0.00206 -0.00077
K9 -0.02216 0.01186 -0.00119
K10 0.00931 -0.00614 0.00572
K11 0.00005 0.00111 -0.00072
K12 0.01024 -0.00489 0.00608
Nb1 -0.01552 -0.00610 0.01342
Nb2 0.01390 0.00458 -0.01028
Nb3 -0.00847 0.15320 0.05159
Nb4 -0.01097 -0.01070 -0.00068
Ru1 -0.01255 -0.00305 0.00943
Ru2 0.00945 -0.02592 0.01883
Ru3 -0.00710 -0.01011 -0.00109
Ru4 -0.03253 0.02382 -0.05909
Ta1 0.07830 -0.41720 -0.01345
Ta2 -0.00880 0.15151 0.05371
Ta3 -0.03869 0.03198 -0.06456
Ta4 0.03395 0.01302 -0.01195

Ta1 moved by 0.00300 -0.01470 0.00002
O1 -0.00507 0.03646 0.00609
O2 0.01964 0.01745 -0.00621
O3 0.00743 -0.02956 0.00389
O4 0.00088 0.00806 0.00433
O5 -0.00972 -0.00052 -0.00165
O6 -0.00051 0.00017 -0.00213
O7 0.00202 0.00426 0.00024
O8 -0.00121 -0.00142 0.00156
O9 0.01373 -0.00128 0.02913
O10 -0.00020 -0.00684 -0.00474
O11 -0.02626 0.00503 0.01555
O12 -0.01921 0.03933 -0.02575
O13 0.00026 -0.00601 -0.00064
O14 0.02348 0.01977 -0.00844
O15 0.00027 -0.00112 0.00500
O16 0.00434 -0.01413 0.00262
O17 -0.00425 -0.00182 0.00381
O18 -0.00078 0.00512 -0.00472
O19 -0.00104 -0.00479 0.00027
O20 0.00617 -0.02760 -0.00245
O21 -0.00034 0.00250 -0.00217
O22 -0.00163 -0.00633 -0.00297
O23 -0.02214 0.00799 0.01286
O24 0.01655 -0.00354 0.03507
O25 0.00123 -0.05483 -0.01688
O26 0.00902 0.00462 -0.00887
O27 0.00038 0.00022 -0.00134
O28 -0.00102 0.00473 0.00370
O29 -0.00830 -0.00252 -0.00193
O30 0.00251 -0.00701 0.00484
O31 -0.00167 0.03970 0.01124
O32 0.00290 -0.02658 0.00004
O33 -0.01247 0.01003 -0.02190
O34 0.00176 0.00342 -0.00144
O35 0.00695 0.00238 -0.00772
O36 0.00505 -0.02834 0.00087
K1 0.00075 0.00729 -0.01059
K2 -0.00043 -0.00187 -0.00116
K3 0.02040 -0.01099 0.00014
K4 -0.00907 -0.01825 0.01426
K5 0.00059 0.00743 -0.01094
K6 -0.00874 -0.01794 0.01381
K7 -0.00085 -0.00105 0.00117
K8 -0.00020 0.00097 -0.00217
K9 0.02278 -0.01198 0.00106
K10 -0.00964 0.00436 -0.00394
K11 -0.00050 -0.00193 -0.00072
K12 -0.00915 0.00447 -0.00426
Nb1 0.01426 -0.00113 -0.00809
Nb2 -0.01307 -0.01007 0.00707
Nb3 0.00913 -0.15961 -0.06565
Nb4 0.00503 0.01227 -0.00678
Ru1 0.01587 0.00082 -0.00973
Ru2 -0.01469 0.02434 -0.02820
Ru3 0.00146 0.00955 -0.00380
Ru4 0.02910 -0.03052 0.05390
Ta1 -0.07691 0.40762 0.01838
Ta2 0.00146 -0.15348 -0.05703
Ta3 0.03790 -0.03174 0.06535
Ta4 -0.02422 -0.01558 0.01877

Ta1 moved by -0.00475 -0.00580 0.01300
O1 -0.00625 0.02223 -0.00195
O2 -0.00777 0.00261 0.00625
O3 -0.00331 -0.01481 0.03052
O4 0.00273 0.00188 -0.00407
O5 0.00327 0.00346 -0.00972
O6 -0.00327 0.01089 -0.02478
O7 0.00682 0.02610 0.01126
O8 0.00735 -0.00151 -0.00826
O9 -0.00078 -0.00090 -0.00089
O10 -0.00299 -0.02016 -0.01929
O11 -0.00263 -0.00112 0.00095
O12 0.00576 -0.00342 0.01641
O13 0.00994 -0.02072 -0.01133
O14 -0.00160 0.00452 0.00318
O15 -0.00139 0.00046 -0.00845
O16 -0.00676 0.00127 0.02426
O17 0.00158 -0.00209 -0.00391
O18 0.00088 0.00307 0.00031
O19 0.00746 -0.01837 -0.01053
O20 -0.02103 -0.01473 0.02992
O21 0.00158 0.00032 0.00228
O22 -0.00440 -0.01707 -0.01475
O23 0.00022 -0.00044 -0.00265
O24 0.00038 -0.00251 0.00075
O25 -0.00876 -0.00220 0.02361
O26 0.01828 0.00947 -0.02236
O27 -0.00106 0.01178 -0.02513
O28 0.00137 -0.00121 -0.00540
O29 0.00022 0.00078 -0.00613
O30 0.03757 -0.01991 0.04052
O31 -0.00278 0.02534 0.00457
O32 -0.00824 -0.01122 0.02460
O33 -0.02329 0.01891 -0.04276
O34 0.00824 0.02529 0.00930
O35 0.01669 0.00752 -0.01999
O36 -0.00361 -0.01499 0.03191
K1 -0.00495 0.00996 0.02125
K2 -0.00124 -0.00133 0.00351
K3 0.00103 0.00291 -0.01057
K4 -0.00571 -0.02343 0.00608
K5 -0.00544 0.01105 0.02173
K6 -0.00502 -0.02354 0.00537
K7 -0.00020 -0.00178 0.00425
K8 -0.00048 0.00137 0.00234
K9 0.00207 0.00318 -0.00978
K10 0.00173 0.00387 -0.00721
K11 0.00034 -0.00202 0.00147
K12 0.00286 0.00390 -0.00778
Nb1 -0.00617 0.01164 0.01927
Nb2 -0.01385 -0.02115 0.05027
Nb3 0.00420 -0.01619 -0.02399
Nb4 -0.10914 -0.00609 0.01636
Ru1 -0.00080 0.01095 0.01083
Ru2 -0.00310 0.02521 0.01618
Ru3 -0.09653 -0.01084 0.02084
Ru4 0.04570 -0.04246 0.09621
Ta1 0.11712 0.14163 -0.33943
Ta2 0.00127 -0.01091 -0.01320
Ta3 0.05244 -0.04232 0.11720
Ta4 0.00343 -0.03213 -0.01945

Ta1 moved by 0.00475 0.00580 -0.01300
O1 0.00436 -0.02157 -0.00023
O2 -0.00022 -0.00369 -0.00557
O3 0.00103 0.01582 -0.03319
O4 0.00002 0.00572 0.00938
O5 0.00374 -0.00241 0.00686
O6 0.00145 -0.01057 0.02570
O7 -0.00741 -0.02010 -0.00770
O8 -0.00560 0.00191 0.00478
O9 0.00306 0.00024 0.00469
O10 0.00466 0.02576 0.02218
O11 -0.00295 -0.00114 0.00103
O12 0.00193 -0.00396 -0.00400
O13 -0.00640 0.01926 0.01041
O14 0.00109 -0.00268 -0.00602
O15 0.00080 0.00092 0.00789
O16 0.00676 0.01029 -0.02200
O17 -0.00291 0.00227 0.00420
O18 -0.00285 0.00130 -0.00677
O19 -0.00730 0.01983 0.01195
O20 0.01662 0.01327 -0.03117
O21 -0.00232 -0.00137 -0.00327
O22 0.00255 0.02128 0.01784
O23 0.00224 0.00083 -0.00217
O24 0.00792 -0.00411 0.01369
O25 0.00485 0.01159 -0.02125
O26 -0.01502 -0.00957 0.02529
O27 0.00150 -0.01065 0.02620
O28 -0.00203 0.00271 0.00940
O29 0.00609 -0.00224 0.00196
O30 -0.03181 0.01383 -0.03550
O31 0.00542 -0.01203 0.00138
O32 0.01372 0.01242 -0.02758
O33 0.02125 -0.01808 0.04067
O34 -0.00886 -0.02148 -0.00947
O35 -0.01836 -0.01046 0.02200
O36 0.00310 0.01269 -0.03098
K1 0.00501 -0.01042 -0.02313
K2 -0.00049 -0.00037 -0.00487
K3 -0.00206 -0.00236 0.00964
K4 0.00546 0.02372 -0.00707
K5 0.00481 -0.00930 -0.02293
K6 0.00503 0.02259 -0.00766
K7 -0.00004 0.00194 -0.00235
K8 -0.00152 0.00166 -0.00527
K9 -0.00194 -0.00321 0.00960
K10 -0.00195 -0.00577 0.00897
K11 -0.00080 0.00121 -0.00292
K12 -0.00189 -0.00416 0.00964
Nb1 0.00480 -0.01888 -0.01383
Nb2 0.01478 0.01564 -0.05342
Nb3 -0.00359 0.00801 0.00886
Nb4 0.10198 0.00742 -0.02331
Ru1 0.00424 -0.01308 -0.01119
Ru2 -0.00216 -0.02684 -0.02559
Ru3 0.09164 0.01039 -0.02591
Ru4 -0.04881 0.03553 -0.10118
Ta1 -0.11648 -0.15244 0.34326
Ta2 -0.00854 0.01053 0.01085
Ta3 -0.05391 0.04288 -0.11700
Ta4 0.00630 0.02946 0.02620

Ta2 moved by 0.01500 0.00000 0.00000
O1 0.02384 0.00142 -0.00143
O2 -0.03986 -0.00403 0.00781
O3 0.00453 0.00070 0.00375
O4 0.00238 0.00636 0.00606
O5 0.00151 -0.00185 -0.00222
O6 -0.00400 0.00015 -0.00111
O7 -0.01260 -0.02607 -0.00632
O8 -0.03163 -0.00352 0.00604
O9 -0.01031 0.00894 -0.01880
O10 -0.00022 0.01250 0.00063
O11 0.00748 0.00178 -0.00546
O12 0.02940 -0.00274 0.00238
O13 0.00270 0.00142 0.00274
O14 0.04041 0.00469 -0.01199
O15 0.00309 -0.01174 0.02712
O16 -0.00178 0.01951 0.00042
O17 0.00662 0.00227 -0.00442
O18 0.00136 -0.00991 0.02344
O19 -0.01188 -0.02855 -0.00734
O20 0.00596 0.00238 -0.00207
O21 -0.04678 0.01299 -0.03156
O22 -0.00281 -0.00663 -0.00708
O23 0.03702 0.00162 -0.00847
O24 0.03520 -0.00564 0.01227
O25 0.02268 0.00403 -0.00013
O26 0.00609 0.00244 0.00160
O27 0.00210 0.00058 0.00618
O28 -0.01311 0.02135 0.01702
O29 -0.00063 -0.00072 -0.00058
O30 -0.00044 -0.00294 0.00042
O31 -0.00099 -0.00398 -0.00737
O32 -0.00259 -0.00231 -0.00084
O33 -0.00064 0.00031 -0.00283
O34 -0.01329 0.02172 0.01436
O35 -0.00550 -0.00160 0.00295
O36 -0.00241 0.00071 -0.00584
K1 -0.00647 0.00856 -0.00585
K2 0.00040 -0.00021 -0.00057
K3 -0.00715 0.00870 -0.00540
K4 0.01522 -0.01886 0.00041
K5 0.00064 0.00042 -0.00145
K6 -0.00674 -0.00233 -0.01087
K7 0.01600 0.01233 0.01567
K8 -0.00780 -0.00067 -0.01171
K9 0.01546 0.01211 0.01430
K10 0.01535 -0.01963 0.00187
K11 0.00045 -0.00091 -0.00134
K12 0.00159 0.00054 0.00132
Nb1 0.15565 0.02781 -0.05420
Nb2 0.00332 -0.01798 -0.01251
Nb3 0.03921 -0.03135 0.06179
Nb4 -0.00074 -0.01399 -0.01361
Ru1 -0.02505 0.00600 -0.02310
Ru2 0.03079 -0.02436 0.05346
Ru3 0.00453 0.02917 0.01212
Ru4 0.00135 0.01038 0.00502
Ta1 -0.00781 -0.01269 0.00165
Ta2 -0.41575 -0.00925 0.01597
Ta3 -0.00894 -0.00767 -0.00192
Ta4 0.15557 0.02821 -0.05037

Ta2 moved by -0.01500 0.00000 0.00000
O1 -0.02587 0.00133 0.00001
O2 0.03184 0.00293 -0.00716
O3 -0.00329 -0.00223 -0.00053
O4 0.00040 0.00129 -0.00072
O5 0.00512 0.00279 -0.00054
O6 0.00236 0.00014 0.00218
O7 0.01220 0.03202 0.00969
O8 0.03327 0.00389 -0.00941
O9 0.01254 -0.00959 0.02250
O10 0.00180 -0.00665 0.00228
O11 -0.01297 -0.00406 0.00740
O12 -0.02125 -0.00522 0.01143
O13 0.00075 -0.00295 -0.00365
O14 -0.05343 -0.00560 0.01533
O15 -0.00380 0.01306 -0.02752
O16 0.00161 -0.00574 0.00274
O17 -0.00788 -0.00207 0.00463
O18 -0.00325 0.01433 -0.03004
O19 0.01194 0.03009 0.00892
O20 -0.00350 -0.00257 -0.00194
O21 0.04604 -0.01406 0.03060
O22 0.00099 0.01049 0.01008
O23 -0.02282 0.00139 -0.00194
O24 -0.02786 -0.00004 0.00013
O25 -0.02678 0.00089 0.00034
O26 -0.00270 -0.00251 0.00117
O27 -0.00177 0.00053 -0.00506
O28 0.01233 -0.01983 -0.01286
O29 0.00683 -0.00080 -0.00351
O30 0.00610 -0.00312 0.00447
O31 0.00367 0.01761 0.01347
O32 0.00091 0.00218 0.00100
O33 -0.00154 0.00060 0.00053
O34 0.01268 -0.01799 -0.01463
O35 0.00402 -0.00132 -0.00092
O36 -0.00207 0.00004 -0.00013
K1 0.00630 -0.00869 0.00445
K2 -0.00212 -0.00150 -0.00082
K3 0.00620 -0.00827 0.00447
K4 -0.01534 0.01815 -0.00121
K5 -0.00114 0.00109 -0.00028
K6 0.00696 0.00197 0.00848
K7 -0.01649 -0.01241 -0.01413
K8 0.00571 0.00366 0.00871
K9 -0.01508 -0.01179 -0.01412
K10 -0.01584 0.01819 -0.00013
K11 -0.00090 0.00006 -0.00009
K12 -0.00063 -0.00086 0.00052
Nb1 -0.15556 -0.03470 0.05863
Nb2 -0.00263 0.01232 0.00924
Nb3 -0.03868 0.02327 -0.07667
Nb4 -0.00548 0.01565 0.00639
Ru1 0.02843 -0.00814 0.02274
Ru2 -0.03579 0.02274 -0.06276
Ru3 -0.00990 -0.02964 -0.01714
Ru4 -0.00471 -0.01720 -0.01015
Ta1 0.00930 0.00127 0.00280
Ta2 0.40961 0.00843 -0.01822
Ta3 0.00818 0.00828 0.00300
Ta4 -0.14702 -0.03112 0.05800

Ta2 moved by -0.00300 0.01470 -0.00002
O1 -0.00706 0.03457 0.00377
O2 0.00870 0.00030 0.00156
O3 0.02234 -0.04340 0.03093
O4 0.00211 -0.00065 0.00090
O5 -0.02216 -0.01719 0.00633
O6 -0.00019 -0.00301 0.00214
O7 -0.00214 0.00038 0.00253
O8 0.01091 0.00138 -0.00116
O9 0.01258 -0.00959 0.02262
O10 0.00367 -0.02940 -0.00612
O11 -0.01299 -0.00559 0.01157
O12 0.00115 0.02117 0.01324
O13 0.00251 -0.00440 -0.00191
O14 -0.00442 0.02586 -0.00064
O15 -0.00052 0.00122 0.00126
O16 0.00362 -0.02922 -0.00601
O17 -0.00864 -0.00333 0.00868
O18 -0.00062 0.00203 -0.00019
O19 -0.00162 -0.00087 0.00168
O20 0.02342 -0.00880 -0.01671
O21 0.00018 0.00371 -0.00282
O22 -0.00023 0.00942 0.00596
O23 -0.00276 0.02473 -0.00188
O24 -0.00638 0.02885 -0.00146
O25 -0.00613 0.05657 0.01688
O26 0.02361 -0.00895 -0.01333
O27 -0.00014 0.00239 -0.00496
O28 0.00120 0.00554 0.00176
O29 0.00491 0.00060 -0.00517
O30 0.00353 -0.00618 0.00438
O31 0.00221 0.01772 0.00976
O32 -0.02684 -0.01798 0.00801
O33 -0.01360 0.00081 -0.02791
O34 0.00103 0.00730 0.00015
O35 0.00149 -0.00003 -0.00235
O36 -0.01461 0.00018 -0.02975
K1 0.00907 0.01816 -0.01573
K2 -0.00053 0.00045 -0.00085
K3 0.00815 0.01787 -0.01494
K4 -0.02158 0.01122 -0.00126
K5 -0.00086 0.00135 -0.00023
K6 -0.00065 -0.00741 0.00838
K7 0.00998 -0.00433 0.00630
K8 -0.00189 -0.00553 0.00917
K9 0.00968 -0.00493 0.00477
K10 -0.02199 0.01042 -0.00007
K11 -0.00071 0.00036 -0.00024
K12 0.00095 0.00110 0.00050
Nb1 -0.00797 -0.01435 0.00588
Nb2 -0.01450 -0.00275 0.00897
Nb3 -0.03472 0.02892 -0.07771
Nb4 -0.01817 0.00003 0.00634
Ru1 0.01464 0.00444 -0.00791
Ru2 -0.03222 0.02581 -0.06228
Ru3 0.02421 0.01258 -0.01689
Ru4 0.01052 -0.02810 0.02000
Ta1 0.00018 0.14852 0.05767
Ta2 0.07037 -0.41398 -0.02046
Ta3 -0.00077 0.15485 0.05530
Ta4 0.00071 -0.01083 0.00357

Ta2 moved by 0.00300 -0.01470 0.00002
O1 0.00492 -0.04654 -0.01196
O2 -0.01662 -0.00141 -0.00095
O3 -0.02110 0.04190 -0.02771
O4 0.00064 0.00829 0.00445
O5 0.02896 0.01836 -0.00902
O6 -0.00148 0.00327 -0.00106
O7 0.00156 0.00541 0.00091
O8 -0.00938 -0.00100 -0.00219
O9 -0.01034 0.00896 -0.01892
O10 -0.00207 0.03519 0.00904
O11 0.00746 0.00331 -0.00966
O12 0.00720 -0.02887 0.00054
O13 0.00096 0.00289 0.00098
O14 0.00606 -0.02355 -0.00327
O15 -0.00007 0.00019 -0.00184
O16 -0.00382 0.04310 0.00920
O17 0.00741 0.00354 -0.00843
O18 -0.00136 0.00231 -0.00625
O19 0.00189 0.00257 -0.00019
O20 -0.02079 0.00849 0.01252
O21 -0.00092 -0.00476 0.00181
O22 -0.00159 -0.00554 -0.00299
O23 0.00304 -0.02471 -0.00200
O24 0.01359 -0.03470 0.01386
O25 0.00233 -0.03682 -0.00952
O26 -0.02041 0.00902 0.01629
O27 0.00048 -0.00128 0.00608
O28 -0.00180 -0.00415 0.00221
O29 0.00130 -0.00210 0.00109
O30 0.00216 0.00015 0.00051
O31 0.00047 -0.00415 -0.00365
O32 0.02502 0.01763 -0.00792
O33 0.01151 0.00021 0.02583
O34 -0.00179 -0.00342 -0.00024
O35 -0.00298 -0.00292 0.00436
O36 0.01007 0.00045 0.02362
K1 -0.00892 -0.01809 0.01400
K2 -0.00119 -0.00217 -0.00053
K3 -0.00941 -0.01765 0.01434
K4 0.02169 -0.01165 0.00045
K5 0.00037 0.00016 -0.00148
K6 0.00076 0.00692 -0.01077
K7 -0.01033 0.00460 -0.00442
K8 -0.00007 0.00868 -0.01216
K9 -0.00945 0.00490 -0.00492
K10 0.02128 -0.01213 0.00182
K11 0.00026 -0.00120 -0.00122
K12 0.00002 -0.00141 0.00133
Nb1 0.00629 0.00692 -0.00035
Nb2 0.01538 -0.00265 -0.01223
Nb3 0.03532 -0.03692 0.06280
Nb4 0.01178 0.00137 -0.01357
Ru1 -0.01126 -0.00659 0.00756
Ru2 0.02710 -0.02759 0.05298
Ru3 -0.02959 -0.01305 0.01187
Ru4 -0.01390 0.02127 -0.02516
Ta1 0.00147 -0.15830 -0.05222
Ta2 -0.07733 0.41283 0.01860
Ta3 -0.00013 -0.15600 -0.05527
Ta4 0.00941 0.00840 0.00306

Ta2 moved by -0.00475 -0.00580 0.01300
O1 -0.00940 -0.00262 0.02388
O2 -0.00827 0.00234 -0.00716
O3 0.00201 -0.00011 0.01097
O4 0.00275 0.00309 -0.00299
O5 0.00146 0.00345 0.00327
O6 0.00166 0.00015 0.00454
O7 0.00834 0.02991 0.01171
O8 -0.00009 0.00280 -0.00686
O9 -0.02098 0.01764 -0.03880
O10 -0.00344 0.02046 0.00258
O11 0.01893 0.00879 -0.02269
O12 -0.00509 -0.01354 0.02568
O13 0.00328 -0.00407 -0.00752
O14 -0.03171 -0.01305 0.03249
O15 -0.00287 0.01218 -0.02564
O16 -0.00551 0.02878 0.00078
O17 0.01709 0.00822 -0.01894
O18 -0.00441 0.01542 -0.03277
O19 0.00775 0.02726 0.01123
O20 0.00160 -0.00053 -0.00286
O21 0.03580 -0.01619 0.03558
O22 -0.00446 -0.01643 -0.01448
O23 -0.01374 -0.00935 0.02248
O24 0.00140 -0.01935 0.04332
O25 -0.01062 -0.00596 0.02214
O26 0.00003 -0.00017 0.00230
O27 -0.00062 -0.00007 -0.00761
O28 0.00829 -0.01780 -0.00878
O29 0.00803 -0.00277 -0.00771
O30 0.00522 -0.00289 0.00539
O31 -0.00289 -0.01625 -0.01734
O32 -0.00374 0.00213 0.00450
O33 -0.00306 0.00000 -0.00359
O34 0.00931 -0.01806 -0.01238
O35 0.00225 -0.00373 -0.00353
O36 -0.00607 0.00102 -0.00916
K1 -0.00531 -0.02303 0.00573
K2 -0.00046 -0.00251 0.00111
K3 -0.00615 -0.02361 0.00695
K4 0.00235 0.00262 -0.01026
K5 -0.00008 0.00074 0.00286
K6 -0.00464 0.00986 0.02199
K7 0.00106 0.00373 -0.00839
K8 -0.00592 0.01154 0.02088
K9 0.00232 0.00453 -0.00800
K10 0.00112 0.00295 -0.00881
K11 -0.00031 -0.00084 0.00302
K12 0.00085 -0.00173 0.00357
Nb1 -0.10265 -0.02166 0.02717
Nb2 -0.00313 0.01018 0.00934
Nb3 0.05353 -0.05075 0.11834
Nb4 -0.00937 0.01603 0.01123
Ru1 -0.01258 -0.01660 0.04381
Ru2 0.04204 -0.03936 0.09339
Ru3 -0.00402 -0.02717 -0.02292
Ru4 -0.00135 0.02249 0.01735
Ta1 0.00658 -0.01405 -0.00842
Ta2 0.14601 0.15124 -0.35001
Ta3 0.00404 -0.01443 -0.01688
Ta4 -0.10213 -0.02087 0.03493

Ta2 moved by 0.00475 0.00580 -0.01300
O1 0.00734 0.00546 -0.02530
O2 0.00026 -0.00343 0.00775
O3 -0.00077 -0.00142 -0.00773
O4 0.00002 0.00456 0.00832
O5 0.00520 -0.00248 -0.00601
O6 -0.00332 0.00011 -0.00348
O7 -0.00876 -0.02400 -0.00829
O8 0.00163 -0.00243 0.00350
O9 0.02317 -0.01823 0.04238
O10 0.00505 -0.01454 0.00039
O11 -0.02444 -0.01101 0.02450
O12 0.01624 0.00363 -0.00736
O13 0.00017 0.00254 0.00661
O14 0.02361 0.01367 -0.03256
O15 0.00221 -0.01084 0.02517
O16 0.00527 -0.01497 0.00232
O17 -0.01821 -0.00804 0.01919
O18 0.00252 -0.01101 0.02620
O19 -0.00764 -0.02565 -0.00970
O20 0.00089 0.00034 -0.00116
O21 -0.03653 0.01513 -0.03656
O22 0.00269 0.02018 0.01745
O23 0.02277 0.01098 -0.02986
O24 0.00255 0.01613 -0.03646
O25 0.00649 0.01085 -0.02203
O26 0.00334 0.00011 0.00046
O27 0.00096 0.00118 0.00872
O28 -0.00903 0.01930 0.01285
O29 -0.00180 0.00126 0.00363
O30 0.00047 -0.00314 -0.00048
O31 0.00550 0.02987 0.02335
O32 0.00202 -0.00229 -0.00434
O33 0.00091 0.00089 0.00130
O34 -0.00993 0.02180 0.01218
O35 -0.00376 0.00078 0.00553
O36 0.00156 -0.00026 0.00317
K1 0.00536 0.02335 -0.00728
K2 -0.00125 0.00079 -0.00248
K3 0.00499 0.02360 -0.00774
K4 -0.00277 -0.00292 0.00941
K5 -0.00041 0.00077 -0.00458
K6 0.00467 -0.01003 -0.02397
K7 -0.00127 -0.00359 0.01025
K8 0.00404 -0.00873 -0.02432
K9 -0.00223 -0.00445 0.00785
K10 -0.00133 -0.00476 0.01059
K11 -0.00014 0.00000 -0.00446
K12 0.00011 0.00141 -0.00173
Nb1 0.10216 0.01450 -0.02220
Nb2 0.00386 -0.01574 -0.01253
Nb3 -0.05248 0.04241 -0.13257
Nb4 0.00311 -0.01445 -0.01850
Ru1 0.01590 0.01446 -0.04416
Ru2 -0.04747 0.03777 -0.10269
Ru3 -0.00135 0.02668 0.01789
Ru4 -0.00202 -0.02927 -0.02247
Ta1 -0.00504 0.00265 0.01285
Ta2 -0.15130 -0.15265 0.34902
Ta3 -0.00481 0.01498 0.01794
Ta4 0.11104 0.01818 -0.02778

Ta3 moved by 0.01500 0.00000 0.00000
O1 0.02518 -0.00410 -0.00276
O2 -0.00837 -0.00056 0.00232
O3 0.02693 -0.00195 0.00509
O4 -0.01067 0.02526 0.01723
O5 0.02961 0.00095 -0.00431
O6 -0.04412 0.01453 -0.03234
O7 -0.00964 0.02135 0.01416
O8 0.00174 -0.00174 -0.00367
O9 0.00171 -0.00064 0.00063
O10 0.02554 0.00976 0.00506
O11 -0.00714 -0.00145 0.00266
O12 0.00332 -0.00387 0.00276
O13 0.00313 0.00235 0.00352
O14 0.00606 0.00355 -0.00253
O15 -0.00319 0.00006 -0.00184
O16 -0.00397 -0.00083 -0.00864
O17 0.00330 0.00251 0.00042
O18 0.00100 0.00209 0.00210
O19 -0.00986 -0.02570 -0.00763
O20 0.00926 0.00287 -0.00845
O21 -0.00323 -0.00097 -0.00248
O22 -0.00167 0.01450 0.00297
O23 -0.00204 -0.00332 -0.00324
O24 0.00810 -0.00255 0.00992
O25 -0.00459 0.01495 -0.00130
O26 0.03558 0.00399 -0.00418
O27 0.00166 -0.01100 0.02662
O28 -0.01347 -0.02538 -0.00468
O29 0.01052 0.00129 -0.00536
O30 0.00614 -0.01273 0.02483
O31 -0.00094 -0.00120 -0.00501
O32 -0.04360 -0.00518 0.01110
O33 0.02658 -0.00215 0.00521
O34 0.00121 0.00384 0.00354
O35 -0.03486 -0.00557 0.00983
O36 -0.01381 0.00967 -0.02393
K1 0.01702 -0.01877 0.00008
K2 0.01428 0.01089 0.01330
K3 -0.00769 -0.00143 -0.00853
K4 0.01653 0.01161 0.01400
K5 0.00115 0.00130 -0.00077
K6 0.00115 -0.00053 -0.00167
K7 0.01397 -0.01744 0.00182
K8 -0.00730 0.01026 -0.00654
K9 0.00132 0.00165 0.00015
K10 -0.00741 0.00634 -0.00354
K11 -0.00670 -0.00296 -0.01178
K12 0.00129 -0.00120 -0.00049
Nb1 0.00719 0.02989 0.01926
Nb2 0.16210 0.01885 -0.05243
Nb3 0.00532 0.01021 0.00056
Nb4 -0.03281 0.00878 -0.02984
Ru1 0.00296 -0.01500 -0.00981
Ru2 -0.01164 -0.01354 -0.00998
Ru3 0.12893 0.02217 -0.04728
Ru4 0.03039 -0.02940 0.04828
Ta1 0.05190 -0.03413 0.06970
Ta2 -0.01218 -0.00255 -0.00024
Ta3 -0.38667 -0.00039 -0.00439
Ta4 0.00549 -0.01722 -0.00746

Ta3 moved by -0.01500 0.00000 0.00000
O1 -0.02733 0.00261 -0.00044
O2 0.00032 -0.00057 -0.00162
O3 -0.02525 -0.00030 -0.00026
O4 0.01330 -0.01762 -0.01178
O5 -0.03536 -0.00236 0.00735
O6 0.04230 -0.01419 0.03324
O7 0.00920 -0.01527 -0.01071
O8 -0.00004 0.00207 0.00022
O9 0.00053 -0.00003 0.00310
O10 -0.02397 -0.00214 -0.00136
O11 0.00164 -0.00081 -0.00069
O12 0.00439 -0.00350 0.00970
O13 0.00034 -0.00380 -0.00439
O14 -0.00661 -0.00164 -0.00031
O15 0.00261 0.00134 0.00132
O16 0.00377 0.01477 0.01187
O17 -0.00460 -0.00234 -0.00015
O18 -0.00297 0.00228 -0.00854
O19 0.01016 0.02716 0.00893
O20 -0.00672 -0.00310 0.00441
O21 0.00250 -0.00009 0.00143
O22 -0.00012 -0.01034 0.00019
O23 0.00451 0.00379 -0.00156
O24 0.00019 -0.00404 0.00454
O25 0.00051 -0.00797 0.00246
O26 -0.02040 -0.00146 0.00140
O27 -0.00146 0.01206 -0.02538
O28 0.01266 0.02674 0.00877
O29 -0.00428 -0.00280 0.00130
O30 -0.00025 0.00664 -0.01979
O31 0.00362 0.01472 0.01114
O32 0.04156 0.00495 -0.01088
O33 -0.02944 0.00367 -0.00878
O34 -0.00192 -0.00008 -0.00367
O35 0.03340 0.00262 -0.00779
O36 0.00927 -0.00892 0.01792
K1 -0.01679 0.01809 -0.00142
K2 -0.01632 -0.01291 -0.01506
K3 0.00672 0.00200 0.00770
K4 -0.01661 -0.01162 -0.01446
K5 -0.00166 0.00020 -0.00098
K6 -0.00101 0.00014 -0.00079
K7 -0.01452 0.01810 0.00004
K8 0.00522 -0.00711 0.00359
K9 -0.00118 -0.00158 -0.00030
K10 0.00725 -0.00832 0.00535
K11 0.00616 0.00207 0.01024
K12 -0.00032 0.00086 0.00229
Nb1 -0.00858 -0.03705 -0.01376
Nb2 -0.15983 -0.02398 0.04845
Nb3 -0.00472 -0.01825 -0.01566
Nb4 0.02647 -0.00724 0.02239
Ru1 0.00041 0.01274 0.00935
Ru2 0.00631 0.01209 0.00063
Ru3 -0.13498 -0.02286 0.04279
Ru4 -0.03376 0.02257 -0.05370
Ta1 -0.05020 0.02306 -0.06489
Ta2 0.00493 0.00158 -0.00237
Ta3 0.38669 0.00074 0.00511
Ta4 0.00428 0.01463 0.01427

Ta3 moved by -0.00300 0.01470 -0.00002
O1 -0.00387 0.05369 0.01481
O2 -0.00173 0.00118 -0.00370
O3 -0.00868 0.02706 -0.00642
O4 0.00252 0.01043 0.00387
O5 0.00116 0.02512 -0.00278
O6 -0.00038 0.00382 -0.00142
O7 0.00124 0.00714 0.00124
O8 -0.01828 -0.01406 0.00422
O9 -0.00787 -0.00067 -0.01822
O10 -0.00413 0.01397 -0.00313
O11 0.00060 0.00112 -0.00282
O12 -0.00766 -0.00451 -0.02038
O13 0.00196 -0.00512 -0.00206
O14 0.02206 -0.00755 -0.01658
O15 0.00041 -0.00256 0.00253
O16 0.00096 0.01482 0.00649
O17 0.01640 -0.00554 -0.01052
O18 -0.00194 0.00442 -0.00945
O19 -0.00204 0.00029 0.00244
O20 -0.00608 -0.00468 0.00779
O21 -0.00010 -0.00354 0.00111
O22 0.00196 -0.03764 -0.00937
O23 -0.02308 -0.01827 0.00500
O24 0.02540 -0.04197 0.03727
O25 0.00134 -0.03251 -0.00790
O26 -0.00505 0.02507 0.00237
O27 -0.00001 0.00054 0.00296
O28 -0.00274 -0.00128 0.00359
O29 -0.00318 -0.00474 0.00613
O30 0.00239 -0.00268 0.00396
O31 0.00237 0.01246 0.00675
O32 0.01281 0.00099 -0.00049
O33 -0.00541 0.02444 -0.00065
O34 0.00047 -0.00213 -0.00195
O35 0.00913 -0.00049 0.00191
O36 0.00846 -0.00840 0.01661
K1 -0.01997 0.01084 -0.00108
K2 0.00782 -0.00548 0.00360
K3 -0.00124 -0.00702 0.00998
K4 0.00947 -0.00514 0.00458
K5 0.00027 0.00238 -0.00109
K6 -0.00064 0.00036 -0.00033
K7 -0.02203 0.01212 -0.00056
K8 0.00720 0.01895 -0.01601
K9 0.00073 0.00116 -0.00015
K10 0.00866 0.01717 -0.01298
K11 -0.00090 -0.00699 0.00828
K12 -0.00023 0.00082 0.00174
Nb1 0.02734 0.01009 -0.01365
Nb2 -0.00388 -0.01395 -0.00173
Nb3 0.01213 -0.02874 0.01823
Nb4 0.00931 0.00799 -0.01100
Ru1 -0.01034 -0.00372 0.00741
Ru2 -0.01045 0.13549 0.04074
Ru3 -0.00994 -0.00986 0.00116
Ru4 -0.03392 0.03413 -0.05880
Ta1 -0.03577 0.02670 -0.05711
Ta2 -0.00967 0.15466 0.04809
Ta3 0.07639 -0.37722 0.00197
Ta4 -0.00976 -0.00298 0.01552

Ta3 moved by 0.00300 -0.01470 0.00002
O1 0.00212 -0.04054 -0.01130
O2 -0.00625 -0.00228 0.00437
O3 0.01062 -0.02904 0.01092
O4 0.00029 -0.00287 0.00143
O5 0.00757 -0.02376 -0.00099
O6 -0.00128 -0.00356 0.00246
O7 -0.00179 -0.00119 0.00224
O8 0.01986 0.01453 -0.00750
O9 0.01005 0.00019 0.02185
O10 0.00589 -0.02062 0.00053
O11 -0.00613 -0.00340 0.00476
O12 0.01527 -0.00297 0.03259
O13 0.00149 0.00362 0.00117
O14 -0.02246 0.00932 0.01357
O15 -0.00100 0.00393 -0.00300
O16 -0.00115 -0.00096 -0.00328
O17 -0.01755 0.00583 0.01080
O18 -0.00006 -0.00003 0.00294
O19 0.00219 0.00125 -0.00098
O20 0.00866 0.00446 -0.01192
O21 -0.00060 0.00250 -0.00213
O22 -0.00372 0.04146 0.01244
O23 0.02534 0.01853 -0.00980
O24 -0.01698 0.03523 -0.02259
O25 -0.00543 0.03958 0.00909
O26 0.00625 -0.02569 0.00125
O27 0.00033 0.00060 -0.00188
O28 0.00211 0.00285 0.00047
O29 0.00953 0.00325 -0.01024
O30 0.00330 -0.00338 0.00098
O31 0.00030 0.00096 -0.00071
O32 -0.01449 -0.00117 0.00057
O33 0.00242 -0.02290 -0.00323
O34 -0.00116 0.00587 0.00176
O35 -0.01082 -0.00250 0.00022
O36 -0.01303 0.00918 -0.02275
K1 0.02044 -0.01125 -0.00027
K2 -0.00970 0.00383 -0.00500
K3 0.00016 0.00743 -0.01085
K4 -0.00974 0.00480 -0.00539
K5 -0.00076 -0.00088 -0.00064
K6 0.00079 -0.00075 -0.00210
K7 0.02128 -0.01174 0.00241
K8 -0.00899 -0.01558 0.01274
K9 -0.00060 -0.00111 0.00002
K10 -0.00916 -0.01939 0.01515
K11 0.00050 0.00627 -0.00986
K12 0.00118 -0.00115 0.00009
Nb1 -0.02856 -0.01738 0.01893
Nb2 0.00447 0.00842 -0.00141
Nb3 -0.01146 0.02071 -0.03310
Nb4 -0.01569 -0.00647 0.00377
Ru1 0.01375 0.00160 -0.00781
Ru2 0.00506 -0.13770 -0.05071
Ru3 0.00472 0.00939 -0.00627
Ru4 0.03050 -0.04095 0.05351
Ta1 0.03739 -0.03773 0.06207
Ta2 0.00252 -0.15382 -0.04978
Ta3 -0.07717 0.37685 -0.00096
Ta4 0.01935 0.00033 -0.00860

Ta3 moved by -0.00475 -0.00580 0.01300
O1 -0.00886 -0.00929 0.02368
O2 0.00073 -0.00327 -0.00597
O3 0.00297 -0.01781 0.04158
O4 0.00940 -0.01574 -0.00788
O5 -0.01252 -0.01079 0.02743
O6 0.03345 -0.01625 0.03831
O7 0.00676 -0.01454 -0.00860
O8 -0.00426 0.00267 0.00445
O9 -0.00154 -0.00093 -0.00248
O10 -0.00661 0.00146 0.02840
O11 0.00118 -0.00325 -0.00417
O12 0.00066 -0.00372 0.00055
O13 0.00337 -0.00319 -0.00752
O14 -0.00183 0.00030 -0.00098
O15 0.00170 0.00132 0.00345
O16 -0.00448 -0.01306 -0.01958
O17 -0.00004 0.00016 -0.00010
O18 -0.00207 0.00198 -0.01166
O19 0.00683 0.02542 0.01108
O20 0.01873 0.00968 -0.02628
O21 0.00175 -0.00001 0.00290
O22 -0.00439 0.02179 0.00399
O23 -0.00037 0.00362 0.00243
O24 0.00680 -0.00390 0.01831
O25 -0.00727 0.02675 0.00120
O26 -0.01411 -0.01340 0.03062
O27 -0.00106 0.01170 -0.02475
O28 0.00774 0.02398 0.01156
O29 0.02105 0.00829 -0.02311
O30 0.00061 0.00776 -0.02261
O31 -0.00248 -0.01067 -0.01346
O32 -0.00195 0.00313 -0.00764
O33 -0.00683 -0.01091 0.02532
O34 0.00133 -0.00010 -0.00746
O35 -0.00429 0.00021 -0.00258
O36 -0.02514 0.01907 -0.04605
K1 0.00150 0.00230 -0.01089
K2 0.00144 0.00294 -0.00961
K3 -0.00583 0.01073 0.02189
K4 0.00155 0.00477 -0.00868
K5 0.00022 -0.00085 0.00162
K6 0.00067 -0.00042 0.00269
K7 0.00201 0.00335 -0.00855
K8 -0.00573 -0.02014 0.00447
K9 0.00001 -0.00182 0.00324
K10 -0.00614 -0.02573 0.00756
K11 -0.00564 0.00972 0.02208
K12 0.00042 -0.00067 0.00524
Nb1 -0.00065 -0.03411 -0.02137
Nb2 -0.10244 -0.01071 0.01639
Nb3 0.00041 0.02374 0.01815
Nb4 -0.01857 -0.01705 0.04875
Ru1 -0.00193 0.01085 0.01121
Ru2 0.00063 -0.01226 -0.01989
Ru3 -0.09584 -0.01324 0.01936
Ru4 0.04497 -0.04828 0.09326
Ta1 0.05450 -0.05225 0.11807
Ta2 0.00006 -0.01207 -0.01761
Ta3 0.11829 0.14908 -0.34845
Ta4 0.00111 0.01366 0.01866

Ta3 moved by 0.00475 0.00580 -0.01300
O1 0.00672 0.00782 -0.02698
O2 -0.00874 0.00215 0.00668
O3 0.00188 0.01367 -0.03240
O4 -0.00674 0.02337 0.01326
O5 0.01200 0.01049 -0.02703
O6 -0.03521 0.01657 -0.03739
O7 -0.00722 0.02056 0.01210
O8 0.00597 -0.00231 -0.00789
O9 0.00379 0.00026 0.00619
O10 0.00809 0.00617 -0.02466
O11 -0.00671 0.00096 0.00611
O12 0.00702 -0.00364 0.01191
O13 0.00010 0.00171 0.00662
O14 0.00129 0.00160 -0.00185
O15 -0.00230 0.00006 -0.00400
O16 0.00422 0.02694 0.02273
O17 -0.00123 0.00000 0.00035
O18 0.00009 0.00240 0.00520
O19 -0.00654 -0.02391 -0.00970
O20 -0.01617 -0.00985 0.02211
O21 -0.00245 -0.00104 -0.00392
O22 0.00263 -0.01755 -0.00077
O23 0.00281 -0.00315 -0.00723
O24 0.00150 -0.00269 -0.00383
O25 0.00313 -0.01971 -0.00006
O26 0.02413 0.01462 -0.03052
O27 0.00131 -0.01062 0.02594
O28 -0.00850 -0.02257 -0.00753
O29 -0.01469 -0.00980 0.01905
O30 0.00522 -0.01385 0.02764
O31 0.00521 0.02410 0.01959
O32 -0.00007 -0.00337 0.00789
O33 0.00091 0.01484 -0.03408
O34 -0.00204 0.00388 0.00733
O35 0.00270 -0.00320 0.00468
O36 0.02055 -0.01827 0.03992
K1 -0.00160 -0.00256 0.00950
K2 -0.00315 -0.00472 0.00820
K3 0.00467 -0.00998 -0.02233
K4 -0.00195 -0.00501 0.00788
K5 -0.00072 0.00235 -0.00334
K6 -0.00052 0.00003 -0.00514
K7 -0.00225 -0.00310 0.01047
K8 0.00386 0.02372 -0.00755
K9 0.00012 0.00188 -0.00339
K10 0.00577 0.02330 -0.00562
K11 0.00531 -0.01081 -0.02407
K12 0.00054 0.00033 -0.00343
Nb1 -0.00073 0.02691 0.02681
Nb2 0.10420 0.00540 -0.01996
Nb3 0.00019 -0.03169 -0.03316
Nb4 0.01214 0.01858 -0.05610
Ru1 0.00533 -0.01304 -0.01158
Ru2 -0.00595 0.01077 0.01051
Ru3 0.08998 0.01274 -0.02433
Ru4 -0.04867 0.04151 -0.09879
Ta1 -0.05228 0.04096 -0.11272
Ta2 -0.00727 0.01108 0.01496
Ta3 -0.11833 -0.14896 0.34963
Ta4 0.00861 -0.01629 -0.01189

Ta4 moved by 0.01500 0.00000 0.00000
O1 -0.01346 0.02072 0.01379
O2 0.01952 -0.00027 0.00011
O3 -0.00231 -0.00140 0.00009
O4 -0.00087 -0.00443 -0.00612
O5 0.00841 0.00281 -0.00167
O6 -0.00071 -0.00017 -0.00193
O7 0.02629 0.00550 0.00183
O8 0.01045 0.00304 -0.00776
O9 0.00459 -0.01233 0.02886
O10 0.00196 0.00519 0.00474
O11 -0.03536 -0.00466 0.00897
O12 -0.04292 0.01020 -0.02580
O13 0.00113 0.01055 -0.00057
O14 0.05593 0.00937 -0.01867
O15 -0.01202 0.01002 -0.02128
O16 -0.01300 -0.01979 -0.00493
O17 0.00723 0.00247 -0.00446
O18 0.02889 0.00045 0.00146
O19 -0.00137 0.01406 0.00083
O20 0.00015 -0.00254 -0.00342
O21 0.02634 0.00044 -0.00238
O22 0.00027 0.00579 0.00515
O23 -0.03584 -0.00346 0.00557
O24 0.00691 -0.01559 0.03532
O25 -0.01580 -0.02361 -0.00635
O26 -0.00213 -0.00003 0.00302
O27 0.00045 0.00042 -0.00159
O28 -0.00322 -0.00768 -0.00810
O29 0.00807 0.00170 -0.00236
O30 0.00670 -0.00194 0.00486
O31 -0.00933 0.02847 0.01747
O32 -0.00171 -0.00254 -0.00136
O33 0.00072 0.00039 0.00403
O34 0.02722 0.00196 -0.00113
O35 -0.00496 -0.00181 0.00265
O36 -0.00512 -0.00040 -0.00460
K1 0.00098 0.00078 -0.00050
K2 0.00019 -0.00111 -0.00116
K3 0.01582 -0.01967 0.00075
K4 0.01574 0.01208 0.01426
K5 0.00114 0.00135 -0.00082
K6 0.01573 0.01200 0.01379
K7 -0.00717 -0.00222 -0.00911
K8 -0.00023 0.00090 -0.00219
K9 0.01506 -0.01807 0.00065
K10 -0.00712 0.00754 -0.00403
K11 -0.00663 -0.00260 -0.01077
K12 -0.00599 0.00833 -0.00423
Nb1 0.03924 -0.03527 0.06857
Nb2 0.00462 0.01191 0.00712
Nb3 0.15384 0.01826 -0.06517
Nb4 -0.01279 -0.00895 -0.00624
Ru1 0.03480 -0.02602 0.05716
Ru2 -0.02977 0.00608 -0.02808
Ru3 -0.01151 -0.00692 -0.00430
Ru4 -0.00073 -0.01766 -0.01185
Ta1 0.00900 0.02587 0.01765
Ta2 0.14832 0.02622 -0.05765
Ta3 0.00018 -0.01467 -0.01024
Ta4 -0.41383 -0.00909 0.02211

Ta4 moved by -0.01500 0.00000 0.00000
O1 0.01138 -0.02009 -0.01596
O2 -0.03899 -0.00317 0.00617
O3 0.00356 -0.00012 0.00315
O4 0.00364 0.01218 0.01148
O5 -0.00156 -0.00180 -0.00117
O6 -0.00098 0.00045 0.00291
O7 -0.02679 0.00225 0.00249
O8 -0.00871 -0.00263 0.00430
O9 -0.00218 0.01173 -0.02524
O10 -0.00036 0.00045 -0.00193
O11 0.03000 0.00243 -0.00713
O12 0.05062 -0.01754 0.03817
O13 0.00233 -0.01222 -0.00042
O14 -0.04400 -0.00474 0.00966
O15 0.01148 -0.00868 0.02082
O16 0.01297 0.03380 0.00810
O17 -0.00869 -0.00234 0.00482
O18 -0.02999 0.00312 -0.00609
O19 0.00158 -0.01238 0.00072
O20 0.00256 0.00241 -0.00068
O21 -0.02753 -0.00083 -0.00008
O22 -0.00208 -0.00184 -0.00212
O23 0.03823 0.00386 -0.01027
O24 0.00127 0.00894 -0.02075
O25 0.01162 0.03053 0.00765
O26 0.00535 0.00000 -0.00016
O27 -0.00007 0.00069 0.00276
O28 0.00257 0.00917 0.01217
O29 -0.00201 -0.00320 -0.00166
O30 -0.00103 -0.00412 0.00006
O31 0.01215 -0.01492 -0.01150
O32 -0.00018 0.00225 0.00158
O33 -0.00285 0.00051 -0.00628
O34 -0.02792 -0.00010 0.00020
O35 0.00351 -0.00113 -0.00068
O36 0.00061 0.00112 -0.00143
K1 -0.00103 -0.00101 -0.00090
K2 -0.00194 -0.00061 -0.00020
K3 -0.01662 0.01973 -0.00166
K4 -0.01636 -0.01263 -0.01545
K5 -0.00167 0.00016 -0.00090
K6 -0.01535 -0.01215 -0.01591
K7 0.00683 0.00235 0.01095
K8 -0.00175 0.00216 -0.00075
K9 -0.01517 0.01855 -0.00084
K10 0.00678 -0.00933 0.00581
K11 0.00630 0.00183 0.00940
K12 0.00708 -0.00874 0.00605
Nb1 -0.04059 0.02797 -0.06335
Nb2 -0.00386 -0.01749 -0.01032
Nb3 -0.15482 -0.02671 0.05111
Nb4 0.00652 0.01011 -0.00122
Ru1 -0.03156 0.02392 -0.05757
Ru2 0.02457 -0.00762 0.01870
Ru3 0.00616 0.00672 -0.00058
Ru4 -0.00257 0.01091 0.00676
Ta1 -0.00745 -0.03689 -0.01303
Ta2 -0.15429 -0.02655 0.05432
Ta3 -0.00103 0.01482 0.01113
Ta4 0.42234 0.00645 -0.01522

Ta4 moved by -0.00300 0.01470 -0.00002
O1 0.00043 0.00670 -0.00041
O2 -0.00330 0.02247 -0.00211
O3 0.00064 -0.00382 0.00355
O4 0.00172 0.01144 0.00616
O5 0.02363 -0.00536 -0.01409
O6 -0.01103 0.00134 -0.02193
O7 -0.00369 0.02835 0.00419
O8 -0.00793 -0.00477 0.00834
O9 0.00101 0.00029 0.00272
O10 0.00157 -0.00149 -0.00046
O11 0.00823 0.00057 0.00069
O12 0.00453 0.00028 0.00407
O13 0.00462 -0.03542 -0.00936
O14 -0.00852 0.02226 0.00043
O15 0.01117 -0.00853 0.02038
O16 -0.00226 0.00708 0.00360
O17 -0.00929 -0.00380 0.00835
O18 -0.01037 0.03014 -0.01157
O19 0.00389 -0.04273 -0.01091
O20 -0.02172 -0.01854 0.00459
O21 -0.00336 0.02076 0.00428
O22 -0.00025 -0.00263 -0.00034
O23 0.01255 -0.00004 -0.00033
O24 0.00442 -0.00371 0.01046
O25 -0.00497 0.00000 0.00178
O26 0.00322 0.00189 -0.00230
O27 -0.01163 -0.00012 -0.02600
O28 0.00074 0.00937 0.00820
O29 0.02695 -0.00855 -0.01697
O30 0.02612 -0.04288 0.03578
O31 0.00310 0.01039 0.00219
O32 -0.02383 -0.01535 0.00797
O33 -0.00157 0.00238 -0.00650
O34 -0.00343 0.03632 0.00571
O35 0.00172 0.00050 -0.00288
O36 -0.00253 -0.00263 -0.00161
K1 0.00131 0.00149 -0.00083
K2 -0.00200 -0.00037 0.00066
K3 -0.02120 0.01139 -0.00130
K4 0.00827 -0.00580 0.00383
K5 0.00015 0.00239 -0.00083
K6 0.01037 -0.00484 0.00419
K7 -0.00041 -0.00702 0.00905
K8 -0.00155 0.00244 -0.00094
K9 -0.02129 0.01274 -0.00126
K10 0.00780 0.01760 -0.01407
K11 -0.00131 -0.00733 0.01021
K12 0.00876 0.01633 -0.01283
Nb1 -0.03813 0.04197 -0.06682
Nb2 0.01450 -0.03041 0.02494
Nb3 -0.01154 -0.01647 -0.00218
Nb4 -0.01655 0.16564 0.04899
Ru1 -0.02634 0.02624 -0.05369
Ru2 0.01022 0.00580 -0.01149
Ru3 -0.00842 0.13437 0.04303
Ru4 -0.01525 -0.00387 0.00756
Ta1 0.03226 0.00927 -0.01414
Ta2 -0.00488 -0.00934 -0.00311
Ta3 -0.01613 -0.00173 0.01169
Ta4 0.08079 -0.37266 0.00371

Ta4 moved by 0.00300 -0.01470 0.00002
O1 -0.00235 -0.00619 -0.00193
O2 -0.00249 -0.02332 0.00179
O3 0.00058 0.00227 -0.00030
O4 0.00105 -0.00375 -0.00083
O5 -0.01667 0.00649 0.01129
O6 0.00928 -0.00087 0.02283
O7 0.00311 -0.03540 -0.00662
O8 0.00976 0.00516 -0.01178
O9 0.00127 -0.00098 0.00106
O10 0.00002 0.00708 0.00326
O11 -0.01353 -0.00281 0.00114
O12 0.00317 -0.00765 0.00837
O13 -0.00119 0.03393 0.00843
O14 0.00578 -0.02102 -0.00228
O15 -0.01174 0.00987 -0.02090
O16 0.00201 0.00677 -0.00034
O17 0.00784 0.00394 -0.00805
O18 0.00920 -0.02640 0.00663
O19 -0.00363 0.04402 0.01232
O20 0.02423 0.01817 -0.00873
O21 0.00193 -0.02154 -0.00674
O22 -0.00155 0.00664 0.00338
O23 -0.01028 0.00042 -0.00434
O24 0.00386 -0.00287 0.00398
O25 0.00095 0.00711 -0.00052
O26 0.00003 -0.00194 0.00511
O27 0.01196 0.00108 0.02702
O28 -0.00138 -0.00789 -0.00418
O29 -0.02080 0.00690 0.01282
O30 -0.02035 0.03669 -0.03072
O31 -0.00045 0.00325 0.00394
O32 0.02187 0.01518 -0.00760
O33 -0.00058 -0.00146 0.00422
O34 0.00278 -0.02002 -0.00013
O35 -0.00312 -0.00341 0.00484
O36 -0.00195 0.00338 -0.00440
K1 -0.00134 -0.00170 -0.00056
K2 0.00025 -0.00134 -0.00201
K3 0.02069 -0.01109 0.00039
K4 -0.00877 0.00557 -0.00470
K5 -0.00067 -0.00089 -0.00088
K6 -0.01012 0.00437 -0.00662
K7 0.00021 0.00728 -0.00727
K8 -0.00043 0.00061 -0.00198
K9 0.02093 -0.01248 0.00106
K10 -0.00785 -0.01912 0.01550
K11 0.00084 0.00640 -0.01157
K12 -0.00801 -0.01700 0.01502
Nb1 0.03664 -0.04910 0.07203
Nb2 -0.01370 0.02482 -0.02797
Nb3 0.01231 0.00844 -0.01300
Nb4 0.01035 -0.16272 -0.05557
Ru1 0.02980 -0.02834 0.05348
Ru2 -0.01546 -0.00732 0.00212
Ru3 0.00296 -0.13547 -0.04853
Ru4 0.01182 -0.00308 -0.01266
Ta1 -0.03056 -0.02027 0.01866
Ta2 -0.00263 0.00858 0.00073
Ta3 0.01530 0.00206 -0.01070
Ta4 -0.07116 0.37094 0.00301

Ta4 moved by -0.00475 -0.00580 0.01300
O1 0.00802 -0.01973 -0.01363
O2 -0.02594 -0.01229 0.02771
O3 0.00247 0.00006 0.00408
O4 -0.00253 -0.01417 -0.01407
O5 0.00272 -0.00026 -0.00192
O6 -0.00388 -0.00037 -0.00486
O7 -0.00937 -0.00590 0.02553
O8 0.02294 0.01021 -0.02555
O9 -0.00121 0.01086 -0.02332
O10 0.00225 -0.00110 -0.00604
O11 -0.00409 0.00081 -0.00401
O12 0.04044 -0.01969 0.04342
O13 -0.00229 0.01966 0.00216
O14 -0.02634 -0.01315 0.02972
O15 -0.02300 0.01899 -0.04219
O16 0.00815 0.03114 0.01104
O17 0.01748 0.00849 -0.01904
O18 -0.00107 -0.01501 0.03693
O19 -0.00447 0.02415 0.00198
O20 -0.00076 0.00331 0.00314
O21 -0.01035 -0.00846 0.01806
O22 0.00025 0.00067 -0.00401
O23 -0.00164 0.00377 -0.01025
O24 0.00005 0.01016 -0.02366
O25 0.00724 0.02831 0.00992
O26 0.00528 -0.00286 -0.00422
O27 -0.00210 0.00011 -0.00264
O28 -0.00466 -0.01842 -0.01846
O29 0.00141 -0.00068 -0.00091
O30 0.00485 -0.00306 0.01232
O31 0.00858 -0.01336 -0.00786
O32 -0.00354 0.00221 0.00466
O33 -0.00191 -0.00003 -0.00891
O34 -0.00992 -0.00254 0.02688
O35 0.00305 -0.00369 -0.00406
O36 -0.00019 0.00131 0.00065
K1 0.00002 -0.00170 0.00248
K2 -0.00050 -0.00067 0.00283
K3 0.00046 0.00424 -0.01045
K4 0.00230 0.00456 -0.00899
K5 -0.00007 -0.00118 0.00137
K6 0.00127 0.00346 -0.01069
K7 -0.00503 0.01008 0.02411
K8 -0.00079 0.00093 0.00251
K9 0.00232 0.00268 -0.00970
K10 -0.00496 -0.02433 0.00822
K11 -0.00535 0.00994 0.02144
K12 -0.00451 -0.02353 0.00738
Nb1 0.05061 -0.05859 0.12430
Nb2 0.00116 0.02541 0.02228
Nb3 -0.10111 -0.01379 0.01867
Nb4 0.00081 -0.01598 -0.02269
Ru1 0.04639 -0.04193 0.09698
Ru2 -0.01713 -0.01640 0.04015
Ru3 0.00100 -0.00750 -0.01466
Ru4 -0.00418 0.00851 0.00779
Ta1 -0.00068 -0.03443 -0.01970
Ta2 -0.10950 -0.01651 0.03151
Ta3 -0.00386 0.01544 0.01603
Ta4 0.15540 0.15184 -0.34976

Ta4 moved by 0.00475 0.00580 -0.01300
O1 -0.01008 0.02034 0.01137
O2 0.01147 0.01011 -0.02444
O3 -0.00124 -0.00161 -0.00086
O4 0.00525 0.02198 0.01943
O5 0.00412 0.00125 -0.00092
O6 0.00221 0.00066 0.00583
O7 0.00889 0.01372 -0.02112
O8 -0.02118 -0.00985 0.02222
O9 0.00356 -0.01150 0.02701
O10 -0.00066 0.00675 0.00885
O11 -0.00122 -0.00304 0.00585
O12 -0.03274 0.01233 -0.03101
O13 0.00570 -0.02138 -0.00320
O14 0.03339 0.01625 -0.03534
O15 0.02249 -0.01769 0.04181
O16 -0.00822 -0.01719 -0.00782
O17 -0.01906 -0.00834 0.01935
O18 0.00310 0.01626 -0.03628
O19 0.00475 -0.02250 -0.00038
O20 0.00343 -0.00347 -0.00726
O21 0.00605 0.01014 -0.02508
O22 -0.00207 0.00329 0.00705
O23 0.00403 -0.00338 0.00557
O24 0.00814 -0.01678 0.03818
O25 -0.01140 -0.02134 -0.00867
O26 -0.00207 0.00282 0.00705
O27 0.00246 0.00100 0.00384
O28 0.00408 0.01991 0.02259
O29 0.00466 -0.00081 -0.00309
O30 0.00083 -0.00299 -0.00739
O31 -0.00580 0.02695 0.01393
O32 0.00170 -0.00249 -0.00445
O33 -0.00022 0.00093 0.00666
O34 0.00928 0.00433 -0.02783
O35 -0.00448 0.00077 0.00606
O36 -0.00430 -0.00057 -0.00666
K1 -0.00006 0.00148 -0.00387
K2 -0.00125 -0.00105 -0.00420
K3 -0.00156 -0.00377 0.00950
K4 -0.00260 -0.00487 0.00816
K5 -0.00046 0.00269 -0.00310
K6 -0.00117 -0.00382 0.00827
K7 0.00488 -0.01014 -0.02269
K8 -0.00118 0.00213 -0.00545
K9 -0.00214 -0.00260 0.00956
K10 0.00482 0.02300 -0.00658
K11 0.00479 -0.01053 -0.02238
K12 0.00537 0.02267 -0.00541
Nb1 -0.05247 0.05157 -0.11971
Nb2 -0.00041 -0.03102 -0.02552
Nb3 0.10072 0.00555 -0.03332
Nb4 -0.00705 0.01721 0.01525
Ru1 -0.04267 0.03975 -0.09724
Ru2 0.01199 0.01486 -0.04954
Ru3 -0.00638 0.00725 0.00978
Ru4 0.00084 -0.01533 -0.01295
Ta1 0.00222 0.02344 0.02433
Ta2 0.10310 0.01597 -0.03434
Ta3 0.00305 -0.01523 -0.01507
Ta4 -0.14723 -0.15409 0.35568
```

### The stretched cell

Its vectors, as rows in Å, are:

```
 8.8632   0.0001   0.0009
-1.7723   8.6840  -0.0093
-3.5478  -4.3308   9.7106
```

It returned this stress in GPa, positive in tension:

```
 2.3242  -0.0001   0.0020
-0.0001   2.3211  -0.0024
 0.0020  -0.0024   2.3216
```

So its pressure is -2.3260 GPa from the relaxed cell's 0.0037, at a volume +1.20% from it. The largest force left on an atom is 8.7 meV/Å. Its displaced cells returned these forces in eV/Å, with the shifts in Å:

```
at rest
O1 -0.00097 0.00026 -0.00114
O2 -0.00402 -0.00053 0.00033
O3 0.00063 -0.00077 0.00161
O4 0.00137 0.00375 0.00265
O5 0.00332 0.00051 -0.00137
O6 -0.00083 0.00015 0.00051
O7 -0.00026 0.00285 0.00170
O8 0.00090 0.00024 -0.00173
O9 0.00113 -0.00031 0.00190
O10 0.00081 0.00273 0.00137
O11 -0.00276 -0.00111 0.00098
O12 0.00379 -0.00362 0.00612
O13 0.00173 -0.00069 -0.00042
O14 -0.00026 0.00095 -0.00142
O15 -0.00027 0.00069 -0.00028
O16 -0.00007 0.00695 0.00165
O17 -0.00066 0.00008 0.00013
O18 -0.00091 0.00212 -0.00309
O19 0.00012 0.00082 0.00072
O20 0.00128 -0.00009 -0.00199
O21 -0.00033 -0.00053 -0.00046
O22 -0.00090 0.00195 0.00150
O23 0.00128 0.00026 -0.00241
O24 0.00402 -0.00318 0.00703
O25 -0.00200 0.00358 0.00066
O26 0.00164 0.00000 0.00139
O27 0.00014 0.00060 0.00052
O28 -0.00030 0.00074 0.00202
O29 0.00305 -0.00075 -0.00200
O30 0.00278 -0.00296 0.00238
O31 0.00133 0.00666 0.00306
O32 -0.00081 -0.00007 0.00006
O33 -0.00109 0.00048 -0.00116
O34 -0.00036 0.00193 -0.00004
O35 -0.00069 -0.00143 0.00098
O36 -0.00217 0.00032 -0.00288
K1 -0.00003 -0.00011 -0.00066
K2 -0.00084 -0.00085 -0.00067
K3 -0.00051 0.00026 -0.00049
K4 -0.00019 -0.00012 -0.00041
K5 -0.00024 0.00074 -0.00087
K6 0.00007 -0.00017 -0.00125
K7 -0.00012 0.00010 0.00097
K8 -0.00097 0.00150 -0.00143
K9 0.00006 0.00001 -0.00010
K10 -0.00011 -0.00093 0.00090
K11 -0.00024 -0.00039 -0.00073
K12 0.00046 -0.00016 0.00087
Nb1 -0.00077 -0.00372 0.00266
Nb2 0.00035 -0.00279 -0.00157
Nb3 0.00030 -0.00402 -0.00752
Nb4 -0.00314 0.00068 -0.00366
Ru1 0.00166 -0.00102 -0.00024
Ru2 -0.00257 -0.00084 -0.00455
Ru3 -0.00268 -0.00026 -0.00245
Ru4 -0.00170 -0.00342 -0.00263
Ta1 0.00070 -0.00556 0.00227
Ta2 -0.00365 -0.00043 -0.00122
Ta3 -0.00038 0.00018 0.00049
Ta4 0.00491 -0.00128 0.00336

O1 moved by 0.01500 0.00000 0.00000
O1 -0.09817 0.00268 -0.00099
O2 -0.00118 -0.00007 0.00005
O3 0.00056 -0.01318 0.00667
O4 0.00263 0.00111 0.00075
O5 0.01833 0.01953 -0.00313
O6 0.00240 -0.00060 0.00231
O7 0.00237 0.00353 0.00125
O8 0.00314 0.00041 -0.00200
O9 0.00198 -0.00090 0.00366
O10 0.00169 0.00213 0.00159
O11 -0.00299 -0.00138 0.00096
O12 0.00394 0.00021 0.01867
O13 0.00180 -0.00108 -0.00157
O14 0.01277 -0.01097 -0.01632
O15 -0.00026 0.00153 -0.00170
O16 -0.00007 0.00635 0.00283
O17 -0.00165 -0.00019 0.00035
O18 -0.00121 0.00283 -0.00522
O19 0.00257 0.00683 0.00237
O20 0.00044 -0.00041 -0.00173
O21 0.00307 -0.00110 0.00125
O22 -0.00126 0.00166 0.00241
O23 0.01605 0.01998 -0.00415
O24 0.00378 -0.01448 0.01173
O25 0.00064 0.00132 0.00024
O26 0.01643 -0.01292 -0.01499
O27 -0.00009 0.00123 -0.00161
O28 0.00258 0.00130 0.00133
O29 0.00289 -0.00102 -0.00218
O30 0.00293 -0.00238 0.00138
O31 0.00198 0.00906 0.00531
O32 0.00228 0.00001 -0.00052
O33 -0.00053 0.00426 0.01098
O34 0.00090 -0.00039 -0.00187
O35 0.00224 -0.00090 0.00052
O36 -0.00128 -0.00037 -0.00107
K1 0.00007 0.00029 -0.00053
K2 -0.00123 -0.00129 -0.00115
K3 0.00208 0.00013 -0.00034
K4 0.00190 -0.00013 -0.00048
K5 -0.00048 0.00075 -0.00088
K6 0.00053 -0.00010 -0.00078
K7 0.00181 0.00006 0.00082
K8 0.00146 0.00138 -0.00110
K9 -0.00041 -0.00053 -0.00067
K10 0.00008 -0.00042 0.00095
K11 0.00026 -0.00025 -0.00025
K12 0.00026 -0.00011 0.00089
Nb1 -0.01396 -0.00944 0.00577
Nb2 -0.01288 -0.00331 0.00373
Nb3 -0.00289 -0.00366 -0.01435
Nb4 -0.00170 0.00171 -0.00061
Ru1 0.00320 0.00004 0.00247
Ru2 -0.00294 0.00188 -0.00883
Ru3 -0.01433 -0.00426 0.00017
Ru4 -0.00449 -0.00292 -0.00788
Ta1 -0.00187 -0.00184 -0.00291
Ta2 0.02347 -0.00209 -0.00241
Ta3 0.02757 0.00292 0.00222
Ta4 -0.00718 -0.00243 0.00859

O1 moved by -0.01500 0.00000 0.00000
O1 0.09617 -0.00216 -0.00131
O2 -0.00691 -0.00099 0.00065
O3 0.00059 0.01165 -0.00349
O4 0.00013 0.00635 0.00453
O5 -0.01184 -0.01886 0.00039
O6 -0.00405 0.00088 -0.00130
O7 -0.00287 0.00219 0.00218
O8 -0.00128 0.00010 -0.00148
O9 0.00029 0.00027 0.00016
O10 -0.00008 0.00387 0.00140
O11 -0.00250 -0.00084 0.00098
O12 0.00353 -0.00740 -0.00649
O13 0.00167 -0.00030 0.00073
O14 -0.01337 0.01312 0.01371
O15 -0.00030 -0.00014 0.00112
O16 -0.00008 0.00749 0.00045
O17 0.00029 0.00036 -0.00007
O18 -0.00061 0.00140 -0.00094
O19 -0.00233 -0.00521 -0.00094
O20 0.00216 0.00022 -0.00228
O21 -0.00373 0.00006 -0.00216
O22 -0.00054 0.00232 0.00062
O23 -0.01341 -0.01914 -0.00066
O24 0.00437 0.00810 0.00240
O25 -0.00465 0.00536 0.00086
O26 -0.01304 0.01266 0.01750
O27 0.00036 -0.00002 0.00262
O28 -0.00321 0.00018 0.00269
O29 0.00319 -0.00048 -0.00181
O30 0.00265 -0.00355 0.00340
O31 0.00068 0.00425 0.00081
O32 -0.00399 -0.00019 0.00067
O33 -0.00154 -0.00334 -0.01324
O34 -0.00162 0.00428 0.00181
O35 -0.00356 -0.00197 0.00140
O36 -0.00309 0.00101 -0.00472
K1 -0.00011 -0.00049 -0.00079
K2 -0.00046 -0.00041 -0.00018
K3 -0.00311 0.00037 -0.00059
K4 -0.00168 -0.00020 -0.00015
K5 0.00000 0.00072 -0.00085
K6 -0.00041 -0.00025 -0.00170
K7 -0.00267 0.00023 0.00093
K8 -0.00338 0.00164 -0.00181
K9 0.00056 0.00056 0.00048
K10 -0.00033 -0.00145 0.00086
K11 -0.00073 -0.00052 -0.00122
K12 0.00066 -0.00020 0.00085
Nb1 0.01235 0.00194 -0.00038
Nb2 0.01353 -0.00223 -0.00676
Nb3 0.00352 -0.00438 -0.00068
Nb4 -0.00459 -0.00036 -0.00671
Ru1 0.00014 -0.00205 -0.00295
Ru2 -0.00225 -0.00374 -0.00039
Ru3 0.00906 0.00380 -0.00514
Ru4 0.00105 -0.00394 0.00261
Ta1 0.00333 -0.00909 0.00757
Ta2 -0.03072 0.00012 -0.00049
Ta3 -0.02825 -0.00146 -0.00077
Ta4 0.01703 -0.00018 -0.00195

O1 moved by -0.00300 0.01470 -0.00002
O1 0.02092 -0.31939 -0.09929
O2 -0.00526 -0.00171 0.00244
O3 -0.02410 0.04458 -0.03293
O4 -0.00085 0.01010 0.00700
O5 0.04668 0.02268 -0.01324
O6 -0.00147 0.00014 -0.00026
O7 -0.00066 -0.00783 -0.00277
O8 0.00356 0.00272 -0.00438
O9 0.00132 0.00047 0.00298
O10 -0.00094 0.07478 0.03018
O11 -0.00503 -0.00183 0.00338
O12 0.02046 -0.01039 0.04022
O13 0.00159 -0.00099 -0.00098
O14 -0.04148 0.00588 0.02636
O15 -0.00066 0.00271 -0.00349
O16 -0.00034 0.00501 0.00034
O17 -0.00112 0.00182 -0.00059
O18 -0.00026 -0.00004 0.00101
O19 0.00424 0.01312 0.00306
O20 -0.00011 0.00264 -0.00221
O21 -0.00094 -0.00062 -0.00128
O22 -0.00139 0.00301 0.00113
O23 0.04603 0.02350 -0.01498
O24 -0.02339 0.04285 -0.03397
O25 -0.00284 0.07981 0.03121
O26 -0.03766 0.00646 0.02834
O27 0.00070 -0.00129 0.00437
O28 -0.00006 -0.00993 -0.00283
O29 0.00037 -0.00142 0.00033
O30 0.00215 -0.00106 -0.00063
O31 0.00293 0.01440 0.01061
O32 0.00346 0.00338 -0.00307
O33 0.01591 -0.00640 0.03253
O34 -0.00302 0.00845 0.00469
O35 -0.00193 -0.00263 0.00263
O36 -0.00046 0.00057 0.00083
K1 0.00082 -0.00506 0.00046
K2 -0.00202 -0.00226 -0.00186
K3 -0.00099 0.00629 0.00120
K4 -0.00054 0.00624 0.00148
K5 -0.00033 0.00128 -0.00074
K6 0.00035 -0.00100 -0.00452
K7 -0.00049 0.00622 0.00298
K8 -0.00148 0.00736 0.00052
K9 -0.00171 -0.00166 -0.00170
K10 0.00139 -0.00577 0.00183
K11 -0.00001 -0.00131 -0.00330
K12 0.00036 0.00044 0.00108
Nb1 -0.02426 -0.01151 0.01653
Nb2 0.02104 0.00542 -0.01225
Nb3 -0.00745 0.00239 -0.02741
Nb4 -0.00078 -0.00316 -0.00648
Ru1 0.00255 -0.00410 -0.00251
Ru2 0.00918 -0.03136 0.01116
Ru3 -0.02291 -0.00516 0.00995
Ru4 -0.00830 0.00291 -0.01962
Ta1 0.01159 -0.03984 0.01622
Ta2 -0.00941 0.03538 0.00903
Ta3 -0.01009 0.02536 -0.00061
Ta4 0.02717 0.00935 -0.00823

O1 moved by 0.00300 -0.01470 0.00002
O1 -0.02266 0.31957 0.09706
O2 -0.00280 0.00064 -0.00182
O3 0.02583 -0.04679 0.03687
O4 0.00360 -0.00260 -0.00170
O5 -0.04055 -0.02157 0.01072
O6 -0.00020 0.00021 0.00128
O7 0.00013 0.01359 0.00617
O8 -0.00184 -0.00229 0.00096
O9 0.00088 -0.00106 0.00071
O10 0.00259 -0.07034 -0.02784
O11 -0.00047 -0.00039 -0.00148
O12 -0.01288 0.00275 -0.02816
O13 0.00188 -0.00039 0.00015
O14 0.04055 -0.00428 -0.02901
O15 0.00011 -0.00135 0.00293
O16 0.00018 0.00905 0.00300
O17 -0.00011 -0.00166 0.00080
O18 -0.00156 0.00427 -0.00723
O19 -0.00401 -0.01150 -0.00164
O20 0.00256 -0.00280 -0.00172
O21 0.00029 -0.00050 0.00037
O22 -0.00041 0.00062 0.00177
O23 -0.04305 -0.02310 0.00997
O24 0.03091 -0.04852 0.04719
O25 -0.00119 -0.07147 -0.02944
O26 0.04138 -0.00618 -0.02579
O27 -0.00043 0.00251 -0.00331
O28 -0.00055 0.01137 0.00689
O29 0.00577 -0.00006 -0.00432
O30 0.00344 -0.00484 0.00538
O31 -0.00027 -0.00113 -0.00451
O32 -0.00503 -0.00346 0.00317
O33 -0.01811 0.00775 -0.03472
O34 0.00230 -0.00461 -0.00478
O35 0.00055 -0.00023 -0.00063
O36 -0.00384 0.00004 -0.00650
K1 -0.00092 0.00484 -0.00175
K2 0.00036 0.00054 0.00052
K3 -0.00012 -0.00589 -0.00194
K4 0.00041 -0.00654 -0.00221
K5 -0.00014 0.00021 -0.00100
K6 -0.00021 0.00068 0.00201
K7 -0.00001 -0.00597 -0.00112
K8 -0.00037 -0.00424 -0.00361
K9 0.00182 0.00170 0.00151
K10 -0.00157 0.00391 -0.00004
K11 -0.00048 0.00051 0.00185
K12 0.00054 -0.00077 0.00067
Nb1 0.02279 0.00422 -0.01125
Nb2 -0.02035 -0.01107 0.00907
Nb3 0.00815 -0.01053 0.01262
Nb4 -0.00546 0.00451 -0.00088
Ru1 0.00071 0.00210 0.00208
Ru2 -0.01419 0.02992 -0.01984
Ru3 0.01756 0.00454 -0.01487
Ru4 0.00480 -0.00959 0.01423
Ta1 -0.01030 0.02850 -0.01203
Ta2 0.00247 -0.02425 -0.00541
Ta3 0.00885 -0.03674 -0.00444
Ta4 -0.01732 -0.01187 0.01502

O1 moved by -0.00475 -0.00580 0.01299
O1 0.02900 0.03846 -0.08512
O2 -0.00453 -0.00038 0.00138
O3 0.00951 -0.01836 0.00445
O4 0.00037 0.00602 0.00441
O5 -0.01056 -0.01338 -0.00418
O6 -0.00311 0.00131 -0.00249
O7 -0.00182 0.00242 0.00147
O8 0.00104 -0.00031 -0.00190
O9 0.00297 -0.00147 0.00542
O10 0.00098 -0.00030 0.00139
O11 -0.00457 -0.00124 0.00343
O12 0.01296 0.00420 0.02202
O13 0.00087 -0.00080 0.00245
O14 -0.01279 0.01246 0.00635
O15 -0.00043 -0.00053 0.00101
O16 0.00114 0.00690 0.00340
O17 -0.00172 -0.00078 0.00145
O18 -0.00073 0.00158 -0.00014
O19 -0.00156 -0.00495 -0.00128
O20 0.00019 -0.00118 -0.00022
O21 -0.00265 0.00049 -0.00325
O22 0.00011 0.00198 0.00243
O23 -0.01159 -0.01328 -0.00542
O24 0.01220 -0.01938 0.00990
O25 -0.00231 -0.00126 0.00180
O26 -0.01142 0.01181 0.00939
O27 0.00010 0.00026 0.00311
O28 -0.00193 0.00045 0.00174
O29 0.00156 -0.00085 0.00027
O30 0.00245 -0.00409 0.00363
O31 0.00217 0.01113 0.00723
O32 -0.00079 -0.00060 0.00022
O33 0.00787 0.00800 0.01420
O34 -0.00148 0.00421 0.00195
O35 -0.00111 -0.00132 0.00163
O36 -0.00012 -0.00111 0.00096
K1 -0.00002 0.00050 0.00013
K2 -0.00103 -0.00097 -0.00018
K3 -0.00117 -0.00053 0.00118
K4 -0.00091 -0.00126 0.00205
K5 -0.00025 0.00094 -0.00155
K6 0.00007 -0.00063 -0.00231
K7 -0.00061 -0.00093 0.00347
K8 -0.00150 0.00081 -0.00002
K9 -0.00003 -0.00013 0.00019
K10 -0.00007 -0.00038 0.00171
K11 -0.00014 -0.00084 -0.00163
K12 0.00046 0.00008 0.00013
Nb1 0.00767 0.00130 0.00310
Nb2 0.00905 -0.00393 -0.00402
Nb3 -0.00413 -0.00388 -0.01999
Nb4 -0.00105 0.00089 -0.00997
Ru1 0.00334 -0.00082 -0.00562
Ru2 -0.00688 0.00297 -0.00979
Ru3 0.00529 0.00354 -0.00242
Ru4 -0.00560 -0.00270 -0.01231
Ta1 -0.00460 -0.00009 -0.00560
Ta2 -0.01275 -0.01075 0.02295
Ta3 -0.00894 -0.00754 0.02771
Ta4 0.01353 -0.00177 -0.00029

O1 moved by 0.00475 0.00580 -0.01299
O1 -0.03094 -0.03793 0.08281
O2 -0.00352 -0.00069 -0.00073
O3 -0.00815 0.01665 -0.00130
O4 0.00237 0.00148 0.00090
O5 0.01711 0.01428 0.00132
O6 0.00145 -0.00101 0.00352
O7 0.00129 0.00330 0.00193
O8 0.00078 0.00080 -0.00156
O9 -0.00069 0.00084 -0.00159
O10 0.00063 0.00633 0.00161
O11 -0.00093 -0.00098 -0.00148
O12 -0.00531 -0.01128 -0.00974
O13 0.00260 -0.00057 -0.00328
O14 0.01223 -0.01038 -0.00920
O15 -0.00011 0.00193 -0.00156
O16 -0.00127 0.00694 -0.00012
O17 0.00036 0.00096 -0.00117
O18 -0.00111 0.00266 -0.00603
O19 0.00180 0.00658 0.00271
O20 0.00241 0.00097 -0.00379
O21 0.00199 -0.00157 0.00233
O22 -0.00192 0.00199 0.00061
O23 0.01418 0.01391 0.00072
O24 -0.00425 0.01316 0.00424
O25 -0.00169 0.00792 -0.00071
O26 0.01476 -0.01200 -0.00661
O27 0.00019 0.00093 -0.00208
O28 0.00132 0.00103 0.00231
O29 0.00452 -0.00065 -0.00428
O30 0.00311 -0.00184 0.00111
O31 0.00050 0.00218 -0.00112
O32 -0.00089 0.00045 -0.00009
O33 -0.01015 -0.00718 -0.01657
O34 0.00077 -0.00035 -0.00203
O35 -0.00025 -0.00154 0.00033
O36 -0.00425 0.00175 -0.00676
K1 -0.00003 -0.00072 -0.00145
K2 -0.00066 -0.00073 -0.00116
K3 -0.00007 0.00079 -0.00157
K4 0.00051 0.00102 -0.00287
K5 -0.00023 0.00054 -0.00019
K6 0.00005 0.00028 -0.00017
K7 0.00037 0.00113 -0.00152
K8 -0.00023 0.00246 -0.00343
K9 0.00018 0.00016 -0.00037
K10 -0.00018 -0.00148 0.00010
K11 -0.00033 0.00006 0.00016
K12 0.00046 -0.00041 0.00161
Nb1 -0.00924 -0.00874 0.00221
Nb2 -0.00837 -0.00162 0.00088
Nb3 0.00470 -0.00414 0.00494
Nb4 -0.00524 0.00052 0.00268
Ru1 0.00000 -0.00124 0.00510
Ru2 0.00176 -0.00485 0.00058
Ru3 -0.01059 -0.00404 -0.00249
Ru4 0.00223 -0.00417 0.00707
Ta1 0.00598 -0.01081 0.01024
Ta2 0.00545 0.00880 -0.02582
Ta3 0.00822 0.00896 -0.02625
Ta4 -0.00370 -0.00083 0.00703

O2 moved by 0.01500 0.00000 0.00000
O1 0.00192 -0.00045 -0.00100
O2 -0.29593 -0.04168 0.08595
O3 0.00240 -0.00042 0.00456
O4 0.00346 0.00346 0.00309
O5 0.01005 -0.00024 -0.00587
O6 -0.00301 0.00088 -0.00384
O7 0.01268 -0.03763 -0.02548
O8 0.00941 0.00340 -0.01021
O9 -0.00984 0.01452 -0.03229
O10 0.00067 -0.00112 -0.00165
O11 0.06342 0.01087 -0.02617
O12 0.05289 -0.01977 0.04210
O13 0.00348 0.00276 0.00254
O14 0.07393 0.01450 -0.03101
O15 0.00034 0.00109 -0.00170
O16 0.01340 0.05446 0.01302
O17 -0.00011 -0.00035 0.00057
O18 0.04963 -0.01620 0.03740
O19 -0.00067 -0.00240 -0.00211
O20 0.01239 0.00738 -0.00362
O21 -0.00941 0.01459 -0.03509
O22 -0.00188 -0.00120 -0.00066
O23 -0.00086 -0.00070 -0.00084
O24 0.00372 -0.00152 0.00291
O25 0.00058 0.00680 0.00352
O26 0.00103 -0.00038 0.00186
O27 0.00220 0.00087 0.00385
O28 -0.00036 -0.00192 -0.00101
O29 -0.00809 -0.00268 0.00339
O30 0.00280 -0.00311 0.00331
O31 0.01219 -0.03181 -0.02234
O32 -0.01190 -0.00212 0.00520
O33 -0.00303 0.00101 -0.00499
O34 0.01428 0.05070 0.01188
O35 0.00582 -0.00205 -0.00333
O36 -0.00243 0.00038 -0.00197
K1 0.00080 0.00007 -0.00057
K2 -0.00188 -0.00068 0.00188
K3 -0.00567 0.00051 -0.00155
K4 0.00630 0.00090 -0.00175
K5 -0.00169 -0.00091 0.00061
K6 -0.00486 -0.00013 -0.00225
K7 -0.00104 0.00020 0.00415
K8 -0.00024 0.00148 -0.00148
K9 0.00672 0.00022 -0.00179
K10 -0.00149 -0.00291 0.00268
K11 0.00552 0.00043 -0.00291
K12 0.00634 0.00138 -0.00146
Nb1 0.00647 -0.00898 0.02401
Nb2 -0.00386 -0.00259 0.00241
Nb3 0.02626 -0.00202 -0.00233
Nb4 -0.00305 -0.02416 -0.01902
Ru1 -0.03074 0.00428 -0.01600
Ru2 0.00503 -0.00496 0.01378
Ru3 0.00197 0.02141 0.00795
Ru4 0.00341 0.01745 0.00653
Ta1 0.00138 -0.02926 -0.01240
Ta2 -0.03874 0.00497 -0.01633
Ta3 -0.00466 0.00157 0.00498
Ta4 0.02259 0.00179 0.00089

O2 moved by -0.01500 0.00000 0.00000
O1 -0.00381 0.00088 -0.00134
O2 0.28808 0.04089 -0.08541
O3 -0.00112 -0.00110 -0.00134
O4 -0.00074 0.00415 0.00227
O5 -0.00339 0.00126 0.00311
O6 0.00133 -0.00056 0.00488
O7 -0.01336 0.04280 0.02864
O8 -0.00763 -0.00292 0.00675
O9 0.01250 -0.01506 0.03591
O10 0.00095 0.00661 0.00437
O11 -0.06979 -0.01325 0.02846
O12 -0.04605 0.01288 -0.03064
O13 -0.00004 -0.00422 -0.00340
O14 -0.07327 -0.01241 0.02773
O15 -0.00083 0.00024 0.00125
O16 -0.01330 -0.04109 -0.00998
O17 -0.00148 0.00048 -0.00021
O18 -0.05063 0.02004 -0.04270
O19 0.00091 0.00399 0.00356
O20 -0.00983 -0.00757 -0.00036
O21 0.00833 -0.01570 0.03426
O22 0.00008 0.00511 0.00364
O23 0.00357 0.00123 -0.00402
O24 0.00428 -0.00480 0.01104
O25 -0.00453 0.00044 -0.00217
O26 0.00225 0.00038 0.00092
O27 -0.00194 0.00031 -0.00282
O28 -0.00025 0.00337 0.00508
O29 0.01413 0.00117 -0.00739
O30 0.00273 -0.00283 0.00146
O31 -0.00931 0.04547 0.02858
O32 0.01026 0.00197 -0.00505
O33 0.00087 -0.00006 0.00265
O34 -0.01516 -0.04631 -0.01174
O35 -0.00718 -0.00081 0.00528
O36 -0.00188 0.00026 -0.00380
K1 -0.00086 -0.00030 -0.00075
K2 0.00019 -0.00103 -0.00321
K3 0.00465 0.00005 0.00058
K4 -0.00678 -0.00126 0.00069
K5 0.00119 0.00239 -0.00235
K6 0.00499 -0.00025 -0.00027
K7 0.00081 0.00001 -0.00219
K8 -0.00170 0.00154 -0.00136
K9 -0.00668 0.00008 0.00150
K10 0.00128 0.00103 -0.00087
K11 -0.00589 -0.00110 0.00170
K12 -0.00530 -0.00195 0.00329
Nb1 -0.00812 0.00165 -0.01885
Nb2 0.00461 -0.00305 -0.00560
Nb3 -0.03686 -0.00853 -0.00678
Nb4 -0.00310 0.02556 0.01167
Ru1 0.03422 -0.00613 0.01509
Ru2 -0.00998 0.00320 -0.02268
Ru3 -0.00727 -0.02183 -0.01287
Ru4 -0.00685 -0.02426 -0.01171
Ta1 -0.00008 0.01812 0.01695
Ta2 0.03124 -0.00599 0.01426
Ta3 0.00384 -0.00119 -0.00392
Ta4 -0.00228 -0.00202 0.00022

O2 moved by -0.00300 0.01470 -0.00002
O1 -0.00110 -0.00066 -0.00130
O2 0.01386 -0.09498 0.00125
O3 0.00122 -0.00036 0.00270
O4 0.00128 0.00258 0.00244
O5 0.00095 0.00109 0.00033
O6 -0.00025 -0.00005 0.00233
O7 -0.01356 0.01435 0.01618
O8 0.00272 0.00132 -0.00377
O9 0.00439 0.00130 -0.01051
O10 0.00057 0.00279 0.00162
O11 -0.00386 -0.00078 0.00093
O12 -0.00786 -0.00659 0.00189
O13 0.00144 0.00211 0.00010
O14 -0.00364 0.00298 -0.00066
O15 -0.00098 0.00144 -0.00201
O16 0.01672 0.02382 0.00211
O17 -0.00059 -0.00018 -0.00088
O18 -0.01214 0.00014 -0.00798
O19 0.00015 0.00413 0.00119
O20 0.00611 0.00365 -0.00336
O21 0.00323 0.00051 -0.01245
O22 -0.00084 0.00543 0.00217
O23 0.00093 0.00018 -0.00361
O24 0.00330 -0.00253 0.00544
O25 -0.00241 0.00614 0.00096
O26 0.00144 0.00000 0.00255
O27 0.00086 0.00088 0.00183
O28 -0.00058 0.00065 0.00214
O29 0.00325 0.00192 -0.00154
O30 0.00150 0.00001 0.00050
O31 -0.01197 0.01936 0.01817
O32 -0.00061 0.00264 0.00039
O33 -0.00057 0.00033 0.00063
O34 0.01591 0.01988 0.00130
O35 -0.00333 -0.00090 0.00283
O36 -0.00340 0.00320 -0.00448
K1 -0.00006 -0.00032 -0.00063
K2 -0.00078 -0.00035 -0.00106
K3 -0.00026 0.00055 -0.00064
K4 -0.00070 0.00240 -0.00055
K5 -0.00055 0.00011 -0.00030
K6 0.00032 0.00017 -0.00144
K7 -0.00013 0.00054 0.00054
K8 -0.00096 0.00125 -0.00143
K9 -0.00061 0.00261 -0.00025
K10 -0.00042 -0.00152 0.00151
K11 -0.00059 0.00215 -0.00050
K12 0.00033 0.00120 0.00116
Nb1 0.00027 -0.00747 0.00888
Nb2 0.00113 -0.00081 -0.00471
Nb3 -0.00281 0.02463 -0.00906
Nb4 -0.00505 -0.01323 -0.00636
Ru1 0.00418 -0.00119 0.00412
Ru2 -0.00151 -0.00439 0.00062
Ru3 -0.00182 -0.01123 -0.00653
Ru4 -0.00078 -0.01528 -0.00729
Ta1 -0.00125 -0.01863 0.00007
Ta2 0.00004 -0.00125 0.00357
Ta3 0.00041 0.00161 -0.00262
Ta4 -0.00051 0.02265 0.00344

O2 moved by 0.00300 -0.01470 0.00002
O1 -0.00085 0.00124 -0.00095
O2 -0.02188 0.09381 -0.00055
O3 0.00003 -0.00117 0.00051
O4 0.00148 0.00488 0.00285
O5 0.00574 -0.00006 -0.00310
O6 -0.00141 0.00035 -0.00133
O7 0.01329 -0.00872 -0.01303
O8 -0.00092 -0.00084 0.00031
O9 -0.00218 -0.00183 0.01425
O10 0.00105 0.00266 0.00112
O11 -0.00118 -0.00133 0.00080
O12 0.01546 -0.00074 0.01040
O13 0.00206 -0.00341 -0.00091
O14 0.00264 -0.00119 -0.00195
O15 0.00043 -0.00005 0.00142
O16 -0.01721 -0.01006 0.00123
O17 -0.00067 0.00038 0.00112
O18 0.01029 0.00420 0.00174
O19 0.00011 -0.00254 0.00020
O20 -0.00356 -0.00384 -0.00062
O21 -0.00383 -0.00169 0.01160
O22 -0.00097 -0.00148 0.00088
O23 0.00156 0.00031 -0.00118
O24 0.00475 -0.00385 0.00866
O25 -0.00162 0.00093 0.00034
O26 0.00183 0.00000 0.00023
O27 -0.00057 0.00032 -0.00079
O28 -0.00004 0.00085 0.00191
O29 0.00287 -0.00343 -0.00245
O30 0.00408 -0.00592 0.00424
O31 0.01441 -0.00596 -0.01181
O32 -0.00105 -0.00275 -0.00029
O33 -0.00161 0.00062 -0.00293
O34 -0.01630 -0.01587 -0.00140
O35 0.00191 -0.00196 -0.00084
O36 -0.00097 -0.00257 -0.00127
K1 0.00000 0.00011 -0.00067
K2 -0.00090 -0.00134 -0.00026
K3 -0.00076 -0.00005 -0.00035
K4 0.00029 -0.00267 -0.00033
K5 0.00008 0.00135 -0.00144
K6 -0.00019 -0.00049 -0.00104
K7 -0.00011 -0.00036 0.00139
K8 -0.00098 0.00175 -0.00143
K9 0.00054 -0.00198 -0.00014
K10 0.00019 -0.00032 0.00030
K11 0.00013 -0.00291 -0.00091
K12 0.00079 -0.00208 0.00076
Nb1 -0.00182 0.00008 -0.00357
Nb2 -0.00039 -0.00473 0.00157
Nb3 0.00449 -0.03250 -0.00648
Nb4 -0.00127 0.01451 -0.00102
Ru1 -0.00103 -0.00093 -0.00448
Ru2 -0.00364 0.00266 -0.00970
Ru3 -0.00357 0.01076 0.00170
Ru4 -0.00261 0.00839 0.00196
Ta1 0.00270 0.00758 0.00453
Ta2 -0.00717 0.00048 -0.00615
Ta3 -0.00120 -0.00128 0.00361
Ta4 0.00925 -0.02535 0.00375

O2 moved by -0.00475 -0.00580 0.01299
O1 -0.00230 0.00273 0.00064
O2 0.17864 0.06887 -0.15124
O3 -0.00011 -0.00070 -0.00022
O4 0.00049 0.00585 0.00382
O5 -0.00244 0.00116 0.00269
O6 0.00077 -0.00024 0.00510
O7 -0.01249 0.03608 0.01949
O8 -0.01182 -0.00482 0.01089
O9 0.00131 -0.02341 0.05385
O10 0.00085 0.00720 0.00578
O11 -0.05088 -0.01040 0.02193
O12 -0.00750 0.00673 -0.01680
O13 0.00108 -0.00544 -0.00329
O14 -0.05227 -0.01019 0.02290
O15 0.00137 -0.00179 0.00577
O16 -0.01247 -0.02909 -0.01215
O17 -0.00072 -0.00028 0.00132
O18 -0.01501 0.01326 -0.02806
O19 0.00059 0.00137 0.00357
O20 -0.00655 -0.00613 -0.00141
O21 -0.00190 -0.02348 0.05155
O22 -0.00023 0.00242 0.00343
O23 0.00347 -0.00015 -0.00094
O24 0.00663 -0.00675 0.01541
O25 -0.00306 -0.00106 -0.00183
O26 0.00246 0.00128 0.00307
O27 -0.00097 0.00070 -0.00195
O28 -0.00034 0.00429 0.00683
O29 0.01177 0.00015 -0.00704
O30 0.00222 -0.00324 0.00023
O31 -0.00875 0.03764 0.01892
O32 0.00765 0.00099 -0.00449
O33 0.00025 0.00025 0.00278
O34 -0.01409 -0.03557 -0.01389
O35 -0.00615 -0.00094 0.00473
O36 -0.00250 -0.00010 -0.00521
K1 -0.00095 -0.00015 -0.00151
K2 0.00040 -0.00141 -0.00320
K3 0.00271 -0.00034 0.00118
K4 -0.00422 -0.00220 0.00219
K5 0.00125 0.00262 -0.00199
K6 0.00311 -0.00045 0.00049
K7 0.00108 -0.00027 -0.00223
K8 -0.00181 0.00169 -0.00208
K9 -0.00391 -0.00075 0.00362
K10 0.00139 0.00122 -0.00070
K11 -0.00319 -0.00147 0.00433
K12 -0.00298 -0.00227 0.00508
Nb1 -0.00796 0.00785 -0.03131
Nb2 0.00323 -0.00608 -0.00836
Nb3 -0.01805 -0.01891 0.02079
Nb4 -0.00373 0.02229 0.01156
Ru1 0.02021 -0.00168 0.00404
Ru2 -0.01067 0.00865 -0.03252
Ru3 -0.00515 -0.01620 -0.01024
Ru4 -0.00476 -0.01785 -0.00850
Ta1 -0.00047 0.01434 0.01647
Ta2 0.01503 0.00008 -0.00094
Ta3 0.00263 -0.00408 -0.00695
Ta4 0.00983 -0.01186 0.02462

O2 moved by 0.00475 0.00580 -0.01299
O1 0.00039 -0.00221 -0.00291
O2 -0.18638 -0.06975 0.15172
O3 0.00138 -0.00082 0.00346
O4 0.00224 0.00169 0.00148
O5 0.00908 -0.00013 -0.00543
O6 -0.00243 0.00054 -0.00407
O7 0.01191 -0.03069 -0.01608
O8 0.01361 0.00529 -0.01434
O9 0.00096 0.02228 -0.04896
O10 0.00077 -0.00167 -0.00303
O11 0.04501 0.00807 -0.01975
O12 0.01553 -0.01398 0.02909
O13 0.00237 0.00404 0.00243
O14 0.05227 0.01225 -0.02611
O15 -0.00196 0.00320 -0.00639
O16 0.01244 0.04282 0.01519
O17 -0.00052 0.00048 -0.00112
O18 0.01283 -0.00902 0.02188
O19 -0.00036 0.00032 -0.00211
O20 0.00911 0.00594 -0.00258
O21 0.00133 0.02290 -0.05357
O22 -0.00157 0.00141 -0.00046
O23 -0.00101 0.00064 -0.00382
O24 0.00146 0.00035 -0.00129
O25 -0.00091 0.00822 0.00318
O26 0.00081 -0.00128 -0.00029
O27 0.00124 0.00049 0.00297
O28 -0.00028 -0.00289 -0.00281
O29 -0.00569 -0.00166 0.00303
O30 0.00334 -0.00269 0.00455
O31 0.01152 -0.02418 -0.01289
O32 -0.00930 -0.00113 0.00464
O33 -0.00242 0.00070 -0.00511
O34 0.01332 0.03963 0.01407
O35 0.00479 -0.00193 -0.00279
O36 -0.00184 0.00074 -0.00057
K1 0.00089 -0.00008 0.00019
K2 -0.00207 -0.00031 0.00188
K3 -0.00373 0.00086 -0.00217
K4 0.00376 0.00183 -0.00329
K5 -0.00173 -0.00114 0.00027
K6 -0.00299 0.00011 -0.00298
K7 -0.00133 0.00048 0.00418
K8 -0.00013 0.00133 -0.00076
K9 0.00397 0.00107 -0.00391
K10 -0.00162 -0.00310 0.00248
K11 0.00281 0.00083 -0.00549
K12 0.00399 0.00167 -0.00325
Nb1 0.00667 -0.01539 0.03687
Nb2 -0.00249 0.00053 0.00524
Nb3 0.01140 0.00997 -0.03354
Nb4 -0.00250 -0.02090 -0.01889
Ru1 -0.01679 -0.00045 -0.00432
Ru2 0.00526 -0.01025 0.02329
Ru3 -0.00017 0.01567 0.00528
Ru4 0.00134 0.01113 0.00334
Ta1 0.00184 -0.02550 -0.01195
Ta2 -0.02252 -0.00085 -0.00173
Ta3 -0.00341 0.00439 0.00793
Ta4 0.00652 0.01009 -0.01991

O3 moved by 0.01500 0.00000 0.00000
O1 -0.00092 -0.02525 -0.00229
O2 -0.00228 0.00043 0.00056
O3 -0.14765 0.04058 -0.08957
O4 0.00126 0.00405 0.00254
O5 0.05383 -0.00007 -0.00032
O6 0.00288 0.00076 -0.00093
O7 0.00238 0.00316 0.00093
O8 0.00240 0.00101 -0.00161
O9 0.00365 -0.00016 0.00763
O10 0.00107 0.02001 0.01815
O11 -0.00486 -0.00112 0.00196
O12 0.00221 -0.00445 0.00442
O13 0.00159 -0.00023 -0.00039
O14 -0.00039 -0.00033 -0.00242
O15 0.00014 0.00046 -0.00076
O16 0.00010 0.02336 0.01904
O17 -0.00239 0.00006 0.00082
O18 -0.00037 0.00180 -0.00330
O19 0.00279 0.00087 -0.00022
O20 -0.00759 0.00230 -0.00716
O21 0.00093 0.00059 -0.00093
O22 -0.00045 0.00430 0.00384
O23 0.00135 -0.00095 -0.00350
O24 0.00242 -0.00407 0.00509
O25 -0.00196 -0.02278 -0.00097
O26 -0.00680 0.00251 -0.00407
O27 -0.00011 0.00067 0.00046
O28 -0.00003 0.00075 0.00160
O29 0.00302 -0.00115 -0.00078
O30 0.00661 -0.00250 0.00132
O31 0.00183 0.00853 0.00545
O32 0.05101 -0.00040 0.00130
O33 0.01794 -0.01499 0.03278
O34 -0.00014 0.00191 -0.00040
O35 -0.00031 -0.00174 0.00198
O36 0.01750 -0.01489 0.03222
K1 0.00293 -0.00078 0.00076
K2 -0.00188 -0.00135 -0.00157
K3 0.00237 -0.00023 0.00109
K4 0.00294 -0.00037 0.00117
K5 0.00016 0.00071 -0.00170
K6 0.00068 0.00042 -0.00181
K7 -0.00128 0.00088 0.00080
K8 -0.00033 0.00203 -0.00189
K9 -0.00113 0.00082 -0.00034
K10 0.00305 -0.00114 0.00246
K11 0.00018 -0.00041 -0.00146
K12 -0.00062 -0.00065 -0.00014
Nb1 -0.00363 -0.00420 0.00376
Nb2 0.00086 -0.00293 -0.00142
Nb3 0.00045 -0.01460 -0.01607
Nb4 -0.00209 0.00063 -0.00418
Ru1 0.00339 -0.00066 -0.00011
Ru2 -0.00225 -0.01065 -0.01097
Ru3 -0.04241 -0.00863 0.01732
Ru4 -0.01011 0.00454 -0.02591
Ta1 0.02248 -0.00554 0.00122
Ta2 0.00007 0.02202 0.01179
Ta3 0.02344 -0.00114 0.00064
Ta4 0.00211 -0.00184 0.00412

O3 moved by -0.01500 0.00000 0.00000
O1 -0.00089 0.02572 0.00007
O2 -0.00580 -0.00150 0.00012
O3 0.14894 -0.04214 0.09290
O4 0.00147 0.00346 0.00276
O5 -0.04815 0.00118 -0.00261
O6 -0.00470 -0.00037 0.00173
O7 -0.00290 0.00264 0.00252
O8 -0.00057 -0.00053 -0.00187
O9 -0.00139 -0.00047 -0.00383
O10 0.00066 -0.01453 -0.01532
O11 -0.00064 -0.00110 -0.00002
O12 0.00537 -0.00278 0.00782
O13 0.00189 -0.00114 -0.00044
O14 -0.00009 0.00224 -0.00045
O15 -0.00070 0.00092 0.00018
O16 -0.00036 -0.00948 -0.01582
O17 0.00106 0.00010 -0.00055
O18 -0.00145 0.00244 -0.00286
O19 -0.00255 0.00068 0.00161
O20 0.01031 -0.00242 0.00301
O21 -0.00159 -0.00166 0.00002
O22 -0.00135 -0.00038 -0.00082
O23 0.00117 0.00145 -0.00131
O24 0.00563 -0.00230 0.00899
O25 -0.00217 0.02998 0.00225
O26 0.00990 -0.00258 0.00702
O27 0.00039 0.00053 0.00058
O28 -0.00059 0.00072 0.00243
O29 0.00305 -0.00036 -0.00319
O30 -0.00088 -0.00352 0.00365
O31 0.00084 0.00477 0.00066
O32 -0.05167 0.00019 -0.00099
O33 -0.02015 0.01588 -0.03496
O34 -0.00056 0.00195 0.00033
O35 -0.00104 -0.00111 -0.00005
O36 -0.02182 0.01558 -0.03810
K1 -0.00277 0.00038 -0.00225
K2 0.00018 -0.00035 0.00025
K3 -0.00361 0.00093 -0.00189
K4 -0.00309 0.00040 -0.00196
K5 -0.00065 0.00077 -0.00003
K6 -0.00055 -0.00077 -0.00068
K7 0.00102 -0.00069 0.00115
K8 -0.00160 0.00098 -0.00096
K9 0.00128 -0.00078 0.00014
K10 -0.00351 -0.00101 -0.00068
K11 -0.00066 -0.00037 -0.00002
K12 0.00155 0.00033 0.00187
Nb1 0.00210 -0.00315 0.00162
Nb2 0.00003 -0.00269 -0.00160
Nb3 0.00016 0.00664 0.00106
Nb4 -0.00436 0.00079 -0.00327
Ru1 -0.00007 -0.00138 -0.00038
Ru2 -0.00290 0.00891 0.00184
Ru3 0.03705 0.00811 -0.02222
Ru4 0.00671 -0.01138 0.02066
Ta1 -0.02068 -0.00659 0.00566
Ta2 -0.00738 -0.02288 -0.01424
Ta3 -0.02463 0.00254 -0.00210
Ta4 0.00770 -0.00080 0.00257

O3 moved by -0.00300 0.01470 -0.00002
O1 -0.01330 0.04907 -0.00602
O2 -0.00405 -0.00026 0.00069
O3 0.07089 -0.14020 0.09624
O4 0.00191 0.00177 0.00174
O5 -0.02322 -0.00511 0.00177
O6 -0.00060 -0.00175 0.00272
O7 -0.00109 0.00250 0.00245
O8 0.00079 0.00048 -0.00128
O9 0.00117 -0.00038 0.00193
O10 0.00449 -0.00507 0.00629
O11 -0.00233 -0.00110 0.00098
O12 0.00333 0.00114 0.00728
O13 0.00231 -0.00277 -0.00143
O14 -0.00063 0.00439 -0.00016
O15 -0.00063 0.00112 0.00005
O16 0.00357 -0.00076 0.00662
O17 -0.00024 0.00011 0.00017
O18 -0.00129 0.00259 -0.00283
O19 -0.00074 0.00052 0.00153
O20 0.01779 0.00298 -0.02006
O21 0.00053 0.00092 0.00006
O22 -0.00139 0.00154 0.00005
O23 0.00081 0.00358 -0.00112
O24 0.00361 0.00149 0.00827
O25 -0.01387 0.05138 -0.00306
O26 0.01794 0.00309 -0.01643
O27 0.00000 0.00325 -0.00559
O28 0.00032 0.00278 0.00195
O29 0.00468 0.00002 -0.00434
O30 0.00306 -0.00489 0.00459
O31 0.00084 0.00666 0.00177
O32 -0.02734 -0.00588 0.00315
O33 -0.01951 0.01617 -0.03455
O34 0.00033 0.00394 -0.00019
O35 0.00083 -0.00065 -0.00128
O36 -0.02133 0.01582 -0.03792
K1 -0.00094 0.00276 -0.00238
K2 -0.00045 -0.00022 -0.00033
K3 -0.00162 0.00325 -0.00207
K4 -0.00127 0.00287 -0.00206
K5 -0.00032 0.00120 0.00003
K6 -0.00032 -0.00156 0.00007
K7 0.00117 -0.00072 0.00121
K8 -0.00135 0.00020 -0.00017
K9 0.00141 -0.00083 0.00015
K10 -0.00122 0.00202 -0.00079
K11 -0.00033 0.00003 0.00012
K12 0.00087 0.00049 0.00123
Nb1 -0.00066 -0.00653 0.00161
Nb2 -0.01055 -0.00450 0.00595
Nb3 0.00020 -0.00369 -0.00721
Nb4 -0.01440 -0.00082 0.00409
Ru1 0.00153 0.00060 -0.00024
Ru2 -0.00256 -0.00013 -0.00411
Ru3 0.01651 0.00712 -0.01537
Ru4 0.00825 -0.01004 0.02095
Ta1 -0.00003 0.02236 0.00500
Ta2 -0.00302 -0.04629 -0.02108
Ta3 -0.00345 0.02815 -0.00117
Ta4 0.00490 -0.00423 0.00250

O3 moved by 0.00300 -0.01470 0.00002
O1 0.01103 -0.04759 0.00344
O2 -0.00400 -0.00082 -0.00003
O3 -0.06964 0.13874 -0.09302
O4 0.00083 0.00575 0.00358
O5 0.02992 0.00603 -0.00446
O6 -0.00105 0.00205 -0.00170
O7 0.00057 0.00318 0.00094
O8 0.00102 0.00000 -0.00218
O9 0.00109 -0.00024 0.00187
O10 -0.00286 0.01069 -0.00343
O11 -0.00319 -0.00113 0.00097
O12 0.00434 -0.00848 0.00511
O13 0.00116 0.00139 0.00059
O14 0.00002 -0.00251 -0.00265
O15 0.00009 0.00027 -0.00063
O16 -0.00374 0.01452 -0.00343
O17 -0.00108 0.00006 0.00008
O18 -0.00053 0.00163 -0.00333
O19 0.00099 0.00115 -0.00009
O20 -0.01528 -0.00305 0.01602
O21 -0.00119 -0.00199 -0.00098
O22 -0.00042 0.00235 0.00294
O23 0.00183 -0.00305 -0.00374
O24 0.00434 -0.00774 0.00562
O25 0.01020 -0.04519 0.00466
O26 -0.01464 -0.00322 0.01928
O27 0.00029 -0.00205 0.00663
O28 -0.00093 -0.00134 0.00208
O29 0.00143 -0.00151 0.00034
O30 0.00251 -0.00103 0.00016
O31 0.00183 0.00666 0.00437
O32 0.02566 0.00586 -0.00309
O33 0.01739 -0.01519 0.03237
O34 -0.00104 -0.00006 0.00012
O35 -0.00221 -0.00221 0.00324
O36 0.01694 -0.01521 0.03206
K1 0.00110 -0.00314 0.00089
K2 -0.00124 -0.00148 -0.00101
K3 0.00039 -0.00256 0.00125
K4 0.00109 -0.00285 0.00122
K5 -0.00016 0.00027 -0.00175
K6 0.00046 0.00120 -0.00259
K7 -0.00140 0.00093 0.00075
K8 -0.00059 0.00281 -0.00266
K9 -0.00130 0.00084 -0.00035
K10 0.00078 -0.00414 0.00261
K11 -0.00015 -0.00081 -0.00159
K12 0.00006 -0.00081 0.00052
Nb1 -0.00093 -0.00092 0.00375
Nb2 0.01131 -0.00105 -0.00912
Nb3 0.00033 -0.00422 -0.00791
Nb4 0.00808 0.00217 -0.01139
Ru1 0.00179 -0.00264 -0.00024
Ru2 -0.00252 -0.00167 -0.00491
Ru3 -0.02187 -0.00765 0.01047
Ru4 -0.01165 0.00320 -0.02620
Ta1 0.00246 -0.03367 0.00168
Ta2 -0.00427 0.04543 0.01867
Ta3 0.00167 -0.02765 0.00001
Ta4 0.00496 0.00168 0.00419

O3 moved by -0.00475 -0.00580 0.01299
O1 0.00822 -0.03859 -0.00755
O2 -0.00215 0.00046 -0.00016
O3 -0.04743 0.10517 -0.23045
O4 -0.00025 0.00766 0.00616
O5 0.02605 0.00573 -0.01344
O6 -0.00435 0.00247 -0.00473
O7 -0.00015 0.00230 -0.00018
O8 0.00233 0.00093 -0.00231
O9 0.00529 -0.00006 0.01124
O10 0.00854 0.03201 0.02457
O11 -0.00614 -0.00063 0.00403
O12 0.00309 -0.00453 0.00243
O13 -0.00001 0.00362 0.00338
O14 0.00044 -0.00121 -0.00379
O15 -0.00048 0.00073 0.00108
O16 0.00855 0.03549 0.02571
O17 -0.00322 0.00058 0.00256
O18 -0.00096 0.00199 -0.00137
O19 0.00031 0.00006 -0.00131
O20 -0.03160 -0.01902 0.04180
O21 -0.00166 -0.00119 -0.00258
O22 -0.00008 0.00597 0.00541
O23 0.00222 -0.00180 -0.00484
O24 0.00320 -0.00421 0.00301
O25 0.00734 -0.03663 -0.00689
O26 -0.02986 -0.01830 0.04349
O27 0.00074 -0.00588 0.01534
O28 -0.00161 -0.00286 0.00171
O29 -0.00128 -0.00253 0.00280
O30 -0.00087 -0.00060 -0.00280
O31 0.00231 0.00978 0.00699
O32 0.02215 0.00544 -0.01218
O33 0.02793 -0.02385 0.05231
O34 -0.00182 -0.00164 -0.00018
O35 -0.00437 -0.00315 0.00539
O36 0.02806 -0.02410 0.05350
K1 0.00051 -0.00222 0.00375
K2 -0.00183 -0.00144 -0.00131
K3 0.00011 -0.00188 0.00390
K4 0.00021 -0.00190 0.00454
K5 -0.00019 0.00027 -0.00367
K6 0.00027 0.00183 -0.00293
K7 -0.00129 0.00080 0.00131
K8 -0.00072 0.00334 -0.00294
K9 -0.00118 0.00076 0.00017
K10 0.00012 -0.00298 0.00583
K11 -0.00017 -0.00081 -0.00334
K12 -0.00066 -0.00077 0.00003
Nb1 -0.00109 -0.00094 0.00575
Nb2 0.02542 0.00337 -0.01835
Nb3 -0.00134 -0.02170 -0.02070
Nb4 0.02345 0.00648 -0.02139
Ru1 0.00519 -0.00488 -0.00713
Ru2 -0.00345 -0.01715 -0.01448
Ru3 -0.01692 -0.00651 0.01500
Ru4 -0.01852 0.00867 -0.03902
Ta1 -0.01294 -0.01637 0.02518
Ta2 -0.00355 0.03468 0.02276
Ta3 -0.01463 -0.01185 0.02289
Ta4 0.00472 0.00156 0.00599

O3 moved by 0.00475 0.00580 -0.01299
O1 -0.01019 0.03927 0.00554
O2 -0.00588 -0.00154 0.00078
O3 0.04883 -0.10673 0.23383
O4 0.00300 -0.00021 -0.00085
O5 -0.01910 -0.00480 0.01090
O6 0.00277 -0.00224 0.00591
O7 -0.00038 0.00338 0.00357
O8 -0.00055 -0.00045 -0.00110
O9 -0.00303 -0.00057 -0.00744
O10 -0.00694 -0.02677 -0.02175
O11 0.00063 -0.00161 -0.00210
O12 0.00448 -0.00271 0.00978
O13 0.00347 -0.00493 -0.00421
O14 -0.00096 0.00310 0.00094
O15 -0.00007 0.00066 -0.00161
O16 -0.00866 -0.02137 -0.02247
O17 0.00190 -0.00040 -0.00229
O18 -0.00087 0.00224 -0.00484
O19 -0.00007 0.00162 0.00276
O20 0.03345 0.01841 -0.04482
O21 0.00100 0.00012 0.00167
O22 -0.00172 -0.00199 -0.00237
O23 0.00034 0.00232 0.00002
O24 0.00486 -0.00215 0.01108
O25 -0.01130 0.04361 0.00794
O26 0.03381 0.01872 -0.04165
O27 -0.00046 0.00708 -0.01430
O28 0.00100 0.00440 0.00238
O29 0.00738 0.00104 -0.00681
O30 0.00636 -0.00525 0.00738
O31 0.00036 0.00345 -0.00090
O32 -0.02407 -0.00549 0.01209
O33 -0.03020 0.02498 -0.05501
O34 0.00110 0.00543 0.00005
O35 0.00299 0.00028 -0.00342
O36 -0.03229 0.02455 -0.05883
K1 -0.00040 0.00185 -0.00526
K2 0.00015 -0.00025 -0.00004
K3 -0.00131 0.00255 -0.00469
K4 -0.00041 0.00190 -0.00536
K5 -0.00029 0.00119 0.00192
K6 -0.00014 -0.00216 0.00045
K7 0.00105 -0.00060 0.00061
K8 -0.00122 -0.00036 0.00007
K9 0.00131 -0.00073 -0.00034
K10 -0.00052 0.00087 -0.00403
K11 -0.00031 0.00005 0.00189
K12 0.00157 0.00044 0.00173
Nb1 -0.00043 -0.00655 -0.00051
Nb2 -0.02504 -0.00893 0.01516
Nb3 0.00194 0.01376 0.00576
Nb4 -0.02937 -0.00512 0.01411
Ru1 -0.00187 0.00284 0.00665
Ru2 -0.00170 0.01540 0.00531
Ru3 0.01155 0.00598 -0.01990
Ru4 0.01511 -0.01550 0.03376
Ta1 0.01848 0.00281 -0.01500
Ta2 -0.00375 -0.03552 -0.02521
Ta3 0.00956 0.01469 -0.02775
Ta4 0.00508 -0.00406 0.00082

O4 moved by 0.01500 0.00000 0.00000
O1 0.00028 -0.00176 -0.00274
O2 -0.00190 -0.00021 0.00021
O3 0.00052 -0.00024 -0.00006
O4 -0.09981 0.00382 0.00366
O5 0.00587 0.00101 -0.00171
O6 -0.00030 0.00377 0.01156
O7 0.00033 0.00489 0.00373
O8 0.00302 0.00018 -0.00211
O9 0.00369 -0.00072 0.00309
O10 0.00290 0.00396 0.00140
O11 0.00686 -0.01324 -0.01157
O12 0.00366 -0.00322 0.00465
O13 -0.00395 -0.00181 -0.00048
O14 -0.00041 0.00073 -0.00149
O15 -0.00077 -0.00905 0.00217
O16 0.00097 0.00516 0.00021
O17 0.00868 0.01552 0.00036
O18 -0.00095 0.00639 0.00600
O19 -0.00007 0.00035 0.00151
O20 0.00028 -0.00029 -0.00162
O21 0.00013 -0.00086 0.00059
O22 0.00079 0.00620 0.00267
O23 0.00037 0.00002 -0.00220
O24 0.00433 -0.00273 0.00640
O25 -0.00193 0.00340 -0.00036
O26 0.01459 -0.01149 -0.01292
O27 0.00025 -0.01034 0.00491
O28 0.00028 -0.00054 0.00202
O29 0.00567 -0.00081 -0.00254
O30 0.00364 -0.00363 0.00407
O31 0.00356 0.00701 0.00254
O32 -0.00104 -0.00032 -0.00004
O33 0.00171 -0.00003 0.00027
O34 -0.00066 0.00160 0.00103
O35 0.01248 0.01593 -0.00044
O36 -0.00202 0.00082 -0.00369
K1 0.00248 0.00013 -0.00156
K2 0.00330 -0.00085 0.00012
K3 -0.00013 0.00032 -0.00015
K4 0.00028 -0.00002 0.00008
K5 -0.00003 0.00107 -0.00078
K6 0.00261 0.00028 -0.00198
K7 -0.00052 -0.00035 0.00050
K8 -0.00098 0.00196 -0.00138
K9 -0.00013 0.00006 -0.00011
K10 -0.00033 -0.00089 0.00084
K11 0.00282 -0.00091 -0.00055
K12 0.00006 -0.00062 0.00044
Nb1 -0.00180 -0.00082 -0.00064
Nb2 0.02817 -0.00156 -0.00106
Nb3 -0.00901 -0.00434 -0.00384
Nb4 -0.00520 0.00379 -0.00840
Ru1 0.04459 0.00049 0.00144
Ru2 -0.01018 -0.00406 -0.00343
Ru3 -0.00511 0.00030 -0.00734
Ru4 -0.01197 -0.00666 -0.00001
Ta1 0.00213 -0.00478 0.00466
Ta2 -0.00271 0.00052 0.00106
Ta3 -0.01211 -0.00115 0.00472
Ta4 0.00273 -0.00144 -0.00171

O4 moved by -0.01500 0.00000 0.00000
O1 -0.00222 0.00228 0.00045
O2 -0.00611 -0.00086 0.00040
O3 0.00073 -0.00129 0.00328
O4 0.10253 0.00352 0.00157
O5 0.00074 0.00003 -0.00101
O6 -0.00149 -0.00343 -0.01071
O7 -0.00086 0.00079 -0.00035
O8 -0.00129 0.00026 -0.00131
O9 -0.00143 0.00008 0.00070
O10 -0.00126 0.00157 0.00139
O11 -0.01218 0.01076 0.01321
O12 0.00391 -0.00400 0.00757
O13 0.00742 0.00042 -0.00035
O14 -0.00012 0.00117 -0.00135
O15 0.00018 0.01036 -0.00268
O16 -0.00110 0.00868 0.00306
O17 -0.01022 -0.01571 -0.00007
O18 -0.00083 -0.00216 -0.01225
O19 0.00030 0.00130 -0.00007
O20 0.00223 0.00009 -0.00233
O21 -0.00079 -0.00022 -0.00152
O22 -0.00260 -0.00234 0.00032
O23 0.00223 0.00049 -0.00264
O24 0.00372 -0.00366 0.00769
O25 -0.00206 0.00376 0.00169
O26 -0.01118 0.01168 0.01576
O27 0.00016 0.01145 -0.00375
O28 -0.00090 0.00177 0.00191
O29 0.00048 -0.00066 -0.00147
O30 0.00194 -0.00229 0.00070
O31 -0.00093 0.00635 0.00359
O32 -0.00056 0.00019 0.00015
O33 -0.00389 0.00101 -0.00258
O34 -0.00004 0.00233 -0.00109
O35 -0.01399 -0.01866 0.00249
O36 -0.00234 -0.00019 -0.00206
K1 -0.00254 -0.00039 0.00028
K2 -0.00433 -0.00097 -0.00125
K3 -0.00088 0.00021 -0.00083
K4 -0.00067 -0.00022 -0.00087
K5 -0.00043 0.00043 -0.00096
K6 -0.00248 -0.00063 -0.00057
K7 0.00030 0.00055 0.00145
K8 -0.00098 0.00105 -0.00146
K9 0.00025 -0.00004 -0.00008
K10 0.00011 -0.00097 0.00095
K11 -0.00395 0.00019 -0.00112
K12 0.00084 0.00031 0.00131
Nb1 0.00029 -0.00644 0.00599
Nb2 -0.02742 -0.00433 -0.00222
Nb3 0.00952 -0.00371 -0.01110
Nb4 -0.00116 -0.00253 0.00094
Ru1 -0.04120 -0.00133 -0.00144
Ru2 0.00514 0.00241 -0.00576
Ru3 -0.00020 -0.00086 0.00251
Ru4 0.00860 -0.00021 -0.00524
Ta1 -0.00071 -0.00630 -0.00011
Ta2 -0.00462 -0.00137 -0.00351
Ta3 0.01127 0.00141 -0.00375
Ta4 0.00707 -0.00114 0.00849

O4 moved by -0.00300 0.01470 -0.00002
O1 -0.00379 0.00650 0.00341
O2 -0.00475 -0.00181 0.00204
O3 0.00095 -0.00280 0.00563
O4 0.02175 -0.26909 -0.07402
O5 0.00193 -0.00093 0.00062
O6 0.01803 -0.00811 0.03756
O7 0.00156 0.01017 0.00955
O8 0.00659 0.00340 -0.00549
O9 0.00115 -0.00065 0.00168
O10 0.00042 -0.00847 -0.00334
O11 -0.03221 0.00276 0.02068
O12 0.00440 -0.00555 0.00975
O13 0.00161 0.05868 0.02532
O14 -0.00251 0.00044 0.00111
O15 -0.02055 0.03648 -0.02877
O16 -0.00261 0.01292 0.00608
O17 0.03198 0.01647 -0.00922
O18 0.01127 -0.00377 0.02109
O19 0.00002 -0.00180 -0.00110
O20 -0.00047 0.00258 -0.00226
O21 0.00128 -0.00007 0.00303
O22 0.00244 0.01354 0.00400
O23 -0.00015 0.00275 -0.00263
O24 0.00329 -0.00090 0.00352
O25 -0.00234 0.00308 0.00017
O26 -0.03920 0.00476 0.02811
O27 -0.02758 0.04753 -0.04002
O28 -0.00150 0.07328 0.02989
O29 0.00762 0.00301 -0.00544
O30 0.00512 -0.00333 0.00717
O31 0.00129 -0.00390 -0.00156
O32 -0.00350 -0.00083 0.00279
O33 -0.00204 0.00066 -0.00244
O34 -0.00088 0.00137 -0.00088
O35 0.04553 0.02146 -0.01243
O36 -0.00252 0.00231 -0.00568
K1 0.00048 0.00640 -0.00088
K2 -0.00299 0.00503 0.00060
K3 -0.00004 -0.00044 -0.00372
K4 0.00009 -0.00105 -0.00360
K5 0.00102 -0.00418 0.00032
K6 -0.00032 0.00551 0.00074
K7 -0.00171 -0.00157 -0.00043
K8 0.00037 -0.00354 -0.00012
K9 -0.00012 0.00059 0.00004
K10 -0.00016 -0.00031 0.00111
K11 -0.00012 0.00563 0.00142
K12 -0.00138 -0.00175 -0.00059
Nb1 0.00918 -0.03706 0.01753
Nb2 -0.01049 0.01663 -0.00139
Nb3 0.01909 0.00606 -0.01709
Nb4 0.01009 -0.03877 0.01178
Ru1 -0.00907 0.03641 0.00127
Ru2 -0.02155 -0.00576 0.00676
Ru3 -0.01102 0.00855 -0.02207
Ru4 -0.02451 -0.01031 0.01060
Ta1 0.00311 -0.00930 -0.00092
Ta2 -0.00143 -0.00451 -0.00346
Ta3 0.02257 0.01123 -0.00968
Ta4 -0.00267 0.00436 -0.01616

O4 moved by 0.00300 -0.01470 0.00002
O1 0.00184 -0.00597 -0.00569
O2 -0.00324 0.00076 -0.00137
O3 0.00032 0.00125 -0.00244
O4 -0.01898 0.27635 0.07926
O5 0.00471 0.00195 -0.00341
O6 -0.01974 0.00797 -0.03686
O7 -0.00209 -0.00443 -0.00616
O8 -0.00476 -0.00288 0.00203
O9 0.00109 0.00008 0.00211
O10 0.00119 0.01402 0.00610
O11 0.02717 -0.00472 -0.01896
O12 0.00316 -0.00165 0.00250
O13 0.00182 -0.06106 -0.02664
O14 0.00200 0.00146 -0.00392
O15 0.02043 -0.03572 0.02884
O16 0.00249 0.00095 -0.00280
O17 -0.03385 -0.01625 0.00973
O18 -0.01313 0.00843 -0.02714
O19 0.00020 0.00358 0.00255
O20 0.00314 -0.00279 -0.00179
O21 -0.00188 -0.00103 -0.00385
O22 -0.00425 -0.00970 -0.00102
O23 0.00260 -0.00222 -0.00214
O24 0.00478 -0.00547 0.01058
O25 -0.00165 0.00406 0.00115
O26 0.04210 -0.00511 -0.02517
O27 0.02743 -0.04577 0.04035
O28 0.00084 -0.07067 -0.02547
O29 -0.00160 -0.00457 0.00146
O30 0.00037 -0.00255 -0.00256
O31 0.00137 0.01716 0.00770
O32 0.00184 0.00068 -0.00270
O33 -0.00013 0.00024 0.00014
O34 0.00019 0.00229 0.00076
O35 -0.04648 -0.02450 0.01418
O36 -0.00185 -0.00170 -0.00010
K1 -0.00066 -0.00678 -0.00012
K2 0.00164 -0.00680 -0.00184
K3 -0.00097 0.00095 0.00275
K4 -0.00048 0.00083 0.00279
K5 -0.00153 0.00567 -0.00206
K6 0.00056 -0.00573 -0.00353
K7 0.00147 0.00179 0.00238
K8 -0.00227 0.00655 -0.00274
K9 0.00026 -0.00057 -0.00024
K10 -0.00006 -0.00156 0.00070
K11 -0.00068 -0.00636 -0.00298
K12 0.00231 0.00141 0.00232
Nb1 -0.01079 0.02944 -0.01257
Nb2 0.01159 -0.01077 0.00390
Nb3 -0.01861 -0.01420 0.00212
Nb4 -0.01626 0.04051 -0.01865
Ru1 0.01218 -0.04945 -0.00711
Ru2 0.01645 0.00398 -0.01592
Ru3 0.00584 -0.00921 0.01747
Ru4 0.02115 0.00360 -0.01585
Ta1 -0.00174 -0.00175 0.00557
Ta2 -0.00584 0.00362 0.00092
Ta3 -0.02336 -0.01084 0.01068
Ta4 0.01239 -0.00688 0.02276

O4 moved by -0.00475 -0.00580 0.01299
O1 -0.00199 0.00210 0.00041
O2 -0.00420 -0.00026 0.00094
O3 0.00044 -0.00099 0.00378
O4 0.03425 0.04353 -0.08648
O5 0.00291 0.00057 -0.00082
O6 0.00703 0.00725 0.01428
O7 0.00050 0.00654 0.00530
O8 0.00137 -0.00005 -0.00199
O9 -0.00052 0.00045 -0.00020
O10 -0.00031 0.00163 0.00061
O11 -0.01177 0.00976 0.00755
O12 0.00363 -0.00378 0.00822
O13 0.00393 -0.00115 -0.00616
O14 -0.00123 0.00101 0.00060
O15 0.00568 -0.01320 -0.00004
O16 -0.00103 0.00871 0.00321
O17 -0.00885 -0.01098 -0.00333
O18 0.00511 0.01010 0.00777
O19 0.00112 0.00065 0.00161
O20 0.00055 -0.00112 -0.00059
O21 0.00089 -0.00122 0.00177
O22 -0.00206 -0.00220 0.00004
O23 0.00072 -0.00063 -0.00130
O24 0.00350 -0.00412 0.00768
O25 -0.00288 0.00311 0.00335
O26 -0.00989 0.01081 0.00855
O27 0.00798 -0.01512 0.00333
O28 0.00006 -0.00226 0.00181
O29 0.00324 -0.00109 -0.00190
O30 0.00458 -0.00426 0.00568
O31 -0.00004 0.00634 0.00280
O32 -0.00196 -0.00011 0.00202
O33 -0.00299 0.00138 -0.00359
O34 0.00084 0.00200 0.00111
O35 -0.01263 -0.01371 -0.00151
O36 -0.00255 -0.00065 -0.00192
K1 -0.00201 -0.00213 0.00476
K2 -0.00139 -0.00177 0.00140
K3 -0.00050 -0.00016 -0.00134
K4 -0.00012 -0.00056 -0.00128
K5 -0.00020 0.00132 -0.00026
K6 -0.00135 -0.00226 0.00238
K7 -0.00023 -0.00004 0.00139
K8 -0.00096 0.00196 -0.00066
K9 0.00008 0.00024 -0.00075
K10 -0.00012 -0.00071 0.00032
K11 -0.00083 -0.00129 0.00136
K12 0.00037 -0.00029 0.00106
Nb1 -0.00488 0.00029 -0.00150
Nb2 -0.00862 -0.01238 0.02388
Nb3 0.00685 -0.00499 -0.00948
Nb4 -0.00818 0.00586 -0.01031
Ru1 -0.01126 -0.01699 0.03920
Ru2 0.00188 0.00223 -0.00330
Ru3 -0.00631 0.00040 -0.01094
Ru4 0.00519 -0.00032 -0.00272
Ta1 0.00249 -0.00515 -0.00310
Ta2 -0.00209 -0.00013 -0.00610
Ta3 0.00738 -0.00011 -0.00132
Ta4 0.00137 -0.00208 -0.00531

O4 moved by 0.00475 0.00580 -0.01299
O1 0.00006 -0.00161 -0.00271
O2 -0.00383 -0.00080 -0.00030
O3 0.00079 -0.00052 -0.00057
O4 -0.03152 -0.03615 0.09169
O5 0.00373 0.00046 -0.00192
O6 -0.00873 -0.00681 -0.01340
O7 -0.00103 -0.00086 -0.00193
O8 0.00038 0.00050 -0.00144
O9 0.00278 -0.00107 0.00399
O10 0.00191 0.00389 0.00215
O11 0.00643 -0.01217 -0.00566
O12 0.00396 -0.00346 0.00402
O13 -0.00046 -0.00024 0.00534
O14 0.00068 0.00087 -0.00346
O15 -0.00606 0.01434 -0.00049
O16 0.00090 0.00517 0.00009
O17 0.00734 0.01099 0.00352
O18 -0.00709 -0.00599 -0.01411
O19 -0.00087 0.00099 -0.00018
O20 0.00194 0.00094 -0.00335
O21 -0.00156 0.00014 -0.00271
O22 0.00024 0.00606 0.00295
O23 0.00189 0.00112 -0.00354
O24 0.00453 -0.00227 0.00638
O25 -0.00112 0.00405 -0.00201
O26 0.01330 -0.01068 -0.00586
O27 -0.00768 0.01634 -0.00213
O28 -0.00067 0.00345 0.00212
O29 0.00289 -0.00039 -0.00211
O30 0.00100 -0.00167 -0.00090
O31 0.00271 0.00700 0.00335
O32 0.00036 -0.00001 -0.00190
O33 0.00081 -0.00042 0.00128
O34 -0.00156 0.00194 -0.00115
O35 0.01111 0.01085 0.00360
O36 -0.00178 0.00129 -0.00382
K1 0.00167 0.00156 -0.00534
K2 -0.00033 0.00005 -0.00274
K3 -0.00052 0.00070 0.00035
K4 -0.00027 0.00031 0.00048
K5 -0.00027 0.00017 -0.00148
K6 0.00174 0.00220 -0.00559
K7 0.00000 0.00024 0.00056
K8 -0.00100 0.00106 -0.00218
K9 0.00004 -0.00022 0.00055
K10 -0.00009 -0.00115 0.00148
K11 0.00039 0.00049 -0.00282
K12 0.00054 -0.00002 0.00068
Nb1 0.00328 -0.00753 0.00685
Nb2 0.00937 0.00648 -0.02716
Nb3 -0.00633 -0.00305 -0.00558
Nb4 0.00189 -0.00461 0.00282
Ru1 0.01463 0.01615 -0.03923
Ru2 -0.00694 -0.00390 -0.00581
Ru3 0.00097 -0.00096 0.00615
Ru4 -0.00857 -0.00652 -0.00259
Ta1 -0.00108 -0.00600 0.00760
Ta2 -0.00523 -0.00066 0.00369
Ta3 -0.00820 0.00040 0.00237
Ta4 0.00850 -0.00052 0.01210

O5 moved by 0.01500 0.00000 0.00000
O1 0.01400 0.04809 0.00973
O2 0.00270 -0.00161 -0.00434
O3 0.05195 -0.01759 0.03919
O4 0.00396 0.00281 0.00269
O5 -0.28326 -0.03784 0.08283
O6 0.03815 -0.01269 0.03015
O7 0.00843 -0.02585 -0.01783
O8 -0.00996 -0.00157 0.00330
O9 -0.00074 -0.00008 -0.00194
O10 0.01346 -0.03827 -0.02603
O11 -0.00241 -0.00124 0.00111
O12 0.00584 -0.00329 0.00938
O13 0.00154 -0.00361 -0.00318
O14 -0.01088 -0.00114 0.00359
O15 0.00158 0.00069 0.00285
O16 0.00309 0.00484 0.00116
O17 0.00562 -0.00059 -0.00396
O18 -0.00300 0.00253 -0.00703
O19 0.00972 0.03912 0.01153
O20 0.00187 -0.00047 -0.00167
O21 -0.00053 -0.00097 0.00062
O22 -0.00182 -0.00136 -0.00104
O23 0.01258 0.00784 -0.00410
O24 0.00382 -0.00283 0.00719
O25 0.00130 0.00844 0.00414
O26 0.07780 0.01418 -0.02896
O27 0.00006 0.00229 -0.00353
O28 0.00193 0.00435 0.00478
O29 0.01047 0.00249 -0.01029
O30 -0.00685 0.00820 -0.02318
O31 0.00107 0.00354 0.00012
O32 0.05599 0.01142 -0.02520
O33 -0.01238 0.01715 -0.03859
O34 -0.00129 0.00082 -0.00190
O35 -0.00292 -0.00225 0.00258
O36 -0.00277 0.00248 -0.00790
K1 -0.00519 0.00009 -0.00218
K2 0.00529 0.00082 -0.00032
K3 0.00496 0.00077 -0.00337
K4 -0.00562 0.00042 -0.00183
K5 0.00033 0.00092 -0.00077
K6 0.00069 -0.00034 -0.00127
K7 0.00634 -0.00112 -0.00018
K8 -0.00220 -0.00044 0.00025
K9 -0.00102 -0.00241 0.00158
K10 0.00563 0.00068 -0.00144
K11 -0.00109 -0.00024 0.00218
K12 -0.00028 0.00032 0.00431
Nb1 -0.00075 -0.02749 -0.01222
Nb2 -0.03444 0.00196 -0.01620
Nb3 -0.00402 -0.00206 -0.00327
Nb4 0.00386 -0.00569 0.01767
Ru1 -0.00208 -0.00030 0.00260
Ru2 0.00152 0.02132 0.00625
Ru3 0.04425 -0.00095 -0.00719
Ru4 0.00798 -0.00866 0.01746
Ta1 -0.04077 -0.00093 -0.01105
Ta2 -0.00534 -0.02643 -0.01551
Ta3 0.02403 0.00192 0.00434
Ta4 0.00979 0.01975 0.01388

O5 moved by -0.01500 0.00000 0.00000
O1 -0.01616 -0.04712 -0.01181
O2 -0.01074 0.00056 0.00501
O3 -0.05001 0.01576 -0.03531
O4 -0.00117 0.00461 0.00257
O5 0.28933 0.03882 -0.08534
O6 -0.04044 0.01323 -0.02969
O7 -0.00877 0.03195 0.02139
O8 0.01177 0.00205 -0.00673
O9 0.00299 -0.00054 0.00578
O10 -0.01205 0.04330 0.02859
O11 -0.00311 -0.00098 0.00085
O12 0.00171 -0.00396 0.00286
O13 0.00194 0.00223 0.00231
O14 0.01032 0.00303 -0.00645
O15 -0.00211 0.00071 -0.00341
O16 -0.00329 0.00917 0.00222
O17 -0.00693 0.00075 0.00421
O18 0.00119 0.00170 0.00083
O19 -0.00927 -0.03787 -0.01030
O20 0.00049 0.00026 -0.00227
O21 -0.00008 -0.00009 -0.00154
O22 0.00002 0.00524 0.00407
O23 -0.01001 -0.00733 -0.00073
O24 0.00418 -0.00355 0.00688
O25 -0.00536 -0.00141 -0.00285
O26 -0.07326 -0.01397 0.03130
O27 0.00019 -0.00105 0.00447
O28 -0.00250 -0.00282 -0.00072
O29 -0.00435 -0.00398 0.00629
O30 0.01283 -0.01405 0.02774
O31 0.00159 0.00974 0.00603
O32 -0.05866 -0.01178 0.02585
O33 0.00979 -0.01631 0.03654
O34 0.00058 0.00307 0.00179
O35 0.00168 -0.00061 -0.00063
O36 -0.00153 -0.00191 0.00229
K1 0.00513 -0.00028 0.00089
K2 -0.00708 -0.00265 -0.00130
K3 -0.00587 -0.00014 0.00264
K4 0.00523 -0.00070 0.00102
K5 -0.00081 0.00054 -0.00097
K6 -0.00055 0.00000 -0.00123
K7 -0.00669 0.00161 0.00203
K8 0.00028 0.00343 -0.00310
K9 0.00112 0.00246 -0.00178
K10 -0.00574 -0.00280 0.00333
K11 0.00062 -0.00053 -0.00364
K12 0.00118 -0.00065 -0.00258
Nb1 -0.00091 0.02005 0.01756
Nb2 0.03492 -0.00765 0.01336
Nb3 0.00466 -0.00603 -0.01184
Nb4 -0.01004 0.00699 -0.02482
Ru1 0.00536 -0.00171 -0.00304
Ru2 -0.00662 -0.02293 -0.01537
Ru3 -0.06075 -0.00200 0.00793
Ru4 -0.01151 0.00195 -0.02299
Ta1 0.04252 -0.00999 0.01514
Ta2 -0.00184 0.02564 0.01307
Ta3 -0.01333 0.00091 -0.00929
Ta4 -0.00007 -0.02242 -0.00712

O5 moved by -0.00300 0.01470 -0.00002
O1 0.01491 0.01668 -0.00052
O2 -0.00612 0.00011 0.00193
O3 -0.01023 -0.00308 -0.00270
O4 0.00133 0.00260 0.00228
O5 0.02288 -0.09678 0.00020
O6 -0.01074 -0.00234 -0.00243
O7 -0.01304 0.00968 0.01371
O8 0.00106 0.00268 -0.00129
O9 0.00153 -0.00034 0.00336
O10 -0.01150 0.01410 0.01511
O11 -0.00312 -0.00111 0.00200
O12 0.00446 -0.00336 0.00742
O13 0.00158 -0.00090 -0.00034
O14 -0.00039 0.00360 -0.00077
O15 0.00021 0.00095 0.00054
O16 -0.00006 0.00609 0.00141
O17 -0.00266 0.00065 0.00150
O18 -0.00032 0.00193 -0.00128
O19 0.01462 0.01351 0.00022
O20 0.00103 -0.00050 -0.00305
O21 -0.00123 0.00203 -0.00157
O22 -0.00078 0.00488 0.00192
O23 0.00559 0.00361 -0.00357
O24 0.00292 -0.00047 0.00558
O25 -0.00245 0.00598 0.00104
O26 -0.00040 0.00074 0.00169
O27 -0.00031 0.00101 -0.00065
O28 -0.00062 0.00266 0.00210
O29 0.00469 0.00018 -0.00384
O30 0.00709 -0.00255 -0.00643
O31 0.00113 0.00661 0.00322
O32 -0.00162 -0.00563 0.00068
O33 0.00203 0.00183 -0.01257
O34 -0.00038 0.00399 0.00004
O35 -0.00084 -0.00164 -0.00004
O36 -0.00293 0.00090 -0.00434
K1 0.00034 0.00009 -0.00077
K2 -0.00121 0.00156 -0.00007
K3 -0.00081 0.00268 -0.00028
K4 0.00008 0.00014 -0.00055
K5 -0.00021 0.00052 -0.00082
K6 0.00012 -0.00034 -0.00125
K7 -0.00079 0.00365 0.00039
K8 -0.00128 0.00098 -0.00088
K9 -0.00026 -0.00041 0.00034
K10 -0.00154 0.00282 0.00045
K11 -0.00024 0.00002 -0.00107
K12 0.00047 0.00021 0.00045
Nb1 -0.00300 -0.01409 0.00071
Nb2 0.00338 -0.00300 0.00259
Nb3 0.00089 -0.00263 -0.01032
Nb4 -0.00291 -0.00120 0.00111
Ru1 0.00221 0.00028 -0.00229
Ru2 -0.00182 -0.01134 -0.00840
Ru3 -0.00955 0.04266 -0.00401
Ru4 -0.00069 -0.00631 0.00210
Ta1 0.00448 -0.00651 0.00665
Ta2 -0.00554 -0.01295 -0.00379
Ta3 -0.00558 0.02563 0.00029
Ta4 0.00614 -0.01078 -0.00116

O5 moved by 0.00300 -0.01470 0.00002
O1 -0.01666 -0.01624 -0.00185
O2 -0.00197 -0.00117 -0.00124
O3 0.01138 0.00165 0.00580
O4 0.00140 0.00494 0.00304
O5 -0.01637 0.09788 -0.00290
O6 0.00902 0.00258 0.00339
O7 0.01225 -0.00384 -0.01002
O8 0.00077 -0.00217 -0.00220
O9 0.00074 -0.00029 0.00045
O10 0.01326 -0.00852 -0.01244
O11 -0.00238 -0.00111 -0.00005
O12 0.00312 -0.00388 0.00483
O13 0.00189 -0.00049 -0.00050
O14 -0.00008 -0.00173 -0.00208
O15 -0.00077 0.00044 -0.00112
O16 -0.00008 0.00777 0.00187
O17 0.00135 -0.00048 -0.00125
O18 -0.00149 0.00229 -0.00487
O19 -0.01471 -0.01214 0.00118
O20 0.00158 0.00034 -0.00096
O21 0.00055 -0.00310 0.00066
O22 -0.00101 -0.00098 0.00107
O23 -0.00308 -0.00312 -0.00124
O24 0.00514 -0.00589 0.00846
O25 -0.00152 0.00123 0.00031
O26 0.00338 -0.00079 0.00122
O27 0.00059 0.00018 0.00170
O28 -0.00002 -0.00125 0.00192
O29 0.00139 -0.00169 -0.00014
O30 -0.00154 -0.00332 0.01124
O31 0.00154 0.00672 0.00291
O32 -0.00006 0.00550 -0.00056
O33 -0.00415 -0.00101 0.01044
O34 -0.00034 -0.00011 -0.00008
O35 -0.00054 -0.00124 0.00200
O36 -0.00142 -0.00025 -0.00144
K1 -0.00039 -0.00033 -0.00054
K2 -0.00051 -0.00327 -0.00130
K3 -0.00022 -0.00215 -0.00065
K4 -0.00045 -0.00036 -0.00025
K5 -0.00027 0.00096 -0.00091
K6 0.00001 -0.00001 -0.00125
K7 0.00031 -0.00285 0.00136
K8 -0.00066 0.00204 -0.00198
K9 0.00039 0.00043 -0.00054
K10 0.00153 -0.00536 0.00158
K11 -0.00024 -0.00081 -0.00041
K12 0.00045 -0.00052 0.00129
Nb1 0.00152 0.00677 0.00470
Nb2 -0.00250 -0.00253 -0.00577
Nb3 -0.00028 -0.00539 -0.00474
Nb4 -0.00338 0.00255 -0.00847
Ru1 0.00111 -0.00233 0.00179
Ru2 -0.00337 0.00964 -0.00065
Ru3 0.00537 -0.04296 -0.00141
Ru4 -0.00275 -0.00048 -0.00742
Ta1 -0.00316 -0.00469 -0.00197
Ta2 -0.00182 0.01215 0.00136
Ta3 0.00447 -0.02535 0.00083
Ta4 0.00369 0.00812 0.00778

O5 moved by -0.00475 -0.00580 0.01299
O1 -0.01473 -0.03591 -0.01371
O2 -0.00975 0.00037 0.00451
O3 -0.01461 0.00973 -0.02201
O4 0.00008 0.00629 0.00400
O5 0.18132 0.07006 -0.15515
O6 -0.00932 0.00943 -0.02087
O7 -0.00863 0.02703 0.01420
O8 0.00947 0.00110 -0.00638
O9 0.00244 -0.00031 0.00587
O10 -0.01103 0.03558 0.01927
O11 -0.00272 -0.00022 0.00264
O12 0.00280 -0.00362 0.00405
O13 0.00175 0.00312 0.00376
O14 0.00799 0.00203 -0.00600
O15 -0.00116 0.00094 -0.00249
O16 -0.00174 0.01057 0.00392
O17 -0.00607 0.00054 0.00371
O18 0.00066 0.00184 0.00115
O19 -0.00891 -0.02915 -0.01159
O20 0.00101 -0.00064 -0.00007
O21 -0.00059 -0.00071 -0.00257
O22 -0.00029 0.00283 0.00380
O23 -0.00684 -0.00586 -0.00167
O24 0.00364 -0.00381 0.00545
O25 -0.00372 -0.00226 -0.00230
O26 -0.05388 -0.01115 0.02523
O27 0.00149 -0.00210 0.00693
O28 -0.00128 -0.00389 -0.00056
O29 -0.00780 -0.00557 0.00977
O30 0.00042 -0.02026 0.04197
O31 0.00151 0.01034 0.00724
O32 -0.04575 -0.00677 0.01478
O33 -0.00013 -0.02308 0.05129
O34 0.00016 0.00140 0.00209
O35 0.00171 -0.00150 0.00138
O36 0.00061 -0.00337 0.00572
K1 0.00327 -0.00045 0.00136
K2 -0.00445 -0.00252 0.00226
K3 -0.00307 -0.00053 0.00464
K4 0.00328 -0.00095 0.00143
K5 -0.00095 0.00070 -0.00157
K6 -0.00071 0.00006 -0.00192
K7 -0.00405 -0.00066 0.00443
K8 0.00037 0.00353 -0.00275
K9 0.00128 0.00244 -0.00156
K10 -0.00253 -0.00488 0.00545
K11 0.00088 -0.00081 -0.00353
K12 0.00143 -0.00081 -0.00242
Nb1 -0.00151 0.01666 0.01694
Nb2 0.02069 -0.00372 0.00251
Nb3 0.00329 -0.00852 -0.01461
Nb4 -0.00879 0.01067 -0.03383
Ru1 0.00424 -0.00388 -0.00545
Ru2 -0.00476 -0.01669 -0.01213
Ru3 -0.02798 -0.01854 0.04499
Ru4 -0.01165 0.00629 -0.03080
Ta1 0.02516 -0.00493 0.00205
Ta2 -0.00290 0.02140 0.01255
Ta3 -0.00081 -0.01009 0.01906
Ta4 0.00219 -0.01684 -0.00447

O5 moved by 0.00475 0.00580 -0.01299
O1 0.01269 0.03653 0.01167
O2 0.00171 -0.00144 -0.00386
O3 0.01519 -0.01120 0.02508
O4 0.00268 0.00121 0.00133
O5 -0.17504 -0.06913 0.15271
O6 0.00807 -0.00914 0.02192
O7 0.00819 -0.02105 -0.01083
O8 -0.00767 -0.00062 0.00295
O9 -0.00018 -0.00031 -0.00205
O10 0.01255 -0.03030 -0.01643
O11 -0.00280 -0.00200 -0.00069
O12 0.00475 -0.00362 0.00817
O13 0.00173 -0.00443 -0.00458
O14 -0.00851 -0.00015 0.00313
O15 0.00063 0.00044 0.00194
O16 0.00156 0.00334 -0.00062
O17 0.00476 -0.00037 -0.00345
O18 -0.00248 0.00238 -0.00734
O19 0.00925 0.03063 0.01279
O20 0.00160 0.00048 -0.00397
O21 -0.00005 -0.00035 0.00164
O22 -0.00152 0.00114 -0.00075
O23 0.00939 0.00637 -0.00316
O24 0.00440 -0.00257 0.00864
O25 -0.00032 0.00939 0.00360
O26 0.05777 0.01135 -0.02286
O27 -0.00118 0.00328 -0.00587
O28 0.00069 0.00536 0.00461
O29 0.01394 0.00408 -0.01378
O30 0.00504 0.01391 -0.03626
O31 0.00115 0.00290 -0.00113
O32 0.04327 0.00651 -0.01438
O33 -0.00203 0.02448 -0.05457
O34 -0.00086 0.00242 -0.00220
O35 -0.00320 -0.00141 0.00066
O36 -0.00502 0.00404 -0.01154
K1 -0.00332 0.00022 -0.00268
K2 0.00267 0.00069 -0.00387
K3 0.00214 0.00120 -0.00530
K4 -0.00366 0.00071 -0.00223
K5 0.00047 0.00076 -0.00017
K6 0.00085 -0.00039 -0.00057
K7 0.00372 0.00115 -0.00258
K8 -0.00231 -0.00053 -0.00012
K9 -0.00115 -0.00239 0.00139
K10 0.00240 0.00267 -0.00355
K11 -0.00136 0.00005 0.00206
K12 -0.00051 0.00046 0.00415
Nb1 -0.00007 -0.02410 -0.01162
Nb2 -0.02011 -0.00177 -0.00583
Nb3 -0.00267 0.00053 -0.00042
Nb4 0.00229 -0.00924 0.02634
Ru1 -0.00094 0.00182 0.00495
Ru2 -0.00037 0.01494 0.00296
Ru3 0.01570 0.01693 -0.04734
Ru4 0.00847 -0.01320 0.02566
Ta1 -0.02335 -0.00628 0.00274
Ta2 -0.00435 -0.02218 -0.01497
Ta3 0.00773 0.01151 -0.02080
Ta4 0.00756 0.01426 0.01126

O6 moved by 0.01500 0.00000 0.00000
O1 0.00226 0.00030 -0.00258
O2 -0.00619 -0.00038 0.00145
O3 0.00448 0.00021 -0.00062
O4 0.00203 0.02317 0.02067
O5 0.04314 -0.00161 0.00215
O6 -0.14351 0.03376 -0.07462
O7 -0.00068 0.01586 0.01469
O8 0.00125 -0.00086 -0.00295
O9 0.00167 -0.00062 0.00190
O10 0.00364 0.00298 0.00023
O11 -0.00469 -0.00092 0.00203
O12 0.00430 -0.00393 0.00588
O13 0.00251 0.00204 0.00320
O14 0.00179 0.00196 -0.00153
O15 -0.00187 0.00000 -0.00235
O16 -0.00039 0.00808 0.00212
O17 0.00100 0.00098 0.00030
O18 0.00167 0.00237 0.00299
O19 -0.00037 -0.02132 -0.00247
O20 0.00146 -0.00081 0.00014
O21 -0.00228 -0.00113 -0.00309
O22 -0.00084 0.00200 0.00140
O23 0.00132 -0.00111 -0.00363
O24 0.00509 -0.00216 0.00626
O25 -0.00187 0.00288 0.00001
O26 0.04826 -0.00084 0.00417
O27 0.01823 -0.01437 0.03333
O28 -0.00045 -0.02631 -0.00087
O29 0.00205 -0.00172 0.00075
O30 0.01260 -0.01621 0.03257
O31 0.00104 0.00729 0.00340
O32 -0.01075 0.00230 -0.00538
O33 0.00295 0.00099 -0.00240
O34 0.00050 0.00258 0.00286
O35 -0.01265 -0.00061 -0.00111
O36 -0.00218 -0.00012 -0.00176
K1 0.00301 -0.00055 0.00133
K2 0.00335 -0.00262 -0.00054
K3 -0.00197 -0.00072 -0.00171
K4 0.00345 -0.00133 0.00092
K5 0.00042 0.00143 -0.00151
K6 0.00051 -0.00020 -0.00236
K7 0.00402 0.00145 0.00259
K8 -0.00232 0.00268 -0.00162
K9 0.00089 0.00103 -0.00062
K10 -0.00154 0.00032 0.00103
K11 -0.00155 -0.00114 -0.00207
K12 0.00108 -0.00042 -0.00041
Nb1 0.00267 0.02088 0.01758
Nb2 0.02334 0.00172 -0.01325
Nb3 0.00235 -0.00430 -0.00840
Nb4 -0.01514 0.01054 -0.03171
Ru1 0.00173 -0.01285 -0.00780
Ru2 -0.00504 -0.00153 -0.00383
Ru3 0.04459 -0.00132 0.00341
Ru4 0.00205 -0.00278 -0.00488
Ta1 0.00396 -0.00512 0.00059
Ta2 -0.00671 -0.00041 0.00045
Ta3 -0.04260 -0.00804 0.02037
Ta4 0.00497 -0.01147 -0.00467

O6 moved by -0.01500 0.00000 0.00000
O1 -0.00419 0.00029 0.00032
O2 -0.00185 -0.00068 -0.00079
O3 -0.00310 -0.00179 0.00394
O4 0.00084 -0.01567 -0.01528
O5 -0.03547 0.00251 -0.00465
O6 0.14189 -0.03334 0.07541
O7 0.00005 -0.01007 -0.01131
O8 0.00054 0.00133 -0.00050
O9 0.00060 -0.00001 0.00190
O10 -0.00202 0.00241 0.00247
O11 -0.00083 -0.00130 -0.00008
O12 0.00328 -0.00330 0.00638
O13 0.00096 -0.00341 -0.00402
O14 -0.00233 -0.00006 -0.00131
O15 0.00133 0.00138 0.00181
O16 0.00025 0.00582 0.00120
O17 -0.00231 -0.00081 -0.00005
O18 -0.00350 0.00186 -0.00915
O19 0.00050 0.02290 0.00382
O20 0.00109 0.00061 -0.00410
O21 0.00163 0.00005 0.00217
O22 -0.00097 0.00188 0.00160
O23 0.00126 0.00163 -0.00121
O24 0.00295 -0.00421 0.00780
O25 -0.00212 0.00428 0.00133
O26 -0.04575 0.00094 -0.00164
O27 -0.01814 0.01561 -0.03237
O28 -0.00003 0.02769 0.00496
O29 0.00403 0.00023 -0.00474
O30 -0.00693 0.01016 -0.02753
O31 0.00161 0.00603 0.00273
O32 0.00914 -0.00241 0.00543
O33 -0.00526 0.00004 -0.00007
O34 -0.00121 0.00127 -0.00294
O35 0.01089 -0.00243 0.00345
O36 -0.00217 0.00072 -0.00393
K1 -0.00327 0.00007 -0.00265
K2 -0.00480 0.00071 -0.00098
K3 0.00095 0.00123 0.00071
K4 -0.00405 0.00129 -0.00153
K5 -0.00090 0.00006 -0.00023
K6 -0.00038 -0.00016 -0.00015
K7 -0.00403 -0.00097 -0.00061
K8 0.00037 0.00032 -0.00122
K9 -0.00076 -0.00101 0.00043
K10 0.00132 -0.00217 0.00076
K11 0.00106 0.00036 0.00062
K12 -0.00016 0.00010 0.00215
Nb1 -0.00421 -0.02823 -0.01222
Nb2 -0.02325 -0.00631 0.00784
Nb3 -0.00176 -0.00374 -0.00666
Nb4 0.00887 -0.00914 0.02432
Ru1 0.00158 0.01075 0.00727
Ru2 -0.00009 -0.00010 -0.00523
Ru3 -0.04936 -0.00008 -0.00629
Ru4 -0.00512 -0.00401 -0.00045
Ta1 -0.00266 -0.00595 0.00385
Ta2 -0.00061 -0.00049 -0.00292
Ta3 0.04174 0.00836 -0.01927
Ta4 0.00485 0.00892 0.01139

O6 moved by -0.00300 0.01470 -0.00002
O1 -0.00234 0.00007 0.00011
O2 -0.00288 -0.00062 -0.00011
O3 0.00042 -0.00275 0.00414
O4 0.00482 -0.00727 0.00519
O5 -0.01725 -0.00406 0.00153
O6 0.06059 -0.13232 0.07514
O7 0.00403 -0.00606 0.00720
O8 0.00062 0.00295 -0.00068
O9 0.00071 0.00013 0.00189
O10 -0.00037 0.00281 0.00260
O11 -0.00209 -0.00127 0.00064
O12 0.00338 -0.00318 0.00639
O13 0.00100 -0.00190 -0.00314
O14 -0.00095 0.00095 -0.00076
O15 -0.00069 0.00478 0.00071
O16 0.00049 0.00485 0.00053
O17 -0.00062 0.00014 0.00022
O18 -0.00127 0.00203 -0.00405
O19 -0.00967 0.03971 -0.00238
O20 0.00174 0.00088 -0.00488
O21 -0.00007 0.00328 0.00184
O22 -0.00039 0.00373 0.00133
O23 0.00061 0.00332 -0.00100
O24 0.00480 -0.00194 0.00778
O25 -0.00142 0.00583 0.00077
O26 -0.02372 -0.00533 0.00387
O27 -0.01783 0.01565 -0.03203
O28 -0.01050 0.04830 -0.00027
O29 0.00558 0.00057 -0.00561
O30 -0.01195 0.00393 -0.02743
O31 0.00188 0.00482 0.00202
O32 0.01196 0.00229 -0.01300
O33 -0.00154 -0.00118 0.00084
O34 -0.00107 0.00206 -0.00207
O35 0.01800 0.00308 -0.01675
O36 -0.00251 0.00293 -0.00901
K1 0.00019 0.00387 -0.00226
K2 -0.00317 0.00271 -0.00094
K3 0.00031 0.00129 0.00004
K4 -0.00238 0.00331 -0.00148
K5 -0.00068 -0.00061 0.00039
K6 -0.00004 0.00024 -0.00017
K7 -0.00078 0.00332 -0.00096
K8 0.00037 0.00040 -0.00122
K9 -0.00058 -0.00161 0.00108
K10 0.00135 -0.00210 0.00075
K11 0.00031 0.00040 -0.00005
K12 0.00009 0.00041 0.00215
Nb1 -0.00027 -0.04776 -0.01737
Nb2 -0.00201 0.01905 0.00768
Nb3 -0.00035 -0.00202 -0.00668
Nb4 0.00875 -0.00904 0.02410
Ru1 0.00154 0.00246 0.00191
Ru2 -0.00274 -0.00335 -0.00522
Ru3 -0.01270 0.04458 -0.00664
Ru4 -0.01304 -0.00574 0.00492
Ta1 -0.00924 -0.00763 0.01038
Ta2 -0.00300 -0.00345 -0.00293
Ta3 0.02197 0.00820 -0.01390
Ta4 0.00460 0.00185 0.00484

O6 moved by 0.00300 -0.01470 0.00002
O1 0.00040 0.00043 -0.00240
O2 -0.00516 -0.00045 0.00077
O3 0.00083 0.00122 -0.00093
O4 -0.00197 0.01519 0.00050
O5 0.02392 0.00521 -0.00436
O6 -0.06238 0.13263 -0.07442
O7 -0.00457 0.01173 -0.00386
O8 0.00126 -0.00246 -0.00282
O9 0.00156 -0.00076 0.00190
O10 0.00199 0.00268 0.00014
O11 -0.00344 -0.00094 0.00131
O12 0.00420 -0.00405 0.00587
O13 0.00247 0.00054 0.00231
O14 0.00042 0.00094 -0.00207
O15 0.00004 -0.00327 -0.00144
O16 -0.00064 0.00905 0.00278
O17 -0.00068 0.00004 0.00002
O18 -0.00053 0.00221 -0.00205
O19 0.01024 -0.03908 0.00406
O20 0.00081 -0.00107 0.00091
O21 -0.00051 -0.00446 -0.00264
O22 -0.00142 0.00016 0.00167
O23 0.00189 -0.00282 -0.00380
O24 0.00324 -0.00443 0.00628
O25 -0.00258 0.00133 0.00057
O26 0.02709 0.00521 -0.00104
O27 0.01804 -0.01427 0.03301
O28 0.00964 -0.04612 0.00407
O29 0.00051 -0.00207 0.00163
O30 0.01766 -0.00992 0.03246
O31 0.00079 0.00850 0.00411
O32 -0.01369 -0.00233 0.01309
O33 -0.00063 0.00213 -0.00314
O34 0.00037 0.00180 0.00202
O35 -0.01936 -0.00607 0.01880
O36 -0.00184 -0.00229 0.00326
K1 -0.00049 -0.00438 0.00098
K2 0.00174 -0.00459 -0.00058
K3 -0.00133 -0.00077 -0.00102
K4 0.00176 -0.00339 0.00087
K5 0.00020 0.00209 -0.00212
K6 0.00018 -0.00058 -0.00234
K7 0.00076 -0.00287 0.00290
K8 -0.00231 0.00261 -0.00162
K9 0.00072 0.00164 -0.00129
K10 -0.00160 0.00023 0.00104
K11 -0.00081 -0.00118 -0.00142
K12 0.00083 -0.00073 -0.00040
Nb1 -0.00126 0.04045 0.02281
Nb2 0.00165 -0.02425 -0.01307
Nb3 0.00095 -0.00601 -0.00838
Nb4 -0.01505 0.01039 -0.03150
Ru1 0.00181 -0.00483 -0.00248
Ru2 -0.00245 0.00166 -0.00384
Ru3 0.00833 -0.04549 0.00380
Ru4 0.00970 -0.00107 -0.01022
Ta1 0.01063 -0.00351 -0.00584
Ta2 -0.00426 0.00261 0.00045
Ta3 -0.02279 -0.00787 0.01493
Ta4 0.00515 -0.00433 0.00177

O6 moved by -0.00475 -0.00580 0.01299
O1 -0.00013 -0.00005 -0.00366
O2 -0.00739 0.00028 0.00363
O3 -0.00197 0.00137 -0.00354
O4 0.00943 0.03527 0.02759
O5 0.02169 0.00592 -0.01473
O6 -0.03396 0.09191 -0.20715
O7 0.00616 0.02534 0.01952
O8 0.00228 -0.00148 -0.00423
O9 0.00101 -0.00027 0.00364
O10 0.00156 0.00167 -0.00121
O11 -0.00521 -0.00025 0.00373
O12 0.00368 -0.00361 0.00776
O13 0.00305 0.00356 0.00530
O14 0.00202 0.00208 -0.00229
O15 -0.00138 -0.00005 -0.00459
O16 -0.00174 0.01091 0.00553
O17 0.00069 0.00097 -0.00019
O18 0.00335 0.00246 0.00677
O19 0.00680 -0.03321 -0.00793
O20 -0.00037 -0.00206 0.00351
O21 -0.00164 -0.00106 -0.00544
O22 -0.00191 -0.00104 0.00137
O23 0.00220 -0.00184 -0.00503
O24 0.00262 -0.00352 0.00441
O25 -0.00323 -0.00018 0.00025
O26 0.02559 0.00529 -0.01046
O27 0.02864 -0.02300 0.05223
O28 0.00717 -0.04040 -0.00606
O29 -0.00205 -0.00320 0.00447
O30 0.03099 -0.02189 0.04570
O31 -0.00017 0.00987 0.00639
O32 -0.02424 -0.01484 0.03317
O33 -0.00325 0.00254 -0.00593
O34 0.00112 0.00329 0.00474
O35 -0.03538 -0.01998 0.04133
O36 -0.00128 -0.00574 0.01121
K1 -0.00103 -0.00354 0.00403
K2 -0.00019 -0.00269 0.00376
K3 -0.00218 -0.00099 -0.00160
K4 -0.00121 -0.00061 0.00552
K5 0.00016 0.00258 -0.00244
K6 0.00022 -0.00055 -0.00415
K7 0.00047 -0.00156 0.00587
K8 -0.00225 0.00259 -0.00107
K9 0.00079 0.00241 -0.00174
K10 -0.00175 0.00037 0.00171
K11 -0.00143 -0.00124 -0.00189
K12 0.00099 -0.00082 -0.00244
Nb1 -0.00066 0.03418 0.02921
Nb2 -0.01508 -0.00586 0.00376
Nb3 0.00425 -0.00847 -0.01591
Nb4 -0.02222 0.01631 -0.04877
Ru1 0.00034 -0.01957 -0.01132
Ru2 -0.00286 0.00137 -0.00181
Ru3 -0.01363 -0.01978 0.04726
Ru4 0.02210 0.00308 -0.01818
Ta1 0.02248 0.00130 -0.01557
Ta2 -0.00412 0.00194 0.00270
Ta3 -0.02082 -0.00723 0.02227
Ta4 0.00288 -0.01830 -0.00901

O6 moved by 0.00475 0.00580 -0.01299
O1 -0.00179 0.00053 0.00136
O2 -0.00065 -0.00136 -0.00299
O3 0.00315 -0.00283 0.00660
O4 -0.00671 -0.02801 -0.02218
O5 -0.01527 -0.00477 0.01171
O6 0.03170 -0.09134 0.20768
O7 -0.00666 -0.01938 -0.01620
O8 -0.00051 0.00195 0.00079
O9 0.00125 -0.00035 0.00018
O10 0.00006 0.00387 0.00399
O11 -0.00031 -0.00196 -0.00177
O12 0.00390 -0.00363 0.00445
O13 0.00043 -0.00484 -0.00609
O14 -0.00254 -0.00020 -0.00059
O15 0.00086 0.00143 0.00409
O16 0.00159 0.00305 -0.00222
O17 -0.00203 -0.00079 0.00049
O18 -0.00518 0.00178 -0.01296
O19 -0.00653 0.03468 0.00910
O20 0.00295 0.00188 -0.00750
O21 0.00098 -0.00003 0.00450
O22 0.00010 0.00500 0.00169
O23 0.00038 0.00234 0.00020
O24 0.00543 -0.00286 0.00967
O25 -0.00078 0.00728 0.00102
O26 -0.02175 -0.00540 0.01351
O27 -0.02850 0.02448 -0.05180
O28 -0.00780 0.04194 0.01036
O29 0.00817 0.00169 -0.00845
O30 -0.02504 0.01571 -0.04038
O31 0.00283 0.00338 -0.00028
O32 0.02203 0.01433 -0.03220
O33 0.00120 -0.00169 0.00384
O34 -0.00182 0.00048 -0.00485
O35 0.03465 0.01747 -0.04014
O36 -0.00309 0.00638 -0.01698
K1 0.00076 0.00303 -0.00534
K2 -0.00130 0.00081 -0.00528
K3 0.00115 0.00150 0.00064
K4 0.00061 0.00057 -0.00610
K5 -0.00065 -0.00112 0.00069
K6 -0.00009 0.00022 0.00165
K7 -0.00051 0.00203 -0.00393
K8 0.00031 0.00042 -0.00180
K9 -0.00066 -0.00235 0.00157
K10 0.00152 -0.00224 0.00012
K11 0.00095 0.00047 0.00040
K12 -0.00007 0.00048 0.00417
Nb1 -0.00088 -0.04155 -0.02387
Nb2 0.01202 0.00273 -0.01256
Nb3 -0.00365 0.00045 0.00086
Nb4 0.01585 -0.01492 0.04135
Ru1 0.00298 0.01745 0.01071
Ru2 -0.00226 -0.00312 -0.00736
Ru3 0.01219 0.01660 -0.04606
Ru4 -0.02579 -0.00989 0.01282
Ta1 -0.02078 -0.01242 0.02015
Ta2 -0.00320 -0.00273 -0.00507
Ta3 0.01988 0.00755 -0.02125
Ta4 0.00693 0.01581 0.01583

O7 moved by 0.01500 0.00000 0.00000
O1 0.00163 0.00042 -0.00192
O2 0.00906 -0.01151 -0.01389
O3 0.00326 -0.00109 0.00256
O4 0.00197 0.00573 0.00463
O5 0.01202 -0.01077 -0.01306
O6 -0.00117 0.00447 0.00968
O7 -0.10066 0.00068 -0.00121
O8 -0.00008 0.00013 -0.00135
O9 0.00083 0.00031 0.00005
O10 0.00174 0.00079 -0.00013
O11 -0.00032 -0.00068 0.00067
O12 0.00697 -0.00422 0.00766
O13 0.00147 -0.00099 0.00056
O14 0.01293 0.01990 -0.00251
O15 0.00057 0.00001 0.00141
O16 0.00253 0.00777 0.00118
O17 -0.00086 -0.00019 0.00006
O18 -0.00059 0.00564 0.00841
O19 -0.00523 -0.00049 0.00034
O20 0.00318 -0.00013 -0.00212
O21 -0.00053 -0.01162 0.00414
O22 -0.00082 0.00152 0.00054
O23 0.00383 0.00026 -0.00274
O24 0.00404 -0.00240 0.00557
O25 0.00058 0.00844 0.00178
O26 0.00355 0.00039 0.00140
O27 0.00065 0.00022 0.00178
O28 -0.00065 0.00040 0.00310
O29 0.00195 -0.00103 -0.00168
O30 0.00210 -0.01272 0.00496
O31 0.00235 0.00426 0.00139
O32 0.00850 0.01667 0.00060
O33 -0.00131 0.00093 -0.00271
O34 0.00065 0.00092 0.00006
O35 -0.00089 -0.00169 0.00094
O36 -0.00203 0.00093 -0.00385
K1 -0.00042 -0.00055 -0.00113
K2 -0.00049 -0.00079 -0.00035
K3 0.00385 0.00026 0.00035
K4 0.00378 -0.00070 0.00009
K5 -0.00046 0.00074 -0.00091
K6 -0.00039 -0.00062 -0.00183
K7 0.00223 0.00028 0.00099
K8 -0.00115 0.00154 -0.00144
K9 0.00017 0.00040 0.00004
K10 0.00014 -0.00069 0.00110
K11 0.00020 -0.00030 -0.00037
K12 0.00277 -0.00018 0.00068
Nb1 -0.00250 -0.00045 -0.00208
Nb2 -0.00161 -0.00292 -0.00678
Nb3 -0.01141 -0.00475 -0.00236
Nb4 -0.00365 0.00345 -0.00754
Ru1 -0.00076 -0.00045 -0.00527
Ru2 -0.00126 -0.00004 -0.00207
Ru3 0.04163 0.00100 -0.00176
Ru4 -0.00059 -0.00227 -0.00047
Ta1 -0.00915 -0.00986 0.00458
Ta2 -0.01573 -0.00473 0.00209
Ta3 -0.00940 -0.00013 0.00483
Ta4 0.03300 0.00043 0.00331

O7 moved by -0.01500 0.00000 0.00000
O1 -0.00361 0.00016 -0.00036
O2 -0.01699 0.01062 0.01462
O3 -0.00201 -0.00047 0.00065
O4 0.00078 0.00176 0.00066
O5 -0.00518 0.01156 0.01002
O6 -0.00044 -0.00417 -0.00872
O7 0.10018 0.00497 0.00459
O8 0.00184 0.00034 -0.00208
O9 0.00144 -0.00093 0.00376
O10 -0.00011 0.00462 0.00284
O11 -0.00521 -0.00154 0.00130
O12 0.00061 -0.00299 0.00460
O13 0.00199 -0.00040 -0.00140
O14 -0.01357 -0.01782 -0.00024
O15 -0.00111 0.00137 -0.00196
O16 -0.00264 0.00617 0.00217
O17 -0.00044 0.00036 0.00018
O18 -0.00138 -0.00137 -0.01477
O19 0.00548 0.00209 0.00108
O20 -0.00068 -0.00010 -0.00183
O21 0.00000 0.01046 -0.00492
O22 -0.00099 0.00238 0.00247
O23 -0.00123 0.00029 -0.00210
O24 0.00400 -0.00397 0.00849
O25 -0.00460 -0.00134 -0.00046
O26 -0.00025 -0.00039 0.00134
O27 -0.00038 0.00097 -0.00077
O28 0.00005 0.00114 0.00096
O29 0.00418 -0.00047 -0.00234
O30 0.00343 0.00672 -0.00014
O31 0.00032 0.00905 0.00473
O32 -0.01033 -0.01721 -0.00046
O33 -0.00088 0.00004 0.00038
O34 -0.00136 0.00262 -0.00028
O35 -0.00049 -0.00118 0.00102
O36 -0.00231 -0.00031 -0.00188
K1 0.00035 0.00034 -0.00017
K2 -0.00118 -0.00090 -0.00098
K3 -0.00419 0.00014 -0.00113
K4 -0.00487 0.00053 -0.00114
K5 -0.00002 0.00073 -0.00083
K6 0.00054 0.00027 -0.00067
K7 -0.00247 -0.00009 0.00091
K8 -0.00079 0.00145 -0.00140
K9 -0.00007 -0.00037 -0.00022
K10 -0.00035 -0.00115 0.00069
K11 -0.00069 -0.00047 -0.00108
K12 -0.00186 -0.00018 0.00108
Nb1 0.00089 -0.00707 0.00727
Nb2 0.00231 -0.00267 0.00369
Nb3 0.01193 -0.00335 -0.01272
Nb4 -0.00262 -0.00189 0.00026
Ru1 0.00414 -0.00161 0.00486
Ru2 -0.00387 -0.00161 -0.00702
Ru3 -0.04699 -0.00033 -0.00263
Ru4 -0.00282 -0.00456 -0.00476
Ta1 0.01066 -0.00118 -0.00013
Ta2 0.00849 0.00383 -0.00456
Ta3 0.00856 0.00048 -0.00372
Ta4 -0.02319 -0.00339 0.00326

O7 moved by -0.00300 0.01470 -0.00002
O1 -0.00084 -0.01036 -0.00596
O2 -0.04617 0.00504 0.02817
O3 0.00035 -0.00097 0.00078
O4 0.00326 0.01108 0.01061
O5 -0.02652 0.00386 0.01813
O6 0.01192 -0.00678 0.02585
O7 0.01765 -0.28771 -0.08482
O8 -0.00192 0.00259 -0.00120
O9 0.00180 -0.00222 0.00612
O10 -0.00133 0.00911 0.00579
O11 -0.00445 -0.00238 0.00333
O12 0.00371 -0.00359 0.00562
O13 0.00156 -0.00227 -0.00152
O14 0.04420 0.02511 -0.01388
O15 0.00201 0.00046 0.00464
O16 0.00012 -0.00425 -0.00316
O17 -0.00296 -0.00059 0.00264
O18 0.01809 -0.00627 0.03585
O19 -0.00055 0.06076 0.02702
O20 0.00463 0.00304 -0.00466
O21 -0.02801 0.04739 -0.04084
O22 -0.00114 0.00209 0.00126
O23 0.00580 0.00434 -0.00581
O24 0.00387 -0.00106 0.00349
O25 0.00328 0.01599 0.00238
O26 0.00109 -0.00105 0.00313
O27 0.00192 0.00078 0.00472
O28 -0.00059 0.00052 0.00145
O29 0.00126 0.00153 -0.00179
O30 -0.01743 0.03234 -0.02662
O31 -0.00077 0.01362 0.00779
O32 0.03203 0.01662 -0.00959
O33 -0.00054 -0.00128 0.00225
O34 -0.00282 0.08088 0.03047
O35 -0.00336 -0.00222 0.00364
O36 -0.00232 0.00192 -0.00564
K1 -0.00220 -0.00164 -0.00222
K2 -0.00018 -0.00149 -0.00392
K3 -0.00327 0.00647 0.00058
K4 0.00001 0.00577 0.00199
K5 -0.00020 0.00128 -0.00093
K6 -0.00175 -0.00179 -0.00308
K7 -0.00066 0.00532 0.00405
K8 -0.00122 0.00199 -0.00134
K9 0.00136 -0.00501 0.00147
K10 0.00148 -0.00599 0.00236
K11 0.00010 -0.00122 -0.00383
K12 0.00080 0.00609 0.00063
Nb1 0.01286 -0.04452 0.01681
Nb2 -0.00777 0.00331 -0.02233
Nb3 0.02310 0.00458 -0.02068
Nb4 0.00861 -0.03353 0.00948
Ru1 -0.00674 0.00733 -0.02053
Ru2 -0.00037 -0.00428 -0.00768
Ru3 -0.01026 0.04366 0.00066
Ru4 0.00002 -0.00671 -0.00541
Ta1 -0.02164 -0.01106 0.01576
Ta2 -0.02924 -0.00758 0.01426
Ta3 0.01898 0.00784 -0.01007
Ta4 0.00134 0.02506 0.00434

O7 moved by 0.00300 -0.01470 0.00002
O1 -0.00111 0.01086 0.00370
O2 0.03779 -0.00640 -0.02736
O3 0.00090 -0.00051 0.00245
O4 -0.00052 -0.00355 -0.00531
O5 0.03352 -0.00258 -0.02103
O6 -0.01360 0.00751 -0.02467
O7 -0.01828 0.29251 0.08777
O8 0.00385 -0.00214 -0.00233
O9 0.00047 0.00158 -0.00236
O10 0.00296 -0.00365 -0.00306
O11 -0.00104 0.00015 -0.00142
O12 0.00387 -0.00369 0.00662
O13 0.00189 0.00102 0.00069
O14 -0.04427 -0.02336 0.01083
O15 -0.00263 0.00096 -0.00535
O16 -0.00026 0.01816 0.00644
O17 0.00163 0.00075 -0.00241
O18 -0.01994 0.01004 -0.04226
O19 0.00078 -0.06023 -0.02614
O20 -0.00203 -0.00317 0.00066
O21 0.02696 -0.04789 0.03931
O22 -0.00066 0.00181 0.00174
O23 -0.00335 -0.00390 0.00102
O24 0.00416 -0.00534 0.01058
O25 -0.00728 -0.00884 -0.00104
O26 0.00221 0.00107 -0.00033
O27 -0.00160 0.00039 -0.00360
O28 0.00000 0.00075 0.00254
O29 0.00474 -0.00301 -0.00216
O30 0.02336 -0.03882 0.03191
O31 0.00343 -0.00032 -0.00167
O32 -0.03409 -0.01665 0.00990
O33 -0.00165 0.00225 -0.00453
O34 0.00204 -0.07575 -0.03012
O35 0.00200 -0.00064 -0.00165
O36 -0.00202 -0.00126 -0.00012
K1 0.00216 0.00140 0.00091
K2 -0.00150 -0.00023 0.00260
K3 0.00256 -0.00600 -0.00146
K4 -0.00068 -0.00596 -0.00289
K5 -0.00029 0.00019 -0.00079
K6 0.00187 0.00146 0.00058
K7 0.00050 -0.00499 -0.00236
K8 -0.00070 0.00102 -0.00151
K9 -0.00120 0.00505 -0.00168
K10 -0.00174 0.00412 -0.00055
K11 -0.00058 0.00046 0.00236
K12 0.00001 -0.00655 0.00140
Nb1 -0.01430 0.03749 -0.01105
Nb2 0.00840 -0.00881 0.01904
Nb3 -0.02251 -0.01253 0.00572
Nb4 -0.01495 0.03464 -0.01710
Ru1 0.01020 -0.00947 0.02032
Ru2 -0.00483 0.00264 -0.00135
Ru3 0.00469 -0.05538 -0.01108
Ru4 -0.00337 -0.00016 0.00011
Ta1 0.02307 -0.00017 -0.01124
Ta2 0.02197 0.00686 -0.01673
Ta3 -0.01982 -0.00758 0.01102
Ta4 0.00881 -0.01564 0.00845

O7 moved by -0.00475 -0.00580 0.01299
O1 -0.00246 0.00037 -0.00109
O2 -0.01599 0.00978 0.00782
O3 -0.00100 -0.00003 -0.00033
O4 0.00216 0.00738 0.00623
O5 -0.00515 0.01060 0.00487
O6 0.00547 0.00840 0.01201
O7 0.02985 0.04121 -0.08344
O8 -0.00049 -0.00087 -0.00014
O9 0.00123 -0.00067 0.00425
O10 -0.00003 0.00479 0.00305
O11 -0.00336 -0.00107 0.00171
O12 0.00161 -0.00259 0.00348
O13 0.00270 -0.00072 0.00059
O14 -0.01224 -0.01238 -0.00478
O15 0.00149 -0.00061 0.00302
O16 -0.00148 0.00648 0.00135
O17 -0.00203 0.00002 0.00202
O18 0.00742 0.00960 0.01138
O19 0.00199 0.00063 -0.00462
O20 0.00163 -0.00049 -0.00226
O21 0.00787 -0.01658 0.00299
O22 -0.00162 0.00177 0.00386
O23 0.00134 -0.00024 -0.00229
O24 0.00400 -0.00449 0.00869
O25 -0.00374 -0.00100 -0.00080
O26 0.00145 0.00020 0.00206
O27 0.00136 -0.00009 0.00281
O28 0.00076 0.00102 0.00334
O29 0.00221 -0.00159 -0.00081
O30 0.00880 -0.01685 0.00273
O31 0.00051 0.00893 0.00474
O32 -0.00910 -0.01206 -0.00407
O33 -0.00100 0.00018 0.00116
O34 -0.00021 -0.00061 0.00041
O35 -0.00195 -0.00143 0.00295
O36 -0.00239 -0.00079 -0.00183
K1 -0.00016 -0.00022 -0.00041
K2 -0.00077 -0.00125 -0.00147
K3 -0.00097 -0.00070 0.00170
K4 -0.00072 -0.00108 0.00179
K5 -0.00023 0.00097 -0.00145
K6 -0.00003 -0.00029 -0.00080
K7 -0.00088 -0.00113 0.00265
K8 -0.00098 0.00170 -0.00208
K9 0.00003 0.00047 0.00060
K10 -0.00008 -0.00031 0.00143
K11 -0.00018 -0.00081 -0.00154
K12 -0.00068 -0.00120 0.00413
Nb1 -0.00502 0.00136 -0.00488
Nb2 -0.00297 -0.00349 -0.01050
Nb3 0.00836 -0.00490 -0.01064
Nb4 -0.00681 0.00455 -0.00834
Ru1 -0.00169 -0.00011 -0.00889
Ru2 -0.00086 -0.00058 -0.00967
Ru3 -0.01679 -0.01577 0.03744
Ru4 -0.00037 -0.00338 -0.00725
Ta1 0.00673 -0.00180 0.00289
Ta2 0.00435 0.00340 -0.00163
Ta3 0.00598 -0.00101 -0.00258
Ta4 -0.00488 -0.01066 0.02841

O7 moved by 0.00475 0.00580 -0.01299
O1 0.00052 0.00019 -0.00116
O2 0.00807 -0.01073 -0.00724
O3 0.00225 -0.00151 0.00356
O4 0.00058 0.00010 -0.00095
O5 0.01195 -0.00975 -0.00768
O6 -0.00727 -0.00823 -0.01115
O7 -0.03038 -0.03555 0.08678
O8 0.00225 0.00135 -0.00330
O9 0.00102 0.00006 -0.00046
O10 0.00165 0.00066 -0.00032
O11 -0.00216 -0.00115 0.00023
O12 0.00596 -0.00464 0.00877
O13 0.00079 -0.00066 -0.00143
O14 0.01160 0.01431 0.00208
O15 -0.00203 0.00199 -0.00356
O16 0.00134 0.00746 0.00196
O17 0.00073 0.00017 -0.00176
O18 -0.00927 -0.00523 -0.01769
O19 -0.00175 0.00097 0.00604
O20 0.00089 0.00029 -0.00172
O21 -0.00852 0.01554 -0.00374
O22 -0.00019 0.00214 -0.00085
O23 0.00124 0.00076 -0.00253
O24 0.00405 -0.00188 0.00539
O25 -0.00028 0.00811 0.00212
O26 0.00183 -0.00020 0.00071
O27 -0.00109 0.00129 -0.00181
O28 -0.00138 0.00052 0.00073
O29 0.00393 0.00007 -0.00321
O30 -0.00307 0.01070 0.00206
O31 0.00217 0.00435 0.00136
O32 0.00730 0.01175 0.00410
O33 -0.00116 0.00076 -0.00349
O34 -0.00050 0.00412 -0.00063
O35 0.00057 -0.00145 -0.00100
O36 -0.00198 0.00141 -0.00393
K1 0.00009 0.00001 -0.00090
K2 -0.00090 -0.00045 0.00014
K3 -0.00009 0.00121 -0.00271
K4 0.00037 0.00081 -0.00259
K5 -0.00024 0.00051 -0.00029
K6 0.00017 -0.00005 -0.00169
K7 0.00086 0.00156 -0.00130
K8 -0.00097 0.00129 -0.00077
K9 0.00008 -0.00043 -0.00078
K10 -0.00013 -0.00154 0.00036
K11 -0.00031 0.00003 0.00009
K12 0.00138 0.00059 -0.00179
Nb1 0.00347 -0.00889 0.01006
Nb2 0.00374 -0.00211 0.00744
Nb3 -0.00783 -0.00318 -0.00435
Nb4 0.00047 -0.00297 0.00104
Ru1 0.00503 -0.00194 0.00850
Ru2 -0.00427 -0.00112 0.00056
Ru3 0.01143 0.01642 -0.04185
Ru4 -0.00305 -0.00341 0.00203
Ta1 -0.00523 -0.00929 0.00163
Ta2 -0.01161 -0.00425 -0.00088
Ta3 -0.00682 0.00136 0.00359
Ta4 0.01471 0.00772 -0.02184

O8 moved by 0.01500 0.00000 0.00000
O1 0.00121 0.00345 0.00124
O2 0.00449 0.00305 -0.00964
O3 0.00210 -0.00059 0.00389
O4 0.00355 0.01009 0.00683
O5 -0.00754 -0.00155 0.00361
O6 -0.00045 -0.00010 0.00214
O7 -0.00122 -0.00028 -0.00165
O8 -0.24968 -0.03156 0.06974
O9 -0.00735 0.00987 -0.02123
O10 0.01085 0.03562 0.00958
O11 0.00052 -0.00090 -0.00030
O12 0.00335 -0.00161 0.00092
O13 0.00415 -0.00359 -0.00131
O14 -0.00253 0.00057 -0.00130
O15 0.04892 -0.01769 0.04058
O16 0.00007 0.00287 -0.00197
O17 0.05945 0.01208 -0.02721
O18 -0.00194 0.00400 -0.00797
O19 0.01319 -0.03887 -0.02506
O20 0.00145 -0.00052 -0.00223
O21 -0.00887 0.01486 -0.03586
O22 0.00822 -0.02533 -0.01697
O23 0.06683 0.01213 -0.02815
O24 0.04147 -0.01477 0.03285
O25 0.00072 0.00267 0.00002
O26 0.01114 0.00712 0.00064
O27 0.00226 0.00094 0.00408
O28 0.01441 0.04883 0.01491
O29 0.00881 -0.00128 -0.00591
O30 0.00034 -0.00213 -0.00287
O31 0.00020 0.00336 0.00088
O32 0.00631 -0.00075 -0.00484
O33 -0.00058 -0.00051 0.00125
O34 -0.00060 -0.00098 -0.00372
O35 -0.01223 -0.00304 0.00694
O36 -0.00456 0.00122 -0.00766
K1 -0.00441 0.00025 -0.00208
K2 0.00397 0.00103 -0.00358
K3 0.00023 0.00054 0.00007
K4 -0.00170 -0.00218 0.00141
K5 0.00470 0.00144 -0.00373
K6 0.00082 -0.00051 -0.00102
K7 0.00643 -0.00182 -0.00045
K8 -0.00551 0.00170 -0.00292
K9 -0.00098 0.00014 0.00336
K10 0.00626 0.00123 0.00216
K11 -0.00143 -0.00213 0.00036
K12 -0.00031 0.00021 0.00370
Nb1 -0.02006 -0.00570 0.01212
Nb2 0.00082 -0.03008 -0.01937
Nb3 0.00494 -0.00801 0.01346
Nb4 -0.00747 0.00323 0.00226
Ru1 -0.03937 0.00194 -0.01065
Ru2 0.05428 0.00433 -0.01369
Ru3 0.00160 0.02204 0.00870
Ru4 0.00456 0.01390 0.00364
Ta1 -0.00376 -0.00438 0.00858
Ta2 -0.03498 0.00318 -0.01206
Ta3 0.00064 -0.01874 -0.01358
Ta4 0.01430 -0.00829 0.02904

O8 moved by -0.01500 0.00000 0.00000
O1 -0.00321 -0.00297 -0.00354
O2 -0.01254 -0.00412 0.01029
O3 -0.00087 -0.00097 -0.00068
O4 -0.00075 -0.00239 -0.00144
O5 0.01419 0.00257 -0.00639
O6 -0.00116 0.00040 -0.00111
O7 0.00070 0.00601 0.00502
O8 0.24931 0.03154 -0.07175
O9 0.00923 -0.01063 0.02532
O10 -0.00942 -0.02981 -0.00666
O11 -0.00568 -0.00126 0.00211
O12 0.00426 -0.00564 0.01138
O13 -0.00064 0.00202 0.00037
O14 0.00190 0.00134 -0.00157
O15 -0.05008 0.01937 -0.04179
O16 -0.00020 0.01099 0.00530
O17 -0.06007 -0.01171 0.02704
O18 0.00001 0.00034 0.00156
O19 -0.01274 0.04096 0.02668
O20 0.00113 0.00033 -0.00178
O21 0.00872 -0.01586 0.03478
O22 -0.01022 0.02888 0.01985
O23 -0.06547 -0.01181 0.02376
O24 -0.03292 0.00821 -0.01836
O25 -0.00477 0.00454 0.00134
O26 -0.00791 -0.00712 0.00217
O27 -0.00196 0.00028 -0.00305
O28 -0.01480 -0.04783 -0.01107
O29 -0.00273 -0.00022 0.00191
O30 0.00523 -0.00380 0.00756
O31 0.00246 0.00990 0.00527
O32 -0.00795 0.00062 0.00497
O33 -0.00163 0.00144 -0.00352
O34 -0.00011 0.00483 0.00358
O35 0.01090 0.00020 -0.00496
O36 0.00019 -0.00056 0.00191
K1 0.00436 -0.00049 0.00075
K2 -0.00580 -0.00244 0.00214
K3 -0.00126 -0.00001 -0.00103
K4 0.00129 0.00194 -0.00222
K5 -0.00532 -0.00009 0.00171
K6 -0.00069 0.00014 -0.00147
K7 -0.00656 0.00169 0.00249
K8 0.00359 0.00133 0.00007
K9 0.00110 -0.00011 -0.00355
K10 -0.00638 -0.00295 -0.00004
K11 0.00098 0.00135 -0.00183
K12 0.00127 -0.00053 -0.00196
Nb1 0.00931 -0.00366 -0.00234
Nb2 -0.00023 0.02438 0.01617
Nb3 -0.00460 0.00009 -0.02865
Nb4 0.00115 -0.00171 -0.00944
Ru1 0.04240 -0.00419 0.01063
Ru2 -0.04764 -0.00352 -0.00129
Ru3 -0.00702 -0.02262 -0.01356
Ru4 -0.00786 -0.02073 -0.00901
Ta1 0.00522 -0.00676 -0.00405
Ta2 0.02795 -0.00397 0.00944
Ta3 -0.00127 0.01917 0.01453
Ta4 -0.00435 0.00558 -0.02199

O8 moved by -0.00300 0.01470 -0.00002
O1 -0.00125 0.00218 -0.00105
O2 -0.00261 0.00047 -0.00153
O3 0.00109 -0.00041 0.00239
O4 0.00089 0.00563 0.00290
O5 0.00369 0.00297 -0.00110
O6 -0.00198 0.00268 -0.00102
O7 -0.00018 0.00583 0.00212
O8 0.01998 -0.09972 -0.00167
O9 0.00586 0.00041 -0.00783
O10 0.01658 0.01640 0.00056
O11 -0.00300 -0.00194 0.00015
O12 0.00331 -0.00316 0.00492
O13 0.00163 -0.00176 -0.00062
O14 -0.00036 0.00080 -0.00254
O15 -0.00978 -0.00105 -0.00404
O16 -0.00032 0.00675 0.00176
O17 -0.00110 -0.00634 0.00055
O18 -0.00148 0.00268 -0.00432
O19 -0.01159 0.01051 0.01330
O20 0.00123 -0.00007 -0.00103
O21 0.00324 0.00041 -0.01072
O22 -0.01396 0.00873 0.01349
O23 -0.00012 0.00046 -0.00234
O24 -0.00556 -0.00548 0.00444
O25 -0.00200 0.00247 0.00033
O26 0.00573 0.00329 0.00027
O27 0.00073 0.00085 0.00163
O28 0.01421 0.01637 0.00293
O29 0.00136 -0.00049 -0.00078
O30 0.00326 -0.00313 0.00391
O31 0.00134 0.00919 0.00337
O32 -0.00293 0.00041 0.00154
O33 -0.00204 0.00294 -0.00237
O34 -0.00055 0.00162 -0.00005
O35 -0.00110 0.00058 0.00149
O36 -0.00175 0.00023 -0.00139
K1 0.00022 0.00016 -0.00076
K2 -0.00222 0.00310 -0.00121
K3 -0.00052 0.00003 -0.00046
K4 -0.00046 -0.00073 0.00013
K5 -0.00024 0.00324 -0.00016
K6 0.00008 -0.00035 -0.00121
K7 -0.00079 0.00349 0.00040
K8 -0.00075 0.00174 -0.00166
K9 0.00007 0.00046 -0.00039
K10 -0.00027 0.00165 0.00178
K11 -0.00054 -0.00088 -0.00028
K12 0.00050 0.00022 0.00050
Nb1 -0.00571 0.02221 0.00194
Nb2 -0.00112 -0.01443 -0.00376
Nb3 0.00117 -0.00656 -0.00295
Nb4 -0.00281 0.00234 -0.00618
Ru1 0.00464 -0.00018 0.00303
Ru2 -0.01264 0.04320 -0.00506
Ru3 -0.00212 -0.00982 -0.00594
Ru4 -0.00072 -0.01054 -0.00542
Ta1 0.00144 -0.00419 -0.00016
Ta2 -0.00112 -0.00080 0.00279
Ta3 -0.00235 -0.01042 -0.00112
Ta4 0.00578 -0.00426 0.00850

O8 moved by 0.00300 -0.01470 0.00002
O1 -0.00066 -0.00161 -0.00121
O2 -0.00541 -0.00152 0.00216
O3 0.00017 -0.00112 0.00085
O4 0.00183 0.00184 0.00240
O5 0.00290 -0.00198 -0.00160
O6 0.00031 -0.00239 0.00207
O7 -0.00036 -0.00012 0.00129
O8 -0.01785 0.10024 -0.00192
O9 -0.00359 -0.00110 0.01156
O10 -0.01461 -0.01065 0.00221
O11 -0.00254 -0.00030 0.00181
O12 0.00427 -0.00406 0.00730
O13 0.00184 0.00041 -0.00019
O14 -0.00018 0.00110 -0.00030
O15 0.00935 0.00234 0.00361
O16 0.00017 0.00716 0.00155
O17 -0.00023 0.00650 -0.00028
O18 -0.00035 0.00155 -0.00185
O19 0.01173 -0.00903 -0.01185
O20 0.00131 -0.00012 -0.00295
O21 -0.00395 -0.00137 0.00965
O22 0.01242 -0.00502 -0.01079
O23 0.00286 0.00009 -0.00256
O24 0.01366 -0.00083 0.00968
O25 -0.00198 0.00465 0.00097
O26 -0.00240 -0.00326 0.00250
O27 -0.00045 0.00035 -0.00059
O28 -0.01498 -0.01477 0.00122
O29 0.00480 -0.00100 -0.00325
O30 0.00230 -0.00279 0.00083
O31 0.00132 0.00409 0.00272
O32 0.00130 -0.00054 -0.00143
O33 -0.00011 -0.00199 0.00006
O34 -0.00017 0.00222 -0.00005
O35 -0.00036 -0.00343 0.00049
O36 -0.00261 0.00042 -0.00441
K1 -0.00029 -0.00036 -0.00055
K2 0.00034 -0.00418 -0.00034
K3 -0.00049 0.00049 -0.00052
K4 0.00007 0.00047 -0.00094
K5 -0.00024 -0.00176 -0.00163
K6 0.00006 0.00001 -0.00128
K7 0.00079 -0.00392 0.00175
K8 -0.00121 0.00124 -0.00120
K9 0.00006 -0.00042 0.00023
K10 0.00009 -0.00351 0.00006
K11 0.00005 0.00011 -0.00117
K12 0.00041 -0.00055 0.00124
Nb1 0.00428 -0.02960 0.00332
Nb2 0.00189 0.00879 0.00057
Nb3 -0.00056 -0.00146 -0.01205
Nb4 -0.00349 -0.00099 -0.00112
Ru1 -0.00124 -0.00179 -0.00365
Ru2 0.00636 -0.04503 -0.00349
Ru3 -0.00318 0.00937 0.00101
Ru4 -0.00265 0.00378 0.00024
Ta1 -0.00003 -0.00692 0.00474
Ta2 -0.00635 -0.00010 -0.00520
Ta3 0.00155 0.01067 0.00202
Ta4 0.00408 0.00164 -0.00170

O8 moved by -0.00475 -0.00580 0.01299
O1 -0.00197 -0.00415 -0.00345
O2 -0.01529 -0.00564 0.01345
O3 -0.00004 -0.00056 0.00002
O4 0.00038 -0.00282 -0.00097
O5 0.01181 0.00163 -0.00597
O6 -0.00157 -0.00003 -0.00210
O7 0.00040 0.00346 0.00478
O8 0.15245 0.06451 -0.14787
O9 -0.00342 -0.01704 0.03949
O10 -0.00870 -0.02251 -0.00875
O11 -0.00482 -0.00174 0.00302
O12 0.00562 -0.00669 0.01369
O13 0.00056 0.00303 0.00160
O14 0.00211 0.00039 0.00044
O15 -0.01701 0.01280 -0.02727
O16 -0.00024 0.01134 0.00646
O17 -0.04731 -0.00651 0.01528
O18 0.00164 -0.00102 0.00456
O19 -0.01166 0.03401 0.01802
O20 0.00149 0.00113 0.00009
O21 -0.00232 -0.02220 0.04869
O22 -0.00969 0.02446 0.01299
O23 -0.04783 -0.00923 0.01814
O24 -0.00331 0.00472 -0.01096
O25 -0.00339 0.00599 0.00272
O26 -0.00521 -0.00581 0.00139
O27 -0.00102 0.00066 -0.00211
O28 -0.01354 -0.03708 -0.01253
O29 -0.00188 -0.00027 0.00146
O30 0.00459 -0.00344 0.00749
O31 0.00211 0.00753 0.00516
O32 -0.00679 0.00051 0.00435
O33 -0.00189 0.00080 -0.00429
O34 -0.00022 0.00563 0.00501
O35 0.00841 -0.00069 -0.00432
O36 -0.00043 -0.00020 0.00193
K1 0.00277 -0.00067 0.00123
K2 -0.00304 -0.00426 0.00401
K3 -0.00133 0.00016 -0.00160
K4 0.00140 0.00211 -0.00196
K5 -0.00240 0.00020 0.00489
K6 -0.00077 0.00018 -0.00210
K7 -0.00393 -0.00081 0.00484
K8 0.00197 0.00108 0.00052
K9 0.00134 -0.00043 -0.00347
K10 -0.00362 -0.00261 0.00407
K11 0.00107 0.00152 -0.00166
K12 0.00151 -0.00077 -0.00192
Nb1 0.01905 -0.01425 0.02368
Nb2 -0.00053 0.02046 0.01518
Nb3 -0.00479 0.00453 -0.03618
Nb4 -0.00010 -0.00405 -0.01169
Ru1 0.02765 -0.00065 0.00146
Ru2 -0.01978 -0.02181 0.04159
Ru3 -0.00514 -0.01690 -0.01066
Ru4 -0.00572 -0.01596 -0.00704
Ta1 0.00386 -0.00905 -0.00615
Ta2 0.01437 0.00008 -0.00049
Ta3 -0.00161 0.01670 0.01429
Ta4 -0.00424 0.01019 -0.03050

O8 moved by 0.00475 0.00580 -0.01299
O1 0.00000 0.00469 0.00115
O2 0.00724 0.00457 -0.01280
O3 0.00127 -0.00098 0.00319
O4 0.00240 0.01040 0.00632
O5 -0.00516 -0.00061 0.00320
O6 -0.00007 0.00033 0.00311
O7 -0.00091 0.00219 -0.00141
O8 -0.15228 -0.06418 0.14493
O9 0.00584 0.01688 -0.03669
O10 0.01023 0.02811 0.01172
O11 -0.00066 -0.00050 -0.00104
O12 0.00192 -0.00052 -0.00150
O13 0.00293 -0.00448 -0.00246
O14 -0.00256 0.00154 -0.00337
O15 0.01707 -0.01152 0.02695
O16 0.00009 0.00250 -0.00317
O17 0.04668 0.00675 -0.01516
O18 -0.00343 0.00524 -0.01073
O19 0.01200 -0.03211 -0.01664
O20 0.00108 -0.00132 -0.00408
O21 0.00161 0.02069 -0.04861
O22 0.00781 -0.02079 -0.00994
O23 0.04972 0.00955 -0.02254
O24 0.01088 -0.01104 0.02492
O25 -0.00063 0.00116 -0.00141
O26 0.00846 0.00581 0.00141
O27 0.00132 0.00056 0.00315
O28 0.01302 0.03838 0.01631
O29 0.00797 -0.00123 -0.00546
O30 0.00098 -0.00248 -0.00277
O31 0.00053 0.00581 0.00099
O32 0.00517 -0.00065 -0.00424
O33 -0.00030 0.00014 0.00201
O34 -0.00048 -0.00172 -0.00509
O35 -0.00977 -0.00216 0.00630
O36 -0.00393 0.00085 -0.00768
K1 -0.00283 0.00047 -0.00254
K2 0.00125 0.00289 -0.00544
K3 0.00031 0.00037 0.00063
K4 -0.00179 -0.00234 0.00116
K5 0.00181 0.00113 -0.00695
K6 0.00090 -0.00054 -0.00040
K7 0.00377 0.00070 -0.00280
K8 -0.00390 0.00191 -0.00338
K9 -0.00121 0.00044 0.00328
K10 0.00348 0.00089 -0.00196
K11 -0.00155 -0.00231 0.00019
K12 -0.00059 0.00047 0.00366
Nb1 -0.02648 0.00593 -0.01623
Nb2 0.00119 -0.02610 -0.01835
Nb3 0.00557 -0.01263 0.02132
Nb4 -0.00621 0.00543 0.00440
Ru1 -0.02475 -0.00127 -0.00224
Ru2 0.02201 0.02128 -0.05350
Ru3 -0.00025 0.01640 0.00582
Ru4 0.00239 0.00907 0.00170
Ta1 -0.00243 -0.00202 0.01073
Ta2 -0.02144 -0.00103 -0.00175
Ta3 0.00091 -0.01632 -0.01332
Ta4 0.01381 -0.01268 0.03709

O9 moved by 0.01500 0.00000 0.00000
O1 -0.00013 0.00066 0.00146
O2 -0.01536 0.00044 -0.00286
O3 0.00315 -0.00020 0.00760
O4 0.00394 0.00435 0.00194
O5 0.00145 0.00054 -0.00053
O6 -0.00029 -0.00017 0.00043
O7 -0.00057 0.00349 0.00199
O8 -0.00737 0.00338 -0.00874
O9 -0.13993 0.03001 -0.07033
O10 0.00055 0.01416 0.01386
O11 0.04643 -0.00075 -0.00061
O12 0.02149 -0.01814 0.03818
O13 0.00429 -0.00115 -0.00167
O14 -0.00034 0.00005 0.00090
O15 0.00216 0.00156 -0.00223
O16 0.00081 0.02432 0.01960
O17 0.03770 -0.00108 0.00222
O18 0.00167 0.00281 -0.00473
O19 0.00000 0.00155 0.00088
O20 0.00344 0.00112 -0.00206
O21 -0.00042 -0.00098 0.00058
O22 -0.00120 -0.01851 -0.00158
O23 0.00193 -0.00037 -0.00063
O24 0.01229 -0.01507 0.03333
O25 -0.00113 0.00521 0.00384
O26 0.00316 0.00082 0.00157
O27 0.00124 0.00161 -0.00008
O28 -0.00012 0.00067 0.00167
O29 0.00348 -0.00162 -0.00310
O30 0.00317 -0.00314 0.00204
O31 0.00185 -0.02135 -0.00167
O32 -0.00288 0.00021 0.00111
O33 -0.00295 0.00048 -0.00335
O34 -0.00033 0.00135 -0.00053
O35 -0.00100 -0.00244 0.00028
O36 -0.00433 0.00074 -0.00574
K1 -0.00127 -0.00088 -0.00162
K2 0.00250 -0.00194 0.00009
K3 -0.00189 -0.00037 -0.00145
K4 0.00031 -0.00019 -0.00167
K5 0.00273 0.00082 0.00093
K6 -0.00098 0.00069 -0.00119
K7 0.00062 0.00084 0.00056
K8 -0.00217 0.00245 -0.00136
K9 0.00064 0.00079 -0.00046
K10 0.00048 -0.00112 -0.00009
K11 0.00416 0.00163 0.00066
K12 0.00460 -0.00197 0.00098
Nb1 0.00097 -0.00373 0.00191
Nb2 -0.00192 -0.00339 -0.00103
Nb3 0.01600 0.00519 -0.01487
Nb4 -0.00625 0.00073 -0.00201
Ru1 -0.03323 -0.00886 0.01797
Ru2 0.04286 -0.00256 0.00736
Ru3 -0.00109 -0.00040 -0.00277
Ru4 0.00164 0.01635 0.01053
Ta1 0.00137 -0.01801 -0.00518
Ta2 -0.01482 0.00865 -0.02607
Ta3 0.00019 -0.00866 -0.00621
Ta4 0.00868 -0.00065 0.00193

O9 moved by -0.01500 0.00000 0.00000
O1 -0.00182 -0.00014 -0.00373
O2 0.00698 -0.00170 0.00394
O3 -0.00189 -0.00133 -0.00435
O4 -0.00118 0.00324 0.00340
O5 0.00518 0.00049 -0.00221
O6 -0.00136 0.00047 0.00061
O7 0.00004 0.00225 0.00142
O8 0.00920 -0.00287 0.00521
O9 0.14228 -0.03044 0.07379
O10 0.00095 -0.00859 -0.01113
O11 -0.05259 -0.00140 0.00238
O12 -0.01412 0.01096 -0.02602
O13 -0.00081 -0.00031 0.00079
O14 -0.00020 0.00185 -0.00374
O15 -0.00259 -0.00023 0.00180
O16 -0.00080 -0.01042 -0.01621
O17 -0.03802 0.00118 -0.00181
O18 -0.00364 0.00151 -0.00165
O19 0.00025 0.00010 0.00057
O20 -0.00086 -0.00130 -0.00194
O21 -0.00024 -0.00012 -0.00141
O22 -0.00071 0.02234 0.00448
O23 0.00062 0.00087 -0.00415
O24 -0.00413 0.00859 -0.01901
O25 -0.00286 0.00195 -0.00250
O26 0.00009 -0.00082 0.00123
O27 -0.00096 -0.00041 0.00111
O28 -0.00048 0.00081 0.00238
O29 0.00260 0.00011 -0.00090
O30 0.00239 -0.00279 0.00270
O31 0.00094 0.03452 0.00781
O32 0.00123 -0.00035 -0.00098
O33 0.00077 0.00047 0.00104
O34 -0.00040 0.00247 0.00043
O35 -0.00034 -0.00041 0.00166
O36 -0.00003 -0.00010 -0.00003
K1 0.00121 0.00065 0.00029
K2 -0.00439 0.00044 -0.00120
K3 0.00085 0.00089 0.00047
K4 -0.00070 -0.00007 0.00083
K5 -0.00342 0.00036 -0.00267
K6 0.00110 -0.00104 -0.00130
K7 -0.00087 -0.00065 0.00138
K8 0.00024 0.00056 -0.00149
K9 -0.00051 -0.00074 0.00026
K10 -0.00071 -0.00074 0.00190
K11 -0.00438 -0.00209 -0.00209
K12 -0.00344 0.00143 0.00058
Nb1 -0.00261 -0.00366 0.00328
Nb2 0.00261 -0.00225 -0.00215
Nb3 -0.01625 -0.01209 -0.00260
Nb4 -0.00002 0.00073 -0.00525
Ru1 0.03649 0.00679 -0.01836
Ru2 -0.04742 -0.00020 -0.01416
Ru3 -0.00427 -0.00014 -0.00215
Ru4 -0.00504 -0.02309 -0.01572
Ta1 0.00001 0.00681 0.00968
Ta2 0.00751 -0.00948 0.02353
Ta3 -0.00093 0.00901 0.00718
Ta4 0.00146 -0.00192 0.00480

O9 moved by -0.00300 0.01470 -0.00002
O1 -0.00171 0.00084 -0.00287
O2 0.01275 0.00370 -0.01752
O3 0.00029 -0.00092 0.00076
O4 0.00047 0.00318 0.00331
O5 0.00391 0.00052 -0.00145
O6 -0.00124 0.00059 0.00065
O7 0.00041 0.00096 0.00066
O8 0.01256 0.00246 -0.01463
O9 0.05893 -0.13248 0.07382
O10 0.00547 -0.00437 0.00844
O11 -0.03017 -0.00624 0.00567
O12 -0.01390 0.01108 -0.02588
O13 0.00082 -0.00036 0.00070
O14 0.00111 0.00213 -0.00459
O15 0.00018 -0.00115 0.00199
O16 0.00337 -0.00362 0.00535
O17 -0.02030 -0.00417 0.00315
O18 -0.00003 0.00011 -0.00027
O19 0.00051 -0.00115 -0.00016
O20 0.00072 -0.00017 -0.00153
O21 -0.00039 0.00212 -0.00662
O22 -0.00956 0.03835 -0.00078
O23 0.00151 0.00114 -0.00496
O24 -0.00910 0.00242 -0.01895
O25 -0.00285 0.00323 -0.00169
O26 0.00164 0.00021 0.00173
O27 0.00091 0.00188 0.00109
O28 0.00019 0.00250 0.00192
O29 0.00228 0.00170 -0.00086
O30 0.00252 -0.00261 0.00268
O31 -0.00816 0.05523 0.00457
O32 -0.00012 -0.00024 -0.00024
O33 -0.00064 0.00299 0.00097
O34 0.00038 0.00420 -0.00005
O35 -0.00079 0.00118 0.00177
O36 -0.00219 0.00319 -0.00156
K1 0.00052 0.00078 -0.00027
K2 -0.00278 0.00234 -0.00120
K3 0.00013 0.00096 -0.00013
K4 -0.00037 0.00032 0.00082
K5 0.00048 0.00499 -0.00225
K6 0.00110 -0.00100 -0.00129
K7 -0.00062 -0.00131 0.00192
K8 0.00020 0.00051 -0.00151
K9 -0.00028 -0.00139 0.00087
K10 -0.00039 -0.00035 0.00188
K11 -0.00039 0.00291 -0.00247
K12 -0.00187 0.00335 0.00059
Nb1 -0.00980 -0.00500 0.00951
Nb2 0.00026 -0.00514 -0.00219
Nb3 0.00459 0.01338 -0.00255
Nb4 -0.00260 -0.00239 -0.00518
Ru1 0.01995 0.00611 -0.01328
Ru2 -0.01245 0.04341 -0.01416
Ru3 -0.00306 0.00134 -0.00216
Ru4 -0.00239 -0.03920 -0.02062
Ta1 0.00059 -0.00202 0.00374
Ta2 0.00737 -0.00950 0.02345
Ta3 -0.00078 0.00158 0.00089
Ta4 -0.00718 -0.00315 0.01097

O9 moved by 0.00300 -0.01470 0.00002
O1 -0.00022 -0.00030 0.00063
O2 -0.02078 -0.00492 0.01826
O3 0.00100 -0.00061 0.00253
O4 0.00228 0.00430 0.00199
O5 0.00272 0.00050 -0.00128
O6 -0.00042 -0.00030 0.00040
O7 -0.00093 0.00476 0.00275
O8 -0.01089 -0.00190 0.01117
O9 -0.05688 0.13180 -0.07043
O10 -0.00389 0.00980 -0.00577
O11 0.02481 0.00392 -0.00370
O12 0.02140 -0.01812 0.03804
O13 0.00266 -0.00099 -0.00153
O14 -0.00164 -0.00024 0.00176
O15 -0.00073 0.00254 -0.00256
O16 -0.00340 0.01788 -0.00162
O17 0.01902 0.00445 -0.00298
O18 -0.00180 0.00412 -0.00591
O19 -0.00027 0.00279 0.00160
O20 0.00186 0.00001 -0.00247
O21 -0.00026 -0.00320 0.00573
O22 0.00803 -0.03543 0.00394
O23 0.00105 -0.00062 0.00015
O24 0.01728 -0.00888 0.03327
O25 -0.00115 0.00393 0.00302
O26 0.00162 -0.00022 0.00107
O27 -0.00063 -0.00068 -0.00007
O28 -0.00081 -0.00101 0.00214
O29 0.00390 -0.00318 -0.00319
O30 0.00305 -0.00331 0.00206
O31 0.01063 -0.04131 0.00137
O32 -0.00154 0.00012 0.00037
O33 -0.00146 -0.00214 -0.00315
O34 -0.00109 -0.00038 -0.00005
O35 -0.00067 -0.00407 0.00022
O36 -0.00228 -0.00243 -0.00440
K1 -0.00058 -0.00100 -0.00104
K2 0.00086 -0.00387 0.00009
K3 -0.00117 -0.00044 -0.00086
K4 -0.00001 -0.00056 -0.00165
K5 -0.00121 -0.00383 0.00055
K6 -0.00097 0.00067 -0.00120
K7 0.00038 0.00150 0.00001
K8 -0.00215 0.00248 -0.00135
K9 0.00041 0.00143 -0.00105
K10 0.00017 -0.00152 -0.00007
K11 0.00015 -0.00341 0.00101
K12 0.00305 -0.00387 0.00096
Nb1 0.00827 -0.00245 -0.00420
Nb2 0.00052 -0.00040 -0.00099
Nb3 -0.00527 -0.02084 -0.01489
Nb4 -0.00376 0.00374 -0.00208
Ru1 -0.01671 -0.00816 0.01285
Ru2 0.00850 -0.04546 0.00737
Ru3 -0.00228 -0.00187 -0.00277
Ru4 -0.00098 0.03245 0.01548
Ta1 0.00087 -0.00942 0.00081
Ta2 -0.01471 0.00864 -0.02598
Ta3 -0.00004 -0.00114 -0.00004
Ta4 0.01707 0.00062 -0.00429

O9 moved by -0.00475 -0.00580 0.01299
O1 0.00051 0.00116 0.00315
O2 -0.03542 -0.01940 0.04132
O3 0.00473 0.00012 0.01121
O4 0.00176 0.00376 0.00096
O5 0.00047 0.00110 0.00134
O6 -0.00088 0.00009 0.00221
O7 -0.00201 0.00676 0.00530
O8 -0.02094 -0.01473 0.03167
O9 -0.02865 0.09081 -0.20670
O10 0.00726 0.02243 0.01783
O11 0.02442 0.00426 -0.01260
O12 0.03142 -0.02632 0.05626
O13 0.00218 -0.00193 -0.00278
O14 -0.00339 -0.00130 0.00432
O15 -0.00326 0.00277 -0.00496
O16 0.00892 0.03639 0.02622
O17 0.01622 0.00530 -0.01202
O18 -0.00510 0.00488 -0.00938
O19 -0.00123 0.00475 0.00408
O20 0.00374 0.00135 -0.00282
O21 -0.00006 -0.00666 0.01362
O22 0.00461 -0.02943 -0.00657
O23 -0.00016 -0.00159 0.00253
O24 0.02902 -0.01957 0.04329
O25 -0.00049 0.00622 0.00576
O26 0.00306 0.00079 0.00090
O27 -0.00103 0.00004 -0.00160
O28 -0.00137 -0.00237 0.00181
O29 0.00464 -0.00220 -0.00441
O30 0.00259 -0.00289 0.00367
O31 0.00838 -0.03667 -0.00787
O32 -0.00405 0.00080 0.00307
O33 -0.00242 0.00080 -0.00544
O34 -0.00183 -0.00209 -0.00045
O35 -0.00032 -0.00313 -0.00079
O36 -0.00416 0.00134 -0.00821
K1 -0.00136 -0.00114 -0.00151
K2 -0.00242 -0.00084 0.00479
K3 -0.00213 -0.00054 -0.00131
K4 0.00017 -0.00059 -0.00378
K5 -0.00178 -0.00307 0.00357
K6 -0.00098 0.00069 -0.00059
K7 0.00040 0.00217 -0.00033
K8 -0.00219 0.00251 -0.00078
K9 0.00037 0.00222 -0.00139
K10 0.00029 -0.00158 -0.00195
K11 0.00007 -0.00196 0.00397
K12 0.00164 -0.00238 0.00502
Nb1 0.01995 0.00144 -0.01264
Nb2 0.00046 -0.00079 0.00054
Nb3 -0.02533 0.00015 0.00461
Nb4 -0.00455 0.00382 0.00014
Ru1 -0.01535 -0.00814 0.01893
Ru2 -0.01327 -0.01953 0.05026
Ru3 0.00070 -0.00409 -0.00928
Ru4 -0.00020 0.02776 0.02047
Ta1 0.00004 -0.02584 -0.00890
Ta2 -0.02122 0.01402 -0.04126
Ta3 -0.00147 -0.01456 -0.00949
Ta4 0.03101 0.00460 -0.01301

O9 moved by 0.00475 0.00580 -0.01299
O1 -0.00245 -0.00070 -0.00546
O2 0.02804 0.01872 -0.04155
O3 -0.00347 -0.00165 -0.00799
O4 0.00099 0.00372 0.00432
O5 0.00616 -0.00009 -0.00409
O6 -0.00078 0.00020 -0.00121
O7 0.00149 -0.00110 -0.00190
O8 0.02209 0.01477 -0.03415
O9 0.03033 -0.09115 0.21020
O10 -0.00562 -0.01666 -0.01512
O11 -0.02931 -0.00655 0.01470
O12 -0.02401 0.01938 -0.04466
O13 0.00129 0.00058 0.00195
O14 0.00285 0.00319 -0.00714
O15 0.00265 -0.00132 0.00425
O16 -0.00909 -0.02284 -0.02284
O17 -0.01776 -0.00503 0.01205
O18 0.00337 -0.00071 0.00334
O19 0.00147 -0.00304 -0.00264
O20 -0.00120 -0.00153 -0.00114
O21 -0.00059 0.00558 -0.01452
O22 -0.00640 0.03314 0.00931
O23 0.00273 0.00211 -0.00737
O24 -0.02067 0.01298 -0.02876
O25 -0.00350 0.00101 -0.00439
O26 0.00022 -0.00080 0.00185
O27 0.00131 0.00116 0.00262
O28 0.00076 0.00377 0.00218
O29 0.00147 0.00071 0.00040
O30 0.00297 -0.00302 0.00111
O31 -0.00572 0.05003 0.01422
O32 0.00243 -0.00092 -0.00294
O33 0.00024 0.00014 0.00312
O34 0.00113 0.00600 0.00042
O35 -0.00107 0.00025 0.00275
O36 -0.00019 -0.00068 0.00247
K1 0.00129 0.00091 0.00021
K2 0.00052 -0.00067 -0.00589
K3 0.00111 0.00107 0.00030
K4 -0.00056 0.00037 0.00298
K5 0.00109 0.00425 -0.00530
K6 0.00111 -0.00103 -0.00193
K7 -0.00064 -0.00194 0.00229
K8 0.00025 0.00048 -0.00205
K9 -0.00024 -0.00222 0.00118
K10 -0.00051 -0.00031 0.00374
K11 -0.00035 0.00146 -0.00543
K12 -0.00053 0.00189 -0.00347
Nb1 -0.02113 -0.00889 0.01799
Nb2 0.00025 -0.00471 -0.00361
Nb3 0.02216 -0.00572 -0.02499
Nb4 -0.00173 -0.00251 -0.00752
Ru1 0.01842 0.00605 -0.01929
Ru2 0.01216 0.01522 -0.05367
Ru3 -0.00606 0.00356 0.00437
Ru4 -0.00319 -0.03454 -0.02569
Ta1 0.00135 0.01467 0.01337
Ta2 0.01386 -0.01487 0.03878
Ta3 0.00072 0.01494 0.01053
Ta4 -0.02151 -0.00714 0.01967

O10 moved by 0.01500 0.00000 0.00000
O1 -0.00008 -0.00147 -0.00139
O2 -0.00416 -0.00081 0.00020
O3 0.00077 0.00306 0.01223
O4 0.00344 0.00382 0.00215
O5 0.01614 -0.00946 -0.01478
O6 0.00201 -0.00046 0.00215
O7 0.00066 0.00085 0.00018
O8 0.01094 0.01803 -0.00092
O9 0.00096 0.00443 0.01135
O10 -0.10037 0.00149 0.00138
O11 -0.00020 -0.00056 0.00062
O12 0.00432 -0.00399 0.00727
O13 0.00233 -0.00239 -0.00169
O14 -0.00128 0.00072 -0.00113
O15 0.00236 0.00018 0.00102
O16 0.00064 0.00851 0.00348
O17 0.00883 -0.01115 -0.01191
O18 -0.00112 0.00253 -0.00465
O19 0.00249 0.00185 0.00054
O20 0.00102 -0.00035 -0.00199
O21 -0.00007 -0.00004 -0.00118
O22 -0.00694 0.00025 0.00111
O23 0.00327 0.00035 -0.00251
O24 0.00363 -0.01297 0.00960
O25 -0.00210 0.00337 0.00177
O26 0.01477 0.01809 0.00027
O27 0.00026 0.00127 -0.00067
O28 0.00205 0.00551 0.00322
O29 0.00196 -0.00106 -0.00175
O30 0.00252 -0.00249 0.00078
O31 0.00061 0.00631 0.00393
O32 0.00220 0.00064 -0.00039
O33 -0.00065 -0.00986 0.00320
O34 -0.00032 0.00190 -0.00102
O35 0.00139 -0.00147 0.00070
O36 -0.00145 -0.00015 -0.00156
K1 0.00388 -0.00015 0.00004
K2 0.00236 -0.00134 -0.00047
K3 -0.00007 0.00036 -0.00014
K4 -0.00072 -0.00052 -0.00094
K5 -0.00067 0.00037 -0.00130
K6 -0.00013 -0.00020 -0.00128
K7 0.00005 0.00045 0.00107
K8 -0.00075 0.00177 -0.00122
K9 -0.00015 -0.00005 -0.00013
K10 0.00246 -0.00069 0.00015
K11 0.00225 0.00009 -0.00145
K12 0.00083 -0.00003 0.00123
Nb1 -0.01067 -0.00792 0.00400
Nb2 -0.01120 -0.00676 0.00074
Nb3 -0.00238 -0.00378 -0.01199
Nb4 -0.00148 0.00136 -0.00105
Ru1 -0.00571 -0.00154 0.00262
Ru2 0.04124 -0.00062 -0.00322
Ru3 -0.01269 -0.00184 0.00116
Ru4 -0.00181 -0.00041 -0.00633
Ta1 -0.00251 -0.00522 -0.00298
Ta2 -0.00462 0.00223 -0.00510
Ta3 0.02562 0.00023 0.00106
Ta4 0.00605 -0.00027 0.00587

O10 moved by -0.01500 0.00000 0.00000
O1 -0.00186 0.00176 -0.00100
O2 -0.00389 -0.00026 0.00046
O3 0.00036 -0.00456 -0.00918
O4 -0.00072 0.00377 0.00317
O5 -0.00938 0.01063 0.01208
O6 -0.00366 0.00078 -0.00110
O7 -0.00119 0.00486 0.00322
O8 -0.00934 -0.01795 -0.00251
O9 0.00136 -0.00506 -0.00761
O10 0.10200 0.00385 0.00130
O11 -0.00528 -0.00166 0.00130
O12 0.00325 -0.00324 0.00495
O13 0.00115 0.00096 0.00082
O14 0.00078 0.00117 -0.00174
O15 -0.00290 0.00118 -0.00158
O16 -0.00078 0.00537 -0.00020
O17 -0.00993 0.01111 0.01188
O18 -0.00072 0.00172 -0.00156
O19 -0.00222 -0.00017 0.00093
O20 0.00155 0.00017 -0.00202
O21 -0.00058 -0.00104 0.00029
O22 0.00515 0.00364 0.00190
O23 -0.00075 0.00012 -0.00229
O24 0.00437 0.00654 0.00451
O25 -0.00190 0.00378 -0.00044
O26 -0.01165 -0.01795 0.00261
O27 0.00002 -0.00007 0.00170
O28 -0.00268 -0.00410 0.00080
O29 0.00411 -0.00044 -0.00223
O30 0.00305 -0.00342 0.00396
O31 0.00206 0.00702 0.00220
O32 -0.00384 -0.00076 0.00052
O33 -0.00140 0.01072 -0.00537
O34 -0.00039 0.00196 0.00094
O35 -0.00273 -0.00137 0.00125
O36 -0.00290 0.00079 -0.00420
K1 -0.00328 -0.00018 -0.00116
K2 -0.00468 -0.00029 -0.00108
K3 -0.00096 0.00017 -0.00082
K4 0.00035 0.00028 0.00013
K5 0.00018 0.00111 -0.00043
K6 0.00025 -0.00015 -0.00121
K7 -0.00031 -0.00025 0.00088
K8 -0.00118 0.00125 -0.00164
K9 0.00029 0.00008 -0.00007
K10 -0.00269 -0.00121 0.00170
K11 -0.00273 -0.00087 -0.00006
K12 0.00010 -0.00028 0.00051
Nb1 0.00921 0.00056 0.00124
Nb2 0.01198 0.00115 -0.00392
Nb3 0.00296 -0.00426 -0.00301
Nb4 -0.00478 0.00004 -0.00624
Ru1 0.00897 -0.00053 -0.00304
Ru2 -0.04645 0.00001 -0.00537
Ru3 0.00728 0.00125 -0.00609
Ru4 -0.00165 -0.00651 0.00094
Ta1 0.00397 -0.00594 0.00760
Ta2 -0.00267 -0.00292 0.00268
Ta3 -0.02641 -0.00008 -0.00017
Ta4 0.00374 -0.00230 0.00088

O10 moved by -0.00300 0.01470 -0.00002
O1 -0.00202 0.07359 0.02734
O2 -0.00776 -0.00118 0.00368
O3 0.01748 -0.00618 0.03676
O4 0.00212 -0.00728 -0.00298
O5 -0.03935 0.00554 0.02545
O6 -0.00111 0.00037 -0.00089
O7 -0.00233 0.00925 0.00633
O8 0.03072 0.01674 -0.00975
O9 0.01231 -0.00586 0.02413
O10 0.01992 -0.27251 -0.07964
O11 -0.00554 -0.00279 0.00305
O12 0.00583 -0.00368 0.01124
O13 0.00021 0.00461 0.00326
O14 -0.00189 0.00334 -0.00074
O15 -0.00128 0.00100 -0.00256
O16 0.00166 0.01554 0.01107
O17 -0.02725 0.00369 0.01751
O18 0.00037 0.00011 0.00135
O19 0.00022 -0.01028 -0.00425
O20 -0.00138 -0.00087 0.00148
O21 -0.00051 0.00094 -0.00281
O22 -0.00095 0.06081 0.02752
O23 0.00414 0.00301 -0.00479
O24 -0.01379 0.02981 -0.01732
O25 -0.00188 0.00184 0.00061
O26 0.04645 0.02448 -0.01139
O27 0.00005 0.00270 -0.00289
O28 0.00456 0.01152 0.00298
O29 0.00009 0.00106 -0.00127
O30 0.00396 -0.00508 0.00725
O31 0.00086 0.00958 0.00407
O32 -0.00350 -0.00156 0.00316
O33 -0.02956 0.04667 -0.04270
O34 -0.00078 0.00201 0.00009
O35 0.00457 0.00188 -0.00289
O36 -0.00033 -0.00009 0.00154
K1 -0.00302 0.00572 0.00066
K2 0.00007 0.00420 0.00211
K3 -0.00019 -0.00067 -0.00388
K4 -0.00192 -0.00191 -0.00212
K5 -0.00166 -0.00069 -0.00194
K6 -0.00037 0.00046 -0.00145
K7 0.00119 -0.00402 0.00236
K8 0.00001 -0.00273 0.00002
K9 0.00016 0.00074 -0.00057
K10 0.00064 0.00554 -0.00019
K11 -0.00057 0.00452 0.00198
K12 0.00099 -0.00080 -0.00179
Nb1 -0.01940 -0.00663 0.01646
Nb2 -0.02567 -0.00795 0.01531
Nb3 -0.00450 -0.00024 -0.02746
Nb4 -0.00013 -0.00291 -0.00905
Ru1 0.01625 0.00792 -0.00611
Ru2 -0.00931 0.04241 -0.00144
Ru3 0.01806 0.00867 -0.01318
Ru4 0.00932 -0.04177 0.00833
Ta1 -0.00768 0.00183 -0.02198
Ta2 0.00553 -0.03075 0.00866
Ta3 0.00085 0.01156 0.00464
Ta4 0.00703 -0.00526 -0.00236

O10 moved by 0.00300 -0.01470 0.00002
O1 0.00004 -0.07181 -0.02917
O2 -0.00025 0.00011 -0.00301
O3 -0.01623 0.00415 -0.03379
O4 0.00060 0.01474 0.00832
O5 0.04563 -0.00481 -0.02803
O6 -0.00054 -0.00012 0.00192
O7 0.00180 -0.00354 -0.00292
O8 -0.02932 -0.01617 0.00648
O9 -0.01002 0.00562 -0.02009
O10 -0.01823 0.27760 0.08246
O11 0.00006 0.00058 -0.00108
O12 0.00177 -0.00357 0.00105
O13 0.00327 -0.00596 -0.00409
O14 0.00129 -0.00141 -0.00208
O15 0.00074 0.00042 0.00204
O16 -0.00181 -0.00165 -0.00779
O17 0.02623 -0.00328 -0.01738
O18 -0.00222 0.00414 -0.00751
O19 0.00002 0.01193 0.00566
O20 0.00394 0.00069 -0.00552
O21 -0.00013 -0.00198 0.00189
O22 -0.00090 -0.05771 -0.02497
O23 -0.00155 -0.00244 -0.00005
O24 0.02213 -0.03666 0.03182
O25 -0.00215 0.00543 0.00070
O26 -0.04277 -0.02462 0.01401
O27 0.00022 -0.00152 0.00392
O28 -0.00518 -0.01002 0.00109
O29 0.00621 -0.00256 -0.00283
O30 0.00162 -0.00085 -0.00255
O31 0.00181 0.00336 0.00191
O32 0.00184 0.00143 -0.00308
O33 0.02699 -0.04517 0.03978
O34 0.00008 0.00181 -0.00020
O35 -0.00613 -0.00484 0.00494
O36 -0.00415 0.00080 -0.00754
K1 0.00328 -0.00598 -0.00189
K2 -0.00204 -0.00583 -0.00354
K3 -0.00083 0.00121 0.00290
K4 0.00152 0.00169 0.00130
K5 0.00119 0.00214 0.00020
K6 0.00053 -0.00080 -0.00104
K7 -0.00141 0.00421 -0.00043
K8 -0.00197 0.00572 -0.00287
K9 -0.00004 -0.00071 0.00040
K10 -0.00098 -0.00753 0.00230
K11 0.00018 -0.00515 -0.00372
K12 -0.00007 0.00044 0.00354
Nb1 0.01784 -0.00093 -0.01117
Nb2 0.02654 0.00253 -0.01854
Nb3 0.00496 -0.00757 0.01230
Nb4 -0.00630 0.00430 0.00187
Ru1 -0.01291 -0.01007 0.00552
Ru2 0.00408 -0.05545 -0.01321
Ru3 -0.02339 -0.00914 0.00832
Ru4 -0.01258 0.03531 -0.01313
Ta1 0.00927 -0.01308 0.02689
Ta2 -0.01287 0.02964 -0.01130
Ta3 -0.00152 0.00028 0.00189
Ta4 0.00281 0.00265 0.00908

O10 moved by -0.00475 -0.00580 0.01299
O1 -0.00083 -0.00223 -0.00089
O2 -0.00510 -0.00048 0.00237
O3 0.00837 0.00711 0.01509
O4 0.00026 0.00394 0.00247
O5 -0.00856 0.00985 0.00584
O6 -0.00281 0.00118 -0.00213
O7 -0.00110 0.00476 0.00331
O8 -0.00801 -0.01275 -0.00624
O9 0.00755 0.00852 0.01358
O10 0.03335 0.03989 -0.08878
O11 -0.00310 -0.00108 0.00160
O12 0.00514 -0.00448 0.00867
O13 0.00113 0.00095 0.00094
O14 -0.00090 0.00000 -0.00013
O15 -0.00201 0.00156 -0.00260
O16 0.00071 0.01064 0.00549
O17 -0.00941 0.00996 0.00648
O18 -0.00097 0.00190 -0.00086
O19 -0.00126 0.00022 0.00023
O20 0.00005 -0.00015 0.00027
O21 -0.00081 -0.00152 0.00032
O22 0.00129 0.00230 -0.00430
O23 0.00178 -0.00019 -0.00279
O24 0.00982 -0.01683 0.00713
O25 -0.00089 0.00319 0.00179
O26 -0.00985 -0.01259 -0.00189
O27 -0.00015 -0.00050 0.00167
O28 -0.00187 -0.00380 0.00042
O29 0.00245 -0.00153 -0.00074
O30 0.00278 -0.00324 0.00464
O31 0.00249 0.00672 0.00357
O32 -0.00125 -0.00014 0.00086
O33 0.00604 -0.01366 0.00166
O34 -0.00120 0.00145 0.00267
O35 -0.00046 -0.00173 0.00083
O36 -0.00059 -0.00079 0.00022
K1 -0.00069 -0.00094 0.00153
K2 -0.00137 -0.00169 0.00151
K3 -0.00042 -0.00021 -0.00141
K4 -0.00029 -0.00035 -0.00010
K5 -0.00037 0.00058 -0.00059
K6 0.00006 0.00006 -0.00191
K7 -0.00014 0.00055 0.00169
K8 -0.00099 0.00202 -0.00083
K9 0.00008 0.00027 -0.00076
K10 -0.00176 -0.00257 0.00552
K11 -0.00177 -0.00248 0.00319
K12 0.00057 -0.00059 0.00003
Nb1 0.00548 -0.00014 0.00433
Nb2 0.00774 0.00045 -0.00069
Nb3 -0.00312 -0.00412 -0.01605
Nb4 -0.00164 0.00111 -0.00923
Ru1 0.00647 -0.00173 -0.00183
Ru2 -0.01565 -0.01498 0.03696
Ru3 0.00431 -0.00021 -0.00467
Ru4 -0.00590 -0.00022 -0.00706
Ta1 -0.00331 -0.00510 -0.00780
Ta2 -0.00766 0.00380 -0.00587
Ta3 -0.00816 -0.00880 0.02533
Ta4 0.00644 -0.00117 -0.00203

O10 moved by 0.00475 0.00580 -0.01299
O1 -0.00110 0.00249 -0.00150
O2 -0.00296 -0.00059 -0.00173
O3 -0.00715 -0.00852 -0.01199
O4 0.00249 0.00362 0.00287
O5 0.01533 -0.00873 -0.00866
O6 0.00115 -0.00089 0.00316
O7 0.00058 0.00092 0.00008
O8 0.00963 0.01306 0.00269
O9 -0.00544 -0.00928 -0.00993
O10 -0.03171 -0.03455 0.09148
O11 -0.00240 -0.00113 0.00034
O12 0.00242 -0.00276 0.00355
O13 0.00234 -0.00234 -0.00178
O14 0.00041 0.00187 -0.00273
O15 0.00147 -0.00018 0.00205
O16 -0.00086 0.00323 -0.00222
O17 0.00826 -0.00994 -0.00628
O18 -0.00084 0.00232 -0.00533
O19 0.00150 0.00146 0.00121
O20 0.00253 -0.00003 -0.00425
O21 0.00014 0.00043 -0.00124
O22 -0.00309 0.00159 0.00732
O23 0.00076 0.00069 -0.00202
O24 -0.00163 0.01026 0.00695
O25 -0.00309 0.00397 -0.00047
O26 0.01298 0.01260 0.00481
O27 0.00045 0.00170 -0.00061
O28 0.00125 0.00522 0.00361
O29 0.00361 0.00005 -0.00324
O30 0.00277 -0.00266 0.00009
O31 0.00017 0.00661 0.00258
O32 -0.00037 0.00001 -0.00075
O33 -0.00818 0.01460 -0.00378
O34 0.00049 0.00242 -0.00275
O35 -0.00090 -0.00112 0.00114
O36 -0.00375 0.00143 -0.00597
K1 0.00060 0.00071 -0.00286
K2 -0.00028 -0.00004 -0.00284
K3 -0.00060 0.00073 0.00044
K4 -0.00009 0.00011 -0.00071
K5 -0.00012 0.00090 -0.00115
K6 0.00006 -0.00041 -0.00059
K7 -0.00012 -0.00033 0.00027
K8 -0.00094 0.00099 -0.00203
K9 0.00006 -0.00024 0.00057
K10 0.00127 0.00037 -0.00301
K11 0.00155 0.00201 -0.00539
K12 0.00035 0.00028 0.00171
Nb1 -0.00694 -0.00727 0.00098
Nb2 -0.00698 -0.00602 -0.00254
Nb3 0.00377 -0.00393 0.00107
Nb4 -0.00461 0.00022 0.00190
Ru1 -0.00321 -0.00034 0.00134
Ru2 0.01046 0.01436 -0.04552
Ru3 -0.00972 -0.00036 -0.00019
Ru4 0.00248 -0.00668 0.00165
Ta1 0.00472 -0.00606 0.01243
Ta2 0.00030 -0.00448 0.00345
Ta3 0.00739 0.00895 -0.02446
Ta4 0.00336 -0.00134 0.00880

O11 moved by 0.01500 0.00000 0.00000
O1 -0.00122 -0.00212 -0.00436
O2 0.06321 0.01176 -0.02546
O3 -0.00149 -0.00076 -0.00304
O4 0.01099 -0.02449 -0.01698
O5 0.00366 0.00021 -0.00133
O6 -0.00276 0.00043 -0.00291
O7 0.00221 0.00159 0.00134
O8 0.00381 0.00060 -0.00275
O9 0.05094 -0.01838 0.04334
O10 0.00332 0.00049 0.00091
O11 -0.25031 -0.02962 0.07192
O12 -0.00527 0.01242 -0.02904
O13 0.01224 0.03388 0.00849
O14 -0.00242 0.00069 -0.00102
O15 -0.00903 0.01133 -0.02445
O16 0.01481 -0.03160 -0.02456
O17 0.06254 0.01347 -0.02799
O18 0.03650 -0.00897 0.02279
O19 0.00009 -0.00243 -0.00213
O20 -0.00924 -0.00251 0.00245
O21 -0.00042 0.00135 -0.00488
O22 0.00125 0.01047 0.00622
O23 0.00890 0.00410 -0.01175
O24 0.00325 -0.00117 0.00256
O25 -0.00303 0.00209 -0.00214
O26 0.00733 -0.00151 -0.00277
O27 0.00003 0.00009 0.00178
O28 -0.00129 0.00070 0.00081
O29 0.01327 0.00590 -0.00374
O30 0.00429 -0.00284 0.00472
O31 0.01401 0.05441 0.01704
O32 0.00654 -0.00119 -0.00489
O33 0.00091 0.00054 0.00188
O34 0.00215 0.00531 0.00216
O35 -0.01113 -0.00365 0.00585
O36 -0.00138 -0.00070 -0.00127
K1 -0.00071 0.00024 0.00213
K2 0.00391 -0.00009 -0.00302
K3 0.00596 0.00210 0.00016
K4 -0.00130 0.00005 0.00316
K5 0.00474 0.00254 -0.00376
K6 0.00645 -0.00217 -0.00242
K7 0.00041 -0.00025 0.00095
K8 -0.00201 -0.00036 -0.00029
K9 -0.00121 -0.00205 0.00133
K10 0.00045 -0.00073 0.00124
K11 -0.00451 -0.00009 -0.00211
K12 -0.00430 0.00023 -0.00058
Nb1 0.00480 -0.01017 0.02260
Nb2 0.00714 0.01735 0.00669
Nb3 -0.01324 -0.01334 -0.00539
Nb4 -0.00461 -0.02060 -0.01604
Ru1 0.04705 -0.00079 -0.00383
Ru2 -0.04501 0.00010 -0.01542
Ru3 -0.00649 0.00109 0.00107
Ru4 -0.00307 -0.02860 -0.01728
Ta1 0.00365 0.01860 0.01430
Ta2 0.00625 -0.00859 0.02326
Ta3 -0.00466 0.00264 0.00442
Ta4 -0.02698 0.00295 -0.00800

O11 moved by -0.01500 0.00000 0.00000
O1 -0.00073 0.00264 0.00213
O2 -0.07000 -0.01263 0.02568
O3 0.00273 -0.00077 0.00631
O4 -0.00804 0.03226 0.02237
O5 0.00296 0.00082 -0.00140
O6 0.00111 -0.00014 0.00389
O7 -0.00268 0.00407 0.00204
O8 -0.00239 -0.00019 -0.00056
O9 -0.04806 0.01745 -0.03888
O10 -0.00176 0.00517 0.00194
O11 0.24760 0.02826 -0.07152
O12 0.01231 -0.01970 0.04140
O13 -0.00856 -0.03550 -0.00947
O14 0.00200 0.00120 -0.00181
O15 0.00887 -0.00981 0.02358
O16 -0.01515 0.04488 0.02759
O17 -0.06468 -0.01353 0.02872
O18 -0.03885 0.01340 -0.02940
O19 0.00015 0.00407 0.00353
O20 0.01178 0.00232 -0.00639
O21 -0.00026 -0.00240 0.00391
O22 -0.00310 -0.00680 -0.00331
O23 -0.00633 -0.00357 0.00692
O24 0.00490 -0.00531 0.01175
O25 -0.00097 0.00504 0.00350
O26 -0.00402 0.00152 0.00553
O27 0.00029 0.00111 -0.00077
O28 0.00067 0.00078 0.00319
O29 -0.00708 -0.00738 -0.00030
O30 0.00131 -0.00306 0.00006
O31 -0.01154 -0.04076 -0.01075
O32 -0.00815 0.00104 0.00499
O33 -0.00310 0.00038 -0.00417
O34 -0.00281 -0.00141 -0.00222
O35 0.00965 0.00074 -0.00389
O36 -0.00303 0.00134 -0.00453
K1 0.00061 -0.00047 -0.00343
K2 -0.00544 -0.00149 0.00197
K3 -0.00707 -0.00172 -0.00146
K4 0.00092 -0.00029 -0.00395
K5 -0.00508 -0.00134 0.00211
K6 -0.00642 0.00214 -0.00020
K7 -0.00064 0.00048 0.00099
K8 0.00004 0.00337 -0.00254
K9 0.00135 0.00206 -0.00152
K10 -0.00066 -0.00115 0.00054
K11 0.00401 -0.00072 0.00064
K12 0.00519 -0.00053 0.00233
Nb1 -0.00607 0.00268 -0.01711
Nb2 -0.00644 -0.02290 -0.00975
Nb3 0.02268 0.00732 -0.01386
Nb4 -0.00184 0.02188 0.00871
Ru1 -0.05581 -0.00397 0.00930
Ru2 0.04022 -0.00149 0.00584
Ru3 0.00108 -0.00159 -0.00595
Ru4 -0.00025 0.02191 0.01210
Ta1 -0.00212 -0.02957 -0.00974
Ta2 -0.01371 0.00786 -0.02603
Ta3 0.00391 -0.00245 -0.00359
Ta4 0.03649 -0.00561 0.01492

O11 moved by -0.00300 0.01470 -0.00002
O1 -0.00119 -0.00003 -0.00108
O2 -0.00558 -0.00030 0.00054
O3 0.00104 -0.00075 0.00310
O4 -0.01242 0.01084 0.01545
O5 0.00312 0.00055 -0.00043
O6 -0.00025 -0.00004 0.00218
O7 -0.00033 0.00193 0.00145
O8 0.00046 -0.00062 -0.00249
O9 -0.00851 -0.00170 -0.00238
O10 0.00084 0.00161 0.00099
O11 0.01845 -0.09893 0.00172
O12 0.00783 -0.00311 -0.00365
O13 0.01646 0.01291 -0.00067
O14 -0.00069 0.00059 -0.00240
O15 0.00450 0.00153 -0.01026
O16 -0.01347 0.01544 0.01468
O17 -0.00009 -0.00615 0.00005
O18 -0.01039 -0.00050 -0.00554
O19 -0.00009 0.00051 0.00075
O20 0.00127 0.00244 -0.00157
O21 -0.00083 -0.00013 -0.00160
O22 -0.00160 0.00432 0.00212
O23 0.00295 0.00125 -0.00439
O24 0.00345 -0.00262 0.00576
O25 -0.00206 0.00590 0.00084
O26 -0.00050 0.00054 0.00293
O27 -0.00084 0.00308 -0.00062
O28 -0.00050 0.00281 0.00221
O29 0.00723 0.00224 -0.00324
O30 0.00333 -0.00271 0.00326
O31 0.01365 0.02242 0.00499
O32 -0.00296 0.00055 0.00153
O33 -0.00060 0.00069 -0.00030
O34 -0.00080 0.00358 0.00002
O35 -0.00077 0.00084 0.00159
O36 -0.00319 0.00281 -0.00422
K1 -0.00004 0.00031 -0.00095
K2 -0.00089 0.00158 0.00003
K3 -0.00088 0.00262 -0.00004
K4 -0.00021 0.00028 -0.00081
K5 -0.00126 0.00353 -0.00104
K6 -0.00117 0.00483 -0.00241
K7 -0.00004 -0.00008 0.00096
K8 -0.00134 0.00101 -0.00103
K9 -0.00026 -0.00040 0.00032
K10 -0.00006 -0.00113 0.00096
K11 0.00011 -0.00012 -0.00082
K12 0.00082 -0.00006 0.00083
Nb1 0.00018 -0.00584 0.00746
Nb2 0.00174 -0.01184 -0.00597
Nb3 -0.00433 0.02121 -0.00854
Nb4 -0.00533 -0.00982 -0.00568
Ru1 -0.00668 0.04347 -0.00144
Ru2 0.00001 -0.00068 -0.00087
Ru3 -0.00217 0.00088 -0.00453
Ru4 -0.00283 -0.01402 -0.00522
Ta1 0.00243 -0.01569 -0.00157
Ta2 -0.00299 -0.00248 0.00388
Ta3 0.00021 0.00183 -0.00178
Ta4 0.00808 -0.00122 0.00692

O11 moved by 0.00300 -0.01470 0.00002
O1 -0.00075 0.00058 -0.00118
O2 -0.00264 -0.00080 0.00020
O3 0.00022 -0.00078 0.00012
O4 0.01488 -0.00319 -0.00983
O5 0.00352 0.00048 -0.00231
O6 -0.00139 0.00033 -0.00113
O7 -0.00020 0.00380 0.00197
O8 0.00135 0.00111 -0.00096
O9 0.01065 0.00117 0.00604
O10 0.00078 0.00383 0.00174
O11 -0.02430 0.09653 0.00043
O12 -0.00020 -0.00423 0.01605
O13 -0.01335 -0.01457 -0.00019
O14 0.00017 0.00129 -0.00045
O15 -0.00506 -0.00009 0.00977
O16 0.01346 -0.00136 -0.01141
O17 -0.00122 0.00633 0.00019
O18 0.00852 0.00468 -0.00069
O19 0.00033 0.00113 0.00069
O20 0.00132 -0.00258 -0.00245
O21 0.00017 -0.00095 0.00071
O22 -0.00018 -0.00039 0.00089
O23 -0.00041 -0.00074 -0.00041
O24 0.00459 -0.00375 0.00830
O25 -0.00192 0.00124 0.00048
O26 0.00372 -0.00054 -0.00012
O27 0.00110 -0.00189 0.00166
O28 -0.00011 -0.00132 0.00187
O29 -0.00118 -0.00375 -0.00075
O30 0.00223 -0.00320 0.00147
O31 -0.01086 -0.00921 0.00104
O32 0.00132 -0.00068 -0.00140
O33 -0.00158 0.00026 -0.00202
O34 0.00005 0.00022 -0.00012
O35 -0.00054 -0.00372 0.00036
O36 -0.00114 -0.00217 -0.00155
K1 -0.00001 -0.00052 -0.00036
K2 -0.00079 -0.00329 -0.00131
K3 -0.00018 -0.00210 -0.00098
K4 -0.00017 -0.00053 -0.00002
K5 0.00098 -0.00264 -0.00049
K6 0.00104 -0.00450 -0.00031
K7 -0.00021 0.00027 0.00098
K8 -0.00059 0.00198 -0.00183
K9 0.00039 0.00045 -0.00052
K10 -0.00016 -0.00073 0.00085
K11 -0.00058 -0.00064 -0.00063
K12 0.00011 -0.00028 0.00091
Nb1 -0.00173 -0.00161 -0.00219
Nb2 -0.00103 0.00618 0.00273
Nb3 0.00479 -0.02927 -0.00642
Nb4 -0.00089 0.01131 -0.00154
Ru1 0.01119 -0.04524 0.00041
Ru2 -0.00521 -0.00108 -0.00810
Ru3 -0.00318 -0.00142 -0.00039
Ru4 -0.00061 0.00721 -0.00002
Ta1 -0.00108 0.00446 0.00612
Ta2 -0.00438 0.00167 -0.00641
Ta3 -0.00093 -0.00147 0.00276
Ta4 0.00188 -0.00130 -0.00023

O11 moved by -0.00475 -0.00580 0.01299
O1 -0.00081 0.00345 0.00352
O2 -0.05307 -0.01012 0.02023
O3 0.00216 -0.00059 0.00634
O4 -0.00769 0.02764 0.01493
O5 0.00337 0.00155 0.00037
O6 0.00063 0.00000 0.00422
O7 -0.00146 0.00577 0.00351
O8 -0.00122 -0.00052 0.00022
O9 -0.01626 0.01125 -0.02520
O10 -0.00052 0.00591 0.00305
O11 0.15023 0.06209 -0.14597
O12 0.00153 -0.02525 0.05397
O13 -0.00790 -0.02765 -0.01123
O14 0.00221 0.00036 0.00026
O15 -0.00463 -0.01677 0.03914
O16 -0.01383 0.03871 0.01869
O17 -0.05107 -0.00792 0.01644
O18 -0.00782 0.01011 -0.02137
O19 0.00008 0.00497 0.00491
O20 0.00970 0.00128 -0.00620
O21 0.00116 -0.00342 0.00634
O22 -0.00195 -0.00666 -0.00261
O23 -0.00930 -0.00504 0.01023
O24 0.00641 -0.00650 0.01451
O25 -0.00135 0.00303 0.00346
O26 -0.00316 0.00124 0.00507
O27 -0.00009 0.00051 -0.00180
O28 0.00037 -0.00080 0.00343
O29 -0.00413 -0.00609 -0.00127
O30 0.00223 -0.00283 0.00090
O31 -0.01024 -0.03095 -0.01146
O32 -0.00706 0.00077 0.00435
O33 -0.00220 0.00073 -0.00336
O34 -0.00148 -0.00258 -0.00215
O35 0.00748 -0.00022 -0.00352
O36 -0.00336 0.00080 -0.00559
K1 0.00088 -0.00072 -0.00342
K2 -0.00265 -0.00130 0.00505
K3 -0.00459 -0.00179 0.00180
K4 0.00117 -0.00058 -0.00384
K5 -0.00244 -0.00279 0.00382
K6 -0.00350 -0.00121 0.00252
K7 -0.00078 0.00049 0.00036
K8 0.00022 0.00351 -0.00237
K9 0.00150 0.00224 -0.00129
K10 -0.00080 -0.00098 -0.00004
K11 0.00243 -0.00088 0.00110
K12 0.00355 -0.00075 0.00270
Nb1 -0.00651 0.00610 -0.02544
Nb2 -0.00405 -0.01755 -0.00723
Nb3 0.02851 -0.00582 0.01380
Nb4 -0.00310 0.01905 0.00861
Ru1 -0.02308 -0.02130 0.04893
Ru2 0.02521 0.00169 -0.00239
Ru3 -0.00006 -0.00375 -0.00832
Ru4 -0.00113 0.01828 0.01128
Ta1 -0.00025 -0.02356 -0.00630
Ta2 -0.01308 0.01157 -0.03425
Ta3 0.00255 -0.00449 -0.00600
Ta4 0.02307 -0.00173 0.00451

O11 moved by 0.00475 0.00580 -0.01299
O1 -0.00116 -0.00297 -0.00582
O2 0.04574 0.00924 -0.01999
O3 -0.00091 -0.00094 -0.00310
O4 0.01052 -0.01995 -0.00971
O5 0.00326 -0.00053 -0.00311
O6 -0.00228 0.00029 -0.00323
O7 0.00096 -0.00004 -0.00008
O8 0.00297 0.00101 -0.00370
O9 0.01791 -0.01177 0.02877
O10 0.00210 -0.00035 -0.00028
O11 -0.15381 -0.06401 0.14739
O12 0.00609 0.01848 -0.04276
O13 0.01146 0.02620 0.01021
O14 -0.00280 0.00150 -0.00303
O15 0.00392 0.01771 -0.03870
O16 0.01361 -0.02520 -0.01536
O17 0.04897 0.00800 -0.01600
O18 0.00647 -0.00592 0.01529
O19 0.00018 -0.00328 -0.00347
O20 -0.00716 -0.00146 0.00224
O21 -0.00178 0.00233 -0.00721
O22 0.00013 0.01045 0.00555
O23 0.01187 0.00556 -0.01506
O24 0.00159 0.00013 -0.00045
O25 -0.00267 0.00417 -0.00210
O26 0.00646 -0.00124 -0.00231
O27 0.00039 0.00069 0.00281
O28 -0.00096 0.00222 0.00057
O29 0.01028 0.00461 -0.00275
O30 0.00336 -0.00309 0.00389
O31 0.01282 0.04437 0.01779
O32 0.00543 -0.00091 -0.00423
O33 0.00001 0.00020 0.00104
O34 0.00079 0.00643 0.00209
O35 -0.00889 -0.00267 0.00548
O36 -0.00102 -0.00016 -0.00018
K1 -0.00095 0.00048 0.00211
K2 0.00109 -0.00025 -0.00607
K3 0.00351 0.00219 -0.00307
K4 -0.00157 0.00036 0.00304
K5 0.00207 0.00396 -0.00546
K6 0.00355 0.00117 -0.00513
K7 0.00055 -0.00027 0.00160
K8 -0.00216 -0.00050 -0.00045
K9 -0.00138 -0.00224 0.00108
K10 0.00059 -0.00089 0.00183
K11 -0.00292 0.00011 -0.00256
K12 -0.00265 0.00042 -0.00097
Nb1 0.00480 -0.01345 0.03059
Nb2 0.00475 0.01205 0.00417
Nb3 -0.02224 -0.00124 -0.03083
Nb4 -0.00327 -0.01772 -0.01594
Ru1 0.01889 0.01798 -0.04662
Ru2 -0.02989 -0.00345 -0.00642
Ru3 -0.00532 0.00319 0.00340
Ru4 -0.00224 -0.02503 -0.01648
Ta1 0.00174 0.01246 0.01082
Ta2 0.00601 -0.01250 0.03195
Ta3 -0.00330 0.00481 0.00694
Ta4 -0.01350 -0.00078 0.00202

O12 moved by 0.01500 0.00000 0.00000
O1 -0.00071 0.01733 0.01712
O2 0.04595 -0.00240 0.00444
O3 -0.00095 -0.00161 -0.00014
O4 0.00125 0.00436 0.00270
O5 0.00540 0.00162 -0.00126
O6 -0.00032 -0.00016 0.00044
O7 0.00292 0.00337 0.00059
O8 0.00045 -0.00034 -0.00003
O9 0.01894 -0.01463 0.03395
O10 0.00134 0.00492 0.00411
O11 -0.01146 0.00122 -0.00390
O12 -0.14025 0.03553 -0.07847
O13 0.00207 -0.00084 -0.00096
O14 0.05017 -0.00045 0.00212
O15 -0.00034 0.00058 0.00011
O16 -0.00063 -0.01964 -0.00064
O17 -0.00077 -0.00046 0.00163
O18 0.00364 0.00279 -0.00467
O19 0.00024 0.00072 0.00046
O20 0.00136 -0.00150 -0.00326
O21 0.00435 -0.00003 -0.00164
O22 -0.00041 0.00450 0.00410
O23 -0.00854 0.00183 -0.00613
O24 0.02445 -0.01965 0.04399
O25 -0.00235 -0.02398 -0.00117
O26 -0.00035 0.00033 0.00257
O27 0.00068 0.00027 0.00015
O28 -0.00058 0.00139 0.00231
O29 0.00497 0.00009 -0.00211
O30 0.00396 -0.00191 0.00180
O31 0.00104 0.02427 0.01909
O32 -0.00077 -0.00132 -0.00106
O33 0.00153 0.00068 0.00487
O34 0.00317 0.00195 -0.00153
O35 -0.00276 -0.00144 0.00188
O36 -0.00393 -0.00055 -0.00521
K1 0.00059 0.00057 -0.00130
K2 -0.00037 -0.00088 -0.00143
K3 0.00199 -0.00114 0.00132
K4 0.00305 -0.00079 0.00137
K5 0.00048 0.00135 -0.00140
K6 0.00314 -0.00069 0.00053
K7 -0.00144 -0.00062 -0.00048
K8 -0.00055 0.00148 -0.00251
K9 0.00351 -0.00025 0.00163
K10 -0.00145 0.00028 0.00057
K11 -0.00140 -0.00110 -0.00194
K12 -0.00089 0.00098 0.00069
Nb1 0.00112 -0.00345 0.00118
Nb2 0.00239 -0.00271 -0.00199
Nb3 0.02868 -0.00561 -0.00744
Nb4 -0.00638 0.00042 -0.00221
Ru1 0.00250 -0.00098 -0.00074
Ru2 -0.01135 0.00764 -0.02944
Ru3 -0.00527 -0.00083 -0.00172
Ru4 -0.00153 -0.01372 -0.00922
Ta1 0.00431 0.01833 0.01651
Ta2 0.01771 0.00626 -0.01377
Ta3 -0.00096 -0.01152 -0.00852
Ta4 -0.04062 -0.00989 0.02407

O12 moved by -0.01500 0.00000 0.00000
O1 -0.00111 -0.01683 -0.01936
O2 -0.05300 0.00121 -0.00351
O3 0.00221 0.00007 0.00337
O4 0.00150 0.00315 0.00262
O5 0.00126 -0.00059 -0.00150
O6 -0.00134 0.00046 0.00058
O7 -0.00345 0.00224 0.00278
O8 0.00136 0.00083 -0.00345
O9 -0.01667 0.01406 -0.03026
O10 0.00027 0.00055 -0.00136
O11 0.00612 -0.00338 0.00572
O12 0.14781 -0.04269 0.09055
O13 0.00141 -0.00053 0.00013
O14 -0.05177 0.00245 -0.00524
O15 -0.00021 0.00081 -0.00068
O16 0.00035 0.03357 0.00388
O17 -0.00056 0.00062 -0.00135
O18 -0.00532 0.00136 -0.00134
O19 0.00000 0.00091 0.00097
O20 0.00122 0.00132 -0.00073
O21 -0.00514 -0.00097 0.00058
O22 -0.00139 -0.00061 -0.00109
O23 0.01100 -0.00135 0.00140
O24 -0.01643 0.01322 -0.02980
O25 -0.00152 0.03112 0.00255
O26 0.00361 -0.00033 0.00022
O27 -0.00040 0.00093 0.00090
O28 -0.00004 0.00008 0.00173
O29 0.00110 -0.00159 -0.00188
O30 0.00160 -0.00401 0.00295
O31 0.00152 -0.01098 -0.01305
O32 -0.00089 0.00118 0.00119
O33 -0.00371 0.00028 -0.00719
O34 -0.00388 0.00199 0.00149
O35 0.00140 -0.00142 0.00007
O36 -0.00042 0.00120 -0.00055
K1 -0.00065 -0.00078 -0.00002
K2 -0.00131 -0.00082 0.00011
K3 -0.00322 0.00142 -0.00232
K4 -0.00324 0.00037 -0.00235
K5 -0.00096 0.00012 -0.00033
K6 -0.00322 0.00054 -0.00285
K7 0.00119 0.00082 0.00245
K8 -0.00138 0.00152 -0.00035
K9 -0.00317 0.00053 -0.00181
K10 0.00122 -0.00216 0.00124
K11 0.00093 0.00032 0.00046
K12 0.00182 -0.00129 0.00104
Nb1 -0.00255 -0.00402 0.00423
Nb2 -0.00168 -0.00286 -0.00115
Nb3 -0.02774 -0.00331 -0.00552
Nb4 0.00010 0.00090 -0.00515
Ru1 0.00068 -0.00103 0.00019
Ru2 0.00622 -0.00933 0.02035
Ru3 -0.00008 0.00036 -0.00316
Ru4 -0.00187 0.00695 0.00400
Ta1 -0.00291 -0.02946 -0.01198
Ta2 -0.02533 -0.00633 0.00948
Ta3 0.00020 0.01183 0.00950
Ta4 0.05046 0.00735 -0.01738

O12 moved by -0.00300 0.01470 -0.00002
O1 0.00271 -0.00895 0.00274
O2 -0.02998 -0.00630 0.00262
O3 0.00008 0.00410 0.00264
O4 0.00178 0.00175 0.00176
O5 0.00323 0.00062 -0.00113
O6 -0.00124 0.00059 0.00058
O7 -0.00150 0.00268 0.00284
O8 0.00297 0.00121 -0.00446
O9 -0.01674 0.01423 -0.03048
O10 0.00033 0.00215 -0.00036
O11 0.01477 0.00226 -0.01544
O12 0.07094 -0.13682 0.09037
O13 0.00218 0.00137 -0.00032
O14 -0.02704 -0.00493 0.00043
O15 -0.00071 0.00337 -0.00646
O16 -0.01164 0.05458 -0.00232
O17 0.00174 0.00106 -0.00246
O18 -0.00145 0.00025 -0.00082
O19 0.00075 0.00308 0.00063
O20 0.00050 0.00335 -0.00045
O21 -0.00080 -0.00228 0.00138
O22 -0.00140 0.00183 0.00005
O23 0.01853 0.00399 -0.02082
O24 -0.01573 0.01353 -0.02936
O25 -0.01368 0.05370 -0.00324
O26 0.00226 -0.00016 0.00114
O27 -0.00030 0.00106 0.00089
O28 0.00036 -0.00125 0.00083
O29 0.00284 -0.00045 -0.00146
O30 0.00357 -0.00160 0.00294
O31 0.00525 -0.00124 0.00789
O32 -0.00085 0.00315 0.00111
O33 -0.00117 0.00038 -0.00153
O34 -0.00175 0.00169 0.00121
O35 -0.00005 -0.00143 0.00094
O36 -0.00231 0.00476 -0.00115
K1 -0.00047 -0.00147 0.00079
K2 -0.00097 -0.00039 0.00012
K3 -0.00174 0.00324 -0.00223
K4 -0.00126 0.00273 -0.00234
K5 -0.00070 -0.00058 0.00035
K6 -0.00130 0.00290 -0.00285
K7 0.00042 0.00083 0.00162
K8 -0.00107 0.00187 -0.00040
K9 -0.00153 0.00253 -0.00186
K10 0.00134 -0.00198 0.00124
K11 0.00022 0.00045 -0.00021
K12 0.00186 -0.00127 0.00104
Nb1 -0.01227 -0.00665 0.01189
Nb2 0.00008 -0.00072 -0.00117
Nb3 -0.00585 0.02353 -0.00567
Nb4 -0.00271 -0.00253 -0.00513
Ru1 -0.00856 -0.00299 0.00656
Ru2 0.00742 -0.00775 0.02026
Ru3 -0.00277 -0.00294 -0.00316
Ru4 -0.00190 -0.00266 -0.00225
Ta1 0.00135 -0.05192 -0.01836
Ta2 -0.00312 0.02138 0.00988
Ta3 -0.00044 0.00199 0.00202
Ta4 0.02755 0.00701 -0.01089

O12 moved by 0.00300 -0.01470 0.00002
O1 -0.00464 0.00957 -0.00494
O2 0.02187 0.00536 -0.00204
O3 0.00108 -0.00552 0.00044
O4 0.00097 0.00575 0.00355
O5 0.00341 0.00041 -0.00162
O6 -0.00042 -0.00028 0.00043
O7 0.00098 0.00305 0.00057
O8 -0.00118 -0.00074 0.00101
O9 0.01896 -0.01488 0.03417
O10 0.00128 0.00330 0.00308
O11 -0.02030 -0.00437 0.01731
O12 -0.06346 0.12962 -0.07837
O13 0.00129 -0.00272 -0.00050
O14 0.02655 0.00670 -0.00322
O15 0.00016 -0.00198 0.00589
O16 0.01183 -0.04164 0.00591
O17 -0.00305 -0.00089 0.00271
O18 -0.00038 0.00398 -0.00537
O19 -0.00050 -0.00146 0.00079
O20 0.00197 -0.00355 -0.00349
O21 0.00015 0.00121 -0.00228
O22 -0.00040 0.00208 0.00298
O23 -0.01593 -0.00359 0.01604
O24 0.02382 -0.01987 0.04355
O25 0.00936 -0.04552 0.00430
O26 0.00102 0.00017 0.00164
O27 0.00058 0.00013 0.00015
O28 -0.00096 0.00273 0.00322
O29 0.00325 -0.00106 -0.00253
O30 0.00199 -0.00432 0.00181
O31 -0.00260 0.01436 -0.00189
O32 -0.00069 -0.00327 -0.00104
O33 -0.00101 0.00057 -0.00079
O34 0.00103 0.00213 -0.00130
O35 -0.00132 -0.00144 0.00103
O36 -0.00194 -0.00425 -0.00445
K1 0.00040 0.00126 -0.00208
K2 -0.00071 -0.00131 -0.00144
K3 0.00052 -0.00298 0.00126
K4 0.00108 -0.00314 0.00137
K5 0.00023 0.00205 -0.00211
K6 0.00121 -0.00307 0.00053
K7 -0.00066 -0.00064 0.00032
K8 -0.00086 0.00112 -0.00246
K9 0.00185 -0.00225 0.00165
K10 -0.00155 0.00013 0.00057
K11 -0.00069 -0.00122 -0.00124
K12 -0.00095 0.00093 0.00070
Nb1 0.01077 -0.00076 -0.00658
Nb2 0.00064 -0.00485 -0.00198
Nb3 0.00739 -0.03173 -0.00727
Nb4 -0.00351 0.00391 -0.00223
Ru1 0.01182 0.00094 -0.00701
Ru2 -0.01255 0.00607 -0.02935
Ru3 -0.00264 0.00240 -0.00172
Ru4 -0.00155 -0.00404 -0.00306
Ta1 0.00002 0.04078 0.02287
Ta2 -0.00501 -0.02210 -0.01414
Ta3 -0.00026 -0.00174 -0.00095
Ta4 -0.01773 -0.00957 0.01761

O12 moved by -0.00475 -0.00580 0.01299
O1 0.00836 0.02948 0.02448
O2 0.01795 0.00520 -0.01255
O3 -0.00002 -0.00167 -0.00203
O4 0.00000 0.00729 0.00595
O5 0.00535 0.00176 -0.00175
O6 -0.00109 0.00030 0.00218
O7 0.00030 0.00255 -0.00054
O8 -0.00428 -0.00189 0.00374
O9 0.02896 -0.02298 0.05266
O10 0.00178 0.00685 0.00601
O11 -0.03703 -0.01840 0.04025
O12 -0.03911 0.09298 -0.20613
O13 0.00083 -0.00398 -0.00093
O14 0.02463 0.00598 -0.01319
O15 0.00091 -0.00576 0.01445
O16 0.00852 -0.03309 -0.00626
O17 -0.00599 -0.00185 0.00500
O18 -0.00326 0.00434 -0.00838
O19 -0.00123 -0.00325 0.00052
O20 0.00253 -0.00229 -0.00480
O21 -0.00295 0.00129 -0.00472
O22 -0.00007 0.00566 0.00549
O23 -0.03248 -0.01920 0.04075
O24 0.03612 -0.02997 0.06722
O25 0.00720 -0.03909 -0.00654
O26 -0.00130 0.00119 0.00475
O27 -0.00009 0.00070 0.00186
O28 -0.00228 0.00460 0.00615
O29 0.00483 -0.00011 -0.00292
O30 0.00140 -0.00341 0.00002
O31 0.00829 0.03551 0.02476
O32 -0.00031 -0.00207 -0.00216
O33 0.00324 0.00073 0.00872
O34 0.00037 0.00123 -0.00268
O35 -0.00339 -0.00081 0.00364
O36 -0.00332 -0.00070 -0.00766
K1 0.00029 0.00184 -0.00254
K2 -0.00070 -0.00124 -0.00299
K3 -0.00058 -0.00240 0.00458
K4 0.00137 -0.00293 0.00353
K5 0.00020 0.00242 -0.00230
K6 -0.00044 -0.00129 0.00440
K7 -0.00145 -0.00065 -0.00034
K8 -0.00089 0.00122 -0.00452
K9 0.00134 -0.00087 0.00491
K10 -0.00150 0.00014 0.00101
K11 -0.00121 -0.00123 -0.00155
K12 -0.00083 0.00083 0.00136
Nb1 0.02592 0.00508 -0.01809
Nb2 0.00434 -0.00750 -0.00965
Nb3 -0.00411 -0.01773 0.01841
Nb4 -0.00374 0.00346 0.00044
Ru1 0.02466 0.00498 -0.01505
Ru2 -0.01924 0.01186 -0.04270
Ru3 -0.00277 0.00195 0.00014
Ru4 -0.00286 -0.01941 -0.01217
Ta1 0.00086 0.03130 0.02789
Ta2 -0.02589 0.00098 -0.00038
Ta3 -0.00303 -0.01942 -0.01370
Ta4 -0.01313 -0.00855 0.02398

O12 moved by 0.00475 0.00580 -0.01299
O1 -0.01036 -0.02928 -0.02674
O2 -0.02636 -0.00614 0.01292
O3 0.00128 0.00016 0.00529
O4 0.00275 0.00028 -0.00064
O5 0.00127 -0.00073 -0.00095
O6 -0.00057 0.00001 -0.00113
O7 -0.00082 0.00320 0.00396
O8 0.00606 0.00236 -0.00718
O9 -0.02662 0.02220 -0.04853
O10 -0.00017 -0.00130 -0.00323
O11 0.03087 0.01584 -0.03757
O12 0.04646 -0.10004 0.21814
O13 0.00264 0.00253 0.00004
O14 -0.02493 -0.00420 0.01061
O15 -0.00146 0.00715 -0.01502
O16 -0.00865 0.04685 0.00927
O17 0.00464 0.00202 -0.00475
O18 0.00133 -0.00003 0.00203
O19 0.00148 0.00497 0.00097
O20 0.00002 0.00210 0.00082
O21 0.00237 -0.00244 0.00398
O22 -0.00174 -0.00186 -0.00253
O23 0.03574 0.02013 -0.04651
O24 -0.02823 0.02382 -0.05364
O25 -0.01125 0.04647 0.00814
O26 0.00458 -0.00117 -0.00196
O27 0.00038 0.00049 -0.00086
O28 0.00168 -0.00321 -0.00212
O29 0.00129 -0.00140 -0.00111
O30 0.00417 -0.00251 0.00474
O31 -0.00562 -0.02207 -0.01879
O32 -0.00134 0.00194 0.00229
O33 -0.00543 0.00022 -0.01104
O34 -0.00108 0.00260 0.00258
O35 0.00201 -0.00207 -0.00170
O36 -0.00105 0.00132 0.00187
K1 -0.00034 -0.00207 0.00121
K2 -0.00099 -0.00048 0.00167
K3 -0.00063 0.00266 -0.00556
K4 -0.00159 0.00254 -0.00456
K5 -0.00069 -0.00093 0.00059
K6 0.00036 0.00113 -0.00669
K7 0.00121 0.00085 0.00227
K8 -0.00104 0.00180 0.00168
K9 -0.00104 0.00116 -0.00512
K10 0.00128 -0.00200 0.00077
K11 0.00074 0.00044 0.00011
K12 0.00176 -0.00116 0.00040
Nb1 -0.02781 -0.01254 0.02343
Nb2 -0.00365 0.00193 0.00652
Nb3 0.00887 0.00718 -0.02753
Nb4 -0.00254 -0.00202 -0.00768
Ru1 -0.02104 -0.00703 0.01463
Ru2 0.01415 -0.01354 0.03368
Ru3 -0.00258 -0.00254 -0.00512
Ru4 -0.00053 0.01271 0.00702
Ta1 0.00055 -0.04246 -0.02338
Ta2 0.01495 0.00042 -0.00736
Ta3 0.00228 0.01973 0.01463
Ta4 0.02301 0.00599 -0.01727

O13 moved by 0.01500 0.00000 0.00000
O1 -0.00091 0.00013 -0.00217
O2 -0.00223 -0.00047 0.00023
O3 0.00048 -0.00021 -0.00020
O4 -0.00431 0.00249 0.00254
O5 0.00311 0.00032 -0.00151
O6 -0.00006 -0.00044 0.00204
O7 -0.00052 0.00264 0.00261
O8 0.00327 0.00062 -0.00202
O9 0.00368 -0.00072 0.00316
O10 0.00140 0.00132 0.00026
O11 0.00774 0.01642 0.00131
O12 0.00411 -0.00309 0.00542
O13 -0.09897 -0.00084 0.00021
O14 -0.00115 0.00075 -0.00125
O15 -0.00020 0.00506 0.00929
O16 0.00249 0.00773 0.00129
O17 0.00778 -0.01077 -0.01090
O18 -0.00147 -0.00725 -0.00078
O19 0.00071 0.00276 0.00267
O20 0.01392 -0.01148 -0.01607
O21 0.00013 -0.00083 0.00061
O22 0.00110 0.00162 0.00081
O23 0.00115 -0.00001 -0.00248
O24 0.00384 -0.00281 0.00557
O25 -0.00073 0.00146 -0.00104
O26 0.00071 -0.00030 0.00168
O27 0.00047 -0.01060 0.00525
O28 -0.00056 0.00031 0.00305
O29 0.01641 0.01674 -0.00343
O30 0.00320 0.00064 0.01312
O31 0.00344 0.01169 0.00446
O32 0.00177 0.00040 -0.00034
O33 -0.00099 0.00100 -0.00207
O34 0.00020 0.00079 0.00001
O35 0.00205 -0.00149 0.00043
O36 0.00075 -0.00030 -0.00125
K1 0.00032 -0.00007 -0.00036
K2 -0.00128 -0.00131 -0.00109
K3 0.00197 0.00043 -0.00120
K4 -0.00041 -0.00011 -0.00043
K5 0.00275 0.00024 -0.00070
K6 0.00006 0.00025 -0.00122
K7 -0.00031 0.00013 0.00098
K8 0.00162 0.00211 -0.00240
K9 -0.00033 -0.00038 -0.00059
K10 0.00035 -0.00079 0.00140
K11 0.00004 -0.00007 -0.00058
K12 0.00466 -0.00018 0.00164
Nb1 -0.00346 -0.00376 -0.00241
Nb2 -0.00190 0.00068 -0.00624
Nb3 -0.01000 -0.00866 -0.00602
Nb4 0.02461 0.00297 -0.00283
Ru1 0.04464 -0.00367 -0.00044
Ru2 -0.00955 -0.00067 -0.00161
Ru3 -0.00498 0.00014 -0.00710
Ru4 -0.01199 -0.00664 -0.00013
Ta1 -0.01120 -0.00648 0.00659
Ta2 -0.00267 0.00054 0.00126
Ta3 0.00099 0.00071 0.00305
Ta4 0.00431 0.00129 -0.00008

O13 moved by -0.01500 0.00000 0.00000
O1 -0.00104 0.00040 -0.00011
O2 -0.00575 -0.00055 0.00040
O3 0.00077 -0.00133 0.00343
O4 0.00705 0.00503 0.00276
O5 0.00350 0.00071 -0.00121
O6 -0.00161 0.00074 -0.00104
O7 0.00001 0.00307 0.00079
O8 -0.00153 -0.00015 -0.00139
O9 -0.00142 0.00011 0.00064
O10 0.00021 0.00421 0.00252
O11 -0.01307 -0.01824 0.00062
O12 0.00346 -0.00413 0.00680
O13 0.10254 -0.00031 -0.00091
O14 0.00059 0.00116 -0.00158
O15 -0.00040 -0.00368 -0.00979
O16 -0.00267 0.00612 0.00198
O17 -0.00930 0.01116 0.01144
O18 -0.00032 0.01156 -0.00546
O19 -0.00046 -0.00109 -0.00121
O20 -0.01151 0.01112 0.01204
O21 -0.00077 -0.00023 -0.00150
O22 -0.00288 0.00220 0.00218
O23 0.00142 0.00052 -0.00234
O24 0.00422 -0.00358 0.00853
O25 -0.00328 0.00571 0.00238
O26 0.00261 0.00031 0.00108
O27 -0.00031 0.01188 -0.00435
O28 -0.00006 0.00109 0.00096
O29 -0.01018 -0.01839 -0.00067
O30 0.00250 -0.00660 -0.00819
O31 -0.00077 0.00166 0.00167
O32 -0.00338 -0.00054 0.00044
O33 -0.00119 -0.00005 -0.00024
O34 -0.00090 0.00330 0.00001
O35 -0.00347 -0.00141 0.00154
O36 -0.00511 0.00092 -0.00453
K1 -0.00039 -0.00016 -0.00095
K2 -0.00038 -0.00040 -0.00024
K3 -0.00299 0.00014 0.00019
K4 0.00002 -0.00013 -0.00037
K5 -0.00262 0.00118 -0.00083
K6 0.00009 -0.00061 -0.00129
K7 0.00007 0.00007 0.00096
K8 -0.00356 0.00089 -0.00039
K9 0.00045 0.00040 0.00040
K10 -0.00057 -0.00107 0.00038
K11 -0.00054 -0.00073 -0.00087
K12 -0.00444 -0.00001 -0.00011
Nb1 0.00194 -0.00365 0.00768
Nb2 0.00268 -0.00613 0.00325
Nb3 0.01049 0.00056 -0.00893
Nb4 -0.03094 -0.00133 -0.00437
Ru1 -0.04127 0.00045 -0.00057
Ru2 0.00447 -0.00097 -0.00755
Ru3 -0.00043 -0.00063 0.00211
Ru4 0.00857 -0.00013 -0.00509
Ta1 0.01271 -0.00457 -0.00203
Ta2 -0.00463 -0.00141 -0.00374
Ta3 -0.00175 -0.00040 -0.00208
Ta4 0.00548 -0.00404 0.00677

O13 moved by -0.00300 0.01470 -0.00002
O1 -0.00137 -0.00008 -0.00137
O2 -0.00098 0.00288 -0.00221
O3 0.00110 -0.00286 0.00610
O4 0.00142 0.06414 0.02861
O5 0.00051 -0.00023 0.00154
O6 0.00172 -0.00042 0.00569
O7 -0.00049 0.00114 0.00062
O8 -0.00236 -0.00150 0.00084
O9 0.00020 -0.00002 0.00016
O10 -0.00096 0.00799 0.00507
O11 0.02941 0.01607 -0.00801
O12 0.00356 -0.00172 0.00342
O13 0.02168 -0.26750 -0.07623
O14 -0.00197 0.00343 -0.00105
O15 0.01273 -0.00607 0.02514
O16 0.00010 -0.00434 -0.00342
O17 -0.03157 0.00297 0.01965
O18 -0.02080 0.03756 -0.03117
O19 0.00181 0.00917 0.00934
O20 -0.03851 0.00487 0.02389
O21 0.00139 -0.00026 0.00395
O22 -0.00088 -0.01015 -0.00392
O23 -0.00166 -0.00048 0.00066
O24 0.00510 -0.00538 0.01141
O25 -0.00475 0.01014 0.00567
O26 -0.00027 0.00279 0.00128
O27 -0.02730 0.04668 -0.03964
O28 -0.00077 -0.00053 0.00115
O29 0.05019 0.02257 -0.01612
O30 0.02193 -0.01115 0.04030
O31 0.00551 0.01784 0.00479
O32 -0.00261 -0.00155 0.00240
O33 -0.00144 0.00234 -0.00411
O34 -0.00233 0.07083 0.02645
O35 0.00408 0.00214 -0.00262
O36 -0.00336 0.00048 -0.00470
K1 0.00048 -0.00082 -0.00389
K2 -0.00269 -0.00261 -0.00208
K3 0.00009 0.00697 -0.00121
K4 -0.00024 0.00051 -0.00044
K5 0.00057 0.00657 0.00174
K6 0.00142 -0.00525 0.00019
K7 -0.00032 0.00087 0.00098
K8 -0.00143 0.00716 0.00079
K9 -0.00164 -0.00157 -0.00169
K10 0.00020 -0.00191 -0.00259
K11 0.00108 -0.00527 0.00070
K12 -0.00229 0.00578 0.00228
Nb1 -0.00716 0.00232 -0.01895
Nb2 0.01281 -0.04234 0.01401
Nb3 -0.02036 -0.01076 0.00562
Nb4 -0.01390 0.00443 -0.01004
Ru1 -0.00506 0.05072 0.00541
Ru2 0.01528 0.00990 -0.01181
Ru3 -0.01100 0.00782 -0.02364
Ru4 -0.02467 -0.00742 0.01245
Ta1 0.02423 0.00408 -0.00878
Ta2 -0.00173 -0.00377 -0.00600
Ta3 0.00235 -0.00372 -0.00339
Ta4 0.01592 -0.03351 0.01678

O13 moved by 0.00300 -0.01470 0.00002
O1 -0.00058 0.00062 -0.00090
O2 -0.00711 -0.00400 0.00288
O3 0.00015 0.00133 -0.00284
O4 0.00134 -0.05566 -0.02281
O5 0.00615 0.00126 -0.00426
O6 -0.00330 0.00068 -0.00453
O7 -0.00001 0.00446 0.00279
O8 0.00409 0.00194 -0.00430
O9 0.00204 -0.00064 0.00360
O10 0.00256 -0.00249 -0.00232
O11 -0.03441 -0.01833 0.00975
O12 0.00400 -0.00553 0.00881
O13 -0.01808 0.26582 0.07509
O14 0.00154 -0.00156 -0.00185
O15 -0.01325 0.00702 -0.02582
O16 -0.00024 0.01816 0.00673
O17 0.02978 -0.00307 -0.01919
O18 0.01859 -0.03276 0.02442
O19 -0.00155 -0.00755 -0.00789
O20 0.04142 -0.00472 -0.02802
O21 -0.00209 -0.00080 -0.00494
O22 -0.00092 0.01400 0.00688
O23 0.00419 0.00098 -0.00551
O24 0.00298 -0.00103 0.00266
O25 0.00076 -0.00298 -0.00434
O26 0.00341 -0.00276 0.00156
O27 0.02801 -0.04605 0.04134
O28 0.00014 0.00217 0.00292
O29 -0.04454 -0.02392 0.01233
O30 -0.01633 0.00568 -0.03528
O31 -0.00284 -0.00452 0.00134
O32 0.00096 0.00142 -0.00224
O33 -0.00072 -0.00136 0.00181
O34 0.00168 -0.06814 -0.02693
O35 -0.00536 -0.00494 0.00455
O36 -0.00101 0.00022 -0.00108
K1 -0.00054 0.00062 0.00257
K2 0.00100 0.00092 0.00074
K3 -0.00100 -0.00629 -0.00008
K4 -0.00014 -0.00074 -0.00037
K5 -0.00075 -0.00514 -0.00339
K6 -0.00132 0.00489 -0.00268
K7 0.00008 -0.00068 0.00098
K8 -0.00061 -0.00429 -0.00335
K9 0.00178 0.00158 0.00150
K10 -0.00042 0.00002 0.00440
K11 -0.00154 0.00449 -0.00218
K12 0.00288 -0.00603 -0.00064
Nb1 0.00574 -0.00978 0.02437
Nb2 -0.01220 0.03642 -0.01757
Nb3 0.02090 0.00284 -0.02054
Nb4 0.00729 -0.01387 -0.00267
Ru1 0.00857 -0.04164 -0.00044
Ru2 -0.02035 -0.01139 0.00279
Ru3 0.00550 -0.00824 0.01843
Ru4 0.02123 0.00049 -0.01767
Ta1 -0.02279 -0.01527 0.01329
Ta2 -0.00564 0.00297 0.00357
Ta3 -0.00307 0.00399 0.00426
Ta4 -0.00603 0.03115 -0.00973

O13 moved by -0.00475 -0.00580 0.01299
O1 -0.00184 -0.00025 0.00155
O2 -0.00334 -0.00093 -0.00013
O3 0.00053 -0.00106 0.00398
O4 0.00354 0.00359 -0.00298
O5 0.00211 0.00046 0.00066
O6 0.00099 -0.00116 0.00392
O7 0.00078 0.00279 0.00274
O8 0.00048 0.00042 -0.00099
O9 -0.00058 0.00049 -0.00034
O10 0.00018 0.00428 0.00268
O11 -0.01159 -0.01330 -0.00288
O12 0.00328 -0.00458 0.00680
O13 0.03424 0.03782 -0.09008
O14 -0.00102 0.00001 -0.00006
O15 0.00593 0.00899 0.01082
O16 -0.00156 0.00624 0.00108
O17 -0.00892 0.01007 0.00620
O18 0.00490 -0.01142 -0.00276
O19 0.00084 0.00481 0.00444
O20 -0.01040 0.01031 0.00525
O21 0.00093 -0.00122 0.00191
O22 -0.00206 0.00223 0.00151
O23 0.00037 0.00040 -0.00047
O24 0.00394 -0.00339 0.00925
O25 -0.00306 0.00561 0.00240
O26 0.00096 -0.00092 0.00279
O27 0.00771 -0.01456 0.00292
O28 0.00085 0.00103 0.00314
O29 -0.00853 -0.01316 -0.00485
O30 0.01088 0.00408 0.01661
O31 -0.00009 0.00196 0.00139
O32 -0.00135 0.00001 0.00073
O33 -0.00143 -0.00051 -0.00018
O34 -0.00001 -0.00025 0.00011
O35 -0.00062 -0.00174 0.00110
O36 -0.00420 0.00136 -0.00554
K1 -0.00001 -0.00054 -0.00148
K2 -0.00088 -0.00096 -0.00050
K3 -0.00201 -0.00118 0.00375
K4 -0.00022 0.00013 -0.00103
K5 -0.00072 -0.00014 0.00130
K6 0.00015 0.00027 -0.00048
K7 -0.00009 0.00035 0.00031
K8 -0.00290 -0.00112 0.00351
K9 -0.00008 -0.00017 0.00030
K10 -0.00004 -0.00139 -0.00003
K11 -0.00029 0.00016 -0.00010
K12 -0.00020 -0.00104 0.00292
Nb1 -0.00415 -0.00478 -0.00600
Nb2 -0.00438 0.00196 -0.00804
Nb3 0.00670 0.00006 -0.00582
Nb4 -0.01236 -0.00905 0.02168
Ru1 -0.01126 -0.01557 0.03992
Ru2 0.00221 -0.00201 -0.00633
Ru3 -0.00633 0.00025 -0.01139
Ru4 0.00502 -0.00053 -0.00247
Ta1 0.00893 -0.00616 0.00013
Ta2 -0.00209 -0.00026 -0.00652
Ta3 0.00135 0.00070 -0.00498
Ta4 0.00080 0.00244 -0.00137

O13 moved by 0.00475 0.00580 -0.01299
O1 -0.00011 0.00077 -0.00383
O2 -0.00467 -0.00012 0.00078
O3 0.00074 -0.00050 -0.00074
O4 -0.00080 0.00392 0.00828
O5 0.00449 0.00055 -0.00340
O6 -0.00266 0.00147 -0.00292
O7 -0.00131 0.00291 0.00067
O8 0.00129 0.00004 -0.00245
O9 0.00284 -0.00112 0.00413
O10 0.00143 0.00121 0.00008
O11 0.00625 0.01125 0.00492
O12 0.00431 -0.00263 0.00545
O13 -0.03074 -0.03898 0.08935
O14 0.00046 0.00191 -0.00277
O15 -0.00634 -0.00748 -0.01123
O16 0.00143 0.00761 0.00222
O17 0.00743 -0.00974 -0.00588
O18 -0.00689 0.01589 -0.00344
O19 -0.00059 -0.00313 -0.00297
O20 0.01282 -0.01062 -0.00914
O21 -0.00158 0.00015 -0.00280
O22 0.00025 0.00161 0.00146
O23 0.00221 0.00013 -0.00434
O24 0.00409 -0.00297 0.00483
O25 -0.00095 0.00159 -0.00105
O26 0.00237 0.00091 -0.00003
O27 -0.00745 0.01574 -0.00205
O28 -0.00145 0.00036 0.00085
O29 0.01477 0.01164 0.00072
O30 -0.00527 -0.01014 -0.01172
O31 0.00276 0.01138 0.00474
O32 -0.00028 -0.00015 -0.00061
O33 -0.00077 0.00146 -0.00216
O34 -0.00070 0.00437 -0.00009
O35 -0.00078 -0.00114 0.00086
O36 -0.00015 -0.00072 -0.00022
K1 -0.00006 0.00031 0.00017
K2 -0.00079 -0.00075 -0.00083
K3 0.00125 0.00204 -0.00544
K4 -0.00018 -0.00037 0.00021
K5 0.00021 0.00164 -0.00304
K6 0.00000 -0.00063 -0.00202
K7 -0.00014 -0.00015 0.00164
K8 0.00068 0.00381 -0.00561
K9 0.00020 0.00019 -0.00050
K10 -0.00018 -0.00047 0.00181
K11 -0.00020 -0.00095 -0.00135
K12 0.00116 0.00073 -0.00116
Nb1 0.00256 -0.00263 0.01125
Nb2 0.00511 -0.00742 0.00506
Nb3 -0.00620 -0.00811 -0.00921
Nb4 0.00603 0.01070 -0.02887
Ru1 0.01460 0.01237 -0.04093
Ru2 -0.00729 0.00037 -0.00276
Ru3 0.00096 -0.00075 0.00637
Ru4 -0.00844 -0.00629 -0.00272
Ta1 -0.00745 -0.00491 0.00435
Ta2 -0.00521 -0.00067 0.00402
Ta3 -0.00211 -0.00032 0.00599
Ta4 0.00907 -0.00521 0.00808

O14 moved by 0.01500 0.00000 0.00000
O1 0.01199 -0.03919 -0.02840
O2 0.06902 0.01117 -0.02766
O3 0.00046 -0.00114 0.00221
O4 0.00123 0.00143 0.00044
O5 -0.00725 -0.00180 0.00324
O6 0.00124 -0.00011 0.00377
O7 0.01307 0.05049 0.01402
O8 -0.00125 -0.00030 -0.00010
O9 0.00108 0.00105 -0.00106
O10 -0.00023 0.00091 -0.00056
O11 -0.00503 -0.00200 0.00268
O12 0.05511 -0.02067 0.04615
O13 0.00087 -0.00265 -0.00248
O14 -0.32334 -0.04616 0.10578
O15 -0.00042 0.00225 -0.00361
O16 0.00259 0.00995 0.00420
O17 0.00606 0.00301 -0.00679
O18 -0.01177 0.01793 -0.03825
O19 0.00243 0.00595 0.00400
O20 -0.00903 -0.00202 0.00263
O21 0.04959 -0.01730 0.03734
O22 -0.00118 -0.00044 -0.00077
O23 0.07828 0.01393 -0.03107
O24 -0.00814 0.01334 -0.03028
O25 0.01247 0.05121 0.01272
O26 0.00829 -0.00133 -0.00321
O27 -0.00186 0.00079 -0.00340
O28 0.00247 0.00006 0.00236
O29 0.00994 -0.00172 -0.00658
O30 0.00288 -0.00359 0.00306
O31 0.00359 0.00599 0.00345
O32 0.01030 0.00654 -0.00222
O33 -0.00314 0.00062 -0.00484
O34 0.01329 -0.03615 -0.02664
O35 -0.00110 -0.00173 0.00158
O36 -0.00022 0.00058 0.00021
K1 -0.00142 -0.00220 0.00092
K2 -0.00027 -0.00084 -0.00098
K3 0.00572 0.00092 -0.00245
K4 -0.00527 0.00025 -0.00146
K5 0.00031 0.00081 -0.00100
K6 0.00605 0.00058 -0.00319
K7 0.00587 0.00101 -0.00067
K8 -0.00192 0.00169 0.00172
K9 -0.00508 0.00005 -0.00118
K10 0.00621 -0.00005 -0.00110
K11 -0.00116 -0.00026 0.00214
K12 -0.00066 -0.00189 0.00229
Nb1 -0.03713 0.00054 -0.01330
Nb2 -0.00354 -0.00156 0.00075
Nb3 -0.03514 0.00277 -0.02505
Nb4 0.00025 0.02353 0.00785
Ru1 0.00973 -0.00639 0.01724
Ru2 0.00588 -0.00690 0.01361
Ru3 -0.00335 -0.02162 -0.01525
Ru4 -0.00499 -0.00273 -0.00014
Ta1 -0.00209 -0.02986 -0.01117
Ta2 0.03642 0.00207 -0.01101
Ta3 0.00588 0.02387 0.01151
Ta4 0.03740 -0.00270 -0.00201

O14 moved by -0.01500 0.00000 0.00000
O1 -0.01413 0.03924 0.02592
O2 -0.07818 -0.01239 0.02871
O3 0.00076 -0.00041 0.00103
O4 0.00152 0.00610 0.00484
O5 0.01394 0.00283 -0.00598
O6 -0.00289 0.00044 -0.00276
O7 -0.01342 -0.04525 -0.01084
O8 0.00318 0.00078 -0.00338
O9 0.00122 -0.00171 0.00495
O10 0.00184 0.00457 0.00334
O11 -0.00061 -0.00023 -0.00070
O12 -0.04681 0.01314 -0.03322
O13 0.00261 0.00128 0.00161
O14 0.32292 0.04809 -0.10859
O15 -0.00017 -0.00083 0.00296
O16 -0.00278 0.00386 -0.00092
O17 -0.00739 -0.00284 0.00705
O18 0.01038 -0.01367 0.03201
O19 -0.00214 -0.00426 -0.00255
O20 0.01156 0.00183 -0.00664
O21 -0.05098 0.01655 -0.03895
O22 -0.00064 0.00429 0.00379
O23 -0.07458 -0.01323 0.02586
O24 0.01571 -0.01972 0.04436
O25 -0.01666 -0.04361 -0.01119
O26 -0.00501 0.00133 0.00599
O27 0.00216 0.00040 0.00440
O28 -0.00304 0.00131 0.00162
O29 -0.00383 0.00023 0.00258
O30 0.00274 -0.00233 0.00170
O31 -0.00097 0.00739 0.00272
O32 -0.01196 -0.00668 0.00235
O33 0.00095 0.00034 0.00257
O34 -0.01381 0.04048 0.02677
O35 -0.00030 -0.00114 0.00039
O36 -0.00416 0.00005 -0.00599
K1 0.00137 0.00197 -0.00223
K2 -0.00141 -0.00087 -0.00036
K3 -0.00664 -0.00063 0.00155
K4 0.00488 -0.00046 0.00066
K5 -0.00079 0.00068 -0.00073
K6 -0.00583 -0.00082 0.00092
K7 -0.00621 -0.00092 0.00238
K8 0.00000 0.00132 -0.00455
K9 0.00521 -0.00006 0.00097
K10 -0.00653 -0.00157 0.00282
K11 0.00066 -0.00052 -0.00361
K12 0.00157 0.00158 -0.00056
Nb1 0.03539 -0.00811 0.01897
Nb2 0.00421 -0.00397 -0.00384
Nb3 0.03593 -0.01067 0.00967
Nb4 -0.00660 -0.02222 -0.01514
Ru1 -0.00630 0.00431 -0.01762
Ru2 -0.01111 0.00529 -0.02278
Ru3 -0.00210 0.02109 0.01036
Ru4 0.00164 -0.00413 -0.00516
Ta1 0.00362 0.01878 0.01572
Ta2 -0.03225 -0.00014 0.00224
Ta3 -0.00659 -0.02348 -0.01058
Ta4 -0.03915 -0.00272 0.01505

O14 moved by -0.00300 0.01470 -0.00002
O1 -0.01523 0.01074 0.01395
O2 -0.00527 0.00193 0.00008
O3 -0.00059 0.00250 0.00002
O4 0.00119 0.00365 0.00284
O5 0.00339 0.00323 -0.00082
O6 -0.00026 0.00041 0.00159
O7 0.01541 0.02122 0.00338
O8 0.00094 0.00011 -0.00294
O9 0.00026 0.00042 0.00006
O10 0.00080 0.00541 0.00164
O11 -0.00254 -0.00132 -0.00029
O12 -0.00783 -0.00629 0.00069
O13 0.00170 0.00218 -0.00004
O14 0.01808 -0.09243 0.00000
O15 -0.00111 0.00142 -0.00203
O16 -0.00042 0.00960 0.00195
O17 0.00133 0.00109 -0.00190
O18 0.00281 0.00317 -0.01495
O19 -0.00038 0.00402 0.00137
O20 0.00121 0.00292 -0.00131
O21 -0.01242 -0.00279 -0.00601
O22 -0.00111 0.00193 0.00164
O23 -0.00048 0.00269 -0.00245
O24 0.00793 -0.00234 -0.00528
O25 0.01502 0.02194 0.00204
O26 -0.00087 0.00079 0.00326
O27 0.00081 0.00048 0.00262
O28 -0.00034 -0.00027 0.00171
O29 0.00027 0.00001 -0.00010
O30 0.00142 0.00009 0.00052
O31 0.00127 0.00549 0.00274
O32 0.00445 0.00364 -0.00151
O33 -0.00032 0.00028 0.00099
O34 -0.01549 0.01374 0.01591
O35 -0.00101 -0.00143 0.00210
O36 -0.00135 0.00061 -0.00142
K1 -0.00047 -0.00073 -0.00006
K2 -0.00076 -0.00104 -0.00069
K3 -0.00101 0.00232 -0.00038
K4 0.00026 0.00017 -0.00053
K5 -0.00020 0.00051 -0.00085
K6 -0.00057 0.00228 -0.00162
K7 -0.00078 0.00253 0.00078
K8 -0.00097 0.00199 -0.00189
K9 0.00039 0.00021 -0.00022
K10 -0.00038 0.00077 0.00110
K11 -0.00023 0.00012 -0.00120
K12 0.00013 -0.00069 0.00142
Nb1 0.00282 -0.00560 0.00804
Nb2 0.00096 -0.00116 -0.00465
Nb3 0.00378 -0.00487 -0.00199
Nb4 -0.00090 -0.01244 -0.00888
Ru1 0.00238 -0.00364 0.00507
Ru2 -0.00171 -0.00345 0.00093
Ru3 -0.00422 -0.01261 -0.00524
Ru4 -0.00105 -0.00189 -0.00540
Ta1 -0.00225 -0.01980 -0.00093
Ta2 -0.00922 0.02650 -0.00028
Ta3 0.00083 -0.01203 -0.00482
Ta4 0.00191 0.02372 0.00222

O14 moved by 0.00300 -0.01470 0.00002
O1 0.01356 -0.01026 -0.01649
O2 -0.00226 -0.00291 0.00033
O3 0.00186 -0.00402 0.00319
O4 0.00156 0.00383 0.00246
O5 0.00325 -0.00219 -0.00195
O6 -0.00141 -0.00011 -0.00059
O7 -0.01626 -0.01571 0.00002
O8 0.00080 0.00035 -0.00049
O9 0.00200 -0.00103 0.00371
O10 0.00082 0.00002 0.00106
O11 -0.00291 -0.00088 0.00222
O12 0.01540 -0.00084 0.01151
O13 0.00176 -0.00351 -0.00076
O14 -0.01864 0.09437 -0.00286
O15 0.00056 -0.00005 0.00149
O16 0.00031 0.00438 0.00139
O17 -0.00266 -0.00092 0.00216
O18 -0.00470 0.00116 0.00872
O19 0.00060 -0.00247 0.00002
O20 0.00135 -0.00313 -0.00265
O21 0.01177 0.00161 0.00514
O22 -0.00069 0.00199 0.00138
O23 0.00253 -0.00228 -0.00214
O24 0.00017 -0.00413 0.01940
O25 -0.01867 -0.01462 -0.00073
O26 0.00419 -0.00080 -0.00050
O27 -0.00052 0.00071 -0.00157
O28 -0.00028 0.00179 0.00236
O29 0.00578 -0.00150 -0.00388
O30 0.00413 -0.00601 0.00424
O31 0.00141 0.00777 0.00335
O32 -0.00609 -0.00378 0.00163
O33 -0.00187 0.00068 -0.00332
O34 0.01450 -0.00983 -0.01573
O35 -0.00036 -0.00143 -0.00014
O36 -0.00299 0.00002 -0.00431
K1 0.00040 0.00053 -0.00125
K2 -0.00092 -0.00066 -0.00063
K3 0.00020 -0.00240 -0.00040
K4 -0.00065 -0.00045 -0.00029
K5 -0.00029 0.00096 -0.00089
K6 0.00072 -0.00261 -0.00083
K7 0.00052 -0.00235 0.00112
K8 -0.00097 0.00099 -0.00097
K9 -0.00026 -0.00015 0.00004
K10 -0.00004 -0.00208 0.00052
K11 -0.00025 -0.00088 -0.00025
K12 0.00079 0.00035 0.00032
Nb1 -0.00417 -0.00173 -0.00283
Nb2 -0.00026 -0.00444 0.00151
Nb3 -0.00338 -0.00325 -0.01293
Nb4 -0.00532 0.01374 0.00144
Ru1 0.00094 0.00157 -0.00555
Ru2 -0.00344 0.00180 -0.01003
Ru3 -0.00111 0.01219 0.00040
Ru4 -0.00233 -0.00493 0.00014
Ta1 0.00360 0.00859 0.00540
Ta2 0.00073 -0.02760 -0.00161
Ta3 -0.00161 0.01243 0.00591
Ta4 0.00911 -0.02597 0.00397

O14 moved by -0.00475 -0.00580 0.01299
O1 -0.01351 0.03333 0.01639
O2 -0.05823 -0.01083 0.02485
O3 0.00031 -0.00098 -0.00025
O4 0.00145 0.00697 0.00646
O5 0.01184 0.00183 -0.00573
O6 -0.00196 0.00072 -0.00183
O7 -0.01268 -0.03455 -0.01274
O8 0.00179 -0.00049 -0.00033
O9 0.00348 -0.00352 0.00916
O10 0.00147 0.00308 0.00374
O11 -0.00155 -0.00144 0.00217
O12 -0.00881 0.00641 -0.01720
O13 0.00224 -0.00069 0.00180
O14 0.21296 0.07644 -0.17096
O15 0.00227 -0.00279 0.00744
O16 -0.00130 0.00220 -0.00070
O17 -0.01138 -0.00460 0.01099
O18 -0.00092 -0.02185 0.05024
O19 -0.00088 -0.00590 -0.00238
O20 0.00943 0.00080 -0.00642
O21 -0.01207 0.00918 -0.02291
O22 -0.00077 0.00515 0.00524
O23 -0.05529 -0.01151 0.02229
O24 0.00432 -0.02707 0.06113
O25 -0.01566 -0.03323 -0.01355
O26 -0.00397 0.00114 0.00550
O27 0.00159 0.00064 0.00471
O28 -0.00166 0.00331 0.00369
O29 -0.00288 -0.00001 0.00208
O30 0.00217 -0.00284 0.00035
O31 0.00028 0.00982 0.00475
O32 -0.00880 -0.00546 0.00125
O33 0.00041 0.00050 0.00287
O34 -0.01330 0.03434 0.01693
O35 -0.00001 -0.00031 0.00240
O36 -0.00313 0.00027 -0.00500
K1 0.00148 0.00218 -0.00203
K2 -0.00157 -0.00078 -0.00107
K3 -0.00403 -0.00152 0.00363
K4 0.00296 -0.00078 0.00137
K5 -0.00092 0.00083 -0.00146
K6 -0.00362 -0.00194 0.00212
K7 -0.00390 -0.00194 0.00378
K8 0.00022 0.00101 -0.00460
K9 0.00332 -0.00038 0.00165
K10 -0.00409 -0.00174 0.00468
K11 0.00095 -0.00088 -0.00363
K12 0.00172 0.00186 -0.00030
Nb1 0.01986 -0.00136 0.00314
Nb2 0.00292 -0.00696 -0.00702
Nb3 0.02009 -0.00479 -0.00615
Nb4 -0.00449 -0.01624 -0.01181
Ru1 -0.00659 0.00910 -0.02833
Ru2 -0.01077 0.00946 -0.03299
Ru3 -0.00284 0.01844 0.01022
Ru4 0.00061 -0.00689 -0.00789
Ta1 0.00205 0.01570 0.01567
Ta2 -0.01709 -0.01106 0.02708
Ta3 -0.00433 -0.01772 -0.00770
Ta4 -0.01916 -0.01169 0.03521

O14 moved by 0.00475 0.00580 -0.01299
O1 0.01147 -0.03306 -0.01860
O2 0.04965 0.00961 -0.02382
O3 0.00093 -0.00056 0.00349
O4 0.00131 0.00062 -0.00113
O5 -0.00518 -0.00079 0.00301
O6 0.00032 -0.00041 0.00287
O7 0.01224 0.04012 0.01592
O8 -0.00014 0.00093 -0.00304
O9 -0.00128 0.00292 -0.00544
O10 0.00012 0.00246 -0.00094
O11 -0.00382 -0.00074 -0.00031
O12 0.01594 -0.01361 0.02936
O13 0.00125 -0.00076 -0.00268
O14 -0.21355 -0.07453 0.16820
O15 -0.00276 0.00414 -0.00792
O16 0.00113 0.01168 0.00398
O17 0.01004 0.00476 -0.01073
O18 -0.00092 0.02558 -0.05529
O19 0.00114 0.00753 0.00383
O20 -0.00688 -0.00100 0.00241
O21 0.01187 -0.01029 0.02208
O22 -0.00105 -0.00134 -0.00226
O23 0.05842 0.01220 -0.02749
O24 0.00373 0.02122 -0.04825
O25 0.01157 0.04050 0.01511
O26 0.00724 -0.00112 -0.00271
O27 -0.00130 0.00056 -0.00370
O28 0.00108 -0.00186 0.00036
O29 0.00900 -0.00149 -0.00610
O30 0.00342 -0.00308 0.00439
O31 0.00236 0.00348 0.00134
O32 0.00715 0.00532 -0.00113
O33 -0.00259 0.00045 -0.00515
O34 0.01268 -0.03022 -0.01708
O35 -0.00138 -0.00256 -0.00043
O36 -0.00126 0.00036 -0.00080
K1 -0.00154 -0.00241 0.00070
K2 -0.00011 -0.00094 -0.00027
K3 0.00309 0.00174 -0.00451
K4 -0.00335 0.00053 -0.00219
K5 0.00044 0.00066 -0.00027
K6 0.00383 0.00171 -0.00434
K7 0.00358 0.00201 -0.00212
K8 -0.00215 0.00201 0.00175
K9 -0.00319 0.00041 -0.00183
K10 0.00378 0.00016 -0.00297
K11 -0.00142 0.00008 0.00217
K12 -0.00080 -0.00217 0.00205
Nb1 -0.02155 -0.00596 0.00193
Nb2 -0.00223 0.00133 0.00386
Nb3 -0.01934 -0.00333 -0.00862
Nb4 -0.00184 0.01768 0.00459
Ru1 0.00967 -0.01103 0.02761
Ru2 0.00591 -0.01121 0.02415
Ru3 -0.00255 -0.01899 -0.01515
Ru4 -0.00398 0.00011 0.00266
Ta1 -0.00058 -0.02677 -0.01109
Ta2 0.01765 0.01127 -0.03199
Ta3 0.00360 0.01800 0.00858
Ta4 0.02113 0.00803 -0.02606

O15 moved by 0.01500 0.00000 0.00000
O1 -0.00094 -0.00011 -0.00148
O2 -0.00343 -0.00112 0.00217
O3 0.00105 -0.00105 0.00140
O4 0.00096 -0.01724 -0.00007
O5 0.00515 0.00139 -0.00133
O6 -0.00243 -0.00055 -0.00169
O7 0.00058 0.00539 0.00516
O8 0.05074 0.00053 -0.00307
O9 0.00345 0.00066 -0.00029
O10 0.00343 0.00227 0.00012
O11 -0.01172 0.00191 -0.00583
O12 0.00372 -0.00405 0.00722
O13 0.00189 0.01257 0.01265
O14 -0.00038 0.00008 0.00104
O15 -0.14228 0.03377 -0.07234
O16 -0.00035 0.00786 0.00197
O17 0.03738 -0.00065 0.00210
O18 0.00803 -0.00999 0.02473
O19 0.00086 0.01980 0.01832
O20 -0.00070 0.00000 -0.00105
O21 0.01740 -0.01473 0.03165
O22 0.00153 0.00267 0.00084
O23 -0.00967 0.00186 -0.00583
O24 0.00672 -0.00254 0.00555
O25 -0.00241 0.00419 0.00100
O26 0.00146 -0.00132 0.00039
O27 -0.00179 0.00008 -0.00210
O28 0.00032 -0.02643 -0.00093
O29 0.00503 0.00019 -0.00208
O30 0.00552 -0.00283 0.00859
O31 0.00144 0.00630 0.00261
O32 -0.00273 0.00004 0.00109
O33 -0.00002 0.00145 -0.00176
O34 0.00056 0.00244 0.00276
O35 -0.00030 -0.00249 -0.00019
O36 -0.00166 0.00002 -0.00301
K1 0.00444 -0.00201 -0.00087
K2 0.00250 -0.00029 0.00107
K3 0.00009 0.00005 -0.00162
K4 0.00050 0.00066 -0.00105
K5 0.00305 -0.00052 0.00021
K6 0.00087 0.00068 -0.00170
K7 -0.00142 0.00094 0.00094
K8 0.00270 0.00229 0.00009
K9 0.00049 -0.00006 -0.00117
K10 -0.00130 -0.00156 -0.00007
K11 -0.00156 0.00064 -0.00063
K12 -0.00089 -0.00101 -0.00016
Nb1 0.01652 -0.00194 -0.00407
Nb2 0.00406 0.02073 0.01273
Nb3 0.00277 -0.00388 -0.00839
Nb4 -0.00364 -0.00930 -0.01147
Ru1 0.04631 -0.00378 0.00739
Ru2 -0.03783 -0.00883 0.01386
Ru3 -0.00261 -0.01160 -0.00982
Ru4 -0.00426 -0.00396 -0.00168
Ta1 0.00282 -0.00573 0.00163
Ta2 -0.00020 0.00011 -0.00287
Ta3 -0.00316 0.00030 0.00177
Ta4 -0.00664 0.00768 -0.02245

O15 moved by -0.01500 0.00000 0.00000
O1 -0.00098 0.00066 -0.00079
O2 -0.00460 0.00008 -0.00156
O3 0.00021 -0.00048 0.00183
O4 0.00190 0.02479 0.00547
O5 0.00146 -0.00037 -0.00139
O6 0.00076 0.00086 0.00269
O7 -0.00110 0.00031 -0.00178
O8 -0.04829 -0.00015 -0.00019
O9 -0.00130 -0.00123 0.00395
O10 -0.00183 0.00327 0.00267
O11 0.00618 -0.00417 0.00785
O12 0.00386 -0.00315 0.00495
O13 0.00170 -0.01402 -0.01345
O14 -0.00014 0.00182 -0.00389
O15 0.14168 -0.03258 0.07215
O16 0.00020 0.00603 0.00132
O17 -0.03974 0.00088 -0.00200
O18 -0.00999 0.01435 -0.03118
O19 -0.00075 -0.01821 -0.01698
O20 0.00323 -0.00019 -0.00293
O21 -0.01786 0.01362 -0.03248
O22 -0.00334 0.00114 0.00214
O23 0.01259 -0.00115 0.00058
O24 0.00146 -0.00392 0.00871
O25 -0.00157 0.00294 0.00032
O26 0.00185 0.00134 0.00238
O27 0.00208 0.00112 0.00315
O28 -0.00107 0.02798 0.00493
O29 0.00110 -0.00168 -0.00195
O30 0.00004 -0.00309 -0.00385
O31 0.00122 0.00699 0.00350
O32 0.00111 -0.00017 -0.00098
O33 -0.00215 -0.00050 -0.00053
O34 -0.00127 0.00142 -0.00285
O35 -0.00112 -0.00039 0.00218
O36 -0.00270 0.00062 -0.00277
K1 -0.00476 0.00204 -0.00023
K2 -0.00397 -0.00112 -0.00239
K3 -0.00111 0.00047 0.00064
K4 -0.00089 -0.00093 0.00025
K5 -0.00332 0.00179 -0.00215
K6 -0.00075 -0.00102 -0.00079
K7 0.00119 -0.00074 0.00099
K8 -0.00487 0.00042 -0.00297
K9 -0.00036 0.00010 0.00100
K10 0.00108 -0.00030 0.00187
K11 0.00107 -0.00143 -0.00083
K12 0.00180 0.00069 0.00192
Nb1 -0.01723 -0.00657 0.01186
Nb2 -0.00334 -0.02637 -0.01591
Nb3 -0.00208 -0.00419 -0.00655
Nb4 -0.00265 0.01064 0.00415
Ru1 -0.04356 0.00277 -0.01025
Ru2 0.03276 0.00722 -0.02303
Ru3 -0.00273 0.01117 0.00498
Ru4 0.00087 -0.00282 -0.00355
Ta1 -0.00143 -0.00537 0.00293
Ta2 -0.00743 -0.00098 0.00043
Ta3 0.00241 -0.00002 -0.00082
Ta4 0.01645 -0.01027 0.02927

O15 moved by -0.00300 0.01470 -0.00002
O1 -0.00016 0.00255 -0.00118
O2 -0.00372 0.00042 -0.00236
O3 0.00032 -0.00033 0.00178
O4 -0.00820 0.04263 -0.00072
O5 0.00293 0.00058 -0.00098
O6 -0.00113 0.00412 0.00169
O7 -0.00109 0.00194 -0.00089
O8 -0.02726 -0.00518 0.00327
O9 0.00153 -0.00217 0.00422
O10 -0.00021 0.00302 0.00252
O11 0.00948 0.00116 -0.01210
O12 0.00369 -0.00087 -0.00029
O13 0.00600 -0.00901 0.00534
O14 0.00128 0.00216 -0.00483
O15 0.06074 -0.13286 0.07542
O16 0.00049 0.00501 0.00068
O17 -0.02087 -0.00467 0.00362
O18 -0.01479 0.00809 -0.03077
O19 0.00306 -0.01047 0.00283
O20 0.00221 -0.00015 -0.00226
O21 -0.01781 0.01358 -0.03238
O22 -0.00186 0.00129 0.00217
O23 0.01855 0.00423 -0.02051
O24 0.00499 -0.00529 0.01000
O25 -0.00118 0.00156 -0.00055
O26 0.00153 0.00306 0.00250
O27 0.00030 0.00443 0.00263
O28 -0.01165 0.04787 -0.00016
O29 0.00262 -0.00076 -0.00152
O30 0.00236 -0.00307 0.00136
O31 0.00183 0.00884 0.00319
O32 -0.00012 -0.00018 -0.00028
O33 -0.00032 0.00173 -0.00051
O34 -0.00111 0.00210 -0.00209
O35 -0.00155 0.00126 0.00231
O36 -0.00263 0.00073 -0.00278
K1 -0.00320 0.00400 -0.00033
K2 0.00017 0.00366 -0.00214
K3 -0.00084 0.00081 0.00066
K4 -0.00067 -0.00174 0.00097
K5 -0.00168 0.00379 -0.00227
K6 -0.00054 -0.00166 -0.00017
K7 0.00131 -0.00083 0.00102
K8 -0.00217 0.00412 -0.00339
K9 -0.00005 0.00053 0.00114
K10 0.00047 -0.00015 0.00132
K11 0.00110 -0.00141 -0.00081
K12 0.00114 0.00075 0.00130
Nb1 0.00419 0.01976 0.01138
Nb2 0.00055 -0.04611 -0.02118
Nb3 -0.00925 -0.00609 -0.00055
Nb4 -0.00326 0.00331 -0.00232
Ru1 -0.00815 0.04502 -0.00903
Ru2 0.01676 0.00672 -0.01814
Ru3 -0.00258 0.00348 -0.00035
Ru4 -0.00109 -0.00555 -0.00361
Ta1 0.00001 -0.00375 0.00295
Ta2 -0.01637 -0.00253 0.00671
Ta3 -0.00036 -0.00311 -0.00082
Ta4 0.01631 -0.01042 0.02929

O15 moved by 0.00300 -0.01470 0.00002
O1 -0.00179 -0.00200 -0.00109
O2 -0.00432 -0.00148 0.00301
O3 0.00093 -0.00121 0.00145
O4 0.01064 -0.03415 0.00579
O5 0.00369 0.00043 -0.00175
O6 -0.00042 -0.00394 -0.00050
O7 0.00057 0.00375 0.00428
O8 0.02893 0.00575 -0.00676
O9 0.00073 0.00154 -0.00042
O10 0.00182 0.00244 0.00022
O11 -0.01487 -0.00347 0.01405
O12 0.00389 -0.00636 0.01252
O13 -0.00250 0.00768 -0.00610
O14 -0.00180 -0.00026 0.00197
O15 -0.06119 0.13433 -0.07580
O16 -0.00062 0.00888 0.00262
O17 0.01951 0.00473 -0.00327
O18 0.01283 -0.00379 0.02431
O19 -0.00290 0.01170 -0.00178
O20 0.00034 -0.00003 -0.00173
O21 0.01723 -0.01483 0.03155
O22 0.00006 0.00262 0.00085
O23 -0.01602 -0.00358 0.01561
O24 0.00305 -0.00109 0.00407
O25 -0.00281 0.00559 0.00187
O26 0.00168 -0.00307 0.00032
O27 -0.00010 -0.00311 -0.00171
O28 0.01131 -0.04716 0.00444
O29 0.00349 -0.00073 -0.00250
O30 0.00318 -0.00286 0.00331
O31 0.00084 0.00446 0.00292
O32 -0.00149 0.00004 0.00039
O33 -0.00186 -0.00077 -0.00179
O34 0.00039 0.00175 0.00197
O35 0.00024 -0.00410 -0.00037
O36 -0.00172 -0.00009 -0.00299
K1 0.00287 -0.00403 -0.00078
K2 -0.00160 -0.00508 0.00078
K3 -0.00018 -0.00028 -0.00164
K4 0.00028 0.00148 -0.00179
K5 0.00143 -0.00247 0.00034
K6 0.00066 0.00132 -0.00231
K7 -0.00156 0.00101 0.00092
K8 0.00002 -0.00136 0.00054
K9 0.00018 -0.00051 -0.00132
K10 -0.00068 -0.00171 0.00049
K11 -0.00156 0.00064 -0.00065
K12 -0.00023 -0.00107 0.00044
Nb1 -0.00455 -0.02761 -0.00378
Nb2 0.00013 0.04043 0.01796
Nb3 0.00984 -0.00194 -0.01448
Nb4 -0.00296 -0.00204 -0.00489
Ru1 0.01041 -0.04670 0.00650
Ru2 -0.02183 -0.00838 0.00899
Ru3 -0.00280 -0.00368 -0.00446
Ru4 -0.00235 -0.00131 -0.00161
Ta1 0.00137 -0.00736 0.00161
Ta2 0.00899 0.00165 -0.00913
Ta3 -0.00034 0.00346 0.00177
Ta4 -0.00648 0.00787 -0.02249

O15 moved by -0.00475 -0.00580 0.01299
O1 -0.00253 -0.00359 -0.00155
O2 -0.00565 -0.00245 0.00548
O3 0.00017 -0.00062 0.00291
O4 0.00737 -0.02806 -0.00502
O5 0.00547 0.00142 -0.00221
O6 -0.00187 -0.00059 -0.00382
O7 0.00119 0.00690 0.00726
O8 0.02776 0.00618 -0.01555
O9 -0.00168 0.00166 -0.00261
O10 0.00129 0.00101 -0.00130
O11 -0.02451 -0.01607 0.03382
O12 0.00419 -0.00989 0.02064
O13 0.00827 0.02147 0.01706
O14 -0.00366 -0.00131 0.00461
O15 -0.03048 0.09403 -0.20898
O16 -0.00175 0.01048 0.00515
O17 0.01747 0.00558 -0.01232
O18 0.02502 -0.01457 0.03539
O19 0.00823 0.03272 0.02522
O20 -0.00159 0.00070 0.00091
O21 0.02718 -0.02285 0.05008
O22 -0.00040 0.00231 -0.00005
O23 -0.03065 -0.01828 0.03924
O24 -0.00048 -0.00022 0.00019
O25 -0.00407 0.00711 0.00445
O26 0.00212 -0.00210 -0.00101
O27 -0.00131 0.00017 -0.00454
O28 0.00856 -0.04105 -0.00684
O29 0.00507 0.00028 -0.00268
O30 0.00727 -0.00283 0.01246
O31 0.00036 0.00304 0.00253
O32 -0.00342 0.00067 0.00292
O33 -0.00232 -0.00001 -0.00339
O34 0.00119 0.00313 0.00464
O35 0.00074 -0.00316 -0.00157
O36 -0.00236 0.00047 -0.00133
K1 0.00041 -0.00171 0.00424
K2 -0.00229 -0.00421 0.00371
K3 -0.00012 -0.00039 -0.00357
K4 0.00028 0.00212 -0.00219
K5 -0.00141 0.00014 0.00453
K6 0.00070 0.00202 -0.00267
K7 -0.00159 0.00090 0.00156
K8 -0.00015 -0.00013 0.00347
K9 0.00021 -0.00052 -0.00323
K10 -0.00137 -0.00175 0.00015
K11 -0.00163 0.00078 -0.00009
K12 -0.00093 -0.00129 -0.00014
Nb1 -0.02221 -0.01215 0.01742
Nb2 0.00109 0.03378 0.02405
Nb3 0.02118 0.00267 -0.02291
Nb4 -0.00573 -0.01566 -0.01550
Ru1 -0.01414 -0.02038 0.04627
Ru2 -0.02027 -0.00818 0.01509
Ru3 -0.00428 -0.01874 -0.01362
Ru4 -0.00246 -0.00192 0.00001
Ta1 0.00493 -0.00982 -0.00565
Ta2 0.02319 0.00623 -0.01744
Ta3 -0.00069 0.00359 0.00465
Ta4 -0.01294 0.01291 -0.03836

O15 moved by 0.00475 0.00580 -0.01299
O1 0.00058 0.00407 -0.00078
O2 -0.00241 0.00138 -0.00481
O3 0.00108 -0.00093 0.00028
O4 -0.00464 0.03568 0.01057
O5 0.00120 -0.00040 -0.00057
O6 0.00018 0.00088 0.00478
O7 -0.00172 -0.00125 -0.00389
O8 -0.02658 -0.00563 0.01195
O9 0.00400 -0.00235 0.00655
O10 0.00032 0.00445 0.00404
O11 0.01964 0.01430 -0.03285
O12 0.00339 0.00266 -0.00840
O13 -0.00482 -0.02308 -0.01781
O14 0.00313 0.00322 -0.00748
O15 0.03053 -0.09286 0.20888
O16 0.00162 0.00336 -0.00184
O17 -0.01861 -0.00552 0.01282
O18 -0.02716 0.01903 -0.04208
O19 -0.00797 -0.03083 -0.02388
O20 0.00413 -0.00088 -0.00487
O21 -0.02768 0.02150 -0.05037
O22 -0.00141 0.00160 0.00306
O23 0.03257 0.01840 -0.04321
O24 0.00842 -0.00609 0.01374
O25 0.00006 0.00009 -0.00313
O26 0.00116 0.00210 0.00379
O27 0.00159 0.00105 0.00559
O28 -0.00914 0.04234 0.01059
O29 0.00103 -0.00177 -0.00130
O30 -0.00170 -0.00310 -0.00769
O31 0.00232 0.01033 0.00363
O32 0.00178 -0.00081 -0.00281
O33 0.00015 0.00096 0.00109
O34 -0.00190 0.00080 -0.00469
O35 -0.00213 0.00029 0.00353
O36 -0.00200 0.00018 -0.00441
K1 -0.00067 0.00167 -0.00535
K2 0.00082 0.00280 -0.00504
K3 -0.00090 0.00094 0.00259
K4 -0.00067 -0.00234 0.00139
K5 0.00113 0.00115 -0.00649
K6 -0.00057 -0.00240 0.00016
K7 0.00135 -0.00071 0.00041
K8 -0.00197 0.00287 -0.00632
K9 -0.00008 0.00052 0.00303
K10 0.00115 -0.00013 0.00168
K11 0.00115 -0.00155 -0.00140
K12 0.00185 0.00099 0.00185
Nb1 0.02443 0.00239 -0.00672
Nb2 -0.00036 -0.03935 -0.02717
Nb3 -0.02093 -0.01071 0.00783
Nb4 -0.00056 0.01696 0.00809
Ru1 0.01343 0.02088 -0.05257
Ru2 0.01538 0.00657 -0.02430
Ru3 -0.00106 0.01829 0.00882
Ru4 -0.00093 -0.00497 -0.00533
Ta1 -0.00351 -0.00129 0.01020
Ta2 -0.03019 -0.00712 0.01507
Ta3 -0.00009 -0.00319 -0.00360
Ta4 0.02280 -0.01550 0.04513

O16 moved by 0.01500 0.00000 0.00000
O1 -0.00096 0.00004 0.00015
O2 0.00937 0.01969 -0.00022
O3 0.00092 0.00300 0.01335
O4 0.00240 0.00139 0.00086
O5 0.00653 0.00117 -0.00183
O6 -0.00115 0.00066 -0.00131
O7 0.00231 0.00359 0.00133
O8 0.00104 0.00001 -0.00197
O9 0.00188 0.00333 0.01418
O10 0.00152 0.00465 0.00339
O11 0.01216 -0.01170 -0.01405
O12 0.00335 -0.01568 0.01049
O13 0.00432 0.00001 -0.00088
O14 0.00246 0.00114 -0.00178
O15 -0.00055 0.00120 -0.00209
O16 -0.09628 0.00544 0.00065
O17 0.00268 0.00082 -0.00051
O18 0.00215 0.00154 -0.00151
O19 0.00116 -0.00159 -0.00106
O20 0.01541 0.01903 -0.00338
O21 -0.00010 0.00016 -0.00162
O22 -0.00118 0.00182 0.00245
O23 0.00025 -0.00008 -0.00217
O24 0.00486 -0.00379 0.00874
O25 0.00066 0.00165 0.00035
O26 0.00158 -0.00029 0.00131
O27 0.00029 0.00134 -0.00078
O28 -0.00026 0.00053 0.00087
O29 0.00574 -0.00055 -0.00250
O30 0.00592 -0.00365 0.00421
O31 0.00181 0.00473 0.00270
O32 0.01317 -0.01084 -0.01455
O33 -0.00025 -0.00005 0.00050
O34 0.00235 0.00741 0.00130
O35 -0.00175 -0.00175 0.00115
O36 -0.00200 -0.01091 0.00189
K1 0.00044 -0.00003 -0.00029
K2 -0.00037 -0.00069 -0.00024
K3 0.00136 0.00021 -0.00058
K4 0.00240 -0.00006 -0.00033
K5 0.00228 0.00084 -0.00098
K6 0.00030 0.00014 -0.00102
K7 -0.00034 0.00002 0.00095
K8 -0.00120 0.00146 -0.00144
K9 0.00036 0.00031 0.00005
K10 -0.00068 -0.00136 0.00029
K11 -0.00077 -0.00082 -0.00130
K12 0.00260 -0.00011 0.00084
Nb1 0.00058 -0.00255 0.00580
Nb2 0.00210 -0.00167 0.00154
Nb3 0.02964 -0.00274 -0.00661
Nb4 -0.01618 -0.00386 -0.00103
Ru1 -0.01002 -0.00250 0.00440
Ru2 -0.00624 -0.00039 -0.00965
Ru3 -0.01354 -0.00148 0.00170
Ru4 -0.00229 -0.00067 -0.00670
Ta1 0.02494 -0.00474 0.00308
Ta2 -0.00529 0.00269 -0.00637
Ta3 -0.00418 0.00042 -0.00561
Ta4 -0.00768 -0.00590 0.00582

O16 moved by -0.01500 0.00000 0.00000
O1 -0.00097 0.00056 -0.00241
O2 -0.01734 -0.02039 0.00091
O3 0.00045 -0.00458 -0.01007
O4 0.00033 0.00617 0.00447
O5 0.00015 -0.00015 -0.00095
O6 -0.00051 -0.00036 0.00231
O7 -0.00285 0.00214 0.00206
O8 0.00078 0.00046 -0.00149
O9 0.00027 -0.00393 -0.01045
O10 0.00010 0.00082 -0.00065
O11 -0.01780 0.00970 0.01623
O12 0.00433 0.00845 0.00180
O13 -0.00083 -0.00139 0.00006
O14 -0.00291 0.00080 -0.00109
O15 0.00000 0.00018 0.00154
O16 0.09619 0.00853 0.00271
O17 -0.00405 -0.00066 0.00080
O18 -0.00398 0.00271 -0.00465
O19 -0.00091 0.00317 0.00247
O20 -0.01295 -0.01957 -0.00063
O21 -0.00056 -0.00123 0.00070
O22 -0.00063 0.00202 0.00053
O23 0.00225 0.00059 -0.00262
O24 0.00320 -0.00258 0.00536
O25 -0.00464 0.00599 0.00121
O26 0.00167 0.00029 0.00149
O27 0.00000 -0.00015 0.00183
O28 -0.00034 0.00095 0.00317
O29 0.00029 -0.00099 -0.00148
O30 -0.00036 -0.00229 0.00053
O31 0.00085 0.00809 0.00321
O32 -0.01468 0.01048 0.01442
O33 -0.00194 0.00101 -0.00284
O34 -0.00306 -0.00356 -0.00138
O35 0.00041 -0.00111 0.00078
O36 -0.00245 0.01155 -0.00770
K1 -0.00048 -0.00018 -0.00104
K2 -0.00132 -0.00101 -0.00107
K3 -0.00301 0.00039 -0.00060
K4 -0.00278 -0.00016 -0.00054
K5 -0.00276 0.00061 -0.00070
K6 -0.00019 -0.00049 -0.00146
K7 0.00009 0.00017 0.00100
K8 -0.00073 0.00154 -0.00142
K9 -0.00020 -0.00027 -0.00024
K10 0.00043 -0.00050 0.00152
K11 0.00031 0.00005 -0.00017
K12 -0.00109 -0.00030 0.00109
Nb1 -0.00210 -0.00485 -0.00047
Nb2 -0.00140 -0.00393 -0.00468
Nb3 -0.02899 -0.00642 -0.00895
Nb4 0.00999 0.00530 -0.00635
Ru1 0.01341 0.00046 -0.00497
Ru2 0.00114 -0.00126 0.00058
Ru3 0.00813 0.00097 -0.00653
Ru4 -0.00107 -0.00597 0.00156
Ta1 -0.02362 -0.00533 0.00192
Ta2 -0.00207 -0.00374 0.00378
Ta3 0.00339 -0.00007 0.00659
Ta4 0.01744 0.00327 0.00096

O16 moved by -0.00300 0.01470 -0.00002
O1 -0.00152 -0.00189 -0.00259
O2 0.04037 0.02186 -0.01143
O3 0.01661 -0.00564 0.03535
O4 -0.00056 0.00985 0.00690
O5 0.00058 -0.00089 0.00147
O6 0.00033 -0.00181 0.00490
O7 0.00002 -0.00833 -0.00340
O8 -0.00312 -0.00073 0.00140
O9 0.01796 -0.00849 0.03578
O10 0.00220 0.01126 0.00968
O11 -0.04335 0.00165 0.02684
O12 -0.02242 0.04187 -0.03080
O13 0.00201 -0.01188 -0.00575
O14 0.00215 0.00410 -0.00418
O15 0.00068 -0.00116 0.00364
O16 0.01759 -0.28766 -0.08453
O17 -0.00361 -0.00151 0.00227
O18 -0.00079 0.00181 -0.00395
O19 -0.00193 0.00766 0.00538
O20 0.04549 0.02425 -0.01384
O21 -0.00042 0.00128 -0.00345
O22 -0.00144 0.00243 0.00113
O23 0.00018 0.00295 -0.00259
O24 0.00565 -0.00304 0.01101
O25 -0.00399 0.07786 0.02950
O26 -0.00073 -0.00059 0.00442
O27 0.00003 0.00270 -0.00289
O28 -0.00056 -0.00002 0.00153
O29 0.00622 0.00167 -0.00504
O30 0.00268 -0.00292 0.00146
O31 -0.00002 0.07439 0.03019
O32 -0.04240 0.00479 0.02671
O33 -0.00077 0.00105 0.00039
O34 0.00475 0.01429 0.00155
O35 -0.00153 0.00052 0.00058
O36 -0.02977 0.04514 -0.04268
K1 0.00030 -0.00104 -0.00384
K2 -0.00046 -0.00184 -0.00322
K3 -0.00205 0.00695 0.00113
K4 -0.00032 0.00663 0.00053
K5 -0.00070 0.00631 0.00173
K6 0.00116 -0.00501 -0.00025
K7 -0.00007 0.00095 0.00087
K8 -0.00118 0.00219 -0.00134
K9 0.00126 -0.00491 0.00095
K10 -0.00182 -0.00275 -0.00091
K11 -0.00156 -0.00212 -0.00216
K12 0.00112 0.00577 0.00330
Nb1 0.00151 -0.00772 -0.00193
Nb2 0.00141 -0.00682 -0.00551
Nb3 -0.00338 0.03902 -0.00413
Nb4 -0.02754 -0.00435 0.01174
Ru1 0.02117 0.00824 -0.00949
Ru2 -0.00781 0.00581 -0.02253
Ru3 0.01735 0.00825 -0.01299
Ru4 0.00993 -0.03403 0.01300
Ta1 0.00173 -0.00378 -0.00154
Ta2 0.00890 -0.03361 0.01418
Ta3 -0.00715 0.00627 -0.02055
Ta4 -0.01835 -0.00525 0.01803

O16 moved by 0.00300 -0.01470 0.00002
O1 -0.00040 0.00227 0.00028
O2 -0.04788 -0.02307 0.01184
O3 -0.01543 0.00454 -0.03209
O4 0.00330 -0.00237 -0.00160
O5 0.00610 0.00192 -0.00420
O6 -0.00201 0.00213 -0.00386
O7 -0.00053 0.01406 0.00684
O8 0.00489 0.00120 -0.00488
O9 -0.01571 0.00746 -0.03218
O10 -0.00059 -0.00578 -0.00695
O11 0.03753 -0.00416 -0.02477
O12 0.02952 -0.04846 0.04227
O13 0.00146 0.01058 0.00492
O14 -0.00275 -0.00227 0.00135
O15 -0.00122 0.00253 -0.00424
O16 -0.01786 0.30054 0.08733
O17 0.00227 0.00168 -0.00203
O18 -0.00103 0.00238 -0.00223
O19 0.00219 -0.00606 -0.00397
O20 -0.04353 -0.02441 0.01010
O21 -0.00025 -0.00238 0.00254
O22 -0.00038 0.00173 0.00197
O23 0.00248 -0.00247 -0.00229
O24 0.00234 -0.00330 0.00294
O25 0.00004 -0.07192 -0.02860
O26 0.00402 0.00060 -0.00161
O27 0.00027 -0.00147 0.00393
O28 -0.00005 0.00149 0.00251
O29 -0.00004 -0.00311 0.00101
O30 0.00289 -0.00296 0.00330
O31 0.00268 -0.06026 -0.02374
O32 0.04126 -0.00468 -0.02684
O33 -0.00135 -0.00014 -0.00258
O34 -0.00547 -0.01046 -0.00163
O35 0.00005 -0.00338 0.00144
O36 0.02597 -0.04523 0.03778
K1 -0.00037 0.00080 0.00254
K2 -0.00121 0.00016 0.00188
K3 0.00076 -0.00639 -0.00221
K4 0.00002 -0.00676 -0.00160
K5 0.00014 -0.00497 -0.00322
K6 -0.00100 0.00467 -0.00227
K7 -0.00015 -0.00075 0.00107
K8 -0.00077 0.00080 -0.00150
K9 -0.00117 0.00493 -0.00113
K10 0.00161 0.00088 0.00272
K11 0.00106 0.00136 0.00070
K12 0.00007 -0.00616 -0.00148
Nb1 -0.00309 0.00036 0.00731
Nb2 -0.00061 0.00122 0.00231
Nb3 0.00419 -0.03513 -0.00474
Nb4 0.02127 0.00561 -0.01909
Ru1 -0.01787 -0.01024 0.00907
Ru2 0.00280 -0.00764 0.01363
Ru3 -0.02280 -0.00886 0.00807
Ru4 -0.01347 0.02702 -0.01866
Ta1 -0.00054 -0.01764 0.00071
Ta2 -0.01609 0.03299 -0.01626
Ta3 0.00627 -0.00585 0.02138
Ta4 0.02819 0.00279 -0.01129

O16 moved by -0.00475 -0.00580 0.01299
O1 0.00028 0.00025 0.00064
O2 -0.01672 -0.01484 -0.00374
O3 0.00927 0.00722 0.01662
O4 0.00049 0.00597 0.00444
O5 0.00269 0.00051 -0.00034
O6 -0.00076 -0.00019 0.00311
O7 -0.00182 0.00265 0.00147
O8 -0.00071 0.00017 0.00055
O9 0.00972 0.00774 0.01664
O10 0.00157 0.00729 0.00560
O11 -0.01534 0.00898 0.00865
O12 0.01222 -0.02061 0.00856
O13 0.00030 -0.00109 -0.00084
O14 -0.00005 0.00034 -0.00142
O15 -0.00027 0.00043 0.00212
O16 0.03011 0.04737 -0.08184
O17 -0.00135 0.00000 0.00086
O18 -0.00308 0.00319 -0.00593
O19 -0.00085 0.00317 0.00265
O20 -0.01093 -0.01349 -0.00576
O21 -0.00066 -0.00180 0.00103
O22 0.00010 0.00169 0.00224
O23 0.00012 -0.00078 -0.00057
O24 0.00609 -0.00462 0.01096
O25 -0.00238 0.00038 0.00259
O26 0.00025 0.00000 0.00390
O27 -0.00019 -0.00056 0.00168
O28 -0.00122 0.00040 0.00497
O29 0.00303 -0.00125 -0.00217
O30 0.00058 -0.00182 -0.00050
O31 0.00157 0.00292 0.00230
O32 -0.01398 0.00977 0.00802
O33 0.00071 -0.00071 0.00231
O34 -0.00216 -0.00330 -0.00181
O35 -0.00146 -0.00232 0.00231
O36 0.00586 -0.01512 0.00002
K1 0.00002 -0.00058 -0.00170
K2 -0.00071 -0.00130 -0.00153
K3 -0.00128 -0.00079 0.00196
K4 -0.00070 -0.00091 0.00097
K5 -0.00147 -0.00078 0.00251
K6 -0.00008 0.00044 -0.00044
K7 -0.00011 0.00038 0.00020
K8 -0.00099 0.00175 -0.00212
K9 0.00012 0.00070 0.00062
K10 -0.00023 -0.00115 0.00117
K11 -0.00032 -0.00051 -0.00022
K12 0.00001 -0.00121 0.00333
Nb1 0.00134 -0.00367 -0.00389
Nb2 0.00193 -0.00258 -0.00767
Nb3 -0.00887 -0.01379 0.02081
Nb4 0.00503 0.00447 -0.00256
Ru1 0.00914 -0.00121 -0.00265
Ru2 -0.00615 -0.00018 -0.01399
Ru3 0.00512 -0.00063 -0.00535
Ru4 -0.00601 0.00088 -0.00724
Ta1 -0.00667 -0.01454 0.02504
Ta2 -0.00882 0.00457 -0.00924
Ta3 -0.00475 0.00000 -0.01135
Ta4 0.01349 0.00268 0.00402

O16 moved by 0.00475 0.00580 -0.01299
O1 -0.00223 0.00034 -0.00289
O2 0.00872 0.01391 0.00454
O3 -0.00809 -0.00891 -0.01345
O4 0.00226 0.00155 0.00087
O5 0.00396 0.00052 -0.00240
O6 -0.00088 0.00048 -0.00209
O7 0.00130 0.00307 0.00195
O8 0.00254 0.00032 -0.00400
O9 -0.00737 -0.00823 -0.01279
O10 0.00004 -0.00182 -0.00285
O11 0.00978 -0.01105 -0.00669
O12 -0.00474 0.01355 0.00376
O13 0.00316 -0.00029 -0.00001
O14 -0.00043 0.00158 -0.00144
O15 -0.00029 0.00097 -0.00268
O16 -0.03025 -0.03338 0.08513
O17 0.00002 0.00016 -0.00059
O18 0.00126 0.00104 -0.00025
O19 0.00110 -0.00154 -0.00122
O20 0.01343 0.01318 0.00165
O21 0.00001 0.00074 -0.00193
O22 -0.00189 0.00215 0.00073
O23 0.00238 0.00131 -0.00422
O24 0.00198 -0.00175 0.00314
O25 -0.00161 0.00729 -0.00102
O26 0.00300 -0.00001 -0.00113
O27 0.00046 0.00175 -0.00066
O28 0.00061 0.00107 -0.00093
O29 0.00304 -0.00026 -0.00182
O30 0.00499 -0.00410 0.00526
O31 0.00110 0.00988 0.00360
O32 0.01242 -0.01007 -0.00792
O33 -0.00290 0.00166 -0.00464
O34 0.00145 0.00715 0.00172
O35 0.00013 -0.00056 -0.00038
O36 -0.01011 0.01561 -0.00584
K1 -0.00007 0.00037 0.00037
K2 -0.00097 -0.00041 0.00021
K3 0.00027 0.00130 -0.00293
K4 0.00055 0.00093 -0.00240
K5 0.00075 0.00195 -0.00358
K6 0.00020 -0.00079 -0.00204
K7 -0.00014 -0.00019 0.00175
K8 -0.00094 0.00126 -0.00073
K9 0.00003 -0.00067 -0.00081
K10 -0.00001 -0.00071 0.00062
K11 -0.00015 -0.00027 -0.00124
K12 0.00090 0.00089 -0.00159
Nb1 -0.00286 -0.00380 0.00919
Nb2 -0.00124 -0.00296 0.00456
Nb3 0.00950 0.00465 -0.03637
Nb4 -0.01127 -0.00308 -0.00475
Ru1 -0.00580 -0.00083 0.00218
Ru2 0.00099 -0.00146 0.00490
Ru3 -0.01051 0.00012 0.00044
Ru4 0.00259 -0.00751 0.00209
Ta1 0.00803 0.00448 -0.02007
Ta2 0.00153 -0.00565 0.00668
Ta3 0.00403 0.00033 0.01236
Ta4 -0.00371 -0.00527 0.00269

O17 moved by 0.01500 0.00000 0.00000
O1 -0.00194 -0.00041 -0.00302
O2 -0.00319 -0.00034 0.00051
O3 -0.00109 -0.00070 -0.00195
O4 0.01068 0.03940 0.01268
O5 0.00960 -0.00025 -0.00567
O6 0.00081 0.00051 0.00284
O7 -0.00047 0.00049 -0.00100
O8 0.05993 0.01182 -0.02857
O9 0.03876 -0.01252 0.02963
O10 0.01029 -0.02246 -0.01664
O11 0.06161 0.01258 -0.02783
O12 0.00365 -0.00116 0.00093
O13 0.01014 -0.03043 -0.01997
O14 0.00647 0.00435 -0.00981
O15 0.03848 -0.01211 0.02918
O16 0.00333 0.00455 0.00101
O17 -0.25359 -0.03279 0.07025
O18 -0.00997 0.01243 -0.02656
O19 0.00286 -0.00183 -0.00007
O20 0.00721 -0.00139 -0.00603
O21 -0.00071 0.00167 -0.00566
O22 0.00858 0.03565 0.01029
O23 0.00198 0.00005 -0.00237
O24 -0.00392 0.00692 -0.01545
O25 -0.00199 0.00127 -0.00191
O26 -0.00824 -0.00164 0.00587
O27 0.00029 0.00015 0.00167
O28 0.00265 0.00512 0.00483
O29 -0.00864 -0.00380 0.00308
O30 0.00080 -0.00283 -0.00114
O31 0.00377 0.01545 0.00775
O32 -0.00063 -0.00050 0.00024
O33 -0.00153 0.00067 -0.00135
O34 -0.00147 0.00140 -0.00166
O35 0.00994 0.00468 -0.00123
O36 0.00034 -0.00022 0.00121
K1 0.00508 0.00115 -0.00092
K2 -0.00569 -0.00063 -0.00228
K3 -0.00104 0.00072 0.00285
K4 0.00023 -0.00021 -0.00020
K5 -0.00511 0.00150 -0.00265
K6 -0.00103 -0.00265 0.00008
K7 -0.00096 -0.00203 0.00248
K8 0.00438 0.00086 -0.00274
K9 0.00060 -0.00005 -0.00021
K10 -0.00071 -0.00045 0.00406
K11 0.00508 -0.00069 -0.00219
K12 0.00551 0.00127 0.00036
Nb1 -0.04095 0.00099 -0.00838
Nb2 -0.00280 -0.02679 -0.01429
Nb3 -0.04242 -0.00433 -0.01817
Nb4 0.00369 0.02255 0.00548
Ru1 0.04699 0.00117 -0.00704
Ru2 0.02668 -0.00404 -0.00454
Ru3 -0.00619 0.00127 0.00104
Ru4 -0.00185 -0.02362 -0.01493
Ta1 -0.00408 -0.00285 0.00441
Ta2 0.00361 -0.00710 0.01882
Ta3 0.00342 0.01836 0.01080
Ta4 0.01277 -0.00823 0.02407

O17 moved by -0.01500 0.00000 0.00000
O1 0.00000 0.00100 0.00072
O2 -0.00457 -0.00070 0.00009
O3 0.00236 -0.00085 0.00514
O4 -0.00820 -0.03165 -0.00721
O5 -0.00295 0.00128 0.00293
O6 -0.00249 -0.00023 -0.00183
O7 -0.00005 0.00526 0.00446
O8 -0.05958 -0.01163 0.02578
O9 -0.03694 0.01209 -0.02628
O10 -0.00846 0.02833 0.01954
O11 -0.06560 -0.01447 0.02910
O12 0.00386 -0.00599 0.01112
O13 -0.00693 0.02873 0.01905
O14 -0.00698 -0.00245 0.00696
O15 -0.03860 0.01330 -0.02930
O16 -0.00340 0.00919 0.00220
O17 0.25167 0.03292 -0.06965
O18 0.00768 -0.00836 0.02076
O19 -0.00267 0.00359 0.00158
O20 -0.00467 0.00120 0.00205
O21 0.00011 -0.00282 0.00492
O22 -0.01016 -0.03214 -0.00748
O23 0.00031 0.00044 -0.00240
O24 0.01240 -0.01314 0.02914
O25 -0.00202 0.00587 0.00319
O26 0.01147 0.00161 -0.00311
O27 -0.00006 0.00104 -0.00064
O28 -0.00333 -0.00377 -0.00082
O29 0.01481 0.00234 -0.00708
O30 0.00476 -0.00309 0.00593
O31 -0.00104 -0.00205 -0.00161
O32 -0.00102 0.00036 -0.00011
O33 -0.00058 0.00027 -0.00093
O34 0.00075 0.00240 0.00160
O35 -0.01136 -0.00757 0.00320
O36 -0.00469 0.00089 -0.00701
K1 -0.00502 -0.00122 -0.00007
K2 0.00402 -0.00111 0.00092
K3 0.00006 -0.00019 -0.00381
K4 -0.00062 -0.00002 -0.00060
K5 0.00463 0.00003 0.00091
K6 0.00120 0.00228 -0.00258
K7 0.00069 0.00225 -0.00053
K8 -0.00619 0.00182 -0.00001
K9 -0.00048 0.00006 0.00002
K10 0.00047 -0.00142 -0.00228
K11 -0.00569 0.00023 0.00063
K12 -0.00473 -0.00173 0.00107
Nb1 0.04001 -0.00824 0.01328
Nb2 0.00371 0.02133 0.01115
Nb3 0.04239 -0.00387 0.00361
Nb4 -0.00993 -0.02113 -0.01283
Ru1 -0.03189 -0.00069 0.00097
Ru2 -0.04293 -0.00003 0.00064
Ru3 0.00088 -0.00187 -0.00603
Ru4 -0.00167 0.01670 0.00968
Ta1 0.00548 -0.00817 0.00026
Ta2 -0.01071 0.00611 -0.02097
Ta3 -0.00431 -0.01811 -0.00984
Ta4 -0.00317 0.00577 -0.01762

O17 moved by -0.00300 0.01470 -0.00002
O1 -0.00105 0.00208 -0.00109
O2 -0.00456 -0.00093 -0.00047
O3 0.00095 -0.00076 0.00288
O4 0.01485 0.01609 0.00250
O5 0.00142 0.00109 -0.00006
O6 -0.00028 0.00030 0.00146
O7 -0.00048 0.00260 0.00174
O8 0.00036 -0.00619 -0.00122
O9 -0.00751 -0.00242 -0.00025
O10 -0.01201 0.00902 0.01284
O11 -0.00199 -0.00729 0.00080
O12 0.00328 -0.00323 0.00514
O13 -0.01065 0.00612 0.01111
O14 0.00126 0.00186 -0.00329
O15 -0.00877 -0.00159 -0.00229
O16 -0.00002 0.00596 0.00130
O17 0.01765 -0.09541 0.00085
O18 0.00322 0.00290 -0.01196
O19 0.00024 -0.00008 0.00039
O20 -0.00060 0.00047 -0.00063
O21 -0.00082 -0.00017 -0.00141
O22 0.01144 0.01366 0.00145
O23 0.00074 -0.00024 -0.00315
O24 0.00799 -0.00246 -0.00144
O25 -0.00222 0.00327 0.00074
O26 0.00150 0.00221 0.00190
O27 -0.00073 0.00292 -0.00060
O28 -0.00073 0.00213 0.00209
O29 0.00318 0.00133 -0.00165
O30 0.00331 -0.00310 0.00381
O31 0.00061 0.00871 0.00359
O32 -0.00104 -0.00002 0.00094
O33 -0.00201 0.00274 -0.00229
O34 -0.00053 0.00395 0.00012
O35 0.00265 0.00098 0.00001
O36 -0.00175 0.00056 -0.00210
K1 0.00000 0.00216 0.00032
K2 -0.00055 -0.00076 -0.00075
K3 -0.00053 0.00063 -0.00078
K4 -0.00013 -0.00030 -0.00036
K5 0.00008 0.00091 -0.00093
K6 -0.00031 -0.00064 -0.00083
K7 -0.00048 -0.00030 0.00137
K8 -0.00241 0.00651 -0.00247
K9 0.00015 -0.00015 -0.00009
K10 -0.00013 -0.00059 0.00056
K11 -0.00175 0.00443 -0.00183
K12 0.00057 0.00225 0.00206
Nb1 0.00223 -0.00393 0.00564
Nb2 -0.00154 -0.01229 -0.00358
Nb3 0.00316 -0.00488 -0.00437
Nb4 -0.00186 -0.00795 -0.00763
Ru1 -0.00600 0.03748 -0.00128
Ru2 -0.00820 0.03810 -0.00661
Ru3 -0.00215 0.00084 -0.00443
Ru4 -0.00222 -0.01085 -0.00425
Ta1 0.00137 -0.00428 0.00017
Ta2 -0.00298 -0.00205 0.00321
Ta3 0.00118 -0.00825 -0.00277
Ta4 0.00561 -0.00319 0.00787

O17 moved by 0.00300 -0.01470 0.00002
O1 -0.00090 -0.00157 -0.00118
O2 -0.00347 -0.00013 0.00111
O3 0.00030 -0.00078 0.00035
O4 -0.01198 -0.00869 0.00274
O5 0.00524 -0.00008 -0.00270
O6 -0.00137 -0.00001 -0.00044
O7 -0.00003 0.00310 0.00166
O8 0.00090 0.00658 -0.00198
O9 0.00984 0.00173 0.00407
O10 0.01353 -0.00364 -0.01004
O11 -0.00305 0.00519 0.00094
O12 0.00429 -0.00400 0.00710
O13 0.01422 -0.00734 -0.01197
O14 -0.00179 0.00003 0.00045
O15 0.00815 0.00303 0.00169
O16 -0.00013 0.00793 0.00201
O17 -0.01890 0.09572 -0.00065
O18 -0.00505 0.00127 0.00582
O19 0.00000 0.00175 0.00106
O20 0.00312 -0.00064 -0.00333
O21 0.00017 -0.00091 0.00052
O22 -0.01336 -0.00973 0.00160
O23 0.00179 0.00076 -0.00165
O24 0.00006 -0.00385 0.01546
O25 -0.00178 0.00389 0.00060
O26 0.00180 -0.00225 0.00089
O27 0.00104 -0.00172 0.00162
O28 0.00014 -0.00069 0.00194
O29 0.00291 -0.00279 -0.00237
O30 0.00226 -0.00282 0.00094
O31 0.00203 0.00464 0.00256
O32 -0.00059 -0.00011 -0.00082
O33 -0.00021 -0.00178 -0.00002
O34 -0.00018 -0.00007 -0.00022
O35 -0.00403 -0.00386 0.00194
O36 -0.00261 0.00008 -0.00364
K1 -0.00005 -0.00240 -0.00161
K2 -0.00112 -0.00095 -0.00057
K3 -0.00048 -0.00011 -0.00021
K4 -0.00026 0.00006 -0.00046
K5 -0.00056 0.00056 -0.00080
K6 0.00044 0.00030 -0.00168
K7 0.00024 0.00050 0.00058
K8 0.00072 -0.00419 -0.00013
K9 -0.00002 0.00017 -0.00010
K10 -0.00010 -0.00127 0.00125
K11 0.00103 -0.00459 0.00015
K12 0.00033 -0.00255 -0.00034
Nb1 -0.00369 -0.00353 -0.00031
Nb2 0.00217 0.00685 0.00051
Nb3 -0.00259 -0.00315 -0.01071
Nb4 -0.00444 0.00917 0.00030
Ru1 0.00900 -0.03968 0.00098
Ru2 0.00332 -0.03978 -0.00265
Ru3 -0.00324 -0.00137 -0.00047
Ru4 -0.00110 0.00398 -0.00103
Ta1 0.00006 -0.00683 0.00435
Ta2 -0.00427 0.00117 -0.00567
Ta3 -0.00191 0.00869 0.00376
Ta4 0.00414 0.00065 -0.00116

O17 moved by -0.00475 -0.00580 0.01299
O1 -0.00037 -0.00076 0.00068
O2 -0.00373 -0.00127 0.00156
O3 0.00178 -0.00064 0.00522
O4 -0.00752 -0.02349 -0.00819
O5 -0.00194 0.00107 0.00230
O6 -0.00155 0.00006 -0.00103
O7 -0.00015 0.00611 0.00563
O8 -0.04670 -0.00640 0.01377
O9 -0.00829 0.00837 -0.01822
O10 -0.00812 0.02374 0.01254
O11 -0.05205 -0.00894 0.01700
O12 0.00533 -0.00673 0.01295
O13 -0.00647 0.02345 0.01207
O14 -0.00952 -0.00377 0.00995
O15 -0.01077 0.01007 -0.02157
O16 -0.00197 0.01002 0.00334
O17 0.15229 0.06363 -0.13980
O18 -0.00382 -0.01374 0.03289
O19 -0.00138 0.00459 0.00266
O20 -0.00371 0.00095 0.00156
O21 0.00135 -0.00345 0.00643
O22 -0.00955 -0.02423 -0.00860
O23 0.00158 -0.00010 -0.00113
O24 0.00093 -0.01906 0.04223
O25 -0.00203 0.00661 0.00451
O26 0.00940 0.00076 -0.00279
O27 -0.00033 0.00049 -0.00153
O28 -0.00192 -0.00426 -0.00050
O29 0.01233 0.00122 -0.00654
O30 0.00424 -0.00299 0.00610
O31 0.00015 -0.00196 -0.00095
O32 -0.00061 0.00099 0.00151
O33 -0.00106 -0.00009 -0.00209
O34 0.00039 0.00083 0.00168
O35 -0.00838 -0.00631 0.00223
O36 -0.00365 0.00109 -0.00586
K1 -0.00220 -0.00059 0.00399
K2 0.00230 -0.00126 0.00117
K3 0.00033 -0.00036 -0.00362
K4 -0.00077 0.00005 -0.00114
K5 0.00286 -0.00007 0.00114
K6 0.00135 0.00222 -0.00238
K7 0.00092 0.00226 -0.00023
K8 -0.00326 -0.00181 0.00237
K9 -0.00061 0.00013 -0.00057
K10 0.00080 -0.00159 -0.00206
K11 -0.00279 -0.00288 0.00290
K12 -0.00178 -0.00086 0.00527
Nb1 0.02435 -0.00492 0.00468
Nb2 0.00221 0.01738 0.01050
Nb3 0.02640 -0.00058 -0.00557
Nb4 -0.00761 -0.01530 -0.01012
Ru1 -0.00737 -0.01703 0.03835
Ru2 -0.01524 -0.01567 0.03552
Ru3 -0.00030 -0.00363 -0.00797
Ru4 -0.00231 0.01368 0.00877
Ta1 0.00403 -0.00994 -0.00232
Ta2 -0.01065 0.00941 -0.02800
Ta3 -0.00233 -0.01297 -0.00659
Ta4 -0.00247 0.00844 -0.02411

O17 moved by 0.00475 0.00580 -0.01299
O1 -0.00156 0.00128 -0.00299
O2 -0.00429 0.00019 -0.00085
O3 -0.00051 -0.00090 -0.00201
O4 0.01014 0.03107 0.01372
O5 0.00859 -0.00005 -0.00506
O6 -0.00012 0.00023 0.00203
O7 -0.00039 -0.00042 -0.00223
O8 0.04731 0.00668 -0.01674
O9 0.01129 -0.00911 0.02225
O10 0.00982 -0.01799 -0.00985
O11 0.04776 0.00696 -0.01553
O12 0.00227 -0.00048 -0.00073
O13 0.00981 -0.02504 -0.01282
O14 0.00900 0.00566 -0.01280
O15 0.00947 -0.00859 0.02078
O16 0.00187 0.00383 -0.00004
O17 -0.15402 -0.06344 0.14029
O18 0.00207 0.01831 -0.03984
O19 0.00159 -0.00293 -0.00124
O20 0.00625 -0.00113 -0.00553
O21 -0.00204 0.00237 -0.00732
O22 0.00784 0.02796 0.01136
O23 0.00097 0.00064 -0.00375
O24 0.00704 0.01234 -0.02741
O25 -0.00195 0.00058 -0.00318
O26 -0.00614 -0.00078 0.00555
O27 0.00060 0.00071 0.00257
O28 0.00127 0.00571 0.00452
O29 -0.00619 -0.00269 0.00255
O30 0.00133 -0.00292 -0.00132
O31 0.00255 0.01526 0.00709
O32 -0.00103 -0.00113 -0.00138
O33 -0.00109 0.00104 -0.00021
O34 -0.00112 0.00303 -0.00174
O35 0.00698 0.00343 -0.00027
O36 -0.00070 -0.00043 0.00009
K1 0.00223 0.00052 -0.00498
K2 -0.00397 -0.00044 -0.00250
K3 -0.00134 0.00091 0.00265
K4 0.00037 -0.00028 0.00034
K5 -0.00334 0.00154 -0.00289
K6 -0.00121 -0.00259 -0.00014
K7 -0.00116 -0.00204 0.00220
K8 0.00142 0.00447 -0.00512
K9 0.00073 -0.00012 0.00037
K10 -0.00102 -0.00030 0.00386
K11 0.00219 0.00243 -0.00446
K12 0.00259 0.00039 -0.00385
Nb1 -0.02532 -0.00259 0.00084
Nb2 -0.00139 -0.02290 -0.01365
Nb3 -0.02641 -0.00734 -0.00964
Nb4 0.00135 0.01666 0.00275
Ru1 0.01813 0.01622 -0.04162
Ru2 0.00314 0.01278 -0.04203
Ru3 -0.00503 0.00311 0.00305
Ru4 -0.00115 -0.02054 -0.01403
Ta1 -0.00262 -0.00118 0.00690
Ta2 0.00320 -0.01024 0.02547
Ta3 0.00149 0.01330 0.00758
Ta4 0.01242 -0.01106 0.03093

O18 moved by 0.01500 0.00000 0.00000
O1 -0.00128 0.00088 -0.00076
O2 0.04577 -0.00168 0.00190
O3 0.00117 -0.00105 0.00163
O4 0.00126 0.01625 0.01522
O5 0.00122 0.00068 -0.00024
O6 0.00176 0.00031 0.00646
O7 0.00020 0.02240 0.02024
O8 -0.00010 -0.00054 0.00052
O9 0.00384 0.00111 -0.00134
O10 0.00061 0.00403 0.00181
O11 0.03546 -0.00312 0.00574
O12 0.00820 -0.00322 0.00519
O13 0.00111 -0.02094 -0.00288
O14 -0.01151 0.00242 -0.00455
O15 0.00879 -0.01160 0.02782
O16 0.00300 0.00766 0.00058
O17 -0.00948 0.00251 -0.00544
O18 -0.14923 0.04088 -0.08922
O19 0.00079 0.00345 0.00416
O20 0.00114 -0.00133 -0.00298
O21 0.01919 -0.01649 0.03508
O22 -0.00077 0.00088 0.00071
O23 0.00114 -0.00058 -0.00002
O24 0.00431 -0.00386 0.00864
O25 -0.00187 0.00348 0.00050
O26 -0.00016 0.00014 0.00225
O27 -0.00178 0.00012 -0.00202
O28 0.00055 0.00125 0.00472
O29 0.00344 -0.00188 -0.00328
O30 0.00126 -0.00369 0.00044
O31 0.00394 0.00603 0.00161
O32 0.00078 0.00087 0.00027
O33 -0.00059 0.00016 -0.00139
O34 -0.00013 -0.02562 -0.00269
O35 0.00131 -0.00057 0.00086
O36 -0.00113 0.00136 -0.00363
K1 0.00049 -0.00036 -0.00174
K2 -0.00206 -0.00183 -0.00178
K3 0.00384 -0.00156 -0.00068
K4 -0.00147 -0.00086 -0.00172
K5 -0.00147 0.00192 -0.00071
K6 0.00386 0.00077 0.00021
K7 0.00034 0.00012 -0.00012
K8 -0.00024 0.00233 -0.00182
K9 -0.00128 0.00118 -0.00026
K10 0.00058 -0.00020 0.00018
K11 0.00291 -0.00133 0.00087
K12 0.00360 -0.00025 0.00276
Nb1 -0.01173 0.00574 -0.02437
Nb2 -0.00016 -0.01231 -0.00892
Nb3 -0.04127 -0.01233 0.01263
Nb4 0.00028 0.02382 0.01032
Ru1 0.04559 -0.00158 0.00300
Ru2 0.00121 -0.00051 -0.00520
Ru3 -0.00228 -0.01180 -0.01008
Ru4 -0.00417 -0.00280 -0.00103
Ta1 -0.00208 -0.00631 0.00308
Ta2 -0.00113 0.00041 -0.00397
Ta3 0.00161 -0.00038 -0.00036
Ta4 0.03284 -0.00256 0.00383

O18 moved by -0.01500 0.00000 0.00000
O1 -0.00068 -0.00032 -0.00151
O2 -0.05451 0.00075 -0.00151
O3 0.00009 -0.00049 0.00159
O4 0.00138 -0.00866 -0.00993
O5 0.00540 0.00035 -0.00248
O6 -0.00341 -0.00001 -0.00541
O7 -0.00058 -0.01663 -0.01672
O8 0.00186 0.00100 -0.00393
O9 -0.00147 -0.00177 0.00522
O10 0.00101 0.00146 0.00095
O11 -0.03991 0.00079 -0.00354
O12 -0.00075 -0.00394 0.00690
O13 0.00226 0.01950 0.00196
O14 0.01065 -0.00072 0.00214
O15 -0.00923 0.01286 -0.02810
O16 -0.00313 0.00617 0.00268
O17 0.00818 -0.00232 0.00564
O18 0.14763 -0.03683 0.08351
O19 -0.00054 -0.00178 -0.00270
O20 0.00139 0.00113 -0.00100
O21 -0.02000 0.01543 -0.03600
O22 -0.00103 0.00302 0.00230
O23 0.00140 0.00110 -0.00479
O24 0.00375 -0.00256 0.00554
O25 -0.00215 0.00364 0.00081
O26 0.00343 -0.00013 0.00054
O27 0.00206 0.00108 0.00303
O28 -0.00115 0.00022 -0.00067
O29 0.00269 0.00038 -0.00075
O30 0.00431 -0.00224 0.00432
O31 -0.00127 0.00735 0.00453
O32 -0.00239 -0.00100 -0.00017
O33 -0.00159 0.00080 -0.00091
O34 -0.00044 0.02934 0.00264
O35 -0.00270 -0.00230 0.00111
O36 -0.00322 -0.00072 -0.00214
K1 -0.00055 0.00014 0.00043
K2 0.00039 0.00012 0.00043
K3 -0.00462 0.00185 -0.00049
K4 0.00107 0.00062 0.00092
K5 0.00100 -0.00042 -0.00104
K6 -0.00349 -0.00084 -0.00266
K7 -0.00058 0.00007 0.00204
K8 -0.00170 0.00067 -0.00103
K9 0.00140 -0.00115 0.00008
K10 -0.00080 -0.00164 0.00161
K11 -0.00359 0.00074 -0.00213
K12 -0.00289 -0.00035 -0.00102
Nb1 0.01020 -0.01314 0.02957
Nb2 0.00088 0.00675 0.00577
Nb3 0.04172 0.00424 -0.02756
Nb4 -0.00656 -0.02234 -0.01757
Ru1 -0.04183 -0.00124 -0.00166
Ru2 -0.00637 -0.00113 -0.00399
Ru3 -0.00309 0.01118 0.00510
Ru4 0.00077 -0.00407 -0.00424
Ta1 0.00348 -0.00475 0.00151
Ta2 -0.00587 -0.00123 0.00144
Ta3 -0.00235 0.00070 0.00131
Ta4 -0.02392 0.00126 -0.00002

O18 moved by -0.00300 0.01470 -0.00002
O1 -0.00021 -0.00187 -0.00246
O2 -0.03175 -0.00600 0.00361
O3 0.00021 -0.00029 0.00153
O4 0.00555 -0.00403 0.00836
O5 0.00413 0.00039 -0.00180
O6 -0.00109 0.00008 -0.00019
O7 0.00313 -0.00833 0.00448
O8 0.00289 0.00132 -0.00464
O9 0.00124 -0.00248 0.00511
O10 0.00124 0.00054 0.00033
O11 -0.02124 -0.00549 0.00293
O12 0.00360 -0.00541 0.00826
O13 -0.00722 0.03619 -0.00378
O14 0.01747 0.00472 -0.02005
O15 -0.01394 0.00661 -0.02757
O16 -0.00125 0.00641 0.00269
O17 0.01126 0.00253 -0.01191
O18 0.06704 -0.13591 0.08536
O19 -0.00057 -0.00012 -0.00181
O20 0.00138 0.00303 -0.00102
O21 -0.01980 0.01624 -0.03636
O22 -0.00045 0.00460 0.00185
O23 0.00308 0.00151 -0.00588
O24 0.00335 -0.00047 0.00072
O25 -0.00119 0.00572 0.00045
O26 0.00238 -0.00013 0.00125
O27 0.00046 0.00421 0.00293
O28 -0.00095 0.00100 0.00014
O29 0.00182 0.00199 -0.00046
O30 0.00215 0.00137 0.00300
O31 0.00034 0.00731 0.00447
O32 -0.00094 0.00004 0.00028
O33 -0.00154 0.00092 -0.00096
O34 -0.01217 0.05186 -0.00277
O35 -0.00100 -0.00131 0.00151
O36 -0.00127 0.00157 -0.00204
K1 -0.00034 0.00040 0.00038
K2 -0.00025 0.00014 -0.00022
K3 -0.00304 0.00407 -0.00049
K4 0.00038 0.00070 0.00024
K5 0.00095 -0.00037 -0.00104
K6 -0.00115 0.00257 -0.00322
K7 -0.00022 0.00054 0.00221
K8 -0.00151 0.00012 -0.00043
K9 0.00153 -0.00109 0.00009
K10 -0.00055 -0.00249 0.00241
K11 -0.00183 0.00275 -0.00220
K12 0.00105 0.00398 -0.00068
Nb1 0.01008 -0.01334 0.02958
Nb2 0.00003 -0.00050 -0.00099
Nb3 0.02159 0.00403 -0.02213
Nb4 -0.00233 -0.04282 -0.02320
Ru1 -0.00856 0.04129 -0.00296
Ru2 -0.01110 -0.00258 0.00069
Ru3 -0.00273 0.00279 -0.00020
Ru4 -0.00114 -0.00673 -0.00431
Ta1 0.00038 -0.00843 0.00141
Ta2 -0.01586 -0.00310 0.00851
Ta3 -0.00088 0.00248 0.00143
Ta4 -0.00062 0.02728 -0.00045

O18 moved by 0.00300 -0.01470 0.00002
O1 -0.00174 0.00241 0.00020
O2 0.02388 0.00482 -0.00293
O3 0.00105 -0.00124 0.00168
O4 -0.00283 0.01148 -0.00313
O5 0.00248 0.00065 -0.00094
O6 -0.00054 0.00023 0.00129
O7 -0.00356 0.01444 -0.00068
O8 -0.00110 -0.00085 0.00120
O9 0.00102 0.00186 -0.00134
O10 0.00037 0.00493 0.00242
O11 0.01580 0.00339 -0.00106
O12 0.00398 -0.00182 0.00398
O13 0.01099 -0.03852 0.00318
O14 -0.01801 -0.00298 0.01732
O15 0.01356 -0.00530 0.02731
O16 0.00113 0.00751 0.00062
O17 -0.01270 -0.00229 0.01217
O18 -0.06862 0.14006 -0.09104
O19 0.00082 0.00179 0.00326
O20 0.00124 -0.00321 -0.00300
O21 0.01911 -0.01715 0.03544
O22 -0.00135 -0.00069 0.00116
O23 -0.00054 -0.00100 0.00107
O24 0.00470 -0.00591 0.01338
O25 -0.00281 0.00141 0.00086
O26 0.00089 0.00012 0.00154
O27 -0.00011 -0.00312 -0.00180
O28 0.00036 0.00048 0.00393
O29 0.00421 -0.00351 -0.00352
O30 0.00333 -0.00718 0.00160
O31 0.00233 0.00598 0.00164
O32 -0.00067 -0.00016 -0.00018
O33 -0.00064 0.00004 -0.00134
O34 0.01119 -0.04727 0.00242
O35 -0.00039 -0.00156 0.00046
O36 -0.00308 -0.00093 -0.00373
K1 0.00028 -0.00062 -0.00169
K2 -0.00143 -0.00184 -0.00111
K3 0.00229 -0.00374 -0.00069
K4 -0.00079 -0.00094 -0.00106
K5 -0.00145 0.00184 -0.00070
K6 0.00149 -0.00268 0.00072
K7 -0.00002 -0.00034 -0.00029
K8 -0.00042 0.00288 -0.00244
K9 -0.00140 0.00113 -0.00027
K10 0.00033 0.00064 -0.00060
K11 0.00112 -0.00337 0.00094
K12 -0.00037 -0.00459 0.00246
Nb1 -0.01164 0.00591 -0.02437
Nb2 0.00062 -0.00498 -0.00226
Nb3 -0.02110 -0.01209 0.00717
Nb4 -0.00391 0.04431 0.01597
Ru1 0.01278 -0.04366 0.00431
Ru2 0.00596 0.00090 -0.00978
Ru3 -0.00260 -0.00364 -0.00480
Ru4 -0.00222 -0.00008 -0.00096
Ta1 0.00096 -0.00270 0.00318
Ta2 0.00864 0.00228 -0.01103
Ta3 0.00014 -0.00214 -0.00046
Ta4 0.00901 -0.02939 0.00429

O18 moved by -0.00475 -0.00580 0.01299
O1 -0.00300 0.00411 0.00296
O2 0.02214 0.00480 -0.01258
O3 0.00038 -0.00066 0.00339
O4 0.00765 0.02497 0.01944
O5 0.00042 0.00140 0.00176
O6 0.00350 0.00032 0.01032
O7 0.00829 0.03614 0.02797
O8 -0.00365 -0.00181 0.00382
O9 -0.00134 0.00223 -0.00404
O10 -0.00063 0.00678 0.00500
O11 0.01217 0.00393 -0.01076
O12 0.00070 -0.00137 0.00073
O13 0.00759 -0.03166 -0.00791
O14 -0.03305 -0.01765 0.04108
O15 0.02597 -0.01631 0.03871
O16 0.00055 0.00641 -0.00090
O17 -0.02274 -0.01403 0.03101
O18 -0.04345 0.10337 -0.23068
O19 0.00133 0.00525 0.00636
O20 0.00178 -0.00211 -0.00433
O21 0.03036 -0.02633 0.05704
O22 -0.00184 -0.00243 0.00065
O23 -0.00273 -0.00217 0.00392
O24 0.00553 -0.00934 0.02113
O25 -0.00361 -0.00020 0.00051
O26 -0.00086 0.00086 0.00416
O27 -0.00129 0.00021 -0.00460
O28 0.00111 0.00176 0.00650
O29 0.00492 -0.00252 -0.00481
O30 0.00197 -0.00375 -0.00154
O31 0.00180 0.00535 0.00049
O32 0.00093 0.00091 -0.00050
O33 -0.00125 0.00054 0.00034
O34 0.00877 -0.04120 -0.00852
O35 0.00103 -0.00065 0.00033
O36 -0.00371 -0.00007 -0.00561
K1 0.00033 -0.00067 -0.00352
K2 -0.00204 -0.00208 -0.00165
K3 0.00044 -0.00201 0.00381
K4 -0.00151 -0.00095 -0.00149
K5 -0.00146 0.00196 -0.00006
K6 0.00125 -0.00122 0.00377
K7 0.00001 -0.00030 -0.00231
K8 -0.00038 0.00345 -0.00277
K9 -0.00139 0.00105 0.00034
K10 0.00028 0.00128 -0.00107
K11 -0.00164 -0.00086 0.00504
K12 -0.00112 -0.00383 0.00545
Nb1 -0.01790 0.01128 -0.04120
Nb2 -0.00217 -0.01819 -0.01263
Nb3 -0.01775 -0.01134 0.01429
Nb4 -0.00329 0.03695 0.02190
Ru1 -0.00612 -0.01977 0.04567
Ru2 0.01519 0.00448 -0.01620
Ru3 -0.00383 -0.01940 -0.01428
Ru4 -0.00223 -0.00022 0.00105
Ta1 0.00077 -0.00302 0.00592
Ta2 0.02302 0.00750 -0.02130
Ta3 0.00359 -0.00502 -0.00813
Ta4 -0.00776 -0.01419 0.02854

O18 moved by 0.00475 0.00580 -0.01299
O1 0.00106 -0.00362 -0.00523
O2 -0.02951 -0.00597 0.01346
O3 0.00087 -0.00087 -0.00014
O4 -0.00489 -0.01722 -0.01420
O5 0.00622 -0.00036 -0.00449
O6 -0.00517 -0.00001 -0.00930
O7 -0.00883 -0.03062 -0.02442
O8 0.00542 0.00229 -0.00728
O9 0.00351 -0.00277 0.00762
O10 0.00223 -0.00123 -0.00224
O11 -0.01784 -0.00603 0.01242
O12 0.00696 -0.00592 0.01166
O13 -0.00410 0.03013 0.00683
O14 0.03305 0.01990 -0.04471
O15 -0.02616 0.01744 -0.03869
O16 -0.00068 0.00754 0.00421
O17 0.02072 0.01381 -0.02988
O18 0.04236 -0.09971 0.22589
O19 -0.00108 -0.00353 -0.00487
O20 0.00077 0.00193 0.00035
O21 -0.03116 0.02554 -0.05855
O22 0.00003 0.00622 0.00229
O23 0.00527 0.00267 -0.00870
O24 0.00252 0.00297 -0.00707
O25 -0.00038 0.00740 0.00087
O26 0.00414 -0.00087 -0.00140
O27 0.00156 0.00097 0.00560
O28 -0.00171 -0.00038 -0.00249
O29 0.00121 0.00101 0.00078
O30 0.00363 -0.00217 0.00635
O31 0.00088 0.00788 0.00558
O32 -0.00259 -0.00104 0.00066
O33 -0.00092 0.00040 -0.00267
O34 -0.00950 0.04511 0.00870
O35 -0.00242 -0.00224 0.00161
O36 -0.00066 0.00071 -0.00017
K1 -0.00039 0.00043 0.00220
K2 0.00036 0.00037 0.00034
K3 -0.00128 0.00235 -0.00499
K4 0.00112 0.00071 0.00065
K5 0.00097 -0.00048 -0.00166
K6 -0.00094 0.00112 -0.00626
K7 -0.00025 0.00051 0.00426
K8 -0.00155 -0.00043 -0.00006
K9 0.00152 -0.00101 -0.00055
K10 -0.00050 -0.00316 0.00286
K11 0.00094 0.00028 -0.00626
K12 0.00183 0.00320 -0.00370
Nb1 0.01629 -0.01867 0.04641
Nb2 0.00290 0.01268 0.00957
Nb3 0.01812 0.00325 -0.02913
Nb4 -0.00301 -0.03551 -0.02918
Ru1 0.01324 0.01536 -0.04070
Ru2 -0.02007 -0.00617 0.00727
Ru3 -0.00154 0.01877 0.00925
Ru4 -0.00118 -0.00652 -0.00621
Ta1 0.00067 -0.00816 -0.00144
Ta2 -0.03056 -0.00833 0.01876
Ta3 -0.00435 0.00533 0.00909
Ta4 0.01285 0.01472 -0.02894

O19 moved by 0.01500 0.00000 0.00000
O1 0.00149 0.00500 -0.00007
O2 -0.00479 -0.00067 0.00052
O3 0.00330 -0.00109 0.00266
O4 0.00119 0.00362 0.00368
O5 0.01292 0.01762 -0.00086
O6 -0.00124 -0.01006 0.00344
O7 -0.00562 0.00110 0.00111
O8 0.01382 -0.00911 -0.01481
O9 0.00101 0.00005 0.00046
O10 0.00315 0.00330 0.00088
O11 -0.00279 -0.00133 0.00082
O12 0.00391 -0.00295 0.00490
O13 0.00232 0.00116 0.00145
O14 0.00200 0.00090 -0.00177
O15 0.00060 0.00389 0.01089
O16 0.00096 0.00508 0.00008
O17 0.00211 0.00077 -0.00028
O18 -0.00025 0.00155 -0.00172
O19 -0.09970 0.00048 -0.00091
O20 0.00325 0.00030 -0.00204
O21 -0.00068 -0.01106 0.00327
O22 0.00004 0.00008 0.00013
O23 0.01343 0.01830 -0.00288
O24 0.00679 -0.00373 0.00840
O25 0.00061 0.00401 0.00004
O26 0.00353 0.00009 0.00133
O27 0.00064 0.00025 0.00172
O28 0.00046 -0.00069 0.00188
O29 0.00289 -0.00094 -0.00206
O30 0.00231 0.00135 0.01141
O31 0.00140 0.00628 0.00205
O32 0.00829 -0.01115 -0.01177
O33 -0.00093 0.00103 -0.00202
O34 -0.00073 0.00149 0.00095
O35 -0.00187 -0.00171 0.00137
O36 -0.00247 0.00084 -0.00465
K1 0.00324 0.00000 -0.00019
K2 0.00158 -0.00061 -0.00138
K3 -0.00086 -0.00016 -0.00095
K4 -0.00003 0.00019 -0.00024
K5 0.00017 0.00081 -0.00057
K6 -0.00009 -0.00015 -0.00126
K7 0.00005 0.00044 0.00108
K8 -0.00144 0.00110 -0.00197
K9 0.00244 0.00022 -0.00028
K10 0.00482 -0.00166 0.00170
K11 -0.00047 -0.00040 -0.00077
K12 0.00080 -0.00009 0.00129
Nb1 0.02544 -0.00329 0.00313
Nb2 -0.00031 -0.00010 -0.00582
Nb3 0.00146 -0.00315 -0.00478
Nb4 -0.00507 0.00062 -0.00853
Ru1 -0.00130 -0.00071 -0.00499
Ru2 -0.01268 -0.00206 -0.00072
Ru3 0.04175 0.00021 -0.00174
Ru4 -0.00049 -0.00260 -0.00061
Ta1 -0.00867 -0.00636 0.00667
Ta2 -0.01507 -0.00452 0.00123
Ta3 -0.01013 -0.00394 0.00267
Ta4 0.00350 0.00215 -0.00059

O19 moved by -0.01500 0.00000 0.00000
O1 -0.00341 -0.00442 -0.00220
O2 -0.00321 -0.00039 0.00012
O3 -0.00204 -0.00042 0.00056
O4 0.00156 0.00389 0.00163
O5 -0.00607 -0.01619 -0.00191
O6 -0.00037 0.01044 -0.00248
O7 0.00509 0.00464 0.00229
O8 -0.01211 0.00943 0.01130
O9 0.00126 -0.00068 0.00335
O10 -0.00156 0.00213 0.00182
O11 -0.00274 -0.00090 0.00114
O12 0.00367 -0.00428 0.00734
O13 0.00116 -0.00251 -0.00226
O14 -0.00257 0.00097 -0.00107
O15 -0.00102 -0.00254 -0.01128
O16 -0.00112 0.00887 0.00326
O17 -0.00342 -0.00061 0.00052
O18 -0.00159 0.00269 -0.00448
O19 0.09984 0.00146 0.00246
O20 -0.00073 -0.00049 -0.00191
O21 -0.00009 0.01007 -0.00430
O22 -0.00184 0.00381 0.00287
O23 -0.01073 -0.01795 -0.00204
O24 0.00125 -0.00266 0.00565
O25 -0.00457 0.00309 0.00129
O26 -0.00021 -0.00005 0.00143
O27 -0.00035 0.00096 -0.00067
O28 -0.00107 0.00240 0.00226
O29 0.00323 -0.00055 -0.00194
O30 0.00321 -0.00727 -0.00659
O31 0.00127 0.00703 0.00407
O32 -0.01012 0.01127 0.01220
O33 -0.00126 -0.00006 -0.00032
O34 0.00000 0.00229 -0.00106
O35 0.00046 -0.00114 0.00061
O36 -0.00187 -0.00021 -0.00108
K1 -0.00394 -0.00011 -0.00133
K2 -0.00327 -0.00105 0.00001
K3 -0.00015 0.00067 -0.00004
K4 -0.00038 -0.00046 -0.00056
K5 -0.00064 0.00066 -0.00119
K6 0.00023 -0.00020 -0.00125
K7 -0.00026 -0.00025 0.00086
K8 -0.00051 0.00189 -0.00088
K9 -0.00231 -0.00019 0.00014
K10 -0.00433 -0.00028 0.00034
K11 -0.00001 -0.00037 -0.00068
K12 0.00010 -0.00024 0.00045
Nb1 -0.02698 -0.00386 0.00230
Nb2 0.00101 -0.00565 0.00265
Nb3 -0.00088 -0.00491 -0.01028
Nb4 -0.00120 0.00077 0.00116
Ru1 0.00457 -0.00130 0.00443
Ru2 0.00756 0.00045 -0.00833
Ru3 -0.04708 -0.00200 -0.00371
Ru4 -0.00289 -0.00423 -0.00466
Ta1 0.01017 -0.00475 -0.00224
Ta2 0.00768 0.00369 -0.00365
Ta3 0.00927 0.00421 -0.00158
Ta4 0.00637 -0.00462 0.00745

O19 moved by -0.00300 0.01470 -0.00002
O1 0.00443 0.01283 0.00031
O2 -0.00705 0.00221 0.00098
O3 0.00019 -0.00102 0.00042
O4 0.00096 0.00093 0.00083
O5 0.03934 0.01757 -0.01244
O6 -0.02259 0.03741 -0.03109
O7 -0.00045 0.06396 0.02829
O8 -0.04058 0.00404 0.02469
O9 0.00186 -0.00220 0.00605
O10 0.00133 -0.00829 -0.00372
O11 -0.00592 -0.00201 0.00409
O12 0.00368 -0.00149 0.00269
O13 0.00351 0.00768 0.00829
O14 0.00433 0.00525 -0.00524
O15 0.01817 -0.00700 0.03707
O16 -0.00262 0.01370 0.00663
O17 -0.00386 -0.00150 0.00285
O18 0.00155 0.00179 0.00241
O19 0.01956 -0.26405 -0.07192
O20 0.00027 -0.00129 0.00003
O21 -0.02666 0.04477 -0.03761
O22 -0.00287 0.00838 0.00585
O23 0.04461 0.02390 -0.01349
O24 0.00442 -0.00327 0.00670
O25 -0.00193 -0.00788 -0.00462
O26 0.00454 0.00301 -0.00138
O27 0.00179 0.00097 0.00458
O28 -0.00185 0.07213 0.03018
O29 0.00000 -0.00157 0.00102
O30 0.01631 -0.01090 0.02915
O31 0.00113 0.00702 0.00300
O32 -0.03282 0.00246 0.02075
O33 -0.00138 0.00236 -0.00430
O34 -0.00083 0.00249 -0.00038
O35 -0.00191 0.00106 0.00083
O36 -0.00128 -0.00174 0.00139
K1 -0.00259 0.00619 0.00059
K2 -0.00040 0.00563 -0.00101
K3 -0.00280 -0.00139 -0.00225
K4 0.00158 -0.00558 0.00111
K5 0.00006 -0.00010 -0.00382
K6 -0.00025 0.00043 -0.00124
K7 0.00105 -0.00510 0.00259
K8 -0.00262 -0.00016 -0.00320
K9 -0.00050 0.00566 0.00282
K10 0.00016 0.00518 0.00327
K11 -0.00015 0.00026 -0.00087
K12 0.00110 -0.00084 -0.00280
Nb1 -0.00349 -0.00837 -0.01527
Nb2 0.01278 -0.03612 0.01443
Nb3 0.00331 -0.00806 -0.01221
Nb4 -0.01110 0.00646 -0.02623
Ru1 -0.00568 0.00775 -0.02129
Ru2 0.01854 0.00741 -0.01578
Ru3 -0.01192 0.05623 0.00696
Ru4 -0.00032 -0.00718 -0.00586
Ta1 0.02164 0.00404 -0.00892
Ta2 -0.02958 -0.00710 0.01399
Ta3 -0.02392 -0.00450 0.01578
Ta4 0.01774 -0.04246 0.01629

O19 moved by 0.00300 -0.01470 0.00002
O1 -0.00638 -0.01232 -0.00260
O2 -0.00111 -0.00324 -0.00024
O3 0.00106 -0.00056 0.00279
O4 0.00181 0.00644 0.00447
O5 -0.03229 -0.01668 0.00949
O6 0.02056 -0.03656 0.03153
O7 -0.00005 -0.05722 -0.02437
O8 0.04277 -0.00328 -0.02832
O9 0.00039 0.00159 -0.00222
O10 0.00028 0.01375 0.00649
O11 0.00043 -0.00020 -0.00212
O12 0.00391 -0.00571 0.00955
O13 -0.00003 -0.00908 -0.00912
O14 -0.00475 -0.00328 0.00236
O15 -0.01869 0.00880 -0.03741
O16 0.00246 0.00019 -0.00331
O17 0.00255 0.00167 -0.00257
O18 -0.00330 0.00241 -0.00844
O19 -0.01937 0.26410 0.07239
O20 0.00224 0.00108 -0.00403
O21 0.02646 -0.04647 0.03743
O22 0.00108 -0.00450 -0.00285
O23 -0.04261 -0.02328 0.00891
O24 0.00362 -0.00305 0.00737
O25 -0.00207 0.01508 0.00594
O26 -0.00132 -0.00307 0.00418
O27 -0.00156 0.00025 -0.00365
O28 0.00130 -0.07192 -0.02658
O29 0.00610 0.00007 -0.00506
O30 -0.01074 0.00454 -0.02461
O31 0.00153 0.00628 0.00313
O32 0.03082 -0.00287 -0.02047
O33 -0.00081 -0.00143 0.00199
O34 0.00009 0.00155 0.00034
O35 0.00063 -0.00395 0.00108
O36 -0.00306 0.00236 -0.00718
K1 0.00221 -0.00636 -0.00201
K2 -0.00117 -0.00720 -0.00062
K3 0.00176 0.00194 0.00126
K4 -0.00193 0.00535 -0.00193
K5 -0.00054 0.00156 0.00209
K6 0.00037 -0.00078 -0.00126
K7 -0.00133 0.00529 -0.00062
K8 0.00069 0.00315 0.00035
K9 0.00054 -0.00577 -0.00275
K10 -0.00009 -0.00711 -0.00138
K11 -0.00033 -0.00103 -0.00060
K12 -0.00018 0.00054 0.00453
Nb1 0.00185 -0.00898 0.01565
Nb2 -0.01201 0.03082 -0.01727
Nb3 -0.00265 -0.00001 -0.00290
Nb4 0.00492 -0.00516 0.01909
Ru1 0.00885 -0.00969 0.02053
Ru2 -0.02374 -0.00914 0.00666
Ru3 0.00672 -0.04492 -0.00603
Ru4 -0.00313 0.00039 0.00066
Ta1 -0.02014 -0.01505 0.01351
Ta2 0.02228 0.00611 -0.01646
Ta3 0.02316 0.00499 -0.01478
Ta4 -0.00807 0.03955 -0.01004

O19 moved by -0.00475 -0.00580 0.01299
O1 -0.00263 -0.00416 -0.00254
O2 -0.00497 -0.00162 0.00191
O3 -0.00105 0.00000 -0.00042
O4 0.00229 0.00342 0.00345
O5 -0.00502 -0.01134 -0.00528
O6 0.00504 -0.01368 0.00064
O7 0.00161 0.00310 -0.00345
O8 -0.01025 0.00896 0.00507
O9 0.00103 -0.00047 0.00393
O10 -0.00049 0.00242 0.00105
O11 -0.00396 -0.00114 0.00290
O12 0.00356 -0.00483 0.00759
O13 0.00249 0.00327 0.00330
O14 -0.00013 0.00045 -0.00133
O15 0.00743 0.00766 0.01315
O16 -0.00101 0.00886 0.00341
O17 -0.00121 0.00000 0.00071
O18 0.00083 0.00084 0.00018
O19 0.03044 0.04112 -0.08553
O20 0.00102 0.00009 -0.00127
O21 0.00712 -0.01557 0.00168
O22 -0.00166 0.00388 0.00292
O23 -0.00994 -0.01269 -0.00616
O24 0.00207 -0.00219 0.00451
O25 -0.00354 0.00345 0.00056
O26 0.00196 -0.00048 0.00107
O27 0.00133 -0.00009 0.00278
O28 -0.00021 -0.00189 0.00198
O29 0.00174 -0.00074 0.00003
O30 0.00942 0.00526 0.01456
O31 0.00059 0.00649 0.00560
O32 -0.00967 0.01024 0.00655
O33 -0.00134 -0.00054 -0.00023
O34 0.00078 0.00208 0.00123
O35 -0.00143 -0.00228 0.00206
O36 -0.00200 -0.00004 -0.00032
K1 -0.00040 -0.00101 0.00155
K2 -0.00226 -0.00223 0.00322
K3 -0.00063 0.00012 -0.00028
K4 -0.00015 0.00049 0.00016
K5 -0.00017 0.00032 -0.00159
K6 0.00005 0.00007 -0.00193
K7 -0.00020 0.00061 0.00166
K8 -0.00101 0.00137 -0.00098
K9 -0.00116 -0.00181 0.00301
K10 -0.00074 -0.00188 0.00302
K11 -0.00023 -0.00015 -0.00132
K12 0.00051 -0.00055 -0.00002
Nb1 -0.00896 -0.01220 0.02811
Nb2 -0.00321 0.00135 -0.00577
Nb3 0.00204 -0.00372 -0.01330
Nb4 -0.00651 -0.00008 -0.01311
Ru1 -0.00170 -0.00042 -0.00846
Ru2 0.00400 -0.00117 -0.00658
Ru3 -0.01654 -0.01763 0.03723
Ru4 -0.00049 -0.00328 -0.00718
Ta1 0.00729 -0.00630 -0.00086
Ta2 0.00407 0.00319 -0.00076
Ta3 0.00565 0.00371 0.00125
Ta4 0.00053 0.00336 -0.00343

O19 moved by 0.00475 0.00580 -0.01299
O1 0.00070 0.00474 0.00027
O2 -0.00303 0.00054 -0.00128
O3 0.00230 -0.00154 0.00363
O4 0.00045 0.00409 0.00187
O5 0.01184 0.01254 0.00262
O6 -0.00687 0.01421 0.00035
O7 -0.00214 0.00263 0.00685
O8 0.01194 -0.00859 -0.00846
O9 0.00125 -0.00018 -0.00011
O10 0.00212 0.00302 0.00169
O11 -0.00158 -0.00110 -0.00095
O12 0.00400 -0.00241 0.00463
O13 0.00099 -0.00461 -0.00410
O14 -0.00042 0.00144 -0.00152
O15 -0.00795 -0.00640 -0.01359
O16 0.00086 0.00506 -0.00008
O17 -0.00012 0.00017 -0.00045
O18 -0.00267 0.00340 -0.00639
O19 -0.03021 -0.03924 0.08716
O20 0.00152 -0.00028 -0.00271
O21 -0.00779 0.01448 -0.00276
O22 -0.00015 0.00005 0.00010
O23 0.01262 0.01318 0.00120
O24 0.00597 -0.00418 0.00955
O25 -0.00046 0.00367 0.00074
O26 0.00134 0.00050 0.00170
O27 -0.00104 0.00129 -0.00172
O28 -0.00040 0.00363 0.00216
O29 0.00438 -0.00074 -0.00402
O30 -0.00370 -0.01105 -0.00963
O31 0.00208 0.00682 0.00053
O32 0.00786 -0.01019 -0.00636
O33 -0.00083 0.00151 -0.00208
O34 -0.00148 0.00170 -0.00136
O35 0.00002 -0.00056 -0.00009
O36 -0.00236 0.00068 -0.00542
K1 0.00038 0.00081 -0.00284
K2 0.00083 0.00085 -0.00523
K3 -0.00038 0.00040 -0.00071
K4 -0.00026 -0.00075 -0.00096
K5 -0.00030 0.00116 -0.00016
K6 0.00009 -0.00041 -0.00057
K7 -0.00002 -0.00043 0.00028
K8 -0.00094 0.00162 -0.00188
K9 0.00105 0.00158 -0.00256
K10 0.00047 0.00005 -0.00123
K11 -0.00026 -0.00062 -0.00015
K12 0.00041 0.00022 0.00176
Nb1 0.00743 0.00503 -0.02269
Nb2 0.00399 -0.00712 0.00262
Nb3 -0.00146 -0.00428 -0.00173
Nb4 0.00017 0.00148 0.00571
Ru1 0.00500 -0.00160 0.00787
Ru2 -0.00911 -0.00047 -0.00255
Ru3 0.01119 0.01587 -0.04268
Ru4 -0.00290 -0.00361 0.00189
Ta1 -0.00580 -0.00481 0.00538
Ta2 -0.01143 -0.00406 -0.00163
Ta3 -0.00650 -0.00339 -0.00024
Ta4 0.00931 -0.00582 0.01032

O20 moved by 0.01500 0.00000 0.00000
O1 -0.00183 -0.00128 -0.00340
O2 0.00708 0.00666 -0.00144
O3 -0.00854 0.01420 -0.03241
O4 0.00040 0.00172 0.00056
O5 0.00415 0.00039 -0.00158
O6 -0.00068 0.00069 -0.00118
O7 0.00168 0.00671 0.00455
O8 0.00106 0.00023 -0.00144
O9 0.00327 -0.00047 0.00546
O10 0.00054 -0.00003 -0.00137
O11 -0.01326 -0.00327 0.00588
O12 0.00383 -0.00435 0.00727
O13 0.01454 -0.03864 -0.02610
O14 -0.01054 -0.00122 0.00327
O15 -0.00224 0.00124 -0.00408
O16 0.01400 0.05544 0.01442
O17 0.00527 -0.00060 -0.00374
O18 -0.00102 0.00217 -0.00253
O19 0.00213 0.00015 0.00085
O20 -0.28083 -0.03651 0.08364
O21 0.00151 -0.00024 0.00249
O22 0.00106 0.00223 0.00218
O23 0.00854 -0.00087 -0.00741
O24 0.00167 -0.00271 0.00222
O25 0.01244 -0.03542 -0.02723
O26 0.00953 0.00348 -0.00748
O27 -0.00893 0.01503 -0.03227
O28 -0.00053 -0.00220 -0.00086
O29 0.07091 0.01158 -0.02976
O30 0.04981 -0.01965 0.03929
O31 0.00308 0.00967 0.00574
O32 0.07696 0.01476 -0.03179
O33 -0.00065 0.00086 -0.00235
O34 0.01333 0.04510 0.01018
O35 -0.00129 -0.00191 0.00162
O36 0.04918 -0.01704 0.03805
K1 -0.00115 -0.00005 0.00248
K2 -0.00019 -0.00073 -0.00066
K3 0.00575 0.00049 -0.00247
K4 -0.00159 -0.00188 0.00110
K5 0.00548 0.00141 -0.00290
K6 0.00620 0.00091 -0.00359
K7 0.00052 0.00008 0.00095
K8 -0.00195 0.00159 0.00122
K9 -0.00483 0.00025 -0.00109
K10 0.00602 0.00014 -0.00057
K11 -0.00165 -0.00202 0.00063
K12 -0.00400 -0.00011 -0.00016
Nb1 -0.00493 -0.00281 0.00660
Nb2 0.00900 -0.00840 0.01778
Nb3 -0.00012 -0.02755 -0.02294
Nb4 -0.00470 0.00151 0.00422
Ru1 0.00608 0.01886 0.00932
Ru2 -0.00622 -0.00080 -0.00180
Ru3 -0.03640 0.00401 -0.01474
Ru4 -0.03378 0.00171 -0.01786
Ta1 0.02481 -0.00538 -0.00644
Ta2 0.00104 0.02285 0.01112
Ta3 0.00726 -0.00548 0.02037
Ta4 0.00373 -0.02452 -0.00982

O20 moved by -0.01500 0.00000 0.00000
O1 -0.00010 0.00180 0.00116
O2 -0.01514 -0.00774 0.00210
O3 0.00935 -0.01581 0.03581
O4 0.00235 0.00581 0.00472
O5 0.00277 0.00068 -0.00126
O6 -0.00105 -0.00033 0.00208
O7 -0.00217 -0.00089 -0.00110
O8 0.00073 0.00024 -0.00201
O9 -0.00104 -0.00018 -0.00168
O10 0.00107 0.00550 0.00415
O11 0.00776 0.00105 -0.00397
O12 0.00370 -0.00289 0.00497
O13 -0.01089 0.03779 0.02549
O14 0.01006 0.00312 -0.00610
O15 0.00170 0.00014 0.00348
O16 -0.01436 -0.04123 -0.01095
O17 -0.00661 0.00078 0.00402
O18 -0.00077 0.00208 -0.00366
O19 -0.00185 0.00136 0.00052
O20 0.28112 0.03581 -0.08641
O21 -0.00214 -0.00081 -0.00340
O22 -0.00290 0.00176 0.00087
O23 -0.00600 0.00137 0.00259
O24 0.00637 -0.00366 0.01189
O25 -0.01666 0.04211 0.02837
O26 -0.00627 -0.00348 0.01027
O27 0.00963 -0.01377 0.03316
O28 -0.00008 0.00370 0.00487
O29 -0.06576 -0.01324 0.02613
O30 -0.04496 0.01408 -0.03531
O31 -0.00045 0.00353 0.00033
O32 -0.07758 -0.01472 0.03152
O33 -0.00146 0.00004 0.00016
O34 -0.01385 -0.04172 -0.01047
O35 -0.00035 -0.00099 0.00043
O36 -0.05282 0.01735 -0.04304
K1 0.00110 -0.00017 -0.00379
K2 -0.00149 -0.00095 -0.00066
K3 -0.00690 0.00031 0.00140
K4 0.00122 0.00162 -0.00192
K5 -0.00585 0.00018 0.00142
K6 -0.00595 -0.00153 0.00118
K7 -0.00076 0.00009 0.00099
K8 0.00000 0.00140 -0.00408
K9 0.00496 -0.00020 0.00091
K10 -0.00636 -0.00212 0.00210
K11 0.00114 0.00125 -0.00209
K12 0.00492 -0.00023 0.00189
Nb1 0.00335 -0.00453 -0.00123
Nb2 -0.00808 0.00272 -0.02073
Nb3 0.00082 0.01966 0.00799
Nb4 -0.01121 -0.00232 -0.00656
Ru1 -0.00281 -0.02097 -0.00976
Ru2 0.00114 -0.00092 -0.00735
Ru3 0.03089 -0.00468 0.01020
Ru4 0.03055 -0.00839 0.01228
Ta1 -0.01151 -0.00299 0.00480
Ta2 -0.00828 -0.02366 -0.01366
Ta3 -0.00823 0.00590 -0.01962
Ta4 0.00596 0.02188 0.01655

O20 moved by -0.00300 0.01470 -0.00002
O1 -0.00110 0.00321 -0.00085
O2 0.00109 0.00327 -0.00113
O3 0.00476 -0.00033 -0.01035
O4 0.00138 0.00683 0.00303
O5 0.00280 0.00004 -0.00231
O6 -0.00156 0.00087 -0.00127
O7 -0.00067 0.00517 0.00206
O8 0.00044 0.00018 -0.00058
O9 0.00189 -0.00014 0.00332
O10 0.00061 0.00246 0.00140
O11 -0.00302 0.00134 0.00159
O12 0.00240 -0.00030 0.00432
O13 -0.01199 0.00951 0.01377
O14 -0.00011 0.00403 -0.00086
O15 0.00021 0.00054 0.00138
O16 0.01617 0.02558 0.00353
O17 -0.00314 0.00052 0.00176
O18 -0.00210 0.00497 -0.00463
O19 0.00011 -0.00015 0.00055
O20 0.02206 -0.09528 -0.00174
O21 0.00037 -0.00020 0.00082
O22 -0.00107 0.00072 0.00120
O23 -0.00142 0.00097 -0.00048
O24 0.00481 -0.00339 0.00933
O25 -0.01697 0.01421 0.01621
O26 0.00344 0.00119 -0.00082
O27 0.00363 0.00176 -0.01162
O28 -0.00060 0.00042 0.00205
O29 0.00143 -0.00051 -0.00191
O30 -0.00771 -0.00524 -0.00177
O31 0.00092 0.00918 0.00347
O32 -0.00358 0.00033 0.00072
O33 -0.00183 0.00125 -0.00300
O34 0.01519 0.01872 0.00096
O35 -0.00113 -0.00184 -0.00006
O36 -0.01389 -0.00184 -0.00825
K1 0.00000 0.00041 -0.00117
K2 -0.00083 -0.00110 -0.00063
K3 -0.00124 0.00343 -0.00083
K4 -0.00057 -0.00067 0.00017
K5 -0.00065 0.00325 -0.00093
K6 -0.00014 0.00130 -0.00095
K7 -0.00010 -0.00010 0.00099
K8 -0.00099 0.00201 -0.00174
K9 0.00040 0.00022 -0.00022
K10 -0.00075 0.00149 0.00049
K11 -0.00060 -0.00104 -0.00017
K12 0.00067 0.00022 0.00073
Nb1 0.00004 -0.00195 -0.00032
Nb2 0.00187 -0.00618 0.00479
Nb3 -0.00166 -0.01805 -0.01089
Nb4 -0.00780 0.02821 -0.00383
Ru1 0.00311 -0.01099 -0.00443
Ru2 -0.00195 0.00102 -0.00720
Ru3 0.00037 0.00014 0.00142
Ru4 0.00124 -0.00331 0.00206
Ta1 -0.00374 0.02387 0.00220
Ta2 -0.00224 -0.01287 -0.00673
Ta3 0.00096 -0.00256 0.00654
Ta4 0.00278 -0.01482 0.00080

O20 moved by 0.00300 -0.01470 0.00002
O1 -0.00083 -0.00272 -0.00147
O2 -0.00912 -0.00433 0.00179
O3 -0.00346 -0.00131 0.01363
O4 0.00136 0.00072 0.00231
O5 0.00378 0.00096 -0.00041
O6 -0.00009 -0.00058 0.00232
O7 0.00012 0.00047 0.00131
O8 0.00135 0.00030 -0.00287
O9 0.00038 -0.00050 0.00050
O10 0.00100 0.00302 0.00136
O11 -0.00248 -0.00359 0.00038
O12 0.00520 -0.00693 0.00792
O13 0.01522 -0.01082 -0.01437
O14 -0.00043 -0.00211 -0.00200
O15 -0.00075 0.00084 -0.00193
O16 -0.01599 -0.01151 -0.00023
O17 0.00177 -0.00035 -0.00147
O18 0.00025 -0.00075 -0.00153
O19 0.00013 0.00183 0.00091
O20 -0.01931 0.09508 -0.00231
O21 -0.00104 -0.00086 -0.00175
O22 -0.00073 0.00315 0.00179
O23 0.00403 -0.00045 -0.00437
O24 0.00322 -0.00298 0.00471
O25 0.01324 -0.00710 -0.01514
O26 -0.00017 -0.00119 0.00360
O27 -0.00340 -0.00046 0.01260
O28 0.00000 0.00103 0.00198
O29 0.00511 -0.00088 -0.00231
O30 0.01330 -0.00076 0.00656
O31 0.00177 0.00420 0.00268
O32 0.00143 -0.00058 -0.00036
O33 -0.00035 -0.00029 0.00067
O34 -0.01622 -0.01502 -0.00102
O35 -0.00019 -0.00100 0.00200
O36 0.00951 0.00258 0.00244
K1 -0.00007 -0.00064 -0.00015
K2 -0.00085 -0.00060 -0.00070
K3 0.00000 -0.00227 -0.00036
K4 0.00018 0.00044 -0.00098
K5 0.00019 -0.00175 -0.00076
K6 0.00047 -0.00222 -0.00136
K7 -0.00014 0.00030 0.00096
K8 -0.00094 0.00100 -0.00110
K9 -0.00028 -0.00022 0.00002
K10 0.00051 -0.00337 0.00126
K11 0.00012 0.00024 -0.00129
K12 0.00025 -0.00051 0.00102
Nb1 -0.00160 -0.00551 0.00564
Nb2 -0.00115 0.00057 -0.00793
Nb3 0.00220 0.00993 -0.00423
Nb4 0.00248 -0.02672 -0.00390
Ru1 0.00024 0.00891 0.00387
Ru2 -0.00316 -0.00267 -0.00190
Ru3 -0.00555 -0.00058 -0.00643
Ru4 -0.00480 -0.00359 -0.00721
Ta1 0.00407 -0.03520 0.00280
Ta2 -0.00511 0.01206 0.00438
Ta3 -0.00172 0.00295 -0.00557
Ta4 0.00708 0.01234 0.00599

O20 moved by -0.00475 -0.00580 0.01299
O1 -0.00034 -0.00044 0.00145
O2 -0.01184 -0.00638 0.00100
O3 -0.00182 -0.02345 0.05345
O4 0.00207 0.00319 0.00475
O5 0.00349 -0.00013 0.00075
O6 0.00123 -0.00253 0.00708
O7 -0.00098 -0.00194 -0.00093
O8 0.00082 0.00107 0.00009
O9 -0.00008 0.00008 -0.00076
O10 0.00099 0.00701 0.00609
O11 0.00535 -0.00006 -0.00353
O12 0.00321 -0.00352 0.00368
O13 -0.01006 0.03104 0.01610
O14 0.00776 0.00201 -0.00581
O15 0.00114 0.00046 0.00372
O16 -0.01325 -0.03026 -0.01296
O17 -0.00556 0.00067 0.00351
O18 -0.00125 0.00167 -0.00506
O19 -0.00071 0.00321 0.00222
O20 0.17701 0.06674 -0.15368
O21 -0.00115 -0.00045 -0.00241
O22 -0.00178 0.00378 0.00249
O23 -0.00483 0.00118 0.00202
O24 0.00588 -0.00355 0.01217
O25 -0.01563 0.03586 0.01826
O26 -0.00981 -0.00538 0.01451
O27 -0.00134 -0.02191 0.05093
O28 -0.00010 0.00470 0.00668
O29 -0.04641 -0.01040 0.01968
O30 -0.00945 0.00748 -0.02094
O31 0.00071 0.00248 0.00058
O32 -0.05705 -0.01163 0.02484
O33 0.00070 -0.00207 0.00494
O34 -0.01285 -0.03146 -0.01281
O35 0.00038 -0.00184 0.00237
O36 -0.01575 0.01086 -0.02777
K1 0.00130 -0.00059 -0.00386
K2 -0.00153 -0.00079 -0.00142
K3 -0.00421 -0.00103 0.00366
K4 0.00136 0.00197 -0.00166
K5 -0.00357 -0.00075 0.00301
K6 -0.00356 -0.00198 0.00309
K7 -0.00086 0.00025 0.00021
K8 0.00028 0.00100 -0.00416
K9 0.00321 -0.00049 0.00157
K10 -0.00412 -0.00312 0.00359
K11 0.00125 0.00155 -0.00181
K12 0.00327 -0.00053 0.00254
Nb1 0.00223 -0.00767 -0.00440
Nb2 -0.00942 0.00880 -0.03302
Nb3 0.00013 0.01651 0.00749
Nb4 0.00156 -0.01225 0.01923
Ru1 -0.00085 -0.01542 -0.00692
Ru2 0.00000 -0.00390 -0.01004
Ru3 0.01715 -0.00026 -0.00122
Ru4 0.01695 -0.00408 0.00049
Ta1 0.00122 -0.01551 0.03263
Ta2 -0.00615 -0.01743 -0.01044
Ta3 -0.00933 0.01080 -0.03201
Ta4 0.00500 0.01882 0.01671

O20 moved by 0.00475 0.00580 -0.01299
O1 -0.00162 0.00102 -0.00370
O2 0.00379 0.00531 -0.00035
O3 0.00316 0.02241 -0.05136
O4 0.00069 0.00427 0.00053
O5 0.00311 0.00113 -0.00344
O6 -0.00286 0.00281 -0.00601
O7 0.00048 0.00767 0.00435
O8 0.00098 -0.00060 -0.00354
O9 0.00232 -0.00071 0.00453
O10 0.00060 -0.00160 -0.00336
O11 -0.01084 -0.00216 0.00545
O12 0.00435 -0.00372 0.00859
O13 0.01361 -0.03210 -0.01695
O14 -0.00828 -0.00011 0.00298
O15 -0.00168 0.00091 -0.00430
O16 0.01302 0.04424 0.01648
O17 0.00422 -0.00050 -0.00325
O18 -0.00056 0.00257 -0.00114
O19 0.00097 -0.00160 -0.00078
O20 -0.17593 -0.06712 0.15016
O21 0.00051 -0.00061 0.00151
O22 -0.00004 0.00014 0.00052
O23 0.00739 -0.00066 -0.00684
O24 0.00215 -0.00281 0.00192
O25 0.01155 -0.02898 -0.01688
O26 0.01309 0.00538 -0.01173
O27 0.00157 0.02260 -0.04878
O28 -0.00049 -0.00317 -0.00262
O29 0.05206 0.00878 -0.02340
O30 0.01540 -0.01343 0.02575
O31 0.00194 0.01080 0.00551
O32 0.05588 0.01164 -0.02502
O33 -0.00291 0.00305 -0.00729
O34 0.01221 0.03513 0.01248
O35 -0.00171 -0.00101 -0.00046
O36 0.01099 -0.01020 0.02196
K1 -0.00136 0.00039 0.00254
K2 -0.00016 -0.00090 0.00010
K3 0.00310 0.00183 -0.00474
K4 -0.00175 -0.00223 0.00083
K5 0.00317 0.00235 -0.00446
K6 0.00377 0.00134 -0.00548
K7 0.00061 -0.00007 0.00173
K8 -0.00221 0.00198 0.00130
K9 -0.00307 0.00052 -0.00177
K10 0.00382 0.00114 -0.00206
K11 -0.00172 -0.00231 0.00036
K12 -0.00234 0.00021 -0.00080
Nb1 -0.00380 0.00020 0.00973
Nb2 0.00985 -0.01425 0.02965
Nb3 0.00050 -0.02447 -0.02251
Nb4 -0.01374 0.01281 -0.02471
Ru1 0.00415 0.01340 0.00647
Ru2 -0.00512 0.00226 0.00097
Ru3 -0.02267 -0.00018 -0.00387
Ru4 -0.02019 -0.00283 -0.00556
Ta1 0.00758 0.00541 -0.03040
Ta2 -0.00112 0.01654 0.00792
Ta3 0.00883 -0.01053 0.03322
Ta4 0.00476 -0.02140 -0.00999

O21 moved by 0.01500 0.00000 0.00000
O1 0.00243 0.00028 -0.00257
O2 -0.01284 0.00127 -0.00403
O3 0.00189 0.00037 0.00104
O4 0.00183 0.00547 0.00499
O5 0.00308 -0.00045 -0.00219
O6 -0.00278 -0.00003 -0.00180
O7 -0.00059 -0.02525 -0.00150
O8 -0.00798 0.00208 -0.00631
O9 0.00104 -0.00040 0.00214
O10 0.00106 0.00258 0.00085
O11 -0.00285 -0.00165 0.00241
O12 0.00860 -0.00316 0.00508
O13 0.00218 0.00118 0.00203
O14 0.05055 -0.00119 0.00233
O15 0.01734 -0.01358 0.03152
O16 0.00017 0.00691 0.00134
O17 -0.00107 -0.00050 0.00167
O18 0.01869 -0.01368 0.03246
O19 -0.00011 -0.02638 -0.00287
O20 0.00309 0.00100 -0.00179
O21 -0.14454 0.03573 -0.08528
O22 -0.00098 0.00249 0.00151
O23 0.04974 -0.00163 0.00152
O24 0.00848 -0.00250 0.00541
O25 0.00146 0.00407 -0.00055
O26 0.00351 0.00104 0.00145
O27 0.00287 0.00102 0.00689
O28 -0.00053 0.01788 0.01964
O29 0.00085 -0.00056 -0.00090
O30 0.00076 -0.00303 0.00002
O31 0.00122 0.00719 0.00317
O32 -0.00088 -0.00098 -0.00078
O33 -0.00060 0.00021 -0.00154
O34 -0.00055 0.01912 0.01839
O35 -0.00286 -0.00131 0.00195
O36 -0.00163 0.00005 -0.00304
K1 -0.00112 0.00099 -0.00086
K2 -0.00029 -0.00032 -0.00101
K3 -0.00160 0.00144 -0.00077
K4 0.00297 -0.00057 0.00134
K5 0.00021 0.00074 -0.00178
K6 -0.00121 -0.00083 -0.00262
K7 0.00298 -0.00034 0.00269
K8 -0.00224 0.00086 -0.00268
K9 0.00329 -0.00055 0.00146
K10 0.00323 -0.00116 0.00266
K11 0.00021 -0.00039 -0.00168
K12 0.00101 0.00041 0.00046
Nb1 0.02525 0.00150 -0.00080
Nb2 0.00092 -0.01421 -0.00934
Nb3 0.00118 -0.00383 -0.00847
Nb4 -0.00238 -0.01106 -0.01175
Ru1 -0.00672 0.00748 -0.02428
Ru2 -0.00132 -0.00068 -0.00504
Ru3 0.00081 0.02080 0.01094
Ru4 0.00000 -0.00334 -0.00277
Ta1 -0.00226 -0.00621 0.00307
Ta2 -0.04893 -0.00913 0.01917
Ta3 -0.00312 -0.00012 0.00173
Ta4 0.02905 0.00485 -0.00235

O21 moved by -0.01500 0.00000 0.00000
O1 -0.00437 0.00016 0.00025
O2 0.00491 -0.00229 0.00458
O3 -0.00063 -0.00190 0.00218
O4 0.00092 0.00205 0.00032
O5 0.00353 0.00147 -0.00054
O6 0.00113 0.00033 0.00282
O7 -0.00005 0.03097 0.00484
O8 0.00962 -0.00166 0.00298
O9 0.00122 -0.00023 0.00167
O10 0.00055 0.00288 0.00189
O11 -0.00268 -0.00059 -0.00044
O12 -0.00088 -0.00413 0.00732
O13 0.00128 -0.00256 -0.00287
O14 -0.05003 0.00297 -0.00491
O15 -0.01791 0.01492 -0.03197
O16 -0.00030 0.00699 0.00198
O17 -0.00024 0.00068 -0.00143
O18 -0.02050 0.01797 -0.03877
O19 0.00048 0.02797 0.00437
O20 -0.00056 -0.00119 -0.00218
O21 0.14385 -0.03677 0.08431
O22 -0.00083 0.00141 0.00149
O23 -0.04817 0.00226 -0.00662
O24 -0.00058 -0.00380 0.00848
O25 -0.00546 0.00317 0.00192
O26 -0.00022 -0.00104 0.00131
O27 -0.00259 0.00018 -0.00585
O28 0.00006 -0.01643 -0.01553
O29 0.00526 -0.00093 -0.00311
O30 0.00481 -0.00289 0.00473
O31 0.00145 0.00612 0.00296
O32 -0.00073 0.00085 0.00089
O33 -0.00159 0.00075 -0.00078
O34 -0.00029 -0.01525 -0.01853
O35 0.00148 -0.00156 0.00001
O36 -0.00271 0.00059 -0.00271
K1 0.00105 -0.00123 -0.00045
K2 -0.00139 -0.00138 -0.00032
K3 0.00059 -0.00090 -0.00022
K4 -0.00357 0.00007 -0.00217
K5 -0.00069 0.00073 0.00004
K6 0.00134 0.00048 0.00010
K7 -0.00302 0.00036 -0.00092
K8 0.00029 0.00215 -0.00016
K9 -0.00337 0.00076 -0.00147
K10 -0.00324 -0.00043 -0.00084
K11 -0.00069 -0.00039 0.00023
K12 -0.00009 -0.00074 0.00129
Nb1 -0.02714 -0.00806 0.00419
Nb2 -0.00022 0.00858 0.00617
Nb3 -0.00070 -0.00416 -0.00666
Nb4 -0.00389 0.01248 0.00445
Ru1 0.01004 -0.00952 0.02379
Ru2 -0.00367 -0.00102 -0.00399
Ru3 -0.00617 -0.02131 -0.01584
Ru4 -0.00340 -0.00349 -0.00248
Ta1 0.00365 -0.00496 0.00144
Ta2 0.04160 0.00825 -0.02158
Ta3 0.00237 0.00052 -0.00071
Ta4 -0.01889 -0.00831 0.01105

O21 moved by -0.00300 0.01470 -0.00002
O1 -0.00222 0.00010 0.00003
O2 0.01262 0.00330 -0.01786
O3 0.00148 0.00069 0.00213
O4 0.00096 0.00382 0.00147
O5 0.00298 0.00319 -0.00048
O6 -0.00108 0.00401 0.00175
O7 -0.01089 0.05346 0.00059
O8 0.01775 0.00377 -0.01778
O9 0.00073 0.00228 -0.00409
O10 0.00125 0.00431 0.00124
O11 -0.00090 -0.00022 -0.00155
O12 0.00330 -0.00536 0.00789
O13 0.00135 -0.00084 -0.00168
O14 -0.02696 -0.00416 0.00030
O15 -0.01770 0.01493 -0.03173
O16 0.00056 0.00894 0.00142
O17 0.00162 0.00102 -0.00231
O18 -0.02053 0.01876 -0.03938
O19 -0.01031 0.05024 -0.00001
O20 0.00118 0.00007 -0.00166
O21 0.06407 -0.13148 0.08045
O22 -0.00057 0.00016 0.00078
O23 -0.02383 -0.00506 -0.00054
O24 0.00343 -0.00502 0.00918
O25 -0.00330 0.00314 0.00168
O26 0.00143 0.00021 0.00188
O27 0.00012 0.00031 0.00023
O28 0.00396 -0.00802 0.00715
O29 0.00359 -0.00084 -0.00212
O30 0.00272 0.00059 0.00386
O31 0.00178 0.00448 0.00196
O32 -0.00122 0.00256 0.00095
O33 -0.00141 0.00086 -0.00068
O34 0.00347 -0.00679 0.00430
O35 -0.00019 -0.00149 0.00099
O36 -0.00259 0.00077 -0.00271
K1 0.00097 -0.00108 -0.00048
K2 -0.00113 -0.00192 0.00025
K3 0.00054 -0.00080 -0.00025
K4 -0.00149 0.00238 -0.00207
K5 -0.00035 0.00111 -0.00012
K6 0.00056 0.00057 -0.00064
K7 -0.00107 0.00258 -0.00080
K8 -0.00053 0.00223 -0.00093
K9 -0.00155 0.00314 -0.00129
K10 -0.00027 0.00299 -0.00074
K11 -0.00035 0.00002 0.00019
K12 0.00019 -0.00139 0.00192
Nb1 -0.00599 0.01771 0.00394
Nb2 0.00023 -0.00168 -0.00113
Nb3 -0.01067 -0.00618 0.00154
Nb4 -0.00349 0.00239 -0.00291
Ru1 0.01121 -0.00749 0.02341
Ru2 -0.01229 -0.00243 0.00205
Ru3 -0.00293 -0.04125 -0.02240
Ru4 -0.00182 -0.00154 -0.00259
Ta1 0.00087 -0.00839 0.00146
Ta2 0.01839 0.00799 -0.01491
Ta3 -0.00029 -0.00276 -0.00066
Ta4 0.00460 0.01710 0.01153

O21 moved by 0.00300 -0.01470 0.00002
O1 0.00028 0.00047 -0.00230
O2 -0.02068 -0.00424 0.01844
O3 -0.00022 -0.00222 0.00108
O4 0.00177 0.00367 0.00381
O5 0.00375 -0.00215 -0.00231
O6 -0.00071 -0.00356 -0.00096
O7 0.01065 -0.04874 0.00300
O8 -0.01595 -0.00341 0.01442
O9 0.00154 -0.00291 0.00789
O10 0.00037 0.00112 0.00149
O11 -0.00461 -0.00200 0.00349
O12 0.00428 -0.00187 0.00435
O13 0.00213 -0.00050 0.00088
O14 0.02638 0.00618 -0.00320
O15 0.01719 -0.01351 0.03128
O16 -0.00071 0.00499 0.00191
O17 -0.00296 -0.00085 0.00257
O18 0.01866 -0.01457 0.03308
O19 0.01029 -0.04773 0.00127
O20 0.00136 -0.00027 -0.00232
O21 -0.06480 0.13041 -0.08147
O22 -0.00124 0.00376 0.00224
O23 0.02647 0.00545 -0.00422
O24 0.00462 -0.00135 0.00489
O25 -0.00071 0.00398 -0.00037
O26 0.00185 -0.00019 0.00089
O27 0.00016 0.00089 0.00081
O28 -0.00453 0.00970 -0.00293
O29 0.00250 -0.00067 -0.00188
O30 0.00297 -0.00666 0.00111
O31 0.00089 0.00882 0.00415
O32 -0.00049 -0.00272 -0.00079
O33 -0.00077 0.00011 -0.00165
O34 -0.00421 0.01049 -0.00452
O35 -0.00118 -0.00136 0.00097
O36 -0.00176 -0.00014 -0.00303
K1 -0.00102 0.00088 -0.00082
K2 -0.00056 0.00023 -0.00156
K3 -0.00157 0.00130 -0.00074
K4 0.00089 -0.00290 0.00128
K5 -0.00013 0.00036 -0.00163
K6 -0.00043 -0.00091 -0.00185
K7 0.00105 -0.00256 0.00257
K8 -0.00141 0.00077 -0.00193
K9 0.00145 -0.00293 0.00129
K10 0.00029 -0.00456 0.00253
K11 -0.00013 -0.00079 -0.00164
K12 0.00073 0.00105 -0.00020
Nb1 0.00347 -0.02494 -0.00078
Nb2 0.00057 -0.00409 -0.00190
Nb3 0.01120 -0.00188 -0.01656
Nb4 -0.00287 -0.00087 -0.00454
Ru1 -0.00788 0.00545 -0.02390
Ru2 0.00722 0.00077 -0.01118
Ru3 -0.00243 0.04077 0.01752
Ru4 -0.00158 -0.00530 -0.00266
Ta1 0.00061 -0.00270 0.00304
Ta2 -0.02571 -0.00886 0.01246
Ta3 -0.00054 0.00309 0.00170
Ta4 0.00621 -0.01983 -0.00259

O21 moved by -0.00475 -0.00580 0.01299
O1 -0.00035 -0.00009 -0.00347
O2 -0.03744 -0.01965 0.04374
O3 -0.00062 -0.00142 -0.00048
O4 0.00227 0.00633 0.00623
O5 0.00450 -0.00096 -0.00352
O6 -0.00226 0.00025 -0.00424
O7 0.00802 -0.04090 -0.00735
O8 -0.03253 -0.01697 0.03674
O9 0.00219 -0.00657 0.01621
O10 -0.00010 -0.00001 0.00122
O11 -0.00726 -0.00304 0.00598
O12 0.00110 -0.00166 0.00172
O13 0.00263 0.00272 0.00363
O14 0.02327 0.00567 -0.01329
O15 0.02736 -0.02174 0.04971
O16 -0.00142 0.00330 0.00169
O17 -0.00597 -0.00184 0.00489
O18 0.02990 -0.02369 0.05503
O19 0.00757 -0.04021 -0.00855
O20 0.00315 0.00106 -0.00250
O21 -0.04227 0.09320 -0.21256
O22 -0.00210 0.00553 0.00459
O23 0.02308 0.00518 -0.01450
O24 0.00191 -0.00114 0.00234
O25 -0.00137 0.00324 -0.00163
O26 0.00349 0.00102 0.00067
O27 0.00460 0.00124 0.01085
O28 0.00784 0.02915 0.02579
O29 -0.00026 0.00007 0.00113
O30 0.00140 -0.00273 -0.00212
O31 -0.00013 0.01131 0.00703
O32 0.00018 -0.00152 -0.00196
O33 -0.00129 0.00060 0.00008
O34 0.00876 0.03169 0.02570
O35 -0.00365 -0.00069 0.00376
O36 -0.00216 0.00024 -0.00103
K1 -0.00092 0.00086 -0.00027
K2 -0.00066 0.00067 -0.00175
K3 -0.00150 0.00125 -0.00024
K4 0.00040 -0.00166 0.00463
K5 -0.00006 0.00047 -0.00340
K6 -0.00125 -0.00086 -0.00237
K7 0.00020 -0.00149 0.00573
K8 -0.00215 0.00078 -0.00240
K9 0.00115 -0.00231 0.00400
K10 -0.00053 -0.00365 0.00580
K11 -0.00006 -0.00069 -0.00359
K12 0.00062 0.00164 -0.00057
Nb1 -0.01177 -0.00553 0.02010
Nb2 -0.00083 -0.02088 -0.01266
Nb3 0.02615 0.00291 -0.02791
Nb4 -0.00395 -0.01899 -0.01615
Ru1 -0.01466 0.01164 -0.03686
Ru2 0.02005 0.00450 -0.01964
Ru3 -0.00180 0.03224 0.02118
Ru4 0.00161 -0.00784 -0.00963
Ta1 -0.00001 -0.00306 0.00481
Ta2 -0.02099 -0.00773 0.01853
Ta3 -0.00103 0.00253 0.00366
Ta4 -0.01004 -0.00182 0.01745

O21 moved by 0.00475 0.00580 -0.01299
O1 -0.00159 0.00066 0.00121
O2 0.02875 0.01819 -0.04219
O3 0.00187 -0.00012 0.00370
O4 0.00048 0.00127 -0.00088
O5 0.00214 0.00199 0.00078
O6 0.00060 0.00007 0.00526
O7 -0.00852 0.04641 0.01048
O8 0.03500 0.01778 -0.04096
O9 0.00008 0.00594 -0.01240
O10 0.00172 0.00554 0.00158
O11 0.00175 0.00083 -0.00404
O12 0.00639 -0.00549 0.01036
O13 0.00085 -0.00418 -0.00450
O14 -0.02406 -0.00366 0.01017
O15 -0.02799 0.02327 -0.05061
O16 0.00127 0.01053 0.00156
O17 0.00468 0.00200 -0.00461
O18 -0.03160 0.02772 -0.06077
O19 -0.00733 0.04193 0.01024
O20 -0.00058 -0.00126 -0.00152
O21 0.04148 -0.09417 0.21146
O22 0.00029 -0.00168 -0.00158
O23 -0.02017 -0.00478 0.00995
O24 0.00623 -0.00531 0.01191
O25 -0.00262 0.00387 0.00293
O26 -0.00023 -0.00101 0.00215
O27 -0.00431 -0.00005 -0.00981
O28 -0.00847 -0.02794 -0.02165
O29 0.00636 -0.00157 -0.00515
O30 0.00417 -0.00322 0.00686
O31 0.00279 0.00205 -0.00090
O32 -0.00181 0.00138 0.00207
O33 -0.00089 0.00036 -0.00235
O34 -0.00943 -0.02753 -0.02584
O35 0.00226 -0.00217 -0.00178
O36 -0.00219 0.00040 -0.00476
K1 0.00085 -0.00107 -0.00107
K2 -0.00102 -0.00239 0.00040
K3 0.00048 -0.00073 -0.00072
K4 -0.00097 0.00115 -0.00542
K5 -0.00042 0.00102 0.00166
K6 0.00138 0.00050 -0.00011
K7 -0.00024 0.00151 -0.00400
K8 0.00021 0.00223 -0.00047
K9 -0.00119 0.00250 -0.00398
K10 0.00050 0.00207 -0.00400
K11 -0.00042 -0.00011 0.00212
K12 0.00030 -0.00194 0.00233
Nb1 0.00628 0.00064 -0.02038
Nb2 0.00154 0.01520 0.00942
Nb3 -0.02524 -0.01094 0.01289
Nb4 -0.00233 0.02043 0.00891
Ru1 0.01795 -0.01367 0.03635
Ru2 -0.02548 -0.00615 0.01047
Ru3 -0.00355 -0.03270 -0.02605
Ru4 -0.00500 0.00101 0.00437
Ta1 0.00141 -0.00798 -0.00018
Ta2 0.01363 0.00687 -0.02098
Ta3 0.00029 -0.00226 -0.00277
Ta4 0.02371 -0.00326 -0.00514

O22 moved by 0.01500 0.00000 0.00000
O1 -0.00133 -0.00030 -0.00034
O2 -0.00500 -0.00066 0.00068
O3 0.00108 -0.00117 0.00255
O4 0.00308 0.00753 0.00362
O5 0.00239 0.00044 -0.00102
O6 -0.00077 0.00069 -0.00039
O7 -0.00018 0.00263 0.00081
O8 0.01016 -0.01129 -0.01360
O9 0.00092 -0.00936 0.00416
O10 -0.00524 0.00175 0.00125
O11 -0.00060 -0.00139 0.00045
O12 0.00427 -0.00402 0.00709
O13 0.00371 -0.00026 -0.00084
O14 -0.00054 0.00068 -0.00148
O15 0.00216 0.00022 0.00097
O16 -0.00035 0.00634 0.00242
O17 0.00870 0.01471 0.00003
O18 -0.00079 0.00260 -0.00390
O19 0.00107 -0.00101 -0.00063
O20 0.00325 0.00013 -0.00218
O21 -0.00040 -0.00021 -0.00171
O22 -0.09809 0.00077 0.00091
O23 0.00321 0.00057 -0.00250
O24 0.00395 0.00088 0.01562
O25 -0.00139 0.00527 0.00253
O26 0.00312 -0.00017 0.00131
O27 0.00256 0.00018 0.00159
O28 0.00190 0.00109 0.00157
O29 0.01182 -0.01145 -0.01331
O30 0.00253 -0.00248 0.00092
O31 -0.00489 0.00556 0.00296
O32 -0.00097 -0.00034 -0.00002
O33 -0.00179 -0.00795 0.00062
O34 0.00053 0.00025 -0.00136
O35 0.00858 0.01398 0.00111
O36 -0.00222 0.00454 0.00585
K1 -0.00036 -0.00054 -0.00106
K2 -0.00081 -0.00056 -0.00058
K3 -0.00068 0.00031 -0.00049
K4 -0.00038 -0.00009 -0.00045
K5 0.00412 0.00034 0.00000
K6 -0.00032 -0.00064 -0.00167
K7 0.00214 0.00060 -0.00002
K8 0.00491 0.00099 -0.00014
K9 0.00042 0.00006 0.00018
K10 0.00023 -0.00088 0.00124
K11 -0.00012 -0.00005 -0.00066
K12 0.00277 0.00046 -0.00036
Nb1 -0.00966 -0.00392 0.00597
Nb2 -0.00856 -0.00646 0.00041
Nb3 -0.00122 -0.00138 -0.01074
Nb4 -0.01154 0.00038 0.00032
Ru1 -0.00565 -0.00306 0.00141
Ru2 0.03656 0.00096 -0.00259
Ru3 -0.00173 0.00060 -0.00044
Ru4 0.03733 -0.00285 -0.00127
Ta1 -0.00132 -0.00526 -0.00212
Ta2 -0.00549 -0.00016 -0.00573
Ta3 -0.00113 0.00284 -0.00242
Ta4 0.00606 -0.00044 0.00547

O22 moved by -0.01500 0.00000 0.00000
O1 -0.00061 0.00085 -0.00192
O2 -0.00304 -0.00039 -0.00002
O3 0.00018 -0.00037 0.00069
O4 -0.00032 0.00000 0.00168
O5 0.00423 0.00058 -0.00171
O6 -0.00089 -0.00039 0.00141
O7 -0.00035 0.00308 0.00260
O8 -0.00829 0.01188 0.01020
O9 0.00141 0.00868 -0.00033
O10 0.00684 0.00426 0.00174
O11 -0.00496 -0.00082 0.00152
O12 0.00330 -0.00321 0.00515
O13 -0.00027 -0.00111 -0.00001
O14 0.00000 0.00122 -0.00136
O15 -0.00272 0.00119 -0.00154
O16 0.00021 0.00754 0.00087
O17 -0.01006 -0.01443 0.00027
O18 -0.00104 0.00163 -0.00227
O19 -0.00081 0.00264 0.00205
O20 -0.00071 -0.00033 -0.00182
O21 -0.00025 -0.00086 0.00081
O22 0.09619 0.00311 0.00207
O23 -0.00063 -0.00004 -0.00231
O24 0.00403 -0.00726 -0.00160
O25 -0.00261 0.00189 -0.00120
O26 0.00018 0.00016 0.00146
O27 -0.00228 0.00099 -0.00057
O28 -0.00246 0.00037 0.00248
O29 -0.00584 0.00984 0.00928
O30 0.00304 -0.00345 0.00383
O31 0.00755 0.00725 0.00294
O32 -0.00065 0.00020 0.00013
O33 -0.00045 0.00897 -0.00296
O34 -0.00126 0.00363 0.00130
O35 -0.00983 -0.01693 0.00079
O36 -0.00208 -0.00389 -0.01156
K1 0.00030 0.00032 -0.00025
K2 -0.00087 -0.00115 -0.00075
K3 -0.00033 0.00021 -0.00049
K4 -0.00001 -0.00015 -0.00036
K5 -0.00526 0.00124 -0.00196
K6 0.00045 0.00029 -0.00083
K7 -0.00236 -0.00041 0.00198
K8 -0.00614 0.00190 -0.00247
K9 -0.00030 -0.00003 -0.00038
K10 -0.00046 -0.00098 0.00057
K11 -0.00036 -0.00072 -0.00081
K12 -0.00188 -0.00077 0.00208
Nb1 0.00802 -0.00357 -0.00064
Nb2 0.00912 0.00093 -0.00349
Nb3 0.00181 -0.00663 -0.00434
Nb4 0.00540 0.00104 -0.00765
Ru1 0.00903 0.00095 -0.00192
Ru2 -0.04168 -0.00293 -0.00669
Ru3 -0.00362 -0.00109 -0.00446
Ru4 -0.04066 -0.00368 -0.00383
Ta1 0.00268 -0.00580 0.00665
Ta2 -0.00179 -0.00076 0.00328
Ta3 0.00041 -0.00255 0.00342
Ta4 0.00374 -0.00216 0.00124

O22 moved by -0.00300 0.01470 -0.00002
O1 -0.00124 0.00164 -0.00090
O2 -0.00683 0.00230 0.00091
O3 0.00286 -0.00063 0.00686
O4 0.00522 0.01548 0.00488
O5 0.00021 0.00281 -0.00062
O6 -0.00078 0.00185 -0.00190
O7 -0.00070 0.00295 0.00154
O8 -0.02765 0.00385 0.01726
O9 -0.01896 0.03443 -0.02683
O10 0.00034 0.06259 0.02781
O11 0.00521 0.00297 -0.00367
O12 0.00614 -0.00313 0.01117
O13 0.00105 -0.01293 -0.00549
O14 -0.00251 0.00051 0.00115
O15 -0.00001 0.00025 -0.00006
O16 -0.00010 0.00726 0.00131
O17 0.03084 0.01554 -0.00906
O18 -0.00200 0.00443 -0.00713
O19 -0.00189 0.00725 0.00519
O20 0.00114 -0.00130 -0.00032
O21 0.00022 -0.00229 0.00329
O22 0.01733 -0.25190 -0.06835
O23 0.00074 -0.00079 -0.00057
O24 0.01550 -0.00984 0.02914
O25 0.00002 0.01100 0.00917
O26 0.00528 0.00381 -0.00145
O27 -0.00032 0.00069 -0.00072
O28 -0.00002 -0.00996 -0.00278
O29 -0.02747 0.00206 0.01761
O30 0.00333 -0.00490 0.00602
O31 0.00186 0.07071 0.03109
O32 -0.00321 -0.00076 0.00290
O33 -0.02026 0.03474 -0.02864
O34 -0.00279 0.00758 0.00406
O35 0.03229 0.01527 -0.00889
O36 0.01007 -0.00583 0.02160
K1 -0.00199 -0.00134 -0.00213
K2 0.00042 -0.00567 0.00098
K3 -0.00066 0.00080 -0.00038
K4 -0.00038 0.00031 -0.00061
K5 -0.00219 0.00603 0.00049
K6 -0.00216 -0.00182 -0.00262
K7 -0.00015 0.00517 0.00184
K8 -0.00203 0.00654 0.00009
K9 0.00067 -0.00048 -0.00346
K10 0.00046 -0.00142 -0.00234
K11 0.00143 -0.00505 0.00105
K12 0.00106 0.00537 0.00078
Nb1 0.01709 0.00407 -0.00803
Nb2 -0.02279 -0.01049 0.01160
Nb3 0.00879 -0.04515 0.00382
Nb4 0.01687 0.01169 -0.01298
Ru1 -0.01765 -0.00491 0.01194
Ru2 -0.01103 0.04692 0.00417
Ru3 -0.00046 -0.00374 -0.00614
Ru4 -0.00898 0.02271 -0.00540
Ta1 -0.00799 0.00111 -0.01916
Ta2 -0.01139 0.00500 -0.02112
Ta3 0.01189 -0.03807 0.01096
Ta4 0.00828 -0.00533 0.00112

O22 moved by 0.00300 -0.01470 0.00002
O1 -0.00073 -0.00087 -0.00134
O2 -0.00105 -0.00341 -0.00035
O3 -0.00153 -0.00093 -0.00349
O4 -0.00247 -0.00796 0.00043
O5 0.00630 -0.00175 -0.00205
O6 -0.00087 -0.00153 0.00293
O7 0.00018 0.00275 0.00186
O8 0.02911 -0.00370 -0.02056
O9 0.02096 -0.03471 0.03020
O10 0.00126 -0.05574 -0.02444
O11 -0.01083 -0.00528 0.00565
O12 0.00134 -0.00407 0.00088
O13 0.00240 0.01151 0.00467
O14 0.00200 0.00139 -0.00406
O15 -0.00053 0.00108 -0.00048
O16 -0.00001 0.00637 0.00193
O17 -0.03183 -0.01555 0.00916
O18 0.00015 -0.00022 0.00094
O19 0.00213 -0.00562 -0.00375
O20 0.00146 0.00112 -0.00365
O21 -0.00087 0.00121 -0.00424
O22 -0.01920 0.25517 0.07108
O23 0.00177 0.00129 -0.00427
O24 -0.00755 0.00300 -0.01549
O25 -0.00402 -0.00386 -0.00786
O26 -0.00191 -0.00372 0.00421
O27 0.00060 0.00056 0.00176
O28 -0.00058 0.01147 0.00680
O29 0.03388 -0.00324 -0.02174
O30 0.00223 -0.00101 -0.00124
O31 0.00079 -0.05902 -0.02567
O32 0.00156 0.00062 -0.00274
O33 0.01838 -0.03420 0.02681
O34 0.00208 -0.00371 -0.00414
O35 -0.03403 -0.01796 0.01104
O36 -0.01438 0.00696 -0.02704
K1 0.00191 0.00115 0.00082
K2 -0.00206 0.00398 -0.00233
K3 -0.00035 -0.00027 -0.00060
K4 -0.00002 -0.00056 -0.00019
K5 0.00138 -0.00451 -0.00232
K6 0.00232 0.00145 0.00013
K7 -0.00021 -0.00513 0.00041
K8 0.00043 -0.00360 -0.00284
K9 -0.00054 0.00048 0.00330
K10 -0.00068 -0.00041 0.00412
K11 -0.00196 0.00427 -0.00249
K12 -0.00003 -0.00555 0.00065
Nb1 -0.01858 -0.01139 0.01338
Nb2 0.02347 0.00477 -0.01474
Nb3 -0.00815 0.03781 -0.01843
Nb4 -0.02320 -0.01041 0.00562
Ru1 0.02109 0.00303 -0.01245
Ru2 0.00608 -0.03649 -0.00774
Ru3 -0.00482 0.00319 0.00117
Ru4 0.00548 -0.04083 -0.00504
Ta1 0.00925 -0.01206 0.02347
Ta2 0.00428 -0.00603 0.01901
Ta3 -0.01270 0.03787 -0.01039
Ta4 0.00143 0.00277 0.00572

O22 moved by -0.00475 -0.00580 0.01299
O1 0.00005 -0.00011 -0.00039
O2 -0.00436 -0.00140 0.00129
O3 0.00161 -0.00153 0.00345
O4 0.00021 0.00007 0.00139
O5 0.00267 -0.00044 -0.00035
O6 -0.00097 -0.00090 0.00154
O7 -0.00096 0.00252 0.00399
O8 -0.00748 0.01084 0.00446
O9 0.00648 -0.01302 0.00225
O10 0.00303 0.00329 -0.00433
O11 -0.00267 -0.00124 0.00108
O12 0.00490 -0.00447 0.00817
O13 0.00063 -0.00094 -0.00062
O14 -0.00123 0.00096 0.00048
O15 -0.00191 0.00152 -0.00241
O16 0.00088 0.00680 0.00244
O17 -0.00904 -0.01030 -0.00270
O18 -0.00122 0.00117 -0.00216
O19 -0.00063 0.00260 0.00206
O20 0.00112 0.00015 -0.00144
O21 -0.00051 -0.00061 0.00136
O22 0.02979 0.04058 -0.08286
O23 0.00139 0.00053 -0.00204
O24 0.00989 0.00460 0.01764
O25 -0.00127 0.00653 0.00392
O26 0.00206 -0.00035 0.00119
O27 -0.00138 0.00132 -0.00146
O28 -0.00155 0.00062 0.00178
O29 -0.00505 0.00880 0.00399
O30 0.00290 -0.00324 0.00442
O31 0.00363 0.00603 -0.00333
O32 -0.00204 -0.00007 0.00185
O33 0.00391 -0.01199 -0.00104
O34 -0.00114 0.00354 0.00136
O35 -0.00904 -0.01249 -0.00228
O36 0.00336 0.00825 0.00746
K1 -0.00014 -0.00024 -0.00036
K2 -0.00081 -0.00033 -0.00016
K3 -0.00051 0.00045 -0.00106
K4 -0.00017 0.00007 -0.00095
K5 -0.00062 -0.00004 0.00091
K6 0.00001 -0.00028 -0.00099
K7 -0.00202 -0.00224 0.00621
K8 -0.00159 0.00076 0.00032
K9 0.00012 -0.00035 -0.00081
K10 -0.00004 -0.00136 0.00017
K11 -0.00026 0.00014 -0.00018
K12 -0.00145 -0.00248 0.00586
Nb1 0.00513 -0.00503 0.00118
Nb2 0.00611 0.00067 -0.00111
Nb3 -0.00320 0.00035 -0.01180
Nb4 0.00250 -0.00017 -0.00600
Ru1 0.00620 0.00094 0.00011
Ru2 -0.01419 -0.01745 0.03064
Ru3 -0.00146 -0.00008 -0.00673
Ru4 -0.01323 -0.01818 0.03333
Ta1 -0.00192 -0.00568 -0.00501
Ta2 -0.00709 -0.00035 -0.00877
Ta3 -0.00354 0.00433 -0.00366
Ta4 0.00616 -0.00107 -0.00130

O22 moved by 0.00475 0.00580 -0.01299
O1 -0.00198 0.00067 -0.00188
O2 -0.00370 0.00036 -0.00063
O3 -0.00034 -0.00001 -0.00022
O4 0.00255 0.00744 0.00392
O5 0.00397 0.00145 -0.00239
O6 -0.00071 0.00119 -0.00054
O7 0.00044 0.00318 -0.00059
O8 0.00931 -0.01030 -0.00797
O9 -0.00421 0.01238 0.00167
O10 -0.00143 0.00270 0.00732
O11 -0.00287 -0.00098 0.00089
O12 0.00268 -0.00276 0.00407
O13 0.00285 -0.00044 -0.00021
O14 0.00072 0.00096 -0.00331
O15 0.00135 -0.00013 0.00184
O16 -0.00104 0.00707 0.00087
O17 0.00770 0.01049 0.00302
O18 -0.00059 0.00307 -0.00399
O19 0.00089 -0.00099 -0.00065
O20 0.00143 -0.00034 -0.00253
O21 -0.00016 -0.00044 -0.00227
O22 -0.03163 -0.03670 0.08597
O23 0.00118 -0.00001 -0.00279
O24 -0.00183 -0.01089 -0.00365
O25 -0.00272 0.00062 -0.00259
O26 0.00124 0.00035 0.00158
O27 0.00166 -0.00013 0.00249
O28 0.00093 0.00085 0.00225
O29 0.01108 -0.01037 -0.00793
O30 0.00268 -0.00270 0.00034
O31 -0.00097 0.00676 0.00924
O32 0.00040 -0.00008 -0.00175
O33 -0.00609 0.01296 -0.00137
O34 0.00041 0.00035 -0.00142
O35 0.00772 0.00962 0.00415
O36 -0.00772 -0.00769 -0.01316
K1 0.00008 0.00003 -0.00094
K2 -0.00088 -0.00136 -0.00117
K3 -0.00052 0.00007 0.00007
K4 -0.00021 -0.00032 0.00014
K5 0.00022 0.00151 -0.00262
K6 0.00012 -0.00007 -0.00151
K7 0.00152 0.00213 -0.00357
K8 -0.00042 0.00225 -0.00319
K9 0.00001 0.00037 0.00062
K10 -0.00019 -0.00050 0.00163
K11 -0.00022 -0.00092 -0.00128
K12 0.00264 0.00249 -0.00486
Nb1 -0.00670 -0.00244 0.00421
Nb2 -0.00545 -0.00623 -0.00195
Nb3 0.00380 -0.00833 -0.00331
Nb4 -0.00872 0.00158 -0.00137
Ru1 -0.00287 -0.00301 -0.00064
Ru2 0.00908 0.01547 -0.03993
Ru3 -0.00389 -0.00037 0.00185
Ru4 0.00988 0.01166 -0.03850
Ta1 0.00332 -0.00536 0.00950
Ta2 -0.00022 -0.00059 0.00637
Ta3 0.00278 -0.00404 0.00471
Ta4 0.00364 -0.00157 0.00798

O23 moved by 0.01500 0.00000 0.00000
O1 0.01384 0.04850 0.01088
O2 -0.00632 -0.00131 0.00178
O3 0.00074 -0.00126 0.00250
O4 0.00044 0.00216 0.00095
O5 0.01461 0.00724 -0.00361
O6 -0.00083 -0.00050 0.00129
O7 0.00225 0.00801 0.00499
O8 0.06748 0.01226 -0.02870
O9 0.00176 0.00008 0.00058
O10 0.00283 0.00609 0.00419
O11 0.00487 0.00215 -0.00701
O12 -0.00577 0.01196 -0.02993
O13 0.00160 -0.00372 -0.00287
O14 0.07557 0.01488 -0.03266
O15 -0.01160 0.01599 -0.03389
O16 -0.00107 0.00558 -0.00065
O17 0.00031 -0.00026 0.00057
O18 -0.00102 0.00391 -0.00690
O19 0.01209 0.04802 0.01318
O20 0.00854 -0.00139 -0.00697
O21 0.04899 -0.01635 0.03580
O22 0.00103 0.00177 0.00224
O23 -0.29238 -0.03764 0.08585
O24 0.05511 -0.02125 0.04837
O25 0.01194 -0.03656 -0.02775
O26 -0.00882 -0.00192 0.00633
O27 -0.00194 0.00081 -0.00352
O28 0.01286 -0.03808 -0.02514
O29 0.00278 -0.00096 -0.00145
O30 0.00484 -0.00334 0.00558
O31 0.00108 0.00408 0.00039
O32 -0.01196 -0.00268 0.00480
O33 0.00106 0.00066 0.00217
O34 0.00262 0.00118 0.00019
O35 0.00633 -0.00239 -0.00361
O36 -0.00452 0.00054 -0.00731
K1 0.00586 0.00161 -0.00305
K2 -0.00201 -0.00228 0.00055
K3 -0.00196 -0.00194 0.00127
K4 0.00676 -0.00011 -0.00211
K5 -0.00123 0.00075 0.00180
K6 -0.00088 -0.00004 0.00215
K7 -0.00545 -0.00007 -0.00019
K8 0.00471 0.00184 -0.00442
K9 0.00659 0.00123 -0.00087
K10 -0.00530 -0.00044 -0.00002
K11 0.00034 -0.00039 -0.00084
K12 0.00111 -0.00010 0.00067
Nb1 0.03240 -0.00689 -0.00004
Nb2 0.00439 0.01997 0.00951
Nb3 0.00876 -0.01082 0.01404
Nb4 -0.00745 0.00235 -0.00075
Ru1 0.00930 -0.00618 0.01720
Ru2 -0.03532 0.00504 -0.02073
Ru3 -0.00296 -0.02155 -0.01541
Ru4 -0.00521 -0.00312 0.00000
Ta1 0.00693 0.01915 0.01447
Ta2 0.00635 -0.00205 0.00120
Ta3 -0.00368 -0.02494 -0.01374
Ta4 -0.03139 0.00271 -0.01136

O23 moved by -0.01500 0.00000 0.00000
O1 -0.01561 -0.04845 -0.01337
O2 -0.00189 0.00023 -0.00109
O3 0.00056 -0.00026 0.00072
O4 0.00230 0.00534 0.00439
O5 -0.00798 -0.00622 0.00087
O6 -0.00088 0.00079 -0.00027
O7 -0.00281 -0.00237 -0.00160
O8 -0.06482 -0.01164 0.02490
O9 0.00045 -0.00065 0.00311
O10 -0.00119 -0.00054 -0.00142
O11 -0.01036 -0.00437 0.00895
O12 0.01377 -0.01914 0.04205
O13 0.00187 0.00232 0.00205
O14 -0.07730 -0.01318 0.03026
O15 0.01065 -0.01467 0.03349
O16 0.00093 0.00834 0.00392
O17 -0.00137 0.00047 -0.00041
O18 -0.00077 0.00027 0.00083
O19 -0.01206 -0.04596 -0.01153
O20 -0.00600 0.00122 0.00299
O21 -0.04891 0.01494 -0.03595
O22 -0.00281 0.00202 0.00071
O23 0.29554 0.03822 -0.09076
O24 -0.04791 0.01528 -0.03522
O25 -0.01575 0.04421 0.02931
O26 0.01212 0.00191 -0.00353
O27 0.00220 0.00040 0.00458
O28 -0.01369 0.03902 0.02895
O29 0.00333 -0.00053 -0.00256
O30 0.00071 -0.00261 -0.00083
O31 0.00159 0.00921 0.00569
O32 0.01029 0.00254 -0.00469
O33 -0.00321 0.00030 -0.00447
O34 -0.00338 0.00276 -0.00021
O35 -0.00771 -0.00049 0.00557
O36 0.00018 0.00010 0.00150
K1 -0.00604 -0.00157 0.00165
K2 0.00035 0.00056 -0.00189
K3 0.00093 0.00248 -0.00226
K4 -0.00705 -0.00040 0.00138
K5 0.00077 0.00073 -0.00353
K6 0.00099 -0.00031 -0.00466
K7 0.00522 0.00029 0.00215
K8 -0.00677 0.00105 0.00133
K9 -0.00635 -0.00109 0.00094
K10 0.00508 -0.00146 0.00181
K11 -0.00083 -0.00040 -0.00063
K12 -0.00019 -0.00020 0.00108
Nb1 -0.02312 0.00211 -0.00033
Nb2 -0.00359 -0.02548 -0.01269
Nb3 -0.00806 0.00272 -0.02886
Nb4 0.00121 -0.00101 -0.00661
Ru1 -0.00615 0.00423 -0.01787
Ru2 0.03003 -0.00688 0.01208
Ru3 -0.00229 0.02107 0.01050
Ru4 0.00176 -0.00364 -0.00518
Ta1 -0.00558 -0.03034 -0.00987
Ta2 -0.02461 -0.00145 0.00208
Ta3 0.00281 0.02526 0.01469
Ta4 0.04140 -0.00513 0.01772

O23 moved by -0.00300 0.01470 -0.00002
O1 0.01509 0.01772 0.00022
O2 -0.00450 -0.00063 -0.00088
O3 -0.00058 0.00240 0.00005
O4 0.00133 0.00649 0.00299
O5 0.00850 0.00405 -0.00295
O6 -0.00217 0.00307 -0.00125
O7 -0.00077 0.00598 0.00233
O8 -0.00081 0.00038 -0.00146
O9 0.00040 0.00037 0.00018
O10 0.00050 0.00479 0.00157
O11 -0.00051 0.00000 -0.00128
O12 0.00727 -0.00257 -0.00660
O13 0.00150 -0.00086 -0.00022
O14 -0.00197 0.00340 -0.00150
O15 0.00346 0.00179 -0.01188
O16 -0.00020 0.00989 0.00200
O17 -0.00105 -0.00039 -0.00069
O18 -0.00171 0.00285 -0.00489
O19 0.01562 0.01876 0.00226
O20 -0.00129 0.00065 -0.00013
O21 -0.01203 -0.00300 -0.00522
O22 -0.00099 0.00101 0.00133
O23 0.02282 -0.09327 -0.00251
O24 -0.00677 -0.00587 0.00259
O25 -0.01638 0.01392 0.01567
O26 0.00161 0.00295 0.00203
O27 0.00074 0.00052 0.00251
O28 -0.01521 0.01177 0.01748
O29 0.00265 -0.00076 -0.00086
O30 0.00334 -0.00274 0.00341
O31 0.00111 0.00633 0.00305
O32 -0.00078 0.00253 0.00058
O33 -0.00030 0.00073 0.00020
O34 -0.00048 0.00096 -0.00033
O35 -0.00337 -0.00077 0.00278
O36 -0.00140 0.00015 -0.00072
K1 -0.00080 0.00280 -0.00085
K2 -0.00119 -0.00128 -0.00017
K3 -0.00095 -0.00038 0.00009
K4 -0.00039 0.00132 -0.00014
K5 -0.00021 0.00122 -0.00135
K6 0.00004 0.00032 -0.00167
K7 0.00019 0.00022 0.00081
K8 -0.00156 0.00382 -0.00183
K9 -0.00052 0.00255 -0.00012
K10 0.00033 -0.00057 0.00087
K11 -0.00018 -0.00060 -0.00070
K12 0.00054 -0.00036 0.00084
Nb1 -0.00530 0.02430 0.00149
Nb2 0.00239 -0.01527 -0.00646
Nb3 0.00132 -0.00714 -0.00064
Nb4 -0.00239 0.00228 -0.00668
Ru1 0.00260 -0.00346 0.00491
Ru2 0.00042 -0.00028 -0.00061
Ru3 -0.00429 -0.01229 -0.00512
Ru4 -0.00102 -0.00175 -0.00530
Ta1 0.00209 -0.01745 -0.00312
Ta2 -0.00918 0.02576 -0.00036
Ta3 -0.00314 -0.01326 -0.00238
Ta4 0.00853 -0.00311 0.00856

O23 moved by 0.00300 -0.01470 0.00002
O1 -0.01735 -0.01735 -0.00248
O2 -0.00349 -0.00041 0.00152
O3 0.00181 -0.00394 0.00318
O4 0.00142 0.00098 0.00228
O5 -0.00185 -0.00302 0.00020
O6 0.00053 -0.00277 0.00227
O7 0.00027 -0.00019 0.00111
O8 0.00214 0.00001 -0.00177
O9 0.00187 -0.00101 0.00364
O10 0.00109 0.00061 0.00115
O11 -0.00501 -0.00222 0.00323
O12 0.00025 -0.00456 0.01878
O13 0.00197 -0.00049 -0.00061
O14 0.00193 -0.00139 -0.00159
O15 -0.00396 -0.00050 0.01137
O16 0.00005 0.00405 0.00134
O17 -0.00033 0.00054 0.00097
O18 -0.00011 0.00140 -0.00132
O19 -0.01506 -0.01692 -0.00083
O20 0.00380 -0.00084 -0.00382
O21 0.01136 0.00204 0.00426
O22 -0.00082 0.00293 0.00169
O23 -0.02028 0.09381 -0.00231
O24 0.01484 -0.00061 0.01153
O25 0.01212 -0.00673 -0.01409
O26 0.00165 -0.00292 0.00073
O27 -0.00047 0.00069 -0.00150
O28 0.01488 -0.01035 -0.01370
O29 0.00345 -0.00073 -0.00315
O30 0.00224 -0.00319 0.00136
O31 0.00155 0.00696 0.00306
O32 -0.00085 -0.00269 -0.00044
O33 -0.00189 0.00024 -0.00253
O34 -0.00023 0.00284 0.00022
O35 0.00205 -0.00210 -0.00085
O36 -0.00294 0.00048 -0.00502
K1 0.00052 -0.00241 -0.00067
K2 -0.00049 -0.00041 -0.00115
K3 -0.00007 0.00088 -0.00108
K4 0.00020 -0.00214 -0.00048
K5 -0.00027 0.00025 -0.00039
K6 0.00009 -0.00065 -0.00082
K7 -0.00043 -0.00005 0.00112
K8 -0.00040 -0.00083 -0.00107
K9 0.00066 -0.00250 -0.00002
K10 -0.00055 -0.00127 0.00094
K11 -0.00031 -0.00017 -0.00075
K12 0.00037 0.00003 0.00089
Nb1 0.00266 -0.03201 0.00430
Nb2 -0.00172 0.00975 0.00342
Nb3 -0.00071 -0.00093 -0.01439
Nb4 -0.00387 -0.00089 -0.00065
Ru1 0.00073 0.00146 -0.00542
Ru2 -0.00540 -0.00132 -0.00861
Ru3 -0.00110 0.01168 0.00015
Ru4 -0.00240 -0.00511 0.00005
Ta1 -0.00065 0.00629 0.00756
Ta2 0.00299 -0.02644 -0.00255
Ta3 0.00243 0.01370 0.00344
Ta4 0.00110 0.00044 -0.00171

O23 moved by -0.00475 -0.00580 0.01299
O1 -0.01467 -0.03724 -0.01527
O2 -0.00152 -0.00096 0.00179
O3 0.00012 -0.00086 -0.00048
O4 0.00194 0.00314 0.00432
O5 -0.00465 -0.00487 -0.00025
O6 -0.00137 0.00027 -0.00164
O7 -0.00135 -0.00348 -0.00120
O8 -0.04696 -0.00899 0.01881
O9 0.00271 -0.00269 0.00775
O10 0.00003 -0.00150 -0.00117
O11 -0.01473 -0.00623 0.01318
O12 0.00296 -0.02730 0.06077
O13 0.00182 0.00327 0.00360
O14 -0.05461 -0.01078 0.02476
O15 -0.00012 -0.02207 0.04991
O16 0.00058 0.00622 0.00427
O17 -0.00089 -0.00026 0.00132
O18 0.00149 -0.00152 0.00500
O19 -0.01112 -0.03472 -0.01293
O20 -0.00492 0.00097 0.00247
O21 -0.01176 0.00899 -0.02268
O22 -0.00170 0.00397 0.00233
O23 0.18539 0.06744 -0.15451
O24 -0.01043 0.00845 -0.01945
O25 -0.01519 0.03740 0.01917
O26 0.00984 0.00083 -0.00329
O27 0.00156 0.00062 0.00464
O28 -0.01285 0.03201 0.01867
O29 0.00354 0.00030 -0.00052
O30 0.00174 -0.00234 0.00029
O31 0.00149 0.01072 0.00756
O32 0.00802 0.00148 -0.00430
O33 -0.00223 0.00059 -0.00360
O34 -0.00183 0.00450 0.00169
O35 -0.00645 -0.00071 0.00488
O36 -0.00035 0.00019 0.00182
K1 -0.00337 -0.00257 0.00369
K2 0.00044 0.00083 -0.00154
K3 0.00110 0.00260 -0.00205
K4 -0.00440 -0.00087 0.00331
K5 0.00097 0.00034 -0.00348
K6 0.00127 -0.00058 -0.00464
K7 0.00324 -0.00001 0.00277
K8 -0.00440 0.00012 0.00272
K9 -0.00392 -0.00206 0.00238
K10 0.00312 -0.00173 0.00244
K11 -0.00095 -0.00025 -0.00133
K12 -0.00036 -0.00009 0.00031
Nb1 -0.00959 -0.01164 0.02993
Nb2 -0.00152 -0.01875 -0.00873
Nb3 -0.00825 0.00800 -0.04223
Nb4 -0.00005 -0.00390 -0.00979
Ru1 -0.00628 0.00868 -0.02761
Ru2 0.01619 -0.00242 0.00009
Ru3 -0.00318 0.01770 0.00989
Ru4 0.00059 -0.00662 -0.00785
Ta1 -0.00317 -0.02391 -0.00684
Ta2 -0.00694 -0.01027 0.02291
Ta3 0.00129 0.02174 0.01445
Ta4 0.02464 0.00082 0.00347

O23 moved by 0.00475 0.00580 -0.01299
O1 0.01279 0.03760 0.01275
O2 -0.00643 -0.00007 -0.00120
O3 0.00115 -0.00067 0.00368
O4 0.00079 0.00443 0.00103
O5 0.01129 0.00590 -0.00249
O6 -0.00031 0.00003 0.00267
O7 0.00080 0.00920 0.00459
O8 0.04913 0.00956 -0.02250
O9 -0.00041 0.00203 -0.00389
O10 0.00159 0.00700 0.00395
O11 0.00924 0.00402 -0.01124
O12 0.00453 0.01961 -0.04745
O13 0.00164 -0.00471 -0.00445
O14 0.05358 0.01251 -0.02723
O15 -0.00043 0.02394 -0.05157
O16 -0.00071 0.00762 -0.00100
O17 -0.00053 0.00040 -0.00099
O18 -0.00337 0.00578 -0.01124
O19 0.01126 0.03647 0.01458
O20 0.00747 -0.00116 -0.00646
O21 0.01067 -0.01003 0.02172
O22 -0.00009 -0.00012 0.00067
O23 -0.18281 -0.06701 0.14989
O24 0.01883 -0.01482 0.03350
O25 0.01126 -0.02996 -0.01788
O26 -0.00655 -0.00082 0.00608
O27 -0.00129 0.00058 -0.00359
O28 0.01215 -0.03083 -0.01458
O29 0.00257 -0.00180 -0.00349
O30 0.00381 -0.00360 0.00444
O31 0.00119 0.00264 -0.00143
O32 -0.00966 -0.00162 0.00440
O33 0.00008 0.00037 0.00131
O34 0.00110 -0.00063 -0.00179
O35 0.00505 -0.00215 -0.00291
O36 -0.00401 0.00045 -0.00762
K1 0.00321 0.00265 -0.00509
K2 -0.00213 -0.00254 0.00019
K3 -0.00212 -0.00206 0.00109
K4 0.00408 0.00034 -0.00402
K5 -0.00146 0.00115 0.00174
K6 -0.00113 0.00021 0.00213
K7 -0.00347 0.00020 -0.00082
K8 0.00238 0.00275 -0.00585
K9 0.00412 0.00221 -0.00230
K10 -0.00334 -0.00013 -0.00064
K11 0.00047 -0.00054 -0.00013
K12 0.00128 -0.00021 0.00143
Nb1 0.01509 0.00525 -0.02679
Nb2 0.00228 0.01313 0.00550
Nb3 0.00860 -0.01594 0.02696
Nb4 -0.00621 0.00531 0.00249
Ru1 0.00990 -0.01078 0.02725
Ru2 -0.02144 0.00086 -0.00937
Ru3 -0.00213 -0.01817 -0.01477
Ru4 -0.00401 -0.00023 0.00259
Ta1 0.00454 0.01283 0.01147
Ta2 -0.00714 0.00846 -0.02334
Ta3 -0.00209 -0.02142 -0.01349
Ta4 -0.01465 -0.00349 0.00347

O24 moved by 0.01500 0.00000 0.00000
O1 -0.00134 -0.02742 -0.00415
O2 -0.00429 -0.00133 0.00285
O3 -0.00098 -0.00146 -0.00025
O4 0.00168 0.00306 0.00186
O5 0.00314 -0.00065 -0.00240
O6 0.00024 0.00116 -0.00026
O7 -0.00023 0.00273 0.00163
O8 0.03758 -0.00192 0.00256
O9 0.00929 -0.01201 0.02820
O10 0.00049 -0.01562 -0.00032
O11 -0.00356 -0.00185 0.00310
O12 0.02430 -0.01958 0.04361
O13 0.00155 0.00035 -0.00011
O14 -0.01201 0.00257 -0.00498
O15 0.00230 0.00223 -0.00382
O16 0.00076 0.00880 0.00515
O17 -0.00883 0.00245 -0.00529
O18 -0.00064 0.00151 -0.00159
O19 0.00289 0.00183 -0.00006
O20 -0.00107 0.00024 -0.00056
O21 0.00427 -0.00025 -0.00107
O22 -0.00090 0.01366 0.01350
O23 0.05314 -0.00032 -0.00058
O24 -0.14598 0.03663 -0.08268
O25 -0.00177 0.02227 0.01926
O26 0.00221 -0.00121 -0.00013
O27 0.00062 0.00030 0.00013
O28 0.00282 -0.00010 0.00019
O29 0.00070 -0.00080 -0.00090
O30 0.00334 -0.00331 0.00259
O31 0.00200 0.00901 0.00602
O32 0.00128 0.00110 0.00022
O33 -0.00326 0.00014 -0.00440
O34 -0.00072 0.00280 0.00053
O35 0.00175 -0.00051 0.00061
O36 0.00064 0.00018 0.00348
K1 0.00315 -0.00029 0.00136
K2 -0.00209 0.00016 -0.00041
K3 0.00018 0.00104 -0.00130
K4 -0.00164 0.00115 -0.00066
K5 -0.00144 -0.00013 -0.00185
K6 0.00049 -0.00017 -0.00255
K7 0.00348 0.00097 0.00250
K8 0.00282 0.00008 -0.00027
K9 -0.00134 -0.00079 -0.00164
K10 0.00347 -0.00206 0.00145
K11 0.00060 0.00036 -0.00111
K12 0.00100 -0.00032 -0.00011
Nb1 -0.04269 -0.01226 0.02297
Nb2 -0.00336 -0.00235 0.00078
Nb3 -0.01075 0.00473 -0.03483
Nb4 -0.00063 0.00029 -0.00487
Ru1 0.00500 -0.00098 -0.00048
Ru2 0.03890 -0.00077 -0.00539
Ru3 -0.00508 -0.00109 -0.00197
Ru4 -0.00141 -0.01197 -0.00794
Ta1 0.00016 -0.01802 -0.00765
Ta2 0.02888 -0.00396 0.00706
Ta3 0.00342 0.02216 0.01472
Ta4 0.00750 -0.00049 0.00027

O24 moved by -0.01500 0.00000 0.00000
O1 -0.00075 0.02812 0.00185
O2 -0.00373 0.00027 -0.00221
O3 0.00223 -0.00007 0.00347
O4 0.00107 0.00445 0.00345
O5 0.00351 0.00169 -0.00034
O6 -0.00189 -0.00087 0.00130
O7 -0.00028 0.00302 0.00179
O8 -0.03683 0.00251 -0.00626
O9 -0.00714 0.01151 -0.02467
O10 0.00122 0.02119 0.00315
O11 -0.00192 -0.00036 -0.00120
O12 -0.01658 0.01236 -0.03137
O13 0.00192 -0.00174 -0.00074
O14 0.01184 -0.00047 0.00168
O15 -0.00296 -0.00081 0.00318
O16 -0.00091 0.00508 -0.00187
O17 0.00749 -0.00230 0.00559
O18 -0.00120 0.00277 -0.00470
O19 -0.00265 -0.00012 0.00154
O20 0.00364 -0.00043 -0.00345
O21 -0.00480 -0.00089 0.00032
O22 -0.00081 -0.00988 -0.01050
O23 -0.04989 0.00071 -0.00396
O24 0.15369 -0.04259 0.09596
O25 -0.00239 -0.01521 -0.01808
O26 0.00104 0.00121 0.00294
O27 -0.00034 0.00090 0.00089
O28 -0.00344 0.00150 0.00383
O29 0.00541 -0.00070 -0.00311
O30 0.00223 -0.00261 0.00217
O31 0.00066 0.00429 0.00008
O32 -0.00293 -0.00125 -0.00010
O33 0.00110 0.00081 0.00212
O34 0.00003 0.00102 -0.00064
O35 -0.00312 -0.00235 0.00134
O36 -0.00501 0.00046 -0.00929
K1 -0.00301 0.00034 -0.00268
K2 0.00041 -0.00188 -0.00091
K3 -0.00120 -0.00054 0.00033
K4 0.00126 -0.00139 -0.00016
K5 0.00096 0.00161 0.00014
K6 -0.00036 -0.00017 0.00008
K7 -0.00396 -0.00105 -0.00060
K8 -0.00455 0.00272 -0.00280
K9 0.00149 0.00082 0.00144
K10 -0.00394 0.00041 0.00052
K11 -0.00108 -0.00114 -0.00035
K12 -0.00008 0.00000 0.00185
Nb1 0.04132 0.00487 -0.01778
Nb2 0.00408 -0.00319 -0.00391
Nb3 0.01135 -0.01280 0.01993
Nb4 -0.00567 0.00112 -0.00241
Ru1 -0.00165 -0.00109 0.00010
Ru2 -0.04442 -0.00018 -0.00535
Ru3 -0.00028 0.00051 -0.00298
Ru4 -0.00200 0.00515 0.00269
Ta1 0.00127 0.00703 0.01229
Ta2 -0.03523 0.00167 -0.00635
Ta3 -0.00418 -0.02195 -0.01384
Ta4 0.00198 -0.00212 0.00655

O24 moved by -0.00300 0.01470 -0.00002
O1 -0.01185 0.04895 -0.00346
O2 -0.00234 0.00062 -0.00318
O3 0.00013 0.00376 0.00256
O4 0.00177 0.00627 0.00300
O5 0.00367 0.00353 -0.00047
O6 -0.00003 0.00140 0.00132
O7 0.00051 0.00520 0.00155
O8 -0.01787 -0.00400 0.00019
O9 -0.01220 0.00536 -0.02475
O10 -0.00885 0.03821 -0.00325
O11 -0.00056 0.00002 -0.00204
O12 -0.01642 0.01292 -0.03177
O13 0.00216 -0.00300 -0.00153
O14 0.01838 0.00493 -0.02039
O15 -0.00012 -0.00158 0.00314
O16 -0.00083 0.00656 -0.00090
O17 0.01090 0.00228 -0.01177
O18 -0.00161 0.00484 -0.00948
O19 -0.00096 0.00040 0.00172
O20 0.00223 -0.00028 -0.00260
O21 -0.00060 -0.00230 0.00152
O22 0.00310 -0.00602 0.00682
O23 -0.02706 -0.00586 0.00108
O24 0.07263 -0.14231 0.09632
O25 0.00164 -0.00809 0.00366
O26 0.00031 0.00303 0.00323
O27 -0.00026 0.00101 0.00087
O28 -0.00159 0.00106 0.00355
O29 0.00417 -0.00073 -0.00236
O30 0.00235 -0.00247 0.00217
O31 0.00074 0.00555 0.00083
O32 -0.00096 -0.00006 0.00015
O33 -0.00019 0.00348 0.00225
O34 0.00049 -0.00037 -0.00151
O35 -0.00149 -0.00130 0.00179
O36 -0.00293 0.00048 -0.00458
K1 0.00040 0.00398 -0.00222
K2 0.00044 -0.00186 -0.00091
K3 -0.00104 -0.00138 0.00113
K4 0.00143 -0.00128 -0.00016
K5 0.00035 0.00169 -0.00049
K6 -0.00001 0.00028 0.00011
K7 -0.00134 0.00283 -0.00112
K8 -0.00284 0.00481 -0.00286
K9 0.00069 0.00085 0.00068
K10 -0.00220 0.00255 0.00048
K11 -0.00088 -0.00171 0.00031
K12 0.00018 0.00030 0.00185
Nb1 0.02100 0.00465 -0.01218
Nb2 0.00153 -0.00630 -0.00390
Nb3 0.01127 -0.01309 0.02016
Nb4 -0.00411 0.00307 -0.00237
Ru1 -0.00671 -0.00233 0.00496
Ru2 -0.01132 0.04067 -0.00498
Ru3 -0.00298 -0.00280 -0.00301
Ru4 -0.00225 0.00018 -0.00208
Ta1 0.00095 -0.00260 0.00540
Ta2 -0.01089 0.03214 -0.00618
Ta3 -0.00048 -0.04186 -0.01967
Ta4 -0.00761 -0.00431 0.01337

O24 moved by 0.00300 -0.01470 0.00002
O1 0.01017 -0.04909 0.00147
O2 -0.00568 -0.00167 0.00381
O3 0.00122 -0.00540 0.00081
O4 0.00098 0.00123 0.00231
O5 0.00289 -0.00251 -0.00222
O6 -0.00162 -0.00110 -0.00028
O7 -0.00102 0.00054 0.00186
O8 0.01957 0.00436 -0.00355
O9 0.01432 -0.00591 0.02827
O10 0.01014 -0.03177 0.00576
O11 -0.00495 -0.00224 0.00398
O12 0.02403 -0.02030 0.04402
O13 0.00132 0.00162 0.00068
O14 -0.01886 -0.00286 0.01740
O15 -0.00042 0.00295 -0.00367
O16 0.00069 0.00730 0.00419
O17 -0.01208 -0.00217 0.01202
O18 -0.00022 -0.00059 0.00326
O19 0.00120 0.00122 -0.00029
O20 0.00035 0.00008 -0.00141
O21 -0.00006 0.00123 -0.00243
O22 -0.00488 0.00994 -0.00377
O23 0.02941 0.00649 -0.00592
O24 -0.06508 0.13627 -0.08313
O25 -0.00576 0.01486 -0.00278
O26 0.00302 -0.00300 -0.00046
O27 0.00054 0.00019 0.00015
O28 0.00097 0.00044 0.00052
O29 0.00194 -0.00076 -0.00166
O30 0.00322 -0.00345 0.00259
O31 0.00191 0.00772 0.00525
O32 -0.00070 -0.00010 -0.00002
O33 -0.00204 -0.00243 -0.00463
O34 -0.00119 0.00420 0.00140
O35 0.00011 -0.00156 0.00017
O36 -0.00148 0.00017 -0.00129
K1 -0.00023 -0.00391 0.00086
K2 -0.00210 0.00017 -0.00042
K3 0.00002 0.00189 -0.00212
K4 -0.00182 0.00102 -0.00066
K5 -0.00083 -0.00021 -0.00125
K6 0.00014 -0.00063 -0.00258
K7 0.00087 -0.00288 0.00307
K8 0.00114 -0.00198 -0.00021
K9 -0.00054 -0.00082 -0.00086
K10 0.00172 -0.00423 0.00149
K11 0.00039 0.00094 -0.00175
K12 0.00074 -0.00062 -0.00011
Nb1 -0.02239 -0.01205 0.01740
Nb2 -0.00084 0.00071 0.00076
Nb3 -0.01064 0.00506 -0.03506
Nb4 -0.00220 -0.00169 -0.00491
Ru1 0.01002 0.00030 -0.00545
Ru2 0.00541 -0.04211 -0.00573
Ru3 -0.00232 0.00229 -0.00195
Ru4 -0.00111 -0.00703 -0.00307
Ta1 0.00043 -0.00819 -0.00076
Ta2 0.00519 -0.03369 0.00692
Ta3 -0.00027 0.04205 0.02053
Ta4 0.01731 0.00170 -0.00656

O24 moved by -0.00475 -0.00580 0.01299
O1 0.00753 -0.04311 -0.01043
O2 -0.00807 -0.00279 0.00679
O3 -0.00021 -0.00148 -0.00229
O4 0.00054 -0.00016 0.00186
O5 0.00338 -0.00146 -0.00341
O6 -0.00223 -0.00022 -0.00213
O7 -0.00183 -0.00142 0.00145
O8 0.01581 0.00490 -0.01292
O9 0.02560 -0.01618 0.03771
O10 0.00687 -0.02493 -0.00463
O11 -0.00725 -0.00319 0.00648
O12 0.03568 -0.02960 0.06717
O13 0.00037 0.00338 0.00323
O14 -0.03547 -0.01883 0.04278
O15 -0.00269 0.00327 -0.00636
O16 0.00136 0.01018 0.00741
O17 -0.02096 -0.01293 0.02922
O18 0.00058 -0.00401 0.01102
O19 0.00064 0.00051 -0.00148
O20 -0.00233 0.00103 0.00177
O21 -0.00338 0.00169 -0.00558
O22 0.00498 0.02154 0.01752
O23 0.02787 0.00637 -0.01629
O24 -0.04196 0.09991 -0.22577
O25 0.00728 0.03588 0.02674
O26 0.00361 -0.00191 -0.00180
O27 -0.00012 0.00075 0.00189
O28 0.00042 -0.00051 -0.00090
O29 -0.00024 -0.00017 0.00106
O30 0.00261 -0.00294 0.00428
O31 0.00241 0.01048 0.00792
O32 0.00152 0.00132 -0.00040
O33 -0.00302 0.00028 -0.00722
O34 -0.00258 0.00634 0.00437
O35 0.00174 -0.00062 -0.00018
O36 0.00253 0.00005 0.00754
K1 -0.00119 -0.00329 0.00403
K2 -0.00209 0.00017 0.00030
K3 -0.00005 0.00264 -0.00262
K4 -0.00182 0.00102 -0.00013
K5 -0.00138 -0.00037 -0.00167
K6 0.00016 -0.00059 -0.00491
K7 0.00070 -0.00130 0.00613
K8 -0.00210 0.00104 0.00441
K9 -0.00148 -0.00088 -0.00150
K10 0.00105 -0.00326 0.00512
K11 0.00048 0.00136 -0.00202
K12 0.00080 -0.00060 -0.00177
Nb1 -0.01900 -0.01126 0.02440
Nb2 -0.00106 0.00038 0.00338
Nb3 -0.01670 0.00990 -0.05173
Nb4 0.00181 -0.00463 -0.01283
Ru1 0.01839 0.00346 -0.01179
Ru2 -0.01571 -0.01745 0.03190
Ru3 -0.00270 0.00209 0.00021
Ru4 -0.00266 -0.01703 -0.01053
Ta1 -0.00205 -0.02635 -0.01318
Ta2 -0.00753 -0.01817 0.03952
Ta3 0.00042 0.03451 0.02614
Ta4 0.03275 0.00714 -0.01729

O24 moved by 0.00475 0.00580 -0.01299
O1 -0.00947 0.04367 0.00790
O2 0.00006 0.00175 -0.00619
O3 0.00146 -0.00007 0.00549
O4 0.00221 0.00775 0.00351
O5 0.00326 0.00249 0.00068
O6 0.00057 0.00052 0.00317
O7 0.00131 0.00709 0.00191
O8 -0.01389 -0.00455 0.00975
O9 -0.02368 0.01580 -0.03445
O10 -0.00530 0.03065 0.00764
O11 0.00178 0.00096 -0.00452
O12 -0.02799 0.02213 -0.05436
O13 0.00311 -0.00484 -0.00409
O14 0.03444 0.02039 -0.04488
O15 0.00224 -0.00198 0.00602
O16 -0.00151 0.00361 -0.00417
O17 0.02030 0.01349 -0.02981
O18 -0.00242 0.00825 -0.01721
O19 -0.00040 0.00107 0.00290
O20 0.00491 -0.00123 -0.00580
O21 0.00264 -0.00269 0.00452
O22 -0.00681 -0.01798 -0.01452
O23 -0.02604 -0.00576 0.01124
O24 0.04867 -0.10525 0.23768
O25 -0.01128 -0.02856 -0.02562
O26 -0.00035 0.00192 0.00460
O27 0.00040 0.00046 -0.00083
O28 -0.00104 0.00204 0.00499
O29 0.00636 -0.00132 -0.00507
O30 0.00295 -0.00299 0.00043
O31 0.00025 0.00287 -0.00178
O32 -0.00316 -0.00147 0.00049
O33 0.00088 0.00068 0.00498
O34 0.00187 -0.00246 -0.00447
O35 -0.00315 -0.00224 0.00217
O36 -0.00691 0.00059 -0.01336
K1 0.00133 0.00338 -0.00537
K2 0.00042 -0.00187 -0.00165
K3 -0.00096 -0.00211 0.00166
K4 0.00143 -0.00127 -0.00066
K5 0.00090 0.00186 -0.00009
K6 -0.00003 0.00022 0.00241
K7 -0.00112 0.00124 -0.00420
K8 0.00038 0.00176 -0.00752
K9 0.00161 0.00090 0.00135
K10 -0.00145 0.00157 -0.00314
K11 -0.00097 -0.00216 0.00054
K12 0.00012 0.00030 0.00353
Nb1 0.01773 0.00394 -0.01933
Nb2 0.00182 -0.00605 -0.00665
Nb3 0.01736 -0.01797 0.03687
Nb4 -0.00813 0.00604 0.00558
Ru1 -0.01534 -0.00544 0.01117
Ru2 0.00711 0.01800 -0.04603
Ru3 -0.00266 -0.00256 -0.00506
Ru4 -0.00077 0.01019 0.00521
Ta1 0.00348 0.01539 0.01792
Ta2 0.00538 0.01388 -0.03432
Ta3 -0.00120 -0.03431 -0.02531
Ta4 -0.02273 -0.00975 0.02416

O25 moved by 0.01500 0.00000 0.00000
O1 0.00167 0.00022 -0.00056
O2 -0.00151 -0.00044 0.00009
O3 0.00078 -0.01301 0.00697
O4 0.00144 0.00341 0.00151
O5 0.00669 0.00074 -0.00204
O6 -0.00071 0.00077 -0.00059
O7 0.00233 0.00878 0.00329
O8 0.00367 0.00079 -0.00209
O9 0.00199 -0.00101 0.00363
O10 0.00071 0.00289 0.00267
O11 -0.00376 -0.00140 0.00122
O12 0.00332 -0.01545 0.01132
O13 0.00301 -0.00322 -0.00229
O14 0.01426 0.02093 -0.00284
O15 -0.00070 0.00144 -0.00250
O16 0.00259 0.00517 0.00138
O17 -0.00065 -0.00013 -0.00001
O18 -0.00077 0.00297 -0.00451
O19 0.00270 0.00142 0.00014
O20 0.01577 -0.01243 -0.01779
O21 0.00313 -0.00116 0.00125
O22 -0.00029 0.00414 0.00354
O23 0.01518 -0.01160 -0.01798
O24 0.00439 0.00065 0.01960
O25 -0.09738 0.00300 -0.00075
O26 0.00064 -0.00027 0.00173
O27 -0.00010 0.00123 -0.00160
O28 0.00096 -0.00178 0.00007
O29 0.00582 -0.00020 -0.00235
O30 0.00605 -0.00368 0.00427
O31 0.00107 0.00662 0.00422
O32 0.01419 0.01929 -0.00171
O33 -0.00019 -0.00018 0.00064
O34 0.00266 0.00249 -0.00068
O35 -0.00069 -0.00164 0.00076
O36 -0.00205 0.00426 0.00884
K1 0.00253 -0.00019 -0.00059
K2 -0.00105 -0.00081 -0.00062
K3 -0.00047 0.00062 -0.00033
K4 0.00010 0.00038 -0.00031
K5 0.00023 0.00085 -0.00035
K6 0.00257 -0.00034 -0.00079
K7 -0.00070 -0.00045 0.00038
K8 -0.00046 0.00159 -0.00102
K9 0.00309 -0.00014 0.00011
K10 0.00071 -0.00078 0.00042
K11 -0.00046 -0.00038 -0.00075
K12 0.00006 -0.00059 0.00033
Nb1 -0.01331 -0.00485 0.00829
Nb2 0.00184 -0.00174 0.00160
Nb3 -0.00110 -0.00037 -0.01262
Nb4 -0.01639 0.00018 0.00143
Ru1 0.00300 -0.00009 0.00259
Ru2 -0.00551 -0.00055 -0.01007
Ru3 -0.01459 -0.00429 0.00043
Ru4 -0.00439 -0.00321 -0.00785
Ta1 0.02631 -0.00520 0.00300
Ta2 0.02306 0.00088 -0.00133
Ta3 -0.00295 0.00278 -0.00510
Ta4 -0.00832 -0.00690 0.00637

O25 moved by -0.01500 0.00000 0.00000
O1 -0.00362 0.00082 -0.00150
O2 -0.00662 -0.00067 0.00060
O3 0.00058 0.01149 -0.00370
O4 0.00131 0.00409 0.00380
O5 0.00003 0.00033 -0.00073
O6 -0.00096 -0.00046 0.00159
O7 -0.00285 -0.00306 0.00012
O8 -0.00182 -0.00031 -0.00140
O9 0.00026 0.00038 0.00014
O10 0.00091 0.00265 0.00010
O11 -0.00170 -0.00083 0.00070
O12 0.00415 0.00821 0.00088
O13 0.00045 0.00189 0.00149
O14 -0.01488 -0.01940 -0.00003
O15 0.00014 -0.00004 0.00192
O16 -0.00272 0.00820 0.00169
O17 -0.00068 0.00030 0.00027
O18 -0.00105 0.00125 -0.00165
O19 -0.00248 0.00022 0.00127
O20 -0.01333 0.01250 0.01407
O21 -0.00379 0.00007 -0.00217
O22 -0.00151 -0.00024 -0.00053
O23 -0.01251 0.01187 0.01289
O24 0.00377 -0.00706 -0.00549
O25 0.09328 0.00426 0.00208
O26 0.00259 0.00027 0.00108
O27 0.00039 -0.00004 0.00265
O28 -0.00155 0.00320 0.00394
O29 0.00024 -0.00129 -0.00161
O30 -0.00049 -0.00222 0.00049
O31 0.00159 0.00663 0.00188
O32 -0.01570 -0.01908 0.00183
O33 -0.00198 0.00113 -0.00292
O34 -0.00334 0.00136 0.00062
O35 -0.00066 -0.00123 0.00119
O36 -0.00242 -0.00359 -0.01467
K1 -0.00257 -0.00001 -0.00077
K2 -0.00063 -0.00089 -0.00070
K3 -0.00058 -0.00010 -0.00064
K4 -0.00046 -0.00061 -0.00051
K5 -0.00072 0.00062 -0.00137
K6 -0.00245 -0.00003 -0.00165
K7 0.00044 0.00065 0.00158
K8 -0.00147 0.00141 -0.00184
K9 -0.00231 0.00009 -0.00009
K10 -0.00151 -0.00101 0.00121
K11 -0.00001 -0.00039 -0.00072
K12 0.00088 0.00027 0.00141
Nb1 0.01170 -0.00256 -0.00285
Nb2 -0.00111 -0.00381 -0.00473
Nb3 0.00174 -0.00746 -0.00229
Nb4 0.01018 0.00116 -0.00886
Ru1 0.00031 -0.00197 -0.00307
Ru2 0.00034 -0.00113 0.00097
Ru3 0.00915 0.00371 -0.00527
Ru4 0.00102 -0.00363 0.00262
Ta1 -0.02496 -0.00718 0.00101
Ta2 -0.03036 -0.00055 -0.00058
Ta3 0.00213 -0.00262 0.00597
Ta4 0.01821 0.00441 0.00029

O25 moved by -0.00300 0.01470 -0.00002
O1 -0.00346 0.07498 0.02620
O2 -0.00139 0.00271 -0.00230
O3 -0.02546 0.04497 -0.03545
O4 0.00119 0.00330 0.00205
O5 0.00744 0.00380 -0.00456
O6 -0.00154 0.00212 -0.00280
O7 0.00401 0.01507 0.00396
O8 -0.00057 -0.00114 0.00019
O9 0.00258 -0.00021 0.00511
O10 0.00063 0.00081 -0.00023
O11 -0.00404 0.00099 0.00068
O12 -0.02290 0.04248 -0.03316
O13 -0.00060 0.00597 0.00421
O14 0.04301 0.02470 -0.01337
O15 0.00042 -0.00133 0.00353
O16 -0.00276 0.08226 0.03040
O17 -0.00291 -0.00063 0.00240
O18 -0.00102 0.00410 -0.00618
O19 0.00006 -0.01071 -0.00420
O20 -0.03980 0.00516 0.02538
O21 -0.00058 -0.00072 -0.00113
O22 0.00063 0.00927 0.00850
O23 -0.04082 0.00500 0.02521
O24 0.02225 -0.01142 0.04419
O25 0.01648 -0.32266 -0.10503
O26 0.00065 0.00280 0.00090
O27 0.00074 -0.00134 0.00451
O28 -0.00282 0.00739 0.00673
O29 0.00125 -0.00197 0.00007
O30 0.00211 -0.00304 0.00169
O31 0.00093 0.00433 0.00143
O32 0.04411 0.02224 -0.01263
O33 0.00030 0.00094 0.00189
O34 -0.00023 -0.00861 -0.00467
O35 -0.00304 -0.00202 0.00324
O36 0.01579 -0.00772 0.03245
K1 -0.00028 0.00611 0.00071
K2 -0.00092 -0.00027 -0.00038
K3 0.00068 -0.00493 0.00062
K4 0.00111 -0.00503 0.00070
K5 0.00005 -0.00012 -0.00381
K6 -0.00051 0.00571 0.00102
K7 -0.00196 -0.00170 -0.00063
K8 -0.00055 0.00065 -0.00455
K9 -0.00029 0.00613 0.00187
K10 -0.00069 0.00562 0.00284
K11 -0.00031 0.00017 -0.00060
K12 -0.00102 -0.00158 -0.00054
Nb1 0.02161 0.00733 -0.00866
Nb2 0.00221 -0.00659 -0.00393
Nb3 0.01390 -0.03781 0.00944
Nb4 0.01895 0.00872 -0.01536
Ru1 0.00300 -0.00416 -0.00288
Ru2 -0.01025 0.00630 -0.02285
Ru3 -0.02347 -0.00476 0.01059
Ru4 -0.00847 0.00315 -0.02018
Ta1 -0.00869 0.04351 0.01405
Ta2 -0.00732 0.02389 -0.00034
Ta3 0.01107 -0.03321 0.01674
Ta4 -0.01847 -0.00898 0.01692

O25 moved by 0.00300 -0.01470 0.00002
O1 0.00157 -0.07561 -0.02888
O2 -0.00658 -0.00372 0.00293
O3 0.02627 -0.04587 0.03797
O4 0.00156 0.00421 0.00326
O5 -0.00086 -0.00283 0.00183
O6 -0.00013 -0.00185 0.00382
O7 -0.00453 -0.00935 -0.00055
O8 0.00236 0.00162 -0.00361
O9 -0.00027 -0.00045 -0.00122
O10 0.00099 0.00453 0.00295
O11 -0.00156 -0.00319 0.00132
O12 0.03091 -0.05037 0.04611
O13 0.00406 -0.00733 -0.00504
O14 -0.04405 -0.02272 0.01074
O15 -0.00098 0.00273 -0.00406
O16 0.00256 -0.06725 -0.02670
O17 0.00159 0.00081 -0.00212
O18 -0.00080 0.00016 0.00000
O19 0.00019 0.01230 0.00564
O20 0.04192 -0.00565 -0.02915
O21 -0.00008 -0.00031 0.00023
O22 -0.00243 -0.00540 -0.00551
O23 0.04380 -0.00422 -0.03023
O24 -0.01430 0.00551 -0.03014
O25 -0.02039 0.32893 0.10599
O26 0.00272 -0.00283 0.00183
O27 -0.00045 0.00253 -0.00351
O28 0.00222 -0.00592 -0.00270
O29 0.00485 0.00047 -0.00410
O30 0.00347 -0.00293 0.00307
O31 0.00172 0.00911 0.00472
O32 -0.04527 -0.02247 0.01253
O33 -0.00252 0.00005 -0.00429
O34 -0.00048 0.01248 0.00457
O35 0.00164 -0.00086 -0.00131
O36 -0.02010 0.00794 -0.03831
K1 0.00030 -0.00622 -0.00225
K2 -0.00074 -0.00143 -0.00096
K3 -0.00166 0.00546 -0.00162
K4 -0.00154 0.00479 -0.00149
K5 -0.00052 0.00162 0.00206
K6 0.00056 -0.00618 -0.00329
K7 0.00174 0.00189 0.00259
K8 -0.00139 0.00233 0.00172
K9 0.00067 -0.00615 -0.00198
K10 0.00021 -0.00743 -0.00112
K11 -0.00019 -0.00095 -0.00086
K12 0.00192 0.00127 0.00228
Nb1 -0.02317 -0.01481 0.01393
Nb2 -0.00153 0.00105 0.00084
Nb3 -0.01340 0.02957 -0.02480
Nb4 -0.02520 -0.00727 0.00807
Ru1 0.00037 0.00209 0.00234
Ru2 0.00506 -0.00789 0.01367
Ru3 0.01813 0.00434 -0.01550
Ru4 0.00515 -0.01006 0.01507
Ta1 0.01055 -0.04229 -0.00301
Ta2 -0.00047 -0.03610 -0.00816
Ta3 -0.01173 0.03379 -0.01543
Ta4 0.02830 0.00630 -0.01020

O25 moved by -0.00475 -0.00580 0.01299
O1 -0.00130 -0.00228 0.00102
O2 -0.00362 -0.00108 0.00020
O3 0.00934 -0.01745 0.00444
O4 0.00053 0.00346 0.00543
O5 0.00341 0.00008 -0.00128
O6 -0.00116 -0.00090 0.00165
O7 -0.00200 -0.00259 -0.00016
O8 -0.00017 0.00017 -0.00066
O9 0.00297 -0.00160 0.00534
O10 0.00187 0.00361 0.00306
O11 -0.00428 -0.00217 0.00273
O12 0.01301 -0.02100 0.01010
O13 0.00067 0.00183 0.00153
O14 -0.01286 -0.01311 -0.00524
O15 -0.00008 0.00019 0.00254
O16 -0.00044 0.00340 0.00342
O17 -0.00199 0.00007 0.00215
O18 -0.00106 0.00079 -0.00163
O19 -0.00141 0.00034 0.00046
O20 -0.01247 0.01175 0.00631
O21 -0.00267 0.00048 -0.00323
O22 -0.00013 0.00606 0.00529
O23 -0.01219 0.01111 0.00587
O24 0.01281 0.00474 0.02222
O25 0.02721 0.03876 -0.08319
O26 0.00057 -0.00098 0.00313
O27 0.00011 0.00022 0.00327
O28 -0.00144 0.00305 0.00404
O29 0.00238 -0.00065 -0.00116
O30 0.00046 -0.00174 -0.00060
O31 0.00246 0.00726 0.00460
O32 -0.01377 -0.01339 -0.00289
O33 0.00084 -0.00087 0.00245
O34 -0.00211 0.00161 -0.00029
O35 -0.00203 -0.00149 0.00322
O36 0.00694 0.00814 0.01282
K1 -0.00053 -0.00076 0.00078
K2 -0.00081 -0.00062 -0.00135
K3 -0.00043 0.00088 0.00029
K4 -0.00019 0.00044 0.00042
K5 -0.00016 0.00027 -0.00187
K6 -0.00059 -0.00086 0.00030
K7 -0.00021 0.00001 0.00131
K8 -0.00094 0.00108 -0.00244
K9 -0.00062 -0.00101 0.00239
K10 -0.00067 -0.00206 0.00339
K11 -0.00025 -0.00017 -0.00140
K12 0.00025 -0.00032 0.00127
Nb1 0.00849 -0.00393 -0.00116
Nb2 0.00224 -0.00251 -0.00773
Nb3 -0.00473 0.00087 -0.01562
Nb4 0.00634 -0.00058 -0.00672
Ru1 0.00334 -0.00084 -0.00571
Ru2 -0.00600 -0.00063 -0.01429
Ru3 0.00496 0.00318 -0.00227
Ru4 -0.00564 -0.00301 -0.01258
Ta1 -0.00731 -0.01536 0.02603
Ta2 -0.01278 -0.00795 0.02342
Ta3 -0.00545 0.00435 -0.00717
Ta4 0.01330 0.00371 0.00373

O25 moved by 0.00475 0.00580 -0.01299
O1 -0.00065 0.00334 -0.00307
O2 -0.00447 -0.00001 0.00046
O3 -0.00819 0.01610 -0.00115
O4 0.00222 0.00405 -0.00012
O5 0.00327 0.00097 -0.00147
O6 -0.00048 0.00120 -0.00062
O7 0.00148 0.00830 0.00357
O8 0.00198 0.00031 -0.00279
O9 -0.00072 0.00097 -0.00158
O10 -0.00026 0.00193 -0.00028
O11 -0.00118 -0.00007 -0.00080
O12 -0.00532 0.01359 0.00209
O13 0.00280 -0.00319 -0.00236
O14 0.01228 0.01487 0.00225
O15 -0.00046 0.00119 -0.00311
O16 0.00031 0.00994 -0.00036
O17 0.00066 0.00009 -0.00190
O18 -0.00077 0.00343 -0.00455
O19 0.00167 0.00130 0.00098
O20 0.01496 -0.01174 -0.01029
O21 0.00201 -0.00155 0.00232
O22 -0.00167 -0.00216 -0.00228
O23 0.01481 -0.01078 -0.01070
O24 -0.00486 -0.01126 -0.00822
O25 -0.03120 -0.03152 0.08457
O26 0.00265 0.00100 -0.00032
O27 0.00016 0.00099 -0.00224
O28 0.00083 -0.00159 0.00000
O29 0.00371 -0.00084 -0.00284
O30 0.00511 -0.00418 0.00535
O31 0.00022 0.00598 0.00149
O32 0.01221 0.01338 0.00312
O33 -0.00301 0.00183 -0.00472
O34 0.00139 0.00224 0.00019
O35 0.00068 -0.00137 -0.00126
O36 -0.01120 -0.00735 -0.01853
K1 0.00069 0.00081 -0.00270
K2 -0.00088 -0.00108 0.00002
K3 -0.00061 -0.00036 -0.00127
K4 -0.00018 -0.00068 -0.00125
K5 -0.00033 0.00120 0.00015
K6 0.00051 0.00026 -0.00221
K7 -0.00005 0.00019 0.00063
K8 -0.00099 0.00193 -0.00043
K9 0.00073 0.00104 -0.00259
K10 0.00045 0.00019 -0.00159
K11 -0.00022 -0.00061 -0.00006
K12 0.00068 -0.00001 0.00048
Nb1 -0.01005 -0.00349 0.00648
Nb2 -0.00151 -0.00310 0.00456
Nb3 0.00530 -0.00867 0.00069
Nb4 -0.01259 0.00193 -0.00060
Ru1 -0.00004 -0.00117 0.00525
Ru2 0.00089 -0.00108 0.00522
Ru3 -0.01037 -0.00371 -0.00264
Ru4 0.00220 -0.00380 0.00731
Ta1 0.00869 0.00302 -0.02203
Ta2 0.00547 0.00824 -0.02531
Ta3 0.00470 -0.00422 0.00805
Ta4 -0.00344 -0.00626 0.00301

O26 moved by 0.01500 0.00000 0.00000
O1 0.01386 -0.03685 -0.02742
O2 -0.00463 -0.00085 0.00092
O3 -0.00750 0.01414 -0.03160
O4 0.01416 -0.03539 -0.02346
O5 0.07834 0.01389 -0.03202
O6 0.04652 -0.01631 0.03812
O7 0.00162 0.00272 0.00212
O8 0.01042 0.00633 -0.00342
O9 0.00268 0.00002 0.00424
O10 0.01411 0.05077 0.01444
O11 0.00291 -0.00211 -0.00295
O12 0.00181 -0.00340 0.00208
O13 0.00079 -0.00277 -0.00249
O14 0.00640 -0.00027 -0.00602
O15 -0.00048 0.00057 0.00017
O16 -0.00012 0.00452 -0.00106
O17 -0.01050 -0.00207 0.00454
O18 -0.00272 0.00251 -0.00646
O19 0.00198 0.00414 0.00324
O20 0.00917 0.00335 -0.01078
O21 0.00152 -0.00037 0.00245
O22 0.00059 0.00597 0.00431
O23 -0.00921 -0.00190 0.00226
O24 0.00463 -0.00445 0.00897
O25 -0.00297 0.00232 -0.00147
O26 -0.27687 -0.03546 0.08681
O27 -0.00939 0.01530 -0.03231
O28 0.01304 0.04419 0.01280
O29 0.00230 -0.00127 -0.00144
O30 0.00303 -0.00249 0.00104
O31 0.00338 0.00705 0.00387
O32 -0.00062 -0.00032 0.00010
O33 0.04829 -0.01662 0.03714
O34 -0.00059 -0.00090 -0.00277
O35 0.06835 0.01175 -0.02658
O36 -0.00183 0.00070 -0.00405
K1 0.00618 -0.00034 -0.00251
K2 -0.00503 -0.00079 -0.00151
K3 -0.00165 0.00029 0.00249
K4 0.00609 0.00115 -0.00132
K5 -0.00162 -0.00085 0.00042
K6 -0.00101 -0.00005 0.00140
K7 -0.00467 0.00031 0.00006
K8 0.00465 0.00310 -0.00385
K9 0.00074 0.00007 -0.00022
K10 -0.00150 -0.00259 0.00218
K11 0.00544 0.00037 -0.00259
K12 0.00114 -0.00011 0.00080
Nb1 -0.00213 -0.02625 -0.00993
Nb2 0.01282 -0.00098 -0.00213
Nb3 -0.00368 -0.00387 -0.00439
Nb4 0.00528 -0.00480 0.01512
Ru1 0.00740 0.01982 0.00870
Ru2 -0.00176 -0.02174 -0.01787
Ru3 -0.03519 0.00379 -0.01548
Ru4 -0.03321 0.00096 -0.01684
Ta1 0.00835 -0.01140 0.02133
Ta2 0.00056 0.02239 0.00866
Ta3 0.00905 -0.00444 -0.00243
Ta4 0.00127 -0.00050 0.00656

O26 moved by -0.01500 0.00000 0.00000
O1 -0.01560 0.03786 0.02534
O2 -0.00341 -0.00021 -0.00027
O3 0.00921 -0.01562 0.03469
O4 -0.01161 0.04238 0.02856
O5 -0.07273 -0.01302 0.02967
O6 -0.04748 0.01628 -0.03635
O7 -0.00218 0.00309 0.00133
O8 -0.00863 -0.00585 -0.00003
O9 -0.00040 -0.00063 -0.00045
O10 -0.01230 -0.04571 -0.01189
O11 -0.00843 -0.00012 0.00490
O12 0.00578 -0.00384 0.01012
O13 0.00268 0.00138 0.00169
O14 -0.00692 0.00218 0.00317
O15 -0.00010 0.00080 -0.00071
O16 -0.00003 0.00940 0.00433
O17 0.00921 0.00225 -0.00426
O18 0.00088 0.00174 0.00031
O19 -0.00177 -0.00261 -0.00185
O20 -0.00663 -0.00354 0.00680
O21 -0.00220 -0.00072 -0.00336
O22 -0.00235 -0.00197 -0.00126
O23 0.01173 0.00241 -0.00710
O24 0.00346 -0.00192 0.00510
O25 -0.00103 0.00484 0.00276
O26 0.28168 0.03597 -0.08482
O27 0.00923 -0.01415 0.03346
O28 -0.01384 -0.04232 -0.00857
O29 0.00406 -0.00019 -0.00265
O30 0.00260 -0.00348 0.00383
O31 -0.00068 0.00616 0.00220
O32 -0.00127 0.00014 0.00010
O33 -0.05119 0.01792 -0.04020
O34 -0.00012 0.00473 0.00272
O35 -0.06879 -0.01444 0.02819
O36 -0.00259 -0.00001 -0.00182
K1 -0.00613 -0.00015 0.00128
K2 0.00335 -0.00089 0.00019
K3 0.00061 0.00022 -0.00348
K4 -0.00636 -0.00127 0.00078
K5 0.00116 0.00231 -0.00216
K6 0.00116 -0.00028 -0.00389
K7 0.00443 -0.00014 0.00187
K8 -0.00671 0.00017 0.00091
K9 -0.00061 -0.00002 0.00004
K10 0.00125 0.00074 -0.00037
K11 -0.00604 -0.00127 0.00088
K12 -0.00023 -0.00024 0.00094
Nb1 0.00071 0.01892 0.01527
Nb2 -0.00217 -0.00229 -0.00614
Nb3 0.00422 -0.00409 -0.01057
Nb4 -0.01175 0.00626 -0.02263
Ru1 -0.00400 -0.02181 -0.00926
Ru2 -0.00351 0.01997 0.00877
Ru3 0.03000 -0.00416 0.01024
Ru4 0.02965 -0.00795 0.01192
Ta1 -0.00676 0.00020 -0.01660
Ta2 -0.00794 -0.02329 -0.01107
Ta3 -0.02118 0.00201 0.00933
Ta4 0.00860 -0.00214 0.00010

O26 moved by -0.00300 0.01470 -0.00002
O1 -0.01657 0.01151 0.01482
O2 -0.00427 -0.00054 0.00148
O3 0.00477 -0.00002 -0.01022
O4 -0.01242 0.01411 0.01691
O5 0.00230 0.00145 -0.00143
O6 -0.01112 -0.00200 -0.00364
O7 -0.00025 0.00189 0.00154
O8 0.00597 0.00372 -0.00331
O9 0.00162 0.00000 0.00279
O10 0.01568 0.02117 0.00351
O11 -0.00535 -0.00067 0.00271
O12 0.00451 -0.00376 0.00834
O13 0.00163 0.00242 0.00004
O14 -0.00291 0.00172 0.00054
O15 -0.00152 0.00351 -0.00197
O16 -0.00035 0.00676 0.00179
O17 -0.00029 0.00243 0.00039
O18 -0.00043 0.00194 -0.00145
O19 -0.00017 0.00325 0.00106
O20 0.00312 0.00110 -0.00424
O21 0.00032 -0.00016 0.00068
O22 -0.00137 0.00486 0.00215
O23 0.00150 0.00323 -0.00195
O24 0.00271 -0.00016 0.00529
O25 -0.00208 0.00661 0.00111
O26 0.02234 -0.09510 0.00047
O27 0.00395 0.00187 -0.01195
O28 0.01540 0.01851 0.00344
O29 0.00248 -0.00112 -0.00298
O30 0.00204 -0.00219 0.00057
O31 0.00113 0.00569 0.00286
O32 -0.00105 -0.00042 -0.00093
O33 -0.01285 -0.00125 -0.00663
O34 -0.00066 0.00169 0.00000
O35 -0.00258 -0.00129 0.00115
O36 -0.00288 0.00108 -0.00466
K1 -0.00064 0.00251 -0.00086
K2 -0.00054 -0.00051 -0.00076
K3 -0.00048 0.00081 -0.00103
K4 -0.00075 0.00240 -0.00055
K5 -0.00061 0.00010 -0.00035
K6 0.00003 0.00034 -0.00159
K7 0.00024 0.00031 0.00092
K8 -0.00114 0.00275 -0.00109
K9 0.00010 -0.00021 -0.00008
K10 -0.00045 -0.00147 0.00139
K11 -0.00052 0.00223 -0.00035
K12 0.00048 -0.00039 0.00090
Nb1 -0.00332 -0.01769 0.00034
Nb2 -0.00665 0.02429 -0.00086
Nb3 0.00116 -0.00224 -0.01054
Nb4 -0.00143 -0.00290 0.00268
Ru1 0.00288 -0.01127 -0.00432
Ru2 -0.00418 -0.01314 -0.00713
Ru3 -0.00025 -0.00031 0.00150
Ru4 0.00143 -0.00415 0.00177
Ta1 0.00186 -0.00845 0.00817
Ta2 -0.00208 -0.01322 -0.00621
Ta3 -0.00314 0.02791 -0.00068
Ta4 0.00564 0.00045 0.00045

O26 moved by 0.00300 -0.01470 0.00002
O1 0.01435 -0.01094 -0.01685
O2 -0.00377 -0.00052 -0.00083
O3 -0.00357 -0.00141 0.01338
O4 0.01541 -0.00665 -0.01183
O5 0.00486 -0.00032 -0.00156
O6 0.00943 0.00238 0.00462
O7 -0.00026 0.00378 0.00184
O8 -0.00418 -0.00324 -0.00014
O9 0.00063 -0.00063 0.00100
O10 -0.01436 -0.01589 -0.00077
O11 -0.00012 -0.00154 -0.00079
O12 0.00308 -0.00347 0.00392
O13 0.00185 -0.00384 -0.00091
O14 0.00234 0.00018 -0.00336
O15 0.00099 -0.00212 0.00140
O16 0.00021 0.00711 0.00150
O17 -0.00104 -0.00224 -0.00014
O18 -0.00141 0.00229 -0.00475
O19 0.00044 -0.00153 0.00041
O20 -0.00057 -0.00129 0.00026
O21 -0.00097 -0.00091 -0.00157
O22 -0.00046 -0.00103 0.00083
O23 0.00108 -0.00274 -0.00286
O24 0.00531 -0.00621 0.00878
O25 -0.00193 0.00059 0.00025
O26 -0.01923 0.09516 0.00235
O27 -0.00361 -0.00077 0.01304
O28 -0.01571 -0.01691 0.00057
O29 0.00358 -0.00040 -0.00101
O30 0.00352 -0.00372 0.00415
O31 0.00153 0.00765 0.00328
O32 -0.00052 0.00031 0.00102
O33 0.01070 0.00211 0.00437
O34 -0.00006 0.00219 -0.00007
O35 0.00076 -0.00168 0.00102
O36 -0.00148 -0.00044 -0.00109
K1 0.00080 -0.00337 -0.00024
K2 -0.00115 -0.00121 -0.00058
K3 -0.00054 -0.00028 0.00005
K4 0.00038 -0.00262 -0.00021
K5 0.00013 0.00140 -0.00138
K6 0.00010 -0.00070 -0.00092
K7 -0.00048 -0.00009 0.00104
K8 -0.00099 0.00078 -0.00193
K9 0.00003 0.00024 -0.00012
K10 0.00023 -0.00041 0.00041
K11 0.00001 -0.00302 -0.00117
K12 0.00044 0.00007 0.00085
Nb1 0.00173 0.01017 0.00492
Nb2 0.00643 -0.02999 -0.00188
Nb3 -0.00059 -0.00581 -0.00450
Nb4 -0.00486 0.00431 -0.01000
Ru1 0.00043 0.00926 0.00390
Ru2 -0.00093 0.01154 -0.00191
Ru3 -0.00529 -0.00030 -0.00629
Ru4 -0.00466 -0.00260 -0.00712
Ta1 -0.00046 -0.00271 -0.00360
Ta2 -0.00519 0.01231 0.00367
Ta3 0.00339 -0.02729 0.00124
Ta4 0.00420 -0.00299 0.00629

O26 moved by -0.00475 -0.00580 0.01299
O1 -0.01473 0.03182 0.01527
O2 -0.00327 0.00071 0.00196
O3 -0.00256 -0.02391 0.05328
O4 -0.01069 0.03590 0.01932
O5 -0.05238 -0.01033 0.02318
O6 -0.01304 0.01014 -0.02249
O7 -0.00100 0.00485 0.00297
O8 -0.00553 -0.00467 -0.00118
O9 0.00048 -0.00024 0.00035
O10 -0.01131 -0.03516 -0.01361
O11 -0.00757 -0.00027 0.00449
O12 0.00531 -0.00366 0.01056
O13 0.00240 -0.00114 0.00171
O14 -0.00584 0.00198 0.00265
O15 -0.00057 0.00040 -0.00215
O16 -0.00001 0.01066 0.00634
O17 0.00698 0.00126 -0.00391
O18 0.00034 0.00206 0.00067
O19 -0.00055 -0.00393 -0.00186
O20 -0.01026 -0.00544 0.01111
O21 -0.00127 -0.00031 -0.00258
O22 -0.00136 -0.00329 -0.00119
O23 0.00960 0.00137 -0.00693
O24 0.00298 -0.00252 0.00386
O25 -0.00130 0.00251 0.00298
O26 0.17860 0.06591 -0.15286
O27 -0.00168 -0.02167 0.05004
O28 -0.01275 -0.03273 -0.01078
O29 0.00425 -0.00122 -0.00055
O30 0.00481 -0.00568 0.00876
O31 0.00050 0.00797 0.00389
O32 -0.00042 -0.00071 0.00201
O33 -0.01366 0.01066 -0.02440
O34 -0.00018 0.00562 0.00448
O35 -0.05029 -0.01160 0.02212
O36 -0.00028 -0.00224 0.00329
K1 -0.00353 -0.00155 0.00356
K2 0.00176 -0.00119 0.00090
K3 0.00086 -0.00022 -0.00358
K4 -0.00396 -0.00207 0.00289
K5 0.00126 0.00263 -0.00196
K6 0.00139 -0.00067 -0.00402
K7 0.00278 -0.00041 0.00258
K8 -0.00459 0.00038 0.00261
K9 -0.00071 0.00014 -0.00078
K10 0.00143 0.00112 -0.00013
K11 -0.00347 -0.00180 0.00333
K12 -0.00029 -0.00009 0.00016
Nb1 -0.00062 0.01609 0.01591
Nb2 0.00803 -0.01400 0.02220
Nb3 0.00292 -0.00732 -0.01384
Nb4 -0.01254 0.01222 -0.03459
Ru1 -0.00176 -0.01629 -0.00652
Ru2 -0.00392 0.01753 0.00849
Ru3 0.01651 0.00032 -0.00074
Ru4 0.01642 -0.00262 -0.00003
Ta1 -0.00819 0.00568 -0.02937
Ta2 -0.00581 -0.01720 -0.00789
Ta3 -0.00518 -0.00862 0.03303
Ta4 0.00745 -0.00520 -0.00306

O26 moved by 0.00475 0.00580 -0.01299
O1 0.01287 -0.03100 -0.01760
O2 -0.00477 -0.00177 -0.00130
O3 0.00373 0.02187 -0.04891
O4 0.01336 -0.02870 -0.01399
O5 0.05853 0.01122 -0.02561
O6 0.01098 -0.00981 0.02343
O7 0.00045 0.00088 0.00043
O8 0.00732 0.00514 -0.00226
O9 0.00179 -0.00037 0.00346
O10 0.01301 0.04048 0.01614
O11 0.00204 -0.00195 -0.00254
O12 0.00228 -0.00358 0.00168
O13 0.00105 -0.00017 -0.00251
O14 0.00532 -0.00009 -0.00550
O15 0.00001 0.00097 0.00161
O16 -0.00012 0.00330 -0.00301
O17 -0.00830 -0.00109 0.00418
O18 -0.00217 0.00218 -0.00683
O19 0.00078 0.00555 0.00327
O20 0.01281 0.00525 -0.01509
O21 0.00059 -0.00077 0.00164
O22 -0.00042 0.00721 0.00422
O23 -0.00704 -0.00087 0.00209
O24 0.00508 -0.00385 0.01019
O25 -0.00268 0.00459 -0.00169
O26 -0.17429 -0.06567 0.15534
O27 0.00201 0.02339 -0.05014
O28 0.01206 0.03434 0.01505
O29 0.00180 -0.00029 -0.00341
O30 0.00072 -0.00022 -0.00407
O31 0.00219 0.00531 0.00223
O32 -0.00116 0.00060 -0.00194
O33 0.01187 -0.00973 0.02215
O34 -0.00055 -0.00182 -0.00459
O35 0.04936 0.00887 -0.02045
O36 -0.00404 0.00286 -0.00900
K1 0.00356 0.00105 -0.00478
K2 -0.00344 -0.00051 -0.00223
K3 -0.00188 0.00072 0.00259
K4 0.00366 0.00195 -0.00343
K5 -0.00175 -0.00118 0.00021
K6 -0.00127 0.00034 0.00152
K7 -0.00302 0.00061 -0.00063
K8 0.00257 0.00290 -0.00556
K9 0.00084 -0.00010 0.00060
K10 -0.00165 -0.00296 0.00195
K11 0.00290 0.00089 -0.00507
K12 0.00121 -0.00024 0.00158
Nb1 -0.00088 -0.02349 -0.01056
Nb2 -0.00114 0.00930 -0.02727
Nb3 -0.00235 -0.00074 -0.00123
Nb4 0.00656 -0.01098 0.02749
Ru1 0.00515 0.01422 0.00595
Ru2 -0.00128 -0.01923 -0.01758
Ru3 -0.02171 -0.00093 -0.00396
Ru4 -0.01997 -0.00415 -0.00543
Ta1 0.00932 -0.01671 0.03369
Ta2 -0.00154 0.01638 0.00552
Ta3 -0.00274 0.00792 -0.02981
Ta4 0.00240 0.00267 0.00979

O27 moved by 0.01500 0.00000 0.00000
O1 -0.00119 0.00080 -0.00103
O2 -0.00193 0.00062 0.00031
O3 0.00038 -0.00097 0.00212
O4 0.00136 -0.02429 -0.00084
O5 0.00324 0.00004 -0.00004
O6 0.01737 -0.01438 0.03358
O7 0.00026 0.00476 0.00415
O8 0.00299 0.00127 -0.00183
O9 0.00223 0.00069 0.00140
O10 0.00093 0.00268 0.00105
O11 -0.00290 -0.00214 0.00021
O12 0.00433 -0.00396 0.00589
O13 0.00218 -0.02886 -0.00405
O14 -0.00228 0.00121 -0.00036
O15 -0.00221 0.00050 -0.00275
O16 0.00007 0.00685 0.00128
O17 -0.00046 -0.00078 -0.00074
O18 -0.00284 0.00202 -0.00548
O19 0.00061 0.00263 0.00307
O20 -0.00809 0.00156 -0.00624
O21 0.00240 0.00001 0.00592
O22 0.00152 0.00203 0.00067
O23 -0.00078 0.00046 -0.00144
O24 0.00450 -0.00350 0.00678
O25 -0.00225 0.00413 0.00079
O26 -0.00758 0.00199 -0.00334
O27 -0.13556 0.03373 -0.07248
O28 0.00024 0.01807 0.01948
O29 0.05357 -0.00171 -0.00127
O30 0.02106 -0.01788 0.03570
O31 0.00397 0.00663 0.00208
O32 -0.00091 -0.00055 0.00136
O33 0.00270 0.00101 -0.00241
O34 0.00012 0.01851 0.01755
O35 0.05100 -0.00173 0.00209
O36 0.00128 0.00103 -0.00454
K1 0.00051 0.00043 -0.00108
K2 -0.00187 0.00002 -0.00085
K3 0.00004 0.00082 -0.00090
K4 0.00023 -0.00009 -0.00130
K5 0.00279 0.00043 0.00081
K6 0.00379 -0.00135 -0.00024
K7 -0.00126 -0.00042 -0.00007
K8 0.00208 0.00087 0.00009
K9 -0.00116 -0.00050 -0.00116
K10 0.00032 -0.00090 -0.00008
K11 0.00240 -0.00112 0.00096
K12 -0.00059 0.00070 0.00072
Nb1 -0.00079 -0.01549 -0.00485
Nb2 0.01931 0.00205 -0.00541
Nb3 -0.00253 -0.00429 -0.00650
Nb4 0.01310 0.00941 -0.01251
Ru1 0.00503 0.02033 0.01326
Ru2 -0.00520 -0.00126 -0.00365
Ru3 -0.01090 0.00827 -0.02643
Ru4 -0.04169 -0.01190 0.01718
Ta1 0.00262 -0.00543 0.00154
Ta2 -0.00174 -0.00035 -0.00146
Ta3 0.00106 0.00036 -0.00037
Ta4 0.00512 -0.01311 -0.00433

O27 moved by -0.01500 0.00000 0.00000
O1 -0.00074 -0.00027 -0.00124
O2 -0.00608 -0.00168 0.00033
O3 0.00088 -0.00057 0.00110
O4 0.00127 0.03185 0.00609
O5 0.00337 0.00097 -0.00266
O6 -0.01900 0.01474 -0.03269
O7 -0.00078 0.00095 -0.00075
O8 -0.00123 -0.00080 -0.00160
O9 0.00003 -0.00132 0.00240
O10 0.00069 0.00281 0.00171
O11 -0.00265 -0.00010 0.00176
O12 0.00324 -0.00328 0.00634
O13 0.00141 0.02745 0.00328
O14 0.00173 0.00068 -0.00247
O15 0.00166 0.00088 0.00219
O16 -0.00022 0.00704 0.00202
O17 -0.00082 0.00096 0.00098
O18 0.00101 0.00222 -0.00070
O19 -0.00037 -0.00099 -0.00164
O20 0.01047 -0.00181 0.00240
O21 -0.00306 -0.00108 -0.00684
O22 -0.00332 0.00197 0.00238
O23 0.00336 0.00006 -0.00340
O24 0.00355 -0.00288 0.00730
O25 -0.00176 0.00302 0.00053
O26 0.01103 -0.00191 0.00597
O27 0.13582 -0.03246 0.07341
O28 -0.00098 -0.01661 -0.01553
O29 -0.04849 0.00029 -0.00291
O30 -0.01553 0.01191 -0.03083
O31 -0.00130 0.00659 0.00400
O32 -0.00070 0.00043 -0.00128
O33 -0.00470 -0.00016 0.00033
O34 -0.00070 -0.01467 -0.01757
O35 -0.05139 -0.00121 0.00005
O36 -0.00580 -0.00030 -0.00144
K1 -0.00057 -0.00066 -0.00023
K2 0.00021 -0.00171 -0.00049
K3 -0.00105 -0.00029 -0.00009
K4 -0.00062 -0.00015 0.00050
K5 -0.00304 0.00132 -0.00253
K6 -0.00342 0.00079 -0.00246
K7 0.00104 0.00061 0.00200
K8 -0.00426 0.00234 -0.00275
K9 0.00128 0.00053 0.00099
K10 -0.00054 -0.00096 0.00187
K11 -0.00311 0.00007 -0.00244
K12 0.00149 -0.00103 0.00103
Nb1 -0.00073 0.00813 0.01020
Nb2 -0.01822 -0.00858 0.00436
Nb3 0.00313 -0.00366 -0.00850
Nb4 -0.01972 -0.00716 0.00326
Ru1 -0.00172 -0.02238 -0.01375
Ru2 0.00005 -0.00049 -0.00549
Ru3 0.00554 -0.00880 0.02153
Ru4 0.03830 0.00505 -0.02245
Ta1 -0.00104 -0.00573 0.00313
Ta2 -0.00557 -0.00051 -0.00099
Ta3 -0.00201 0.00003 0.00123
Ta4 0.00468 0.01048 0.01105

O27 moved by -0.00300 0.01470 -0.00002
O1 -0.00031 -0.00163 -0.00212
O2 -0.00416 -0.00042 0.00070
O3 0.00075 0.00193 -0.00462
O4 -0.00918 0.05340 0.00160
O5 0.00497 0.00135 -0.00376
O6 -0.01921 0.01500 -0.03313
O7 -0.00074 0.00257 0.00033
O8 0.00079 0.00034 -0.00138
O9 0.00190 0.00097 0.00239
O10 0.00144 0.00501 0.00145
O11 -0.00319 0.00149 0.00189
O12 0.00335 -0.00315 0.00634
O13 -0.00950 0.04959 -0.00125
O14 0.00033 0.00082 -0.00156
O15 -0.00033 0.00431 0.00128
O16 0.00064 0.00919 0.00167
O17 -0.00118 0.00248 0.00103
O18 -0.00106 0.00578 -0.00172
O19 -0.00032 0.00076 -0.00052
O20 0.01730 0.00350 -0.01937
O21 -0.00047 -0.00085 -0.00096
O22 -0.00178 0.00192 0.00234
O23 0.00190 0.00017 -0.00253
O24 0.00363 -0.00278 0.00731
O25 -0.00133 0.00166 -0.00037
O26 0.01795 0.00394 -0.01607
O27 0.05972 -0.12580 0.07390
O28 0.00330 -0.00805 0.00656
O29 -0.02462 -0.00602 0.00169
O30 -0.01533 0.01198 -0.03066
O31 0.00036 0.00635 0.00386
O32 0.00098 0.00083 -0.00239
O33 -0.00092 -0.00140 0.00117
O34 0.00322 -0.00692 0.00429
O35 -0.02842 -0.00707 0.00455
O36 -0.00189 -0.00161 -0.00041
K1 -0.00031 -0.00142 0.00041
K2 0.00023 -0.00171 -0.00049
K3 -0.00076 -0.00101 0.00057
K4 -0.00025 0.00033 0.00055
K5 -0.00118 0.00354 -0.00256
K6 -0.00157 0.00306 -0.00248
K7 0.00030 0.00075 0.00139
K8 -0.00248 0.00459 -0.00276
K9 0.00051 0.00065 0.00032
K10 -0.00016 -0.00051 0.00186
K11 -0.00147 0.00214 -0.00246
K12 0.00151 -0.00099 0.00104
Nb1 -0.00099 -0.00213 0.00333
Nb2 0.00331 0.01733 0.00401
Nb3 0.00050 -0.00689 -0.00850
Nb4 0.00113 0.01821 0.00328
Ru1 0.00134 -0.04192 -0.02003
Ru2 -0.00237 -0.00346 -0.00548
Ru3 0.00746 -0.00662 0.02165
Ru4 0.01865 0.00417 -0.01618
Ta1 -0.01093 -0.00759 0.00980
Ta2 -0.00401 0.00139 -0.00100
Ta3 -0.01181 -0.00219 0.00791
Ta4 0.00476 0.00062 0.00429

O27 moved by 0.00300 -0.01470 0.00002
O1 -0.00163 0.00214 -0.00017
O2 -0.00388 -0.00063 -0.00005
O3 0.00051 -0.00347 0.00784
O4 0.01220 -0.04686 0.00390
O5 0.00167 -0.00032 0.00101
O6 0.01750 -0.01474 0.03403
O7 0.00021 0.00311 0.00304
O8 0.00099 0.00012 -0.00206
O9 0.00036 -0.00160 0.00141
O10 0.00017 0.00049 0.00132
O11 -0.00224 -0.00369 0.00002
O12 0.00422 -0.00408 0.00589
O13 0.01270 -0.04999 0.00024
O14 -0.00086 0.00109 -0.00129
O15 -0.00008 -0.00309 -0.00161
O16 -0.00077 0.00467 0.00162
O17 -0.00023 -0.00233 -0.00073
O18 -0.00089 -0.00140 -0.00467
O19 0.00058 0.00091 0.00199
O20 -0.01471 -0.00381 0.01545
O21 -0.00019 -0.00022 0.00004
O22 -0.00003 0.00195 0.00065
O23 0.00066 0.00034 -0.00229
O24 0.00442 -0.00360 0.00677
O25 -0.00267 0.00551 0.00171
O26 -0.01471 -0.00381 0.01878
O27 -0.05954 0.12705 -0.07304
O28 -0.00394 0.00932 -0.00268
O29 0.03078 0.00441 -0.00563
O30 0.02094 -0.01786 0.03553
O31 0.00232 0.00699 0.00228
O32 -0.00261 -0.00096 0.00251
O33 -0.00126 0.00236 -0.00348
O34 -0.00390 0.01095 -0.00423
O35 0.02696 0.00432 -0.00266
O36 -0.00246 0.00225 -0.00535
K1 0.00025 0.00119 -0.00174
K2 -0.00192 -0.00001 -0.00085
K3 -0.00027 0.00154 -0.00153
K4 -0.00014 -0.00057 -0.00135
K5 0.00093 -0.00179 0.00081
K6 0.00195 -0.00360 -0.00022
K7 -0.00054 -0.00054 0.00056
K8 0.00029 -0.00139 0.00010
K9 -0.00039 -0.00063 -0.00052
K10 -0.00006 -0.00136 -0.00007
K11 0.00077 -0.00319 0.00101
K12 -0.00058 0.00069 0.00071
Nb1 -0.00063 -0.00512 0.00187
Nb2 -0.00157 -0.02310 -0.00503
Nb3 0.00002 -0.00117 -0.00650
Nb4 -0.00834 -0.01669 -0.01253
Ru1 0.00199 0.03989 0.01952
Ru2 -0.00270 0.00181 -0.00366
Ru3 -0.01282 0.00609 -0.02655
Ru4 -0.02204 -0.01099 0.01093
Ta1 0.01239 -0.00351 -0.00527
Ta2 -0.00330 -0.00224 -0.00145
Ta3 0.01099 0.00251 -0.00690
Ta4 0.00513 -0.00335 0.00256

O27 moved by -0.00475 -0.00580 0.01299
O1 -0.00298 0.00385 0.00248
O2 -0.00190 0.00072 -0.00043
O3 0.00063 -0.00715 0.01625
O4 0.00932 -0.03976 -0.00707
O5 -0.00077 -0.00137 0.00340
O6 0.02770 -0.02292 0.05300
O7 0.00082 0.00615 0.00573
O8 0.00320 0.00139 -0.00261
O9 -0.00012 -0.00081 -0.00021
O10 -0.00052 -0.00139 0.00078
O11 -0.00141 -0.00251 -0.00134
O12 0.00342 -0.00340 0.00749
O13 0.01011 -0.04404 -0.01012
O14 -0.00308 0.00207 0.00170
O15 -0.00172 0.00074 -0.00512
O16 -0.00153 0.00288 0.00112
O17 0.00045 -0.00130 -0.00191
O18 -0.00231 0.00239 -0.00789
O19 0.00114 0.00395 0.00461
O20 -0.02935 -0.01845 0.03826
O21 0.00416 0.00026 0.00995
O22 -0.00057 0.00103 -0.00053
O23 -0.00165 0.00127 0.00054
O24 0.00366 -0.00298 0.00836
O25 -0.00400 0.00726 0.00452
O26 -0.02996 -0.01933 0.04272
O27 -0.03306 0.08934 -0.19961
O28 0.00888 0.03029 0.02569
O29 0.02902 0.00449 -0.01530
O30 0.03121 -0.02624 0.05436
O31 0.00166 0.00592 0.00091
O32 -0.00517 -0.00208 0.00497
O33 -0.00450 0.00285 -0.00659
O34 0.00864 0.02997 0.02371
O35 0.02454 0.00444 -0.01231
O36 -0.00570 0.00262 -0.00841
K1 0.00014 0.00183 -0.00209
K2 -0.00188 -0.00006 -0.00036
K3 -0.00039 0.00217 -0.00190
K4 -0.00014 -0.00049 -0.00334
K5 0.00026 -0.00079 0.00414
K6 0.00066 -0.00216 0.00365
K7 -0.00130 -0.00052 0.00012
K8 -0.00070 -0.00021 0.00353
K9 -0.00118 -0.00062 -0.00105
K10 -0.00009 -0.00129 -0.00209
K11 0.00008 -0.00229 0.00438
K12 -0.00053 0.00066 0.00120
Nb1 -0.00276 -0.02312 -0.00872
Nb2 -0.01809 -0.00613 0.01759
Nb3 -0.00036 -0.00140 -0.00373
Nb4 -0.02873 0.00452 0.00539
Ru1 0.00259 0.03254 0.02396
Ru2 -0.00319 0.00167 -0.00144
Ru3 -0.02030 0.01250 -0.03953
Ru4 -0.01877 -0.01024 0.01657
Ta1 0.02710 0.00141 -0.01438
Ta2 0.00049 -0.00497 -0.00906
Ta3 0.02573 0.00757 -0.01577
Ta4 0.00310 -0.02075 -0.00818

O27 moved by 0.00475 0.00580 -0.01299
O1 0.00102 -0.00327 -0.00476
O2 -0.00615 -0.00178 0.00112
O3 0.00063 0.00562 -0.01304
O4 -0.00657 0.04709 0.01209
O5 0.00741 0.00240 -0.00616
O6 -0.02927 0.02306 -0.05163
O7 -0.00135 -0.00037 -0.00230
O8 -0.00139 -0.00093 -0.00087
O9 0.00238 0.00018 0.00401
O10 0.00212 0.00679 0.00191
O11 -0.00409 0.00030 0.00329
O12 0.00415 -0.00383 0.00478
O13 -0.00665 0.04287 0.00957
O14 0.00256 -0.00016 -0.00454
O15 0.00119 0.00061 0.00456
O16 0.00140 0.01108 0.00224
O17 -0.00179 0.00147 0.00217
O18 0.00048 0.00187 0.00172
O19 -0.00090 -0.00239 -0.00321
O20 0.03262 0.01868 -0.04317
O21 -0.00482 -0.00133 -0.01087
O22 -0.00123 0.00284 0.00353
O23 0.00422 -0.00076 -0.00539
O24 0.00439 -0.00340 0.00567
O25 0.00001 -0.00016 -0.00319
O26 0.03253 0.01891 -0.03902
O27 0.03310 -0.08793 0.20032
O28 -0.00946 -0.02856 -0.02174
O29 -0.02267 -0.00608 0.01152
O30 -0.02574 0.02048 -0.04998
O31 0.00101 0.00741 0.00523
O32 0.00354 0.00195 -0.00484
O33 0.00225 -0.00183 0.00413
O34 -0.00939 -0.02643 -0.02374
O35 -0.02622 -0.00721 0.01405
O36 0.00143 -0.00205 0.00280
K1 -0.00021 -0.00202 0.00079
K2 0.00020 -0.00165 -0.00094
K3 -0.00062 -0.00167 0.00090
K4 -0.00025 0.00023 0.00252
K5 -0.00055 0.00252 -0.00589
K6 -0.00033 0.00164 -0.00636
K7 0.00106 0.00070 0.00184
K8 -0.00143 0.00339 -0.00619
K9 0.00131 0.00066 0.00084
K10 -0.00014 -0.00056 0.00391
K11 -0.00075 0.00125 -0.00583
K12 0.00145 -0.00097 0.00052
Nb1 0.00122 0.01579 0.01413
Nb2 0.02261 -0.00182 -0.01549
Nb3 0.00096 -0.00669 -0.01138
Nb4 0.01894 -0.00097 -0.01757
Ru1 0.00073 -0.03459 -0.02445
Ru2 -0.00194 -0.00329 -0.00759
Ru3 0.01494 -0.01302 0.03464
Ru4 0.01539 0.00342 -0.02183
Ta1 -0.02606 -0.01252 0.01889
Ta2 -0.00780 0.00412 0.00662
Ta3 -0.02614 -0.00722 0.01681
Ta4 0.00672 0.01812 0.01485

O28 moved by 0.01500 0.00000 0.00000
O1 0.00194 0.00110 -0.00158
O2 -0.00406 -0.00082 0.00014
O3 0.00091 -0.00007 0.00053
O4 0.00197 0.00293 0.00292
O5 0.00550 0.00064 -0.00161
O6 -0.00108 -0.01016 0.00445
O7 -0.00061 0.00245 0.00263
O8 0.01556 0.01827 -0.00375
O9 0.00131 0.00023 0.00097
O10 0.00317 0.00820 0.00287
O11 -0.00376 -0.00151 0.00122
O12 0.00352 -0.00300 0.00402
O13 0.00149 -0.00118 0.00059
O14 0.00247 0.00148 -0.00174
O15 0.00047 -0.01088 0.00506
O16 -0.00003 0.00669 0.00050
O17 0.00237 0.00027 -0.00056
O18 -0.00006 0.00162 -0.00136
O19 0.00089 -0.00087 0.00035
O20 0.00104 -0.00045 -0.00200
O21 -0.00068 0.00377 0.01073
O22 0.00126 0.00268 0.00118
O23 0.01452 -0.01227 -0.01751
O24 0.00716 -0.00384 0.00872
O25 -0.00075 0.00128 -0.00121
O26 0.01504 0.01845 0.00027
O27 0.00081 0.00442 0.01307
O28 -0.09659 0.00188 0.00296
O29 0.00620 -0.00024 -0.00253
O30 0.00365 -0.00352 0.00413
O31 0.00227 0.00408 0.00127
O32 -0.00167 -0.00024 0.00017
O33 0.00187 -0.00015 0.00039
O34 0.00043 0.00396 0.00217
O35 0.01219 -0.01288 -0.01330
O36 -0.00247 0.00078 -0.00457
K1 0.00006 0.00023 -0.00057
K2 -0.00050 -0.00049 -0.00059
K3 -0.00072 0.00025 -0.00053
K4 0.00233 -0.00016 -0.00019
K5 0.00240 0.00107 -0.00142
K6 0.00060 -0.00011 -0.00095
K7 0.00371 -0.00013 0.00155
K8 -0.00026 0.00168 -0.00193
K9 0.00055 0.00014 0.00045
K10 -0.00053 -0.00136 0.00040
K11 -0.00085 -0.00089 -0.00126
K12 0.00021 -0.00019 0.00086
Nb1 0.02721 -0.00218 0.00334
Nb2 0.02790 -0.00295 -0.00205
Nb3 0.00185 -0.00273 -0.00452
Nb4 -0.00706 0.00161 -0.00998
Ru1 0.00040 0.00150 -0.00472
Ru2 -0.01421 -0.00491 -0.00188
Ru3 -0.00284 0.00236 -0.00612
Ru4 -0.01184 -0.00417 0.00160
Ta1 0.00222 -0.00457 0.00518
Ta2 -0.01598 -0.00147 0.00342
Ta3 -0.01293 -0.00482 0.00260
Ta4 0.00207 -0.00079 -0.00229

O28 moved by -0.01500 0.00000 0.00000
O1 -0.00385 -0.00058 -0.00069
O2 -0.00395 -0.00025 0.00050
O3 0.00035 -0.00147 0.00271
O4 0.00079 0.00507 0.00261
O5 0.00107 0.00035 -0.00109
O6 -0.00066 0.01046 -0.00347
O7 0.00008 0.00320 0.00075
O8 -0.01366 -0.01748 0.00030
O9 0.00095 -0.00085 0.00282
O10 -0.00156 -0.00272 -0.00012
O11 -0.00180 -0.00072 0.00075
O12 0.00406 -0.00423 0.00824
O13 0.00199 -0.00014 -0.00141
O14 -0.00304 0.00042 -0.00107
O15 -0.00092 0.01226 -0.00557
O16 -0.00011 0.00720 0.00281
O17 -0.00362 -0.00007 0.00079
O18 -0.00176 0.00261 -0.00480
O19 -0.00064 0.00202 0.00086
O20 0.00149 0.00026 -0.00198
O21 -0.00009 -0.00480 -0.01171
O22 -0.00309 0.00123 0.00181
O23 -0.01203 0.01305 0.01294
O24 0.00089 -0.00251 0.00535
O25 -0.00326 0.00592 0.00256
O26 -0.01185 -0.01879 0.00249
O27 -0.00042 -0.00325 -0.01199
O28 0.09587 -0.00029 0.00109
O29 -0.00005 -0.00125 -0.00151
O30 0.00191 -0.00239 0.00060
O31 0.00040 0.00917 0.00482
O32 0.00009 0.00011 -0.00008
O33 -0.00405 0.00109 -0.00271
O34 -0.00115 -0.00011 -0.00225
O35 -0.01345 0.00978 0.01502
O36 -0.00188 -0.00013 -0.00121
K1 -0.00014 -0.00045 -0.00074
K2 -0.00115 -0.00121 -0.00075
K3 -0.00029 0.00027 -0.00046
K4 -0.00274 -0.00011 -0.00057
K5 -0.00287 0.00043 -0.00038
K6 -0.00046 -0.00024 -0.00156
K7 -0.00326 0.00022 0.00061
K8 -0.00223 0.00139 -0.00109
K9 -0.00043 -0.00012 -0.00063
K10 0.00032 -0.00050 0.00139
K11 0.00035 0.00011 -0.00020
K12 0.00070 -0.00013 0.00089
Nb1 -0.02880 -0.00632 0.00155
Nb2 -0.02726 -0.00165 -0.00068
Nb3 -0.00124 -0.00527 -0.01051
Nb4 0.00075 -0.00024 0.00267
Ru1 0.00288 -0.00372 0.00413
Ru2 0.00900 0.00320 -0.00716
Ru3 -0.00247 -0.00270 0.00132
Ru4 0.00839 -0.00266 -0.00677
Ta1 -0.00084 -0.00657 -0.00062
Ta2 0.00872 0.00059 -0.00596
Ta3 0.01226 0.00524 -0.00168
Ta4 0.00779 -0.00177 0.00905

O28 moved by -0.00300 0.01470 -0.00002
O1 -0.00100 -0.01043 -0.00589
O2 -0.00661 -0.00110 0.00317
O3 0.00059 0.00117 -0.00135
O4 0.00013 0.07521 0.03079
O5 0.00643 0.00318 -0.00410
O6 -0.02699 0.04365 -0.03747
O7 -0.00056 0.00288 0.00162
O8 0.04550 0.02180 -0.01553
O9 0.00102 0.00131 -0.00063
O10 0.00503 0.01336 0.00293
O11 -0.00255 0.00102 0.00010
O12 0.00449 -0.00559 0.01035
O13 0.00141 -0.00214 -0.00106
O14 -0.00144 -0.00031 0.00081
O15 -0.02730 0.04532 -0.03987
O16 -0.00028 0.00620 0.00107
O17 0.00305 0.00231 -0.00273
O18 -0.00061 0.00261 -0.00193
O19 -0.00157 0.07327 0.02924
O20 -0.00156 -0.00091 0.00102
O21 0.01653 -0.00704 0.03320
O22 -0.00098 -0.00885 -0.00317
O23 -0.03934 0.00599 0.02395
O24 0.00262 -0.00293 0.00504
O25 -0.00469 0.01019 0.00552
O26 0.04106 0.02265 -0.00896
O27 0.01695 -0.00513 0.03517
O28 0.01996 -0.25636 -0.07397
O29 0.00119 -0.00216 0.00027
O30 0.00329 -0.00275 0.00397
O31 -0.00085 0.01236 0.00721
O32 -0.00151 0.00187 -0.00032
O33 -0.00104 0.00031 -0.00162
O34 0.00156 0.01083 0.00929
O35 -0.04252 0.00369 0.02766
O36 -0.00141 -0.00143 0.00076
K1 0.00114 -0.00479 0.00033
K2 0.00007 -0.00502 0.00019
K3 -0.00064 0.00097 -0.00037
K4 -0.00050 0.00605 0.00159
K5 -0.00022 0.00707 -0.00001
K6 0.00041 -0.00129 -0.00400
K7 -0.00070 0.00611 0.00319
K8 -0.00162 0.00775 0.00078
K9 0.00034 -0.00115 -0.00322
K10 -0.00148 -0.00267 -0.00038
K11 -0.00160 -0.00225 -0.00217
K12 0.00042 0.00057 0.00094
Nb1 -0.00715 0.01047 0.00926
Nb2 0.00193 -0.01437 -0.01257
Nb3 0.00118 -0.00797 -0.01068
Nb4 -0.01085 0.00842 -0.02397
Ru1 0.01239 -0.03161 0.01441
Ru2 -0.02358 -0.00382 0.00932
Ru3 0.00831 -0.03184 0.01095
Ru4 0.01836 0.00680 -0.01214
Ta1 0.00237 -0.00930 -0.00143
Ta2 0.01863 0.00861 -0.01151
Ta3 -0.02274 -0.00605 0.01343
Ta4 -0.00249 0.00523 -0.01647

O28 moved by 0.00300 -0.01470 0.00002
O1 -0.00094 0.01100 0.00359
O2 -0.00145 0.00004 -0.00255
O3 0.00067 -0.00267 0.00457
O4 0.00264 -0.06870 -0.02585
O5 0.00030 -0.00210 0.00131
O6 0.02583 -0.04401 0.03931
O7 0.00003 0.00310 0.00187
O8 -0.04334 -0.02148 0.01190
O9 0.00122 -0.00196 0.00444
O10 -0.00343 -0.00792 -0.00019
O11 -0.00286 -0.00326 0.00180
O12 0.00310 -0.00165 0.00186
O13 0.00208 0.00052 0.00015
O14 0.00091 0.00221 -0.00369
O15 0.02629 -0.04337 0.03856
O16 0.00014 0.00769 0.00223
O17 -0.00446 -0.00221 0.00303
O18 -0.00127 0.00168 -0.00435
O19 0.00177 -0.07075 -0.02748
O20 0.00413 0.00073 -0.00498
O21 -0.01716 0.00549 -0.03426
O22 -0.00082 0.01273 0.00621
O23 0.04145 -0.00580 -0.02858
O24 0.00543 -0.00349 0.00903
O25 0.00068 -0.00305 -0.00419
O26 -0.03831 -0.02258 0.01196
O27 -0.01674 0.00678 -0.03409
O28 -0.02062 0.25655 0.07733
O29 0.00492 0.00067 -0.00423
O30 0.00234 -0.00323 0.00090
O31 0.00353 0.00095 -0.00109
O32 -0.00024 -0.00200 0.00049
O33 -0.00113 0.00068 -0.00067
O34 -0.00228 -0.00698 -0.00939
O35 0.04167 -0.00627 -0.02595
O36 -0.00296 0.00208 -0.00649
K1 -0.00118 0.00458 -0.00166
K2 -0.00177 0.00332 -0.00151
K3 -0.00040 -0.00046 -0.00060
K4 0.00001 -0.00645 -0.00213
K5 -0.00016 -0.00546 -0.00200
K6 -0.00029 0.00093 0.00151
K7 0.00075 -0.00598 -0.00116
K8 -0.00062 -0.00470 -0.00373
K9 -0.00020 0.00121 0.00303
K10 0.00124 0.00083 0.00219
K11 0.00113 0.00145 0.00071
K12 0.00052 -0.00089 0.00079
Nb1 0.00602 -0.00681 0.00161
Nb2 -0.00152 -0.00068 0.00469
Nb3 -0.00066 -0.00002 -0.00429
Nb4 0.00446 -0.00690 0.01649
Ru1 -0.00896 0.02979 -0.01459
Ru2 0.01855 0.00230 -0.01845
Ru3 -0.01381 0.03117 -0.01623
Ru4 -0.02182 -0.01374 0.00683
Ta1 -0.00088 -0.00186 0.00591
Ta2 -0.02592 -0.00938 0.00912
Ta3 0.02196 0.00629 -0.01245
Ta4 0.01242 -0.00798 0.02341

O28 moved by -0.00475 -0.00580 0.01299
O1 -0.00269 -0.00026 -0.00157
O2 -0.00560 -0.00062 0.00294
O3 0.00016 -0.00194 0.00268
O4 0.00169 0.00054 0.00232
O5 0.00360 -0.00003 -0.00166
O6 0.00720 -0.01558 0.00385
O7 0.00092 0.00273 0.00288
O8 -0.01112 -0.01226 -0.00441
O9 0.00080 -0.00133 0.00291
O10 -0.00075 -0.00257 -0.00058
O11 -0.00348 -0.00185 0.00226
O12 0.00386 -0.00407 0.00906
O13 0.00287 -0.00053 0.00065
O14 -0.00057 0.00102 -0.00049
O15 0.00743 -0.01471 0.00233
O16 -0.00100 0.00671 0.00464
O17 -0.00086 -0.00030 0.00016
O18 0.00096 0.00094 0.00058
O19 0.00032 -0.00220 0.00054
O20 -0.00001 -0.00011 0.00036
O21 0.00841 0.00792 0.01449
O22 -0.00213 0.00160 0.00118
O23 -0.01148 0.01205 0.00533
O24 0.00176 -0.00202 0.00409
O25 -0.00311 0.00572 0.00261
O26 -0.01010 -0.01320 -0.00223
O27 0.00837 0.00856 0.01434
O28 0.03055 0.03470 -0.08404
O29 0.00261 -0.00066 -0.00114
O30 0.00478 -0.00419 0.00622
O31 0.00049 0.00896 0.00486
O32 -0.00171 -0.00106 0.00151
O33 -0.00312 0.00144 -0.00386
O34 0.00049 0.00594 0.00421
O35 -0.01265 0.00889 0.00835
O36 -0.00220 0.00007 -0.00049
K1 0.00007 0.00035 0.00016
K2 -0.00094 -0.00040 0.00015
K3 -0.00054 0.00047 -0.00126
K4 -0.00111 -0.00111 0.00208
K5 -0.00135 -0.00066 0.00226
K6 0.00014 -0.00060 -0.00215
K7 -0.00092 -0.00081 0.00336
K8 -0.00141 0.00052 0.00108
K9 0.00019 -0.00046 -0.00123
K10 -0.00038 -0.00117 0.00126
K11 -0.00032 -0.00050 -0.00037
K12 0.00048 0.00004 0.00012
Nb1 -0.00995 -0.01409 0.02903
Nb2 -0.00881 -0.00937 0.02479
Nb3 0.00202 -0.00395 -0.01371
Nb4 -0.00754 0.00116 -0.01449
Ru1 -0.00263 0.00240 -0.00500
Ru2 0.00459 0.00255 -0.00410
Ru3 -0.00734 0.00352 -0.00779
Ru4 0.00532 -0.00403 -0.00511
Ta1 0.00257 -0.00532 -0.00386
Ta2 0.00517 -0.00111 -0.00390
Ta3 0.00760 0.00474 0.00195
Ta4 0.00041 -0.00046 -0.00813

O28 moved by 0.00475 0.00580 -0.01299
O1 0.00074 0.00079 -0.00072
O2 -0.00241 -0.00043 -0.00228
O3 0.00108 0.00039 0.00053
O4 0.00107 0.00748 0.00322
O5 0.00300 0.00104 -0.00107
O6 -0.00875 0.01571 -0.00287
O7 -0.00143 0.00293 0.00050
O8 0.01297 0.01285 0.00107
O9 0.00148 0.00071 0.00091
O10 0.00236 0.00804 0.00332
O11 -0.00207 -0.00036 -0.00028
O12 0.00370 -0.00314 0.00319
O13 0.00059 -0.00079 -0.00146
O14 0.00004 0.00088 -0.00235
O15 -0.00807 0.01624 -0.00284
O16 0.00086 0.00719 -0.00133
O17 -0.00043 0.00048 0.00009
O18 -0.00278 0.00330 -0.00674
O19 -0.00007 0.00332 0.00065
O20 0.00254 -0.00009 -0.00435
O21 -0.00898 -0.00882 -0.01536
O22 0.00033 0.00230 0.00184
O23 0.01400 -0.01134 -0.01016
O24 0.00628 -0.00435 0.00997
O25 -0.00088 0.00144 -0.00128
O26 0.01332 0.01307 0.00489
O27 -0.00817 -0.00752 -0.01336
O28 -0.03117 -0.03315 0.08817
O29 0.00350 -0.00083 -0.00286
O30 0.00078 -0.00173 -0.00150
O31 0.00218 0.00434 0.00126
O32 0.00013 0.00091 -0.00141
O33 0.00094 -0.00049 0.00156
O34 -0.00120 -0.00209 -0.00429
O35 0.01133 -0.01192 -0.00639
O36 -0.00213 0.00056 -0.00527
K1 -0.00015 -0.00057 -0.00147
K2 -0.00073 -0.00131 -0.00149
K3 -0.00047 0.00005 0.00027
K4 0.00049 0.00058 -0.00226
K5 0.00113 0.00244 -0.00470
K6 0.00000 0.00026 -0.00036
K7 0.00066 0.00102 -0.00142
K8 -0.00053 0.00248 -0.00393
K9 -0.00006 0.00048 0.00105
K10 0.00016 -0.00070 0.00054
K11 -0.00018 -0.00027 -0.00109
K12 0.00043 -0.00036 0.00162
Nb1 0.00841 0.00562 -0.02412
Nb2 0.00948 0.00474 -0.02752
Nb3 -0.00140 -0.00412 -0.00137
Nb4 0.00130 0.00019 0.00719
Ru1 0.00597 -0.00463 0.00442
Ru2 -0.00977 -0.00423 -0.00501
Ru3 0.00195 -0.00383 0.00297
Ru4 -0.00874 -0.00279 -0.00015
Ta1 -0.00119 -0.00576 0.00844
Ta2 -0.01246 0.00023 0.00146
Ta3 -0.00830 -0.00438 -0.00096
Ta4 0.00937 -0.00209 0.01486

O29 moved by 0.01500 0.00000 0.00000
O1 -0.00112 -0.00252 -0.00417
O2 -0.01510 -0.00259 0.00542
O3 0.00060 0.00090 -0.00269
O4 0.00394 0.00893 0.00612
O5 0.01073 0.00369 -0.00977
O6 -0.00179 0.00250 -0.00460
O7 -0.00138 0.00085 -0.00057
O8 0.00666 -0.00034 -0.00555
O9 0.00159 -0.00104 0.00354
O10 -0.00026 -0.00058 -0.00119
O11 0.00740 0.00524 -0.00078
O12 0.00573 -0.00341 0.00894
O13 0.01491 0.05058 0.01387
O14 0.00662 -0.00047 -0.00639
O15 0.00168 0.00064 0.00275
O16 0.00267 0.01073 0.00433
O17 -0.01238 -0.00217 0.00551
O18 -0.00056 0.00098 -0.00132
O19 -0.00005 -0.00234 -0.00226
O20 0.07016 0.01203 -0.02868
O21 -0.00254 -0.00043 -0.00501
O22 0.00801 -0.02734 -0.01765
O23 0.00100 -0.00021 -0.00215
O24 0.00169 -0.00254 0.00265
O25 0.00081 0.00227 0.00033
O26 0.00067 -0.00074 0.00218
O27 0.05147 -0.01736 0.04138
O28 0.00279 -0.00048 0.00212
O29 -0.26282 -0.03459 0.07390
O30 -0.00957 0.01398 -0.03506
O31 0.01209 0.04128 0.01175
O32 -0.00241 -0.00066 0.00123
O33 -0.00940 0.01141 -0.02578
O34 0.01215 -0.03685 -0.02615
O35 0.05772 0.01049 -0.02469
O36 0.03619 -0.01189 0.02481
K1 0.00074 -0.00012 -0.00065
K2 -0.00221 -0.00305 0.00083
K3 -0.00169 -0.00174 0.00103
K4 0.00040 -0.00010 -0.00040
K5 -0.00521 0.00104 -0.00225
K6 -0.00525 0.00016 -0.00271
K7 -0.00092 0.00049 0.00418
K8 0.00477 0.00236 -0.00324
K9 0.00633 0.00173 0.00008
K10 -0.00110 -0.00079 0.00440
K11 0.00553 0.00116 -0.00321
K12 0.00666 -0.00127 -0.00062
Nb1 -0.00518 -0.00170 0.00661
Nb2 -0.04101 0.00171 -0.01722
Nb3 -0.00229 -0.02591 -0.02067
Nb4 0.01742 -0.00614 -0.00476
Ru1 0.00215 -0.02423 -0.01518
Ru2 0.00413 0.01842 0.00281
Ru3 0.00700 -0.00641 0.01823
Ru4 0.03602 -0.00187 -0.00161
Ta1 -0.03350 -0.00119 -0.01134
Ta2 -0.00740 0.00071 0.00341
Ta3 0.00678 -0.00492 0.02157
Ta4 0.00992 0.02369 0.01434

O29 moved by -0.01500 0.00000 0.00000
O1 -0.00082 0.00307 0.00186
O2 0.00713 0.00154 -0.00477
O3 0.00063 -0.00240 0.00584
O4 -0.00125 -0.00154 -0.00085
O5 -0.00408 -0.00268 0.00705
O6 0.00019 -0.00227 0.00577
O7 0.00085 0.00487 0.00402
O8 -0.00488 0.00082 0.00211
O9 0.00070 0.00043 0.00022
O10 0.00189 0.00612 0.00392
O11 -0.01295 -0.00748 0.00274
O12 0.00186 -0.00380 0.00328
O13 -0.01168 -0.05156 -0.01450
O14 -0.00715 0.00236 0.00355
O15 -0.00226 0.00072 -0.00332
O16 -0.00277 0.00322 -0.00101
O17 0.01106 0.00233 -0.00529
O18 -0.00132 0.00325 -0.00486
O19 0.00029 0.00396 0.00372
O20 -0.06650 -0.01205 0.02432
O21 0.00187 -0.00064 0.00414
O22 -0.00965 0.03170 0.02084
O23 0.00154 0.00072 -0.00266
O24 0.00639 -0.00385 0.01141
O25 -0.00477 0.00480 0.00094
O26 0.00243 0.00073 0.00064
O27 -0.05057 0.01826 -0.03969
O28 -0.00345 0.00206 0.00199
O29 0.26875 0.03296 -0.07789
O30 0.01470 -0.02003 0.04011
O31 -0.00929 -0.02852 -0.00586
O32 0.00091 0.00053 -0.00112
O33 0.00766 -0.01041 0.02339
O34 -0.01313 0.04028 0.02593
O35 -0.06009 -0.01358 0.02716
O36 -0.04121 0.01281 -0.03118
K1 -0.00081 -0.00009 -0.00065
K2 0.00052 0.00136 -0.00217
K3 0.00070 0.00226 -0.00202
K4 -0.00080 -0.00016 -0.00041
K5 0.00474 0.00041 0.00050
K6 0.00540 -0.00047 0.00023
K7 0.00067 -0.00029 -0.00225
K8 -0.00660 0.00077 0.00067
K9 -0.00634 -0.00184 -0.00057
K10 0.00090 -0.00107 -0.00259
K11 -0.00592 -0.00221 0.00184
K12 -0.00587 0.00126 0.00227
Nb1 0.00373 -0.00576 -0.00137
Nb2 0.04206 -0.00709 0.01366
Nb3 0.00278 0.01794 0.00574
Nb4 -0.01283 0.01004 -0.00816
Ru1 0.00130 0.02228 0.01471
Ru2 -0.00942 -0.02016 -0.01183
Ru3 -0.01250 0.00602 -0.02345
Ru4 -0.04996 -0.00726 0.00167
Ta1 0.03472 -0.01006 0.01623
Ta2 0.00004 -0.00152 -0.00584
Ta3 -0.00748 0.00517 -0.02051
Ta4 -0.00005 -0.02627 -0.00768

O29 moved by -0.00300 0.01470 -0.00002
O1 -0.00121 0.00008 -0.00107
O2 -0.00367 0.00219 0.00065
O3 0.00024 -0.00042 0.00061
O4 0.00080 0.00651 0.00323
O5 0.00500 0.00145 -0.00328
O6 -0.00159 0.00081 -0.00108
O7 -0.00031 0.00546 0.00210
O8 -0.00081 0.00050 -0.00052
O9 0.00018 0.00210 0.00063
O10 0.00071 0.00518 0.00167
O11 0.00170 0.00193 -0.00042
O12 0.00422 -0.00318 0.00679
O13 0.01637 0.01582 0.00090
O14 -0.00260 0.00179 0.00031
O15 0.00025 0.00087 0.00068
O16 -0.00042 0.00860 0.00172
O17 -0.00129 0.00198 0.00080
O18 -0.00208 0.00487 -0.00472
O19 -0.00003 0.00061 0.00087
O20 -0.00031 0.00014 -0.00187
O21 0.00030 -0.00060 0.00143
O22 -0.01321 0.00845 0.01275
O23 0.00112 0.00029 -0.00138
O24 0.00445 -0.00331 0.00856
O25 -0.00203 0.00273 0.00054
O26 0.00132 -0.00031 0.00030
O27 -0.01110 -0.00120 -0.00444
O28 -0.00043 -0.00035 0.00168
O29 0.02297 -0.09987 -0.00223
O30 0.00636 -0.00201 -0.00814
O31 0.01611 0.01998 0.00258
O32 -0.00103 -0.00039 -0.00082
O33 0.00317 0.00138 -0.01044
O34 -0.01407 0.01232 0.01416
O35 -0.00072 -0.00724 0.00106
O36 -0.01128 -0.00224 -0.00510
K1 0.00003 -0.00030 -0.00067
K2 -0.00118 -0.00141 -0.00024
K3 -0.00081 -0.00018 -0.00001
K4 -0.00014 -0.00032 -0.00037
K5 0.00004 0.00112 -0.00100
K6 0.00051 -0.00012 -0.00130
K7 -0.00016 0.00047 0.00070
K8 -0.00088 0.00418 -0.00038
K9 -0.00034 0.00243 0.00050
K10 -0.00007 -0.00046 0.00036
K11 -0.00115 0.00183 -0.00068
K12 -0.00070 0.00472 -0.00016
Nb1 -0.00045 -0.00217 0.00003
Nb2 0.00413 -0.00443 0.00340
Nb3 -0.00214 -0.01479 -0.00883
Nb4 -0.00671 0.02870 -0.00448
Ru1 0.00049 -0.01176 -0.00276
Ru2 -0.00101 -0.00773 -0.00755
Ru3 -0.00180 -0.00238 0.00207
Ru4 -0.01175 0.03818 -0.00330
Ta1 0.00355 -0.00548 0.00551
Ta2 -0.00287 0.00070 -0.00378
Ta3 0.00011 -0.00243 0.00545
Ta4 0.00623 -0.01332 -0.00102

O29 moved by 0.00300 -0.01470 0.00002
O1 -0.00074 0.00044 -0.00120
O2 -0.00433 -0.00321 -0.00004
O3 0.00101 -0.00113 0.00263
O4 0.00198 0.00105 0.00210
O5 0.00161 -0.00044 0.00057
O6 -0.00007 -0.00050 0.00209
O7 -0.00020 0.00023 0.00128
O8 0.00253 -0.00004 -0.00289
O9 0.00206 -0.00273 0.00317
O10 0.00090 0.00034 0.00112
O11 -0.00725 -0.00417 0.00237
O12 0.00335 -0.00405 0.00544
O13 -0.01273 -0.01730 -0.00184
O14 0.00206 0.00011 -0.00315
O15 -0.00080 0.00051 -0.00125
O16 0.00024 0.00523 0.00156
O17 0.00005 -0.00182 -0.00056
O18 0.00028 -0.00063 -0.00147
O19 0.00028 0.00106 0.00058
O20 0.00264 -0.00038 -0.00201
O21 -0.00095 -0.00046 -0.00234
O22 0.01116 -0.00439 -0.00946
O23 0.00144 0.00022 -0.00344
O24 0.00361 -0.00307 0.00554
O25 -0.00198 0.00446 0.00081
O26 0.00202 0.00033 0.00246
O27 0.01127 0.00250 0.00534
O28 -0.00018 0.00177 0.00233
O29 -0.01703 0.09825 -0.00165
O30 -0.00072 -0.00403 0.01307
O31 -0.01380 -0.00694 0.00352
O32 -0.00060 0.00024 0.00094
O33 -0.00536 -0.00038 0.00820
O34 0.01350 -0.00829 -0.01429
O35 -0.00066 0.00438 0.00089
O36 0.00686 0.00282 -0.00072
K1 -0.00010 0.00008 -0.00065
K2 -0.00048 -0.00031 -0.00110
K3 -0.00021 0.00072 -0.00098
K4 -0.00025 0.00008 -0.00043
K5 -0.00050 0.00038 -0.00073
K6 -0.00036 -0.00024 -0.00121
K7 -0.00008 -0.00026 0.00125
K8 -0.00105 -0.00118 -0.00241
K9 0.00043 -0.00241 -0.00072
K10 -0.00015 -0.00141 0.00142
K11 0.00085 -0.00318 -0.00058
K12 0.00136 -0.00437 0.00169
Nb1 -0.00105 -0.00525 0.00527
Nb2 -0.00351 -0.00123 -0.00640
Nb3 0.00279 0.00687 -0.00611
Nb4 0.00014 -0.02735 -0.00271
Ru1 0.00277 0.00973 0.00230
Ru2 -0.00415 0.00598 -0.00161
Ru3 -0.00361 0.00190 -0.00707
Ru4 0.00950 -0.04483 -0.00246
Ta1 -0.00198 -0.00559 -0.00100
Ta2 -0.00443 -0.00156 0.00129
Ta3 -0.00088 0.00275 -0.00451
Ta4 0.00353 0.01064 0.00776

O29 moved by -0.00475 -0.00580 0.01299
O1 -0.00097 0.00350 0.00315
O2 0.00493 0.00058 -0.00454
O3 0.00184 -0.00342 0.00808
O4 0.00010 -0.00255 -0.00043
O5 -0.00745 -0.00421 0.01048
O6 0.00220 -0.00374 0.00927
O7 0.00048 0.00287 0.00388
O8 -0.00411 0.00076 0.00172
O9 0.00038 -0.00014 -0.00065
O10 0.00149 0.00382 0.00391
O11 -0.01005 -0.00624 0.00179
O12 0.00276 -0.00341 0.00400
O13 -0.01051 -0.04020 -0.01540
O14 -0.00605 0.00204 0.00289
O15 -0.00133 0.00105 -0.00240
O16 -0.00145 0.00203 -0.00100
O17 0.00866 0.00144 -0.00468
O18 -0.00170 0.00261 -0.00583
O19 0.00019 0.00480 0.00503
O20 -0.04906 -0.00962 0.01884
O21 0.00125 -0.00045 0.00416
O22 -0.00933 0.02666 0.01399
O23 0.00193 0.00154 -0.00076
O24 0.00576 -0.00351 0.01154
O25 -0.00340 0.00619 0.00236
O26 0.00269 -0.00033 0.00275
O27 -0.01527 0.01179 -0.02533
O28 -0.00195 0.00356 0.00366
O29 0.16579 0.06454 -0.15111
O30 0.00423 -0.02639 0.05432
O31 -0.00867 -0.02070 -0.00771
O32 0.00090 -0.00036 0.00087
O33 -0.00469 -0.01658 0.03688
O34 -0.01225 0.03356 0.01665
O35 -0.04702 -0.00848 0.01589
O36 -0.01094 0.00912 -0.02309
K1 -0.00093 -0.00003 -0.00132
K2 0.00063 0.00141 -0.00202
K3 0.00083 0.00239 -0.00169
K4 -0.00095 -0.00001 -0.00105
K5 0.00295 0.00014 0.00095
K6 0.00353 -0.00064 0.00072
K7 0.00097 -0.00044 -0.00217
K8 -0.00345 0.00107 0.00402
K9 -0.00354 -0.00157 0.00337
K10 0.00110 -0.00141 -0.00239
K11 -0.00318 -0.00321 0.00354
K12 -0.00301 -0.00176 0.00475
Nb1 0.00241 -0.00838 -0.00402
Nb2 0.02467 -0.00144 0.00033
Nb3 0.00154 0.01494 0.00580
Nb4 -0.00071 -0.00331 0.01988
Ru1 0.00074 0.01872 0.01366
Ru2 -0.00710 -0.01515 -0.00980
Ru3 -0.01238 0.00970 -0.03143
Ru4 -0.01905 -0.02368 0.04062
Ta1 0.02099 -0.00587 0.00596
Ta2 -0.00120 -0.00378 -0.00817
Ta3 -0.00626 0.00969 -0.02862
Ta4 0.00205 -0.01952 -0.00413

O29 moved by 0.00475 0.00580 -0.01299
O1 -0.00095 -0.00291 -0.00541
O2 -0.01293 -0.00163 0.00521
O3 -0.00056 0.00187 -0.00482
O4 0.00261 0.01003 0.00571
O5 0.01411 0.00524 -0.01322
O6 -0.00393 0.00407 -0.00831
O7 -0.00102 0.00291 -0.00042
O8 0.00590 -0.00029 -0.00518
O9 0.00189 -0.00048 0.00442
O10 0.00015 0.00162 -0.00119
O11 0.00450 0.00400 0.00017
O12 0.00483 -0.00381 0.00825
O13 0.01386 0.03890 0.01479
O14 0.00550 -0.00014 -0.00572
O15 0.00076 0.00032 0.00181
O16 0.00133 0.01186 0.00431
O17 -0.00994 -0.00127 0.00491
O18 -0.00014 0.00162 -0.00033
O19 0.00004 -0.00323 -0.00362
O20 0.05220 0.00961 -0.02321
O21 -0.00191 -0.00061 -0.00504
O22 0.00760 -0.02244 -0.01098
O23 0.00063 -0.00102 -0.00406
O24 0.00231 -0.00287 0.00253
O25 -0.00058 0.00095 -0.00103
O26 0.00067 0.00037 -0.00005
O27 0.01483 -0.01049 0.02615
O28 0.00130 -0.00208 0.00036
O29 -0.15987 -0.06625 0.14738
O30 0.00134 0.02090 -0.05053
O31 0.01138 0.03374 0.01357
O32 -0.00264 0.00019 -0.00067
O33 0.00242 0.01707 -0.03816
O34 0.01141 -0.02991 -0.01662
O35 0.04482 0.00549 -0.01366
O36 0.00695 -0.00847 0.01732
K1 0.00087 -0.00018 0.00001
K2 -0.00231 -0.00308 0.00071
K3 -0.00185 -0.00187 0.00068
K4 0.00057 -0.00025 0.00023
K5 -0.00341 0.00134 -0.00268
K6 -0.00338 0.00029 -0.00322
K7 -0.00121 0.00061 0.00411
K8 0.00160 0.00210 -0.00654
K9 0.00356 0.00145 -0.00386
K10 -0.00132 -0.00043 0.00419
K11 0.00277 0.00210 -0.00489
K12 0.00382 0.00175 -0.00310
Nb1 -0.00390 0.00101 0.00936
Nb2 -0.02353 -0.00426 -0.00315
Nb3 -0.00099 -0.02292 -0.02079
Nb4 0.00178 0.00589 -0.02984
Ru1 0.00263 -0.02068 -0.01410
Ru2 0.00185 0.01348 0.00077
Ru3 0.00726 -0.01028 0.02664
Ru4 0.00914 0.01581 -0.04343
Ta1 -0.01971 -0.00517 -0.00158
Ta2 -0.00613 0.00289 0.00569
Ta3 0.00523 -0.00926 0.02939
Ta4 0.00780 0.01683 0.01075

O30 moved by 0.01500 0.00000 0.00000
O1 -0.00083 -0.00037 -0.00176
O2 -0.00398 -0.00184 -0.00089
O3 0.00431 0.00030 -0.00078
O4 0.00222 0.00635 0.00619
O5 -0.00653 0.00289 -0.00653
O6 0.00889 -0.01288 0.03044
O7 -0.00087 -0.01807 -0.00100
O8 -0.00154 0.00023 -0.00054
O9 0.00152 -0.00051 0.00174
O10 0.00054 0.00387 0.00179
O11 -0.00128 -0.00025 0.00126
O12 0.00497 -0.00257 0.00542
O13 0.00202 0.01893 0.01774
O14 -0.00020 -0.00043 -0.00273
O15 0.00246 0.00084 0.00596
O16 0.00307 0.00752 0.00052
O17 -0.00264 0.00021 0.00114
O18 -0.00244 0.00120 -0.00502
O19 -0.00027 0.01451 0.01425
O20 0.04904 -0.00120 0.00063
O21 -0.00235 -0.00108 -0.00303
O22 -0.00115 0.00246 0.00176
O23 0.00335 0.00124 -0.00242
O24 0.00457 -0.00352 0.00688
O25 0.00127 0.00352 -0.00085
O26 0.00185 -0.00071 0.00350
O27 0.01853 -0.01416 0.03353
O28 0.00057 0.00140 0.00494
O29 -0.00889 0.00047 -0.00445
O30 -0.14015 0.02949 -0.07292
O31 0.00145 0.00647 0.00282
O32 0.03772 -0.00166 0.00363
O33 -0.00112 0.00011 -0.00020
O34 -0.00049 -0.02466 -0.00277
O35 -0.00162 -0.00245 0.00366
O36 0.00217 0.00074 -0.00384
K1 -0.00149 -0.00106 -0.00183
K2 -0.00021 -0.00112 -0.00193
K3 0.00326 0.00066 0.00151
K4 -0.00164 0.00109 -0.00029
K5 -0.00152 -0.00001 -0.00222
K6 -0.00135 0.00103 -0.00150
K7 0.00071 0.00112 0.00044
K8 -0.00054 0.00146 -0.00251
K9 0.00421 0.00133 0.00156
K10 0.00330 -0.00200 0.00248
K11 0.00044 0.00034 -0.00141
K12 0.00427 -0.00159 0.00124
Nb1 -0.00044 -0.01419 -0.00586
Nb2 -0.01180 0.00708 -0.02952
Nb3 -0.00240 -0.00471 -0.00663
Nb4 0.02242 0.00172 -0.01125
Ru1 0.00197 -0.01247 -0.00810
Ru2 -0.00062 -0.00096 -0.00514
Ru3 0.04268 -0.00039 -0.00158
Ru4 0.00169 -0.00263 -0.00474
Ta1 -0.04194 -0.01395 0.02213
Ta2 -0.00681 -0.00034 0.00031
Ta3 0.00302 0.00041 -0.00106
Ta4 0.00865 0.02273 0.01786

O30 moved by -0.01500 0.00000 0.00000
O1 -0.00112 0.00089 -0.00054
O2 -0.00405 0.00078 0.00155
O3 -0.00318 -0.00179 0.00390
O4 0.00053 0.00115 -0.00089
O5 0.01315 -0.00189 0.00385
O6 -0.01065 0.01331 -0.02971
O7 0.00046 0.02384 0.00448
O8 0.00335 0.00024 -0.00292
O9 0.00074 -0.00012 0.00207
O10 0.00107 0.00159 0.00095
O11 -0.00426 -0.00198 0.00070
O12 0.00261 -0.00466 0.00683
O13 0.00132 -0.02032 -0.01867
O14 -0.00034 0.00232 -0.00010
O15 -0.00302 0.00054 -0.00654
O16 -0.00321 0.00645 0.00283
O17 0.00132 -0.00005 -0.00089
O18 0.00061 0.00304 -0.00117
O19 0.00063 -0.01296 -0.01281
O20 -0.04575 0.00090 -0.00437
O21 0.00170 0.00001 0.00213
O22 -0.00064 0.00143 0.00124
O23 -0.00078 -0.00073 -0.00242
O24 0.00346 -0.00285 0.00717
O25 -0.00527 0.00357 0.00216
O26 0.00142 0.00072 -0.00075
O27 -0.01806 0.01533 -0.03244
O28 -0.00117 0.00007 -0.00091
O29 0.01537 -0.00179 0.00005
O30 0.14568 -0.03545 0.07775
O31 0.00123 0.00686 0.00331
O32 -0.04038 0.00164 -0.00376
O33 -0.00106 0.00089 -0.00219
O34 -0.00036 0.02859 0.00264
O35 0.00027 -0.00041 -0.00171
O36 -0.00639 -0.00017 -0.00175
K1 0.00143 0.00085 0.00054
K2 -0.00147 -0.00058 0.00060
K3 -0.00407 0.00015 -0.00248
K4 0.00125 -0.00136 -0.00051
K5 0.00105 0.00149 0.00047
K6 0.00150 -0.00137 -0.00101
K7 -0.00095 -0.00092 0.00151
K8 -0.00140 0.00154 -0.00033
K9 -0.00432 -0.00160 -0.00178
K10 -0.00334 -0.00004 -0.00087
K11 -0.00092 -0.00113 -0.00004
K12 -0.00358 0.00148 0.00069
Nb1 -0.00112 0.00675 0.01119
Nb2 0.01251 -0.01268 0.02647
Nb3 0.00299 -0.00338 -0.00847
Nb4 -0.02804 -0.00138 0.00631
Ru1 0.00137 0.01051 0.00767
Ru2 -0.00453 -0.00071 -0.00394
Ru3 -0.04862 0.00071 -0.00526
Ru4 -0.00543 -0.00425 -0.00042
Ta1 0.04347 0.00288 -0.01770
Ta2 -0.00049 -0.00047 -0.00273
Ta3 -0.00368 -0.00010 0.00217
Ta4 0.00116 -0.02538 -0.01117

O30 moved by -0.00300 0.01470 -0.00002
O1 -0.00043 0.00239 -0.00120
O2 -0.00420 0.00266 0.00154
O3 0.00038 -0.00281 0.00409
O4 0.00055 0.00269 -0.00001
O5 0.01627 0.00260 -0.01453
O6 -0.01580 0.00710 -0.02978
O7 -0.00982 0.04120 -0.00192
O8 0.00222 0.00023 -0.00222
O9 0.00088 0.00003 0.00209
O10 0.00132 0.00048 0.00022
O11 -0.00296 -0.00103 0.00123
O12 0.00458 -0.00225 0.00684
O13 0.00516 -0.01255 0.00161
O14 -0.00087 0.00416 0.00004
O15 -0.00072 0.00058 -0.00143
O16 -0.00137 0.00672 0.00288
O17 -0.00013 -0.00006 -0.00013
O18 -0.00127 0.00637 -0.00193
O19 0.00443 -0.00879 0.00572
O20 -0.02481 -0.00544 0.00079
O21 -0.00002 0.00325 0.00188
O22 -0.00038 -0.00001 0.00049
O23 0.00051 0.00022 -0.00177
O24 0.00357 -0.00270 0.00714
O25 -0.00337 0.00339 0.00200
O26 0.00208 0.00100 -0.00157
O27 -0.01811 0.01540 -0.03255
O28 -0.00104 0.00072 -0.00012
O29 0.02217 0.00350 -0.02033
O30 0.06326 -0.13639 0.07799
O31 0.00190 0.00834 0.00281
O32 -0.02150 -0.00501 0.00285
O33 -0.00138 0.00310 -0.00721
O34 -0.01083 0.04796 -0.00258
O35 0.00176 -0.00008 -0.00260
O36 -0.00273 -0.00138 -0.00090
K1 0.00083 0.00090 -0.00011
K2 -0.00125 -0.00031 0.00062
K3 0.00028 0.00499 -0.00218
K4 0.00130 -0.00130 -0.00051
K5 0.00034 0.00157 -0.00018
K6 0.00154 -0.00134 -0.00102
K7 -0.00077 -0.00151 0.00218
K8 -0.00108 0.00195 -0.00032
K9 -0.00063 0.00344 -0.00214
K10 -0.00166 0.00207 -0.00088
K11 -0.00071 -0.00184 0.00061
K12 -0.00196 0.00346 0.00067
Nb1 -0.00118 0.00000 0.00453
Nb2 0.01258 -0.01270 0.02657
Nb3 0.00019 -0.00682 -0.00851
Nb4 -0.00585 0.02582 0.00617
Ru1 0.00179 0.00276 0.00200
Ru2 -0.00316 0.00096 -0.00394
Ru3 -0.01235 0.04449 -0.00531
Ru4 -0.01317 -0.00534 0.00516
Ta1 0.02377 0.00292 -0.01235
Ta2 -0.00290 -0.00347 -0.00271
Ta3 -0.01038 -0.00149 0.00884
Ta4 0.00512 -0.04482 -0.01665

O30 moved by 0.00300 -0.01470 0.00002
O1 -0.00151 -0.00188 -0.00110
O2 -0.00391 -0.00374 -0.00085
O3 0.00087 0.00127 -0.00085
O4 0.00220 0.00480 0.00531
O5 -0.00953 -0.00166 0.01180
O6 0.01400 -0.00672 0.03051
O7 0.00898 -0.03451 0.00508
O8 -0.00041 0.00025 -0.00124
O9 0.00138 -0.00067 0.00173
O10 0.00030 0.00499 0.00252
O11 -0.00258 -0.00121 0.00073
O12 0.00300 -0.00498 0.00541
O13 -0.00178 0.01076 -0.00284
O14 0.00041 -0.00224 -0.00292
O15 0.00014 0.00079 0.00078
O16 0.00122 0.00717 0.00043
O17 -0.00118 0.00023 0.00038
O18 -0.00046 -0.00225 -0.00409
O19 -0.00417 0.01046 -0.00423
O20 0.02726 0.00537 -0.00482
O21 -0.00070 -0.00420 -0.00289
O22 -0.00143 0.00391 0.00252
O23 0.00206 0.00031 -0.00307
O24 0.00447 -0.00367 0.00690
O25 -0.00063 0.00378 -0.00066
O26 0.00119 -0.00100 0.00434
O27 0.01846 -0.01437 0.03364
O28 0.00042 0.00074 0.00413
O29 -0.01609 -0.00487 0.01623
O30 -0.05768 0.13055 -0.07320
O31 0.00076 0.00499 0.00332
O32 0.01982 0.00476 -0.00265
O33 -0.00080 -0.00214 0.00489
O34 0.01037 -0.04482 0.00275
O35 -0.00312 -0.00278 0.00454
O36 -0.00163 0.00202 -0.00487
K1 -0.00089 -0.00111 -0.00121
K2 -0.00043 -0.00139 -0.00196
K3 -0.00105 -0.00417 0.00116
K4 -0.00167 0.00106 -0.00030
K5 -0.00081 -0.00009 -0.00155
K6 -0.00141 0.00098 -0.00149
K7 0.00052 0.00171 -0.00021
K8 -0.00087 0.00105 -0.00252
K9 0.00052 -0.00367 0.00196
K10 0.00165 -0.00409 0.00249
K11 0.00023 0.00106 -0.00208
K12 0.00263 -0.00360 0.00126
Nb1 -0.00030 -0.00750 0.00091
Nb2 -0.01184 0.00713 -0.02963
Nb3 0.00045 -0.00119 -0.00658
Nb4 0.00073 -0.02490 -0.01110
Ru1 0.00151 -0.00446 -0.00239
Ru2 -0.00199 -0.00263 -0.00515
Ru3 0.00606 -0.04463 -0.00152
Ru4 0.00970 -0.00153 -0.01036
Ta1 -0.02229 -0.01402 0.01685
Ta2 -0.00445 0.00259 0.00029
Ta3 0.00963 0.00185 -0.00784
Ta4 0.00468 0.04212 0.02327

O30 moved by -0.00475 -0.00580 0.01299
O1 -0.00211 -0.00314 -0.00117
O2 -0.00317 -0.00277 -0.00220
O3 -0.00173 0.00134 -0.00304
O4 0.00282 0.00770 0.00815
O5 -0.01964 -0.01337 0.03100
O6 0.02701 -0.01837 0.04332
O7 0.00590 -0.02912 -0.00590
O8 -0.00317 0.00068 0.00169
O9 0.00078 -0.00016 0.00314
O10 -0.00066 0.00721 0.00525
O11 -0.00125 -0.00030 0.00052
O12 0.00251 -0.00417 0.00376
O13 0.00946 0.03158 0.02473
O14 0.00054 -0.00129 -0.00397
O15 0.00420 0.00092 0.00984
O16 0.00078 0.00631 -0.00090
O17 -0.00315 0.00073 0.00270
O18 -0.00184 0.00105 -0.00722
O19 0.00638 0.02442 0.01968
O20 0.02479 0.00540 -0.01445
O21 -0.00169 -0.00098 -0.00524
O22 -0.00227 0.00550 0.00470
O23 0.00355 0.00136 -0.00305
O24 0.00416 -0.00339 0.00899
O25 -0.00112 0.00341 -0.00175
O26 0.00017 -0.00194 0.00688
O27 0.02898 -0.02289 0.05309
O28 0.00116 0.00219 0.00688
O29 -0.03257 -0.01900 0.03986
O30 -0.02971 0.09014 -0.20481
O31 0.00025 0.00376 0.00298
O32 0.01765 0.00545 -0.01261
O33 -0.00035 -0.00554 0.01259
O34 0.00754 -0.03833 -0.00831
O35 -0.00565 -0.00390 0.00726
O36 -0.00442 0.00248 -0.00788
K1 -0.00174 -0.00133 -0.00180
K2 -0.00024 -0.00149 -0.00391
K3 -0.00156 -0.00317 0.00419
K4 -0.00184 0.00120 0.00030
K5 -0.00144 -0.00012 -0.00192
K6 -0.00133 0.00093 -0.00089
K7 0.00061 0.00246 -0.00069
K8 -0.00082 0.00105 -0.00429
K9 0.00028 -0.00231 0.00488
K10 -0.00047 -0.00201 0.00607
K11 0.00017 0.00156 -0.00232
K12 0.00102 -0.00192 0.00544
Nb1 -0.00204 -0.02134 -0.01079
Nb2 -0.01902 0.01294 -0.04642
Nb3 0.00007 -0.00143 -0.00433
Nb4 -0.01292 -0.00918 0.01100
Ru1 0.00042 -0.01918 -0.01165
Ru2 0.00116 -0.00485 -0.01163
Ru3 -0.01896 -0.01712 0.03594
Ru4 0.02241 0.00211 -0.01824
Ta1 -0.01991 -0.01345 0.02373
Ta2 -0.00445 0.00202 0.00154
Ta3 0.02102 0.00591 -0.01779
Ta4 0.00542 0.03574 0.02908

O30 moved by 0.00475 0.00580 -0.01299
O1 0.00018 0.00372 -0.00105
O2 -0.00486 0.00170 0.00285
O3 0.00306 -0.00294 0.00642
O4 -0.00008 -0.00028 -0.00290
O5 0.02687 0.01477 -0.03461
O6 -0.02905 0.01894 -0.04289
O7 -0.00645 0.03500 0.00957
O8 0.00496 -0.00020 -0.00512
O9 0.00148 -0.00047 0.00062
O10 0.00228 -0.00178 -0.00250
O11 -0.00425 -0.00194 0.00139
O12 0.00506 -0.00306 0.00848
O13 -0.00598 -0.03273 -0.02569
O14 -0.00107 0.00320 0.00113
O15 -0.00475 0.00046 -0.01040
O16 -0.00094 0.00753 0.00418
O17 0.00183 -0.00057 -0.00246
O18 -0.00001 0.00318 0.00099
O19 -0.00617 -0.02307 -0.01820
O20 -0.02285 -0.00548 0.01021
O21 0.00105 -0.00007 0.00436
O22 0.00046 -0.00155 -0.00169
O23 -0.00100 -0.00084 -0.00174
O24 0.00388 -0.00298 0.00511
O25 -0.00289 0.00379 0.00311
O26 0.00309 0.00194 -0.00409
O27 -0.02857 0.02383 -0.05147
O28 -0.00178 -0.00063 -0.00281
O29 0.03803 0.01716 -0.04309
O30 0.03554 -0.09607 0.20957
O31 0.00242 0.00948 0.00308
O32 -0.01910 -0.00571 0.01301
O33 -0.00182 0.00649 -0.01489
O34 -0.00823 0.04211 0.00796
O35 0.00425 0.00105 -0.00532
O36 -0.00006 -0.00175 0.00190
K1 0.00168 0.00112 0.00047
K2 -0.00144 -0.00019 0.00259
K3 0.00075 0.00401 -0.00518
K4 0.00146 -0.00144 -0.00114
K5 0.00096 0.00159 0.00021
K6 0.00147 -0.00129 -0.00158
K7 -0.00086 -0.00229 0.00262
K8 -0.00112 0.00194 0.00144
K9 -0.00036 0.00207 -0.00508
K10 0.00045 -0.00004 -0.00451
K11 -0.00065 -0.00232 0.00087
K12 -0.00029 0.00178 -0.00349
Nb1 0.00050 0.01386 0.01605
Nb2 0.01984 -0.01854 0.04341
Nb3 0.00051 -0.00652 -0.01063
Nb4 0.01061 0.00795 -0.01237
Ru1 0.00294 0.01726 0.01127
Ru2 -0.00630 0.00317 0.00255
Ru3 0.00987 0.01915 -0.04664
Ru4 -0.02553 -0.00899 0.01308
Ta1 0.02154 0.00237 -0.01926
Ta2 -0.00285 -0.00295 -0.00408
Ta3 -0.02210 -0.00555 0.01875
Ta4 0.00439 -0.03838 -0.02238

O31 moved by 0.01500 0.00000 0.00000
O1 -0.00032 0.00204 0.00086
O2 0.00665 -0.01189 -0.01250
O3 0.00113 -0.00116 0.00275
O4 0.00363 0.00414 0.00207
O5 0.00306 0.00025 -0.00137
O6 -0.00111 0.00064 -0.00109
O7 0.00075 0.00092 0.00026
O8 -0.00022 0.00001 -0.00134
O9 0.00153 -0.00976 0.00591
O10 0.00008 0.00209 0.00216
O11 0.01008 0.01395 -0.00097
O12 0.00361 0.00034 0.01592
O13 0.00384 0.00403 0.00080
O14 0.00202 0.00134 -0.00162
O15 -0.00016 0.00122 -0.00114
O16 0.00041 0.00576 0.00157
O17 0.00174 -0.00016 -0.00048
O18 0.00169 0.00163 -0.00182
O19 0.00019 0.00063 -0.00020
O20 0.00306 -0.00014 -0.00210
O21 -0.00044 -0.00011 -0.00199
O22 -0.00713 0.00122 0.00156
O23 0.00101 -0.00002 -0.00245
O24 0.00469 -0.00365 0.00832
O25 -0.00225 0.00312 0.00165
O26 0.00366 0.00021 0.00127
O27 0.00278 0.00015 0.00165
O28 0.00063 -0.00128 0.00049
O29 0.01385 0.01690 -0.00190
O30 0.00289 -0.00235 0.00142
O31 -0.09846 0.00828 0.00249
O32 -0.00175 -0.00031 0.00032
O33 -0.00136 0.00540 0.00879
O34 0.00208 0.00231 -0.00056
O35 0.00887 -0.01344 -0.01163
O36 -0.00284 -0.00949 -0.00050
K1 -0.00021 -0.00006 -0.00066
K2 0.00155 -0.00041 -0.00129
K3 -0.00088 -0.00015 -0.00091
K4 0.00022 -0.00006 -0.00004
K5 -0.00009 0.00112 -0.00076
K6 0.00453 -0.00028 -0.00031
K7 0.00028 0.00016 0.00125
K8 -0.00136 0.00102 -0.00184
K9 0.00243 0.00017 -0.00055
K10 -0.00032 -0.00092 0.00085
K11 0.00342 -0.00089 -0.00031
K12 0.00053 0.00018 0.00092
Nb1 0.00077 -0.00279 0.00492
Nb2 -0.00870 -0.00321 0.00268
Nb3 0.02555 -0.00343 -0.00647
Nb4 -0.01324 -0.00361 -0.00138
Ru1 -0.00835 -0.00424 0.00233
Ru2 -0.00280 0.00183 -0.00801
Ru3 -0.00163 0.00045 -0.00041
Ru4 0.04383 -0.00417 -0.00186
Ta1 0.00012 -0.00271 -0.00130
Ta2 -0.00585 -0.00013 -0.00639
Ta3 -0.00260 0.00079 -0.00436
Ta4 -0.00510 -0.00150 0.00730

O31 moved by -0.01500 0.00000 0.00000
O1 -0.00162 -0.00150 -0.00312
O2 -0.01484 0.01067 0.01311
O3 0.00013 -0.00037 0.00049
O4 -0.00086 0.00331 0.00324
O5 0.00358 0.00078 -0.00136
O6 -0.00054 -0.00035 0.00214
O7 -0.00128 0.00480 0.00316
O8 0.00204 0.00046 -0.00213
O9 0.00061 0.00922 -0.00224
O10 0.00152 0.00336 0.00058
O11 -0.01547 -0.01628 0.00283
O12 0.00409 -0.00760 -0.00351
O13 -0.00036 -0.00535 -0.00163
O14 -0.00254 0.00055 -0.00124
O15 -0.00038 0.00017 0.00057
O16 -0.00055 0.00831 0.00182
O17 -0.00308 0.00030 0.00074
O18 -0.00352 0.00258 -0.00436
O19 0.00006 0.00101 0.00164
O20 -0.00047 0.00000 -0.00191
O21 -0.00022 -0.00097 0.00109
O22 0.00532 0.00267 0.00144
O23 0.00153 0.00053 -0.00236
O24 0.00335 -0.00273 0.00574
O25 -0.00173 0.00404 -0.00033
O26 -0.00041 -0.00021 0.00155
O27 -0.00250 0.00107 -0.00062
O28 -0.00125 0.00281 0.00358
O29 -0.00754 -0.01799 -0.00212
O30 0.00267 -0.00356 0.00331
O31 0.10124 0.00546 0.00385
O32 0.00009 0.00018 -0.00019
O33 -0.00088 -0.00445 -0.01102
O34 -0.00283 0.00150 0.00044
O35 -0.01044 0.01083 0.01391
O36 -0.00146 0.01018 -0.00531
K1 0.00015 -0.00015 -0.00066
K2 -0.00323 -0.00129 0.00001
K3 -0.00015 0.00066 -0.00008
K4 -0.00060 -0.00018 -0.00079
K5 -0.00041 0.00034 -0.00097
K6 -0.00512 0.00005 -0.00242
K7 -0.00053 0.00003 0.00069
K8 -0.00056 0.00197 -0.00102
K9 -0.00230 -0.00010 0.00033
K10 0.00010 -0.00094 0.00096
K11 -0.00327 0.00004 -0.00094
K12 0.00041 -0.00051 0.00083
Nb1 -0.00231 -0.00468 0.00039
Nb2 0.00949 -0.00235 -0.00593
Nb3 -0.02497 -0.00450 -0.00850
Nb4 0.00686 0.00490 -0.00585
Ru1 0.01163 0.00223 -0.00280
Ru2 -0.00227 -0.00343 -0.00095
Ru3 -0.00372 -0.00098 -0.00451
Ru4 -0.04725 -0.00393 -0.00394
Ta1 0.00126 -0.00856 0.00581
Ta2 -0.00151 -0.00069 0.00387
Ta3 0.00186 -0.00043 0.00529
Ta4 0.01501 -0.00100 -0.00056

O31 moved by -0.00300 0.01470 -0.00002
O1 0.00125 0.00814 0.00804
O2 -0.04372 0.00681 0.02606
O3 0.00235 -0.00029 0.00577
O4 0.00125 -0.00674 -0.00215
O5 0.00033 -0.00011 0.00140
O6 -0.00015 -0.00166 0.00393
O7 -0.00280 0.00971 0.00660
O8 -0.00219 0.00218 -0.00111
O9 -0.02611 0.04393 -0.03857
O10 0.00060 0.00608 0.00257
O11 0.04107 0.02122 -0.01280
O12 0.02104 -0.00840 0.04115
O13 0.00622 0.01050 0.00122
O14 -0.00140 -0.00040 0.00140
O15 -0.00062 0.00271 -0.00341
O16 -0.00179 0.07354 0.02679
O17 0.00752 0.00395 -0.00470
O18 -0.00208 0.00277 -0.00478
O19 -0.00026 0.00117 0.00072
O20 0.00391 0.00299 -0.00417
O21 0.00021 -0.00267 0.00438
O22 -0.00046 0.06718 0.02986
O23 -0.00118 -0.00051 0.00090
O24 0.00626 -0.00374 0.01177
O25 -0.00194 0.00123 0.00013
O26 0.00166 -0.00093 0.00266
O27 -0.00036 0.00035 -0.00070
O28 -0.00299 0.00631 0.00633
O29 0.03521 0.01609 -0.01126
O30 0.00256 -0.00147 0.00001
O31 0.02254 -0.24463 -0.06907
O32 -0.00244 0.00207 0.00034
O33 0.01068 -0.00634 0.02186
O34 -0.00057 -0.00880 -0.00439
O35 -0.03100 0.00198 0.02094
O36 -0.02114 0.03544 -0.02981
K1 -0.00050 0.00030 -0.00065
K2 -0.00119 0.00371 0.00216
K3 -0.00228 -0.00142 -0.00190
K4 0.00023 -0.00115 -0.00390
K5 0.00096 -0.00341 0.00049
K6 -0.00367 0.00580 -0.00024
K7 0.00034 -0.00048 -0.00182
K8 -0.00257 0.00014 -0.00254
K9 0.00072 0.00688 -0.00123
K10 -0.00002 -0.00037 0.00054
K11 0.00097 0.00473 0.00227
K12 0.00172 -0.00469 0.00229
Nb1 0.00285 -0.00759 -0.00163
Nb2 0.01907 0.00775 -0.01008
Nb3 -0.00570 -0.03369 -0.01616
Nb4 -0.02354 -0.00477 0.00873
Ru1 -0.02284 -0.00751 0.01461
Ru2 0.00678 -0.04244 0.00578
Ru3 -0.00078 -0.00370 -0.00586
Ru4 -0.01020 0.05945 0.00994
Ta1 0.01165 -0.03556 0.01454
Ta2 -0.01364 0.00810 -0.02585
Ta3 -0.00746 0.00395 -0.01871
Ta4 0.02762 0.00630 -0.00870

O31 moved by 0.00300 -0.01470 0.00002
O1 -0.00320 -0.00765 -0.01034
O2 0.03625 -0.00758 -0.02570
O3 -0.00113 -0.00122 -0.00261
O4 0.00151 0.01435 0.00747
O5 0.00630 0.00114 -0.00418
O6 -0.00150 0.00196 -0.00295
O7 0.00230 -0.00404 -0.00322
O8 0.00378 -0.00170 -0.00224
O9 0.02881 -0.04514 0.04306
O10 0.00101 -0.00025 0.00032
O11 -0.04704 -0.02336 0.01495
O12 -0.01354 0.00168 -0.02884
O13 -0.00276 -0.01197 -0.00209
O14 0.00089 0.00231 -0.00421
O15 0.00009 -0.00131 0.00285
O16 0.00171 -0.06094 -0.02394
O17 -0.00867 -0.00371 0.00488
O18 0.00026 0.00152 -0.00142
O19 0.00050 0.00050 0.00074
O20 -0.00141 -0.00325 0.00022
O21 -0.00087 0.00161 -0.00525
O22 -0.00128 -0.06252 -0.02641
O23 0.00374 0.00103 -0.00567
O24 0.00191 -0.00271 0.00253
O25 -0.00203 0.00583 0.00122
O26 0.00160 0.00094 0.00009
O27 0.00064 0.00080 0.00171
O28 0.00237 -0.00490 -0.00232
O29 -0.02887 -0.01778 0.00713
O30 0.00299 -0.00449 0.00477
O31 -0.02013 0.25413 0.07319
O32 0.00088 -0.00224 -0.00026
O33 -0.01293 0.00687 -0.02450
O34 -0.00015 0.01269 0.00436
O35 0.02941 -0.00512 -0.01891
O36 0.01650 -0.03435 0.02362
K1 0.00041 -0.00054 -0.00067
K2 -0.00058 -0.00559 -0.00322
K3 0.00128 0.00193 0.00092
K4 -0.00062 0.00089 0.00310
K5 -0.00141 0.00491 -0.00222
K6 0.00347 -0.00613 -0.00237
K7 -0.00058 0.00072 0.00376
K8 0.00063 0.00290 -0.00030
K9 -0.00048 -0.00673 0.00073
K10 -0.00019 -0.00149 0.00123
K11 -0.00116 -0.00561 -0.00364
K12 -0.00083 0.00439 -0.00053
Nb1 -0.00424 0.00016 0.00684
Nb2 -0.01841 -0.01329 0.00705
Nb3 0.00611 0.01717 -0.00284
Nb4 0.01736 0.00632 -0.01609
Ru1 0.02610 0.00539 -0.01505
Ru2 -0.01211 0.04044 -0.01537
Ru3 -0.00461 0.00322 0.00099
Ru4 0.00707 -0.05331 -0.00899
Ta1 -0.01024 0.02477 -0.00983
Ta2 0.00621 -0.00885 0.02312
Ta3 0.00684 -0.00384 0.01990
Ta4 -0.01794 -0.00900 0.01543

O31 moved by -0.00475 -0.00580 0.01299
O1 -0.00015 0.00355 0.00251
O2 -0.01462 0.00980 0.00698
O3 0.00182 -0.00151 0.00390
O4 0.00008 0.00355 0.00246
O5 0.00204 0.00049 0.00062
O6 -0.00070 -0.00019 0.00285
O7 -0.00111 0.00481 0.00324
O8 0.00064 -0.00055 -0.00077
O9 0.00766 -0.01355 0.00401
O10 0.00193 0.00283 0.00187
O11 -0.01309 -0.01169 -0.00120
O12 0.01099 0.00394 0.01861
O13 0.00034 -0.00519 -0.00200
O14 -0.00040 0.00112 -0.00072
O15 -0.00057 -0.00027 0.00060
O16 0.00021 0.00484 0.00162
O17 -0.00075 -0.00006 0.00029
O18 -0.00275 0.00305 -0.00549
O19 -0.00063 0.00053 0.00320
O20 0.00189 -0.00046 -0.00233
O21 -0.00040 -0.00081 0.00184
O22 0.00140 0.00175 -0.00471
O23 0.00004 0.00019 -0.00025
O24 0.00547 -0.00423 0.00985
O25 -0.00090 0.00341 0.00186
O26 0.00154 0.00025 0.00202
O27 -0.00153 0.00140 -0.00169
O28 -0.00116 0.00270 0.00367
O29 -0.00610 -0.01310 -0.00572
O30 0.00262 -0.00406 0.00345
O31 0.03182 0.04159 -0.08596
O32 -0.00188 -0.00095 0.00138
O33 0.00546 0.00970 0.01072
O34 -0.00173 0.00157 -0.00038
O35 -0.01013 0.00956 0.00782
O36 0.00365 -0.01402 -0.00254
K1 -0.00002 0.00008 -0.00130
K2 -0.00247 -0.00305 0.00370
K3 -0.00075 0.00004 -0.00021
K4 -0.00007 -0.00056 -0.00133
K5 -0.00028 0.00115 -0.00020
K6 -0.00054 -0.00100 0.00088
K7 -0.00004 -0.00030 0.00016
K8 -0.00111 0.00137 -0.00118
K9 -0.00097 -0.00093 0.00297
K10 -0.00013 -0.00073 0.00029
K11 -0.00072 -0.00121 0.00139
K12 0.00058 0.00025 0.00152
Nb1 0.00055 -0.00349 -0.00247
Nb2 0.00672 -0.00362 -0.00422
Nb3 -0.00737 -0.01292 0.01707
Nb4 0.00296 0.00469 -0.00289
Ru1 0.00781 0.00178 -0.00002
Ru2 -0.00661 0.00249 -0.00799
Ru3 -0.00122 -0.00003 -0.00718
Ru4 -0.01534 -0.01989 0.03947
Ta1 -0.00297 -0.00199 -0.00265
Ta2 -0.00754 -0.00007 -0.01066
Ta3 -0.00353 0.00036 -0.00789
Ta4 0.01209 -0.00246 0.00113

O31 moved by 0.00475 0.00580 -0.01299
O1 -0.00178 -0.00300 -0.00476
O2 0.00645 -0.01096 -0.00624
O3 -0.00056 -0.00002 -0.00066
O4 0.00266 0.00393 0.00282
O5 0.00460 0.00055 -0.00334
O6 -0.00097 0.00050 -0.00182
O7 0.00058 0.00093 0.00018
O8 0.00120 0.00100 -0.00270
O9 -0.00543 0.01293 -0.00038
O10 -0.00031 0.00262 0.00086
O11 0.00769 0.00946 0.00304
O12 -0.00338 -0.01128 -0.00623
O13 0.00314 0.00385 0.00117
O14 -0.00012 0.00077 -0.00212
O15 0.00001 0.00165 -0.00119
O16 -0.00035 0.00926 0.00177
O17 -0.00057 0.00022 -0.00004
O18 0.00092 0.00119 -0.00069
O19 0.00087 0.00111 -0.00176
O20 0.00069 0.00029 -0.00166
O21 -0.00024 -0.00028 -0.00274
O22 -0.00321 0.00214 0.00771
O23 0.00249 0.00031 -0.00458
O24 0.00257 -0.00214 0.00421
O25 -0.00310 0.00373 -0.00053
O26 0.00173 -0.00025 0.00077
O27 0.00182 -0.00020 0.00271
O28 0.00054 -0.00121 0.00039
O29 0.01238 0.01178 0.00180
O30 0.00296 -0.00185 0.00131
O31 -0.02915 -0.02783 0.09220
O32 0.00022 0.00083 -0.00125
O33 -0.00748 -0.00860 -0.01286
O34 0.00102 0.00224 0.00029
O35 0.00859 -0.01224 -0.00580
O36 -0.00816 0.01489 -0.00324
K1 -0.00003 -0.00030 -0.00001
K2 0.00055 0.00106 -0.00433
K3 -0.00029 0.00047 -0.00078
K4 -0.00031 0.00032 0.00050
K5 -0.00021 0.00031 -0.00153
K6 0.00071 0.00067 -0.00335
K7 -0.00020 0.00048 0.00179
K8 -0.00082 0.00163 -0.00168
K9 0.00134 0.00126 -0.00379
K10 -0.00011 -0.00113 0.00152
K11 0.00021 0.00046 -0.00285
K12 0.00035 -0.00058 0.00022
Nb1 -0.00210 -0.00392 0.00782
Nb2 -0.00593 -0.00194 0.00107
Nb3 0.00794 0.00497 -0.03204
Nb4 -0.00933 -0.00334 -0.00441
Ru1 -0.00451 -0.00382 -0.00041
Ru2 0.00150 -0.00411 -0.00096
Ru3 -0.00412 -0.00055 0.00223
Ru4 0.01194 0.01182 -0.04529
Ta1 0.00443 -0.00930 0.00719
Ta2 0.00021 -0.00074 0.00812
Ta3 0.00272 0.00002 0.00880
Ta4 -0.00222 -0.00006 0.00553

O32 moved by 0.01500 0.00000 0.00000
O1 0.00219 0.00530 0.00230
O2 -0.01510 -0.00257 0.00513
O3 0.05162 -0.01716 0.03935
O4 0.00113 0.00097 0.00000
O5 0.06117 0.01150 -0.02723
O6 -0.01099 0.01114 -0.02481
O7 0.00904 0.03870 0.01168
O8 0.00803 -0.00047 -0.00634
O9 -0.00092 -0.00002 -0.00247
O10 0.00385 0.00056 0.00099
O11 0.00459 -0.00180 -0.00386
O12 0.00387 -0.00368 0.00671
O13 0.00429 -0.00194 -0.00065
O14 0.01086 0.00859 -0.00316
O15 -0.00220 0.00099 -0.00383
O16 0.01395 -0.03274 -0.02620
O17 -0.00046 -0.00010 0.00036
O18 0.00066 0.00230 -0.00040
O19 0.00923 -0.03000 -0.01977
O20 0.07790 0.01299 -0.03283
O21 -0.00043 -0.00093 0.00050
O22 -0.00106 -0.00051 -0.00108
O23 -0.00984 -0.00197 0.00274
O24 0.00614 -0.00288 0.01064
O25 0.01305 0.05200 0.01273
O26 0.00205 -0.00019 0.00183
O27 0.00005 0.00238 -0.00370
O28 -0.00118 -0.00011 0.00028
O29 0.00133 -0.00130 -0.00081
O30 0.04212 -0.01617 0.03228
O31 0.00042 0.00477 0.00066
O32 -0.28755 -0.03989 0.08533
O33 -0.00161 0.00256 -0.00593
O34 0.00206 0.00574 0.00255
O35 0.00627 0.00192 -0.00712
O36 -0.01377 0.01730 -0.04227
K1 0.00514 0.00015 -0.00425
K2 -0.00158 -0.00032 0.00265
K3 -0.00580 0.00053 -0.00203
K4 0.00545 0.00180 -0.00297
K5 -0.00112 0.00091 0.00224
K6 -0.00118 -0.00227 0.00063
K7 -0.00117 -0.00238 0.00253
K8 -0.00041 0.00135 -0.00150
K9 0.00688 -0.00189 -0.00103
K10 -0.00554 -0.00040 -0.00060
K11 0.00030 -0.00022 -0.00065
K12 0.00670 0.00161 0.00159
Nb1 0.00301 0.01786 0.01354
Nb2 0.00781 -0.00939 0.01928
Nb3 0.00404 0.02013 0.00587
Nb4 -0.03891 0.00560 -0.01711
Ru1 -0.00180 -0.00006 0.00272
Ru2 -0.00670 0.00048 -0.00125
Ru3 0.05854 0.00539 -0.01340
Ru4 0.00831 -0.01000 0.01803
Ta1 0.01086 -0.00823 0.01236
Ta2 -0.00531 -0.02689 -0.01700
Ta3 -0.04238 0.00510 -0.01310
Ta4 0.00413 -0.02418 -0.01016

O32 moved by -0.01500 0.00000 0.00000
O1 -0.00408 -0.00466 -0.00455
O2 0.00705 0.00150 -0.00451
O3 -0.05105 0.01591 -0.03678
O4 0.00161 0.00653 0.00534
O5 -0.05349 -0.01025 0.02395
O6 0.00890 -0.01092 0.02601
O7 -0.00977 -0.03264 -0.00809
O8 -0.00623 0.00094 0.00288
O9 0.00319 -0.00062 0.00623
O10 -0.00219 0.00479 0.00168
O11 -0.01010 -0.00042 0.00581
O12 0.00375 -0.00355 0.00553
O13 -0.00086 0.00065 -0.00014
O14 -0.01140 -0.00670 0.00031
O15 0.00164 0.00039 0.00330
O16 -0.01389 0.04703 0.02968
O17 -0.00085 0.00027 -0.00011
O18 -0.00251 0.00192 -0.00578
O19 -0.00918 0.03124 0.02104
O20 -0.07664 -0.01337 0.02930
O21 -0.00028 -0.00015 -0.00140
O22 -0.00074 0.00443 0.00406
O23 0.01243 0.00249 -0.00754
O24 0.00193 -0.00348 0.00342
O25 -0.01683 -0.04532 -0.01162
O26 0.00140 0.00021 0.00091
O27 0.00026 -0.00122 0.00482
O28 0.00057 0.00154 0.00378
O29 0.00465 -0.00020 -0.00318
O30 -0.03596 0.01001 -0.02700
O31 0.00225 0.00853 0.00542
O32 0.28611 0.03990 -0.08519
O33 -0.00061 -0.00154 0.00348
O34 -0.00281 -0.00195 -0.00265
O35 -0.00767 -0.00479 0.00907
O36 0.00986 -0.01656 0.03630
K1 -0.00531 -0.00048 0.00270
K2 -0.00008 -0.00137 -0.00397
K3 0.00478 -0.00004 0.00102
K4 -0.00594 -0.00179 0.00207
K5 0.00062 0.00056 -0.00399
K6 0.00129 0.00194 -0.00313
K7 0.00095 0.00256 -0.00058
K8 -0.00153 0.00164 -0.00136
K9 -0.00665 0.00163 0.00093
K10 0.00532 -0.00142 0.00241
K11 -0.00078 -0.00055 -0.00080
K12 -0.00567 -0.00181 0.00044
Nb1 -0.00448 -0.02520 -0.00826
Nb2 -0.00719 0.00389 -0.02258
Nb3 -0.00353 -0.02819 -0.02084
Nb4 0.03289 -0.00412 0.00950
Ru1 0.00517 -0.00202 -0.00325
Ru2 0.00151 -0.00210 -0.00777
Ru3 -0.05257 -0.00337 0.00275
Ru4 -0.01160 0.00306 -0.02302
Ta1 -0.02065 -0.00550 -0.00206
Ta2 -0.00211 0.02600 0.01455
Ta3 0.04129 -0.00493 0.01454
Ta4 0.00581 0.02164 0.01687

O32 moved by -0.00300 0.01470 -0.00002
O1 -0.00152 0.00269 -0.00086
O2 -0.00383 0.00214 0.00087
O3 -0.00987 -0.00344 -0.00249
O4 0.00117 0.00350 0.00267
O5 0.00327 -0.00491 -0.00107
O6 0.00348 0.00070 -0.00888
O7 0.01463 0.01590 0.00128
O8 -0.00116 0.00072 -0.00027
O9 0.00182 -0.00050 0.00379
O10 0.00088 0.00181 0.00101
O11 -0.00531 -0.00058 0.00266
O12 0.00255 -0.00065 0.00462
O13 0.00169 -0.00184 -0.00073
O14 0.00401 0.00447 -0.00257
O15 0.00021 0.00055 0.00125
O16 -0.01336 0.01744 0.01583
O17 -0.00112 0.00008 0.00111
O18 -0.00030 0.00236 -0.00204
O19 -0.01255 0.00729 0.01237
O20 0.00046 0.00071 -0.00223
O21 -0.00120 0.00200 -0.00152
O22 -0.00114 0.00169 0.00158
O23 0.00091 0.00281 -0.00168
O24 0.00475 -0.00299 0.00842
O25 0.01371 0.02010 0.00170
O26 0.00132 -0.00038 0.00030
O27 -0.00032 0.00104 -0.00075
O28 -0.00030 0.00279 0.00202
O29 0.00280 -0.00107 -0.00295
O30 -0.00661 -0.00553 -0.00011
O31 0.00127 0.00915 0.00339
O32 0.01746 -0.09877 0.00292
O33 -0.00191 0.00115 -0.00279
O34 -0.00073 0.00386 0.00012
O35 0.00118 -0.00043 -0.00102
O36 0.00102 0.00146 -0.01441
K1 -0.00030 0.00224 -0.00070
K2 -0.00087 -0.00051 -0.00096
K3 -0.00017 0.00047 -0.00063
K4 -0.00174 0.00424 -0.00114
K5 -0.00025 0.00120 -0.00122
K6 -0.00028 -0.00073 -0.00068
K7 -0.00048 -0.00037 0.00148
K8 -0.00089 0.00134 -0.00140
K9 -0.00055 0.00367 -0.00074
K10 0.00006 -0.00066 0.00069
K11 -0.00019 -0.00061 -0.00070
K12 0.00003 0.00213 0.00110
Nb1 0.00074 -0.01267 -0.00154
Nb2 0.00064 -0.00488 0.00376
Nb3 0.00201 -0.01552 -0.01277
Nb4 -0.00052 0.00068 0.00020
Ru1 0.00254 0.00032 -0.00242
Ru2 -0.00200 0.00057 -0.00705
Ru3 -0.01188 0.04309 -0.00267
Ru4 -0.00065 -0.00570 0.00240
Ta1 -0.00291 0.02222 0.00193
Ta2 -0.00542 -0.01296 -0.00438
Ta3 0.00306 -0.00077 0.00499
Ta4 0.00268 -0.01211 0.00089

O32 moved by 0.00300 -0.01470 0.00002
O1 -0.00045 -0.00221 -0.00144
O2 -0.00424 -0.00325 -0.00018
O3 0.01124 0.00181 0.00584
O4 0.00158 0.00401 0.00263
O5 0.00341 0.00594 -0.00168
O6 -0.00512 -0.00045 0.00984
O7 -0.01480 -0.00991 0.00215
O8 0.00302 -0.00024 -0.00322
O9 0.00045 -0.00014 0.00002
O10 0.00073 0.00369 0.00176
O11 -0.00020 -0.00164 -0.00072
O12 0.00501 -0.00659 0.00764
O13 0.00179 0.00043 -0.00012
O14 -0.00449 -0.00254 -0.00029
O15 -0.00077 0.00084 -0.00184
O16 0.01307 -0.00369 -0.01246
O17 -0.00020 0.00009 -0.00085
O18 -0.00151 0.00186 -0.00411
O19 0.01307 -0.00579 -0.01124
O20 0.00240 -0.00083 -0.00189
O21 0.00056 -0.00307 0.00060
O22 -0.00067 0.00220 0.00141
O23 0.00159 -0.00226 -0.00314
O24 0.00329 -0.00338 0.00564
O25 -0.01791 -0.01286 -0.00028
O26 0.00190 0.00036 0.00250
O27 0.00060 0.00017 0.00176
O28 -0.00030 -0.00135 0.00198
O29 0.00331 -0.00042 -0.00105
O30 0.01224 -0.00034 0.00492
O31 0.00138 0.00418 0.00275
O32 -0.01895 0.09863 -0.00286
O33 -0.00027 -0.00020 0.00049
O34 0.00006 0.00005 -0.00018
O35 -0.00253 -0.00243 0.00296
O36 -0.00544 -0.00070 0.00847
K1 0.00024 -0.00246 -0.00066
K2 -0.00081 -0.00120 -0.00037
K3 -0.00086 0.00008 -0.00035
K4 0.00114 -0.00382 0.00009
K5 -0.00023 0.00029 -0.00050
K6 0.00041 0.00036 -0.00182
K7 0.00023 0.00058 0.00048
K8 -0.00104 0.00166 -0.00144
K9 0.00093 -0.00428 0.00076
K10 -0.00030 -0.00123 0.00110
K11 -0.00030 -0.00017 -0.00077
K12 0.00092 -0.00244 0.00067
Nb1 -0.00230 0.00533 0.00699
Nb2 0.00008 -0.00067 -0.00685
Nb3 -0.00137 0.00757 -0.00231
Nb4 -0.00594 0.00064 -0.00748
Ru1 0.00077 -0.00234 0.00195
Ru2 -0.00317 -0.00226 -0.00204
Ru3 0.00534 -0.04385 -0.00171
Ru4 -0.00271 -0.00118 -0.00757
Ta1 0.00465 -0.03328 0.00248
Ta2 -0.00183 0.01203 0.00191
Ta3 -0.00374 0.00120 -0.00413
Ta4 0.00707 0.00942 0.00575

O32 moved by -0.00475 -0.00580 0.01299
O1 -0.00250 -0.00552 -0.00390
O2 0.00472 0.00041 -0.00420
O3 -0.01418 0.00972 -0.02217
O4 0.00146 0.00734 0.00670
O5 -0.04100 -0.00555 0.01322
O6 -0.00322 -0.01668 0.03917
O7 -0.00937 -0.02479 -0.00964
O8 -0.00535 0.00078 0.00246
O9 0.00258 -0.00044 0.00617
O10 -0.00080 0.00661 0.00351
O11 -0.00892 -0.00063 0.00513
O12 0.00329 -0.00401 0.00423
O13 0.00039 0.00226 0.00123
O14 -0.00832 -0.00525 -0.00062
O15 0.00119 0.00052 0.00366
O16 -0.01286 0.03976 0.01987
O17 -0.00040 0.00097 0.00151
O18 -0.00160 0.00218 -0.00497
O19 -0.00889 0.02632 0.01399
O20 -0.05663 -0.01080 0.02320
O21 -0.00068 -0.00076 -0.00240
O22 -0.00081 0.00554 0.00538
O23 0.00993 0.00143 -0.00700
O24 0.00305 -0.00327 0.00472
O25 -0.01562 -0.03365 -0.01333
O26 0.00159 -0.00065 0.00326
O27 0.00149 -0.00221 0.00713
O28 0.00014 -0.00007 0.00407
O29 0.00489 -0.00095 -0.00124
O30 -0.00594 0.00632 -0.01863
O31 0.00195 0.00669 0.00538
O32 0.17923 0.07216 -0.15451
O33 0.00157 -0.00310 0.00706
O34 -0.00151 -0.00288 -0.00248
O35 -0.01115 -0.00637 0.01254
O36 -0.00088 -0.02357 0.05197
K1 -0.00282 -0.00119 0.00389
K2 0.00018 -0.00151 -0.00384
K3 0.00290 -0.00016 0.00151
K4 -0.00276 -0.00380 0.00419
K5 0.00087 0.00026 -0.00383
K6 0.00141 0.00203 -0.00272
K7 0.00109 0.00255 -0.00041
K8 -0.00168 0.00170 -0.00204
K9 -0.00379 -0.00123 0.00349
K10 0.00340 -0.00172 0.00277
K11 -0.00094 -0.00039 -0.00139
K12 -0.00329 -0.00202 0.00343
Nb1 -0.00240 -0.01970 -0.00570
Nb2 -0.00565 0.00748 -0.03121
Nb3 -0.00155 -0.02153 -0.01696
Nb4 0.01851 -0.00040 -0.00081
Ru1 0.00393 -0.00414 -0.00551
Ru2 0.00036 -0.00469 -0.01026
Ru3 -0.02323 -0.02059 0.04279
Ru4 -0.01198 0.00655 -0.03135
Ta1 -0.00523 -0.01575 0.02320
Ta2 -0.00314 0.02181 0.01334
Ta3 0.02407 0.00007 0.00038
Ta4 0.00493 0.01852 0.01656

O32 moved by 0.00475 0.00580 -0.01299
O1 0.00060 0.00608 0.00166
O2 -0.01276 -0.00148 0.00483
O3 0.01610 -0.01132 0.02555
O4 0.00127 0.00011 -0.00140
O5 0.04848 0.00669 -0.01625
O6 0.00167 0.01741 -0.03912
O7 0.00875 0.03064 0.01327
O8 0.00714 -0.00030 -0.00590
O9 -0.00032 -0.00019 -0.00240
O10 0.00245 -0.00116 -0.00076
O11 0.00342 -0.00160 -0.00320
O12 0.00431 -0.00322 0.00799
O13 0.00306 -0.00363 -0.00208
O14 0.00780 0.00715 -0.00222
O15 -0.00174 0.00087 -0.00421
O16 0.01281 -0.02568 -0.01667
O17 -0.00091 -0.00080 -0.00126
O18 -0.00025 0.00205 -0.00123
O19 0.00904 -0.02495 -0.01253
O20 0.05852 0.01043 -0.02675
O21 0.00001 -0.00032 0.00151
O22 -0.00099 -0.00157 -0.00235
O23 -0.00737 -0.00090 0.00220
O24 0.00502 -0.00309 0.00937
O25 0.01173 0.04070 0.01441
O26 0.00162 0.00062 -0.00042
O27 -0.00124 0.00342 -0.00614
O28 -0.00076 0.00157 0.00000
O29 0.00132 -0.00051 -0.00284
O30 0.01109 -0.01222 0.02334
O31 0.00073 0.00655 0.00069
O32 -0.18071 -0.07212 0.15441
O33 -0.00368 0.00403 -0.00931
O34 0.00078 0.00673 0.00238
O35 0.00973 0.00350 -0.01057
O36 -0.00350 0.02377 -0.05672
K1 0.00267 0.00083 -0.00551
K2 -0.00186 -0.00017 0.00252
K3 -0.00393 0.00069 -0.00250
K4 0.00227 0.00391 -0.00511
K5 -0.00135 0.00120 0.00210
K6 -0.00127 -0.00237 0.00024
K7 -0.00133 -0.00237 0.00234
K8 -0.00026 0.00129 -0.00082
K9 0.00401 0.00097 -0.00359
K10 -0.00363 -0.00014 -0.00098
K11 0.00046 -0.00037 -0.00006
K12 0.00430 0.00182 -0.00141
Nb1 0.00091 0.01227 0.01096
Nb2 0.00660 -0.01312 0.02824
Nb3 0.00210 0.01360 0.00205
Nb4 -0.02464 0.00169 -0.00632
Ru1 -0.00059 0.00213 0.00503
Ru2 -0.00553 0.00297 0.00116
Ru3 0.02498 0.02121 -0.05031
Ru4 0.00835 -0.01332 0.02596
Ta1 -0.00097 0.00343 -0.01599
Ta2 -0.00423 -0.02273 -0.01583
Ta3 -0.02523 0.00037 0.00035
Ta4 0.00493 -0.02108 -0.00982

O33 moved by 0.01500 0.00000 0.00000
O1 -0.00053 0.01774 0.01720
O2 -0.00597 -0.00040 0.00121
O3 0.01976 -0.01569 0.03549
O4 0.00417 0.00332 0.00130
O5 -0.00759 0.00148 -0.00412
O6 0.00334 0.00049 -0.00030
O7 -0.00047 0.00337 0.00195
O8 0.00143 -0.00064 -0.00284
O9 -0.00073 -0.00028 -0.00030
O10 0.00112 -0.02600 -0.00315
O11 -0.00074 -0.00020 0.00083
O12 0.00641 -0.00316 0.01228
O13 0.00183 -0.00104 -0.00092
O14 -0.00230 0.00132 -0.00028
O15 0.00079 0.00169 -0.00087
O16 0.00078 0.00742 0.00425
O17 -0.00114 -0.00093 -0.00047
O18 -0.00042 0.00175 -0.00326
O19 0.00029 0.00057 0.00038
O20 0.00168 -0.00076 -0.00007
O21 0.00017 -0.00076 -0.00060
O22 -0.00153 -0.01789 -0.00179
O23 0.00340 0.00150 -0.00240
O24 0.00184 -0.00269 0.00421
O25 -0.00111 0.00520 0.00393
O26 0.05178 -0.00192 0.00413
O27 0.00378 0.00155 -0.00167
O28 0.00266 0.00142 0.00107
O29 -0.00551 0.00184 -0.00801
O30 0.00275 -0.00325 0.00304
O31 0.00115 0.01862 0.01581
O32 -0.00131 -0.00100 0.00249
O33 -0.14927 0.03832 -0.08710
O34 -0.00056 0.00275 0.00012
O35 0.03753 -0.00298 0.00431
O36 0.00603 -0.01158 0.02375
K1 -0.00121 0.00109 -0.00073
K2 0.00308 0.00063 0.00072
K3 0.00001 0.00025 -0.00166
K4 -0.00163 -0.00089 -0.00175
K5 -0.00147 0.00181 -0.00077
K6 -0.00128 -0.00104 -0.00228
K7 0.00432 -0.00190 0.00077
K8 0.00186 0.00092 0.00042
K9 0.00068 -0.00019 -0.00119
K10 0.00053 -0.00023 0.00049
K11 0.00302 -0.00118 0.00063
K12 0.00121 0.00065 0.00050
Nb1 -0.00401 -0.00454 0.00380
Nb2 -0.04178 -0.01103 0.01752
Nb3 0.00022 -0.01348 -0.01419
Nb4 -0.00094 0.00086 -0.00443
Ru1 -0.00053 -0.00082 0.00077
Ru2 0.00090 0.01869 0.00845
Ru3 0.00010 0.00048 -0.00427
Ru4 0.04516 -0.00335 0.00552
Ta1 -0.01054 0.00360 -0.02303
Ta2 -0.00326 -0.01290 -0.00889
Ta3 0.02533 0.00482 0.00110
Ta4 0.00671 -0.00144 0.00289

O33 moved by -0.01500 0.00000 0.00000
O1 -0.00155 -0.01724 -0.01957
O2 -0.00207 -0.00067 -0.00056
O3 -0.01833 0.01414 -0.03222
O4 -0.00143 0.00412 0.00398
O5 0.01459 -0.00029 0.00099
O6 -0.00487 -0.00026 0.00148
O7 -0.00004 0.00232 0.00145
O8 0.00038 0.00112 -0.00061
O9 0.00299 -0.00035 0.00410
O10 0.00037 0.03158 0.00585
O11 -0.00476 -0.00202 0.00111
O12 0.00116 -0.00407 -0.00006
O13 0.00163 -0.00035 0.00008
O14 0.00179 0.00058 -0.00258
O15 -0.00134 -0.00031 0.00031
O16 -0.00092 0.00648 -0.00095
O17 -0.00019 0.00110 0.00074
O18 -0.00141 0.00248 -0.00293
O19 -0.00004 0.00109 0.00107
O20 0.00088 0.00058 -0.00394
O21 -0.00082 -0.00031 -0.00031
O22 -0.00018 0.02184 0.00489
O23 -0.00086 -0.00099 -0.00241
O24 0.00620 -0.00368 0.00986
O25 -0.00289 0.00194 -0.00262
O26 -0.04771 0.00181 -0.00108
O27 -0.00362 -0.00030 0.00259
O28 -0.00327 0.00012 0.00301
O29 0.01155 -0.00337 0.00410
O30 0.00281 -0.00264 0.00164
O31 0.00163 -0.00542 -0.00969
O32 -0.00031 0.00087 -0.00238
O33 0.14700 -0.03732 0.08463
O34 -0.00016 0.00110 -0.00021
O35 -0.03989 0.00022 -0.00260
O36 -0.01049 0.01235 -0.02982
K1 0.00116 -0.00130 -0.00059
K2 -0.00500 -0.00262 -0.00209
K3 -0.00103 0.00028 0.00069
K4 0.00125 0.00065 0.00093
K5 0.00099 -0.00035 -0.00096
K6 0.00141 0.00070 -0.00020
K7 -0.00480 0.00233 0.00138
K8 -0.00361 0.00234 -0.00327
K9 -0.00055 0.00021 0.00099
K10 -0.00076 -0.00165 0.00132
K11 -0.00331 0.00022 -0.00229
K12 -0.00029 -0.00096 0.00124
Nb1 0.00247 -0.00295 0.00148
Nb2 0.04259 0.00551 -0.02075
Nb3 0.00037 0.00546 -0.00084
Nb4 -0.00522 0.00047 -0.00279
Ru1 0.00387 -0.00117 -0.00123
Ru2 -0.00604 -0.02043 -0.01760
Ru3 -0.00577 -0.00104 -0.00056
Ru4 -0.04912 -0.00253 -0.01279
Ta1 0.01194 -0.01475 0.02766
Ta2 -0.00404 0.01212 0.00648
Ta3 -0.02540 -0.00571 0.00253
Ta4 0.00310 -0.00111 0.00386

O33 moved by -0.00300 0.01470 -0.00002
O1 0.00258 -0.00975 0.00206
O2 -0.00310 -0.00060 0.00006
O3 -0.01830 0.01472 -0.03272
O4 0.00030 0.00396 0.00381
O5 0.02198 0.00517 -0.01974
O6 -0.00119 -0.00149 0.00255
O7 0.00022 0.00107 0.00073
O8 -0.00020 0.00268 -0.00045
O9 0.00147 0.00229 0.00380
O10 -0.00924 0.05206 0.00228
O11 -0.00308 -0.00106 0.00142
O12 0.00344 -0.00376 0.00518
O13 0.00223 0.00133 -0.00037
O14 0.00030 0.00069 -0.00166
O15 0.00047 0.00193 0.00029
O16 -0.00077 0.00733 -0.00021
O17 -0.00033 0.00260 0.00070
O18 -0.00133 0.00257 -0.00294
O19 0.00062 0.00289 0.00072
O20 0.00160 0.00089 -0.00475
O21 -0.00069 -0.00017 -0.00024
O22 -0.00919 0.03921 -0.00041
O23 0.00101 0.00027 -0.00209
O24 0.00418 -0.00045 0.00864
O25 -0.00282 0.00355 -0.00162
O26 -0.02533 -0.00469 0.00393
O27 -0.00003 -0.00135 0.00302
O28 -0.00151 0.00028 0.00295
O29 0.01551 0.00175 -0.01456
O30 0.00241 -0.00036 -0.00360
O31 0.00622 -0.00136 0.01014
O32 0.00131 0.00121 -0.00326
O33 0.06565 -0.13615 0.08221
O34 0.00008 0.00010 -0.00090
O35 -0.02053 -0.00608 0.00361
O36 -0.01561 0.00649 -0.03019
K1 0.00108 -0.00122 -0.00063
K2 -0.00156 0.00188 -0.00237
K3 -0.00067 0.00070 0.00057
K4 0.00042 0.00073 0.00021
K5 0.00098 -0.00030 -0.00097
K6 0.00072 0.00076 -0.00083
K7 -0.00313 0.00431 0.00146
K8 -0.00060 0.00564 -0.00286
K9 -0.00026 0.00053 0.00097
K10 -0.00051 -0.00227 0.00189
K11 -0.00164 0.00228 -0.00218
K12 -0.00009 -0.00157 0.00186
Nb1 -0.00007 -0.00643 0.00140
Nb2 0.02212 0.00531 -0.01541
Nb3 -0.00005 -0.00180 -0.00672
Nb4 -0.01230 -0.00159 0.00383
Ru1 0.00157 -0.00362 -0.00111
Ru2 -0.00340 -0.03656 -0.02277
Ru3 -0.01377 -0.00253 0.00475
Ru4 -0.01506 0.03961 -0.01389
Ta1 0.01177 -0.01502 0.02774
Ta2 -0.00387 0.00265 0.00004
Ta3 -0.00441 0.02006 0.00275
Ta4 0.00443 0.00065 0.00385

O33 moved by 0.00300 -0.01470 0.00002
O1 -0.00464 0.00992 -0.00477
O2 -0.00494 -0.00046 0.00058
O3 0.01962 -0.01643 0.03601
O4 0.00244 0.00358 0.00152
O5 -0.01533 -0.00401 0.01689
O6 -0.00048 0.00179 -0.00154
O7 -0.00074 0.00463 0.00267
O8 0.00192 -0.00221 -0.00296
O9 0.00071 -0.00283 -0.00013
O10 0.01108 -0.04727 0.00066
O11 -0.00242 -0.00115 0.00051
O12 0.00411 -0.00347 0.00700
O13 0.00124 -0.00273 -0.00048
O14 -0.00080 0.00119 -0.00120
O15 -0.00101 -0.00055 -0.00084
O16 0.00062 0.00656 0.00347
O17 -0.00092 -0.00241 -0.00047
O18 -0.00050 0.00167 -0.00326
O19 -0.00038 -0.00122 0.00073
O20 0.00094 -0.00108 0.00076
O21 0.00003 -0.00090 -0.00066
O22 0.00713 -0.03436 0.00327
O23 0.00152 0.00022 -0.00272
O24 0.00397 -0.00603 0.00561
O25 -0.00118 0.00359 0.00294
O26 0.02847 0.00482 -0.00119
O27 0.00031 0.00255 -0.00197
O28 0.00089 0.00116 0.00109
O29 -0.00933 -0.00334 0.01059
O30 0.00316 -0.00556 0.00833
O31 -0.00351 0.01472 -0.00392
O32 -0.00292 -0.00134 0.00335
O33 -0.06788 0.13730 -0.08463
O34 -0.00079 0.00376 0.00081
O35 0.01914 0.00310 -0.00157
O36 0.01110 -0.00574 0.02413
K1 -0.00114 0.00099 -0.00069
K2 -0.00035 -0.00384 0.00104
K3 -0.00036 -0.00018 -0.00153
K4 -0.00079 -0.00097 -0.00101
K5 -0.00145 0.00179 -0.00077
K6 -0.00059 -0.00111 -0.00167
K7 0.00261 -0.00391 0.00069
K8 -0.00111 -0.00234 -0.00003
K9 0.00039 -0.00051 -0.00116
K10 0.00028 0.00040 -0.00009
K11 0.00139 -0.00323 0.00052
K12 0.00100 0.00125 -0.00010
Nb1 -0.00139 -0.00098 0.00387
Nb2 -0.02133 -0.01087 0.01222
Nb3 0.00070 -0.00632 -0.00821
Nb4 0.00605 0.00299 -0.01115
Ru1 0.00171 0.00156 0.00066
Ru2 -0.00177 0.03484 0.01360
Ru3 0.00832 0.00197 -0.00960
Ru4 0.01057 -0.04611 0.00634
Ta1 -0.01034 0.00389 -0.02309
Ta2 -0.00349 -0.00321 -0.00249
Ta3 0.00507 -0.02036 0.00111
Ta4 0.00536 -0.00322 0.00290

O33 moved by -0.00475 -0.00580 0.01299
O1 0.00790 0.02924 0.02361
O2 -0.00692 0.00035 0.00322
O3 0.02998 -0.02468 0.05595
O4 0.00192 0.00297 0.00036
O5 -0.03251 -0.01859 0.04080
O6 -0.00339 0.00224 -0.00461
O7 -0.00170 0.00610 0.00504
O8 0.00317 -0.00104 -0.00447
O9 -0.00018 0.00010 -0.00234
O10 0.00838 -0.04119 -0.00913
O11 -0.00081 -0.00019 0.00020
O12 0.00810 -0.00299 0.01615
O13 0.00071 -0.00409 -0.00075
O14 -0.00288 0.00214 0.00160
O15 -0.00152 0.00026 -0.00250
O16 0.00131 0.00826 0.00609
O17 -0.00077 -0.00154 -0.00133
O18 -0.00116 0.00222 -0.00158
O19 -0.00088 -0.00285 0.00017
O20 -0.00012 -0.00206 0.00323
O21 -0.00071 -0.00023 0.00076
O22 0.00413 -0.02881 -0.00639
O23 0.00341 0.00154 -0.00316
O24 0.00202 -0.00203 0.00151
O25 -0.00049 0.00595 0.00575
O26 0.02577 0.00464 -0.01094
O27 -0.00241 0.00277 -0.00453
O28 0.00034 0.00047 -0.00026
O29 -0.01949 -0.01515 0.02907
O30 0.00381 -0.00903 0.01620
O31 0.00806 0.02718 0.02011
O32 -0.00553 -0.00247 0.00607
O33 -0.04329 0.09788 -0.22438
O34 -0.00182 0.00525 0.00329
O35 0.01596 0.00378 -0.01126
O36 0.02280 -0.01652 0.03481
K1 -0.00104 0.00104 -0.00005
K2 -0.00051 -0.00226 0.00392
K3 -0.00028 -0.00013 -0.00347
K4 -0.00157 -0.00108 -0.00153
K5 -0.00157 0.00183 -0.00021
K6 -0.00142 -0.00126 -0.00216
K7 0.00047 -0.00174 0.00547
K8 -0.00188 -0.00173 0.00301
K9 0.00058 -0.00046 -0.00306
K10 0.00024 0.00097 -0.00031
K11 -0.00133 -0.00062 0.00463
K12 0.00112 0.00182 -0.00053
Nb1 -0.00218 -0.00135 0.00687
Nb2 -0.01798 -0.01029 0.01897
Nb3 -0.00164 -0.01976 -0.01777
Nb4 0.01701 0.00792 -0.02025
Ru1 0.00188 0.00119 0.00229
Ru2 -0.00117 0.02929 0.01823
Ru3 0.02139 0.00609 -0.01744
Ru4 -0.01210 -0.01909 0.04614
Ta1 -0.01648 0.00904 -0.03879
Ta2 -0.00516 -0.02012 -0.01212
Ta3 -0.00634 -0.00337 0.02615
Ta4 0.00877 -0.00582 -0.00434

O33 moved by 0.00475 0.00580 -0.01299
O1 -0.00982 -0.02848 -0.02601
O2 -0.00112 -0.00140 -0.00255
O3 -0.02857 0.02288 -0.05211
O4 0.00082 0.00459 0.00498
O5 0.03851 0.01927 -0.04274
O6 0.00160 -0.00185 0.00542
O7 0.00118 -0.00034 -0.00163
O8 -0.00138 0.00150 0.00102
O9 0.00245 -0.00071 0.00616
O10 -0.00676 0.04662 0.01165
O11 -0.00472 -0.00203 0.00178
O12 -0.00053 -0.00424 -0.00392
O13 0.00277 0.00278 -0.00003
O14 0.00236 -0.00026 -0.00447
O15 0.00097 0.00112 0.00193
O16 -0.00146 0.00571 -0.00275
O17 -0.00054 0.00172 0.00159
O18 -0.00067 0.00202 -0.00456
O19 0.00112 0.00443 0.00121
O20 0.00264 0.00187 -0.00719
O21 0.00006 -0.00085 -0.00171
O22 -0.00594 0.03289 0.00964
O23 -0.00085 -0.00104 -0.00170
O24 0.00603 -0.00436 0.01254
O25 -0.00351 0.00112 -0.00448
O26 -0.02308 -0.00451 0.01345
O27 0.00276 -0.00165 0.00573
O28 -0.00096 0.00094 0.00428
O29 0.02615 0.01403 -0.03388
O30 0.00177 0.00310 -0.01143
O31 -0.00543 -0.01420 -0.01396
O32 0.00389 0.00235 -0.00598
O33 0.04105 -0.09675 0.22163
O34 0.00112 -0.00145 -0.00337
O35 -0.01708 -0.00676 0.01347
O36 -0.02753 0.01741 -0.04114
K1 0.00099 -0.00126 -0.00123
K2 -0.00136 0.00030 -0.00525
K3 -0.00074 0.00064 0.00249
K4 0.00119 0.00083 0.00074
K5 0.00110 -0.00035 -0.00156
K6 0.00155 0.00093 -0.00036
K7 -0.00091 0.00211 -0.00333
K8 0.00015 0.00503 -0.00587
K9 -0.00045 0.00051 0.00288
K10 -0.00046 -0.00282 0.00213
K11 0.00105 -0.00035 -0.00632
K12 -0.00020 -0.00217 0.00225
Nb1 0.00065 -0.00599 -0.00147
Nb2 0.01887 0.00472 -0.02215
Nb3 0.00223 0.01171 0.00267
Nb4 -0.02357 -0.00655 0.01288
Ru1 0.00145 -0.00328 -0.00284
Ru2 -0.00399 -0.03101 -0.02737
Ru3 -0.02647 -0.00664 0.01263
Ru4 0.00480 0.01499 -0.05729
Ta1 0.01799 -0.02020 0.04344
Ta2 -0.00214 0.01937 0.00978
Ta3 0.00999 0.00074 -0.01877
Ta4 0.00102 0.00323 0.01106

O34 moved by 0.01500 0.00000 0.00000
O1 0.00030 -0.00222 -0.00309
O2 0.01065 0.01873 -0.00145
O3 0.00083 -0.00002 0.00033
O4 0.00106 0.00312 0.00365
O5 0.00236 0.00030 -0.00120
O6 0.00003 -0.00041 0.00229
O7 0.00074 0.00085 0.00134
O8 0.00064 -0.00001 -0.00177
O9 0.00118 0.00044 0.00055
O10 0.00084 0.00230 0.00022
O11 -0.00031 -0.00106 0.00062
O12 0.00731 -0.00433 0.00793
O13 0.00228 -0.00284 -0.00078
O14 0.01334 -0.01174 -0.01720
O15 0.00064 0.00011 0.00157
O16 0.00263 0.01271 0.00313
O17 -0.00175 -0.00032 0.00041
O18 -0.00081 -0.00976 0.00219
O19 -0.00024 0.00031 0.00166
O20 0.01491 0.01888 -0.00309
O21 -0.00040 0.00336 0.01177
O22 -0.00001 -0.00033 -0.00008
O23 0.00431 0.00074 -0.00281
O24 0.00364 -0.00241 0.00466
O25 0.00099 0.00432 0.00007
O26 0.00141 -0.00036 0.00135
O27 0.00050 0.00434 0.01271
O28 0.00049 0.00286 0.00424
O29 0.01564 -0.01214 -0.01605
O30 0.00276 -0.01379 0.00665
O31 0.00380 0.00694 0.00251
O32 0.00166 0.00005 -0.00034
O33 -0.00129 0.00088 -0.00274
O34 -0.09756 0.00326 0.00006
O35 0.00227 -0.00081 0.00064
O36 0.00090 -0.00027 -0.00126
K1 -0.00025 -0.00012 -0.00066
K2 -0.00107 -0.00089 -0.00070
K3 -0.00033 0.00064 -0.00040
K4 -0.00067 -0.00059 -0.00096
K5 -0.00077 0.00025 -0.00144
K6 0.00215 -0.00015 -0.00136
K7 0.00040 0.00025 0.00149
K8 -0.00050 0.00157 -0.00108
K9 0.00257 0.00002 -0.00002
K10 0.00242 -0.00104 0.00122
K11 0.00229 -0.00031 -0.00065
K12 0.00074 0.00013 0.00102
Nb1 -0.00387 -0.00303 -0.00350
Nb2 -0.00324 -0.00201 -0.00794
Nb3 -0.01278 -0.00868 -0.00439
Nb4 0.02511 0.00036 -0.00414
Ru1 0.00120 0.00214 -0.00480
Ru2 -0.00090 0.00007 -0.00190
Ru3 -0.00299 0.00259 -0.00644
Ru4 -0.01172 -0.00398 0.00140
Ta1 -0.01242 -0.01038 0.00495
Ta2 -0.01630 -0.00153 0.00450
Ta3 0.00118 0.00132 0.00345
Ta4 0.03404 0.00165 0.00370

O34 moved by -0.01500 0.00000 0.00000
O1 -0.00223 0.00270 0.00078
O2 -0.01880 -0.02015 0.00210
O3 0.00042 -0.00150 0.00288
O4 0.00168 0.00434 0.00165
O5 0.00424 0.00072 -0.00151
O6 -0.00168 0.00070 -0.00124
O7 -0.00126 0.00539 0.00231
O8 0.00114 0.00048 -0.00167
O9 0.00110 -0.00107 0.00327
O10 0.00077 0.00317 0.00253
O11 -0.00527 -0.00120 0.00136
O12 0.00026 -0.00293 0.00431
O13 0.00119 0.00102 -0.00026
O14 -0.01376 0.01338 0.01409
O15 -0.00119 0.00127 -0.00215
O16 -0.00277 0.00118 0.00018
O17 0.00047 0.00049 -0.00017
O18 -0.00112 0.01400 -0.00841
O19 0.00049 0.00140 -0.00020
O20 -0.01228 -0.01873 -0.00087
O21 -0.00014 -0.00446 -0.01262
O22 -0.00180 0.00428 0.00311
O23 -0.00170 -0.00023 -0.00206
O24 0.00439 -0.00396 0.00938
O25 -0.00501 0.00285 0.00124
O26 0.00189 0.00036 0.00142
O27 -0.00032 -0.00311 -0.01174
O28 -0.00109 -0.00139 -0.00020
O29 -0.00964 0.01087 0.01229
O30 0.00290 0.00786 -0.00185
O31 -0.00111 0.00637 0.00364
O32 -0.00322 -0.00014 0.00043
O33 -0.00089 0.00007 0.00044
O34 0.09689 0.00046 -0.00018
O35 -0.00369 -0.00205 0.00135
O36 -0.00525 0.00093 -0.00448
K1 0.00018 -0.00010 -0.00065
K2 -0.00060 -0.00081 -0.00063
K3 -0.00067 -0.00011 -0.00059
K4 0.00026 0.00035 0.00016
K5 0.00031 0.00122 -0.00030
K6 -0.00142 -0.00027 -0.00095
K7 -0.00063 -0.00005 0.00044
K8 -0.00145 0.00142 -0.00176
K9 -0.00309 0.00011 -0.00038
K10 -0.00263 -0.00080 0.00053
K11 -0.00279 -0.00049 -0.00076
K12 0.00015 -0.00046 0.00073
Nb1 0.00229 -0.00441 0.00881
Nb2 0.00399 -0.00356 0.00480
Nb3 0.01345 0.00072 -0.01072
Nb4 -0.03130 0.00003 -0.00361
Ru1 0.00216 -0.00401 0.00442
Ru2 -0.00425 -0.00178 -0.00720
Ru3 -0.00241 -0.00330 0.00143
Ru4 0.00837 -0.00288 -0.00673
Ta1 0.01374 -0.00080 -0.00034
Ta2 0.00893 0.00070 -0.00685
Ta3 -0.00191 -0.00095 -0.00247
Ta4 -0.02424 -0.00314 0.00347

O34 moved by -0.00300 0.01470 -0.00002
O1 -0.00350 0.00682 0.00369
O2 0.04035 0.02320 -0.01209
O3 0.00056 0.00106 -0.00125
O4 0.00107 0.00348 0.00217
O5 0.00247 0.00237 -0.00159
O6 -0.00040 0.00055 0.00203
O7 -0.00129 0.08092 0.03347
O8 -0.00190 -0.00059 0.00103
O9 0.00058 0.00173 -0.00165
O10 0.00077 0.00292 0.00109
O11 0.00008 0.00125 -0.00182
O12 0.00307 -0.00368 0.00488
O13 0.00039 0.06941 0.02763
O14 -0.04028 0.00774 0.02623
O15 0.00008 0.00105 0.00104
O16 0.00476 0.01927 0.00342
O17 -0.00099 0.00208 -0.00047
O18 -0.02761 0.04819 -0.04275
O19 -0.00019 0.00117 0.00072
O20 0.04131 0.02162 -0.01259
O21 0.01650 -0.00628 0.03448
O22 -0.00274 0.00771 0.00539
O23 -0.00008 -0.00093 -0.00018
O24 0.00496 -0.00544 0.01189
O25 -0.00204 -0.00702 -0.00401
O26 -0.00107 -0.00074 0.00421
O27 0.01630 -0.00596 0.03329
O28 0.00152 0.00961 0.01099
O29 -0.03746 0.00402 0.02418
O30 -0.02351 0.04054 -0.03557
O31 0.00124 -0.00408 -0.00184
O32 0.00241 0.00255 -0.00271
O33 -0.00023 -0.00127 0.00249
O34 0.02049 -0.28010 -0.08384
O35 -0.00260 -0.00275 0.00309
O36 -0.00216 0.00019 -0.00343
K1 -0.00015 0.00053 -0.00065
K2 -0.00089 -0.00019 -0.00067
K3 0.00067 -0.00448 0.00050
K4 -0.00158 -0.00182 -0.00191
K5 -0.00156 -0.00093 -0.00223
K6 0.00033 0.00596 0.00120
K7 0.00012 -0.00096 -0.00208
K8 -0.00069 0.00055 -0.00412
K9 -0.00130 0.00625 0.00173
K10 -0.00018 0.00545 0.00191
K11 -0.00087 0.00521 0.00169
K12 0.00144 -0.00457 0.00191
Nb1 -0.00807 0.00280 -0.01782
Nb2 -0.00683 0.00397 -0.02084
Nb3 -0.02275 -0.00926 0.00798
Nb4 -0.00228 0.01383 -0.00448
Ru1 0.01291 -0.03158 0.01437
Ru2 -0.00164 -0.00441 -0.00740
Ru3 0.00836 -0.03215 0.01043
Ru4 0.01713 0.00478 -0.01221
Ta1 -0.02176 -0.01111 0.01543
Ta2 0.01803 0.00891 -0.01348
Ta3 0.00114 -0.00356 -0.00320
Ta4 -0.00042 0.00613 0.00231

O34 moved by 0.00300 -0.01470 0.00002
O1 0.00158 -0.00629 -0.00597
O2 -0.04880 -0.02413 0.01292
O3 0.00068 -0.00262 0.00448
O4 0.00166 0.00430 0.00323
O5 0.00429 -0.00136 -0.00121
O6 -0.00133 -0.00019 -0.00114
O7 0.00079 -0.07629 -0.03047
O8 0.00369 0.00106 -0.00444
O9 0.00169 -0.00233 0.00542
O10 0.00085 0.00256 0.00167
O11 -0.00550 -0.00342 0.00372
O12 0.00451 -0.00350 0.00737
O13 0.00306 -0.06983 -0.02811
O14 0.04016 -0.00555 -0.02928
O15 -0.00056 0.00027 -0.00148
O16 -0.00490 -0.00537 -0.00012
O17 -0.00045 -0.00190 0.00079
O18 0.02629 -0.04462 0.03739
O19 0.00045 0.00018 0.00061
O20 -0.03830 -0.02193 0.00840
O21 -0.01717 0.00563 -0.03522
O22 0.00093 -0.00381 -0.00238
O23 0.00266 0.00145 -0.00460
O24 0.00307 -0.00092 0.00222
O25 -0.00196 0.01415 0.00537
O26 0.00434 0.00074 -0.00146
O27 -0.01600 0.00672 -0.03242
O28 -0.00213 -0.00815 -0.00695
O29 0.04311 -0.00580 -0.02797
O30 0.02861 -0.04585 0.03956
O31 0.00143 0.01738 0.00792
O32 -0.00414 -0.00275 0.00287
O33 -0.00193 0.00221 -0.00483
O34 -0.02112 0.28565 0.08457
O35 0.00119 -0.00012 -0.00116
O36 -0.00220 0.00041 -0.00235
K1 0.00011 -0.00074 -0.00068
K2 -0.00082 -0.00152 -0.00065
K3 -0.00172 0.00500 -0.00147
K4 0.00121 0.00156 0.00109
K5 0.00106 0.00242 0.00050
K6 0.00008 -0.00637 -0.00360
K7 -0.00037 0.00113 0.00403
K8 -0.00124 0.00247 0.00126
K9 0.00114 -0.00616 -0.00201
K10 0.00005 -0.00718 -0.00038
K11 0.00030 -0.00613 -0.00289
K12 -0.00049 0.00425 -0.00018
Nb1 0.00641 -0.01004 0.02295
Nb2 0.00768 -0.00972 0.01791
Nb3 0.02326 0.00110 -0.02298
Nb4 -0.00377 -0.00219 0.00231
Ru1 -0.00970 0.02937 -0.01523
Ru2 -0.00343 0.00271 -0.00173
Ru3 -0.01360 0.03184 -0.01497
Ru4 -0.02047 -0.01154 0.00700
Ta1 0.02323 0.00013 -0.01090
Ta2 -0.02538 -0.00985 0.01097
Ta3 -0.00198 0.00394 0.00426
Ta4 0.00990 -0.02047 -0.00155

O34 moved by -0.00475 -0.00580 0.01299
O1 -0.00206 0.00251 0.00084
O2 -0.01722 -0.01434 -0.00288
O3 0.00026 -0.00198 0.00293
O4 0.00254 0.00360 0.00369
O5 0.00243 -0.00041 0.00009
O6 0.00117 -0.00107 0.00434
O7 -0.00010 -0.00015 0.00195
O8 -0.00107 0.00001 0.00082
O9 0.00092 -0.00150 0.00320
O10 -0.00004 0.00279 0.00433
O11 -0.00295 -0.00162 0.00099
O12 0.00137 -0.00247 0.00316
O13 0.00205 -0.00402 -0.00079
O14 -0.01286 0.01247 0.00650
O15 0.00166 -0.00053 0.00345
O16 -0.00188 0.00145 -0.00024
O17 -0.00151 -0.00068 0.00139
O18 0.00739 -0.01434 -0.00010
O19 0.00126 0.00073 0.00189
O20 -0.01083 -0.01336 -0.00552
O21 0.00902 0.00739 0.01576
O22 -0.00169 0.00399 0.00309
O23 0.00082 0.00033 -0.00143
O24 0.00431 -0.00379 0.01014
O25 -0.00373 0.00326 0.00043
O26 0.00043 -0.00001 0.00375
O27 0.00885 0.00860 0.01510
O28 0.00057 0.00504 0.00641
O29 -0.00864 0.00993 0.00527
O30 0.01070 -0.01848 0.00528
O31 -0.00003 0.00681 0.00294
O32 -0.00080 -0.00055 -0.00004
O33 -0.00121 0.00029 0.00109
O34 0.02999 0.03837 -0.08448
O35 -0.00097 -0.00139 0.00173
O36 -0.00430 0.00132 -0.00568
K1 -0.00008 0.00011 -0.00142
K2 -0.00080 -0.00067 -0.00139
K3 -0.00047 0.00076 0.00030
K4 -0.00040 -0.00029 0.00001
K5 -0.00034 0.00062 -0.00045
K6 -0.00044 -0.00119 0.00130
K7 -0.00001 -0.00034 -0.00011
K8 -0.00088 0.00105 -0.00232
K9 -0.00059 -0.00103 0.00237
K10 -0.00069 -0.00150 0.00225
K11 -0.00111 -0.00147 0.00158
K12 0.00038 0.00039 0.00162
Nb1 -0.00507 -0.00279 -0.00957
Nb2 -0.00450 -0.00215 -0.01269
Nb3 0.00897 -0.00005 -0.00740
Nb4 -0.01248 -0.00792 0.02267
Ru1 -0.00273 0.00275 -0.00551
Ru2 -0.00098 -0.00059 -0.00996
Ru3 -0.00723 0.00333 -0.00784
Ru4 0.00517 -0.00430 -0.00495
Ta1 0.00920 -0.00141 0.00315
Ta2 0.00504 -0.00099 -0.00496
Ta3 0.00144 0.00019 -0.00572
Ta4 -0.00522 -0.01075 0.02963

O34 moved by 0.00475 0.00580 -0.01299
O1 0.00012 -0.00199 -0.00313
O2 0.00912 0.01315 0.00341
O3 0.00101 0.00046 0.00030
O4 0.00022 0.00386 0.00160
O5 0.00416 0.00145 -0.00281
O6 -0.00281 0.00137 -0.00329
O7 -0.00042 0.00642 0.00171
O8 0.00285 0.00045 -0.00428
O9 0.00134 0.00086 0.00059
O10 0.00165 0.00267 -0.00158
O11 -0.00259 -0.00062 0.00097
O12 0.00621 -0.00476 0.00909
O13 0.00142 0.00216 -0.00026
O14 0.01239 -0.01076 -0.00935
O15 -0.00222 0.00191 -0.00404
O16 0.00174 0.01244 0.00354
O17 0.00023 0.00084 -0.00115
O18 -0.00912 0.01842 -0.00613
O19 -0.00103 0.00098 -0.00042
O20 0.01344 0.01330 0.00167
O21 -0.00977 -0.00861 -0.01673
O22 -0.00012 -0.00008 -0.00008
O23 0.00176 0.00019 -0.00340
O24 0.00375 -0.00260 0.00392
O25 -0.00026 0.00390 0.00091
O26 0.00286 0.00002 -0.00097
O27 -0.00849 -0.00725 -0.01402
O28 -0.00118 -0.00358 -0.00237
O29 0.01469 -0.01126 -0.00927
O30 -0.00523 0.01271 -0.00048
O31 0.00269 0.00649 0.00317
O32 -0.00079 0.00043 0.00015
O33 -0.00099 0.00068 -0.00340
O34 -0.03071 -0.03465 0.08436
O35 -0.00041 -0.00147 0.00023
O36 -0.00005 -0.00068 -0.00009
K1 0.00000 -0.00032 0.00011
K2 -0.00087 -0.00103 0.00006
K3 -0.00054 -0.00024 -0.00129
K4 0.00000 0.00005 -0.00082
K5 -0.00013 0.00086 -0.00129
K6 0.00056 0.00085 -0.00381
K7 -0.00022 0.00054 0.00205
K8 -0.00106 0.00195 -0.00052
K9 0.00073 0.00105 -0.00255
K10 0.00068 -0.00009 -0.00105
K11 0.00040 0.00042 -0.00243
K12 0.00052 -0.00071 0.00014
Nb1 0.00356 -0.00467 0.01491
Nb2 0.00518 -0.00341 0.00954
Nb3 -0.00833 -0.00796 -0.00764
Nb4 0.00625 0.00834 -0.03039
Ru1 0.00602 -0.00460 0.00511
Ru2 -0.00418 -0.00106 0.00089
Ru3 0.00189 -0.00406 0.00284
Ru4 -0.00855 -0.00255 -0.00029
Ta1 -0.00784 -0.00973 0.00139
Ta2 -0.01238 0.00015 0.00251
Ta3 -0.00217 0.00013 0.00668
Ta4 0.01502 0.00924 -0.02249

O35 moved by 0.01500 0.00000 0.00000
O1 0.00191 -0.00036 -0.00085
O2 0.00249 -0.00189 -0.00422
O3 0.00101 0.00084 -0.00174
O4 0.01472 0.05320 0.01581
O5 0.00095 -0.00011 0.00035
O6 -0.01239 0.01683 -0.03692
O7 -0.00046 0.00008 -0.00108
O8 -0.01071 -0.00251 0.00333
O9 0.00078 -0.00044 0.00215
O10 0.00284 0.00860 0.00501
O11 -0.01313 -0.00334 0.00564
O12 0.00170 -0.00339 0.00235
O13 0.00452 0.00474 0.00310
O14 -0.00066 0.00053 -0.00096
O15 0.00015 -0.00014 0.00115
O16 -0.00115 0.00589 -0.00012
O17 0.01000 0.00567 -0.00236
O18 0.00110 0.00223 -0.00032
O19 -0.00104 -0.00071 -0.00125
O20 0.00090 -0.00066 -0.00122
O21 -0.00249 -0.00048 -0.00465
O22 0.00821 0.03791 0.01124
O23 0.00830 -0.00108 -0.00709
O24 0.00645 -0.00352 0.01062
O25 -0.00201 0.00118 -0.00195
O26 0.06964 0.01217 -0.02541
O27 0.05100 -0.01701 0.04024
O28 0.01263 -0.03943 -0.02506
O29 0.06243 0.01133 -0.02840
O30 0.00181 -0.00064 -0.00273
O31 0.01090 -0.02249 -0.01721
O32 0.00615 0.00324 -0.00797
O33 0.03794 -0.01198 0.02687
O34 0.00265 0.00056 0.00010
O35 -0.26892 -0.03559 0.07667
O36 -0.01122 0.01126 -0.02747
K1 -0.00136 -0.00209 0.00081
K2 0.00558 -0.00209 -0.00190
K3 0.00011 0.00018 -0.00062
K4 -0.00113 0.00003 0.00280
K5 0.00545 0.00238 -0.00311
K6 0.00563 0.00043 -0.00367
K7 0.00632 0.00210 0.00162
K8 -0.00613 0.00176 -0.00275
K9 -0.00073 0.00033 0.00325
K10 0.00053 -0.00084 0.00071
K11 -0.00550 -0.00008 -0.00201
K12 -0.00073 -0.00230 0.00229
Nb1 0.00561 0.02155 0.01308
Nb2 0.00623 -0.01078 0.00655
Nb3 0.00650 0.01701 0.00228
Nb4 -0.04494 0.00542 -0.01841
Ru1 -0.00042 -0.02489 -0.01364
Ru2 -0.00320 -0.02009 -0.01603
Ru3 0.00778 -0.00683 0.01769
Ru4 0.05111 -0.00451 -0.01014
Ta1 0.00775 -0.01182 0.02221
Ta2 -0.00826 0.00081 0.00110
Ta3 -0.03384 0.00346 -0.01463
Ta4 0.00065 0.00034 0.00688

O35 moved by -0.01500 0.00000 0.00000
O1 -0.00389 0.00098 -0.00138
O2 -0.01051 0.00081 0.00486
O3 0.00028 -0.00241 0.00505
O4 -0.01173 -0.04613 -0.01073
O5 0.00555 0.00113 -0.00308
O6 0.01115 -0.01641 0.03766
O7 -0.00006 0.00564 0.00445
O8 0.01243 0.00296 -0.00677
O9 0.00143 -0.00019 0.00164
O10 -0.00128 -0.00317 -0.00226
O11 0.00765 0.00113 -0.00367
O12 0.00585 -0.00383 0.00990
O13 -0.00100 -0.00602 -0.00390
O14 0.00014 0.00136 -0.00189
O15 -0.00065 0.00152 -0.00171
O16 0.00101 0.00795 0.00343
O17 -0.01131 -0.00550 0.00261
O18 -0.00290 0.00203 -0.00586
O19 0.00129 0.00236 0.00264
O20 0.00183 0.00049 -0.00280
O21 0.00185 -0.00060 0.00370
O22 -0.01019 -0.03356 -0.00801
O23 -0.00573 0.00160 0.00226
O24 0.00159 -0.00288 0.00348
O25 -0.00199 0.00596 0.00332
O26 -0.06750 -0.01235 0.02859
O27 -0.05138 0.01853 -0.03992
O28 -0.01300 0.04131 0.02926
O29 -0.05538 -0.01259 0.02391
O30 0.00370 -0.00521 0.00733
O31 -0.00840 0.03527 0.02309
O32 -0.00780 -0.00337 0.00807
O33 -0.03946 0.01266 -0.02857
O34 -0.00331 0.00319 -0.00025
O35 0.26718 0.03268 -0.07439
O36 0.00644 -0.01069 0.02185
K1 0.00128 0.00188 -0.00212
K2 -0.00713 0.00008 0.00066
K3 -0.00113 0.00033 -0.00037
K4 0.00072 -0.00028 -0.00361
K5 -0.00604 -0.00061 0.00127
K6 -0.00561 -0.00091 0.00089
K7 -0.00643 -0.00176 0.00063
K8 0.00418 0.00120 -0.00012
K9 0.00088 -0.00030 -0.00342
K10 -0.00075 -0.00101 0.00109
K11 0.00500 -0.00066 0.00056
K12 0.00167 0.00197 -0.00055
Nb1 -0.00720 -0.02898 -0.00771
Nb2 -0.01616 0.00267 -0.00429
Nb3 -0.00582 -0.02490 -0.01729
Nb4 0.03837 -0.00426 0.01153
Ru1 0.00365 0.02282 0.01315
Ru2 -0.00179 0.01846 0.00689
Ru3 -0.01299 0.00617 -0.02229
Ru4 -0.04348 0.00018 -0.00060
Ta1 -0.00643 0.00078 -0.01781
Ta2 0.00100 -0.00170 -0.00362
Ta3 0.03329 -0.00299 0.01528
Ta4 0.00908 -0.00286 -0.00007

O35 moved by -0.00300 0.01470 -0.00002
O1 -0.00102 -0.00071 -0.00137
O2 -0.00590 0.00014 0.00173
O3 0.00025 -0.00037 0.00054
O4 0.01560 0.02034 0.00416
O5 0.00297 0.00028 -0.00222
O6 0.00239 0.00164 -0.01089
O7 -0.00047 0.00255 0.00179
O8 0.00158 0.00245 -0.00170
O9 0.00021 0.00213 0.00065
O10 0.00036 0.00495 0.00180
O11 -0.00287 0.00119 0.00148
O12 0.00419 -0.00365 0.00757
O13 0.00113 0.00175 0.00010
O14 -0.00047 0.00097 -0.00038
O15 -0.00140 0.00333 -0.00179
O16 -0.00017 0.00903 0.00171
O17 0.00324 0.00262 -0.00107
O18 -0.00047 0.00240 -0.00230
O19 0.00007 0.00358 0.00113
O20 0.00089 -0.00050 -0.00300
O21 0.00023 -0.00058 0.00124
O22 0.01255 0.01467 0.00143
O23 -0.00105 0.00100 -0.00080
O24 0.00445 -0.00281 0.00773
O25 -0.00220 0.00344 0.00077
O26 0.00090 0.00039 0.00109
O27 -0.01029 -0.00165 -0.00349
O28 -0.01404 0.01142 0.01640
O29 0.00310 -0.00654 -0.00189
O30 0.00198 -0.00228 0.00074
O31 -0.01233 0.01347 0.01541
O32 0.00110 0.00095 -0.00200
O33 -0.01036 -0.00193 -0.00346
O34 -0.00035 0.00102 -0.00033
O35 0.01952 -0.10048 0.00010
O36 0.00212 0.00103 -0.01203
K1 -0.00038 -0.00064 -0.00017
K2 -0.00136 0.00239 -0.00117
K3 -0.00042 0.00010 -0.00047
K4 -0.00021 0.00037 -0.00082
K5 -0.00158 0.00448 -0.00137
K6 0.00001 0.00240 -0.00062
K7 -0.00028 0.00267 0.00200
K8 -0.00057 0.00165 -0.00145
K9 0.00003 0.00038 -0.00046
K10 -0.00003 -0.00115 0.00094
K11 0.00002 -0.00018 -0.00084
K12 0.00007 -0.00061 0.00131
Nb1 0.00054 -0.01548 -0.00172
Nb2 -0.00379 0.02393 -0.00232
Nb3 0.00178 -0.01313 -0.01102
Nb4 0.00039 -0.00047 0.00070
Ru1 0.00060 -0.01176 -0.00277
Ru2 -0.00420 -0.00913 -0.00579
Ru3 -0.00161 -0.00275 0.00258
Ru4 -0.01019 0.03881 -0.00405
Ta1 0.00101 -0.00767 0.00733
Ta2 -0.00287 0.00072 -0.00358
Ta3 0.00223 -0.00038 0.00394
Ta4 0.00536 0.00022 0.00096

O35 moved by 0.00300 -0.01470 0.00002
O1 -0.00091 0.00121 -0.00092
O2 -0.00209 -0.00121 -0.00111
O3 0.00101 -0.00116 0.00266
O4 -0.01301 -0.01273 0.00125
O5 0.00366 0.00076 -0.00052
O6 -0.00411 -0.00123 0.01175
O7 -0.00005 0.00313 0.00160
O8 0.00015 -0.00201 -0.00170
O9 0.00207 -0.00275 0.00314
O10 0.00128 0.00059 0.00099
O11 -0.00271 -0.00339 0.00048
O12 0.00338 -0.00357 0.00465
O13 0.00232 -0.00317 -0.00095
O14 -0.00006 0.00092 -0.00247
O15 0.00082 -0.00194 0.00123
O16 0.00003 0.00484 0.00155
O17 -0.00452 -0.00244 0.00131
O18 -0.00136 0.00184 -0.00387
O19 0.00016 -0.00192 0.00033
O20 0.00160 0.00029 -0.00096
O21 -0.00089 -0.00049 -0.00216
O22 -0.01405 -0.01048 0.00162
O23 0.00362 -0.00049 -0.00403
O24 0.00362 -0.00357 0.00637
O25 -0.00180 0.00373 0.00056
O26 0.00260 -0.00033 0.00159
O27 0.01069 0.00274 0.00464
O28 0.01327 -0.01013 -0.01230
O29 0.00302 0.00505 -0.00211
O30 0.00360 -0.00365 0.00403
O31 0.01529 -0.00030 -0.00961
O32 -0.00271 -0.00107 0.00209
O33 0.00825 0.00295 0.00120
O34 -0.00037 0.00288 0.00028
O35 -0.02068 0.09770 0.00177
O36 -0.00645 -0.00044 0.00620
K1 0.00032 0.00040 -0.00114
K2 -0.00008 -0.00470 0.00004
K3 -0.00060 0.00043 -0.00051
K4 -0.00018 -0.00061 0.00003
K5 0.00090 -0.00237 -0.00058
K6 0.00013 -0.00275 -0.00194
K7 0.00008 -0.00247 -0.00002
K8 -0.00138 0.00137 -0.00139
K9 0.00009 -0.00036 0.00027
K10 -0.00020 -0.00072 0.00086
K11 -0.00052 -0.00063 -0.00063
K12 0.00084 0.00031 0.00044
Nb1 -0.00202 0.00814 0.00702
Nb2 0.00479 -0.02950 -0.00096
Nb3 -0.00119 0.00518 -0.00392
Nb4 -0.00658 0.00194 -0.00816
Ru1 0.00276 0.00970 0.00228
Ru2 -0.00094 0.00736 -0.00340
Ru3 -0.00370 0.00218 -0.00741
Ru4 0.00562 -0.04597 -0.00071
Ta1 0.00040 -0.00342 -0.00274
Ta2 -0.00445 -0.00156 0.00113
Ta3 -0.00316 0.00067 -0.00293
Ta4 0.00442 -0.00281 0.00578

O35 moved by -0.00475 -0.00580 0.01299
O1 -0.00249 0.00228 -0.00004
O2 -0.00956 0.00060 0.00434
O3 0.00150 -0.00337 0.00727
O4 -0.01071 -0.03448 -0.01167
O5 0.00581 0.00025 -0.00116
O6 0.00056 -0.02328 0.05303
O7 -0.00013 0.00644 0.00577
O8 0.01033 0.00192 -0.00648
O9 0.00102 -0.00067 0.00056
O10 -0.00008 -0.00396 -0.00204
O11 0.00559 0.00027 -0.00338
O12 0.00523 -0.00356 0.01005
O13 0.00041 -0.00705 -0.00351
O14 0.00050 0.00220 0.00007
O15 -0.00101 0.00096 -0.00275
O16 0.00055 0.00620 0.00359
O17 -0.00831 -0.00436 0.00157
O18 -0.00198 0.00241 -0.00497
O19 0.00094 0.00027 0.00248
O20 0.00207 -0.00053 -0.00062
O21 0.00115 -0.00036 0.00367
O22 -0.00968 -0.02581 -0.00923
O23 -0.00454 0.00129 0.00159
O24 0.00258 -0.00256 0.00435
O25 -0.00212 0.00653 0.00471
O26 -0.04914 -0.00985 0.02285
O27 -0.01473 0.01180 -0.02500
O28 -0.01219 0.03375 0.01938
O29 -0.04230 -0.00763 0.01273
O30 0.00584 -0.00683 0.01099
O31 -0.00813 0.03054 0.01571
O32 -0.01135 -0.00495 0.01161
O33 -0.00991 0.00920 -0.02117
O34 -0.00183 0.00462 0.00147
O35 0.16256 0.06363 -0.14716
O36 -0.00527 -0.01628 0.03427
K1 0.00142 0.00198 -0.00178
K2 -0.00450 -0.00222 0.00293
K3 -0.00131 0.00039 -0.00106
K4 0.00098 -0.00061 -0.00343
K5 -0.00308 -0.00218 0.00319
K6 -0.00253 -0.00088 0.00378
K7 -0.00339 -0.00113 0.00514
K8 0.00231 0.00108 0.00040
K9 0.00114 -0.00045 -0.00331
K10 -0.00091 -0.00087 0.00043
K11 0.00312 -0.00096 0.00097
K12 0.00182 0.00201 -0.00041
Nb1 -0.00490 -0.02194 -0.00397
Nb2 -0.00121 -0.00889 0.02100
Nb3 -0.00348 -0.01954 -0.01433
Nb4 0.02071 0.00180 -0.00209
Ru1 0.00249 0.01895 0.01234
Ru2 -0.00280 0.01584 0.00664
Ru3 -0.01311 0.01019 -0.03069
Ru4 -0.01573 -0.01859 0.04082
Ta1 -0.00490 0.00465 -0.02604
Ta2 -0.00050 -0.00388 -0.00617
Ta3 0.01939 0.00119 0.00555
Ta4 0.00780 -0.00560 -0.00282

O35 moved by 0.00475 0.00580 -0.01299
O1 0.00053 -0.00173 -0.00225
O2 0.00153 -0.00167 -0.00369
O3 -0.00027 0.00185 -0.00408
O4 0.01357 0.04188 0.01674
O5 0.00093 0.00081 -0.00166
O6 -0.00222 0.02316 -0.05105
O7 -0.00038 -0.00066 -0.00235
O8 -0.00857 -0.00147 0.00302
O9 0.00122 0.00004 0.00325
O10 0.00166 0.00944 0.00477
O11 -0.01112 -0.00249 0.00536
O12 0.00233 -0.00366 0.00220
O13 0.00309 0.00568 0.00270
O14 -0.00102 -0.00031 -0.00292
O15 0.00048 0.00043 0.00217
O16 -0.00071 0.00772 -0.00026
O17 0.00701 0.00454 -0.00132
O18 0.00018 0.00183 -0.00118
O19 -0.00068 0.00130 -0.00110
O20 0.00040 0.00031 -0.00328
O21 -0.00180 -0.00072 -0.00461
O22 0.00780 0.02994 0.01247
O23 0.00712 -0.00078 -0.00643
O24 0.00546 -0.00382 0.00971
O25 -0.00190 0.00057 -0.00340
O26 0.05183 0.00968 -0.01967
O27 0.01571 -0.01068 0.02621
O28 0.01170 -0.03208 -0.01546
O29 0.04921 0.00626 -0.01698
O30 -0.00020 0.00088 -0.00617
O31 0.01073 -0.01759 -0.00959
O32 0.00969 0.00482 -0.01149
O33 0.00736 -0.00824 0.01887
O34 0.00115 -0.00078 -0.00153
O35 -0.16418 -0.06638 0.14900
O36 0.00101 0.01736 -0.04102
K1 -0.00148 -0.00219 0.00048
K2 0.00293 0.00022 -0.00417
K3 0.00028 0.00012 0.00006
K4 -0.00137 0.00035 0.00262
K5 0.00252 0.00400 -0.00504
K6 0.00258 0.00037 -0.00662
K7 0.00326 0.00147 -0.00289
K8 -0.00425 0.00193 -0.00324
K9 -0.00102 0.00051 0.00313
K10 0.00068 -0.00098 0.00137
K11 -0.00362 0.00017 -0.00244
K12 -0.00091 -0.00235 0.00213
Nb1 0.00333 0.01464 0.00940
Nb2 -0.00516 0.00211 -0.02164
Nb3 0.00414 0.01155 -0.00074
Nb4 -0.02740 -0.00031 -0.00553
Ru1 0.00079 -0.02103 -0.01286
Ru2 -0.00226 -0.01752 -0.01575
Ru3 0.00752 -0.01065 0.02567
Ru4 0.01908 0.01288 -0.04856
Ta1 0.00657 -0.01583 0.03078
Ta2 -0.00678 0.00305 0.00373
Ta3 -0.02003 -0.00092 -0.00440
Ta4 0.00197 0.00298 0.00954

O36 moved by 0.01500 0.00000 0.00000
O1 -0.00006 0.00219 0.00244
O2 -0.00431 -0.00184 -0.00073
O3 0.02021 -0.01624 0.03671
O4 0.00154 0.00345 0.00214
O5 0.00269 -0.00038 0.00126
O6 -0.00083 -0.00021 0.00144
O7 -0.00013 0.00272 0.00145
O8 -0.00148 0.00019 -0.00059
O9 -0.00102 -0.00071 -0.00136
O10 0.00153 0.00484 0.00440
O11 -0.00192 -0.00199 -0.00047
O12 0.00203 -0.00417 0.00393
O13 0.00467 -0.00126 -0.00194
O14 0.00172 0.00219 -0.00124
O15 0.00024 0.00033 -0.00045
O16 0.00023 -0.02152 -0.00170
O17 0.00186 0.00104 -0.00023
O18 0.00013 0.00325 -0.00397
O19 -0.00018 0.00168 0.00120
O20 0.05189 -0.00157 0.00040
O21 0.00021 -0.00084 -0.00038
O22 -0.00102 0.01448 0.01343
O23 -0.00108 0.00056 -0.00101
O24 0.00685 -0.00334 0.01346
O25 -0.00174 0.02197 0.01945
O26 0.00202 -0.00064 0.00343
O27 0.00374 0.00159 -0.00180
O28 -0.00060 0.00147 0.00220
O29 0.04224 -0.00215 0.00132
O30 0.00700 -0.00261 0.00149
O31 0.00059 -0.01275 0.00095
O32 -0.01282 0.00073 -0.00215
O33 0.00723 -0.01151 0.02575
O34 0.00272 0.00255 -0.00110
O35 -0.00949 0.00115 -0.00476
O36 -0.15066 0.03826 -0.08945
K1 0.00047 -0.00015 -0.00197
K2 0.00003 -0.00004 -0.00115
K3 -0.00194 0.00152 -0.00062
K4 0.00053 0.00067 -0.00106
K5 0.00293 0.00003 0.00084
K6 0.00279 -0.00113 0.00077
K7 0.00044 -0.00012 -0.00009
K8 -0.00221 0.00067 -0.00244
K9 0.00454 -0.00194 -0.00026
K10 -0.00163 -0.00173 -0.00062
K11 -0.00161 0.00060 -0.00055
K12 0.00477 0.00170 0.00245
Nb1 0.00177 -0.00380 0.00154
Nb2 0.00279 -0.00250 -0.00251
Nb3 0.00395 0.01892 0.00735
Nb4 -0.04617 -0.00731 0.01623
Ru1 -0.00168 -0.00115 0.00144
Ru2 -0.00253 -0.00949 -0.00982
Ru3 0.00065 0.00032 -0.00487
Ru4 0.04329 -0.00662 0.00297
Ta1 0.02836 -0.00293 0.00155
Ta2 -0.00381 -0.01304 -0.01108
Ta3 -0.01184 0.00867 -0.02596
Ta4 0.00212 -0.00209 0.00434

O36 moved by -0.01500 0.00000 0.00000
O1 -0.00188 -0.00165 -0.00470
O2 -0.00375 0.00076 0.00139
O3 -0.01912 0.01472 -0.03352
O4 0.00122 0.00407 0.00318
O5 0.00393 0.00141 -0.00399
O6 -0.00083 0.00048 -0.00034
O7 -0.00040 0.00297 0.00194
O8 0.00327 0.00028 -0.00286
O9 0.00328 0.00008 0.00514
O10 0.00009 0.00064 -0.00165
O11 -0.00357 -0.00023 0.00241
O12 0.00554 -0.00307 0.00832
O13 -0.00119 -0.00004 0.00113
O14 -0.00223 -0.00029 -0.00163
O15 -0.00079 0.00105 -0.00010
O16 -0.00023 0.03528 0.00503
O17 -0.00318 -0.00087 0.00049
O18 -0.00195 0.00098 -0.00221
O19 0.00042 -0.00002 0.00024
O20 -0.05013 0.00150 -0.00465
O21 -0.00087 -0.00023 -0.00054
O22 -0.00088 -0.01048 -0.01043
O23 0.00363 -0.00005 -0.00380
O24 0.00120 -0.00303 0.00063
O25 -0.00211 -0.01478 -0.01801
O26 0.00125 0.00063 -0.00062
O27 -0.00334 -0.00044 0.00294
O28 -0.00001 0.00000 0.00185
O29 -0.03516 0.00055 -0.00509
O30 -0.00156 -0.00324 0.00311
O31 0.00197 0.02596 0.00509
O32 0.01082 -0.00104 0.00266
O33 -0.00929 0.01233 -0.02775
O34 -0.00343 0.00124 0.00099
O35 0.00817 -0.00398 0.00664
O36 0.14649 -0.03780 0.08411
K1 -0.00053 -0.00008 0.00064
K2 -0.00171 -0.00167 -0.00018
K3 0.00091 -0.00100 -0.00036
K4 -0.00092 -0.00090 0.00024
K5 -0.00360 0.00163 -0.00237
K6 -0.00285 0.00053 -0.00327
K7 -0.00068 0.00032 0.00204
K8 0.00028 0.00233 -0.00043
K9 -0.00417 0.00176 -0.00013
K10 0.00139 -0.00013 0.00243
K11 0.00113 -0.00136 -0.00092
K12 -0.00361 -0.00172 -0.00067
Nb1 -0.00329 -0.00365 0.00377
Nb2 -0.00219 -0.00304 -0.00074
Nb3 -0.00335 -0.02684 -0.02232
Nb4 0.03980 0.00862 -0.02346
Ru1 0.00499 -0.00093 -0.00195
Ru2 -0.00260 0.00781 0.00074
Ru3 -0.00570 -0.00081 -0.00012
Ru4 -0.04619 -0.00104 -0.00634
Ta1 -0.02770 -0.00694 0.00017
Ta2 -0.00351 0.01209 0.00857
Ta3 0.01108 -0.00829 0.02685
Ta4 0.00769 -0.00042 0.00243

O36 moved by -0.00300 0.01470 -0.00002
O1 -0.00183 0.00001 -0.00367
O2 -0.00388 0.00263 0.00136
O3 -0.01829 0.01488 -0.03290
O4 0.00184 0.00593 0.00279
O5 0.00559 0.00170 -0.00484
O6 -0.00124 0.00274 -0.00555
O7 0.00032 0.00458 0.00148
O8 0.00224 0.00032 -0.00218
O9 0.00201 0.00261 0.00518
O10 0.00021 0.00179 -0.00088
O11 -0.00396 0.00134 0.00248
O12 0.00324 0.00088 0.00696
O13 0.00055 -0.00057 0.00085
O14 -0.00039 0.00106 -0.00127
O15 -0.00067 0.00111 -0.00003
O16 -0.01126 0.05594 -0.00004
O17 -0.00170 0.00002 0.00092
O18 -0.00010 0.00335 -0.00233
O19 0.00070 -0.00129 -0.00046
O20 -0.02574 -0.00550 0.00077
O21 -0.00070 -0.00007 -0.00049
O22 0.00322 -0.00613 0.00711
O23 0.00196 0.00008 -0.00281
O24 0.00334 -0.00303 0.00549
O25 0.00186 -0.00699 0.00412
O26 0.00191 0.00096 -0.00140
O27 0.00009 -0.00140 0.00307
O28 0.00020 -0.00108 0.00113
O29 -0.01680 -0.00542 0.00063
O30 0.00238 -0.00463 0.00439
O31 -0.00801 0.04297 -0.00157
O32 0.01816 0.00415 -0.01817
O33 -0.01442 0.00655 -0.02822
O34 -0.00155 0.00158 0.00099
O35 0.01181 0.00103 -0.01171
O36 0.06495 -0.13691 0.08221
K1 -0.00014 0.00035 0.00044
K2 -0.00157 -0.00232 0.00047
K3 0.00091 -0.00084 -0.00035
K4 -0.00069 -0.00152 0.00090
K5 -0.00198 0.00375 -0.00230
K6 -0.00002 0.00347 -0.00272
K7 -0.00047 0.00060 0.00209
K8 -0.00029 0.00242 -0.00103
K9 -0.00232 0.00373 -0.00012
K10 0.00049 -0.00008 0.00163
K11 0.00120 -0.00140 -0.00092
K12 0.00005 0.00323 -0.00099
Nb1 -0.00176 -0.00177 0.00361
Nb2 -0.00908 -0.00524 0.00596
Nb3 0.00050 -0.04642 -0.02760
Nb4 0.01888 0.00869 -0.01779
Ru1 0.00275 -0.00333 -0.00188
Ru2 -0.00304 0.00273 -0.00396
Ru3 -0.01387 -0.00208 0.00514
Ru4 -0.01093 0.04042 -0.00553
Ta1 -0.00685 0.02103 0.00069
Ta2 -0.00333 0.00206 0.00151
Ta3 0.01083 -0.00853 0.02677
Ta4 0.00470 -0.00417 0.00257

O36 moved by 0.00300 -0.01470 0.00002
O1 -0.00011 0.00054 0.00140
O2 -0.00410 -0.00369 -0.00075
O3 0.01950 -0.01625 0.03610
O4 0.00091 0.00159 0.00253
O5 0.00103 -0.00069 0.00212
O6 -0.00042 -0.00245 0.00659
O7 -0.00084 0.00110 0.00190
O8 -0.00047 0.00014 -0.00125
O9 0.00031 -0.00334 -0.00130
O10 0.00142 0.00372 0.00367
O11 -0.00162 -0.00358 -0.00050
O12 0.00425 -0.00800 0.00512
O13 0.00292 -0.00083 -0.00170
O14 -0.00011 0.00086 -0.00159
O15 0.00012 0.00027 -0.00052
O16 0.01086 -0.04139 0.00308
O17 0.00039 0.00015 -0.00066
O18 -0.00173 0.00088 -0.00386
O19 -0.00046 0.00295 0.00191
O20 0.02844 0.00519 -0.00472
O21 0.00005 -0.00099 -0.00043
O22 -0.00505 0.01000 -0.00416
O23 0.00057 0.00045 -0.00200
O24 0.00475 -0.00335 0.00868
O25 -0.00573 0.01451 -0.00235
O26 0.00136 -0.00096 0.00419
O27 0.00019 0.00260 -0.00206
O28 -0.00081 0.00255 0.00292
O29 0.02293 0.00404 -0.00471
O30 0.00320 -0.00129 0.00037
O31 0.01100 -0.03068 0.00796
O32 -0.01983 -0.00443 0.01840
O33 0.01239 -0.00567 0.02619
O34 0.00085 0.00229 -0.00107
O35 -0.01328 -0.00381 0.01365
O36 -0.06916 0.13743 -0.08768
K1 0.00008 -0.00057 -0.00178
K2 -0.00010 0.00061 -0.00182
K3 -0.00193 0.00138 -0.00063
K4 0.00030 0.00128 -0.00170
K5 0.00128 -0.00211 0.00076
K6 -0.00007 -0.00410 0.00027
K7 0.00023 -0.00040 -0.00014
K8 -0.00165 0.00058 -0.00182
K9 0.00271 -0.00390 -0.00026
K10 -0.00074 -0.00179 0.00016
K11 -0.00170 0.00062 -0.00055
K12 0.00111 -0.00329 0.00273
Nb1 0.00025 -0.00567 0.00168
Nb2 0.00978 -0.00034 -0.00911
Nb3 0.00012 0.03855 0.01266
Nb4 -0.02525 -0.00734 0.01053
Ru1 0.00060 0.00131 0.00138
Ru2 -0.00214 -0.00438 -0.00524
Ru3 0.00860 0.00158 -0.01011
Ru4 0.00843 -0.04756 0.00218
Ta1 0.00687 -0.03157 0.00105
Ta2 -0.00395 -0.00322 -0.00404
Ta3 -0.01161 0.00886 -0.02590
Ta4 0.00504 0.00159 0.00421

O36 moved by -0.00475 -0.00580 0.01299
O1 0.00059 0.00323 0.00450
O2 -0.00317 -0.00253 -0.00226
O3 0.03068 -0.02530 0.05731
O4 0.00042 0.00038 0.00231
O5 -0.00174 -0.00179 0.00503
O6 0.00027 -0.00596 0.01465
O7 -0.00139 -0.00036 0.00148
O8 -0.00285 0.00071 0.00151
O9 -0.00084 -0.00060 -0.00403
O10 0.00190 0.00650 0.00647
O11 -0.00121 -0.00264 -0.00164
O12 0.00267 -0.00410 0.00160
O13 0.00247 -0.00184 -0.00305
O14 0.00170 0.00225 -0.00186
O15 -0.00043 0.00073 0.00121
O16 0.00835 -0.03575 -0.00733
O17 0.00233 0.00114 -0.00111
O18 -0.00229 0.00180 -0.00573
O19 -0.00154 0.00477 0.00453
O20 0.02721 0.00499 -0.01487
O21 -0.00054 -0.00048 0.00140
O22 0.00504 0.02341 0.01789
O23 -0.00189 0.00134 0.00104
O24 0.00872 -0.00350 0.01746
O25 0.00660 0.03383 0.02633
O26 0.00043 -0.00189 0.00669
O27 -0.00262 0.00293 -0.00489
O28 -0.00185 0.00410 0.00546
O29 0.01971 0.00471 -0.01446
O30 0.00041 -0.00091 -0.00251
O31 0.00745 -0.02355 -0.00362
O32 -0.03736 -0.01896 0.04214
O33 0.02431 -0.01658 0.03714
O34 0.00030 0.00164 -0.00240
O35 -0.02380 -0.01598 0.03295
O36 -0.04482 0.09875 -0.22676
K1 0.00015 -0.00053 -0.00386
K2 0.00006 0.00116 -0.00224
K3 -0.00187 0.00145 0.00000
K4 0.00024 0.00188 -0.00199
K5 -0.00135 0.00054 0.00489
K6 -0.00091 -0.00360 0.00344
K7 0.00034 -0.00041 -0.00198
K8 -0.00233 0.00043 -0.00227
K9 0.00110 -0.00211 0.00415
K10 -0.00160 -0.00190 -0.00050
K11 -0.00183 0.00060 0.00010
K12 0.00094 -0.00164 0.00568
Nb1 0.00421 -0.00819 -0.00620
Nb2 0.02094 0.00449 -0.01824
Nb3 0.00089 0.03129 0.01882
Nb4 -0.02255 -0.00655 0.01780
Ru1 0.00022 0.00091 0.00337
Ru2 -0.00378 -0.01512 -0.01263
Ru3 0.02195 0.00552 -0.01857
Ru4 -0.01124 -0.02555 0.04480
Ta1 -0.00733 -0.01162 0.02426
Ta2 -0.00604 -0.02038 -0.01583
Ta3 -0.01806 0.01371 -0.04246
Ta4 0.00462 0.00111 0.00687

O36 moved by 0.00475 0.00580 -0.01299
O1 -0.00253 -0.00261 -0.00672
O2 -0.00488 0.00146 0.00291
O3 -0.02956 0.02403 -0.05468
O4 0.00232 0.00707 0.00295
O5 0.00839 0.00280 -0.00774
O6 -0.00194 0.00626 -0.01363
O7 0.00087 0.00614 0.00198
O8 0.00463 -0.00024 -0.00497
O9 0.00307 -0.00005 0.00777
O10 -0.00029 -0.00110 -0.00375
O11 -0.00429 0.00040 0.00357
O12 0.00492 -0.00312 0.01066
O13 0.00101 0.00041 0.00218
O14 -0.00222 -0.00034 -0.00096
O15 -0.00012 0.00064 -0.00181
O16 -0.00850 0.04960 0.01085
O17 -0.00362 -0.00097 0.00133
O18 0.00046 0.00244 -0.00045
O19 0.00178 -0.00318 -0.00309
O20 -0.02404 -0.00530 0.01116
O21 -0.00012 -0.00059 -0.00228
O22 -0.00683 -0.01921 -0.01491
O23 0.00443 -0.00081 -0.00583
O24 -0.00066 -0.00287 -0.00337
O25 -0.01061 -0.02688 -0.02484
O26 0.00287 0.00190 -0.00392
O27 0.00282 -0.00165 0.00574
O28 0.00123 -0.00258 -0.00142
O29 -0.01383 -0.00609 0.01020
O30 0.00528 -0.00510 0.00747
O31 -0.00475 0.03658 0.00946
O32 0.03633 0.01916 -0.04279
O33 -0.02611 0.01728 -0.03887
O34 -0.00101 0.00226 0.00233
O35 0.02185 0.01273 -0.03016
O36 0.04098 -0.09844 0.22196
K1 -0.00021 0.00033 0.00254
K2 -0.00173 -0.00284 0.00092
K3 0.00084 -0.00092 -0.00101
K4 -0.00062 -0.00214 0.00116
K5 0.00067 0.00113 -0.00639
K6 0.00084 0.00295 -0.00592
K7 -0.00058 0.00058 0.00391
K8 0.00039 0.00255 -0.00056
K9 -0.00078 0.00196 -0.00453
K10 0.00137 0.00004 0.00227
K11 0.00134 -0.00138 -0.00154
K12 0.00018 0.00158 -0.00392
Nb1 -0.00572 0.00078 0.01152
Nb2 -0.01992 -0.01006 0.01514
Nb3 -0.00029 -0.03916 -0.03374
Nb4 0.01607 0.00791 -0.02505
Ru1 0.00307 -0.00288 -0.00377
Ru2 -0.00133 0.01348 0.00363
Ru3 -0.02756 -0.00601 0.01356
Ru4 0.01149 0.01624 -0.04440
Ta1 0.00406 0.00348 -0.02654
Ta2 -0.00129 0.01940 0.01325
Ta3 0.01718 -0.01332 0.04332
Ta4 0.00519 -0.00377 -0.00022

K1 moved by 0.01500 0.00000 0.00000
O1 -0.00088 0.00117 -0.00070
O2 -0.00319 -0.00039 -0.00036
O3 0.00337 -0.00115 0.00303
O4 0.00390 0.00486 0.00192
O5 -0.00184 -0.00018 0.00024
O6 0.00241 0.00124 0.00108
O7 -0.00064 0.00054 0.00038
O8 -0.00349 -0.00039 -0.00037
O9 -0.00011 -0.00001 0.00006
O10 0.00404 0.00030 0.00073
O11 -0.00341 -0.00126 0.00173
O12 0.00441 -0.00394 0.00657
O13 0.00209 -0.00010 0.00000
O14 -0.00166 0.00022 -0.00052
O15 0.00444 -0.00156 0.00099
O16 0.00039 0.00738 0.00207
O17 0.00437 0.00113 -0.00013
O18 -0.00039 0.00191 -0.00258
O19 0.00404 -0.00095 0.00091
O20 0.00015 -0.00029 -0.00095
O21 -0.00141 0.00027 -0.00152
O22 -0.00123 -0.00010 0.00034
O23 0.00727 0.00078 -0.00379
O24 0.00700 -0.00234 0.00712
O25 0.00054 0.00379 0.00101
O26 0.00776 0.00054 -0.00022
O27 0.00068 0.00043 0.00083
O28 -0.00020 0.00194 0.00272
O29 0.00382 -0.00053 -0.00265
O30 0.00132 -0.00238 0.00012
O31 0.00116 0.00616 0.00279
O32 0.00444 0.00074 -0.00084
O33 -0.00228 0.00137 -0.00236
O34 -0.00057 0.00175 -0.00025
O35 -0.00200 -0.00206 0.00189
O36 -0.00167 0.00031 -0.00249
K1 -0.07150 0.00327 0.00300
K2 0.00272 -0.00022 -0.00234
K3 0.00002 0.00019 -0.00077
K4 -0.00116 -0.00037 -0.00032
K5 0.00016 0.00068 -0.00110
K6 0.00028 0.00001 -0.00162
K7 0.00050 0.00069 0.00078
K8 -0.00182 0.00131 -0.00127
K9 0.00009 -0.00075 0.00161
K10 0.00342 -0.00033 -0.00060
K11 -0.00011 -0.00113 0.00105
K12 0.00019 -0.00008 0.00138
Nb1 0.01438 -0.02038 0.00142
Nb2 -0.00584 0.00420 -0.00673
Nb3 0.00113 -0.00443 -0.00683
Nb4 -0.00200 -0.00025 -0.00264
Ru1 -0.00506 -0.00279 -0.00801
Ru2 0.00831 0.00968 0.00683
Ru3 0.00881 0.00996 0.00859
Ru4 -0.00086 -0.00216 -0.00163
Ta1 -0.00611 -0.00776 -0.00667
Ta2 -0.00980 0.00718 -0.00615
Ta3 0.01574 -0.01602 0.00078
Ta4 0.00589 0.00026 0.00443

K1 moved by -0.01500 0.00000 0.00000
O1 -0.00107 -0.00065 -0.00159
O2 -0.00485 -0.00068 0.00102
O3 -0.00232 -0.00023 0.00031
O4 -0.00113 0.00267 0.00334
O5 0.00848 0.00119 -0.00299
O6 -0.00387 -0.00073 -0.00003
O7 0.00013 0.00516 0.00301
O8 0.00528 0.00087 -0.00307
O9 0.00237 -0.00062 0.00375
O10 -0.00311 0.00528 0.00182
O11 -0.00209 -0.00096 0.00022
O12 0.00317 -0.00330 0.00569
O13 0.00138 -0.00128 -0.00084
O14 0.00112 0.00168 -0.00233
O15 -0.00476 0.00276 -0.00170
O16 -0.00053 0.00652 0.00124
O17 -0.00573 -0.00099 0.00035
O18 -0.00144 0.00232 -0.00360
O19 -0.00313 0.00249 0.00072
O20 0.00239 0.00010 -0.00303
O21 0.00076 -0.00133 0.00061
O22 -0.00057 0.00401 0.00267
O23 -0.00464 -0.00030 -0.00104
O24 0.00083 -0.00424 0.00692
O25 -0.00456 0.00335 0.00036
O26 -0.00455 -0.00050 0.00300
O27 -0.00040 0.00078 0.00019
O28 -0.00040 -0.00047 0.00132
O29 0.00227 -0.00097 -0.00135
O30 0.00424 -0.00354 0.00462
O31 0.00151 0.00716 0.00334
O32 -0.00601 -0.00084 0.00098
O33 0.00010 -0.00042 0.00006
O34 -0.00014 0.00211 0.00016
O35 0.00064 -0.00080 0.00007
O36 -0.00268 0.00033 -0.00326
K1 0.07143 -0.00345 -0.00427
K2 -0.00435 -0.00147 0.00097
K3 -0.00103 0.00033 -0.00021
K4 0.00077 0.00011 -0.00051
K5 -0.00064 0.00080 -0.00064
K6 -0.00014 -0.00036 -0.00088
K7 -0.00074 -0.00049 0.00117
K8 -0.00011 0.00171 -0.00157
K9 0.00003 0.00078 -0.00179
K10 -0.00369 -0.00155 0.00244
K11 -0.00037 0.00036 -0.00251
K12 0.00073 -0.00024 0.00036
Nb1 -0.01575 0.01261 0.00390
Nb2 0.00646 -0.00984 0.00360
Nb3 -0.00055 -0.00360 -0.00823
Nb4 -0.00426 0.00161 -0.00466
Ru1 0.00832 0.00079 0.00759
Ru2 -0.01356 -0.01153 -0.01610
Ru3 -0.01407 -0.01031 -0.01332
Ru4 -0.00255 -0.00468 -0.00364
Ta1 0.00757 -0.00339 0.01116
Ta2 0.00258 -0.00798 0.00369
Ta3 -0.01667 0.01670 0.00022
Ta4 0.00393 -0.00283 0.00230

K1 moved by -0.00300 0.01470 -0.00002
O1 -0.00060 -0.00479 -0.00258
O2 -0.00401 -0.00074 0.00041
O3 -0.00060 0.00224 0.00014
O4 0.00113 0.01021 0.00375
O5 0.00454 0.00090 -0.00190
O6 -0.00168 0.00414 -0.00164
O7 -0.00062 0.00171 0.00096
O8 0.00213 0.00069 -0.00236
O9 0.00063 0.00036 0.00116
O10 0.00009 0.00911 0.00316
O11 -0.00228 -0.00060 0.00049
O12 0.00433 -0.00478 0.00793
O13 0.00171 -0.00152 -0.00128
O14 -0.00202 0.00004 -0.00023
O15 -0.00307 0.00464 -0.00165
O16 -0.00009 0.00597 0.00065
O17 -0.00052 0.00239 0.00107
O18 -0.00126 0.00261 -0.00369
O19 -0.00052 0.00743 0.00249
O20 0.00155 0.00048 -0.00249
O21 0.00097 -0.00145 0.00090
O22 -0.00126 0.00103 0.00083
O23 0.00176 0.00276 -0.00313
O24 0.00302 0.00038 0.00487
O25 -0.00260 0.00965 0.00243
O26 0.00020 0.00314 0.00141
O27 0.00057 -0.00056 0.00230
O28 0.00000 -0.00413 0.00046
O29 0.00288 -0.00098 -0.00188
O30 0.00214 -0.00226 0.00146
O31 0.00141 0.00719 0.00354
O32 -0.00153 0.00220 0.00030
O33 0.00033 -0.00057 0.00043
O34 -0.00033 0.00260 0.00052
O35 -0.00237 -0.00222 0.00204
O36 -0.00231 0.00077 -0.00325
K1 0.01753 -0.07636 0.00284
K2 -0.00084 -0.00168 -0.00083
K3 -0.00068 0.00067 -0.00014
K4 -0.00014 0.00361 0.00117
K5 -0.00039 0.00108 -0.00059
K6 0.00020 -0.00034 -0.00169
K7 0.00022 0.00080 0.00106
K8 -0.00097 0.00515 0.00024
K9 -0.00074 -0.00012 -0.00180
K10 -0.00009 -0.00188 0.00077
K11 -0.00108 -0.00045 -0.00254
K12 0.00056 0.00003 0.00125
Nb1 -0.02137 0.00561 0.00363
Nb2 0.01077 0.01403 -0.01502
Nb3 -0.00059 -0.00333 -0.00770
Nb4 -0.00368 0.00145 -0.00369
Ru1 0.00151 -0.00760 0.00772
Ru2 0.00436 -0.00586 -0.00014
Ru3 0.00435 -0.00554 0.00179
Ru4 -0.00119 -0.00220 -0.00365
Ta1 0.00056 -0.01266 0.01114
Ta2 0.00550 0.01689 -0.01387
Ta3 -0.02108 0.01051 -0.00007
Ta4 0.00559 0.00013 0.00248

K1 moved by 0.00300 -0.01470 0.00002
O1 -0.00133 0.00532 0.00029
O2 -0.00404 -0.00032 0.00024
O3 0.00167 -0.00361 0.00319
O4 0.00163 -0.00264 0.00153
O5 0.00211 0.00013 -0.00085
O6 0.00019 -0.00359 0.00262
O7 0.00009 0.00400 0.00244
O8 -0.00034 -0.00022 -0.00109
O9 0.00163 -0.00099 0.00264
O10 0.00148 -0.00360 -0.00042
O11 -0.00324 -0.00162 0.00146
O12 0.00325 -0.00245 0.00430
O13 0.00176 0.00014 0.00045
O14 0.00151 0.00185 -0.00262
O15 0.00274 -0.00344 0.00094
O16 -0.00005 0.00794 0.00265
O17 -0.00082 -0.00223 -0.00086
O18 -0.00057 0.00162 -0.00249
O19 0.00081 -0.00583 -0.00106
O20 0.00099 -0.00067 -0.00149
O21 -0.00164 0.00038 -0.00182
O22 -0.00054 0.00286 0.00217
O23 0.00102 -0.00287 -0.00150
O24 0.00487 -0.00700 0.00923
O25 -0.00141 -0.00256 -0.00108
O26 0.00285 -0.00249 0.00118
O27 -0.00029 0.00176 -0.00125
O28 -0.00062 0.00559 0.00359
O29 0.00322 -0.00051 -0.00212
O30 0.00343 -0.00366 0.00330
O31 0.00126 0.00613 0.00259
O32 -0.00007 -0.00231 -0.00015
O33 -0.00249 0.00152 -0.00273
O34 -0.00039 0.00126 -0.00060
O35 0.00099 -0.00064 -0.00008
O36 -0.00204 -0.00014 -0.00250
K1 -0.01762 0.07613 -0.00411
K2 -0.00086 -0.00002 -0.00049
K3 -0.00034 -0.00015 -0.00084
K4 -0.00024 -0.00380 -0.00195
K5 -0.00009 0.00040 -0.00114
K6 -0.00006 -0.00001 -0.00081
K7 -0.00046 -0.00061 0.00089
K8 -0.00098 -0.00220 -0.00313
K9 0.00087 0.00015 0.00161
K10 -0.00012 0.00003 0.00102
K11 0.00060 -0.00034 0.00108
K12 0.00036 -0.00035 0.00050
Nb1 0.02019 -0.01315 0.00168
Nb2 -0.00986 -0.01938 0.01162
Nb3 0.00118 -0.00471 -0.00733
Nb4 -0.00259 -0.00007 -0.00364
Ru1 0.00177 0.00563 -0.00815
Ru2 -0.00945 0.00426 -0.00893
Ru3 -0.00977 0.00494 -0.00671
Ru4 -0.00222 -0.00463 -0.00161
Ta1 0.00088 0.00147 -0.00665
Ta2 -0.01300 -0.01797 0.01167
Ta3 0.01997 -0.01006 0.00107
Ta4 0.00423 -0.00270 0.00426

K1 moved by -0.00475 -0.00580 0.01299
O1 -0.00104 0.00289 0.00053
O2 -0.00428 -0.00047 -0.00024
O3 0.00121 -0.00289 0.00620
O4 -0.00019 0.00048 0.00665
O5 0.00355 0.00026 -0.00043
O6 0.00006 -0.00277 0.00593
O7 -0.00039 0.00276 0.00195
O8 0.00092 -0.00004 -0.00072
O9 0.00099 -0.00053 0.00183
O10 0.00020 0.00244 0.00382
O11 -0.00028 -0.00102 -0.00091
O12 0.00278 -0.00188 0.00367
O13 0.00187 -0.00340 -0.00222
O14 0.00235 0.00240 -0.00276
O15 -0.00117 0.00005 0.00439
O16 0.00008 0.00441 -0.00026
O17 -0.00311 -0.00049 0.00446
O18 -0.00192 0.00273 -0.00593
O19 -0.00055 0.00013 0.00291
O20 0.00432 -0.00015 -0.00437
O21 -0.00059 -0.00037 -0.00018
O22 -0.00098 0.00174 0.00177
O23 -0.00324 -0.00163 0.00191
O24 0.00487 -0.00609 0.01277
O25 -0.00281 0.00227 0.00251
O26 -0.00191 -0.00184 0.00523
O27 -0.00061 0.00199 -0.00149
O28 -0.00039 0.00306 0.00359
O29 0.00282 -0.00075 -0.00247
O30 0.00260 -0.00320 0.00225
O31 0.00138 0.00665 0.00234
O32 -0.00560 -0.00187 0.00373
O33 -0.00124 0.00055 -0.00073
O34 -0.00029 0.00175 -0.00094
O35 0.00175 -0.00019 -0.00015
O36 -0.00346 0.00089 -0.00617
K1 0.02444 0.03226 -0.06562
K2 -0.00354 -0.00122 -0.00007
K3 -0.00091 0.00038 -0.00004
K4 0.00030 -0.00006 -0.00104
K5 -0.00059 0.00089 -0.00057
K6 -0.00040 -0.00070 -0.00005
K7 -0.00058 -0.00026 0.00074
K8 -0.00049 0.00148 -0.00219
K9 0.00190 -0.00080 0.00204
K10 -0.00295 -0.00124 0.00147
K11 0.00153 -0.00124 0.00134
K12 0.00087 0.00012 0.00129
Nb1 0.00281 -0.00143 -0.00683
Nb2 -0.00577 -0.02454 0.00417
Nb3 -0.00051 -0.00380 -0.00364
Nb4 -0.00402 0.00155 0.00009
Ru1 -0.00181 0.00813 0.01726
Ru2 -0.00023 0.00258 -0.01240
Ru3 0.00017 0.00326 -0.01031
Ru4 -0.00204 -0.00444 -0.00023
Ta1 -0.00310 0.00526 0.02443
Ta2 -0.00915 -0.02394 0.00442
Ta3 0.00200 0.00234 -0.00913
Ta4 0.00440 -0.00251 0.00639

K1 moved by 0.00475 0.00580 -0.01299
O1 -0.00090 -0.00236 -0.00280
O2 -0.00376 -0.00059 0.00090
O3 -0.00004 0.00141 -0.00283
O4 0.00321 0.00739 -0.00210
O5 0.00309 0.00077 -0.00231
O6 -0.00164 0.00321 -0.00497
O7 -0.00013 0.00298 0.00146
O8 0.00088 0.00051 -0.00274
O9 0.00126 -0.00010 0.00196
O10 0.00144 0.00302 -0.00107
O11 -0.00523 -0.00120 0.00286
O12 0.00480 -0.00535 0.00857
O13 0.00160 0.00203 0.00139
O14 -0.00287 -0.00049 -0.00009
O15 0.00072 0.00125 -0.00509
O16 -0.00022 0.00948 0.00357
O17 0.00174 0.00059 -0.00436
O18 0.00009 0.00151 -0.00024
O19 0.00077 0.00150 -0.00149
O20 -0.00176 -0.00004 0.00038
O21 -0.00006 -0.00070 -0.00072
O22 -0.00083 0.00213 0.00122
O23 0.00581 0.00199 -0.00666
O24 0.00308 -0.00044 0.00134
O25 -0.00141 0.00461 -0.00056
O26 0.00519 0.00200 -0.00254
O27 0.00089 -0.00080 0.00253
O28 -0.00021 -0.00160 0.00044
O29 0.00330 -0.00074 -0.00154
O30 0.00298 -0.00274 0.00252
O31 0.00129 0.00665 0.00377
O32 0.00397 0.00178 -0.00345
O33 -0.00094 0.00040 -0.00158
O34 -0.00043 0.00210 0.00086
O35 -0.00315 -0.00269 0.00212
O36 -0.00091 -0.00025 0.00039
K1 -0.02453 -0.03253 0.06439
K2 0.00189 -0.00048 -0.00126
K3 -0.00011 0.00014 -0.00095
K4 -0.00069 -0.00020 0.00022
K5 0.00011 0.00058 -0.00117
K6 0.00052 0.00035 -0.00245
K7 0.00034 0.00046 0.00121
K8 -0.00144 0.00154 -0.00065
K9 -0.00175 0.00082 -0.00221
K10 0.00269 -0.00062 0.00033
K11 -0.00204 0.00048 -0.00282
K12 0.00005 -0.00044 0.00045
Nb1 -0.00444 -0.00591 0.01218
Nb2 0.00657 0.01939 -0.00739
Nb3 0.00111 -0.00424 -0.01141
Nb4 -0.00227 -0.00018 -0.00741
Ru1 0.00522 -0.01035 -0.01804
Ru2 -0.00483 -0.00415 0.00339
Ru3 -0.00560 -0.00385 0.00534
Ru4 -0.00135 -0.00238 -0.00500
Ta1 0.00443 -0.01617 -0.01953
Ta2 0.00175 0.02264 -0.00680
Ta3 -0.00266 -0.00209 0.01011
Ta4 0.00540 -0.00007 0.00033

K2 moved by 0.01500 0.00000 0.00000
O1 -0.00135 -0.00104 -0.00208
O2 -0.00505 -0.00068 0.00131
O3 -0.00040 -0.00057 0.00017
O4 0.00485 0.00222 0.00263
O5 0.00953 0.00143 -0.00280
O6 0.00314 -0.00144 0.00196
O7 0.00008 0.00360 0.00224
O8 0.00582 -0.00009 -0.00256
O9 0.00468 -0.00156 0.00087
O10 0.00466 0.00450 0.00294
O11 0.00189 -0.00022 0.00091
O12 0.00426 -0.00365 0.00644
O13 0.00128 -0.00266 -0.00151
O14 0.00031 0.00115 -0.00197
O15 0.00285 0.00214 -0.00021
O16 0.00040 0.00743 0.00219
O17 -0.00551 -0.00061 0.00166
O18 -0.00214 0.00247 -0.00476
O19 0.00254 0.00170 0.00024
O20 0.00192 0.00005 -0.00248
O21 0.00022 -0.00071 -0.00013
O22 -0.00087 0.00324 0.00213
O23 0.00010 -0.00034 -0.00163
O24 0.00277 -0.00214 0.00558
O25 -0.00221 0.00344 0.00057
O26 -0.00256 -0.00055 0.00261
O27 -0.00090 0.00148 -0.00067
O28 0.00002 0.00174 0.00247
O29 0.00169 -0.00138 -0.00109
O30 0.00341 -0.00325 0.00318
O31 0.00373 0.00684 0.00225
O32 -0.00157 -0.00025 0.00088
O33 0.00306 0.00080 0.00092
O34 -0.00059 0.00185 -0.00012
O35 0.00565 -0.00077 -0.00070
O36 -0.00131 -0.00025 -0.00179
K1 0.00347 0.00061 -0.00215
K2 -0.07394 -0.00187 -0.00060
K3 -0.00074 0.00032 -0.00008
K4 0.00017 -0.00022 -0.00066
K5 -0.00116 0.00060 -0.00079
K6 0.00017 -0.00101 0.00045
K7 -0.00094 -0.00015 0.00119
K8 -0.00032 0.00195 -0.00153
K9 0.00024 0.00018 -0.00050
K10 -0.00001 -0.00164 0.00269
K11 0.00333 0.00029 -0.00230
K12 0.00090 -0.00020 0.00053
Nb1 -0.00696 0.00320 -0.00183
Nb2 0.01375 -0.01984 -0.00170
Nb3 -0.00597 -0.00602 -0.01625
Nb4 -0.00187 0.00199 -0.00315
Ru1 0.01395 0.00902 0.01003
Ru2 0.00940 -0.01524 -0.00521
Ru3 -0.00896 -0.00202 -0.01003
Ru4 -0.00783 0.00223 -0.00702
Ta1 0.00134 -0.00583 0.00192
Ta2 -0.00245 0.00012 -0.00006
Ta3 0.01411 0.01177 0.01358
Ta4 0.00592 -0.00220 0.00376

K2 moved by -0.01500 0.00000 0.00000
O1 -0.00059 0.00156 -0.00021
O2 -0.00298 -0.00038 -0.00065
O3 0.00165 -0.00096 0.00304
O4 -0.00278 0.00539 0.00248
O5 -0.00284 -0.00038 0.00009
O6 -0.00501 0.00191 -0.00081
O7 -0.00061 0.00212 0.00117
O8 -0.00396 0.00052 -0.00090
O9 -0.00221 0.00076 0.00278
O10 -0.00238 0.00090 0.00001
O11 -0.00746 -0.00203 0.00101
O12 0.00332 -0.00358 0.00579
O13 0.00218 0.00130 0.00068
O14 -0.00083 0.00075 -0.00088
O15 -0.00361 -0.00098 -0.00038
O16 -0.00054 0.00647 0.00112
O17 0.00418 0.00079 -0.00139
O18 0.00031 0.00177 -0.00141
O19 -0.00231 -0.00008 0.00123
O20 0.00063 -0.00024 -0.00150
O21 -0.00087 -0.00036 -0.00078
O22 -0.00093 0.00067 0.00088
O23 0.00245 0.00086 -0.00320
O24 0.00527 -0.00422 0.00848
O25 -0.00179 0.00371 0.00076
O26 0.00582 0.00053 0.00016
O27 0.00118 -0.00029 0.00170
O28 -0.00063 -0.00026 0.00157
O29 0.00443 -0.00011 -0.00292
O30 0.00216 -0.00268 0.00158
O31 -0.00105 0.00649 0.00383
O32 -0.00008 0.00011 -0.00076
O33 -0.00502 0.00037 -0.00319
O34 -0.00012 0.00200 0.00005
O35 -0.00708 -0.00206 0.00266
O36 -0.00305 0.00090 -0.00398
K1 -0.00359 -0.00085 0.00088
K2 0.07227 -0.00001 -0.00080
K3 -0.00027 0.00020 -0.00091
K4 -0.00056 -0.00002 -0.00014
K5 0.00068 0.00090 -0.00094
K6 -0.00003 0.00066 -0.00296
K7 0.00070 0.00033 0.00075
K8 -0.00161 0.00105 -0.00131
K9 -0.00012 -0.00015 0.00031
K10 -0.00023 -0.00023 -0.00089
K11 -0.00377 -0.00105 0.00080
K12 0.00002 -0.00012 0.00120
Nb1 0.00550 -0.01057 0.00714
Nb2 -0.01321 0.01460 -0.00144
Nb3 0.00649 -0.00198 0.00126
Nb4 -0.00442 -0.00061 -0.00417
Ru1 -0.01072 -0.01122 -0.01070
Ru2 -0.01443 0.01333 -0.00389
Ru3 0.00367 0.00146 0.00506
Ru4 0.00436 -0.00914 0.00179
Ta1 0.00008 -0.00529 0.00265
Ta2 -0.00486 -0.00098 -0.00239
Ta3 -0.01468 -0.01119 -0.01236
Ta4 0.00389 -0.00038 0.00295

K2 moved by -0.00300 0.01470 -0.00002
O1 -0.00132 -0.00096 -0.00191
O2 -0.00364 0.00003 -0.00018
O3 0.00034 -0.00028 0.00128
O4 0.00065 0.01002 0.00428
O5 0.00379 0.00311 -0.00102
O6 -0.00338 0.00389 -0.00081
O7 -0.00028 0.00209 0.00089
O8 0.00173 0.00396 -0.00311
O9 -0.00062 0.00270 0.00276
O10 -0.00039 0.00726 0.00214
O11 -0.00302 0.00127 0.00176
O12 0.00366 -0.00315 0.00582
O13 0.00138 -0.00215 -0.00131
O14 -0.00036 0.00072 -0.00131
O15 -0.00060 0.00470 -0.00212
O16 -0.00001 0.00588 0.00067
O17 0.00054 0.00036 -0.00049
O18 -0.00162 0.00284 -0.00414
O19 -0.00016 0.00708 0.00205
O20 0.00125 -0.00035 -0.00190
O21 0.00008 -0.00147 0.00096
O22 -0.00062 -0.00307 -0.00006
O23 0.00013 -0.00035 -0.00149
O24 0.00526 -0.00420 0.00847
O25 -0.00192 0.00419 0.00122
O26 0.00252 0.00047 0.00094
O27 0.00120 -0.00025 0.00167
O28 -0.00001 -0.00357 0.00074
O29 0.00115 -0.00161 -0.00087
O30 0.00239 -0.00242 0.00161
O31 0.00130 0.01139 0.00315
O32 -0.00016 0.00042 -0.00047
O33 -0.00022 0.00375 -0.00104
O34 -0.00034 0.00260 0.00046
O35 -0.00314 0.00208 0.00092
O36 -0.00155 -0.00087 -0.00112
K1 -0.00011 -0.00096 -0.00087
K2 0.01295 -0.07203 -0.00117
K3 -0.00038 0.00047 -0.00009
K4 -0.00036 0.00022 -0.00015
K5 -0.00029 0.00432 0.00066
K6 -0.00078 -0.00025 -0.00297
K7 -0.00013 0.00371 0.00250
K8 -0.00065 0.00223 -0.00131
K9 0.00018 -0.00021 -0.00052
K10 -0.00081 -0.00095 -0.00087
K11 -0.00020 -0.00134 -0.00080
K12 0.00034 0.00026 0.00121
Nb1 0.00723 0.01198 -0.00991
Nb2 -0.01931 0.00724 -0.00137
Nb3 -0.00047 -0.01048 0.00123
Nb4 -0.00208 0.00219 -0.00422
Ru1 0.00841 -0.00573 0.00407
Ru2 -0.01867 0.00808 -0.00384
Ru3 -0.00317 -0.00686 0.00511
Ru4 0.00579 0.01097 -0.01324
Ta1 -0.00044 -0.00471 0.00177
Ta2 -0.00331 0.00083 -0.00242
Ta3 0.00777 -0.00445 0.00509
Ta4 0.00449 -0.00070 0.00364

K2 moved by 0.00300 -0.01470 0.00002
O1 -0.00062 0.00149 -0.00038
O2 -0.00440 -0.00109 0.00084
O3 0.00091 -0.00126 0.00194
O4 0.00205 -0.00247 0.00103
O5 0.00286 -0.00206 -0.00167
O6 0.00152 -0.00341 0.00196
O7 -0.00025 0.00363 0.00252
O8 0.00028 -0.00413 -0.00013
O9 0.00309 -0.00350 0.00088
O10 0.00205 -0.00184 0.00060
O11 -0.00252 -0.00352 0.00015
O12 0.00391 -0.00408 0.00642
O13 0.00209 0.00077 0.00047
O14 -0.00017 0.00117 -0.00155
O15 -0.00012 -0.00358 0.00159
O16 -0.00013 0.00801 0.00264
O17 -0.00188 -0.00020 0.00075
O18 -0.00020 0.00139 -0.00204
O19 0.00039 -0.00549 -0.00058
O20 0.00130 0.00016 -0.00208
O21 -0.00074 0.00040 -0.00189
O22 -0.00119 0.00697 0.00307
O23 0.00244 0.00086 -0.00333
O24 0.00277 -0.00217 0.00559
O25 -0.00208 0.00296 0.00010
O26 0.00075 -0.00047 0.00184
O27 -0.00091 0.00146 -0.00063
O28 -0.00058 0.00504 0.00329
O29 0.00494 0.00011 -0.00312
O30 0.00317 -0.00350 0.00315
O31 0.00139 0.00199 0.00294
O32 -0.00148 -0.00055 0.00059
O33 -0.00178 -0.00255 -0.00130
O34 -0.00037 0.00125 -0.00054
O35 0.00153 -0.00431 0.00085
O36 -0.00280 0.00150 -0.00463
K1 0.00007 0.00074 -0.00045
K2 -0.01447 0.07038 -0.00023
K3 -0.00064 0.00005 -0.00089
K4 -0.00003 -0.00047 -0.00066
K5 -0.00019 -0.00290 -0.00243
K6 0.00091 -0.00011 0.00047
K7 -0.00011 -0.00346 -0.00051
K8 -0.00128 0.00078 -0.00154
K9 -0.00005 0.00023 0.00033
K10 0.00059 -0.00090 0.00268
K11 -0.00030 0.00055 -0.00065
K12 0.00058 -0.00058 0.00053
Nb1 -0.00896 -0.01964 0.01548
Nb2 0.01966 -0.01271 -0.00176
Nb3 0.00102 0.00251 -0.01623
Nb4 -0.00420 -0.00081 -0.00311
Ru1 -0.00503 0.00378 -0.00454
Ru2 0.01379 -0.00981 -0.00527
Ru3 -0.00214 0.00627 -0.01008
Ru4 -0.00904 -0.01766 0.00781
Ta1 0.00183 -0.00640 0.00276
Ta2 -0.00399 -0.00169 -0.00002
Ta3 -0.00856 0.00471 -0.00411
Ta4 0.00532 -0.00187 0.00310

K2 moved by -0.00475 -0.00580 0.01299
O1 -0.00110 0.00012 -0.00064
O2 -0.00156 -0.00060 -0.00155
O3 0.00036 -0.00090 0.00145
O4 0.00075 0.00313 0.00482
O5 0.00112 -0.00020 0.00267
O6 -0.00133 -0.00070 0.00512
O7 -0.00012 0.00003 -0.00016
O8 -0.00379 -0.00220 0.00265
O9 0.00111 -0.00157 0.00717
O10 0.00014 0.00278 0.00390
O11 -0.00668 -0.00229 0.00542
O12 0.00299 -0.00323 0.00379
O13 0.00169 -0.00066 -0.00019
O14 -0.00072 0.00088 -0.00179
O15 0.00000 -0.00262 0.00493
O16 0.00008 0.00500 0.00011
O17 -0.00061 -0.00011 0.00094
O18 -0.00111 0.00190 -0.00328
O19 -0.00146 -0.00248 0.00462
O20 0.00102 -0.00002 -0.00258
O21 -0.00101 0.00064 -0.00200
O22 -0.00095 0.00489 0.00306
O23 0.00327 0.00138 -0.00327
O24 0.00424 -0.00337 0.00802
O25 -0.00191 0.00365 -0.00007
O26 0.00222 -0.00020 0.00228
O27 -0.00002 0.00071 0.00082
O28 -0.00048 0.00280 0.00353
O29 0.00564 0.00049 -0.00342
O30 0.00160 -0.00215 -0.00088
O31 -0.00003 0.00714 0.00779
O32 0.00209 0.00013 -0.00205
O33 -0.00173 -0.00203 0.00243
O34 -0.00030 0.00168 -0.00095
O35 -0.00341 -0.00363 0.00441
O36 -0.00319 0.00194 -0.00533
K1 -0.00284 -0.00050 -0.00011
K2 0.02275 0.02725 -0.06436
K3 -0.00005 0.00057 -0.00004
K4 -0.00059 0.00004 -0.00013
K5 0.00025 0.00074 -0.00143
K6 0.00183 -0.00102 0.00088
K7 0.00035 0.00025 0.00014
K8 -0.00147 0.00112 -0.00165
K9 -0.00037 -0.00044 0.00100
K10 0.00169 -0.00193 0.00293
K11 -0.00296 -0.00065 -0.00001
K12 0.00009 -0.00012 0.00134
Nb1 -0.00495 -0.02535 0.00762
Nb2 0.00316 -0.00032 -0.01091
Nb3 -0.00419 0.00511 0.01244
Nb4 -0.00375 -0.00071 -0.00031
Ru1 0.00407 0.00209 -0.00776
Ru2 -0.00006 0.00065 -0.01317
Ru3 -0.00672 0.00839 0.01475
Ru4 -0.00528 -0.02202 0.00158
Ta1 -0.00026 -0.00566 0.00637
Ta2 -0.00417 -0.00125 0.00043
Ta3 0.00236 0.00342 -0.00816
Ta4 0.00432 -0.00004 0.00680

K2 moved by 0.00475 0.00580 -0.01299
O1 -0.00084 0.00041 -0.00164
O2 -0.00649 -0.00046 0.00221
O3 0.00090 -0.00064 0.00178
O4 0.00203 0.00438 0.00050
O5 0.00552 0.00128 -0.00523
O6 -0.00042 0.00107 -0.00396
O7 -0.00040 0.00567 0.00356
O8 0.00560 0.00252 -0.00603
O9 0.00125 0.00086 -0.00352
O10 0.00144 0.00268 -0.00116
O11 0.00115 0.00001 -0.00365
O12 0.00459 -0.00400 0.00847
O13 0.00179 -0.00073 -0.00065
O14 0.00019 0.00102 -0.00106
O15 -0.00064 0.00384 -0.00545
O16 -0.00022 0.00890 0.00319
O17 -0.00072 0.00028 -0.00068
O18 -0.00072 0.00234 -0.00291
O19 0.00145 0.00378 -0.00249
O20 0.00152 -0.00017 -0.00140
O21 0.00035 -0.00170 0.00109
O22 -0.00085 -0.00101 -0.00006
O23 -0.00069 -0.00086 -0.00155
O24 0.00380 -0.00301 0.00605
O25 -0.00208 0.00351 0.00140
O26 0.00106 0.00020 0.00050
O27 0.00030 0.00049 0.00021
O28 -0.00013 -0.00133 0.00051
O29 0.00047 -0.00199 -0.00059
O30 0.00397 -0.00377 0.00563
O31 0.00296 0.00647 -0.00239
O32 -0.00372 -0.00027 0.00216
O33 -0.00036 0.00313 -0.00478
O34 -0.00041 0.00218 0.00087
O35 0.00201 0.00092 -0.00251
O36 -0.00117 -0.00130 -0.00043
K1 0.00274 0.00029 -0.00121
K2 -0.02444 -0.02872 0.06313
K3 -0.00097 -0.00005 -0.00094
K4 0.00020 -0.00028 -0.00069
K5 -0.00074 0.00075 -0.00030
K6 -0.00173 0.00068 -0.00340
K7 -0.00059 -0.00008 0.00180
K8 -0.00046 0.00188 -0.00120
K9 0.00050 0.00047 -0.00119
K10 -0.00189 0.00006 -0.00111
K11 0.00252 -0.00013 -0.00146
K12 0.00083 -0.00020 0.00040
Nb1 0.00332 0.01749 -0.00221
Nb2 -0.00237 -0.00534 0.00775
Nb3 0.00486 -0.01336 -0.02785
Nb4 -0.00251 0.00208 -0.00700
Ru1 -0.00065 -0.00406 0.00732
Ru2 -0.00516 -0.00222 0.00411
Ru3 0.00131 -0.00874 -0.01941
Ru4 0.00194 0.01549 -0.00687
Ta1 0.00165 -0.00545 -0.00183
Ta2 -0.00315 0.00039 -0.00288
Ta3 -0.00319 -0.00314 0.00909
Ta4 0.00550 -0.00253 -0.00007

K3 moved by 0.01500 0.00000 0.00000
O1 0.00164 0.00035 -0.00081
O2 -0.00918 -0.00134 0.00180
O3 0.00372 -0.00126 0.00327
O4 0.00175 0.00431 0.00305
O5 0.00870 0.00130 -0.00206
O6 -0.00229 0.00069 -0.00171
O7 0.00341 0.00075 0.00160
O8 0.00164 0.00037 -0.00234
O9 -0.00024 0.00007 -0.00031
O10 0.00125 0.00315 0.00182
O11 0.00378 -0.00013 -0.00088
O12 0.00650 -0.00415 0.00685
O13 0.00421 0.00036 -0.00089
O14 0.00589 0.00161 -0.00298
O15 0.00033 0.00048 0.00030
O16 0.00244 0.00592 0.00121
O17 -0.00122 -0.00006 0.00083
O18 0.00321 0.00035 -0.00130
O19 -0.00024 -0.00158 -0.00063
O20 0.00763 0.00055 -0.00360
O21 -0.00143 0.00031 -0.00161
O22 -0.00108 0.00176 0.00136
O23 -0.00016 -0.00049 -0.00142
O24 0.00471 -0.00358 0.00762
O25 -0.00194 0.00480 0.00133
O26 0.00051 -0.00020 0.00246
O27 0.00069 0.00046 0.00079
O28 -0.00052 0.00057 0.00183
O29 0.00185 -0.00130 -0.00114
O30 0.00634 -0.00165 0.00301
O31 0.00097 0.00476 0.00182
O32 -0.00611 -0.00079 0.00175
O33 -0.00057 0.00043 -0.00072
O34 -0.00019 0.00318 0.00062
O35 -0.00006 -0.00121 0.00039
O36 -0.00360 0.00148 -0.00445
K1 0.00049 -0.00018 -0.00095
K2 -0.00107 -0.00077 -0.00018
K3 -0.07503 0.00234 0.00008
K4 0.00338 0.00049 -0.00203
K5 -0.00013 -0.00001 0.00096
K6 -0.00081 -0.00037 -0.00106
K7 -0.00009 -0.00067 0.00263
K8 -0.00078 0.00167 -0.00180
K9 0.00072 0.00064 -0.00027
K10 -0.00109 -0.00118 0.00098
K11 0.00013 -0.00047 -0.00098
K12 0.00402 0.00048 -0.00075
Nb1 0.00020 -0.00212 0.00372
Nb2 0.00159 -0.00371 -0.00063
Nb3 0.01458 0.00882 0.00747
Nb4 -0.00965 0.00773 -0.00882
Ru1 -0.00501 -0.00277 -0.00778
Ru2 -0.00179 -0.00135 -0.00403
Ru3 0.00905 0.01030 0.00870
Ru4 -0.00071 -0.00262 -0.00158
Ta1 0.01676 -0.02288 0.00214
Ta2 -0.01016 0.00675 -0.00637
Ta3 -0.00738 -0.00190 -0.00876
Ta4 0.02041 -0.01853 0.00241

K3 moved by -0.01500 0.00000 0.00000
O1 -0.00355 0.00019 -0.00152
O2 0.00114 0.00026 -0.00115
O3 -0.00226 -0.00042 -0.00017
O4 0.00100 0.00320 0.00226
O5 -0.00213 -0.00030 -0.00071
O6 0.00063 -0.00039 0.00274
O7 -0.00463 0.00507 0.00160
O8 0.00016 0.00010 -0.00111
O9 0.00250 -0.00070 0.00410
O10 0.00036 0.00231 0.00092
O11 -0.00925 -0.00207 0.00285
O12 0.00128 -0.00291 0.00544
O13 -0.00075 -0.00176 0.00010
O14 -0.00647 0.00032 0.00014
O15 -0.00087 0.00090 -0.00085
O16 -0.00194 0.00790 0.00229
O17 -0.00011 0.00022 -0.00056
O18 -0.00525 0.00406 -0.00474
O19 0.00048 0.00323 0.00206
O20 -0.00502 -0.00077 -0.00038
O21 0.00077 -0.00139 0.00071
O22 -0.00073 0.00214 0.00164
O23 0.00273 0.00100 -0.00340
O24 0.00333 -0.00278 0.00643
O25 -0.00205 0.00237 0.00000
O26 0.00277 0.00020 0.00032
O27 -0.00041 0.00074 0.00025
O28 -0.00009 0.00090 0.00221
O29 0.00424 -0.00020 -0.00286
O30 -0.00099 -0.00451 0.00171
O31 0.00170 0.00855 0.00430
O32 0.00447 0.00066 -0.00163
O33 -0.00161 0.00053 -0.00160
O34 -0.00053 0.00066 -0.00070
O35 -0.00131 -0.00165 0.00157
O36 -0.00075 -0.00083 -0.00132
K1 -0.00056 -0.00004 -0.00036
K2 -0.00061 -0.00094 -0.00115
K3 0.07405 -0.00189 -0.00112
K4 -0.00373 -0.00072 0.00118
K5 -0.00036 0.00148 -0.00269
K6 0.00094 0.00001 -0.00145
K7 -0.00014 0.00087 -0.00069
K8 -0.00116 0.00133 -0.00105
K9 -0.00060 -0.00061 0.00007
K10 0.00087 -0.00067 0.00084
K11 -0.00062 -0.00031 -0.00048
K12 -0.00315 -0.00082 0.00253
Nb1 -0.00175 -0.00531 0.00160
Nb2 -0.00089 -0.00186 -0.00253
Nb3 -0.01382 -0.01662 -0.02228
Nb4 0.00347 -0.00630 0.00148
Ru1 0.00840 0.00071 0.00723
Ru2 -0.00334 -0.00033 -0.00505
Ru3 -0.01452 -0.01100 -0.01379
Ru4 -0.00269 -0.00423 -0.00366
Ta1 -0.01519 0.01143 0.00240
Ta2 0.00276 -0.00767 0.00393
Ta3 0.00656 0.00229 0.00981
Ta4 -0.01078 0.01632 0.00433

K3 moved by -0.00300 0.01470 -0.00002
O1 -0.00161 0.00634 0.00070
O2 -0.00275 -0.00002 -0.00042
O3 -0.00045 0.00202 -0.00027
O4 0.00135 0.00296 0.00180
O5 0.00267 0.00285 -0.00096
O6 -0.00149 0.00087 -0.00043
O7 -0.00103 0.00956 0.00343
O8 0.00102 0.00003 -0.00170
O9 0.00079 0.00018 0.00147
O10 0.00081 0.00173 0.00038
O11 -0.00219 0.00145 0.00102
O12 0.00208 -0.00052 0.00391
O13 0.00137 0.00574 0.00090
O14 -0.00085 0.00365 -0.00166
O15 -0.00060 0.00123 -0.00100
O16 -0.00058 0.01378 0.00351
O17 -0.00011 0.00057 -0.00035
O18 -0.00354 0.00614 -0.00485
O19 -0.00021 -0.00045 -0.00010
O20 0.00021 0.00232 -0.00189
O21 0.00104 -0.00152 0.00096
O22 -0.00081 0.00254 0.00201
O23 -0.00060 -0.00066 -0.00124
O24 0.00465 -0.00458 0.00923
O25 -0.00166 -0.00179 -0.00093
O26 0.00189 0.00059 0.00090
O27 0.00058 -0.00053 0.00231
O28 -0.00027 0.00148 0.00261
O29 0.00133 -0.00149 -0.00086
O30 0.00221 0.00125 0.00036
O31 0.00101 0.00528 0.00214
O32 0.00052 0.00033 -0.00055
O33 -0.00121 0.00092 -0.00149
O34 -0.00001 -0.00299 -0.00156
O35 -0.00088 -0.00166 0.00114
O36 -0.00066 -0.00077 -0.00116
K1 -0.00020 0.00030 -0.00031
K2 -0.00073 -0.00064 -0.00029
K3 0.01653 -0.07563 0.00231
K4 -0.00016 -0.00111 -0.00053
K5 -0.00101 0.00065 -0.00264
K6 0.00004 0.00352 0.00042
K7 -0.00094 -0.00004 -0.00077
K8 -0.00084 0.00134 -0.00187
K9 0.00043 0.00076 0.00000
K10 -0.00009 0.00279 0.00252
K11 -0.00041 -0.00004 -0.00046
K12 0.00041 -0.00102 0.00070
Nb1 -0.00010 -0.00229 0.00187
Nb2 -0.00015 -0.00208 -0.00165
Nb3 0.00863 -0.00954 -0.00164
Nb4 0.00728 0.01734 -0.01730
Ru1 0.00116 -0.00775 0.00754
Ru2 -0.00360 -0.00010 -0.00503
Ru3 0.00438 -0.00544 0.00192
Ru4 -0.00124 -0.00218 -0.00380
Ta1 -0.01954 0.00501 0.00216
Ta2 0.00575 0.01668 -0.01453
Ta3 -0.00057 -0.00670 0.00976
Ta4 -0.01705 0.00932 0.00425

K3 moved by 0.00300 -0.01470 0.00002
O1 -0.00033 -0.00575 -0.00300
O2 -0.00527 -0.00103 0.00107
O3 0.00188 -0.00372 0.00337
O4 0.00140 0.00455 0.00351
O5 0.00394 -0.00185 -0.00182
O6 -0.00017 -0.00058 0.00145
O7 0.00046 -0.00381 -0.00003
O8 0.00078 0.00044 -0.00175
O9 0.00148 -0.00081 0.00234
O10 0.00080 0.00373 0.00237
O11 -0.00332 -0.00365 0.00098
O12 0.00563 -0.00647 0.00831
O13 0.00208 -0.00716 -0.00171
O14 0.00011 -0.00112 -0.00138
O15 0.00005 0.00015 0.00044
O16 0.00048 0.00007 -0.00021
O17 -0.00122 -0.00040 0.00062
O18 0.00150 -0.00173 -0.00119
O19 0.00046 0.00208 0.00153
O20 0.00257 -0.00315 -0.00190
O21 -0.00169 0.00045 -0.00186
O22 -0.00099 0.00137 0.00100
O23 0.00315 0.00118 -0.00358
O24 0.00339 -0.00179 0.00484
O25 -0.00235 0.00895 0.00226
O26 0.00138 -0.00059 0.00188
O27 -0.00030 0.00174 -0.00130
O28 -0.00034 -0.00001 0.00143
O29 0.00477 -0.00001 -0.00315
O30 0.00318 -0.00744 0.00443
O31 0.00166 0.00804 0.00398
O32 -0.00216 -0.00047 0.00067
O33 -0.00097 0.00003 -0.00083
O34 -0.00069 0.00685 0.00147
O35 -0.00049 -0.00121 0.00081
O36 -0.00370 0.00141 -0.00461
K1 0.00014 -0.00052 -0.00101
K2 -0.00095 -0.00106 -0.00104
K3 -0.01742 0.07619 -0.00336
K4 -0.00024 0.00086 -0.00027
K5 0.00053 0.00083 0.00091
K6 0.00010 -0.00382 -0.00288
K7 0.00070 0.00023 0.00271
K8 -0.00110 0.00166 -0.00098
K9 -0.00030 -0.00073 -0.00019
K10 -0.00015 -0.00470 -0.00075
K11 -0.00008 -0.00074 -0.00100
K12 0.00052 0.00070 0.00103
Nb1 -0.00145 -0.00514 0.00345
Nb2 0.00086 -0.00350 -0.00148
Nb3 -0.00808 0.00142 -0.01342
Nb4 -0.01375 -0.01620 0.01024
Ru1 0.00221 0.00566 -0.00809
Ru2 -0.00154 -0.00157 -0.00408
Ru3 -0.00969 0.00501 -0.00681
Ru4 -0.00215 -0.00466 -0.00144
Ta1 0.02129 -0.01622 0.00238
Ta2 -0.01287 -0.01734 0.01184
Ta3 -0.00022 0.00712 -0.00871
Ta4 0.02646 -0.01177 0.00250

K3 moved by -0.00475 -0.00580 0.01299
O1 -0.00153 -0.00061 -0.00026
O2 -0.00340 -0.00073 0.00124
O3 0.00124 -0.00296 0.00580
O4 0.00153 0.00104 0.00085
O5 -0.00117 -0.00112 0.00249
O6 -0.00104 -0.00009 0.00036
O7 -0.00090 0.00211 0.00393
O8 0.00104 0.00039 -0.00238
O9 0.00098 -0.00051 0.00191
O10 0.00092 0.00003 -0.00054
O11 -0.00485 -0.00190 0.00473
O12 0.00507 -0.00569 0.01179
O13 0.00015 -0.00444 0.00373
O14 -0.00425 -0.00050 0.00249
O15 -0.00136 0.00137 -0.00330
O16 -0.00073 0.00612 0.00424
O17 0.00221 0.00028 -0.00188
O18 -0.00172 0.00141 0.00143
O19 0.00000 0.00063 0.00091
O20 -0.00243 -0.00206 0.00203
O21 -0.00067 -0.00031 -0.00033
O22 -0.00087 0.00188 0.00084
O23 0.00411 0.00174 -0.00391
O24 0.00280 -0.00119 0.00411
O25 -0.00202 0.00622 0.00230
O26 0.00456 -0.00011 -0.00095
O27 -0.00060 0.00196 -0.00145
O28 -0.00026 0.00060 0.00113
O29 0.00553 0.00047 -0.00319
O30 0.00321 -0.00644 0.00777
O31 0.00125 0.00662 0.00348
O32 -0.00058 -0.00033 0.00098
O33 -0.00226 0.00104 -0.00422
O34 -0.00047 0.00426 0.00152
O35 -0.00097 -0.00144 0.00055
O36 -0.00233 0.00039 -0.00244
K1 -0.00041 0.00001 -0.00019
K2 -0.00043 -0.00054 -0.00023
K3 0.02283 0.03199 -0.06270
K4 -0.00295 -0.00040 0.00022
K5 0.00150 -0.00012 0.00112
K6 0.00057 -0.00020 -0.00207
K7 0.00167 -0.00073 0.00312
K8 -0.00142 0.00098 -0.00026
K9 -0.00043 -0.00040 -0.00030
K10 0.00039 -0.00087 0.00031
K11 -0.00061 -0.00024 -0.00046
K12 -0.00230 -0.00053 0.00150
Nb1 -0.00139 -0.00504 0.00600
Nb2 -0.00034 -0.00190 0.00208
Nb3 0.00205 -0.00027 -0.01653
Nb4 -0.00945 -0.02158 0.00253
Ru1 -0.00264 0.00769 0.01711
Ru2 -0.00354 -0.00069 -0.00094
Ru3 0.00021 0.00345 -0.01023
Ru4 -0.00213 -0.00451 -0.00037
Ta1 0.00330 -0.00320 -0.00720
Ta2 -0.00879 -0.02301 0.00553
Ta3 -0.00423 0.01110 0.02241
Ta4 0.00837 0.00086 -0.00622

K3 moved by 0.00475 0.00580 -0.01299
O1 -0.00019 0.00140 -0.00262
O2 -0.00464 -0.00034 -0.00058
O3 0.00010 0.00138 -0.00273
O4 0.00122 0.00647 0.00446
O5 0.00781 0.00210 -0.00540
O6 -0.00063 0.00040 0.00064
O7 0.00041 0.00360 -0.00051
O8 0.00076 0.00008 -0.00107
O9 0.00129 -0.00012 0.00190
O10 0.00069 0.00544 0.00329
O11 -0.00066 -0.00026 -0.00262
O12 0.00259 -0.00140 0.00041
O13 0.00305 0.00272 -0.00383
O14 0.00372 0.00256 -0.00542
O15 0.00082 0.00000 0.00274
O16 0.00057 0.00779 -0.00093
O17 -0.00355 -0.00012 0.00214
O18 -0.00020 0.00290 -0.00746
O19 0.00024 0.00099 0.00051
O20 0.00498 0.00171 -0.00593
O21 0.00001 -0.00076 -0.00060
O22 -0.00094 0.00200 0.00216
O23 -0.00155 -0.00124 -0.00092
O24 0.00525 -0.00519 0.00995
O25 -0.00197 0.00092 -0.00099
O26 -0.00129 0.00011 0.00374
O27 0.00088 -0.00076 0.00249
O28 -0.00035 0.00086 0.00291
O29 0.00059 -0.00195 -0.00082
O30 0.00227 0.00035 -0.00296
O31 0.00142 0.00669 0.00264
O32 -0.00106 0.00019 -0.00086
O33 0.00009 -0.00009 0.00193
O34 -0.00024 -0.00040 -0.00159
O35 -0.00042 -0.00143 0.00142
O36 -0.00202 0.00025 -0.00332
K1 0.00035 -0.00023 -0.00112
K2 -0.00125 -0.00116 -0.00110
K3 -0.02380 -0.03131 0.06170
K4 0.00259 0.00016 -0.00104
K5 -0.00196 0.00159 -0.00284
K6 -0.00044 -0.00016 -0.00044
K7 -0.00193 0.00094 -0.00119
K8 -0.00051 0.00201 -0.00259
K9 0.00056 0.00042 0.00011
K10 -0.00062 -0.00097 0.00150
K11 0.00013 -0.00053 -0.00100
K12 0.00318 0.00021 0.00024
Nb1 -0.00014 -0.00238 -0.00065
Nb2 0.00107 -0.00367 -0.00522
Nb3 -0.00154 -0.00784 0.00139
Nb4 0.00308 0.02251 -0.00978
Ru1 0.00594 -0.00954 -0.01737
Ru2 -0.00161 -0.00095 -0.00814
Ru3 -0.00549 -0.00390 0.00540
Ru4 -0.00127 -0.00233 -0.00490
Ta1 -0.00198 -0.00782 0.01175
Ta2 0.00156 0.02256 -0.00805
Ta3 0.00354 -0.01097 -0.02177
Ta4 0.00154 -0.00354 0.01293

K4 moved by 0.01500 0.00000 0.00000
O1 0.00051 0.00018 -0.00145
O2 0.00255 0.00031 -0.00151
O3 0.00354 -0.00145 0.00279
O4 0.00185 0.00414 0.00309
O5 -0.00211 -0.00031 0.00028
O6 0.00303 -0.00129 0.00015
O7 0.00443 0.00405 0.00332
O8 -0.00059 -0.00034 -0.00069
O9 0.00164 -0.00040 0.00248
O10 0.00027 0.00087 0.00023
O11 -0.00388 -0.00136 0.00204
O12 0.00683 -0.00409 0.00879
O13 0.00152 -0.00078 -0.00056
O14 -0.00533 0.00037 0.00010
O15 0.00042 0.00036 0.00037
O16 0.00251 0.00729 0.00206
O17 -0.00024 0.00024 -0.00031
O18 -0.00218 0.00245 -0.00493
O19 0.00030 0.00266 0.00166
O20 -0.00013 -0.00076 -0.00101
O21 0.00305 -0.00099 0.00130
O22 -0.00109 0.00173 0.00136
O23 0.00816 0.00138 -0.00429
O24 0.00257 -0.00183 0.00524
O25 -0.00172 0.00498 0.00139
O26 0.00784 0.00068 -0.00043
O27 0.00057 0.00063 0.00074
O28 0.00224 0.00100 0.00212
O29 0.00365 -0.00057 -0.00258
O30 0.00133 -0.00174 0.00049
O31 0.00174 0.00718 0.00358
O32 0.00491 -0.00039 -0.00090
O33 -0.00253 0.00080 -0.00312
O34 -0.00082 0.00040 -0.00112
O35 -0.00161 -0.00163 0.00191
O36 -0.00145 -0.00004 -0.00227
K1 -0.00100 -0.00025 -0.00051
K2 -0.00048 -0.00095 -0.00104
K3 0.00302 0.00102 -0.00203
K4 -0.07368 -0.00208 -0.00120
K5 -0.00005 0.00090 -0.00127
K6 0.00048 -0.00029 -0.00158
K7 0.00354 0.00083 -0.00064
K8 -0.00090 0.00072 0.00032
K9 -0.00089 -0.00032 0.00008
K10 0.00069 -0.00044 0.00081
K11 -0.00039 -0.00031 -0.00030
K12 0.00050 -0.00084 0.00258
Nb1 -0.00774 0.00275 -0.00288
Nb2 -0.00643 -0.00497 -0.01044
Nb3 -0.00647 -0.00612 -0.01755
Nb4 -0.00162 0.00123 -0.00209
Ru1 0.00253 -0.00140 -0.00003
Ru2 -0.00129 -0.00009 -0.00357
Ru3 0.00947 -0.01571 -0.00297
Ru4 -0.00091 -0.00392 -0.00229
Ta1 -0.00642 0.00172 -0.00320
Ta2 0.01060 -0.01828 -0.00122
Ta3 0.01555 0.01277 0.01381
Ta4 0.02011 0.01029 0.01687

K4 moved by -0.01500 0.00000 0.00000
O1 -0.00308 0.00042 -0.00102
O2 -0.01054 -0.00135 0.00219
O3 -0.00250 -0.00028 0.00039
O4 0.00090 0.00336 0.00222
O5 0.00875 0.00135 -0.00302
O6 -0.00447 0.00141 0.00072
O7 -0.00422 0.00158 0.00032
O8 0.00240 0.00082 -0.00276
O9 0.00062 -0.00024 0.00134
O10 0.00134 0.00460 0.00252
O11 -0.00165 -0.00086 -0.00009
O12 0.00055 -0.00300 0.00357
O13 0.00195 -0.00059 -0.00028
O14 0.00481 0.00151 -0.00296
O15 -0.00097 0.00103 -0.00095
O16 -0.00267 0.00659 0.00129
O17 -0.00109 -0.00007 0.00056
O18 0.00036 0.00178 -0.00126
O19 -0.00005 -0.00100 -0.00022
O20 0.00268 0.00058 -0.00298
O21 -0.00350 0.00011 -0.00218
O22 -0.00072 0.00217 0.00165
O23 -0.00566 -0.00083 -0.00054
O24 0.00547 -0.00455 0.00883
O25 -0.00228 0.00217 -0.00006
O26 -0.00462 -0.00071 0.00319
O27 -0.00029 0.00057 0.00028
O28 -0.00283 0.00049 0.00188
O29 0.00245 -0.00092 -0.00142
O30 0.00423 -0.00418 0.00426
O31 0.00093 0.00614 0.00255
O32 -0.00648 0.00022 0.00101
O33 0.00035 0.00016 0.00083
O34 0.00011 0.00345 0.00104
O35 0.00025 -0.00123 0.00005
O36 -0.00290 0.00067 -0.00348
K1 0.00094 0.00005 -0.00080
K2 -0.00120 -0.00076 -0.00030
K3 -0.00409 -0.00051 0.00108
K4 0.07323 0.00183 0.00038
K5 -0.00043 0.00057 -0.00047
K6 -0.00034 -0.00005 -0.00092
K7 -0.00373 -0.00061 0.00255
K8 -0.00103 0.00228 -0.00317
K9 0.00102 0.00033 -0.00028
K10 -0.00092 -0.00142 0.00099
K11 -0.00009 -0.00047 -0.00116
K12 0.00041 0.00051 -0.00084
Nb1 0.00612 -0.01026 0.00823
Nb2 0.00705 -0.00056 0.00735
Nb3 0.00714 -0.00194 0.00244
Nb4 -0.00464 0.00013 -0.00522
Ru1 0.00081 -0.00063 -0.00044
Ru2 -0.00386 -0.00158 -0.00554
Ru3 -0.01471 0.01492 -0.00194
Ru4 -0.00250 -0.00292 -0.00298
Ta1 0.00789 -0.01278 0.00774
Ta2 -0.01807 0.01775 -0.00122
Ta3 -0.01648 -0.01265 -0.01306
Ta4 -0.01013 -0.01263 -0.00990

K4 moved by -0.00300 0.01470 -0.00002
O1 -0.00132 0.00671 0.00048
O2 -0.00427 0.00207 0.00005
O3 -0.00043 0.00201 0.00033
O4 0.00138 0.00275 0.00170
O5 0.00495 0.00103 -0.00227
O6 -0.00276 0.00342 0.00072
O7 -0.00170 0.00832 0.00267
O8 -0.00082 -0.00066 -0.00060
O9 0.00098 0.00013 0.00142
O10 0.00052 0.00122 0.00036
O11 -0.00238 -0.00063 0.00049
O12 0.00250 -0.00061 0.00360
O13 0.00178 -0.00004 0.00018
O14 0.00111 0.00145 -0.00218
O15 0.00037 -0.00069 0.00175
O16 -0.00055 0.01356 0.00356
O17 -0.00084 -0.00014 0.00028
O18 -0.00138 0.00272 -0.00362
O19 0.00040 -0.00496 -0.00107
O20 -0.00016 -0.00086 -0.00084
O21 -0.00123 0.00228 -0.00138
O22 -0.00084 0.00244 0.00196
O23 -0.00006 0.00210 -0.00199
O24 0.00557 -0.00435 0.00874
O25 -0.00156 -0.00152 -0.00082
O26 0.00157 0.00260 0.00112
O27 0.00008 0.00105 0.00027
O28 -0.00083 0.00696 0.00381
O29 0.00296 -0.00098 -0.00183
O30 0.00427 -0.00414 0.00426
O31 0.00131 0.00555 0.00204
O32 -0.00009 0.00404 -0.00141
O33 -0.00156 0.00111 -0.00181
O34 -0.00072 0.00045 -0.00098
O35 -0.00035 -0.00087 0.00054
O36 -0.00155 -0.00085 -0.00100
K1 -0.00007 0.00355 0.00092
K2 -0.00101 -0.00051 -0.00030
K3 -0.00062 -0.00075 -0.00067
K4 0.01258 -0.07204 0.00016
K5 -0.00013 0.00060 -0.00131
K6 -0.00013 0.00021 -0.00093
K7 -0.00010 -0.00088 0.00084
K8 -0.00174 0.00141 -0.00317
K9 0.00010 0.00367 0.00146
K10 0.00022 -0.00004 0.00101
K11 -0.00011 -0.00017 -0.00034
K12 -0.00021 -0.00024 -0.00084
Nb1 0.00876 0.01482 -0.01108
Nb2 -0.00067 -0.00975 0.00751
Nb3 -0.00029 -0.01117 0.00225
Nb4 -0.00283 0.00223 -0.00528
Ru1 0.00100 -0.00028 -0.00068
Ru2 -0.00205 0.00054 -0.00558
Ru3 -0.02006 0.00870 -0.00183
Ru4 -0.00226 -0.00269 -0.00290
Ta1 0.00845 0.01139 -0.01121
Ta2 -0.02383 0.01043 -0.00120
Ta3 0.00736 -0.00495 0.00604
Ta4 0.01331 -0.00680 0.00858

K4 moved by 0.00300 -0.01470 0.00002
O1 -0.00067 -0.00613 -0.00276
O2 -0.00377 -0.00310 0.00065
O3 0.00154 -0.00379 0.00292
O4 0.00137 0.00475 0.00361
O5 0.00168 -0.00002 -0.00046
O6 0.00132 -0.00330 0.00015
O7 0.00123 -0.00267 0.00073
O8 0.00262 0.00114 -0.00285
O9 0.00129 -0.00076 0.00239
O10 0.00109 0.00424 0.00239
O11 -0.00315 -0.00160 0.00146
O12 0.00490 -0.00646 0.00875
O13 0.00168 -0.00133 -0.00101
O14 -0.00162 0.00046 -0.00068
O15 -0.00092 0.00207 -0.00231
O16 0.00040 0.00028 -0.00023
O17 -0.00048 0.00031 -0.00002
O18 -0.00044 0.00151 -0.00255
O19 -0.00016 0.00659 0.00251
O20 0.00272 0.00067 -0.00314
O21 0.00072 -0.00310 0.00043
O22 -0.00097 0.00146 0.00105
O23 0.00242 -0.00099 -0.00302
O24 0.00249 -0.00202 0.00532
O25 -0.00242 0.00867 0.00214
O26 0.00169 -0.00263 0.00162
O27 0.00020 0.00015 0.00075
O28 0.00024 -0.00543 0.00021
O29 0.00314 -0.00051 -0.00218
O30 0.00129 -0.00178 0.00048
O31 0.00136 0.00777 0.00409
O32 -0.00132 -0.00486 0.00175
O33 -0.00062 -0.00015 -0.00051
O34 0.00001 0.00341 0.00090
O35 -0.00101 -0.00199 0.00142
O36 -0.00280 0.00149 -0.00477
K1 0.00001 -0.00382 -0.00227
K2 -0.00067 -0.00119 -0.00103
K3 -0.00038 0.00128 -0.00032
K4 -0.01297 0.07186 -0.00097
K5 -0.00035 0.00087 -0.00043
K6 0.00026 -0.00055 -0.00157
K7 -0.00016 0.00108 0.00111
K8 -0.00020 0.00158 0.00031
K9 0.00004 -0.00360 -0.00161
K10 -0.00045 -0.00182 0.00079
K11 -0.00037 -0.00061 -0.00113
K12 0.00113 -0.00007 0.00259
Nb1 -0.01011 -0.02205 0.01617
Nb2 0.00132 0.00425 -0.01060
Nb3 0.00093 0.00306 -0.01736
Nb4 -0.00343 -0.00086 -0.00203
Ru1 0.00233 -0.00175 0.00018
Ru2 -0.00309 -0.00221 -0.00353
Ru3 0.01498 -0.00928 -0.00309
Ru4 -0.00114 -0.00416 -0.00234
Ta1 -0.00724 -0.02273 0.01600
Ta2 0.01616 -0.01120 -0.00125
Ta3 -0.00805 0.00539 -0.00503
Ta4 -0.00355 0.00415 -0.00186

K4 moved by -0.00475 -0.00580 0.01299
O1 -0.00169 -0.00062 0.00143
O2 -0.00757 -0.00217 0.00347
O3 0.00113 -0.00292 0.00659
O4 0.00160 0.00125 0.00091
O5 0.00358 0.00025 -0.00046
O6 -0.00040 -0.00150 0.00626
O7 -0.00088 0.00246 0.00411
O8 0.00374 0.00161 -0.00321
O9 -0.00009 0.00041 -0.00152
O10 0.00067 0.00245 0.00164
O11 0.00061 -0.00093 -0.00145
O12 0.00460 -0.00584 0.01023
O13 0.00178 -0.00094 -0.00124
O14 0.00028 0.00069 -0.00042
O15 -0.00137 0.00247 -0.00286
O16 -0.00093 0.00502 0.00321
O17 -0.00059 0.00019 -0.00040
O18 -0.00137 0.00208 -0.00348
O19 0.00008 0.00374 0.00227
O20 0.00371 0.00125 -0.00325
O21 0.00032 -0.00247 0.00425
O22 -0.00090 0.00165 0.00073
O23 -0.00247 -0.00086 0.00113
O24 0.00377 -0.00308 0.00732
O25 -0.00219 0.00602 0.00227
O26 -0.00172 -0.00166 0.00480
O27 -0.00079 0.00109 -0.00239
O28 -0.00081 0.00002 0.00393
O29 0.00285 -0.00070 -0.00246
O30 0.00287 -0.00305 0.00310
O31 0.00150 0.00386 0.00112
O32 -0.00548 -0.00277 0.00452
O33 -0.00150 0.00040 -0.00155
O34 -0.00051 0.00169 0.00036
O35 0.00232 -0.00138 -0.00113
O36 -0.00327 0.00196 -0.00518
K1 0.00045 -0.00010 -0.00131
K2 -0.00114 -0.00077 -0.00038
K3 -0.00328 -0.00004 0.00013
K4 0.02313 0.02936 -0.06440
K5 -0.00072 0.00025 0.00030
K6 -0.00029 -0.00005 -0.00089
K7 -0.00291 -0.00015 0.00171
K8 0.00078 0.00064 0.00055
K9 0.00055 0.00015 -0.00085
K10 -0.00066 -0.00141 0.00069
K11 0.00017 -0.00005 -0.00021
K12 0.00227 -0.00113 0.00291
Nb1 -0.00595 -0.02668 0.00940
Nb2 -0.00587 0.00793 0.01931
Nb3 -0.00536 0.00677 0.01528
Nb4 -0.00377 -0.00021 -0.00119
Ru1 0.00085 -0.00076 0.00343
Ru2 -0.00315 -0.00182 -0.00179
Ru3 0.00012 0.00168 -0.01170
Ru4 -0.00231 -0.00286 0.00087
Ta1 -0.00298 -0.02843 0.00887
Ta2 -0.00070 0.00175 -0.01066
Ta3 0.00216 0.00387 -0.00764
Ta4 0.00777 0.00238 -0.00509

K4 moved by 0.00475 0.00580 -0.01299
O1 -0.00024 0.00114 -0.00371
O2 -0.00048 0.00114 -0.00265
O3 0.00003 0.00124 -0.00332
O4 0.00115 0.00625 0.00440
O5 0.00305 0.00078 -0.00228
O6 -0.00116 0.00172 -0.00539
O7 0.00032 0.00324 -0.00072
O8 -0.00194 -0.00114 -0.00024
O9 0.00235 -0.00104 0.00532
O10 0.00095 0.00300 0.00110
O11 -0.00612 -0.00130 0.00339
O12 0.00291 -0.00135 0.00216
O13 0.00169 -0.00043 0.00041
O14 -0.00081 0.00121 -0.00243
O15 0.00082 -0.00109 0.00229
O16 0.00057 0.00861 0.00072
O17 -0.00073 -0.00002 0.00066
O18 -0.00045 0.00214 -0.00268
O19 0.00016 -0.00211 -0.00084
O20 -0.00115 -0.00143 -0.00073
O21 -0.00090 0.00155 -0.00522
O22 -0.00091 0.00225 0.00227
O23 0.00504 0.00153 -0.00603
O24 0.00427 -0.00328 0.00672
O25 -0.00180 0.00114 -0.00093
O26 0.00499 0.00161 -0.00219
O27 0.00107 0.00011 0.00343
O28 0.00044 0.00175 -0.00053
O29 0.00325 -0.00080 -0.00153
O30 0.00271 -0.00287 0.00166
O31 0.00116 0.00945 0.00501
O32 0.00387 0.00245 -0.00432
O33 -0.00069 0.00056 -0.00077
O34 -0.00020 0.00217 -0.00044
O35 -0.00370 -0.00148 0.00310
O36 -0.00108 -0.00131 -0.00059
K1 -0.00051 -0.00010 0.00001
K2 -0.00054 -0.00093 -0.00094
K3 0.00222 0.00056 -0.00112
K4 -0.02354 -0.02952 0.06364
K5 0.00024 0.00123 -0.00204
K6 0.00043 -0.00029 -0.00160
K7 0.00271 0.00035 0.00024
K8 -0.00274 0.00237 -0.00342
K9 -0.00042 -0.00014 0.00065
K10 0.00044 -0.00045 0.00111
K11 -0.00066 -0.00072 -0.00125
K12 -0.00132 0.00080 -0.00114
Nb1 0.00448 0.01965 -0.00414
Nb2 0.00666 -0.01373 -0.02279
Nb3 0.00587 -0.01458 -0.03000
Nb4 -0.00251 0.00157 -0.00615
Ru1 0.00247 -0.00127 -0.00392
Ru2 -0.00198 0.00015 -0.00730
Ru3 -0.00557 -0.00210 0.00680
Ru4 -0.00108 -0.00398 -0.00611
Ta1 0.00430 0.01689 -0.00426
Ta2 -0.00652 -0.00271 0.00820
Ta3 -0.00282 -0.00345 0.00871
Ta4 0.00196 -0.00502 0.01174

K5 moved by 0.01500 0.00000 0.00000
O1 -0.00121 0.00012 -0.00131
O2 -0.00545 -0.00115 0.00125
O3 0.00103 -0.00077 0.00181
O4 0.00157 0.00509 0.00336
O5 0.00389 0.00066 -0.00192
O6 -0.00017 -0.00017 0.00108
O7 -0.00048 0.00285 0.00164
O8 0.00594 0.00128 -0.00185
O9 0.00431 0.00128 0.00205
O10 0.00039 0.00119 0.00039
O11 0.00212 -0.00123 0.00010
O12 0.00451 -0.00394 0.00675
O13 0.00411 0.00056 0.00047
O14 0.00028 0.00110 -0.00194
O15 0.00281 -0.00016 -0.00093
O16 0.00246 0.00704 0.00132
O17 -0.00553 -0.00059 0.00163
O18 -0.00215 0.00308 -0.00451
O19 0.00052 0.00122 0.00111
O20 0.00691 0.00062 -0.00349
O21 0.00012 -0.00056 -0.00009
O22 0.00413 0.00104 0.00246
O23 0.00028 0.00008 -0.00145
O24 0.00282 -0.00283 0.00543
O25 -0.00152 0.00396 0.00111
O26 0.00024 -0.00066 0.00232
O27 0.00295 0.00002 0.00182
O28 0.00232 0.00124 0.00180
O29 -0.00193 -0.00148 -0.00048
O30 0.00150 -0.00264 0.00067
O31 0.00150 0.00790 0.00363
O32 -0.00168 -0.00025 0.00094
O33 -0.00232 0.00147 -0.00271
O34 -0.00090 0.00048 -0.00100
O35 0.00509 -0.00154 -0.00019
O36 0.00120 -0.00076 -0.00337
K1 0.00037 -0.00018 -0.00094
K2 -0.00176 -0.00110 -0.00054
K3 -0.00039 -0.00049 0.00121
K4 -0.00001 0.00003 -0.00082
K5 -0.06782 -0.00255 0.00211
K6 -0.00090 -0.00033 -0.00110
K7 0.00000 -0.00065 0.00268
K8 0.00250 0.00216 -0.00289
K9 0.00044 -0.00006 -0.00045
K10 -0.00028 -0.00084 0.00139
K11 0.00051 0.00007 -0.00084
K12 0.00403 0.00055 -0.00062
Nb1 -0.00698 -0.00620 -0.00627
Nb2 -0.00656 0.00405 -0.00669
Nb3 -0.00591 0.00254 -0.01213
Nb4 0.01225 0.01133 0.00830
Ru1 0.01359 -0.01487 -0.00070
Ru2 0.01047 0.00916 0.00610
Ru3 -0.00197 -0.00070 -0.00220
Ru4 0.00997 -0.01743 -0.00240
Ta1 -0.00568 -0.00762 -0.00649
Ta2 -0.00280 -0.00085 -0.00092
Ta3 0.00098 0.00100 0.00190
Ta4 0.00626 -0.00060 0.00439

K5 moved by -0.01500 0.00000 0.00000
O1 -0.00074 0.00041 -0.00098
O2 -0.00258 0.00008 -0.00059
O3 0.00022 -0.00076 0.00141
O4 0.00117 0.00240 0.00194
O5 0.00275 0.00037 -0.00083
O6 -0.00149 0.00046 -0.00005
O7 -0.00004 0.00286 0.00178
O8 -0.00408 -0.00077 -0.00158
O9 -0.00184 -0.00169 0.00178
O10 0.00123 0.00428 0.00236
O11 -0.00770 -0.00095 0.00186
O12 0.00307 -0.00328 0.00549
O13 -0.00126 -0.00187 -0.00150
O14 -0.00081 0.00079 -0.00091
O15 -0.00356 0.00171 0.00051
O16 -0.00258 0.00688 0.00196
O17 0.00420 0.00074 -0.00137
O18 0.00032 0.00114 -0.00166
O19 -0.00028 0.00042 0.00031
O20 -0.00442 -0.00083 -0.00051
O21 -0.00078 -0.00051 -0.00081
O22 -0.00525 0.00275 0.00076
O23 0.00227 0.00043 -0.00338
O24 0.00522 -0.00354 0.00863
O25 -0.00247 0.00319 0.00022
O26 0.00302 0.00066 0.00046
O27 -0.00287 0.00099 -0.00082
O28 -0.00295 0.00022 0.00228
O29 0.00804 0.00000 -0.00352
O30 0.00407 -0.00328 0.00409
O31 0.00118 0.00541 0.00249
O32 0.00006 0.00012 -0.00082
O33 0.00014 -0.00051 0.00040
O34 0.00018 0.00337 0.00092
O35 -0.00641 -0.00136 0.00215
O36 -0.00534 0.00124 -0.00254
K1 -0.00044 -0.00004 -0.00036
K2 0.00008 -0.00062 -0.00080
K3 -0.00062 0.00102 -0.00220
K4 -0.00039 -0.00027 0.00002
K5 0.06729 0.00406 -0.00385
K6 0.00103 0.00000 -0.00140
K7 -0.00025 0.00085 -0.00073
K8 -0.00449 0.00083 0.00008
K9 -0.00032 0.00009 0.00026
K10 0.00006 -0.00102 0.00042
K11 -0.00100 -0.00084 -0.00062
K12 -0.00307 -0.00085 0.00232
Nb1 0.00552 -0.00126 0.01154
Nb2 0.00735 -0.00956 0.00353
Nb3 0.00643 -0.01063 -0.00290
Nb4 -0.01870 -0.01017 -0.01583
Ru1 -0.01036 0.01308 0.00022
Ru2 -0.01548 -0.01065 -0.01501
Ru3 -0.00340 0.00018 -0.00272
Ru4 -0.01326 0.01035 -0.00286
Ta1 0.00700 -0.00347 0.01110
Ta2 -0.00451 0.00000 -0.00153
Ta3 -0.00173 -0.00066 -0.00092
Ta4 0.00354 -0.00196 0.00233

K5 moved by -0.00300 0.01470 -0.00002
O1 -0.00091 0.00083 -0.00064
O2 -0.00535 -0.00136 0.00126
O3 0.00051 -0.00031 0.00124
O4 0.00165 -0.00138 0.00110
O5 0.00339 0.00030 -0.00132
O6 -0.00028 -0.00100 0.00218
O7 -0.00021 0.00341 0.00222
O8 0.00066 0.00270 -0.00076
O9 0.00083 0.00397 -0.00022
O10 0.00053 0.00156 0.00059
O11 -0.00193 0.00270 -0.00053
O12 0.00425 -0.00474 0.00759
O13 0.00072 0.00486 0.00078
O14 -0.00031 0.00070 -0.00130
O15 -0.00215 0.00387 0.00023
O16 -0.00045 0.01263 0.00273
O17 0.00103 0.00054 -0.00067
O18 0.00048 0.00106 -0.00139
O19 0.00011 -0.00007 -0.00018
O20 0.00074 0.00237 -0.00208
O21 -0.00041 -0.00016 -0.00066
O22 -0.00226 0.00728 0.00260
O23 0.00148 0.00078 -0.00284
O24 0.00341 -0.00248 0.00613
O25 -0.00198 0.00265 -0.00029
O26 0.00036 -0.00084 0.00236
O27 -0.00095 0.00315 -0.00062
O28 -0.00052 0.00694 0.00327
O29 0.00436 -0.00017 -0.00268
O30 0.00231 -0.00235 0.00178
O31 0.00168 0.00231 0.00174
O32 -0.00048 0.00046 -0.00037
O33 0.00021 -0.00056 0.00040
O34 -0.00072 0.00043 -0.00095
O35 -0.00028 0.00198 0.00001
O36 -0.00351 0.00321 -0.00226
K1 -0.00017 0.00023 -0.00029
K2 -0.00079 0.00280 0.00086
K3 -0.00126 0.00017 -0.00218
K4 -0.00007 -0.00025 -0.00086
K5 0.00999 -0.06943 -0.00066
K6 0.00008 0.00343 0.00021
K7 -0.00095 0.00007 -0.00076
K8 -0.00091 0.00053 -0.00156
K9 -0.00010 0.00036 0.00024
K10 -0.00001 -0.00073 0.00132
K11 -0.00001 0.00043 -0.00065
K12 0.00041 -0.00109 0.00070
Nb1 -0.00131 -0.01043 0.01156
Nb2 0.00808 0.01472 -0.01402
Nb3 0.00840 0.01351 -0.01930
Nb4 0.00484 -0.00470 0.00113
Ru1 -0.01511 0.00671 0.00010
Ru2 0.00402 -0.00628 -0.00016
Ru3 -0.00326 0.00032 -0.00263
Ru4 -0.01845 0.00413 -0.00292
Ta1 -0.00034 -0.01196 0.01122
Ta2 -0.00412 0.00019 -0.00119
Ta3 -0.00013 0.00171 -0.00059
Ta4 0.00517 0.00027 0.00196

K5 moved by 0.00300 -0.01470 0.00002
O1 -0.00104 -0.00030 -0.00165
O2 -0.00269 0.00030 -0.00060
O3 0.00074 -0.00122 0.00197
O4 0.00111 0.00889 0.00421
O5 0.00324 0.00073 -0.00143
O6 -0.00137 0.00130 -0.00117
O7 -0.00031 0.00231 0.00118
O8 0.00116 -0.00220 -0.00266
O9 0.00162 -0.00434 0.00399
O10 0.00108 0.00392 0.00215
O11 -0.00378 -0.00431 0.00228
O12 0.00333 -0.00249 0.00466
O13 0.00270 -0.00618 -0.00161
O14 -0.00021 0.00119 -0.00155
O15 0.00139 -0.00231 -0.00065
O16 0.00033 0.00134 0.00055
O17 -0.00235 -0.00037 0.00093
O18 -0.00230 0.00318 -0.00479
O19 0.00013 0.00172 0.00161
O20 0.00180 -0.00259 -0.00195
O21 -0.00024 -0.00091 -0.00024
O22 0.00050 -0.00342 0.00041
O23 0.00107 -0.00026 -0.00198
O24 0.00463 -0.00389 0.00794
O25 -0.00201 0.00450 0.00162
O26 0.00291 0.00083 0.00042
O27 0.00109 -0.00219 0.00169
O28 -0.00010 -0.00552 0.00080
O29 0.00174 -0.00133 -0.00132
O30 0.00325 -0.00357 0.00296
O31 0.00098 0.01098 0.00438
O32 -0.00115 -0.00059 0.00049
O33 -0.00239 0.00151 -0.00271
O34 0.00001 0.00341 0.00086
O35 -0.00090 -0.00550 0.00216
O36 -0.00064 -0.00274 -0.00365
K1 0.00011 -0.00045 -0.00101
K2 -0.00088 -0.00445 -0.00216
K3 0.00024 0.00034 0.00120
K4 -0.00032 0.00001 0.00005
K5 -0.01054 0.07091 -0.00108
K6 0.00005 -0.00383 -0.00275
K7 0.00071 0.00014 0.00272
K8 -0.00101 0.00247 -0.00129
K9 0.00023 -0.00033 -0.00043
K10 -0.00021 -0.00113 0.00048
K11 -0.00047 -0.00121 -0.00081
K12 0.00048 0.00077 0.00104
Nb1 -0.00018 0.00292 -0.00630
Nb2 -0.00754 -0.02051 0.01110
Nb3 -0.00763 -0.02133 0.00403
Nb4 -0.01107 0.00616 -0.00843
Ru1 0.01818 -0.00869 -0.00058
Ru2 -0.00922 0.00453 -0.00895
Ru3 -0.00210 -0.00085 -0.00226
Ru4 0.01532 -0.01102 -0.00233
Ta1 0.00169 0.00092 -0.00660
Ta2 -0.00319 -0.00104 -0.00127
Ta3 -0.00062 -0.00137 0.00157
Ta4 0.00463 -0.00284 0.00477

K5 moved by -0.00475 -0.00580 0.01299
O1 -0.00092 0.00021 -0.00191
O2 -0.00165 0.00080 -0.00072
O3 -0.00021 -0.00031 -0.00110
O4 0.00126 0.00632 0.00411
O5 0.00314 0.00059 -0.00182
O6 -0.00186 0.00172 -0.00169
O7 -0.00023 0.00257 0.00090
O8 -0.00333 -0.00093 0.00317
O9 0.00167 -0.00338 0.00725
O10 0.00071 0.00279 0.00176
O11 -0.00761 -0.00311 0.00522
O12 0.00286 -0.00205 0.00413
O13 0.00113 -0.00106 0.00193
O14 -0.00057 0.00097 -0.00191
O15 0.00014 -0.00106 0.00537
O16 -0.00091 0.00701 0.00497
O17 -0.00095 -0.00020 0.00114
O18 -0.00084 0.00203 -0.00241
O19 0.00023 -0.00154 -0.00085
O20 -0.00263 -0.00183 0.00139
O21 -0.00126 -0.00017 -0.00312
O22 -0.00138 0.00160 0.00344
O23 0.00390 0.00017 -0.00437
O24 0.00388 -0.00345 0.00700
O25 -0.00175 0.00129 -0.00110
O26 0.00381 0.00128 0.00028
O27 0.00080 -0.00152 0.00549
O28 -0.00185 -0.00130 0.00565
O29 0.00331 -0.00104 -0.00111
O30 0.00231 -0.00296 0.00195
O31 0.00122 0.00908 0.00459
O32 0.00209 0.00003 -0.00199
O33 -0.00103 0.00042 -0.00048
O34 -0.00049 0.00177 0.00035
O35 -0.00498 -0.00368 0.00499
O36 -0.00147 -0.00156 0.00261
K1 -0.00034 -0.00001 -0.00037
K2 -0.00043 -0.00082 -0.00125
K3 0.00131 -0.00065 0.00150
K4 -0.00066 -0.00059 0.00078
K5 0.02501 0.03034 -0.07029
K6 0.00050 -0.00007 -0.00195
K7 0.00174 -0.00086 0.00308
K8 -0.00372 0.00127 -0.00084
K9 -0.00025 0.00007 0.00021
K10 0.00028 -0.00063 0.00134
K11 -0.00070 -0.00081 -0.00094
K12 -0.00237 -0.00044 0.00152
Nb1 -0.00545 0.00792 0.02357
Nb2 -0.00335 -0.02506 0.00421
Nb3 -0.00372 -0.02691 -0.00328
Nb4 -0.00021 0.00419 -0.01184
Ru1 0.00454 0.00102 -0.00901
Ru2 0.00005 0.00243 -0.01263
Ru3 -0.00323 0.00004 0.00091
Ru4 0.00079 -0.00116 -0.01138
Ta1 -0.00542 0.00430 0.02290
Ta2 -0.00430 -0.00006 0.00225
Ta3 -0.00093 -0.00089 0.00270
Ta4 0.00428 -0.00213 0.00571

K5 moved by 0.00475 0.00580 -0.01299
O1 -0.00103 0.00032 -0.00037
O2 -0.00640 -0.00187 0.00138
O3 0.00147 -0.00122 0.00433
O4 0.00148 0.00120 0.00121
O5 0.00349 0.00043 -0.00092
O6 0.00020 -0.00142 0.00272
O7 -0.00029 0.00314 0.00250
O8 0.00515 0.00147 -0.00645
O9 0.00068 0.00291 -0.00349
O10 0.00090 0.00268 0.00099
O11 0.00208 0.00104 -0.00334
O12 0.00472 -0.00519 0.00812
O13 0.00236 -0.00031 -0.00276
O14 0.00005 0.00092 -0.00094
O15 -0.00078 0.00251 -0.00579
O16 0.00102 0.00719 -0.00236
O17 -0.00038 0.00037 -0.00088
O18 -0.00100 0.00221 -0.00378
O19 0.00001 0.00318 0.00228
O20 0.00518 0.00160 -0.00554
O21 0.00060 -0.00090 0.00219
O22 -0.00046 0.00231 -0.00044
O23 -0.00133 0.00035 -0.00046
O24 0.00417 -0.00293 0.00708
O25 -0.00224 0.00587 0.00243
O26 -0.00053 -0.00127 0.00251
O27 -0.00059 0.00258 -0.00440
O28 0.00098 0.00245 -0.00090
O29 0.00279 -0.00045 -0.00289
O30 0.00325 -0.00295 0.00279
O31 0.00144 0.00422 0.00152
O32 -0.00372 -0.00016 0.00211
O33 -0.00114 0.00053 -0.00182
O34 -0.00022 0.00207 -0.00044
O35 0.00361 0.00066 -0.00296
O36 -0.00279 0.00213 -0.00851
K1 0.00027 -0.00020 -0.00095
K2 -0.00125 -0.00090 -0.00009
K3 -0.00236 0.00118 -0.00250
K4 0.00027 0.00035 -0.00159
K5 -0.02550 -0.02890 0.06851
K6 -0.00037 -0.00026 -0.00054
K7 -0.00195 0.00105 -0.00111
K8 0.00175 0.00173 -0.00201
K9 0.00038 -0.00005 -0.00040
K10 -0.00050 -0.00123 0.00046
K11 0.00022 0.00003 -0.00052
K12 0.00332 0.00012 0.00022
Nb1 0.00382 -0.01513 -0.01789
Nb2 0.00398 0.01909 -0.00729
Nb3 0.00439 0.01930 -0.01184
Nb4 -0.00597 -0.00276 0.00459
Ru1 -0.00114 -0.00314 0.00851
Ru2 -0.00527 -0.00418 0.00346
Ru3 -0.00212 -0.00057 -0.00581
Ru4 -0.00427 -0.00558 0.00613
Ta1 0.00689 -0.01564 -0.01870
Ta2 -0.00302 -0.00079 -0.00471
Ta3 0.00017 0.00124 -0.00172
Ta4 0.00555 -0.00043 0.00104

K6 moved by 0.01500 0.00000 0.00000
O1 -0.00050 0.00064 -0.00079
O2 -0.00895 -0.00127 0.00172
O3 0.00124 -0.00103 0.00195
O4 0.00391 0.00382 0.00186
O5 0.00394 0.00070 -0.00196
O6 -0.00038 0.00013 0.00084
O7 -0.00073 0.00091 0.00055
O8 0.00166 0.00040 -0.00234
O9 0.00010 0.00054 0.00069
O10 0.00062 0.00223 0.00107
O11 0.00370 -0.00094 -0.00066
O12 0.00708 -0.00433 0.00648
O13 0.00172 0.00070 0.00029
O14 0.00564 0.00148 -0.00332
O15 0.00053 0.00024 0.00055
O16 0.00018 0.00811 0.00210
O17 -0.00179 -0.00053 0.00092
O18 0.00266 0.00143 -0.00076
O19 -0.00004 0.00047 0.00048
O20 0.00732 0.00085 -0.00359
O21 -0.00160 -0.00029 -0.00232
O22 -0.00129 -0.00042 0.00024
O23 0.00035 0.00004 -0.00147
O24 0.00444 -0.00317 0.00730
O25 0.00053 0.00356 0.00092
O26 0.00055 -0.00026 0.00242
O27 0.00364 -0.00038 0.00200
O28 0.00023 0.00120 0.00251
O29 -0.00228 -0.00140 -0.00025
O30 0.00136 -0.00175 0.00079
O31 0.00653 0.00394 0.00303
O32 -0.00204 -0.00067 0.00089
O33 -0.00243 0.00087 -0.00319
O34 0.00112 0.00246 0.00016
O35 0.00497 -0.00033 0.00058
O36 0.00074 0.00102 -0.00258
K1 0.00018 0.00007 -0.00103
K2 -0.00075 -0.00169 0.00106
K3 -0.00138 0.00006 -0.00032
K4 0.00021 -0.00024 -0.00072
K5 -0.00120 0.00055 -0.00080
K6 -0.07378 0.00346 0.00009
K7 -0.00031 0.00020 0.00149
K8 -0.00050 0.00141 -0.00172
K9 0.00368 0.00074 -0.00162
K10 -0.00007 -0.00168 0.00265
K11 0.00329 0.00035 -0.00235
K12 0.00109 0.00035 0.00074
Nb1 -0.00014 -0.00412 0.00302
Nb2 -0.00685 -0.00465 -0.01133
Nb3 0.01503 -0.02143 -0.00627
Nb4 0.01205 -0.01683 -0.00438
Ru1 -0.00448 0.00506 -0.00489
Ru2 -0.00154 0.00063 -0.00348
Ru3 -0.00160 0.00057 -0.00129
Ru4 0.01008 0.00767 0.00860
Ta1 -0.00577 0.00166 -0.00245
Ta2 -0.01033 -0.00246 -0.00942
Ta3 0.00069 -0.00032 0.00140
Ta4 0.01970 0.01168 0.01592

K6 moved by -0.01500 0.00000 0.00000
O1 -0.00144 -0.00013 -0.00149
O2 0.00091 0.00022 -0.00106
O3 0.00001 -0.00049 0.00126
O4 -0.00118 0.00368 0.00350
O5 0.00270 0.00033 -0.00078
O6 -0.00128 0.00017 0.00018
O7 0.00020 0.00480 0.00286
O8 0.00014 0.00007 -0.00111
O9 0.00217 -0.00116 0.00310
O10 0.00100 0.00323 0.00167
O11 -0.00917 -0.00132 0.00261
O12 0.00072 -0.00307 0.00564
O13 0.00175 -0.00209 -0.00113
O14 -0.00624 0.00039 0.00045
O15 -0.00108 0.00113 -0.00110
O16 -0.00031 0.00580 0.00121
O17 0.00044 0.00069 -0.00066
O18 -0.00470 0.00261 -0.00546
O19 0.00028 0.00116 0.00095
O20 -0.00484 -0.00101 -0.00039
O21 0.00094 -0.00077 0.00142
O22 -0.00051 0.00430 0.00276
O23 0.00223 0.00048 -0.00336
O24 0.00359 -0.00319 0.00675
O25 -0.00450 0.00362 0.00037
O26 0.00273 0.00026 0.00036
O27 -0.00357 0.00174 -0.00083
O28 -0.00084 0.00026 0.00153
O29 0.00839 -0.00011 -0.00377
O30 0.00421 -0.00418 0.00397
O31 -0.00312 0.00926 0.00331
O32 0.00042 0.00053 -0.00077
O33 0.00026 0.00008 0.00088
O34 -0.00245 0.00148 -0.00043
O35 -0.00630 -0.00251 0.00141
O36 -0.00490 -0.00018 -0.00315
K1 -0.00024 -0.00028 -0.00029
K2 -0.00095 -0.00001 -0.00238
K3 0.00036 0.00048 -0.00066
K4 -0.00060 0.00000 -0.00009
K5 0.00072 0.00091 -0.00094
K6 0.07385 -0.00369 -0.00257
K7 0.00006 -0.00001 0.00046
K8 -0.00143 0.00159 -0.00113
K9 -0.00350 -0.00069 0.00139
K10 -0.00015 -0.00018 -0.00085
K11 -0.00381 -0.00114 0.00092
K12 -0.00017 -0.00067 0.00100
Nb1 -0.00142 -0.00332 0.00231
Nb2 0.00763 -0.00094 0.00813
Nb3 -0.01426 0.01306 -0.00882
Nb4 -0.01848 0.01851 -0.00294
Ru1 0.00789 -0.00702 0.00437
Ru2 -0.00360 -0.00230 -0.00559
Ru3 -0.00377 -0.00108 -0.00362
Ru4 -0.01336 -0.01433 -0.01368
Ta1 0.00708 -0.01285 0.00699
Ta2 0.00295 0.00163 0.00704
Ta3 -0.00143 0.00068 -0.00038
Ta4 -0.01005 -0.01447 -0.00944

K6 moved by -0.00300 0.01470 -0.00002
O1 -0.00099 -0.00064 -0.00206
O2 -0.00298 -0.00005 -0.00009
O3 0.00109 -0.00198 0.00346
O4 0.00131 0.00942 0.00303
O5 0.00303 0.00028 -0.00114
O6 -0.00093 0.00056 0.00019
O7 -0.00060 0.00152 0.00087
O8 0.00043 -0.00004 -0.00143
O9 0.00219 -0.00115 0.00313
O10 0.00082 0.00345 0.00196
O11 -0.00603 0.00274 0.00117
O12 0.00265 -0.00072 0.00565
O13 0.00216 -0.00595 -0.00213
O14 -0.00077 0.00340 -0.00173
O15 0.00040 -0.00054 0.00177
O16 0.00018 0.00193 0.00024
O17 -0.00285 -0.00076 0.00138
O18 -0.00094 0.00490 -0.00335
O19 0.00018 0.00150 0.00132
O20 0.00116 0.00202 -0.00232
O21 -0.00072 0.00003 -0.00081
O22 -0.00128 0.00070 0.00070
O23 0.00160 0.00081 -0.00277
O24 0.00393 -0.00274 0.00672
O25 -0.00265 0.00954 0.00255
O26 0.00196 0.00059 0.00090
O27 -0.00173 0.00402 -0.00085
O28 -0.00035 -0.00045 0.00097
O29 0.00443 -0.00049 -0.00272
O30 0.00425 -0.00412 0.00397
O31 0.00023 0.01311 0.00474
O32 -0.00264 -0.00091 0.00120
O33 -0.00167 0.00115 -0.00196
O34 -0.00067 0.00803 0.00152
O35 -0.00114 0.00107 0.00182
O36 -0.00348 0.00394 -0.00535
K1 0.00011 -0.00027 -0.00117
K2 -0.00168 -0.00091 -0.00237
K3 -0.00053 0.00391 0.00099
K4 -0.00039 0.00026 -0.00009
K5 -0.00021 0.00439 0.00079
K6 0.01827 -0.07175 -0.00249
K7 0.00001 0.00034 0.00134
K8 -0.00115 0.00194 -0.00112
K9 0.00003 -0.00088 -0.00026
K10 -0.00087 -0.00106 -0.00085
K11 -0.00022 -0.00136 -0.00080
K12 0.00083 0.00056 0.00100
Nb1 -0.00147 -0.00278 0.00179
Nb2 0.00008 -0.01021 0.00811
Nb3 -0.01946 0.00679 -0.00879
Nb4 -0.02360 0.01212 -0.00297
Ru1 0.00984 0.01244 -0.01123
Ru2 -0.00134 0.00048 -0.00558
Ru3 -0.00210 0.00095 -0.00364
Ru4 0.00549 -0.00833 0.00204
Ta1 0.01079 0.01178 -0.01056
Ta2 -0.00439 -0.00733 0.00710
Ta3 -0.00091 0.00074 0.00014
Ta4 0.01332 -0.00603 0.00810

K6 moved by 0.00300 -0.01470 0.00002
O1 -0.00095 0.00116 -0.00022
O2 -0.00507 -0.00103 0.00075
O3 0.00017 0.00044 -0.00023
O4 0.00142 -0.00198 0.00231
O5 0.00361 0.00074 -0.00160
O6 -0.00072 -0.00026 0.00084
O7 0.00008 0.00418 0.00254
O8 0.00137 0.00052 -0.00204
O9 0.00007 0.00051 0.00067
O10 0.00079 0.00201 0.00078
O11 0.00078 -0.00566 0.00100
O12 0.00513 -0.00669 0.00647
O13 0.00132 0.00458 0.00129
O14 0.00023 -0.00154 -0.00116
O15 -0.00094 0.00192 -0.00234
O16 -0.00033 0.01196 0.00307
O17 0.00152 0.00092 -0.00112
O18 -0.00104 -0.00090 -0.00280
O19 0.00007 0.00013 0.00011
O20 0.00120 -0.00162 -0.00185
O21 0.00006 -0.00109 -0.00011
O22 -0.00053 0.00320 0.00230
O23 0.00096 -0.00029 -0.00205
O24 0.00411 -0.00363 0.00733
O25 -0.00133 -0.00231 -0.00124
O26 0.00130 -0.00060 0.00188
O27 0.00181 -0.00264 0.00201
O28 -0.00026 0.00193 0.00307
O29 0.00169 -0.00099 -0.00129
O30 0.00133 -0.00180 0.00079
O31 0.00248 0.00016 0.00139
O32 0.00099 0.00078 -0.00108
O33 -0.00050 -0.00020 -0.00034
O34 -0.00008 -0.00413 -0.00160
O35 -0.00022 -0.00392 0.00019
O36 -0.00073 -0.00306 -0.00045
K1 -0.00017 0.00005 -0.00014
K2 0.00000 -0.00078 0.00105
K3 -0.00050 -0.00343 -0.00201
K4 0.00000 -0.00050 -0.00072
K5 -0.00026 -0.00286 -0.00249
K6 -0.01826 0.07143 0.00001
K7 -0.00025 -0.00014 0.00061
K8 -0.00079 0.00106 -0.00172
K9 0.00008 0.00090 0.00008
K10 0.00065 -0.00081 0.00265
K11 -0.00025 0.00059 -0.00067
K12 0.00009 -0.00088 0.00073
Nb1 -0.00006 -0.00465 0.00355
Nb2 0.00069 0.00457 -0.01132
Nb3 0.02042 -0.01493 -0.00625
Nb4 0.01696 -0.01066 -0.00433
Ru1 -0.00666 -0.01462 0.01091
Ru2 -0.00379 -0.00215 -0.00350
Ru3 -0.00326 -0.00147 -0.00128
Ru4 -0.00895 0.00141 -0.00730
Ta1 -0.00919 -0.02268 0.01487
Ta2 -0.00297 0.00654 -0.00949
Ta3 0.00014 -0.00038 0.00082
Ta4 -0.00345 0.00355 -0.00135

K6 moved by -0.00475 -0.00580 0.01299
O1 -0.00075 -0.00233 -0.00309
O2 -0.00334 -0.00078 0.00121
O3 -0.00028 0.00088 -0.00064
O4 -0.00036 0.00309 0.00776
O5 0.00317 0.00052 -0.00192
O6 -0.00192 0.00075 -0.00241
O7 -0.00044 0.00242 0.00198
O8 0.00098 0.00036 -0.00235
O9 0.00118 -0.00035 0.00258
O10 0.00085 0.00246 0.00050
O11 -0.00491 -0.00405 0.00460
O12 0.00453 -0.00576 0.01159
O13 0.00160 0.00212 0.00133
O14 -0.00418 -0.00098 0.00161
O15 -0.00125 0.00222 -0.00258
O16 -0.00008 0.00939 0.00332
O17 0.00178 0.00126 -0.00110
O18 -0.00119 -0.00035 0.00091
O19 0.00016 0.00069 -0.00011
O20 -0.00318 -0.00133 0.00211
O21 -0.00085 -0.00055 -0.00101
O22 -0.00097 0.00208 0.00187
O23 0.00447 0.00035 -0.00484
O24 0.00275 -0.00242 0.00340
O25 -0.00226 0.00336 0.00178
O26 0.00422 0.00003 -0.00068
O27 0.00033 -0.00106 0.00559
O28 -0.00023 -0.00136 0.00038
O29 0.00335 -0.00089 -0.00105
O30 0.00256 -0.00282 0.00271
O31 0.00076 0.00629 0.00541
O32 0.00201 0.00133 -0.00123
O33 -0.00122 0.00024 -0.00117
O34 -0.00111 0.00142 0.00265
O35 -0.00470 -0.00263 0.00547
O36 -0.00096 -0.00218 0.00283
K1 -0.00049 -0.00056 0.00057
K2 0.00094 -0.00171 0.00147
K3 0.00002 0.00040 -0.00122
K4 -0.00057 0.00000 -0.00005
K5 0.00026 0.00070 -0.00162
K6 0.02322 0.02564 -0.06645
K7 0.00028 0.00037 0.00150
K8 -0.00133 0.00157 -0.00103
K9 -0.00277 -0.00038 0.00050
K10 0.00168 -0.00181 0.00294
K11 -0.00295 -0.00069 -0.00013
K12 -0.00006 -0.00054 0.00062
Nb1 -0.00152 -0.00366 0.00691
Nb2 -0.00399 0.00710 0.02083
Nb3 0.00226 -0.00138 -0.01779
Nb4 0.00019 0.00206 -0.01330
Ru1 -0.00255 -0.01934 0.00415
Ru2 -0.00336 -0.00202 -0.00195
Ru3 -0.00333 -0.00106 0.00009
Ru4 0.00041 -0.00035 -0.01079
Ta1 -0.00526 -0.02865 0.00764
Ta2 -0.00872 0.00945 0.02036
Ta3 -0.00098 0.00083 0.00424
Ta4 0.00812 0.00258 -0.00492

K6 moved by 0.00475 0.00580 -0.01299
O1 -0.00119 0.00287 0.00081
O2 -0.00470 -0.00029 -0.00055
O3 0.00154 -0.00243 0.00386
O4 0.00284 0.00411 -0.00172
O5 0.00346 0.00050 -0.00083
O6 0.00026 -0.00046 0.00342
O7 -0.00008 0.00328 0.00142
O8 0.00082 0.00012 -0.00110
O9 0.00109 -0.00028 0.00124
O10 0.00076 0.00301 0.00224
O11 -0.00058 0.00165 -0.00258
O12 0.00314 -0.00153 0.00050
O13 0.00187 -0.00348 -0.00215
O14 0.00367 0.00283 -0.00462
O15 0.00070 -0.00083 0.00202
O16 -0.00006 0.00449 -0.00002
O17 -0.00312 -0.00109 0.00137
O18 -0.00072 0.00444 -0.00705
O19 0.00008 0.00094 0.00154
O20 0.00574 0.00130 -0.00618
O21 0.00019 -0.00051 0.00009
O22 -0.00084 0.00182 0.00114
O23 -0.00192 0.00017 0.00003
O24 0.00530 -0.00395 0.01067
O25 -0.00153 0.00406 -0.00105
O26 -0.00095 -0.00004 0.00346
O27 -0.00014 0.00232 -0.00441
O28 -0.00037 0.00284 0.00367
O29 0.00276 -0.00060 -0.00295
O30 0.00300 -0.00310 0.00203
O31 0.00187 0.00703 0.00071
O32 -0.00365 -0.00148 0.00135
O33 -0.00095 0.00071 -0.00112
O34 0.00042 0.00243 -0.00272
O35 0.00333 -0.00018 -0.00333
O36 -0.00331 0.00297 -0.00865
K1 0.00043 0.00034 -0.00188
K2 -0.00259 0.00000 -0.00279
K3 -0.00103 0.00015 0.00025
K4 0.00018 -0.00024 -0.00076
K5 -0.00074 0.00075 -0.00013
K6 -0.02308 -0.02610 0.06379
K7 -0.00052 -0.00017 0.00045
K8 -0.00061 0.00143 -0.00182
K9 0.00293 0.00041 -0.00069
K10 -0.00192 -0.00005 -0.00115
K11 0.00243 -0.00008 -0.00133
K12 0.00097 0.00022 0.00112
Nb1 0.00000 -0.00377 -0.00159
Nb2 0.00463 -0.01244 -0.02361
Nb3 -0.00176 -0.00655 0.00276
Nb4 -0.00639 -0.00079 0.00598
Ru1 0.00584 0.01701 -0.00461
Ru2 -0.00179 0.00035 -0.00716
Ru3 -0.00202 0.00055 -0.00499
Ru4 -0.00390 -0.00656 0.00548
Ta1 0.00675 0.01796 -0.00315
Ta2 0.00148 -0.01052 -0.02315
Ta3 0.00021 -0.00048 -0.00328
Ta4 0.00178 -0.00507 0.01173

K7 moved by 0.01500 0.00000 0.00000
O1 0.00158 0.00042 -0.00071
O2 -0.00495 -0.00073 0.00129
O3 -0.00052 0.00031 0.00032
O4 0.00096 0.00205 0.00161
O5 0.00986 0.00127 -0.00313
O6 0.00309 0.00008 0.00255
O7 0.00208 0.00273 0.00153
O8 0.00737 0.00078 -0.00357
O9 0.00188 -0.00067 0.00261
O10 0.00099 0.00411 0.00203
O11 -0.00224 -0.00092 0.00048
O12 0.00247 -0.00334 0.00423
O13 0.00154 -0.00093 -0.00056
O14 0.00580 0.00153 -0.00327
O15 -0.00158 0.00188 -0.00192
O16 -0.00028 0.00695 0.00159
O17 -0.00148 -0.00045 0.00079
O18 -0.00045 0.00211 -0.00277
O19 0.00028 0.00206 0.00122
O20 0.00191 0.00006 -0.00254
O21 0.00257 -0.00093 0.00074
O22 0.00135 0.00245 0.00048
O23 -0.00405 -0.00052 -0.00084
O24 0.00785 -0.00345 0.00930
O25 -0.00257 0.00157 -0.00054
O26 -0.00291 -0.00055 0.00283
O27 -0.00101 0.00079 -0.00118
O28 0.00283 0.00075 0.00227
O29 0.00226 -0.00095 -0.00113
O30 0.00361 -0.00345 0.00331
O31 0.00174 0.00721 0.00355
O32 -0.00188 -0.00064 0.00081
O33 0.00358 -0.00161 0.00035
O34 0.00016 0.00229 0.00043
O35 0.00567 -0.00032 -0.00004
O36 -0.00162 0.00007 -0.00226
K1 0.00059 0.00036 -0.00074
K2 -0.00166 -0.00102 -0.00049
K3 -0.00049 -0.00057 0.00122
K4 0.00342 0.00064 -0.00196
K5 -0.00011 -0.00008 0.00094
K6 -0.00012 -0.00008 -0.00081
K7 -0.07840 0.00209 -0.00247
K8 0.00264 0.00226 -0.00313
K9 0.00049 -0.00007 -0.00045
K10 -0.00105 -0.00109 0.00102
K11 0.00013 -0.00047 -0.00099
K12 0.00063 -0.00003 0.00050
Nb1 0.01329 -0.02181 0.00319
Nb2 0.01421 0.00993 0.01138
Nb3 0.00115 -0.00479 -0.00726
Nb4 -0.00232 0.00037 -0.00367
Ru1 0.00275 -0.00032 0.00086
Ru2 -0.00900 0.00506 -0.00893
Ru3 -0.00913 0.00545 -0.00672
Ru4 -0.00822 -0.00477 -0.01066
Ta1 0.00194 -0.00457 0.00308
Ta2 0.01206 0.01288 0.01185
Ta3 0.01318 -0.01839 -0.00039
Ta4 -0.00187 -0.00300 -0.00523

K7 moved by -0.01500 0.00000 0.00000
O1 -0.00289 0.00002 -0.00139
O2 -0.00310 -0.00033 -0.00063
O3 0.00177 -0.00184 0.00289
O4 0.00178 0.00546 0.00370
O5 -0.00318 -0.00027 0.00039
O6 -0.00496 0.00000 -0.00156
O7 -0.00262 0.00295 0.00192
O8 -0.00562 -0.00027 0.00011
O9 0.00039 0.00004 0.00118
O10 0.00063 0.00137 0.00072
O11 -0.00328 -0.00130 0.00147
O12 0.00510 -0.00390 0.00801
O13 0.00193 -0.00044 -0.00027
O14 -0.00627 0.00039 0.00044
O15 0.00104 -0.00051 0.00136
O16 0.00014 0.00695 0.00171
O17 0.00017 0.00062 -0.00053
O18 -0.00137 0.00212 -0.00340
O19 -0.00004 -0.00043 0.00020
O20 0.00064 -0.00025 -0.00144
O21 -0.00343 0.00001 -0.00154
O22 -0.00314 0.00148 0.00248
O23 0.00661 0.00102 -0.00399
O24 0.00041 -0.00272 0.00480
O25 -0.00143 0.00558 0.00186
O26 0.00618 0.00056 -0.00005
O27 0.00129 0.00041 0.00222
O28 -0.00414 0.00081 0.00157
O29 0.00385 -0.00054 -0.00288
O30 0.00196 -0.00247 0.00145
O31 0.00093 0.00610 0.00257
O32 0.00024 0.00051 -0.00069
O33 -0.00554 0.00238 -0.00280
O34 -0.00087 0.00157 -0.00051
O35 -0.00709 -0.00257 0.00197
O36 -0.00273 0.00057 -0.00350
K1 -0.00065 -0.00058 -0.00057
K2 -0.00002 -0.00066 -0.00083
K3 -0.00054 0.00109 -0.00220
K4 -0.00385 -0.00090 0.00119
K5 -0.00036 0.00156 -0.00268
K6 0.00025 -0.00027 -0.00169
K7 0.07819 -0.00185 0.00447
K8 -0.00453 0.00076 0.00024
K9 -0.00036 0.00010 0.00026
K10 0.00082 -0.00080 0.00077
K11 -0.00061 -0.00031 -0.00047
K12 0.00029 -0.00029 0.00124
Nb1 -0.01500 0.01471 0.00215
Nb2 -0.01368 -0.01573 -0.01476
Nb3 -0.00055 -0.00324 -0.00777
Nb4 -0.00396 0.00100 -0.00366
Ru1 0.00056 -0.00171 -0.00135
Ru2 0.00379 -0.00681 -0.00015
Ru3 0.00384 -0.00590 0.00181
Ru4 0.00475 -0.00204 0.00546
Ta1 -0.00053 -0.00655 0.00148
Ta2 -0.01919 -0.01350 -0.01405
Ta3 -0.01376 0.01840 0.00137
Ta4 0.01175 0.00041 0.01190

K7 moved by -0.00300 0.01470 -0.00002
O1 -0.00148 0.00627 0.00030
O2 -0.00375 -0.00003 -0.00004
O3 0.00162 -0.00165 0.00265
O4 0.00102 0.00232 0.00175
O5 0.00079 0.00303 -0.00112
O6 -0.00054 0.00335 0.00000
O7 -0.00056 0.00804 0.00261
O8 -0.00224 0.00381 -0.00145
O9 0.00171 -0.00150 0.00380
O10 0.00111 -0.00158 0.00006
O11 -0.00322 -0.00140 0.00127
O12 0.00335 -0.00308 0.00567
O13 0.00180 0.00015 0.00025
O14 -0.00052 0.00348 -0.00175
O15 0.00081 -0.00030 0.00092
O16 -0.00010 0.00779 0.00234
O17 -0.00260 -0.00064 0.00129
O18 -0.00098 0.00256 -0.00339
O19 0.00044 -0.00456 -0.00097
O20 0.00114 -0.00032 -0.00179
O21 -0.00137 0.00215 -0.00133
O22 -0.00085 0.00713 0.00174
O23 0.00218 0.00051 -0.00288
O24 0.00435 0.00007 0.00685
O25 -0.00242 0.00208 -0.00025
O26 0.00276 0.00035 0.00071
O27 -0.00013 0.00110 0.00022
O28 -0.00119 0.00678 0.00353
O29 0.00359 -0.00026 -0.00243
O30 0.00362 -0.00427 0.00461
O31 0.00131 0.00595 0.00228
O32 -0.00302 -0.00092 0.00137
O33 -0.00396 0.00446 -0.00284
O34 -0.00031 0.00085 -0.00103
O35 -0.00008 0.00129 0.00169
O36 -0.00250 0.00082 -0.00344
K1 0.00042 0.00062 -0.00046
K2 -0.00092 0.00270 0.00096
K3 -0.00127 0.00014 -0.00219
K4 -0.00020 -0.00111 -0.00049
K5 -0.00100 0.00071 -0.00266
K6 0.00021 0.00007 -0.00088
K7 0.01745 -0.06920 -0.00255
K8 -0.00102 0.00061 -0.00158
K9 -0.00010 0.00051 0.00019
K10 -0.00024 0.00271 0.00244
K11 -0.00039 0.00000 -0.00051
K12 0.00059 -0.00041 0.00035
Nb1 -0.02009 0.00896 0.00239
Nb2 0.00856 -0.00725 0.00360
Nb3 -0.00024 -0.00321 -0.00827
Nb4 -0.00430 0.00153 -0.00468
Ru1 0.00269 0.00008 -0.00131
Ru2 0.00562 0.01198 -0.01609
Ru3 0.00503 0.01311 -0.01336
Ru4 -0.00215 -0.01035 0.00536
Ta1 0.00206 -0.00433 0.00129
Ta2 0.00489 -0.00513 0.00372
Ta3 -0.01949 0.01172 0.00168
Ta4 0.00410 -0.00834 0.01186

K7 moved by 0.00300 -0.01470 0.00002
O1 -0.00042 -0.00580 -0.00259
O2 -0.00430 -0.00104 0.00070
O3 -0.00038 0.00011 0.00057
O4 0.00173 0.00518 0.00356
O5 0.00608 -0.00262 -0.00143
O6 -0.00129 -0.00330 0.00105
O7 0.00002 -0.00239 0.00081
O8 0.00380 -0.00269 -0.00220
O9 0.00055 0.00087 0.00001
O10 0.00049 0.00706 0.00269
O11 -0.00230 -0.00083 0.00069
O12 0.00423 -0.00415 0.00659
O13 0.00167 -0.00151 -0.00108
O14 0.00001 -0.00155 -0.00106
O15 -0.00135 0.00169 -0.00148
O16 -0.00004 0.00611 0.00097
O17 0.00127 0.00081 -0.00103
O18 -0.00085 0.00166 -0.00278
O19 -0.00018 0.00620 0.00240
O20 0.00141 0.00014 -0.00219
O21 0.00052 -0.00305 0.00054
O22 -0.00094 -0.00318 0.00124
O23 0.00039 0.00001 -0.00195
O24 0.00386 -0.00620 0.00718
O25 -0.00157 0.00509 0.00158
O26 0.00050 -0.00036 0.00207
O27 0.00041 0.00010 0.00080
O28 0.00054 -0.00526 0.00051
O29 0.00251 -0.00123 -0.00158
O30 0.00195 -0.00165 0.00013
O31 0.00135 0.00735 0.00384
O32 0.00140 0.00078 -0.00126
O33 0.00201 -0.00370 0.00039
O34 -0.00040 0.00302 0.00094
O35 -0.00131 -0.00417 0.00022
O36 -0.00185 -0.00018 -0.00232
K1 -0.00048 -0.00084 -0.00085
K2 -0.00077 -0.00445 -0.00233
K3 0.00025 0.00039 0.00121
K4 -0.00017 0.00087 -0.00033
K5 0.00052 0.00075 0.00092
K6 -0.00007 -0.00042 -0.00162
K7 -0.01773 0.06940 0.00454
K8 -0.00093 0.00238 -0.00127
K9 0.00023 -0.00048 -0.00038
K10 0.00002 -0.00453 -0.00060
K11 -0.00009 -0.00078 -0.00096
K12 0.00033 0.00008 0.00139
Nb1 0.01820 -0.01630 0.00295
Nb2 -0.00781 0.00177 -0.00673
Nb3 0.00083 -0.00481 -0.00680
Nb4 -0.00197 -0.00017 -0.00262
Ru1 0.00063 -0.00211 0.00082
Ru2 -0.01061 -0.01351 0.00682
Ru3 -0.01054 -0.01376 0.00864
Ru4 -0.00129 0.00357 -0.01054
Ta1 -0.00066 -0.00680 0.00326
Ta2 -0.01225 0.00417 -0.00618
Ta3 0.01911 -0.01148 -0.00070
Ta4 0.00576 0.00572 -0.00519

K7 moved by -0.00475 -0.00580 0.01299
O1 -0.00171 -0.00039 0.00143
O2 -0.00101 -0.00047 -0.00203
O3 0.00054 -0.00067 0.00209
O4 0.00126 0.00366 0.00310
O5 0.00083 -0.00160 0.00218
O6 -0.00123 -0.00268 0.00470
O7 -0.00115 0.00356 0.00498
O8 -0.00176 -0.00201 0.00179
O9 0.00025 0.00106 -0.00022
O10 0.00070 0.00514 0.00292
O11 -0.00280 -0.00109 0.00042
O12 0.00322 -0.00363 0.00543
O13 0.00179 -0.00091 -0.00128
O14 -0.00387 -0.00067 0.00181
O15 -0.00021 0.00065 0.00047
O16 0.00001 0.00653 0.00058
O17 0.00173 0.00119 -0.00106
O18 -0.00201 0.00285 -0.00632
O19 0.00004 0.00390 0.00255
O20 0.00106 -0.00005 -0.00262
O21 0.00038 -0.00251 0.00445
O22 -0.00255 0.00035 0.00622
O23 0.00203 0.00013 -0.00158
O24 0.00384 -0.00577 0.01113
O25 -0.00213 0.00344 0.00097
O26 0.00221 -0.00013 0.00232
O27 -0.00019 0.00051 0.00019
O28 -0.00091 0.00038 0.00472
O29 0.00594 -0.00053 -0.00415
O30 0.00166 -0.00129 -0.00027
O31 0.00142 0.00429 0.00137
O32 0.00183 0.00122 -0.00132
O33 -0.00194 -0.00009 0.00322
O34 -0.00012 -0.00040 -0.00192
O35 -0.00303 -0.00200 0.00561
O36 -0.00318 0.00102 -0.00583
K1 -0.00062 -0.00054 -0.00097
K2 -0.00029 -0.00081 -0.00153
K3 0.00123 -0.00061 0.00163
K4 -0.00302 -0.00044 0.00030
K5 0.00148 -0.00016 0.00120
K6 0.00053 0.00011 -0.00070
K7 0.02089 0.02281 -0.05829
K8 -0.00364 0.00115 -0.00076
K9 -0.00033 0.00004 0.00041
K10 0.00045 -0.00085 0.00018
K11 -0.00066 -0.00031 -0.00039
K12 0.00003 -0.00053 0.00199
Nb1 0.00155 -0.00216 -0.00745
Nb2 0.00289 0.00064 -0.01040
Nb3 -0.00026 -0.00323 -0.00318
Nb4 -0.00393 0.00091 0.00083
Ru1 0.00088 -0.00190 0.00207
Ru2 -0.00674 -0.01843 -0.00003
Ru3 -0.00664 -0.01904 0.00190
Ru4 -0.00591 0.00447 0.01510
Ta1 -0.00020 -0.00659 0.00552
Ta2 -0.00084 0.00326 -0.00962
Ta3 0.00265 0.00174 -0.00903
Ta4 -0.00041 0.00749 0.02515

K7 moved by 0.00475 0.00580 -0.01299
O1 -0.00026 0.00092 -0.00372
O2 -0.00702 -0.00060 0.00268
O3 0.00072 -0.00086 0.00114
O4 0.00149 0.00384 0.00221
O5 0.00582 0.00246 -0.00485
O6 -0.00052 0.00281 -0.00364
O7 0.00042 0.00190 -0.00097
O8 0.00355 0.00266 -0.00532
O9 0.00201 -0.00169 0.00402
O10 0.00092 0.00032 -0.00019
O11 -0.00272 -0.00114 0.00153
O12 0.00437 -0.00361 0.00683
O13 0.00168 -0.00046 0.00045
O14 0.00334 0.00260 -0.00449
O15 -0.00035 0.00074 -0.00105
O16 -0.00015 0.00737 0.00272
O17 -0.00305 -0.00102 0.00131
O18 0.00018 0.00138 0.00013
O19 0.00021 -0.00224 -0.00111
O20 0.00149 -0.00013 -0.00136
O21 -0.00112 0.00150 -0.00522
O22 0.00101 0.00388 -0.00393
O23 0.00054 0.00039 -0.00324
O24 0.00429 -0.00045 0.00288
O25 -0.00187 0.00373 0.00036
O26 0.00107 0.00013 0.00046
O27 0.00047 0.00069 0.00083
O28 0.00034 0.00109 -0.00067
O29 0.00016 -0.00096 0.00015
O30 0.00390 -0.00463 0.00502
O31 0.00125 0.00902 0.00475
O32 -0.00345 -0.00134 0.00144
O33 -0.00015 0.00097 -0.00567
O34 -0.00059 0.00425 0.00184
O35 0.00164 -0.00094 -0.00384
O36 -0.00117 -0.00037 0.00007
K1 0.00056 0.00032 -0.00034
K2 -0.00139 -0.00087 0.00020
K3 -0.00222 0.00112 -0.00259
K4 0.00260 0.00019 -0.00111
K5 -0.00198 0.00165 -0.00295
K6 -0.00040 -0.00046 -0.00180
K7 -0.02116 -0.02266 0.06031
K8 0.00174 0.00185 -0.00210
K9 0.00046 -0.00001 -0.00060
K10 -0.00068 -0.00103 0.00161
K11 0.00017 -0.00046 -0.00107
K12 0.00089 0.00021 -0.00025
Nb1 -0.00300 -0.00539 0.01278
Nb2 -0.00210 -0.00613 0.00733
Nb3 0.00085 -0.00479 -0.01187
Nb4 -0.00234 0.00045 -0.00815
Ru1 0.00245 -0.00013 -0.00255
Ru2 0.00165 0.01705 -0.00911
Ru3 0.00123 0.01821 -0.00678
Ru4 0.00257 -0.01149 -0.02063
Ta1 0.00159 -0.00453 -0.00098
Ta2 -0.00657 -0.00420 0.00710
Ta3 -0.00349 -0.00128 0.01003
Ta4 0.01015 -0.00984 -0.01808

K8 moved by 0.01500 0.00000 0.00000
O1 0.00144 0.00018 -0.00100
O2 -0.00329 -0.00038 -0.00030
O3 0.00126 -0.00102 0.00202
O4 0.00138 0.00512 0.00329
O5 0.00208 -0.00006 -0.00053
O6 -0.00218 0.00125 -0.00098
O7 -0.00044 0.00255 0.00149
O8 -0.00366 -0.00047 -0.00031
O9 -0.00008 0.00064 0.00047
O10 0.00102 0.00379 0.00190
O11 -0.00378 -0.00170 0.00171
O12 0.00421 -0.00364 0.00636
O13 0.00434 -0.00057 -0.00151
O14 -0.00123 0.00076 -0.00049
O15 0.00362 0.00044 0.00202
O16 -0.00031 0.00670 0.00142
O17 0.00460 -0.00042 -0.00087
O18 -0.00018 0.00171 -0.00233
O19 -0.00034 -0.00098 -0.00030
O20 0.00029 -0.00032 -0.00101
O21 -0.00159 -0.00035 -0.00220
O22 0.00425 0.00186 0.00268
O23 0.00707 0.00085 -0.00396
O24 0.00760 -0.00438 0.00645
O25 -0.00150 0.00411 0.00111
O26 0.00736 0.00107 -0.00019
O27 0.00342 -0.00025 0.00170
O28 0.00096 0.00038 0.00181
O29 0.00872 0.00049 -0.00230
O30 0.00321 -0.00298 0.00269
O31 0.00093 0.00493 0.00198
O32 -0.00026 0.00013 -0.00047
O33 0.00155 0.00120 -0.00097
O34 0.00012 0.00230 0.00041
O35 -0.00586 -0.00207 0.00261
O36 -0.00342 0.00076 -0.00471
K1 -0.00088 -0.00028 -0.00051
K2 -0.00020 -0.00039 -0.00081
K3 -0.00032 0.00043 -0.00087
K4 -0.00013 -0.00089 0.00130
K5 0.00328 0.00150 -0.00243
K6 0.00053 -0.00026 -0.00153
K7 0.00344 0.00077 -0.00050
K8 -0.07078 0.00201 0.00111
K9 -0.00012 0.00011 0.00041
K10 0.00027 -0.00104 0.00058
K11 -0.00121 -0.00061 -0.00065
K12 0.00061 -0.00097 0.00261
Nb1 0.01383 0.00913 0.01451
Nb2 0.01530 -0.01958 -0.00184
Nb3 0.00155 -0.00287 -0.00619
Nb4 -0.01020 -0.00109 -0.01298
Ru1 -0.00481 0.00504 -0.00479
Ru2 0.00894 -0.01558 -0.00435
Ru3 -0.00158 0.00052 -0.00142
Ru4 0.01048 0.00598 0.00817
Ta1 0.00165 -0.00615 0.00293
Ta2 -0.01020 -0.00262 -0.01021
Ta3 -0.00637 0.00684 -0.00393
Ta4 0.00565 -0.00167 0.00367

K8 moved by -0.01500 0.00000 0.00000
O1 -0.00341 0.00033 -0.00125
O2 -0.00475 -0.00069 0.00096
O3 -0.00001 -0.00051 0.00120
O4 0.00137 0.00241 0.00203
O5 0.00455 0.00108 -0.00221
O6 0.00052 -0.00094 0.00199
O7 -0.00008 0.00316 0.00191
O8 0.00545 0.00093 -0.00314
O9 0.00234 -0.00127 0.00332
O10 0.00059 0.00167 0.00084
O11 -0.00173 -0.00052 0.00024
O12 0.00338 -0.00359 0.00590
O13 -0.00085 -0.00079 0.00062
O14 0.00069 0.00114 -0.00235
O15 -0.00396 0.00114 -0.00255
O16 0.00017 0.00721 0.00189
O17 -0.00597 0.00062 0.00113
O18 -0.00164 0.00252 -0.00385
O19 0.00059 0.00261 0.00172
O20 0.00226 0.00013 -0.00296
O21 0.00093 -0.00073 0.00128
O22 -0.00680 0.00213 0.00010
O23 -0.00443 -0.00031 -0.00085
O24 0.00023 -0.00182 0.00776
O25 -0.00250 0.00305 0.00022
O26 -0.00401 -0.00110 0.00296
O27 -0.00293 0.00129 -0.00079
O28 -0.00101 0.00101 0.00239
O29 -0.00267 -0.00201 -0.00174
O30 0.00235 -0.00294 0.00205
O31 0.00173 0.00837 0.00414
O32 -0.00137 -0.00026 0.00059
O33 -0.00392 -0.00044 -0.00137
O34 -0.00084 0.00155 -0.00049
O35 0.00447 -0.00079 -0.00063
O36 -0.00093 -0.00012 -0.00105
K1 0.00082 0.00005 -0.00081
K2 -0.00149 -0.00131 -0.00052
K3 -0.00070 0.00009 -0.00011
K4 -0.00027 0.00064 -0.00212
K5 -0.00371 -0.00002 0.00066
K6 -0.00040 -0.00009 -0.00096
K7 -0.00373 -0.00059 0.00248
K8 0.06895 0.00093 -0.00395
K9 0.00025 -0.00008 -0.00061
K10 -0.00050 -0.00082 0.00122
K11 0.00073 -0.00014 -0.00081
K12 0.00032 0.00065 -0.00087
Nb1 -0.01521 -0.01635 -0.00894
Nb2 -0.01445 0.01370 -0.00131
Nb3 -0.00096 -0.00515 -0.00889
Nb4 0.00386 0.00248 0.00571
Ru1 0.00808 -0.00714 0.00430
Ru2 -0.01421 0.01418 -0.00472
Ru3 -0.00377 -0.00105 -0.00347
Ru4 -0.01400 -0.01300 -0.01361
Ta1 -0.00026 -0.00497 0.00159
Ta2 0.00297 0.00173 0.00771
Ta3 0.00571 -0.00641 0.00493
Ta4 0.00416 -0.00089 0.00306

K8 moved by -0.00300 0.01470 -0.00002
O1 -0.00159 0.00602 0.00044
O2 -0.00420 -0.00082 0.00054
O3 0.00102 -0.00192 0.00328
O4 0.00181 -0.00148 0.00099
O5 0.00168 -0.00029 -0.00035
O6 0.00059 -0.00094 0.00206
O7 -0.00018 0.00342 0.00222
O8 0.00199 0.00067 -0.00229
O9 0.00230 -0.00131 0.00331
O10 0.00103 -0.00165 0.00008
O11 -0.00438 -0.00185 0.00205
O12 0.00368 -0.00324 0.00592
O13 0.00182 0.00517 -0.00018
O14 0.00011 0.00152 -0.00187
O15 -0.00004 0.00381 -0.00082
O16 -0.00006 0.00769 0.00227
O17 -0.00233 0.00579 -0.00117
O18 -0.00025 0.00098 -0.00128
O19 -0.00017 -0.00056 -0.00014
O20 0.00157 0.00048 -0.00247
O21 -0.00070 0.00003 -0.00088
O22 -0.00248 0.00696 0.00245
O23 0.00053 0.00256 -0.00237
O24 0.00188 0.00029 0.00775
O25 -0.00201 0.00265 -0.00024
O26 0.00202 0.00079 0.00145
O27 -0.00112 0.00351 -0.00083
O28 -0.00033 0.00703 0.00381
O29 0.00269 0.00184 -0.00101
O30 0.00266 -0.00252 0.00200
O31 0.00095 0.00552 0.00231
O32 -0.00108 -0.00030 0.00026
O33 -0.00241 0.00403 -0.00353
O34 -0.00038 0.00090 -0.00103
O35 0.00061 -0.00111 0.00037
O36 -0.00274 0.00099 -0.00368
K1 -0.00006 0.00358 0.00085
K2 -0.00053 -0.00013 -0.00054
K3 -0.00037 0.00010 -0.00099
K4 -0.00098 -0.00020 -0.00212
K5 -0.00030 -0.00025 -0.00096
K6 -0.00011 0.00027 -0.00096
K7 -0.00009 -0.00077 0.00082
K8 0.01357 -0.06731 -0.00356
K9 0.00018 0.00023 0.00028
K10 -0.00028 -0.00058 0.00122
K11 -0.00019 0.00317 0.00080
K12 -0.00037 -0.00019 -0.00088
Nb1 0.00689 -0.00866 0.00704
Nb2 -0.01928 0.00806 -0.00128
Nb3 0.00114 -0.00251 -0.00886
Nb4 -0.00354 -0.00652 0.00587
Ru1 0.00890 0.01304 -0.01120
Ru2 -0.01945 0.00753 -0.00478
Ru3 -0.00218 0.00099 -0.00345
Ru4 0.00559 -0.00852 0.00200
Ta1 0.00021 -0.00499 0.00208
Ta2 -0.00426 -0.00737 0.00756
Ta3 0.00888 0.01682 -0.01112
Ta4 0.00415 -0.00045 0.00276

K8 moved by 0.00300 -0.01470 0.00002
O1 -0.00036 -0.00556 -0.00270
O2 -0.00384 -0.00025 0.00013
O3 0.00024 0.00038 -0.00007
O4 0.00092 0.00899 0.00433
O5 0.00497 0.00131 -0.00240
O6 -0.00226 0.00123 -0.00105
O7 -0.00034 0.00230 0.00119
O8 -0.00019 -0.00018 -0.00117
O9 -0.00003 0.00068 0.00049
O10 0.00060 0.00713 0.00266
O11 -0.00113 -0.00037 -0.00009
O12 0.00389 -0.00399 0.00634
O13 0.00167 -0.00648 -0.00068
O14 -0.00063 0.00037 -0.00098
O15 -0.00035 -0.00219 0.00022
O16 -0.00008 0.00621 0.00104
O17 0.00074 -0.00492 0.00121
O18 -0.00159 0.00325 -0.00489
O19 0.00042 0.00220 0.00157
O20 0.00099 -0.00066 -0.00152
O21 0.00005 -0.00110 -0.00002
O22 0.00063 -0.00304 0.00055
O23 0.00205 -0.00202 -0.00242
O24 0.00594 -0.00649 0.00646
O25 -0.00199 0.00451 0.00157
O26 0.00142 -0.00133 0.00150
O27 0.00159 -0.00249 0.00174
O28 -0.00023 -0.00560 0.00023
O29 0.00340 -0.00335 -0.00304
O30 0.00290 -0.00340 0.00275
O31 0.00172 0.00778 0.00382
O32 -0.00056 0.00016 -0.00014
O33 0.00007 -0.00333 0.00127
O34 -0.00033 0.00294 0.00095
O35 -0.00200 -0.00176 0.00159
O36 -0.00161 -0.00034 -0.00209
K1 0.00000 -0.00375 -0.00212
K2 -0.00115 -0.00157 -0.00079
K3 -0.00064 0.00042 0.00001
K4 0.00058 -0.00003 0.00131
K5 -0.00020 0.00173 -0.00078
K6 0.00025 -0.00061 -0.00154
K7 -0.00013 0.00097 0.00112
K8 -0.01543 0.07023 0.00073
K9 -0.00006 -0.00020 -0.00047
K10 0.00006 -0.00128 0.00058
K11 -0.00030 -0.00399 -0.00230
K12 0.00129 -0.00013 0.00261
Nb1 -0.00848 0.00114 -0.00172
Nb2 0.02034 -0.01373 -0.00188
Nb3 -0.00055 -0.00551 -0.00618
Nb4 -0.00279 0.00796 -0.01313
Ru1 -0.00541 -0.01491 0.01052
Ru2 0.01403 -0.00912 -0.00430
Ru3 -0.00317 -0.00152 -0.00145
Ru4 -0.00894 0.00177 -0.00723
Ta1 0.00120 -0.00614 0.00249
Ta2 -0.00301 0.00644 -0.01007
Ta3 -0.00983 -0.01668 0.01232
Ta4 0.00566 -0.00211 0.00396

K8 moved by -0.00475 -0.00580 0.01299
O1 -0.00149 -0.00024 0.00116
O2 -0.00429 -0.00049 -0.00019
O3 -0.00018 0.00081 -0.00041
O4 0.00123 0.00644 0.00435
O5 0.00591 0.00184 -0.00254
O6 -0.00103 0.00029 0.00086
O7 -0.00024 0.00282 0.00095
O8 0.00097 -0.00012 -0.00079
O9 0.00120 -0.00036 0.00253
O10 0.00082 0.00536 0.00293
O11 -0.00073 -0.00004 -0.00009
O12 0.00273 -0.00304 0.00299
O13 -0.00006 -0.00121 0.00450
O14 0.00269 0.00094 -0.00374
O15 -0.00047 -0.00174 0.00373
O16 0.00001 0.00683 0.00083
O17 -0.00335 -0.00300 0.00371
O18 -0.00181 0.00354 -0.00521
O19 -0.00005 0.00041 0.00098
O20 0.00384 -0.00005 -0.00400
O21 -0.00077 -0.00062 -0.00086
O22 -0.00144 0.00153 0.00341
O23 -0.00318 -0.00169 0.00127
O24 0.00441 -0.00492 0.01306
O25 -0.00184 0.00103 -0.00123
O26 -0.00279 -0.00096 0.00537
O27 0.00069 -0.00131 0.00532
O28 -0.00104 0.00029 0.00465
O29 -0.00075 -0.00173 0.00253
O30 0.00172 -0.00235 -0.00046
O31 0.00129 0.00672 0.00343
O32 -0.00100 -0.00005 -0.00044
O33 -0.00013 -0.00229 0.00435
O34 -0.00024 -0.00014 -0.00166
O35 -0.00030 -0.00156 0.00187
O36 -0.00234 0.00006 -0.00294
K1 0.00045 0.00001 -0.00135
K2 -0.00131 -0.00123 -0.00088
K3 -0.00096 -0.00020 0.00069
K4 0.00161 -0.00101 0.00159
K5 -0.00287 0.00044 -0.00028
K6 -0.00031 -0.00010 -0.00086
K7 -0.00302 -0.00026 0.00157
K8 0.02314 0.02687 -0.06917
K9 0.00046 0.00029 0.00038
K10 -0.00046 -0.00080 0.00120
K11 0.00024 -0.00037 -0.00142
K12 0.00227 -0.00109 0.00304
Nb1 0.00258 -0.00002 -0.00563
Nb2 0.00326 -0.00123 -0.01100
Nb3 -0.00034 -0.00520 -0.00492
Nb4 -0.00738 0.01000 0.01778
Ru1 -0.00167 -0.01947 0.00387
Ru2 -0.00007 0.00138 -0.01340
Ru3 -0.00321 -0.00110 -0.00007
Ru4 0.00041 -0.00012 -0.01064
Ta1 0.00008 -0.00500 0.00584
Ta2 -0.00924 0.01060 0.02091
Ta3 -0.00590 -0.02231 0.00521
Ta4 0.00426 -0.00113 0.00729

K8 moved by 0.00475 0.00580 -0.01299
O1 -0.00067 0.00049 -0.00283
O2 -0.00375 -0.00058 0.00085
O3 0.00143 -0.00234 0.00363
O4 0.00152 0.00105 0.00095
O5 0.00073 -0.00081 -0.00020
O6 -0.00062 0.00001 0.00018
O7 -0.00028 0.00289 0.00246
O8 0.00083 0.00060 -0.00266
O9 0.00105 -0.00027 0.00126
O10 0.00079 0.00012 -0.00018
O11 -0.00477 -0.00219 0.00204
O12 0.00484 -0.00419 0.00924
O13 0.00380 0.00016 -0.00610
O14 -0.00320 0.00095 0.00088
O15 0.00000 0.00327 -0.00433
O16 -0.00015 0.00707 0.00248
O17 0.00199 0.00334 -0.00351
O18 -0.00002 0.00069 -0.00097
O19 0.00030 0.00124 0.00045
O20 -0.00129 -0.00014 0.00002
O21 0.00012 -0.00046 -0.00004
O22 -0.00032 0.00235 -0.00040
O23 0.00574 0.00225 -0.00594
O24 0.00353 -0.00138 0.00117
O25 -0.00216 0.00611 0.00256
O26 0.00605 0.00081 -0.00251
O27 -0.00033 0.00246 -0.00443
O28 0.00042 0.00119 -0.00062
O29 0.00685 0.00018 -0.00671
O30 0.00385 -0.00357 0.00522
O31 0.00138 0.00658 0.00269
O32 -0.00064 -0.00009 0.00056
O33 -0.00214 0.00309 -0.00661
O34 -0.00047 0.00399 0.00157
O35 -0.00108 -0.00130 0.00009
O36 -0.00203 0.00059 -0.00283
K1 -0.00051 -0.00025 0.00003
K2 -0.00037 -0.00047 -0.00045
K3 -0.00005 0.00072 -0.00168
K4 -0.00198 0.00076 -0.00238
K5 0.00243 0.00104 -0.00147
K6 0.00044 -0.00025 -0.00164
K7 0.00274 0.00046 0.00038
K8 -0.02507 -0.02389 0.06644
K9 -0.00033 -0.00027 -0.00057
K10 0.00024 -0.00106 0.00060
K11 -0.00073 -0.00039 -0.00004
K12 -0.00139 0.00078 -0.00133
Nb1 -0.00419 -0.00749 0.01088
Nb2 -0.00262 -0.00424 0.00785
Nb3 0.00094 -0.00282 -0.01009
Nb4 0.00117 -0.00886 -0.02546
Ru1 0.00506 0.01776 -0.00441
Ru2 -0.00497 -0.00314 0.00429
Ru3 -0.00215 0.00057 -0.00485
Ru4 -0.00373 -0.00664 0.00546
Ta1 0.00134 -0.00612 -0.00127
Ta2 0.00184 -0.01122 -0.02300
Ta3 0.00506 0.02225 -0.00417
Ta4 0.00554 -0.00143 -0.00056

K9 moved by 0.01500 0.00000 0.00000
O1 -0.00146 -0.00163 -0.00228
O2 0.00271 0.00023 -0.00143
O3 -0.00058 0.00036 0.00025
O4 0.00118 0.00352 0.00250
O5 0.00225 -0.00004 -0.00060
O6 -0.00001 -0.00034 0.00143
O7 -0.00014 0.00419 0.00232
O8 -0.00014 0.00003 -0.00073
O9 0.00171 -0.00055 0.00236
O10 0.00059 0.00279 0.00133
O11 -0.00404 -0.00170 0.00190
O12 0.00703 -0.00475 0.00824
O13 0.00135 -0.00252 -0.00154
O14 -0.00540 0.00024 0.00013
O15 0.00015 0.00067 0.00002
O16 0.00020 0.00824 0.00238
O17 -0.00012 0.00028 -0.00036
O18 -0.00225 0.00334 -0.00472
O19 0.00251 0.00079 0.00027
O20 -0.00362 -0.00075 -0.00045
O21 0.00310 -0.00145 0.00168
O22 -0.00054 0.00265 0.00201
O23 0.00772 0.00097 -0.00438
O24 0.00261 -0.00284 0.00489
O25 0.00037 0.00368 0.00080
O26 0.00231 0.00017 0.00082
O27 -0.00108 0.00081 -0.00128
O28 0.00019 0.00111 0.00251
O29 0.00941 0.00016 -0.00337
O30 0.00716 -0.00256 0.00445
O31 0.00369 0.00774 0.00311
O32 0.00593 0.00057 -0.00170
O33 -0.00048 0.00027 -0.00043
O34 0.00281 0.00121 0.00003
O35 -0.00150 -0.00162 0.00185
O36 0.00207 -0.00127 -0.00088
K1 0.00001 -0.00092 0.00109
K2 -0.00066 -0.00070 -0.00103
K3 0.00015 0.00076 -0.00059
K4 -0.00115 -0.00028 -0.00027
K5 0.00014 0.00065 -0.00114
K6 0.00364 0.00052 -0.00289
K7 0.00030 0.00002 0.00064
K8 -0.00116 0.00159 -0.00100
K9 -0.07763 0.00153 -0.00309
K10 0.00357 -0.00016 -0.00076
K11 -0.00018 -0.00116 0.00105
K12 -0.00037 -0.00039 0.00103
Nb1 -0.00776 -0.00525 -0.00652
Nb2 0.00123 -0.00314 -0.00150
Nb3 -0.00662 0.00303 -0.01343
Nb4 0.01133 0.01450 0.01020
Ru1 0.00278 -0.00031 0.00088
Ru2 -0.00165 -0.00170 -0.00414
Ru3 -0.00930 0.00551 -0.00677
Ru4 -0.00812 -0.00533 -0.01050
Ta1 0.01516 -0.02455 0.00133
Ta2 0.01057 0.01172 0.01183
Ta3 0.00082 0.00108 0.00125
Ta4 0.01921 -0.01901 0.00319

K9 moved by -0.01500 0.00000 0.00000
O1 -0.00049 0.00217 0.00001
O2 -0.01070 -0.00133 0.00208
O3 0.00183 -0.00191 0.00298
O4 0.00156 0.00399 0.00280
O5 0.00439 0.00106 -0.00214
O6 -0.00165 0.00064 -0.00041
O7 -0.00038 0.00153 0.00109
O8 0.00194 0.00045 -0.00273
O9 0.00056 -0.00008 0.00145
O10 0.00103 0.00268 0.00142
O11 -0.00149 -0.00052 0.00005
O12 0.00034 -0.00267 0.00398
O13 0.00213 0.00114 0.00070
O14 0.00488 0.00168 -0.00297
O15 -0.00070 0.00072 -0.00060
O16 -0.00035 0.00565 0.00092
O17 -0.00120 -0.00011 0.00062
O18 0.00042 0.00090 -0.00146
O19 -0.00224 0.00088 0.00112
O20 0.00617 0.00055 -0.00354
O21 -0.00356 0.00024 -0.00270
O22 -0.00126 0.00126 0.00100
O23 -0.00522 -0.00047 -0.00047
O24 0.00544 -0.00353 0.00918
O25 -0.00503 0.00356 0.00033
O26 0.00096 -0.00017 0.00196
O27 0.00136 0.00039 0.00230
O28 -0.00080 0.00036 0.00153
O29 -0.00326 -0.00163 -0.00061
O30 -0.00137 -0.00314 0.00034
O31 -0.00105 0.00555 0.00306
O32 -0.00760 -0.00067 0.00181
O33 -0.00170 0.00069 -0.00188
O34 -0.00285 0.00255 0.00008
O35 0.00012 -0.00124 0.00011
O36 -0.00664 0.00208 -0.00474
K1 -0.00006 0.00071 -0.00241
K2 -0.00102 -0.00100 -0.00030
K3 -0.00117 -0.00024 -0.00039
K4 0.00076 0.00005 -0.00054
K5 -0.00062 0.00083 -0.00060
K6 -0.00355 -0.00089 0.00043
K7 -0.00055 0.00018 0.00131
K8 -0.00078 0.00142 -0.00185
K9 0.07777 -0.00162 0.00285
K10 -0.00375 -0.00168 0.00252
K11 -0.00031 0.00038 -0.00250
K12 0.00128 0.00005 0.00070
Nb1 0.00615 -0.00216 0.01191
Nb2 -0.00051 -0.00243 -0.00163
Nb3 0.00729 -0.01100 -0.00163
Nb4 -0.01743 -0.01289 -0.01727
Ru1 0.00055 -0.00173 -0.00135
Ru2 -0.00350 0.00002 -0.00497
Ru3 0.00387 -0.00610 0.00187
Ru4 0.00479 -0.00155 0.00519
Ta1 -0.01396 0.01379 0.00323
Ta2 -0.01804 -0.01280 -0.01451
Ta3 -0.00158 -0.00072 -0.00028
Ta4 -0.00923 0.01612 0.00353

K9 moved by -0.00300 0.01470 -0.00002
O1 -0.00141 -0.00115 -0.00207
O2 -0.00519 0.00131 0.00079
O3 0.00166 -0.00167 0.00271
O4 0.00146 0.00439 0.00323
O5 0.00114 -0.00028 -0.00006
O6 0.00001 -0.00117 0.00276
O7 0.00009 -0.00237 0.00002
O8 0.00123 0.00074 -0.00216
O9 0.00177 -0.00152 0.00403
O10 0.00079 0.00344 0.00197
O11 -0.00452 -0.00183 0.00221
O12 0.00267 -0.00121 0.00546
O13 0.00143 -0.00197 -0.00128
O14 0.00082 0.00128 -0.00207
O15 -0.00044 0.00120 -0.00073
O16 0.00016 0.00182 0.00021
O17 -0.00082 -0.00012 0.00027
O18 0.00049 0.00099 -0.00158
O19 -0.00014 0.00661 0.00152
O20 0.00248 0.00031 -0.00268
O21 -0.00155 0.00246 -0.00262
O22 -0.00093 0.00135 0.00080
O23 0.00112 0.00286 -0.00282
O24 0.00352 -0.00258 0.00646
O25 -0.00267 0.00971 0.00215
O26 0.00155 -0.00025 0.00157
O27 -0.00012 0.00110 0.00021
O28 -0.00027 -0.00050 0.00093
O29 0.00353 0.00186 -0.00154
O30 0.00346 0.00096 0.00171
O31 0.00098 0.01325 0.00493
O32 -0.00402 0.00376 0.00004
O33 -0.00141 0.00100 -0.00170
O34 -0.00094 0.00823 0.00154
O35 -0.00022 -0.00096 0.00057
O36 -0.00496 0.00419 -0.00463
K1 -0.00079 -0.00024 -0.00233
K2 -0.00072 -0.00107 -0.00113
K3 -0.00003 0.00103 -0.00032
K4 -0.00033 0.00346 0.00119
K5 -0.00039 0.00109 -0.00062
K6 0.00006 -0.00106 -0.00144
K7 -0.00028 0.00059 0.00125
K8 -0.00084 0.00172 -0.00105
K9 0.01719 -0.07253 -0.00052
K10 -0.00018 -0.00193 0.00082
K11 -0.00099 -0.00042 -0.00254
K12 0.00038 0.00350 0.00252
Nb1 -0.00145 -0.01111 0.01207
Nb2 -0.00082 -0.00171 -0.00249
Nb3 0.00962 0.01202 -0.02215
Nb4 0.00506 -0.00435 0.00149
Ru1 0.00227 0.00009 -0.00123
Ru2 -0.00322 -0.00017 -0.00502
Ru3 0.00547 0.01325 -0.01393
Ru4 -0.00201 -0.01034 0.00487
Ta1 -0.01947 0.00624 0.00328
Ta2 0.00455 -0.00532 0.00389
Ta3 0.00092 0.00139 -0.00055
Ta4 -0.01473 0.01061 0.00381

K9 moved by 0.00300 -0.01470 0.00002
O1 -0.00053 0.00167 -0.00021
O2 -0.00264 -0.00300 0.00005
O3 -0.00039 0.00014 0.00051
O4 0.00128 0.00311 0.00208
O5 0.00549 0.00131 -0.00267
O6 -0.00166 0.00147 -0.00173
O7 -0.00062 0.00807 0.00339
O8 0.00058 -0.00027 -0.00129
O9 0.00050 0.00089 -0.00024
O10 0.00082 0.00203 0.00078
O11 -0.00099 -0.00040 -0.00026
O12 0.00478 -0.00626 0.00683
O13 0.00203 0.00061 0.00044
O14 -0.00135 0.00061 -0.00077
O15 -0.00011 0.00019 0.00016
O16 -0.00029 0.01208 0.00309
O17 -0.00050 0.00029 -0.00002
O18 -0.00233 0.00324 -0.00460
O19 0.00040 -0.00491 -0.00011
O20 0.00008 -0.00049 -0.00131
O21 0.00108 -0.00370 0.00159
O22 -0.00087 0.00257 0.00221
O23 0.00144 -0.00237 -0.00205
O24 0.00452 -0.00379 0.00759
O25 -0.00137 -0.00250 -0.00081
O26 0.00173 0.00025 0.00122
O27 0.00041 0.00010 0.00083
O28 -0.00033 0.00196 0.00311
O29 0.00258 -0.00333 -0.00242
O30 0.00229 -0.00663 0.00301
O31 0.00167 0.00001 0.00122
O32 0.00213 -0.00323 -0.00013
O33 -0.00077 -0.00004 -0.00060
O34 0.00028 -0.00443 -0.00162
O35 -0.00116 -0.00190 0.00139
O36 0.00040 -0.00337 -0.00099
K1 0.00073 0.00001 0.00102
K2 -0.00096 -0.00063 -0.00020
K3 -0.00099 -0.00051 -0.00066
K4 -0.00007 -0.00375 -0.00203
K5 -0.00009 0.00039 -0.00111
K6 0.00009 0.00072 -0.00106
K7 0.00004 -0.00039 0.00069
K8 -0.00110 0.00128 -0.00180
K9 -0.01698 0.07254 0.00027
K10 -0.00007 0.00006 0.00099
K11 0.00051 -0.00034 0.00109
K12 0.00055 -0.00377 -0.00074
Nb1 -0.00014 0.00372 -0.00669
Nb2 0.00153 -0.00385 -0.00067
Nb3 -0.00922 -0.02027 0.00734
Nb4 -0.01138 0.00562 -0.00883
Ru1 0.00106 -0.00213 0.00075
Ru2 -0.00192 -0.00152 -0.00406
Ru3 -0.01068 -0.01363 0.00884
Ru4 -0.00135 0.00344 -0.01019
Ta1 0.02049 -0.01725 0.00128
Ta2 -0.01181 0.00456 -0.00633
Ta3 -0.00168 -0.00103 0.00153
Ta4 0.02490 -0.01328 0.00291

K9 moved by -0.00475 -0.00580 0.01299
O1 -0.00110 0.00004 -0.00091
O2 -0.00759 -0.00210 0.00401
O3 0.00049 -0.00068 0.00197
O4 0.00140 0.00371 0.00188
O5 0.00605 0.00173 -0.00283
O6 -0.00194 0.00181 -0.00214
O7 -0.00034 0.00579 0.00348
O8 0.00418 0.00046 -0.00408
O9 0.00034 0.00104 -0.00017
O10 0.00088 0.00200 0.00029
O11 -0.00032 0.00003 -0.00033
O12 0.00433 -0.00551 0.01059
O13 0.00158 -0.00095 -0.00006
O14 0.00041 0.00079 -0.00052
O15 -0.00132 0.00140 -0.00330
O16 -0.00014 0.00941 0.00312
O17 -0.00091 0.00007 -0.00025
O18 -0.00108 0.00220 -0.00258
O19 -0.00078 0.00113 0.00404
O20 0.00187 -0.00027 -0.00110
O21 0.00018 -0.00232 0.00349
O22 -0.00079 -0.00103 -0.00035
O23 -0.00199 -0.00128 0.00039
O24 0.00344 -0.00314 0.00637
O25 -0.00271 0.00287 0.00328
O26 0.00129 0.00002 0.00081
O27 -0.00020 0.00050 0.00015
O28 -0.00004 -0.00160 0.00009
O29 0.00065 -0.00149 0.00245
O30 0.00236 -0.00600 0.00663
O31 0.00003 0.00252 0.00547
O32 -0.00313 -0.00244 0.00353
O33 -0.00215 0.00110 -0.00421
O34 -0.00109 0.00139 0.00262
O35 0.00234 -0.00128 -0.00125
O36 -0.00294 -0.00042 0.00149
K1 0.00171 -0.00094 0.00143
K2 -0.00131 -0.00127 0.00043
K3 -0.00111 -0.00019 -0.00076
K4 0.00039 -0.00008 -0.00116
K5 -0.00064 0.00087 -0.00057
K6 -0.00267 -0.00052 -0.00059
K7 -0.00053 0.00012 0.00147
K8 -0.00050 0.00181 -0.00091
K9 0.02149 0.02711 -0.05899
K10 -0.00289 -0.00124 0.00166
K11 0.00151 -0.00129 0.00130
K12 0.00100 -0.00010 0.00008
Nb1 -0.00648 0.00474 0.02443
Nb2 -0.00043 -0.00272 0.00285
Nb3 -0.00506 -0.02504 0.00002
Nb4 -0.00053 0.00443 -0.01247
Ru1 0.00133 -0.00184 0.00200
Ru2 -0.00320 0.00022 -0.00093
Ru3 -0.00686 -0.01882 0.00210
Ru4 -0.00559 0.00626 0.01492
Ta1 0.00354 -0.00351 -0.00733
Ta2 -0.00083 0.00312 -0.00885
Ta3 -0.00119 -0.00071 0.00393
Ta4 0.00763 0.00007 -0.00614

K9 moved by 0.00475 0.00580 -0.01299
O1 -0.00084 0.00047 -0.00138
O2 -0.00045 0.00087 -0.00328
O3 0.00075 -0.00085 0.00124
O4 0.00134 0.00380 0.00343
O5 0.00059 -0.00071 0.00009
O6 0.00028 -0.00152 0.00315
O7 -0.00019 -0.00010 -0.00009
O8 -0.00239 0.00002 0.00064
O9 0.00192 -0.00166 0.00397
O10 0.00074 0.00347 0.00246
O11 -0.00519 -0.00225 0.00228
O12 0.00317 -0.00186 0.00172
O13 0.00189 -0.00042 -0.00077
O14 -0.00094 0.00110 -0.00233
O15 0.00077 -0.00001 0.00275
O16 0.00000 0.00450 0.00020
O17 -0.00042 0.00010 0.00051
O18 -0.00074 0.00203 -0.00358
O19 0.00126 0.00078 -0.00326
O20 0.00067 0.00008 -0.00287
O21 -0.00076 0.00120 -0.00455
O22 -0.00102 0.00492 0.00336
O23 0.00458 0.00175 -0.00539
O24 0.00459 -0.00322 0.00768
O25 -0.00126 0.00429 -0.00194
O26 0.00199 -0.00002 0.00197
O27 0.00049 0.00070 0.00090
O28 -0.00057 0.00306 0.00394
O29 0.00548 0.00006 -0.00628
O30 0.00330 0.00024 -0.00192
O31 0.00240 0.01049 0.00130
O32 0.00149 0.00248 -0.00349
O33 -0.00002 -0.00015 0.00190
O34 0.00035 0.00248 -0.00270
O35 -0.00372 -0.00159 0.00321
O36 -0.00150 0.00113 -0.00710
K1 -0.00180 0.00073 -0.00276
K2 -0.00038 -0.00043 -0.00176
K3 0.00008 0.00071 -0.00023
K4 -0.00077 -0.00015 0.00035
K5 0.00015 0.00061 -0.00117
K6 0.00277 0.00017 -0.00191
K7 0.00029 0.00007 0.00048
K8 -0.00143 0.00119 -0.00194
K9 -0.02136 -0.02698 0.05883
K10 0.00270 -0.00062 0.00015
K11 -0.00196 0.00051 -0.00274
K12 -0.00007 -0.00024 0.00165
Nb1 0.00500 -0.01240 -0.01941
Nb2 0.00113 -0.00283 -0.00599
Nb3 0.00558 0.01662 -0.01504
Nb4 -0.00582 -0.00316 0.00506
Ru1 0.00201 -0.00020 -0.00251
Ru2 -0.00194 -0.00189 -0.00815
Ru3 0.00155 0.01862 -0.00703
Ru4 0.00214 -0.01292 -0.01994
Ta1 -0.00206 -0.00772 0.01186
Ta2 -0.00639 -0.00391 0.00649
Ta3 0.00045 0.00108 -0.00291
Ta4 0.00209 -0.00253 0.01287

K10 moved by 0.01500 0.00000 0.00000
O1 -0.00076 0.00182 -0.00031
O2 -0.00541 -0.00113 0.00130
O3 0.00402 -0.00101 0.00304
O4 0.00116 0.00366 0.00252
O5 0.00897 0.00013 -0.00232
O6 -0.00226 0.00136 -0.00135
O7 -0.00002 0.00454 0.00257
O8 0.00720 0.00134 -0.00304
O9 0.00172 -0.00048 0.00250
O10 0.00339 0.00410 0.00114
O11 -0.00220 -0.00095 0.00045
O12 0.00245 -0.00241 0.00456
O13 0.00220 -0.00028 0.00002
O14 0.00614 0.00206 -0.00314
O15 -0.00147 0.00104 -0.00202
O16 -0.00063 0.00508 0.00049
O17 -0.00125 -0.00005 0.00090
O18 -0.00022 0.00181 -0.00252
O19 0.00433 0.00193 0.00205
O20 0.00750 0.00054 -0.00402
O21 0.00280 -0.00027 0.00028
O22 -0.00056 0.00260 0.00201
O23 -0.00391 -0.00034 -0.00085
O24 0.00783 -0.00451 0.00921
O25 -0.00060 0.00331 0.00041
O26 0.00026 -0.00063 0.00239
O27 0.00057 0.00063 0.00072
O28 -0.00073 -0.00074 0.00090
O29 0.00205 -0.00091 -0.00104
O30 0.00600 -0.00389 0.00268
O31 0.00112 0.00670 0.00299
O32 -0.00625 -0.00100 0.00172
O33 -0.00045 0.00021 -0.00064
O34 0.00216 0.00232 0.00029
O35 -0.00005 -0.00122 0.00039
O36 -0.00369 0.00064 -0.00501
K1 0.00355 0.00064 -0.00230
K2 -0.00072 -0.00154 0.00114
K3 -0.00149 0.00008 -0.00035
K4 0.00061 0.00039 -0.00052
K5 -0.00041 0.00080 -0.00045
K6 0.00010 -0.00093 0.00051
K7 -0.00106 -0.00021 0.00114
K8 -0.00058 0.00140 -0.00173
K9 0.00370 0.00070 -0.00166
K10 -0.07422 -0.00480 -0.00119
K11 -0.00006 -0.00023 -0.00111
K12 0.00084 -0.00025 0.00051
Nb1 0.01423 0.00759 0.01682
Nb2 0.00180 -0.00225 0.00002
Nb3 0.00155 -0.00325 -0.00649
Nb4 -0.00976 -0.00160 -0.01239
Ru1 0.00239 -0.00143 0.00002
Ru2 -0.00889 -0.00280 -0.01241
Ru3 0.00900 -0.01492 -0.00306
Ru4 -0.00081 -0.00421 -0.00225
Ta1 0.01680 0.00718 0.01593
Ta2 0.01136 -0.01870 -0.00239
Ta3 -0.00753 0.00739 -0.00548
Ta4 -0.00183 0.00490 -0.00158

K10 moved by -0.01500 0.00000 0.00000
O1 -0.00118 -0.00128 -0.00197
O2 -0.00264 0.00006 -0.00064
O3 -0.00255 -0.00032 0.00021
O4 0.00159 0.00385 0.00280
O5 -0.00240 0.00094 -0.00042
O6 0.00060 -0.00107 0.00238
O7 -0.00051 0.00115 0.00082
O8 -0.00544 -0.00088 -0.00044
O9 0.00054 -0.00015 0.00129
O10 -0.00176 0.00139 0.00155
O11 -0.00331 -0.00128 0.00150
O12 0.00512 -0.00481 0.00768
O13 0.00127 -0.00109 -0.00085
O14 -0.00660 -0.00020 0.00028
O15 0.00092 0.00035 0.00147
O16 0.00049 0.00881 0.00282
O17 -0.00006 0.00022 -0.00065
O18 -0.00160 0.00242 -0.00365
O19 -0.00482 -0.00020 -0.00085
O20 -0.00489 -0.00070 0.00006
O21 -0.00367 -0.00101 -0.00123
O22 -0.00125 0.00129 0.00099
O23 0.00647 0.00087 -0.00397
O24 0.00042 -0.00202 0.00473
O25 -0.00282 0.00377 0.00109
O26 0.00302 0.00063 0.00039
O27 -0.00029 0.00056 0.00032
O28 0.00012 0.00221 0.00315
O29 0.00404 -0.00059 -0.00297
O30 -0.00064 -0.00187 0.00221
O31 0.00154 0.00661 0.00313
O32 0.00461 0.00085 -0.00160
O33 -0.00174 0.00075 -0.00168
O34 -0.00290 0.00152 -0.00034
O35 -0.00133 -0.00165 0.00157
O36 -0.00067 0.00000 -0.00076
K1 -0.00356 -0.00084 0.00095
K2 -0.00095 -0.00016 -0.00247
K3 0.00047 0.00042 -0.00064
K4 -0.00100 -0.00063 -0.00029
K5 -0.00007 0.00067 -0.00129
K6 0.00002 0.00058 -0.00300
K7 0.00082 0.00043 0.00081
K8 -0.00135 0.00160 -0.00112
K9 -0.00362 -0.00068 0.00151
K10 0.07407 0.00301 0.00307
K11 -0.00042 -0.00055 -0.00036
K12 0.00008 -0.00007 0.00124
Nb1 -0.01595 -0.01527 -0.01174
Nb2 -0.00110 -0.00332 -0.00317
Nb3 -0.00095 -0.00479 -0.00855
Nb4 0.00357 0.00292 0.00502
Ru1 0.00092 -0.00061 -0.00052
Ru2 0.00368 0.00115 0.00337
Ru3 -0.01447 0.01465 -0.00184
Ru4 -0.00259 -0.00263 -0.00299
Ta1 -0.01523 -0.01807 -0.01114
Ta2 -0.01849 0.01749 -0.00008
Ta3 0.00670 -0.00711 0.00649
Ta4 0.01171 -0.00740 0.00830

K10 moved by -0.00300 0.01470 -0.00002
O1 -0.00051 -0.00479 -0.00261
O2 -0.00567 -0.00141 0.00143
O3 -0.00002 0.00249 0.00047
O4 0.00146 0.00440 0.00323
O5 0.00377 0.00538 -0.00297
O6 0.00068 -0.00100 0.00240
O7 -0.00008 -0.00250 0.00007
O8 0.00168 0.00300 -0.00139
O9 0.00083 0.00026 0.00124
O10 0.00055 0.00908 0.00277
O11 -0.00266 -0.00130 0.00103
O12 0.00524 -0.00467 0.00772
O13 0.00178 -0.00170 -0.00139
O14 -0.00070 0.00201 -0.00111
O15 -0.00066 0.00127 -0.00079
O16 -0.00038 0.00542 0.00064
O17 -0.00007 0.00055 -0.00039
O18 -0.00035 0.00076 -0.00107
O19 -0.00149 0.00664 0.00177
O20 0.00115 0.00245 -0.00238
O21 -0.00142 0.00296 -0.00231
O22 -0.00092 0.00133 0.00071
O23 0.00282 0.00083 -0.00324
O24 0.00216 0.00012 0.00475
O25 -0.00208 0.01015 0.00242
O26 0.00027 -0.00074 0.00252
O27 0.00008 0.00102 0.00027
O28 -0.00063 -0.00081 0.00101
O29 0.00338 -0.00021 -0.00247
O30 0.00106 0.00021 0.00221
O31 0.00139 0.00721 0.00356
O32 0.00078 0.00051 -0.00081
O33 -0.00052 -0.00066 0.00061
O34 -0.00098 0.00811 0.00188
O35 -0.00073 -0.00167 0.00111
O36 -0.00265 0.00095 -0.00352
K1 -0.00015 -0.00109 -0.00083
K2 -0.00156 -0.00089 -0.00249
K3 -0.00056 0.00401 0.00111
K4 0.00012 0.00076 -0.00031
K5 -0.00012 0.00094 -0.00049
K6 -0.00068 -0.00029 -0.00298
K7 -0.00008 0.00373 0.00257
K8 -0.00115 0.00185 -0.00111
K9 0.00009 -0.00096 -0.00024
K10 0.01086 -0.07489 0.00346
K11 -0.00014 -0.00054 -0.00114
K12 0.00030 0.00019 0.00125
Nb1 0.00769 -0.00944 0.00866
Nb2 0.00053 -0.00122 -0.00313
Nb3 0.00075 -0.00262 -0.00847
Nb4 -0.00401 -0.00630 0.00513
Ru1 0.00072 -0.00032 -0.00054
Ru2 -0.00321 -0.00731 0.00335
Ru3 -0.01985 0.00809 -0.00191
Ru4 -0.00224 -0.00277 -0.00282
Ta1 0.00828 -0.01110 0.00747
Ta2 -0.02424 0.01030 -0.00017
Ta3 0.00802 0.01772 -0.01405
Ta4 0.01408 0.01647 -0.00968

K10 moved by 0.00300 -0.01470 0.00002
O1 -0.00144 0.00531 0.00033
O2 -0.00236 0.00034 -0.00078
O3 0.00143 -0.00378 0.00271
O4 0.00129 0.00310 0.00208
O5 0.00264 -0.00366 0.00000
O6 -0.00233 0.00130 -0.00137
O7 -0.00043 0.00821 0.00333
O8 0.00011 -0.00254 -0.00211
O9 0.00144 -0.00089 0.00256
O10 0.00107 -0.00356 -0.00005
O11 -0.00285 -0.00092 0.00092
O12 0.00232 -0.00256 0.00452
O13 0.00169 0.00034 0.00056
O14 0.00037 -0.00069 -0.00157
O15 0.00010 0.00011 0.00022
O16 0.00024 0.00848 0.00267
O17 -0.00124 -0.00038 0.00064
O18 -0.00148 0.00347 -0.00512
O19 0.00168 -0.00495 -0.00033
O20 0.00141 -0.00261 -0.00156
O21 0.00060 -0.00429 0.00143
O22 -0.00088 0.00257 0.00229
O23 -0.00026 -0.00032 -0.00158
O24 0.00607 -0.00666 0.00920
O25 -0.00187 -0.00304 -0.00110
O26 0.00299 0.00074 0.00027
O27 0.00020 0.00018 0.00077
O28 0.00003 0.00227 0.00303
O29 0.00271 -0.00128 -0.00153
O30 0.00431 -0.00597 0.00268
O31 0.00128 0.00610 0.00256
O32 -0.00240 -0.00064 0.00092
O33 -0.00166 0.00161 -0.00291
O34 0.00026 -0.00432 -0.00194
O35 -0.00064 -0.00119 0.00086
O36 -0.00169 -0.00031 -0.00223
K1 0.00007 0.00087 -0.00047
K2 -0.00012 -0.00082 0.00115
K3 -0.00045 -0.00344 -0.00206
K4 -0.00051 -0.00101 -0.00050
K5 -0.00036 0.00053 -0.00125
K6 0.00081 -0.00004 0.00049
K7 -0.00017 -0.00358 -0.00066
K8 -0.00079 0.00115 -0.00174
K9 0.00006 0.00099 0.00004
K10 -0.01114 0.07296 -0.00159
K11 -0.00034 -0.00024 -0.00033
K12 0.00062 -0.00051 0.00050
Nb1 -0.00918 0.00208 -0.00332
Nb2 0.00017 -0.00434 -0.00002
Nb3 -0.00015 -0.00542 -0.00656
Nb4 -0.00221 0.00760 -0.01250
Ru1 0.00260 -0.00172 0.00006
Ru2 -0.00198 0.00570 -0.01238
Ru3 0.01421 -0.00855 -0.00298
Ru4 -0.00116 -0.00406 -0.00245
Ta1 -0.00694 -0.00011 -0.00294
Ta2 0.01730 -0.01126 -0.00229
Ta3 -0.00857 -0.01713 0.01478
Ta4 -0.00445 -0.01925 0.01665

K10 moved by -0.00475 -0.00580 0.01299
O1 -0.00120 0.00247 0.00029
O2 -0.00128 0.00090 -0.00114
O3 0.00102 -0.00301 0.00634
O4 0.00138 0.00371 0.00197
O5 -0.00123 -0.00194 0.00288
O6 -0.00074 0.00002 0.00129
O7 -0.00025 0.00563 0.00320
O8 -0.00096 -0.00037 0.00235
O9 0.00016 0.00021 -0.00093
O10 -0.00065 -0.00136 0.00401
O11 -0.00271 -0.00099 0.00039
O12 0.00346 -0.00344 0.00623
O13 0.00198 -0.00345 -0.00230
O14 -0.00427 -0.00019 0.00236
O15 -0.00050 0.00052 -0.00038
O16 -0.00026 0.00658 0.00184
O17 0.00209 0.00021 -0.00182
O18 -0.00203 0.00397 -0.00577
O19 -0.00046 0.00029 0.00304
O20 -0.00228 -0.00189 0.00121
O21 0.00026 -0.00332 0.00495
O22 -0.00074 -0.00085 -0.00025
O23 0.00193 0.00008 -0.00154
O24 0.00377 -0.00442 0.01107
O25 -0.00274 0.00276 0.00322
O26 0.00382 0.00120 0.00021
O27 -0.00085 0.00110 -0.00247
O28 -0.00043 0.00070 0.00252
O29 0.00634 -0.00075 -0.00432
O30 0.00352 -0.00493 0.00774
O31 0.00135 0.00610 0.00212
O32 -0.00059 -0.00037 0.00094
O33 -0.00193 0.00183 -0.00305
O34 -0.00093 0.00025 0.00163
O35 -0.00109 -0.00142 0.00063
O36 -0.00270 0.00032 -0.00347
K1 -0.00269 -0.00040 -0.00002
K2 0.00094 -0.00181 0.00135
K3 -0.00004 0.00030 -0.00110
K4 -0.00072 -0.00059 -0.00060
K5 0.00020 0.00109 -0.00039
K6 0.00187 -0.00106 0.00080
K7 0.00034 0.00016 0.00021
K8 -0.00133 0.00163 -0.00113
K9 -0.00283 -0.00024 0.00066
K10 0.02303 0.03148 -0.06082
K11 -0.00072 -0.00090 0.00038
K12 0.00014 -0.00007 0.00123
Nb1 0.00138 0.00009 -0.00628
Nb2 0.00009 -0.00389 0.00061
Nb3 -0.00027 -0.00494 -0.00427
Nb4 -0.00953 0.01217 0.01772
Ru1 0.00083 -0.00072 0.00326
Ru2 -0.00691 0.00835 0.01226
Ru3 -0.00010 0.00189 -0.01143
Ru4 -0.00242 -0.00251 0.00083
Ta1 0.00374 -0.00181 -0.00553
Ta2 -0.00061 0.00192 -0.01059
Ta3 -0.00447 -0.02197 0.00773
Ta4 -0.00014 -0.02433 0.01013

K10 moved by 0.00475 0.00580 -0.01299
O1 -0.00074 -0.00195 -0.00258
O2 -0.00675 -0.00196 0.00180
O3 0.00032 0.00163 -0.00318
O4 0.00137 0.00380 0.00334
O5 0.00785 0.00313 -0.00570
O6 -0.00092 0.00028 -0.00028
O7 -0.00028 0.00009 0.00022
O8 0.00275 0.00078 -0.00598
O9 0.00211 -0.00083 0.00473
O10 0.00253 0.00717 -0.00198
O11 -0.00280 -0.00123 0.00157
O12 0.00413 -0.00380 0.00603
O13 0.00149 0.00207 0.00147
O14 0.00374 0.00193 -0.00513
O15 -0.00006 0.00087 -0.00019
O16 0.00012 0.00733 0.00148
O17 -0.00341 -0.00004 0.00208
O18 0.00020 0.00027 -0.00041
O19 0.00074 0.00135 -0.00160
O20 0.00483 0.00174 -0.00503
O21 -0.00101 0.00209 -0.00582
O22 -0.00106 0.00476 0.00326
O23 0.00063 0.00044 -0.00329
O24 0.00436 -0.00201 0.00286
O25 -0.00127 0.00440 -0.00189
O26 -0.00055 -0.00121 0.00257
O27 0.00113 0.00010 0.00349
O28 -0.00017 0.00076 0.00152
O29 -0.00024 -0.00075 0.00031
O30 0.00196 -0.00092 -0.00284
O31 0.00132 0.00721 0.00401
O32 -0.00103 0.00024 -0.00082
O33 -0.00025 -0.00088 0.00074
O34 -0.00001 0.00332 -0.00110
O35 -0.00028 -0.00144 0.00132
O36 -0.00164 0.00031 -0.00227
K1 0.00266 0.00018 -0.00129
K2 -0.00264 0.00012 -0.00271
K3 -0.00098 0.00020 0.00011
K4 0.00033 0.00035 -0.00021
K5 -0.00068 0.00039 -0.00135
K6 -0.00172 0.00071 -0.00328
K7 -0.00058 0.00006 0.00175
K8 -0.00061 0.00137 -0.00172
K9 0.00292 0.00026 -0.00085
K10 -0.02326 -0.03349 0.06264
K11 0.00024 0.00013 -0.00185
K12 0.00078 -0.00025 0.00051
Nb1 -0.00283 -0.00745 0.01169
Nb2 0.00063 -0.00167 -0.00373
Nb3 0.00085 -0.00310 -0.01079
Nb4 0.00318 -0.01058 -0.02471
Ru1 0.00250 -0.00132 -0.00374
Ru2 0.00182 -0.01020 -0.02159
Ru3 -0.00517 -0.00251 0.00652
Ru4 -0.00099 -0.00433 -0.00609
Ta1 -0.00243 -0.00938 0.00999
Ta2 -0.00679 -0.00267 0.00816
Ta3 0.00381 0.02277 -0.00682
Ta4 0.00989 0.02135 -0.00334

K11 moved by 0.01500 0.00000 0.00000
O1 -0.00048 0.00061 -0.00070
O2 0.00165 0.00024 -0.00071
O3 0.00105 -0.00078 0.00184
O4 0.00509 0.00469 0.00373
O5 0.00246 0.00033 -0.00048
O6 -0.00214 0.00045 -0.00121
O7 0.00018 0.00329 0.00214
O8 -0.00031 -0.00031 -0.00090
O9 0.00529 0.00016 0.00395
O10 0.00328 0.00285 0.00045
O11 -0.00702 -0.00162 0.00228
O12 0.00262 -0.00339 0.00467
O13 0.00202 0.00072 0.00027
O14 -0.00116 0.00078 -0.00047
O15 -0.00159 0.00179 -0.00188
O16 -0.00061 0.00550 0.00071
O17 0.00473 -0.00026 -0.00091
O18 0.00244 0.00119 -0.00384
O19 -0.00011 0.00086 0.00066
O20 -0.00011 -0.00074 -0.00109
O21 0.00012 -0.00056 -0.00010
O22 -0.00078 0.00368 0.00229
O23 0.00186 0.00044 -0.00293
O24 0.00486 -0.00366 0.00796
O25 -0.00222 0.00347 0.00052
O26 0.00740 0.00091 0.00022
O27 0.00299 0.00011 0.00176
O28 -0.00090 -0.00078 0.00104
O29 0.00875 -0.00058 -0.00328
O30 0.00347 -0.00330 0.00294
O31 0.00435 0.00846 0.00444
O32 -0.00028 0.00010 -0.00048
O33 0.00197 -0.00035 -0.00170
O34 0.00220 0.00186 -0.00004
O35 -0.00595 -0.00224 0.00260
O36 -0.00355 0.00152 -0.00468
K1 0.00009 -0.00094 0.00108
K2 0.00268 -0.00008 -0.00217
K3 -0.00013 0.00017 -0.00082
K4 -0.00035 -0.00001 0.00007
K5 0.00051 0.00113 -0.00096
K6 0.00364 0.00057 -0.00275
K7 0.00025 0.00002 0.00060
K8 -0.00194 0.00135 -0.00129
K9 0.00013 -0.00074 0.00160
K10 0.00007 -0.00080 0.00047
K11 -0.07099 -0.00448 -0.00058
K12 -0.00045 -0.00038 0.00103
Nb1 0.00077 -0.00312 0.00375
Nb2 0.01669 0.00880 0.01105
Nb3 0.01556 0.00709 0.00398
Nb4 -0.01019 0.00745 -0.00841
Ru1 0.01260 -0.01605 0.00006
Ru2 -0.00911 0.00466 -0.00898
Ru3 -0.00197 -0.00074 -0.00222
Ru4 0.00923 -0.01827 -0.00282
Ta1 0.00221 -0.00501 0.00378
Ta2 -0.00302 -0.00075 -0.00129
Ta3 -0.00659 -0.00180 -0.00869
Ta4 -0.00131 -0.00356 -0.00560

K11 moved by -0.01500 0.00000 0.00000
O1 -0.00147 -0.00008 -0.00159
O2 -0.00976 -0.00134 0.00134
O3 0.00021 -0.00076 0.00139
O4 -0.00168 0.00274 0.00178
O5 0.00417 0.00069 -0.00227
O6 0.00048 -0.00015 0.00222
O7 -0.00070 0.00242 0.00126
O8 0.00210 0.00078 -0.00256
O9 -0.00325 -0.00103 -0.00018
O10 -0.00169 0.00259 0.00234
O11 0.00151 -0.00059 -0.00032
O12 0.00496 -0.00384 0.00758
O13 0.00145 -0.00208 -0.00109
O14 0.00065 0.00112 -0.00238
O15 0.00104 -0.00039 0.00131
O16 0.00047 0.00840 0.00260
O17 -0.00603 0.00038 0.00118
O18 -0.00406 0.00287 -0.00248
O19 0.00035 0.00078 0.00076
O20 0.00268 0.00056 -0.00290
O21 -0.00078 -0.00051 -0.00082
O22 -0.00102 0.00019 0.00070
O23 0.00070 0.00008 -0.00189
O24 0.00318 -0.00271 0.00610
O25 -0.00177 0.00368 0.00081
O26 -0.00407 -0.00088 0.00258
O27 -0.00251 0.00127 -0.00069
O28 0.00030 0.00226 0.00300
O29 -0.00270 -0.00088 -0.00072
O30 0.00210 -0.00262 0.00181
O31 -0.00233 0.00492 0.00149
O32 -0.00135 -0.00023 0.00059
O33 -0.00436 0.00146 -0.00046
O34 -0.00288 0.00202 -0.00008
O35 0.00456 -0.00064 -0.00064
O36 -0.00081 -0.00089 -0.00108
K1 -0.00017 0.00072 -0.00238
K2 -0.00441 -0.00164 0.00087
K3 -0.00088 0.00035 -0.00017
K4 -0.00005 -0.00023 -0.00088
K5 -0.00099 0.00035 -0.00079
K6 -0.00346 -0.00091 0.00021
K7 -0.00049 0.00018 0.00135
K8 0.00001 0.00163 -0.00157
K9 0.00000 0.00076 -0.00179
K10 -0.00029 -0.00107 0.00133
K11 0.07051 0.00377 -0.00088
K12 0.00136 0.00008 0.00071
Nb1 -0.00230 -0.00432 0.00158
Nb2 -0.01579 -0.01415 -0.01396
Nb3 -0.01514 -0.01534 -0.01925
Nb4 0.00383 -0.00615 0.00111
Ru1 -0.00915 0.01377 -0.00056
Ru2 0.00404 -0.00624 -0.00013
Ru3 -0.00338 0.00021 -0.00267
Ru4 -0.01273 0.01169 -0.00242
Ta1 -0.00081 -0.00610 0.00077
Ta2 -0.00430 -0.00011 -0.00118
Ta3 0.00592 0.00212 0.00960
Ta4 0.01104 0.00102 0.01239

K11 moved by -0.00300 0.01470 -0.00002
O1 -0.00094 -0.00069 -0.00209
O2 -0.00442 0.00198 0.00067
O3 0.00053 -0.00035 0.00127
O4 0.00018 0.00942 0.00388
O5 0.00363 0.00099 -0.00179
O6 -0.00130 0.00073 -0.00009
O7 -0.00027 0.00194 0.00081
O8 -0.00057 -0.00050 -0.00072
O9 0.00201 0.00297 0.00180
O10 0.00077 0.00760 0.00141
O11 -0.00160 -0.00069 0.00041
O12 0.00333 -0.00297 0.00552
O13 0.00200 -0.00579 -0.00195
O14 0.00005 0.00151 -0.00187
O15 0.00100 -0.00034 0.00136
O16 -0.00039 0.00541 0.00074
O17 -0.00207 0.00424 -0.00076
O18 -0.00248 0.00505 -0.00277
O19 0.00015 0.00146 0.00127
O20 -0.00005 -0.00093 -0.00101
O21 -0.00042 -0.00013 -0.00068
O22 -0.00059 -0.00300 0.00001
O23 0.00117 0.00001 -0.00224
O24 0.00459 -0.00427 0.00858
O25 -0.00195 0.00416 0.00119
O26 0.00130 0.00263 0.00166
O27 -0.00093 0.00338 -0.00083
O28 -0.00068 -0.00091 0.00104
O29 0.00346 0.00236 -0.00298
O30 0.00337 -0.00419 0.00415
O31 0.00019 0.01140 0.00393
O32 -0.00076 -0.00028 0.00013
O33 -0.00252 0.00336 -0.00020
O34 -0.00077 0.00766 0.00144
O35 0.00065 -0.00099 0.00025
O36 -0.00094 -0.00073 -0.00141
K1 -0.00079 -0.00014 -0.00234
K2 -0.00088 -0.00182 -0.00079
K3 -0.00066 0.00062 -0.00014
K4 -0.00008 0.00010 0.00002
K5 0.00006 0.00157 -0.00076
K6 0.00008 -0.00115 -0.00140
K7 -0.00028 0.00049 0.00127
K8 -0.00100 0.00509 0.00007
K9 -0.00070 -0.00004 -0.00182
K10 0.00001 -0.00108 0.00041
K11 0.00985 -0.06728 -0.00383
K12 0.00044 0.00345 0.00232
Nb1 -0.00022 -0.00216 0.00123
Nb2 0.00858 -0.00821 0.00355
Nb3 0.00801 -0.00868 -0.00294
Nb4 0.00456 0.01830 -0.01603
Ru1 -0.01423 0.00746 -0.00044
Ru2 0.00432 0.01386 -0.01491
Ru3 -0.00325 0.00035 -0.00272
Ru4 -0.01798 0.00576 -0.00230
Ta1 0.00105 -0.00406 0.00116
Ta2 -0.00423 0.00028 -0.00153
Ta3 -0.00148 -0.00636 0.00946
Ta4 0.00410 -0.00787 0.01235

K11 moved by 0.00300 -0.01470 0.00002
O1 -0.00100 0.00122 -0.00020
O2 -0.00364 -0.00307 -0.00005
O3 0.00073 -0.00119 0.00196
O4 0.00261 -0.00197 0.00143
O5 0.00301 0.00003 -0.00096
O6 -0.00035 -0.00043 0.00112
O7 -0.00026 0.00377 0.00260
O8 0.00237 0.00097 -0.00273
O9 0.00008 -0.00386 0.00203
O10 0.00082 -0.00220 0.00136
O11 -0.00392 -0.00154 0.00154
O12 0.00424 -0.00426 0.00672
O13 0.00146 0.00441 0.00112
O14 -0.00057 0.00039 -0.00098
O15 -0.00155 0.00172 -0.00192
O16 0.00025 0.00848 0.00257
O17 0.00097 -0.00473 0.00124
O18 0.00086 -0.00099 -0.00355
O19 0.00009 0.00018 0.00015
O20 0.00260 0.00075 -0.00297
O21 -0.00023 -0.00094 -0.00024
O22 -0.00121 0.00689 0.00299
O23 0.00139 0.00051 -0.00259
O24 0.00345 -0.00211 0.00548
O25 -0.00205 0.00300 0.00014
O26 0.00198 -0.00260 0.00116
O27 0.00134 -0.00194 0.00183
O28 0.00007 0.00239 0.00301
O29 0.00246 -0.00326 -0.00121
O30 0.00220 -0.00173 0.00062
O31 0.00243 0.00195 0.00220
O32 -0.00087 0.00015 -0.00001
O33 0.00013 -0.00224 -0.00195
O34 0.00007 -0.00375 -0.00155
O35 -0.00202 -0.00187 0.00171
O36 -0.00341 0.00138 -0.00435
K1 0.00072 -0.00007 0.00103
K2 -0.00078 0.00012 -0.00056
K3 -0.00035 -0.00009 -0.00085
K4 -0.00031 -0.00034 -0.00082
K5 -0.00054 -0.00009 -0.00098
K6 0.00004 0.00080 -0.00109
K7 0.00004 -0.00029 0.00068
K8 -0.00093 -0.00204 -0.00288
K9 0.00083 0.00005 0.00162
K10 -0.00023 -0.00079 0.00140
K11 -0.01037 0.06655 0.00238
K12 0.00047 -0.00382 -0.00062
Nb1 -0.00131 -0.00527 0.00410
Nb2 -0.00791 0.00255 -0.00671
Nb3 -0.00736 0.00073 -0.01208
Nb4 -0.01067 -0.01672 0.00849
Ru1 0.01784 -0.00955 -0.00006
Ru2 -0.00961 -0.01568 0.00600
Ru3 -0.00211 -0.00086 -0.00220
Ru4 0.01432 -0.01253 -0.00293
Ta1 0.00035 -0.00706 0.00340
Ta2 -0.00308 -0.00113 -0.00092
Ta3 0.00077 0.00664 -0.00854
Ta4 0.00566 0.00537 -0.00556

K11 moved by -0.00475 -0.00580 0.01299
O1 -0.00076 -0.00169 -0.00266
O2 -0.00813 -0.00209 0.00458
O3 -0.00012 -0.00030 -0.00091
O4 0.00075 0.00312 0.00485
O5 0.00606 0.00061 -0.00334
O6 -0.00128 0.00016 0.00003
O7 -0.00012 0.00037 -0.00001
O8 0.00290 0.00133 -0.00277
O9 0.00021 -0.00326 0.00570
O10 -0.00091 0.00299 0.00725
O11 -0.00272 -0.00140 0.00194
O12 0.00339 -0.00372 0.00583
O13 0.00164 0.00206 0.00116
O14 0.00246 0.00088 -0.00357
O15 -0.00017 0.00061 0.00037
O16 -0.00022 0.00676 0.00211
O17 -0.00340 -0.00275 0.00370
O18 -0.00019 0.00010 0.00258
O19 0.00016 0.00043 -0.00014
O20 0.00353 0.00123 -0.00307
O21 -0.00129 -0.00005 -0.00338
O22 -0.00101 0.00480 0.00306
O23 0.00100 0.00029 -0.00291
O24 0.00314 -0.00173 0.00503
O25 -0.00194 0.00350 -0.00011
O26 -0.00200 -0.00130 0.00552
O27 0.00101 -0.00138 0.00562
O28 -0.00038 0.00062 0.00238
O29 -0.00161 -0.00232 0.00202
O30 0.00169 -0.00127 0.00012
O31 0.00074 0.00677 0.00556
O32 -0.00098 0.00000 -0.00038
O33 -0.00060 -0.00117 0.00433
O34 -0.00103 0.00188 0.00198
O35 -0.00024 -0.00161 0.00178
O36 -0.00197 0.00013 -0.00193
K1 0.00177 -0.00105 0.00141
K2 -0.00358 -0.00112 0.00006
K3 -0.00081 0.00035 -0.00022
K4 0.00019 0.00018 0.00009
K5 -0.00075 0.00031 -0.00110
K6 -0.00275 -0.00043 -0.00068
K7 -0.00043 0.00013 0.00133
K8 -0.00050 0.00153 -0.00211
K9 0.00186 -0.00096 0.00191
K10 -0.00056 -0.00135 0.00207
K11 0.02390 0.02484 -0.06856
K12 0.00089 0.00000 0.00023
Nb1 -0.00146 -0.00457 0.00523
Nb2 0.00262 0.00073 -0.00987
Nb3 0.00379 -0.00067 -0.01613
Nb4 -0.00645 -0.02187 0.00142
Ru1 0.00406 0.00111 -0.00903
Ru2 -0.00564 -0.02029 -0.00074
Ru3 -0.00311 0.00013 0.00098
Ru4 0.00092 -0.00204 -0.01154
Ta1 -0.00010 -0.00637 0.00422
Ta2 -0.00422 -0.00027 0.00246
Ta3 -0.00664 0.00945 0.02190
Ta4 -0.00059 0.00963 0.02434

K11 moved by 0.00475 0.00580 -0.01299
O1 -0.00118 0.00221 0.00039
O2 0.00008 0.00097 -0.00410
O3 0.00138 -0.00123 0.00412
O4 0.00197 0.00439 0.00045
O5 0.00058 0.00041 0.00060
O6 -0.00037 0.00013 0.00101
O7 -0.00039 0.00535 0.00341
O8 -0.00111 -0.00085 -0.00068
O9 0.00196 0.00248 -0.00187
O10 0.00225 0.00216 -0.00376
O11 -0.00280 -0.00083 0.00002
O12 0.00419 -0.00351 0.00641
O13 0.00183 -0.00345 -0.00201
O14 -0.00299 0.00102 0.00073
O15 -0.00037 0.00077 -0.00092
O16 0.00008 0.00713 0.00120
O17 0.00210 0.00276 -0.00338
O18 -0.00154 0.00406 -0.00890
O19 0.00008 0.00122 0.00158
O20 -0.00098 -0.00142 -0.00092
O21 0.00064 -0.00102 0.00248
O22 -0.00080 -0.00088 -0.00004
O23 0.00156 0.00023 -0.00192
O24 0.00491 -0.00463 0.00904
O25 -0.00205 0.00366 0.00144
O26 0.00528 0.00135 -0.00257
O27 -0.00065 0.00272 -0.00465
O28 -0.00023 0.00085 0.00166
O29 0.00770 0.00098 -0.00609
O30 0.00388 -0.00465 0.00463
O31 0.00195 0.00655 0.00058
O32 -0.00064 -0.00013 0.00049
O33 -0.00167 0.00219 -0.00650
O34 0.00055 0.00225 -0.00269
O35 -0.00113 -0.00125 0.00018
O36 -0.00239 0.00051 -0.00384
K1 -0.00181 0.00083 -0.00270
K2 0.00187 -0.00058 -0.00139
K3 -0.00021 0.00017 -0.00076
K4 -0.00058 -0.00042 -0.00090
K5 0.00027 0.00117 -0.00063
K6 0.00291 0.00008 -0.00182
K7 0.00019 0.00007 0.00062
K8 -0.00144 0.00145 -0.00074
K9 -0.00176 0.00099 -0.00212
K10 0.00033 -0.00051 -0.00027
K11 -0.02435 -0.02562 0.06702
K12 0.00002 -0.00030 0.00152
Nb1 -0.00009 -0.00287 0.00007
Nb2 -0.00200 -0.00637 0.00666
Nb3 -0.00310 -0.00729 0.00115
Nb4 0.00025 0.02364 -0.00880
Ru1 -0.00082 -0.00305 0.00855
Ru2 0.00045 0.01829 -0.00832
Ru3 -0.00226 -0.00064 -0.00590
Ru4 -0.00425 -0.00490 0.00628
Ta1 0.00151 -0.00475 0.00034
Ta2 -0.00308 -0.00059 -0.00492
Ta3 0.00580 -0.00887 -0.02054
Ta4 0.01049 -0.01243 -0.01798

K12 moved by 0.01500 0.00000 0.00000
O1 -0.00117 0.00013 -0.00127
O2 0.00177 0.00043 -0.00113
O3 -0.00046 -0.00058 0.00002
O4 0.00099 0.00178 0.00154
O5 0.00260 0.00037 -0.00059
O6 -0.00021 -0.00010 0.00124
O7 0.00207 0.00375 0.00174
O8 0.00011 0.00012 -0.00086
O9 0.00505 -0.00192 0.00393
O10 0.00117 0.00335 0.00191
O11 -0.00750 -0.00172 0.00255
O12 0.00243 -0.00246 0.00465
O13 0.00664 -0.00245 -0.00020
O14 -0.00137 0.00038 -0.00064
O15 -0.00162 0.00111 -0.00219
O16 0.00147 0.00790 0.00214
O17 0.00447 0.00127 0.00002
O18 0.00243 0.00362 -0.00298
O19 0.00047 0.00154 0.00122
O20 -0.00318 -0.00077 -0.00069
O21 0.00022 -0.00070 -0.00014
O22 0.00142 0.00296 0.00048
O23 0.00193 0.00048 -0.00302
O24 0.00456 -0.00337 0.00754
O25 -0.00241 0.00199 -0.00044
O26 0.00232 0.00016 0.00085
O27 -0.00090 0.00145 -0.00063
O28 -0.00055 0.00064 0.00191
O29 0.00935 -0.00053 -0.00356
O30 0.00681 -0.00458 0.00382
O31 0.00139 0.00796 0.00380
O32 0.00534 0.00073 -0.00171
O33 -0.00034 0.00007 -0.00029
O34 -0.00006 0.00297 0.00045
O35 -0.00189 -0.00207 0.00184
O36 0.00190 0.00053 -0.00079
K1 -0.00030 -0.00006 -0.00025
K2 -0.00040 -0.00089 -0.00095
K3 0.00310 0.00094 -0.00206
K4 -0.00015 -0.00079 0.00138
K5 0.00328 0.00142 -0.00253
K6 0.00070 0.00033 -0.00139
K7 0.00005 0.00027 0.00062
K8 -0.00083 0.00068 0.00038
K9 -0.00076 -0.00023 0.00011
K10 0.00027 -0.00102 0.00063
K11 -0.00115 -0.00060 -0.00066
K12 -0.07474 0.00067 -0.00048
Nb1 0.00037 -0.00466 0.00324
Nb2 0.00153 -0.00147 -0.00093
Nb3 0.01480 -0.02110 -0.00928
Nb4 0.01098 -0.01670 -0.00401
Ru1 0.01332 0.00916 0.01124
Ru2 -0.00914 -0.00256 -0.01270
Ru3 -0.00913 -0.00202 -0.00964
Ru4 -0.00775 0.00239 -0.00737
Ta1 0.01430 0.00637 0.01520
Ta2 -0.00256 0.00025 -0.00012
Ta3 0.00037 -0.00038 0.00041
Ta4 -0.00143 0.00555 -0.00135

K12 moved by -0.01500 0.00000 0.00000
O1 -0.00077 0.00039 -0.00101
O2 -0.00988 -0.00147 0.00180
O3 0.00171 -0.00096 0.00322
O4 0.00176 0.00571 0.00377
O5 0.00405 0.00065 -0.00216
O6 -0.00145 0.00040 -0.00022
O7 -0.00257 0.00199 0.00163
O8 0.00169 0.00035 -0.00260
O9 -0.00299 0.00145 0.00000
O10 0.00044 0.00212 0.00084
O11 0.00199 -0.00051 -0.00061
O12 0.00515 -0.00477 0.00760
O13 -0.00245 0.00097 -0.00043
O14 0.00085 0.00151 -0.00221
O15 0.00107 0.00027 0.00162
O16 -0.00222 0.00608 0.00099
O17 -0.00576 -0.00107 0.00027
O18 -0.00405 0.00084 -0.00318
O19 -0.00023 0.00009 0.00021
O20 0.00574 0.00060 -0.00329
O21 -0.00088 -0.00037 -0.00077
O22 -0.00324 0.00091 0.00257
O23 0.00063 0.00004 -0.00181
O24 0.00348 -0.00301 0.00652
O25 -0.00159 0.00517 0.00177
O26 0.00095 -0.00016 0.00193
O27 0.00118 -0.00025 0.00166
O28 -0.00006 0.00084 0.00212
O29 -0.00319 -0.00099 -0.00045
O30 -0.00104 -0.00150 0.00082
O31 0.00127 0.00534 0.00232
O32 -0.00703 -0.00089 0.00181
O33 -0.00184 0.00088 -0.00201
O34 -0.00065 0.00089 -0.00053
O35 0.00051 -0.00080 0.00013
O36 -0.00648 -0.00011 -0.00501
K1 0.00024 -0.00016 -0.00105
K2 -0.00128 -0.00081 -0.00038
K3 -0.00407 -0.00040 0.00104
K4 -0.00023 0.00055 -0.00219
K5 -0.00382 0.00004 0.00083
K6 -0.00057 -0.00068 -0.00111
K7 -0.00029 -0.00007 0.00133
K8 -0.00111 0.00231 -0.00322
K9 0.00089 0.00028 -0.00030
K10 -0.00049 -0.00085 0.00117
K11 0.00066 -0.00020 -0.00082
K12 0.07560 -0.00087 0.00224
Nb1 -0.00190 -0.00276 0.00209
Nb2 -0.00079 -0.00411 -0.00221
Nb3 -0.01438 0.01340 -0.00574
Nb4 -0.01709 0.01773 -0.00331
Ru1 -0.00987 -0.01101 -0.01154
Ru2 0.00407 0.00086 0.00354
Ru3 0.00370 0.00153 0.00479
Ru4 0.00442 -0.00916 0.00211
Ta1 -0.01306 -0.01772 -0.01089
Ta2 -0.00475 -0.00110 -0.00235
Ta3 -0.00114 0.00072 0.00054
Ta4 0.01116 -0.00818 0.00810

K12 moved by -0.00300 0.01470 -0.00002
O1 -0.00089 0.00090 -0.00055
O2 -0.00365 0.00154 -0.00023
O3 0.00036 -0.00025 0.00131
O4 0.00099 0.00248 0.00182
O5 0.00394 0.00100 -0.00187
O6 -0.00121 0.00072 -0.00024
O7 -0.00072 0.00904 0.00349
O8 0.00141 0.00071 -0.00226
O9 -0.00144 0.00338 -0.00001
O10 0.00085 0.00202 0.00055
O11 -0.00143 -0.00080 0.00021
O12 0.00518 -0.00472 0.00756
O13 0.00077 0.00552 0.00115
O14 -0.00175 0.00020 -0.00030
O15 -0.00083 0.00134 -0.00116
O16 -0.00036 0.01279 0.00306
O17 -0.00021 0.00256 0.00121
O18 -0.00143 0.00626 -0.00517
O19 0.00013 -0.00001 -0.00010
O20 0.00222 0.00041 -0.00247
O21 0.00012 -0.00161 0.00122
O22 -0.00077 0.00730 0.00162
O23 0.00121 0.00003 -0.00229
O24 0.00376 -0.00272 0.00656
O25 -0.00233 0.00238 -0.00012
O26 0.00157 -0.00024 0.00151
O27 0.00119 -0.00024 0.00168
O28 -0.00028 0.00148 0.00258
O29 0.00070 0.00315 -0.00212
O30 0.00060 0.00048 0.00081
O31 0.00167 0.00192 0.00150
O32 -0.00039 0.00239 0.00000
O33 -0.00044 -0.00069 0.00067
O34 -0.00013 -0.00264 -0.00135
O35 -0.00255 -0.00220 0.00211
O36 -0.00143 0.00374 -0.00290
K1 0.00010 0.00009 -0.00030
K2 -0.00097 -0.00042 -0.00038
K3 -0.00060 -0.00060 -0.00069
K4 -0.00086 -0.00021 -0.00220
K5 -0.00025 -0.00019 -0.00095
K6 0.00043 0.00055 -0.00111
K7 -0.00003 -0.00016 0.00058
K8 -0.00179 0.00147 -0.00322
K9 0.00001 0.00363 0.00144
K10 -0.00027 -0.00058 0.00117
K11 -0.00027 0.00327 0.00096
K12 0.01619 -0.07369 0.00242
Nb1 -0.00147 -0.00305 0.00271
Nb2 0.00143 -0.00143 -0.00224
Nb3 -0.01963 0.00692 -0.00574
Nb4 -0.02271 0.01091 -0.00328
Ru1 0.00855 -0.00585 0.00441
Ru2 -0.00286 -0.00771 0.00352
Ru3 -0.00315 -0.00681 0.00482
Ru4 0.00573 0.00971 -0.01398
Ta1 0.00860 -0.01026 0.00694
Ta2 -0.00322 0.00081 -0.00235
Ta3 -0.00149 0.00104 -0.00005
Ta4 0.01413 0.01491 -0.01000

K12 moved by 0.00300 -0.01470 0.00002
O1 -0.00105 -0.00038 -0.00174
O2 -0.00458 -0.00203 0.00071
O3 0.00089 -0.00128 0.00190
O4 0.00175 0.00504 0.00350
O5 0.00270 0.00003 -0.00088
O6 -0.00045 -0.00042 0.00125
O7 0.00021 -0.00327 -0.00011
O8 0.00038 -0.00024 -0.00119
O9 0.00350 -0.00384 0.00393
O10 0.00076 0.00345 0.00220
O11 -0.00408 -0.00141 0.00174
O12 0.00241 -0.00251 0.00469
O13 0.00275 -0.00694 -0.00199
O14 0.00121 0.00170 -0.00254
O15 0.00029 0.00004 0.00060
O16 0.00018 0.00118 0.00025
O17 -0.00110 -0.00237 -0.00090
O18 -0.00022 -0.00177 -0.00104
O19 0.00012 0.00163 0.00153
O20 0.00032 -0.00061 -0.00150
O21 -0.00078 0.00053 -0.00212
O22 -0.00105 -0.00345 0.00142
O23 0.00136 0.00049 -0.00253
O24 0.00429 -0.00365 0.00750
O25 -0.00166 0.00476 0.00144
O26 0.00171 0.00025 0.00127
O27 -0.00092 0.00143 -0.00065
O28 -0.00032 -0.00001 0.00146
O29 0.00567 -0.00534 -0.00168
O30 0.00517 -0.00658 0.00383
O31 0.00101 0.01139 0.00461
O32 -0.00125 -0.00254 0.00008
O33 -0.00173 0.00165 -0.00298
O34 -0.00059 0.00649 0.00127
O35 0.00117 -0.00067 -0.00016
O36 -0.00311 -0.00335 -0.00284
K1 -0.00016 -0.00031 -0.00101
K2 -0.00072 -0.00128 -0.00094
K3 -0.00044 0.00112 -0.00028
K4 0.00048 -0.00004 0.00138
K5 -0.00021 0.00166 -0.00080
K6 -0.00031 -0.00089 -0.00139
K7 -0.00022 0.00035 0.00137
K8 -0.00014 0.00154 0.00037
K9 0.00011 -0.00365 -0.00167
K10 0.00005 -0.00128 0.00063
K11 -0.00020 -0.00399 -0.00238
K12 -0.01539 0.07342 -0.00066
Nb1 -0.00008 -0.00438 0.00261
Nb2 -0.00072 -0.00414 -0.00089
Nb3 0.01987 -0.01486 -0.00932
Nb4 0.01682 -0.00966 -0.00407
Ru1 -0.00526 0.00374 -0.00493
Ru2 -0.00223 0.00598 -0.01266
Ru3 -0.00226 0.00635 -0.00966
Ru4 -0.00929 -0.01671 0.00891
Ta1 -0.00717 -0.00077 -0.00240
Ta2 -0.00410 -0.00167 -0.00011
Ta3 0.00074 -0.00069 0.00106
Ta4 -0.00413 -0.01726 0.01648

K12 moved by -0.00475 -0.00580 0.01299
O1 -0.00091 0.00025 -0.00198
O2 -0.00857 -0.00177 0.00436
O3 0.00028 -0.00091 0.00125
O4 0.00130 0.00368 0.00288
O5 0.00634 0.00062 -0.00357
O6 -0.00203 0.00092 -0.00279
O7 -0.00106 -0.00014 0.00339
O8 0.00346 0.00026 -0.00368
O9 0.00065 -0.00116 0.00622
O10 0.00096 0.00048 -0.00025
O11 -0.00266 -0.00128 0.00191
O12 0.00363 -0.00352 0.00661
O13 0.00107 -0.00101 0.00187
O14 0.00199 0.00220 -0.00257
O15 -0.00042 0.00046 -0.00041
O16 -0.00079 0.00639 0.00423
O17 -0.00316 -0.00031 0.00474
O18 -0.00028 -0.00098 0.00236
O19 0.00035 -0.00230 -0.00133
O20 0.00178 -0.00033 -0.00110
O21 -0.00108 0.00081 -0.00243
O22 -0.00308 -0.00090 0.00716
O23 0.00088 0.00020 -0.00287
O24 0.00307 -0.00261 0.00437
O25 -0.00217 0.00333 0.00103
O26 0.00133 0.00004 0.00083
O27 0.00000 0.00071 0.00086
O28 -0.00023 0.00054 0.00112
O29 0.00030 -0.00366 0.00172
O30 0.00242 -0.00399 0.00677
O31 0.00122 0.00926 0.00461
O32 -0.00294 -0.00109 0.00341
O33 -0.00196 0.00190 -0.00336
O34 -0.00044 0.00426 0.00149
O35 0.00175 -0.00024 -0.00034
O36 -0.00285 -0.00264 0.00100
K1 0.00047 0.00022 -0.00018
K2 -0.00126 -0.00076 -0.00019
K3 -0.00329 -0.00010 0.00012
K4 0.00152 -0.00103 0.00161
K5 -0.00293 0.00042 -0.00017
K6 -0.00045 -0.00056 -0.00150
K7 -0.00055 -0.00039 0.00204
K8 0.00082 0.00060 0.00077
K9 0.00056 0.00016 -0.00086
K10 -0.00052 -0.00077 0.00126
K11 0.00027 -0.00043 -0.00143
K12 0.02280 0.02955 -0.05838
Nb1 -0.00172 -0.00249 0.00656
Nb2 -0.00013 -0.00415 0.00169
Nb3 0.00367 -0.00263 -0.01697
Nb4 -0.00056 0.00317 -0.01328
Ru1 0.00397 0.00211 -0.00814
Ru2 -0.00631 0.00799 0.01338
Ru3 -0.00674 0.00855 0.01454
Ru4 -0.00553 -0.02147 0.00230
Ta1 0.00351 -0.00179 -0.00594
Ta2 -0.00394 -0.00146 0.00133
Ta3 -0.00141 0.00055 0.00471
Ta4 -0.00042 -0.02275 0.00924

K12 moved by 0.00475 0.00580 -0.01299
O1 -0.00104 0.00028 -0.00031
O2 0.00052 0.00086 -0.00378
O3 0.00097 -0.00062 0.00196
O4 0.00145 0.00384 0.00244
O5 0.00029 0.00041 0.00084
O6 0.00038 -0.00062 0.00382
O7 0.00076 0.00616 -0.00061
O8 -0.00166 0.00021 0.00022
O9 0.00153 0.00060 -0.00228
O10 0.00065 0.00499 0.00300
O11 -0.00286 -0.00094 0.00005
O12 0.00394 -0.00371 0.00562
O13 0.00237 -0.00035 -0.00272
O14 -0.00252 -0.00031 -0.00028
O15 -0.00012 0.00092 -0.00014
O16 0.00067 0.00751 -0.00091
O17 0.00186 0.00055 -0.00432
O18 -0.00145 0.00538 -0.00859
O19 -0.00010 0.00396 0.00277
O20 0.00077 0.00014 -0.00289
O21 0.00042 -0.00189 0.00152
O22 0.00100 0.00446 -0.00339
O23 0.00168 0.00031 -0.00195
O24 0.00498 -0.00377 0.00969
O25 -0.00182 0.00383 0.00029
O26 0.00194 -0.00004 0.00196
O27 0.00029 0.00049 0.00018
O28 -0.00038 0.00093 0.00293
O29 0.00581 0.00199 -0.00565
O30 0.00324 -0.00201 -0.00216
O31 0.00145 0.00406 0.00152
O32 0.00130 0.00090 -0.00347
O33 -0.00022 -0.00094 0.00105
O34 -0.00027 -0.00041 -0.00158
O35 -0.00312 -0.00261 0.00231
O36 -0.00158 0.00313 -0.00672
K1 -0.00053 -0.00043 -0.00113
K2 -0.00042 -0.00094 -0.00114
K3 0.00231 0.00062 -0.00111
K4 -0.00194 0.00080 -0.00244
K5 0.00241 0.00105 -0.00156
K6 0.00058 0.00022 -0.00100
K7 0.00031 0.00059 -0.00010
K8 -0.00273 0.00239 -0.00360
K9 -0.00043 -0.00011 0.00068
K10 0.00029 -0.00109 0.00054
K11 -0.00076 -0.00037 -0.00004
K12 -0.02186 -0.02997 0.05996
Nb1 0.00017 -0.00494 -0.00124
Nb2 0.00083 -0.00143 -0.00485
Nb3 -0.00300 -0.00550 0.00190
Nb4 -0.00580 -0.00170 0.00597
Ru1 -0.00073 -0.00421 0.00759
Ru2 0.00110 -0.00948 -0.02219
Ru3 0.00142 -0.00924 -0.01968
Ru4 0.00207 0.01432 -0.00751
Ta1 -0.00203 -0.00925 0.01056
Ta2 -0.00336 0.00060 -0.00377
Ta3 0.00067 -0.00021 -0.00372
Ta4 0.01031 0.02061 -0.00258

Nb1 moved by 0.01500 0.00000 0.00000
O1 -0.01406 -0.02635 -0.00811
O2 0.00330 0.00203 -0.00435
O3 -0.00224 -0.00123 -0.00002
O4 0.00033 0.01385 0.00207
O5 0.00343 -0.00174 -0.00320
O6 0.00261 0.00136 0.00243
O7 -0.00196 0.01634 0.00217
O8 -0.00915 -0.00699 0.01354
O9 0.00281 -0.00911 0.02225
O10 -0.00918 -0.01823 -0.00438
O11 0.00277 0.00099 -0.00269
O12 0.00567 -0.01492 0.03263
O13 -0.00096 -0.00792 -0.00849
O14 -0.03653 -0.00287 0.00750
O15 0.01622 0.00883 -0.01815
O16 0.00126 0.00954 0.00572
O17 -0.04108 -0.00516 0.01170
O18 -0.01191 0.01097 -0.02296
O19 0.02635 0.00260 0.00160
O20 -0.00285 -0.00011 -0.00004
O21 0.02617 -0.00029 -0.00051
O22 -0.00979 0.01824 0.01241
O23 0.02363 0.00072 -0.00332
O24 -0.03791 0.01031 -0.02339
O25 -0.01445 0.02386 0.01578
O26 0.00018 -0.00289 -0.00024
O27 0.00010 0.00041 -0.00190
O28 0.02776 0.00059 0.00154
O29 -0.00139 -0.00135 -0.00025
O30 0.00314 -0.00335 0.00087
O31 0.00287 0.01058 0.00690
O32 0.00288 0.00225 0.00057
O33 -0.00432 0.00049 -0.00393
O34 -0.00343 -0.00611 -0.00977
O35 0.00575 0.00116 -0.00027
O36 0.00034 -0.00018 0.00352
K1 0.01489 -0.01802 0.00093
K2 -0.00711 0.00621 -0.00462
K3 0.00046 0.00115 -0.00045
K4 -0.00709 0.00803 -0.00529
K5 -0.00653 -0.00116 -0.00940
K6 0.00070 -0.00077 -0.00215
K7 0.01416 -0.01678 0.00135
K8 0.01342 0.01220 0.01244
K9 -0.00685 -0.00205 -0.01015
K10 0.01512 0.01092 0.01425
K11 0.00129 0.00048 -0.00057
K12 0.00159 -0.00063 -0.00001
Nb1 -0.32127 -0.00338 0.00062
Nb2 -0.00977 -0.00922 -0.00135
Nb3 -0.02663 0.00254 -0.03356
Nb4 0.00173 0.01447 0.00347
Ru1 0.04532 -0.02483 0.05528
Ru2 0.13235 0.01807 -0.05089
Ru3 -0.01076 -0.00934 -0.00615
Ru4 -0.00211 -0.01647 -0.01055
Ta1 0.00171 -0.02021 -0.00998
Ta2 0.14754 0.02323 -0.04981
Ta3 0.00711 0.02975 0.01671
Ta4 0.04440 -0.03057 0.06268

Nb1 moved by -0.01500 0.00000 0.00000
O1 0.01224 0.02706 0.00580
O2 -0.01129 -0.00307 0.00495
O3 0.00349 -0.00033 0.00323
O4 0.00243 -0.00611 0.00337
O5 0.00328 0.00284 0.00044
O6 -0.00427 -0.00105 -0.00141
O7 0.00143 -0.01068 0.00115
O8 0.02020 0.00915 -0.02096
O9 -0.00077 0.00855 -0.01859
O10 0.01069 0.02385 0.00731
O11 -0.00811 -0.00317 0.00454
O12 0.00200 0.00778 -0.02060
O13 0.00444 0.00637 0.00760
O14 0.03600 0.00479 -0.01041
O15 -0.01756 -0.00693 0.01639
O16 -0.00142 0.00429 -0.00246
O17 0.03988 0.00530 -0.01139
O18 0.01002 -0.00668 0.01664
O19 -0.02608 -0.00264 -0.00097
O20 0.00544 -0.00010 -0.00398
O21 -0.02624 -0.00133 0.00079
O22 0.00790 -0.01458 -0.00941
O23 -0.03194 -0.00252 0.00358
O24 0.04608 -0.01676 0.03763
O25 0.01056 -0.01678 -0.01460
O26 0.00302 0.00286 0.00306
O27 0.00016 0.00080 0.00289
O28 -0.02826 0.00262 0.00317
O29 0.00751 -0.00015 -0.00375
O30 0.00246 -0.00259 0.00390
O31 -0.00020 0.00272 -0.00079
O32 -0.00461 -0.00238 -0.00042
O33 0.00216 0.00047 0.00169
O34 0.00272 0.00995 0.00961
O35 -0.00706 -0.00406 0.00221
O36 -0.00472 0.00083 -0.00933
K1 -0.01523 0.01824 -0.00229
K2 0.00534 -0.00776 0.00324
K3 -0.00149 -0.00063 -0.00050
K4 0.00678 -0.00838 0.00450
K5 0.00597 0.00256 0.00752
K6 -0.00057 0.00041 -0.00033
K7 -0.01412 0.01652 0.00061
K8 -0.01563 -0.00944 -0.01564
K9 0.00706 0.00214 0.01005
K10 -0.01506 -0.01248 -0.01207
K11 -0.00178 -0.00127 -0.00089
K12 -0.00067 0.00032 0.00177
Nb1 0.32162 -0.00365 0.00375
Nb2 0.01050 0.00380 -0.00175
Nb3 0.02721 -0.01065 0.01878
Nb4 -0.00805 -0.01298 -0.01070
Ru1 -0.04204 0.02284 -0.05592
Ru2 -0.13664 -0.01941 0.04115
Ru3 0.00544 0.00869 0.00116
Ru4 -0.00132 0.00967 0.00530
Ta1 -0.00021 0.00927 0.01465
Ta2 -0.15622 -0.02446 0.04815
Ta3 -0.00789 -0.02960 -0.01587
Ta4 -0.03457 0.02790 -0.05559

Nb1 moved by -0.00300 0.01470 -0.00002
O1 -0.00393 -0.00344 -0.00014
O2 -0.01073 -0.00587 0.01035
O3 0.00069 -0.00358 0.00360
O4 0.00435 -0.03096 -0.00635
O5 -0.01988 -0.01423 0.00667
O6 0.02248 -0.03916 0.03418
O7 0.00331 -0.04008 -0.00939
O8 0.00201 0.02738 -0.00516
O9 0.00073 0.00018 0.00307
O10 -0.00134 0.00327 0.00341
O11 -0.01012 -0.00492 0.00896
O12 0.00370 -0.00424 0.00961
O13 0.00223 0.00678 0.00268
O14 0.01127 0.00067 0.00043
O15 -0.00165 0.02355 0.00608
O16 0.00078 0.00263 -0.00038
O17 0.01190 0.00183 -0.00147
O18 0.01055 -0.00737 0.01780
O19 -0.00491 0.00570 -0.00684
O20 0.00294 0.00186 -0.00565
O21 -0.00052 0.02148 0.00854
O22 0.00070 0.00635 0.00123
O23 -0.00789 0.02742 -0.00115
O24 0.00401 0.00075 0.00440
O25 -0.00065 0.01040 0.00182
O26 -0.02016 -0.01778 0.00782
O27 -0.01141 -0.00018 -0.02558
O28 -0.00389 0.00456 -0.00666
O29 0.00592 0.00130 -0.00605
O30 -0.00749 -0.00135 -0.02017
O31 0.00194 0.00216 0.00123
O32 0.01942 -0.00529 -0.01250
O33 -0.00123 -0.00241 0.00047
O34 0.00095 0.01014 0.00617
O35 0.02277 -0.00866 -0.01337
O36 -0.00276 0.00234 -0.00839
K1 -0.01946 0.00969 -0.00164
K2 0.00728 0.01511 -0.01416
K3 0.00085 0.00182 -0.00066
K4 0.00748 0.01781 -0.01432
K5 -0.00137 -0.00601 0.00970
K6 -0.00046 0.00080 -0.00078
K7 -0.02059 0.01231 0.00023
K8 0.00853 -0.00299 0.00350
K9 -0.00007 -0.00733 0.00766
K10 0.00813 -0.00678 0.00509
K11 0.00003 0.00111 -0.00077
K12 -0.00070 0.00041 0.00229
Nb1 0.06362 -0.32219 0.00768
Nb2 -0.01208 0.15765 0.04789
Nb3 0.01318 0.00400 -0.01536
Nb4 0.01065 -0.02678 0.02290
Ru1 -0.03018 0.02520 -0.05072
Ru2 -0.01352 -0.01225 0.00084
Ru3 -0.00767 0.13274 0.04231
Ru4 -0.01553 -0.00525 0.00702
Ta1 -0.01528 -0.00852 0.01340
Ta2 -0.00392 -0.00918 -0.00244
Ta3 0.03018 0.01405 -0.01594
Ta4 -0.03317 0.04334 -0.06302

Nb1 moved by 0.00300 -0.01470 0.00002
O1 0.00196 0.00392 -0.00215
O2 0.00265 0.00482 -0.00973
O3 0.00058 0.00205 -0.00041
O4 -0.00158 0.03845 0.01170
O5 0.02670 0.01520 -0.00959
O6 -0.02422 0.03959 -0.03328
O7 -0.00387 0.04605 0.01283
O8 -0.00184 -0.02726 0.00246
O9 0.00151 -0.00077 0.00069
O10 0.00300 0.00228 -0.00063
O11 0.00469 0.00272 -0.00701
O12 0.00388 -0.00301 0.00264
O13 0.00125 -0.00820 -0.00350
O14 -0.01172 0.00127 -0.00336
O15 0.00056 -0.02162 -0.00757
O16 -0.00092 0.01127 0.00367
O17 -0.01337 -0.00171 0.00184
O18 -0.01239 0.01164 -0.02399
O19 0.00501 0.00598 0.01264
O20 -0.00038 -0.00205 0.00167
O21 0.00059 -0.02291 -0.00803
O22 -0.00249 -0.00250 0.00177
O23 0.01205 -0.02646 -0.00439
O24 0.00404 -0.00712 0.00968
O25 -0.00340 -0.00320 -0.00048
O26 0.02351 0.01794 -0.00496
O27 0.01170 0.00153 0.02668
O28 0.00324 -0.01397 0.00576
O29 0.00015 -0.00282 0.00207
O30 0.01315 -0.00477 0.02503
O31 0.00071 0.01110 0.00489
O32 -0.02126 0.00504 0.01263
O33 -0.00096 0.00336 -0.00275
O34 -0.00165 -0.00626 -0.00624
O35 -0.02416 0.00592 0.01545
O36 -0.00160 -0.00171 0.00264
K1 0.01888 -0.00971 0.00029
K2 -0.00873 -0.01647 0.01245
K3 -0.00189 -0.00131 -0.00032
K4 -0.00806 -0.01838 0.01386
K5 0.00094 0.00759 -0.01154
K6 0.00058 -0.00115 -0.00172
K7 0.02084 -0.01230 0.00175
K8 -0.01060 0.00605 -0.00638
K9 0.00015 0.00728 -0.00772
K10 -0.00820 0.00486 -0.00326
K11 -0.00051 -0.00189 -0.00070
K12 0.00163 -0.00074 -0.00056
Nb1 -0.06521 0.31530 -0.00202
Nb2 0.01275 -0.16459 -0.05178
Nb3 -0.01260 -0.01203 0.00036
Nb4 -0.01699 0.02821 -0.03034
Ru1 0.03340 -0.02723 0.04990
Ru2 0.00833 0.01061 -0.00993
Ru3 0.00242 -0.13239 -0.04663
Ru4 0.01222 -0.00149 -0.01234
Ta1 0.01674 -0.00261 -0.00884
Ta2 -0.00312 0.00839 -0.00012
Ta3 -0.03111 -0.01375 0.01699
Ta4 0.04303 -0.04604 0.06993

Nb1 moved by -0.00475 -0.00580 0.01299
O1 0.00810 0.02516 0.00835
O2 0.01430 0.00987 -0.02503
O3 0.00267 -0.00023 0.00460
O4 -0.00223 0.02632 0.00701
O5 -0.00038 0.00286 0.00374
O6 0.00149 0.00012 0.01096
O7 -0.00508 0.02598 0.00201
O8 0.01466 -0.00612 0.01432
O9 -0.00008 0.00894 -0.01958
O10 0.00675 0.02337 0.01061
O11 0.01532 0.00734 -0.01902
O12 0.00183 0.00901 -0.02357
O13 -0.00173 -0.02096 -0.01763
O14 -0.00442 0.00455 -0.00939
O15 -0.01474 -0.00494 0.01329
O16 0.00177 0.00407 -0.00630
O17 0.00104 0.00217 -0.00499
O18 -0.02449 0.02144 -0.04744
O19 -0.00793 -0.01459 0.02314
O20 0.00567 -0.00282 -0.00803
O21 -0.01092 -0.00910 0.01952
O22 0.00479 -0.01525 -0.00715
O23 -0.00891 -0.01275 0.02748
O24 0.03827 -0.01953 0.04422
O25 0.00727 -0.01617 -0.01190
O26 -0.00012 0.00392 0.00691
O27 -0.00181 0.00031 -0.00238
O28 -0.00919 0.00186 0.03359
O29 0.00714 -0.00295 -0.00726
O30 -0.00065 -0.00342 -0.00417
O31 0.00245 0.00350 -0.00368
O32 -0.00093 -0.00079 -0.00086
O33 0.00125 0.00073 0.00348
O34 -0.00501 -0.01727 -0.02143
O35 -0.00345 -0.00164 0.00284
O36 -0.00393 0.00037 -0.01219
K1 0.00051 0.00390 -0.01053
K2 -0.00537 -0.02158 0.00419
K3 -0.00053 -0.00122 0.00302
K4 -0.00537 -0.02378 0.00635
K5 -0.00497 0.01038 0.01877
K6 0.00032 -0.00104 0.00298
K7 0.00289 0.00162 -0.00890
K8 -0.00033 0.00492 -0.01085
K9 -0.00517 0.01053 0.02307
K10 0.00305 0.00458 -0.00691
K11 0.00000 -0.00241 0.00167
K12 0.00098 -0.00005 0.00481
Nb1 0.09997 0.12578 -0.29605
Nb2 0.00428 -0.02293 -0.02337
Nb3 -0.01584 -0.02096 0.04526
Nb4 -0.00358 0.03024 0.02240
Ru1 0.04515 -0.03911 0.09078
Ru2 -0.08735 -0.00724 0.01211
Ru3 0.00107 -0.00540 -0.01330
Ru4 -0.00275 0.00938 0.00746
Ta1 -0.00295 0.00883 0.01880
Ta2 -0.11165 -0.01358 0.02258
Ta3 -0.00131 -0.02855 -0.02310
Ta4 0.06022 -0.05570 0.12468

Nb1 moved by 0.00475 0.00580 -0.01299
O1 -0.00994 -0.02452 -0.01062
O2 -0.02232 -0.01087 0.02553
O3 -0.00140 -0.00130 -0.00137
O4 0.00502 -0.01861 -0.00155
O5 0.00709 -0.00178 -0.00650
O6 -0.00317 0.00020 -0.00995
O7 0.00450 -0.02027 0.00129
O8 -0.00805 0.00762 -0.02015
O9 0.00220 -0.00952 0.02327
O10 -0.00521 -0.01780 -0.00776
O11 -0.02063 -0.00954 0.02093
O12 0.00584 -0.01619 0.03568
O13 0.00526 0.01941 0.01677
O14 0.00389 -0.00262 0.00646
O15 0.01146 0.00853 -0.01887
O16 -0.00192 0.00980 0.00958
O17 -0.00226 -0.00199 0.00522
O18 0.02259 -0.01713 0.04108
O19 0.00817 0.01455 -0.02248
O20 -0.00309 0.00262 0.00404
O21 0.01361 0.00552 -0.01485
O22 -0.00666 0.01898 0.01012
O23 0.00486 0.01210 -0.02974
O24 -0.03022 0.01316 -0.03017
O25 -0.01118 0.02328 0.01317
O26 0.00335 -0.00395 -0.00409
O27 0.00208 0.00088 0.00334
O28 0.00859 0.00126 -0.02884
O29 -0.00102 0.00144 0.00323
O30 0.00624 -0.00253 0.00899
O31 0.00023 0.00978 0.00976
O32 -0.00081 0.00067 0.00103
O33 -0.00343 0.00022 -0.00575
O34 0.00424 0.02111 0.02123
O35 0.00212 -0.00126 -0.00091
O36 -0.00045 0.00028 0.00638
K1 -0.00055 -0.00405 0.00922
K2 0.00379 0.02042 -0.00567
K3 -0.00051 0.00174 -0.00398
K4 0.00489 0.02303 -0.00704
K5 0.00460 -0.00914 -0.02101
K6 -0.00021 0.00069 -0.00546
K7 -0.00317 -0.00149 0.01082
K8 -0.00159 -0.00198 0.00795
K9 0.00521 -0.01026 -0.02281
K10 -0.00331 -0.00639 0.00873
K11 -0.00046 0.00162 -0.00312
K12 -0.00004 -0.00026 -0.00306
Nb1 -0.10037 -0.13293 0.30073
Nb2 -0.00358 0.01758 0.02034
Nb3 0.01636 0.01286 -0.06005
Nb4 -0.00272 -0.02877 -0.02965
Ru1 -0.04232 0.03724 -0.09168
Ru2 0.08293 0.00566 -0.02130
Ru3 -0.00639 0.00473 0.00828
Ru4 -0.00065 -0.01616 -0.01267
Ta1 0.00442 -0.01985 -0.01422
Ta2 0.10356 0.01252 -0.02463
Ta3 0.00053 0.02876 0.02399
Ta4 -0.04998 0.05286 -0.11723

Nb2 moved by 0.01500 0.00000 0.00000
O1 -0.01410 0.01868 0.01224
O2 -0.00824 -0.00061 0.00204
O3 0.00110 -0.01178 0.02588
O4 0.02918 -0.00095 0.00031
O5 -0.03131 -0.00353 0.00765
O6 0.02283 0.00283 -0.00490
O7 -0.00222 -0.00576 -0.00675
O8 0.00141 -0.00117 -0.00315
O9 -0.00114 -0.00090 0.00094
O10 -0.01070 -0.02618 -0.00732
O11 0.00407 0.00167 -0.00039
O12 0.00581 -0.00348 0.01151
O13 -0.00055 0.01166 -0.00120
O14 -0.00413 0.00077 0.00005
O15 0.00343 0.00164 0.00234
O16 0.00168 0.00834 0.00473
O17 -0.00393 -0.00248 -0.00012
O18 -0.00145 0.00172 -0.00640
O19 -0.00054 0.01327 0.00185
O20 0.00983 0.00319 -0.00855
O21 0.00026 -0.00060 -0.00163
O22 -0.00977 -0.02336 -0.00630
O23 0.00524 0.00317 -0.00185
O24 0.00031 -0.00276 0.00422
O25 -0.00053 0.00577 0.00434
O26 0.00422 -0.00614 0.00933
O27 0.01870 0.00722 -0.01402
O28 0.02735 0.00731 0.00444
O29 -0.03831 -0.00530 0.00858
O30 -0.00935 0.00700 -0.02004
O31 -0.00780 0.02380 0.01473
O32 0.00665 0.00175 -0.00346
O33 -0.04314 0.01395 -0.03167
O34 -0.00395 -0.00625 -0.01057
O35 0.01595 -0.00235 0.00395
O36 0.00020 -0.00874 0.01747
K1 -0.00613 0.00910 -0.00588
K2 0.01280 -0.01822 -0.00017
K3 0.00073 0.00000 -0.00097
K4 -0.00689 -0.00249 -0.01111
K5 -0.00722 0.00735 -0.00474
K6 -0.00721 -0.00200 -0.00974
K7 0.01397 0.01146 0.01413
K8 0.01378 -0.01548 -0.00027
K9 0.00093 -0.00100 -0.00113
K10 0.00133 -0.00045 0.00134
K11 0.01585 0.01123 0.01293
K12 0.00161 0.00117 0.00134
Nb1 -0.01089 -0.01852 -0.00312
Nb2 -0.32871 -0.00424 0.00060
Nb3 -0.00054 -0.01904 -0.01697
Nb4 0.04871 -0.03253 0.06590
Ru1 -0.00618 -0.00257 0.00036
Ru2 0.00348 0.02826 0.01001
Ru3 0.02906 -0.02369 0.05012
Ru4 0.12859 0.02152 -0.04641
Ta1 -0.02837 0.00188 -0.02108
Ta2 -0.00087 -0.01466 -0.01042
Ta3 0.15596 0.02785 -0.04533
Ta4 0.00917 0.01367 0.01235

Nb2 moved by -0.01500 0.00000 0.00000
O1 0.01231 -0.01819 -0.01466
O2 0.00023 -0.00044 -0.00140
O3 0.00027 0.01031 -0.02280
O4 -0.02641 0.01028 0.00578
O5 0.03805 0.00460 -0.01048
O6 -0.02379 -0.00293 0.00688
O7 0.00170 0.01156 0.01015
O8 0.00035 0.00169 -0.00027
O9 0.00339 0.00030 0.00288
O10 0.01247 0.03185 0.01004
O11 -0.00952 -0.00392 0.00231
O12 0.00174 -0.00375 0.00067
O13 0.00403 -0.01294 0.00046
O14 0.00363 0.00111 -0.00293
O15 -0.00396 -0.00029 -0.00287
O16 -0.00182 0.00554 -0.00145
O17 0.00259 0.00264 0.00039
O18 -0.00041 0.00254 0.00017
O19 0.00079 -0.01178 -0.00052
O20 -0.00724 -0.00336 0.00454
O21 -0.00088 -0.00048 0.00075
O22 0.00790 0.02749 0.00949
O23 -0.00276 -0.00265 -0.00295
O24 0.00775 -0.00366 0.00988
O25 -0.00348 0.00133 -0.00304
O26 -0.01080 0.00412 -0.00202
O27 -0.01885 -0.00539 0.01370
O28 -0.02782 -0.00747 -0.00119
O29 0.04473 0.00383 -0.01263
O30 0.01496 -0.01292 0.02480
O31 0.01039 -0.01077 -0.00864
O32 -0.00835 -0.00188 0.00357
O33 0.04121 -0.01310 0.02962
O34 0.00327 0.01006 0.01051
O35 -0.00648 0.00180 -0.00682
O36 -0.00478 0.00945 -0.02340
K1 0.00616 -0.00943 0.00458
K2 -0.01418 0.01605 -0.00114
K3 -0.00176 0.00051 0.00000
K4 0.00659 0.00230 0.01041
K5 0.00668 -0.00572 0.00296
K6 0.00727 0.00158 0.00712
K7 -0.01391 -0.01097 -0.01182
K8 -0.01598 0.01889 -0.00262
K9 -0.00081 0.00105 0.00096
K10 -0.00156 -0.00141 0.00047
K11 -0.01662 -0.01227 -0.01474
K12 -0.00070 -0.00151 0.00041
Nb1 0.00938 0.01097 0.00835
Nb2 0.32825 -0.00181 -0.00327
Nb3 0.00109 0.01110 0.00201
Nb4 -0.05520 0.03394 -0.07342
Ru1 0.00958 0.00065 -0.00083
Ru2 -0.00858 -0.03009 -0.01924
Ru3 -0.03442 0.02306 -0.05474
Ru4 -0.13145 -0.02814 0.04063
Ta1 0.02989 -0.01304 0.02582
Ta2 -0.00639 0.01398 0.00805
Ta3 -0.15835 -0.02796 0.04709
Ta4 0.00060 -0.01629 -0.00557

Nb2 moved by -0.00300 0.01470 -0.00002
O1 0.00113 0.00477 -0.00168
O2 -0.00295 0.00149 -0.00278
O3 0.00043 -0.00032 0.00291
O4 -0.00286 0.01304 -0.00329
O5 0.01505 0.00207 -0.00229
O6 -0.00128 0.02173 0.00877
O7 0.00000 0.01068 0.00528
O8 -0.02595 -0.01661 0.00752
O9 0.00102 -0.00267 0.00301
O10 -0.00078 0.00249 0.00267
O11 0.01573 -0.00661 -0.01054
O12 0.00345 -0.00155 0.00064
O13 0.00555 -0.04204 -0.01102
O14 0.00172 0.00287 -0.00516
O15 0.02212 -0.03813 0.03190
O16 0.00068 0.00285 -0.00004
O17 -0.02372 -0.01377 0.00802
O18 -0.01020 0.00261 -0.02324
O19 0.00297 -0.03466 -0.00846
O20 -0.00587 -0.00524 0.00840
O21 -0.01161 -0.00170 -0.02524
O22 -0.00275 -0.00134 0.00193
O23 0.02275 -0.00838 -0.01603
O24 0.00520 -0.00670 0.00987
O25 -0.00127 -0.00049 -0.00099
O26 0.00158 0.02837 -0.00097
O27 0.00124 0.02077 0.01154
O28 -0.00643 -0.00310 -0.00785
O29 0.01563 -0.00057 -0.00122
O30 0.01493 -0.01291 0.02472
O31 0.00275 0.01362 0.00427
O32 -0.00890 -0.00388 0.00853
O33 -0.00076 0.00421 -0.00362
O34 0.00113 0.01057 0.00619
O35 -0.01041 0.02416 0.00291
O36 -0.00243 -0.00024 0.00028
K1 0.00797 0.01597 -0.01369
K2 -0.02015 0.00901 -0.00116
K3 -0.00168 0.00084 0.00052
K4 -0.00102 -0.00713 0.00992
K5 0.00793 0.01857 -0.01435
K6 -0.00026 -0.00753 0.00728
K7 0.00972 -0.00412 0.00594
K8 -0.02048 0.01259 -0.00255
K9 -0.00046 0.00122 0.00050
K10 0.00012 0.00064 0.00050
K11 0.00766 -0.00581 0.00323
K12 0.00153 0.00119 0.00042
Nb1 -0.00506 0.16000 0.05027
Nb2 0.06493 -0.31727 -0.00022
Nb3 -0.01407 -0.00771 0.00191
Nb4 -0.04589 0.04452 -0.07255
Ru1 -0.00060 0.13200 0.04243
Ru2 0.02532 0.01094 -0.01954
Ru3 -0.03200 0.02747 -0.05533
Ru4 -0.00266 -0.01158 -0.00289
Ta1 0.01444 0.00184 -0.00656
Ta2 -0.01877 -0.00075 0.00830
Ta3 -0.01152 -0.01189 0.00560
Ta4 0.01810 -0.02841 0.02706

Nb2 moved by 0.00300 -0.01470 0.00002
O1 -0.00309 -0.00416 -0.00058
O2 -0.00508 -0.00255 0.00341
O3 0.00084 -0.00124 0.00034
O4 0.00552 -0.01720 0.00349
O5 -0.00826 -0.00102 -0.00055
O6 0.00016 -0.02205 -0.00680
O7 -0.00054 -0.00489 -0.00188
O8 0.02758 0.01689 -0.01100
O9 0.00122 0.00205 0.00081
O10 0.00234 0.00298 0.00010
O11 -0.02098 0.00451 0.01245
O12 0.00411 -0.00565 0.01155
O13 -0.00205 0.04032 0.01013
O14 -0.00220 -0.00095 0.00227
O15 -0.02252 0.03927 -0.03222
O16 -0.00082 0.01100 0.00334
O17 0.02211 0.01394 -0.00756
O18 0.00825 0.00182 0.01689
O19 -0.00274 0.03622 0.00982
O20 0.00848 0.00504 -0.01236
O21 0.01092 0.00048 0.02420
O22 0.00096 0.00524 0.00109
O23 -0.02015 0.00873 0.01107
O24 0.00289 0.00031 0.00423
O25 -0.00271 0.00762 0.00228
O26 0.00331 -0.02823 0.00296
O27 -0.00167 -0.01929 -0.01191
O28 0.00585 0.01378 0.01595
O29 -0.00962 -0.00096 -0.00269
O30 -0.00934 0.00696 -0.01995
O31 -0.00004 -0.00037 0.00182
O32 0.00716 0.00372 -0.00840
O33 -0.00139 -0.00327 0.00134
O34 -0.00185 -0.00676 -0.00630
O35 0.00730 -0.02743 -0.00019
O36 -0.00196 0.00091 -0.00611
K1 -0.00826 -0.01654 0.01274
K2 0.01899 -0.01091 -0.00015
K3 0.00064 -0.00031 -0.00148
K4 0.00059 0.00679 -0.01062
K5 -0.00820 -0.01676 0.01225
K6 0.00045 0.00727 -0.00990
K7 -0.00982 0.00425 -0.00398
K8 0.01808 -0.00941 -0.00034
K9 0.00059 -0.00119 -0.00068
K10 -0.00034 -0.00250 0.00132
K11 -0.00831 0.00506 -0.00474
K12 -0.00060 -0.00150 0.00131
Nb1 0.00365 -0.16552 -0.04414
Nb2 -0.06406 0.31424 -0.00166
Nb3 0.01458 -0.00030 -0.01685
Nb4 0.03951 -0.04292 0.06503
Ru1 0.00386 -0.13447 -0.04341
Ru2 -0.03026 -0.01258 0.01030
Ru3 0.02674 -0.02800 0.05067
Ru4 -0.00082 0.00464 -0.00235
Ta1 -0.01297 -0.01290 0.01115
Ta2 0.01130 -0.00017 -0.01068
Ta3 0.01090 0.01223 -0.00473
Ta4 -0.00822 0.02571 -0.02012

Nb2 moved by -0.00475 -0.00580 0.01299
O1 0.00802 -0.01730 -0.01085
O2 0.00070 -0.00337 -0.00560
O3 0.00066 0.01010 -0.02231
O4 -0.00743 -0.00132 0.03023
O5 -0.00026 0.00263 -0.00471
O6 -0.01743 -0.00348 0.01054
O7 -0.00415 -0.01593 -0.01556
O8 -0.00416 0.00237 0.00409
O9 0.00254 0.00043 0.00391
O10 0.00808 0.02975 0.01283
O11 -0.00552 -0.00243 0.00185
O12 0.00275 -0.00420 -0.00198
O13 -0.00292 0.02383 0.00194
O14 0.00251 -0.00206 -0.00630
O15 0.00188 0.00081 0.00964
O16 0.00163 0.00508 -0.00535
O17 -0.00137 0.00250 0.00341
O18 -0.00344 0.00139 -0.00768
O19 -0.00443 0.02299 0.00415
O20 0.01741 0.00962 -0.02467
O21 -0.00282 -0.00113 -0.00417
O22 0.00498 0.02538 0.01090
O23 0.00082 0.00007 -0.00194
O24 0.00708 -0.00363 0.01209
O25 -0.00013 0.00273 -0.00599
O26 -0.00195 -0.00878 0.02681
O27 -0.01354 -0.00548 0.01521
O28 -0.00931 -0.00743 0.02772
O29 0.00127 0.00260 -0.00896
O30 -0.02140 0.01683 -0.04243
O31 0.00808 -0.00986 -0.00640
O32 0.01740 0.00908 -0.02124
O33 0.03212 -0.01519 0.03472
O34 -0.00499 -0.01655 -0.01957
O35 0.00622 -0.00970 0.02004
O36 -0.00393 0.01066 -0.02637
K1 -0.00532 -0.02314 0.00517
K2 0.00142 0.00210 -0.00998
K3 0.00027 0.00023 0.00330
K4 -0.00497 0.01014 0.02114
K5 -0.00504 -0.02056 0.00461
K6 -0.00530 0.01021 0.02065
K7 0.00184 0.00423 -0.00775
K8 0.00052 0.00420 -0.01086
K9 -0.00001 -0.00084 0.00418
K10 0.00059 -0.00283 0.00308
K11 0.00104 0.00383 -0.00909
K12 0.00014 -0.00171 0.00412
Nb1 0.00514 -0.01804 -0.01584
Nb2 0.10595 0.12275 -0.29456
Nb3 -0.00200 0.01043 0.00567
Nb4 0.05344 -0.05283 0.10964
Ru1 0.00506 -0.01251 -0.01533
Ru2 -0.00265 -0.02763 -0.02467
Ru3 0.04652 -0.04320 0.09708
Ru4 -0.09198 -0.01803 0.01756
Ta1 -0.01584 -0.02345 0.05226
Ta2 -0.00793 0.01259 0.00919
Ta3 -0.10113 -0.01496 0.01491
Ta4 0.00529 0.02799 0.02749

Nb2 moved by 0.00475 0.00580 -0.01299
O1 -0.00984 0.01779 0.00851
O2 -0.00874 0.00230 0.00623
O3 0.00068 -0.01159 0.02544
O4 0.01024 0.01061 -0.02403
O5 0.00711 -0.00154 0.00182
O6 0.01863 0.00147 -0.00416
O7 0.00358 0.02182 0.01897
O8 0.00593 -0.00188 -0.00753
O9 -0.00030 -0.00105 -0.00011
O10 -0.00635 -0.02415 -0.01007
O11 0.00009 0.00019 0.00005
O12 0.00481 -0.00303 0.01418
O13 0.00647 -0.02515 -0.00266
O14 -0.00299 0.00396 0.00344
O15 -0.00240 0.00054 -0.01015
O16 -0.00178 0.00879 0.00862
O17 0.00002 -0.00235 -0.00313
O18 0.00159 0.00287 0.00142
O19 0.00464 -0.02158 -0.00289
O20 -0.01484 -0.00984 0.02077
O21 0.00218 0.00005 0.00331
O22 -0.00684 -0.02130 -0.00778
O23 0.00167 0.00044 -0.00284
O24 0.00099 -0.00276 0.00202
O25 -0.00388 0.00440 0.00731
O26 -0.00027 0.00776 -0.02173
O27 0.01085 0.00904 -0.01931
O28 0.00884 0.00723 -0.02441
O29 0.00513 -0.00405 0.00487
O30 0.02703 -0.02279 0.04727
O31 -0.00547 0.02296 0.01245
O32 -0.01925 -0.00921 0.02136
O33 -0.03412 0.01607 -0.03683
O34 0.00436 0.02038 0.01957
O35 -0.00136 0.00819 -0.02089
O36 -0.00061 -0.00995 0.02045
K1 0.00515 0.02238 -0.00634
K2 -0.00311 -0.00388 0.00862
K3 -0.00131 0.00029 -0.00429
K4 0.00447 -0.01015 -0.02146
K5 0.00468 0.02255 -0.00649
K6 0.00555 -0.01082 -0.02365
K7 -0.00207 -0.00395 0.00974
K8 -0.00245 -0.00113 0.00802
K9 0.00015 0.00088 -0.00435
K10 -0.00084 0.00097 -0.00128
K11 -0.00149 -0.00465 0.00759
K12 0.00078 0.00138 -0.00238
Nb1 -0.00665 0.01052 0.02108
Nb2 -0.10595 -0.12863 0.29150
Nb3 0.00258 -0.01836 -0.02061
Nb4 -0.06039 0.05446 -0.11766
Ru1 -0.00170 0.01058 0.01488
Ru2 -0.00246 0.02584 0.01548
Ru3 -0.05149 0.04250 -0.10154
Ru4 0.08898 0.01119 -0.02286
Ta1 0.01742 0.01232 -0.04761
Ta2 0.00064 -0.01336 -0.01162
Ta3 0.09925 0.01507 -0.01355
Ta4 0.00450 -0.03066 -0.02075

Nb3 moved by 0.01500 0.00000 0.00000
O1 -0.00417 -0.00837 -0.01122
O2 0.03319 0.00336 -0.00661
O3 0.00076 -0.00080 -0.00026
O4 -0.00784 0.02121 0.01461
O5 -0.00102 0.00023 0.00036
O6 0.00123 -0.00009 0.00573
O7 -0.01199 0.02378 0.01617
O8 0.00558 0.00207 -0.00509
O9 0.01767 0.00773 -0.01537
O10 -0.00186 -0.00257 -0.00596
O11 -0.02515 -0.01028 0.02182
O12 0.03171 -0.00431 0.00780
O13 -0.00845 -0.02391 -0.00713
O14 -0.03579 -0.00265 0.00678
O15 0.00226 -0.00855 0.02085
O16 0.02921 0.00986 0.00310
O17 -0.04313 -0.00562 0.01254
O18 -0.04246 0.01544 -0.03312
O19 0.00130 0.00413 0.00464
O20 0.00078 -0.00220 -0.00329
O21 0.00056 -0.01152 0.02476
O22 -0.00242 0.01017 0.00056
O23 0.00968 0.00300 -0.00782
O24 -0.00700 0.00569 -0.01263
O25 -0.00342 0.01724 0.00048
O26 -0.00232 0.00009 0.00302
O27 -0.00269 0.00025 -0.00145
O28 0.00124 0.00199 0.00513
O29 0.00055 -0.00376 -0.00284
O30 0.00009 -0.00363 0.00083
O31 0.02659 0.00495 0.00271
O32 0.00299 0.00242 0.00043
O33 -0.00115 0.00007 -0.00357
O34 -0.01353 -0.02432 -0.00649
O35 0.00543 0.00135 0.00008
O36 0.00147 0.00126 -0.00046
K1 0.00081 -0.00085 -0.00162
K2 -0.00702 -0.00285 -0.00900
K3 0.01355 0.01155 0.01169
K4 -0.00704 -0.00218 -0.01032
K5 -0.00637 0.00758 -0.00469
K6 0.01457 -0.01730 -0.00134
K7 0.00073 -0.00027 0.00047
K8 0.00028 0.00263 -0.00120
K9 -0.00693 0.00825 -0.00513
K10 0.00114 -0.00022 0.00102
K11 0.01525 0.01073 0.01393
K12 0.01519 -0.01755 0.00241
Nb1 -0.02768 0.00396 -0.02246
Nb2 -0.00043 -0.01759 -0.01111
Nb3 -0.32472 -0.00200 -0.01084
Nb4 0.00484 0.03207 0.01163
Ru1 0.13662 0.02140 -0.04588
Ru2 0.04242 -0.02668 0.04930
Ru3 -0.00115 -0.01381 -0.01208
Ru4 -0.00857 -0.00771 -0.00368
Ta1 -0.00866 -0.01598 -0.00153
Ta2 0.03467 -0.02737 0.06011
Ta3 0.00459 0.01297 0.00800
Ta4 0.15604 0.01745 -0.04680

Nb3 moved by -0.01500 0.00000 0.00000
O1 0.00223 0.00890 0.00900
O2 -0.02997 -0.00208 0.00203
O3 0.00047 -0.00073 0.00347
O4 0.01069 -0.01351 -0.00931
O5 0.00767 0.00081 -0.00309
O6 -0.00287 0.00038 -0.00468
O7 0.01135 -0.01802 -0.01263
O8 -0.00396 -0.00164 0.00173
O9 -0.01461 -0.00888 0.02032
O10 0.00347 0.00820 0.00874
O11 0.01074 0.00631 -0.01612
O12 -0.02473 -0.00232 0.00314
O13 0.01203 0.02239 0.00612
O14 0.03528 0.00452 -0.00957
O15 -0.00259 0.00989 -0.02130
O16 -0.02943 0.00565 0.00101
O17 0.04167 0.00580 -0.01233
O18 0.04050 -0.01112 0.02675
O19 -0.00105 -0.00245 -0.00318
O20 0.00173 0.00193 -0.00069
O21 -0.00132 0.01036 -0.02547
O22 0.00061 -0.00652 0.00231
O23 -0.00715 -0.00250 0.00303
O24 0.01510 -0.01212 0.02682
O25 -0.00058 -0.01005 0.00092
O26 0.00558 -0.00009 -0.00025
O27 0.00297 0.00092 0.00244
O28 -0.00185 -0.00053 -0.00108
O29 0.00563 0.00230 -0.00120
O30 0.00548 -0.00227 0.00393
O31 -0.02394 0.00670 0.00270
O32 -0.00458 -0.00258 -0.00033
O33 -0.00100 0.00087 0.00132
O34 0.01269 0.02800 0.00645
O35 -0.00689 -0.00420 0.00190
O36 -0.00584 -0.00062 -0.00534
K1 -0.00087 0.00062 0.00030
K2 0.00543 0.00122 0.00781
K3 -0.01484 -0.01132 -0.01303
K4 0.00656 0.00187 0.00942
K5 0.00597 -0.00625 0.00300
K6 -0.01472 0.01742 -0.00119
K7 -0.00097 0.00048 0.00146
K8 -0.00222 0.00039 -0.00164
K9 0.00698 -0.00812 0.00492
K10 -0.00136 -0.00165 0.00076
K11 -0.01546 -0.01125 -0.01504
K12 -0.01400 0.01681 -0.00063
Nb1 0.02616 -0.01130 0.02754
Nb2 0.00121 0.01199 0.00796
Nb3 0.32273 -0.00687 -0.00289
Nb4 -0.01116 -0.03051 -0.01884
Ru1 -0.13422 -0.02372 0.04612
Ru2 -0.04749 0.02500 -0.05821
Ru3 -0.00426 0.01316 0.00709
Ru4 0.00513 0.00089 -0.00151
Ta1 0.01011 0.00519 0.00623
Ta2 -0.04198 0.02661 -0.06287
Ta3 -0.00536 -0.01272 -0.00710
Ta4 -0.14488 -0.01970 0.05278

Nb3 moved by -0.00300 0.01470 -0.00002
O1 0.00003 0.00855 0.00411
O2 -0.00795 0.02801 -0.00061
O3 -0.00977 -0.00258 -0.02261
O4 0.00289 0.01040 0.00356
O5 0.00611 0.00234 -0.00531
O6 -0.00151 0.00212 -0.00479
O7 0.00140 0.00708 0.00135
O8 -0.00413 -0.00351 0.00576
O9 0.00671 0.01654 0.02087
O10 0.00158 0.00764 0.00455
O11 -0.00849 0.02390 0.00082
O12 -0.00333 0.02422 0.00270
O13 -0.00075 -0.00384 0.00041
O14 0.01342 0.00219 -0.00120
O15 -0.00060 0.00048 0.00226
O16 -0.00413 0.03801 0.00564
O17 0.00771 0.00034 0.00092
O18 -0.00075 0.00588 -0.00550
O19 0.00074 -0.00369 -0.00113
O20 -0.02169 -0.01830 0.00467
O21 -0.00036 -0.00045 0.00149
O22 0.00196 -0.04066 -0.01078
O23 -0.00706 -0.00475 0.00786
O24 0.01488 -0.01231 0.02673
O25 0.00178 -0.03216 -0.00731
O26 0.00253 0.00179 -0.00179
O27 0.00040 -0.00225 0.00246
O28 0.00062 -0.00324 0.00029
O29 -0.01784 -0.01538 0.00485
O30 0.00266 -0.00577 0.00402
O31 -0.00322 -0.01426 -0.01646
O32 0.02206 -0.00724 -0.01417
O33 -0.01030 0.00080 -0.02163
O34 -0.00231 0.00106 0.00131
O35 0.01852 -0.00703 -0.01114
O36 0.01944 -0.03768 0.02765
K1 -0.00061 0.00064 -0.00011
K2 -0.00159 -0.00739 0.00771
K3 0.00904 -0.00493 0.00456
K4 -0.00085 -0.00720 0.00946
K5 0.00736 0.01793 -0.01534
K6 -0.02003 0.01080 -0.00118
K7 -0.00104 0.00083 0.00195
K8 -0.00011 0.00300 -0.00164
K9 0.00845 0.01609 -0.01250
K10 0.00039 0.00048 0.00078
K11 0.00775 -0.00507 0.00306
K12 -0.01913 0.01062 -0.00064
Nb1 0.01116 0.00411 -0.00502
Nb2 -0.01422 -0.00657 0.00822
Nb3 0.06755 -0.31776 -0.00193
Nb4 0.02603 0.01483 -0.01910
Ru1 -0.00096 -0.00866 0.00073
Ru2 -0.03674 0.03810 -0.05824
Ru3 -0.01610 -0.00133 0.00716
Ru4 -0.00693 0.13441 0.04266
Ta1 -0.01175 0.14534 0.05034
Ta2 -0.03758 0.03206 -0.06290
Ta3 0.01226 -0.02401 0.02504
Ta4 -0.00360 -0.01255 0.00711

Nb3 moved by 0.00300 -0.01470 0.00002
O1 -0.00197 -0.00802 -0.00637
O2 -0.00167 -0.02934 0.00205
O3 0.01107 0.00117 0.02599
O4 -0.00018 -0.00281 0.00178
O5 0.00049 -0.00133 0.00259
O6 -0.00015 -0.00183 0.00583
O7 -0.00188 -0.00141 0.00203
O8 0.00576 0.00396 -0.00916
O9 -0.00377 -0.01786 -0.01591
O10 0.00004 -0.00199 -0.00171
O11 0.00459 -0.02580 0.00041
O12 0.01020 -0.03100 0.00820
O13 0.00419 0.00236 -0.00128
O14 -0.01399 -0.00030 -0.00157
O15 0.00007 0.00087 -0.00276
O16 0.00398 -0.03609 -0.00781
O17 -0.00883 -0.00012 -0.00078
O18 -0.00107 -0.00162 -0.00071
O19 -0.00051 0.00531 0.00258
O20 0.02434 0.01825 -0.00860
O21 -0.00031 -0.00059 -0.00242
O22 -0.00380 0.04463 0.01372
O23 0.00963 0.00527 -0.01262
O24 -0.00677 0.00590 -0.01253
O25 -0.00575 0.03930 0.00869
O26 0.00075 -0.00178 0.00459
O27 -0.00010 0.00345 -0.00146
O28 -0.00123 0.00470 0.00374
O29 0.02408 0.01380 -0.00903
O30 0.00289 -0.00016 0.00075
O31 0.00582 0.03602 0.02600
O32 -0.02375 0.00721 0.01441
O33 0.00821 -0.00005 0.01942
O34 0.00166 0.00287 -0.00139
O35 -0.02008 0.00402 0.01308
O36 -0.02390 0.03840 -0.03359
K1 0.00054 -0.00086 -0.00123
K2 -0.00015 0.00559 -0.00889
K3 -0.01018 0.00551 -0.00555
K4 0.00051 0.00705 -0.01037
K5 -0.00804 -0.01678 0.01396
K6 0.01963 -0.01097 -0.00134
K7 0.00081 -0.00063 -0.00002
K8 -0.00184 0.00000 -0.00121
K9 -0.00809 -0.01573 0.01194
K10 -0.00061 -0.00235 0.00099
K11 -0.00806 0.00424 -0.00447
K12 0.02052 -0.01112 0.00242
Nb1 -0.01260 -0.01151 0.01029
Nb2 0.01495 0.00095 -0.01135
Nb3 -0.06670 0.31347 -0.01125
Nb4 -0.03245 -0.01346 0.01187
Ru1 0.00432 0.00665 -0.00119
Ru2 0.03161 -0.03981 0.04931
Ru3 0.01084 0.00089 -0.01213
Ru4 0.00364 -0.14010 -0.04712
Ta1 0.01310 -0.15774 -0.04650
Ta2 0.03020 -0.03292 0.06016
Ta3 -0.01307 0.02432 -0.02423
Ta4 0.01310 0.00989 -0.00025

Nb3 moved by -0.00475 -0.00580 0.01299
O1 -0.00598 -0.01852 -0.02222
O2 -0.00989 -0.01302 0.02880
O3 -0.00274 -0.00123 -0.00457
O4 0.00761 -0.01352 -0.00673
O5 0.00764 -0.00181 -0.00700
O6 -0.00212 0.00005 -0.00784
O7 0.00814 -0.01783 -0.01013
O8 0.01909 0.00869 -0.02194
O9 -0.01125 -0.00713 0.01901
O10 -0.00236 -0.01532 -0.01511
O11 0.00834 -0.00829 0.01812
O12 -0.00726 -0.01225 0.02629
O13 0.00805 0.02148 0.00926
O14 -0.00668 0.00362 -0.00815
O15 -0.00184 0.01037 -0.02258
O16 -0.00905 -0.00721 0.02816
O17 0.00336 0.00312 -0.00613
O18 0.03282 -0.01398 0.03359
O19 0.00179 -0.00233 -0.00663
O20 -0.00288 0.00223 0.00349
O21 -0.00152 0.01155 -0.02829
O22 -0.00423 0.02461 0.00547
O23 0.01983 0.01097 -0.02766
O24 -0.01956 0.01636 -0.03707
O25 -0.00737 0.02650 0.00051
O26 0.00553 -0.00286 -0.00427
O27 0.00203 0.00116 0.00433
O28 0.00131 -0.00049 -0.00476
O29 0.00094 0.00270 0.00310
O30 0.00468 -0.00227 0.00548
O31 -0.00597 0.01044 0.03337
O32 0.00024 -0.00049 -0.00076
O33 -0.00317 -0.00008 -0.00461
O34 0.00830 0.02683 0.00946
O35 -0.00231 -0.00175 0.00182
O36 0.00067 -0.00020 0.00826
K1 0.00046 -0.00016 0.00360
K2 -0.00572 0.00882 0.01977
K3 0.00299 0.00561 -0.00816
K4 -0.00585 0.01030 0.02191
K5 -0.00488 -0.02023 0.00437
K6 0.00321 0.00152 -0.01153
K7 0.00014 -0.00063 0.00493
K8 -0.00063 -0.00047 0.00118
K9 -0.00551 -0.02333 0.00602
K10 0.00010 -0.00243 0.00418
K11 0.00061 0.00322 -0.01017
K12 0.00096 0.00358 -0.00856
Nb1 -0.01744 -0.02130 0.05468
Nb2 -0.00175 0.01116 0.01141
Nb3 0.09755 0.12224 -0.31246
Nb4 -0.00305 -0.02924 -0.02693
Ru1 -0.08540 -0.01136 0.01700
Ru2 0.04010 -0.04469 0.08562
Ru3 -0.00665 0.01272 0.01055
Ru4 0.00034 -0.02194 -0.02106
Ta1 0.00417 -0.01167 -0.01100
Ta2 0.05251 -0.05069 0.12027
Ta3 -0.00059 0.02824 0.02582
Ta4 -0.09986 -0.00939 0.02649

Nb3 moved by 0.00475 0.00580 -0.01299
O1 0.00410 0.01904 0.02004
O2 0.00867 0.01314 -0.03076
O3 0.00398 -0.00030 0.00775
O4 -0.00480 0.02114 0.01206
O5 -0.00100 0.00284 0.00425
O6 0.00047 0.00025 0.00888
O7 -0.00876 0.02357 0.01359
O8 -0.01751 -0.00824 0.01852
O9 0.01621 0.00426 -0.01024
O10 0.00392 0.02099 0.01789
O11 -0.01844 0.00503 -0.01388
O12 0.01130 0.00765 -0.01990
O13 -0.00451 -0.02294 -0.01018
O14 0.00613 -0.00176 0.00538
O15 0.00143 -0.00903 0.02211
O16 0.00890 0.02270 -0.02405
O17 -0.00479 -0.00297 0.00642
O18 -0.03465 0.01822 -0.03978
O19 -0.00154 0.00397 0.00807
O20 0.00538 -0.00248 -0.00746
O21 0.00077 -0.01268 0.02749
O22 0.00238 -0.02096 -0.00264
O23 -0.01725 -0.01050 0.02295
O24 0.02766 -0.02280 0.05129
O25 0.00342 -0.01934 0.00091
O26 -0.00223 0.00288 0.00707
O27 -0.00174 0.00004 -0.00331
O28 -0.00193 0.00196 0.00882
O29 0.00526 -0.00416 -0.00716
O30 0.00087 -0.00365 -0.00074
O31 0.00869 0.00131 -0.02805
O32 -0.00183 0.00033 0.00084
O33 0.00103 0.00101 0.00240
O34 -0.00911 -0.02308 -0.00955
O35 0.00081 -0.00110 0.00021
O36 -0.00504 0.00082 -0.01407
K1 -0.00054 -0.00007 -0.00494
K2 0.00393 -0.01028 -0.02060
K3 -0.00398 -0.00514 0.00715
K4 0.00556 -0.01077 -0.02318
K5 0.00429 0.02118 -0.00594
K6 -0.00305 -0.00181 0.00905
K7 -0.00037 0.00084 -0.00299
K8 -0.00131 0.00349 -0.00403
K9 0.00573 0.02385 -0.00634
K10 -0.00031 0.00057 -0.00239
K11 -0.00110 -0.00394 0.00875
K12 -0.00005 -0.00397 0.01029
Nb1 0.01597 0.01394 -0.04955
Nb2 0.00251 -0.01676 -0.01461
Nb3 -0.09830 -0.13097 0.29837
Nb4 -0.00326 0.03071 0.01970
Ru1 0.08794 0.00925 -0.01734
Ru2 -0.04472 0.04292 -0.09428
Ru3 0.00128 -0.01329 -0.01547
Ru4 -0.00374 0.01508 0.01582
Ta1 -0.00277 0.00091 0.01575
Ta2 -0.06021 0.05007 -0.12333
Ta3 -0.00018 -0.02799 -0.02494
Ta4 0.11043 0.00699 -0.02012

Nb4 moved by 0.01500 0.00000 0.00000
O1 0.00048 0.00299 0.00303
O2 -0.00402 -0.00249 -0.00123
O3 0.00171 -0.01202 0.02758
O4 -0.00066 0.01675 0.00187
O5 0.01031 0.00217 -0.00449
O6 -0.01286 0.00983 -0.02155
O7 -0.00078 0.01485 0.00268
O8 -0.00343 -0.00030 -0.00001
O9 -0.00199 -0.00037 -0.00092
O10 0.00246 0.00623 0.00525
O11 -0.00411 -0.00365 -0.00059
O12 0.00054 -0.00385 0.00412
O13 0.02949 -0.00675 -0.00357
O14 0.00321 0.00391 -0.00040
O15 -0.00075 0.00042 -0.00352
O16 -0.01323 -0.02075 -0.00602
O17 0.00613 0.00281 -0.00134
O18 0.00250 0.00363 -0.00135
O19 -0.00181 -0.00782 -0.00767
O20 0.00931 -0.00369 0.00375
O21 0.00041 -0.00070 -0.00120
O22 -0.00934 0.02082 0.01326
O23 -0.00307 0.00013 -0.00047
O24 0.00656 -0.00365 0.01353
O25 -0.01535 0.02342 0.01565
O26 0.01014 0.00348 -0.00495
O27 0.01674 0.00850 -0.01681
O28 -0.00423 -0.00788 -0.00837
O29 0.01261 -0.00230 0.00438
O30 0.02765 -0.00093 -0.00179
O31 -0.00867 -0.01639 -0.00385
O32 -0.03678 -0.00465 0.00986
O33 0.00116 -0.00847 0.01916
O34 0.02777 0.00924 0.00275
O35 -0.04252 -0.00638 0.01135
O36 -0.04527 0.01407 -0.03486
K1 0.00110 -0.00043 -0.00142
K2 0.00043 0.00050 -0.00032
K3 -0.00712 0.00969 -0.00593
K4 0.00132 0.00049 -0.00032
K5 0.01536 0.01216 0.01331
K6 0.01547 -0.01797 0.00031
K7 0.00070 -0.00093 -0.00011
K8 -0.00797 -0.00028 -0.00968
K9 0.01429 0.01121 0.01309
K10 -0.00682 -0.00325 -0.00994
K11 -0.00721 0.00586 -0.00431
K12 0.01436 -0.01724 0.00130
Nb1 0.00414 0.01144 0.01067
Nb2 0.05244 -0.03574 0.06858
Nb3 0.00828 0.02760 0.00968
Nb4 -0.33152 0.00106 -0.00054
Ru1 -0.00755 -0.00434 0.00123
Ru2 -0.00341 -0.01529 -0.01288
Ru3 0.02972 -0.02312 0.04940
Ru4 0.12702 0.01430 -0.04705
Ta1 0.16176 0.01904 -0.04735
Ta2 -0.00144 -0.01510 -0.01380
Ta3 -0.02937 0.00674 -0.02464
Ta4 -0.00431 -0.01665 -0.00258

Nb4 moved by -0.01500 0.00000 0.00000
O1 -0.00241 -0.00240 -0.00527
O2 -0.00406 0.00136 0.00188
O3 -0.00056 0.01041 -0.02421
O4 0.00338 -0.00932 0.00334
O5 -0.00360 -0.00114 0.00175
O6 0.01115 -0.00952 0.02254
O7 0.00025 -0.00899 0.00082
O8 0.00519 0.00076 -0.00344
O9 0.00424 -0.00027 0.00466
O10 -0.00084 -0.00075 -0.00249
O11 -0.00134 0.00146 0.00250
O12 0.00702 -0.00335 0.00810
O13 -0.02608 0.00357 0.00197
O14 -0.00366 -0.00201 -0.00247
O15 0.00023 0.00094 0.00301
O16 0.01294 0.03442 0.00934
O17 -0.00750 -0.00261 0.00162
O18 -0.00434 0.00062 -0.00486
O19 0.00205 0.00935 0.00910
O20 0.00276 0.00543 -0.01209
O21 -0.00110 -0.00037 0.00026
O22 0.00759 -0.01665 -0.01021
O23 0.00560 0.00039 -0.00432
O24 0.00152 -0.00274 0.00060
O25 0.01121 -0.01622 -0.01417
O26 -0.00690 -0.00349 0.00775
O27 -0.01610 -0.00783 0.01901
O28 0.00359 0.00938 0.01237
O29 -0.01766 -0.00151 -0.00332
O30 -0.02284 -0.00450 0.00543
O31 0.01142 0.02947 0.00976
O32 0.03502 0.00446 -0.00965
O33 -0.00312 0.00935 -0.02129
O34 -0.02864 -0.00378 -0.00205
O35 0.04079 0.00349 -0.00934
O36 0.04067 -0.01334 0.02888
K1 -0.00116 0.00022 0.00009
K2 -0.00210 -0.00218 -0.00101
K3 0.00600 -0.00907 0.00493
K4 -0.00170 -0.00074 -0.00051
K5 -0.01557 -0.01043 -0.01472
K6 -0.01506 0.01720 -0.00277
K7 -0.00094 0.00111 0.00204
K8 0.00610 0.00336 0.00696
K9 -0.01446 -0.01147 -0.01365
K10 0.00651 0.00133 0.01164
K11 0.00679 -0.00679 0.00289
K12 -0.01373 0.01739 0.00043
Nb1 -0.00563 -0.01879 -0.00538
Nb2 -0.05146 0.03009 -0.07143
Nb3 -0.00770 -0.03539 -0.02452
Nb4 0.32714 0.00067 -0.00743
Ru1 0.01080 0.00221 -0.00173
Ru2 -0.00171 0.01356 0.00376
Ru3 -0.03505 0.02267 -0.05453
Ru4 -0.13088 -0.02130 0.04226
Ta1 -0.15871 -0.02971 0.05106
Ta2 -0.00593 0.01409 0.01122
Ta3 0.02846 -0.00635 0.02542
Ta4 0.01412 0.01426 0.00940

Nb4 moved by -0.00300 0.01470 -0.00002
O1 -0.00026 -0.00389 -0.00299
O2 -0.02829 -0.01888 0.00777
O3 0.00032 -0.00003 0.00230
O4 0.00486 -0.03772 -0.00753
O5 -0.00425 -0.00295 0.00686
O6 0.01123 -0.00952 0.02269
O7 0.00247 -0.03303 -0.00819
O8 0.00417 0.00249 -0.00557
O9 0.00175 -0.00336 0.00464
O10 0.00112 -0.00141 -0.00020
O11 -0.02316 -0.01541 0.00777
O12 0.00418 -0.00682 0.00807
O13 -0.00167 0.01545 -0.00356
O14 0.02142 -0.00811 -0.01634
O15 -0.00988 0.00130 -0.02126
O16 -0.00192 0.00657 0.00318
O17 0.01923 -0.00472 -0.01167
O18 0.02094 -0.03698 0.02834
O19 0.00044 0.00832 0.00409
O20 0.00169 0.02858 -0.00431
O21 -0.01197 -0.00120 -0.02705
O22 0.00044 0.00921 0.00296
O23 0.00376 0.00219 -0.00653
O24 0.00312 -0.00082 0.00062
O25 0.00018 0.00748 -0.00039
O26 -0.00553 -0.00540 0.01171
O27 0.00528 0.01796 0.01927
O28 0.00139 0.01034 0.00850
O29 -0.00702 0.02596 0.00046
O30 -0.00105 0.02268 0.00487
O31 -0.00084 0.00479 0.00456
O32 0.01105 0.00182 -0.00084
O33 -0.00131 -0.00001 0.00210
O34 -0.00582 0.00361 -0.00836
O35 0.01243 -0.00066 0.00169
O36 -0.00143 0.00401 -0.00473
K1 -0.00116 0.00053 0.00039
K2 0.00018 0.00063 -0.00106
K3 0.00780 0.01673 -0.01392
K4 0.00004 0.00141 -0.00050
K5 0.00727 -0.00482 0.00267
K6 -0.02007 0.01110 -0.00274
K7 -0.00059 0.00109 0.00168
K8 -0.00132 -0.00578 0.00692
K9 0.01053 -0.00447 0.00542
K10 -0.00096 -0.00783 0.01174
K11 0.00772 0.01706 -0.01474
K12 -0.01948 0.01025 0.00042
Nb1 0.01166 -0.03141 0.02817
Nb2 -0.04258 0.04075 -0.07162
Nb3 0.02924 0.01008 -0.02441
Nb4 0.06288 -0.32295 -0.00682
Ru1 -0.00596 0.12893 0.04505
Ru2 -0.01669 -0.00458 0.00379
Ru3 -0.03203 0.02640 -0.05456
Ru4 -0.00304 -0.01324 -0.00400
Ta1 -0.01269 -0.01769 0.00849
Ta2 -0.01836 -0.00115 0.01123
Ta3 0.01303 0.00761 -0.00749
Ta4 -0.00249 0.15947 0.05298

Nb4 moved by 0.00300 -0.01470 0.00002
O1 -0.00170 0.00444 0.00074
O2 0.02042 0.01800 -0.00709
O3 0.00093 -0.00148 0.00090
O4 -0.00215 0.04555 0.01288
O5 0.01100 0.00400 -0.00961
O6 -0.01291 0.00986 -0.02169
O7 -0.00297 0.03887 0.01169
O8 -0.00238 -0.00203 0.00214
O9 0.00051 0.00275 -0.00090
O10 0.00050 0.00692 0.00296
O11 0.01787 0.01315 -0.00601
O12 0.00336 -0.00040 0.00415
O13 0.00520 -0.00580 0.00759
O14 -0.02200 0.01013 0.01363
O15 0.00945 -0.00013 0.02086
O16 0.00183 0.00736 0.00012
O17 -0.02082 0.00477 0.01198
O18 -0.02288 0.04141 -0.03469
O19 -0.00019 -0.00675 -0.00266
O20 -0.00073 -0.02895 0.00109
O21 0.01137 0.00024 0.02630
O22 -0.00229 -0.00528 0.00006
O23 -0.00126 -0.00171 0.00175
O24 0.00494 -0.00558 0.01351
O25 -0.00416 -0.00041 0.00170
O26 0.00875 0.00542 -0.00896
O27 -0.00440 -0.01702 -0.01709
O28 -0.00200 -0.00886 -0.00446
O29 0.01490 -0.02704 -0.00524
O30 0.00599 -0.02796 -0.00123
O31 0.00348 0.00844 0.00152
O32 -0.01285 -0.00198 0.00106
O33 -0.00084 0.00093 -0.00435
O34 0.00513 -0.00990 0.00371
O35 -0.01374 -0.00217 0.00018
O36 -0.00296 -0.00336 -0.00108
K1 0.00112 -0.00075 -0.00172
K2 -0.00187 -0.00235 -0.00027
K3 -0.00859 -0.01586 0.01257
K4 -0.00042 -0.00166 -0.00032
K5 -0.00759 0.00627 -0.00436
K6 0.02067 -0.01164 0.00028
K7 0.00035 -0.00090 0.00026
K8 -0.00067 0.00870 -0.00964
K9 -0.01052 0.00457 -0.00562
K10 0.00078 0.00606 -0.01004
K11 -0.00841 -0.01815 0.01361
K12 0.01987 -0.01037 0.00130
Nb1 -0.01326 0.02412 -0.02305
Nb2 0.04344 -0.04656 0.06875
Nb3 -0.02886 -0.01813 0.00958
Nb4 -0.06920 0.32313 -0.00070
Ru1 0.00937 -0.13037 -0.04506
Ru2 0.01161 0.00291 -0.01290
Ru3 0.02660 -0.02697 0.04941
Ru4 -0.00027 0.00650 -0.00126
Ta1 0.01395 0.00654 -0.00385
Ta2 0.01119 0.00039 -0.01381
Ta3 -0.01386 -0.00732 0.00842
Ta4 0.01217 -0.16364 -0.04707

Nb4 moved by -0.00475 -0.00580 0.01299
O1 0.00082 -0.00109 -0.00826
O2 -0.00773 0.00242 0.00612
O3 -0.00013 0.01010 -0.02373
O4 -0.00329 0.02762 0.00449
O5 0.02209 0.00920 -0.02319
O6 -0.02513 0.01974 -0.04476
O7 -0.00449 0.02349 0.00435
O8 0.00637 -0.00165 -0.00760
O9 0.00352 -0.00017 0.00575
O10 0.00228 -0.00136 -0.00621
O11 -0.00481 0.00153 0.00542
O12 0.00617 -0.00326 0.01019
O13 -0.00728 -0.00683 0.02656
O14 -0.00020 0.00084 -0.00163
O15 -0.00302 0.00024 -0.00504
O16 0.00809 0.03205 0.01230
O17 -0.00336 -0.00099 0.00102
O18 0.00115 0.00217 0.00712
O19 -0.00341 -0.01977 -0.01757
O20 0.00685 -0.00811 0.01895
O21 -0.00304 -0.00092 -0.00508
O22 0.00538 -0.01574 -0.00809
O23 0.00452 -0.00262 -0.00771
O24 0.00233 -0.00305 -0.00215
O25 0.00680 -0.01525 -0.01042
O26 0.01742 0.00969 -0.02130
O27 -0.01372 -0.00501 0.01429
O28 -0.00495 -0.01866 -0.01780
O29 -0.00033 -0.01215 0.02201
O30 -0.01492 -0.00634 0.01140
O31 0.00813 0.02772 0.01163
O32 -0.00297 0.00199 -0.00434
O33 -0.00246 0.01061 -0.02428
O34 -0.00966 -0.00550 0.02684
O35 -0.00250 0.00147 -0.00582
O36 0.03161 -0.01550 0.03405
K1 0.00085 -0.00007 0.00337
K2 -0.00130 -0.00236 0.00269
K3 -0.00555 -0.02268 0.00548
K4 0.00048 -0.00213 0.00205
K5 0.00116 0.00483 -0.00934
K6 0.00143 0.00274 -0.01093
K7 -0.00027 -0.00080 0.00519
K8 -0.00621 0.01197 0.02052
K9 0.00212 0.00426 -0.00889
K10 -0.00462 0.00888 0.02188
K11 -0.00484 -0.02176 0.00475
K12 0.00236 0.00295 -0.00872
Nb1 -0.00146 0.02615 0.02872
Nb2 0.05746 -0.05550 0.11291
Nb3 -0.00113 -0.03296 -0.03090
Nb4 0.10471 0.12556 -0.29622
Ru1 0.00585 -0.01177 -0.01510
Ru2 -0.00471 0.01271 0.00709
Ru3 0.04509 -0.04089 0.09859
Ru4 -0.09167 -0.01161 0.01870
Ta1 -0.10145 -0.01659 0.01912
Ta2 -0.00718 0.01248 0.01306
Ta3 -0.01649 -0.01611 0.05177
Ta4 0.00922 -0.01421 -0.01334

Nb4 moved by 0.00475 0.00580 -0.01299
O1 -0.00275 0.00164 0.00599
O2 -0.00034 -0.00352 -0.00546
O3 0.00131 -0.01168 0.02704
O4 0.00596 -0.02015 0.00069
O5 -0.01522 -0.00816 0.02043
O6 0.02339 -0.01938 0.04566
O7 0.00400 -0.01755 -0.00078
O8 -0.00459 0.00213 0.00418
O9 -0.00126 -0.00045 -0.00200
O10 -0.00066 0.00686 0.00899
O11 -0.00066 -0.00373 -0.00351
O12 0.00139 -0.00397 0.00202
O13 0.01066 0.00369 -0.02829
O14 -0.00025 0.00106 -0.00126
O15 0.00250 0.00112 0.00455
O16 -0.00834 -0.01830 -0.00902
O17 0.00197 0.00119 -0.00072
O18 -0.00300 0.00209 -0.01333
O19 0.00370 0.02119 0.01898
O20 0.00097 0.00890 -0.02517
O21 0.00237 -0.00016 0.00413
O22 -0.00714 0.01984 0.01116
O23 -0.00200 0.00312 0.00290
O24 0.00573 -0.00333 0.01627
O25 -0.01091 0.02243 0.01182
O26 -0.01415 -0.00964 0.02398
O27 0.01668 0.00406 -0.00851
O28 0.00425 0.02012 0.02174
O29 -0.00005 0.00930 -0.02309
O30 0.01740 0.00290 -0.01232
O31 -0.00540 -0.01459 -0.00563
O32 0.00111 -0.00219 0.00460
O33 0.00047 -0.00972 0.02213
O34 0.00878 0.01104 -0.02621
O35 0.00081 -0.00438 0.00786
O36 -0.03613 0.01620 -0.03997
K1 -0.00089 -0.00014 -0.00468
K2 -0.00039 0.00067 -0.00402
K3 0.00464 0.02375 -0.00661
K4 -0.00085 0.00187 -0.00287
K5 -0.00166 -0.00331 0.00764
K6 -0.00131 -0.00314 0.00842
K7 0.00002 0.00098 -0.00326
K8 0.00415 -0.00871 -0.02287
K9 -0.00199 -0.00431 0.00865
K10 0.00450 -0.01097 -0.02056
K11 0.00424 0.02047 -0.00606
K12 -0.00144 -0.00317 0.01049
Nb1 -0.00005 -0.03345 -0.02338
Nb2 -0.05602 0.04964 -0.11523
Nb3 0.00171 0.02510 0.01600
Nb4 -0.10927 -0.12431 0.28922
Ru1 -0.00254 0.00965 0.01455
Ru2 -0.00043 -0.01446 -0.01623
Ru3 -0.05079 0.04051 -0.10383
Ru4 0.08788 0.00478 -0.02398
Ta1 0.10394 0.00571 -0.01499
Ta2 -0.00015 -0.01341 -0.01555
Ta3 0.01554 0.01646 -0.05088
Ta4 0.00057 0.01178 0.02014

Ru1 moved by 0.01500 0.00000 0.00000
O1 0.00056 0.00151 0.00191
O2 -0.03623 -0.00446 0.00796
O3 0.00237 -0.00054 0.00645
O4 0.04416 0.00074 0.00210
O5 -0.00047 0.00031 0.00021
O6 -0.00076 0.00002 -0.00106
O7 -0.00270 -0.00630 -0.00712
O8 -0.04048 -0.00516 0.01135
O9 -0.03388 0.01133 -0.02535
O10 -0.00653 0.01641 0.01036
O11 0.05504 0.00171 -0.00698
O12 0.00462 -0.01379 0.02823
O13 0.04461 0.00197 0.00160
O14 0.00766 0.00327 -0.00672
O15 0.04488 -0.00003 0.00100
O16 -0.01183 0.02438 0.01380
O17 0.03213 -0.00089 0.00298
O18 0.04254 0.00044 0.00015
O19 -0.00284 -0.00715 -0.00780
O20 0.00565 0.00229 -0.00215
O21 -0.00870 0.00746 -0.01871
O22 -0.00823 -0.01964 -0.00559
O23 0.00904 0.00281 -0.00784
O24 0.00748 -0.01113 0.02443
O25 -0.00065 0.00524 0.00386
O26 0.00743 0.00243 0.00051
O27 0.00352 0.00095 0.00298
O28 -0.00158 0.01131 0.00130
O29 0.00362 -0.00180 -0.00348
O30 0.00309 -0.00275 0.00115
O31 -0.00870 -0.02037 -0.00550
O32 -0.00427 0.00014 0.00148
O33 -0.00328 -0.00005 -0.00194
O34 -0.00082 0.01338 -0.00013
O35 -0.00286 -0.00301 0.00058
O36 -0.00553 0.00075 -0.00559
K1 -0.00673 -0.00159 -0.00774
K2 0.01166 0.00862 0.01087
K3 -0.00722 -0.00167 -0.00881
K4 0.00065 -0.00062 -0.00124
K5 0.01190 -0.01395 0.00032
K6 -0.00611 0.00704 -0.00519
K7 0.00099 0.00140 0.00102
K8 -0.00744 0.00740 -0.00495
K9 0.00117 0.00085 0.00031
K10 0.00064 -0.00175 -0.00019
K11 0.01046 -0.01436 -0.00025
K12 0.01189 0.00914 0.01189
Nb1 0.04327 -0.02727 0.05886
Nb2 -0.00747 -0.00638 -0.00214
Nb3 0.13597 0.02094 -0.04692
Nb4 -0.01241 -0.00926 -0.00659
Ru1 -0.43704 0.00192 -0.01054
Ru2 0.10281 0.01834 -0.03778
Ru3 -0.00035 0.01149 0.00292
Ru4 0.00423 0.02433 0.01108
Ta1 0.00290 -0.01927 -0.00583
Ta2 -0.02996 0.00723 -0.02383
Ta3 0.00071 -0.01214 -0.00864
Ta4 0.03742 -0.02223 0.05493

Ru1 moved by -0.01500 0.00000 0.00000
O1 -0.00250 -0.00099 -0.00417
O2 0.02873 0.00347 -0.00748
O3 -0.00109 -0.00099 -0.00317
O4 -0.04163 0.00496 0.00251
O5 0.00697 0.00071 -0.00288
O6 -0.00091 0.00027 0.00203
O7 0.00220 0.01200 0.01059
O8 0.04128 0.00550 -0.01450
O9 0.03583 -0.01180 0.02878
O10 0.00815 -0.01037 -0.00739
O11 -0.04783 -0.00107 0.00279
O12 0.00280 0.00659 -0.01608
O13 -0.04130 -0.00165 -0.00157
O14 -0.00837 -0.00146 0.00409
O15 -0.04501 0.00058 0.00032
O16 0.01160 -0.01072 -0.01054
O17 -0.04673 -0.00170 0.00338
O18 -0.04489 0.00437 -0.00761
O19 0.00303 0.00890 0.00924
O20 -0.00324 -0.00246 -0.00172
O21 0.00806 -0.00857 0.01791
O22 0.00644 0.02291 0.00828
O23 -0.00642 -0.00225 0.00294
O24 0.00083 0.00455 -0.00992
O25 -0.00334 0.00199 -0.00247
O26 -0.00397 -0.00240 0.00216
O27 -0.00324 0.00025 -0.00197
O28 0.00090 -0.00998 0.00263
O29 0.00276 0.00036 -0.00065
O30 0.00250 -0.00316 0.00368
O31 0.01127 0.03367 0.01168
O32 0.00269 -0.00025 -0.00137
O33 0.00112 0.00099 -0.00036
O34 0.00015 -0.00949 0.00012
O35 0.00121 0.00002 0.00146
O36 0.00113 -0.00008 -0.00024
K1 0.00664 0.00142 0.00660
K2 -0.01303 -0.01015 -0.01195
K3 0.00619 0.00215 0.00770
K4 -0.00107 0.00039 0.00044
K5 -0.01206 0.01514 -0.00202
K6 0.00625 -0.00727 0.00263
K7 -0.00120 -0.00115 0.00089
K8 0.00547 -0.00455 0.00218
K9 -0.00106 -0.00084 -0.00049
K10 -0.00084 -0.00013 0.00192
K11 -0.01127 0.01392 -0.00120
K12 -0.01130 -0.00970 -0.01040
Nb1 -0.04409 0.01968 -0.05310
Nb2 0.00829 0.00136 -0.00072
Nb3 -0.13489 -0.02888 0.03198
Nb4 0.00595 0.01014 -0.00093
Ru1 0.44087 -0.00378 0.00953
Ru2 -0.10702 -0.01983 0.02846
Ru3 -0.00496 -0.01206 -0.00789
Ru4 -0.00763 -0.03083 -0.01613
Ta1 -0.00143 0.00815 0.01035
Ta2 0.02259 -0.00800 0.02106
Ta3 -0.00151 0.01219 0.00945
Ta4 -0.02807 0.01990 -0.04890

Ru1 moved by -0.00300 0.01470 -0.00002
O1 -0.00025 -0.00287 -0.00242
O2 0.00761 0.00117 0.00037
O3 0.00064 0.00087 -0.00282
O4 -0.00617 0.05319 0.00627
O5 0.00479 0.00201 -0.00402
O6 -0.01240 0.00138 -0.02378
O7 0.00081 0.01329 0.00858
O8 0.01198 0.00272 -0.00219
O9 0.00042 0.00295 -0.00107
O10 0.00181 0.00898 0.00258
O11 -0.01200 0.04317 0.00038
O12 0.00362 -0.00353 0.00764
O13 -0.00891 0.03878 0.00027
O14 -0.00710 -0.00320 0.00752
O15 -0.01193 0.04573 -0.00367
O16 0.00081 0.01239 0.00248
O17 -0.00701 0.03894 -0.00135
O18 -0.01029 0.04517 -0.00584
O19 0.00099 0.01119 0.00710
O20 0.01990 -0.00649 -0.01374
O21 0.00971 -0.00692 0.01850
O22 -0.00137 0.00183 0.00244
O23 -0.00543 -0.00375 0.00627
O24 0.00343 -0.00293 0.00808
O25 -0.00136 0.00031 -0.00074
O26 0.02087 -0.00664 -0.01100
O27 0.02037 -0.03605 0.02927
O28 0.00249 -0.03149 -0.00638
O29 -0.01981 -0.01586 0.00541
O30 -0.00853 -0.00166 -0.02149
O31 0.00015 0.00492 0.00361
O32 0.00080 0.00142 -0.00271
O33 -0.00048 -0.00197 0.00044
O34 0.00278 -0.03038 -0.00810
O35 -0.02363 -0.01667 0.00817
O36 -0.00163 -0.00211 -0.00128
K1 -0.00046 -0.00681 0.00750
K2 0.00665 -0.00548 0.00296
K3 -0.00086 -0.00638 0.00706
K4 -0.00073 0.00064 0.00020
K5 -0.01615 0.00848 -0.00154
K6 0.00730 0.01326 -0.01242
K7 0.00033 0.00108 0.00076
K8 0.00621 0.01536 -0.01267
K9 0.00054 0.00110 -0.00029
K10 -0.00068 -0.00015 0.00157
K11 -0.01720 0.00804 -0.00135
K12 0.00795 -0.00481 0.00457
Nb1 -0.03281 0.02239 -0.05071
Nb2 0.00038 0.13132 0.04452
Nb3 -0.00462 -0.01213 -0.00461
Nb4 -0.00457 0.13125 0.04093
Ru1 0.09216 -0.44784 0.00305
Ru2 -0.00788 -0.00977 -0.00185
Ru3 0.00907 -0.02548 0.01642
Ru4 0.02339 0.00772 -0.01588
Ta1 -0.01249 -0.00738 0.01041
Ta2 0.00837 0.00492 -0.00833
Ta3 -0.01395 -0.00287 0.00820
Ta4 -0.02561 0.02560 -0.05128

Ru1 moved by 0.00300 -0.01470 0.00002
O1 -0.00168 0.00342 0.00014
O2 -0.01562 -0.00224 0.00031
O3 0.00062 -0.00241 0.00605
O4 0.00917 -0.03387 0.00460
O5 0.00192 -0.00097 0.00124
O6 0.01074 -0.00119 0.02475
O7 -0.00132 -0.00745 -0.00509
O8 -0.01040 -0.00226 -0.00119
O9 0.00185 -0.00357 0.00485
O10 -0.00013 -0.00347 0.00012
O11 0.00546 -0.04562 0.00205
O12 0.00394 -0.00368 0.00461
O13 0.01227 -0.05202 -0.00681
O14 0.00663 0.00510 -0.01034
O15 0.01249 -0.04480 0.00523
O16 -0.00097 0.00149 0.00084
O17 0.00694 -0.03843 0.00107
O18 0.00752 -0.04051 -0.00224
O19 -0.00076 -0.00963 -0.00573
O20 -0.01733 0.00641 0.00984
O21 -0.01034 0.00583 -0.01937
O22 -0.00039 0.00208 0.00055
O23 0.00790 0.00426 -0.01109
O24 0.00465 -0.00346 0.00598
O25 -0.00266 0.00683 0.00209
O26 -0.01763 0.00654 0.01371
O27 -0.02009 0.03725 -0.02826
O28 -0.00313 0.03317 0.01046
O29 0.02589 0.01446 -0.00932
O30 0.01409 -0.00415 0.02627
O31 0.00250 0.00834 0.00250
O32 -0.00251 -0.00157 0.00286
O33 -0.00169 0.00293 -0.00277
O34 -0.00345 0.03396 0.00797
O35 0.02227 0.01370 -0.00631
O36 -0.00274 0.00274 -0.00446
K1 0.00036 0.00653 -0.00873
K2 -0.00822 0.00374 -0.00425
K3 -0.00014 0.00696 -0.00814
K4 0.00036 -0.00089 -0.00102
K5 0.01602 -0.00714 -0.00017
K6 -0.00702 -0.01336 0.00966
K7 -0.00059 -0.00088 0.00119
K8 -0.00831 -0.01263 0.01010
K9 -0.00040 -0.00106 0.00009
K10 0.00043 -0.00171 0.00023
K11 0.01636 -0.00867 -0.00013
K12 -0.00714 0.00452 -0.00286
Nb1 0.03147 -0.02988 0.05623
Nb2 0.00039 -0.13607 -0.04710
Nb3 0.00524 0.00412 -0.01042
Nb4 -0.00181 -0.13062 -0.04873
Ru1 -0.08901 0.44583 -0.00363
Ru2 0.00249 0.00796 -0.00715
Ru3 -0.01443 0.02492 -0.02132
Ru4 -0.02675 -0.01455 0.01063
Ta1 0.01403 -0.00369 -0.00595
Ta2 -0.01567 -0.00577 0.00583
Ta3 0.01308 0.00317 -0.00716
Ta4 0.03524 -0.02805 0.05765

Ru1 moved by -0.00475 -0.00580 0.01299
O1 0.00049 -0.00054 -0.00701
O2 -0.00904 0.00143 -0.00304
O3 0.00007 -0.00149 -0.00536
O4 -0.01136 -0.00939 0.04350
O5 0.00664 -0.00130 -0.00581
O6 -0.00285 0.00029 -0.00248
O7 -0.00407 -0.01661 -0.01621
O8 0.00307 0.00238 -0.00754
O9 0.03083 -0.01444 0.03478
O10 0.00579 -0.00948 -0.00531
O11 -0.02131 -0.02035 0.04653
O12 0.00302 0.00629 -0.01559
O13 -0.01105 -0.01593 0.03954
O14 0.01434 0.00936 -0.02169
O15 -0.00366 -0.02362 0.05414
O16 0.00823 -0.00958 -0.00772
O17 -0.02076 -0.01769 0.04026
O18 -0.01449 -0.01551 0.03591
O19 -0.00318 -0.01937 -0.01671
O20 0.00040 -0.00047 -0.00178
O21 -0.02176 0.01540 -0.03739
O22 0.00364 0.02129 0.00962
O23 0.01601 0.00849 -0.02219
O24 0.00281 0.00428 -0.00956
O25 -0.00034 0.00243 -0.00540
O26 -0.00038 -0.00040 0.00225
O27 0.00252 -0.00015 0.00993
O28 -0.00479 0.02123 0.00480
O29 -0.00095 0.00081 0.00260
O30 0.00033 -0.00300 -0.00136
O31 0.00792 0.03156 0.01330
O32 0.00249 -0.00214 -0.00436
O33 0.00042 0.00105 0.00114
O34 -0.00535 0.02237 0.00194
O35 -0.00252 0.00052 0.00462
O36 0.00037 -0.00002 0.00112
K1 -0.00405 0.00885 0.01689
K2 0.00035 0.00291 -0.00831
K3 -0.00417 0.00916 0.01693
K4 -0.00014 -0.00056 0.00328
K5 0.00100 0.00360 -0.00986
K6 -0.00427 -0.01866 0.00277
K7 0.00023 -0.00152 0.00334
K8 -0.00528 -0.01699 0.00262
K9 0.00040 -0.00143 0.00212
K10 0.00005 -0.00114 0.00452
K11 0.00231 0.00181 -0.00941
K12 0.00273 0.00407 -0.00653
Nb1 0.04314 -0.03935 0.09519
Nb2 0.00405 -0.01573 -0.01717
Nb3 -0.09091 -0.01791 0.00630
Nb4 0.00224 -0.00719 -0.01677
Ru1 0.13047 0.17489 -0.40106
Ru2 -0.07156 -0.01028 0.00588
Ru3 -0.00306 0.02340 0.01471
Ru4 -0.00245 -0.02838 -0.02084
Ta1 -0.00371 0.00699 0.01258
Ta2 -0.01736 -0.01603 0.04139
Ta3 -0.00354 0.01111 0.01128
Ta4 0.05199 -0.03936 0.10064

Ru1 moved by 0.00475 0.00580 -0.01299
O1 -0.00243 0.00108 0.00477
O2 0.00135 -0.00247 0.00363
O3 0.00121 -0.00005 0.00863
O4 0.01400 0.01530 -0.03887
O5 -0.00006 0.00234 0.00312
O6 0.00114 0.00002 0.00343
O7 0.00361 0.02228 0.01970
O8 -0.00200 -0.00201 0.00437
O9 -0.02874 0.01391 -0.03123
O10 -0.00415 0.01531 0.00821
O11 0.02374 0.01956 -0.04761
O12 0.00443 -0.01351 0.02781
O13 0.01445 0.01608 -0.03962
O14 -0.01492 -0.00755 0.01905
O15 0.00693 0.02239 -0.04876
O16 -0.00845 0.02336 0.01099
O17 0.01173 0.01641 -0.03676
O18 0.00895 0.02227 -0.04779
O19 0.00335 0.02116 0.01815
O20 0.00207 0.00029 -0.00215
O21 0.02114 -0.01653 0.03662
O22 -0.00543 -0.01780 -0.00681
O23 -0.01350 -0.00795 0.01732
O24 0.00546 -0.01079 0.02394
O25 -0.00366 0.00476 0.00676
O26 0.00376 0.00041 0.00048
O27 -0.00224 0.00135 -0.00893
O28 0.00411 -0.01992 -0.00088
O29 0.00725 -0.00227 -0.00667
O30 0.00530 -0.00293 0.00621
O31 -0.00534 -0.01829 -0.00717
O32 -0.00413 0.00201 0.00447
O33 -0.00258 -0.00009 -0.00345
O34 0.00471 -0.01849 -0.00192
O35 0.00097 -0.00347 -0.00264
O36 -0.00477 0.00066 -0.00694
K1 0.00385 -0.00890 -0.01778
K2 -0.00197 -0.00458 0.00702
K3 0.00325 -0.00881 -0.01831
K4 -0.00025 0.00033 -0.00408
K5 -0.00142 -0.00217 0.00813
K6 0.00452 0.01871 -0.00540
K7 -0.00046 0.00175 -0.00142
K8 0.00320 0.01957 -0.00531
K9 -0.00028 0.00145 -0.00231
K10 -0.00027 -0.00074 -0.00277
K11 -0.00287 -0.00254 0.00798
K12 -0.00188 -0.00446 0.00825
Nb1 -0.04396 0.03178 -0.08947
Nb2 -0.00323 0.01058 0.01427
Nb3 0.09197 0.00996 -0.02130
Nb4 -0.00867 0.00822 0.00931
Ru1 -0.12744 -0.17682 0.40025
Ru2 0.06671 0.00874 -0.01522
Ru3 -0.00226 -0.02398 -0.01969
Ru4 -0.00095 0.02179 0.01575
Ta1 0.00520 -0.01810 -0.00804
Ta2 0.01003 0.01526 -0.04413
Ta3 0.00272 -0.01100 -0.01044
Ta4 -0.04278 0.03711 -0.09476

Ru2 moved by 0.01500 0.00000 0.00000
O1 -0.00133 0.01213 -0.00100
O2 0.00348 0.00207 -0.00494
O3 0.00095 -0.00072 0.00070
O4 -0.00629 -0.01693 -0.00426
O5 0.00746 0.00213 -0.00175
O6 -0.00330 -0.00052 -0.00102
O7 0.00104 0.00537 0.00526
O8 0.04565 -0.00034 -0.00393
O9 0.04606 -0.00134 0.00208
O10 0.04475 0.00417 0.00291
O11 -0.04491 -0.00706 0.01439
O12 -0.00501 0.00479 -0.01268
O13 -0.00529 0.01580 0.00987
O14 0.00831 0.00360 -0.00689
O15 -0.03542 0.01307 -0.02802
O16 -0.00373 0.00071 -0.00657
O17 0.04044 0.00267 -0.00013
O18 0.00275 -0.00570 0.01491
O19 -0.00994 0.02041 0.01329
O20 -0.00236 -0.00023 -0.00047
O21 0.00092 -0.01024 0.02196
O22 0.03828 0.00210 0.00240
O23 -0.03164 -0.00347 0.00579
O24 0.04592 -0.00347 0.00961
O25 -0.00493 -0.00485 -0.00818
O26 0.00243 -0.00150 -0.00043
O27 -0.00249 0.00023 -0.00132
O28 -0.01186 -0.02317 -0.00462
O29 0.00974 0.00224 -0.00329
O30 0.00472 -0.00315 0.00728
O31 0.00108 0.01618 0.00257
O32 -0.00495 -0.00032 0.00185
O33 0.00239 0.00036 0.00170
O34 0.00131 0.00320 0.00297
O35 -0.00131 -0.00316 -0.00040
O36 -0.00214 -0.00012 -0.00446
K1 0.01106 0.00930 0.01026
K2 0.01093 -0.01483 0.00031
K3 0.00025 -0.00063 -0.00169
K4 0.00110 0.00068 -0.00026
K5 0.01258 0.01006 0.01101
K6 0.00108 0.00126 -0.00111
K7 -0.00652 0.00701 -0.00308
K8 0.01079 -0.01341 -0.00093
K9 0.00100 -0.00047 -0.00071
K10 -0.00639 -0.00283 -0.00722
K11 -0.00681 0.00546 -0.00412
K12 -0.00614 -0.00186 -0.00666
Nb1 0.13344 0.01253 -0.03921
Nb2 0.00637 0.02666 0.01364
Nb3 0.04491 -0.02957 0.04624
Nb4 -0.00393 -0.01377 -0.01291
Ru1 0.10624 0.01499 -0.03448
Ru2 -0.43395 0.00483 -0.01511
Ru3 -0.00130 -0.01321 -0.01157
Ru4 -0.00919 -0.00800 -0.00358
Ta1 0.00485 0.00720 0.00866
Ta2 0.02930 -0.02313 0.05034
Ta3 -0.00863 -0.00934 -0.00326
Ta4 -0.02181 0.00607 -0.01976

Ru2 moved by -0.01500 0.00000 0.00000
O1 -0.00063 -0.01158 -0.00135
O2 -0.01154 -0.00316 0.00564
O3 0.00030 -0.00082 0.00245
O4 0.00903 0.02499 0.00985
O5 -0.00069 -0.00112 -0.00111
O6 0.00166 0.00080 0.00207
O7 -0.00157 0.00028 -0.00190
O8 -0.05627 -0.00175 0.00659
O9 -0.04423 0.00162 -0.00015
O10 -0.04294 -0.00005 -0.00088
O11 0.04031 0.00497 -0.01269
O12 0.01256 -0.01197 0.02480
O13 0.00873 -0.01773 -0.01092
O14 -0.00867 -0.00162 0.00383
O15 0.03514 -0.01184 0.02781
O16 0.00364 0.01307 0.00988
O17 -0.02916 0.00020 -0.00529
O18 -0.00484 0.01012 -0.02150
O19 0.01029 -0.01864 -0.01187
O20 0.00501 0.00004 -0.00358
O21 -0.00143 0.00914 -0.02281
O22 -0.03998 0.00360 0.00134
O23 0.03370 0.00391 -0.01046
O24 -0.03739 -0.00340 0.00562
O25 0.00091 0.01199 0.00942
O26 0.00068 0.00146 0.00329
O27 0.00276 0.00097 0.00238
O28 0.01134 0.02458 0.00858
O29 -0.00382 -0.00372 -0.00057
O30 0.00082 -0.00277 -0.00259
O31 0.00161 -0.00300 0.00356
O32 0.00327 0.00016 -0.00173
O33 -0.00455 0.00061 -0.00398
O34 -0.00204 0.00068 -0.00306
O35 0.00011 0.00045 0.00234
O36 -0.00220 0.00078 -0.00125
K1 -0.01081 -0.00928 -0.01132
K2 -0.01290 0.01342 -0.00168
K3 -0.00130 0.00116 0.00077
K4 -0.00147 -0.00090 -0.00055
K5 -0.01338 -0.00878 -0.01301
K6 -0.00098 -0.00166 -0.00136
K7 0.00628 -0.00693 0.00506
K8 -0.01238 0.01603 -0.00192
K9 -0.00085 0.00048 0.00051
K10 0.00618 0.00101 0.00916
K11 0.00634 -0.00607 0.00257
K12 0.00707 0.00149 0.00822
Nb1 -0.13556 -0.02000 0.04455
Nb2 -0.00569 -0.03255 -0.01696
Nb3 -0.04500 0.02174 -0.06166
Nb4 -0.00223 0.01547 0.00569
Ru1 -0.10358 -0.01718 0.03410
Ru2 0.42869 -0.00704 0.00625
Ru3 -0.00408 0.01271 0.00673
Ru4 0.00585 0.00058 -0.00205
Ta1 -0.00348 -0.01826 -0.00403
Ta2 -0.03615 0.02199 -0.05206
Ta3 0.00787 0.01002 0.00444
Ta4 0.03165 -0.00876 0.02679

Ru2 moved by -0.00300 0.01470 -0.00002
O1 0.00185 -0.03201 -0.00911
O2 -0.00948 -0.00541 0.00869
O3 -0.00901 -0.00204 -0.02065
O4 -0.00033 0.00231 0.00390
O5 0.02415 -0.00595 -0.01400
O6 -0.00103 -0.00237 0.00194
O7 0.00025 -0.00093 0.00010
O8 -0.00475 0.04503 -0.00406
O9 -0.00955 0.04431 0.00032
O10 -0.00823 0.05722 0.00896
O11 0.00661 0.00045 0.00162
O12 0.01385 -0.01051 0.02493
O13 0.00326 0.00674 0.00105
O14 -0.00796 -0.00341 0.00743
O15 -0.00110 0.00414 -0.00327
O16 0.00110 0.01504 0.00726
O17 -0.01046 0.03817 0.00030
O18 -0.00137 0.00201 -0.00130
O19 0.00093 0.00488 0.00088
O20 0.00204 0.00179 -0.00495
O21 -0.00040 -0.00016 0.00043
O22 -0.00689 0.03739 -0.00079
O23 0.01367 0.00271 -0.00302
O24 -0.00429 0.03795 0.00547
O25 -0.00115 0.01235 0.00589
O26 -0.01896 -0.01625 0.00770
O27 0.00028 -0.00204 0.00235
O28 -0.00196 0.00171 0.00403
O29 0.02089 -0.00428 -0.01247
O30 0.00227 -0.00114 -0.00244
O31 0.00399 -0.03670 -0.01056
O32 0.00129 0.00166 -0.00345
O33 0.01749 -0.03138 0.02540
O34 0.00023 -0.00176 -0.00158
O35 -0.01973 -0.01322 0.00798
O36 -0.01078 0.00233 -0.02124
K1 0.00822 -0.00490 0.00350
K2 -0.01738 0.00818 -0.00165
K3 -0.00116 0.00107 0.00000
K4 0.00028 0.00123 -0.00060
K5 0.00678 -0.00461 0.00245
K6 0.00132 0.00117 -0.00136
K7 0.00690 0.01246 -0.00981
K8 -0.01766 0.00966 -0.00190
K9 -0.00097 0.00063 0.00117
K10 -0.00080 -0.00746 0.00929
K11 0.00648 0.01450 -0.01298
K12 0.00013 -0.00702 0.00831
Nb1 -0.00941 -0.01469 0.00713
Nb2 0.02790 0.00896 -0.01667
Nb3 -0.03422 0.03523 -0.06237
Nb4 -0.01724 -0.00313 0.00549
Ru1 -0.00028 -0.00927 0.00023
Ru2 0.08971 -0.42584 0.00524
Ru3 -0.01519 -0.00138 0.00647
Ru4 -0.00651 0.10223 0.03216
Ta1 0.01335 -0.03016 0.02533
Ta2 -0.03234 0.02587 -0.05187
Ta3 -0.01126 0.13348 0.04193
Ta4 0.01664 0.00512 -0.00325

Ru2 moved by 0.00300 -0.01470 0.00002
O1 -0.00381 0.03295 0.00695
O2 0.00156 0.00432 -0.00805
O3 0.01028 0.00039 0.02386
O4 0.00296 0.00499 0.00139
O5 -0.01756 0.00685 0.01122
O6 -0.00061 0.00265 -0.00089
O7 -0.00076 0.00669 0.00330
O8 0.00794 -0.04449 -0.00013
O9 0.01084 -0.04470 0.00157
O10 0.00990 -0.03968 -0.00043
O11 -0.01201 -0.00268 0.00033
O12 -0.00634 0.00328 -0.01282
O13 0.00016 -0.00793 -0.00174
O14 0.00744 0.00533 -0.01036
O15 0.00054 -0.00277 0.00274
O16 -0.00123 -0.00112 -0.00392
O17 0.00741 -0.03845 0.00069
O18 -0.00047 0.00220 -0.00482
O19 -0.00065 -0.00338 0.00044
O20 0.00048 -0.00197 0.00095
O21 -0.00025 -0.00090 -0.00141
O22 0.00494 -0.04708 -0.00223
O23 -0.01114 -0.00219 -0.00186
O24 0.01294 -0.04473 0.00977
O25 -0.00290 -0.00539 -0.00478
O26 0.02223 0.01615 -0.00496
O27 -0.00001 0.00324 -0.00129
O28 0.00135 -0.00007 0.00009
O29 -0.01421 0.00292 0.00823
O30 0.00329 -0.00475 0.00712
O31 -0.00128 0.04902 0.01640
O32 -0.00286 -0.00177 0.00351
O33 -0.01942 0.03205 -0.02729
O34 -0.00091 0.00550 0.00143
O35 0.01776 0.01023 -0.00571
O36 0.00617 -0.00147 0.01502
K1 -0.00817 0.00469 -0.00478
K2 0.01536 -0.00966 0.00028
K3 0.00015 -0.00056 -0.00098
K4 -0.00067 -0.00149 -0.00020
K5 -0.00741 0.00603 -0.00427
K6 -0.00114 -0.00148 -0.00111
K7 -0.00730 -0.01261 0.01200
K8 0.01614 -0.00691 -0.00096
K9 0.00108 -0.00058 -0.00129
K10 0.00054 0.00557 -0.00736
K11 -0.00684 -0.01493 0.01126
K12 0.00084 0.00669 -0.00674
Nb1 0.00757 0.00718 -0.00161
Nb2 -0.02682 -0.01440 0.01332
Nb3 0.03449 -0.04261 0.04692
Nb4 0.01066 0.00430 -0.01270
Ru1 0.00421 0.00727 -0.00112
Ru2 -0.09445 0.42554 -0.01341
Ru3 0.00977 0.00087 -0.01129
Ru4 0.00313 -0.10816 -0.03725
Ta1 -0.01180 0.01900 -0.02041
Ta2 0.02539 -0.02708 0.05016
Ta3 0.01044 -0.13232 -0.04084
Ta4 -0.00689 -0.00764 0.01005

Ru2 moved by -0.00475 -0.00580 0.01299
O1 -0.00564 0.02137 0.00118
O2 0.01101 0.00811 -0.01953
O3 -0.00126 -0.00110 -0.00156
O4 0.00605 0.02299 0.01124
O5 0.00289 0.00087 -0.00109
O6 0.00085 0.00092 0.00337
O7 0.00117 0.00098 -0.00448
O8 -0.02597 -0.02005 0.04745
O9 -0.00523 -0.02349 0.05079
O10 -0.01197 -0.01237 0.04243
O11 0.00156 0.00203 -0.00553
O12 -0.01830 0.01331 -0.03226
O13 0.00646 -0.01633 -0.00865
O14 0.01521 0.00973 -0.02213
O15 0.03005 -0.01435 0.03372
O16 -0.00347 -0.01078 -0.01590
O17 -0.00944 -0.01691 0.03461
O18 -0.00288 0.00986 -0.02105
O19 0.00715 -0.01775 -0.00928
O20 0.00485 -0.00265 -0.00694
O21 -0.00116 0.00890 -0.02233
O22 -0.01225 -0.00798 0.03984
O23 -0.00507 0.00137 -0.00554
O24 -0.00733 -0.02028 0.04884
O25 -0.00600 -0.01373 -0.01716
O26 -0.00218 0.00231 0.00640
O27 0.00191 0.00114 0.00362
O28 0.00726 0.02257 0.01082
O29 -0.00026 -0.00183 -0.00091
O30 0.00168 -0.00318 -0.00481
O31 -0.00263 0.02842 0.00784
O32 0.00281 -0.00230 -0.00468
O33 0.00155 -0.00070 0.00814
O34 0.00105 0.00081 -0.00615
O35 -0.00289 0.00088 0.00503
O36 -0.00341 -0.00060 -0.00506
K1 0.00237 0.00405 -0.00818
K2 0.00031 0.00175 -0.00931
K3 -0.00012 -0.00003 0.00345
K4 -0.00004 -0.00169 0.00236
K5 0.00095 0.00484 -0.00910
K6 0.00009 -0.00202 0.00138
K7 -0.00425 -0.01871 0.00524
K8 0.00130 0.00383 -0.01033
K9 0.00047 -0.00038 0.00325
K10 -0.00425 0.00806 0.01795
K11 -0.00404 -0.01829 0.00322
K12 -0.00376 0.00885 0.01838
Nb1 -0.09071 -0.00923 0.01813
Nb2 -0.00016 -0.02984 -0.02197
Nb3 0.04226 -0.04703 0.08252
Nb4 -0.00447 0.01397 0.00816
Ru1 -0.06770 -0.00769 0.01163
Ru2 0.12264 0.17034 -0.40071
Ru3 -0.00563 0.01152 0.00857
Ru4 0.00126 -0.01523 -0.01710
Ta1 -0.00041 0.02042 0.02277
Ta2 0.04396 -0.04154 0.09519
Ta3 0.00257 -0.00961 -0.01323
Ta4 -0.00880 -0.01654 0.04746

Ru2 moved by 0.00475 0.00580 -0.01299
O1 0.00364 -0.02078 -0.00353
O2 -0.01897 -0.00918 0.02021
O3 0.00248 -0.00045 0.00473
O4 -0.00332 -0.01512 -0.00574
O5 0.00383 0.00014 -0.00169
O6 -0.00249 -0.00062 -0.00232
O7 -0.00169 0.00472 0.00786
O8 0.01994 0.01924 -0.04782
O9 0.00372 0.02559 -0.05278
O10 0.01369 0.01668 -0.04034
O11 -0.00638 -0.00412 0.00722
O12 0.02582 -0.02046 0.04432
O13 -0.00301 0.01458 0.00766
O14 -0.01568 -0.00774 0.01908
O15 -0.03045 0.01563 -0.03404
O16 0.00340 0.02451 0.01919
O17 0.01540 0.01856 -0.03743
O18 0.00081 -0.00549 0.01457
O19 -0.00682 0.01944 0.01071
O20 -0.00225 0.00245 0.00290
O21 0.00062 -0.00996 0.02141
O22 0.01047 0.01343 -0.03608
O23 0.00729 -0.00088 0.00076
O24 0.01878 0.01160 -0.02949
O25 0.00194 0.02088 0.01837
O26 0.00534 -0.00233 -0.00359
O27 -0.00164 0.00005 -0.00257
O28 -0.00779 -0.02111 -0.00680
O29 0.00626 0.00036 -0.00303
O30 0.00386 -0.00275 0.00951
O31 0.00535 -0.01526 -0.00170
O32 -0.00445 0.00215 0.00480
O33 -0.00371 0.00168 -0.01039
O34 -0.00177 0.00304 0.00604
O35 0.00162 -0.00365 -0.00305
O36 -0.00092 0.00129 -0.00069
K1 -0.00237 -0.00420 0.00689
K2 -0.00205 -0.00340 0.00797
K3 -0.00091 0.00056 -0.00438
K4 -0.00034 0.00146 -0.00317
K5 -0.00147 -0.00340 0.00733
K6 0.00003 0.00164 -0.00385
K7 0.00389 0.01850 -0.00316
K8 -0.00318 -0.00089 0.00743
K9 -0.00033 0.00040 -0.00345
K10 0.00392 -0.00975 -0.01577
K11 0.00368 0.01793 -0.00483
K12 0.00481 -0.00934 -0.01709
Nb1 0.08867 0.00177 -0.01279
Nb2 0.00087 0.02403 0.01867
Nb3 -0.04239 0.03923 -0.09793
Nb4 -0.00174 -0.01234 -0.01535
Ru1 0.07087 0.00553 -0.01196
Ru2 -0.12695 -0.17260 0.39202
Ru3 0.00024 -0.01204 -0.01345
Ru4 -0.00464 0.00793 0.01151
Ta1 0.00180 -0.03143 -0.01811
Ta2 -0.05061 0.04027 -0.09667
Ta3 -0.00333 0.01015 0.01431
Ta4 0.01862 0.01385 -0.04043

Ru3 moved by 0.01500 0.00000 0.00000
O1 -0.01270 -0.02277 -0.00648
O2 0.00061 0.00130 -0.00006
O3 -0.03910 0.01069 -0.02423
O4 -0.00108 -0.00541 -0.00651
O5 0.06186 0.00492 -0.00907
O6 0.04581 -0.00052 0.00115
O7 0.04404 0.00364 0.00196
O8 0.00520 0.00166 -0.00232
O9 0.00272 -0.00038 0.00634
O10 -0.00921 0.02183 0.01438
O11 -0.00656 -0.00137 0.00251
O12 0.00119 -0.00422 0.00478
O13 -0.00054 -0.00954 -0.00943
O14 -0.00090 -0.00077 -0.00258
O15 -0.00022 0.00082 -0.00206
O16 -0.01088 0.02527 0.01485
O17 -0.00417 -0.00007 0.00149
O18 -0.00051 0.00213 -0.00427
O19 0.04453 0.00098 0.00101
O20 -0.03250 -0.00394 0.00701
O21 0.00317 -0.00008 0.00204
O22 0.00005 0.00441 0.00434
O23 0.00095 -0.00144 -0.00390
O24 0.00163 -0.00401 0.00578
O25 -0.01383 -0.02010 -0.00543
O26 -0.03084 -0.00406 0.00970
O27 -0.00808 0.00926 -0.01897
O28 -0.00049 0.01202 0.00164
O29 0.01287 0.00218 -0.00852
O30 0.04877 -0.00349 0.00335
O31 0.00238 0.00879 0.00607
O32 0.04860 0.00116 -0.00335
O33 0.00180 -0.01018 0.02281
O34 -0.00065 0.01304 -0.00047
O35 0.00964 0.00173 -0.00567
O36 0.00105 -0.01046 0.02203
K1 0.01131 0.00935 0.01100
K2 -0.00717 -0.00268 -0.00845
K3 0.01138 0.00995 0.01150
K4 0.01178 -0.01538 0.00041
K5 0.00048 0.00028 -0.00145
K6 0.00116 0.00065 -0.00124
K7 -0.00663 0.00675 -0.00301
K8 0.00012 0.00222 -0.00132
K9 -0.00651 0.00687 -0.00426
K10 0.01173 -0.01607 0.00143
K11 0.00046 -0.00082 -0.00115
K12 -0.00594 -0.00192 -0.00693
Nb1 -0.00886 -0.01056 0.00093
Nb2 0.03206 -0.02619 0.05603
Nb3 0.00187 -0.01740 -0.01748
Nb4 0.02929 -0.02262 0.05329
Ru1 0.00396 0.01145 0.00571
Ru2 -0.00120 -0.01334 -0.01300
Ru3 -0.47295 -0.00069 0.00152
Ru4 -0.02871 0.00231 -0.02193
Ta1 0.12937 0.01650 -0.04638
Ta2 0.00313 0.02786 0.01255
Ta3 0.12849 0.01905 -0.04878
Ta4 -0.00321 -0.00862 0.00107

Ru3 moved by -0.01500 0.00000 0.00000
O1 0.01068 0.02333 0.00429
O2 -0.00863 -0.00237 0.00067
O3 0.04034 -0.01222 0.02745
O4 0.00383 0.01282 0.01182
O5 -0.04313 -0.00130 0.00035
O6 -0.04815 0.00177 -0.00227
O7 -0.04458 0.00083 0.00090
O8 -0.00343 -0.00119 -0.00109
O9 -0.00046 -0.00024 -0.00255
O10 0.01076 -0.01643 -0.01159
O11 0.00102 -0.00087 -0.00057
O12 0.00638 -0.00302 0.00743
O13 0.00401 0.00825 0.00859
O14 0.00036 0.00266 -0.00026
O15 -0.00033 0.00057 0.00152
O16 0.01079 -0.01131 -0.01159
O17 0.00290 0.00026 -0.00124
O18 -0.00132 0.00210 -0.00194
O19 -0.04431 0.00190 0.00097
O20 0.03479 0.00373 -0.01094
O21 -0.00382 -0.00099 -0.00294
O22 -0.00184 -0.00043 -0.00131
O23 0.00162 0.00196 -0.00093
O24 0.00643 -0.00236 0.00832
O25 0.00990 0.02720 0.00666
O26 0.03435 0.00408 -0.00696
O27 0.00836 -0.00805 0.01999
O28 -0.00011 -0.01048 0.00247
O29 -0.00664 -0.00364 0.00442
O30 -0.04254 -0.00333 0.00342
O31 0.00029 0.00444 0.00002
O32 -0.06250 -0.00396 0.00957
O33 -0.00407 0.01112 -0.02508
O34 -0.00007 -0.00926 0.00031
O35 -0.01114 -0.00463 0.00771
O36 -0.00530 0.01111 -0.02781
K1 -0.01157 -0.00975 -0.01254
K2 0.00545 0.00096 0.00704
K3 -0.01219 -0.00924 -0.01225
K4 -0.01240 0.01544 -0.00124
K5 -0.00095 0.00118 -0.00029
K6 -0.00102 -0.00098 -0.00124
K7 0.00635 -0.00648 0.00492
K8 -0.00207 0.00077 -0.00154
K9 0.00667 -0.00691 0.00411
K10 -0.01173 0.01390 0.00038
K11 -0.00095 0.00006 -0.00031
K12 0.00689 0.00162 0.00875
Nb1 0.00735 0.00304 0.00431
Nb2 -0.03141 0.02070 -0.05941
Nb3 -0.00125 0.00947 0.00252
Nb4 -0.03548 0.02390 -0.06032
Ru1 -0.00065 -0.01349 -0.00619
Ru2 -0.00399 0.01159 0.00386
Ru3 0.46777 0.00014 -0.00645
Ru4 0.02529 -0.00914 0.01667
Ta1 -0.12838 -0.02775 0.05129
Ta2 -0.01043 -0.02870 -0.01501
Ta3 -0.12874 -0.01855 0.04936
Ta4 0.01302 0.00617 0.00574

Ru3 moved by -0.00300 0.01470 -0.00002
O1 -0.00259 -0.00080 0.00025
O2 0.01621 -0.00762 -0.01288
O3 0.00035 0.00265 -0.00076
O4 0.00244 0.01466 0.00954
O5 -0.00727 0.04269 -0.00097
O6 -0.01136 0.04552 -0.00169
O7 -0.00838 0.05829 0.00868
O8 0.02195 -0.00514 -0.01471
O9 0.00068 0.00128 -0.00266
O10 0.00128 0.00754 0.00217
O11 -0.00065 0.00037 -0.00216
O12 0.00373 -0.00627 0.00745
O13 0.00257 0.00916 0.00568
O14 -0.02103 -0.01540 0.00484
O15 -0.01145 0.00200 -0.02435
O16 0.00089 0.01160 0.00184
O17 0.00155 0.00153 -0.00275
O18 -0.01224 0.00295 -0.02816
O19 -0.00773 0.04534 0.00172
O20 0.01231 0.00192 -0.00177
O21 0.01961 -0.03740 0.02693
O22 -0.00027 -0.00185 -0.00006
O23 -0.01958 -0.01561 0.00336
O24 0.00372 -0.00573 0.00844
O25 -0.00355 0.00296 0.00195
O26 0.01202 0.00160 0.00225
O27 0.01017 -0.00578 0.01987
O28 0.00223 -0.03270 -0.00671
O29 -0.00506 -0.00472 0.00688
O30 -0.00639 0.04128 0.00246
O31 0.00183 0.00292 0.00153
O32 -0.00703 0.04389 -0.00131
O33 -0.00093 0.00051 0.00063
O34 0.00257 -0.03161 -0.00872
O35 -0.00911 -0.00583 0.01012
O36 -0.00225 0.00076 -0.00190
K1 0.00755 -0.00523 0.00319
K2 -0.00127 -0.00738 0.00680
K3 0.00759 -0.00476 0.00374
K4 -0.01779 0.00897 -0.00128
K5 -0.00082 0.00133 -0.00034
K6 0.00065 0.00103 -0.00124
K7 0.00681 0.01346 -0.01089
K8 -0.00041 0.00278 -0.00149
K9 0.00700 0.01311 -0.01172
K10 -0.01677 0.00735 0.00040
K11 -0.00084 0.00021 -0.00016
K12 0.00000 -0.00676 0.00879
Nb1 -0.00800 0.12824 0.05220
Nb2 -0.02900 0.02501 -0.05993
Nb3 -0.01327 -0.00516 0.00270
Nb4 -0.03204 0.02740 -0.05938
Ru1 0.01273 -0.02636 0.01937
Ru2 -0.01551 -0.00204 0.00413
Ru3 0.09098 -0.45736 -0.00428
Ru4 0.00999 0.00154 -0.00838
Ta1 -0.00574 -0.01503 0.00506
Ta2 0.02318 0.01195 -0.01542
Ta3 -0.00450 -0.00813 0.00150
Ta4 0.00022 0.13087 0.05160

Ru3 moved by 0.00300 -0.01470 0.00002
O1 0.00064 0.00131 -0.00254
O2 -0.02429 0.00648 0.01349
O3 0.00090 -0.00419 0.00399
O4 0.00032 -0.00703 -0.00415
O5 0.01269 -0.04191 -0.00124
O6 0.00865 -0.04478 0.00058
O7 0.00802 -0.04045 0.00059
O8 -0.02006 0.00570 0.01129
O9 0.00158 -0.00190 0.00645
O10 0.00033 -0.00204 0.00061
O11 -0.00478 -0.00257 0.00407
O12 0.00385 -0.00095 0.00476
O13 0.00089 -0.01068 -0.00661
O14 0.02054 0.01722 -0.00778
O15 0.01087 -0.00050 0.02378
O16 -0.00103 0.00227 0.00143
O17 -0.00293 -0.00137 0.00303
O18 0.01042 0.00118 0.02195
O19 0.00785 -0.05643 -0.00644
O20 -0.00969 -0.00208 -0.00229
O21 -0.02022 0.03628 -0.02775
O22 -0.00154 0.00570 0.00306
O23 0.02202 0.01618 -0.00805
O24 0.00432 -0.00066 0.00566
O25 -0.00045 0.00422 -0.00061
O26 -0.00883 -0.00162 0.00061
O27 -0.00989 0.00698 -0.01885
O28 -0.00281 0.03384 0.01067
O29 0.01107 0.00321 -0.01089
O30 0.01296 -0.04767 0.00427
O31 0.00085 0.01041 0.00458
O32 0.00661 -0.04378 0.00085
O33 -0.00125 0.00044 -0.00291
O34 -0.00331 0.03571 0.00868
O35 0.00783 0.00298 -0.00816
O36 -0.00210 -0.00012 -0.00389
K1 -0.00770 0.00502 -0.00455
K2 -0.00040 0.00572 -0.00822
K3 -0.00853 0.00526 -0.00469
K4 0.01706 -0.00905 0.00044
K5 0.00032 0.00016 -0.00139
K6 -0.00053 -0.00139 -0.00124
K7 -0.00691 -0.01303 0.01260
K8 -0.00151 0.00024 -0.00137
K9 -0.00702 -0.01333 0.01178
K10 0.01689 -0.00937 0.00142
K11 0.00037 -0.00099 -0.00130
K12 0.00090 0.00640 -0.00697
Nb1 0.00642 -0.13603 -0.04724
Nb2 0.02960 -0.03048 0.05653
Nb3 0.01376 -0.00292 -0.01764
Nb4 0.02588 -0.02610 0.05236
Ru1 -0.00940 0.02432 -0.01983
Ru2 0.01042 0.00042 -0.01326
Ru3 -0.09632 0.45738 -0.00022
Ru4 -0.01339 -0.00837 0.00314
Ta1 0.00703 0.00389 -0.00043
Ta2 -0.03045 -0.01279 0.01294
Ta3 0.00386 0.00848 -0.00062
Ta4 0.00962 -0.13286 -0.04450

Ru3 moved by -0.00475 -0.00580 0.01299
O1 0.00655 0.02125 0.00644
O2 -0.00481 -0.00028 0.00040
O3 0.03356 -0.01455 0.03294
O4 -0.00232 -0.01536 -0.01470
O5 -0.01626 -0.01919 0.04168
O6 -0.01329 -0.01946 0.04352
O7 -0.01418 -0.01252 0.04173
O8 0.00053 0.00070 -0.00156
O9 0.00041 -0.00071 -0.00489
O10 0.00767 -0.01561 -0.00911
O11 0.00098 -0.00281 -0.00369
O12 0.00547 -0.00283 0.00873
O13 -0.00170 -0.02044 -0.01828
O14 -0.00291 0.00331 0.00304
O15 -0.00228 0.00064 -0.00338
O16 0.00743 -0.01069 -0.00908
O17 0.00291 -0.00155 -0.00416
O18 -0.00320 0.00245 -0.00665
O19 -0.01353 -0.01248 0.04231
O20 -0.00060 0.00190 -0.00771
O21 0.00203 -0.00144 0.00882
O22 0.00022 -0.00038 -0.00393
O23 -0.00160 0.00259 0.00211
O24 0.00553 -0.00224 0.00962
O25 0.00580 0.02519 0.00898
O26 -0.00069 0.00214 -0.00416
O27 -0.02133 0.01672 -0.03649
O28 -0.00442 0.02081 0.00417
O29 0.02040 0.00738 -0.02198
O30 -0.00784 -0.02318 0.04716
O31 0.00251 0.00458 -0.00278
O32 -0.03085 -0.02077 0.04766
O33 -0.00395 0.01066 -0.02424
O34 -0.00483 0.02126 0.00160
O35 0.01588 0.00696 -0.01825
O36 -0.00541 0.01073 -0.02714
K1 0.00192 0.00381 -0.00867
K2 -0.00467 0.00778 0.01635
K3 0.00139 0.00430 -0.00848
K4 0.00145 0.00289 -0.00959
K5 -0.00008 0.00056 0.00254
K6 0.00042 -0.00181 0.00130
K7 -0.00391 -0.01804 0.00542
K8 -0.00073 0.00001 0.00095
K9 -0.00388 -0.01893 0.00463
K10 0.00137 0.00204 -0.00812
K11 -0.00008 -0.00064 0.00264
K12 -0.00311 0.00834 0.01815
Nb1 0.00211 -0.01453 -0.01105
Nb2 0.04463 -0.04187 0.09754
Nb3 -0.00330 0.00862 0.00548
Nb4 0.04061 -0.03740 0.09738
Ru1 0.00106 0.02171 0.01646
Ru2 -0.00593 0.01080 0.00623
Ru3 0.14981 0.17872 -0.41370
Ru4 -0.01201 -0.01560 0.03401
Ta1 -0.08597 -0.01730 0.02677
Ta2 -0.00441 -0.02647 -0.02084
Ta3 -0.08700 -0.00841 0.02512
Ta4 0.00847 -0.01137 -0.00927

Ru3 moved by 0.00475 0.00580 -0.01299
O1 -0.00856 -0.02069 -0.00867
O2 -0.00321 -0.00079 0.00024
O3 -0.03231 0.01301 -0.02971
O4 0.00511 0.02272 0.02002
O5 0.03036 0.02145 -0.04727
O6 0.00748 0.02268 -0.04908
O7 0.01365 0.01695 -0.03892
O8 0.00124 -0.00023 -0.00188
O9 0.00185 0.00008 0.00868
O10 -0.00612 0.02104 0.01187
O11 -0.00647 0.00058 0.00564
O12 0.00212 -0.00439 0.00350
O13 0.00512 0.01920 0.01742
O14 0.00236 -0.00142 -0.00591
O15 0.00178 0.00073 0.00289
O16 -0.00751 0.02462 0.01237
O17 -0.00424 0.00172 0.00442
O18 0.00133 0.00180 0.00039
O19 0.01375 0.01541 -0.04027
O20 0.00306 -0.00208 0.00372
O21 -0.00268 0.00037 -0.00972
O22 -0.00202 0.00432 0.00695
O23 0.00417 -0.00207 -0.00691
O24 0.00251 -0.00414 0.00447
O25 -0.00973 -0.01808 -0.00770
O26 0.00403 -0.00214 0.00695
O27 0.02160 -0.01551 0.03751
O28 0.00386 -0.01924 -0.00003
O29 -0.01434 -0.00884 0.01789
O30 0.01736 0.01448 -0.03611
O31 0.00016 0.00867 0.00888
O32 0.02159 0.01938 -0.04463
O33 0.00170 -0.00973 0.02197
O34 0.00408 -0.01752 -0.00180
O35 -0.01721 -0.00985 0.02028
O36 0.00114 -0.01007 0.02134
K1 -0.00199 -0.00406 0.00733
K2 0.00307 -0.00962 -0.01803
K3 -0.00241 -0.00375 0.00752
K4 -0.00184 -0.00310 0.00879
K5 -0.00040 0.00090 -0.00428
K6 -0.00029 0.00147 -0.00378
K7 0.00376 0.01859 -0.00361
K8 -0.00121 0.00299 -0.00381
K9 0.00392 0.01859 -0.00469
K10 -0.00158 -0.00394 0.00991
K11 -0.00039 -0.00013 -0.00409
K12 0.00395 -0.00852 -0.01606
Nb1 -0.00365 0.00697 0.01624
Nb2 -0.04417 0.03642 -0.10101
Nb3 0.00387 -0.01659 -0.02046
Nb4 -0.04660 0.03862 -0.10428
Ru1 0.00226 -0.02374 -0.01694
Ru2 0.00080 -0.01250 -0.01535
Ru3 -0.15481 -0.17935 0.40897
Ru4 0.00860 0.00878 -0.03926
Ta1 0.08693 0.00612 -0.02204
Ta2 -0.00289 0.02562 0.01837
Ta3 0.08671 0.00883 -0.02434
Ta4 0.00137 0.00897 0.01612

Ru4 moved by 0.01500 0.00000 0.00000
O1 -0.00374 -0.00697 -0.00992
O2 0.00112 0.00146 -0.00043
O3 -0.00778 0.00766 -0.01711
O4 -0.00886 -0.02165 -0.00454
O5 0.01311 0.00356 -0.00811
O6 0.00280 -0.01069 0.02460
O7 0.00085 0.00486 0.00455
O8 0.00709 0.00244 -0.00315
O9 0.00447 -0.00035 0.00482
O10 0.00071 0.01401 0.00152
O11 -0.00415 -0.00253 0.00045
O12 0.00395 -0.00375 0.00478
O13 -0.00859 -0.02623 -0.00775
O14 -0.00358 0.00094 0.00002
O15 -0.00284 0.00080 -0.00206
O16 -0.00068 0.01876 0.00175
O17 -0.00076 -0.00053 -0.00084
O18 -0.00338 0.00218 -0.00458
O19 0.00132 0.00246 0.00327
O20 -0.03077 -0.00356 0.00612
O21 0.00137 -0.00031 0.00409
O22 0.03807 0.00189 0.00241
O23 -0.00221 0.00024 -0.00104
O24 0.00433 -0.00372 0.00582
O25 -0.00470 -0.00396 -0.00819
O26 -0.02991 -0.00330 0.00947
O27 -0.03985 0.01318 -0.02821
O28 -0.01038 0.01921 0.01463
O29 0.05170 -0.00160 -0.00633
O30 0.00629 -0.01389 0.02649
O31 0.04689 0.00766 0.00440
O32 0.00908 0.00299 -0.00662
O33 0.04638 -0.00346 0.00580
O34 -0.01045 0.01907 0.01190
O35 0.04069 -0.00116 0.00168
O36 0.04225 0.00001 -0.00100
K1 0.00082 0.00060 -0.00043
K2 -0.00691 0.00542 -0.00421
K3 0.00047 0.00092 -0.00034
K4 0.00061 -0.00055 -0.00102
K5 0.01126 -0.01396 -0.00034
K6 0.01168 0.00950 0.00975
K7 -0.00658 -0.00165 -0.00704
K8 0.01139 0.01153 0.01000
K9 -0.00641 -0.00166 -0.00771
K10 0.00077 -0.00129 0.00023
K11 0.01084 -0.01478 -0.00007
K12 -0.00565 0.00631 -0.00289
Nb1 -0.00116 -0.01792 -0.00501
Nb2 0.13004 0.02267 -0.04685
Nb3 -0.00656 -0.01082 -0.01072
Nb4 0.12622 0.02567 -0.04935
Ru1 0.00761 0.02578 0.01300
Ru2 -0.01007 -0.00714 -0.00669
Ru3 -0.02967 0.00615 -0.02136
Ru4 -0.45801 -0.00310 -0.00715
Ta1 0.03272 -0.02953 0.05565
Ta2 -0.00060 0.01237 0.00577
Ta3 0.03166 -0.02551 0.05313
Ta4 0.00568 -0.01475 -0.00507

Ru4 moved by -0.01500 0.00000 0.00000
O1 0.00180 0.00756 0.00763
O2 -0.00914 -0.00250 0.00110
O3 0.00904 -0.00919 0.02034
O4 0.01171 0.02915 0.00975
O5 -0.00638 -0.00250 0.00530
O6 -0.00436 0.01100 -0.02361
O7 -0.00138 0.00093 -0.00111
O8 -0.00532 -0.00205 -0.00034
O9 -0.00222 -0.00028 -0.00105
O10 0.00088 -0.00832 0.00129
O11 -0.00133 0.00032 0.00148
O12 0.00361 -0.00347 0.00747
O13 0.01196 0.02483 0.00699
O14 0.00305 0.00098 -0.00284
O15 0.00229 0.00057 0.00147
O16 0.00054 -0.00489 0.00158
O17 -0.00057 0.00065 0.00109
O18 0.00156 0.00208 -0.00159
O19 -0.00108 -0.00090 -0.00188
O20 0.03357 0.00339 -0.01015
O21 -0.00203 -0.00076 -0.00499
O22 -0.03994 0.00075 0.00007
O23 0.00476 0.00026 -0.00379
O24 0.00374 -0.00268 0.00825
O25 0.00071 0.01107 0.00954
O26 0.03294 0.00329 -0.00664
O27 0.04011 -0.01197 0.02921
O28 0.00985 -0.01770 -0.01066
O29 -0.03429 0.00253 -0.00322
O30 -0.00083 0.00794 -0.02169
O31 -0.04420 0.00672 0.00220
O32 -0.01083 -0.00317 0.00683
O33 -0.04791 0.00345 -0.00600
O34 0.00963 -0.01524 -0.01189
O35 -0.05388 -0.00435 0.00602
O36 -0.04723 0.00150 -0.00671
K1 -0.00088 -0.00080 -0.00087
K2 0.00528 -0.00722 0.00293
K3 -0.00150 -0.00041 -0.00066
K4 -0.00098 0.00028 0.00020
K5 -0.01196 0.01576 -0.00141
K6 -0.01176 -0.01005 -0.01250
K7 0.00639 0.00189 0.00907
K8 -0.01309 -0.00832 -0.01258
K9 0.00649 0.00166 0.00741
K10 -0.00101 -0.00055 0.00156
K11 -0.01113 0.01369 -0.00136
K12 0.00651 -0.00653 0.00460
Nb1 -0.00036 0.01059 0.01040
Nb2 -0.13000 -0.02843 0.04423
Nb3 0.00714 0.00276 -0.00434
Nb4 -0.13169 -0.02404 0.04151
Ru1 -0.00427 -0.02783 -0.01349
Ru2 0.00498 0.00576 -0.00227
Ru3 0.02433 -0.00666 0.01644
Ru4 0.45504 -0.00362 0.00149
Ta1 -0.03146 0.01855 -0.05143
Ta2 -0.00671 -0.01323 -0.00825
Ta3 -0.03229 0.02567 -0.05188
Ta4 0.00411 0.01203 0.01170

Ru4 moved by -0.00300 0.01470 -0.00002
O1 0.00008 0.00805 0.00444
O2 0.01549 -0.00854 -0.01189
O3 0.01015 -0.00748 0.01972
O4 0.00030 0.00137 0.00308
O5 -0.00389 -0.00405 0.00734
O6 -0.00095 0.00012 0.00224
O7 0.00063 -0.00061 0.00020
O8 0.01634 -0.00398 -0.01093
O9 0.01967 -0.03202 0.02920
O10 0.00378 -0.03697 -0.01068
O11 -0.02724 -0.01643 0.00957
O12 -0.00640 -0.00491 -0.01613
O13 0.00060 -0.00035 0.00102
O14 0.00104 0.00260 -0.00464
O15 -0.00031 -0.00157 0.00059
O16 0.00267 -0.02570 -0.00614
O17 -0.02011 -0.01118 0.00720
O18 0.00018 -0.00106 -0.00045
O19 0.00067 -0.00308 -0.00089
O20 0.01264 0.00172 -0.00196
O21 -0.00059 0.00129 -0.00546
O22 -0.00826 0.04012 0.00158
O23 0.00225 0.00199 -0.00542
O24 -0.00430 -0.00131 -0.01013
O25 -0.00123 0.01186 0.00606
O26 0.01236 0.00082 0.00224
O27 -0.00018 0.00397 -0.00192
O28 0.00097 0.00707 0.00298
O29 -0.00373 0.04162 -0.00396
O30 0.00287 -0.00254 0.00341
O31 -0.00801 0.05611 0.00677
O32 -0.00923 -0.00426 0.00877
O33 -0.01048 0.04384 -0.00178
O34 0.00109 0.00664 0.00005
O35 -0.01160 0.04045 0.00105
O36 -0.01421 0.04411 -0.00944
K1 0.00102 0.00120 -0.00077
K2 0.00590 0.01317 -0.01211
K3 0.00008 0.00154 -0.00085
K4 -0.00085 0.00061 0.00045
K5 -0.01637 0.00863 -0.00129
K6 0.00842 -0.00481 0.00275
K7 -0.00018 -0.00678 0.00796
K8 0.00595 -0.00371 0.00201
K9 -0.00047 -0.00691 0.00826
K10 -0.00106 -0.00038 0.00196
K11 -0.01694 0.00849 -0.00184
K12 0.00742 0.01311 -0.01028
Nb1 -0.01335 -0.00531 0.01189
Nb2 -0.00153 -0.01114 -0.00137
Nb3 -0.00253 0.13357 0.03153
Nb4 -0.01121 -0.01047 -0.00041
Ru1 0.02736 0.01025 -0.01388
Ru2 -0.00526 0.10444 0.02776
Ru3 0.00837 0.00453 -0.00775
Ru4 0.08982 -0.43132 0.01033
Ta1 -0.02629 0.02197 -0.04886
Ta2 0.00898 -0.02453 0.02136
Ta3 -0.03150 0.03797 -0.05435
Ta4 -0.00887 -0.00183 0.01176

Ru4 moved by 0.00300 -0.01470 0.00002
O1 -0.00204 -0.00760 -0.00680
O2 -0.02331 0.00760 0.01248
O3 -0.00886 0.00595 -0.01642
O4 0.00251 0.00643 0.00231
O5 0.01044 0.00511 -0.01009
O6 -0.00071 0.00020 -0.00128
O7 -0.00116 0.00626 0.00319
O8 -0.01510 0.00432 0.00771
O9 -0.01760 0.03162 -0.02573
O10 -0.00223 0.04338 0.01371
O11 0.02166 0.01429 -0.00755
O12 0.01390 -0.00218 0.02826
O13 0.00287 -0.00132 -0.00199
O14 -0.00164 -0.00072 0.00185
O15 -0.00021 0.00294 -0.00114
O16 -0.00278 0.03903 0.00925
O17 0.01935 0.01145 -0.00724
O18 -0.00205 0.00534 -0.00579
O19 -0.00045 0.00485 0.00240
O20 -0.01013 -0.00196 -0.00194
O21 -0.00006 -0.00239 0.00461
O22 0.00651 -0.02335 0.00714
O23 0.00034 -0.00148 0.00062
O24 0.01258 -0.00528 0.02461
O25 -0.00273 -0.00451 -0.00452
O26 -0.00898 -0.00073 0.00044
O27 0.00046 -0.00277 0.00293
O28 -0.00158 -0.00581 0.00094
O29 0.00817 -0.04330 0.00080
O30 0.00270 -0.00341 0.00142
O31 0.01041 -0.05640 -0.00705
O32 0.00761 0.00410 -0.00858
O33 0.00921 -0.04313 0.00133
O34 -0.00184 -0.00263 -0.00001
O35 0.01194 -0.04276 0.00020
O36 0.00915 -0.04306 0.00229
K1 -0.00112 -0.00146 -0.00057
K2 -0.00769 -0.01521 0.01102
K3 -0.00109 -0.00099 -0.00013
K4 0.00045 -0.00083 -0.00126
K5 0.01549 -0.00690 -0.00044
K6 -0.00841 0.00443 -0.00531
K7 -0.00011 0.00698 -0.00584
K8 -0.00773 0.00676 -0.00477
K9 0.00063 0.00695 -0.00858
K10 0.00085 -0.00151 -0.00023
K11 0.01680 -0.00951 0.00041
K12 -0.00633 -0.01306 0.01176
Nb1 0.01209 -0.00202 -0.00672
Nb2 0.00174 0.00536 -0.00150
Nb3 0.00315 -0.14192 -0.04646
Nb4 0.00538 0.01210 -0.00713
Ru1 -0.02429 -0.01233 0.01355
Ru2 0.00014 -0.10683 -0.03700
Ru3 -0.01369 -0.00511 0.00278
Ru4 -0.09329 0.42504 -0.01536
Ta1 0.02737 -0.03271 0.05273
Ta2 -0.01637 0.02370 -0.02408
Ta3 0.03104 -0.03825 0.05580
Ta4 0.01869 -0.00079 -0.00507

Ru4 moved by -0.00475 -0.00580 0.01299
O1 -0.00485 -0.01581 -0.01833
O2 -0.00579 -0.00060 0.00129
O3 -0.01995 0.01523 -0.03439
O4 0.00818 0.02695 0.01148
O5 0.01979 0.00890 -0.02055
O6 -0.00407 0.01074 -0.02312
O7 0.00080 0.00139 -0.00369
O8 -0.00229 -0.00043 -0.00048
O9 0.00381 -0.00137 0.01103
O10 -0.00352 0.02312 0.00460
O11 -0.00526 0.00063 0.00485
O12 0.00201 -0.00383 0.00336
O13 0.00835 0.02297 0.00897
O14 0.00268 -0.00171 -0.00607
O15 0.00157 0.00082 0.00271
O16 -0.00446 0.02828 0.00463
O17 -0.00351 0.00117 0.00355
O18 0.00101 0.00217 0.00006
O19 0.00118 -0.00083 -0.00468
O20 -0.00348 0.00198 -0.00631
O21 -0.00102 -0.00136 -0.00730
O22 -0.01231 -0.01134 0.03820
O23 0.00453 -0.00233 -0.00702
O24 0.00263 -0.00430 0.00459
O25 -0.00573 -0.01323 -0.01686
O26 -0.00266 0.00239 -0.00338
O27 0.03322 -0.01415 0.03450
O28 0.00685 -0.01674 -0.00796
O29 -0.00948 -0.01667 0.03941
O30 -0.00057 0.00764 -0.02097
O31 -0.01214 -0.00660 0.04670
O32 0.01634 0.00835 -0.01923
O33 -0.00584 -0.02406 0.05167
O34 0.00651 -0.01446 -0.00925
O35 -0.02246 -0.02136 0.04519
O36 -0.01311 -0.01776 0.04017
K1 0.00008 -0.00163 0.00168
K2 -0.00496 -0.01920 0.00371
K3 -0.00023 -0.00136 0.00178
K4 0.00004 -0.00043 0.00301
K5 0.00166 0.00334 -0.00968
K6 0.00176 0.00386 -0.00915
K7 -0.00457 0.00921 0.01944
K8 0.00093 0.00566 -0.00913
K9 -0.00392 0.00862 0.01669
K10 0.00023 -0.00110 0.00426
K11 0.00190 0.00190 -0.00940
K12 -0.00391 -0.01861 0.00515
Nb1 -0.00245 0.00977 0.01280
Nb2 -0.08836 -0.01761 0.01945
Nb3 0.00317 -0.01619 -0.02282
Nb4 -0.08920 -0.01373 0.01598
Ru1 0.00091 -0.02540 -0.01821
Ru2 0.00084 -0.00924 -0.01728
Ru3 -0.01307 -0.01316 0.03382
Ru4 0.13878 0.17559 -0.41110
Ta1 0.04262 -0.04611 0.09628
Ta2 -0.00354 0.02478 0.01807
Ta3 0.04212 -0.04405 0.09359
Ta4 0.00226 0.01133 0.01369

Ru4 moved by 0.00475 0.00580 -0.01299
O1 0.00287 0.01643 0.01604
O2 -0.00223 -0.00044 -0.00065
O3 0.02122 -0.01677 0.03765
O4 -0.00535 -0.01946 -0.00623
O5 -0.01319 -0.00784 0.01774
O6 0.00251 -0.01044 0.02412
O7 -0.00132 0.00437 0.00712
O8 0.00406 0.00085 -0.00298
O9 -0.00156 0.00072 -0.00728
O10 0.00508 -0.01744 -0.00182
O11 -0.00021 -0.00284 -0.00290
O12 0.00558 -0.00338 0.00888
O13 -0.00496 -0.02435 -0.00977
O14 -0.00322 0.00361 0.00323
O15 -0.00211 0.00057 -0.00328
O16 0.00436 -0.01443 -0.00128
O17 0.00217 -0.00103 -0.00332
O18 -0.00285 0.00207 -0.00624
O19 -0.00094 0.00242 0.00610
O20 0.00617 -0.00217 0.00232
O21 0.00037 0.00028 0.00641
O22 0.01049 0.01396 -0.03577
O23 -0.00197 0.00285 0.00221
O24 0.00541 -0.00212 0.00949
O25 0.00179 0.02032 0.01824
O26 0.00581 -0.00238 0.00617
O27 -0.03296 0.01537 -0.03350
O28 -0.00739 0.01824 0.01198
O29 0.02256 0.01636 -0.04611
O30 0.00605 -0.01358 0.02577
O31 0.01481 0.02098 -0.04003
O32 -0.01797 -0.00853 0.01944
O33 0.00774 0.02207 -0.04759
O34 -0.00731 0.01829 0.00920
O35 0.01382 0.01721 -0.04048
O36 0.00492 0.02113 -0.05205
K1 -0.00015 0.00142 -0.00299
K2 0.00321 0.01714 -0.00492
K3 -0.00079 0.00188 -0.00277
K4 -0.00044 0.00018 -0.00382
K5 -0.00212 -0.00182 0.00796
K6 -0.00163 -0.00425 0.00662
K7 0.00424 -0.00885 -0.01711
K8 -0.00287 -0.00262 0.00631
K9 0.00413 -0.00874 -0.01723
K10 -0.00045 -0.00075 -0.00246
K11 -0.00238 -0.00273 0.00794
K12 0.00492 0.01868 -0.00354
Nb1 0.00093 -0.01713 -0.00747
Nb2 0.08855 0.01193 -0.02232
Nb3 -0.00262 0.00813 0.00779
Nb4 0.08356 0.01524 -0.02357
Ru1 0.00240 0.02336 0.01774
Ru2 -0.00592 0.00789 0.00833
Ru3 0.00772 0.01265 -0.03875
Ru4 -0.14219 -0.18229 0.40548
Ta1 -0.04157 0.03523 -0.09223
Ta2 -0.00377 -0.02566 -0.02056
Ta3 -0.04257 0.04416 -0.09226
Ta4 0.00755 -0.01399 -0.00699

Ta1 moved by 0.01500 0.00000 0.00000
O1 -0.00356 0.01096 -0.00341
O2 -0.00328 -0.00237 -0.00157
O3 0.02196 0.00267 -0.00797
O4 0.00278 0.00650 0.00645
O5 -0.03815 -0.00406 0.00933
O6 0.00237 -0.00926 0.02240
O7 -0.01021 -0.02189 -0.00600
O8 -0.00358 0.00007 0.00019
O9 0.00181 -0.00032 0.00138
O10 -0.00242 -0.00661 -0.00859
O11 0.00012 0.00128 0.00193
O12 0.00740 -0.00220 0.00826
O13 -0.01016 0.02092 0.01425
O14 -0.00314 -0.00264 -0.00253
O15 0.00184 0.00044 0.00523
O16 0.02428 0.01204 0.00431
O17 -0.00545 -0.00023 0.00208
O18 -0.00369 0.00124 -0.00443
O19 -0.00933 0.02010 0.01347
O20 0.01356 -0.00155 0.00350
O21 -0.00328 -0.00100 -0.00255
O22 -0.00290 -0.00723 -0.00636
O23 0.00756 0.00291 -0.00340
O24 0.00346 -0.00304 0.00369
O25 0.02370 0.00004 -0.00079
O26 0.00920 0.00272 -0.00475
O27 0.00204 -0.01088 0.02669
O28 0.00122 0.00271 0.00562
O29 -0.03107 -0.00487 0.00717
O30 -0.03984 0.01177 -0.03051
O31 0.00077 0.01760 0.00345
O32 0.02070 0.00049 0.00042
O33 -0.01231 0.00944 -0.02114
O34 -0.01337 -0.02367 -0.00646
O35 0.00638 0.00032 -0.00226
O36 0.02629 -0.00127 0.00088
K1 -0.00690 -0.00170 -0.00825
K2 -0.00021 -0.00187 -0.00198
K3 0.01531 -0.01710 0.00052
K4 -0.00738 0.00648 -0.00433
K5 -0.00653 -0.00158 -0.01128
K6 -0.00632 0.00866 -0.00656
K7 0.00111 0.00173 0.00112
K8 -0.00001 0.00118 -0.00194
K9 0.01478 -0.01764 0.00070
K10 0.01576 0.00999 0.01507
K11 0.00126 0.00029 -0.00081
K12 0.01428 0.01083 0.01409
Nb1 0.00018 -0.01983 -0.00844
Nb2 -0.02872 0.00521 -0.02776
Nb3 -0.00908 -0.01867 -0.01346
Nb4 0.15646 0.01957 -0.05482
Ru1 0.00385 -0.01409 -0.01040
Ru2 0.00159 0.01284 0.00182
Ru3 0.12653 0.01958 -0.04658
Ru4 0.03039 -0.02421 0.04852
Ta1 -0.34883 -0.00404 -0.00097
Ta2 -0.01188 -0.00247 0.00129
Ta3 0.04992 -0.02590 0.06693
Ta4 0.01276 0.03157 0.01949

Ta1 moved by -0.01500 0.00000 0.00000
O1 0.00164 -0.01030 0.00123
O2 -0.00473 0.00137 0.00222
O3 -0.02122 -0.00358 0.00981
O4 -0.00005 0.00096 -0.00117
O5 0.04514 0.00512 -0.01214
O6 -0.00425 0.00962 -0.02152
O7 0.00960 0.02780 0.00959
O8 0.00540 0.00041 -0.00364
O9 0.00046 -0.00031 0.00241
O10 0.00406 0.01204 0.01136
O11 -0.00565 -0.00348 0.00000
O12 0.00018 -0.00504 0.00398
O13 0.01375 -0.02223 -0.01517
O14 0.00259 0.00450 -0.00031
O15 -0.00240 0.00095 -0.00582
O16 -0.02430 -0.00020 -0.00192
O17 0.00411 0.00039 -0.00183
O18 0.00186 0.00297 -0.00176
O19 0.00950 -0.01873 -0.01207
O20 -0.02279 -0.00102 -0.00203
O21 0.00263 -0.00005 0.00168
O22 0.00110 0.01122 0.00938
O23 -0.00496 -0.00244 -0.00144
O24 0.00457 -0.00334 0.01037
O25 -0.02758 0.00923 0.00305
O26 -0.00591 -0.00272 0.00753
O27 -0.00162 0.01212 -0.02575
O28 -0.00183 -0.00123 -0.00159
O29 0.03713 0.00339 -0.01120
O30 0.04555 -0.01774 0.03536
O31 0.00190 -0.00452 0.00253
O32 -0.01086 0.00174 -0.00549
O33 0.01017 -0.00850 0.01887
O34 0.01279 0.02759 0.00629
O35 -0.00782 -0.00319 0.00422
O36 -0.02981 0.00129 -0.00522
K1 0.00678 0.00142 0.00681
K2 -0.00148 0.00019 0.00067
K3 -0.01663 0.01804 -0.00155
K4 0.00692 -0.00660 0.00347
K5 0.00613 0.00311 0.00965
K6 0.00654 -0.00911 0.00409
K7 -0.00136 -0.00156 0.00082
K8 -0.00193 0.00181 -0.00091
K9 -0.01434 0.01720 -0.00086
K10 -0.01627 -0.01211 -0.01362
K11 -0.00175 -0.00106 -0.00064
K12 -0.01307 -0.01087 -0.01198
Nb1 -0.00174 0.01248 0.01376
Nb2 0.02954 -0.01083 0.02475
Nb3 0.00967 0.01053 -0.00157
Nb4 -0.16400 -0.01851 0.04820
Ru1 -0.00048 0.01212 0.00998
Ru2 -0.00674 -0.01454 -0.01089
Ru3 -0.13121 -0.01990 0.04121
Ru4 -0.03380 0.01735 -0.05358
Ta1 0.35014 -0.00712 0.00503
Ta2 0.00457 0.00188 -0.00365
Ta3 -0.05089 0.02629 -0.06617
Ta4 -0.00294 -0.03431 -0.01286

Ta1 moved by -0.00300 0.01470 -0.00002
O1 0.00312 -0.03532 -0.00820
O2 -0.02741 -0.01808 0.00675
O3 -0.00355 0.02694 0.00455
O4 0.00184 -0.00043 0.00102
O5 0.01609 0.00143 -0.00110
O6 -0.00110 0.00008 0.00314
O7 -0.00251 0.00159 0.00315
O8 0.00294 0.00186 -0.00493
O9 -0.01118 0.00081 -0.02490
O10 0.00181 0.01218 0.00743
O11 0.02033 -0.00691 -0.01339
O12 0.02645 -0.04543 0.03737
O13 0.00317 0.00455 -0.00015
O14 -0.02346 -0.01731 0.00563
O15 -0.00087 0.00251 -0.00548
O16 -0.00465 0.01770 -0.00419
O17 0.00291 0.00196 -0.00346
O18 -0.00112 -0.00072 -0.00157
O19 0.00123 0.00626 0.00119
O20 -0.00269 0.02941 -0.00217
O21 -0.00036 -0.00342 0.00122
O22 -0.00023 0.01050 0.00600
O23 0.02421 -0.00717 -0.01715
O24 -0.00811 -0.00290 -0.02019
O25 -0.00621 0.04138 0.00729
O26 -0.00558 -0.00457 0.01146
O27 -0.00008 0.00087 0.00236
O28 0.00036 -0.00316 0.00036
O29 0.01432 0.00103 -0.00227
O30 0.00306 0.00088 0.00001
O31 0.00431 -0.02527 -0.00511
O32 -0.00615 0.02736 0.00072
O33 0.01020 -0.00897 0.01937
O34 -0.00246 0.00038 0.00126
O35 -0.00838 -0.00519 0.00949
O36 -0.00536 0.02689 0.00143
K1 -0.00078 -0.00724 0.00880
K2 -0.00122 0.00016 -0.00026
K3 -0.02074 0.01103 -0.00103
K4 0.00845 0.01722 -0.01458
K5 -0.00102 -0.00570 0.00871
K6 0.00837 0.01659 -0.01546
K7 0.00061 0.00120 0.00076
K8 -0.00175 0.00201 -0.00071
K9 -0.02140 0.01133 -0.00118
K10 0.00900 -0.00608 0.00551
K11 -0.00002 0.00109 -0.00071
K12 0.00957 -0.00470 0.00576
Nb1 -0.01532 -0.00632 0.01313
Nb2 0.01358 0.00447 -0.01000
Nb3 -0.00817 0.14925 0.05003
Nb4 -0.01111 -0.01032 -0.00054
Ru1 -0.01226 -0.00303 0.00907
Ru2 0.00907 -0.02563 0.01822
Ru3 -0.00683 -0.00930 -0.00120
Ru4 -0.03176 0.02337 -0.05755
Ta1 0.07203 -0.38318 -0.01135
Ta2 -0.00864 0.14780 0.05256
Ta3 -0.03799 0.03178 -0.06318
Ta4 0.03345 0.01248 -0.01177

Ta1 moved by 0.00300 -0.01470 0.00002
O1 -0.00503 0.03586 0.00598
O2 0.01927 0.01683 -0.00618
O3 0.00405 -0.02807 -0.00277
O4 0.00092 0.00792 0.00426
O5 -0.00948 -0.00041 -0.00158
O6 -0.00059 0.00026 -0.00217
O7 0.00204 0.00429 0.00031
O8 -0.00118 -0.00140 0.00149
O9 0.01338 -0.00157 0.02850
O10 -0.00020 -0.00667 -0.00468
O11 -0.02571 0.00457 0.01516
O12 -0.01890 0.03816 -0.02519
O13 0.00027 -0.00582 -0.00064
O14 0.02303 0.01934 -0.00842
O15 0.00032 -0.00113 0.00491
O16 0.00447 0.00615 0.01213
O17 -0.00420 -0.00177 0.00371
O18 -0.00070 0.00497 -0.00465
O19 -0.00094 -0.00476 0.00017
O20 0.00691 -0.02931 -0.00254
O21 -0.00032 0.00233 -0.00209
O22 -0.00157 -0.00650 -0.00294
O23 -0.02174 0.00777 0.01247
O24 0.01618 -0.00336 0.03437
O25 0.00208 -0.04669 -0.01185
O26 0.00886 0.00458 -0.00863
O27 0.00037 0.00029 -0.00127
O28 -0.00098 0.00466 0.00372
O29 -0.00804 -0.00250 -0.00182
O30 0.00252 -0.00680 0.00475
O31 -0.00165 0.03836 0.01111
O32 0.00288 -0.02786 0.00016
O33 -0.01232 0.00987 -0.02157
O34 0.00170 0.00331 -0.00139
O35 0.00686 0.00229 -0.00749
O36 0.00194 -0.02706 -0.00548
K1 0.00075 0.00712 -0.01016
K2 -0.00044 -0.00184 -0.00106
K3 0.01926 -0.01037 0.00001
K4 -0.00863 -0.01718 0.01343
K5 0.00050 0.00706 -0.01037
K6 -0.00843 -0.01721 0.01329
K7 -0.00084 -0.00101 0.00117
K8 -0.00020 0.00098 -0.00216
K9 0.02199 -0.01145 0.00102
K10 -0.00931 0.00429 -0.00371
K11 -0.00048 -0.00185 -0.00073
K12 -0.00854 0.00430 -0.00401
Nb1 0.01392 -0.00097 -0.00790
Nb2 -0.01276 -0.01004 0.00682
Nb3 0.00883 -0.15545 -0.06389
Nb4 0.00512 0.01177 -0.00691
Ru1 0.01545 0.00090 -0.00946
Ru2 -0.01419 0.02389 -0.02728
Ru3 0.00124 0.00867 -0.00359
Ru4 0.02828 -0.03000 0.05224
Ta1 -0.07079 0.37468 0.01681
Ta2 0.00124 -0.14983 -0.05580
Ta3 0.03716 -0.03150 0.06391
Ta4 -0.02363 -0.01508 0.01850

Ta1 moved by -0.00475 -0.00580 0.01299
O1 -0.00605 0.02168 -0.00179
O2 -0.00779 0.00255 0.00604
O3 -0.00985 -0.01057 0.02084
O4 0.00269 0.00185 -0.00391
O5 0.00356 0.00347 -0.00957
O6 -0.00354 0.01080 -0.02458
O7 0.00656 0.02564 0.01117
O8 0.00732 -0.00140 -0.00812
O9 -0.00073 -0.00081 -0.00087
O10 -0.00285 -0.01985 -0.01886
O11 -0.00258 -0.00105 0.00091
O12 0.00575 -0.00338 0.01607
O13 0.00967 -0.02024 -0.01111
O14 -0.00162 0.00440 0.00307
O15 -0.00145 0.00054 -0.00835
O16 -0.00730 0.00031 0.02554
O17 0.00164 -0.00201 -0.00384
O18 0.00095 0.00294 0.00048
O19 0.00724 -0.01826 -0.01034
O20 -0.01214 -0.01338 0.02743
O21 0.00155 0.00023 0.00225
O22 -0.00419 -0.01729 -0.01452
O23 0.00030 -0.00045 -0.00265
O24 0.00041 -0.00240 0.00082
O25 -0.00957 -0.00319 0.02596
O26 0.01792 0.00923 -0.02179
O27 -0.00114 0.01155 -0.02457
O28 0.00133 -0.00124 -0.00520
O29 0.00026 0.00065 -0.00600
O30 0.03684 -0.01968 0.03999
O31 -0.00271 0.02480 0.00446
O32 0.00429 -0.00895 0.01963
O33 -0.02297 0.01854 -0.04234
O34 0.00797 0.02477 0.00906
O35 0.01673 0.00731 -0.01959
O36 -0.00935 -0.01128 0.02348
K1 -0.00469 0.00953 0.02031
K2 -0.00124 -0.00133 0.00347
K3 0.00096 0.00288 -0.01027
K4 -0.00541 -0.02222 0.00561
K5 -0.00511 0.01064 0.02059
K6 -0.00485 -0.02268 0.00512
K7 -0.00020 -0.00172 0.00417
K8 -0.00047 0.00136 0.00223
K9 0.00204 0.00308 -0.00956
K10 0.00167 0.00371 -0.00696
K11 0.00036 -0.00195 0.00139
K12 0.00278 0.00379 -0.00744
Nb1 -0.00604 0.01145 0.01895
Nb2 -0.01353 -0.02075 0.04932
Nb3 0.00401 -0.01623 -0.02344
Nb4 -0.10633 -0.00582 0.01566
Ru1 -0.00074 0.01075 0.01048
Ru2 -0.00332 0.02484 0.01593
Ru3 -0.09406 -0.01071 0.02058
Ru4 0.04393 -0.04106 0.09432
Ta1 0.10760 0.13007 -0.31260
Ta2 0.00100 -0.01068 -0.01284
Ta3 0.05084 -0.04136 0.11483
Ta4 0.00365 -0.03145 -0.01906

Ta1 moved by 0.00475 0.00580 -0.01299
O1 0.00419 -0.02108 -0.00036
O2 -0.00022 -0.00357 -0.00542
O3 0.00800 0.01144 -0.02307
O4 0.00004 0.00565 0.00921
O5 0.00339 -0.00241 0.00675
O6 0.00169 -0.01045 0.02548
O7 -0.00715 -0.01978 -0.00765
O8 -0.00555 0.00186 0.00467
O9 0.00298 0.00020 0.00466
O10 0.00454 0.02532 0.02172
O11 -0.00297 -0.00115 0.00104
O12 0.00183 -0.00387 -0.00384
O13 -0.00611 0.01890 0.01024
O14 0.00108 -0.00254 -0.00590
O15 0.00089 0.00083 0.00778
O16 0.00731 0.01147 -0.02312
O17 -0.00293 0.00219 0.00410
O18 -0.00277 0.00130 -0.00666
O19 -0.00706 0.01970 0.01172
O20 0.00806 0.01197 -0.02861
O21 -0.00222 -0.00131 -0.00314
O22 0.00234 0.02139 0.01756
O23 0.00230 0.00092 -0.00220
O24 0.00765 -0.00399 0.01324
O25 0.00571 0.01244 -0.02360
O26 -0.01464 -0.00928 0.02470
O27 0.00151 -0.01033 0.02555
O28 -0.00195 0.00270 0.00922
O29 0.00599 -0.00209 0.00188
O30 -0.03119 0.01372 -0.03516
O31 0.00534 -0.01183 0.00146
O32 0.00063 0.01018 -0.02252
O33 0.02091 -0.01767 0.04022
O34 -0.00858 -0.02087 -0.00917
O35 -0.01834 -0.01019 0.02158
O36 0.00867 0.00904 -0.02261
K1 0.00475 -0.00998 -0.02212
K2 -0.00044 -0.00035 -0.00479
K3 -0.00197 -0.00232 0.00930
K4 0.00515 0.02251 -0.00659
K5 0.00451 -0.00893 -0.02183
K6 0.00486 0.02181 -0.00744
K7 -0.00004 0.00190 -0.00223
K8 -0.00148 0.00163 -0.00510
K9 -0.00190 -0.00312 0.00935
K10 -0.00188 -0.00561 0.00874
K11 -0.00086 0.00118 -0.00286
K12 -0.00184 -0.00404 0.00923
Nb1 0.00452 -0.01877 -0.01357
Nb2 0.01443 0.01518 -0.05243
Nb3 -0.00340 0.00816 0.00840
Nb4 0.09921 0.00701 -0.02263
Ru1 0.00408 -0.01278 -0.01096
Ru2 -0.00183 -0.02660 -0.02502
Ru3 0.08923 0.01022 -0.02553
Ru4 -0.04709 0.03419 -0.09940
Ta1 -0.10688 -0.14100 0.31608
Ta2 -0.00834 0.01011 0.01052
Ta3 -0.05232 0.04199 -0.11463
Ta4 0.00616 0.02876 0.02572

Ta2 moved by 0.01500 0.00000 0.00000
O1 0.02610 0.00070 -0.00159
O2 -0.03901 -0.00398 0.00764
O3 0.00436 0.00063 0.00372
O4 0.00234 0.00622 0.00592
O5 0.00154 -0.00178 -0.00217
O6 -0.00388 0.00018 -0.00111
O7 -0.01231 -0.02571 -0.00632
O8 -0.03064 -0.00353 0.00583
O9 -0.01007 0.00868 -0.01848
O10 -0.00017 0.01205 0.00058
O11 0.00725 0.00163 -0.00519
O12 0.02557 0.00148 -0.00668
O13 0.00271 0.00149 0.00271
O14 0.02821 0.00161 -0.00526
O15 0.00328 -0.01152 0.02649
O16 -0.00168 0.01931 0.00058
O17 0.00656 0.00222 -0.00435
O18 0.00151 -0.00985 0.02328
O19 -0.01133 -0.02803 -0.00730
O20 0.00589 0.00234 -0.00208
O21 -0.04560 0.01268 -0.03104
O22 -0.00276 -0.00651 -0.00691
O23 0.02218 -0.00161 -0.00057
O24 0.03555 -0.00437 0.00945
O25 0.02469 0.00456 0.00029
O26 0.00595 0.00245 0.00154
O27 0.00205 0.00063 0.00601
O28 -0.01272 0.02097 0.01678
O29 -0.00066 -0.00071 -0.00052
O30 -0.00038 -0.00283 0.00035
O31 -0.00084 -0.00394 -0.00695
O32 -0.00240 -0.00220 -0.00086
O33 -0.00071 0.00036 -0.00282
O34 -0.01292 0.02150 0.01408
O35 -0.00533 -0.00156 0.00287
O36 -0.00232 0.00060 -0.00555
K1 -0.00628 0.00811 -0.00558
K2 0.00037 -0.00026 -0.00056
K3 -0.00693 0.00840 -0.00517
K4 0.01426 -0.01781 0.00041
K5 0.00062 0.00044 -0.00143
K6 -0.00654 -0.00224 -0.01046
K7 0.01539 0.01193 0.01515
K8 -0.00761 -0.00051 -0.01116
K9 0.01449 0.01143 0.01354
K10 0.01469 -0.01888 0.00181
K11 0.00040 -0.00086 -0.00134
K12 0.00155 0.00051 0.00125
Nb1 0.15189 0.02706 -0.05295
Nb2 0.00309 -0.01766 -0.01214
Nb3 0.03861 -0.03074 0.05979
Nb4 -0.00087 -0.01387 -0.01338
Ru1 -0.02466 0.00586 -0.02257
Ru2 0.03028 -0.02361 0.05194
Ru3 0.00411 0.02851 0.01197
Ru4 0.00136 0.01020 0.00470
Ta1 -0.00753 -0.01244 0.00159
Ta2 -0.38432 -0.00797 0.01339
Ta3 -0.00845 -0.00753 -0.00186
Ta4 0.15207 0.02772 -0.04930

Ta2 moved by -0.01500 0.00000 0.00000
O1 -0.02810 0.00178 0.00010
O2 0.03096 0.00294 -0.00705
O3 -0.00310 -0.00216 -0.00049
O4 0.00042 0.00134 -0.00059
O5 0.00504 0.00273 -0.00055
O6 0.00221 0.00015 0.00216
O7 0.01191 0.03152 0.00964
O8 0.03227 0.00396 -0.00917
O9 0.01226 -0.00926 0.02217
O10 0.00177 -0.00634 0.00228
O11 -0.01271 -0.00385 0.00710
O12 -0.01749 -0.00920 0.02005
O13 0.00076 -0.00291 -0.00356
O14 -0.04052 -0.00227 0.00816
O15 -0.00395 0.01282 -0.02689
O16 0.00154 -0.00552 0.00263
O17 -0.00777 -0.00201 0.00452
O18 -0.00323 0.01414 -0.02958
O19 0.01142 0.02955 0.00881
O20 -0.00345 -0.00250 -0.00185
O21 0.04491 -0.01378 0.03018
O22 0.00094 0.01025 0.00986
O23 -0.00881 0.00445 -0.00927
O24 -0.02859 -0.00105 0.00250
O25 -0.02874 0.00068 0.00011
O26 -0.00254 -0.00246 0.00119
O27 -0.00177 0.00057 -0.00498
O28 0.01197 -0.01950 -0.01260
O29 0.00680 -0.00080 -0.00353
O30 0.00595 -0.00312 0.00438
O31 0.00350 0.01723 0.01301
O32 0.00080 0.00212 0.00098
O33 -0.00149 0.00059 0.00048
O34 0.01231 -0.01767 -0.01428
O35 0.00391 -0.00129 -0.00087
O36 -0.00202 0.00004 -0.00021
K1 0.00611 -0.00823 0.00424
K2 -0.00204 -0.00144 -0.00078
K3 0.00599 -0.00796 0.00419
K4 -0.01441 0.01714 -0.00120
K5 -0.00109 0.00104 -0.00031
K6 0.00674 0.00195 0.00802
K7 -0.01587 -0.01198 -0.01354
K8 0.00557 0.00346 0.00822
K9 -0.01412 -0.01114 -0.01339
K10 -0.01516 0.01742 -0.00004
K11 -0.00088 0.00006 -0.00010
K12 -0.00064 -0.00083 0.00052
Nb1 -0.15188 -0.03401 0.05728
Nb2 -0.00244 0.01194 0.00892
Nb3 -0.03803 0.02266 -0.07456
Nb4 -0.00535 0.01538 0.00613
Ru1 0.02790 -0.00790 0.02208
Ru2 -0.03516 0.02185 -0.06085
Ru3 -0.00945 -0.02902 -0.01688
Ru4 -0.00475 -0.01696 -0.00992
Ta1 0.00891 0.00097 0.00280
Ta2 0.37838 0.00686 -0.01545
Ta3 0.00770 0.00816 0.00296
Ta4 -0.14340 -0.03064 0.05680

Ta2 moved by -0.00300 0.01470 -0.00002
O1 -0.00751 0.02403 -0.00195
O2 0.00842 0.00040 0.00140
O3 0.02186 -0.04234 0.03048
O4 0.00210 -0.00060 0.00093
O5 -0.02179 -0.01670 0.00623
O6 -0.00020 -0.00288 0.00215
O7 -0.00206 0.00045 0.00248
O8 0.01059 0.00133 -0.00109
O9 0.01224 -0.00934 0.02231
O10 0.00353 -0.02870 -0.00603
O11 -0.01284 -0.00537 0.01121
O12 0.00594 0.01813 0.02218
O13 0.00250 -0.00431 -0.00189
O14 -0.00510 0.02802 -0.00069
O15 -0.00047 0.00115 0.00124
O16 0.00340 -0.02822 -0.00581
O17 -0.00852 -0.00325 0.00845
O18 -0.00058 0.00198 -0.00022
O19 -0.00160 -0.00084 0.00164
O20 0.02315 -0.00845 -0.01640
O21 0.00018 0.00350 -0.00274
O22 -0.00024 0.00917 0.00589
O23 -0.00309 0.02672 -0.00203
O24 -0.00573 0.02994 0.00054
O25 -0.00652 0.03912 0.00793
O26 0.02313 -0.00864 -0.01304
O27 -0.00017 0.00242 -0.00487
O28 0.00117 0.00544 0.00186
O29 0.00490 0.00060 -0.00508
O30 0.00349 -0.00600 0.00425
O31 0.00204 0.01730 0.00935
O32 -0.02644 -0.01748 0.00799
O33 -0.01339 0.00096 -0.02736
O34 0.00104 0.00723 0.00019
O35 0.00145 -0.00003 -0.00224
O36 -0.01447 0.00031 -0.02935
K1 0.00874 0.01734 -0.01502
K2 -0.00053 0.00040 -0.00081
K3 0.00775 0.01694 -0.01436
K4 -0.02049 0.01051 -0.00125
K5 -0.00082 0.00133 -0.00025
K6 -0.00062 -0.00714 0.00789
K7 0.00961 -0.00426 0.00614
K8 -0.00176 -0.00539 0.00873
K9 0.00925 -0.00477 0.00448
K10 -0.02105 0.00993 0.00002
K11 -0.00069 0.00034 -0.00026
K12 0.00089 0.00108 0.00049
Nb1 -0.00784 -0.01386 0.00570
Nb2 -0.01415 -0.00294 0.00863
Nb3 -0.03384 0.02843 -0.07554
Nb4 -0.01795 -0.00011 0.00610
Ru1 0.01437 0.00447 -0.00771
Ru2 -0.03120 0.02553 -0.06044
Ru3 0.02367 0.01201 -0.01661
Ru4 0.01022 -0.02765 0.01939
Ta1 0.00027 0.14480 0.05646
Ta2 0.06553 -0.38290 -0.01744
Ta3 -0.00060 0.15128 0.05411
Ta4 0.00083 -0.01047 0.00363

Ta2 moved by 0.00300 -0.01470 0.00002
O1 0.00548 -0.03541 -0.00578
O2 -0.01635 -0.00145 -0.00085
O3 -0.02061 0.04085 -0.02723
O4 0.00063 0.00813 0.00441
O5 0.02851 0.01788 -0.00889
O6 -0.00149 0.00317 -0.00110
O7 0.00148 0.00520 0.00092
O8 -0.00903 -0.00089 -0.00224
O9 -0.01003 0.00877 -0.01861
O10 -0.00191 0.03436 0.00890
O11 0.00733 0.00316 -0.00932
O12 0.00220 -0.02576 -0.00886
O13 0.00099 0.00291 0.00102
O14 0.00648 -0.02575 -0.00311
O15 -0.00009 0.00025 -0.00183
O16 -0.00356 0.04209 0.00904
O17 0.00734 0.00346 -0.00825
O18 -0.00125 0.00224 -0.00594
O19 0.00189 0.00254 -0.00019
O20 -0.02054 0.00817 0.01228
O21 -0.00085 -0.00458 0.00185
O22 -0.00158 -0.00539 -0.00297
O23 0.00371 -0.02659 -0.00200
O24 0.01263 -0.03546 0.01139
O25 0.00273 -0.02042 -0.00113
O26 -0.01992 0.00875 0.01597
O27 0.00045 -0.00122 0.00590
O28 -0.00174 -0.00408 0.00213
O29 0.00124 -0.00209 0.00105
O30 0.00210 0.00008 0.00048
O31 0.00062 -0.00406 -0.00327
O32 0.02472 0.01720 -0.00794
O33 0.01126 0.00011 0.02521
O34 -0.00180 -0.00328 -0.00023
O35 -0.00286 -0.00286 0.00421
O36 0.01007 0.00022 0.02343
K1 -0.00860 -0.01728 0.01337
K2 -0.00114 -0.00211 -0.00053
K3 -0.00898 -0.01669 0.01370
K4 0.02055 -0.01091 0.00046
K5 0.00035 0.00016 -0.00146
K6 0.00072 0.00671 -0.01033
K7 -0.00995 0.00454 -0.00421
K8 -0.00015 0.00850 -0.01166
K9 -0.00903 0.00473 -0.00466
K10 0.02037 -0.01165 0.00174
K11 0.00020 -0.00113 -0.00120
K12 0.00002 -0.00140 0.00127
Nb1 0.00607 0.00638 -0.00030
Nb2 0.01500 -0.00255 -0.01185
Nb3 0.03448 -0.03642 0.06079
Nb4 0.01153 0.00141 -0.01333
Ru1 -0.01111 -0.00652 0.00725
Ru2 0.02620 -0.02747 0.05146
Ru3 -0.02902 -0.01254 0.01170
Ru4 -0.01363 0.02090 -0.02461
Ta1 0.00126 -0.15463 -0.05108
Ta2 -0.07244 0.38207 0.01616
Ta3 -0.00031 -0.15238 -0.05407
Ta4 0.00933 0.00799 0.00294

Ta2 moved by -0.00475 -0.00580 0.01299
O1 -0.01001 -0.00397 0.02569
O2 -0.00830 0.00208 -0.00682
O3 0.00205 -0.00015 0.01071
O4 0.00269 0.00299 -0.00279
O5 0.00153 0.00341 0.00308
O6 0.00157 0.00014 0.00441
O7 0.00816 0.02943 0.01159
O8 0.00003 0.00288 -0.00691
O9 -0.02037 0.01718 -0.03832
O10 -0.00324 0.01983 0.00248
O11 0.01864 0.00840 -0.02204
O12 -0.01407 -0.00694 0.01151
O13 0.00321 -0.00394 -0.00727
O14 -0.02080 -0.01155 0.02930
O15 -0.00309 0.01200 -0.02518
O16 -0.00523 0.02841 0.00094
O17 0.01700 0.00800 -0.01855
O18 -0.00428 0.01508 -0.03198
O19 0.00737 0.02675 0.01097
O20 0.00151 -0.00049 -0.00274
O21 0.03500 -0.01585 0.03500
O22 -0.00432 -0.01629 -0.01424
O23 -0.00086 -0.00754 0.01804
O24 -0.00133 -0.01831 0.04098
O25 -0.01110 -0.00651 0.02408
O26 0.00006 -0.00018 0.00227
O27 -0.00070 0.00002 -0.00739
O28 0.00802 -0.01744 -0.00860
O29 0.00783 -0.00272 -0.00750
O30 0.00508 -0.00287 0.00524
O31 -0.00256 -0.01596 -0.01662
O32 -0.00375 0.00208 0.00439
O33 -0.00304 0.00010 -0.00365
O34 0.00903 -0.01772 -0.01208
O35 0.00231 -0.00362 -0.00343
O36 -0.00580 0.00089 -0.00876
K1 -0.00521 -0.02206 0.00543
K2 -0.00042 -0.00244 0.00098
K3 -0.00576 -0.02241 0.00653
K4 0.00221 0.00256 -0.00982
K5 -0.00007 0.00073 0.00274
K6 -0.00422 0.00939 0.02081
K7 0.00107 0.00375 -0.00805
K8 -0.00576 0.01115 0.02002
K9 0.00219 0.00429 -0.00766
K10 0.00117 0.00274 -0.00854
K11 -0.00037 -0.00078 0.00289
K12 0.00082 -0.00171 0.00344
Nb1 -0.10002 -0.02136 0.02680
Nb2 -0.00299 0.00987 0.00904
Nb3 0.05210 -0.04979 0.11517
Nb4 -0.00906 0.01570 0.01070
Ru1 -0.01249 -0.01611 0.04266
Ru2 0.04007 -0.03828 0.09136
Ru3 -0.00380 -0.02660 -0.02234
Ru4 -0.00154 0.02220 0.01689
Ta1 0.00630 -0.01377 -0.00810
Ta2 0.13354 0.14020 -0.32486
Ta3 0.00382 -0.01428 -0.01622
Ta4 -0.09981 -0.02062 0.03432

Ta2 moved by 0.00475 0.00580 -0.01299
O1 0.00796 0.00658 -0.02719
O2 0.00028 -0.00310 0.00735
O3 -0.00079 -0.00137 -0.00746
O4 0.00007 0.00455 0.00811
O5 0.00506 -0.00242 -0.00579
O6 -0.00324 0.00016 -0.00337
O7 -0.00857 -0.02365 -0.00821
O8 0.00152 -0.00245 0.00356
O9 0.02252 -0.01771 0.04189
O10 0.00488 -0.01404 0.00044
O11 -0.02411 -0.01056 0.02383
O12 0.02449 -0.00250 0.00589
O13 0.00026 0.00253 0.00641
O14 0.01317 0.01224 -0.02942
O15 0.00247 -0.01065 0.02469
O16 0.00502 -0.01459 0.00220
O17 -0.01807 -0.00781 0.01876
O18 0.00254 -0.01079 0.02569
O19 -0.00723 -0.02514 -0.00948
O20 0.00096 0.00032 -0.00120
O21 -0.03566 0.01475 -0.03585
O22 0.00254 0.01993 0.01716
O23 0.00938 0.00921 -0.02534
O24 0.00509 0.01535 -0.03456
O25 0.00701 0.01172 -0.02379
O26 0.00331 0.00016 0.00047
O27 0.00098 0.00118 0.00840
O28 -0.00872 0.01889 0.01269
O29 -0.00167 0.00123 0.00348
O30 0.00050 -0.00305 -0.00050
O31 0.00516 0.02923 0.02260
O32 0.00213 -0.00218 -0.00428
O33 0.00086 0.00084 0.00130
O34 -0.00965 0.02153 0.01193
O35 -0.00374 0.00073 0.00540
O36 0.00143 -0.00024 0.00298
K1 0.00525 0.02236 -0.00690
K2 -0.00124 0.00073 -0.00231
K3 0.00464 0.02244 -0.00737
K4 -0.00264 -0.00284 0.00898
K5 -0.00039 0.00076 -0.00446
K6 0.00425 -0.00952 -0.02285
K7 -0.00129 -0.00360 0.00995
K8 0.00392 -0.00837 -0.02337
K9 -0.00210 -0.00421 0.00748
K10 -0.00137 -0.00455 0.01034
K11 -0.00012 -0.00001 -0.00433
K12 0.00009 0.00138 -0.00167
Nb1 0.09942 0.01415 -0.02197
Nb2 0.00370 -0.01551 -0.01219
Nb3 -0.05101 0.04144 -0.12919
Nb4 0.00276 -0.01422 -0.01797
Ru1 0.01566 0.01405 -0.04309
Ru2 -0.04534 0.03652 -0.10026
Ru3 -0.00154 0.02606 0.01740
Ru4 -0.00186 -0.02890 -0.02207
Ta1 -0.00487 0.00233 0.01249
Ta2 -0.13823 -0.14212 0.32456
Ta3 -0.00460 0.01482 0.01725
Ta4 0.10877 0.01790 -0.02724

Ta3 moved by 0.01500 0.00000 0.00000
O1 0.02686 -0.00464 -0.00302
O2 -0.00827 -0.00058 0.00223
O3 0.02495 0.00119 -0.00183
O4 -0.01039 0.02482 0.01683
O5 0.01621 -0.00190 0.00252
O6 -0.04308 0.01438 -0.03213
O7 -0.00921 0.02095 0.01383
O8 0.00182 -0.00160 -0.00362
O9 0.00167 -0.00057 0.00070
O10 0.02683 0.01017 0.00523
O11 -0.00702 -0.00139 0.00266
O12 0.00322 -0.00383 0.00275
O13 0.00312 0.00238 0.00346
O14 0.00595 0.00348 -0.00260
O15 -0.00305 0.00012 -0.00188
O16 -0.00387 -0.00067 -0.00822
O17 0.00323 0.00245 0.00039
O18 0.00107 0.00201 0.00217
O19 -0.00953 -0.02529 -0.00751
O20 0.00901 0.00285 -0.00832
O21 -0.00307 -0.00099 -0.00243
O22 -0.00167 0.01442 0.00315
O23 -0.00196 -0.00324 -0.00321
O24 0.00783 -0.00252 0.00967
O25 -0.00455 0.01465 -0.00120
O26 0.02234 0.00095 0.00277
O27 0.00160 -0.01072 0.02602
O28 -0.01297 -0.02473 -0.00469
O29 0.01021 0.00121 -0.00516
O30 0.00624 -0.01249 0.02430
O31 -0.00090 -0.00116 -0.00482
O32 -0.04280 -0.00513 0.01100
O33 0.02390 0.00110 -0.00180
O34 0.00119 0.00383 0.00345
O35 -0.03424 -0.00553 0.00966
O36 -0.01365 0.00942 -0.02336
K1 0.01632 -0.01797 0.00009
K2 0.01340 0.01029 0.01264
K3 -0.00745 -0.00132 -0.00817
K4 0.01597 0.01115 0.01347
K5 0.00111 0.00127 -0.00077
K6 0.00113 -0.00050 -0.00169
K7 0.01320 -0.01662 0.00186
K8 -0.00705 0.00987 -0.00627
K9 0.00127 0.00160 0.00010
K10 -0.00719 0.00601 -0.00334
K11 -0.00654 -0.00286 -0.01133
K12 0.00122 -0.00116 -0.00050
Nb1 0.00674 0.02922 0.01901
Nb2 0.15826 0.01796 -0.05101
Nb3 0.00527 0.00995 0.00031
Nb4 -0.03210 0.00851 -0.02929
Ru1 0.00274 -0.01465 -0.00954
Ru2 -0.01085 -0.01356 -0.00984
Ru3 0.12559 0.02157 -0.04567
Ru4 0.03026 -0.02873 0.04651
Ta1 0.05120 -0.03357 0.06785
Ta2 -0.01173 -0.00234 -0.00017
Ta3 -0.35309 -0.00067 -0.00403
Ta4 0.00530 -0.01690 -0.00722

Ta3 moved by -0.01500 0.00000 0.00000
O1 -0.02896 0.00332 -0.00005
O2 0.00023 -0.00049 -0.00159
O3 -0.02316 -0.00339 0.00656
O4 0.01299 -0.01731 -0.01140
O5 -0.02119 0.00072 0.00002
O6 0.04124 -0.01402 0.03300
O7 0.00876 -0.01501 -0.01042
O8 -0.00009 0.00200 0.00019
O9 0.00055 -0.00005 0.00306
O10 -0.02522 -0.00287 -0.00165
O11 0.00154 -0.00081 -0.00071
O12 0.00437 -0.00340 0.00950
O13 0.00037 -0.00372 -0.00427
O14 -0.00653 -0.00155 -0.00023
O15 0.00251 0.00128 0.00134
O16 0.00370 0.01460 0.01149
O17 -0.00450 -0.00228 -0.00014
O18 -0.00289 0.00223 -0.00833
O19 0.00986 0.02674 0.00876
O20 -0.00649 -0.00304 0.00436
O21 0.00242 -0.00011 0.00149
O22 -0.00012 -0.01037 -0.00004
O23 0.00454 0.00377 -0.00162
O24 0.00022 -0.00386 0.00441
O25 0.00053 -0.00758 0.00245
O26 -0.00793 0.00141 -0.00511
O27 -0.00146 0.01187 -0.02488
O28 0.01221 0.02605 0.00880
O29 -0.00405 -0.00271 0.00116
O30 -0.00046 0.00652 -0.01943
O31 0.00356 0.01437 0.01094
O32 0.04086 0.00497 -0.01083
O33 -0.02685 0.00041 -0.00170
O34 -0.00190 0.00001 -0.00353
O35 0.03288 0.00265 -0.00766
O36 0.00926 -0.00877 0.01758
K1 -0.01609 0.01731 -0.00137
K2 -0.01538 -0.01229 -0.01434
K3 0.00650 0.00190 0.00731
K4 -0.01607 -0.01114 -0.01393
K5 -0.00159 0.00020 -0.00098
K6 -0.00099 0.00016 -0.00081
K7 -0.01374 0.01728 0.00005
K8 0.00503 -0.00675 0.00339
K9 -0.00113 -0.00154 -0.00029
K10 0.00704 -0.00800 0.00517
K11 0.00596 0.00202 0.00977
K12 -0.00030 0.00082 0.00223
Nb1 -0.00826 -0.03643 -0.01361
Nb2 -0.15604 -0.02318 0.04709
Nb3 -0.00466 -0.01796 -0.01531
Nb4 0.02573 -0.00708 0.02184
Ru1 0.00052 0.01250 0.00898
Ru2 0.00564 0.01196 0.00077
Ru3 -0.13161 -0.02231 0.04128
Ru4 -0.03369 0.02196 -0.05202
Ta1 -0.04961 0.02241 -0.06310
Ta2 0.00442 0.00123 -0.00239
Ta3 0.35301 0.00104 0.00479
Ta4 0.00453 0.01427 0.01396

Ta3 moved by -0.00300 0.01470 -0.00002
O1 -0.00432 0.03840 0.00729
O2 -0.00179 0.00121 -0.00360
O3 -0.00564 0.02606 -0.00034
O4 0.00247 0.01031 0.00390
O5 0.00097 0.02653 -0.00274
O6 -0.00046 0.00370 -0.00145
O7 0.00122 0.00697 0.00126
O8 -0.01796 -0.01370 0.00424
O9 -0.00768 -0.00059 -0.01796
O10 -0.00414 0.00140 -0.00925
O11 0.00059 0.00110 -0.00275
O12 -0.00756 -0.00412 -0.01984
O13 0.00200 -0.00505 -0.00207
O14 0.02173 -0.00711 -0.01633
O15 0.00043 -0.00245 0.00251
O16 0.00093 0.01458 0.00625
O17 0.01654 -0.00516 -0.01041
O18 -0.00185 0.00435 -0.00923
O19 -0.00196 0.00040 0.00240
O20 -0.00587 -0.00458 0.00755
O21 -0.00008 -0.00343 0.00120
O22 0.00192 -0.03808 -0.00981
O23 -0.02275 -0.01761 0.00491
O24 0.02491 -0.04088 0.03666
O25 0.00115 -0.03162 -0.00789
O26 -0.00548 0.02674 0.00242
O27 -0.00001 0.00055 0.00282
O28 -0.00271 -0.00135 0.00353
O29 -0.00326 -0.00473 0.00593
O30 0.00238 -0.00269 0.00388
O31 0.00237 0.01215 0.00681
O32 0.01250 0.00097 -0.00053
O33 -0.00140 0.02205 0.00716
O34 0.00046 -0.00200 -0.00189
O35 0.00908 -0.00052 0.00171
O36 0.00841 -0.00848 0.01639
K1 -0.01904 0.01034 -0.00101
K2 0.00743 -0.00536 0.00341
K3 -0.00118 -0.00680 0.00953
K4 0.00909 -0.00501 0.00438
K5 0.00031 0.00234 -0.00104
K6 -0.00063 0.00035 -0.00039
K7 -0.02108 0.01150 -0.00056
K8 0.00682 0.01807 -0.01540
K9 0.00070 0.00110 -0.00019
K10 0.00830 0.01637 -0.01235
K11 -0.00087 -0.00675 0.00787
K12 -0.00023 0.00079 0.00172
Nb1 0.02690 0.00959 -0.01360
Nb2 -0.00374 -0.01341 -0.00163
Nb3 0.01191 -0.02839 0.01779
Nb4 0.00902 0.00792 -0.01072
Ru1 -0.01049 -0.00375 0.00731
Ru2 -0.01046 0.13233 0.04003
Ru3 -0.00985 -0.00919 0.00114
Ru4 -0.03324 0.03468 -0.05700
Ta1 -0.03496 0.02647 -0.05549
Ta2 -0.00967 0.15095 0.04673
Ta3 0.06938 -0.34435 0.00151
Ta4 -0.00953 -0.00314 0.01520

Ta3 moved by 0.00300 -0.01470 0.00002
O1 0.00253 -0.02623 -0.00430
O2 -0.00619 -0.00225 0.00421
O3 0.00758 -0.02812 0.00478
O4 0.00031 -0.00286 0.00140
O5 0.00750 -0.02519 -0.00091
O6 -0.00121 -0.00341 0.00247
O7 -0.00177 -0.00115 0.00218
O8 0.01955 0.01423 -0.00750
O9 0.00984 0.00016 0.02160
O10 0.00595 -0.00736 0.00705
O11 -0.00609 -0.00332 0.00468
O12 0.01505 -0.00321 0.03184
O13 0.00147 0.00366 0.00124
O14 -0.02216 0.00891 0.01333
O15 -0.00099 0.00382 -0.00301
O16 -0.00108 -0.00074 -0.00300
O17 -0.01765 0.00545 0.01066
O18 0.00000 -0.00009 0.00300
O19 0.00215 0.00115 -0.00099
O20 0.00843 0.00440 -0.01160
O21 -0.00054 0.00236 -0.00210
O22 -0.00368 0.04177 0.01283
O23 0.02512 0.01795 -0.00974
O24 -0.01675 0.03436 -0.02240
O25 -0.00517 0.03879 0.00916
O26 0.00689 -0.02727 0.00109
O27 0.00028 0.00067 -0.00182
O28 0.00211 0.00288 0.00054
O29 0.00954 0.00326 -0.00999
O30 0.00321 -0.00326 0.00090
O31 0.00028 0.00096 -0.00079
O32 -0.01410 -0.00109 0.00057
O33 -0.00156 -0.02039 -0.01093
O34 -0.00114 0.00581 0.00176
O35 -0.01069 -0.00240 0.00038
O36 -0.01284 0.00917 -0.02231
K1 0.01949 -0.01074 -0.00028
K2 -0.00927 0.00372 -0.00479
K3 0.00012 0.00722 -0.01044
K4 -0.00938 0.00470 -0.00518
K5 -0.00077 -0.00086 -0.00070
K6 0.00078 -0.00069 -0.00209
K7 0.02036 -0.01111 0.00247
K8 -0.00858 -0.01475 0.01221
K9 -0.00058 -0.00107 0.00003
K10 -0.00876 -0.01858 0.01453
K11 0.00044 0.00606 -0.00947
K12 0.00114 -0.00111 0.00003
Nb1 -0.02822 -0.01694 0.01876
Nb2 0.00435 0.00780 -0.00148
Nb3 -0.01124 0.02039 -0.03253
Nb4 -0.01543 -0.00651 0.00349
Ru1 0.01378 0.00172 -0.00781
Ru2 0.00521 -0.13467 -0.04966
Ru3 0.00465 0.00865 -0.00614
Ru4 0.02979 -0.04143 0.05163
Ta1 0.03648 -0.03759 0.06041
Ta2 0.00246 -0.15027 -0.04839
Ta3 -0.07017 0.34417 -0.00054
Ta4 0.01918 0.00045 -0.00834

Ta3 moved by -0.00475 -0.00580 0.01299
O1 -0.00943 -0.00984 0.02505
O2 0.00066 -0.00316 -0.00580
O3 -0.00342 -0.01385 0.03275
O4 0.00919 -0.01541 -0.00757
O5 -0.00016 -0.00879 0.02257
O6 0.03278 -0.01605 0.03800
O7 0.00643 -0.01434 -0.00844
O8 -0.00429 0.00257 0.00437
O9 -0.00145 -0.00084 -0.00235
O10 -0.00701 0.00069 0.02934
O11 0.00109 -0.00318 -0.00402
O12 0.00067 -0.00365 0.00050
O13 0.00332 -0.00312 -0.00727
O14 -0.00183 0.00033 -0.00099
O15 0.00167 0.00124 0.00341
O16 -0.00429 -0.01270 -0.01887
O17 0.00005 0.00018 -0.00013
O18 -0.00205 0.00197 -0.01134
O19 0.00664 0.02506 0.01083
O20 0.01833 0.00939 -0.02563
O21 0.00173 -0.00004 0.00289
O22 -0.00421 0.02181 0.00429
O23 -0.00030 0.00358 0.00222
O24 0.00667 -0.00383 0.01782
O25 -0.00708 0.02628 0.00124
O26 -0.00380 -0.01177 0.02698
O27 -0.00114 0.01146 -0.02412
O28 0.00742 0.02337 0.01150
O29 0.02107 0.00815 -0.02262
O30 0.00032 0.00772 -0.02242
O31 -0.00235 -0.01052 -0.01320
O32 -0.00164 0.00309 -0.00765
O33 -0.01340 -0.00602 0.01479
O34 0.00128 -0.00006 -0.00720
O35 -0.00435 0.00018 -0.00222
O36 -0.02475 0.01879 -0.04543
K1 0.00139 0.00222 -0.01056
K2 0.00140 0.00280 -0.00933
K3 -0.00560 0.01032 0.02095
K4 0.00146 0.00467 -0.00837
K5 0.00023 -0.00081 0.00150
K6 0.00070 -0.00040 0.00258
K7 0.00196 0.00326 -0.00819
K8 -0.00540 -0.01913 0.00416
K9 0.00000 -0.00180 0.00319
K10 -0.00591 -0.02467 0.00718
K11 -0.00536 0.00933 0.02092
K12 0.00038 -0.00065 0.00504
Nb1 -0.00049 -0.03355 -0.02097
Nb2 -0.09971 -0.01025 0.01565
Nb3 0.00031 0.02329 0.01759
Nb4 -0.01828 -0.01664 0.04751
Ru1 -0.00183 0.01060 0.01073
Ru2 0.00041 -0.01252 -0.01909
Ru3 -0.09338 -0.01316 0.01909
Ru4 0.04338 -0.04765 0.09107
Ta1 0.05282 -0.05152 0.11559
Ta2 -0.00013 -0.01187 -0.01684
Ta3 0.10798 0.13601 -0.31897
Ta4 0.00133 0.01339 0.01826

Ta3 moved by 0.00475 0.00580 -0.01299
O1 0.00735 0.00854 -0.02822
O2 -0.00867 0.00211 0.00645
O3 0.00793 0.00986 -0.02387
O4 -0.00654 0.02294 0.01293
O5 0.00016 0.00854 -0.02224
O6 -0.03457 0.01641 -0.03712
O7 -0.00689 0.02023 0.01189
O8 0.00602 -0.00214 -0.00778
O9 0.00368 0.00022 0.00607
O10 0.00852 0.00662 -0.02573
O11 -0.00660 0.00095 0.00595
O12 0.00690 -0.00358 0.01176
O13 0.00017 0.00174 0.00644
O14 0.00126 0.00159 -0.00182
O15 -0.00223 0.00013 -0.00397
O16 0.00407 0.02658 0.02206
O17 -0.00129 -0.00001 0.00035
O18 0.00023 0.00227 0.00517
O19 -0.00632 -0.02357 -0.00950
O20 -0.01581 -0.00954 0.02155
O21 -0.00237 -0.00102 -0.00382
O22 0.00245 -0.01771 -0.00112
O23 0.00288 -0.00305 -0.00706
O24 0.00139 -0.00254 -0.00372
O25 0.00300 -0.01915 -0.00002
O26 0.01336 0.01301 -0.02684
O27 0.00133 -0.01029 0.02521
O28 -0.00814 -0.02201 -0.00745
O29 -0.01477 -0.00965 0.01862
O30 0.00542 -0.01370 0.02729
O31 0.00506 0.02362 0.01930
O32 -0.00029 -0.00326 0.00784
O33 0.00788 0.00978 -0.02316
O34 -0.00199 0.00393 0.00713
O35 0.00283 -0.00310 0.00430
O36 0.02030 -0.01810 0.03952
K1 -0.00148 -0.00248 0.00924
K2 -0.00308 -0.00457 0.00796
K3 0.00446 -0.00957 -0.02145
K4 -0.00186 -0.00488 0.00759
K5 -0.00070 0.00228 -0.00324
K6 -0.00056 0.00006 -0.00507
K7 -0.00221 -0.00299 0.01015
K8 0.00357 0.02265 -0.00717
K9 0.00013 0.00185 -0.00338
K10 0.00556 0.02226 -0.00523
K11 0.00500 -0.01036 -0.02289
K12 0.00054 0.00032 -0.00331
Nb1 -0.00103 0.02627 0.02636
Nb2 0.10142 0.00487 -0.01917
Nb3 0.00030 -0.03121 -0.03255
Nb4 0.01185 0.01804 -0.05489
Ru1 0.00513 -0.01269 -0.01123
Ru2 -0.00561 0.01090 0.01002
Ru3 0.08757 0.01261 -0.02391
Ru4 -0.04710 0.04094 -0.09671
Ta1 -0.05073 0.04014 -0.11032
Ta2 -0.00714 0.01074 0.01425
Ta3 -0.10818 -0.13579 0.32011
Ta4 0.00846 -0.01605 -0.01158

Ta4 moved by 0.01500 0.00000 0.00000
O1 -0.01312 0.02054 0.01348
O2 0.00331 -0.00397 0.00807
O3 -0.00216 -0.00136 0.00013
O4 -0.00079 -0.00431 -0.00586
O5 0.00832 0.00276 -0.00170
O6 -0.00079 -0.00011 -0.00195
O7 0.02786 0.00561 0.00191
O8 0.01021 0.00300 -0.00749
O9 0.00479 -0.01189 0.02825
O10 0.00196 0.00514 0.00464
O11 -0.03440 -0.00439 0.00895
O12 -0.04173 0.01018 -0.02527
O13 0.00115 0.01030 -0.00051
O14 0.04390 0.00638 -0.01175
O15 -0.01179 0.00992 -0.02095
O16 -0.01255 -0.01931 -0.00479
O17 0.00726 0.00244 -0.00446
O18 0.02798 0.00259 -0.00335
O19 -0.00131 0.01371 0.00090
O20 0.00023 -0.00248 -0.00337
O21 0.02339 0.00382 -0.01004
O22 0.00025 0.00566 0.00504
O23 -0.03513 -0.00339 0.00539
O24 0.00672 -0.01534 0.03471
O25 -0.01532 -0.02307 -0.00635
O26 -0.00205 0.00000 0.00298
O27 0.00038 0.00045 -0.00153
O28 -0.00316 -0.00748 -0.00784
O29 0.00798 0.00165 -0.00241
O30 0.00653 -0.00198 0.00479
O31 -0.00865 0.02781 0.01702
O32 -0.00173 -0.00253 -0.00130
O33 0.00072 0.00038 0.00393
O34 0.02880 0.00175 -0.00113
O35 -0.00490 -0.00182 0.00262
O36 -0.00497 -0.00043 -0.00458
K1 0.00096 0.00079 -0.00049
K2 0.00017 -0.00108 -0.00107
K3 0.01520 -0.01897 0.00068
K4 0.01481 0.01144 0.01352
K5 0.00111 0.00130 -0.00085
K6 0.01505 0.01156 0.01318
K7 -0.00698 -0.00217 -0.00863
K8 -0.00022 0.00089 -0.00218
K9 0.01417 -0.01709 0.00056
K10 -0.00693 0.00717 -0.00376
K11 -0.00637 -0.00243 -0.01026
K12 -0.00578 0.00782 -0.00404
Nb1 0.03873 -0.03444 0.06686
Nb2 0.00465 0.01149 0.00682
Nb3 0.14992 0.01790 -0.06349
Nb4 -0.01236 -0.00882 -0.00628
Ru1 0.03430 -0.02531 0.05554
Ru2 -0.02926 0.00569 -0.02722
Ru3 -0.01077 -0.00658 -0.00414
Ru4 -0.00088 -0.01725 -0.01156
Ta1 0.00857 0.02520 0.01741
Ta2 0.14470 0.02550 -0.05654
Ta3 -0.00004 -0.01449 -0.01003
Ta4 -0.37992 -0.00836 0.01978

Ta4 moved by -0.01500 0.00000 0.00000
O1 0.01109 -0.01995 -0.01562
O2 -0.02159 0.00089 -0.00253
O3 0.00343 -0.00015 0.00313
O4 0.00354 0.01196 0.01121
O5 -0.00154 -0.00175 -0.00111
O6 -0.00091 0.00042 0.00292
O7 -0.02835 0.00181 0.00229
O8 -0.00845 -0.00253 0.00406
O9 -0.00242 0.01134 -0.02463
O10 -0.00035 0.00037 -0.00188
O11 0.02907 0.00223 -0.00713
O12 0.04933 -0.01737 0.03743
O13 0.00233 -0.01186 -0.00042
O14 -0.03269 -0.00192 0.00321
O15 0.01130 -0.00858 0.02049
O16 0.01256 0.03332 0.00801
O17 -0.00870 -0.00231 0.00480
O18 -0.02881 0.00085 -0.00100
O19 0.00156 -0.01205 0.00059
O20 0.00246 0.00237 -0.00067
O21 -0.02457 -0.00431 0.00786
O22 -0.00207 -0.00182 -0.00206
O23 0.03766 0.00387 -0.01014
O24 0.00121 0.00891 -0.02053
O25 0.01121 0.03008 0.00773
O26 0.00528 0.00002 -0.00016
O27 -0.00006 0.00074 0.00261
O28 0.00256 0.00894 0.01192
O29 -0.00198 -0.00313 -0.00155
O30 -0.00096 -0.00396 -0.00002
O31 0.01146 -0.01461 -0.01107
O32 -0.00006 0.00230 0.00147
O33 -0.00289 0.00057 -0.00624
O34 -0.02949 0.00040 0.00035
O35 0.00353 -0.00106 -0.00068
O36 0.00060 0.00106 -0.00123
K1 -0.00101 -0.00100 -0.00084
K2 -0.00186 -0.00064 -0.00025
K3 -0.01598 0.01907 -0.00163
K4 -0.01543 -0.01196 -0.01467
K5 -0.00161 0.00019 -0.00088
K6 -0.01469 -0.01166 -0.01535
K7 0.00665 0.00232 0.01053
K8 -0.00171 0.00212 -0.00069
K9 -0.01427 0.01755 -0.00078
K10 0.00662 -0.00897 0.00556
K11 0.00599 0.00171 0.00888
K12 0.00681 -0.00823 0.00579
Nb1 -0.04023 0.02710 -0.06179
Nb2 -0.00390 -0.01715 -0.01000
Nb3 -0.15100 -0.02634 0.04959
Nb4 0.00606 0.00991 -0.00117
Ru1 -0.03119 0.02332 -0.05610
Ru2 0.02420 -0.00735 0.01814
Ru3 0.00546 0.00632 -0.00064
Ru4 -0.00245 0.01059 0.00640
Ta1 -0.00712 -0.03630 -0.01284
Ta2 -0.15078 -0.02600 0.05328
Ta3 -0.00082 0.01467 0.01091
Ta4 0.38799 0.00562 -0.01286

Ta4 moved by -0.00300 0.01470 -0.00002
O1 0.00037 0.00660 -0.00035
O2 -0.00363 0.02446 -0.00212
O3 0.00067 -0.00370 0.00356
O4 0.00166 0.01103 0.00595
O5 0.02311 -0.00512 -0.01370
O6 -0.01088 0.00134 -0.02154
O7 -0.00402 0.01709 -0.00147
O8 -0.00777 -0.00466 0.00799
O9 0.00103 0.00025 0.00271
O10 0.00157 -0.00150 -0.00049
O11 0.00791 0.00047 0.00070
O12 0.00443 0.00020 0.00397
O13 0.00446 -0.03472 -0.00933
O14 -0.00893 0.02468 0.00039
O15 0.01086 -0.00853 0.01994
O16 -0.00208 0.00723 0.00357
O17 -0.00918 -0.00372 0.00813
O18 -0.00805 0.02954 -0.00669
O19 0.00375 -0.04230 -0.01094
O20 -0.02125 -0.01789 0.00454
O21 0.00102 0.01862 0.01272
O22 -0.00029 -0.00267 -0.00035
O23 0.01234 -0.00003 -0.00049
O24 0.00427 -0.00360 0.01012
O25 -0.00488 0.00012 0.00177
O26 0.00317 0.00189 -0.00223
O27 -0.01146 0.00015 -0.02549
O28 0.00075 0.00910 0.00811
O29 0.02650 -0.00829 -0.01669
O30 0.02564 -0.04184 0.03523
O31 0.00308 0.01003 0.00220
O32 -0.02320 -0.01490 0.00778
O33 -0.00161 0.00240 -0.00650
O34 -0.00383 0.02136 -0.00161
O35 0.00174 0.00049 -0.00282
O36 -0.00243 -0.00258 -0.00145
K1 0.00130 0.00144 -0.00076
K2 -0.00195 -0.00040 0.00068
K3 -0.02044 0.01102 -0.00129
K4 0.00793 -0.00563 0.00363
K5 0.00014 0.00232 -0.00083
K6 0.00995 -0.00470 0.00396
K7 -0.00040 -0.00679 0.00870
K8 -0.00150 0.00238 -0.00092
K9 -0.02022 0.01201 -0.00129
K10 0.00737 0.01671 -0.01346
K11 -0.00125 -0.00710 0.00971
K12 0.00835 0.01552 -0.01224
Nb1 -0.03742 0.04142 -0.06504
Nb2 0.01421 -0.02977 0.02459
Nb3 -0.01148 -0.01594 -0.00218
Nb4 -0.01641 0.16175 0.04769
Ru1 -0.02557 0.02647 -0.05216
Ru2 0.01008 0.00573 -0.01108
Ru3 -0.00833 0.13113 0.04170
Ru4 -0.01500 -0.00386 0.00730
Ta1 0.03150 0.00869 -0.01395
Ta2 -0.00467 -0.00900 -0.00307
Ta3 -0.01576 -0.00182 0.01145
Ta4 0.07475 -0.34257 0.00373

Ta4 moved by 0.00300 -0.01470 0.00002
O1 -0.00226 -0.00611 -0.00194
O2 -0.00237 -0.02528 0.00183
O3 0.00057 0.00217 -0.00030
O4 0.00108 -0.00345 -0.00063
O5 -0.01621 0.00626 0.01092
O6 0.00910 -0.00083 0.02240
O7 0.00346 -0.02366 -0.00062
O8 0.00961 0.00512 -0.01141
O9 0.00123 -0.00088 0.00108
O10 0.00005 0.00695 0.00323
O11 -0.01320 -0.00265 0.00112
O12 0.00315 -0.00743 0.00826
O13 -0.00100 0.03335 0.00845
O14 0.00637 -0.02337 -0.00232
O15 -0.01139 0.00988 -0.02047
O16 0.00188 0.00662 -0.00027
O17 0.00777 0.00387 -0.00786
O18 0.00705 -0.02603 0.00202
O19 -0.00346 0.04355 0.01229
O20 0.02373 0.01755 -0.00860
O21 -0.00229 -0.01936 -0.01485
O22 -0.00151 0.00658 0.00334
O23 -0.00992 0.00049 -0.00421
O24 0.00377 -0.00277 0.00395
O25 0.00090 0.00707 -0.00042
O26 0.00009 -0.00188 0.00501
O27 0.01172 0.00090 0.02641
O28 -0.00136 -0.00765 -0.00406
O29 -0.02042 0.00666 0.01259
O30 -0.01997 0.03576 -0.03034
O31 -0.00043 0.00329 0.00391
O32 0.02132 0.01480 -0.00746
O33 -0.00057 -0.00143 0.00417
O34 0.00311 -0.00595 0.00670
O35 -0.00307 -0.00333 0.00475
O36 -0.00190 0.00322 -0.00433
K1 -0.00134 -0.00165 -0.00056
K2 0.00025 -0.00130 -0.00199
K3 0.01994 -0.01071 0.00034
K4 -0.00845 0.00542 -0.00448
K5 -0.00063 -0.00084 -0.00090
K6 -0.00970 0.00429 -0.00643
K7 0.00020 0.00706 -0.00688
K8 -0.00043 0.00062 -0.00193
K9 0.01988 -0.01178 0.00106
K10 -0.00741 -0.01824 0.01491
K11 0.00073 0.00623 -0.01107
K12 -0.00765 -0.01618 0.01435
Nb1 0.03577 -0.04857 0.07008
Nb2 -0.01342 0.02409 -0.02757
Nb3 0.01219 0.00792 -0.01287
Nb4 0.01019 -0.15892 -0.05427
Ru1 0.02890 -0.02848 0.05182
Ru2 -0.01520 -0.00738 0.00199
Ru3 0.00291 -0.13220 -0.04703
Ru4 0.01153 -0.00303 -0.01247
Ta1 -0.02988 -0.01976 0.01840
Ta2 -0.00288 0.00810 0.00070
Ta3 0.01491 0.00218 -0.01046
Ta4 -0.06507 0.34114 0.00289

Ta4 moved by -0.00475 -0.00580 0.01299
O1 0.00782 -0.01956 -0.01334
O2 -0.01119 -0.00990 0.02256
O3 0.00238 0.00002 0.00401
O4 -0.00232 -0.01391 -0.01365
O5 0.00277 -0.00024 -0.00191
O6 -0.00388 -0.00024 -0.00489
O7 -0.00985 -0.00684 0.02672
O8 0.02272 0.01004 -0.02489
O9 -0.00147 0.01055 -0.02282
O10 0.00221 -0.00114 -0.00586
O11 -0.00418 0.00074 -0.00405
O12 0.03948 -0.01946 0.04254
O13 -0.00210 0.01935 0.00218
O14 -0.01620 -0.01179 0.02658
O15 -0.02245 0.01889 -0.04173
O16 0.00783 0.03065 0.01081
O17 0.01745 0.00829 -0.01867
O18 -0.00555 -0.01246 0.03117
O19 -0.00418 0.02357 0.00202
O20 -0.00078 0.00326 0.00304
O21 -0.01776 -0.00334 0.00637
O22 0.00022 0.00059 -0.00389
O23 -0.00133 0.00374 -0.00989
O24 0.00007 0.00999 -0.02310
O25 0.00697 0.02793 0.00992
O26 0.00525 -0.00275 -0.00409
O27 -0.00203 0.00020 -0.00261
O28 -0.00446 -0.01798 -0.01802
O29 0.00132 -0.00068 -0.00085
O30 0.00488 -0.00311 0.01210
O31 0.00806 -0.01307 -0.00760
O32 -0.00347 0.00218 0.00451
O33 -0.00201 0.00008 -0.00876
O34 -0.01037 -0.00288 0.02840
O35 0.00305 -0.00355 -0.00393
O36 -0.00014 0.00121 0.00079
K1 -0.00001 -0.00167 0.00241
K2 -0.00046 -0.00063 0.00267
K3 0.00044 0.00407 -0.01025
K4 0.00221 0.00439 -0.00864
K5 -0.00005 -0.00115 0.00130
K6 0.00127 0.00345 -0.01038
K7 -0.00468 0.00964 0.02305
K8 -0.00078 0.00093 0.00247
K9 0.00222 0.00255 -0.00928
K10 -0.00457 -0.02327 0.00786
K11 -0.00525 0.00952 0.02033
K12 -0.00435 -0.02238 0.00695
Nb1 0.04903 -0.05728 0.12156
Nb2 0.00099 0.02458 0.02176
Nb3 -0.09814 -0.01370 0.01808
Nb4 0.00055 -0.01579 -0.02218
Ru1 0.04454 -0.04110 0.09496
Ru2 -0.01707 -0.01594 0.03911
Ru3 0.00074 -0.00747 -0.01386
Ru4 -0.00402 0.00827 0.00739
Ta1 -0.00047 -0.03384 -0.01928
Ta2 -0.10724 -0.01622 0.03099
Ta3 -0.00369 0.01522 0.01566
Ta4 0.14204 0.13943 -0.32189

Ta4 moved by 0.00475 0.00580 -0.01299
O1 -0.00985 0.02015 0.01112
O2 -0.00252 0.00785 -0.01951
O3 -0.00114 -0.00155 -0.00077
O4 0.00503 0.02163 0.01900
O5 0.00399 0.00125 -0.00090
O6 0.00219 0.00056 0.00584
O7 0.00938 0.01434 -0.02242
O8 -0.02095 -0.00963 0.02158
O9 0.00379 -0.01113 0.02652
O10 -0.00060 0.00666 0.00863
O11 -0.00110 -0.00291 0.00588
O12 -0.03189 0.01225 -0.03034
O13 0.00553 -0.02096 -0.00317
O14 0.02274 0.01490 -0.03212
O15 0.02198 -0.01759 0.04135
O16 -0.00787 -0.01670 -0.00755
O17 -0.01902 -0.00814 0.01896
O18 0.00753 0.01364 -0.03037
O19 0.00449 -0.02195 -0.00047
O20 0.00343 -0.00340 -0.00707
O21 0.01403 0.00475 -0.01273
O22 -0.00204 0.00324 0.00688
O23 0.00386 -0.00327 0.00517
O24 0.00787 -0.01639 0.03724
O25 -0.01106 -0.02088 -0.00859
O26 -0.00202 0.00276 0.00689
O27 0.00233 0.00100 0.00372
O28 0.00392 0.01943 0.02217
O29 0.00470 -0.00080 -0.00311
O30 0.00070 -0.00284 -0.00734
O31 -0.00530 0.02632 0.01363
O32 0.00172 -0.00238 -0.00435
O33 -0.00015 0.00086 0.00647
O34 0.00974 0.00494 -0.02920
O35 -0.00442 0.00069 0.00590
O36 -0.00421 -0.00057 -0.00659
K1 -0.00003 0.00145 -0.00374
K2 -0.00124 -0.00108 -0.00400
K3 -0.00150 -0.00359 0.00925
K4 -0.00254 -0.00468 0.00782
K5 -0.00046 0.00264 -0.00303
K6 -0.00117 -0.00375 0.00791
K7 0.00453 -0.00968 -0.02156
K8 -0.00114 0.00209 -0.00534
K9 -0.00205 -0.00248 0.00912
K10 0.00445 0.02191 -0.00619
K11 0.00467 -0.01007 -0.02131
K12 0.00517 0.02154 -0.00506
Nb1 -0.05102 0.05022 -0.11709
Nb2 -0.00026 -0.03028 -0.02496
Nb3 0.09772 0.00547 -0.03258
Nb4 -0.00682 0.01694 0.01476
Ru1 -0.04094 0.03906 -0.09540
Ru2 0.01207 0.01429 -0.04820
Ru3 -0.00608 0.00716 0.00910
Ru4 0.00066 -0.01502 -0.01262
Ta1 0.00191 0.02276 0.02385
Ta2 0.10077 0.01552 -0.03378
Ta3 0.00287 -0.01498 -0.01471
Ta4 -0.13436 -0.14160 0.32742
```

### The modes' shifts

Each relaxed mode's eigenvector was applied to the two cells' dynamical matrices, which gives its frequency in each to first order and keeps the modes paired. The bulk modulus from the two cells is 4.7962/0.02400 = 199.8 GPa. For the highest mode the slope is (926.50 − 893.66)/4.7962 = 6.85 cm⁻¹ per GPa, and its Grüneisen parameter, the modulus times the slope over the frequency, is 199.8 × 6.85/910.0 = 1.50. An error bar is half the difference between the slopes from squeezing and from stretching, so it holds both the noise and the curvature.

| cm⁻¹ | Symmetry | Squeezed | Stretched | Slope (cm⁻¹ per GPa) | Grüneisen parameter | Kinetic energy and motion |
| --- | --- | --- | --- | --- | --- | --- |
| 62.79 | A | 84.58 | 29.56 | 11.47 ± 2.74 | 36.51 | Nb 62%, Ru 20%, Ta 15% |
| 77.25 | A | 88.36 | 64.96 | 4.88 ± 0.40 | 12.62 | Ta 53%, Nb 32% |
| 77.64 | A | 87.80 | 66.50 | 4.44 ± 0.34 | 11.43 | Ta 60%, Nb 26% |
| 78.83 | A | 88.52 | 68.40 | 4.20 ± 0.28 | 10.64 | Ta 51%, Nb 31%, Ru 17% |
| 81.91 | A | 88.38 | 75.18 | 2.75 ± 0.14 | 6.71 | Ta 71% |
| 115.32 | A | 134.38 | 93.73 | 8.48 ± 0.79 | 14.69 | O 36%, Ta 35% |
| 118.25 | A | 135.88 | 98.52 | 7.79 ± 0.68 | 13.16 | Ta 38%, O 35% |
| 125.28 | A | 130.48 | 120.05 | 2.17 ± 0.08 | 3.47 | Ta 54%, K 20%, Nb 19% |
| 127.86 | A | 133.50 | 122.26 | 2.34 ± 0.07 | 3.66 | Ta 33%, Nb 30%, K 27% |
| 132.36 | A | 148.23 | 115.16 | 6.89 ± 0.49 | 10.41 | O 35%, Ta 34%, K 21% |
| 134.96 | A | 141.01 | 128.95 | 2.51 ± 0.07 | 3.72 | Ta 45%, Nb 24%, K 21% |
| 140.99 | A | 145.79 | 136.25 | 1.99 ± 0.05 | 2.82 | K 31%, Ta 30%, Nb 27% |
| 147.44 | A | 153.70 | 141.19 | 2.61 ± 0.08 | 3.54 | K 47%, O 19%, Ru 15% |
| 151.11 | A | 155.82 | 146.44 | 1.96 ± 0.06 | 2.59 | K 42%, O 19%, Ru 19% |
| 152.45 | A | 155.57 | 149.38 | 1.29 ± 0.04 | 1.69 | K 56%, Ta 16% |
| 154.63 | A | 158.26 | 151.06 | 1.50 ± 0.04 | 1.94 | K 56%, O 20% |
| 156.10 | A | 159.28 | 152.96 | 1.32 ± 0.03 | 1.69 | K 62%, O 15%, Nb 15% |
| 157.54 | A | 160.91 | 154.25 | 1.39 ± 0.03 | 1.76 | K 56%, O 23% |
| 163.16 | A | 166.70 | 159.68 | 1.46 ± 0.04 | 1.79 | K 61%, Ta 16% |
| 163.90 | A | 165.15 | 162.65 | 0.52 ± 0.02 | 0.63 | K 52%, O 35% |
| 164.34 | A | 162.98 | 165.57 | -0.54 ± 0.02 | -0.66 | O 65%, K 28% |
| 164.79 | A | 168.06 | 161.57 | 1.35 ± 0.04 | 1.64 | K 60%, Ta 16% |
| 166.60 | A | 170.18 | 163.09 | 1.48 ± 0.04 | 1.77 | K 77% |
| 167.62 | A | 170.99 | 164.30 | 1.40 ± 0.04 | 1.66 | K 78% |
| 168.19 | A | 171.67 | 164.77 | 1.44 ± 0.04 | 1.71 | K 81% |
| 168.46 | A | 171.77 | 165.21 | 1.37 ± 0.04 | 1.62 | K 67%, Ru 15% |
| 169.80 | A | 173.42 | 166.24 | 1.50 ± 0.04 | 1.76 | K 80% |
| 170.55 | A | 174.95 | 166.24 | 1.82 ± 0.04 | 2.13 | K 74% |
| 170.91 | A | 174.88 | 167.02 | 1.64 ± 0.04 | 1.92 | K 82% |
| 171.97 | A | 176.26 | 167.73 | 1.78 ± 0.05 | 2.07 | K 78% |
| 173.33 | A | 177.19 | 169.54 | 1.60 ± 0.04 | 1.84 | K 84% |
| 173.91 | A | 177.51 | 170.36 | 1.49 ± 0.04 | 1.71 | K 76% |
| 174.27 | A | 177.52 | 171.07 | 1.34 ± 0.03 | 1.54 | K 73%, O 15% |
| 175.20 | A | 178.12 | 172.34 | 1.21 ± 0.03 | 1.38 | K 71%, O 17% |
| 175.66 | A | 179.38 | 172.01 | 1.54 ± 0.04 | 1.75 | K 84% |
| 176.02 | A | 179.79 | 172.32 | 1.56 ± 0.04 | 1.77 | K 88% |
| 176.78 | A | 180.24 | 173.38 | 1.43 ± 0.04 | 1.62 | K 78% |
| 177.84 | A | 181.29 | 174.44 | 1.43 ± 0.04 | 1.60 | K 88% |
| 179.41 | A | 183.39 | 175.50 | 1.64 ± 0.04 | 1.83 | K 80% |
| 182.19 | A | 186.71 | 177.75 | 1.87 ± 0.05 | 2.05 | K 88% |
| 187.52 | A | 192.47 | 182.64 | 2.05 ± 0.05 | 2.18 | K 78% |
| 189.63 | A | 193.83 | 185.50 | 1.74 ± 0.04 | 1.83 | K 77% |
| 195.46 | A | 200.34 | 190.67 | 2.02 ± 0.05 | 2.06 | K 69% |
| 197.09 | A | 201.48 | 192.76 | 1.82 ± 0.05 | 1.85 | K 67%, Ru 15% |
| 199.15 | A | 203.33 | 195.04 | 1.73 ± 0.04 | 1.73 | K 61%, Ru 17% |
| 199.57 | A | 203.50 | 195.68 | 1.63 ± 0.05 | 1.63 | K 65%, O 16% |
| 201.32 | A | 205.33 | 197.38 | 1.66 ± 0.04 | 1.65 | K 52%, O 29% |
| 202.03 | A | 206.03 | 198.11 | 1.65 ± 0.04 | 1.63 | K 88% |
| 203.23 | A | 207.05 | 199.50 | 1.58 ± 0.04 | 1.55 | K 74%, O 21% |
| 204.56 | A | 208.75 | 200.42 | 1.74 ± 0.04 | 1.70 | K 57%, O 34% |
| 205.34 | A | 205.60 | 205.01 | 0.12 ± 0.02 | 0.12 | O 73%, K 23% |
| 205.52 | A | 209.84 | 201.27 | 1.79 ± 0.05 | 1.74 | K 55%, O 34% |
| 206.06 | A | 211.37 | 200.83 | 2.20 ± 0.06 | 2.13 | K 59%, O 33% |
| 206.85 | A | 207.71 | 205.96 | 0.36 ± 0.02 | 0.35 | O 66%, K 29% |
| 207.58 | A | 210.69 | 204.53 | 1.29 ± 0.03 | 1.24 | O 54%, K 36% |
| 208.21 | A | 210.75 | 205.69 | 1.06 ± 0.03 | 1.01 | O 50%, K 38% |
| 209.24 | A | 209.82 | 208.61 | 0.25 ± 0.02 | 0.24 | O 85% |
| 210.64 | A | 213.71 | 207.61 | 1.27 ± 0.03 | 1.21 | O 61%, K 28% |
| 211.63 | A | 214.42 | 208.87 | 1.16 ± 0.03 | 1.09 | O 62%, K 27% |
| 211.97 | A | 213.29 | 210.64 | 0.55 ± 0.03 | 0.52 | O 77%, K 17% |
| 214.34 | A | 216.22 | 212.44 | 0.79 ± 0.03 | 0.73 | O 81%, K 16% |
| 215.25 | A | 216.27 | 214.21 | 0.43 ± 0.03 | 0.40 | O 71%, K 26% |
| 216.29 | A | 220.98 | 211.64 | 1.95 ± 0.06 | 1.80 | O 48%, K 33% |
| 220.45 | A | 224.60 | 216.39 | 1.71 ± 0.04 | 1.55 | O 46%, K 32% |
| 224.92 | A | 231.16 | 218.74 | 2.59 ± 0.07 | 2.30 | O 72% |
| 225.53 | A | 230.73 | 220.41 | 2.15 ± 0.05 | 1.91 | O 64%, K 19% |
| 226.78 | A | 232.35 | 221.26 | 2.31 ± 0.06 | 2.04 | O 49%, K 24% |
| 229.36 | A | 233.93 | 224.85 | 1.89 ± 0.05 | 1.65 | O 45%, K 26%, Ta 16% |
| 231.50 | A | 237.65 | 225.41 | 2.55 ± 0.07 | 2.20 | O 53%, K 22% |
| 231.64 | A | 236.43 | 226.91 | 1.99 ± 0.05 | 1.71 | O 60%, K 16% |
| 233.55 | A | 237.87 | 229.29 | 1.79 ± 0.05 | 1.53 | O 68% |
| 236.95 | A | 240.36 | 233.61 | 1.41 ± 0.03 | 1.19 | O 71% |
| 239.17 | A | 244.07 | 234.35 | 2.03 ± 0.05 | 1.69 | O 47%, Ta 19% |
| 240.41 | A | 244.48 | 236.40 | 1.68 ± 0.04 | 1.40 | O 55% |
| 242.21 | A | 245.94 | 238.53 | 1.54 ± 0.04 | 1.27 | O 57% |
| 246.35 | A | 252.16 | 240.62 | 2.41 ± 0.06 | 1.95 | O 62%, Nb 16% |
| 248.44 | A | 253.39 | 243.58 | 2.04 ± 0.05 | 1.64 | O 63% |
| 252.21 | A | 256.08 | 248.41 | 1.60 ± 0.04 | 1.27 | O 62% |
| 252.59 | A | 255.54 | 249.69 | 1.22 ± 0.03 | 0.96 | O 75% |
| 253.85 | A | 257.31 | 250.41 | 1.44 ± 0.04 | 1.13 | O 71% |
| 260.01 | A | 260.51 | 259.43 | 0.22 ± 0.03 | 0.17 | O 92% |
| 262.04 | A | 269.40 | 254.78 | 3.05 ± 0.08 | 2.32 | O 68%, Nb 15% |
| 267.77 | A | 270.50 | 265.03 | 1.14 ± 0.04 | 0.85 | O 62%, Ta 25% |
| 271.76 | A | 272.54 | 270.92 | 0.34 ± 0.03 | 0.25 | O 92% |
| 273.07 | A | 277.79 | 268.42 | 1.95 ± 0.05 | 1.43 | O 29%, Ta 24%, Ru 21% |
| 277.78 | A | 282.18 | 273.45 | 1.82 ± 0.05 | 1.31 | O 47%, Ru 17%, Ta 17% |
| 282.28 | A | 287.71 | 276.95 | 2.24 ± 0.05 | 1.59 | O 43%, Nb 21% |
| 284.46 | A | 289.62 | 279.35 | 2.14 ± 0.06 | 1.50 | Nb 37%, O 37% |
| 288.04 | A | 293.67 | 282.48 | 2.33 ± 0.06 | 1.62 | Nb 38%, O 32% |
| 293.93 | A | 298.25 | 289.66 | 1.79 ± 0.05 | 1.22 | O 44%, Ru 24%, Nb 18% |
| 294.23 | A | 297.54 | 290.95 | 1.37 ± 0.04 | 0.93 | O 49%, Ru 22% |
| 297.89 | A | 302.23 | 293.61 | 1.80 ± 0.05 | 1.21 | O 39%, Nb 36% |
| 302.61 | A | 307.82 | 297.46 | 2.16 ± 0.06 | 1.43 | O 46%, Nb 36% |
| 308.06 | A | 310.87 | 305.26 | 1.17 ± 0.04 | 0.76 | O 67%, Nb 18% |
| 309.06 | A | 312.20 | 305.94 | 1.30 ± 0.04 | 0.84 | O 69% |
| 309.98 | A | 311.53 | 308.38 | 0.66 ± 0.04 | 0.42 | O 88% |
| 312.00 | A | 314.80 | 309.19 | 1.17 ± 0.04 | 0.75 | O 71% |
| 314.72 | A | 318.57 | 310.90 | 1.60 ± 0.05 | 1.02 | O 53%, Ru 22%, Nb 21% |
| 317.54 | A | 321.83 | 313.28 | 1.78 ± 0.05 | 1.12 | O 65%, Ru 21% |
| 320.59 | A | 324.89 | 316.33 | 1.78 ± 0.05 | 1.11 | O 54%, Ru 33% |
| 322.18 | A | 327.41 | 317.00 | 2.17 ± 0.06 | 1.35 | O 66%, Ru 24% |
| 324.28 | A | 326.46 | 322.07 | 0.91 ± 0.04 | 0.56 | O 81% |
| 326.34 | A | 327.97 | 324.63 | 0.70 ± 0.04 | 0.43 | O 91% |
| 330.78 | A | 334.15 | 327.42 | 1.40 ± 0.05 | 0.85 | O 76%, Ru 18% |
| 332.39 | A | 334.62 | 330.12 | 0.94 ± 0.04 | 0.56 | O 84% |
| 332.65 | A | 333.89 | 331.33 | 0.54 ± 0.04 | 0.32 | O 98% |
| 334.40 | A | 335.84 | 332.90 | 0.61 ± 0.04 | 0.37 | O 98% |
| 334.60 | A | 336.29 | 332.87 | 0.71 ± 0.04 | 0.43 | O 93% |
| 335.05 | A | 336.22 | 333.80 | 0.50 ± 0.04 | 0.30 | O 98% |
| 335.47 | A | 337.41 | 333.51 | 0.81 ± 0.03 | 0.48 | O 89% |
| 336.42 | A | 339.22 | 333.62 | 1.17 ± 0.04 | 0.69 | O 77%, Ru 18% |
| 338.09 | A | 342.22 | 334.01 | 1.71 ± 0.05 | 1.01 | O 56%, Ru 34% |
| 348.92 | A | 351.89 | 345.94 | 1.24 ± 0.04 | 0.71 | O 94% |
| 361.57 | A | 366.03 | 357.12 | 1.86 ± 0.06 | 1.03 | O 91% |
| 368.86 | A | 371.07 | 366.62 | 0.93 ± 0.04 | 0.50 | O 99% |
| 377.66 | A | 380.66 | 374.65 | 1.25 ± 0.05 | 0.66 | O 97% |
| 380.24 | A | 382.93 | 377.52 | 1.13 ± 0.05 | 0.59 | O 96% |
| 381.55 | A | 383.79 | 379.26 | 0.94 ± 0.04 | 0.49 | O 92% |
| 388.13 | A | 390.98 | 385.25 | 1.19 ± 0.05 | 0.61 | O 93% |
| 388.89 | A | 391.59 | 386.18 | 1.13 ± 0.04 | 0.58 | O 90% |
| 390.77 | A | 394.39 | 387.16 | 1.51 ± 0.05 | 0.77 | O 84% |
| 392.34 | A | 395.15 | 389.49 | 1.18 ± 0.05 | 0.60 | O 89% |
| 393.52 | A | 396.61 | 390.41 | 1.29 ± 0.05 | 0.66 | O 91% |
| 398.58 | A | 401.86 | 395.31 | 1.37 ± 0.05 | 0.68 | O 88% |
| 403.55 | A | 406.51 | 400.55 | 1.24 ± 0.05 | 0.61 | O 74%, Ru 17% |
| 403.68 | A | 406.54 | 400.78 | 1.20 ± 0.05 | 0.59 | O 95% |
| 405.52 | A | 408.42 | 402.59 | 1.22 ± 0.05 | 0.60 | O 69%, Ru 18% |
| 405.65 | A | 408.48 | 402.79 | 1.19 ± 0.05 | 0.58 | O 93% |
| 414.09 | A | 416.86 | 411.29 | 1.16 ± 0.05 | 0.56 | O 94% |
| 416.42 | A | 419.25 | 413.55 | 1.19 ± 0.05 | 0.57 | O 89% |
| 429.96 | A | 435.23 | 424.72 | 2.19 ± 0.07 | 1.02 | O 92% |
| 432.11 | A | 443.10 | 421.20 | 4.57 ± 0.13 | 2.11 | O 93% |
| 438.42 | A | 441.86 | 434.96 | 1.44 ± 0.05 | 0.66 | O 86% |
| 438.72 | A | 442.06 | 435.38 | 1.39 ± 0.05 | 0.63 | O 89% |
| 441.61 | A | 444.63 | 438.56 | 1.27 ± 0.05 | 0.57 | O 90% |
| 444.21 | A | 446.85 | 441.54 | 1.11 ± 0.05 | 0.50 | O 83% |
| 444.71 | A | 447.87 | 441.54 | 1.32 ± 0.05 | 0.59 | O 93% |
| 445.31 | A | 448.44 | 442.13 | 1.32 ± 0.05 | 0.59 | O 87% |
| 448.53 | A | 451.43 | 445.60 | 1.22 ± 0.05 | 0.54 | O 90% |
| 455.88 | A | 462.53 | 449.30 | 2.76 ± 0.07 | 1.21 | O 73% |
| 459.47 | A | 464.21 | 454.71 | 1.98 ± 0.07 | 0.86 | O 68%, Ru 16% |
| 464.68 | A | 477.53 | 451.96 | 5.33 ± 0.14 | 2.29 | O 84% |
| 479.93 | A | 498.29 | 461.65 | 7.64 ± 0.22 | 3.18 | O 95%; stretches Ru–O |
| 486.25 | A | 503.79 | 468.83 | 7.29 ± 0.20 | 3.00 | O 96%; stretches Ru–O |
| 490.13 | A | 506.54 | 473.85 | 6.82 ± 0.18 | 2.78 | O 98% |
| 503.88 | A | 521.76 | 486.06 | 7.44 ± 0.22 | 2.95 | O 98% |
| 505.06 | A | 522.99 | 487.28 | 7.45 ± 0.20 | 2.95 | O 97% |
| 508.18 | A | 527.34 | 489.07 | 7.98 ± 0.23 | 3.14 | O 98%; stretches Ru–O |
| 511.02 | A | 530.72 | 491.37 | 8.21 ± 0.24 | 3.21 | O 98%; stretches Ru–O and Ta–O |
| 517.98 | A | 536.43 | 499.66 | 7.67 ± 0.21 | 2.96 | O 98%; stretches Ru–O |
| 518.94 | A | 539.73 | 498.14 | 8.67 ± 0.27 | 3.34 | O 98% |
| 521.36 | A | 541.68 | 501.06 | 8.47 ± 0.25 | 3.25 | O 98%; stretches Ta–O and Ru–O |
| 525.08 | A | 544.58 | 505.69 | 8.11 ± 0.23 | 3.09 | O 98%; stretches Ru–O and Ta–O |
| 529.54 | A | 546.09 | 513.09 | 6.88 ± 0.19 | 2.60 | O 99%; stretches Ta–O and Ru–O |
| 533.16 | A | 554.13 | 512.20 | 8.74 ± 0.26 | 3.28 | O 99% |
| 539.06 | A | 556.58 | 521.70 | 7.27 ± 0.19 | 2.70 | O 100%; stretches Ta–O |
| 545.03 | A | 565.52 | 524.58 | 8.54 ± 0.25 | 3.13 | O 99%; stretches Ta–O and Ru–O |
| 545.90 | A | 568.62 | 523.24 | 9.46 ± 0.28 | 3.46 | O 99%; stretches Ru–O |
| 548.32 | A | 569.96 | 526.72 | 9.02 ± 0.27 | 3.29 | O 100%; stretches Ru–O and Ta–O |
| 550.08 | A | 570.60 | 529.67 | 8.53 ± 0.24 | 3.10 | O 100%; stretches Ta–O and Ru–O |
| 557.90 | A | 579.91 | 535.91 | 9.18 ± 0.28 | 3.29 | O 99%; stretches Ta–O and Ru–O |
| 560.75 | A | 582.00 | 539.52 | 8.86 ± 0.27 | 3.16 | O 100%; stretches Ta–O |
| 572.47 | A | 595.37 | 549.64 | 9.53 ± 0.28 | 3.33 | O 100%; stretches Ru–O and Ta–O |
| 579.25 | A | 600.51 | 558.21 | 8.82 ± 0.23 | 3.04 | O 100%; stretches Ta–O and Ru–O |
| 581.45 | A | 602.68 | 560.26 | 8.84 ± 0.26 | 3.04 | O 100%; stretches Ta–O |
| 589.27 | A | 610.40 | 568.18 | 8.80 ± 0.26 | 2.99 | O 100%; stretches Ta–O |
| 785.01 | A | 804.05 | 766.21 | 7.89 ± 0.19 | 2.01 | O 98%; stretches Ru–O |
| 792.95 | A | 811.68 | 774.45 | 7.76 ± 0.19 | 1.96 | O 99%; stretches Ru–O |
| 805.59 | A | 824.21 | 787.21 | 7.72 ± 0.19 | 1.91 | O 97%; stretches Ru–O and Ta–O |
| 836.18 | A | 854.28 | 818.34 | 7.49 ± 0.18 | 1.79 | O 97%; stretches Ru–O and Ta–O |
| 844.13 | A | 862.59 | 825.93 | 7.64 ± 0.18 | 1.81 | O 97%; stretches Ru–O |
| 849.49 | A | 867.45 | 831.76 | 7.44 ± 0.18 | 1.75 | O 98%; stretches Ru–O and Ta–O |
| 860.55 | A | 878.22 | 843.10 | 7.32 ± 0.18 | 1.70 | O 97%; stretches Ta–O and Ru–O |
| 868.49 | A | 886.01 | 851.21 | 7.26 ± 0.17 | 1.67 | O 98% |
| 888.59 | A | 905.81 | 871.59 | 7.13 ± 0.17 | 1.60 | O 97%; stretches Ta–O |
| 900.08 | A | 917.42 | 882.94 | 7.19 ± 0.18 | 1.60 | O 98%; stretches Ta–O |
| 909.97 | A | 926.50 | 893.66 | 6.85 ± 0.17 | 1.50 | O 99%; stretches Ta–O |

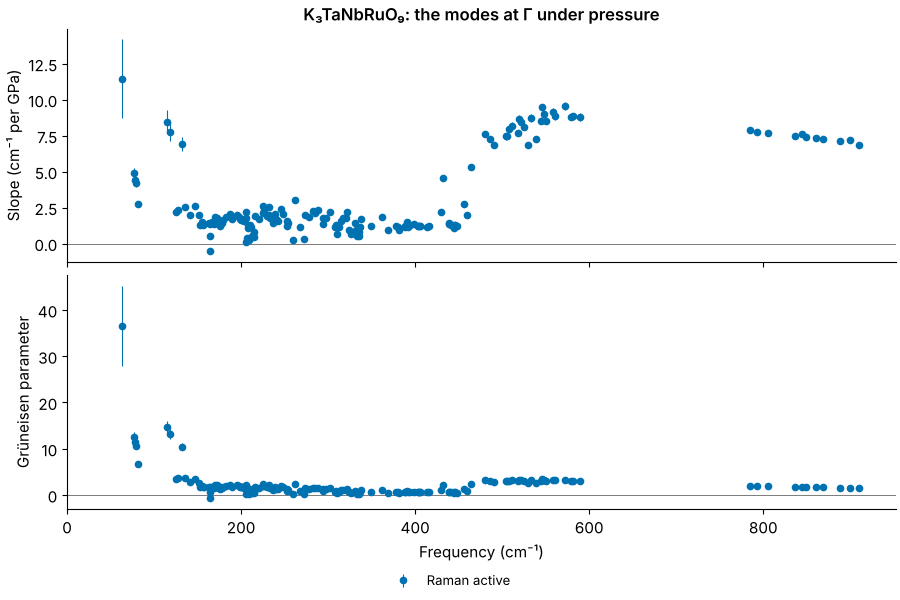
The slope with pressure (top) and the Grüneisen parameter (bottom) of each mode at Γ of ordering S67 (P1). An error bar is half the difference between the slopes from squeezing and from stretching.

The error bars are numerical, and rounded up. They leave out the functional's own error, which is usually the larger, and all effects of temperature.

```
Our DFT code, r²SCAN+rVV10+U with spin, the forces in the squeezed cell: 60 atoms (P1 at rest), 4×4×3 k-points, 500 eV, 15 s (median of 361 runs) on one NVIDIA GB200 GPU
Our DFT code, r²SCAN+rVV10+U with spin, the forces in the stretched cell: 60 atoms (P1 at rest), 4×4×3 k-points, 500 eV, 17 s (median of 361 runs) on one NVIDIA GB200 GPU
```

## The linear electro-optic effect: polymorph F1 of K3TaNbRuO9

### Ordering S67 (P1)

It stands for 50% of the polymorph at 300 K. Its modes are its own, so what follows isn't averaged with other orderings.

The modes are from r²SCAN+rVV10 with a Hubbard U of 3.45 eV on Ru, and the response to a field from HSE06, in our DFT code. The log of the vibrations tells of the spins and the U.

A field changes the inverse of ε∞ by r times the field, which is the linear electro-optic effect. In a field too fast for the crystal to change its shape, r has two parts. The electrons' is −4d/n⁴ along a principal axis, from the second-harmonic tensor d that was calculated for the second harmonics, in HSE06. In pm/V, with the light's pairs xx, yy, zz, yz, xz and xy as rows and the field along x, y and z as columns, it is:

```
 0.056   0.013   0.027
-0.055  -0.362  -0.095
-0.072   0.004  -0.004
-0.096  -0.094   0.005
 0.028  -0.095  -0.072
 0.012  -0.052  -0.093
```

The ions' part comes from modes that both carry a dipole p and have a Raman tensor R. A field E moves the mode by p·E/ω², which changes ε∞ by 4πR/V times that. The dipoles and tensors are those calculated for the infrared and Raman spectra. The tensors are from frozen modes in HSE06, in version 0.2.0. Each mode gives the following to r₃₃, the largest entry of the whole, and to its own largest entry, in pm/V:

| cm⁻¹ | Symmetry | Size of p (e/√amu) | Size of R (Å²/√amu) | To r₃₃ | Its largest |
| --- | --- | --- | --- | --- | --- |
| 62.8 | A | 1.3691 | 1.265 | -3.9171 | 3.9171 |
| 77.3 | A | 0.7347 | 1.250 | 0.2254 | 0.8111 |
| 77.6 | A | 0.5518 | 0.543 | -0.0033 | 0.2567 |
| 78.8 | A | 0.3425 | 2.129 | 0.6010 | 0.6855 |
| 81.9 | A | 0.3981 | 1.354 | -0.1976 | 0.3871 |
| 115.3 | A | 4.2989 | 1.020 | -0.7329 | 1.6662 |
| 118.2 | A | 4.1721 | 0.793 | 0.1530 | 1.2621 |
| 125.3 | A | 1.1786 | 0.313 | 0.0347 | 0.1513 |
| 127.9 | A | 1.1438 | 0.710 | 0.1316 | 0.2903 |
| 132.4 | A | 4.2011 | 0.729 | -0.9503 | 0.9503 |
| 135.0 | A | 1.3513 | 1.206 | 0.1918 | 0.3695 |
| 141.0 | A | 0.8603 | 1.638 | -0.0016 | 0.3901 |
| 147.4 | A | 2.2008 | 0.522 | 0.0160 | 0.2254 |
| 151.1 | A | 1.7456 | 0.651 | 0.0132 | 0.3118 |
| 152.5 | A | 0.3996 | 0.264 | 0.0031 | 0.0282 |
| 154.6 | A | 1.2060 | 1.056 | -0.0003 | 0.3685 |
| 156.1 | A | 0.4932 | 0.377 | 0.0021 | 0.0412 |
| 157.5 | A | 1.2679 | 0.635 | -0.2726 | 0.2726 |
| 163.2 | A | 0.1423 | 0.605 | -0.0025 | 0.0132 |
| 163.9 | A | 0.4617 | 0.379 | 0.0197 | 0.0346 |
| 164.3 | A | 0.2642 | 0.354 | 0.0132 | 0.0240 |
| 164.8 | A | 0.5635 | 0.230 | 0.0000 | 0.0225 |
| 166.6 | A | 0.6039 | 1.078 | -0.0100 | 0.1406 |
| 167.6 | A | 0.3703 | 0.499 | -0.0111 | 0.0320 |
| 168.2 | A | 0.5009 | 0.313 | 0.0066 | 0.0374 |
| 168.5 | A | 0.5597 | 1.047 | 0.0006 | 0.1326 |
| 169.8 | A | 0.3416 | 0.905 | 0.0039 | 0.0883 |
| 170.5 | A | 0.7797 | 1.885 | 0.0007 | 0.2150 |
| 170.9 | A | 0.6947 | 0.471 | 0.0313 | 0.0786 |
| 172.0 | A | 1.0791 | 0.716 | -0.1893 | 0.1893 |
| 173.3 | A | 0.5738 | 0.615 | 0.0084 | 0.0755 |
| 173.9 | A | 0.4858 | 0.469 | 0.0133 | 0.0297 |
| 174.3 | A | 0.8059 | 0.591 | -0.0115 | 0.1183 |
| 175.2 | A | 0.2554 | 0.998 | 0.0198 | 0.0593 |
| 175.7 | A | 0.0982 | 1.077 | -0.0041 | 0.0162 |
| 176.0 | A | 0.7013 | 0.522 | 0.0000 | 0.0914 |
| 176.8 | A | 0.9113 | 0.564 | 0.0028 | 0.1168 |
| 177.8 | A | 0.3461 | 0.450 | -0.0205 | 0.0371 |
| 179.4 | A | 0.9808 | 0.534 | 0.0974 | 0.0974 |
| 182.2 | A | 1.2131 | 0.399 | -0.0049 | 0.0686 |
| 187.5 | A | 0.5109 | 0.805 | -0.0032 | 0.0772 |
| 189.6 | A | 0.2438 | 1.958 | -0.0008 | 0.0931 |
| 195.5 | A | 0.4236 | 1.152 | 0.0043 | 0.0578 |
| 197.1 | A | 0.1669 | 1.238 | 0.0000 | 0.0389 |
| 199.2 | A | 0.5701 | 0.703 | -0.0189 | 0.0476 |
| 199.6 | A | 0.5225 | 1.537 | 0.0387 | 0.1069 |
| 201.3 | A | 0.6815 | 0.776 | 0.0160 | 0.0652 |
| 202.0 | A | 0.4789 | 0.756 | -0.0001 | 0.0665 |
| 203.2 | A | 0.6596 | 0.392 | 0.0148 | 0.0403 |
| 204.6 | A | 1.4475 | 0.420 | 0.0123 | 0.0719 |
| 205.3 | A | 0.6477 | 0.486 | -0.0086 | 0.0393 |
| 205.5 | A | 1.3730 | 0.642 | 0.0711 | 0.1105 |
| 206.1 | A | 2.2273 | 0.556 | -0.0439 | 0.1115 |
| 206.8 | A | 0.9013 | 1.183 | 0.0032 | 0.1267 |
| 207.6 | A | 1.4675 | 0.338 | -0.1090 | 0.1090 |
| 208.2 | A | 1.0902 | 0.600 | 0.0091 | 0.0664 |
| 209.2 | A | 1.0221 | 0.579 | -0.0142 | 0.0628 |
| 210.6 | A | 0.8488 | 1.507 | -0.0065 | 0.1581 |
| 211.6 | A | 0.7493 | 0.765 | -0.0110 | 0.0587 |
| 212.0 | A | 0.8265 | 1.059 | -0.0306 | 0.1245 |
| 214.3 | A | 0.7008 | 1.480 | -0.1978 | 0.1978 |
| 215.3 | A | 0.3970 | 0.342 | 0.0019 | 0.0165 |
| 216.3 | A | 0.1789 | 1.114 | -0.0003 | 0.0300 |
| 220.5 | A | 0.6642 | 0.721 | 0.0671 | 0.0671 |
| 224.9 | A | 0.3876 | 2.097 | -0.0054 | 0.1264 |
| 225.5 | A | 0.4985 | 1.244 | -0.0076 | 0.0728 |
| 226.8 | A | 0.2539 | 0.554 | -0.0111 | 0.0166 |
| 229.4 | A | 0.1465 | 1.248 | -0.0137 | 0.0166 |
| 231.5 | A | 0.2706 | 0.273 | 0.0028 | 0.0060 |
| 231.6 | A | 0.3120 | 1.866 | 0.0183 | 0.0564 |
| 233.6 | A | 0.4685 | 1.569 | -0.0147 | 0.0802 |
| 236.9 | A | 0.0950 | 3.411 | -0.0007 | 0.0241 |
| 239.2 | A | 0.6518 | 0.620 | -0.0265 | 0.0369 |
| 240.4 | A | 0.5343 | 0.972 | -0.0398 | 0.0398 |
| 242.2 | A | 0.3018 | 1.911 | -0.0068 | 0.0439 |
| 246.4 | A | 0.4891 | 0.987 | 0.0001 | 0.0360 |
| 248.4 | A | 0.7662 | 1.455 | -0.0285 | 0.1061 |
| 252.2 | A | 0.4378 | 1.206 | -0.0236 | 0.0321 |
| 252.6 | A | 0.6016 | 1.068 | -0.0183 | 0.0410 |
| 253.8 | A | 0.5237 | 0.795 | -0.0015 | 0.0368 |
| 260.0 | A | 0.2468 | 1.032 | -0.0001 | 0.0202 |
| 262.0 | A | 0.8513 | 2.132 | 0.0037 | 0.1390 |
| 267.8 | A | 0.3105 | 3.784 | 0.0164 | 0.0676 |
| 271.8 | A | 0.2719 | 1.066 | -0.0012 | 0.0177 |
| 273.1 | A | 0.5613 | 1.376 | -0.0292 | 0.0505 |
| 277.8 | A | 0.2339 | 2.724 | -0.0019 | 0.0359 |
| 282.3 | A | 0.3995 | 4.137 | -0.0322 | 0.0747 |
| 284.5 | A | 0.4296 | 3.489 | -0.0199 | 0.1135 |
| 288.0 | A | 0.5813 | 4.192 | 0.0256 | 0.1278 |
| 293.9 | A | 0.5497 | 4.608 | 0.0151 | 0.1522 |
| 294.2 | A | 0.3410 | 2.307 | 0.0093 | 0.0410 |
| 297.9 | A | 0.2147 | 3.241 | -0.0041 | 0.0398 |
| 302.6 | A | 0.6255 | 2.024 | 0.0124 | 0.0730 |
| 308.1 | A | 0.6089 | 1.332 | -0.0154 | 0.0414 |
| 309.1 | A | 0.4615 | 0.995 | 0.0000 | 0.0207 |
| 310.0 | A | 0.4416 | 1.012 | -0.0056 | 0.0242 |
| 312.0 | A | 0.3306 | 1.167 | -0.0137 | 0.0199 |
| 314.7 | A | 0.5501 | 3.975 | 0.0004 | 0.1439 |
| 317.5 | A | 1.0053 | 1.155 | -0.0035 | 0.0456 |
| 320.6 | A | 0.9151 | 0.856 | 0.0005 | 0.0433 |
| 322.2 | A | 0.5161 | 1.391 | -0.0004 | 0.0558 |
| 324.3 | A | 0.5893 | 0.791 | 0.0040 | 0.0211 |
| 326.3 | A | 0.4965 | 0.483 | -0.0001 | 0.0146 |
| 330.8 | A | 0.7245 | 0.945 | -0.0081 | 0.0344 |
| 332.4 | A | 0.4605 | 0.892 | -0.0017 | 0.0250 |
| 332.6 | A | 0.0720 | 0.696 | 0.0002 | 0.0031 |
| 334.4 | A | 0.1247 | 0.374 | 0.0008 | 0.0033 |
| 334.6 | A | 0.3282 | 0.580 | 0.0053 | 0.0098 |
| 335.0 | A | 0.1735 | 0.275 | 0.0008 | 0.0025 |
| 335.5 | A | 0.4100 | 0.846 | 0.0118 | 0.0168 |
| 336.4 | A | 0.7625 | 0.635 | -0.0070 | 0.0217 |
| 338.1 | A | 1.0741 | 0.973 | 0.0259 | 0.0472 |
| 348.9 | A | 0.3387 | 2.690 | 0.0152 | 0.0294 |
| 361.6 | A | 0.5651 | 0.927 | 0.0001 | 0.0192 |
| 368.9 | A | 0.0772 | 1.261 | 0.0000 | 0.0044 |
| 377.7 | A | 0.1847 | 0.565 | 0.0002 | 0.0046 |
| 380.2 | A | 0.0810 | 2.516 | -0.0003 | 0.0070 |
| 381.5 | A | 0.1871 | 3.348 | -0.0141 | 0.0148 |
| 388.1 | A | 0.1259 | 0.978 | 0.0000 | 0.0044 |
| 388.9 | A | 0.0266 | 2.789 | -0.0003 | 0.0023 |
| 390.8 | A | 0.3740 | 1.394 | 0.0168 | 0.0181 |
| 392.3 | A | 0.2042 | 0.932 | -0.0002 | 0.0059 |
| 393.5 | A | 0.2193 | 1.835 | 0.0029 | 0.0134 |
| 398.6 | A | 0.0691 | 2.336 | 0.0002 | 0.0045 |
| 403.5 | A | 0.1940 | 2.177 | -0.0065 | 0.0105 |
| 403.7 | A | 0.1084 | 2.737 | -0.0125 | 0.0125 |
| 405.5 | A | 0.2175 | 1.028 | 0.0044 | 0.0079 |
| 405.6 | A | 0.1664 | 3.123 | -0.0004 | 0.0146 |
| 414.1 | A | 0.1045 | 1.108 | -0.0047 | 0.0047 |
| 416.4 | A | 0.0780 | 1.259 | 0.0000 | 0.0031 |
| 430.0 | A | 0.1103 | 1.362 | 0.0030 | 0.0041 |
| 432.1 | A | 0.1946 | 3.937 | -0.0318 | 0.0318 |
| 438.4 | A | 0.1044 | 1.643 | 0.0002 | 0.0075 |
| 438.7 | A | 0.1521 | 2.434 | 0.0003 | 0.0083 |
| 441.6 | A | 0.1222 | 1.016 | -0.0003 | 0.0037 |
| 444.2 | A | 0.0645 | 2.970 | -0.0008 | 0.0095 |
| 444.7 | A | 0.0707 | 1.038 | -0.0005 | 0.0021 |
| 445.3 | A | 0.0665 | 1.012 | 0.0000 | 0.0013 |
| 448.5 | A | 0.0428 | 0.953 | 0.0005 | 0.0014 |
| 455.9 | A | 0.1370 | 3.683 | 0.0013 | 0.0141 |
| 459.5 | A | 0.0880 | 1.949 | -0.0001 | 0.0030 |
| 464.7 | A | 0.2100 | 2.148 | -0.0203 | 0.0203 |
| 479.9 | A | 0.9417 | 1.227 | 0.0009 | 0.0313 |
| 486.2 | A | 0.4610 | 1.659 | -0.0017 | 0.0200 |
| 490.1 | A | 0.4744 | 2.018 | 0.0371 | 0.0371 |
| 503.9 | A | 0.9922 | 1.776 | -0.0055 | 0.0364 |
| 505.1 | A | 1.9454 | 3.165 | -0.0400 | 0.1448 |
| 508.2 | A | 2.1545 | 2.002 | 0.0005 | 0.1121 |
| 511.0 | A | 1.6029 | 3.008 | 0.0261 | 0.0775 |
| 518.0 | A | 2.3824 | 3.201 | -0.0334 | 0.1415 |
| 518.9 | A | 0.3911 | 2.012 | -0.0013 | 0.0181 |
| 521.4 | A | 0.9805 | 5.334 | -0.0248 | 0.0959 |
| 525.1 | A | 0.5601 | 8.858 | -0.0003 | 0.0921 |
| 529.5 | A | 3.5766 | 1.235 | -0.0645 | 0.0872 |
| 533.2 | A | 1.0640 | 8.030 | 0.0451 | 0.1326 |
| 539.1 | A | 1.9078 | 2.558 | -0.0006 | 0.0975 |
| 545.0 | A | 1.0680 | 7.827 | 0.0081 | 0.1356 |
| 545.9 | A | 0.6052 | 7.180 | -0.0094 | 0.0825 |
| 548.3 | A | 1.0203 | 6.111 | -0.0198 | 0.0901 |
| 550.1 | A | 0.8195 | 4.700 | 0.0392 | 0.0392 |
| 557.9 | A | 0.5887 | 9.968 | 0.0574 | 0.0714 |
| 560.8 | A | 0.7514 | 3.747 | 0.0198 | 0.0602 |
| 572.5 | A | 0.4982 | 5.212 | 0.0083 | 0.0363 |
| 579.3 | A | 0.5196 | 5.101 | -0.0486 | 0.0486 |
| 581.4 | A | 0.4686 | 4.188 | -0.0133 | 0.0294 |
| 589.3 | A | 0.4255 | 1.087 | 0.0025 | 0.0068 |
| 785.0 | A | 0.3830 | 1.384 | -0.0011 | 0.0044 |
| 792.9 | A | 0.2559 | 2.931 | 0.0000 | 0.0087 |
| 805.6 | A | 0.0729 | 5.183 | -0.0024 | 0.0031 |
| 836.2 | A | 0.1538 | 7.629 | 0.0075 | 0.0081 |
| 844.1 | A | 0.1370 | 8.257 | -0.0053 | 0.0083 |
| 849.5 | A | 0.1277 | 4.413 | 0.0010 | 0.0043 |
| 860.5 | A | 0.1254 | 4.714 | -0.0018 | 0.0054 |
| 868.5 | A | 0.0989 | 5.336 | -0.0031 | 0.0051 |
| 888.6 | A | 0.1192 | 3.829 | -0.0003 | 0.0046 |
| 900.1 | A | 0.1074 | 2.476 | 0.0001 | 0.0022 |
| 910.0 | A | 0.0862 | 1.087 | 0.0006 | 0.0007 |

Together with the electrons' part, the tensor at zero strain is:

```
-2.109  -3.480  -0.928
 0.901  -4.856  -0.406
-2.668  -0.210  -5.209
-0.396   1.206  -0.609
 0.001  -0.616  -1.261
-1.120  -1.620  -1.244
```

So r₃₃ is -0.004 from the electrons plus -5.206 from the ions, or -5.209 pm/V. The estimate for d gives an error of 0.009, an error of 0.341 Å² in each atom's Raman slopes 0.302, the tests of the frequencies 0.426 and the error of ε∞ 0.181, which is 0.553 in quadrature. A slow field also strains the crystal, which adds a part that isn't included. The light's frequency is taken as zero.

The entries depend on the axes, which are the Cartesian ones of the relaxed cell. Over all directions the largest coefficient is 6.41, with the light polarised along (0.36, 0.20, 0.91) and the field along (-0.43, -0.16, -0.89).

#### A check with other Raman tensors

The tensors above were kept so that r agrees with the Raman spectrum. Averaged over the symmetry, they are these slopes of the cell's polarisability in Å², for a shift of one atom of each site along each axis, as xx, yy, zz, yz, xz and xy:

```
O1 x -0.306 0.408 -0.976 1.357 0.613 -0.162
O1 y -0.294 0.898 2.954 -1.752 1.905 -1.042
O1 z 0.955 -0.667 0.859 0.451 -1.028 0.457
O2 x 8.261 7.053 6.102 0.579 0.508 -0.548
O2 y 0.292 2.598 0.122 0.176 -0.435 0.686
O2 z -2.934 -2.728 -3.848 -1.557 2.025 -0.718
O3 x 0.829 -0.522 0.361 -1.048 0.413 -0.262
O3 y -0.209 -0.920 -0.592 -0.940 0.101 -0.008
O3 z 1.458 -2.278 1.343 -2.854 0.733 -0.858
O4 x 0.405 -1.341 1.478 -0.619 1.319 1.750
O4 y 14.581 -10.862 8.864 -9.620 -1.445 -1.951
O4 z 7.468 -7.118 8.510 -2.683 1.169 -0.947
O5 x -1.857 14.103 9.741 4.259 6.384 -4.787
O5 y -1.493 2.864 2.918 -2.196 2.239 1.540
O5 z 3.495 -8.554 -7.581 -0.629 -1.611 3.019
O6 x -3.067 -2.751 5.803 -6.136 2.677 -0.836
O6 y 1.875 2.674 -4.886 0.481 -5.850 0.562
O6 z -4.714 -6.696 6.388 -9.782 11.316 -5.690
O7 x 0.133 -0.382 1.639 0.038 1.228 1.625
O7 y 12.014 -3.155 10.214 -8.539 -0.210 -0.763
O7 z 5.885 -4.536 9.154 -2.441 1.249 -0.143
O8 x 6.551 -12.091 -6.883 -0.597 -13.284 3.106
O8 y 2.534 -2.274 -0.656 0.919 -2.210 -1.442
O8 z -6.547 5.665 5.542 1.113 4.155 -0.993
O9 x -8.883 -5.142 -2.404 -4.861 5.221 -3.285
O9 y 3.625 7.212 1.787 2.542 -5.110 1.985
O9 z -8.497 -9.162 -8.468 -6.538 8.414 -6.836
O10 x -1.113 -0.305 -0.608 0.691 0.977 1.910
O10 y 15.630 -5.257 9.096 -13.136 1.572 0.816
O10 z 7.111 -5.229 6.612 -4.198 -0.523 1.336
O11 x -9.760 12.890 6.160 2.171 11.942 -5.228
O11 y -5.669 5.408 0.674 0.675 2.930 0.740
O11 z 6.259 -4.690 -5.521 -0.559 -2.937 1.458
O12 x -4.834 -2.321 -3.934 1.285 -0.163 -0.387
O12 y 1.131 4.170 2.952 0.621 1.354 -0.203
O12 z -5.209 -4.681 -9.382 2.575 -3.567 1.818
O13 x -1.247 1.084 -1.717 0.072 0.609 -2.212
O13 y -17.926 4.188 -6.504 11.553 -1.903 -6.290
O13 z -5.925 4.365 -9.029 4.382 -3.131 -2.852
O14 x 2.159 -1.359 2.146 -0.881 -0.426 0.078
O14 y 1.179 -2.224 0.696 -1.065 -0.514 -0.418
O14 z -0.146 -0.684 -1.048 -0.297 -0.011 -0.197
O15 x 4.017 6.582 -0.180 4.626 -4.828 1.812
O15 y -1.304 -5.485 0.811 0.166 4.322 -0.805
O15 z 1.102 12.135 4.868 7.650 -7.857 6.049
O16 x -1.166 0.752 0.999 -0.441 0.229 -1.479
O16 y -8.034 -9.156 -6.528 -0.048 0.497 0.663
O16 z -2.571 -3.866 -4.216 -1.976 1.873 -0.496
O17 x -7.002 -5.751 1.754 -0.614 2.586 -6.576
O17 y -1.265 -1.296 0.747 -0.277 0.187 -2.698
O17 z 2.884 1.711 -0.316 0.542 -1.049 2.829
O18 x -8.799 -6.659 1.961 -5.532 1.816 -1.657
O18 y 4.219 5.570 -2.564 1.127 -1.921 0.327
O18 z -8.368 -12.091 -0.937 -10.818 3.051 -3.539
O19 x 1.038 0.133 -0.911 0.347 -3.147 -2.582
O19 y -12.061 7.237 -6.557 8.494 2.063 0.213
O19 z -7.881 5.904 -6.153 2.313 0.122 0.150
O20 x 4.044 1.730 2.960 -1.620 1.224 0.369
O20 y 0.193 0.525 0.729 0.783 -0.148 -0.346
O20 z -1.986 -0.021 -3.188 1.330 -0.648 -0.475
O21 x 3.122 2.361 2.801 -0.137 -0.309 -0.182
O21 y -1.298 -2.771 -2.138 0.664 -1.527 0.666
O21 z 2.339 4.661 5.929 -0.496 3.413 -1.676
O22 x -0.509 -0.071 -0.486 -0.439 0.041 0.846
O22 y 0.871 -2.845 -3.673 -1.207 -1.048 4.728
O22 z -0.141 -0.840 -1.216 -0.807 -0.734 1.757
O23 x -7.898 -3.349 -7.357 1.083 -1.980 0.480
O23 y -2.035 -0.565 -0.553 1.450 0.977 -0.173
O23 z 1.589 2.876 3.045 0.834 -1.310 0.132
O24 x 12.379 8.303 -3.363 2.417 -3.568 0.821
O24 y -6.318 -11.116 2.467 -2.122 2.920 0.191
O24 z 15.962 15.021 -2.591 4.692 -7.100 0.326
O25 x 1.174 -0.825 -0.470 -0.673 -0.935 0.563
O25 y 1.273 -3.213 -2.754 -0.913 -1.188 0.501
O25 z -0.805 -0.762 -1.624 -0.386 0.079 -0.442
O26 x -4.168 -6.591 -2.894 0.535 -0.460 -0.505
O26 y 0.496 -3.499 -0.586 -2.028 -0.208 -0.705
O26 z 2.278 0.247 3.736 -0.989 0.519 0.656
O27 x -0.174 -0.378 -0.690 0.130 -0.253 0.548
O27 y 0.543 -0.528 0.418 0.211 0.182 -0.268
O27 z 0.024 0.131 -1.367 0.689 -1.077 -0.137
O28 x 1.586 -1.259 -0.054 -0.603 -2.340 0.731
O28 y 2.186 -2.167 -1.399 -0.977 0.411 1.193
O28 z -2.322 0.375 1.484 -0.839 1.064 0.271
O29 x -6.780 18.998 5.366 0.825 11.766 1.209
O29 y -3.395 5.003 2.726 0.729 2.449 1.726
O29 z 5.837 -7.101 -8.557 1.786 -5.130 -0.624
O30 x 2.060 2.922 -7.410 5.389 -2.656 1.172
O30 y -1.733 -2.244 6.032 -0.346 5.557 -0.872
O30 z 3.420 6.057 -7.872 9.200 -11.607 5.585
O31 x -1.844 2.448 0.429 0.501 0.210 -3.133
O31 y -15.822 6.502 -7.304 11.363 -0.352 -1.296
O31 z -5.204 4.996 -5.990 2.362 -0.144 -1.259
O32 x -0.915 -11.915 -10.817 -1.718 -6.853 3.050
O32 y 0.836 -3.066 -3.793 0.713 -1.599 -0.815
O32 z -2.777 5.616 9.546 -0.815 2.209 -1.792
O33 x 7.583 5.654 1.170 4.546 -1.568 1.673
O33 y -5.837 -7.627 -1.794 -2.313 4.911 -1.537
O33 z 11.925 9.145 8.605 5.272 -8.512 7.067
O34 x -0.271 0.915 -0.101 -0.205 1.189 0.189
O34 y -1.904 -5.639 -3.603 0.671 -1.766 0.087
O34 z 0.293 -2.390 -3.450 0.169 -1.582 -0.086
O35 x 6.461 -14.538 -8.333 -3.671 -8.770 5.667
O35 y 2.893 -5.234 -3.374 0.560 -2.571 -0.611
O35 z -5.580 7.305 8.681 -0.665 2.727 -3.283
O36 x -7.396 -7.031 1.656 -1.641 2.231 -0.765
O36 y 5.219 8.335 -0.748 0.080 -5.049 0.858
O36 z -11.441 -11.694 -3.054 -0.922 10.302 -3.953
K1 x 1.326 -0.584 -1.012 -0.173 -1.709 0.635
K1 y 1.719 -1.560 0.110 -0.661 -0.276 0.572
K1 z 3.989 1.558 -0.986 0.026 -0.710 1.647
K2 x 0.356 -1.335 0.991 0.231 0.825 1.494
K2 y 2.521 -1.225 -0.511 0.848 0.246 -0.776
K2 z 1.116 1.118 -1.878 -0.303 0.161 0.358
K3 x -1.921 1.672 1.848 0.547 0.999 -0.421
K3 y 0.130 -0.132 0.485 0.401 0.310 -0.390
K3 z -0.563 -0.306 -0.051 -0.254 -0.187 -0.102
K4 x 0.731 -1.367 -0.582 -0.351 -0.043 0.381
K4 y 1.502 -0.896 0.471 -0.160 -0.428 0.129
K4 z 0.199 0.359 0.017 -0.763 0.946 0.052
K5 x 0.882 -4.431 -0.324 -1.249 -0.141 -0.320
K5 y -2.653 1.110 -0.172 0.717 -0.192 0.765
K5 z -1.672 -1.909 0.721 -0.454 0.755 -0.366
K6 x -0.526 -0.993 -0.091 -0.698 0.506 -0.697
K6 y 0.552 0.758 0.144 0.082 -0.700 0.656
K6 z -1.451 -1.932 1.957 -0.826 1.093 -1.078
K7 x 1.315 -1.160 -0.222 -0.260 -0.780 0.035
K7 y 0.505 -1.689 0.712 -1.829 0.260 -0.176
K7 z 1.131 4.093 -0.996 0.869 -0.520 0.962
K8 x -0.277 4.591 0.517 1.474 -0.817 1.386
K8 y -4.451 0.478 -0.557 -0.176 1.275 -2.024
K8 z 1.844 2.101 -1.498 1.675 -2.029 0.876
K9 x 0.265 -0.412 -0.220 0.115 0.119 0.445
K9 y -1.672 1.837 -1.869 0.848 0.365 -0.180
K9 z -0.335 -0.424 0.097 0.371 0.160 -0.036
K10 x 0.213 1.307 0.331 0.489 -0.619 -0.155
K10 y -0.984 -0.136 -0.119 -0.500 0.319 -0.114
K10 z 1.213 1.091 -0.974 1.346 -1.786 0.208
K11 x -1.761 2.047 -0.056 0.121 0.883 -1.767
K11 y 4.070 -0.064 0.414 -0.642 -0.949 1.119
K11 z -1.700 -1.617 0.885 -0.592 0.555 -0.540
K12 x -0.823 0.696 -1.217 -0.159 0.826 -1.121
K12 y -1.305 0.893 0.875 0.897 -0.116 0.416
K12 z -3.699 -4.389 2.446 -1.218 1.457 -2.026
Nb1 x -2.689 3.370 8.205 -4.682 16.929 -1.806
Nb1 y 8.555 0.962 6.629 -8.340 -2.537 1.665
Nb1 z 10.658 -19.549 -5.811 -8.879 1.978 -2.900
Nb2 x -3.884 16.600 2.546 7.650 4.506 -4.755
Nb2 y -15.723 13.546 -0.106 6.514 7.240 0.691
Nb2 z 3.011 5.122 -19.019 11.603 -13.194 8.047
Nb3 x 10.685 -10.782 -5.788 -0.232 -12.038 10.889
Nb3 y 16.910 -12.045 5.912 -10.997 -0.154 -3.227
Nb3 z 6.813 7.459 21.610 2.857 -2.857 2.475
Nb4 x 6.157 -12.999 1.899 -3.658 -6.777 0.943
Nb4 y 13.602 -6.661 -0.962 -8.460 -3.639 2.735
Nb4 z -4.478 -5.947 23.294 -13.667 17.761 -4.760
Ru1 x 21.866 -1.666 -5.051 1.558 -4.995 4.499
Ru1 y 2.587 8.034 -0.293 -2.992 -0.537 11.391
Ru1 z 4.542 3.451 -5.307 2.130 9.496 0.314
Ru2 x -9.187 4.532 7.666 1.626 3.816 8.549
Ru2 y -2.613 14.440 -5.807 6.996 1.587 -7.821
Ru2 z -10.496 -7.516 9.691 5.154 -4.565 1.029
Ru3 x 2.602 -1.931 1.465 -1.775 0.185 1.809
Ru3 y 2.078 -2.913 -1.909 -0.262 -1.954 -0.115
Ru3 z 0.457 0.214 0.736 1.535 -1.142 -1.329
Ru4 x -2.418 -2.219 -0.455 -0.195 -3.466 -10.357
Ru4 y 4.181 -10.906 7.185 -2.040 1.849 -0.374
Ru4 z 2.576 6.138 -5.139 -7.773 0.304 0.644
Ta1 x -2.869 11.472 1.354 4.603 4.791 -1.732
Ta1 y -3.739 2.506 7.868 -1.211 7.085 -0.627
Ta1 z 11.813 5.706 -4.710 3.680 -12.796 5.941
Ta2 x -3.943 -1.456 7.606 -2.626 5.109 -1.160
Ta2 y 2.440 7.707 -3.754 3.048 -2.923 0.711
Ta2 z -6.109 -6.341 9.394 -4.599 7.378 -0.880
Ta3 x 1.226 -9.025 -4.184 -7.138 -5.597 0.433
Ta3 y -3.194 5.174 -8.213 14.329 -8.869 0.567
Ta3 z -16.521 8.460 -5.390 0.225 8.752 -8.546
Ta4 x -1.141 2.322 -8.160 5.364 -4.156 -0.220
Ta4 y -10.008 8.741 -0.735 7.090 3.217 -0.834
Ta4 z 0.430 12.637 -7.983 12.745 -5.872 4.097
```

With them the tensor at zero strain, in pm/V, is:

```
-2.299  -3.712  -0.991
 0.869  -5.205  -0.471
-2.751  -0.263  -5.408
-0.390   1.187  -0.555
-0.020  -0.559  -1.334
-1.172  -1.649  -1.215
```

So they differ from the spectrum's by 6.3% in root mean square, have an estimated error of 14.2% of their largest entry, and give r₃₃ = -5.41, which is 3.8% from the first value; the whole tensor moves by 5.6% in root mean square, and its largest over all directions becomes 6.69.

The error bars are numerical, and rounded up. They leave out the functional's own error, which is usually the larger, and all effects of temperature.

For ordering S67 (P1), the program warns that its third-order run isn't converged in its k-points, as a finer mesh didn't fit in the GPU's memory, and that the Raman and second-harmonic tensors of that run may each be off by about 14%.
